# Simulated properties of La2GaCu10Si5Sb6, polymorph F1-2 (part 1 of 2)

La2GaCu10Si5Sb6 is treated as an alloy, with no charges. A structure search gave the polymorphs and their orderings their names. “The learned potential” is the interatomic potential of that search. PET-MAD and PET-OMat are open learned potentials, and are named wherever they're used. Our DFT code, like VASP, is a plane-wave DFT code. These logs supplement a report on the compound, whose other calculations supply the inputs that aren't derived here.

F1-2, an ordered state, as partly relaxed in r²SCAN+rVV10 with no U, in fractional coordinates:
P1; a 6.140, b 8.287, c 18.262, α 90.0, β 94.1, γ 109.9
La 0.089 0.519 0.915
La 0.422 0.605 0.136
La 0.085 0.024 0.911
La 0.422 0.106 0.137
Ga 0.326 0.831 0.265
Ga 0.321 0.331 0.264
Si 0.256 0.564 0.622
Si 0.830 0.957 0.624
Si 0.061 0.763 0.046
Si 0.800 0.699 0.548
Si 0.220 0.803 0.539
Si 0.244 0.060 0.614
Si 0.836 0.460 0.627
Si 0.050 0.261 0.042
Si 0.796 0.202 0.548
Si 0.217 0.305 0.538
Cu 0.273 0.818 0.406
Cu 0.926 0.731 0.309
Cu 0.642 0.908 0.499
Cu 0.707 0.679 0.974
Cu 0.889 0.971 0.076
Cu 0.020 0.755 0.170
Cu 0.421 0.857 0.665
Cu 0.683 0.671 0.678
Cu 0.378 0.594 0.490
Cu 0.803 0.953 0.756
Cu 0.270 0.318 0.407
Cu 0.323 0.081 0.743
Cu 0.924 0.231 0.309
Cu 0.640 0.412 0.499
Cu 0.890 0.471 0.077
Cu 0.017 0.254 0.168
Cu 0.418 0.353 0.664
Cu 0.697 0.175 0.677
Cu 0.396 0.098 0.488
Cu 0.774 0.444 0.757
Sb 0.121 0.761 0.772
Sb 0.505 0.626 0.346
Sb 0.813 0.953 0.219
Sb 0.632 0.665 0.830
Sb 0.965 0.990 0.404
Sb 0.483 0.887 0.995
Sb 0.114 0.297 0.769
Sb 0.505 0.127 0.346
Sb 0.813 0.453 0.218
Sb 0.961 0.491 0.404
Sb 0.656 0.162 0.844
Sb 0.486 0.358 0.996
La has 16 to 19 neighbours at 3.12–4.43 Å (uncounted ones from 3.91); Ga has 7 neighbours at 2.37–3.21 Å (uncounted ones from 2.99); Cu has 8 to 11 neighbours at 2.30–3.66 Å (uncounted ones from 3.03); Si has 7 to 9 neighbours at 2.30–3.37 Å (uncounted ones from 3.44); Sb has 6 to 8 neighbours at 2.56–3.93 Å (uncounted ones from 2.99).

A calculation below may use another cell or other axes, or relax the structure again.

## Charges and bonding of La2GaCu10Si5Sb6 in polymorph F1-2

It is one ordered structure, in space group P1.

Bader's analysis divides space at the surfaces across which the electron density has no gradient, so that each nucleus has a basin. The basins were found in the density of all electrons, rebuilt from the projector-augmented waves, with the weights of Yu and Trinkle in critic2. The smooth valence density was then added up in them, since a grid can't resolve the cusps at the nuclei.

The cell has 48 atoms, and these vectors in Å, which fix the axes x, y and z and all fractional coordinates: a₁ = (6.1403, -0.0143, 0.0045); a₂ = (-2.7999, 7.7992, -0.0013); a₃ = (-1.3083, -0.4831, 18.2085). The density is that of r²SCAN+rVV10 in VASP at 600 eV, on a 6×5×2 mesh of k-points, and is tabulated on a grid of 108×144×320 points.

```
       N       E                     dE             d eps       ncg     rms          rms(c)
DAV:   1    -0.749889901756E+03   -0.74989E+03   -0.43110E-03 32940   0.110E-01    0.538E-01
DAV:   2    -0.749889961752E+03   -0.59996E-04   -0.59399E-04 28560   0.322E-01    0.518E-01
DAV:   3    -0.749890073560E+03   -0.11181E-03   -0.64389E-04 25425   0.469E-01    0.493E-01
DAV:   4    -0.749889816082E+03    0.25748E-03   -0.50130E-04 20055   0.322E-01    0.110E-01
DAV:   5    -0.749889745461E+03    0.70620E-04   -0.35711E-04 19350   0.342E-01    0.563E-02
DAV:   6    -0.749889733584E+03    0.11877E-04   -0.78681E-05 19155   0.126E-01
   1 F= -.74988973E+03 E0= -.74985409E+03  d E =-.712843E-01
```

This is critic2's table, with the atoms in order of atomic number. Volumes are in bohr³, each of 0.14818 Å³. The last column has the valence electrons in each basin, and the columns cp, ncp and mult, which label the sites, aren't used. Nor are Pop and Lap, the sums of the whole density and its Laplacian, which the cusps spoil.

```
* Integrated atomic properties
# Integrable properties 1 to 4
# Id   cp   ncp   Name  Z   mult     Volume            Pop             Lap          electrons
  1    1    1      Si   14  --   1.06545954E+02  1.38425722E+01  2.16425696E-02  3.87698681E+00
  2    2    2      Si   14  --   9.85230266E+01  1.39592660E+01 -2.95289108E-01  3.91740301E+00
  3    3    3      Si   14  --   1.18816418E+02  1.43964171E+01  6.40316556E-01  4.31947376E+00
  4    4    4      Si   14  --   1.05281491E+02  1.37424217E+01 -7.77440799E-02  3.90674588E+00
  5    5    5      Si   14  --   1.02230931E+02  1.38362252E+01  3.34243897E-01  3.96946400E+00
  6    6    6      Si   14  --   9.91764273E+01  1.37064831E+01 -1.56666922E-01  3.90443156E+00
  7    7    7      Si   14  --   9.88525623E+01  1.37771254E+01  2.67954157E-01  3.90095375E+00
  8    8    8      Si   14  --   1.36452299E+02  1.41818042E+01 -6.18521419E-01  4.38208323E+00
  9    9    9      Si   14  --   1.04813111E+02  1.41198824E+01  1.44794647E-01  3.90290691E+00
  10   10   10     Si   14  --   1.02428419E+02  1.38791285E+01 -4.74244685E-01  3.96589968E+00
  11   11   11     Cu   29  --   8.59137437E+01  2.85388273E+01 -3.78353411E-02  1.10752870E+01
  12   12   12     Cu   29  --   8.94403701E+01  3.30371961E+01  7.35978587E-02  1.10773000E+01
  13   13   13     Cu   29  --   8.87368807E+01  2.80914622E+01  1.35774204E+00  1.10916663E+01
  14   14   14     Cu   29  --   1.05628369E+02  2.82619018E+01  6.43365638E-02  1.12497451E+01
  15   15   15     Cu   29  --   1.01189710E+02  2.87190153E+01  1.55418487E-01  1.12134887E+01
  16   16   16     Cu   29  --   9.85008552E+01  2.83852165E+01 -1.35945492E-01  1.13463043E+01
  17   17   17     Cu   29  --   8.78840459E+01  2.85105299E+01 -2.92398961E-01  1.10684162E+01
  18   18   18     Cu   29  --   8.64950062E+01  2.93077510E+01  6.51227996E-02  1.10483741E+01
  19   19   19     Cu   29  --   8.45960794E+01  2.83056430E+01 -3.14310777E-01  1.10991912E+01
  20   20   20     Cu   29  --   9.40765464E+01  2.89878882E+01 -3.37619223E-01  1.11324170E+01
  21   21   21     Cu   29  --   8.59084509E+01  2.89370107E+01 -1.25410971E+00  1.10748682E+01
  22   22   22     Cu   29  --   9.00893549E+01  2.88551997E+01  6.84104971E-01  1.11002380E+01
  23   23   23     Cu   29  --   8.95990835E+01  2.92024379E+01  2.48025206E-02  1.10786757E+01
  24   24   24     Cu   29  --   8.87553424E+01  2.87915306E+01  3.95299158E-01  1.10996065E+01
  25   25   25     Cu   29  --   1.00830321E+02  2.85422004E+01  4.54851902E-01  1.12368805E+01
  26   26   26     Cu   29  --   9.92123448E+01  2.87169582E+01 -2.50382535E-01  1.13473946E+01
  27   27   27     Cu   29  --   8.72265278E+01  2.87600912E+01  1.19855223E+00  1.10781345E+01
  28   28   28     Cu   29  --   8.38766176E+01  2.99233635E+01 -1.65555991E+00  1.10713318E+01
  29   29   29     Cu   29  --   8.36638200E+01  3.05469011E+01 -1.64999878E+00  1.10798200E+01
  30   30   30     Cu   29  --   9.30105033E+01  2.82794011E+01 -1.87859001E-01  1.11269356E+01
  31   31   31     Ga   31  --   1.14582518E+02  2.98518094E+01 -9.57087943E-02  1.29937818E+01
  32   32   32     Ga   31  --   1.15003681E+02  2.98652236E+01 -3.38641212E-01  1.29990070E+01
  33   33   33     Sb   51  --   1.80946981E+02  4.98521227E+01  5.99979597E-01  1.52348940E+01
  34   34   34     Sb   51  --   1.65409773E+02  4.97044198E+01 -2.71985410E-01  1.51490277E+01
  35   35   35     Sb   51  --   1.70412716E+02  5.13439896E+01 -1.76137843E-01  1.53559654E+01
  36   36   36     Sb   51  --   1.92389784E+02  4.97961288E+01 -1.99028759E-01  1.52748948E+01
  37   37   37     Sb   51  --   1.57192500E+02  4.91954229E+01 -9.30083878E-02  1.48478145E+01
  38   38   38     Sb   51  --   2.05478794E+02  5.02775963E+01  1.79196322E-01  1.56867434E+01
  39   39   39     Sb   51  --   1.78686181E+02  4.98088908E+01 -1.40240803E-02  1.52430891E+01
  40   40   40     Sb   51  --   1.64566023E+02  4.94967927E+01  1.43917941E-01  1.51426606E+01
  41   41   41     Sb   51  --   1.69838901E+02  5.05931645E+01 -1.24570274E-01  1.53521846E+01
  42   42   42     Sb   51  --   1.56117013E+02  4.97705912E+01  1.58073949E+00  1.48392505E+01
  43   43   43     Sb   51  --   1.95926286E+02  5.00699854E+01  3.20323223E-01  1.53313428E+01
  44   44   44     Sb   51  --   2.06760970E+02  5.00771612E+01  2.25941345E-01  1.57191303E+01
  45   45   45     La   57  --   1.54063817E+02  5.43387004E+01 -3.63744591E-01  9.52586140E+00
  46   46   46     La   57  --   1.51473378E+02  5.36649719E+01  1.34909042E-02  9.51372742E+00
  47   47   47     La   57  --   1.53155538E+02  5.36614086E+01 -3.52923013E-01  9.52535492E+00
  48   48   48     La   57  --   1.50120014E+02  5.39567294E+01  8.21889142E-01  9.52284670E+00
------------------------------------------------------------------------------------------------
  Sum                            5.87987948E+03  1.59546696E+03 -1.90141236E-11  5.10000001E+02
```

critic2 took 10.7 s, reading the grids included, with 16 threads (AMD EPYC).

The basins hold 510.000 of the cell's 510 valence electrons, and fill 871.31 of its 871.31 Å³. An atom's charge is the valence count that the calculation gives it, less the electrons N in its basin. Its radius is that of a sphere of the basin's volume.

| Site | Atoms | Fractional position | Valence | N | Charge (e) | Volume (Å³) | Radius (Å) |
| --- | --- | --- | --- | --- | --- | --- | --- |
| La1 | 1 | 0.089 0.519 0.915 | 11 | 9.526 | +1.474 | 22.83 | 1.76 |
| La2 | 1 | 0.422 0.605 0.136 | 11 | 9.514 | +1.486 | 22.45 | 1.75 |
| La3 | 1 | 0.085 0.024 0.911 | 11 | 9.525 | +1.475 | 22.70 | 1.76 |
| La4 | 1 | 0.422 0.106 0.137 | 11 | 9.523 | +1.477 | 22.25 | 1.74 |
| Ga1 | 1 | 0.326 0.831 0.265 | 13 | 12.994 | +0.006 | 16.98 | 1.59 |
| Ga2 | 1 | 0.321 0.331 0.264 | 13 | 12.999 | +0.001 | 17.04 | 1.60 |
| Si1 | 1 | 0.256 0.564 0.622 | 4 | 3.877 | +0.123 | 15.79 | 1.56 |
| Si2 | 1 | 0.830 0.957 0.624 | 4 | 3.917 | +0.083 | 14.60 | 1.52 |
| Si3 | 1 | 0.061 0.763 0.046 | 4 | 4.319 | -0.319 | 17.61 | 1.61 |
| Si4 | 1 | 0.800 0.699 0.548 | 4 | 3.907 | +0.093 | 15.60 | 1.55 |
| Si5 | 1 | 0.220 0.803 0.539 | 4 | 3.970 | +0.030 | 15.15 | 1.53 |
| Si6 | 1 | 0.244 0.060 0.614 | 4 | 3.904 | +0.096 | 14.70 | 1.52 |
| Si7 | 1 | 0.836 0.460 0.627 | 4 | 3.901 | +0.099 | 14.65 | 1.52 |
| Si8 | 1 | 0.050 0.261 0.042 | 4 | 4.382 | -0.382 | 20.22 | 1.69 |
| Si9 | 1 | 0.796 0.202 0.548 | 4 | 3.903 | +0.097 | 15.53 | 1.55 |
| Si10 | 1 | 0.217 0.305 0.538 | 4 | 3.966 | +0.034 | 15.18 | 1.54 |
| Cu1 | 1 | 0.273 0.818 0.406 | 11 | 11.075 | -0.075 | 12.73 | 1.45 |
| Cu2 | 1 | 0.926 0.731 0.309 | 11 | 11.077 | -0.077 | 13.25 | 1.47 |
| Cu3 | 1 | 0.642 0.908 0.499 | 11 | 11.092 | -0.092 | 13.15 | 1.46 |
| Cu4 | 1 | 0.707 0.679 0.974 | 11 | 11.250 | -0.250 | 15.65 | 1.55 |
| Cu5 | 1 | 0.889 0.971 0.076 | 11 | 11.213 | -0.213 | 14.99 | 1.53 |
| Cu6 | 1 | 0.020 0.755 0.170 | 11 | 11.346 | -0.346 | 14.60 | 1.52 |
| Cu7 | 1 | 0.421 0.857 0.665 | 11 | 11.068 | -0.068 | 13.02 | 1.46 |
| Cu8 | 1 | 0.683 0.671 0.678 | 11 | 11.048 | -0.048 | 12.82 | 1.45 |
| Cu9 | 1 | 0.378 0.594 0.490 | 11 | 11.099 | -0.099 | 12.54 | 1.44 |
| Cu10 | 1 | 0.803 0.953 0.756 | 11 | 11.132 | -0.132 | 13.94 | 1.49 |
| Cu11 | 1 | 0.270 0.318 0.407 | 11 | 11.075 | -0.075 | 12.73 | 1.45 |
| Cu12 | 1 | 0.323 0.081 0.743 | 11 | 11.100 | -0.100 | 13.35 | 1.47 |
| Cu13 | 1 | 0.924 0.231 0.309 | 11 | 11.079 | -0.079 | 13.28 | 1.47 |
| Cu14 | 1 | 0.640 0.412 0.499 | 11 | 11.100 | -0.100 | 13.15 | 1.46 |
| Cu15 | 1 | 0.890 0.471 0.077 | 11 | 11.237 | -0.237 | 14.94 | 1.53 |
| Cu16 | 1 | 0.017 0.254 0.168 | 11 | 11.347 | -0.347 | 14.70 | 1.52 |
| Cu17 | 1 | 0.418 0.353 0.664 | 11 | 11.078 | -0.078 | 12.93 | 1.46 |
| Cu18 | 1 | 0.697 0.175 0.677 | 11 | 11.071 | -0.071 | 12.43 | 1.44 |
| Cu19 | 1 | 0.396 0.098 0.488 | 11 | 11.080 | -0.080 | 12.40 | 1.44 |
| Cu20 | 1 | 0.774 0.444 0.757 | 11 | 11.127 | -0.127 | 13.78 | 1.49 |
| Sb1 | 1 | 0.121 0.761 0.772 | 15 | 15.235 | -0.235 | 26.81 | 1.86 |
| Sb2 | 1 | 0.505 0.626 0.346 | 15 | 15.149 | -0.149 | 24.51 | 1.80 |
| Sb3 | 1 | 0.813 0.953 0.219 | 15 | 15.356 | -0.356 | 25.25 | 1.82 |
| Sb4 | 1 | 0.632 0.665 0.830 | 15 | 15.275 | -0.275 | 28.51 | 1.90 |
| Sb5 | 1 | 0.965 0.990 0.404 | 15 | 14.848 | +0.152 | 23.29 | 1.77 |
| Sb6 | 1 | 0.483 0.887 0.995 | 15 | 15.687 | -0.687 | 30.45 | 1.94 |
| Sb7 | 1 | 0.114 0.297 0.769 | 15 | 15.243 | -0.243 | 26.48 | 1.85 |
| Sb8 | 1 | 0.505 0.127 0.346 | 15 | 15.143 | -0.143 | 24.39 | 1.80 |
| Sb9 | 1 | 0.813 0.453 0.218 | 15 | 15.352 | -0.352 | 25.17 | 1.82 |
| Sb10 | 1 | 0.961 0.491 0.404 | 15 | 14.839 | +0.161 | 23.13 | 1.77 |
| Sb11 | 1 | 0.656 0.162 0.844 | 15 | 15.331 | -0.331 | 29.03 | 1.91 |
| Sb12 | 1 | 0.486 0.358 0.996 | 15 | 15.719 | -0.719 | 30.64 | 1.94 |

Hirshfeld's rule divides space otherwise. It shares the density at each point among the atoms in proportion to their free, neutral densities, and usually gives smaller charges. Here it was applied to the smooth valence density of the first run.

```
* Integrated atomic properties
# Integrable properties 1 to 4
# Id   cp   ncp   Name  Z   mult     Volume            Pop             Lap          electrons
  1    1    1      Si   14  --   1.11021088E+02  1.40401176E+01  1.28774393E+00  4.07586288E+00
  2    2    2      Si   14  --   1.02878488E+02  1.41471198E+01  1.57591040E+00  4.10627372E+00
  3    3    3      Si   14  --   1.10236249E+02  1.42503073E+01  1.40654665E+00  4.19099451E+00
  4    4    4      Si   14  --   1.08994042E+02  1.39257674E+01  1.29985263E+00  4.09133419E+00
  5    5    5      Si   14  --   1.04650588E+02  1.39622388E+01  1.42217558E+00  4.09669312E+00
  6    6    6      Si   14  --   1.03526846E+02  1.38926435E+01  1.48163961E+00  4.09162945E+00
  7    7    7      Si   14  --   1.03709784E+02  1.39732476E+01  1.51466371E+00  4.09827007E+00
  8    8    8      Si   14  --   1.21408888E+02  1.39501090E+01  9.98583785E-01  4.16820080E+00
  9    9    9      Si   14  --   1.08626189E+02  1.43089177E+01  1.35658244E+00  4.09325308E+00
  10   10   10     Si   14  --   1.04884597E+02  1.40082418E+01  1.43128086E+00  4.09626238E+00
  11   11   11     Cu   29  --   8.36594783E+01  2.84032646E+01 -1.09480819E+00  1.09453473E+01
  12   12   12     Cu   29  --   8.65862890E+01  3.28913922E+01 -1.28018042E+00  1.09404222E+01
  13   13   13     Cu   29  --   8.50688295E+01  2.79210246E+01 -1.47682306E+00  1.09221351E+01
  14   14   14     Cu   29  --   9.34532339E+01  2.79219358E+01 -1.71929970E+00  1.09200462E+01
  15   15   15     Cu   29  --   9.08387842E+01  2.84051144E+01 -1.73139252E+00  1.09076683E+01
  16   16   16     Cu   29  --   8.61017830E+01  2.79782462E+01 -1.67477105E+00  1.09491911E+01
  17   17   17     Cu   29  --   8.45419245E+01  2.83568751E+01 -1.41259710E+00  1.09154231E+01
  18   18   18     Cu   29  --   8.40932359E+01  2.91756370E+01 -1.34605762E+00  1.09174062E+01
  19   19   19     Cu   29  --   8.14632919E+01  2.81303292E+01 -1.39674068E+00  1.09253296E+01
  20   20   20     Cu   29  --   8.89747434E+01  2.87929035E+01 -1.18992419E+00  1.09437567E+01
  21   21   21     Cu   29  --   8.36704960E+01  2.88015128E+01 -1.11058811E+00  1.09449816E+01
  22   22   22     Cu   29  --   8.65715153E+01  2.86885675E+01 -1.28629773E+00  1.09394235E+01
  23   23   23     Cu   29  --   8.66822283E+01  2.90546204E+01 -1.23410617E+00  1.09398508E+01
  24   24   24     Cu   29  --   8.49118513E+01  2.86145695E+01 -1.49528003E+00  1.09235025E+01
  25   25   25     Cu   29  --   8.99979884E+01  2.82079271E+01 -1.77680862E+00  1.09109217E+01
  26   26   26     Cu   29  --   8.67067659E+01  2.83101903E+01 -1.66139359E+00  1.09505846E+01
  27   27   27     Cu   29  --   8.38821887E+01  2.85990432E+01 -1.43201795E+00  1.09176346E+01
  28   28   28     Cu   29  --   8.09301705E+01  2.97749453E+01 -1.29615696E+00  1.09237378E+01
  29   29   29     Cu   29  --   8.11432164E+01  3.03922872E+01 -1.41890407E+00  1.09267538E+01
  30   30   30     Cu   29  --   8.82814455E+01  2.80882743E+01 -1.21579398E+00  1.09422292E+01
  31   31   31     Ga   31  --   1.14614985E+02  2.99146520E+01  1.78347070E-01  1.30512062E+01
  32   32   32     Ga   31  --   1.14855958E+02  2.99229176E+01  1.70550022E-01  1.30513304E+01
  33   33   33     Sb   51  --   1.68118903E+02  4.96407247E+01  3.76158487E-01  1.50220609E+01
  34   34   34     Sb   51  --   1.58941947E+02  4.95982784E+01  7.06797329E-01  1.50397673E+01
  35   35   35     Sb   51  --   1.56475451E+02  5.10476337E+01  5.54855154E-01  1.50587523E+01
  36   36   36     Sb   51  --   1.77105874E+02  4.95526727E+01  3.30067720E-01  1.50306915E+01
  37   37   37     Sb   51  --   1.59745199E+02  4.93266485E+01  9.91659170E-01  1.49716421E+01
  38   38   38     Sb   51  --   1.73757652E+02  4.96342816E+01 -5.11031571E-01  1.50475770E+01
  39   39   39     Sb   51  --   1.65979384E+02  4.96001393E+01  4.30964843E-01  1.50323875E+01
  40   40   40     Sb   51  --   1.58311935E+02  4.93966573E+01  7.24650245E-01  1.50392923E+01
  41   41   41     Sb   51  --   1.56137692E+02  5.03008554E+01  5.64548042E-01  1.50590288E+01
  42   42   42     Sb   51  --   1.59069082E+02  4.99107638E+01  1.01134782E+00  1.49719232E+01
  43   43   43     Sb   51  --   1.77667946E+02  4.97665254E+01  1.46346285E-01  1.50291116E+01
  44   44   44     Sb   51  --   1.74123192E+02  4.94131101E+01 -5.10974359E-01  1.50595837E+01
  45   45   45     La   57  --   2.23270048E+02  5.57960889E+01  2.13950993E+00  1.09538384E+01
  46   46   46     La   57  --   2.11258558E+02  5.51314587E+01  2.50494615E+00  1.09499826E+01
  47   47   47     La   57  --   2.21728939E+02  5.51268943E+01  2.20766064E+00  1.09612125E+01
  48   48   48     La   57  --   2.11220519E+02  5.54192876E+01  2.45855916E+00  1.09554921E+01
------------------------------------------------------------------------------------------------
  Sum                            5.87987948E+03  1.59546696E+03  1.39136258E-10  5.10000001E+02
```

critic2 took 22.5 s, reading the grids included, with 16 threads (AMD EPYC).

| Element | Valence | Mean N | Hirshfeld charge (e) | Bader charge (e) |
| --- | --- | --- | --- | --- |
| La | 11 | 10.955 | +0.045 | +1.478 |
| Ga | 13 | 13.051 | -0.051 | +0.004 |
| Si | 4 | 4.111 | -0.111 | -0.005 |
| Cu | 11 | 10.930 | +0.070 | -0.135 |
| Sb | 15 | 15.030 | -0.030 | -0.265 |

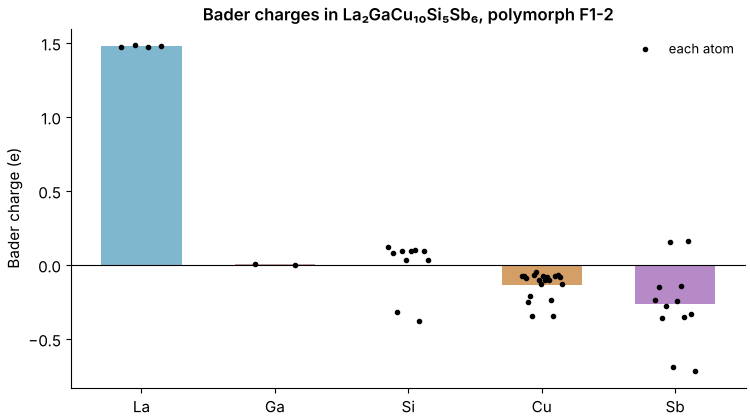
The Bader charge of each atom (dots) and each element's mean (bars).

Neighbours are pairs with no third atom in the sphere that they span, and within 1.2 times either atom's nearest distance, with each distance scaled by the two covalent radii. A contact with under a fifth of the density of the densest one between the same elements is left out, as is one whose line dips twice. Along each pair's straight line the density of all electrons was interpolated, and its least value found. That lies close to the bond critical point of an unbent bond. It is low where closed shells touch, and higher where electrons are shared. Its place divides the distance into two radii.

| Pair | Distance (Å) | In the cell | Least density (e/Å³) | First radius (Å) | Second radius (Å) |
| --- | --- | --- | --- | --- | --- |
| Si2–Si6 | 2.414 | 1 | 0.532 | 1.21 | 1.21 |
| Si1–Si7 | 2.434 | 1 | 0.522 | 1.22 | 1.22 |
| Si4–Si5 | 2.444 | 1 | 0.508 | 1.20 | 1.25 |
| Si10–Si9 | 2.450 | 1 | 0.504 | 1.25 | 1.20 |
| Si5–Si6 | 2.494 | 1 | 0.420 | 1.25 | 1.25 |
| Si10–Si6 | 2.500 | 1 | 0.417 | 1.25 | 1.25 |
| Si2–Si4 | 2.502 | 1 | 0.412 | 1.25 | 1.25 |
| Si4–Si7 | 2.508 | 1 | 0.411 | 1.25 | 1.25 |
| Si7–Si9 | 2.515 | 1 | 0.407 | 1.26 | 1.26 |
| Si2–Si9 | 2.524 | 1 | 0.400 | 1.26 | 1.26 |
| Si1–Si5 | 2.556 | 1 | 0.380 | 1.28 | 1.28 |
| Si1–Si10 | 2.571 | 1 | 0.372 | 1.29 | 1.29 |
| Cu6–Si3 | 2.295 | 1 | 0.472 | 1.19 | 1.10 |
| Cu16–Si8 | 2.317 | 1 | 0.456 | 1.20 | 1.11 |
| Cu4–Si3 | 2.350 | 1 | 0.433 | 1.20 | 1.15 |
| Cu12–Si6 | 2.363 | 1 | 0.421 | 1.21 | 1.16 |
| Cu15–Si8 | 2.371 | 1 | 0.430 | 1.19 | 1.19 |
| Cu5–Si8 | 2.375 | 1 | 0.428 | 1.19 | 1.19 |
| Cu15–Si3 | 2.377 | 1 | 0.418 | 1.21 | 1.16 |
| Cu14–Si4 | 2.380 | 1 | 0.426 | 1.21 | 1.17 |
| Cu5–Si3 | 2.385 | 1 | 0.414 | 1.19 | 1.19 |
| Cu17–Si1 | 2.386 | 1 | 0.422 | 1.19 | 1.19 |
| Cu7–Si1 | 2.396 | 1 | 0.416 | 1.20 | 1.20 |
| Cu3–Si4 | 2.400 | 1 | 0.414 | 1.20 | 1.20 |
| Cu14–Si9 | 2.400 | 1 | 0.413 | 1.20 | 1.20 |
| Cu10–Si2 | 2.424 | 1 | 0.388 | 1.21 | 1.21 |
| Cu3–Si9 | 2.435 | 1 | 0.394 | 1.22 | 1.22 |
| Cu18–Si7 | 2.435 | 1 | 0.385 | 1.22 | 1.22 |
| Cu20–Si7 | 2.437 | 1 | 0.382 | 1.22 | 1.22 |
| Cu17–Si6 | 2.440 | 1 | 0.382 | 1.22 | 1.22 |
| Cu18–Si2 | 2.446 | 1 | 0.380 | 1.22 | 1.22 |
| Cu9–Si5 | 2.447 | 1 | 0.378 | 1.22 | 1.22 |
| Cu7–Si6 | 2.448 | 1 | 0.379 | 1.22 | 1.22 |
| Cu11–Si10 | 2.448 | 1 | 0.373 | 1.22 | 1.22 |
| Cu9–Si10 | 2.452 | 1 | 0.375 | 1.23 | 1.23 |
| Cu1–Si5 | 2.454 | 1 | 0.369 | 1.23 | 1.23 |
| Cu3–Si2 | 2.458 | 1 | 0.377 | 1.25 | 1.20 |
| Cu8–Si7 | 2.458 | 1 | 0.372 | 1.23 | 1.23 |
| Cu8–Si2 | 2.462 | 1 | 0.371 | 1.23 | 1.23 |
| Cu18–Si9 | 2.480 | 1 | 0.369 | 1.24 | 1.24 |
| Cu19–Si9 | 2.481 | 1 | 0.373 | 1.22 | 1.27 |
| Cu17–Si10 | 2.487 | 1 | 0.362 | 1.24 | 1.24 |
| Cu7–Si5 | 2.511 | 1 | 0.349 | 1.26 | 1.26 |
| Cu14–Si7 | 2.511 | 1 | 0.351 | 1.26 | 1.26 |
| Cu8–Si4 | 2.518 | 1 | 0.348 | 1.26 | 1.26 |
| Cu19–Si5 | 2.520 | 1 | 0.339 | 1.26 | 1.26 |
| Cu19–Si6 | 2.527 | 1 | 0.341 | 1.26 | 1.26 |
| Cu7–Si2 | 2.535 | 1 | 0.319 | 1.27 | 1.27 |
| Cu19–Si10 | 2.536 | 1 | 0.331 | 1.27 | 1.27 |
| Cu17–Si7 | 2.557 | 1 | 0.311 | 1.28 | 1.28 |
| Cu9–Si1 | 2.566 | 1 | 0.324 | 1.28 | 1.28 |
| Cu9–Si4 | 2.583 | 1 | 0.320 | 1.24 | 1.34 |
| Cu8–Si1 | 2.594 | 1 | 0.312 | 1.25 | 1.35 |
| Cu3–Si5 | 2.596 | 1 | 0.295 | 1.30 | 1.30 |
| Cu14–Si10 | 2.596 | 1 | 0.295 | 1.30 | 1.30 |
| Cu18–Si6 | 2.775 | 1 | 0.240 | 1.33 | 1.44 |
| Si3–Sb6 | 2.678 | 1 | 0.378 | 1.23 | 1.45 |
| Si8–Sb12 | 2.717 | 1 | 0.351 | 1.25 | 1.47 |
| Ga1–Sb2 | 2.714 | 1 | 0.346 | 1.25 | 1.47 |
| Ga2–Sb2 | 2.714 | 1 | 0.346 | 1.25 | 1.47 |
| Ga1–Sb8 | 2.717 | 1 | 0.345 | 1.25 | 1.47 |
| Ga2–Sb8 | 2.727 | 1 | 0.341 | 1.25 | 1.47 |
| Ga1–Cu6 | 2.375 | 1 | 0.407 | 1.21 | 1.16 |
| Ga2–Cu16 | 2.385 | 1 | 0.400 | 1.22 | 1.17 |
| Ga2–Cu13 | 2.494 | 1 | 0.318 | 1.25 | 1.25 |
| Ga1–Cu2 | 2.507 | 1 | 0.311 | 1.25 | 1.25 |
| Ga1–Cu1 | 2.633 | 1 | 0.265 | 1.32 | 1.32 |
| Ga2–Cu11 | 2.642 | 1 | 0.261 | 1.32 | 1.32 |
| Cu13–Sb8 | 2.561 | 1 | 0.394 | 1.18 | 1.38 |
| Cu12–Sb11 | 2.568 | 1 | 0.381 | 1.18 | 1.39 |
| Cu2–Sb2 | 2.574 | 1 | 0.386 | 1.18 | 1.39 |
| Cu6–Sb9 | 2.577 | 1 | 0.369 | 1.19 | 1.39 |
| Cu6–Sb3 | 2.582 | 1 | 0.367 | 1.19 | 1.39 |
| Cu12–Sb1 | 2.590 | 1 | 0.363 | 1.19 | 1.40 |
| Cu16–Sb9 | 2.591 | 1 | 0.361 | 1.19 | 1.40 |
| Cu4–Sb12 | 2.592 | 1 | 0.362 | 1.19 | 1.40 |
| Cu4–Sb6 | 2.592 | 1 | 0.362 | 1.19 | 1.40 |
| Cu12–Sb7 | 2.592 | 1 | 0.360 | 1.19 | 1.40 |
| Cu16–Sb3 | 2.592 | 1 | 0.360 | 1.19 | 1.40 |
| Cu4–Sb4 | 2.626 | 1 | 0.347 | 1.21 | 1.42 |
| Cu3–Sb5 | 2.638 | 1 | 0.350 | 1.19 | 1.45 |
| Cu14–Sb10 | 2.640 | 1 | 0.349 | 1.19 | 1.45 |
| Cu15–Sb9 | 2.654 | 1 | 0.320 | 1.22 | 1.43 |
| Cu15–Sb12 | 2.662 | 1 | 0.320 | 1.20 | 1.46 |
| Cu20–Sb4 | 2.671 | 1 | 0.335 | 1.23 | 1.44 |
| Cu10–Sb4 | 2.676 | 1 | 0.331 | 1.23 | 1.45 |
| Cu5–Sb3 | 2.677 | 1 | 0.309 | 1.23 | 1.45 |
| Cu2–Sb10 | 2.685 | 1 | 0.324 | 1.24 | 1.45 |
| Cu5–Sb6 | 2.687 | 1 | 0.306 | 1.21 | 1.48 |
| Cu13–Sb3 | 2.693 | 1 | 0.312 | 1.21 | 1.48 |
| Cu13–Sb10 | 2.693 | 1 | 0.320 | 1.24 | 1.45 |
| Cu2–Sb9 | 2.698 | 1 | 0.311 | 1.21 | 1.48 |
| Cu2–Sb5 | 2.698 | 1 | 0.318 | 1.24 | 1.46 |
| Cu7–Sb1 | 2.700 | 1 | 0.310 | 1.22 | 1.49 |
| Cu17–Sb7 | 2.701 | 1 | 0.310 | 1.22 | 1.49 |
| Cu2–Sb3 | 2.702 | 1 | 0.309 | 1.22 | 1.49 |
| Cu13–Sb9 | 2.704 | 1 | 0.307 | 1.22 | 1.49 |
| Cu13–Sb5 | 2.707 | 1 | 0.313 | 1.25 | 1.46 |
| Cu19–Sb8 | 2.709 | 1 | 0.302 | 1.25 | 1.46 |
| Cu11–Sb5 | 2.720 | 1 | 0.303 | 1.25 | 1.47 |
| Cu1–Sb5 | 2.732 | 1 | 0.299 | 1.26 | 1.48 |
| Cu1–Sb10 | 2.735 | 1 | 0.297 | 1.26 | 1.48 |
| Cu1–Sb2 | 2.742 | 1 | 0.289 | 1.26 | 1.48 |
| Cu11–Sb10 | 2.742 | 1 | 0.294 | 1.26 | 1.48 |
| Cu20–Sb11 | 2.742 | 1 | 0.296 | 1.26 | 1.48 |
| Cu11–Sb2 | 2.746 | 1 | 0.287 | 1.26 | 1.48 |
| Cu11–Sb8 | 2.746 | 1 | 0.287 | 1.26 | 1.48 |
| Cu20–Sb7 | 2.751 | 1 | 0.286 | 1.27 | 1.49 |
| Cu1–Sb8 | 2.753 | 1 | 0.284 | 1.27 | 1.49 |
| Cu20–Sb1 | 2.760 | 1 | 0.281 | 1.27 | 1.49 |
| Cu10–Sb11 | 2.768 | 1 | 0.285 | 1.27 | 1.49 |
| Cu9–Sb2 | 2.775 | 1 | 0.273 | 1.25 | 1.53 |
| Cu9–Sb10 | 2.777 | 1 | 0.271 | 1.28 | 1.50 |
| Cu19–Sb5 | 2.818 | 1 | 0.254 | 1.30 | 1.52 |
| Cu8–Sb4 | 2.824 | 1 | 0.249 | 1.30 | 1.52 |
| Cu18–Sb7 | 2.833 | 1 | 0.252 | 1.30 | 1.53 |
| Cu10–Sb7 | 2.838 | 1 | 0.254 | 1.31 | 1.53 |
| Cu10–Sb1 | 2.911 | 1 | 0.225 | 1.34 | 1.57 |
| Cu8–Sb1 | 2.954 | 1 | 0.209 | 1.36 | 1.60 |
| Cu18–Sb11 | 3.072 | 1 | 0.186 | 1.41 | 1.66 |
| Cu19–Cu3 | 2.526 | 1 | 0.290 | 1.26 | 1.26 |
| Cu14–Cu19 | 2.529 | 1 | 0.289 | 1.26 | 1.26 |
| Cu12–Cu18 | 2.543 | 1 | 0.269 | 1.27 | 1.27 |
| Cu14–Cu9 | 2.547 | 1 | 0.281 | 1.27 | 1.27 |
| Cu18–Cu20 | 2.552 | 1 | 0.276 | 1.28 | 1.28 |
| Cu3–Cu9 | 2.556 | 1 | 0.276 | 1.28 | 1.28 |
| Cu10–Cu18 | 2.559 | 1 | 0.273 | 1.28 | 1.28 |
| Cu20–Cu8 | 2.563 | 1 | 0.274 | 1.28 | 1.28 |
| Cu1–Cu2 | 2.574 | 1 | 0.272 | 1.29 | 1.29 |
| Cu11–Cu13 | 2.574 | 1 | 0.272 | 1.29 | 1.29 |
| Cu17–Cu20 | 2.575 | 1 | 0.260 | 1.29 | 1.29 |
| Cu7–Cu8 | 2.577 | 1 | 0.269 | 1.29 | 1.29 |
| Cu12–Cu7 | 2.585 | 1 | 0.271 | 1.29 | 1.29 |
| Cu17–Cu8 | 2.585 | 1 | 0.268 | 1.29 | 1.29 |
| Cu10–Cu8 | 2.593 | 1 | 0.262 | 1.30 | 1.30 |
| Cu12–Cu17 | 2.598 | 1 | 0.266 | 1.30 | 1.30 |
| Cu18–Cu7 | 2.602 | 1 | 0.257 | 1.30 | 1.30 |
| Cu1–Cu19 | 2.608 | 1 | 0.257 | 1.30 | 1.30 |
| Cu11–Cu9 | 2.609 | 1 | 0.258 | 1.30 | 1.30 |
| Cu1–Cu9 | 2.616 | 1 | 0.255 | 1.31 | 1.31 |
| Cu17–Cu18 | 2.617 | 1 | 0.253 | 1.31 | 1.31 |
| Cu1–Cu3 | 2.618 | 1 | 0.245 | 1.31 | 1.31 |
| Cu11–Cu14 | 2.622 | 1 | 0.244 | 1.31 | 1.31 |
| Cu11–Cu19 | 2.628 | 1 | 0.250 | 1.31 | 1.31 |
| Cu2–Cu6 | 2.633 | 1 | 0.253 | 1.32 | 1.32 |
| Cu10–Cu7 | 2.660 | 1 | 0.230 | 1.33 | 1.33 |
| Cu13–Cu16 | 2.679 | 1 | 0.237 | 1.34 | 1.34 |
| Cu15–Cu16 | 2.714 | 1 | 0.241 | 1.36 | 1.36 |
| Cu16–Cu5 | 2.735 | 1 | 0.235 | 1.37 | 1.37 |
| Cu5–Cu6 | 2.753 | 1 | 0.231 | 1.38 | 1.38 |
| Cu15–Cu6 | 2.761 | 1 | 0.231 | 1.38 | 1.38 |
| Cu4–Cu5 | 2.906 | 1 | 0.189 | 1.45 | 1.45 |
| Cu15–Cu4 | 2.965 | 1 | 0.183 | 1.48 | 1.48 |
| Sb11–Sb7 | 3.076 | 1 | 0.234 | 1.54 | 1.54 |
| Sb1–Sb4 | 3.107 | 1 | 0.224 | 1.55 | 1.55 |
| La1–Si8 | 3.118 | 1 | 0.196 | 1.56 | 1.56 |
| La3–Si8 | 3.157 | 1 | 0.186 | 1.58 | 1.58 |
| La1–Si3 | 3.186 | 1 | 0.166 | 1.59 | 1.59 |
| La3–Si3 | 3.259 | 1 | 0.149 | 1.63 | 1.63 |
| La2–Si3 | 3.277 | 1 | 0.148 | 1.64 | 1.64 |
| La4–Si3 | 3.307 | 1 | 0.142 | 1.62 | 1.69 |
| La2–Si8 | 3.354 | 1 | 0.135 | 1.64 | 1.71 |
| La4–Si8 | 3.365 | 1 | 0.132 | 1.65 | 1.72 |
| La4–Ga2 | 3.195 | 1 | 0.151 | 1.63 | 1.57 |
| La4–Ga1 | 3.202 | 1 | 0.150 | 1.63 | 1.57 |
| La2–Ga2 | 3.205 | 1 | 0.150 | 1.63 | 1.57 |
| La2–Ga1 | 3.211 | 1 | 0.149 | 1.64 | 1.57 |
| La4–Sb12 | 3.275 | 1 | 0.187 | 1.60 | 1.67 |
| La1–Sb1 | 3.277 | 1 | 0.183 | 1.57 | 1.70 |
| La1–Sb7 | 3.283 | 1 | 0.183 | 1.58 | 1.71 |
| La4–Sb6 | 3.285 | 1 | 0.184 | 1.58 | 1.71 |
| La3–Sb12 | 3.304 | 1 | 0.171 | 1.59 | 1.72 |
| La3–Sb6 | 3.305 | 1 | 0.171 | 1.59 | 1.72 |
| La4–Sb9 | 3.315 | 1 | 0.165 | 1.62 | 1.69 |
| La2–Sb3 | 3.342 | 1 | 0.159 | 1.60 | 1.74 |
| La2–Sb9 | 3.344 | 1 | 0.159 | 1.61 | 1.74 |
| La4–Sb3 | 3.344 | 1 | 0.158 | 1.61 | 1.74 |
| La3–Sb11 | 3.368 | 1 | 0.157 | 1.62 | 1.75 |
| La2–Sb12 | 3.399 | 1 | 0.152 | 1.63 | 1.77 |
| La1–Sb12 | 3.411 | 1 | 0.144 | 1.64 | 1.77 |
| La1–Sb11 | 3.412 | 1 | 0.148 | 1.64 | 1.77 |
| La3–Sb7 | 3.421 | 1 | 0.146 | 1.64 | 1.78 |
| La3–Sb1 | 3.423 | 1 | 0.146 | 1.64 | 1.78 |
| La1–Sb6 | 3.427 | 1 | 0.142 | 1.64 | 1.78 |
| La2–Sb6 | 3.433 | 1 | 0.143 | 1.65 | 1.79 |
| La3–Sb4 | 3.548 | 1 | 0.121 | 1.67 | 1.88 |
| La1–Sb4 | 3.599 | 1 | 0.102 | 1.69 | 1.91 |
| La3–Sb11 | 3.603 | 1 | 0.102 | 1.69 | 1.91 |
| La1–Sb4 | 3.667 | 1 | 0.102 | 1.72 | 1.94 |
| La4–Sb8 | 3.806 | 1 | 0.089 | 1.79 | 2.02 |
| La2–Sb2 | 3.839 | 1 | 0.086 | 1.77 | 2.07 |
| La1–Sb12 | 3.884 | 1 | 0.065 | 1.79 | 2.10 |
| La3–Sb6 | 3.906 | 1 | 0.063 | 1.84 | 2.07 |
| La4–Sb3 | 3.923 | 1 | 0.077 | 1.80 | 2.12 |
| La2–Sb9 | 3.928 | 1 | 0.078 | 1.81 | 2.12 |
| La3–Cu10 | 3.161 | 1 | 0.143 | 1.64 | 1.52 |
| La2–Cu15 | 3.175 | 1 | 0.144 | 1.65 | 1.52 |
| La4–Cu5 | 3.193 | 1 | 0.139 | 1.66 | 1.53 |
| La2–Cu16 | 3.203 | 1 | 0.148 | 1.63 | 1.57 |
| La4–Cu16 | 3.203 | 1 | 0.148 | 1.63 | 1.57 |
| La4–Cu6 | 3.206 | 1 | 0.147 | 1.64 | 1.57 |
| La2–Cu6 | 3.215 | 1 | 0.146 | 1.64 | 1.58 |
| La1–Cu15 | 3.248 | 1 | 0.138 | 1.66 | 1.59 |
| La3–Cu4 | 3.279 | 1 | 0.128 | 1.67 | 1.61 |
| La1–Cu20 | 3.290 | 1 | 0.124 | 1.68 | 1.61 |
| La3–Cu5 | 3.297 | 1 | 0.127 | 1.68 | 1.62 |
| La1–Cu4 | 3.298 | 1 | 0.125 | 1.68 | 1.62 |
| La4–Cu16 | 3.439 | 1 | 0.103 | 1.75 | 1.69 |
| La3–Cu12 | 3.463 | 1 | 0.101 | 1.73 | 1.73 |
| La2–Cu6 | 3.464 | 1 | 0.100 | 1.77 | 1.70 |
| La2–Cu4 | 3.491 | 1 | 0.094 | 1.75 | 1.75 |
| La4–Cu15 | 3.624 | 1 | 0.088 | 1.81 | 1.81 |
| La2–Cu5 | 3.625 | 1 | 0.082 | 1.81 | 1.81 |
| La2–Cu15 | 3.645 | 1 | 0.082 | 1.82 | 1.82 |
| La1–Cu4 | 3.649 | 1 | 0.085 | 1.79 | 1.86 |
| La4–Cu5 | 3.656 | 1 | 0.084 | 1.83 | 1.83 |
| La1–La3 | 4.091 | 1 | 0.066 | 2.05 | 2.05 |
| La2–La4 | 4.134 | 1 | 0.060 | 2.07 | 2.07 |
| La2–La4 | 4.153 | 1 | 0.059 | 2.08 | 2.08 |
| La1–La3 | 4.197 | 1 | 0.059 | 2.10 | 2.10 |
| La1–La2 | 4.329 | 1 | 0.058 | 2.16 | 2.16 |
| La3–La4 | 4.426 | 1 | 0.062 | 2.21 | 2.21 |

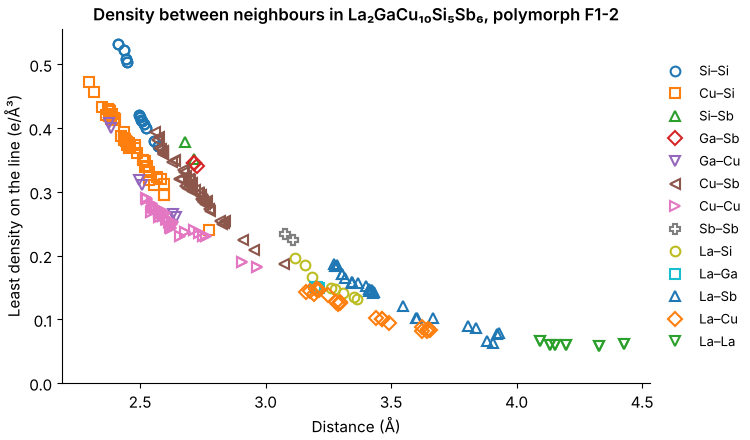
The least electron density on the straight line between each pair of neighbours, against their distance.

This is the density in e/Å³ along the densest contact of each pair of elements, against the share of the way from the first atom to the second.

| Share | Si–Si, 2.41 Å | Cu–Si, 2.30 Å | Si–Sb, 2.68 Å | Ga–Sb, 2.71 Å | Ga–Cu, 2.37 Å | Cu–Sb, 2.56 Å | Cu–Cu, 2.53 Å | Sb–Sb, 3.08 Å | La–Si, 3.12 Å | La–Ga, 3.20 Å | La–Sb, 3.27 Å | La–Cu, 3.20 Å | La–La, 4.09 Å |
| --- | --- | --- | --- | --- | --- | --- | --- | --- | --- | --- | --- | --- | --- |
| 0.15 | 9.4 | 27.8 | 5.9 | 17.7 | 28.1 | 20.7 | 21.6 | 16.4 | 13.7 | 12.2 | 10.8 | 12.1 | 4.03 |
| 0.20 | 2.4 | 11.2 | 1.39 | 4.92 | 9.26 | 7.16 | 7.6 | 5.13 | 3.78 | 3.47 | 3.22 | 3.46 | 1.69 |
| 0.25 | 0.905 | 4.28 | 0.591 | 1.61 | 3.15 | 2.55 | 2.7 | 1.67 | 1.93 | 1.81 | 1.7 | 1.8 | 0.764 |
| 0.30 | 0.627 | 1.82 | 0.457 | 0.731 | 1.32 | 1.09 | 1.13 | 0.722 | 1.09 | 0.997 | 0.923 | 0.986 | 0.323 |
| 0.35 | 0.574 | 0.955 | 0.416 | 0.461 | 0.736 | 0.606 | 0.587 | 0.422 | 0.596 | 0.529 | 0.489 | 0.519 | 0.149 |
| 0.40 | 0.551 | 0.635 | 0.391 | 0.369 | 0.521 | 0.438 | 0.383 | 0.303 | 0.338 | 0.287 | 0.279 | 0.282 | 0.0892 |
| 0.45 | 0.537 | 0.512 | 0.378 | 0.346 | 0.434 | 0.394 | 0.307 | 0.249 | 0.226 | 0.183 | 0.199 | 0.181 | 0.0703 |
| 0.50 | 0.532 | 0.475 | 0.384 | 0.358 | 0.407 | 0.412 | 0.29 | 0.234 | 0.196 | 0.152 | 0.189 | 0.149 | 0.0662 |
| 0.55 | 0.536 | 0.475 | 0.42 | 0.404 | 0.428 | 0.477 | 0.31 | 0.249 | 0.211 | 0.161 | 0.219 | 0.156 | 0.07 |
| 0.60 | 0.549 | 0.491 | 0.507 | 0.502 | 0.532 | 0.606 | 0.391 | 0.302 | 0.254 | 0.199 | 0.284 | 0.191 | 0.0886 |
| 0.65 | 0.571 | 0.519 | 0.731 | 0.72 | 0.805 | 0.913 | 0.599 | 0.42 | 0.317 | 0.269 | 0.398 | 0.263 | 0.148 |
| 0.70 | 0.624 | 0.607 | 1.36 | 1.3 | 1.55 | 1.73 | 1.14 | 0.72 | 0.392 | 0.411 | 0.622 | 0.432 | 0.323 |
| 0.75 | 0.903 | 1.04 | 3.37 | 3.16 | 3.68 | 4.22 | 2.73 | 1.66 | 0.476 | 0.784 | 1.27 | 0.899 | 0.763 |
| 0.80 | 2.4 | 3.06 | 9.57 | 9.04 | 9.88 | 11.4 | 7.63 | 5.13 | 0.739 | 2.18 | 3.77 | 2.56 | 1.69 |
| 0.85 | 9.4 | 11.6 | 23.5 | 22.9 | 25.8 | 25.7 | 21.7 | 16.4 | 2.76 | 8.9 | 13.3 | 9.41 | 4.03 |

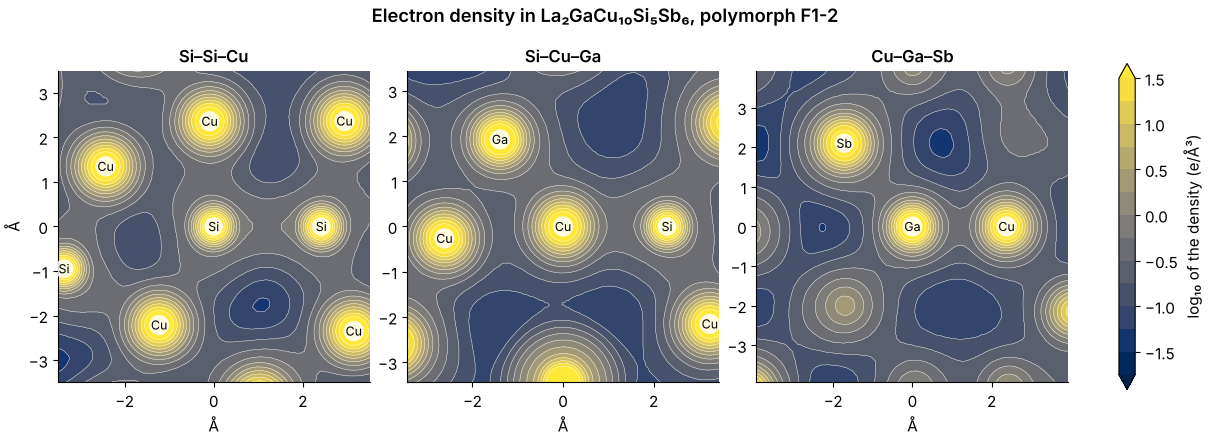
The density of all electrons in planes through Si–Si–Cu, Si–Cu–Ga and Cu–Ga–Sb, with contours a quarter of a decade apart. Atoms within 0.35 Å of a plane are labelled.

The electron localisation function, ELF, is near 1 where electrons pair, 0.5 in a uniform gas, and near 0 between closed shells. It was found from the smooth valence orbitals on a grid of 40×50×112 points, so it is only qualitative near a nucleus, and means nothing inside the cores. These are its values along the same lines.

| Share | Si–Si | Cu–Si | Si–Sb | Ga–Sb | Ga–Cu | Cu–Sb | Cu–Cu | Sb–Sb | La–Si | La–Ga | La–Sb | La–Cu | La–La |
| --- | --- | --- | --- | --- | --- | --- | --- | --- | --- | --- | --- | --- | --- |
| 0.25 | 0.80 | 0.14 | 0.61 | 0.19 | 0.15 | 0.17 | 0.17 | 0.32 | 0.88 | 0.88 | 0.88 | 0.88 | 0.78 |
| 0.30 | 0.88 | 0.21 | 0.71 | 0.20 | 0.23 | 0.20 | 0.20 | 0.38 | 0.82 | 0.82 | 0.81 | 0.82 | 0.45 |
| 0.35 | 0.92 | 0.23 | 0.74 | 0.23 | 0.25 | 0.19 | 0.18 | 0.34 | 0.64 | 0.62 | 0.58 | 0.62 | 0.15 |
| 0.40 | 0.93 | 0.26 | 0.73 | 0.39 | 0.30 | 0.24 | 0.18 | 0.34 | 0.34 | 0.31 | 0.28 | 0.30 | 0.07 |
| 0.45 | 0.94 | 0.37 | 0.69 | 0.55 | 0.40 | 0.39 | 0.23 | 0.35 | 0.19 | 0.14 | 0.19 | 0.15 | 0.08 |
| 0.50 | 0.94 | 0.55 | 0.62 | 0.60 | 0.41 | 0.51 | 0.27 | 0.34 | 0.22 | 0.14 | 0.28 | 0.14 | 0.10 |
| 0.55 | 0.94 | 0.68 | 0.50 | 0.56 | 0.30 | 0.53 | 0.24 | 0.35 | 0.42 | 0.26 | 0.49 | 0.22 | 0.08 |
| 0.60 | 0.93 | 0.74 | 0.42 | 0.50 | 0.21 | 0.52 | 0.20 | 0.34 | 0.65 | 0.40 | 0.58 | 0.29 | 0.07 |
| 0.65 | 0.92 | 0.74 | 0.40 | 0.47 | 0.21 | 0.50 | 0.20 | 0.34 | 0.77 | 0.39 | 0.52 | 0.27 | 0.15 |
| 0.70 | 0.88 | 0.68 | 0.35 | 0.41 | 0.21 | 0.40 | 0.21 | 0.37 | 0.81 | 0.26 | 0.49 | 0.22 | 0.45 |
| 0.75 | 0.79 | 0.55 | 0.22 | 0.27 | 0.16 | 0.24 | 0.18 | 0.32 | 0.78 | 0.23 | 0.43 | 0.23 | 0.78 |

| Pair | Mean ELF where the density is least |
| --- | --- |
| Si–Si | 0.83 |
| Cu–Si | 0.51 |
| Si–Sb | 0.66 |
| Ga–Sb | 0.57 |
| Ga–Cu | 0.36 |
| Cu–Sb | 0.37 |
| Cu–Cu | 0.25 |
| Sb–Sb | 0.34 |
| La–Si | 0.16 |
| La–Ga | 0.16 |
| La–Sb | 0.15 |
| La–Cu | 0.12 |
| La–La | 0.08 |

Only the outer shell of Si counts in this ELF, which raises it beside that element even where a bond is ionic. A high value there doesn't show covalent bonding.

Its maxima above 0.6 that lie over 0.45 Å from every nucleus mark bonding pairs, lone pairs, or the closed outer shell of an anion or a cation. One this close to a heavy atom can lie inside its core. In a void with almost no density the function is unreliable. This is the highest beside each site.

| Nearest site | ELF | Fractional position | Distance (Å) | Next nearest | Its distance (Å) |
| --- | --- | --- | --- | --- | --- |
| Si1 | 0.94 | 0.050 0.520 0.625 | 1.20 | Si7 | 1.24 |
| Si2 | 0.94 | 0.025 0.000 0.625 | 1.13 | Si6 | 1.30 |
| Si10 | 0.94 | 0.025 0.260 0.536 | 1.11 | Si9 | 1.36 |
| Si5 | 0.93 | 0.025 0.760 0.536 | 1.12 | Si4 | 1.34 |
| La4 | 0.89 | 0.325 0.080 0.107 | 0.76 | Cu5 | 2.54 |
| La3 | 0.89 | 0.950 0.000 0.911 | 0.79 | Sb11 | 2.81 |
| La2 | 0.89 | 0.425 0.600 0.179 | 0.78 | Ga2 | 2.64 |
| La1 | 0.89 | 0.200 0.520 0.938 | 0.77 | Sb12 | 2.72 |
| Si8 | 0.89 | 0.000 0.240 0.991 | 0.96 | La3 | 2.52 |
| Si3 | 0.82 | 0.975 0.740 0.000 | 0.95 | Cu4 | 1.58 |
| Si9 | 0.82 | 0.675 0.180 0.518 | 0.86 | Cu19 | 1.67 |
| Si4 | 0.81 | 0.700 0.620 0.518 | 0.88 | Cu14 | 1.66 |
| Si6 | 0.81 | 0.250 0.960 0.580 | 1.04 | Si5 | 1.46 |
| Si7 | 0.79 | 0.800 0.560 0.598 | 1.05 | Si4 | 1.47 |
| Sb7 | 0.75 | 0.175 0.320 0.848 | 1.46 | La1 | 2.27 |
| Sb1 | 0.74 | 0.175 0.780 0.848 | 1.41 | La1 | 2.40 |
| Sb12 | 0.70 | 0.400 0.280 0.929 | 1.38 | La3 | 2.33 |
| Sb11 | 0.70 | 0.825 0.220 0.902 | 1.38 | La1 | 2.46 |
| Sb6 | 0.69 | 0.375 0.920 0.929 | 1.41 | La3 | 2.23 |
| Sb4 | 0.68 | 0.400 0.600 0.839 | 1.36 | La1 | 2.35 |
| Sb9 | 0.65 | 0.575 0.400 0.196 | 1.40 | Ga2 | 1.99 |
| Sb3 | 0.64 | 0.575 0.900 0.205 | 1.38 | Ga1 | 1.86 |
| Sb8 | 0.63 | 0.400 0.180 0.286 | 1.38 | Ga2 | 1.53 |
| Sb2 | 0.63 | 0.400 0.520 0.286 | 1.39 | Ga2 | 1.51 |

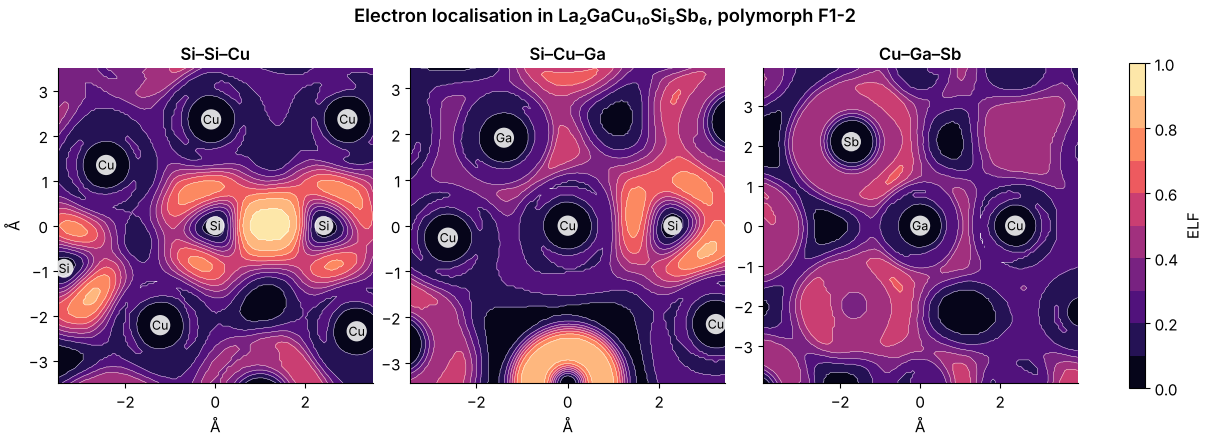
The electron localisation function of the valence electrons in planes through Si–Si–Cu, Si–Cu–Ga and Cu–Ga–Sb. Atoms within 0.35 Å of a plane are labelled, and values inside their cores mean nothing. Any specks or ragged edges where the density is low are numerical noise.

VASP averages an electron's electrostatic energy in the smooth density over a small sphere round each nucleus. Between atoms of one element, a lower energy tends to bind the core electrons more tightly. It isn't a core level, which also feels exchange and correlation, and the true shape of the atom's own shells inside its sphere. So calculated core levels can split by more or less. These are VASP's values in eV, with the atoms in order of atomic number.

```
 average (electrostatic) potential at core
       1 -85.3837       2 -85.3637       3 -84.9764       4 -85.3022       5 -85.5356
       6 -85.4223       7 -85.4279       8 -84.8482       9 -85.3076      10 -85.5431
      11 -58.6409      12 -58.5455      13 -58.4966      14 -58.2629      15 -58.2978
      16 -58.6117      17 -58.4327      18 -58.4315      19 -58.6692      20 -58.2596
      21 -58.6396      22 -58.3843      23 -58.5414      24 -58.5008      25 -58.3197
      26 -58.5560      27 -58.4594      28 -58.4738      29 -58.6739      30 -58.3081
      31-114.1262      32-114.1201      33 -85.1059      34 -85.2876      35 -85.2514
      36 -84.9932      37 -85.4930      38 -84.8283      39 -85.0560      40 -85.2976
      41 -85.2471      42 -85.4916      43 -84.9733      44 -84.7441      45-131.2659
      46-131.4704      47-131.2775      48-131.3820
```

| Site | Energy at the core (eV) | Below the element's mean (eV) | Madelung potential of the Bader charges (V) |
| --- | --- | --- | --- |
| La1 | -131.266 | -0.08 | -6.98 |
| La2 | -131.470 | +0.12 | -7.77 |
| La3 | -131.278 | -0.07 | -7.09 |
| La4 | -131.382 | +0.03 | -7.81 |
| Ga1 | -114.126 | 0.00 | -0.31 |
| Ga2 | -114.120 | 0.00 | – |
| Si1 | -85.384 | +0.07 | -2.81 |
| Si2 | -85.364 | +0.05 | -2.59 |
| Si3 | -84.976 | -0.33 | +4.47 |
| Si4 | -85.302 | -0.01 | -2.68 |
| Si5 | -85.536 | +0.22 | -2.29 |
| Si6 | -85.422 | +0.11 | -2.81 |
| Si7 | -85.428 | +0.12 | -2.62 |
| Si8 | -84.848 | -0.46 | +5.22 |
| Si9 | -85.308 | 0.00 | -2.77 |
| Si10 | -85.543 | +0.23 | -2.34 |
| Cu1 | -58.641 | +0.17 | -2.02 |
| Cu2 | -58.545 | +0.07 | -1.71 |
| Cu3 | -58.497 | +0.02 | -1.53 |
| Cu4 | -58.263 | -0.21 | +3.12 |
| Cu5 | -58.298 | -0.18 | +2.42 |
| Cu6 | -58.612 | +0.14 | +2.97 |
| Cu7 | -58.433 | -0.04 | -1.54 |
| Cu8 | -58.431 | -0.04 | -1.62 |
| Cu9 | -58.669 | +0.19 | -1.70 |
| Cu10 | -58.260 | -0.22 | 0.00 |
| Cu11 | -58.640 | +0.16 | -2.03 |
| Cu12 | -58.384 | -0.09 | -0.76 |
| Cu13 | -58.541 | +0.07 | -1.67 |
| Cu14 | -58.501 | +0.03 | -1.45 |
| Cu15 | -58.320 | -0.16 | +2.60 |
| Cu16 | -58.556 | +0.08 | +2.98 |
| Cu17 | -58.459 | -0.02 | -1.49 |
| Cu18 | -58.474 | 0.00 | -1.68 |
| Cu19 | -58.674 | +0.20 | -1.88 |
| Cu20 | -58.308 | -0.17 | -0.17 |
| Sb1 | -85.106 | -0.04 | +1.82 |
| Sb2 | -85.288 | +0.14 | -0.95 |
| Sb3 | -85.251 | +0.10 | +2.30 |
| Sb4 | -84.993 | -0.15 | +2.46 |
| Sb5 | -85.493 | +0.35 | -3.62 |
| Sb6 | -84.828 | -0.32 | +7.63 |
| Sb7 | -85.056 | -0.09 | +1.75 |
| Sb8 | -85.298 | +0.15 | -0.95 |
| Sb9 | -85.247 | +0.10 | +2.27 |
| Sb10 | -85.492 | +0.34 | -3.69 |
| Sb11 | -84.973 | -0.17 | +3.34 |
| Sb12 | -84.744 | -0.40 | +7.83 |

The Madelung potentials are Ewald sums over point charges at the other nuclei. A higher one binds electrons more tightly, but it leaves out the atom's own charge and the shapes of its neighbours, so it need not follow small shifts. Their energy, E = ½ Σ qV, is -0.70 eV per atom with the Bader charges.

## Vibrations at the zone centre, in DFT: polymorph F1-2 of La2GaCu10Si5Sb6

### The relaxed cell

Frequencies are curvatures of the energy at its minimum, and a low one moves a lot with a small error in the structure. So the cell and the atoms were relaxed again with the settings that give the forces: r²SCAN+rVV10 in our DFT code, with projector-augmented waves up to 500 eV and a mesh of 6×5×2 k-points through Γ. All the runs here are without spin polarisation or spin–orbit coupling, so what follows holds for the unpolarised crystal only. Our DFT code's steps follow, between which the energy can also shift slightly as the basis follows the cell. The aim was forces under 0.004 eV/Å and stresses under 0.01 GPa.

| Step | Energy above the lowest (meV/atom) | Largest force component (eV/Å) | Pressure (GPa) |
| --- | --- | --- | --- |
| 1 | 0.762 | 0.3196 | -0.027 |
| 2 | 0.443 | 0.1660 | 0.124 |
| 3 | 0.173 | 0.0488 | 0.038 |
| 4 | 0.005 | 0.0170 | -0.008 |
| 5 | 0.000 | 0.0043 | 0.000 |
| 6 | 0.000 | 0.0010 | 0.000 |

The volume went from 18.152 to 18.146 Å³ per atom. The total energy at rest is -5199.8670 eV per atom, which compares only with runs of the same build and settings. The space group is P1 and the point group 1. The primitive cell that it returned, averaged over that symmetry, has these vectors, as rows in Å. They fix the Cartesian axes x, y and z of every tensor below:

```
 6.1309   0.0015   0.0021
-2.8117   7.7997   0.0033
-1.2857  -0.4751  18.2128
```

| Atom | Fractional coordinates in the primitive cell |
| --- | --- |
| Si1 | 0.25805 0.56493 0.62123 |
| Si2 | 0.82977 0.95676 0.62407 |
| Si3 | 0.06142 0.76305 0.04650 |
| Si4 | 0.80194 0.69967 0.54691 |
| Si5 | 0.22190 0.80335 0.53903 |
| Si6 | 0.24374 0.06044 0.61415 |
| Si7 | 0.83816 0.46054 0.62613 |
| Si8 | 0.05004 0.26186 0.04232 |
| Si9 | 0.80062 0.20119 0.54666 |
| Si10 | 0.22039 0.30676 0.53889 |
| Cu1 | 0.27211 0.81824 0.40636 |
| Cu2 | 0.92527 0.73113 0.30978 |
| Cu3 | 0.63968 0.90955 0.49886 |
| Cu4 | 0.70687 0.67843 0.97365 |
| Cu5 | 0.88841 0.97049 0.07588 |
| Cu6 | 0.01697 0.75357 0.17068 |
| Cu7 | 0.42107 0.85630 0.66598 |
| Cu8 | 0.68337 0.67080 0.67716 |
| Cu9 | 0.38015 0.59460 0.48972 |
| Cu10 | 0.80497 0.95282 0.75591 |
| Cu11 | 0.27087 0.31768 0.40628 |
| Cu12 | 0.32311 0.07987 0.74302 |
| Cu13 | 0.92330 0.23096 0.30963 |
| Cu14 | 0.64006 0.41043 0.49962 |
| Cu15 | 0.88711 0.47012 0.07725 |
| Cu16 | 0.01624 0.25443 0.16843 |
| Cu17 | 0.41874 0.35366 0.66473 |
| Cu18 | 0.69755 0.17495 0.67735 |
| Cu19 | 0.38229 0.09591 0.48834 |
| Cu20 | 0.77776 0.44497 0.75728 |
| Ga1 | 0.32515 0.82769 0.26484 |
| Ga2 | 0.32125 0.33401 0.26428 |
| Sb1 | 0.12392 0.76102 0.77238 |
| Sb2 | 0.50612 0.62614 0.34852 |
| Sb3 | 0.81088 0.95243 0.21841 |
| Sb4 | 0.63166 0.66509 0.82967 |
| Sb5 | 0.96323 0.99097 0.40391 |
| Sb6 | 0.48313 0.88689 0.99494 |
| Sb7 | 0.11888 0.29751 0.77006 |
| Sb8 | 0.50200 0.12625 0.34578 |
| Sb9 | 0.80980 0.45263 0.21907 |
| Sb10 | 0.96287 0.49073 0.40411 |
| Sb11 | 0.65997 0.16307 0.84283 |
| Sb12 | 0.48547 0.35718 0.99628 |
| La1 | 0.08808 0.52031 0.91507 |
| La2 | 0.42110 0.60485 0.13342 |
| La3 | 0.08770 0.02291 0.91120 |
| La4 | 0.41972 0.10534 0.13793 |

On the 6×5×2 k-mesh, r²SCAN+rVV10 gives this structure no gap. The levels are filled as a metal's, with a Gaussian smearing of 0.1 eV, and the frequencies can depend on both that width and the mesh. The response to an electric field wasn't calculated, as that is done here only for gaps above 0.3 eV.

### Displaced cells and force constants

Each atom that symmetry doesn't relate to an earlier one was moved by 0.015 Å, in as many directions as its site's symmetry needs, and in both senses unless symmetry turns one into the other. That takes 288 cells, where there would be 288 without symmetry. Our DFT code returned these energies in eV (at zero smearing) and forces along x, y and z in eV/Å, with the shifts in Å:

```
at rest; energy -249593.613983
Si1 -0.00009 0.00008 0.00000
Si2 0.00030 -0.00031 0.00022
Si3 -0.00066 -0.00019 -0.00042
Si4 -0.00039 -0.00036 -0.00021
Si5 0.00035 0.00034 0.00022
Si6 -0.00042 0.00000 0.00004
Si7 0.00025 0.00077 0.00011
Si8 0.00003 -0.00006 0.00039
Si9 -0.00044 -0.00048 -0.00050
Si10 0.00006 -0.00009 0.00034
Cu1 -0.00015 0.00010 -0.00016
Cu2 -0.00016 0.00035 0.00014
Cu3 0.00008 -0.00017 0.00011
Cu4 0.00068 0.00002 0.00061
Cu5 -0.00035 -0.00027 -0.00035
Cu6 -0.00012 -0.00021 -0.00009
Cu7 0.00020 0.00004 0.00030
Cu8 -0.00024 -0.00009 0.00000
Cu9 0.00023 -0.00004 -0.00031
Cu10 -0.00015 0.00011 0.00025
Cu11 -0.00026 0.00008 -0.00005
Cu12 -0.00012 0.00008 -0.00060
Cu13 -0.00021 0.00018 -0.00003
Cu14 0.00027 -0.00004 0.00023
Cu15 -0.00042 0.00000 -0.00036
Cu16 -0.00001 0.00007 0.00021
Cu17 0.00000 -0.00001 -0.00003
Cu18 -0.00032 -0.00010 0.00006
Cu19 0.00027 0.00000 0.00005
Cu20 -0.00025 0.00021 0.00013
Ga1 0.00027 0.00011 0.00041
Ga2 0.00012 -0.00003 0.00035
Sb1 0.00043 0.00008 0.00033
Sb2 0.00019 -0.00021 -0.00044
Sb3 0.00003 -0.00009 0.00029
Sb4 -0.00066 -0.00027 -0.00055
Sb5 -0.00040 -0.00021 -0.00045
Sb6 0.00048 0.00041 0.00030
Sb7 0.00006 0.00020 0.00059
Sb8 0.00039 0.00006 -0.00027
Sb9 -0.00009 -0.00005 0.00042
Sb10 -0.00016 0.00012 -0.00041
Sb11 -0.00089 -0.00049 0.00032
Sb12 0.00092 0.00017 0.00019
La1 0.00041 0.00008 -0.00048
La2 0.00051 -0.00001 -0.00096
La3 0.00023 0.00000 0.00045
La4 0.00023 0.00011 -0.00035

Si1 moved by 0.01500 0.00000 0.00001; energy -249593.612984
Si1 -0.13577 -0.00038 -0.01335
Si2 0.00206 0.00214 -0.00174
Si3 -0.00071 -0.00024 -0.00071
Si4 0.00672 -0.00222 0.00332
Si5 0.00476 -0.00451 0.00737
Si6 0.00356 -0.00336 -0.00214
Si7 0.07542 0.02436 -0.00260
Si8 -0.00017 0.00010 0.00029
Si9 -0.00079 0.00146 0.00199
Si10 0.00139 -0.00593 -0.00428
Cu1 0.00015 0.00058 -0.00003
Cu2 -0.00013 0.00026 0.00051
Cu3 0.00182 0.00299 -0.00122
Cu4 0.00081 0.00024 0.00068
Cu5 -0.00048 -0.00041 -0.00014
Cu6 0.00002 -0.00036 -0.00002
Cu7 -0.00006 0.00450 0.00074
Cu8 0.00869 0.00237 0.00400
Cu9 0.00460 0.00272 -0.00384
Cu10 0.00019 0.00039 0.00074
Cu11 0.00010 -0.00029 -0.00006
Cu12 0.00023 0.00044 -0.00033
Cu13 -0.00020 0.00061 -0.00054
Cu14 0.00410 -0.00110 -0.00306
Cu15 -0.00048 -0.00003 -0.00020
Cu16 -0.00005 0.00037 -0.00015
Cu17 0.02075 -0.02407 0.01265
Cu18 -0.00028 0.00019 0.00010
Cu19 -0.00040 0.00091 0.00050
Cu20 0.00233 0.00032 0.00030
Ga1 0.00035 0.00023 0.00056
Ga2 0.00034 -0.00018 0.00019
Sb1 -0.00012 -0.00069 -0.00230
Sb2 0.00048 -0.00002 0.00020
Sb3 -0.00067 0.00016 -0.00021
Sb4 -0.00050 -0.00014 0.00253
Sb5 0.00031 -0.00109 0.00000
Sb6 0.00023 0.00048 -0.00007
Sb7 -0.00031 0.00064 0.00004
Sb8 0.00009 0.00024 -0.00073
Sb9 0.00012 -0.00026 0.00030
Sb10 -0.00036 -0.00028 0.00053
Sb11 -0.00159 -0.00143 0.00076
Sb12 0.00108 0.00037 -0.00014
La1 0.00093 0.00029 0.00028
La2 0.00050 0.00021 -0.00088
La3 0.00051 -0.00053 0.00039
La4 0.00048 -0.00004 -0.00021

Si1 moved by -0.01500 0.00000 -0.00001; energy -249593.612923
Si1 0.13912 0.00351 0.01230
Si2 -0.00147 -0.00273 0.00213
Si3 -0.00061 -0.00013 -0.00014
Si4 -0.00760 0.00149 -0.00372
Si5 -0.00392 0.00527 -0.00695
Si6 -0.00440 0.00333 0.00218
Si7 -0.07968 -0.02489 0.00299
Si8 0.00022 -0.00022 0.00048
Si9 -0.00007 -0.00239 -0.00297
Si10 -0.00149 0.00580 0.00510
Cu1 -0.00048 -0.00039 -0.00028
Cu2 -0.00020 0.00043 -0.00021
Cu3 -0.00173 -0.00336 0.00148
Cu4 0.00055 -0.00019 0.00055
Cu5 -0.00022 -0.00013 -0.00056
Cu6 -0.00026 -0.00006 -0.00017
Cu7 0.00034 -0.00471 -0.00023
Cu8 -0.00817 -0.00212 -0.00348
Cu9 -0.00412 -0.00277 0.00311
Cu10 -0.00051 -0.00017 -0.00024
Cu11 -0.00062 0.00044 -0.00006
Cu12 -0.00047 -0.00029 -0.00087
Cu13 -0.00023 -0.00024 0.00048
Cu14 -0.00365 0.00102 0.00345
Cu15 -0.00036 0.00002 -0.00052
Cu16 0.00003 -0.00023 0.00058
Cu17 -0.02010 0.02291 -0.01219
Cu18 -0.00035 -0.00042 0.00002
Cu19 0.00091 -0.00090 -0.00043
Cu20 -0.00282 0.00010 -0.00002
Ga1 0.00017 0.00000 0.00027
Ga2 -0.00009 0.00011 0.00050
Sb1 0.00098 0.00084 0.00294
Sb2 -0.00009 -0.00041 -0.00107
Sb3 0.00075 -0.00033 0.00073
Sb4 -0.00085 -0.00040 -0.00365
Sb5 -0.00107 0.00068 -0.00084
Sb6 0.00072 0.00033 0.00066
Sb7 0.00046 -0.00021 0.00113
Sb8 0.00067 -0.00013 0.00018
Sb9 -0.00030 0.00016 0.00053
Sb10 0.00005 0.00054 -0.00132
Sb11 -0.00021 0.00043 -0.00013
Sb12 0.00077 -0.00003 0.00052
La1 -0.00010 -0.00014 -0.00124
La2 0.00053 -0.00023 -0.00103
La3 -0.00003 0.00054 0.00055
La4 -0.00001 0.00026 -0.00048

Si1 moved by -0.00509 0.01411 0.00001; energy -249593.612984
Si1 0.04354 -0.12555 0.00090
Si2 0.00246 0.00156 0.00055
Si3 -0.00089 -0.00063 -0.00062
Si4 -0.00507 0.00078 -0.00145
Si5 -0.00910 0.01704 -0.01869
Si6 -0.00504 0.01469 0.00021
Si7 -0.00320 0.00281 0.00007
Si8 0.00023 0.00020 0.00062
Si9 0.00186 0.00443 0.00069
Si10 -0.00288 0.01662 0.01689
Cu1 0.00011 0.00023 -0.00065
Cu2 -0.00033 -0.00034 -0.00044
Cu3 0.00118 -0.00030 -0.00128
Cu4 0.00058 -0.00002 0.00099
Cu5 -0.00037 -0.00019 -0.00035
Cu6 -0.00016 -0.00039 -0.00030
Cu7 0.00154 0.03887 0.01933
Cu8 -0.00192 0.00082 -0.00019
Cu9 0.00078 -0.00380 -0.00086
Cu10 0.00087 0.00131 0.00104
Cu11 -0.00071 0.00020 0.00034
Cu12 0.00039 0.00027 -0.00065
Cu13 0.00036 -0.00021 0.00047
Cu14 -0.00098 0.00018 0.00158
Cu15 -0.00044 -0.00002 -0.00042
Cu16 0.00005 -0.00004 0.00049
Cu17 -0.02476 0.02877 -0.01783
Cu18 0.00116 0.00037 -0.00004
Cu19 0.00172 -0.00211 0.00082
Cu20 -0.00195 0.00038 -0.00078
Ga1 0.00044 0.00062 -0.00026
Ga2 -0.00033 -0.00015 0.00114
Sb1 -0.00064 0.00021 0.00128
Sb2 0.00028 0.00032 -0.00025
Sb3 0.00032 -0.00088 0.00044
Sb4 -0.00177 -0.00117 -0.00013
Sb5 -0.00144 0.00363 -0.00037
Sb6 0.00055 -0.00003 0.00021
Sb7 0.00129 0.00045 -0.00032
Sb8 0.00081 -0.00152 -0.00054
Sb9 -0.00008 0.00009 0.00022
Sb10 -0.00036 -0.00003 -0.00010
Sb11 0.00019 0.00026 -0.00024
Sb12 0.00105 0.00002 0.00034
La1 0.00065 0.00005 -0.00089
La2 0.00056 0.00011 -0.00124
La3 -0.00066 0.00184 0.00043
La4 0.00013 0.00026 -0.00012

Si1 moved by 0.00509 -0.01411 -0.00001; energy -249593.612989
Si1 -0.04612 0.12485 -0.00062
Si2 -0.00185 -0.00219 -0.00010
Si3 -0.00042 0.00025 -0.00022
Si4 0.00423 -0.00151 0.00102
Si5 0.00922 -0.01492 0.01777
Si6 0.00423 -0.01467 -0.00024
Si7 0.00416 -0.00106 0.00019
Si8 -0.00018 -0.00031 0.00016
Si9 -0.00282 -0.00544 -0.00171
Si10 0.00345 -0.01821 -0.01751
Cu1 -0.00042 -0.00002 0.00032
Cu2 0.00000 0.00103 0.00073
Cu3 -0.00104 -0.00006 0.00149
Cu4 0.00078 0.00007 0.00023
Cu5 -0.00033 -0.00036 -0.00037
Cu6 -0.00008 -0.00005 0.00010
Cu7 -0.00080 -0.03619 -0.01752
Cu8 0.00126 -0.00103 0.00008
Cu9 -0.00030 0.00373 0.00040
Cu10 -0.00116 -0.00108 -0.00054
Cu11 0.00021 -0.00006 -0.00046
Cu12 -0.00064 -0.00011 -0.00052
Cu13 -0.00079 0.00058 -0.00053
Cu14 0.00153 -0.00023 -0.00112
Cu15 -0.00041 0.00002 -0.00030
Cu16 -0.00007 0.00019 -0.00008
Cu17 0.02677 -0.03064 0.01895
Cu18 -0.00179 -0.00059 0.00017
Cu19 -0.00125 0.00208 -0.00066
Cu20 0.00148 0.00005 0.00102
Ga1 0.00009 -0.00040 0.00110
Ga2 0.00058 0.00009 -0.00044
Sb1 0.00150 -0.00007 -0.00065
Sb2 0.00009 -0.00073 -0.00063
Sb3 -0.00026 0.00071 0.00012
Sb4 0.00042 0.00062 -0.00096
Sb5 0.00064 -0.00406 -0.00051
Sb6 0.00040 0.00085 0.00037
Sb7 -0.00116 -0.00005 0.00149
Sb8 -0.00003 0.00164 0.00000
Sb9 -0.00009 -0.00020 0.00061
Sb10 0.00007 0.00030 -0.00069
Sb11 -0.00201 -0.00125 0.00089
Sb12 0.00080 0.00032 0.00003
La1 0.00019 0.00013 -0.00006
La2 0.00046 -0.00013 -0.00068
La3 0.00114 -0.00184 0.00046
La4 0.00034 -0.00002 -0.00060

Si1 moved by -0.00106 -0.00039 0.01496; energy -249593.613341
Si1 -0.00371 -0.00032 -0.07417
Si2 0.00219 0.00037 0.00108
Si3 -0.00094 0.00008 -0.00041
Si4 0.00355 0.00005 0.00076
Si5 0.00582 -0.01756 0.01298
Si6 -0.00221 -0.00056 -0.00302
Si7 -0.00709 -0.00177 0.00252
Si8 0.00015 -0.00032 -0.00019
Si9 0.00298 0.00185 0.00052
Si10 -0.00591 0.01650 0.01246
Cu1 0.00029 -0.00025 -0.00001
Cu2 -0.00017 0.00035 -0.00004
Cu3 -0.00108 -0.00239 0.00116
Cu4 0.00085 0.00004 0.00039
Cu5 -0.00016 -0.00028 -0.00039
Cu6 -0.00024 -0.00008 -0.00003
Cu7 0.00008 0.00960 0.00346
Cu8 0.00678 0.00277 0.00559
Cu9 -0.00453 -0.00202 0.01901
Cu10 -0.00036 0.00033 0.00024
Cu11 -0.00049 0.00045 -0.00008
Cu12 -0.00050 -0.00009 -0.00043
Cu13 -0.00023 0.00011 0.00001
Cu14 -0.00114 0.00128 0.00166
Cu15 -0.00042 0.00011 -0.00029
Cu16 0.00016 -0.00015 0.00008
Cu17 0.00666 -0.00713 0.00275
Cu18 -0.00130 -0.00116 0.00077
Cu19 -0.00019 0.00025 0.00028
Cu20 -0.00226 -0.00083 0.00289
Ga1 0.00079 0.00012 0.00040
Ga2 0.00038 0.00027 0.00007
Sb1 0.00001 0.00028 0.00060
Sb2 -0.00048 -0.00018 -0.00175
Sb3 -0.00002 0.00002 -0.00051
Sb4 -0.00105 -0.00004 0.00434
Sb5 0.00051 -0.00010 0.00064
Sb6 0.00089 0.00053 -0.00052
Sb7 -0.00057 -0.00048 0.00095
Sb8 0.00044 -0.00007 -0.00075
Sb9 -0.00014 -0.00014 -0.00008
Sb10 0.00228 0.00117 0.00355
Sb11 -0.00200 -0.00086 0.00217
Sb12 0.00118 0.00031 -0.00025
La1 0.00055 0.00015 -0.00057
La2 0.00067 0.00008 0.00001
La3 -0.00007 -0.00033 0.00211
La4 0.00008 0.00003 0.00007

Si1 moved by 0.00106 0.00039 -0.01496; energy -249593.613493
Si1 0.00234 -0.00002 0.07784
Si2 -0.00154 -0.00099 -0.00062
Si3 -0.00038 -0.00045 -0.00044
Si4 -0.00431 -0.00076 -0.00120
Si5 -0.00552 0.01916 -0.01302
Si6 0.00132 0.00055 0.00312
Si7 0.00791 0.00344 -0.00247
Si8 -0.00010 0.00020 0.00095
Si9 -0.00385 -0.00280 -0.00155
Si10 0.00627 -0.01761 -0.01223
Cu1 -0.00062 0.00050 -0.00036
Cu2 -0.00017 0.00033 0.00032
Cu3 0.00123 0.00205 -0.00094
Cu4 0.00053 0.00002 0.00083
Cu5 -0.00055 -0.00026 -0.00032
Cu6 -0.00001 -0.00035 -0.00016
Cu7 0.00038 -0.00942 -0.00306
Cu8 -0.00712 -0.00290 -0.00563
Cu9 0.00571 0.00220 -0.02153
Cu10 0.00004 -0.00011 0.00025
Cu11 0.00000 -0.00035 -0.00008
Cu12 0.00026 0.00025 -0.00078
Cu13 -0.00021 0.00026 -0.00008
Cu14 0.00164 -0.00137 -0.00123
Cu15 -0.00042 -0.00012 -0.00044
Cu16 -0.00018 0.00030 0.00033
Cu17 -0.00656 0.00710 -0.00302
Cu18 0.00066 0.00096 -0.00066
Cu19 0.00070 -0.00027 -0.00015
Cu20 0.00172 0.00124 -0.00263
Ga1 -0.00026 0.00012 0.00042
Ga2 -0.00014 -0.00034 0.00062
Sb1 0.00093 -0.00017 0.00004
Sb2 0.00089 -0.00024 0.00084
Sb3 0.00009 -0.00019 0.00106
Sb4 -0.00030 -0.00051 -0.00537
Sb5 -0.00130 -0.00032 -0.00153
Sb6 0.00008 0.00029 0.00110
Sb7 0.00071 0.00095 0.00019
Sb8 0.00034 0.00020 0.00018
Sb9 -0.00003 0.00003 0.00092
Sb10 -0.00261 -0.00092 -0.00443
Sb11 0.00019 -0.00011 -0.00150
Sb12 0.00068 0.00004 0.00061
La1 0.00026 0.00000 -0.00032
La2 0.00037 -0.00010 -0.00191
La3 0.00053 0.00032 -0.00116
La4 0.00040 0.00020 -0.00077

Si2 moved by 0.01500 0.00000 0.00001; energy -249593.612838
Si1 0.00169 0.00300 0.00205
Si2 -0.14583 -0.00893 0.02073
Si3 -0.00063 -0.00036 -0.00045
Si4 0.00228 -0.00640 -0.00738
Si5 0.00554 -0.00293 -0.00348
Si6 0.08321 0.02751 -0.00551
Si7 0.00473 -0.00427 0.00191
Si8 0.00005 0.00020 0.00032
Si9 0.00390 -0.00921 0.00592
Si10 -0.00118 0.00222 -0.00108
Cu1 -0.00032 0.00016 -0.00033
Cu2 -0.00028 0.00001 0.00016
Cu3 0.00409 0.00334 0.01146
Cu4 0.00056 0.00019 0.00056
Cu5 -0.00034 -0.00024 -0.00045
Cu6 -0.00006 -0.00043 0.00021
Cu7 0.01453 0.00520 -0.00635
Cu8 0.00056 0.00418 -0.00093
Cu9 0.00135 0.00258 0.00129
Cu10 0.00042 0.00017 -0.01085
Cu11 0.00004 -0.00016 0.00002
Cu12 0.00300 0.00012 0.00047
Cu13 -0.00017 0.00052 -0.00001
Cu14 0.00009 0.00117 -0.00108
Cu15 -0.00024 0.00001 -0.00068
Cu16 -0.00007 0.00024 0.00023
Cu17 -0.00003 0.00026 -0.00016
Cu18 0.01458 -0.01633 -0.00953
Cu19 0.00234 -0.00170 0.00314
Cu20 -0.00035 0.00053 0.00048
Ga1 0.00033 0.00001 0.00045
Ga2 0.00016 0.00008 0.00020
Sb1 0.00059 -0.00149 0.00260
Sb2 0.00072 0.00049 -0.00099
Sb3 -0.00004 0.00017 0.00021
Sb4 0.00116 0.00067 -0.00112
Sb5 0.00018 -0.00052 -0.00199
Sb6 0.00028 0.00021 0.00062
Sb7 -0.00018 0.00084 0.00178
Sb8 0.00029 -0.00013 -0.00086
Sb9 0.00038 0.00013 0.00111
Sb10 0.00044 -0.00035 -0.00100
Sb11 -0.00019 -0.00072 -0.00203
Sb12 0.00108 0.00047 0.00060
La1 0.00046 -0.00026 0.00027
La2 0.00054 0.00016 -0.00111
La3 0.00017 -0.00025 0.00069
La4 0.00018 -0.00018 -0.00008

Si2 moved by -0.01500 0.00000 -0.00001; energy -249593.612967
Si1 -0.00184 -0.00286 -0.00210
Si2 0.14245 0.00546 -0.02026
Si3 -0.00068 -0.00002 -0.00040
Si4 -0.00319 0.00577 0.00702
Si5 -0.00481 0.00361 0.00393
Si6 -0.07892 -0.02528 0.00505
Si7 -0.00422 0.00587 -0.00171
Si8 0.00000 -0.00030 0.00045
Si9 -0.00452 0.00830 -0.00688
Si10 0.00128 -0.00241 0.00177
Cu1 -0.00001 0.00004 0.00001
Cu2 -0.00005 0.00068 0.00014
Cu3 -0.00380 -0.00370 -0.01146
Cu4 0.00080 -0.00014 0.00066
Cu5 -0.00036 -0.00031 -0.00026
Cu6 -0.00018 0.00000 -0.00039
Cu7 -0.01545 -0.00569 0.00752
Cu8 -0.00096 -0.00417 0.00088
Cu9 -0.00086 -0.00264 -0.00189
Cu10 -0.00050 0.00012 0.01111
Cu11 -0.00055 0.00032 -0.00012
Cu12 -0.00332 0.00003 -0.00170
Cu13 -0.00025 -0.00015 -0.00004
Cu14 0.00046 -0.00127 0.00151
Cu15 -0.00061 -0.00002 -0.00004
Cu16 0.00004 -0.00009 0.00019
Cu17 0.00003 -0.00026 0.00010
Cu18 -0.01567 0.01690 0.01008
Cu19 -0.00176 0.00170 -0.00310
Cu20 -0.00014 -0.00011 -0.00021
Ga1 0.00020 0.00022 0.00037
Ga2 0.00009 -0.00014 0.00050
Sb1 0.00027 0.00160 -0.00188
Sb2 -0.00034 -0.00089 0.00012
Sb3 0.00011 -0.00035 0.00035
Sb4 -0.00251 -0.00121 -0.00004
Sb5 -0.00099 0.00010 0.00110
Sb6 0.00067 0.00060 -0.00001
Sb7 0.00028 -0.00043 -0.00057
Sb8 0.00049 0.00024 0.00033
Sb9 -0.00056 -0.00023 -0.00032
Sb10 -0.00077 0.00059 0.00022
Sb11 -0.00160 -0.00025 0.00265
Sb12 0.00077 -0.00012 -0.00023
La1 0.00039 0.00043 -0.00121
La2 0.00048 -0.00018 -0.00081
La3 0.00032 0.00024 0.00022
La4 0.00029 0.00040 -0.00063

Si2 moved by -0.00509 0.01411 0.00001; energy -249593.613018
Si1 0.00161 0.00180 0.00016
Si2 0.04347 -0.11642 -0.00273
Si3 -0.00058 -0.00019 -0.00074
Si4 -0.00956 0.02230 0.02083
Si5 -0.00388 0.00182 0.00204
Si6 -0.00338 0.00171 -0.00008
Si7 -0.00596 0.01988 -0.00020
Si8 -0.00005 -0.00022 0.00061
Si9 -0.00817 0.02208 -0.02141
Si10 0.00275 0.00453 -0.00127
Cu1 -0.00067 0.00046 0.00013
Cu2 -0.00020 0.00002 0.00075
Cu3 0.00160 -0.00655 0.00082
Cu4 0.00072 0.00014 0.00078
Cu5 -0.00034 -0.00031 -0.00035
Cu6 -0.00015 -0.00028 -0.00002
Cu7 -0.00094 -0.00112 0.00089
Cu8 0.00083 0.02428 -0.01253
Cu9 0.00068 -0.00037 -0.00027
Cu10 -0.00053 0.00011 0.00045
Cu11 0.00010 0.00028 -0.00033
Cu12 -0.00105 -0.00032 0.00008
Cu13 0.00005 0.00001 -0.00061
Cu14 0.00192 -0.00260 -0.00041
Cu15 -0.00039 -0.00001 -0.00029
Cu16 0.00002 0.00020 0.00010
Cu17 0.00124 0.00064 -0.00034
Cu18 -0.01909 0.02212 0.01542
Cu19 -0.00049 0.00057 0.00000
Cu20 0.00059 -0.00120 0.00011
Ga1 0.00048 -0.00002 0.00028
Ga2 -0.00009 0.00012 0.00053
Sb1 -0.00197 0.00063 -0.00177
Sb2 0.00005 -0.00083 -0.00032
Sb3 -0.00023 0.00035 0.00054
Sb4 -0.00049 -0.00026 -0.00457
Sb5 -0.00050 -0.00054 -0.00107
Sb6 0.00048 0.00071 0.00030
Sb7 0.00170 0.00240 0.00252
Sb8 0.00081 0.00001 -0.00014
Sb9 0.00027 -0.00063 0.00030
Sb10 -0.00112 0.00318 -0.00020
Sb11 -0.00113 -0.00033 0.00310
Sb12 0.00087 0.00005 0.00004
La1 0.00008 0.00126 -0.00053
La2 0.00046 -0.00010 -0.00057
La3 -0.00009 0.00044 0.00087
La4 0.00030 0.00021 -0.00090

Si2 moved by 0.00509 -0.01411 -0.00001; energy -249593.613092
Si1 -0.00177 -0.00161 -0.00018
Si2 -0.04089 0.11646 0.00420
Si3 -0.00073 -0.00019 -0.00010
Si4 0.00934 -0.02495 -0.02283
Si5 0.00460 -0.00115 -0.00162
Si6 0.00204 -0.00192 0.00024
Si7 0.00639 -0.01834 0.00030
Si8 0.00010 0.00011 0.00016
Si9 0.00651 -0.02133 0.01896
Si10 -0.00254 -0.00465 0.00192
Cu1 0.00037 -0.00026 -0.00044
Cu2 -0.00013 0.00068 -0.00046
Cu3 -0.00137 0.00622 -0.00022
Cu4 0.00065 -0.00009 0.00043
Cu5 -0.00036 -0.00023 -0.00036
Cu6 -0.00009 -0.00014 -0.00017
Cu7 0.00166 0.00130 -0.00042
Cu8 -0.00159 -0.02627 0.01350
Cu9 -0.00020 0.00029 -0.00037
Cu10 0.00024 0.00011 -0.00016
Cu11 -0.00060 -0.00012 0.00022
Cu12 0.00080 0.00047 -0.00128
Cu13 -0.00047 0.00035 0.00054
Cu14 -0.00131 0.00256 0.00095
Cu15 -0.00045 0.00000 -0.00044
Cu16 -0.00005 -0.00005 0.00032
Cu17 -0.00124 -0.00065 0.00029
Cu18 0.01699 -0.02094 -0.01425
Cu19 0.00100 -0.00058 0.00010
Cu20 -0.00108 0.00162 0.00016
Ga1 0.00006 0.00025 0.00055
Ga2 0.00034 -0.00018 0.00017
Sb1 0.00283 -0.00045 0.00237
Sb2 0.00033 0.00042 -0.00056
Sb3 0.00031 -0.00052 0.00003
Sb4 -0.00086 -0.00028 0.00350
Sb5 -0.00033 0.00011 0.00017
Sb6 0.00046 0.00010 0.00029
Sb7 -0.00157 -0.00202 -0.00139
Sb8 -0.00004 0.00011 -0.00039
Sb9 -0.00046 0.00052 0.00054
Sb10 0.00077 -0.00294 -0.00060
Sb11 -0.00067 -0.00065 -0.00244
Sb12 0.00099 0.00030 0.00033
La1 0.00074 -0.00110 -0.00040
La2 0.00056 0.00008 -0.00136
La3 0.00055 -0.00044 0.00004
La4 0.00017 0.00002 0.00018

Si2 moved by -0.00106 -0.00039 0.01496; energy -249593.612942
Si1 -0.00222 -0.00056 0.00053
Si2 0.03233 0.00769 -0.13613
Si3 -0.00069 -0.00043 -0.00028
Si4 -0.00711 0.02207 0.01506
Si5 -0.00306 0.00102 0.00218
Si6 -0.01244 -0.00462 0.00063
Si7 0.00191 0.00124 -0.00604
Si8 0.00007 0.00028 0.00056
Si9 0.00730 -0.02070 0.01426
Si10 -0.00115 -0.00265 0.00222
Cu1 -0.00088 -0.00002 -0.00046
Cu2 -0.00004 0.00037 -0.00005
Cu3 0.00925 0.00330 0.03018
Cu4 0.00069 -0.00004 0.00026
Cu5 -0.00032 -0.00025 -0.00032
Cu6 -0.00009 -0.00030 -0.00031
Cu7 -0.01103 -0.00420 0.00391
Cu8 -0.00067 -0.01127 0.00390
Cu9 0.00073 0.00148 0.00025
Cu10 -0.00555 -0.00195 0.04091
Cu11 -0.00016 -0.00001 0.00026
Cu12 0.00045 0.00091 0.00140
Cu13 0.00010 0.00028 -0.00019
Cu14 0.00025 -0.00046 0.00103
Cu15 -0.00049 -0.00002 -0.00034
Cu16 -0.00004 0.00021 0.00021
Cu17 0.00093 0.00089 0.00067
Cu18 -0.00981 0.00938 0.00370
Cu19 0.00122 -0.00097 0.00060
Cu20 -0.00043 0.00050 0.00009
Ga1 -0.00007 0.00023 0.00026
Ga2 -0.00007 -0.00038 0.00061
Sb1 0.00470 -0.00210 0.00210
Sb2 -0.00004 0.00016 0.00080
Sb3 0.00007 -0.00030 0.00055
Sb4 -0.00330 -0.00370 0.00458
Sb5 -0.00188 -0.00117 0.00413
Sb6 0.00072 0.00039 -0.00015
Sb7 0.00231 0.00458 0.00233
Sb8 0.00048 -0.00027 -0.00040
Sb9 0.00024 0.00021 -0.00043
Sb10 -0.00131 0.00011 0.00110
Sb11 -0.00271 0.00085 0.00472
Sb12 0.00049 0.00001 0.00011
La1 0.00029 -0.00015 0.00077
La2 0.00030 -0.00001 -0.00107
La3 0.00051 0.00031 0.00185
La4 0.00018 0.00009 -0.00055

Si2 moved by 0.00106 0.00039 -0.01496; energy -249593.612953
Si1 0.00202 0.00072 -0.00053
Si2 -0.02925 -0.00741 0.13634
Si3 -0.00062 0.00005 -0.00058
Si4 0.00661 -0.02384 -0.01577
Si5 0.00371 -0.00035 -0.00174
Si6 0.01123 0.00449 -0.00046
Si7 -0.00140 0.00032 0.00623
Si8 -0.00002 -0.00039 0.00020
Si9 -0.00859 0.02066 -0.01553
Si10 0.00129 0.00247 -0.00155
Cu1 0.00053 0.00022 0.00015
Cu2 -0.00028 0.00032 0.00032
Cu3 -0.01008 -0.00400 -0.03223
Cu4 0.00067 0.00009 0.00097
Cu5 -0.00038 -0.00029 -0.00038
Cu6 -0.00016 -0.00012 0.00011
Cu7 0.01130 0.00424 -0.00343
Cu8 0.00013 0.01080 -0.00398
Cu9 -0.00026 -0.00156 -0.00087
Cu10 0.00478 0.00203 -0.03708
Cu11 -0.00037 0.00016 -0.00034
Cu12 -0.00076 -0.00076 -0.00267
Cu13 -0.00052 0.00009 0.00010
Cu14 0.00031 0.00041 -0.00058
Cu15 -0.00036 0.00002 -0.00039
Cu16 0.00001 -0.00006 0.00021
Cu17 -0.00094 -0.00092 -0.00075
Cu18 0.00892 -0.00935 -0.00368
Cu19 -0.00066 0.00098 -0.00053
Cu20 -0.00007 -0.00008 0.00016
Ga1 0.00060 0.00000 0.00057
Ga2 0.00031 0.00031 0.00009
Sb1 -0.00381 0.00220 -0.00146
Sb2 0.00046 -0.00055 -0.00167
Sb3 0.00002 0.00012 0.00004
Sb4 0.00193 0.00306 -0.00558
Sb5 0.00114 0.00077 -0.00516
Sb6 0.00023 0.00042 0.00075
Sb7 -0.00218 -0.00411 -0.00118
Sb8 0.00031 0.00038 -0.00013
Sb9 -0.00043 -0.00031 0.00126
Sb10 0.00094 0.00013 -0.00193
Sb11 0.00085 -0.00177 -0.00398
Sb12 0.00136 0.00033 0.00025
La1 0.00052 0.00030 -0.00168
La2 0.00073 -0.00001 -0.00086
La3 -0.00002 -0.00030 -0.00082
La4 0.00029 0.00013 -0.00018

Si3 moved by 0.01500 0.00000 0.00001; energy -249593.612960
Si1 -0.00014 -0.00019 -0.00029
Si2 0.00033 -0.00022 0.00019
Si3 -0.13086 -0.00272 0.00736
Si4 -0.00015 -0.00027 -0.00063
Si5 0.00011 0.00016 0.00019
Si6 -0.00066 0.00022 0.00009
Si7 0.00039 0.00066 0.00030
Si8 0.00114 -0.00520 0.00113
Si9 -0.00013 -0.00055 -0.00047
Si10 -0.00010 -0.00012 0.00042
Cu1 0.00015 0.00024 0.00010
Cu2 0.00020 0.00005 0.00111
Cu3 0.00008 -0.00023 0.00029
Cu4 0.03625 0.01146 0.02679
Cu5 0.02474 -0.02382 -0.00898
Cu6 0.00266 0.00176 -0.01359
Cu7 0.00020 -0.00002 0.00042
Cu8 -0.00011 0.00009 0.00005
Cu9 0.00041 -0.00008 -0.00006
Cu10 0.00016 0.00033 -0.00003
Cu11 0.00000 0.00005 -0.00019
Cu12 -0.00010 0.00033 -0.00069
Cu13 0.00027 0.00041 -0.00036
Cu14 0.00014 0.00002 0.00039
Cu15 0.00096 0.00568 -0.00339
Cu16 0.00045 0.00083 -0.00003
Cu17 0.00011 -0.00001 -0.00002
Cu18 -0.00026 -0.00018 0.00021
Cu19 0.00017 0.00007 -0.00019
Cu20 -0.00040 -0.00031 -0.00002
Ga1 0.00020 -0.00014 0.00163
Ga2 0.00011 -0.00001 0.00074
Sb1 -0.00003 0.00052 -0.00017
Sb2 0.00009 -0.00069 0.00005
Sb3 0.00300 -0.00253 -0.00571
Sb4 0.00061 -0.00007 0.00298
Sb5 0.00027 -0.00064 0.00045
Sb6 0.04512 0.01528 -0.01400
Sb7 0.00042 -0.00084 0.00044
Sb8 0.00002 0.00039 0.00023
Sb9 0.00142 0.00263 -0.00149
Sb10 0.00028 0.00097 -0.00055
Sb11 -0.00166 0.00074 -0.00076
Sb12 0.00485 0.00570 0.00004
La1 0.00085 -0.00547 -0.00592
La2 0.00804 -0.00636 0.00725
La3 0.00119 -0.00059 0.00104
La4 -0.00079 0.00266 0.00363

Si3 moved by -0.01500 0.00000 -0.00001; energy -249593.613056
Si1 -0.00004 0.00034 0.00029
Si2 0.00028 -0.00041 0.00025
Si3 0.12924 0.00061 -0.00591
Si4 -0.00063 -0.00045 0.00021
Si5 0.00059 0.00052 0.00025
Si6 -0.00018 -0.00021 -0.00001
Si7 0.00011 0.00089 -0.00008
Si8 -0.00107 0.00514 -0.00038
Si9 -0.00075 -0.00041 -0.00054
Si10 0.00022 -0.00005 0.00026
Cu1 -0.00046 -0.00004 -0.00042
Cu2 -0.00054 0.00064 -0.00080
Cu3 0.00009 -0.00011 -0.00006
Cu4 -0.03666 -0.01225 -0.02731
Cu5 -0.02654 0.02472 0.00880
Cu6 -0.00273 -0.00219 0.01309
Cu7 0.00019 0.00010 0.00019
Cu8 -0.00036 -0.00026 -0.00005
Cu9 0.00005 0.00000 -0.00056
Cu10 -0.00046 -0.00011 0.00055
Cu11 -0.00052 0.00011 0.00009
Cu12 -0.00014 -0.00018 -0.00052
Cu13 -0.00070 -0.00004 0.00031
Cu14 0.00039 -0.00009 0.00008
Cu15 -0.00172 -0.00548 0.00262
Cu16 -0.00048 -0.00067 0.00046
Cu17 -0.00011 -0.00001 -0.00004
Cu18 -0.00038 -0.00002 -0.00010
Cu19 0.00037 -0.00008 0.00030
Cu20 -0.00010 0.00074 0.00027
Ga1 0.00030 0.00036 -0.00083
Ga2 0.00012 -0.00006 -0.00003
Sb1 0.00089 -0.00036 0.00081
Sb2 0.00029 0.00026 -0.00092
Sb3 -0.00289 0.00236 0.00625
Sb4 -0.00194 -0.00048 -0.00410
Sb5 -0.00109 0.00023 -0.00133
Sb6 -0.04167 -0.01330 0.01354
Sb7 -0.00030 0.00124 0.00073
Sb8 0.00078 -0.00027 -0.00080
Sb9 -0.00157 -0.00270 0.00231
Sb10 -0.00060 -0.00073 -0.00027
Sb11 -0.00010 -0.00174 0.00143
Sb12 -0.00298 -0.00537 0.00033
La1 -0.00005 0.00561 0.00494
La2 -0.00656 0.00617 -0.00892
La3 -0.00081 0.00048 -0.00005
La4 0.00124 -0.00245 -0.00434

Si3 moved by -0.00509 0.01411 0.00001; energy -249593.613058
Si1 -0.00012 -0.00029 0.00033
Si2 0.00014 -0.00040 -0.00001
Si3 0.04296 -0.11841 -0.00095
Si4 -0.00031 -0.00033 -0.00023
Si5 0.00025 0.00064 0.00011
Si6 -0.00025 -0.00006 -0.00021
Si7 0.00026 0.00094 0.00032
Si8 -0.00578 0.01625 -0.00019
Si9 -0.00056 -0.00044 -0.00041
Si10 -0.00004 0.00012 0.00048
Cu1 -0.00014 0.00019 0.00004
Cu2 -0.00029 0.00092 0.00030
Cu3 0.00007 -0.00018 0.00013
Cu4 0.00075 -0.00456 0.00021
Cu5 -0.03066 0.03243 0.00995
Cu6 0.00070 -0.00391 0.00050
Cu7 0.00027 0.00008 0.00023
Cu8 -0.00033 -0.00005 -0.00006
Cu9 0.00018 -0.00006 -0.00043
Cu10 -0.00030 0.00015 0.00002
Cu11 -0.00030 0.00012 -0.00019
Cu12 0.00002 0.00006 -0.00055
Cu13 -0.00043 0.00059 -0.00014
Cu14 0.00032 -0.00003 0.00019
Cu15 0.00225 0.04151 -0.01060
Cu16 0.00053 -0.00030 0.00010
Cu17 -0.00020 0.00006 0.00013
Cu18 -0.00028 -0.00006 0.00013
Cu19 0.00032 0.00005 0.00013
Cu20 -0.00019 0.00053 0.00027
Ga1 0.00024 0.00013 0.00028
Ga2 -0.00003 0.00040 0.00026
Sb1 0.00086 -0.00022 0.00039
Sb2 0.00027 0.00028 -0.00047
Sb3 -0.00129 0.00029 0.00387
Sb4 -0.00100 -0.00057 -0.00015
Sb5 -0.00044 -0.00020 -0.00071
Sb6 -0.00088 0.00271 -0.00250
Sb7 -0.00067 0.00158 0.00090
Sb8 0.00043 -0.00036 -0.00023
Sb9 0.00002 0.00211 -0.00307
Sb10 -0.00038 0.00044 -0.00027
Sb11 -0.00086 -0.00049 0.00046
Sb12 0.00413 0.00060 0.00073
La1 -0.00485 0.00707 0.00972
La2 -0.00784 0.00346 -0.00618
La3 -0.00037 0.00921 -0.00712
La4 0.00387 0.00802 0.00449

Si3 moved by 0.00509 -0.01411 -0.00001; energy -249593.613015
Si1 -0.00005 0.00044 -0.00034
Si2 0.00047 -0.00023 0.00044
Si3 -0.04220 0.11894 -0.00100
Si4 -0.00047 -0.00039 -0.00019
Si5 0.00045 0.00004 0.00033
Si6 -0.00059 0.00007 0.00029
Si7 0.00024 0.00060 -0.00010
Si8 0.00586 -0.01634 0.00095
Si9 -0.00033 -0.00053 -0.00060
Si10 0.00016 -0.00029 0.00019
Cu1 -0.00017 0.00001 -0.00035
Cu2 -0.00004 -0.00023 -0.00002
Cu3 0.00010 -0.00016 0.00009
Cu4 0.00102 0.00472 0.00129
Cu5 0.02759 -0.03111 -0.00988
Cu6 -0.00085 0.00350 -0.00134
Cu7 0.00013 0.00000 0.00038
Cu8 -0.00015 -0.00012 0.00007
Cu9 0.00028 -0.00002 -0.00018
Cu10 -0.00001 0.00007 0.00048
Cu11 -0.00021 0.00004 0.00008
Cu12 -0.00025 0.00010 -0.00066
Cu13 0.00001 -0.00022 0.00009
Cu14 0.00022 -0.00004 0.00027
Cu15 -0.00375 -0.04442 0.01072
Cu16 -0.00054 0.00045 0.00033
Cu17 0.00020 -0.00008 -0.00019
Cu18 -0.00036 -0.00014 -0.00001
Cu19 0.00022 -0.00005 -0.00002
Cu20 -0.00030 -0.00011 -0.00003
Ga1 0.00028 0.00010 0.00054
Ga2 0.00028 -0.00046 0.00045
Sb1 -0.00002 0.00038 0.00025
Sb2 0.00012 -0.00070 -0.00040
Sb3 0.00138 -0.00047 -0.00331
Sb4 -0.00031 0.00005 -0.00092
Sb5 -0.00038 -0.00022 -0.00017
Sb6 0.00162 -0.00209 0.00321
Sb7 0.00078 -0.00118 0.00029
Sb8 0.00036 0.00048 -0.00031
Sb9 -0.00022 -0.00224 0.00391
Sb10 0.00004 -0.00019 -0.00053
Sb11 -0.00092 -0.00051 0.00018
Sb12 -0.00230 -0.00024 -0.00035
La1 0.00586 -0.00709 -0.01105
La2 0.00921 -0.00354 0.00444
La3 0.00082 -0.00902 0.00772
La4 -0.00328 -0.00757 -0.00499

Si3 moved by -0.00106 -0.00039 0.01496; energy -249593.612771
Si1 -0.00036 -0.00020 0.00000
Si2 0.00028 -0.00067 0.00036
Si3 0.01581 0.00596 -0.16189
Si4 -0.00015 -0.00015 -0.00024
Si5 0.00020 0.00013 0.00057
Si6 -0.00050 0.00010 -0.00018
Si7 0.00023 0.00116 0.00022
Si8 0.00165 -0.00020 0.00060
Si9 -0.00034 -0.00052 -0.00086
Si10 0.00000 0.00008 0.00047
Cu1 -0.00028 -0.00001 0.00009
Cu2 0.00060 0.00092 -0.00169
Cu3 0.00023 -0.00018 0.00006
Cu4 0.02229 0.00813 0.01906
Cu5 -0.01303 0.00762 -0.00179
Cu6 -0.01263 -0.00408 0.07788
Cu7 0.00019 0.00014 0.00030
Cu8 -0.00008 0.00002 -0.00066
Cu9 0.00017 -0.00026 0.00020
Cu10 0.00026 0.00018 0.00019
Cu11 -0.00018 0.00009 0.00016
Cu12 -0.00018 0.00021 -0.00037
Cu13 -0.00031 -0.00032 0.00110
Cu14 0.00013 -0.00009 0.00022
Cu15 -0.00403 -0.01381 0.00046
Cu16 0.00014 -0.00011 0.00060
Cu17 0.00012 -0.00010 -0.00035
Cu18 -0.00052 -0.00024 0.00011
Cu19 0.00025 0.00007 0.00012
Cu20 -0.00033 0.00011 0.00027
Ga1 0.00241 0.00088 0.00666
Ga2 0.00010 -0.00013 0.00073
Sb1 0.00034 0.00024 0.00063
Sb2 0.00001 -0.00042 -0.00054
Sb3 -0.00450 0.00238 0.00595
Sb4 0.00164 0.00076 0.00637
Sb5 -0.00078 0.00063 -0.00045
Sb6 -0.01685 -0.00951 0.00962
Sb7 0.00001 -0.00017 0.00214
Sb8 0.00121 0.00079 -0.00077
Sb9 -0.00129 -0.00438 0.00615
Sb10 0.00024 -0.00079 -0.00060
Sb11 -0.00035 -0.00094 0.00136
Sb12 0.00049 0.00060 0.00024
La1 -0.00477 0.01091 0.01339
La2 0.00791 -0.00265 0.00121
La3 0.00092 -0.00796 0.01174
La4 0.00363 0.00579 0.00116

Si3 moved by 0.00106 0.00039 -0.01496; energy -249593.612793
Si1 0.00019 0.00036 0.00000
Si2 0.00033 0.00004 0.00007
Si3 -0.01594 -0.00585 0.15678
Si4 -0.00065 -0.00057 -0.00018
Si5 0.00051 0.00056 -0.00013
Si6 -0.00034 -0.00010 0.00027
Si7 0.00027 0.00038 -0.00001
Si8 -0.00163 0.00007 0.00017
Si9 -0.00054 -0.00045 -0.00015
Si10 0.00013 -0.00026 0.00020
Cu1 -0.00004 0.00021 -0.00039
Cu2 -0.00095 -0.00023 0.00205
Cu3 -0.00005 -0.00017 0.00017
Cu4 -0.02192 -0.00840 -0.01808
Cu5 0.01237 -0.00824 0.00086
Cu6 0.01127 0.00330 -0.07261
Cu7 0.00020 -0.00007 0.00031
Cu8 -0.00039 -0.00019 0.00067
Cu9 0.00029 0.00018 -0.00082
Cu10 -0.00056 0.00004 0.00031
Cu11 -0.00033 0.00007 -0.00026
Cu12 -0.00006 -0.00005 -0.00084
Cu13 -0.00012 0.00068 -0.00115
Cu14 0.00040 0.00002 0.00024
Cu15 0.00313 0.01387 -0.00143
Cu16 -0.00016 0.00026 -0.00016
Cu17 -0.00012 0.00009 0.00029
Cu18 -0.00013 0.00004 0.00000
Cu19 0.00029 -0.00008 -0.00001
Cu20 -0.00017 0.00032 -0.00004
Ga1 -0.00184 -0.00064 -0.00572
Ga2 0.00013 0.00005 -0.00003
Sb1 0.00050 -0.00008 0.00000
Sb2 0.00037 0.00000 -0.00032
Sb3 0.00454 -0.00253 -0.00534
Sb4 -0.00299 -0.00130 -0.00748
Sb5 -0.00004 -0.00104 -0.00040
Sb6 0.01839 0.01053 -0.00898
Sb7 0.00010 0.00058 -0.00099
Sb8 -0.00041 -0.00066 0.00021
Sb9 0.00109 0.00423 -0.00527
Sb10 -0.00059 0.00103 -0.00019
Sb11 -0.00145 -0.00008 -0.00070
Sb12 0.00142 -0.00021 0.00016
La1 0.00585 -0.01122 -0.01479
La2 -0.00671 0.00259 -0.00317
La3 -0.00056 0.00836 -0.01120
La4 -0.00307 -0.00543 -0.00190

Si4 moved by 0.01500 0.00000 0.00001; energy -249593.612885
Si1 0.00713 -0.00229 0.00437
Si2 0.00316 -0.00935 -0.00677
Si3 -0.00042 -0.00001 -0.00016
Si4 -0.13434 -0.00008 -0.00830
Si5 0.07306 0.02309 -0.00303
Si6 -0.00090 0.00303 0.00347
Si7 0.00470 -0.00501 0.00903
Si8 0.00025 -0.00027 0.00033
Si9 0.00318 -0.00387 -0.00192
Si10 0.00227 0.00219 -0.00159
Cu1 0.00209 0.00041 -0.00070
Cu2 -0.00041 0.00053 0.00057
Cu3 0.01845 -0.02050 0.01078
Cu4 0.00064 0.00004 0.00026
Cu5 -0.00034 -0.00022 -0.00051
Cu6 -0.00009 -0.00004 -0.00003
Cu7 0.00450 -0.00110 -0.00240
Cu8 0.00330 0.00295 -0.00459
Cu9 0.00979 0.00255 0.00372
Cu10 0.00020 -0.00033 -0.00014
Cu11 0.00026 0.00037 0.00050
Cu12 0.00022 -0.00022 -0.00120
Cu13 0.00018 -0.00039 -0.00033
Cu14 0.00107 0.00521 0.00012
Cu15 -0.00035 0.00000 -0.00027
Cu16 0.00031 -0.00006 0.00019
Cu17 0.00171 0.00306 -0.00132
Cu18 -0.00048 0.00097 0.00099
Cu19 0.00000 0.00050 0.00029
Cu20 0.00021 0.00074 0.00001
Ga1 0.00048 0.00018 -0.00003
Ga2 0.00009 -0.00016 0.00005
Sb1 0.00067 -0.00073 0.00048
Sb2 0.00150 0.00002 0.00287
Sb3 -0.00003 -0.00024 0.00017
Sb4 -0.00118 -0.00060 0.00056
Sb5 -0.00138 0.00079 -0.00237
Sb6 0.00042 0.00051 0.00033
Sb7 0.00087 0.00038 0.00081
Sb8 0.00031 -0.00026 0.00067
Sb9 -0.00009 -0.00014 0.00101
Sb10 -0.00229 -0.00108 -0.00347
Sb11 -0.00138 -0.00057 0.00031
Sb12 0.00096 0.00008 0.00053
La1 0.00058 0.00006 -0.00087
La2 0.00068 0.00016 -0.00104
La3 0.00036 0.00014 -0.00045
La4 0.00007 -0.00043 -0.00093

Si4 moved by -0.01500 0.00000 -0.00001; energy -249593.613100
Si1 -0.00719 0.00244 -0.00439
Si2 -0.00230 0.00873 0.00705
Si3 -0.00090 -0.00036 -0.00070
Si4 0.13006 -0.00335 0.00913
Si5 -0.06775 -0.02044 0.00316
Si6 0.00005 -0.00304 -0.00342
Si7 -0.00434 0.00644 -0.00882
Si8 -0.00019 0.00015 0.00046
Si9 -0.00407 0.00295 0.00098
Si10 -0.00214 -0.00240 0.00231
Cu1 -0.00241 -0.00020 0.00036
Cu2 0.00007 0.00016 -0.00029
Cu3 -0.01886 0.02115 -0.01104
Cu4 0.00071 0.00001 0.00095
Cu5 -0.00036 -0.00033 -0.00020
Cu6 -0.00015 -0.00038 -0.00017
Cu7 -0.00403 0.00119 0.00307
Cu8 -0.00378 -0.00315 0.00469
Cu9 -0.01038 -0.00307 -0.00489
Cu10 -0.00050 0.00055 0.00064
Cu11 -0.00075 -0.00019 -0.00059
Cu12 -0.00045 0.00037 -0.00001
Cu13 -0.00060 0.00074 0.00024
Cu14 -0.00040 -0.00496 0.00043
Cu15 -0.00050 0.00000 -0.00045
Cu16 -0.00034 0.00021 0.00023
Cu17 -0.00164 -0.00306 0.00124
Cu18 -0.00013 -0.00119 -0.00084
Cu19 0.00055 -0.00048 -0.00018
Cu20 -0.00069 -0.00030 0.00022
Ga1 0.00004 0.00005 0.00086
Ga2 0.00015 0.00008 0.00066
Sb1 0.00017 0.00088 0.00017
Sb2 -0.00104 -0.00043 -0.00372
Sb3 0.00010 0.00007 0.00039
Sb4 -0.00014 0.00007 -0.00167
Sb5 0.00054 -0.00126 0.00153
Sb6 0.00053 0.00030 0.00026
Sb7 -0.00075 0.00001 0.00033
Sb8 0.00048 0.00037 -0.00122
Sb9 -0.00009 0.00002 -0.00018
Sb10 0.00187 0.00136 0.00267
Sb11 -0.00040 -0.00041 0.00032
Sb12 0.00088 0.00025 -0.00015
La1 0.00026 0.00010 -0.00007
La2 0.00036 -0.00017 -0.00090
La3 0.00011 -0.00014 0.00137
La4 0.00039 0.00066 0.00020

Si4 moved by -0.00509 0.01411 0.00001; energy -249593.612933
Si1 -0.00423 0.00140 -0.00122
Si2 -0.00671 0.02522 0.02518
Si3 -0.00065 -0.00018 -0.00031
Si4 0.04712 -0.13418 -0.00285
Si5 -0.00327 0.00329 -0.00012
Si6 0.00249 0.00505 0.00098
Si7 -0.01002 0.01943 -0.02227
Si8 -0.00013 0.00016 0.00025
Si9 -0.00420 0.01440 -0.00078
Si10 0.00158 0.00123 0.00060
Cu1 -0.00137 -0.00037 -0.00090
Cu2 -0.00007 0.00052 -0.00024
Cu3 -0.02231 0.02727 -0.01762
Cu4 0.00072 0.00014 0.00051
Cu5 -0.00029 -0.00036 -0.00029
Cu6 -0.00001 -0.00036 -0.00039
Cu7 -0.00118 0.00007 0.00152
Cu8 0.00098 -0.00504 -0.00058
Cu9 -0.00158 0.00171 -0.00045
Cu10 -0.00031 0.00056 0.00085
Cu11 0.00060 0.00160 0.00065
Cu12 -0.00043 0.00024 -0.00084
Cu13 -0.00086 0.00122 0.00043
Cu14 0.00064 0.03610 0.01882
Cu15 -0.00040 -0.00001 -0.00047
Cu16 -0.00026 0.00021 0.00047
Cu17 0.00115 0.00051 -0.00128
Cu18 0.00098 -0.00221 0.00077
Cu19 0.00152 -0.00079 0.00028
Cu20 -0.00039 0.00051 -0.00016
Ga1 0.00008 0.00037 0.00039
Ga2 0.00032 0.00004 0.00041
Sb1 0.00056 0.00047 0.00047
Sb2 -0.00037 -0.00118 0.00016
Sb3 -0.00028 -0.00035 -0.00004
Sb4 -0.00087 0.00042 -0.00047
Sb5 0.00080 -0.00074 -0.00213
Sb6 0.00058 0.00054 0.00007
Sb7 -0.00101 0.00154 -0.00027
Sb8 0.00083 0.00166 -0.00112
Sb9 0.00002 0.00039 0.00057
Sb10 -0.00097 -0.00022 0.00172
Sb11 -0.00075 -0.00141 0.00034
Sb12 0.00099 0.00009 0.00042
La1 0.00034 0.00068 -0.00041
La2 0.00036 0.00023 -0.00091
La3 0.00021 -0.00048 0.00071
La4 0.00009 0.00062 -0.00043

Si4 moved by 0.00509 -0.01411 -0.00001; energy -249593.612903
Si1 0.00412 -0.00123 0.00121
Si2 0.00663 -0.02403 -0.02317
Si3 -0.00066 -0.00019 -0.00054
Si4 -0.04573 0.13427 0.00171
Si5 0.00356 -0.00279 0.00053
Si6 -0.00322 -0.00502 -0.00091
Si7 0.01118 -0.01956 0.02397
Si8 0.00019 -0.00026 0.00052
Si9 0.00327 -0.01539 -0.00005
Si10 -0.00148 -0.00139 0.00008
Cu1 0.00104 0.00056 0.00060
Cu2 -0.00026 0.00017 0.00054
Cu3 0.02076 -0.02599 0.01671
Cu4 0.00064 -0.00009 0.00069
Cu5 -0.00042 -0.00019 -0.00040
Cu6 -0.00024 -0.00007 0.00020
Cu7 0.00155 -0.00003 -0.00092
Cu8 -0.00149 0.00486 0.00041
Cu9 0.00223 -0.00173 -0.00005
Cu10 0.00000 -0.00032 -0.00034
Cu11 -0.00113 -0.00145 -0.00075
Cu12 0.00018 -0.00008 -0.00036
Cu13 0.00042 -0.00086 -0.00051
Cu14 -0.00043 -0.03869 -0.01959
Cu15 -0.00045 0.00000 -0.00025
Cu16 0.00022 -0.00007 -0.00006
Cu17 -0.00112 -0.00051 0.00124
Cu18 -0.00155 0.00203 -0.00073
Cu19 -0.00099 0.00080 -0.00018
Cu20 -0.00010 -0.00009 0.00041
Ga1 0.00045 -0.00015 0.00044
Ga2 -0.00008 -0.00010 0.00030
Sb1 0.00028 -0.00032 0.00018
Sb2 0.00076 0.00076 -0.00103
Sb3 0.00035 0.00017 0.00057
Sb4 -0.00045 -0.00096 -0.00062
Sb5 -0.00159 0.00030 0.00127
Sb6 0.00036 0.00027 0.00052
Sb7 0.00114 -0.00114 0.00148
Sb8 -0.00004 -0.00152 0.00058
Sb9 -0.00019 -0.00051 0.00022
Sb10 0.00065 0.00051 -0.00252
Sb11 -0.00103 0.00044 0.00028
Sb12 0.00085 0.00025 -0.00006
La1 0.00050 -0.00051 -0.00054
La2 0.00068 -0.00026 -0.00101
La3 0.00027 0.00048 0.00020
La4 0.00038 -0.00038 -0.00026

Si4 moved by -0.00106 -0.00039 0.01496; energy -249593.613327
Si1 0.00296 0.00019 0.00091
Si2 -0.00707 0.02076 0.01572
Si3 -0.00110 -0.00037 -0.00051
Si4 0.00083 -0.00206 -0.09723
Si5 -0.00745 -0.00279 0.00386
Si6 0.00267 0.00205 0.00088
Si7 0.00796 -0.01934 0.01571
Si8 -0.00002 0.00006 0.00012
Si9 -0.00219 -0.00065 -0.00522
Si10 0.00117 0.00076 0.00092
Cu1 -0.00209 -0.00090 0.00202
Cu2 0.00018 0.00058 -0.00030
Cu3 0.00588 -0.00757 0.00408
Cu4 0.00067 -0.00003 0.00125
Cu5 -0.00032 -0.00026 -0.00028
Cu6 -0.00005 -0.00019 -0.00021
Cu7 -0.00137 0.00145 0.00130
Cu8 -0.00665 -0.00245 0.02542
Cu9 0.00762 0.00288 0.00617
Cu10 -0.00059 0.00130 0.00097
Cu11 -0.00094 0.00012 0.00012
Cu12 -0.00051 -0.00014 -0.00074
Cu13 -0.00005 0.00018 0.00158
Cu14 -0.00052 0.01041 0.00426
Cu15 -0.00050 -0.00005 -0.00050
Cu16 0.00000 0.00008 0.00030
Cu17 -0.00109 -0.00206 0.00104
Cu18 -0.00085 -0.00006 -0.00032
Cu19 -0.00066 -0.00079 0.00072
Cu20 0.00049 -0.00083 0.00103
Ga1 -0.00040 0.00039 0.00082
Ga2 0.00040 -0.00051 0.00022
Sb1 0.00137 0.00017 0.00288
Sb2 0.00210 0.00113 0.00709
Sb3 0.00034 -0.00031 0.00043
Sb4 -0.00075 -0.00027 -0.00171
Sb5 -0.00192 -0.00096 0.00185
Sb6 0.00089 0.00053 0.00033
Sb7 0.00041 -0.00024 0.00255
Sb8 -0.00021 -0.00087 0.00117
Sb9 -0.00058 0.00016 0.00101
Sb10 -0.00081 -0.00008 0.00158
Sb11 -0.00042 -0.00017 0.00021
Sb12 0.00115 0.00031 0.00033
La1 0.00070 0.00005 -0.00033
La2 0.00070 -0.00001 -0.00203
La3 0.00024 0.00018 0.00081
La4 0.00038 0.00024 -0.00028

Si4 moved by 0.00106 0.00039 -0.01496; energy -249593.613216
Si1 -0.00314 -0.00002 -0.00091
Si2 0.00738 -0.02038 -0.01494
Si3 -0.00021 0.00000 -0.00034
Si4 -0.00040 0.00176 0.09337
Si5 0.00791 0.00338 -0.00324
Si6 -0.00351 -0.00208 -0.00078
Si7 -0.00706 0.01993 -0.01512
Si8 0.00008 -0.00018 0.00066
Si9 0.00135 -0.00030 0.00422
Si10 -0.00108 -0.00093 -0.00026
Cu1 0.00180 0.00111 -0.00233
Cu2 -0.00051 0.00011 0.00055
Cu3 -0.00582 0.00729 -0.00368
Cu4 0.00068 0.00008 -0.00005
Cu5 -0.00039 -0.00029 -0.00042
Cu6 -0.00020 -0.00024 0.00002
Cu7 0.00179 -0.00137 -0.00065
Cu8 0.00539 0.00201 -0.02336
Cu9 -0.00735 -0.00302 -0.00672
Cu10 0.00026 -0.00103 -0.00042
Cu11 0.00045 0.00004 -0.00020
Cu12 0.00026 0.00028 -0.00047
Cu13 -0.00039 0.00018 -0.00168
Cu14 0.00101 -0.01060 -0.00361
Cu15 -0.00035 0.00005 -0.00022
Cu16 -0.00003 0.00007 0.00012
Cu17 0.00110 0.00204 -0.00108
Cu18 0.00023 -0.00013 0.00042
Cu19 0.00120 0.00078 -0.00060
Cu20 -0.00097 0.00121 -0.00073
Ga1 0.00094 -0.00016 0.00000
Ga2 -0.00016 0.00045 0.00049
Sb1 -0.00048 -0.00001 -0.00216
Sb2 -0.00172 -0.00155 -0.00805
Sb3 -0.00028 0.00012 0.00009
Sb4 -0.00059 -0.00026 0.00062
Sb5 0.00112 0.00049 -0.00275
Sb6 0.00004 0.00028 0.00028
Sb7 -0.00028 0.00066 -0.00136
Sb8 0.00100 0.00101 -0.00175
Sb9 0.00040 -0.00027 -0.00021
Sb10 0.00041 0.00037 -0.00242
Sb11 -0.00137 -0.00081 0.00045
Sb12 0.00069 0.00002 0.00005
La1 0.00014 0.00011 -0.00061
La2 0.00034 -0.00001 0.00011
La3 0.00024 -0.00018 0.00011
La4 0.00009 -0.00001 -0.00043

Si5 moved by 0.01500 0.00000 0.00001; energy -249593.613135
Si1 0.00414 -0.00815 0.00576
Si2 0.00545 -0.00295 -0.00287
Si3 -0.00089 -0.00038 -0.00060
Si4 0.06771 0.02042 -0.00224
Si5 -0.12884 -0.00004 0.02189
Si6 0.00290 -0.00789 -0.00948
Si7 -0.00058 0.00283 -0.00155
Si8 -0.00013 -0.00001 0.00045
Si9 0.00162 0.00225 0.00103
Si10 0.00421 -0.00376 0.00229
Cu1 0.00102 0.00103 -0.01036
Cu2 -0.00010 0.00012 -0.00032
Cu3 0.01353 0.00349 -0.00503
Cu4 0.00076 0.00001 0.00076
Cu5 -0.00037 -0.00033 -0.00018
Cu6 -0.00014 -0.00022 -0.00012
Cu7 0.00386 0.00351 0.00813
Cu8 0.00155 -0.00148 0.00235
Cu9 0.01631 -0.01780 -0.01018
Cu10 -0.00015 0.00031 0.00051
Cu11 -0.00005 0.00074 0.00043
Cu12 -0.00014 0.00038 -0.00039
Cu13 -0.00035 -0.00019 0.00035
Cu14 0.00030 0.00057 0.00044
Cu15 -0.00036 0.00014 -0.00030
Cu16 -0.00018 -0.00006 0.00058
Cu17 -0.00040 0.00132 -0.00151
Cu18 0.00044 0.00204 0.00105
Cu19 0.00075 0.00328 -0.00100
Cu20 0.00009 0.00016 0.00051
Ga1 0.00093 -0.00003 0.00048
Ga2 0.00041 0.00047 0.00107
Sb1 0.00105 0.00029 0.00022
Sb2 0.00103 -0.00141 -0.00433
Sb3 -0.00003 -0.00035 0.00004
Sb4 -0.00070 -0.00044 -0.00164
Sb5 0.00152 -0.00134 0.00334
Sb6 0.00051 0.00015 0.00039
Sb7 -0.00017 -0.00029 0.00049
Sb8 0.00082 0.00132 -0.00189
Sb9 0.00031 -0.00018 0.00014
Sb10 -0.00004 0.00155 0.00076
Sb11 0.00002 -0.00015 0.00006
Sb12 0.00080 0.00020 0.00005
La1 0.00048 0.00033 0.00045
La2 0.00056 0.00002 -0.00073
La3 0.00028 -0.00006 0.00082
La4 0.00028 0.00059 -0.00008

Si5 moved by -0.01500 0.00000 -0.00001; energy -249593.612873
Si1 -0.00454 0.00820 -0.00580
Si2 -0.00490 0.00234 0.00332
Si3 -0.00042 0.00001 -0.00025
Si4 -0.07311 -0.02309 0.00211
Si5 0.13282 0.00337 -0.02115
Si6 -0.00356 0.00789 0.00947
Si7 0.00112 -0.00130 0.00180
Si8 0.00018 -0.00010 0.00033
Si9 -0.00251 -0.00321 -0.00202
Si10 -0.00410 0.00354 -0.00158
Cu1 -0.00153 -0.00089 0.01017
Cu2 -0.00022 0.00058 0.00061
Cu3 -0.01224 -0.00334 0.00483
Cu4 0.00060 0.00004 0.00045
Cu5 -0.00033 -0.00021 -0.00052
Cu6 -0.00010 -0.00020 -0.00007
Cu7 -0.00352 -0.00342 -0.00731
Cu8 -0.00207 0.00130 -0.00229
Cu9 -0.01521 0.01685 0.00910
Cu10 -0.00014 -0.00008 -0.00001
Cu11 -0.00045 -0.00057 -0.00053
Cu12 -0.00011 -0.00025 -0.00085
Cu13 -0.00009 0.00057 -0.00043
Cu14 0.00024 -0.00067 0.00002
Cu15 -0.00049 -0.00015 -0.00043
Cu16 0.00015 0.00020 -0.00018
Cu17 0.00040 -0.00131 0.00148
Cu18 -0.00111 -0.00225 -0.00093
Cu19 -0.00028 -0.00344 0.00115
Cu20 -0.00059 0.00026 -0.00026
Ga1 -0.00041 0.00024 0.00035
Ga2 -0.00018 -0.00054 -0.00038
Sb1 -0.00020 -0.00014 0.00044
Sb2 -0.00065 0.00101 0.00344
Sb3 0.00009 0.00018 0.00050
Sb4 -0.00062 -0.00009 0.00053
Sb5 -0.00225 0.00091 -0.00421
Sb6 0.00044 0.00066 0.00021
Sb7 0.00027 0.00069 0.00065
Sb8 -0.00005 -0.00121 0.00137
Sb9 -0.00051 0.00006 0.00070
Sb10 -0.00026 -0.00123 -0.00153
Sb11 -0.00179 -0.00082 0.00057
Sb12 0.00104 0.00013 0.00032
La1 0.00035 -0.00017 -0.00139
La2 0.00047 -0.00004 -0.00120
La3 0.00019 0.00005 0.00010
La4 0.00019 -0.00035 -0.00063

Si5 moved by -0.00509 0.01411 0.00001; energy -249593.613021
Si1 -0.00581 0.01646 -0.01859
Si2 -0.00454 0.00097 0.00172
Si3 -0.00074 0.00012 -0.00057
Si4 -0.00359 0.00278 -0.00069
Si5 0.04223 -0.11073 -0.00815
Si6 -0.01179 0.02765 0.02631
Si7 0.00262 0.00506 -0.00130
Si8 -0.00003 0.00003 0.00049
Si9 0.00108 0.00061 -0.00026
Si10 -0.00558 0.01703 0.00038
Cu1 -0.00011 -0.00018 -0.00018
Cu2 -0.00051 0.00075 0.00065
Cu3 -0.00202 -0.00036 0.00070
Cu4 0.00065 -0.00001 0.00055
Cu5 -0.00039 -0.00031 -0.00026
Cu6 -0.00023 -0.00032 0.00010
Cu7 0.00154 -0.00562 0.00142
Cu8 -0.00029 0.00016 0.00011
Cu9 -0.01829 0.01983 0.01179
Cu10 -0.00045 0.00016 0.00005
Cu11 0.00054 -0.00190 0.00001
Cu12 -0.00053 -0.00008 -0.00015
Cu13 -0.00051 0.00171 -0.00042
Cu14 0.00179 0.00132 -0.00018
Cu15 -0.00036 -0.00008 -0.00037
Cu16 0.00008 0.00059 -0.00002
Cu17 0.00186 -0.00253 -0.00004
Cu18 -0.00021 -0.00062 0.00002
Cu19 0.00188 0.02301 -0.01153
Cu20 0.00017 0.00018 0.00010
Ga1 0.00011 0.00097 0.00050
Ga2 0.00040 -0.00077 0.00004
Sb1 0.00011 0.00052 0.00006
Sb2 -0.00101 0.00022 0.00358
Sb3 -0.00064 0.00066 0.00000
Sb4 -0.00073 -0.00007 -0.00030
Sb5 -0.00352 -0.00113 -0.00365
Sb6 0.00057 0.00043 0.00010
Sb7 0.00076 0.00229 -0.00029
Sb8 0.00107 0.00066 -0.00450
Sb9 0.00009 0.00027 0.00057
Sb10 0.00276 0.00170 0.00318
Sb11 -0.00140 -0.00016 0.00017
Sb12 0.00087 0.00036 0.00019
La1 0.00054 0.00017 -0.00127
La2 0.00068 -0.00025 -0.00097
La3 0.00034 -0.00073 0.00112
La4 0.00056 -0.00079 -0.00017

Si5 moved by 0.00509 -0.01411 -0.00001; energy -249593.613168
Si1 0.00633 -0.01773 0.01989
Si2 0.00513 -0.00159 -0.00125
Si3 -0.00057 -0.00049 -0.00027
Si4 0.00323 -0.00331 0.00022
Si5 -0.04343 0.11044 0.00737
Si6 0.01035 -0.02561 -0.02461
Si7 -0.00221 -0.00355 0.00156
Si8 0.00008 -0.00014 0.00029
Si9 -0.00195 -0.00162 -0.00074
Si10 0.00577 -0.01718 0.00039
Cu1 -0.00018 0.00036 0.00002
Cu2 0.00020 -0.00005 -0.00035
Cu3 0.00189 -0.00008 -0.00036
Cu4 0.00071 0.00006 0.00067
Cu5 -0.00031 -0.00023 -0.00044
Cu6 -0.00002 -0.00011 -0.00029
Cu7 -0.00120 0.00568 -0.00112
Cu8 -0.00016 -0.00032 -0.00010
Cu9 0.02026 -0.02116 -0.01333
Cu10 0.00015 0.00007 0.00046
Cu11 -0.00105 0.00207 -0.00013
Cu12 0.00028 0.00025 -0.00106
Cu13 0.00008 -0.00134 0.00034
Cu14 -0.00126 -0.00140 0.00064
Cu15 -0.00049 0.00007 -0.00036
Cu16 -0.00011 -0.00044 0.00045
Cu17 -0.00193 0.00250 -0.00009
Cu18 -0.00045 0.00042 0.00013
Cu19 -0.00108 -0.02142 0.01086
Cu20 -0.00065 0.00024 0.00016
Ga1 0.00044 -0.00074 0.00034
Ga2 -0.00013 0.00071 0.00064
Sb1 0.00075 -0.00037 0.00058
Sb2 0.00139 -0.00066 -0.00452
Sb3 0.00071 -0.00085 0.00054
Sb4 -0.00058 -0.00046 -0.00082
Sb5 0.00274 0.00068 0.00284
Sb6 0.00038 0.00038 0.00050
Sb7 -0.00067 -0.00189 0.00148
Sb8 -0.00031 -0.00053 0.00389
Sb9 -0.00030 -0.00038 0.00025
Sb10 -0.00308 -0.00139 -0.00394
Sb11 -0.00036 -0.00081 0.00046
Sb12 0.00098 -0.00002 0.00019
La1 0.00028 -0.00001 0.00034
La2 0.00035 0.00023 -0.00095
La3 0.00013 0.00072 -0.00019
La4 -0.00010 0.00102 -0.00054

Si5 moved by -0.00106 -0.00039 0.01496; energy -249593.613156
Si1 0.00710 -0.01694 0.01331
Si2 -0.00365 0.00047 0.00215
Si3 -0.00066 -0.00031 -0.00005
Si4 -0.00881 -0.00356 0.00321
Si5 0.02996 0.00262 -0.11662
Si6 -0.00739 0.02059 0.01638
Si7 -0.00096 -0.00181 0.00190
Si8 0.00011 0.00010 0.00064
Si9 -0.00252 -0.00106 -0.00016
Si10 0.00157 0.00053 -0.00491
Cu1 -0.00528 -0.00256 0.03009
Cu2 -0.00018 0.00043 0.00053
Cu3 -0.00775 -0.00352 0.00238
Cu4 0.00080 -0.00013 0.00065
Cu5 -0.00038 -0.00022 -0.00027
Cu6 0.00003 0.00001 -0.00057
Cu7 0.00744 0.00348 0.02432
Cu8 0.00061 -0.00107 0.00029
Cu9 -0.00947 0.00907 0.00223
Cu10 -0.00062 0.00007 -0.00008
Cu11 -0.00026 0.00037 0.00006
Cu12 -0.00101 0.00136 0.00071
Cu13 0.00038 0.00031 0.00168
Cu14 0.00137 0.00101 0.00057
Cu15 -0.00045 -0.00003 -0.00061
Cu16 0.00034 0.00000 0.00070
Cu17 0.00036 0.00007 -0.00003
Cu18 -0.00004 0.00097 0.00059
Cu19 -0.00044 -0.00914 0.00196
Cu20 0.00020 -0.00013 0.00037
Ga1 0.00056 0.00050 0.00114
Ga2 -0.00032 -0.00049 0.00096
Sb1 0.00099 0.00019 0.00376
Sb2 -0.00312 0.00189 0.00342
Sb3 0.00079 -0.00092 0.00108
Sb4 -0.00157 -0.00070 -0.00063
Sb5 0.00334 -0.00176 0.00204
Sb6 0.00076 0.00049 0.00063
Sb7 -0.00143 -0.00056 0.00337
Sb8 -0.00174 -0.00405 0.00342
Sb9 -0.00043 0.00096 0.00159
Sb10 0.00122 0.00377 0.00061
Sb11 -0.00131 -0.00052 0.00100
Sb12 0.00115 0.00016 0.00052
La1 0.00037 0.00021 -0.00149
La2 0.00045 0.00012 -0.00176
La3 0.00007 0.00005 -0.00021
La4 -0.00019 -0.00028 -0.00089

Si5 moved by 0.00106 0.00039 -0.01496; energy -249593.613028
Si1 -0.00683 0.01620 -0.01295
Si2 0.00430 -0.00110 -0.00169
Si3 -0.00064 -0.00007 -0.00078
Si4 0.00839 0.00299 -0.00375
Si5 -0.03151 -0.00291 0.11719
Si6 0.00628 -0.01958 -0.01601
Si7 0.00142 0.00335 -0.00167
Si8 -0.00005 -0.00020 0.00013
Si9 0.00168 0.00010 -0.00086
Si10 -0.00146 -0.00071 0.00559
Cu1 0.00553 0.00300 -0.03321
Cu2 -0.00017 0.00025 -0.00030
Cu3 0.00798 0.00319 -0.00204
Cu4 0.00056 0.00018 0.00057
Cu5 -0.00033 -0.00033 -0.00044
Cu6 -0.00026 -0.00044 0.00037
Cu7 -0.00626 -0.00309 -0.02190
Cu8 -0.00111 0.00089 -0.00026
Cu9 0.01012 -0.00931 -0.00272
Cu10 0.00035 0.00017 0.00058
Cu11 -0.00024 -0.00020 -0.00015
Cu12 0.00074 -0.00115 -0.00187
Cu13 -0.00082 0.00006 -0.00178
Cu14 -0.00082 -0.00106 -0.00009
Cu15 -0.00040 0.00003 -0.00011
Cu16 -0.00037 0.00015 -0.00028
Cu17 -0.00038 -0.00008 -0.00003
Cu18 -0.00061 -0.00117 -0.00047
Cu19 0.00105 0.00937 -0.00175
Cu20 -0.00069 0.00056 -0.00014
Ga1 -0.00003 -0.00027 -0.00037
Ga2 0.00060 0.00042 -0.00028
Sb1 -0.00023 -0.00007 -0.00297
Sb2 0.00359 -0.00235 -0.00435
Sb3 -0.00073 0.00075 -0.00053
Sb4 0.00024 0.00017 -0.00048
Sb5 -0.00415 0.00132 -0.00289
Sb6 0.00019 0.00033 -0.00004
Sb7 0.00153 0.00097 -0.00219
Sb8 0.00254 0.00426 -0.00405
Sb9 0.00024 -0.00107 -0.00081
Sb10 -0.00157 -0.00352 -0.00138
Sb11 -0.00047 -0.00046 -0.00036
Sb12 0.00070 0.00018 -0.00015
La1 0.00045 -0.00005 0.00055
La2 0.00059 -0.00014 -0.00016
La3 0.00040 -0.00005 0.00113
La4 0.00066 0.00051 0.00017

Si6 moved by 0.01500 0.00000 0.00001; energy -249593.613064
Si1 0.00390 -0.00343 -0.00161
Si2 0.07882 0.02492 -0.00498
Si3 -0.00089 -0.00010 -0.00052
Si4 -0.00085 0.00251 0.00294
Si5 0.00342 -0.01025 -0.00664
Si6 -0.12471 0.00158 -0.00561
Si7 0.00110 0.00282 -0.00168
Si8 0.00004 -0.00010 0.00020
Si9 0.00736 -0.00312 0.00308
Si10 0.00363 -0.00736 0.00756
Cu1 0.00032 -0.00022 -0.00021
Cu2 -0.00015 0.00086 -0.00034
Cu3 0.00460 -0.00140 -0.00317
Cu4 0.00077 -0.00016 0.00059
Cu5 -0.00033 -0.00028 -0.00019
Cu6 -0.00018 0.00017 -0.00045
Cu7 0.01559 -0.01593 0.00992
Cu8 -0.00060 0.00005 0.00005
Cu9 -0.00042 0.00099 0.00048
Cu10 0.00188 0.00019 -0.00033
Cu11 -0.00011 0.00048 0.00015
Cu12 -0.00284 -0.00035 0.01095
Cu13 -0.00012 0.00014 0.00030
Cu14 0.00219 0.00332 -0.00135
Cu15 -0.00056 -0.00006 -0.00011
Cu16 0.00015 -0.00014 0.00030
Cu17 0.00018 0.00397 0.00015
Cu18 -0.00175 -0.00148 -0.00175
Cu19 0.00585 0.00383 -0.00800
Cu20 0.00014 0.00080 0.00066
Ga1 0.00053 -0.00014 0.00041
Ga2 0.00023 0.00012 0.00056
Sb1 0.00009 0.00002 0.00014
Sb2 -0.00011 0.00006 -0.00106
Sb3 0.00036 -0.00039 0.00017
Sb4 -0.00155 -0.00056 -0.00024
Sb5 -0.00057 -0.00039 0.00076
Sb6 0.00076 0.00044 0.00014
Sb7 0.00158 -0.00069 -0.00268
Sb8 0.00057 0.00013 0.00017
Sb9 -0.00091 0.00012 -0.00018
Sb10 0.00066 -0.00041 -0.00012
Sb11 -0.00149 -0.00039 0.00283
Sb12 0.00082 0.00009 -0.00023
La1 0.00087 -0.00050 -0.00061
La2 0.00071 -0.00020 -0.00088
La3 0.00081 0.00001 0.00099
La4 0.00024 0.00040 -0.00057

Si6 moved by -0.01500 0.00000 -0.00001; energy -249593.613001
Si1 -0.00406 0.00354 0.00156
Si2 -0.08332 -0.02778 0.00595
Si3 -0.00042 -0.00028 -0.00033
Si4 0.00010 -0.00321 -0.00335
Si5 -0.00304 0.01090 0.00713
Si6 0.12892 0.00159 0.00518
Si7 -0.00058 -0.00124 0.00189
Si8 0.00001 -0.00001 0.00057
Si9 -0.00835 0.00214 -0.00403
Si10 -0.00333 0.00726 -0.00692
Cu1 -0.00063 0.00040 -0.00012
Cu2 -0.00018 -0.00017 0.00063
Cu3 -0.00448 0.00105 0.00332
Cu4 0.00058 0.00021 0.00063
Cu5 -0.00037 -0.00027 -0.00051
Cu6 -0.00006 -0.00060 0.00026
Cu7 -0.01461 0.01520 -0.00884
Cu8 0.00012 -0.00025 -0.00004
Cu9 0.00086 -0.00105 -0.00113
Cu10 -0.00214 0.00004 0.00085
Cu11 -0.00042 -0.00032 -0.00024
Cu12 0.00231 0.00044 -0.01255
Cu13 -0.00031 0.00022 -0.00036
Cu14 -0.00173 -0.00341 0.00182
Cu15 -0.00029 0.00005 -0.00062
Cu16 -0.00019 0.00029 0.00013
Cu17 -0.00029 -0.00420 -0.00027
Cu18 0.00134 0.00140 0.00199
Cu19 -0.00533 -0.00380 0.00794
Cu20 -0.00064 -0.00039 -0.00041
Ga1 0.00000 0.00036 0.00040
Ga2 0.00001 -0.00019 0.00015
Sb1 0.00080 0.00015 0.00052
Sb2 0.00048 -0.00048 0.00018
Sb3 -0.00029 0.00020 0.00038
Sb4 0.00019 0.00001 -0.00088
Sb5 -0.00022 -0.00002 -0.00164
Sb6 0.00019 0.00037 0.00046
Sb7 -0.00147 0.00110 0.00386
Sb8 0.00020 -0.00001 -0.00071
Sb9 0.00073 -0.00021 0.00097
Sb10 -0.00095 0.00066 -0.00065
Sb11 -0.00034 -0.00059 -0.00220
Sb12 0.00103 0.00026 0.00060
La1 -0.00004 0.00068 -0.00032
La2 0.00032 0.00017 -0.00103
La3 -0.00033 -0.00002 -0.00006
La4 0.00023 -0.00017 -0.00013

Si6 moved by -0.00509 0.01411 0.00001; energy -249593.613014
Si1 -0.00456 0.01482 0.00008
Si2 -0.00214 0.00161 -0.00018
Si3 -0.00037 -0.00021 -0.00028
Si4 0.00258 0.00473 0.00104
Si5 -0.00781 0.02690 0.02076
Si6 0.04169 -0.12278 -0.00085
Si7 0.00197 0.00210 0.00024
Si8 -0.00011 -0.00050 0.00022
Si9 -0.00550 0.00038 -0.00174
Si10 -0.01065 0.02614 -0.02098
Cu1 -0.00063 0.00021 0.00030
Cu2 0.00044 -0.00011 0.00061
Cu3 -0.00133 0.00027 0.00148
Cu4 0.00075 0.00018 0.00042
Cu5 -0.00033 -0.00029 -0.00034
Cu6 -0.00006 -0.00040 0.00010
Cu7 -0.01702 0.01863 -0.01347
Cu8 0.00082 -0.00014 0.00024
Cu9 0.00199 -0.00215 0.00059
Cu10 -0.00124 0.00007 -0.00033
Cu11 0.00025 0.00029 -0.00053
Cu12 -0.00002 -0.00125 -0.00068
Cu13 -0.00040 -0.00050 -0.00059
Cu14 0.00146 0.00024 -0.00106
Cu15 -0.00042 0.00006 -0.00039
Cu16 -0.00007 0.00009 0.00000
Cu17 0.00198 0.02784 0.01513
Cu18 -0.00220 0.00085 -0.00001
Cu19 0.00133 -0.00575 -0.00064
Cu20 0.00065 0.00123 0.00096
Ga1 -0.00022 0.00007 0.00107
Ga2 0.00041 0.00068 -0.00033
Sb1 0.00231 0.00213 -0.00307
Sb2 0.00047 -0.00169 -0.00066
Sb3 -0.00011 -0.00004 0.00027
Sb4 -0.00052 0.00053 -0.00097
Sb5 -0.00045 -0.00083 -0.00040
Sb6 0.00039 0.00046 0.00019
Sb7 -0.00326 0.00092 0.00365
Sb8 0.00043 0.00055 -0.00001
Sb9 0.00036 -0.00091 0.00047
Sb10 -0.00111 0.00372 -0.00061
Sb11 -0.00124 -0.00071 0.00093
Sb12 0.00104 -0.00003 0.00014
La1 -0.00002 0.00154 0.00011
La2 0.00030 0.00010 -0.00062
La3 -0.00007 0.00074 0.00034
La4 0.00026 0.00020 -0.00060

Si6 moved by 0.00509 -0.01411 -0.00001; energy -249593.613008
Si1 0.00445 -0.01464 -0.00020
Si2 0.00320 -0.00204 0.00065
Si3 -0.00093 -0.00017 -0.00056
Si4 -0.00345 -0.00545 -0.00145
Si5 0.00929 -0.02818 -0.02205
Si6 -0.04443 0.12201 0.00238
Si7 -0.00147 -0.00056 0.00001
Si8 0.00016 0.00039 0.00056
Si9 0.00456 -0.00139 0.00073
Si10 0.01012 -0.02433 0.01997
Cu1 0.00034 -0.00004 -0.00064
Cu2 -0.00078 0.00082 -0.00034
Cu3 0.00153 -0.00059 -0.00124
Cu4 0.00061 -0.00013 0.00080
Cu5 -0.00038 -0.00026 -0.00036
Cu6 -0.00018 -0.00001 -0.00031
Cu7 0.01881 -0.01973 0.01505
Cu8 -0.00130 -0.00005 -0.00022
Cu9 -0.00161 0.00204 -0.00116
Cu10 0.00096 0.00016 0.00083
Cu11 -0.00077 -0.00010 0.00040
Cu12 -0.00026 0.00139 -0.00085
Cu13 -0.00003 0.00086 0.00053
Cu14 -0.00096 -0.00033 0.00150
Cu15 -0.00044 -0.00007 -0.00034
Cu16 0.00004 0.00005 0.00042
Cu17 -0.00167 -0.02597 -0.01420
Cu18 0.00145 -0.00109 0.00009
Cu19 -0.00091 0.00570 0.00112
Cu20 -0.00113 -0.00081 -0.00071
Ga1 0.00074 0.00016 -0.00023
Ga2 -0.00017 -0.00075 0.00104
Sb1 -0.00146 -0.00195 0.00372
Sb2 -0.00009 0.00128 -0.00021
Sb3 0.00021 -0.00014 0.00030
Sb4 -0.00084 -0.00108 -0.00015
Sb5 -0.00033 0.00044 -0.00049
Sb6 0.00056 0.00036 0.00041
Sb7 0.00338 -0.00055 -0.00246
Sb8 0.00034 -0.00044 -0.00049
Sb9 -0.00056 0.00080 0.00035
Sb10 0.00080 -0.00348 -0.00018
Sb11 -0.00057 -0.00027 -0.00028
Sb12 0.00080 0.00037 0.00023
La1 0.00085 -0.00138 -0.00106
La2 0.00073 -0.00012 -0.00131
La3 0.00056 -0.00074 0.00055
La4 0.00021 0.00003 -0.00013

Si6 moved by -0.00106 -0.00039 0.01496; energy -249593.612810
Si1 -0.00246 -0.00059 -0.00312
Si2 -0.01120 -0.00448 0.00068
Si3 -0.00059 -0.00044 -0.00065
Si4 0.00301 0.00153 0.00062
Si5 -0.00898 0.02348 0.01615
Si6 0.00210 -0.00054 -0.14763
Si7 0.00182 0.00141 0.00071
Si8 -0.00020 0.00033 0.00047
Si9 0.00305 0.00006 0.00037
Si10 0.00702 -0.02307 0.01601
Cu1 -0.00051 0.00110 0.00031
Cu2 -0.00015 0.00043 0.00029
Cu3 -0.00071 0.00125 0.00210
Cu4 0.00067 0.00020 0.00067
Cu5 -0.00041 -0.00025 -0.00046
Cu6 0.00002 -0.00047 -0.00002
Cu7 0.00711 -0.00740 0.00268
Cu8 -0.00080 -0.00067 0.00075
Cu9 -0.00006 0.00012 -0.00003
Cu10 -0.00231 -0.00089 0.00339
Cu11 0.00039 -0.00087 0.00054
Cu12 0.00897 0.00333 0.05572
Cu13 0.00002 0.00010 -0.00012
Cu14 -0.00071 -0.00203 0.00094
Cu15 -0.00030 -0.00004 -0.00042
Cu16 -0.00011 0.00027 0.00025
Cu17 -0.00048 0.00984 0.00293
Cu18 0.00445 0.00222 0.00345
Cu19 -0.00870 -0.00366 0.02699
Cu20 -0.00092 0.00065 0.00040
Ga1 0.00058 0.00038 0.00013
Ga2 0.00063 -0.00002 0.00028
Sb1 -0.00169 -0.00499 0.00274
Sb2 0.00019 -0.00042 -0.00093
Sb3 -0.00022 -0.00015 -0.00021
Sb4 -0.00028 -0.00037 0.00100
Sb5 0.00218 0.00093 0.00365
Sb6 0.00057 0.00041 -0.00011
Sb7 -0.00408 0.00257 0.00277
Sb8 -0.00042 0.00021 -0.00140
Sb9 -0.00004 0.00005 -0.00037
Sb10 0.00092 0.00021 0.00137
Sb11 0.00170 0.00025 0.00523
Sb12 0.00145 0.00034 -0.00037
La1 -0.00019 -0.00046 0.00180
La2 0.00020 -0.00002 -0.00064
La3 -0.00081 -0.00003 0.00042
La4 0.00029 0.00021 0.00068

Si6 moved by 0.00106 0.00039 -0.01496; energy -249593.612948
Si1 0.00223 0.00074 0.00311
Si2 0.01209 0.00395 -0.00046
Si3 -0.00071 0.00006 -0.00020
Si4 -0.00378 -0.00222 -0.00107
Si5 0.00999 -0.02380 -0.01605
Si6 -0.00510 -0.00016 0.14724
Si7 -0.00129 0.00015 -0.00047
Si8 0.00024 -0.00043 0.00029
Si9 -0.00391 -0.00104 -0.00137
Si10 -0.00727 0.02382 -0.01569
Cu1 0.00022 -0.00097 -0.00069
Cu2 -0.00018 0.00026 -0.00002
Cu3 0.00087 -0.00160 -0.00188
Cu4 0.00070 -0.00015 0.00055
Cu5 -0.00030 -0.00029 -0.00026
Cu6 -0.00026 0.00004 -0.00019
Cu7 -0.00656 0.00740 -0.00223
Cu8 0.00032 0.00051 -0.00076
Cu9 0.00051 -0.00021 -0.00057
Cu10 0.00201 0.00111 -0.00290
Cu11 -0.00093 0.00110 -0.00072
Cu12 -0.00862 -0.00296 -0.05287
Cu13 -0.00047 0.00026 0.00004
Cu14 0.00123 0.00196 -0.00047
Cu15 -0.00055 0.00004 -0.00030
Cu16 0.00007 -0.00012 0.00017
Cu17 0.00055 -0.00971 -0.00315
Cu18 -0.00500 -0.00240 -0.00333
Cu19 0.01023 0.00403 -0.02915
Cu20 0.00041 -0.00022 -0.00016
Ga1 -0.00005 -0.00017 0.00069
Ga2 -0.00038 -0.00002 0.00042
Sb1 0.00255 0.00508 -0.00212
Sb2 0.00019 0.00000 0.00003
Sb3 0.00031 -0.00004 0.00079
Sb4 -0.00105 -0.00017 -0.00208
Sb5 -0.00302 -0.00135 -0.00461
Sb6 0.00039 0.00041 0.00069
Sb7 0.00417 -0.00212 -0.00163
Sb8 0.00121 -0.00009 0.00082
Sb9 -0.00014 -0.00015 0.00119
Sb10 -0.00121 0.00004 -0.00219
Sb11 -0.00339 -0.00121 -0.00442
Sb12 0.00041 0.00000 0.00073
La1 0.00101 0.00061 -0.00269
La2 0.00083 0.00000 -0.00127
La3 0.00125 0.00003 0.00057
La4 0.00018 0.00002 -0.00137

Si7 moved by 0.01500 0.00000 0.00001; energy -249593.612897
Si1 0.07985 0.02516 -0.00154
Si2 0.00478 -0.00524 0.00205
Si3 -0.00052 -0.00013 -0.00043
Si4 0.00427 -0.00996 0.00740
Si5 -0.00051 0.00259 -0.00097
Si6 0.00042 0.00213 0.00169
Si7 -0.13807 -0.00837 0.01774
Si8 0.00005 -0.00028 0.00016
Si9 0.00177 -0.00345 -0.00609
Si10 0.00526 -0.00268 -0.00268
Cu1 0.00004 -0.00023 0.00008
Cu2 -0.00015 0.00073 0.00010
Cu3 -0.00009 0.00077 -0.00126
Cu4 0.00070 -0.00020 0.00060
Cu5 -0.00015 -0.00021 -0.00060
Cu6 -0.00022 0.00007 -0.00011
Cu7 0.00036 0.00068 0.00008
Cu8 0.01433 -0.01610 -0.00917
Cu9 0.00224 -0.00168 0.00266
Cu10 -0.00023 0.00056 0.00042
Cu11 -0.00053 0.00028 -0.00025
Cu12 0.00104 0.00097 -0.00179
Cu13 -0.00032 -0.00009 0.00005
Cu14 0.00404 0.00330 0.00923
Cu15 -0.00046 0.00002 -0.00046
Cu16 -0.00005 -0.00011 0.00051
Cu17 0.01271 0.00336 -0.00525
Cu18 -0.00029 0.00414 -0.00083
Cu19 0.00128 0.00274 0.00182
Cu20 0.00173 0.00118 -0.01234
Ga1 0.00026 0.00024 0.00046
Ga2 0.00026 -0.00014 0.00048
Sb1 0.00042 0.00068 0.00150
Sb2 -0.00001 -0.00060 -0.00098
Sb3 0.00064 -0.00004 0.00074
Sb4 0.00011 -0.00073 -0.00380
Sb5 0.00001 -0.00063 -0.00133
Sb6 0.00083 0.00042 0.00076
Sb7 0.00070 -0.00072 0.00338
Sb8 0.00086 0.00089 -0.00067
Sb9 -0.00025 0.00016 0.00039
Sb10 0.00043 -0.00025 -0.00171
Sb11 0.00063 0.00107 -0.00036
Sb12 0.00080 0.00001 0.00050
La1 0.00020 -0.00009 -0.00012
La2 0.00053 -0.00020 -0.00103
La3 0.00013 -0.00048 0.00143
La4 0.00019 0.00047 -0.00045

Si7 moved by -0.01500 0.00000 -0.00001; energy -249593.613024
Si1 -0.07525 -0.02294 0.00131
Si2 -0.00417 0.00466 -0.00165
Si3 -0.00080 -0.00024 -0.00041
Si4 -0.00478 0.00931 -0.00780
Si5 0.00119 -0.00194 0.00142
Si6 -0.00127 -0.00213 -0.00166
Si7 0.13493 0.00706 -0.01782
Si8 0.00000 0.00017 0.00061
Si9 -0.00275 0.00259 0.00517
Si10 -0.00513 0.00249 0.00338
Cu1 -0.00034 0.00042 -0.00039
Cu2 -0.00017 -0.00004 0.00020
Cu3 0.00027 -0.00116 0.00145
Cu4 0.00067 0.00025 0.00062
Cu5 -0.00056 -0.00033 -0.00010
Cu6 -0.00002 -0.00049 -0.00008
Cu7 0.00002 -0.00057 0.00051
Cu8 -0.01539 0.01674 0.00963
Cu9 -0.00173 0.00161 -0.00335
Cu10 -0.00008 -0.00033 0.00009
Cu11 0.00000 -0.00012 0.00014
Cu12 -0.00128 -0.00080 0.00057
Cu13 -0.00011 0.00046 -0.00011
Cu14 -0.00345 -0.00340 -0.00900
Cu15 -0.00039 -0.00003 -0.00027
Cu16 0.00002 0.00025 -0.00009
Cu17 -0.01382 -0.00387 0.00562
Cu18 -0.00027 -0.00411 0.00087
Cu19 -0.00071 -0.00274 -0.00172
Cu20 -0.00204 -0.00071 0.01251
Ga1 0.00027 0.00000 0.00037
Ga2 0.00000 0.00007 0.00022
Sb1 0.00042 -0.00055 -0.00083
Sb2 0.00041 0.00017 0.00013
Sb3 -0.00056 -0.00014 -0.00020
Sb4 -0.00143 0.00021 0.00270
Sb5 -0.00082 0.00022 0.00049
Sb6 0.00014 0.00040 -0.00016
Sb7 -0.00061 0.00113 -0.00216
Sb8 -0.00008 -0.00076 0.00013
Sb9 0.00007 -0.00026 0.00044
Sb10 -0.00078 0.00049 0.00090
Sb11 -0.00243 -0.00204 0.00097
Sb12 0.00104 0.00034 -0.00012
La1 0.00064 0.00025 -0.00085
La2 0.00050 0.00019 -0.00090
La3 0.00037 0.00047 -0.00051
La4 0.00028 -0.00024 -0.00025

Si7 moved by -0.00509 0.01411 0.00001; energy -249593.613052
Si1 -0.00345 0.00211 -0.00006
Si2 -0.00603 0.01874 0.00007
Si3 -0.00081 -0.00008 -0.00005
Si4 -0.00771 0.02130 -0.02198
Si5 0.00263 0.00460 -0.00155
Si6 0.00120 0.00132 0.00025
Si7 0.04043 -0.11229 0.00492
Si8 0.00011 -0.00005 0.00017
Si9 -0.00715 0.01740 0.01850
Si10 -0.00452 0.00097 0.00192
Cu1 0.00014 0.00030 -0.00045
Cu2 0.00012 0.00020 -0.00033
Cu3 0.00170 -0.00225 -0.00043
Cu4 0.00062 0.00005 0.00046
Cu5 -0.00036 -0.00024 -0.00036
Cu6 -0.00008 -0.00016 -0.00026
Cu7 0.00180 0.00139 -0.00009
Cu8 -0.01962 0.01996 0.01288
Cu9 0.00001 0.00051 -0.00010
Cu10 0.00051 -0.00108 0.00037
Cu11 -0.00072 0.00031 0.00014
Cu12 0.00036 0.00140 -0.00114
Cu13 -0.00020 -0.00024 0.00052
Cu14 0.00146 -0.00624 0.00081
Cu15 -0.00040 0.00000 -0.00049
Cu16 0.00001 0.00007 0.00031
Cu17 -0.00161 -0.00014 -0.00012
Cu18 0.00123 0.02784 -0.01409
Cu19 0.00069 -0.00049 -0.00017
Cu20 -0.00045 0.00029 -0.00024
Ga1 0.00016 0.00017 0.00055
Ga2 0.00027 -0.00021 0.00025
Sb1 0.00242 0.00155 0.00267
Sb2 0.00029 -0.00009 -0.00050
Sb3 0.00026 -0.00063 0.00019
Sb4 -0.00060 -0.00022 0.00322
Sb5 -0.00126 0.00289 -0.00006
Sb6 0.00041 0.00026 0.00022
Sb7 -0.00275 -0.00002 -0.00181
Sb8 0.00032 -0.00049 -0.00033
Sb9 -0.00028 0.00033 0.00043
Sb10 -0.00024 -0.00022 -0.00061
Sb11 -0.00072 -0.00085 -0.00228
Sb12 0.00085 0.00041 0.00035
La1 0.00036 0.00012 -0.00042
La2 0.00058 -0.00013 -0.00139
La3 -0.00014 0.00171 0.00004
La4 0.00019 -0.00004 0.00011

Si7 moved by 0.00509 -0.01411 -0.00001; energy -249593.613114
Si1 0.00283 -0.00215 0.00008
Si2 0.00655 -0.01940 0.00023
Si3 -0.00050 -0.00030 -0.00079
Si4 0.00614 -0.02034 0.02008
Si5 -0.00183 -0.00388 0.00197
Si6 -0.00204 -0.00128 -0.00018
Si7 -0.03776 0.11475 -0.00370
Si8 -0.00006 -0.00006 0.00060
Si9 0.00670 -0.02008 -0.02090
Si10 0.00467 -0.00115 -0.00125
Cu1 -0.00044 -0.00010 0.00013
Cu2 -0.00044 0.00049 0.00061
Cu3 -0.00146 0.00194 0.00074
Cu4 0.00074 0.00001 0.00075
Cu5 -0.00035 -0.00031 -0.00035
Cu6 -0.00016 -0.00027 0.00007
Cu7 -0.00140 -0.00130 0.00070
Cu8 0.01771 -0.01893 -0.01196
Cu9 0.00043 -0.00060 -0.00052
Cu10 -0.00081 0.00131 0.00016
Cu11 0.00022 -0.00014 -0.00025
Cu12 -0.00063 -0.00125 -0.00007
Cu13 -0.00023 0.00062 -0.00058
Cu14 -0.00087 0.00619 -0.00001
Cu15 -0.00045 0.00000 -0.00023
Cu16 -0.00004 0.00008 0.00011
Cu17 0.00190 0.00023 -0.00007
Cu18 -0.00214 -0.03008 0.01526
Cu19 -0.00015 0.00048 0.00025
Cu20 -0.00005 0.00014 0.00032
Ga1 0.00038 0.00007 0.00027
Ga2 -0.00002 0.00015 0.00045
Sb1 -0.00157 -0.00143 -0.00207
Sb2 0.00009 -0.00033 -0.00036
Sb3 -0.00019 0.00044 0.00039
Sb4 -0.00075 -0.00031 -0.00429
Sb5 0.00043 -0.00332 -0.00079
Sb6 0.00054 0.00056 0.00037
Sb7 0.00287 0.00045 0.00291
Sb8 0.00045 0.00061 -0.00022
Sb9 0.00011 -0.00042 0.00041
Sb10 -0.00011 0.00045 -0.00022
Sb11 -0.00108 -0.00015 0.00294
Sb12 0.00099 -0.00007 0.00003
La1 0.00046 0.00004 -0.00052
La2 0.00045 0.00011 -0.00054
La3 0.00060 -0.00171 0.00088
La4 0.00028 0.00026 -0.00082

Si7 moved by -0.00106 -0.00039 0.01496; energy -249593.613072
Si1 -0.00918 -0.00305 0.00244
Si2 0.00194 -0.00005 -0.00595
Si3 -0.00047 0.00009 -0.00030
Si4 0.00811 -0.02097 0.01509
Si5 -0.00131 -0.00208 0.00197
Si6 -0.00233 -0.00072 0.00035
Si7 0.02910 0.01599 -0.12203
Si8 0.00014 -0.00022 0.00052
Si9 -0.00589 0.01891 0.01364
Si10 -0.00318 0.00067 0.00217
Cu1 0.00000 -0.00008 0.00014
Cu2 0.00015 0.00051 -0.00004
Cu3 0.00032 -0.00040 0.00131
Cu4 0.00083 0.00025 0.00033
Cu5 -0.00042 -0.00029 -0.00042
Cu6 -0.00005 -0.00018 -0.00003
Cu7 0.00120 0.00090 0.00104
Cu8 -0.00924 0.00797 0.00257
Cu9 0.00070 -0.00104 0.00037
Cu10 -0.00024 0.00012 0.00025
Cu11 -0.00107 -0.00002 -0.00049
Cu12 -0.00012 -0.00072 -0.00026
Cu13 -0.00018 0.00022 -0.00026
Cu14 0.00710 0.00287 0.02458
Cu15 -0.00031 0.00002 -0.00033
Cu16 -0.00002 0.00000 -0.00006
Cu17 -0.00851 -0.00374 0.00321
Cu18 -0.00103 -0.01351 0.00349
Cu19 0.00067 0.00131 0.00069
Cu20 -0.00773 -0.00253 0.03552
Ga1 0.00014 -0.00033 0.00069
Ga2 -0.00027 0.00009 0.00034
Sb1 0.00362 0.00333 0.00192
Sb2 0.00036 -0.00053 -0.00073
Sb3 0.00019 0.00020 -0.00037
Sb4 -0.00332 0.00127 0.00462
Sb5 -0.00172 -0.00042 0.00080
Sb6 -0.00010 0.00011 0.00018
Sb7 0.00437 -0.00081 0.00295
Sb8 0.00021 0.00057 0.00086
Sb9 -0.00001 -0.00010 0.00057
Sb10 -0.00147 -0.00074 0.00397
Sb11 -0.00251 -0.00302 0.00383
Sb12 0.00087 0.00021 -0.00026
La1 0.00048 0.00040 0.00059
La2 0.00046 -0.00004 -0.00113
La3 -0.00038 -0.00061 0.00211
La4 0.00012 0.00018 -0.00048

Si7 moved by 0.00106 0.00039 -0.01496; energy -249593.613034
Si1 0.00858 0.00304 -0.00235
Si2 -0.00131 -0.00057 0.00634
Si3 -0.00084 -0.00047 -0.00056
Si4 -0.00936 0.02123 -0.01584
Si5 0.00201 0.00276 -0.00155
Si6 0.00145 0.00072 -0.00027
Si7 -0.02602 -0.01354 0.12218
Si8 -0.00010 0.00011 0.00022
Si9 0.00525 -0.02086 -0.01495
Si10 0.00325 -0.00085 -0.00149
Cu1 -0.00032 0.00027 -0.00044
Cu2 -0.00048 0.00018 0.00031
Cu3 -0.00012 0.00007 -0.00108
Cu4 0.00053 -0.00019 0.00089
Cu5 -0.00028 -0.00026 -0.00028
Cu6 -0.00019 -0.00025 -0.00016
Cu7 -0.00082 -0.00083 -0.00045
Cu8 0.00854 -0.00796 -0.00268
Cu9 -0.00022 0.00097 -0.00103
Cu10 -0.00007 0.00010 0.00026
Cu11 0.00053 0.00018 0.00038
Cu12 -0.00012 0.00088 -0.00096
Cu13 -0.00024 0.00014 0.00018
Cu14 -0.00741 -0.00326 -0.02604
Cu15 -0.00054 -0.00002 -0.00039
Cu16 -0.00001 0.00015 0.00048
Cu17 0.00847 0.00371 -0.00340
Cu18 0.00033 0.01299 -0.00350
Cu19 -0.00012 -0.00133 -0.00060
Cu20 0.00653 0.00269 -0.03233
Ga1 0.00039 0.00056 0.00013
Ga2 0.00051 -0.00016 0.00036
Sb1 -0.00274 -0.00316 -0.00131
Sb2 0.00004 0.00011 -0.00013
Sb3 -0.00013 -0.00038 0.00094
Sb4 0.00192 -0.00175 -0.00564
Sb5 0.00087 -0.00001 -0.00171
Sb6 0.00105 0.00070 0.00041
Sb7 -0.00424 0.00119 -0.00180
Sb8 0.00060 -0.00043 -0.00140
Sb9 -0.00015 0.00000 0.00028
Sb10 0.00120 0.00100 -0.00494
Sb11 0.00069 0.00195 -0.00309
Sb12 0.00098 0.00014 0.00064
La1 0.00036 -0.00023 -0.00140
La2 0.00057 0.00001 -0.00081
La3 0.00083 0.00060 -0.00116
La4 0.00036 0.00005 -0.00024

Si8 moved by 0.01500 0.00000 0.00001; energy -249593.613354
Si1 -0.00028 0.00023 0.00011
Si2 0.00033 -0.00039 0.00026
Si3 0.00045 -0.00595 0.00115
Si4 -0.00017 -0.00045 -0.00025
Si5 0.00019 0.00023 0.00029
Si6 -0.00040 -0.00013 -0.00018
Si7 0.00027 0.00087 0.00024
Si8 -0.08505 0.01851 0.03110
Si9 -0.00016 -0.00024 -0.00087
Si10 -0.00017 -0.00022 0.00050
Cu1 0.00023 0.00029 -0.00015
Cu2 0.00054 0.00072 0.00051
Cu3 0.00005 -0.00006 0.00026
Cu4 0.00102 0.00283 0.00098
Cu5 0.00309 0.00188 -0.00103
Cu6 0.00066 0.00088 0.00026
Cu7 0.00024 -0.00003 0.00033
Cu8 -0.00022 -0.00018 -0.00002
Cu9 0.00011 -0.00005 -0.00058
Cu10 -0.00044 0.00002 0.00035
Cu11 -0.00009 0.00019 0.00013
Cu12 -0.00001 -0.00011 -0.00050
Cu13 -0.00002 -0.00017 0.00074
Cu14 0.00031 -0.00011 0.00040
Cu15 0.02378 -0.02010 -0.00793
Cu16 0.00242 0.00129 -0.01006
Cu17 0.00002 0.00009 -0.00002
Cu18 -0.00042 0.00003 0.00017
Cu19 0.00045 -0.00004 0.00025
Cu20 -0.00020 0.00033 0.00018
Ga1 0.00005 0.00016 0.00070
Ga2 0.00023 -0.00020 0.00130
Sb1 0.00054 -0.00088 0.00058
Sb2 0.00022 0.00010 -0.00008
Sb3 0.00136 0.00294 -0.00239
Sb4 -0.00086 -0.00062 -0.00085
Sb5 0.00007 0.00034 -0.00050
Sb6 0.00201 0.00205 0.00024
Sb7 -0.00016 0.00077 0.00049
Sb8 0.00029 -0.00057 0.00050
Sb9 0.00211 -0.00239 -0.00558
Sb10 0.00042 -0.00020 0.00030
Sb11 0.00017 -0.00079 0.00007
Sb12 0.03940 0.00842 -0.01152
La1 0.00205 -0.00109 -0.00027
La2 -0.00025 0.00108 0.00141
La3 0.00161 -0.00518 -0.00636
La4 0.00422 -0.00409 0.00535

Si8 moved by -0.01500 0.00000 -0.00001; energy -249593.613352
Si1 0.00011 -0.00008 -0.00012
Si2 0.00028 -0.00024 0.00017
Si3 -0.00176 0.00562 -0.00199
Si4 -0.00061 -0.00027 -0.00018
Si5 0.00050 0.00045 0.00015
Si6 -0.00044 0.00014 0.00026
Si7 0.00022 0.00067 -0.00001
Si8 0.08303 -0.02103 -0.02987
Si9 -0.00072 -0.00073 -0.00013
Si10 0.00029 0.00004 0.00019
Cu1 -0.00055 -0.00009 -0.00016
Cu2 -0.00087 -0.00002 -0.00021
Cu3 0.00012 -0.00028 -0.00003
Cu4 0.00036 -0.00273 0.00020
Cu5 -0.00377 -0.00216 0.00028
Cu6 -0.00089 -0.00128 -0.00043
Cu7 0.00015 0.00010 0.00028
Cu8 -0.00026 0.00001 0.00002
Cu9 0.00034 -0.00003 -0.00003
Cu10 0.00014 0.00021 0.00015
Cu11 -0.00042 -0.00003 -0.00024
Cu12 -0.00024 0.00026 -0.00071
Cu13 -0.00042 0.00054 -0.00078
Cu14 0.00023 0.00005 0.00005
Cu15 -0.02562 0.02140 0.00776
Cu16 -0.00234 -0.00112 0.01020
Cu17 -0.00002 -0.00010 -0.00004
Cu18 -0.00022 -0.00024 -0.00006
Cu19 0.00009 0.00004 -0.00015
Cu20 -0.00028 0.00009 0.00008
Ga1 0.00046 0.00006 0.00013
Ga2 0.00000 0.00012 -0.00064
Sb1 0.00031 0.00103 0.00009
Sb2 0.00018 -0.00052 -0.00081
Sb3 -0.00126 -0.00308 0.00294
Sb4 -0.00045 0.00008 -0.00024
Sb5 -0.00088 -0.00075 -0.00038
Sb6 -0.00101 -0.00123 0.00033
Sb7 0.00029 -0.00037 0.00067
Sb8 0.00048 0.00069 -0.00104
Sb9 -0.00226 0.00229 0.00643
Sb10 -0.00076 0.00045 -0.00111
Sb11 -0.00196 -0.00016 0.00061
Sb12 -0.03491 -0.00715 0.01095
La1 -0.00129 0.00117 -0.00062
La2 0.00126 -0.00109 -0.00332
La3 -0.00116 0.00513 0.00719
La4 -0.00346 0.00417 -0.00583

Si8 moved by -0.00509 0.01411 0.00001; energy -249593.612950
Si1 0.00013 0.00033 -0.00027
Si2 0.00053 -0.00037 0.00053
Si3 -0.00588 0.01632 -0.00104
Si4 -0.00067 -0.00019 -0.00010
Si5 0.00045 0.00047 0.00034
Si6 -0.00047 -0.00041 0.00046
Si7 0.00003 0.00067 -0.00011
Si8 0.04839 -0.12830 0.00124
Si9 -0.00038 -0.00041 -0.00068
Si10 0.00003 0.00011 0.00006
Cu1 -0.00023 0.00004 -0.00033
Cu2 -0.00051 0.00069 0.00002
Cu3 0.00003 -0.00028 0.00009
Cu4 0.00196 -0.00085 0.00037
Cu5 0.00222 0.04157 -0.01020
Cu6 0.00046 -0.00128 -0.00029
Cu7 0.00005 0.00009 0.00029
Cu8 -0.00022 -0.00009 0.00003
Cu9 0.00026 0.00009 -0.00017
Cu10 -0.00015 0.00033 0.00049
Cu11 -0.00017 0.00010 0.00003
Cu12 -0.00037 0.00016 -0.00062
Cu13 -0.00025 0.00082 0.00005
Cu14 0.00027 -0.00012 0.00020
Cu15 -0.03210 0.03339 0.01135
Cu16 0.00060 -0.00233 0.00013
Cu17 0.00010 0.00011 -0.00001
Cu18 -0.00037 -0.00009 0.00011
Cu19 0.00016 -0.00012 -0.00001
Cu20 -0.00032 0.00019 0.00005
Ga1 0.00018 0.00038 0.00048
Ga2 0.00020 0.00003 0.00034
Sb1 -0.00036 0.00196 -0.00012
Sb2 0.00000 -0.00070 -0.00032
Sb3 0.00017 0.00186 -0.00304
Sb4 -0.00026 0.00001 -0.00075
Sb5 -0.00041 0.00020 -0.00003
Sb6 0.00236 0.00017 0.00092
Sb7 0.00029 -0.00005 0.00076
Sb8 0.00032 0.00074 -0.00043
Sb9 -0.00079 0.00035 0.00360
Sb10 0.00005 0.00008 -0.00075
Sb11 -0.00055 -0.00165 -0.00030
Sb12 -0.00515 0.00320 0.00158
La1 -0.00061 0.01364 -0.01313
La2 0.00431 0.00872 0.00419
La3 -0.00572 0.00721 0.01007
La4 -0.00757 0.00318 -0.00509

Si8 moved by 0.00509 -0.01411 -0.00001; energy -249593.612960
Si1 -0.00030 -0.00019 0.00026
Si2 0.00008 -0.00025 -0.00010
Si3 0.00460 -0.01668 0.00020
Si4 -0.00012 -0.00053 -0.00033
Si5 0.00025 0.00020 0.00009
Si6 -0.00038 0.00042 -0.00038
Si7 0.00047 0.00087 0.00032
Si8 -0.04590 0.12896 -0.00136
Si9 -0.00050 -0.00057 -0.00032
Si10 0.00009 -0.00028 0.00062
Cu1 -0.00008 0.00016 0.00002
Cu2 0.00019 0.00001 0.00029
Cu3 0.00015 -0.00007 0.00014
Cu4 -0.00060 0.00094 0.00082
Cu5 -0.00344 -0.04510 0.01044
Cu6 -0.00070 0.00085 0.00012
Cu7 0.00035 -0.00002 0.00031
Cu8 -0.00026 -0.00008 -0.00002
Cu9 0.00020 -0.00018 -0.00044
Cu10 -0.00015 -0.00010 0.00001
Cu11 -0.00035 0.00005 -0.00014
Cu12 0.00014 0.00000 -0.00059
Cu13 -0.00018 -0.00045 -0.00011
Cu14 0.00026 0.00005 0.00026
Cu15 0.02891 -0.03146 -0.01112
Cu16 -0.00058 0.00249 -0.00033
Cu17 -0.00010 -0.00013 -0.00005
Cu18 -0.00028 -0.00012 0.00000
Cu19 0.00038 0.00011 0.00012
Cu20 -0.00017 0.00022 0.00020
Ga1 0.00034 -0.00015 0.00035
Ga2 0.00005 -0.00010 0.00032
Sb1 0.00120 -0.00182 0.00079
Sb2 0.00041 0.00029 -0.00056
Sb3 -0.00010 -0.00206 0.00360
Sb4 -0.00107 -0.00055 -0.00035
Sb5 -0.00041 -0.00062 -0.00084
Sb6 -0.00137 0.00065 -0.00033
Sb7 -0.00018 0.00045 0.00041
Sb8 0.00046 -0.00061 -0.00011
Sb9 0.00062 -0.00045 -0.00274
Sb10 -0.00038 0.00016 -0.00007
Sb11 -0.00123 0.00069 0.00096
Sb12 0.00672 -0.00291 -0.00114
La1 0.00144 -0.01317 0.01171
La2 -0.00317 -0.00850 -0.00589
La3 0.00639 -0.00743 -0.00957
La4 0.00831 -0.00302 0.00454

Si8 moved by -0.00106 -0.00039 0.01496; energy -249593.613045
Si1 -0.00017 0.00027 -0.00057
Si2 0.00023 -0.00010 0.00038
Si3 0.00014 -0.00051 -0.00027
Si4 -0.00047 -0.00052 -0.00050
Si5 0.00042 0.00047 0.00047
Si6 -0.00060 -0.00021 0.00013
Si7 0.00003 0.00046 0.00023
Si8 0.03602 0.01429 -0.13157
Si9 -0.00027 -0.00027 -0.00056
Si10 0.00005 -0.00015 0.00071
Cu1 -0.00013 0.00028 0.00007
Cu2 -0.00038 -0.00002 0.00124
Cu3 0.00002 -0.00013 0.00005
Cu4 0.00015 -0.00103 0.00092
Cu5 -0.00329 -0.01539 0.00098
Cu6 0.00021 -0.00019 0.00021
Cu7 0.00031 -0.00005 -0.00009
Cu8 -0.00058 -0.00024 -0.00007
Cu9 -0.00003 0.00015 -0.00036
Cu10 0.00004 0.00028 0.00084
Cu11 -0.00030 0.00006 0.00032
Cu12 -0.00056 -0.00008 -0.00025
Cu13 0.00055 0.00093 -0.00225
Cu14 0.00047 -0.00003 0.00021
Cu15 -0.01304 0.00985 0.00054
Cu16 -0.00837 -0.00205 0.06968
Cu17 0.00019 0.00010 -0.00016
Cu18 -0.00032 -0.00008 -0.00038
Cu19 0.00011 -0.00022 0.00065
Cu20 0.00003 0.00029 0.00013
Ga1 0.00026 0.00001 0.00105
Ga2 0.00174 0.00078 0.00691
Sb1 0.00018 -0.00022 0.00409
Sb2 0.00098 0.00034 -0.00054
Sb3 -0.00109 -0.00399 0.00562
Sb4 -0.00059 -0.00066 0.00030
Sb5 -0.00001 -0.00094 -0.00096
Sb6 -0.00039 0.00104 0.00033
Sb7 0.00018 0.00071 0.00183
Sb8 0.00035 -0.00016 -0.00028
Sb9 -0.00380 0.00159 0.00536
Sb10 -0.00041 0.00088 -0.00036
Sb11 0.00108 0.00060 0.00391
Sb12 -0.01675 -0.00574 0.00553
La1 0.00189 -0.01000 0.01168
La2 0.00304 0.00489 0.00138
La3 -0.00251 0.00641 0.01168
La4 0.00541 -0.00168 0.00175

Si8 moved by 0.00106 0.00039 -0.01496; energy -249593.612931
Si1 0.00000 -0.00011 0.00057
Si2 0.00037 -0.00054 0.00005
Si3 -0.00148 0.00013 -0.00057
Si4 -0.00032 -0.00019 0.00007
Si5 0.00028 0.00021 -0.00004
Si6 -0.00024 0.00023 -0.00003
Si7 0.00046 0.00108 -0.00001
Si8 -0.03565 -0.01447 0.12869
Si9 -0.00062 -0.00069 -0.00046
Si10 0.00007 -0.00001 -0.00003
Cu1 -0.00017 -0.00008 -0.00038
Cu2 0.00005 0.00070 -0.00095
Cu3 0.00016 -0.00021 0.00017
Cu4 0.00121 0.00106 0.00028
Cu5 0.00256 0.01486 -0.00195
Cu6 -0.00045 -0.00023 -0.00041
Cu7 0.00009 0.00013 0.00071
Cu8 0.00010 0.00007 0.00008
Cu9 0.00049 -0.00023 -0.00024
Cu10 -0.00035 -0.00005 -0.00034
Cu11 -0.00021 0.00011 -0.00040
Cu12 0.00031 0.00023 -0.00097
Cu13 -0.00101 -0.00056 0.00225
Cu14 0.00007 -0.00004 0.00025
Cu15 0.01218 -0.00985 -0.00148
Cu16 0.00746 0.00192 -0.06421
Cu17 -0.00018 -0.00011 0.00009
Cu18 -0.00032 -0.00012 0.00049
Cu19 0.00043 0.00022 -0.00055
Cu20 -0.00052 0.00013 0.00012
Ga1 0.00024 0.00021 -0.00022
Ga2 -0.00147 -0.00083 -0.00609
Sb1 0.00066 0.00037 -0.00345
Sb2 -0.00057 -0.00074 -0.00036
Sb3 0.00114 0.00378 -0.00504
Sb4 -0.00074 0.00010 -0.00137
Sb5 -0.00083 0.00050 0.00012
Sb6 0.00138 -0.00023 0.00028
Sb7 -0.00007 -0.00031 -0.00067
Sb8 0.00044 0.00027 -0.00025
Sb9 0.00360 -0.00167 -0.00448
Sb10 0.00007 -0.00065 -0.00040
Sb11 -0.00289 -0.00157 -0.00323
Sb12 0.01892 0.00623 -0.00518
La1 -0.00121 0.01088 -0.01322
La2 -0.00196 -0.00478 -0.00336
La3 0.00330 -0.00694 -0.01133
La4 -0.00481 0.00183 -0.00251

Si9 moved by 0.01500 0.00000 0.00001; energy -249593.612876
Si1 -0.00045 0.00243 0.00344
Si2 0.00442 -0.00664 0.00830
Si3 -0.00034 -0.00020 -0.00029
Si4 0.00323 -0.00299 -0.00178
Si5 0.00242 0.00269 -0.00166
Si6 0.00750 -0.00250 0.00400
Si7 0.00262 -0.00577 -0.00555
Si8 0.00031 0.00011 0.00058
Si9 -0.13576 -0.00092 -0.00980
Si10 0.07339 0.02365 -0.00257
Cu1 0.00020 0.00051 0.00032
Cu2 0.00013 0.00003 -0.00016
Cu3 0.00095 0.00460 0.00029
Cu4 0.00072 0.00005 0.00063
Cu5 -0.00034 -0.00030 -0.00031
Cu6 0.00007 -0.00029 -0.00022
Cu7 0.00157 0.00261 -0.00091
Cu8 -0.00090 0.00077 0.00099
Cu9 -0.00003 0.00032 -0.00017
Cu10 0.00014 0.00064 0.00016
Cu11 0.00210 0.00039 -0.00049
Cu12 -0.00017 0.00035 -0.00131
Cu13 -0.00039 0.00025 0.00047
Cu14 0.02038 -0.02240 0.01201
Cu15 -0.00040 0.00009 -0.00037
Cu16 0.00005 0.00024 0.00022
Cu17 0.00363 -0.00098 -0.00269
Cu18 0.00345 0.00286 -0.00484
Cu19 0.01057 0.00268 0.00453
Cu20 -0.00003 -0.00028 -0.00033
Ga1 0.00032 -0.00004 0.00006
Ga2 0.00034 0.00002 -0.00011
Sb1 0.00104 0.00001 0.00046
Sb2 0.00001 -0.00038 0.00046
Sb3 -0.00005 -0.00016 0.00097
Sb4 -0.00130 -0.00026 -0.00079
Sb5 -0.00191 -0.00205 -0.00380
Sb6 0.00054 0.00045 0.00043
Sb7 0.00073 -0.00019 0.00047
Sb8 0.00162 0.00072 0.00295
Sb9 -0.00032 -0.00014 0.00017
Sb10 -0.00114 0.00047 -0.00172
Sb11 -0.00118 -0.00068 0.00112
Sb12 0.00083 0.00019 0.00025
La1 0.00043 0.00029 -0.00145
La2 0.00040 -0.00047 -0.00164
La3 0.00038 -0.00009 0.00010
La4 0.00027 0.00032 -0.00042

Si9 moved by -0.01500 0.00000 -0.00001; energy -249593.613086
Si1 0.00027 -0.00229 -0.00348
Si2 -0.00400 0.00592 -0.00790
Si3 -0.00096 -0.00018 -0.00054
Si4 -0.00401 0.00233 0.00141
Si5 -0.00171 -0.00203 0.00214
Si6 -0.00821 0.00253 -0.00396
Si7 -0.00190 0.00728 0.00562
Si8 -0.00026 -0.00022 0.00019
Si9 0.13154 -0.00286 0.01023
Si10 -0.06867 -0.02182 0.00294
Cu1 -0.00049 -0.00030 -0.00062
Cu2 -0.00044 0.00065 0.00042
Cu3 -0.00066 -0.00465 0.00003
Cu4 0.00064 0.00000 0.00059
Cu5 -0.00036 -0.00024 -0.00039
Cu6 -0.00031 -0.00015 0.00002
Cu7 -0.00111 -0.00251 0.00150
Cu8 0.00044 -0.00096 -0.00094
Cu9 0.00050 -0.00038 -0.00045
Cu10 -0.00043 -0.00039 0.00032
Cu11 -0.00262 -0.00021 0.00036
Cu12 -0.00012 -0.00020 0.00010
Cu13 -0.00005 0.00012 -0.00053
Cu14 -0.02046 0.02342 -0.01209
Cu15 -0.00045 -0.00010 -0.00036
Cu16 -0.00008 -0.00008 0.00020
Cu17 -0.00352 0.00097 0.00268
Cu18 -0.00404 -0.00307 0.00501
Cu19 -0.01112 -0.00315 -0.00501
Cu20 -0.00046 0.00070 0.00058
Ga1 0.00021 0.00026 0.00078
Ga2 -0.00010 -0.00008 0.00081
Sb1 -0.00018 0.00014 0.00015
Sb2 0.00038 -0.00006 -0.00134
Sb3 0.00012 -0.00003 -0.00040
Sb4 -0.00003 -0.00027 -0.00033
Sb5 0.00102 0.00166 0.00292
Sb6 0.00040 0.00036 0.00016
Sb7 -0.00062 0.00057 0.00070
Sb8 -0.00078 -0.00059 -0.00347
Sb9 0.00013 0.00005 0.00065
Sb10 0.00077 -0.00030 0.00095
Sb11 -0.00061 -0.00030 -0.00050
Sb12 0.00102 0.00015 0.00013
La1 0.00041 -0.00012 0.00052
La2 0.00062 0.00045 -0.00030
La3 0.00009 0.00009 0.00083
La4 0.00021 -0.00009 -0.00030

Si9 moved by -0.00509 0.01411 0.00001; energy -249593.612981
Si1 0.00188 0.00488 0.00129
Si2 -0.00905 0.01969 -0.02140
Si3 -0.00082 -0.00016 -0.00050
Si4 -0.00485 0.01427 0.00037
Si5 0.00221 0.00159 0.00055
Si6 -0.00554 0.00086 -0.00098
Si7 -0.00364 0.02151 0.02173
Si8 0.00016 0.00005 0.00054
Si9 0.04693 -0.12941 0.00134
Si10 -0.00364 0.00241 0.00005
Cu1 0.00079 0.00154 0.00060
Cu2 -0.00073 0.00136 0.00040
Cu3 -0.00023 0.03226 0.01657
Cu4 0.00069 -0.00013 0.00066
Cu5 -0.00040 -0.00026 -0.00036
Cu6 -0.00023 -0.00007 0.00020
Cu7 0.00117 0.00038 -0.00083
Cu8 0.00159 -0.00183 0.00025
Cu9 0.00153 -0.00055 -0.00030
Cu10 -0.00017 0.00021 -0.00022
Cu11 -0.00163 -0.00037 -0.00074
Cu12 0.00001 0.00025 -0.00041
Cu13 -0.00009 0.00033 -0.00044
Cu14 -0.02481 0.03015 -0.01898
Cu15 -0.00045 -0.00006 -0.00024
Cu16 0.00015 -0.00017 -0.00005
Cu17 -0.00104 0.00001 0.00128
Cu18 0.00046 -0.00536 -0.00053
Cu19 -0.00105 0.00173 0.00008
Cu20 -0.00031 0.00044 0.00033
Ga1 0.00028 0.00021 0.00050
Ga2 -0.00017 0.00026 0.00027
Sb1 0.00091 0.00193 0.00068
Sb2 0.00065 0.00134 -0.00114
Sb3 0.00028 0.00039 0.00025
Sb4 -0.00109 -0.00075 -0.00070
Sb5 -0.00164 -0.00008 0.00153
Sb6 0.00053 0.00028 0.00032
Sb7 -0.00059 0.00079 0.00086
Sb8 -0.00033 -0.00096 0.00050
Sb9 -0.00024 -0.00017 0.00039
Sb10 0.00125 -0.00026 -0.00254
Sb11 -0.00071 0.00018 0.00043
Sb12 0.00093 0.00009 0.00004
La1 0.00030 -0.00002 -0.00055
La2 0.00041 0.00065 -0.00103
La3 0.00028 0.00017 0.00017
La4 0.00003 0.00039 -0.00023

Si9 moved by 0.00509 -0.01411 -0.00001; energy -249593.612925
Si1 -0.00197 -0.00469 -0.00130
Si2 0.01028 -0.02205 0.02331
Si3 -0.00048 -0.00021 -0.00034
Si4 0.00403 -0.01501 -0.00063
Si5 -0.00153 -0.00090 -0.00011
Si6 0.00474 -0.00083 0.00104
Si7 0.00362 -0.01834 -0.02013
Si8 -0.00011 -0.00016 0.00023
Si9 -0.04565 0.12921 -0.00283
Si10 0.00335 -0.00278 0.00060
Cu1 -0.00111 -0.00135 -0.00091
Cu2 0.00039 -0.00067 -0.00012
Cu3 0.00014 -0.03495 -0.01749
Cu4 0.00066 0.00018 0.00056
Cu5 -0.00031 -0.00029 -0.00034
Cu6 -0.00002 -0.00036 -0.00040
Cu7 -0.00075 -0.00027 0.00145
Cu8 -0.00201 0.00169 -0.00030
Cu9 -0.00107 0.00049 -0.00032
Cu10 -0.00012 0.00002 0.00073
Cu11 0.00109 0.00052 0.00065
Cu12 -0.00026 -0.00010 -0.00081
Cu13 -0.00035 0.00004 0.00039
Cu14 0.02349 -0.02846 0.01822
Cu15 -0.00040 0.00005 -0.00048
Cu16 -0.00019 0.00031 0.00047
Cu17 0.00103 -0.00006 -0.00136
Cu18 -0.00112 0.00515 0.00045
Cu19 0.00176 -0.00169 0.00015
Cu20 -0.00020 -0.00003 -0.00008
Ga1 0.00024 0.00003 0.00033
Ga2 0.00041 -0.00033 0.00043
Sb1 -0.00006 -0.00177 -0.00001
Sb2 -0.00025 -0.00174 0.00026
Sb3 -0.00020 -0.00058 0.00026
Sb4 -0.00023 0.00022 -0.00042
Sb5 0.00084 -0.00030 -0.00239
Sb6 0.00041 0.00052 0.00026
Sb7 0.00068 -0.00041 0.00032
Sb8 0.00113 0.00108 -0.00104
Sb9 0.00007 0.00007 0.00040
Sb10 -0.00157 0.00048 0.00173
Sb11 -0.00108 -0.00117 0.00021
Sb12 0.00092 0.00026 0.00033
La1 0.00054 0.00018 -0.00040
La2 0.00062 -0.00066 -0.00088
La3 0.00019 -0.00016 0.00075
La4 0.00044 -0.00017 -0.00047

Si9 moved by -0.00106 -0.00039 0.01496; energy -249593.613313
Si1 0.00236 0.00191 0.00097
Si2 0.00680 -0.01994 0.01521
Si3 -0.00064 -0.00007 -0.00078
Si4 -0.00198 -0.00145 -0.00495
Si5 0.00163 0.00091 0.00083
Si6 0.00262 0.00016 0.00087
Si7 -0.00558 0.02006 0.01455
Si8 -0.00037 -0.00039 0.00028
Si9 -0.00038 0.00189 -0.10032
Si10 -0.00771 -0.00306 0.00360
Cu1 -0.00086 0.00015 0.00005
Cu2 -0.00004 0.00034 0.00175
Cu3 -0.00082 0.00893 0.00403
Cu4 0.00063 0.00009 0.00073
Cu5 -0.00036 -0.00030 -0.00044
Cu6 -0.00011 -0.00008 0.00007
Cu7 -0.00073 -0.00222 0.00131
Cu8 -0.00078 -0.00002 -0.00050
Cu9 -0.00084 -0.00074 0.00031
Cu10 0.00064 -0.00113 0.00139
Cu11 -0.00215 -0.00089 0.00214
Cu12 -0.00023 0.00009 -0.00072
Cu13 0.00021 0.00039 -0.00045
Cu14 0.00719 -0.00825 0.00429
Cu15 -0.00043 0.00000 -0.00037
Cu16 0.00002 0.00003 0.00023
Cu17 -0.00115 0.00112 0.00119
Cu18 -0.00685 -0.00313 0.02883
Cu19 0.00799 0.00320 0.00695
Cu20 -0.00057 0.00141 0.00076
Ga1 0.00042 -0.00039 0.00041
Ga2 -0.00050 0.00038 0.00069
Sb1 0.00043 0.00016 0.00236
Sb2 -0.00022 -0.00111 0.00101
Sb3 -0.00020 0.00004 0.00076
Sb4 0.00005 0.00005 -0.00073
Sb5 -0.00124 -0.00009 0.00161
Sb6 0.00070 0.00056 0.00067
Sb7 0.00086 0.00113 0.00349
Sb8 0.00210 0.00125 0.00699
Sb9 0.00015 -0.00054 0.00074
Sb10 -0.00207 -0.00041 0.00184
Sb11 -0.00125 -0.00043 -0.00015
Sb12 0.00137 0.00020 0.00031
La1 0.00026 0.00024 -0.00022
La2 0.00062 0.00005 -0.00065
La3 0.00073 -0.00013 0.00068
La4 0.00029 0.00003 -0.00158

Si9 moved by 0.00106 0.00039 -0.01496; energy -249593.613189
Si1 -0.00253 -0.00177 -0.00094
Si2 -0.00583 0.01839 -0.01444
Si3 -0.00067 -0.00030 -0.00006
Si4 0.00124 0.00075 0.00452
Si5 -0.00098 -0.00024 -0.00041
Si6 -0.00350 -0.00013 -0.00079
Si7 0.00583 -0.01755 -0.01397
Si8 0.00042 0.00028 0.00049
Si9 0.00074 -0.00243 0.09565
Si10 0.00758 0.00279 -0.00274
Cu1 0.00058 0.00006 -0.00034
Cu2 -0.00030 0.00035 -0.00149
Cu3 0.00094 -0.00938 -0.00364
Cu4 0.00072 -0.00004 0.00048
Cu5 -0.00034 -0.00025 -0.00026
Cu6 -0.00014 -0.00035 -0.00026
Cu7 0.00113 0.00229 -0.00069
Cu8 0.00032 -0.00014 0.00049
Cu9 0.00131 0.00065 -0.00091
Cu10 -0.00093 0.00132 -0.00083
Cu11 0.00165 0.00105 -0.00225
Cu12 -0.00005 0.00006 -0.00048
Cu13 -0.00064 -0.00002 0.00036
Cu14 -0.00676 0.00825 -0.00364
Cu15 -0.00042 -0.00001 -0.00035
Cu16 -0.00006 0.00012 0.00019
Cu17 0.00119 -0.00112 -0.00122
Cu18 0.00543 0.00264 -0.02638
Cu19 -0.00766 -0.00328 -0.00679
Cu20 0.00006 -0.00094 -0.00046
Ga1 0.00011 0.00061 0.00042
Ga2 0.00076 -0.00044 0.00001
Sb1 0.00044 -0.00001 -0.00168
Sb2 0.00062 0.00071 -0.00191
Sb3 0.00027 -0.00023 -0.00022
Sb4 -0.00138 -0.00059 -0.00036
Sb5 0.00038 -0.00029 -0.00252
Sb6 0.00024 0.00024 -0.00008
Sb7 -0.00071 -0.00072 -0.00223
Sb8 -0.00133 -0.00113 -0.00763
Sb9 -0.00034 0.00043 0.00004
Sb10 0.00175 0.00060 -0.00267
Sb11 -0.00054 -0.00055 0.00078
Sb12 0.00046 0.00014 0.00007
La1 0.00057 -0.00008 -0.00071
La2 0.00041 -0.00007 -0.00127
La3 -0.00025 0.00013 0.00024
La4 0.00019 0.00020 0.00089

Si10 moved by 0.01500 0.00000 0.00001; energy -249593.613130
Si1 0.00141 -0.00279 -0.00613
Si2 -0.00092 0.00205 -0.00102
Si3 -0.00082 -0.00035 -0.00050
Si4 0.00181 0.00207 0.00114
Si5 0.00450 -0.00421 0.00192
Si6 0.00293 -0.00980 0.00715
Si7 0.00544 -0.00223 -0.00282
Si8 -0.00021 -0.00017 0.00036
Si9 0.06828 0.02042 -0.00244
Si10 -0.12495 -0.00701 0.01456
Cu1 0.00007 0.00076 0.00026
Cu2 -0.00020 -0.00028 0.00065
Cu3 -0.00009 0.00082 0.00027
Cu4 0.00072 0.00000 0.00075
Cu5 -0.00034 -0.00010 -0.00029
Cu6 -0.00018 -0.00055 0.00027
Cu7 0.00016 0.00123 -0.00079
Cu8 0.00046 0.00228 0.00145
Cu9 0.00077 0.00501 -0.00203
Cu10 0.00021 0.00005 0.00067
Cu11 0.00106 0.00067 -0.01038
Cu12 -0.00017 -0.00017 0.00009
Cu13 -0.00020 -0.00002 -0.00047
Cu14 0.01335 0.00356 -0.00472
Cu15 -0.00041 -0.00004 -0.00030
Cu16 -0.00010 0.00008 0.00023
Cu17 0.00475 0.00341 0.00961
Cu18 0.00122 -0.00129 0.00183
Cu19 0.01322 -0.01449 -0.00854
Cu20 -0.00009 0.00043 0.00035
Ga1 0.00063 0.00068 0.00097
Ga2 0.00093 -0.00017 0.00035
Sb1 0.00040 -0.00020 -0.00079
Sb2 0.00076 0.00102 -0.00202
Sb3 0.00017 -0.00012 0.00008
Sb4 0.00010 -0.00012 -0.00117
Sb5 -0.00023 0.00125 0.00100
Sb6 0.00036 0.00036 0.00008
Sb7 0.00062 -0.00015 0.00089
Sb8 0.00113 -0.00120 -0.00426
Sb9 -0.00012 -0.00033 0.00000
Sb10 0.00170 -0.00061 0.00346
Sb11 -0.00100 -0.00059 -0.00020
Sb12 0.00096 0.00013 0.00023
La1 0.00058 -0.00018 -0.00014
La2 0.00048 0.00029 -0.00067
La3 0.00037 0.00047 0.00122
La4 0.00047 0.00013 -0.00015

Si10 moved by -0.01500 0.00000 -0.00001; energy -249593.612938
Si1 -0.00146 0.00287 0.00602
Si2 0.00154 -0.00270 0.00147
Si3 -0.00049 -0.00003 -0.00034
Si4 -0.00261 -0.00277 -0.00155
Si5 -0.00381 0.00485 -0.00146
Si6 -0.00403 0.00977 -0.00716
Si7 -0.00495 0.00379 0.00305
Si8 0.00026 0.00006 0.00041
Si9 -0.07378 -0.02338 0.00174
Si10 0.12853 0.00948 -0.01367
Cu1 -0.00037 -0.00056 -0.00057
Cu2 -0.00014 0.00098 -0.00039
Cu3 0.00027 -0.00120 -0.00004
Cu4 0.00064 0.00005 0.00047
Cu5 -0.00036 -0.00045 -0.00042
Cu6 -0.00006 0.00012 -0.00047
Cu7 0.00023 -0.00111 0.00142
Cu8 -0.00097 -0.00246 -0.00144
Cu9 -0.00041 -0.00530 0.00147
Cu10 -0.00052 0.00019 -0.00017
Cu11 -0.00179 -0.00055 0.01038
Cu12 -0.00009 0.00033 -0.00130
Cu13 -0.00023 0.00039 0.00041
Cu14 -0.01169 -0.00316 0.00475
Cu15 -0.00044 0.00003 -0.00043
Cu16 0.00007 0.00007 0.00019
Cu17 -0.00481 -0.00341 -0.00944
Cu18 -0.00190 0.00107 -0.00165
Cu19 -0.01212 0.01374 0.00825
Cu20 -0.00038 -0.00001 -0.00010
Ga1 -0.00011 -0.00045 -0.00015
Ga2 -0.00069 0.00010 0.00036
Sb1 0.00043 0.00035 0.00142
Sb2 -0.00039 -0.00146 0.00117
Sb3 -0.00012 -0.00008 0.00049
Sb4 -0.00142 -0.00041 0.00006
Sb5 -0.00054 -0.00160 -0.00185
Sb6 0.00059 0.00045 0.00051
Sb7 -0.00051 0.00056 0.00028
Sb8 -0.00035 0.00132 0.00371
Sb9 -0.00008 0.00023 0.00081
Sb10 -0.00195 0.00083 -0.00428
Sb11 -0.00077 -0.00038 0.00083
Sb12 0.00088 0.00021 0.00015
La1 0.00025 0.00034 -0.00081
La2 0.00054 -0.00031 -0.00126
La3 0.00010 -0.00047 -0.00031
La4 0.00001 0.00009 -0.00056

Si10 moved by -0.00509 0.01411 0.00001; energy -249593.613104
Si1 -0.00629 0.01720 0.01880
Si2 0.00285 0.00424 -0.00146
Si3 -0.00064 0.00006 -0.00023
Si4 0.00101 0.00090 0.00034
Si5 -0.00446 0.01775 0.00045
Si6 -0.00807 0.02513 -0.02362
Si7 -0.00396 0.00198 0.00167
Si8 -0.00002 0.00013 0.00032
Si9 -0.00293 0.00249 -0.00080
Si10 0.03427 -0.11104 0.00752
Cu1 0.00071 -0.00183 0.00013
Cu2 -0.00054 0.00186 -0.00026
Cu3 0.00177 0.00102 -0.00035
Cu4 0.00067 0.00004 0.00054
Cu5 -0.00025 -0.00040 -0.00051
Cu6 -0.00015 0.00045 -0.00026
Cu7 0.00176 -0.00217 -0.00108
Cu8 0.00009 -0.00070 0.00008
Cu9 0.00247 0.02806 -0.01322
Cu10 0.00005 0.00001 0.00027
Cu11 -0.00034 -0.00033 -0.00012
Cu12 0.00025 0.00001 -0.00106
Cu13 -0.00065 0.00059 0.00035
Cu14 -0.00163 -0.00015 0.00052
Cu15 -0.00048 -0.00012 -0.00031
Cu16 -0.00016 -0.00004 0.00038
Cu17 0.00100 -0.00610 -0.00028
Cu18 -0.00041 0.00023 0.00006
Cu19 -0.01502 0.01685 0.01103
Cu20 -0.00056 0.00031 0.00019
Ga1 0.00057 -0.00055 0.00038
Ga2 -0.00020 0.00059 0.00065
Sb1 -0.00109 0.00134 0.00195
Sb2 0.00091 0.00051 -0.00458
Sb3 0.00048 0.00010 0.00043
Sb4 -0.00016 -0.00012 -0.00045
Sb5 0.00229 0.00192 0.00297
Sb6 0.00044 0.00046 0.00069
Sb7 -0.00033 0.00052 0.00049
Sb8 -0.00057 0.00044 0.00367
Sb9 -0.00083 0.00065 0.00050
Sb10 -0.00351 -0.00090 -0.00430
Sb11 -0.00104 -0.00022 0.00030
Sb12 0.00086 0.00013 -0.00003
La1 0.00020 -0.00027 -0.00004
La2 0.00081 -0.00076 -0.00103
La3 0.00061 -0.00011 -0.00020
La4 0.00024 -0.00017 -0.00045

Si10 moved by 0.00509 -0.01411 -0.00001; energy -249593.613121
Si1 0.00575 -0.01557 -0.01756
Si2 -0.00234 -0.00490 0.00193
Si3 -0.00068 -0.00044 -0.00061
Si4 -0.00180 -0.00164 -0.00076
Si5 0.00523 -0.01705 0.00009
Si6 0.00805 -0.02701 0.02527
Si7 0.00444 -0.00044 -0.00143
Si8 0.00007 -0.00024 0.00045
Si9 0.00249 -0.00326 -0.00025
Si10 -0.03629 0.11042 -0.00789
Cu1 -0.00101 0.00204 -0.00045
Cu2 0.00022 -0.00117 0.00052
Cu3 -0.00160 -0.00137 0.00057
Cu4 0.00069 0.00001 0.00067
Cu5 -0.00045 -0.00014 -0.00020
Cu6 -0.00009 -0.00088 0.00007
Cu7 -0.00142 0.00222 0.00161
Cu8 -0.00058 0.00053 -0.00005
Cu9 -0.00166 -0.02621 0.01169
Cu10 -0.00035 0.00022 0.00025
Cu11 -0.00017 0.00051 0.00016
Cu12 -0.00049 0.00013 -0.00015
Cu13 0.00023 -0.00022 -0.00040
Cu14 0.00188 -0.00002 0.00005
Cu15 -0.00037 0.00012 -0.00041
Cu16 0.00012 0.00019 0.00004
Cu17 -0.00106 0.00606 -0.00011
Cu18 -0.00021 -0.00043 0.00006
Cu19 0.01682 -0.01793 -0.01171
Cu20 0.00007 0.00011 0.00007
Ga1 -0.00001 0.00077 0.00043
Ga2 0.00046 -0.00064 0.00006
Sb1 0.00193 -0.00121 -0.00128
Sb2 -0.00055 -0.00092 0.00362
Sb3 -0.00043 -0.00028 0.00012
Sb4 -0.00115 -0.00041 -0.00066
Sb5 -0.00308 -0.00230 -0.00380
Sb6 0.00051 0.00034 -0.00009
Sb7 0.00045 -0.00011 0.00068
Sb8 0.00134 -0.00034 -0.00425
Sb9 0.00064 -0.00075 0.00030
Sb10 0.00321 0.00108 0.00355
Sb11 -0.00072 -0.00075 0.00034
Sb12 0.00098 0.00021 0.00040
La1 0.00063 0.00043 -0.00090
La2 0.00022 0.00074 -0.00090
La3 -0.00014 0.00011 0.00113
La4 0.00023 0.00041 -0.00025

Si10 moved by -0.00106 -0.00039 0.01496; energy -249593.613110
Si1 -0.00483 0.01684 0.01260
Si2 -0.00110 -0.00283 0.00210
Si3 -0.00056 0.00001 -0.00027
Si4 -0.00253 -0.00101 0.00009
Si5 0.00207 0.00091 -0.00502
Si6 0.00696 -0.01949 0.01615
Si7 -0.00305 0.00157 0.00195
Si8 0.00020 -0.00029 0.00076
Si9 -0.00859 -0.00352 0.00255
Si10 0.02207 0.01656 -0.11894
Cu1 -0.00015 0.00033 -0.00001
Cu2 0.00041 0.00056 0.00176
Cu3 0.00123 0.00065 0.00048
Cu4 0.00054 0.00000 0.00053
Cu5 -0.00038 -0.00029 -0.00058
Cu6 0.00014 -0.00015 0.00026
Cu7 0.00078 -0.00054 0.00037
Cu8 0.00029 0.00132 0.00068
Cu9 -0.00071 -0.01287 0.00299
Cu10 0.00002 0.00005 0.00047
Cu11 -0.00560 -0.00170 0.03033
Cu12 0.00038 -0.00122 0.00038
Cu13 -0.00023 0.00013 0.00031
Cu14 -0.00725 -0.00328 0.00244
Cu15 -0.00049 0.00003 -0.00037
Cu16 0.00015 0.00019 -0.00024
Cu17 0.00874 0.00308 0.02671
Cu18 -0.00036 -0.00099 0.00053
Cu19 -0.00712 0.00646 0.00123
Cu20 -0.00067 0.00017 -0.00020
Ga1 -0.00023 -0.00034 0.00109
Ga2 0.00042 0.00050 0.00102
Sb1 -0.00148 -0.00015 0.00298
Sb2 -0.00216 -0.00457 0.00332
Sb3 -0.00017 0.00084 0.00157
Sb4 -0.00065 0.00002 0.00043
Sb5 0.00125 0.00341 0.00099
Sb6 0.00064 0.00047 0.00058
Sb7 0.00018 0.00017 0.00445
Sb8 -0.00278 0.00218 0.00343
Sb9 0.00049 -0.00079 0.00121
Sb10 0.00377 -0.00179 0.00185
Sb11 -0.00117 -0.00078 0.00054
Sb12 0.00096 0.00034 0.00052
La1 0.00014 0.00005 -0.00143
La2 0.00026 -0.00033 -0.00142
La3 0.00016 0.00000 -0.00023
La4 0.00003 0.00010 -0.00093

Si10 moved by 0.00106 0.00039 -0.01496; energy -249593.613038
Si1 0.00444 -0.01576 -0.01225
Si2 0.00168 0.00221 -0.00165
Si3 -0.00074 -0.00038 -0.00057
Si4 0.00179 0.00029 -0.00054
Si5 -0.00139 -0.00024 0.00545
Si6 -0.00738 0.01857 -0.01578
Si7 0.00359 -0.00003 -0.00170
Si8 -0.00015 0.00018 0.00002
Si9 0.00807 0.00270 -0.00368
Si10 -0.02439 -0.01745 0.11964
Cu1 -0.00014 -0.00013 -0.00029
Cu2 -0.00075 0.00013 -0.00151
Cu3 -0.00104 -0.00098 -0.00023
Cu4 0.00082 0.00005 0.00070
Cu5 -0.00033 -0.00025 -0.00013
Cu6 -0.00038 -0.00027 -0.00044
Cu7 -0.00039 0.00060 0.00025
Cu8 -0.00076 -0.00148 -0.00067
Cu9 0.00125 0.01306 -0.00348
Cu10 -0.00031 0.00019 0.00002
Cu11 0.00567 0.00205 -0.03325
Cu12 -0.00060 0.00132 -0.00154
Cu13 -0.00023 0.00023 -0.00044
Cu14 0.00783 0.00322 -0.00187
Cu15 -0.00036 -0.00004 -0.00036
Cu16 -0.00018 -0.00004 0.00065
Cu17 -0.00785 -0.00281 -0.02483
Cu18 -0.00031 0.00078 -0.00039
Cu19 0.00784 -0.00661 -0.00102
Cu20 0.00022 0.00026 0.00045
Ga1 0.00079 0.00057 -0.00028
Ga2 -0.00018 -0.00055 -0.00038
Sb1 0.00232 0.00029 -0.00231
Sb2 0.00257 0.00424 -0.00428
Sb3 0.00023 -0.00103 -0.00106
Sb4 -0.00067 -0.00056 -0.00154
Sb5 -0.00210 -0.00382 -0.00184
Sb6 0.00030 0.00033 0.00001
Sb7 -0.00015 0.00020 -0.00313
Sb8 0.00365 -0.00210 -0.00403
Sb9 -0.00068 0.00069 -0.00039
Sb10 -0.00410 0.00201 -0.00264
Sb11 -0.00061 -0.00020 0.00010
Sb12 0.00089 0.00001 -0.00015
La1 0.00068 0.00010 0.00049
La2 0.00077 0.00032 -0.00051
La3 0.00030 0.00000 0.00114
La4 0.00046 0.00012 0.00023

Cu1 moved by 0.01500 0.00000 0.00001; energy -249593.613457
Si1 0.00023 0.00047 0.00049
Si2 0.00016 -0.00092 -0.00052
Si3 -0.00035 -0.00006 -0.00051
Si4 0.00185 -0.00085 -0.00200
Si5 0.00172 0.00086 -0.00509
Si6 0.00006 -0.00034 -0.00030
Si7 0.00044 0.00114 0.00030
Si8 0.00042 0.00000 0.00044
Si9 -0.00011 0.00065 -0.00117
Si10 0.00029 0.00091 0.00037
Cu1 -0.06788 0.00377 -0.00857
Cu2 0.00945 0.00584 0.01466
Cu3 0.00943 0.00394 0.00911
Cu4 0.00065 0.00004 0.00066
Cu5 -0.00038 -0.00031 -0.00044
Cu6 -0.00018 -0.00050 0.00063
Cu7 0.00028 -0.00017 -0.00025
Cu8 -0.00016 -0.00021 0.00043
Cu9 0.00278 -0.00671 0.00625
Cu10 -0.00022 0.00013 -0.00001
Cu11 0.00010 -0.00086 -0.00020
Cu12 -0.00008 0.00015 -0.00052
Cu13 -0.00075 -0.00025 0.00091
Cu14 0.00037 0.00016 0.00027
Cu15 -0.00023 0.00009 -0.00036
Cu16 -0.00039 0.00023 0.00032
Cu17 0.00017 0.00009 -0.00005
Cu18 -0.00027 -0.00001 0.00010
Cu19 -0.00177 -0.00237 -0.00115
Cu20 -0.00013 0.00018 0.00004
Ga1 -0.00087 0.00098 -0.00469
Ga2 -0.00262 0.00020 -0.00026
Sb1 0.00064 0.00005 0.00041
Sb2 0.01742 -0.01004 -0.00685
Sb3 0.00054 -0.00001 0.00084
Sb4 -0.00087 -0.00035 -0.00032
Sb5 0.01988 -0.00870 -0.00130
Sb6 0.00020 0.00040 0.00038
Sb7 0.00023 0.00026 0.00085
Sb8 0.00280 0.00419 0.00001
Sb9 0.00169 0.00044 -0.00002
Sb10 0.00365 0.00751 -0.00147
Sb11 -0.00083 -0.00044 0.00019
Sb12 0.00089 0.00002 0.00008
La1 0.00046 0.00013 -0.00043
La2 0.00085 0.00031 -0.00104
La3 0.00022 -0.00004 0.00048
La4 0.00024 0.00000 -0.00065

Cu1 moved by -0.01500 0.00000 -0.00001; energy -249593.613487
Si1 -0.00040 -0.00033 -0.00049
Si2 0.00047 0.00030 0.00094
Si3 -0.00096 -0.00032 -0.00032
Si4 -0.00265 0.00009 0.00161
Si5 -0.00083 -0.00014 0.00551
Si6 -0.00090 0.00035 0.00038
Si7 0.00006 0.00040 -0.00006
Si8 -0.00036 -0.00011 0.00035
Si9 -0.00079 -0.00161 0.00016
Si10 -0.00015 -0.00108 0.00030
Cu1 0.06814 -0.00324 0.00887
Cu2 -0.01026 -0.00547 -0.01516
Cu3 -0.00877 -0.00402 -0.00828
Cu4 0.00071 0.00001 0.00056
Cu5 -0.00033 -0.00024 -0.00026
Cu6 -0.00004 0.00006 -0.00083
Cu7 0.00012 0.00024 0.00086
Cu8 -0.00033 0.00003 -0.00041
Cu9 -0.00233 0.00645 -0.00669
Cu10 -0.00009 0.00010 0.00052
Cu11 -0.00061 0.00103 0.00010
Cu12 -0.00016 0.00001 -0.00069
Cu13 0.00031 0.00063 -0.00098
Cu14 0.00018 -0.00026 0.00019
Cu15 -0.00062 -0.00010 -0.00036
Cu16 0.00035 -0.00007 0.00009
Cu17 -0.00017 -0.00010 -0.00001
Cu18 -0.00037 -0.00020 0.00002
Cu19 0.00235 0.00222 0.00118
Cu20 -0.00036 0.00024 0.00021
Ga1 0.00136 -0.00073 0.00560
Ga2 0.00289 -0.00025 0.00096
Sb1 0.00021 0.00010 0.00023
Sb2 -0.01631 0.00896 0.00540
Sb3 -0.00048 -0.00015 -0.00029
Sb4 -0.00046 -0.00019 -0.00079
Sb5 -0.02209 0.00920 0.00041
Sb6 0.00075 0.00041 0.00021
Sb7 -0.00012 0.00015 0.00032
Sb8 -0.00215 -0.00410 -0.00060
Sb9 -0.00185 -0.00057 0.00082
Sb10 -0.00400 -0.00747 0.00065
Sb11 -0.00095 -0.00053 0.00045
Sb12 0.00096 0.00032 0.00029
La1 0.00037 0.00003 -0.00051
La2 0.00019 -0.00033 -0.00087
La3 0.00025 0.00004 0.00043
La4 0.00021 0.00024 -0.00003

Cu1 moved by -0.00509 0.01411 0.00001; energy -249593.613375
Si1 0.00027 0.00020 -0.00046
Si2 0.00041 0.00027 0.00036
Si3 -0.00063 -0.00009 -0.00048
Si4 -0.00086 -0.00056 -0.00053
Si5 0.00084 0.00024 -0.00063
Si6 -0.00089 0.00016 0.00113
Si7 -0.00012 0.00073 -0.00013
Si8 0.00007 -0.00008 0.00056
Si9 -0.00017 0.00072 -0.00016
Si10 0.00062 -0.00213 0.00056
Cu1 0.02615 -0.07399 -0.00165
Cu2 0.00179 -0.00283 -0.00011
Cu3 0.00051 -0.00156 -0.00010
Cu4 0.00068 -0.00002 0.00057
Cu5 -0.00038 -0.00030 -0.00044
Cu6 -0.00018 -0.00031 -0.00007
Cu7 0.00011 0.00039 0.00029
Cu8 -0.00030 0.00005 -0.00017
Cu9 -0.00750 0.01048 -0.01108
Cu10 -0.00025 0.00002 0.00043
Cu11 -0.00124 0.00357 0.00012
Cu12 -0.00015 0.00010 -0.00058
Cu13 -0.00042 -0.00121 0.00022
Cu14 0.00038 -0.00103 0.00035
Cu15 -0.00035 -0.00005 -0.00025
Cu16 0.00007 0.00004 0.00016
Cu17 -0.00012 0.00010 -0.00003
Cu18 -0.00038 -0.00008 0.00019
Cu19 -0.00030 0.01469 0.01246
Cu20 -0.00028 0.00048 -0.00002
Ga1 0.00208 -0.00472 0.00083
Ga2 0.00039 -0.00136 0.00068
Sb1 0.00039 0.00020 0.00049
Sb2 -0.01684 0.01039 0.00718
Sb3 -0.00052 0.00056 0.00005
Sb4 -0.00050 -0.00018 -0.00042
Sb5 -0.01896 0.00831 0.00002
Sb6 0.00052 0.00045 0.00021
Sb7 0.00006 0.00053 0.00040
Sb8 0.00657 0.01996 -0.00864
Sb9 0.00036 0.00016 0.00063
Sb10 0.00791 0.01787 -0.00091
Sb11 -0.00104 -0.00040 0.00022
Sb12 0.00069 0.00052 0.00020
La1 0.00044 0.00025 -0.00052
La2 0.00022 -0.00011 -0.00043
La3 0.00012 -0.00010 0.00049
La4 0.00073 -0.00035 -0.00095

Cu1 moved by 0.00509 -0.01411 -0.00001; energy -249593.613412
Si1 -0.00043 -0.00011 0.00050
Si2 0.00020 -0.00090 0.00006
Si3 -0.00068 -0.00028 -0.00036
Si4 0.00009 -0.00016 0.00011
Si5 -0.00009 0.00047 0.00085
Si6 0.00002 -0.00011 -0.00101
Si7 0.00062 0.00081 0.00036
Si8 -0.00002 -0.00004 0.00023
Si9 -0.00070 -0.00167 -0.00084
Si10 -0.00048 0.00196 0.00015
Cu1 -0.02659 0.07409 0.00094
Cu2 -0.00200 0.00355 0.00050
Cu3 -0.00047 0.00118 0.00025
Cu4 0.00067 0.00008 0.00065
Cu5 -0.00032 -0.00025 -0.00026
Cu6 -0.00006 -0.00013 -0.00013
Cu7 0.00028 -0.00032 0.00032
Cu8 -0.00018 -0.00022 0.00018
Cu9 0.00841 -0.01116 0.01119
Cu10 -0.00006 0.00021 0.00008
Cu11 0.00073 -0.00341 -0.00023
Cu12 -0.00009 0.00006 -0.00063
Cu13 -0.00003 0.00159 -0.00025
Cu14 0.00017 0.00096 0.00013
Cu15 -0.00049 0.00004 -0.00048
Cu16 -0.00011 0.00012 0.00024
Cu17 0.00013 -0.00011 -0.00001
Cu18 -0.00027 -0.00013 -0.00007
Cu19 0.00082 -0.01388 -0.01158
Cu20 -0.00022 -0.00006 0.00027
Ga1 -0.00158 0.00495 0.00017
Ga2 -0.00007 0.00130 0.00008
Sb1 0.00047 -0.00005 0.00016
Sb2 0.01810 -0.01131 -0.00863
Sb3 0.00059 -0.00071 0.00053
Sb4 -0.00083 -0.00036 -0.00068
Sb5 0.01710 -0.00829 -0.00097
Sb6 0.00044 0.00036 0.00038
Sb7 0.00007 -0.00012 0.00077
Sb8 -0.00554 -0.01895 0.00749
Sb9 -0.00050 -0.00028 0.00016
Sb10 -0.00877 -0.01863 0.00005
Sb11 -0.00074 -0.00058 0.00042
Sb12 0.00116 -0.00018 0.00018
La1 0.00038 -0.00009 -0.00043
La2 0.00080 0.00006 -0.00149
La3 0.00035 0.00010 0.00042
La4 -0.00028 0.00059 0.00026

Cu1 moved by -0.00106 -0.00039 0.01496; energy -249593.613302
Si1 -0.00001 -0.00044 0.00017
Si2 0.00015 -0.00004 -0.00004
Si3 -0.00043 0.00010 -0.00015
Si4 -0.00111 -0.00130 0.00206
Si5 -0.01027 -0.00361 0.03288
Si6 -0.00050 0.00050 0.00057
Si7 0.00049 0.00053 0.00040
Si8 0.00000 -0.00024 0.00061
Si9 0.00000 0.00036 -0.00021
Si10 0.00044 0.00035 0.00052
Cu1 -0.00420 -0.00262 -0.08716
Cu2 0.01203 0.00413 0.01031
Cu3 0.01179 0.00426 0.00745
Cu4 0.00069 0.00001 0.00075
Cu5 -0.00011 -0.00026 -0.00038
Cu6 -0.00045 -0.00023 0.00067
Cu7 0.00060 0.00016 -0.00047
Cu8 -0.00027 -0.00015 0.00008
Cu9 0.00691 -0.00910 0.00440
Cu10 -0.00038 0.00009 0.00053
Cu11 -0.00042 0.00010 -0.00090
Cu12 -0.00009 0.00014 -0.00086
Cu13 -0.00064 0.00070 -0.00066
Cu14 0.00054 -0.00015 0.00026
Cu15 -0.00050 0.00005 -0.00020
Cu16 0.00034 0.00016 0.00040
Cu17 0.00011 0.00001 -0.00004
Cu18 -0.00037 -0.00001 0.00049
Cu19 -0.00036 0.01203 0.00482
Cu20 -0.00032 0.00010 0.00053
Ga1 0.00057 0.00079 0.02206
Ga2 0.00157 0.00012 0.00061
Sb1 0.00070 0.00027 -0.00055
Sb2 -0.00964 0.00658 0.00149
Sb3 0.00018 0.00010 -0.00008
Sb4 -0.00049 -0.00028 -0.00080
Sb5 -0.00202 -0.00034 -0.00161
Sb6 0.00047 0.00036 0.00025
Sb7 -0.00056 -0.00005 0.00141
Sb8 -0.00312 -0.01149 0.00140
Sb9 -0.00075 -0.00036 0.00112
Sb10 -0.00219 -0.00103 -0.00132
Sb11 -0.00069 -0.00043 0.00034
Sb12 0.00093 0.00019 0.00034
La1 0.00065 -0.00027 -0.00052
La2 0.00096 -0.00029 -0.00075
La3 0.00020 0.00026 0.00037
La4 -0.00041 0.00024 -0.00057

Cu1 moved by 0.00106 0.00039 -0.01496; energy -249593.613374
Si1 -0.00018 0.00058 -0.00013
Si2 0.00048 -0.00058 0.00047
Si3 -0.00089 -0.00048 -0.00070
Si4 0.00029 0.00059 -0.00246
Si5 0.01046 0.00409 -0.02966
Si6 -0.00036 -0.00051 -0.00043
Si7 0.00003 0.00103 -0.00019
Si8 0.00006 0.00014 0.00019
Si9 -0.00086 -0.00133 -0.00080
Si10 -0.00032 -0.00052 0.00017
Cu1 0.00371 0.00275 0.08571
Cu2 -0.01303 -0.00369 -0.01044
Cu3 -0.01118 -0.00443 -0.00694
Cu4 0.00067 0.00004 0.00047
Cu5 -0.00061 -0.00029 -0.00032
Cu6 0.00022 -0.00020 -0.00090
Cu7 -0.00022 -0.00009 0.00105
Cu8 -0.00022 -0.00002 -0.00006
Cu9 -0.00620 0.00865 -0.00488
Cu10 0.00007 0.00014 -0.00003
Cu11 -0.00010 0.00006 0.00081
Cu12 -0.00016 0.00003 -0.00035
Cu13 0.00019 -0.00032 0.00059
Cu14 -0.00002 0.00006 0.00021
Cu15 -0.00035 -0.00006 -0.00054
Cu16 -0.00038 0.00000 0.00002
Cu17 -0.00010 -0.00002 -0.00001
Cu18 -0.00029 -0.00021 -0.00038
Cu19 0.00085 -0.01157 -0.00458
Cu20 -0.00017 0.00032 -0.00028
Ga1 0.00026 -0.00048 -0.02285
Ga2 -0.00125 -0.00018 0.00009
Sb1 0.00016 -0.00011 0.00120
Sb2 0.01026 -0.00721 -0.00238
Sb3 -0.00016 -0.00027 0.00062
Sb4 -0.00084 -0.00025 -0.00031
Sb5 0.00131 -0.00013 0.00069
Sb6 0.00049 0.00045 0.00034
Sb7 0.00068 0.00046 -0.00024
Sb8 0.00394 0.01195 -0.00197
Sb9 0.00059 0.00023 -0.00036
Sb10 0.00192 0.00137 0.00046
Sb11 -0.00108 -0.00055 0.00031
Sb12 0.00091 0.00015 0.00003
La1 0.00017 0.00044 -0.00043
La2 0.00008 0.00026 -0.00119
La3 0.00027 -0.00027 0.00053
La4 0.00088 0.00002 -0.00014

Cu2 moved by 0.01500 0.00000 0.00001; energy -249593.613266
Si1 -0.00005 -0.00008 -0.00001
Si2 0.00019 -0.00039 0.00033
Si3 -0.00028 -0.00019 0.00038
Si4 -0.00063 -0.00034 0.00011
Si5 0.00041 -0.00001 0.00021
Si6 -0.00041 0.00066 0.00007
Si7 0.00026 0.00108 0.00044
Si8 0.00074 -0.00017 0.00023
Si9 -0.00015 -0.00097 -0.00038
Si10 0.00003 -0.00050 0.00091
Cu1 0.00993 0.00579 0.01364
Cu2 -0.09944 -0.01575 0.00719
Cu3 -0.00037 -0.00073 -0.00050
Cu4 0.00075 0.00006 0.00069
Cu5 -0.00087 0.00020 -0.00029
Cu6 -0.00069 0.00080 -0.00464
Cu7 0.00008 0.00001 0.00027
Cu8 -0.00023 -0.00008 -0.00017
Cu9 -0.00035 -0.00067 0.00061
Cu10 -0.00009 0.00013 0.00023
Cu11 -0.00085 -0.00030 -0.00044
Cu12 -0.00016 0.00001 -0.00067
Cu13 0.00015 -0.00106 -0.00007
Cu14 -0.00063 0.00002 0.00092
Cu15 -0.00029 -0.00008 -0.00033
Cu16 -0.00094 0.00049 0.00053
Cu17 0.00018 -0.00005 -0.00012
Cu18 -0.00022 -0.00008 -0.00024
Cu19 0.00003 0.00028 -0.00021
Cu20 -0.00021 0.00020 0.00023
Ga1 0.03209 0.01175 -0.00833
Ga2 0.00141 0.00054 0.00041
Sb1 0.00052 -0.00005 0.00032
Sb2 0.05125 0.01691 -0.01029
Sb3 0.00431 -0.00768 0.00784
Sb4 -0.00056 -0.00016 -0.00037
Sb5 0.00083 -0.00499 -0.00537
Sb6 0.00024 0.00038 0.00041
Sb7 0.00023 0.00001 0.00039
Sb8 0.00188 0.00341 -0.00070
Sb9 -0.00182 -0.00242 -0.00051
Sb10 0.00346 -0.00649 0.00314
Sb11 -0.00098 -0.00044 0.00031
Sb12 0.00084 0.00016 0.00030
La1 0.00030 0.00032 -0.00079
La2 0.00062 -0.00062 -0.00371
La3 0.00023 -0.00003 0.00044
La4 -0.00071 0.00115 -0.00241

Cu2 moved by -0.01500 0.00000 -0.00001; energy -249593.613205
Si1 -0.00012 0.00024 -0.00001
Si2 0.00042 -0.00024 0.00011
Si3 -0.00102 -0.00019 -0.00123
Si4 -0.00015 -0.00037 -0.00054
Si5 0.00029 0.00069 0.00023
Si6 -0.00044 -0.00065 0.00001
Si7 0.00024 0.00047 -0.00021
Si8 -0.00068 0.00006 0.00056
Si9 -0.00072 0.00001 -0.00065
Si10 0.00010 0.00033 -0.00023
Cu1 -0.00978 -0.00532 -0.01317
Cu2 0.10009 0.01639 -0.00797
Cu3 0.00053 0.00040 0.00075
Cu4 0.00060 -0.00002 0.00052
Cu5 0.00015 -0.00073 -0.00043
Cu6 0.00033 -0.00125 0.00447
Cu7 0.00031 0.00007 0.00034
Cu8 -0.00025 -0.00010 0.00018
Cu9 0.00080 0.00057 -0.00121
Cu10 -0.00022 0.00010 0.00027
Cu11 0.00034 0.00045 0.00035
Cu12 -0.00008 0.00014 -0.00054
Cu13 -0.00058 0.00145 0.00001
Cu14 0.00117 -0.00009 -0.00044
Cu15 -0.00055 0.00006 -0.00041
Cu16 0.00088 -0.00036 -0.00014
Cu17 -0.00017 0.00004 0.00006
Cu18 -0.00043 -0.00012 0.00036
Cu19 0.00052 -0.00027 0.00034
Cu20 -0.00028 0.00022 0.00003
Ga1 -0.02968 -0.01067 0.00825
Ga2 -0.00117 -0.00064 0.00030
Sb1 0.00034 0.00019 0.00035
Sb2 -0.05376 -0.01866 0.01064
Sb3 -0.00438 0.00779 -0.00751
Sb4 -0.00076 -0.00037 -0.00073
Sb5 -0.00158 0.00457 0.00447
Sb6 0.00070 0.00043 0.00017
Sb7 -0.00011 0.00040 0.00081
Sb8 -0.00113 -0.00323 0.00019
Sb9 0.00161 0.00241 0.00143
Sb10 -0.00390 0.00662 -0.00388
Sb11 -0.00079 -0.00053 0.00032
Sb12 0.00100 0.00018 0.00008
La1 0.00052 -0.00015 -0.00018
La2 0.00039 0.00057 0.00177
La3 0.00023 0.00003 0.00045
La4 0.00119 -0.00091 0.00168

Cu2 moved by -0.00509 0.01411 0.00001; energy -249593.613570
Si1 -0.00019 -0.00059 -0.00002
Si2 0.00003 -0.00073 0.00017
Si3 -0.00106 0.00029 -0.00016
Si4 -0.00013 -0.00012 -0.00008
Si5 0.00011 0.00078 0.00031
Si6 0.00005 -0.00051 0.00013
Si7 0.00061 0.00065 0.00018
Si8 0.00014 0.00045 0.00015
Si9 -0.00082 0.00060 -0.00055
Si10 -0.00053 0.00135 0.00036
Cu1 0.00175 -0.00308 -0.00072
Cu2 0.01889 -0.05300 -0.00153
Cu3 0.00022 0.00001 0.00025
Cu4 0.00065 0.00000 0.00056
Cu5 0.00031 -0.00075 -0.00049
Cu6 0.00103 -0.00414 -0.00005
Cu7 0.00019 0.00013 0.00027
Cu8 -0.00027 0.00000 0.00004
Cu9 0.00000 0.00013 -0.00043
Cu10 -0.00023 0.00010 0.00033
Cu11 -0.00062 -0.00138 0.00047
Cu12 -0.00001 0.00019 -0.00045
Cu13 -0.00149 0.00571 0.00032
Cu14 0.00019 -0.00024 0.00009
Cu15 -0.00066 -0.00090 -0.00019
Cu16 0.00065 -0.00128 0.00033
Cu17 -0.00006 0.00009 -0.00004
Cu18 -0.00031 -0.00011 -0.00002
Cu19 0.00040 0.00000 0.00020
Cu20 -0.00021 0.00030 0.00005
Ga1 -0.00066 -0.00304 0.00043
Ga2 0.00151 0.00070 0.00041
Sb1 0.00048 0.00033 0.00022
Sb2 -0.00154 -0.00362 -0.00143
Sb3 -0.01060 0.01288 -0.01300
Sb4 -0.00072 -0.00037 -0.00058
Sb5 -0.00745 0.01758 0.01580
Sb6 0.00056 0.00058 0.00033
Sb7 -0.00005 0.00061 0.00053
Sb8 0.00379 -0.00059 0.00070
Sb9 -0.00046 0.01687 0.01338
Sb10 -0.00559 0.01678 -0.01551
Sb11 -0.00093 -0.00056 0.00040
Sb12 0.00089 0.00013 0.00031
La1 0.00041 -0.00019 -0.00032
La2 0.00048 -0.00054 0.00015
La3 0.00031 -0.00038 0.00006
La4 0.00095 -0.00114 -0.00133

Cu2 moved by 0.00509 -0.01411 -0.00001; energy -249593.613549
Si1 0.00000 0.00073 0.00000
Si2 0.00058 0.00010 0.00026
Si3 -0.00026 -0.00067 -0.00068
Si4 -0.00064 -0.00059 -0.00034
Si5 0.00058 -0.00010 0.00014
Si6 -0.00091 0.00052 -0.00006
Si7 -0.00011 0.00089 0.00004
Si8 -0.00008 -0.00056 0.00064
Si9 -0.00004 -0.00155 -0.00046
Si10 0.00064 -0.00153 0.00035
Cu1 -0.00222 0.00324 0.00029
Cu2 -0.01861 0.05396 0.00156
Cu3 -0.00006 -0.00034 -0.00002
Cu4 0.00071 0.00005 0.00066
Cu5 -0.00102 0.00022 -0.00022
Cu6 -0.00132 0.00369 0.00005
Cu7 0.00020 -0.00006 0.00033
Cu8 -0.00021 -0.00017 -0.00004
Cu9 0.00045 -0.00023 -0.00018
Cu10 -0.00008 0.00013 0.00017
Cu11 0.00006 0.00150 -0.00055
Cu12 -0.00024 -0.00004 -0.00075
Cu13 0.00109 -0.00533 -0.00038
Cu14 0.00035 0.00015 0.00039
Cu15 -0.00018 0.00088 -0.00054
Cu16 -0.00073 0.00142 0.00008
Cu17 0.00006 -0.00010 -0.00003
Cu18 -0.00033 -0.00010 0.00013
Cu19 0.00013 0.00001 -0.00009
Cu20 -0.00028 0.00012 0.00020
Ga1 0.00107 0.00324 0.00040
Ga2 -0.00127 -0.00078 0.00029
Sb1 0.00038 -0.00018 0.00047
Sb2 0.00221 0.00330 0.00051
Sb3 0.01008 -0.01233 0.01271
Sb4 -0.00060 -0.00016 -0.00052
Sb5 0.00635 -0.01707 -0.01572
Sb6 0.00039 0.00023 0.00027
Sb7 0.00018 -0.00021 0.00066
Sb8 -0.00302 0.00070 -0.00127
Sb9 0.00029 -0.01796 -0.01344
Sb10 0.00565 -0.01743 0.01565
Sb11 -0.00085 -0.00041 0.00023
Sb12 0.00095 0.00021 0.00007
La1 0.00041 0.00036 -0.00066
La2 0.00052 0.00050 -0.00208
La3 0.00016 0.00037 0.00083
La4 -0.00046 0.00138 0.00063

Cu2 moved by -0.00106 -0.00039 0.01496; energy -249593.613383
Si1 0.00028 -0.00038 -0.00017
Si2 0.00032 0.00034 0.00005
Si3 0.00029 0.00031 -0.00229
Si4 0.00005 -0.00063 -0.00063
Si5 -0.00011 0.00072 0.00063
Si6 -0.00092 0.00029 0.00017
Si7 0.00019 0.00024 -0.00010
Si8 0.00035 -0.00007 0.00154
Si9 -0.00073 -0.00030 0.00108
Si10 0.00059 -0.00032 0.00196
Cu1 0.01419 0.00489 0.01054
Cu2 0.01442 0.00410 -0.07641
Cu3 -0.00034 0.00006 0.00012
Cu4 0.00071 0.00016 0.00062
Cu5 -0.00027 -0.00013 -0.00054
Cu6 -0.00576 -0.00239 0.01788
Cu7 0.00003 -0.00004 0.00012
Cu8 -0.00020 -0.00019 0.00009
Cu9 0.00088 0.00008 -0.00112
Cu10 -0.00023 0.00017 0.00019
Cu11 0.00077 0.00075 -0.00051
Cu12 -0.00030 0.00007 -0.00070
Cu13 -0.00020 0.00040 -0.00110
Cu14 0.00068 -0.00022 0.00038
Cu15 -0.00020 0.00003 -0.00047
Cu16 -0.00138 -0.00023 -0.00038
Cu17 -0.00021 -0.00009 0.00024
Cu18 -0.00018 -0.00003 0.00021
Cu19 0.00029 0.00018 0.00049
Cu20 -0.00016 0.00019 -0.00002
Ga1 -0.01345 -0.00481 0.00214
Ga2 0.00096 0.00053 0.00026
Sb1 0.00034 0.00021 0.00061
Sb2 -0.01760 -0.00688 0.00192
Sb3 0.01029 -0.01145 0.00811
Sb4 -0.00084 -0.00039 -0.00067
Sb5 -0.00663 0.01323 0.01200
Sb6 0.00068 0.00018 0.00043
Sb7 0.00021 0.00031 0.00152
Sb8 0.00147 0.00074 0.00006
Sb9 0.00071 0.01599 0.00880
Sb10 0.00208 -0.01475 0.01298
Sb11 -0.00086 -0.00047 0.00011
Sb12 0.00062 0.00046 0.00063
La1 0.00031 0.00026 -0.00094
La2 -0.00074 0.00097 -0.00014
La3 0.00013 -0.00039 0.00009
La4 -0.00052 -0.00170 0.00021

Cu2 moved by 0.00106 0.00039 -0.01496; energy -249593.613412
Si1 -0.00044 0.00054 0.00017
Si2 0.00028 -0.00098 0.00040
Si3 -0.00158 -0.00069 0.00143
Si4 -0.00083 -0.00009 0.00023
Si5 0.00081 -0.00004 -0.00016
Si6 0.00008 -0.00029 -0.00008
Si7 0.00030 0.00131 0.00034
Si8 -0.00026 -0.00004 -0.00074
Si9 -0.00013 -0.00065 -0.00211
Si10 -0.00048 0.00014 -0.00128
Cu1 -0.01386 -0.00447 -0.01045
Cu2 -0.01558 -0.00366 0.07751
Cu3 0.00050 -0.00038 0.00013
Cu4 0.00065 -0.00011 0.00059
Cu5 -0.00048 -0.00037 -0.00020
Cu6 0.00597 0.00212 -0.01951
Cu7 0.00036 0.00012 0.00047
Cu8 -0.00028 0.00002 -0.00009
Cu9 -0.00043 -0.00018 0.00055
Cu10 -0.00008 0.00006 0.00031
Cu11 -0.00130 -0.00061 0.00043
Cu12 0.00005 0.00008 -0.00051
Cu13 -0.00023 -0.00003 0.00103
Cu14 -0.00013 0.00012 0.00012
Cu15 -0.00065 -0.00008 -0.00029
Cu16 0.00130 0.00037 0.00077
Cu17 0.00022 0.00007 -0.00030
Cu18 -0.00046 -0.00017 -0.00009
Cu19 0.00025 -0.00017 -0.00036
Cu20 -0.00033 0.00022 0.00027
Ga1 0.01435 0.00518 -0.00126
Ga2 -0.00069 -0.00060 0.00044
Sb1 0.00050 -0.00007 0.00008
Sb2 0.01774 0.00639 -0.00288
Sb3 -0.01066 0.01186 -0.00792
Sb4 -0.00047 -0.00014 -0.00043
Sb5 0.00559 -0.01288 -0.01241
Sb6 0.00026 0.00063 0.00014
Sb7 -0.00011 0.00009 -0.00036
Sb8 -0.00074 -0.00064 -0.00059
Sb9 -0.00083 -0.01682 -0.00835
Sb10 -0.00208 0.01424 -0.01331
Sb11 -0.00091 -0.00049 0.00053
Sb12 0.00120 -0.00012 -0.00028
La1 0.00051 -0.00007 -0.00003
La2 0.00176 -0.00100 -0.00178
La3 0.00035 0.00037 0.00079
La4 0.00099 0.00192 -0.00094

Cu3 moved by 0.01500 0.00000 0.00001; energy -249593.613298
Si1 0.00171 0.00189 -0.00098
Si2 0.00422 0.00269 0.01041
Si3 -0.00066 -0.00020 -0.00028
Si4 0.01863 -0.01700 0.00681
Si5 0.01263 0.00261 -0.00647
Si6 0.00414 0.00014 -0.00039
Si7 0.00009 0.00241 0.00036
Si8 -0.00001 -0.00013 0.00031
Si9 0.00036 -0.00045 -0.00133
Si10 -0.00014 0.00165 0.00151
Cu1 0.00868 0.00376 0.01177
Cu2 -0.00061 0.00033 -0.00031
Cu3 -0.08828 0.00385 -0.01025
Cu4 0.00066 -0.00003 0.00058
Cu5 -0.00041 -0.00032 -0.00023
Cu6 -0.00027 -0.00014 -0.00026
Cu7 -0.00002 -0.00018 0.00103
Cu8 -0.00005 0.00030 -0.00013
Cu9 -0.00042 0.00815 0.00029
Cu10 -0.00005 0.00008 0.00048
Cu11 -0.00022 0.00032 0.00026
Cu12 0.00027 0.00033 -0.00014
Cu13 -0.00114 -0.00018 0.00034
Cu14 0.00040 -0.00204 0.00066
Cu15 -0.00048 -0.00002 -0.00028
Cu16 -0.00019 -0.00006 0.00050
Cu17 -0.00010 0.00055 0.00014
Cu18 -0.00036 -0.00081 -0.00119
Cu19 0.01854 -0.01477 0.00168
Cu20 -0.00020 0.00011 0.00025
Ga1 0.00029 0.00008 0.00082
Ga2 0.00018 -0.00046 0.00063
Sb1 0.00073 0.00024 0.00020
Sb2 -0.00029 -0.00022 0.00006
Sb3 -0.00054 -0.00036 -0.00065
Sb4 -0.00083 -0.00035 -0.00084
Sb5 0.01846 0.00597 -0.01591
Sb6 0.00043 0.00047 0.00009
Sb7 -0.00011 0.00031 0.00095
Sb8 0.00317 0.00062 0.00031
Sb9 0.00000 0.00016 0.00011
Sb10 0.00002 0.00077 -0.00050
Sb11 -0.00069 -0.00053 0.00056
Sb12 0.00083 0.00013 0.00008
La1 0.00071 0.00004 -0.00058
La2 0.00057 0.00007 -0.00064
La3 0.00004 0.00018 0.00024
La4 0.00034 0.00005 -0.00006

Cu3 moved by -0.01500 0.00000 -0.00001; energy -249593.613335
Si1 -0.00183 -0.00175 0.00099
Si2 -0.00368 -0.00330 -0.00969
Si3 -0.00065 -0.00017 -0.00056
Si4 -0.01868 0.01532 -0.00671
Si5 -0.01314 -0.00254 0.00737
Si6 -0.00494 -0.00009 0.00054
Si7 0.00045 -0.00082 -0.00014
Si8 0.00006 0.00002 0.00046
Si9 -0.00126 -0.00066 0.00031
Si10 0.00023 -0.00180 -0.00083
Cu1 -0.00952 -0.00383 -0.01276
Cu2 0.00029 0.00036 0.00059
Cu3 0.08943 -0.00377 0.01105
Cu4 0.00070 0.00008 0.00063
Cu5 -0.00029 -0.00022 -0.00048
Cu6 0.00003 -0.00029 0.00007
Cu7 0.00042 0.00026 -0.00041
Cu8 -0.00043 -0.00049 0.00016
Cu9 0.00102 -0.00826 -0.00089
Cu10 -0.00024 0.00015 0.00002
Cu11 -0.00030 -0.00015 -0.00037
Cu12 -0.00051 -0.00017 -0.00106
Cu13 0.00071 0.00055 -0.00040
Cu14 0.00012 0.00197 -0.00021
Cu15 -0.00037 0.00001 -0.00045
Cu16 0.00016 0.00021 -0.00007
Cu17 0.00009 -0.00057 -0.00021
Cu18 -0.00030 0.00060 0.00130
Cu19 -0.01903 0.01583 -0.00170
Cu20 -0.00028 0.00031 0.00001
Ga1 0.00023 0.00014 0.00001
Ga2 0.00007 0.00040 0.00007
Sb1 0.00014 -0.00009 0.00045
Sb2 0.00067 -0.00019 -0.00093
Sb3 0.00060 0.00017 0.00121
Sb4 -0.00051 -0.00019 -0.00027
Sb5 -0.01836 -0.00595 0.01387
Sb6 0.00052 0.00034 0.00052
Sb7 0.00022 0.00010 0.00022
Sb8 -0.00238 -0.00052 -0.00083
Sb9 -0.00018 -0.00027 0.00072
Sb10 -0.00035 -0.00054 -0.00033
Sb11 -0.00107 -0.00045 0.00009
Sb12 0.00102 0.00022 0.00030
La1 0.00012 0.00012 -0.00039
La2 0.00046 -0.00008 -0.00128
La3 0.00043 -0.00018 0.00065
La4 0.00014 0.00017 -0.00062

Cu3 moved by -0.00509 0.01411 0.00001; energy -249593.613214
Si1 0.00231 0.00042 -0.00151
Si2 0.00227 -0.00653 0.00027
Si3 -0.00071 -0.00021 -0.00048
Si4 -0.02546 0.02389 -0.00985
Si5 -0.00084 0.00046 -0.00036
Si6 -0.00310 -0.00001 0.00146
Si7 0.00124 -0.00153 -0.00023
Si8 0.00015 -0.00009 0.00046
Si9 0.00378 0.03583 0.01020
Si10 0.00107 0.00087 0.00083
Cu1 0.00053 -0.00121 0.00011
Cu2 -0.00054 0.00033 0.00046
Cu3 0.03379 -0.09499 -0.00013
Cu4 0.00069 0.00003 0.00063
Cu5 -0.00035 -0.00021 -0.00039
Cu6 -0.00005 -0.00026 0.00013
Cu7 0.00013 -0.00036 0.00013
Cu8 -0.00093 0.00017 -0.00100
Cu9 0.00772 0.02241 0.00169
Cu10 -0.00034 0.00051 0.00031
Cu11 -0.00013 -0.00088 -0.00026
Cu12 0.00001 -0.00002 -0.00068
Cu13 0.00019 0.00013 -0.00042
Cu14 -0.00161 0.00608 0.00030
Cu15 -0.00046 -0.00003 -0.00032
Cu16 -0.00009 0.00014 0.00001
Cu17 0.00052 -0.00059 0.00002
Cu18 -0.00003 0.00055 0.00107
Cu19 -0.02107 0.01324 -0.00245
Cu20 -0.00015 0.00031 0.00013
Ga1 0.00011 0.00005 0.00051
Ga2 -0.00008 0.00121 0.00034
Sb1 0.00015 -0.00023 -0.00008
Sb2 -0.00011 -0.00024 0.00021
Sb3 -0.00004 0.00014 0.00036
Sb4 -0.00070 -0.00022 -0.00057
Sb5 -0.00175 0.00105 -0.00109
Sb6 0.00047 0.00031 0.00036
Sb7 0.00042 -0.00002 0.00129
Sb8 0.00045 0.00064 -0.00097
Sb9 0.00013 -0.00078 0.00024
Sb10 0.00105 -0.00079 0.00029
Sb11 -0.00087 -0.00031 0.00018
Sb12 0.00086 0.00024 0.00015
La1 0.00041 0.00001 -0.00047
La2 0.00045 0.00002 -0.00096
La3 0.00028 0.00009 0.00041
La4 0.00021 0.00038 -0.00030

Cu3 moved by 0.00509 -0.01411 -0.00001; energy -249593.613244
Si1 -0.00246 -0.00025 0.00154
Si2 -0.00169 0.00588 -0.00003
Si3 -0.00060 -0.00016 -0.00036
Si4 0.02639 -0.02621 0.01052
Si5 0.00149 0.00017 0.00077
Si6 0.00228 0.00003 -0.00138
Si7 -0.00070 0.00310 0.00034
Si8 -0.00009 -0.00001 0.00032
Si9 -0.00437 -0.03446 -0.01011
Si10 -0.00096 -0.00103 -0.00013
Cu1 -0.00078 0.00141 -0.00032
Cu2 0.00022 0.00035 -0.00019
Cu3 -0.03369 0.09459 -0.00155
Cu4 0.00067 0.00002 0.00059
Cu5 -0.00036 -0.00034 -0.00032
Cu6 -0.00019 -0.00017 -0.00032
Cu7 0.00025 0.00043 0.00048
Cu8 0.00043 -0.00034 0.00105
Cu9 -0.00784 -0.02382 -0.00242
Cu10 0.00005 -0.00028 0.00020
Cu11 -0.00041 0.00105 0.00014
Cu12 -0.00026 0.00018 -0.00053
Cu13 -0.00062 0.00025 0.00033
Cu14 0.00213 -0.00615 0.00013
Cu15 -0.00039 0.00002 -0.00040
Cu16 0.00006 0.00001 0.00041
Cu17 -0.00050 0.00058 -0.00010
Cu18 -0.00064 -0.00077 -0.00092
Cu19 0.02029 -0.01258 0.00242
Cu20 -0.00033 0.00011 0.00014
Ga1 0.00042 0.00017 0.00032
Ga2 0.00031 -0.00128 0.00035
Sb1 0.00071 0.00038 0.00075
Sb2 0.00051 -0.00013 -0.00107
Sb3 0.00011 -0.00031 0.00022
Sb4 -0.00064 -0.00032 -0.00053
Sb5 0.00085 -0.00148 0.00032
Sb6 0.00048 0.00050 0.00025
Sb7 -0.00028 0.00043 -0.00011
Sb8 0.00034 -0.00055 0.00044
Sb9 -0.00031 0.00067 0.00059
Sb10 -0.00138 0.00101 -0.00112
Sb11 -0.00090 -0.00066 0.00046
Sb12 0.00099 0.00010 0.00023
La1 0.00042 0.00015 -0.00050
La2 0.00058 -0.00003 -0.00097
La3 0.00019 -0.00009 0.00048
La4 0.00027 -0.00016 -0.00041

Cu3 moved by -0.00106 -0.00039 0.01496; energy -249593.613477
Si1 -0.00165 -0.00206 0.00104
Si2 0.01188 0.00446 0.03267
Si3 -0.00048 -0.00011 -0.00047
Si4 0.00982 -0.01417 0.00379
Si5 -0.00573 -0.00114 0.00258
Si6 -0.00396 0.00028 0.00183
Si7 -0.00110 -0.00040 0.00117
Si8 0.00017 -0.00002 0.00036
Si9 -0.00050 0.01680 0.00357
Si10 0.00020 -0.00069 0.00059
Cu1 0.00751 0.00268 0.00661
Cu2 -0.00072 0.00025 0.00010
Cu3 -0.00532 -0.00122 -0.07244
Cu4 0.00067 -0.00002 0.00046
Cu5 -0.00042 -0.00024 -0.00019
Cu6 -0.00027 -0.00028 -0.00033
Cu7 0.00094 0.00028 -0.00071
Cu8 0.00152 -0.00104 0.00158
Cu9 0.00006 0.00065 -0.00168
Cu10 -0.00042 -0.00004 -0.00098
Cu11 -0.00021 0.00020 -0.00006
Cu12 0.00053 0.00016 -0.00022
Cu13 0.00046 0.00028 0.00019
Cu14 0.00070 0.00020 0.00039
Cu15 -0.00041 -0.00005 -0.00032
Cu16 0.00015 0.00016 0.00022
Cu17 0.00008 0.00000 0.00030
Cu18 -0.00009 0.00155 0.00179
Cu19 0.00122 -0.00066 -0.00109
Cu20 -0.00028 0.00021 0.00006
Ga1 0.00058 0.00019 0.00117
Ga2 0.00057 0.00042 0.00146
Sb1 -0.00004 -0.00010 0.00118
Sb2 -0.00090 -0.00027 -0.00065
Sb3 0.00057 -0.00009 -0.00021
Sb4 -0.00009 -0.00041 -0.00050
Sb5 -0.01573 -0.00669 0.01546
Sb6 0.00026 0.00040 0.00040
Sb7 0.00047 0.00067 0.00093
Sb8 -0.00260 -0.00178 0.00047
Sb9 0.00042 0.00034 -0.00010
Sb10 0.00075 0.00121 -0.00036
Sb11 -0.00067 -0.00016 0.00013
Sb12 0.00104 0.00015 0.00016
La1 0.00043 -0.00009 -0.00046
La2 0.00050 0.00009 -0.00022
La3 0.00001 0.00013 -0.00012
La4 0.00009 -0.00001 0.00047

Cu3 moved by 0.00106 0.00039 -0.01496; energy -249593.613419
Si1 0.00145 0.00217 -0.00101
Si2 -0.01024 -0.00472 -0.02998
Si3 -0.00083 -0.00028 -0.00037
Si4 -0.01039 0.01317 -0.00424
Si5 0.00608 0.00170 -0.00222
Si6 0.00309 -0.00024 -0.00170
Si7 0.00163 0.00195 -0.00095
Si8 -0.00012 -0.00008 0.00044
Si9 -0.00040 -0.01741 -0.00462
Si10 -0.00009 0.00050 0.00010
Cu1 -0.00833 -0.00266 -0.00718
Cu2 0.00042 0.00042 0.00015
Cu3 0.00358 0.00022 0.07160
Cu4 0.00069 0.00007 0.00075
Cu5 -0.00027 -0.00030 -0.00053
Cu6 0.00004 -0.00015 0.00013
Cu7 -0.00050 -0.00019 0.00122
Cu8 -0.00199 0.00083 -0.00151
Cu9 0.00042 -0.00056 0.00111
Cu10 0.00014 0.00027 0.00144
Cu11 -0.00031 -0.00004 -0.00005
Cu12 -0.00075 -0.00001 -0.00099
Cu13 -0.00088 0.00012 -0.00030
Cu14 -0.00017 -0.00027 0.00005
Cu15 -0.00044 0.00004 -0.00040
Cu16 -0.00018 0.00000 0.00020
Cu17 -0.00007 -0.00002 -0.00037
Cu18 -0.00058 -0.00172 -0.00162
Cu19 -0.00056 0.00054 0.00125
Cu20 -0.00020 0.00021 0.00020
Ga1 -0.00007 0.00003 -0.00038
Ga2 -0.00036 -0.00049 -0.00077
Sb1 0.00090 0.00027 -0.00054
Sb2 0.00131 -0.00007 -0.00018
Sb3 -0.00049 -0.00009 0.00085
Sb4 -0.00125 -0.00013 -0.00058
Sb5 0.01611 0.00670 -0.01721
Sb6 0.00070 0.00042 0.00021
Sb7 -0.00034 -0.00027 0.00025
Sb8 0.00342 0.00186 -0.00096
Sb9 -0.00058 -0.00043 0.00090
Sb10 -0.00108 -0.00096 -0.00047
Sb11 -0.00109 -0.00081 0.00053
Sb12 0.00081 0.00019 0.00022
La1 0.00040 0.00024 -0.00051
La2 0.00052 -0.00010 -0.00172
La3 0.00046 -0.00012 0.00101
La4 0.00038 0.00022 -0.00118

Cu4 moved by 0.01500 0.00000 0.00001; energy -249593.613426
Si1 0.00004 0.00002 0.00016
Si2 0.00018 -0.00032 0.00021
Si3 0.03673 0.01327 0.02551
Si4 -0.00043 -0.00033 -0.00022
Si5 0.00043 0.00034 0.00034
Si6 -0.00033 0.00011 0.00003
Si7 0.00027 0.00071 0.00026
Si8 0.00036 0.00140 -0.00007
Si9 -0.00040 -0.00046 -0.00054
Si10 0.00010 -0.00009 0.00020
Cu1 -0.00018 0.00009 -0.00015
Cu2 -0.00009 0.00034 0.00018
Cu3 0.00006 -0.00017 0.00010
Cu4 -0.07389 0.00276 -0.01431
Cu5 -0.00371 0.00002 0.00016
Cu6 0.00029 -0.00021 -0.00032
Cu7 0.00003 -0.00006 0.00044
Cu8 0.00003 -0.00006 0.00015
Cu9 0.00023 -0.00011 -0.00027
Cu10 0.00030 -0.00001 0.00028
Cu11 -0.00039 0.00010 -0.00006
Cu12 -0.00012 0.00004 -0.00059
Cu13 -0.00024 0.00021 -0.00007
Cu14 0.00028 -0.00003 0.00021
Cu15 -0.00149 -0.00129 -0.00045
Cu16 0.00013 0.00014 0.00018
Cu17 -0.00007 -0.00003 0.00004
Cu18 -0.00010 -0.00009 0.00016
Cu19 0.00029 0.00007 0.00004
Cu20 -0.00020 0.00037 -0.00008
Ga1 0.00038 0.00016 0.00046
Ga2 0.00018 -0.00002 0.00018
Sb1 -0.00036 0.00060 -0.00094
Sb2 0.00034 -0.00030 -0.00064
Sb3 0.00025 0.00009 0.00049
Sb4 0.00027 -0.00050 0.00304
Sb5 -0.00057 -0.00013 -0.00041
Sb6 0.02496 -0.02315 -0.00376
Sb7 -0.00037 -0.00024 -0.00027
Sb8 0.00049 0.00001 -0.00027
Sb9 -0.00057 0.00002 0.00053
Sb10 -0.00014 0.00002 -0.00038
Sb11 -0.00114 -0.00039 0.00064
Sb12 0.00087 0.00539 -0.00112
La1 0.01192 -0.00237 -0.00359
La2 0.00223 0.00054 -0.00257
La3 0.00292 0.00332 -0.00176
La4 0.00024 0.00021 -0.00114

Cu4 moved by -0.01500 0.00000 -0.00001; energy -249593.613427
Si1 -0.00022 0.00014 -0.00017
Si2 0.00042 -0.00031 0.00021
Si3 -0.03618 -0.01271 -0.02468
Si4 -0.00036 -0.00039 -0.00020
Si5 0.00027 0.00034 0.00009
Si6 -0.00052 -0.00011 0.00005
Si7 0.00024 0.00083 -0.00004
Si8 -0.00031 -0.00156 0.00087
Si9 -0.00048 -0.00051 -0.00046
Si10 0.00002 -0.00009 0.00048
Cu1 -0.00012 0.00010 -0.00017
Cu2 -0.00024 0.00035 0.00011
Cu3 0.00010 -0.00018 0.00013
Cu4 0.07451 -0.00496 0.01342
Cu5 0.00298 -0.00057 -0.00087
Cu6 -0.00054 -0.00022 0.00014
Cu7 0.00035 0.00013 0.00017
Cu8 -0.00051 -0.00012 -0.00013
Cu9 0.00023 0.00003 -0.00035
Cu10 -0.00061 0.00024 0.00022
Cu11 -0.00013 0.00006 -0.00004
Cu12 -0.00012 0.00011 -0.00062
Cu13 -0.00019 0.00016 0.00000
Cu14 0.00025 -0.00004 0.00026
Cu15 0.00066 0.00121 -0.00024
Cu16 -0.00016 0.00002 0.00024
Cu17 0.00007 0.00001 -0.00010
Cu18 -0.00054 -0.00011 -0.00005
Cu19 0.00025 -0.00008 0.00007
Cu20 -0.00031 0.00004 0.00033
Ga1 0.00015 0.00007 0.00036
Ga2 0.00007 -0.00005 0.00052
Sb1 0.00122 -0.00044 0.00157
Sb2 0.00004 -0.00012 -0.00023
Sb3 -0.00019 -0.00026 0.00009
Sb4 -0.00156 -0.00004 -0.00406
Sb5 -0.00023 -0.00028 -0.00049
Sb6 -0.02536 0.02545 0.00483
Sb7 0.00049 0.00063 0.00143
Sb8 0.00028 0.00010 -0.00027
Sb9 0.00040 -0.00013 0.00032
Sb10 -0.00018 0.00022 -0.00045
Sb11 -0.00065 -0.00058 -0.00001
Sb12 0.00109 -0.00492 0.00150
La1 -0.01096 0.00235 0.00248
La2 -0.00121 -0.00055 0.00068
La3 -0.00247 -0.00328 0.00269
La4 0.00022 -0.00002 0.00040

Cu4 moved by -0.00509 0.01411 0.00001; energy -249593.613342
Si1 0.00007 0.00013 -0.00003
Si2 0.00049 -0.00014 0.00017
Si3 -0.00196 -0.00523 -0.00043
Si4 -0.00037 -0.00025 -0.00026
Si5 0.00031 0.00030 0.00003
Si6 -0.00063 0.00006 0.00020
Si7 0.00003 0.00073 0.00026
Si8 0.00256 -0.00051 -0.00025
Si9 -0.00043 -0.00064 -0.00043
Si10 0.00003 -0.00008 0.00036
Cu1 -0.00013 0.00006 -0.00017
Cu2 -0.00015 0.00034 0.00026
Cu3 0.00004 -0.00019 0.00007
Cu4 0.03089 -0.07623 0.00097
Cu5 0.00039 -0.00044 -0.00030
Cu6 -0.00030 -0.00043 0.00023
Cu7 0.00030 0.00006 0.00032
Cu8 -0.00037 0.00013 -0.00022
Cu9 0.00024 -0.00003 -0.00032
Cu10 -0.00029 0.00017 -0.00004
Cu11 -0.00026 -0.00009 -0.00005
Cu12 -0.00005 0.00043 -0.00074
Cu13 -0.00025 0.00013 -0.00017
Cu14 0.00026 -0.00003 0.00028
Cu15 -0.00082 -0.00025 0.00006
Cu16 0.00014 -0.00001 -0.00003
Cu17 0.00002 0.00002 -0.00004
Cu18 -0.00023 -0.00001 0.00014
Cu19 0.00028 0.00000 0.00009
Cu20 -0.00017 0.00015 0.00054
Ga1 0.00018 0.00006 0.00030
Ga2 0.00018 0.00001 0.00045
Sb1 0.00090 0.00012 0.00078
Sb2 0.00011 0.00003 -0.00056
Sb3 -0.00009 -0.00052 -0.00005
Sb4 -0.00137 0.00129 -0.00083
Sb5 -0.00030 -0.00035 -0.00034
Sb6 -0.03280 0.03109 0.00449
Sb7 -0.00022 -0.00022 0.00037
Sb8 0.00031 0.00026 -0.00026
Sb9 0.00043 -0.00004 0.00079
Sb10 -0.00012 0.00004 -0.00047
Sb11 -0.00081 -0.00073 0.00004
Sb12 0.00636 0.04148 -0.00403
La1 -0.00631 0.00190 0.00251
La2 0.00000 -0.00055 -0.00158
La3 0.00330 0.00709 -0.00227
La4 0.00061 0.00086 0.00018

Cu4 moved by 0.00509 -0.01411 -0.00001; energy -249593.613396
Si1 -0.00024 0.00003 0.00003
Si2 0.00011 -0.00049 0.00026
Si3 0.00044 0.00482 -0.00057
Si4 -0.00042 -0.00047 -0.00016
Si5 0.00040 0.00038 0.00041
Si6 -0.00021 -0.00005 -0.00012
Si7 0.00046 0.00080 -0.00003
Si8 -0.00245 0.00040 0.00103
Si9 -0.00046 -0.00033 -0.00057
Si10 0.00010 -0.00009 0.00031
Cu1 -0.00018 0.00014 -0.00014
Cu2 -0.00018 0.00035 0.00003
Cu3 0.00013 -0.00015 0.00015
Cu4 -0.02672 0.07720 -0.00072
Cu5 -0.00105 0.00001 -0.00029
Cu6 0.00006 0.00000 -0.00043
Cu7 0.00010 0.00001 0.00029
Cu8 -0.00011 -0.00030 0.00024
Cu9 0.00022 -0.00005 -0.00030
Cu10 -0.00002 0.00007 0.00053
Cu11 -0.00026 0.00025 -0.00005
Cu12 -0.00019 -0.00028 -0.00047
Cu13 -0.00019 0.00024 0.00009
Cu14 0.00027 -0.00004 0.00019
Cu15 0.00004 0.00020 -0.00070
Cu16 -0.00017 0.00016 0.00041
Cu17 -0.00002 -0.00004 -0.00002
Cu18 -0.00042 -0.00019 -0.00002
Cu19 0.00026 -0.00001 0.00001
Cu20 -0.00031 0.00025 -0.00030
Ga1 0.00034 0.00017 0.00052
Ga2 0.00007 -0.00008 0.00024
Sb1 -0.00007 0.00003 -0.00013
Sb2 0.00029 -0.00045 -0.00032
Sb3 0.00017 0.00035 0.00063
Sb4 0.00003 -0.00183 -0.00008
Sb5 -0.00050 -0.00006 -0.00055
Sb6 0.03150 -0.02878 -0.00343
Sb7 0.00035 0.00062 0.00080
Sb8 0.00046 -0.00015 -0.00028
Sb9 -0.00061 -0.00007 0.00004
Sb10 -0.00020 0.00021 -0.00036
Sb11 -0.00098 -0.00024 0.00057
Sb12 -0.00526 -0.04366 0.00490
La1 0.00731 -0.00180 -0.00353
La2 0.00104 0.00053 -0.00032
La3 -0.00275 -0.00696 0.00317
La4 -0.00015 -0.00064 -0.00091

Cu4 moved by -0.00106 -0.00039 0.01496; energy -249593.613555
Si1 -0.00004 0.00051 -0.00022
Si2 0.00025 -0.00014 -0.00014
Si3 0.02390 0.00823 0.01841
Si4 -0.00074 -0.00058 0.00042
Si5 0.00050 0.00034 0.00027
Si6 -0.00044 -0.00021 0.00009
Si7 0.00024 0.00061 -0.00019
Si8 0.00033 -0.00027 0.00079
Si9 -0.00043 -0.00042 -0.00037
Si10 0.00020 -0.00010 0.00027
Cu1 -0.00010 0.00008 -0.00001
Cu2 -0.00008 0.00032 0.00016
Cu3 0.00006 -0.00016 -0.00003
Cu4 -0.00831 -0.00236 -0.06407
Cu5 -0.00016 -0.00041 0.00023
Cu6 0.00062 0.00019 0.00145
Cu7 0.00059 -0.00009 0.00058
Cu8 -0.00044 -0.00005 0.00117
Cu9 0.00022 -0.00013 -0.00051
Cu10 -0.00029 -0.00013 0.00024
Cu11 -0.00028 0.00012 -0.00030
Cu12 -0.00034 -0.00035 -0.00031
Cu13 -0.00023 0.00021 -0.00049
Cu14 0.00027 -0.00008 0.00002
Cu15 -0.00087 0.00038 -0.00016
Cu16 -0.00044 -0.00035 0.00012
Cu17 0.00012 0.00021 0.00035
Cu18 -0.00041 -0.00007 0.00008
Cu19 0.00020 0.00002 0.00003
Cu20 -0.00047 0.00054 0.00036
Ga1 0.00032 0.00002 0.00068
Ga2 0.00008 0.00003 0.00039
Sb1 -0.00056 -0.00055 0.00089
Sb2 0.00041 -0.00032 0.00017
Sb3 -0.00021 -0.00050 0.00073
Sb4 0.00411 0.00104 0.03292
Sb5 -0.00027 -0.00033 -0.00032
Sb6 -0.00859 0.00556 -0.00107
Sb7 -0.00044 0.00018 0.00105
Sb8 0.00030 0.00009 0.00004
Sb9 -0.00058 0.00020 0.00025
Sb10 -0.00012 0.00044 -0.00035
Sb11 -0.00062 -0.00032 0.00023
Sb12 -0.00222 -0.00928 -0.00036
La1 -0.00132 0.00092 -0.00008
La2 -0.00228 -0.00082 0.00506
La3 -0.00164 -0.00221 0.00081
La4 0.00017 0.00003 0.00078

Cu4 moved by 0.00106 0.00039 -0.01496; energy -249593.613433
Si1 -0.00014 -0.00035 0.00021
Si2 0.00034 -0.00048 0.00056
Si3 -0.02426 -0.00825 -0.01900
Si4 -0.00006 -0.00013 -0.00083
Si5 0.00020 0.00034 0.00017
Si6 -0.00040 0.00023 -0.00001
Si7 0.00026 0.00092 0.00040
Si8 -0.00026 0.00014 -0.00001
Si9 -0.00046 -0.00055 -0.00063
Si10 -0.00007 -0.00007 0.00040
Cu1 -0.00020 0.00012 -0.00030
Cu2 -0.00025 0.00037 0.00013
Cu3 0.00011 -0.00018 0.00026
Cu4 0.00904 0.00211 0.06799
Cu5 -0.00055 -0.00006 -0.00086
Cu6 -0.00087 -0.00061 -0.00164
Cu7 -0.00021 0.00016 0.00005
Cu8 -0.00006 -0.00012 -0.00109
Cu9 0.00024 0.00005 -0.00010
Cu10 -0.00001 0.00038 0.00023
Cu11 -0.00024 0.00004 0.00019
Cu12 0.00009 0.00050 -0.00090
Cu13 -0.00021 0.00016 0.00041
Cu14 0.00027 0.00000 0.00044
Cu15 0.00004 -0.00043 -0.00052
Cu16 0.00040 0.00049 0.00028
Cu17 -0.00012 -0.00022 -0.00041
Cu18 -0.00023 -0.00013 0.00003
Cu19 0.00034 -0.00002 0.00007
Cu20 -0.00002 -0.00014 -0.00015
Ga1 0.00021 0.00022 0.00014
Ga2 0.00016 -0.00010 0.00030
Sb1 0.00144 0.00072 -0.00027
Sb2 -0.00002 -0.00009 -0.00104
Sb3 0.00026 0.00034 -0.00010
Sb4 -0.00574 -0.00160 -0.03710
Sb5 -0.00053 -0.00009 -0.00058
Sb6 0.00961 -0.00481 0.00158
Sb7 0.00057 0.00022 0.00011
Sb8 0.00047 0.00002 -0.00059
Sb9 0.00040 -0.00034 0.00063
Sb10 -0.00021 -0.00020 -0.00048
Sb11 -0.00113 -0.00065 0.00040
Sb12 0.00405 0.00969 0.00065
La1 0.00216 -0.00079 -0.00089
La2 0.00316 0.00075 -0.00673
La3 0.00211 0.00224 0.00008
La4 0.00030 0.00019 -0.00148

Cu5 moved by 0.01500 0.00000 0.00001; energy -249593.613551
Si1 -0.00022 0.00000 0.00018
Si2 0.00032 -0.00030 0.00025
Si3 0.02556 -0.02260 -0.01222
Si4 -0.00038 -0.00029 -0.00017
Si5 0.00033 0.00029 0.00019
Si6 -0.00041 0.00004 -0.00002
Si7 0.00045 0.00084 0.00005
Si8 0.00343 0.00414 -0.00219
Si9 -0.00043 -0.00053 -0.00051
Si10 0.00007 0.00002 0.00032
Cu1 -0.00018 0.00006 0.00009
Cu2 -0.00067 0.00086 0.00023
Cu3 0.00003 -0.00019 0.00003
Cu4 -0.00264 -0.00041 0.00055
Cu5 -0.06409 0.01075 0.00325
Cu6 -0.00004 -0.00153 0.00325
Cu7 0.00013 0.00006 0.00029
Cu8 -0.00011 -0.00008 -0.00001
Cu9 0.00021 -0.00003 -0.00022
Cu10 -0.00026 0.00005 0.00019
Cu11 -0.00017 0.00026 -0.00013
Cu12 -0.00004 0.00002 -0.00068
Cu13 -0.00003 -0.00012 0.00018
Cu14 0.00019 -0.00011 0.00025
Cu15 -0.00032 -0.00057 -0.00011
Cu16 0.00088 -0.00074 0.00052
Cu17 -0.00009 0.00000 -0.00003
Cu18 -0.00033 -0.00011 0.00009
Cu19 0.00047 0.00010 0.00019
Cu20 -0.00023 0.00026 0.00008
Ga1 -0.00078 -0.00064 0.00048
Ga2 -0.00005 0.00031 0.00020
Sb1 0.00034 0.00005 -0.00034
Sb2 0.00023 0.00020 -0.00073
Sb3 0.00234 0.00087 -0.00436
Sb4 -0.00001 0.00009 -0.00044
Sb5 -0.00065 -0.00032 -0.00106
Sb6 0.01811 0.00204 0.01462
Sb7 -0.00015 0.00026 0.00024
Sb8 0.00071 -0.00020 -0.00028
Sb9 0.00006 0.00010 0.00036
Sb10 -0.00024 0.00038 -0.00056
Sb11 -0.00091 -0.00078 0.00018
Sb12 0.00129 0.00170 0.00025
La1 -0.00015 0.00049 0.00031
La2 0.00289 0.00163 -0.00184
La3 0.00133 0.00018 -0.00244
La4 0.01423 0.00353 0.00157

Cu5 moved by -0.01500 0.00000 -0.00001; energy -249593.613462
Si1 0.00004 0.00015 -0.00019
Si2 0.00029 -0.00033 0.00018
Si3 -0.02572 0.02078 0.01077
Si4 -0.00041 -0.00043 -0.00025
Si5 0.00037 0.00039 0.00024
Si6 -0.00044 -0.00003 0.00009
Si7 0.00005 0.00070 0.00017
Si8 -0.00342 -0.00435 0.00297
Si9 -0.00045 -0.00044 -0.00049
Si10 0.00005 -0.00020 0.00036
Cu1 -0.00012 0.00014 -0.00040
Cu2 0.00035 -0.00018 0.00007
Cu3 0.00014 -0.00016 0.00019
Cu4 0.00404 0.00046 0.00066
Cu5 0.06299 -0.00933 -0.00267
Cu6 -0.00017 0.00101 -0.00332
Cu7 0.00027 0.00002 0.00032
Cu8 -0.00037 -0.00009 0.00002
Cu9 0.00025 -0.00005 -0.00039
Cu10 -0.00005 0.00018 0.00032
Cu11 -0.00034 -0.00010 0.00003
Cu12 -0.00020 0.00014 -0.00052
Cu13 -0.00040 0.00048 -0.00025
Cu14 0.00035 0.00004 0.00021
Cu15 -0.00055 0.00058 -0.00061
Cu16 -0.00091 0.00082 -0.00016
Cu17 0.00009 -0.00001 -0.00003
Cu18 -0.00032 -0.00010 0.00003
Cu19 0.00007 -0.00010 -0.00008
Cu20 -0.00026 0.00016 0.00017
Ga1 0.00131 0.00085 0.00037
Ga2 0.00029 -0.00036 0.00051
Sb1 0.00051 0.00009 0.00098
Sb2 0.00016 -0.00060 -0.00014
Sb3 -0.00216 -0.00105 0.00491
Sb4 -0.00131 -0.00062 -0.00065
Sb5 -0.00017 -0.00011 0.00017
Sb6 -0.01827 -0.00172 -0.01504
Sb7 0.00026 0.00014 0.00094
Sb8 0.00007 0.00033 -0.00026
Sb9 -0.00022 -0.00017 0.00048
Sb10 -0.00008 -0.00013 -0.00026
Sb11 -0.00088 -0.00019 0.00044
Sb12 0.00056 -0.00133 0.00012
La1 0.00097 -0.00031 -0.00124
La2 -0.00185 -0.00168 -0.00008
La3 -0.00090 -0.00019 0.00337
La4 -0.01349 -0.00307 -0.00205

Cu5 moved by -0.00509 0.01411 0.00001; energy -249593.613301
Si1 -0.00017 0.00014 -0.00009
Si2 0.00033 -0.00035 0.00022
Si3 -0.03111 0.02980 0.00960
Si4 -0.00035 -0.00045 -0.00021
Si5 0.00030 0.00030 0.00028
Si6 -0.00043 -0.00002 0.00007
Si7 0.00024 0.00080 0.00012
Si8 0.00100 0.04396 -0.01216
Si9 -0.00048 -0.00046 -0.00052
Si10 0.00023 -0.00019 0.00034
Cu1 -0.00017 0.00008 -0.00023
Cu2 0.00045 -0.00017 0.00026
Cu3 0.00006 -0.00012 0.00016
Cu4 0.00208 -0.00002 0.00041
Cu5 0.02918 -0.08330 0.00326
Cu6 -0.00085 0.00286 -0.00372
Cu7 0.00023 -0.00002 0.00023
Cu8 -0.00034 -0.00006 0.00014
Cu9 0.00032 -0.00007 -0.00036
Cu10 -0.00024 0.00013 0.00027
Cu11 -0.00018 -0.00003 0.00004
Cu12 -0.00013 0.00010 -0.00065
Cu13 -0.00027 -0.00063 -0.00016
Cu14 0.00029 -0.00002 0.00021
Cu15 -0.00104 0.00301 -0.00029
Cu16 -0.00156 0.00408 0.00488
Cu17 0.00003 -0.00006 -0.00003
Cu18 -0.00031 -0.00008 -0.00003
Cu19 0.00018 -0.00001 0.00011
Cu20 -0.00016 0.00020 0.00010
Ga1 0.00018 0.00021 0.00066
Ga2 0.00018 0.00002 0.00029
Sb1 0.00048 -0.00011 0.00038
Sb2 0.00046 -0.00038 -0.00057
Sb3 0.00031 -0.00082 0.00041
Sb4 -0.00085 -0.00035 -0.00132
Sb5 -0.00031 -0.00010 -0.00048
Sb6 0.00085 0.00009 -0.00057
Sb7 0.00024 0.00023 0.00069
Sb8 0.00007 0.00029 -0.00013
Sb9 -0.00010 0.00034 0.00018
Sb10 -0.00004 -0.00065 -0.00045
Sb11 -0.00090 -0.00025 0.00078
Sb12 0.00140 -0.00027 -0.00015
La1 0.00011 0.00106 -0.00071
La2 0.00108 0.00279 -0.00164
La3 0.00075 -0.00157 0.00028
La4 -0.00104 0.00010 0.00011

Cu5 moved by 0.00509 -0.01411 -0.00001; energy -249593.613343
Si1 -0.00001 0.00001 0.00007
Si2 0.00028 -0.00028 0.00021
Si3 0.03199 -0.03199 -0.01118
Si4 -0.00044 -0.00026 -0.00022
Si5 0.00040 0.00038 0.00016
Si6 -0.00042 0.00003 0.00000
Si7 0.00026 0.00074 0.00010
Si8 -0.00047 -0.04121 0.01209
Si9 -0.00041 -0.00051 -0.00048
Si10 -0.00010 0.00002 0.00034
Cu1 -0.00013 0.00013 -0.00008
Cu2 -0.00077 0.00084 0.00005
Cu3 0.00011 -0.00022 0.00006
Cu4 -0.00075 -0.00006 0.00068
Cu5 -0.03285 0.08173 -0.00301
Cu6 0.00080 -0.00356 0.00389
Cu7 0.00016 0.00009 0.00038
Cu8 -0.00015 -0.00011 -0.00013
Cu9 0.00014 -0.00001 -0.00025
Cu10 -0.00007 0.00010 0.00024
Cu11 -0.00033 0.00019 -0.00013
Cu12 -0.00012 0.00006 -0.00055
Cu13 -0.00018 0.00102 0.00011
Cu14 0.00024 -0.00005 0.00025
Cu15 0.00021 -0.00300 -0.00047
Cu16 0.00150 -0.00357 -0.00408
Cu17 -0.00003 0.00005 -0.00004
Cu18 -0.00034 -0.00013 0.00015
Cu19 0.00036 0.00001 -0.00001
Cu20 -0.00033 0.00022 0.00015
Ga1 0.00036 0.00000 0.00017
Ga2 0.00005 -0.00007 0.00041
Sb1 0.00038 0.00026 0.00028
Sb2 -0.00008 -0.00003 -0.00030
Sb3 -0.00015 0.00067 -0.00007
Sb4 -0.00048 -0.00020 0.00022
Sb5 -0.00052 -0.00033 -0.00041
Sb6 0.00029 0.00069 0.00128
Sb7 -0.00011 0.00018 0.00049
Sb8 0.00071 -0.00017 -0.00042
Sb9 -0.00006 -0.00044 0.00068
Sb10 -0.00029 0.00090 -0.00037
Sb11 -0.00088 -0.00072 -0.00015
Sb12 0.00043 0.00065 0.00050
La1 0.00073 -0.00089 -0.00028
La2 -0.00006 -0.00287 -0.00025
La3 -0.00031 0.00157 0.00066
La4 0.00143 0.00016 -0.00077

Cu5 moved by -0.00106 -0.00039 0.01496; energy -249593.613503
Si1 0.00013 0.00017 -0.00004
Si2 0.00021 -0.00035 0.00023
Si3 -0.01067 0.00796 -0.00143
Si4 -0.00055 -0.00035 -0.00016
Si5 0.00052 0.00050 0.00032
Si6 -0.00027 0.00007 -0.00005
Si7 -0.00002 0.00067 0.00002
Si8 -0.00092 -0.01266 0.00219
Si9 -0.00040 -0.00048 -0.00059
Si10 0.00012 -0.00023 0.00012
Cu1 -0.00023 -0.00002 -0.00021
Cu2 -0.00006 0.00020 -0.00002
Cu3 0.00022 -0.00017 0.00030
Cu4 0.00142 0.00020 0.00116
Cu5 0.00720 0.00573 -0.06372
Cu6 0.00264 -0.00279 0.00101
Cu7 0.00013 0.00006 0.00036
Cu8 -0.00021 -0.00016 0.00032
Cu9 0.00037 0.00011 -0.00049
Cu10 -0.00020 0.00014 0.00034
Cu11 -0.00023 0.00009 0.00006
Cu12 -0.00041 0.00004 -0.00043
Cu13 -0.00019 0.00041 -0.00009
Cu14 0.00035 0.00004 0.00025
Cu15 -0.00020 0.00025 -0.00011
Cu16 0.00013 0.00406 0.00109
Cu17 0.00001 0.00002 0.00011
Cu18 -0.00036 -0.00004 0.00008
Cu19 0.00017 -0.00018 -0.00040
Cu20 -0.00035 0.00016 -0.00001
Ga1 0.00054 0.00028 0.00027
Ga2 0.00013 -0.00009 0.00054
Sb1 0.00073 0.00006 0.00059
Sb2 0.00013 -0.00035 -0.00064
Sb3 -0.01085 -0.00411 0.03316
Sb4 -0.00080 -0.00028 -0.00121
Sb5 -0.00012 -0.00004 0.00198
Sb6 0.01249 0.00201 0.01188
Sb7 0.00036 0.00040 0.00061
Sb8 0.00038 0.00020 -0.00011
Sb9 -0.00033 -0.00003 0.00009
Sb10 -0.00028 -0.00001 -0.00096
Sb11 -0.00093 -0.00069 0.00049
Sb12 0.00044 -0.00017 0.00131
La1 0.00017 -0.00072 0.00115
La2 0.00058 -0.00068 -0.00112
La3 -0.00556 -0.00134 0.01083
La4 0.00456 0.00211 0.00092

Cu5 moved by 0.00106 0.00039 -0.01496; energy -249593.613525
Si1 -0.00031 -0.00002 0.00002
Si2 0.00040 -0.00028 0.00019
Si3 0.00940 -0.00841 0.00082
Si4 -0.00024 -0.00036 -0.00027
Si5 0.00018 0.00017 0.00011
Si6 -0.00058 -0.00006 0.00012
Si7 0.00052 0.00087 0.00020
Si8 0.00097 0.01270 -0.00115
Si9 -0.00048 -0.00050 -0.00041
Si10 0.00000 0.00006 0.00056
Cu1 -0.00006 0.00022 -0.00010
Cu2 -0.00026 0.00048 0.00033
Cu3 -0.00005 -0.00018 -0.00007
Cu4 -0.00006 -0.00023 -0.00002
Cu5 -0.00719 -0.00607 0.06041
Cu6 -0.00265 0.00209 -0.00104
Cu7 0.00026 0.00001 0.00025
Cu8 -0.00027 -0.00001 -0.00030
Cu9 0.00009 -0.00019 -0.00012
Cu10 -0.00011 0.00009 0.00016
Cu11 -0.00028 0.00007 -0.00015
Cu12 0.00017 0.00011 -0.00078
Cu13 -0.00025 -0.00004 0.00004
Cu14 0.00018 -0.00011 0.00020
Cu15 -0.00065 -0.00025 -0.00062
Cu16 -0.00016 -0.00356 -0.00051
Cu17 -0.00001 -0.00004 -0.00017
Cu18 -0.00029 -0.00016 0.00004
Cu19 0.00037 0.00018 0.00050
Cu20 -0.00014 0.00026 0.00027
Ga1 0.00002 -0.00006 0.00056
Ga2 0.00010 0.00004 0.00016
Sb1 0.00012 0.00008 0.00005
Sb2 0.00024 -0.00008 -0.00022
Sb3 0.01027 0.00372 -0.03009
Sb4 -0.00053 -0.00027 0.00010
Sb5 -0.00069 -0.00037 -0.00288
Sb6 -0.01204 -0.00134 -0.01147
Sb7 -0.00024 0.00002 0.00057
Sb8 0.00039 -0.00007 -0.00043
Sb9 0.00019 -0.00006 0.00077
Sb10 -0.00004 0.00026 0.00013
Sb11 -0.00086 -0.00027 0.00012
Sb12 0.00143 0.00053 -0.00094
La1 0.00065 0.00090 -0.00217
La2 0.00042 0.00062 -0.00081
La3 0.00623 0.00140 -0.01031
La4 -0.00412 -0.00187 -0.00165

Cu6 moved by 0.01500 0.00000 0.00001; energy -249593.613378
Si1 0.00005 0.00008 -0.00011
Si2 0.00036 -0.00032 0.00026
Si3 0.00195 0.00164 -0.01209
Si4 -0.00036 -0.00022 -0.00012
Si5 0.00033 0.00022 0.00036
Si6 -0.00049 0.00004 0.00017
Si7 0.00015 0.00078 0.00017
Si8 0.00080 0.00084 0.00079
Si9 -0.00025 -0.00053 -0.00047
Si10 0.00000 -0.00015 0.00059
Cu1 -0.00022 0.00002 -0.00050
Cu2 -0.00063 0.00140 -0.00572
Cu3 -0.00007 -0.00015 -0.00005
Cu4 0.00110 -0.00001 0.00139
Cu5 -0.00030 -0.00108 0.00221
Cu6 -0.08322 -0.00016 0.00025
Cu7 0.00015 0.00000 0.00028
Cu8 -0.00021 -0.00008 -0.00013
Cu9 0.00024 -0.00006 -0.00025
Cu10 -0.00015 0.00011 0.00034
Cu11 -0.00062 -0.00004 0.00028
Cu12 -0.00013 0.00014 -0.00052
Cu13 -0.00104 0.00062 -0.00140
Cu14 0.00022 -0.00020 0.00035
Cu15 0.00073 -0.00114 0.00003
Cu16 0.00045 -0.00113 0.00027
Cu17 -0.00001 -0.00008 -0.00010
Cu18 -0.00027 -0.00006 -0.00004
Cu19 0.00031 0.00000 0.00003
Cu20 -0.00016 0.00026 0.00014
Ga1 0.02776 0.00981 0.03335
Ga2 -0.00100 -0.00042 0.00097
Sb1 0.00024 0.00003 0.00012
Sb2 0.00122 0.00014 -0.00104
Sb3 0.02821 -0.02343 -0.00956
Sb4 -0.00026 -0.00029 -0.00022
Sb5 -0.00074 -0.00002 -0.00073
Sb6 0.00126 0.00053 -0.00175
Sb7 0.00014 0.00016 0.00047
Sb8 0.00111 -0.00048 -0.00129
Sb9 0.00279 0.00990 -0.00153
Sb10 0.00091 0.00039 -0.00117
Sb11 -0.00070 -0.00030 0.00024
Sb12 0.00141 0.00034 -0.00037
La1 0.00083 0.00006 -0.00068
La2 0.01535 -0.00087 -0.00212
La3 -0.00017 -0.00014 0.00089
La4 0.00292 0.00385 -0.00194

Cu6 moved by -0.01500 0.00000 -0.00001; energy -249593.613341
Si1 -0.00023 0.00007 0.00010
Si2 0.00024 -0.00030 0.00018
Si3 -0.00343 -0.00196 0.01133
Si4 -0.00042 -0.00049 -0.00029
Si5 0.00037 0.00046 0.00008
Si6 -0.00036 -0.00003 -0.00010
Si7 0.00035 0.00076 0.00004
Si8 -0.00075 -0.00095 -0.00003
Si9 -0.00063 -0.00044 -0.00052
Si10 0.00012 -0.00003 0.00009
Cu1 -0.00009 0.00019 0.00019
Cu2 0.00039 -0.00074 0.00603
Cu3 0.00024 -0.00020 0.00028
Cu4 0.00026 0.00006 -0.00017
Cu5 -0.00044 0.00062 -0.00306
Cu6 0.08306 -0.00223 -0.00268
Cu7 0.00024 0.00008 0.00034
Cu8 -0.00027 -0.00010 0.00014
Cu9 0.00022 -0.00002 -0.00036
Cu10 -0.00016 0.00012 0.00017
Cu11 0.00011 0.00019 -0.00038
Cu12 -0.00012 0.00002 -0.00069
Cu13 0.00060 -0.00025 0.00133
Cu14 0.00031 0.00013 0.00012
Cu15 -0.00160 0.00118 -0.00072
Cu16 -0.00047 0.00128 0.00014
Cu17 0.00001 0.00006 0.00003
Cu18 -0.00037 -0.00015 0.00015
Cu19 0.00023 -0.00001 0.00007
Cu20 -0.00033 0.00016 0.00011
Ga1 -0.02625 -0.00904 -0.03088
Ga2 0.00124 0.00033 -0.00026
Sb1 0.00061 0.00012 0.00053
Sb2 -0.00084 -0.00058 0.00025
Sb3 -0.02934 0.02465 0.01093
Sb4 -0.00106 -0.00023 -0.00089
Sb5 -0.00007 -0.00039 -0.00016
Sb6 -0.00029 0.00032 0.00226
Sb7 -0.00002 0.00024 0.00071
Sb8 -0.00035 0.00060 0.00074
Sb9 -0.00279 -0.00990 0.00237
Sb10 -0.00121 -0.00013 0.00033
Sb11 -0.00108 -0.00069 0.00041
Sb12 0.00044 -0.00002 0.00072
La1 -0.00001 0.00010 -0.00028
La2 -0.01423 0.00059 0.00006
La3 0.00064 0.00013 0.00001
La4 -0.00246 -0.00357 0.00124

Cu6 moved by -0.00509 0.01411 0.00001; energy -249593.613336
Si1 -0.00028 -0.00014 0.00014
Si2 0.00009 -0.00045 0.00010
Si3 0.00023 -0.00385 0.00040
Si4 -0.00024 -0.00049 -0.00020
Si5 0.00035 0.00027 0.00039
Si6 -0.00004 -0.00008 -0.00022
Si7 0.00055 0.00092 0.00015
Si8 0.00078 -0.00106 0.00030
Si9 -0.00057 -0.00035 -0.00038
Si10 -0.00023 0.00048 0.00030
Cu1 -0.00039 -0.00005 -0.00008
Cu2 0.00099 -0.00358 -0.00005
Cu3 0.00021 -0.00020 0.00011
Cu4 0.00054 -0.00018 0.00072
Cu5 -0.00167 0.00294 -0.00375
Cu6 0.03049 -0.08226 -0.00097
Cu7 0.00018 0.00012 0.00030
Cu8 -0.00022 -0.00010 -0.00003
Cu9 0.00007 0.00004 -0.00031
Cu10 -0.00018 0.00006 0.00026
Cu11 0.00004 0.00020 -0.00016
Cu12 -0.00009 -0.00005 -0.00061
Cu13 0.00053 -0.00126 0.00020
Cu14 0.00013 0.00004 0.00022
Cu15 -0.00150 0.00346 0.00259
Cu16 -0.00123 0.00406 0.00040
Cu17 -0.00009 0.00012 -0.00005
Cu18 -0.00037 -0.00008 0.00000
Cu19 0.00036 0.00008 0.00011
Cu20 -0.00021 0.00023 0.00013
Ga1 -0.00077 -0.00078 0.00003
Ga2 0.00079 -0.00029 0.00001
Sb1 0.00040 0.00031 0.00046
Sb2 -0.00039 0.00099 -0.00156
Sb3 -0.03186 0.02769 0.01415
Sb4 -0.00067 -0.00032 -0.00073
Sb5 -0.00029 -0.00068 -0.00119
Sb6 0.00075 0.00087 0.00051
Sb7 -0.00011 0.00042 0.00054
Sb8 0.00013 0.00155 0.00096
Sb9 0.00623 0.03953 -0.01239
Sb10 -0.00002 -0.00015 0.00001
Sb11 -0.00079 -0.00047 0.00051
Sb12 0.00065 0.00065 -0.00001
La1 -0.00006 0.00047 0.00090
La2 -0.00741 0.00275 0.00072
La3 0.00030 0.00012 -0.00098
La4 0.00495 0.00849 -0.00190

Cu6 moved by 0.00509 -0.01411 -0.00001; energy -249593.613318
Si1 0.00010 0.00031 -0.00015
Si2 0.00052 -0.00018 0.00033
Si3 -0.00165 0.00345 -0.00077
Si4 -0.00054 -0.00023 -0.00021
Si5 0.00035 0.00041 0.00006
Si6 -0.00080 0.00008 0.00030
Si7 -0.00005 0.00063 0.00008
Si8 -0.00072 0.00094 0.00043
Si9 -0.00031 -0.00062 -0.00062
Si10 0.00035 -0.00066 0.00037
Cu1 0.00008 0.00026 -0.00025
Cu2 -0.00128 0.00428 0.00024
Cu3 -0.00004 -0.00015 0.00012
Cu4 0.00082 0.00022 0.00050
Cu5 0.00075 -0.00321 0.00267
Cu6 -0.02790 0.08281 -0.00042
Cu7 0.00021 -0.00004 0.00031
Cu8 -0.00026 -0.00007 0.00004
Cu9 0.00039 -0.00012 -0.00029
Cu10 -0.00013 0.00017 0.00024
Cu11 -0.00054 -0.00004 0.00006
Cu12 -0.00015 0.00020 -0.00060
Cu13 -0.00099 0.00161 -0.00029
Cu14 0.00040 -0.00012 0.00024
Cu15 0.00065 -0.00383 -0.00369
Cu16 0.00120 -0.00391 0.00001
Cu17 0.00009 -0.00013 -0.00001
Cu18 -0.00027 -0.00012 0.00011
Cu19 0.00018 -0.00009 0.00001
Cu20 -0.00028 0.00019 0.00013
Ga1 0.00104 0.00093 0.00054
Ga2 -0.00055 0.00021 0.00070
Sb1 0.00045 -0.00016 0.00019
Sb2 0.00079 -0.00141 0.00069
Sb3 0.02998 -0.02657 -0.01257
Sb4 -0.00064 -0.00022 -0.00037
Sb5 -0.00052 0.00029 0.00028
Sb6 0.00020 -0.00004 0.00007
Sb7 0.00022 -0.00002 0.00065
Sb8 0.00063 -0.00142 -0.00147
Sb9 -0.00709 -0.04185 0.01425
Sb10 -0.00030 0.00037 -0.00085
Sb11 -0.00098 -0.00051 0.00013
Sb12 0.00123 -0.00031 0.00036
La1 0.00088 -0.00032 -0.00186
La2 0.00863 -0.00283 -0.00273
La3 0.00018 -0.00011 0.00188
La4 -0.00434 -0.00808 0.00117

Cu6 moved by -0.00106 -0.00039 0.01496; energy -249593.612935
Si1 -0.00002 -0.00010 0.00006
Si2 0.00060 -0.00012 0.00004
Si3 -0.01370 -0.00392 0.07205
Si4 -0.00033 -0.00065 -0.00033
Si5 0.00032 0.00055 -0.00026
Si6 -0.00078 0.00009 0.00010
Si7 0.00024 0.00059 0.00017
Si8 0.00029 -0.00019 0.00069
Si9 -0.00057 -0.00021 -0.00035
Si10 0.00044 -0.00015 0.00069
Cu1 0.00059 0.00041 0.00074
Cu2 -0.00492 -0.00140 0.01969
Cu3 -0.00007 0.00001 -0.00010
Cu4 0.00041 0.00030 0.00207
Cu5 0.00286 -0.00302 0.00063
Cu6 0.00633 0.00202 -0.14239
Cu7 0.00023 0.00000 0.00020
Cu8 -0.00021 -0.00011 -0.00008
Cu9 0.00057 -0.00009 -0.00072
Cu10 -0.00011 0.00016 0.00036
Cu11 -0.00005 0.00012 0.00011
Cu12 -0.00009 0.00007 -0.00071
Cu13 0.00015 0.00044 -0.00058
Cu14 0.00055 -0.00014 0.00020
Cu15 -0.00006 0.00406 0.00050
Cu16 0.00007 0.00018 -0.00053
Cu17 0.00007 0.00004 0.00018
Cu18 -0.00032 -0.00010 0.00003
Cu19 0.00033 0.00017 0.00036
Cu20 -0.00016 0.00022 0.00041
Ga1 0.03094 0.01029 0.03105
Ga2 0.00030 0.00037 0.00059
Sb1 0.00046 0.00000 0.00073
Sb2 -0.00042 0.00021 0.00065
Sb3 -0.01457 0.01313 0.00296
Sb4 -0.00113 -0.00044 -0.00018
Sb5 -0.00049 -0.00009 -0.00035
Sb6 -0.00016 0.00019 0.00172
Sb7 0.00025 0.00028 0.00093
Sb8 -0.00046 -0.00067 0.00143
Sb9 -0.00256 -0.01994 0.00304
Sb10 -0.00021 -0.00020 0.00055
Sb11 -0.00113 -0.00049 0.00012
Sb12 0.00074 0.00032 0.00113
La1 0.00012 -0.00004 0.00027
La2 -0.00305 0.00149 0.00054
La3 0.00022 -0.00018 0.00067
La4 -0.00151 -0.00346 0.00093

Cu6 moved by 0.00106 0.00039 -0.01496; energy -249593.612871
Si1 -0.00016 0.00026 -0.00007
Si2 0.00000 -0.00051 0.00040
Si3 0.01347 0.00390 -0.07819
Si4 -0.00045 -0.00006 -0.00009
Si5 0.00037 0.00014 0.00071
Si6 -0.00006 -0.00009 -0.00001
Si7 0.00026 0.00095 0.00005
Si8 -0.00024 0.00007 0.00009
Si9 -0.00031 -0.00076 -0.00066
Si10 -0.00033 -0.00004 -0.00002
Cu1 -0.00088 -0.00020 -0.00100
Cu2 0.00417 0.00195 -0.01792
Cu3 0.00024 -0.00035 0.00034
Cu4 0.00093 -0.00025 -0.00087
Cu5 -0.00375 0.00272 -0.00149
Cu6 -0.00836 -0.00300 0.14504
Cu7 0.00016 0.00007 0.00041
Cu8 -0.00026 -0.00006 0.00009
Cu9 -0.00010 0.00002 0.00010
Cu10 -0.00020 0.00007 0.00015
Cu11 -0.00046 0.00004 -0.00021
Cu12 -0.00016 0.00008 -0.00050
Cu13 -0.00059 -0.00008 0.00052
Cu14 -0.00001 0.00006 0.00026
Cu15 -0.00078 -0.00436 -0.00138
Cu16 -0.00009 -0.00003 0.00095
Cu17 -0.00006 -0.00005 -0.00023
Cu18 -0.00033 -0.00010 0.00008
Cu19 0.00021 -0.00017 -0.00025
Cu20 -0.00034 0.00020 -0.00016
Ga1 -0.02891 -0.00954 -0.02908
Ga2 -0.00005 -0.00044 0.00012
Sb1 0.00039 0.00015 -0.00007
Sb2 0.00080 -0.00064 -0.00144
Sb3 0.01441 -0.01309 -0.00250
Sb4 -0.00020 -0.00010 -0.00094
Sb5 -0.00033 -0.00029 -0.00046
Sb6 0.00115 0.00065 -0.00121
Sb7 -0.00014 0.00013 0.00024
Sb8 0.00124 0.00081 -0.00194
Sb9 0.00235 0.01950 -0.00231
Sb10 -0.00011 0.00041 -0.00131
Sb11 -0.00066 -0.00050 0.00053
Sb12 0.00110 0.00000 -0.00077
La1 0.00071 0.00020 -0.00125
La2 0.00411 -0.00153 -0.00238
La3 0.00024 0.00018 0.00022
La4 0.00198 0.00370 -0.00157

Cu7 moved by 0.01500 0.00000 0.00001; energy -249593.613357
Si1 -0.00028 0.00134 -0.00013
Si2 0.01602 0.00406 -0.01012
Si3 -0.00065 -0.00011 -0.00042
Si4 0.00384 -0.00030 -0.00154
Si5 0.00406 0.00310 0.00729
Si6 0.01433 -0.01319 0.00737
Si7 0.00044 0.00251 0.00118
Si8 0.00007 -0.00020 0.00050
Si9 0.00087 0.00103 -0.00131
Si10 0.00001 0.00156 0.00096
Cu1 -0.00008 0.00004 0.00026
Cu2 -0.00028 0.00030 -0.00003
Cu3 -0.00013 -0.00032 0.00081
Cu4 0.00052 0.00007 0.00099
Cu5 -0.00042 -0.00026 -0.00043
Cu6 -0.00017 -0.00024 -0.00006
Cu7 -0.08062 0.00893 0.00263
Cu8 0.01701 -0.01395 0.00204
Cu9 0.00016 -0.00083 -0.00184
Cu10 0.00837 0.00336 0.00930
Cu11 -0.00013 0.00003 0.00004
Cu12 0.00510 -0.00960 -0.00830
Cu13 -0.00004 0.00022 -0.00027
Cu14 0.00024 0.00050 0.00021
Cu15 -0.00043 0.00000 -0.00031
Cu16 0.00003 0.00003 0.00020
Cu17 0.00037 -0.00165 0.00042
Cu18 -0.00063 0.00645 0.00093
Cu19 0.00033 0.00062 0.00000
Cu20 -0.00018 0.00027 -0.00005
Ga1 0.00004 0.00026 0.00041
Ga2 0.00020 -0.00013 0.00031
Sb1 0.00879 0.00529 -0.01187
Sb2 0.00065 -0.00042 -0.00032
Sb3 0.00011 -0.00008 0.00023
Sb4 0.00178 -0.00026 0.00011
Sb5 -0.00017 -0.00067 -0.00044
Sb6 0.00033 0.00044 0.00050
Sb7 -0.00051 0.00120 0.00073
Sb8 0.00025 0.00016 -0.00063
Sb9 0.00000 -0.00014 0.00018
Sb10 -0.00069 0.00068 0.00036
Sb11 -0.00113 -0.00025 0.00083
Sb12 0.00104 0.00023 0.00003
La1 0.00051 0.00010 0.00004
La2 0.00048 0.00007 -0.00084
La3 0.00045 -0.00017 0.00030
La4 0.00016 -0.00011 -0.00022

Cu7 moved by -0.01500 0.00000 -0.00001; energy -249593.613409
Si1 0.00011 -0.00102 0.00014
Si2 -0.01396 -0.00400 0.00997
Si3 -0.00066 -0.00026 -0.00042
Si4 -0.00469 -0.00047 0.00103
Si5 -0.00332 -0.00246 -0.00711
Si6 -0.01587 0.01400 -0.00777
Si7 0.00010 -0.00101 -0.00097
Si8 -0.00002 0.00009 0.00028
Si9 -0.00181 -0.00197 0.00029
Si10 0.00008 -0.00179 -0.00029
Cu1 -0.00024 0.00016 -0.00057
Cu2 -0.00005 0.00039 0.00032
Cu3 0.00030 -0.00003 -0.00060
Cu4 0.00084 -0.00002 0.00022
Cu5 -0.00028 -0.00028 -0.00028
Cu6 -0.00007 -0.00018 -0.00012
Cu7 0.07944 -0.00980 -0.00232
Cu8 -0.01650 0.01282 -0.00191
Cu9 0.00031 0.00076 0.00124
Cu10 -0.00820 -0.00289 -0.00825
Cu11 -0.00039 0.00013 -0.00015
Cu12 -0.00547 0.01008 0.00736
Cu13 -0.00040 0.00015 0.00021
Cu14 0.00029 -0.00057 0.00025
Cu15 -0.00041 -0.00001 -0.00042
Cu16 -0.00006 0.00012 0.00022
Cu17 -0.00037 0.00162 -0.00047
Cu18 -0.00009 -0.00658 -0.00081
Cu19 0.00021 -0.00062 0.00010
Cu20 -0.00032 0.00013 0.00031
Ga1 0.00050 -0.00004 0.00041
Ga2 0.00005 0.00006 0.00038
Sb1 -0.00832 -0.00544 0.01335
Sb2 -0.00027 0.00000 -0.00056
Sb3 -0.00004 -0.00010 0.00034
Sb4 -0.00306 -0.00025 -0.00127
Sb5 -0.00063 0.00026 -0.00044
Sb6 0.00063 0.00037 0.00010
Sb7 0.00061 -0.00078 0.00047
Sb8 0.00054 -0.00005 0.00009
Sb9 -0.00019 0.00003 0.00066
Sb10 0.00037 -0.00043 -0.00119
Sb11 -0.00065 -0.00074 -0.00022
Sb12 0.00080 0.00011 0.00036
La1 0.00029 0.00006 -0.00101
La2 0.00055 -0.00009 -0.00108
La3 0.00002 0.00018 0.00063
La4 0.00031 0.00034 -0.00049

Cu7 moved by -0.00509 0.01411 0.00001; energy -249593.613247
Si1 0.00412 0.03749 0.00981
Si2 0.00035 -0.00103 0.00003
Si3 -0.00072 -0.00020 -0.00032
Si4 -0.00293 -0.00074 0.00146
Si5 0.00237 -0.00508 0.00104
Si6 -0.02088 0.01909 -0.01062
Si7 0.00079 0.00172 0.00063
Si8 -0.00005 0.00003 0.00027
Si9 0.00149 0.00020 -0.00217
Si10 0.00116 -0.00247 -0.00034
Cu1 -0.00038 0.00040 -0.00018
Cu2 -0.00015 0.00045 0.00013
Cu3 -0.00004 -0.00059 0.00007
Cu4 0.00064 0.00000 0.00035
Cu5 -0.00031 -0.00032 -0.00031
Cu6 -0.00014 -0.00013 -0.00014
Cu7 0.03655 -0.09495 -0.01149
Cu8 -0.01770 0.01108 -0.00260
Cu9 0.00063 0.00046 0.00101
Cu10 -0.00017 -0.00056 0.00061
Cu11 -0.00026 0.00023 -0.00007
Cu12 -0.01105 0.01312 0.01251
Cu13 -0.00031 0.00023 0.00004
Cu14 0.00069 -0.00069 0.00040
Cu15 -0.00043 -0.00006 -0.00041
Cu16 -0.00010 0.00016 0.00025
Cu17 -0.00137 0.00498 0.00011
Cu18 0.00567 0.01659 0.00174
Cu19 -0.00043 0.00011 -0.00149
Cu20 -0.00052 -0.00026 -0.00013
Ga1 0.00034 -0.00006 0.00045
Ga2 0.00019 -0.00010 0.00036
Sb1 -0.00024 0.00037 -0.00133
Sb2 0.00011 0.00019 -0.00037
Sb3 0.00006 -0.00018 0.00021
Sb4 0.00017 0.00074 -0.00129
Sb5 -0.00043 -0.00022 -0.00045
Sb6 0.00047 0.00036 0.00017
Sb7 0.00122 -0.00107 0.00130
Sb8 0.00023 0.00037 -0.00030
Sb9 -0.00014 0.00021 0.00040
Sb10 0.00003 -0.00023 -0.00050
Sb11 -0.00057 -0.00024 0.00185
Sb12 0.00094 0.00008 0.00036
La1 0.00037 0.00030 -0.00074
La2 0.00045 0.00014 -0.00104
La3 0.00002 -0.00009 0.00105
La4 0.00022 0.00018 -0.00032

Cu7 moved by 0.00509 -0.01411 -0.00001; energy -249593.613194
Si1 -0.00466 -0.03990 -0.01090
Si2 0.00029 0.00043 0.00043
Si3 -0.00060 -0.00018 -0.00051
Si4 0.00212 0.00000 -0.00190
Si5 -0.00166 0.00576 -0.00052
Si6 0.01866 -0.01793 0.00983
Si7 -0.00027 -0.00020 -0.00044
Si8 0.00010 -0.00014 0.00051
Si9 -0.00242 -0.00117 0.00114
Si10 -0.00107 0.00226 0.00110
Cu1 0.00006 -0.00021 -0.00013
Cu2 -0.00017 0.00025 0.00016
Cu3 0.00022 0.00025 0.00016
Cu4 0.00071 0.00005 0.00087
Cu5 -0.00040 -0.00022 -0.00040
Cu6 -0.00010 -0.00029 -0.00005
Cu7 -0.03541 0.09538 0.01306
Cu8 0.01840 -0.01184 0.00274
Cu9 -0.00014 -0.00053 -0.00166
Cu10 -0.00019 0.00078 -0.00018
Cu11 -0.00025 -0.00007 -0.00005
Cu12 0.01014 -0.01224 -0.01292
Cu13 -0.00012 0.00014 -0.00010
Cu14 -0.00018 0.00060 0.00008
Cu15 -0.00042 0.00005 -0.00031
Cu16 0.00007 -0.00001 0.00017
Cu17 0.00139 -0.00501 -0.00014
Cu18 -0.00586 -0.01583 -0.00151
Cu19 0.00098 -0.00010 0.00157
Cu20 0.00004 0.00067 0.00040
Ga1 0.00019 0.00029 0.00038
Ga2 0.00005 0.00003 0.00033
Sb1 0.00114 -0.00020 0.00188
Sb2 0.00028 -0.00060 -0.00051
Sb3 0.00000 0.00000 0.00035
Sb4 -0.00147 -0.00127 0.00015
Sb5 -0.00037 -0.00020 -0.00045
Sb6 0.00048 0.00045 0.00043
Sb7 -0.00112 0.00151 -0.00008
Sb8 0.00055 -0.00025 -0.00025
Sb9 -0.00005 -0.00032 0.00043
Sb10 -0.00036 0.00048 -0.00032
Sb11 -0.00122 -0.00075 -0.00120
Sb12 0.00090 0.00027 0.00002
La1 0.00046 -0.00015 -0.00022
La2 0.00058 -0.00016 -0.00089
La3 0.00045 0.00009 -0.00015
La4 0.00025 0.00005 -0.00038

Cu7 moved by -0.00106 -0.00039 0.01496; energy -249593.613455
Si1 0.00029 0.01844 0.00358
Si2 -0.00760 -0.00235 0.00419
Si3 -0.00054 -0.00024 -0.00043
Si4 -0.00339 -0.00006 0.00061
Si5 0.00728 0.00421 0.02246
Si6 0.00816 -0.01102 0.00254
Si7 0.00001 0.00012 0.00073
Si8 0.00005 -0.00005 -0.00002
Si9 -0.00179 -0.00225 0.00047
Si10 -0.00108 -0.00198 0.00024
Cu1 -0.00072 -0.00012 -0.00097
Cu2 -0.00019 0.00030 -0.00001
Cu3 0.00081 -0.00008 -0.00080
Cu4 0.00083 0.00009 0.00086
Cu5 -0.00036 -0.00035 -0.00030
Cu6 -0.00015 -0.00023 -0.00021
Cu7 0.00898 -0.01006 -0.06759
Cu8 -0.00022 -0.00048 -0.00090
Cu9 0.00042 0.00170 0.00182
Cu10 0.00561 0.00183 0.00472
Cu11 -0.00037 0.00015 -0.00014
Cu12 -0.00685 0.00969 0.00491
Cu13 -0.00036 0.00022 0.00016
Cu14 0.00043 0.00016 0.00068
Cu15 -0.00046 0.00006 -0.00024
Cu16 -0.00013 0.00004 0.00039
Cu17 0.00047 0.00008 -0.00023
Cu18 -0.00031 0.00019 -0.00075
Cu19 0.00204 -0.00083 0.00175
Cu20 -0.00009 0.00051 0.00015
Ga1 0.00030 0.00039 0.00045
Ga2 0.00010 -0.00027 0.00049
Sb1 -0.01036 -0.00856 0.01818
Sb2 0.00020 0.00033 0.00016
Sb3 -0.00023 -0.00024 -0.00008
Sb4 -0.00434 -0.00178 0.00045
Sb5 -0.00020 -0.00068 0.00055
Sb6 0.00037 0.00028 0.00045
Sb7 0.00093 0.00086 0.00119
Sb8 0.00089 -0.00022 -0.00035
Sb9 -0.00035 -0.00020 0.00017
Sb10 0.00007 0.00083 -0.00006
Sb11 -0.00122 0.00052 0.00186
Sb12 0.00113 0.00038 -0.00018
La1 0.00079 0.00055 -0.00013
La2 0.00055 0.00010 -0.00118
La3 0.00018 -0.00006 0.00107
La4 0.00042 0.00008 -0.00069

Cu7 moved by 0.00106 0.00039 -0.01496; energy -249593.613486
Si1 -0.00046 -0.01860 -0.00348
Si2 0.00861 0.00185 -0.00370
Si3 -0.00077 -0.00014 -0.00042
Si4 0.00262 -0.00068 -0.00108
Si5 -0.00742 -0.00387 -0.02388
Si6 -0.00923 0.01131 -0.00243
Si7 0.00049 0.00144 -0.00050
Si8 0.00000 -0.00007 0.00079
Si9 0.00093 0.00131 -0.00150
Si10 0.00118 0.00180 0.00043
Cu1 0.00039 0.00031 0.00070
Cu2 -0.00014 0.00039 0.00031
Cu3 -0.00068 -0.00028 0.00113
Cu4 0.00053 -0.00003 0.00036
Cu5 -0.00034 -0.00019 -0.00042
Cu6 -0.00009 -0.00020 0.00001
Cu7 -0.00677 0.01033 0.06872
Cu8 -0.00038 0.00041 0.00085
Cu9 0.00007 -0.00181 -0.00247
Cu10 -0.00555 -0.00145 -0.00405
Cu11 -0.00016 0.00001 0.00002
Cu12 0.00631 -0.00911 -0.00595
Cu13 -0.00008 0.00015 -0.00023
Cu14 0.00009 -0.00023 -0.00021
Cu15 -0.00038 -0.00007 -0.00049
Cu16 0.00010 0.00011 0.00003
Cu17 -0.00047 -0.00010 0.00018
Cu18 -0.00036 -0.00053 0.00083
Cu19 -0.00152 0.00087 -0.00169
Cu20 -0.00040 -0.00010 0.00010
Ga1 0.00022 -0.00017 0.00039
Ga2 0.00015 0.00021 0.00018
Sb1 0.01018 0.00820 -0.01661
Sb2 0.00019 -0.00076 -0.00106
Sb3 0.00030 0.00007 0.00064
Sb4 0.00302 0.00125 -0.00159
Sb5 -0.00059 0.00025 -0.00140
Sb6 0.00057 0.00052 0.00014
Sb7 -0.00082 -0.00043 -0.00001
Sb8 -0.00012 0.00036 -0.00022
Sb9 0.00016 0.00009 0.00067
Sb10 -0.00038 -0.00055 -0.00074
Sb11 -0.00057 -0.00150 -0.00123
Sb12 0.00071 -0.00004 0.00056
La1 0.00003 -0.00040 -0.00080
La2 0.00048 -0.00013 -0.00073
La3 0.00029 0.00007 -0.00012
La4 0.00005 0.00015 -0.00001

Cu8 moved by 0.01500 0.00000 0.00001; energy -249593.613570
Si1 0.00782 0.00117 0.00732
Si2 0.00106 0.00116 -0.00008
Si3 -0.00053 -0.00024 -0.00026
Si4 0.00317 0.00226 -0.00598
Si5 0.00216 0.00093 0.00117
Si6 -0.00080 0.00101 -0.00053
Si7 0.01545 -0.01407 -0.00839
Si8 0.00005 -0.00003 0.00005
Si9 -0.00110 0.00121 -0.00105
Si10 0.00079 0.00052 0.00093
Cu1 -0.00006 0.00007 -0.00018
Cu2 -0.00015 0.00032 0.00019
Cu3 0.00026 -0.00084 0.00188
Cu4 0.00094 -0.00002 0.00042
Cu5 -0.00022 -0.00033 -0.00032
Cu6 -0.00009 -0.00018 -0.00006
Cu7 0.01647 -0.01263 0.00118
Cu8 -0.05570 0.01828 0.00221
Cu9 0.00050 -0.00023 -0.00003
Cu10 -0.00099 -0.00115 -0.00043
Cu11 -0.00017 0.00011 -0.00013
Cu12 0.00097 0.00092 -0.00038
Cu13 -0.00017 0.00027 0.00009
Cu14 0.00015 0.00031 0.00046
Cu15 -0.00044 0.00007 -0.00040
Cu16 0.00001 0.00008 0.00017
Cu17 -0.00038 0.00665 -0.00049
Cu18 -0.00017 -0.00135 -0.00052
Cu19 0.00028 0.00029 -0.00006
Cu20 0.00273 -0.00948 0.00846
Ga1 0.00003 0.00019 0.00060
Ga2 0.00013 -0.00013 0.00048
Sb1 0.00541 0.00274 -0.00247
Sb2 0.00038 -0.00045 -0.00014
Sb3 0.00035 -0.00014 0.00029
Sb4 -0.00047 -0.00026 -0.00185
Sb5 -0.00047 0.00012 -0.00060
Sb6 0.00077 0.00010 -0.00019
Sb7 0.00063 0.00205 -0.00017
Sb8 0.00018 0.00025 -0.00035
Sb9 0.00022 0.00014 0.00044
Sb10 0.00001 -0.00019 -0.00105
Sb11 -0.00124 -0.00001 0.00012
Sb12 0.00111 0.00051 0.00004
La1 0.00044 -0.00025 0.00015
La2 0.00042 -0.00008 -0.00108
La3 0.00007 0.00025 0.00087
La4 0.00019 0.00007 -0.00028

Cu8 moved by -0.01500 0.00000 -0.00001; energy -249593.613559
Si1 -0.00903 -0.00152 -0.00790
Si2 -0.00046 -0.00194 0.00053
Si3 -0.00078 -0.00014 -0.00058
Si4 -0.00391 -0.00292 0.00543
Si5 -0.00146 -0.00023 -0.00084
Si6 -0.00008 -0.00099 0.00059
Si7 -0.01426 0.01486 0.00809
Si8 0.00001 -0.00009 0.00073
Si9 0.00025 -0.00214 0.00006
Si10 -0.00064 -0.00072 -0.00026
Cu1 -0.00024 0.00014 -0.00014
Cu2 -0.00017 0.00037 0.00010
Cu3 -0.00012 0.00048 -0.00164
Cu4 0.00040 0.00007 0.00076
Cu5 -0.00048 -0.00022 -0.00040
Cu6 -0.00015 -0.00024 -0.00012
Cu7 -0.01704 0.01366 -0.00066
Cu8 0.05593 -0.01786 -0.00125
Cu9 -0.00003 0.00015 -0.00059
Cu10 0.00072 0.00124 0.00084
Cu11 -0.00034 0.00005 0.00003
Cu12 -0.00124 -0.00074 -0.00082
Cu13 -0.00026 0.00010 -0.00015
Cu14 0.00038 -0.00039 0.00001
Cu15 -0.00040 -0.00007 -0.00033
Cu16 -0.00004 0.00006 0.00025
Cu17 0.00049 -0.00671 0.00043
Cu18 -0.00048 0.00115 0.00064
Cu19 0.00026 -0.00030 0.00017
Cu20 -0.00323 0.00970 -0.00803
Ga1 0.00049 0.00003 0.00023
Ga2 0.00012 0.00006 0.00021
Sb1 -0.00429 -0.00248 0.00343
Sb2 0.00001 0.00003 -0.00074
Sb3 -0.00028 -0.00004 0.00028
Sb4 -0.00073 -0.00026 0.00075
Sb5 -0.00032 -0.00055 -0.00027
Sb6 0.00018 0.00071 0.00079
Sb7 -0.00051 -0.00166 0.00137
Sb8 0.00059 -0.00012 -0.00020
Sb9 -0.00040 -0.00024 0.00040
Sb10 -0.00033 0.00045 0.00024
Sb11 -0.00052 -0.00095 0.00052
Sb12 0.00074 -0.00016 0.00034
La1 0.00037 0.00040 -0.00106
La2 0.00061 0.00006 -0.00084
La3 0.00041 -0.00025 0.00004
La4 0.00028 0.00015 -0.00041

Cu8 moved by -0.00509 0.01411 0.00001; energy -249593.613152
Si1 -0.00085 0.00128 0.00030
Si2 0.00413 0.02673 -0.00958
Si3 -0.00053 -0.00008 -0.00036
Si4 0.00129 -0.00515 -0.00022
Si5 -0.00158 -0.00008 -0.00117
Si6 -0.00018 -0.00032 -0.00033
Si7 -0.01957 0.01898 0.00927
Si8 -0.00007 -0.00010 0.00036
Si9 0.00063 -0.00251 -0.00019
Si10 0.00205 -0.00012 0.00159
Cu1 -0.00030 0.00020 -0.00022
Cu2 -0.00016 0.00044 0.00004
Cu3 0.00038 0.00044 -0.00135
Cu4 0.00061 0.00026 0.00069
Cu5 -0.00039 -0.00023 -0.00044
Cu6 -0.00012 -0.00024 -0.00012
Cu7 -0.01866 0.01172 -0.00119
Cu8 0.03546 -0.10221 0.00227
Cu9 -0.00006 0.00012 -0.00024
Cu10 -0.00178 0.01555 0.01213
Cu11 -0.00022 0.00018 0.00002
Cu12 0.00061 0.00097 -0.00021
Cu13 -0.00025 0.00019 0.00001
Cu14 -0.00039 0.00017 0.00168
Cu15 -0.00045 0.00000 -0.00031
Cu16 0.00002 0.00010 0.00020
Cu17 0.00639 0.01925 0.00143
Cu18 -0.00145 0.00378 0.00015
Cu19 0.00063 -0.00019 0.00007
Cu20 -0.00827 0.01523 -0.01367
Ga1 0.00023 0.00022 0.00044
Ga2 0.00016 -0.00016 0.00040
Sb1 -0.00133 -0.00122 0.00030
Sb2 0.00013 -0.00011 -0.00026
Sb3 0.00005 0.00002 0.00046
Sb4 0.00047 -0.00188 -0.00023
Sb5 -0.00003 -0.00036 -0.00077
Sb6 0.00007 0.00057 0.00051
Sb7 0.00183 -0.00067 -0.00001
Sb8 0.00048 -0.00013 -0.00051
Sb9 -0.00017 0.00003 0.00034
Sb10 -0.00041 -0.00001 -0.00009
Sb11 -0.00078 -0.00167 0.00021
Sb12 0.00106 0.00051 0.00002
La1 -0.00022 0.00019 -0.00116
La2 0.00057 -0.00009 -0.00108
La3 0.00072 0.00030 0.00121
La4 0.00028 0.00008 -0.00037

Cu8 moved by 0.00509 -0.01411 -0.00001; energy -249593.613192
Si1 0.00064 -0.00117 -0.00028
Si2 -0.00322 -0.02559 0.00910
Si3 -0.00078 -0.00030 -0.00048
Si4 -0.00205 0.00444 -0.00011
Si5 0.00225 0.00078 0.00155
Si6 -0.00071 0.00034 0.00038
Si7 0.02145 -0.01859 -0.00991
Si8 0.00013 -0.00001 0.00043
Si9 -0.00145 0.00156 -0.00071
Si10 -0.00193 -0.00008 -0.00097
Cu1 -0.00001 -0.00001 -0.00010
Cu2 -0.00017 0.00024 0.00025
Cu3 -0.00024 -0.00078 0.00154
Cu4 0.00074 -0.00022 0.00050
Cu5 -0.00031 -0.00032 -0.00028
Cu6 -0.00012 -0.00019 -0.00006
Cu7 0.01789 -0.01104 0.00169
Cu8 -0.03645 0.10195 -0.00199
Cu9 0.00051 -0.00020 -0.00038
Cu10 0.00147 -0.01444 -0.01088
Cu11 -0.00030 -0.00002 -0.00013
Cu12 -0.00089 -0.00081 -0.00099
Cu13 -0.00018 0.00018 -0.00008
Cu14 0.00092 -0.00025 -0.00126
Cu15 -0.00039 0.00000 -0.00042
Cu16 -0.00005 0.00004 0.00022
Cu17 -0.00688 -0.02043 -0.00161
Cu18 0.00080 -0.00399 -0.00002
Cu19 -0.00009 0.00019 0.00005
Cu20 0.00832 -0.01562 0.01479
Ga1 0.00030 0.00000 0.00038
Ga2 0.00008 0.00010 0.00029
Sb1 0.00218 0.00136 0.00040
Sb2 0.00026 -0.00030 -0.00062
Sb3 0.00002 -0.00019 0.00011
Sb4 -0.00177 0.00136 -0.00091
Sb5 -0.00076 -0.00007 -0.00010
Sb6 0.00087 0.00024 0.00009
Sb7 -0.00173 0.00103 0.00121
Sb8 0.00030 0.00025 -0.00003
Sb9 -0.00002 -0.00014 0.00049
Sb10 0.00009 0.00027 -0.00071
Sb11 -0.00095 0.00071 0.00046
Sb12 0.00078 -0.00017 0.00037
La1 0.00105 -0.00003 0.00022
La2 0.00046 0.00007 -0.00085
La3 -0.00023 -0.00030 -0.00031
La4 0.00019 0.00015 -0.00033

Cu8 moved by -0.00106 -0.00039 0.01496; energy -249593.613439
Si1 0.00285 0.00108 0.00529
Si2 -0.00074 -0.01502 0.00400
Si3 -0.00061 -0.00023 -0.00110
Si4 -0.00495 -0.00249 0.02324
Si5 0.00254 0.00125 0.00060
Si6 -0.00037 0.00019 0.00085
Si7 -0.00959 0.01102 0.00272
Si8 0.00001 -0.00004 0.00035
Si9 0.00057 0.00008 -0.00086
Si10 0.00137 0.00043 0.00103
Cu1 0.00027 0.00006 -0.00006
Cu2 -0.00034 0.00032 0.00023
Cu3 -0.00010 -0.00127 0.00150
Cu4 0.00079 -0.00017 0.00171
Cu5 -0.00038 -0.00013 -0.00005
Cu6 -0.00026 -0.00030 -0.00019
Cu7 0.00141 -0.00140 -0.00051
Cu8 0.00439 0.00404 -0.07080
Cu9 0.00048 0.00017 0.00149
Cu10 -0.00117 0.01179 0.00455
Cu11 -0.00021 0.00030 0.00046
Cu12 0.00003 0.00004 -0.00054
Cu13 -0.00059 0.00009 0.00010
Cu14 -0.00106 0.00061 0.00184
Cu15 -0.00029 -0.00011 -0.00012
Cu16 -0.00013 0.00004 0.00024
Cu17 0.00043 0.00201 -0.00071
Cu18 -0.00083 -0.00021 -0.00032
Cu19 0.00019 -0.00008 0.00035
Cu20 0.00670 -0.01230 0.00614
Ga1 0.00048 0.00038 0.00045
Ga2 0.00029 -0.00015 0.00063
Sb1 0.00330 0.00219 0.00053
Sb2 0.00092 0.00024 -0.00010
Sb3 -0.00010 0.00001 0.00006
Sb4 -0.00731 -0.00229 0.01384
Sb5 -0.00105 -0.00122 0.00033
Sb6 -0.00023 0.00087 0.00066
Sb7 -0.00058 -0.00067 0.00075
Sb8 0.00078 -0.00005 -0.00081
Sb9 -0.00004 -0.00017 0.00029
Sb10 -0.00104 0.00053 0.00081
Sb11 0.00012 0.00000 0.00041
Sb12 0.00060 -0.00056 0.00031
La1 0.00153 -0.00024 0.00018
La2 0.00060 0.00001 -0.00126
La3 0.00087 0.00119 0.00195
La4 0.00047 0.00015 -0.00045

Cu8 moved by 0.00106 0.00039 -0.01496; energy -249593.613458
Si1 -0.00329 -0.00104 -0.00530
Si2 0.00138 0.01489 -0.00359
Si3 -0.00069 -0.00014 0.00026
Si4 0.00500 0.00208 -0.02569
Si5 -0.00191 -0.00057 -0.00024
Si6 -0.00049 -0.00019 -0.00079
Si7 0.01040 -0.00980 -0.00250
Si8 0.00004 -0.00007 0.00044
Si9 -0.00141 -0.00104 -0.00011
Si10 -0.00129 -0.00065 -0.00039
Cu1 -0.00056 0.00014 -0.00026
Cu2 0.00001 0.00037 0.00007
Cu3 0.00024 0.00095 -0.00131
Cu4 0.00056 0.00022 -0.00058
Cu5 -0.00033 -0.00041 -0.00067
Cu6 0.00002 -0.00012 0.00000
Cu7 -0.00087 0.00137 0.00114
Cu8 -0.00607 -0.00457 0.07118
Cu9 -0.00001 -0.00024 -0.00211
Cu10 0.00084 -0.01107 -0.00394
Cu11 -0.00029 -0.00013 -0.00056
Cu12 -0.00029 0.00011 -0.00067
Cu13 0.00016 0.00028 -0.00017
Cu14 0.00160 -0.00072 -0.00143
Cu15 -0.00055 0.00010 -0.00061
Cu16 0.00010 0.00011 0.00019
Cu17 -0.00038 -0.00187 0.00068
Cu18 0.00018 0.00000 0.00043
Cu19 0.00036 0.00008 -0.00024
Cu20 -0.00686 0.01224 -0.00575
Ga1 0.00006 -0.00016 0.00037
Ga2 -0.00005 0.00009 0.00006
Sb1 -0.00228 -0.00201 0.00030
Sb2 -0.00054 -0.00066 -0.00080
Sb3 0.00017 -0.00018 0.00051
Sb4 0.00569 0.00169 -0.01353
Sb5 0.00026 0.00078 -0.00119
Sb6 0.00116 -0.00005 -0.00003
Sb7 0.00070 0.00107 0.00044
Sb8 -0.00001 0.00018 0.00026
Sb9 -0.00013 0.00006 0.00056
Sb10 0.00070 -0.00025 -0.00163
Sb11 -0.00189 -0.00098 0.00024
Sb12 0.00124 0.00088 0.00009
La1 -0.00071 0.00041 -0.00111
La2 0.00042 -0.00002 -0.00067
La3 -0.00038 -0.00120 -0.00107
La4 -0.00001 0.00007 -0.00025

Cu9 moved by 0.01500 0.00000 0.00001; energy -249593.613433
Si1 0.00424 0.00220 -0.00469
Si2 0.00139 0.00056 0.00082
Si3 -0.00048 -0.00018 -0.00047
Si4 0.01023 0.00152 0.00836
Si5 0.01573 -0.01404 -0.00860
Si6 -0.00107 0.00166 -0.00025
Si7 0.00223 0.00126 0.00077
Si8 -0.00009 -0.00007 0.00012
Si9 -0.00070 0.00079 -0.00156
Si10 0.00068 0.00239 -0.00056
Cu1 0.00240 -0.00735 0.00632
Cu2 -0.00073 -0.00010 0.00072
Cu3 -0.00070 0.00784 0.00009
Cu4 0.00068 0.00003 0.00059
Cu5 -0.00037 -0.00018 -0.00021
Cu6 -0.00011 -0.00037 0.00024
Cu7 0.00013 0.00043 0.00049
Cu8 0.00002 -0.00029 0.00026
Cu9 -0.07366 0.01325 0.00014
Cu10 -0.00011 0.00006 0.00030
Cu11 -0.00231 -0.00125 -0.00080
Cu12 -0.00010 0.00002 -0.00053
Cu13 -0.00047 0.00020 -0.00004
Cu14 0.02016 -0.01595 0.00213
Cu15 -0.00020 -0.00003 -0.00050
Cu16 -0.00004 0.00022 0.00029
Cu17 -0.00001 -0.00073 0.00170
Cu18 -0.00027 0.00033 -0.00004
Cu19 0.00055 -0.00131 -0.00031
Cu20 -0.00026 0.00018 0.00003
Ga1 -0.00064 0.00070 0.00097
Ga2 0.00045 -0.00058 0.00016
Sb1 0.00072 0.00021 -0.00057
Sb2 0.00351 0.00023 -0.00728
Sb3 0.00042 0.00035 -0.00002
Sb4 -0.00066 -0.00036 0.00013
Sb5 -0.00027 0.00137 -0.00118
Sb6 0.00058 0.00039 0.00006
Sb7 0.00042 0.00039 0.00017
Sb8 0.00041 0.00132 -0.00007
Sb9 0.00033 -0.00038 0.00112
Sb10 0.01610 0.00527 0.00251
Sb11 -0.00115 -0.00050 0.00052
Sb12 0.00109 0.00022 0.00023
La1 0.00043 -0.00006 -0.00054
La2 0.00073 -0.00004 -0.00146
La3 0.00015 -0.00005 0.00061
La4 0.00059 0.00041 -0.00011

Cu9 moved by -0.01500 0.00000 -0.00001; energy -249593.613425
Si1 -0.00447 -0.00209 0.00482
Si2 -0.00082 -0.00117 -0.00037
Si3 -0.00084 -0.00020 -0.00037
Si4 -0.00994 -0.00170 -0.00818
Si5 -0.01578 0.01553 0.00959
Si6 0.00020 -0.00170 0.00032
Si7 -0.00174 0.00027 -0.00045
Si8 0.00014 -0.00004 0.00066
Si9 -0.00016 -0.00178 0.00058
Si10 -0.00051 -0.00242 0.00120
Cu1 -0.00271 0.00772 -0.00679
Cu2 0.00041 0.00080 -0.00048
Cu3 0.00074 -0.00818 0.00013
Cu4 0.00068 0.00001 0.00062
Cu5 -0.00033 -0.00037 -0.00050
Cu6 -0.00013 -0.00005 -0.00043
Cu7 0.00028 -0.00034 0.00013
Cu8 -0.00051 0.00012 -0.00025
Cu9 0.07380 -0.01364 -0.00125
Cu10 -0.00020 0.00017 0.00021
Cu11 0.00175 0.00153 0.00078
Cu12 -0.00015 0.00013 -0.00067
Cu13 0.00005 0.00017 -0.00002
Cu14 -0.01857 0.01483 -0.00158
Cu15 -0.00064 0.00002 -0.00023
Cu16 0.00001 -0.00008 0.00012
Cu17 0.00004 0.00074 -0.00177
Cu18 -0.00037 -0.00054 0.00016
Cu19 0.00000 0.00130 0.00041
Cu20 -0.00024 0.00023 0.00023
Ga1 0.00117 -0.00046 -0.00017
Ga2 -0.00021 0.00052 0.00052
Sb1 0.00013 -0.00007 0.00120
Sb2 -0.00316 -0.00064 0.00629
Sb3 -0.00035 -0.00054 0.00059
Sb4 -0.00067 -0.00017 -0.00123
Sb5 -0.00057 -0.00177 0.00027
Sb6 0.00037 0.00042 0.00054
Sb7 -0.00032 0.00002 0.00099
Sb8 0.00034 -0.00120 -0.00047
Sb9 -0.00051 0.00028 -0.00028
Sb10 -0.01723 -0.00540 -0.00399
Sb11 -0.00062 -0.00049 0.00012
Sb12 0.00077 0.00012 0.00015
La1 0.00040 0.00022 -0.00040
La2 0.00030 0.00001 -0.00044
La3 0.00031 0.00005 0.00030
La4 -0.00012 -0.00017 -0.00059

Cu9 moved by -0.00509 0.01411 0.00001; energy -249593.613135
Si1 0.00100 -0.00349 -0.00028
Si2 0.00238 -0.00004 0.00166
Si3 -0.00076 -0.00023 -0.00061
Si4 -0.00115 0.00178 0.00001
Si5 -0.02204 0.02057 0.01165
Si6 0.00073 -0.00233 0.00027
Si7 -0.00197 0.00059 -0.00114
Si8 0.00006 0.00008 0.00066
Si9 0.00000 -0.00133 -0.00076
Si10 0.00453 0.02705 -0.01008
Cu1 -0.00743 0.01153 -0.01132
Cu2 -0.00055 0.00048 0.00001
Cu3 0.00833 0.02366 0.00196
Cu4 0.00062 0.00001 0.00053
Cu5 -0.00034 -0.00033 -0.00027
Cu6 -0.00015 -0.00009 -0.00026
Cu7 -0.00052 0.00014 0.00188
Cu8 -0.00051 0.00008 0.00010
Cu9 0.03806 -0.10581 -0.00094
Cu10 -0.00017 0.00024 0.00027
Cu11 -0.00175 0.01274 0.01074
Cu12 -0.00018 0.00038 -0.00071
Cu13 0.00012 0.00023 0.00011
Cu14 -0.02017 0.01238 -0.00161
Cu15 -0.00040 0.00000 -0.00046
Cu16 0.00000 0.00008 0.00037
Cu17 0.00036 0.00061 -0.00174
Cu18 0.00005 -0.00028 -0.00005
Cu19 -0.00107 0.00441 0.00006
Cu20 -0.00031 0.00021 0.00008
Ga1 0.00095 0.00009 -0.00019
Ga2 -0.00037 -0.00065 0.00088
Sb1 -0.00009 -0.00016 0.00090
Sb2 0.00027 -0.00085 -0.00003
Sb3 0.00010 0.00003 -0.00013
Sb4 -0.00054 -0.00020 -0.00063
Sb5 0.00117 -0.00102 -0.00104
Sb6 0.00049 0.00045 0.00044
Sb7 0.00061 0.00053 0.00019
Sb8 0.00074 -0.00070 -0.00056
Sb9 -0.00032 0.00024 0.00086
Sb10 -0.00107 -0.00103 0.00010
Sb11 -0.00105 -0.00057 0.00043
Sb12 0.00096 0.00018 0.00009
La1 0.00036 0.00022 -0.00059
La2 0.00063 0.00034 -0.00084
La3 0.00027 0.00001 0.00052
La4 0.00013 -0.00019 -0.00049

Cu9 moved by 0.00509 -0.01411 -0.00001; energy -249593.613146
Si1 -0.00121 0.00363 0.00023
Si2 -0.00178 -0.00056 -0.00118
Si3 -0.00056 -0.00015 -0.00023
Si4 0.00040 -0.00246 -0.00048
Si5 0.02128 -0.01870 -0.01034
Si6 -0.00162 0.00231 -0.00028
Si7 0.00247 0.00092 0.00139
Si8 -0.00001 -0.00019 0.00011
Si9 -0.00085 0.00034 -0.00020
Si10 -0.00477 -0.02908 0.01161
Cu1 0.00669 -0.01075 0.01031
Cu2 0.00022 0.00023 0.00025
Cu3 -0.00759 -0.02270 -0.00163
Cu4 0.00074 0.00004 0.00069
Cu5 -0.00036 -0.00021 -0.00045
Cu6 -0.00009 -0.00034 0.00007
Cu7 0.00093 -0.00006 -0.00122
Cu8 0.00003 -0.00025 -0.00010
Cu9 -0.03730 0.10586 -0.00019
Cu10 -0.00013 -0.00001 0.00025
Cu11 0.00127 -0.01331 -0.01157
Cu12 -0.00008 -0.00023 -0.00049
Cu13 -0.00054 0.00012 -0.00019
Cu14 0.02199 -0.01308 0.00219
Cu15 -0.00044 0.00000 -0.00027
Cu16 -0.00003 0.00007 0.00004
Cu17 -0.00032 -0.00060 0.00172
Cu18 -0.00069 0.00007 0.00016
Cu19 0.00163 -0.00441 0.00003
Cu20 -0.00018 0.00022 0.00018
Ga1 -0.00042 0.00015 0.00098
Ga2 0.00062 0.00057 -0.00021
Sb1 0.00094 0.00030 -0.00026
Sb2 0.00005 0.00039 -0.00076
Sb3 -0.00003 -0.00020 0.00069
Sb4 -0.00080 -0.00034 -0.00047
Sb5 -0.00198 0.00061 0.00015
Sb6 0.00046 0.00037 0.00016
Sb7 -0.00051 -0.00011 0.00096
Sb8 0.00002 0.00084 -0.00003
Sb9 0.00014 -0.00035 -0.00001
Sb10 0.00084 0.00131 -0.00088
Sb11 -0.00074 -0.00041 0.00020
Sb12 0.00089 0.00017 0.00029
La1 0.00047 -0.00006 -0.00036
La2 0.00040 -0.00036 -0.00105
La3 0.00020 -0.00001 0.00040
La4 0.00035 0.00042 -0.00022

Cu9 moved by -0.00106 -0.00039 0.01496; energy -249593.613343
Si1 -0.00433 -0.00207 0.02127
Si2 0.00176 0.00025 0.00082
Si3 -0.00042 -0.00023 0.00012
Si4 0.00325 0.00083 0.00589
Si5 -0.01008 0.01097 0.00267
Si6 0.00039 0.00115 0.00041
Si7 0.00318 0.00204 0.00107
Si8 -0.00024 -0.00001 0.00032
Si9 -0.00029 -0.00050 0.00022
Si10 -0.00187 -0.01510 0.00342
Cu1 0.00614 -0.00888 0.00440
Cu2 0.00079 0.00057 -0.00069
Cu3 0.00049 0.00083 -0.00124
Cu4 0.00072 0.00002 0.00041
Cu5 -0.00026 -0.00031 -0.00055
Cu6 -0.00007 -0.00019 -0.00053
Cu7 -0.00132 0.00088 0.00233
Cu8 0.00002 0.00010 0.00180
Cu9 0.00626 0.00188 -0.07808
Cu10 -0.00037 0.00022 0.00045
Cu11 -0.00113 0.01143 0.00446
Cu12 -0.00037 0.00002 -0.00045
Cu13 -0.00056 0.00020 0.00033
Cu14 0.00077 -0.00093 -0.00105
Cu15 -0.00032 0.00007 -0.00081
Cu16 -0.00013 0.00009 0.00041
Cu17 -0.00007 -0.00162 0.00182
Cu18 -0.00053 -0.00029 0.00056
Cu19 0.00002 -0.00013 -0.00054
Cu20 0.00030 0.00028 0.00009
Ga1 0.00165 -0.00083 0.00006
Ga2 0.00009 0.00135 0.00011
Sb1 -0.00110 0.00017 0.00090
Sb2 -0.01079 -0.00493 0.02096
Sb3 -0.00030 -0.00118 0.00035
Sb4 0.00017 0.00004 0.00023
Sb5 -0.00124 -0.00122 0.00046
Sb6 0.00011 0.00050 0.00036
Sb7 -0.00047 -0.00065 0.00075
Sb8 0.00033 0.00087 0.00007
Sb9 -0.00034 0.00081 0.00181
Sb10 0.00812 0.00382 0.00361
Sb11 -0.00082 -0.00054 0.00027
Sb12 0.00101 -0.00007 0.00038
La1 0.00070 0.00010 -0.00045
La2 0.00050 -0.00020 0.00048
La3 0.00016 0.00003 0.00082
La4 0.00049 0.00040 -0.00047

Cu9 moved by 0.00106 0.00039 -0.01496; energy -249593.613447
Si1 0.00338 0.00194 -0.01946
Si2 -0.00112 -0.00084 -0.00038
Si3 -0.00090 -0.00014 -0.00095
Si4 -0.00375 -0.00145 -0.00634
Si5 0.01047 -0.00998 -0.00229
Si6 -0.00126 -0.00114 -0.00034
Si7 -0.00261 -0.00049 -0.00079
Si8 0.00029 -0.00010 0.00045
Si9 -0.00059 -0.00046 -0.00121
Si10 0.00196 0.01448 -0.00282
Cu1 -0.00674 0.00948 -0.00485
Cu2 -0.00114 0.00012 0.00094
Cu3 -0.00036 -0.00138 0.00144
Cu4 0.00064 0.00002 0.00081
Cu5 -0.00044 -0.00023 -0.00017
Cu6 -0.00018 -0.00023 0.00034
Cu7 0.00170 -0.00078 -0.00167
Cu8 -0.00052 -0.00027 -0.00180
Cu9 -0.00492 -0.00163 0.07822
Cu10 0.00006 0.00000 0.00005
Cu11 0.00065 -0.01177 -0.00471
Cu12 0.00011 0.00014 -0.00074
Cu13 0.00012 0.00016 -0.00041
Cu14 -0.00040 0.00099 0.00150
Cu15 -0.00052 -0.00007 0.00008
Cu16 0.00010 0.00006 0.00001
Cu17 0.00011 0.00159 -0.00183
Cu18 -0.00012 0.00008 -0.00045
Cu19 0.00053 0.00013 0.00065
Cu20 -0.00081 0.00014 0.00017
Ga1 -0.00111 0.00104 0.00074
Ga2 0.00016 -0.00140 0.00055
Sb1 0.00196 -0.00004 -0.00028
Sb2 0.01188 0.00476 -0.02371
Sb3 0.00038 0.00102 0.00020
Sb4 -0.00150 -0.00057 -0.00130
Sb5 0.00043 0.00080 -0.00136
Sb6 0.00085 0.00031 0.00024
Sb7 0.00057 0.00108 0.00036
Sb8 0.00044 -0.00074 -0.00062
Sb9 0.00018 -0.00092 -0.00097
Sb10 -0.00881 -0.00369 -0.00466
Sb11 -0.00098 -0.00044 0.00037
Sb12 0.00084 0.00042 0.00001
La1 0.00013 0.00007 -0.00050
La2 0.00053 0.00018 -0.00233
La3 0.00030 -0.00004 0.00009
La4 -0.00002 -0.00017 -0.00024

Cu10 moved by 0.01500 0.00000 0.00001; energy -249593.613744
Si1 0.00026 0.00128 -0.00016
Si2 0.00067 -0.00058 -0.00489
Si3 -0.00035 -0.00023 0.00001
Si4 -0.00005 -0.00040 -0.00061
Si5 0.00034 0.00002 -0.00028
Si6 0.00158 -0.00043 -0.00199
Si7 0.00018 0.00145 0.00003
Si8 -0.00026 -0.00016 0.00056
Si9 -0.00016 -0.00041 0.00031
Si10 0.00043 0.00026 0.00054
Cu1 -0.00022 -0.00002 -0.00039
Cu2 -0.00010 0.00029 0.00007
Cu3 0.00018 -0.00034 -0.00016
Cu4 0.00113 0.00004 0.00050
Cu5 -0.00046 -0.00040 -0.00041
Cu6 -0.00012 -0.00024 -0.00005
Cu7 0.00827 0.00292 0.00630
Cu8 -0.00112 -0.00205 -0.00108
Cu9 0.00028 -0.00004 -0.00052
Cu10 -0.03347 0.00989 -0.00222
Cu11 -0.00022 0.00013 -0.00016
Cu12 -0.00108 0.00050 0.00007
Cu13 -0.00018 0.00021 -0.00001
Cu14 0.00024 -0.00002 0.00021
Cu15 -0.00040 0.00008 -0.00042
Cu16 0.00006 0.00016 0.00024
Cu17 0.00009 0.00057 -0.00016
Cu18 0.00304 -0.00882 0.00717
Cu19 0.00028 -0.00008 0.00037
Cu20 -0.00015 -0.00063 0.00080
Ga1 0.00023 0.00001 0.00051
Ga2 0.00020 -0.00008 0.00037
Sb1 0.00709 -0.00253 0.00036
Sb2 0.00014 -0.00025 -0.00049
Sb3 -0.00010 0.00001 0.00044
Sb4 0.00153 0.00263 -0.00193
Sb5 -0.00022 -0.00020 -0.00042
Sb6 0.00057 -0.00001 0.00099
Sb7 0.00038 0.00254 0.00065
Sb8 0.00028 0.00008 -0.00026
Sb9 -0.00012 -0.00020 0.00035
Sb10 0.00035 0.00050 -0.00017
Sb11 0.00588 -0.00686 -0.00816
Sb12 0.00220 0.00049 -0.00092
La1 -0.00029 0.00048 -0.00050
La2 0.00054 0.00011 -0.00118
La3 0.00241 0.00037 0.00707
La4 0.00023 -0.00001 -0.00040

Cu10 moved by -0.01500 0.00000 -0.00001; energy -249593.613721
Si1 -0.00044 -0.00114 0.00014
Si2 -0.00024 -0.00009 0.00537
Si3 -0.00096 -0.00015 -0.00085
Si4 -0.00074 -0.00032 0.00019
Si5 0.00035 0.00066 0.00071
Si6 -0.00244 0.00046 0.00208
Si7 0.00033 0.00011 0.00018
Si8 0.00031 0.00005 0.00021
Si9 -0.00073 -0.00056 -0.00131
Si10 -0.00031 -0.00044 0.00013
Cu1 -0.00009 0.00022 0.00008
Cu2 -0.00023 0.00040 0.00022
Cu3 -0.00001 0.00000 0.00039
Cu4 0.00022 0.00000 0.00071
Cu5 -0.00024 -0.00014 -0.00030
Cu6 -0.00012 -0.00019 -0.00014
Cu7 -0.00830 -0.00307 -0.00622
Cu8 0.00059 0.00200 0.00115
Cu9 0.00019 -0.00003 -0.00009
Cu10 0.03321 -0.01007 0.00280
Cu11 -0.00030 0.00002 0.00006
Cu12 0.00105 -0.00027 -0.00129
Cu13 -0.00025 0.00016 -0.00005
Cu14 0.00029 -0.00005 0.00025
Cu15 -0.00045 -0.00008 -0.00031
Cu16 -0.00009 -0.00001 0.00018
Cu17 -0.00008 -0.00055 0.00008
Cu18 -0.00371 0.00886 -0.00727
Cu19 0.00026 0.00008 -0.00027
Cu20 -0.00038 0.00104 -0.00055
Ga1 0.00030 0.00021 0.00031
Ga2 0.00005 0.00001 0.00033
Sb1 -0.00566 0.00225 0.00039
Sb2 0.00025 -0.00016 -0.00039
Sb3 0.00016 -0.00019 0.00013
Sb4 -0.00277 -0.00305 0.00075
Sb5 -0.00059 -0.00021 -0.00047
Sb6 0.00037 0.00083 -0.00040
Sb7 -0.00021 -0.00201 0.00055
Sb8 0.00049 0.00004 -0.00028
Sb9 -0.00007 0.00009 0.00049
Sb10 -0.00068 -0.00025 -0.00065
Sb11 -0.00785 0.00630 0.00918
Sb12 -0.00035 -0.00015 0.00130
La1 0.00113 -0.00035 -0.00045
La2 0.00049 -0.00013 -0.00073
La3 -0.00197 -0.00035 -0.00602
La4 0.00024 0.00023 -0.00030

Cu10 moved by -0.00509 0.01411 0.00001; energy -249593.613365
Si1 0.00005 0.00095 0.00032
Si2 0.00015 -0.00023 0.00017
Si3 -0.00056 -0.00006 -0.00049
Si4 -0.00092 -0.00008 0.00099
Si5 0.00053 0.00057 0.00035
Si6 -0.00104 0.00013 -0.00020
Si7 0.00070 -0.00049 0.00014
Si8 0.00004 0.00016 0.00048
Si9 -0.00006 -0.00022 -0.00190
Si10 -0.00013 -0.00033 0.00019
Cu1 -0.00012 0.00005 -0.00010
Cu2 -0.00017 0.00036 0.00022
Cu3 0.00002 0.00027 0.00007
Cu4 0.00041 0.00002 0.00039
Cu5 -0.00037 -0.00023 -0.00032
Cu6 -0.00013 -0.00026 -0.00007
Cu7 0.00038 -0.00058 -0.00002
Cu8 -0.00109 0.01472 0.01108
Cu9 0.00017 0.00007 -0.00013
Cu10 0.02093 -0.08116 0.00597
Cu11 -0.00030 0.00034 -0.00006
Cu12 0.00030 -0.00108 -0.00087
Cu13 -0.00027 0.00032 -0.00011
Cu14 0.00026 0.00006 0.00026
Cu15 -0.00038 -0.00004 -0.00045
Cu16 -0.00008 0.00009 0.00025
Cu17 0.00016 -0.00042 0.00022
Cu18 -0.01088 0.01520 -0.01420
Cu19 0.00030 -0.00002 0.00004
Cu20 -0.00126 0.00266 -0.00020
Ga1 0.00024 0.00026 0.00031
Ga2 0.00010 0.00005 0.00037
Sb1 -0.00552 0.00359 0.00035
Sb2 0.00012 -0.00011 -0.00045
Sb3 0.00001 -0.00015 0.00010
Sb4 0.00424 0.02392 -0.01619
Sb5 -0.00043 -0.00020 -0.00017
Sb6 0.00034 0.00083 0.00027
Sb7 0.00464 0.01114 0.00116
Sb8 0.00057 0.00005 -0.00026
Sb9 -0.00010 0.00007 0.00041
Sb10 -0.00025 -0.00014 -0.00053
Sb11 -0.01264 0.00960 0.01283
Sb12 0.00021 0.00046 0.00066
La1 0.00035 0.00039 -0.00016
La2 0.00054 -0.00006 -0.00100
La3 0.00077 -0.00055 0.00051
La4 0.00019 0.00010 -0.00022

Cu10 moved by 0.00509 -0.01411 -0.00001; energy -249593.613347
Si1 -0.00024 -0.00081 -0.00030
Si2 0.00042 -0.00041 0.00040
Si3 -0.00076 -0.00032 -0.00036
Si4 0.00015 -0.00068 -0.00144
Si5 0.00016 0.00012 0.00008
Si6 0.00017 -0.00013 0.00029
Si7 -0.00019 0.00205 0.00006
Si8 0.00002 -0.00027 0.00029
Si9 -0.00083 -0.00071 0.00088
Si10 0.00025 0.00015 0.00048
Cu1 -0.00019 0.00015 -0.00021
Cu2 -0.00016 0.00033 0.00006
Cu3 0.00015 -0.00061 0.00016
Cu4 0.00095 0.00001 0.00082
Cu5 -0.00033 -0.00031 -0.00039
Cu6 -0.00011 -0.00016 -0.00012
Cu7 0.00010 0.00067 0.00068
Cu8 0.00059 -0.01583 -0.01186
Cu9 0.00029 -0.00015 -0.00048
Cu10 -0.02049 0.08176 -0.00575
Cu11 -0.00021 -0.00018 -0.00004
Cu12 -0.00052 0.00124 -0.00034
Cu13 -0.00016 0.00005 0.00005
Cu14 0.00027 -0.00013 0.00018
Cu15 -0.00047 0.00004 -0.00028
Cu16 0.00005 0.00006 0.00018
Cu17 -0.00017 0.00041 -0.00030
Cu18 0.00957 -0.01458 0.01338
Cu19 0.00024 0.00001 0.00006
Cu20 0.00076 -0.00226 0.00049
Ga1 0.00029 -0.00004 0.00050
Ga2 0.00015 -0.00011 0.00031
Sb1 0.00687 -0.00372 0.00040
Sb2 0.00026 -0.00030 -0.00043
Sb3 0.00006 -0.00003 0.00047
Sb4 -0.00586 -0.02574 0.01603
Sb5 -0.00038 -0.00021 -0.00072
Sb6 0.00062 -0.00002 0.00032
Sb7 -0.00416 -0.01002 0.00013
Sb8 0.00020 0.00007 -0.00029
Sb9 -0.00009 -0.00018 0.00042
Sb10 -0.00008 0.00039 -0.00029
Sb11 0.01023 -0.00997 -0.01147
Sb12 0.00162 -0.00013 -0.00027
La1 0.00050 -0.00023 -0.00079
La2 0.00049 0.00004 -0.00091
La3 -0.00030 0.00056 0.00041
La4 0.00028 0.00013 -0.00048

Cu10 moved by -0.00106 -0.00039 0.01496; energy -249593.613336
Si1 0.00036 0.00096 0.00006
Si2 -0.01049 -0.00388 0.03705
Si3 -0.00098 -0.00053 -0.00055
Si4 -0.00078 0.00012 0.00045
Si5 0.00060 0.00024 -0.00006
Si6 -0.00114 -0.00079 0.00328
Si7 0.00041 0.00093 0.00012
Si8 0.00015 0.00024 0.00098
Si9 -0.00055 -0.00102 0.00055
Si10 0.00045 0.00004 0.00059
Cu1 -0.00042 0.00020 0.00013
Cu2 -0.00019 0.00043 0.00009
Cu3 0.00032 -0.00003 -0.00104
Cu4 0.00068 -0.00028 0.00063
Cu5 -0.00041 -0.00027 -0.00026
Cu6 -0.00003 -0.00017 0.00001
Cu7 0.00812 0.00333 0.00481
Cu8 -0.00078 0.01137 0.00423
Cu9 0.00027 -0.00002 -0.00009
Cu10 -0.00029 0.00703 -0.08821
Cu11 -0.00034 -0.00010 0.00032
Cu12 0.00002 0.00028 -0.00092
Cu13 -0.00011 0.00015 -0.00021
Cu14 0.00036 -0.00010 0.00013
Cu15 -0.00045 -0.00002 -0.00043
Cu16 -0.00006 0.00004 0.00052
Cu17 -0.00035 -0.00065 0.00011
Cu18 0.00764 -0.01169 0.00587
Cu19 0.00014 -0.00005 0.00011
Cu20 0.00014 0.00068 -0.00128
Ga1 0.00025 0.00010 0.00045
Ga2 0.00015 -0.00002 0.00028
Sb1 0.00121 0.00080 -0.00010
Sb2 0.00036 0.00002 -0.00016
Sb3 0.00001 -0.00011 0.00037
Sb4 -0.00515 -0.01468 0.01088
Sb5 0.00002 -0.00016 -0.00143
Sb6 0.00142 0.00056 0.00060
Sb7 0.00059 -0.00032 0.00005
Sb8 0.00043 -0.00004 -0.00012
Sb9 -0.00012 0.00000 0.00047
Sb10 -0.00053 0.00008 -0.00046
Sb11 -0.00960 0.00480 0.00885
Sb12 -0.00016 0.00034 0.00228
La1 0.00086 -0.00006 -0.00004
La2 0.00068 -0.00030 -0.00140
La3 0.00715 0.00221 0.01346
La4 0.00016 0.00034 -0.00095

Cu10 moved by 0.00106 0.00039 -0.01496; energy -249593.613284
Si1 -0.00055 -0.00082 -0.00006
Si2 0.01151 0.00337 -0.04003
Si3 -0.00034 0.00016 -0.00031
Si4 0.00002 -0.00085 -0.00091
Si5 0.00008 0.00045 0.00050
Si6 0.00033 0.00081 -0.00322
Si7 0.00009 0.00062 0.00008
Si8 -0.00009 -0.00035 -0.00020
Si9 -0.00033 0.00007 -0.00158
Si10 -0.00034 -0.00024 0.00009
Cu1 0.00011 0.00000 -0.00044
Cu2 -0.00014 0.00027 0.00020
Cu3 -0.00013 -0.00031 0.00129
Cu4 0.00068 0.00030 0.00061
Cu5 -0.00030 -0.00028 -0.00044
Cu6 -0.00021 -0.00025 -0.00020
Cu7 -0.00804 -0.00337 -0.00440
Cu8 0.00032 -0.01203 -0.00435
Cu9 0.00019 -0.00006 -0.00051
Cu10 0.00046 -0.00659 0.09157
Cu11 -0.00018 0.00025 -0.00042
Cu12 -0.00027 -0.00013 -0.00029
Cu13 -0.00032 0.00022 0.00014
Cu14 0.00018 0.00003 0.00032
Cu15 -0.00041 0.00002 -0.00029
Cu16 0.00003 0.00010 -0.00009
Cu17 0.00037 0.00064 -0.00019
Cu18 -0.00862 0.01195 -0.00591
Cu19 0.00040 0.00005 -0.00002
Cu20 -0.00062 -0.00026 0.00152
Ga1 0.00029 0.00012 0.00037
Ga2 0.00010 -0.00004 0.00040
Sb1 -0.00034 -0.00067 0.00074
Sb2 0.00003 -0.00043 -0.00071
Sb3 0.00005 -0.00007 0.00020
Sb4 0.00369 0.01345 -0.01169
Sb5 -0.00082 -0.00025 0.00053
Sb6 -0.00047 0.00024 0.00000
Sb7 -0.00050 0.00072 0.00113
Sb8 0.00035 0.00016 -0.00041
Sb9 -0.00007 -0.00010 0.00037
Sb10 0.00018 0.00016 -0.00037
Sb11 0.00737 -0.00531 -0.00786
Sb12 0.00200 0.00000 -0.00189
La1 -0.00003 0.00021 -0.00089
La2 0.00035 0.00028 -0.00051
La3 -0.00641 -0.00212 -0.01210
La4 0.00031 -0.00011 0.00025

Cu11 moved by 0.01500 0.00000 0.00001; energy -249593.613441
Si1 0.00027 -0.00028 -0.00023
Si2 0.00059 0.00016 0.00036
Si3 -0.00040 -0.00014 -0.00032
Si4 0.00010 0.00075 -0.00085
Si5 0.00056 0.00126 0.00024
Si6 -0.00026 0.00060 0.00073
Si7 0.00000 0.00018 -0.00073
Si8 0.00019 0.00010 0.00036
Si9 0.00192 -0.00110 -0.00224
Si10 0.00158 0.00036 -0.00519
Cu1 0.00020 -0.00082 -0.00031
Cu2 -0.00077 -0.00023 0.00112
Cu3 0.00013 -0.00002 0.00017
Cu4 0.00055 -0.00002 0.00058
Cu5 -0.00026 -0.00016 -0.00032
Cu6 -0.00049 -0.00003 0.00008
Cu7 0.00033 0.00008 0.00021
Cu8 -0.00016 -0.00001 0.00006
Cu9 -0.00178 -0.00244 -0.00144
Cu10 -0.00011 0.00009 0.00017
Cu11 -0.06750 0.00390 -0.00780
Cu12 -0.00005 0.00004 -0.00047
Cu13 0.00933 0.00551 0.01420
Cu14 0.00880 0.00372 0.00838
Cu15 -0.00048 -0.00001 -0.00048
Cu16 -0.00011 -0.00022 0.00087
Cu17 0.00000 -0.00021 -0.00054
Cu18 -0.00020 -0.00018 0.00048
Cu19 0.00334 -0.00739 0.00706
Cu20 -0.00028 0.00016 -0.00015
Ga1 -0.00241 0.00002 -0.00024
Ga2 -0.00118 0.00081 -0.00428
Sb1 0.00064 0.00011 0.00058
Sb2 0.00303 0.00452 -0.00039
Sb3 0.00186 0.00044 -0.00010
Sb4 -0.00062 -0.00034 -0.00072
Sb5 0.00351 0.00783 -0.00162
Sb6 0.00068 0.00033 0.00014
Sb7 0.00023 0.00014 0.00079
Sb8 0.01698 -0.00913 -0.00671
Sb9 0.00040 0.00014 0.00096
Sb10 0.02023 -0.00860 -0.00137
Sb11 -0.00092 -0.00058 0.00046
Sb12 0.00088 0.00003 0.00035
La1 0.00034 0.00001 -0.00049
La2 0.00054 -0.00001 -0.00133
La3 0.00022 0.00012 0.00061
La4 0.00056 0.00055 -0.00061

Cu11 moved by -0.01500 0.00000 -0.00001; energy -249593.613509
Si1 -0.00044 0.00044 0.00023
Si2 0.00001 -0.00079 0.00008
Si3 -0.00092 -0.00023 -0.00051
Si4 -0.00090 -0.00146 0.00042
Si5 0.00016 -0.00057 0.00019
Si6 -0.00058 -0.00059 -0.00065
Si7 0.00053 0.00137 0.00094
Si8 -0.00014 -0.00021 0.00042
Si9 -0.00281 0.00008 0.00127
Si10 -0.00126 -0.00049 0.00585
Cu1 -0.00051 0.00103 0.00000
Cu2 0.00042 0.00092 -0.00084
Cu3 0.00005 -0.00035 0.00005
Cu4 0.00081 0.00007 0.00064
Cu5 -0.00044 -0.00039 -0.00039
Cu6 0.00024 -0.00038 -0.00028
Cu7 0.00007 0.00000 0.00040
Cu8 -0.00032 -0.00016 -0.00004
Cu9 0.00228 0.00222 0.00075
Cu10 -0.00019 0.00014 0.00033
Cu11 0.06764 -0.00343 0.00833
Cu12 -0.00020 0.00012 -0.00073
Cu13 -0.01024 -0.00546 -0.01504
Cu14 -0.00781 -0.00354 -0.00736
Cu15 -0.00038 0.00001 -0.00024
Cu16 0.00010 0.00036 -0.00046
Cu17 0.00001 0.00020 0.00048
Cu18 -0.00045 -0.00003 -0.00035
Cu19 -0.00281 0.00718 -0.00676
Cu20 -0.00022 0.00026 0.00041
Ga1 0.00296 0.00022 0.00107
Ga2 0.00139 -0.00086 0.00507
Sb1 0.00021 0.00004 0.00007
Sb2 -0.00278 -0.00495 -0.00052
Sb3 -0.00176 -0.00063 0.00064
Sb4 -0.00070 -0.00020 -0.00037
Sb5 -0.00434 -0.00845 0.00072
Sb6 0.00028 0.00048 0.00046
Sb7 -0.00011 0.00026 0.00038
Sb8 -0.01550 0.00861 0.00559
Sb9 -0.00060 -0.00023 -0.00015
Sb10 -0.02196 0.00977 0.00056
Sb11 -0.00087 -0.00039 0.00016
Sb12 0.00097 0.00032 0.00002
La1 0.00048 0.00015 -0.00046
La2 0.00047 0.00000 -0.00057
La3 0.00025 -0.00012 0.00031
La4 -0.00008 -0.00032 -0.00008

Cu11 moved by -0.00509 0.01411 0.00001; energy -249593.613377
Si1 -0.00057 0.00023 0.00045
Si2 -0.00002 -0.00036 0.00008
Si3 -0.00077 -0.00018 -0.00044
Si4 -0.00029 0.00090 0.00010
Si5 0.00090 -0.00173 0.00049
Si6 -0.00009 0.00011 -0.00107
Si7 0.00053 0.00126 0.00032
Si8 0.00008 -0.00004 0.00039
Si9 -0.00095 -0.00063 -0.00081
Si10 0.00018 -0.00044 0.00038
Cu1 -0.00116 0.00358 -0.00006
Cu2 -0.00033 -0.00103 0.00040
Cu3 0.00030 -0.00112 0.00021
Cu4 0.00074 -0.00012 0.00065
Cu5 -0.00021 -0.00036 -0.00034
Cu6 -0.00011 -0.00019 -0.00013
Cu7 0.00011 0.00016 0.00042
Cu8 -0.00024 0.00000 0.00019
Cu9 -0.00040 0.01368 0.01162
Cu10 -0.00012 0.00040 0.00012
Cu11 0.02604 -0.07562 0.00032
Cu12 -0.00011 0.00008 -0.00064
Cu13 0.00156 -0.00297 -0.00030
Cu14 0.00095 -0.00122 0.00008
Cu15 -0.00043 -0.00003 -0.00044
Cu16 -0.00007 0.00004 0.00025
Cu17 -0.00003 0.00037 -0.00004
Cu18 -0.00036 -0.00001 -0.00003
Cu19 -0.00842 0.01141 -0.01155
Cu20 -0.00033 0.00017 0.00027
Ga1 0.00068 -0.00117 0.00063
Ga2 0.00192 -0.00466 -0.00014
Sb1 0.00031 0.00029 0.00033
Sb2 0.00675 0.02121 -0.00899
Sb3 0.00032 -0.00007 0.00055
Sb4 -0.00093 -0.00017 -0.00064
Sb5 0.00805 0.01849 -0.00090
Sb6 0.00035 0.00073 0.00042
Sb7 -0.00003 0.00027 0.00059
Sb8 -0.01612 0.00999 0.00765
Sb9 -0.00060 0.00042 0.00020
Sb10 -0.01887 0.00884 0.00000
Sb11 -0.00070 -0.00047 0.00044
Sb12 0.00087 0.00021 0.00014
La1 0.00039 0.00009 -0.00047
La2 0.00096 -0.00025 -0.00148
La3 0.00028 0.00005 0.00045
La4 -0.00001 -0.00016 0.00033

Cu11 moved by 0.00509 -0.01411 -0.00001; energy -249593.613387
Si1 0.00037 -0.00003 -0.00042
Si2 0.00063 -0.00027 0.00036
Si3 -0.00054 -0.00020 -0.00039
Si4 -0.00048 -0.00160 -0.00053
Si5 -0.00020 0.00242 -0.00002
Si6 -0.00074 -0.00015 0.00119
Si7 -0.00002 0.00028 -0.00010
Si8 -0.00002 -0.00006 0.00039
Si9 0.00009 -0.00034 -0.00019
Si10 0.00001 0.00027 0.00008
Cu1 0.00086 -0.00338 -0.00025
Cu2 -0.00002 0.00172 -0.00008
Cu3 -0.00011 0.00076 0.00004
Cu4 0.00062 0.00017 0.00056
Cu5 -0.00049 -0.00019 -0.00036
Cu6 -0.00014 -0.00023 -0.00007
Cu7 0.00029 -0.00008 0.00021
Cu8 -0.00024 -0.00017 -0.00018
Cu9 0.00084 -0.01300 -0.01149
Cu10 -0.00019 -0.00017 0.00038
Cu11 -0.02670 0.07575 -0.00082
Cu12 -0.00014 0.00008 -0.00057
Cu13 -0.00187 0.00336 0.00033
Cu14 -0.00053 0.00112 0.00031
Cu15 -0.00042 0.00003 -0.00029
Cu16 0.00004 0.00009 0.00016
Cu17 0.00003 -0.00039 -0.00003
Cu18 -0.00029 -0.00020 0.00015
Cu19 0.00946 -0.01205 0.01242
Cu20 -0.00016 0.00025 -0.00002
Ga1 -0.00008 0.00141 0.00025
Ga2 -0.00170 0.00459 0.00101
Sb1 0.00055 -0.00014 0.00031
Sb2 -0.00608 -0.02068 0.00751
Sb3 -0.00020 -0.00013 -0.00002
Sb4 -0.00039 -0.00036 -0.00046
Sb5 -0.00942 -0.01994 -0.00004
Sb6 0.00060 0.00008 0.00018
Sb7 0.00015 0.00014 0.00058
Sb8 0.01773 -0.01037 -0.00877
Sb9 0.00042 -0.00049 0.00064
Sb10 0.01749 -0.00814 -0.00089
Sb11 -0.00108 -0.00051 0.00019
Sb12 0.00098 0.00014 0.00023
La1 0.00043 0.00006 -0.00048
La2 0.00005 0.00024 -0.00043
La3 0.00018 -0.00004 0.00046
La4 0.00048 0.00037 -0.00103

Cu11 moved by -0.00106 -0.00039 0.01496; energy -249593.613324
Si1 -0.00011 0.00053 0.00004
Si2 0.00037 -0.00061 0.00050
Si3 -0.00081 -0.00038 -0.00023
Si4 0.00012 0.00046 0.00005
Si5 0.00079 0.00058 0.00036
Si6 -0.00025 -0.00046 0.00068
Si7 0.00008 0.00094 -0.00028
Si8 0.00020 0.00008 0.00076
Si9 -0.00106 -0.00132 0.00180
Si10 -0.01069 -0.00411 0.03313
Cu1 -0.00030 0.00021 -0.00101
Cu2 -0.00052 0.00083 -0.00043
Cu3 0.00038 -0.00027 0.00013
Cu4 0.00068 0.00003 0.00037
Cu5 -0.00044 -0.00022 -0.00026
Cu6 0.00024 -0.00022 0.00007
Cu7 0.00028 0.00006 0.00024
Cu8 -0.00033 -0.00005 0.00050
Cu9 -0.00041 0.01154 0.00436
Cu10 -0.00026 0.00006 0.00062
Cu11 -0.00367 -0.00040 -0.08547
Cu12 -0.00019 0.00007 -0.00099
Cu13 0.01175 0.00386 0.00984
Cu14 0.01121 0.00413 0.00698
Cu15 -0.00017 0.00004 -0.00038
Cu16 -0.00028 0.00002 0.00084
Cu17 0.00039 0.00018 -0.00088
Cu18 -0.00034 -0.00018 0.00010
Cu19 0.00745 -0.00970 0.00510
Cu20 -0.00041 0.00015 0.00039
Ga1 0.00160 0.00058 0.00066
Ga2 0.00076 -0.00006 0.02146
Sb1 -0.00029 -0.00014 0.00116
Sb2 -0.00348 -0.01217 0.00106
Sb3 -0.00065 -0.00045 0.00081
Sb4 -0.00036 -0.00010 -0.00030
Sb5 -0.00212 -0.00143 -0.00149
Sb6 0.00053 0.00039 0.00050
Sb7 0.00036 0.00039 -0.00021
Sb8 -0.00963 0.00704 0.00186
Sb9 0.00009 0.00013 0.00016
Sb10 -0.00193 -0.00011 -0.00167
Sb11 -0.00079 -0.00048 0.00019
Sb12 0.00089 0.00026 0.00021
La1 0.00031 0.00054 -0.00057
La2 0.00005 0.00017 -0.00137
La3 0.00048 -0.00027 0.00050
La4 0.00049 -0.00012 0.00015

Cu11 moved by 0.00106 0.00039 -0.01496; energy -249593.613374
Si1 -0.00008 -0.00037 0.00000
Si2 0.00026 -0.00001 -0.00008
Si3 -0.00050 0.00001 -0.00060
Si4 -0.00089 -0.00118 -0.00048
Si5 -0.00010 0.00011 0.00009
Si6 -0.00060 0.00048 -0.00054
Si7 0.00044 0.00060 0.00049
Si8 -0.00014 -0.00020 0.00000
Si9 0.00014 0.00035 -0.00278
Si10 0.01029 0.00375 -0.02966
Cu1 -0.00001 -0.00001 0.00070
Cu2 0.00017 -0.00013 0.00071
Cu3 -0.00023 -0.00009 0.00011
Cu4 0.00069 0.00002 0.00085
Cu5 -0.00026 -0.00033 -0.00046
Cu6 -0.00049 -0.00020 -0.00027
Cu7 0.00011 0.00002 0.00038
Cu8 -0.00015 -0.00013 -0.00050
Cu9 0.00082 -0.01116 -0.00484
Cu10 -0.00004 0.00017 -0.00012
Cu11 0.00301 0.00049 0.08418
Cu12 -0.00006 0.00008 -0.00021
Cu13 -0.01284 -0.00373 -0.01031
Cu14 -0.01025 -0.00404 -0.00625
Cu15 -0.00069 -0.00005 -0.00034
Cu16 0.00027 0.00012 -0.00045
Cu17 -0.00040 -0.00020 0.00080
Cu18 -0.00033 -0.00003 0.00003
Cu19 -0.00665 0.00930 -0.00486
Cu20 -0.00009 0.00026 -0.00013
Ga1 -0.00101 -0.00033 0.00017
Ga2 -0.00025 0.00012 -0.02234
Sb1 0.00114 0.00029 -0.00051
Sb2 0.00390 0.01208 -0.00194
Sb3 0.00074 0.00024 -0.00032
Sb4 -0.00096 -0.00044 -0.00079
Sb5 0.00138 0.00112 0.00057
Sb6 0.00042 0.00042 0.00010
Sb7 -0.00023 0.00002 0.00140
Sb8 0.01067 -0.00715 -0.00243
Sb9 -0.00032 -0.00022 0.00065
Sb10 0.00171 0.00031 0.00081
Sb11 -0.00099 -0.00049 0.00044
Sb12 0.00096 0.00010 0.00016
La1 0.00051 -0.00039 -0.00038
La2 0.00098 -0.00016 -0.00057
La3 -0.00003 0.00028 0.00041
La4 0.00000 0.00033 -0.00087

Cu12 moved by 0.01500 0.00000 0.00001; energy -249593.613348
Si1 0.00025 0.00074 -0.00035
Si2 0.00348 -0.00017 0.00109
Si3 -0.00063 -0.00004 -0.00047
Si4 -0.00006 -0.00056 -0.00058
Si5 0.00034 -0.00009 -0.00066
Si6 -0.00287 -0.00076 0.00870
Si7 0.00141 0.00171 0.00022
Si8 0.00015 -0.00028 -0.00004
Si9 -0.00044 -0.00034 -0.00059
Si10 0.00002 0.00029 0.00084
Cu1 -0.00012 0.00008 -0.00012
Cu2 -0.00021 0.00045 -0.00003
Cu3 0.00047 0.00011 0.00078
Cu4 0.00068 0.00009 0.00039
Cu5 -0.00027 -0.00025 -0.00064
Cu6 -0.00012 -0.00018 -0.00006
Cu7 0.00553 -0.00948 -0.00630
Cu8 0.00087 0.00110 0.00027
Cu9 0.00026 -0.00008 -0.00055
Cu10 -0.00133 0.00013 0.00031
Cu11 -0.00018 0.00012 -0.00011
Cu12 -0.07673 0.01067 -0.00813
Cu13 -0.00022 -0.00001 0.00000
Cu14 0.00040 -0.00002 0.00024
Cu15 -0.00056 -0.00009 -0.00051
Cu16 0.00004 0.00008 0.00008
Cu17 -0.00140 -0.00056 0.00132
Cu18 0.02105 0.00749 -0.01324
Cu19 0.00049 -0.00008 0.00080
Cu20 0.00047 0.00046 0.00027
Ga1 0.00022 0.00005 0.00040
Ga2 0.00020 0.00009 0.00033
Sb1 -0.00175 0.00668 -0.00162
Sb2 0.00014 -0.00030 -0.00071
Sb3 0.00016 -0.00004 0.00018
Sb4 -0.00093 -0.00047 -0.00064
Sb5 -0.00040 -0.00022 -0.00047
Sb6 0.00019 0.00038 -0.00011
Sb7 0.02468 -0.02668 -0.00902
Sb8 0.00032 0.00014 -0.00044
Sb9 0.00003 -0.00005 0.00048
Sb10 -0.00007 0.00010 -0.00002
Sb11 0.02382 0.00854 0.03052
Sb12 0.00145 0.00038 -0.00014
La1 0.00027 0.00011 0.00052
La2 0.00048 -0.00005 -0.00072
La3 0.00018 0.00066 -0.00129
La4 0.00026 0.00016 -0.00019

Cu12 moved by -0.01500 0.00000 -0.00001; energy -249593.613477
Si1 -0.00044 -0.00061 0.00032
Si2 -0.00284 -0.00048 -0.00057
Si3 -0.00067 -0.00034 -0.00037
Si4 -0.00073 -0.00016 0.00016
Si5 0.00037 0.00078 0.00112
Si6 0.00228 0.00084 -0.00855
Si7 -0.00091 -0.00018 0.00000
Si8 -0.00008 0.00017 0.00083
Si9 -0.00039 -0.00062 -0.00041
Si10 0.00010 -0.00046 -0.00016
Cu1 -0.00019 0.00012 -0.00020
Cu2 -0.00012 0.00024 0.00032
Cu3 -0.00031 -0.00046 -0.00057
Cu4 0.00068 -0.00006 0.00082
Cu5 -0.00043 -0.00029 -0.00007
Cu6 -0.00012 -0.00024 -0.00013
Cu7 -0.00504 0.00921 0.00663
Cu8 -0.00134 -0.00129 -0.00027
Cu9 0.00021 0.00001 -0.00007
Cu10 0.00081 0.00002 0.00017
Cu11 -0.00032 0.00004 0.00000
Cu12 0.07542 -0.01262 0.00591
Cu13 -0.00021 0.00038 -0.00006
Cu14 0.00013 -0.00005 0.00023
Cu15 -0.00028 0.00008 -0.00022
Cu16 -0.00007 0.00006 0.00035
Cu17 0.00143 0.00044 -0.00136
Cu18 -0.02060 -0.00715 0.01245
Cu19 0.00005 0.00007 -0.00069
Cu20 -0.00088 -0.00004 -0.00001
Ga1 0.00031 0.00017 0.00042
Ga2 0.00004 -0.00015 0.00036
Sb1 0.00262 -0.00635 0.00224
Sb2 0.00025 -0.00011 -0.00017
Sb3 -0.00008 -0.00014 0.00039
Sb4 -0.00044 -0.00014 -0.00045
Sb5 -0.00041 -0.00019 -0.00042
Sb6 0.00077 0.00044 0.00073
Sb7 -0.02578 0.02859 0.01069
Sb8 0.00046 -0.00002 -0.00009
Sb9 -0.00020 -0.00006 0.00035
Sb10 -0.00026 0.00015 -0.00080
Sb11 -0.02475 -0.00902 -0.02841
Sb12 0.00037 -0.00003 0.00054
La1 0.00057 0.00005 -0.00148
La2 0.00055 0.00003 -0.00121
La3 0.00031 -0.00068 0.00227
La4 0.00021 0.00007 -0.00053

Cu12 moved by -0.00509 0.01411 0.00001; energy -249593.613183
Si1 0.00013 0.00016 -0.00006
Si2 -0.00071 -0.00074 0.00072
Si3 -0.00042 -0.00017 -0.00027
Si4 -0.00079 -0.00022 -0.00031
Si5 0.00066 0.00041 0.00171
Si6 0.00013 -0.00116 0.00017
Si7 0.00070 0.00208 -0.00058
Si8 -0.00019 0.00004 0.00038
Si9 -0.00018 -0.00027 -0.00043
Si10 -0.00016 -0.00034 -0.00106
Cu1 -0.00010 0.00014 -0.00011
Cu2 -0.00021 0.00040 0.00019
Cu3 0.00019 -0.00029 -0.00001
Cu4 0.00065 0.00034 0.00028
Cu5 -0.00043 -0.00028 -0.00030
Cu6 -0.00006 -0.00033 -0.00011
Cu7 -0.01053 0.01219 0.01055
Cu8 0.00017 0.00068 -0.00005
Cu9 0.00017 0.00026 -0.00029
Cu10 0.00055 -0.00093 0.00042
Cu11 -0.00032 0.00006 -0.00004
Cu12 0.03785 -0.09623 -0.00102
Cu13 -0.00024 0.00020 -0.00005
Cu14 0.00018 -0.00006 0.00035
Cu15 -0.00043 0.00003 -0.00037
Cu16 0.00004 -0.00005 0.00022
Cu17 0.00042 0.01515 -0.01000
Cu18 0.00001 -0.00232 -0.00002
Cu19 0.00011 0.00023 -0.00003
Cu20 -0.00088 -0.00038 -0.00006
Ga1 0.00032 0.00016 0.00035
Ga2 0.00012 -0.00020 0.00041
Sb1 0.00380 0.04337 -0.01269
Sb2 0.00014 -0.00036 -0.00038
Sb3 0.00015 -0.00010 0.00018
Sb4 0.00079 0.00027 -0.00109
Sb5 -0.00042 -0.00015 -0.00036
Sb6 0.00031 0.00044 0.00085
Sb7 -0.03292 0.03161 0.01349
Sb8 0.00048 0.00004 -0.00039
Sb9 -0.00006 0.00005 0.00044
Sb10 -0.00035 0.00045 -0.00044
Sb11 -0.00154 -0.00320 0.00131
Sb12 0.00105 -0.00002 -0.00034
La1 0.00050 -0.00054 -0.00014
La2 0.00048 0.00003 -0.00096
La3 0.00067 -0.00048 0.00025
La4 0.00021 0.00006 -0.00030

Cu12 moved by 0.00509 -0.01411 -0.00001; energy -249593.613229
Si1 -0.00031 -0.00001 -0.00003
Si2 0.00135 0.00012 -0.00028
Si3 -0.00089 -0.00021 -0.00058
Si4 -0.00001 -0.00048 -0.00013
Si5 0.00006 0.00024 -0.00130
Si6 -0.00087 0.00121 0.00016
Si7 -0.00017 -0.00052 0.00080
Si8 0.00024 -0.00015 0.00040
Si9 -0.00071 -0.00071 -0.00057
Si10 0.00028 0.00020 0.00171
Cu1 -0.00021 0.00005 -0.00020
Cu2 -0.00012 0.00029 0.00009
Cu3 -0.00002 -0.00006 0.00025
Cu4 0.00071 -0.00029 0.00093
Cu5 -0.00027 -0.00026 -0.00042
Cu6 -0.00018 -0.00009 -0.00008
Cu7 0.01160 -0.01283 -0.01077
Cu8 -0.00065 -0.00085 0.00003
Cu9 0.00029 -0.00034 -0.00035
Cu10 -0.00090 0.00116 0.00009
Cu11 -0.00019 0.00011 -0.00007
Cu12 -0.03571 0.09744 0.00000
Cu13 -0.00019 0.00016 -0.00002
Cu14 0.00036 -0.00001 0.00012
Cu15 -0.00042 -0.00004 -0.00035
Cu16 -0.00007 0.00020 0.00020
Cu17 -0.00037 -0.01426 0.00917
Cu18 -0.00085 0.00204 0.00022
Cu19 0.00042 -0.00023 0.00013
Cu20 0.00047 0.00083 0.00033
Ga1 0.00021 0.00006 0.00047
Ga2 0.00012 0.00014 0.00029
Sb1 -0.00365 -0.04593 0.01404
Sb2 0.00024 -0.00005 -0.00050
Sb3 -0.00007 -0.00007 0.00039
Sb4 -0.00210 -0.00081 0.00001
Sb5 -0.00039 -0.00027 -0.00053
Sb6 0.00065 0.00037 -0.00024
Sb7 0.03078 -0.02964 -0.01168
Sb8 0.00030 0.00008 -0.00014
Sb9 -0.00012 -0.00016 0.00041
Sb10 0.00003 -0.00021 -0.00037
Sb11 -0.00042 0.00215 -0.00087
Sb12 0.00080 0.00036 0.00072
La1 0.00031 0.00071 -0.00078
La2 0.00055 -0.00005 -0.00096
La3 -0.00017 0.00047 0.00069
La4 0.00026 0.00016 -0.00041

Cu12 moved by -0.00106 -0.00039 0.01496; energy -249593.613218
Si1 0.00015 0.00005 0.00020
Si2 0.00113 0.00079 0.00229
Si3 -0.00075 -0.00018 -0.00019
Si4 -0.00100 -0.00081 -0.00037
Si5 0.00057 0.00093 0.00154
Si6 0.01124 0.00431 0.05252
Si7 -0.00103 -0.00033 0.00036
Si8 0.00013 -0.00002 0.00080
Si9 -0.00114 -0.00054 -0.00067
Si10 0.00076 -0.00034 0.00131
Cu1 -0.00007 0.00015 -0.00041
Cu2 -0.00023 0.00047 0.00006
Cu3 0.00050 -0.00011 0.00049
Cu4 0.00070 -0.00014 0.00093
Cu5 -0.00044 -0.00036 -0.00017
Cu6 -0.00004 -0.00018 -0.00019
Cu7 -0.00756 0.01086 0.00559
Cu8 -0.00012 0.00029 0.00007
Cu9 0.00029 -0.00013 -0.00015
Cu10 0.00060 0.00010 -0.00002
Cu11 -0.00013 0.00009 -0.00044
Cu12 -0.00276 -0.00140 -0.10225
Cu13 -0.00021 0.00006 -0.00014
Cu14 0.00033 0.00010 0.00005
Cu15 -0.00050 0.00000 -0.00034
Cu16 0.00006 0.00007 0.00027
Cu17 0.00051 -0.01207 0.00482
Cu18 -0.01485 -0.00582 0.00480
Cu19 -0.00022 -0.00006 -0.00164
Cu20 -0.00140 0.00006 -0.00019
Ga1 0.00038 0.00006 0.00029
Ga2 0.00007 -0.00001 0.00025
Sb1 0.00101 -0.01074 0.00114
Sb2 0.00019 -0.00024 -0.00043
Sb3 0.00004 -0.00010 0.00043
Sb4 -0.00052 -0.00024 0.00012
Sb5 -0.00069 -0.00022 -0.00087
Sb6 0.00047 0.00047 -0.00026
Sb7 -0.00584 0.00816 -0.00088
Sb8 0.00044 0.00008 -0.00005
Sb9 -0.00016 -0.00002 0.00046
Sb10 -0.00020 0.00008 -0.00010
Sb11 0.02281 0.00822 0.02646
Sb12 0.00098 0.00019 -0.00003
La1 -0.00031 0.00007 -0.00040
La2 0.00047 0.00007 -0.00096
La3 -0.00381 -0.00174 0.00617
La4 0.00017 0.00005 -0.00025

Cu12 moved by 0.00106 0.00039 -0.01496; energy -249593.613204
Si1 -0.00032 0.00010 -0.00024
Si2 -0.00059 -0.00143 -0.00182
Si3 -0.00056 -0.00020 -0.00065
Si4 0.00022 0.00010 -0.00006
Si5 0.00014 -0.00026 -0.00116
Si6 -0.01255 -0.00446 -0.05657
Si7 0.00153 0.00187 -0.00015
Si8 -0.00007 -0.00008 0.00000
Si9 0.00028 -0.00043 -0.00034
Si10 -0.00065 0.00017 -0.00069
Cu1 -0.00024 0.00003 0.00009
Cu2 -0.00011 0.00022 0.00022
Cu3 -0.00034 -0.00024 -0.00025
Cu4 0.00066 0.00018 0.00029
Cu5 -0.00026 -0.00019 -0.00054
Cu6 -0.00020 -0.00024 0.00000
Cu7 0.00829 -0.01125 -0.00517
Cu8 -0.00037 -0.00046 -0.00007
Cu9 0.00016 0.00006 -0.00048
Cu10 -0.00089 0.00013 0.00054
Cu11 -0.00038 0.00008 0.00032
Cu12 0.00111 0.00113 0.10470
Cu13 -0.00022 0.00030 0.00008
Cu14 0.00020 -0.00018 0.00042
Cu15 -0.00035 0.00000 -0.00038
Cu16 -0.00008 0.00007 0.00015
Cu17 -0.00055 0.01259 -0.00506
Cu18 0.01471 0.00579 -0.00479
Cu19 0.00074 0.00004 0.00175
Cu20 0.00093 0.00038 0.00045
Ga1 0.00015 0.00016 0.00053
Ga2 0.00017 -0.00005 0.00045
Sb1 -0.00015 0.01086 -0.00064
Sb2 0.00019 -0.00018 -0.00046
Sb3 0.00004 -0.00008 0.00015
Sb4 -0.00081 -0.00031 -0.00123
Sb5 -0.00011 -0.00019 -0.00003
Sb6 0.00050 0.00034 0.00088
Sb7 0.00597 -0.00775 0.00188
Sb8 0.00035 0.00004 -0.00046
Sb9 -0.00003 -0.00009 0.00039
Sb10 -0.00012 0.00017 -0.00070
Sb11 -0.02331 -0.00874 -0.02484
Sb12 0.00088 0.00015 0.00042
La1 0.00112 0.00007 -0.00050
La2 0.00056 -0.00009 -0.00096
La3 0.00410 0.00170 -0.00500
La4 0.00030 0.00018 -0.00046

Cu13 moved by 0.01500 0.00000 0.00001; energy -249593.613288
Si1 -0.00008 0.00069 0.00000
Si2 0.00034 -0.00002 0.00054
Si3 -0.00017 -0.00025 -0.00047
Si4 0.00000 -0.00089 -0.00003
Si5 0.00022 -0.00002 0.00080
Si6 -0.00033 -0.00016 0.00029
Si7 0.00014 0.00075 0.00013
Si8 0.00023 -0.00003 0.00118
Si9 -0.00061 -0.00041 -0.00009
Si10 0.00008 -0.00055 0.00033
Cu1 -0.00068 -0.00030 -0.00061
Cu2 0.00020 -0.00089 0.00015
Cu3 -0.00084 -0.00008 0.00073
Cu4 0.00065 -0.00002 0.00060
Cu5 -0.00016 -0.00026 -0.00031
Cu6 -0.00096 0.00029 0.00022
Cu7 0.00038 0.00000 0.00017
Cu8 -0.00019 -0.00011 -0.00036
Cu9 -0.00002 0.00022 -0.00065
Cu10 -0.00012 0.00007 0.00036
Cu11 0.00976 0.00556 0.01350
Cu12 -0.00012 0.00005 -0.00060
Cu13 -0.10075 -0.01697 0.00549
Cu14 -0.00011 -0.00052 -0.00043
Cu15 -0.00103 0.00046 -0.00027
Cu16 -0.00052 0.00094 -0.00327
Cu17 -0.00015 0.00000 -0.00010
Cu18 -0.00030 -0.00014 -0.00012
Cu19 -0.00014 -0.00057 0.00101
Cu20 -0.00015 0.00023 0.00004
Ga1 0.00139 0.00069 0.00038
Ga2 0.03202 0.01322 -0.00888
Sb1 0.00076 -0.00004 0.00015
Sb2 0.00165 0.00304 -0.00084
Sb3 -0.00184 -0.00270 -0.00056
Sb4 -0.00087 -0.00028 -0.00047
Sb5 0.00338 -0.00677 0.00304
Sb6 0.00056 0.00054 0.00046
Sb7 0.00012 0.00022 0.00070
Sb8 0.05287 0.01759 -0.00929
Sb9 0.00428 -0.00811 0.00841
Sb10 0.00091 -0.00464 -0.00521
Sb11 -0.00086 -0.00048 0.00033
Sb12 0.00105 0.00008 0.00041
La1 0.00030 0.00009 -0.00061
La2 -0.00036 0.00115 -0.00304
La3 0.00008 0.00014 -0.00006
La4 0.00000 -0.00080 -0.00312

Cu13 moved by -0.01500 0.00000 -0.00001; energy -249593.613163
Si1 -0.00010 -0.00054 -0.00001
Si2 0.00026 -0.00060 -0.00010
Si3 -0.00114 -0.00013 -0.00036
Si4 -0.00077 0.00019 -0.00040
Si5 0.00048 0.00070 -0.00036
Si6 -0.00051 0.00017 -0.00021
Si7 0.00036 0.00079 0.00009
Si8 -0.00016 -0.00009 -0.00041
Si9 -0.00027 -0.00055 -0.00092
Si10 0.00004 0.00037 0.00035
Cu1 0.00038 0.00049 0.00031
Cu2 -0.00052 0.00159 0.00014
Cu3 0.00101 -0.00028 -0.00048
Cu4 0.00070 0.00006 0.00062
Cu5 -0.00054 -0.00030 -0.00040
Cu6 0.00069 -0.00073 -0.00044
Cu7 0.00002 0.00007 0.00044
Cu8 -0.00029 -0.00007 0.00038
Cu9 0.00050 -0.00029 0.00006
Cu10 -0.00019 0.00017 0.00015
Cu11 -0.00982 -0.00513 -0.01283
Cu12 -0.00012 0.00011 -0.00061
Cu13 0.10144 0.01727 -0.00653
Cu14 0.00064 0.00046 0.00091
Cu15 0.00016 -0.00045 -0.00047
Cu16 0.00040 -0.00081 0.00370
Cu17 0.00015 -0.00002 0.00003
Cu18 -0.00035 -0.00006 0.00023
Cu19 0.00066 0.00055 -0.00088
Cu20 -0.00034 0.00019 0.00021
Ga1 -0.00086 -0.00050 0.00045
Ga2 -0.02991 -0.01235 0.00864
Sb1 0.00009 0.00019 0.00051
Sb2 -0.00130 -0.00340 -0.00001
Sb3 0.00187 0.00262 0.00121
Sb4 -0.00045 -0.00025 -0.00063
Sb5 -0.00430 0.00624 -0.00384
Sb6 0.00038 0.00027 0.00014
Sb7 -0.00001 0.00018 0.00051
Sb8 -0.05512 -0.01883 0.00993
Sb9 -0.00460 0.00830 -0.00782
Sb10 -0.00118 0.00488 0.00439
Sb11 -0.00091 -0.00049 0.00030
Sb12 0.00079 0.00025 -0.00004
La1 0.00053 0.00007 -0.00036
La2 0.00141 -0.00116 0.00109
La3 0.00038 -0.00013 0.00095
La4 0.00043 0.00100 0.00241

Cu13 moved by -0.00509 0.01411 0.00001; energy -249593.613553
Si1 0.00030 -0.00039 -0.00006
Si2 0.00061 -0.00047 0.00022
Si3 -0.00061 0.00031 -0.00084
Si4 -0.00104 0.00068 -0.00029
Si5 0.00004 0.00186 0.00017
Si6 -0.00050 -0.00063 -0.00014
Si7 0.00002 0.00025 0.00011
Si8 -0.00038 0.00045 0.00081
Si9 -0.00031 -0.00034 -0.00044
Si10 -0.00014 0.00040 0.00029
Cu1 -0.00041 -0.00133 0.00042
Cu2 -0.00145 0.00587 0.00039
Cu3 0.00006 -0.00040 -0.00003
Cu4 0.00071 -0.00001 0.00063
Cu5 -0.00069 -0.00121 -0.00020
Cu6 0.00054 -0.00168 0.00003
Cu7 0.00017 0.00011 0.00038
Cu8 -0.00018 -0.00004 0.00005
Cu9 0.00033 -0.00006 -0.00017
Cu10 -0.00014 0.00028 0.00019
Cu11 0.00151 -0.00306 -0.00066
Cu12 -0.00031 0.00004 -0.00073
Cu13 0.01830 -0.05297 0.00052
Cu14 0.00035 0.00012 0.00038
Cu15 0.00039 -0.00051 -0.00052
Cu16 0.00095 -0.00336 0.00017
Cu17 0.00003 0.00009 0.00002
Cu18 -0.00036 0.00003 0.00014
Cu19 0.00004 0.00016 -0.00016
Cu20 -0.00033 0.00024 0.00023
Ga1 0.00185 0.00083 0.00045
Ga2 -0.00015 -0.00326 0.00028
Sb1 0.00015 0.00052 0.00063
Sb2 0.00363 -0.00082 0.00060
Sb3 -0.00056 0.01617 0.01256
Sb4 -0.00059 -0.00037 -0.00061
Sb5 -0.00547 0.01617 -0.01537
Sb6 0.00052 0.00023 0.00023
Sb7 0.00006 0.00035 0.00048
Sb8 -0.00172 -0.00322 -0.00140
Sb9 -0.01095 0.01391 -0.01354
Sb10 -0.00690 0.01765 0.01559
Sb11 -0.00081 -0.00055 0.00030
Sb12 0.00087 0.00019 0.00020
La1 0.00066 -0.00021 -0.00076
La2 0.00137 -0.00136 -0.00207
La3 0.00038 -0.00036 0.00081
La4 0.00014 -0.00031 0.00072

Cu13 moved by 0.00509 -0.01411 -0.00001; energy -249593.613572
Si1 -0.00050 0.00054 0.00004
Si2 0.00000 -0.00016 0.00022
Si3 -0.00070 -0.00069 0.00000
Si4 0.00029 -0.00138 -0.00014
Si5 0.00066 -0.00118 0.00030
Si6 -0.00036 0.00064 0.00022
Si7 0.00048 0.00129 0.00011
Si8 0.00042 -0.00056 -0.00003
Si9 -0.00056 -0.00063 -0.00057
Si10 0.00026 -0.00058 0.00040
Cu1 0.00005 0.00149 -0.00071
Cu2 0.00116 -0.00516 -0.00010
Cu3 0.00011 0.00003 0.00028
Cu4 0.00065 0.00005 0.00059
Cu5 0.00000 0.00065 -0.00051
Cu6 -0.00084 0.00124 -0.00023
Cu7 0.00023 -0.00003 0.00022
Cu8 -0.00030 -0.00013 -0.00004
Cu9 0.00013 -0.00001 -0.00044
Cu10 -0.00016 -0.00005 0.00032
Cu11 -0.00219 0.00318 0.00044
Cu12 0.00006 0.00011 -0.00047
Cu13 -0.01813 0.05351 -0.00082
Cu14 0.00018 -0.00017 0.00008
Cu15 -0.00125 0.00052 -0.00020
Cu16 -0.00103 0.00349 0.00041
Cu17 -0.00004 -0.00010 -0.00009
Cu18 -0.00029 -0.00023 -0.00003
Cu19 0.00049 -0.00018 0.00027
Cu20 -0.00016 0.00017 0.00002
Ga1 -0.00132 -0.00062 0.00038
Ga2 0.00027 0.00316 0.00043
Sb1 0.00071 -0.00037 0.00003
Sb2 -0.00325 0.00040 -0.00149
Sb3 0.00065 -0.01729 -0.01286
Sb4 -0.00074 -0.00016 -0.00050
Sb5 0.00505 -0.01746 0.01544
Sb6 0.00043 0.00058 0.00036
Sb7 0.00006 0.00005 0.00074
Sb8 0.00277 0.00345 0.00083
Sb9 0.01016 -0.01325 0.01347
Sb10 0.00630 -0.01649 -0.01545
Sb11 -0.00096 -0.00042 0.00033
Sb12 0.00099 0.00014 0.00018
La1 0.00017 0.00036 -0.00022
La2 -0.00032 0.00134 0.00016
La3 0.00008 0.00037 0.00007
La4 0.00030 0.00052 -0.00142

Cu13 moved by -0.00106 -0.00039 0.01496; energy -249593.613409
Si1 -0.00060 0.00039 0.00002
Si2 0.00030 -0.00094 0.00004
Si3 -0.00102 -0.00043 0.00069
Si4 -0.00068 0.00006 0.00139
Si5 0.00075 0.00006 0.00193
Si6 -0.00009 -0.00043 -0.00004
Si7 0.00034 0.00139 -0.00008
Si8 0.00078 0.00029 -0.00188
Si9 0.00007 -0.00076 -0.00090
Si10 -0.00036 0.00018 0.00071
Cu1 0.00083 0.00075 -0.00067
Cu2 -0.00019 0.00065 -0.00093
Cu3 0.00053 -0.00045 0.00035
Cu4 0.00065 -0.00013 0.00016
Cu5 -0.00015 -0.00034 -0.00042
Cu6 -0.00146 -0.00045 -0.00079
Cu7 -0.00005 0.00003 0.00048
Cu8 -0.00012 0.00000 0.00018
Cu9 0.00024 0.00010 0.00010
Cu10 -0.00013 0.00004 0.00007
Cu11 0.01379 0.00477 0.01035
Cu12 -0.00009 0.00008 -0.00071
Cu13 0.01294 0.00576 -0.07088
Cu14 -0.00021 0.00013 0.00024
Cu15 -0.00038 0.00013 -0.00059
Cu16 -0.00455 -0.00186 0.01470
Cu17 -0.00019 -0.00011 -0.00029
Cu18 -0.00025 -0.00012 0.00016
Cu19 0.00077 0.00002 -0.00059
Cu20 -0.00030 0.00019 0.00003
Ga1 0.00111 0.00070 0.00027
Ga2 -0.01405 -0.00562 0.00218
Sb1 0.00041 0.00000 0.00120
Sb2 0.00122 0.00063 0.00003
Sb3 0.00080 0.01542 0.00805
Sb4 -0.00041 -0.00010 -0.00083
Sb5 0.00173 -0.01494 0.01270
Sb6 0.00075 0.00065 0.00069
Sb7 0.00013 0.00020 0.00070
Sb8 -0.01677 -0.00655 0.00155
Sb9 0.01031 -0.01199 0.00830
Sb10 -0.00590 0.01339 0.01164
Sb11 -0.00109 -0.00059 0.00038
Sb12 0.00142 0.00013 0.00048
La1 0.00010 -0.00024 -0.00062
La2 0.00009 -0.00139 -0.00045
La3 -0.00002 0.00027 0.00025
La4 -0.00096 0.00108 0.00066

Cu13 moved by 0.00106 0.00039 -0.01496; energy -249593.613475
Si1 0.00044 -0.00024 -0.00002
Si2 0.00029 0.00031 0.00041
Si3 -0.00027 0.00006 -0.00153
Si4 -0.00008 -0.00076 -0.00183
Si5 -0.00007 0.00062 -0.00149
Si6 -0.00074 0.00046 0.00013
Si7 0.00015 0.00014 0.00032
Si8 -0.00072 -0.00039 0.00264
Si9 -0.00094 -0.00022 -0.00008
Si10 0.00050 -0.00035 0.00000
Cu1 -0.00115 -0.00056 0.00038
Cu2 -0.00013 0.00005 0.00120
Cu3 -0.00035 0.00008 -0.00009
Cu4 0.00071 0.00017 0.00107
Cu5 -0.00056 -0.00026 -0.00031
Cu6 0.00117 0.00002 0.00057
Cu7 0.00045 0.00005 0.00012
Cu8 -0.00036 -0.00018 -0.00017
Cu9 0.00023 -0.00016 -0.00069
Cu10 -0.00017 0.00019 0.00043
Cu11 -0.01369 -0.00438 -0.01005
Cu12 -0.00016 0.00008 -0.00050
Cu13 -0.01418 -0.00571 0.07140
Cu14 0.00073 -0.00018 0.00025
Cu15 -0.00051 -0.00009 -0.00018
Cu16 0.00489 0.00214 -0.01549
Cu17 0.00019 0.00009 0.00021
Cu18 -0.00039 -0.00008 -0.00005
Cu19 -0.00026 -0.00005 0.00074
Cu20 -0.00020 0.00023 0.00022
Ga1 -0.00057 -0.00047 0.00056
Ga2 0.01468 0.00570 -0.00143
Sb1 0.00044 0.00014 -0.00055
Sb2 -0.00087 -0.00107 -0.00088
Sb3 -0.00066 -0.01631 -0.00786
Sb4 -0.00091 -0.00042 -0.00026
Sb5 -0.00220 0.01380 -0.01311
Sb6 0.00019 0.00016 -0.00011
Sb7 -0.00002 0.00020 0.00051
Sb8 0.01736 0.00663 -0.00221
Sb9 -0.01095 0.01248 -0.00784
Sb10 0.00534 -0.01239 -0.01197
Sb11 -0.00068 -0.00039 0.00025
Sb12 0.00044 0.00020 -0.00013
La1 0.00074 0.00038 -0.00036
La2 0.00095 0.00138 -0.00149
La3 0.00048 -0.00024 0.00065
La4 0.00141 -0.00085 -0.00136

Cu14 moved by 0.01500 0.00000 0.00001; energy -249593.613299
Si1 0.00382 0.00016 -0.00108
Si2 0.00013 0.00135 0.00022
Si3 -0.00078 -0.00018 -0.00056
Si4 0.00033 0.00041 -0.00091
Si5 0.00036 0.00199 0.00136
Si6 0.00156 0.00199 -0.00074
Si7 0.00398 0.00337 0.00785
Si8 0.00006 -0.00004 0.00060
Si9 0.02037 -0.01931 0.00774
Si10 0.01198 0.00226 -0.00605
Cu1 -0.00006 0.00025 0.00013
Cu2 -0.00106 -0.00007 0.00047
Cu3 0.00022 -0.00210 0.00051
Cu4 0.00069 0.00002 0.00061
Cu5 -0.00043 -0.00028 -0.00027
Cu6 -0.00016 -0.00038 0.00018
Cu7 0.00017 0.00049 0.00048
Cu8 -0.00036 -0.00083 -0.00136
Cu9 0.01907 -0.01493 0.00119
Cu10 -0.00018 0.00010 0.00035
Cu11 0.00780 0.00373 0.01108
Cu12 0.00001 0.00003 -0.00053
Cu13 -0.00059 0.00014 -0.00053
Cu14 -0.08811 0.00668 -0.00809
Cu15 -0.00052 -0.00006 -0.00025
Cu16 -0.00012 0.00011 0.00005
Cu17 -0.00005 -0.00022 0.00073
Cu18 -0.00036 0.00019 -0.00005
Cu19 -0.00042 0.00809 0.00071
Cu20 -0.00014 0.00015 0.00044
Ga1 0.00037 -0.00032 0.00065
Ga2 0.00012 -0.00001 0.00067
Sb1 0.00034 0.00018 0.00100
Sb2 0.00272 0.00034 0.00006
Sb3 -0.00005 0.00023 -0.00003
Sb4 -0.00050 -0.00026 -0.00050
Sb5 -0.00015 0.00047 -0.00037
Sb6 0.00036 0.00025 0.00017
Sb7 0.00043 0.00033 0.00083
Sb8 -0.00020 -0.00006 0.00027
Sb9 -0.00063 -0.00017 -0.00047
Sb10 0.01833 0.00594 -0.01549
Sb11 -0.00094 -0.00043 0.00014
Sb12 0.00078 0.00026 -0.00013
La1 0.00035 0.00015 -0.00071
La2 0.00062 -0.00012 -0.00069
La3 0.00050 -0.00007 0.00039
La4 0.00034 0.00015 -0.00005

Cu14 moved by -0.01500 0.00000 -0.00001; energy -249593.613334
Si1 -0.00393 0.00004 0.00116
Si2 0.00050 -0.00193 0.00022
Si3 -0.00053 -0.00019 -0.00028
Si4 -0.00114 -0.00128 0.00046
Si5 0.00030 -0.00127 -0.00092
Si6 -0.00235 -0.00199 0.00083
Si7 -0.00351 -0.00180 -0.00737
Si8 -0.00001 -0.00007 0.00019
Si9 -0.02048 0.01729 -0.00818
Si10 -0.01305 -0.00303 0.00718
Cu1 -0.00025 -0.00004 -0.00045
Cu2 0.00073 0.00076 -0.00018
Cu3 -0.00006 0.00176 -0.00029
Cu4 0.00067 0.00002 0.00061
Cu5 -0.00027 -0.00027 -0.00044
Cu6 -0.00008 -0.00005 -0.00036
Cu7 0.00022 -0.00042 0.00012
Cu8 -0.00013 0.00064 0.00136
Cu9 -0.01967 0.01592 -0.00192
Cu10 -0.00013 0.00013 0.00017
Cu11 -0.00880 -0.00382 -0.01182
Cu12 -0.00026 0.00012 -0.00067
Cu13 0.00017 0.00024 0.00046
Cu14 0.08953 -0.00627 0.00904
Cu15 -0.00033 0.00005 -0.00048
Cu16 0.00009 0.00004 0.00036
Cu17 0.00005 0.00020 -0.00077
Cu18 -0.00029 -0.00041 0.00019
Cu19 0.00110 -0.00812 -0.00058
Cu20 -0.00034 0.00027 -0.00020
Ga1 0.00016 0.00055 0.00018
Ga2 0.00012 -0.00006 0.00003
Sb1 0.00050 -0.00003 -0.00035
Sb2 -0.00232 -0.00076 -0.00091
Sb3 0.00012 -0.00040 0.00059
Sb4 -0.00082 -0.00028 -0.00059
Sb5 -0.00066 -0.00089 -0.00053
Sb6 0.00059 0.00056 0.00043
Sb7 -0.00030 0.00007 0.00034
Sb8 0.00097 0.00019 -0.00080
Sb9 0.00043 0.00005 0.00130
Sb10 -0.01777 -0.00527 0.01354
Sb11 -0.00085 -0.00055 0.00050
Sb12 0.00107 0.00008 0.00052
La1 0.00048 0.00001 -0.00025
La2 0.00042 0.00010 -0.00122
La3 -0.00003 0.00007 0.00050
La4 0.00014 0.00009 -0.00065

Cu14 moved by -0.00509 0.01411 0.00001; energy -249593.613157
Si1 -0.00238 -0.00010 0.00156
Si2 0.00153 -0.00303 -0.00022
Si3 -0.00055 -0.00016 -0.00042
Si4 0.00430 0.03973 0.01189
Si5 0.00092 0.00137 0.00090
Si6 0.00209 0.00076 -0.00130
Si7 0.00213 -0.00518 0.00045
Si8 -0.00006 -0.00017 0.00032
Si9 -0.02800 0.02639 -0.01138
Si10 -0.00105 0.00007 -0.00025
Cu1 0.00000 -0.00087 -0.00037
Cu2 0.00019 0.00032 -0.00014
Cu3 -0.00186 0.00591 0.00019
Cu4 0.00068 0.00003 0.00057
Cu5 -0.00039 -0.00028 -0.00032
Cu6 -0.00026 -0.00013 -0.00029
Cu7 0.00072 -0.00058 0.00044
Cu8 0.00011 0.00049 0.00114
Cu9 -0.02147 0.01302 -0.00263
Cu10 -0.00012 0.00022 0.00018
Cu11 0.00037 -0.00114 0.00022
Cu12 -0.00016 0.00007 -0.00049
Cu13 -0.00055 0.00017 0.00024
Cu14 0.03638 -0.10203 -0.00184
Cu15 -0.00044 0.00007 -0.00035
Cu16 0.00010 0.00004 0.00043
Cu17 -0.00024 -0.00047 -0.00012
Cu18 -0.00098 0.00014 -0.00105
Cu19 0.00791 0.02310 0.00264
Cu20 -0.00042 0.00047 0.00016
Ga1 -0.00006 0.00122 0.00023
Ga2 -0.00001 -0.00004 0.00042
Sb1 0.00096 0.00008 0.00059
Sb2 0.00039 0.00030 -0.00125
Sb3 0.00037 -0.00082 0.00017
Sb4 -0.00080 -0.00012 -0.00049
Sb5 0.00090 -0.00111 0.00020
Sb6 0.00051 0.00047 0.00035
Sb7 -0.00023 -0.00005 0.00015
Sb8 0.00008 0.00029 0.00054
Sb9 -0.00018 0.00011 0.00039
Sb10 -0.00171 0.00140 -0.00073
Sb11 -0.00094 -0.00044 0.00043
Sb12 0.00096 0.00008 0.00022
La1 0.00038 0.00009 -0.00057
La2 0.00052 0.00016 -0.00088
La3 0.00023 -0.00001 0.00041
La4 0.00013 0.00016 -0.00032

Cu14 moved by 0.00509 -0.01411 -0.00001; energy -249593.613187
Si1 0.00224 0.00026 -0.00155
Si2 -0.00089 0.00242 0.00055
Si3 -0.00075 -0.00021 -0.00042
Si4 -0.00475 -0.03794 -0.01115
Si5 -0.00023 -0.00066 -0.00044
Si6 -0.00290 -0.00074 0.00141
Si7 -0.00164 0.00672 -0.00037
Si8 0.00011 0.00006 0.00046
Si9 0.02897 -0.02909 0.01153
Si10 0.00112 -0.00028 0.00090
Cu1 -0.00034 0.00107 0.00004
Cu2 -0.00052 0.00039 0.00041
Cu3 0.00201 -0.00626 0.00000
Cu4 0.00068 0.00002 0.00065
Cu5 -0.00031 -0.00026 -0.00039
Cu6 0.00002 -0.00029 0.00011
Cu7 -0.00031 0.00066 0.00015
Cu8 -0.00062 -0.00067 -0.00110
Cu9 0.02062 -0.01246 0.00189
Cu10 -0.00018 0.00001 0.00035
Cu11 -0.00083 0.00130 -0.00022
Cu12 -0.00009 0.00008 -0.00071
Cu13 0.00012 0.00019 -0.00032
Cu14 -0.03610 0.10189 0.00023
Cu15 -0.00041 -0.00008 -0.00038
Cu16 -0.00013 0.00011 0.00000
Cu17 0.00023 0.00045 0.00007
Cu18 0.00031 -0.00035 0.00120
Cu19 -0.00796 -0.02446 -0.00268
Cu20 -0.00006 -0.00005 0.00010
Ga1 0.00058 -0.00100 0.00059
Ga2 0.00026 -0.00003 0.00028
Sb1 -0.00009 0.00007 0.00006
Sb2 0.00000 -0.00075 0.00039
Sb3 -0.00031 0.00064 0.00039
Sb4 -0.00053 -0.00042 -0.00062
Sb5 -0.00171 0.00067 -0.00110
Sb6 0.00044 0.00034 0.00025
Sb7 0.00035 0.00045 0.00103
Sb8 0.00071 -0.00013 -0.00108
Sb9 0.00001 -0.00022 0.00045
Sb10 0.00129 -0.00116 0.00003
Sb11 -0.00084 -0.00054 0.00021
Sb12 0.00089 0.00026 0.00017
La1 0.00045 0.00006 -0.00039
La2 0.00051 -0.00019 -0.00105
La3 0.00024 0.00002 0.00048
La4 0.00035 0.00008 -0.00039

Cu14 moved by -0.00106 -0.00039 0.01496; energy -249593.613533
Si1 -0.00359 0.00035 0.00130
Si2 -0.00099 -0.00155 0.00091
Si3 -0.00049 -0.00017 -0.00040
Si4 -0.00074 0.01897 0.00394
Si5 0.00053 -0.00018 0.00045
Si6 -0.00224 -0.00212 0.00069
Si7 0.00943 0.00459 0.02649
Si8 0.00020 -0.00003 0.00038
Si9 0.01084 -0.01530 0.00356
Si10 -0.00579 -0.00181 0.00263
Cu1 -0.00013 0.00024 -0.00015
Cu2 0.00058 0.00048 0.00028
Cu3 0.00056 0.00005 0.00028
Cu4 0.00065 0.00006 0.00039
Cu5 -0.00033 -0.00029 -0.00034
Cu6 0.00000 -0.00017 -0.00013
Cu7 0.00017 0.00018 0.00073
Cu8 -0.00003 0.00161 0.00180
Cu9 0.00118 -0.00057 -0.00152
Cu10 -0.00016 0.00015 0.00016
Cu11 0.00667 0.00243 0.00615
Cu12 -0.00012 0.00021 -0.00080
Cu13 -0.00083 0.00010 -0.00008
Cu14 -0.00306 -0.00221 -0.06433
Cu15 -0.00045 0.00007 -0.00023
Cu16 -0.00016 0.00000 -0.00006
Cu17 0.00099 0.00032 -0.00144
Cu18 0.00140 -0.00111 0.00175
Cu19 0.00001 0.00103 -0.00118
Cu20 -0.00049 0.00009 -0.00098
Ga1 0.00080 0.00031 0.00155
Ga2 0.00038 -0.00008 0.00113
Sb1 0.00116 0.00051 0.00093
Sb2 -0.00295 -0.00186 0.00016
Sb3 0.00060 0.00035 -0.00020
Sb4 -0.00067 -0.00007 -0.00035
Sb5 0.00042 0.00098 -0.00052
Sb6 0.00043 0.00039 0.00027
Sb7 0.00009 -0.00030 0.00200
Sb8 -0.00066 0.00039 -0.00030
Sb9 0.00046 -0.00010 0.00005
Sb10 -0.01534 -0.00582 0.01501
Sb11 -0.00040 -0.00048 0.00001
Sb12 0.00073 0.00008 0.00031
La1 0.00032 0.00012 -0.00101
La2 0.00053 -0.00012 -0.00020
La3 0.00036 0.00005 0.00046
La4 0.00016 0.00023 0.00045

Cu14 moved by 0.00106 0.00039 -0.01496; energy -249593.613477
Si1 0.00338 -0.00018 -0.00124
Si2 0.00163 0.00094 -0.00047
Si3 -0.00082 -0.00020 -0.00043
Si4 -0.00005 -0.01932 -0.00443
Si5 0.00015 0.00085 -0.00001
Si6 0.00137 0.00209 -0.00060
Si7 -0.00804 -0.00273 -0.02438
Si8 -0.00015 -0.00009 0.00041
Si9 -0.01151 0.01405 -0.00463
Si10 0.00558 0.00153 -0.00202
Cu1 -0.00019 -0.00005 -0.00017
Cu2 -0.00089 0.00025 -0.00004
Cu3 -0.00039 -0.00040 -0.00007
Cu4 0.00071 -0.00001 0.00082
Cu5 -0.00038 -0.00026 -0.00037
Cu6 -0.00024 -0.00024 -0.00006
Cu7 0.00023 -0.00010 -0.00013
Cu8 -0.00048 -0.00175 -0.00174
Cu9 -0.00059 0.00037 0.00096
Cu10 -0.00013 0.00008 0.00036
Cu11 -0.00766 -0.00245 -0.00650
Cu12 -0.00012 -0.00004 -0.00042
Cu13 0.00043 0.00025 -0.00003
Cu14 0.00183 0.00148 0.06413
Cu15 -0.00039 -0.00007 -0.00052
Cu16 0.00013 0.00015 0.00047
Cu17 -0.00093 -0.00032 0.00127
Cu18 -0.00203 0.00086 -0.00158
Cu19 0.00055 -0.00087 0.00133
Cu20 0.00003 0.00034 0.00120
Ga1 -0.00031 -0.00009 -0.00073
Ga2 -0.00015 0.00000 -0.00047
Sb1 -0.00029 -0.00036 -0.00029
Sb2 0.00339 0.00141 -0.00098
Sb3 -0.00051 -0.00052 0.00074
Sb4 -0.00064 -0.00046 -0.00073
Sb5 -0.00123 -0.00140 -0.00039
Sb6 0.00052 0.00042 0.00033
Sb7 0.00003 0.00071 -0.00085
Sb8 0.00147 -0.00020 -0.00019
Sb9 -0.00063 -0.00001 0.00085
Sb10 0.01618 0.00648 -0.01669
Sb11 -0.00138 -0.00050 0.00065
Sb12 0.00112 0.00026 0.00008
La1 0.00050 0.00005 0.00004
La2 0.00050 0.00009 -0.00174
La3 0.00011 -0.00006 0.00043
La4 0.00030 0.00001 -0.00117

Cu15 moved by 0.01500 0.00000 0.00001; energy -249593.613508
Si1 -0.00015 0.00004 -0.00001
Si2 0.00049 -0.00021 0.00017
Si3 0.00064 0.00342 -0.00384
Si4 -0.00032 -0.00031 -0.00028
Si5 0.00042 0.00044 0.00020
Si6 -0.00056 -0.00004 0.00015
Si7 0.00021 0.00078 0.00022
Si8 0.02529 -0.02428 -0.01145
Si9 -0.00042 -0.00050 -0.00050
Si10 0.00008 -0.00014 0.00027
Cu1 0.00005 0.00024 -0.00022
Cu2 -0.00003 0.00013 0.00037
Cu3 0.00003 -0.00023 0.00012
Cu4 -0.00041 -0.00078 0.00004
Cu5 -0.00024 -0.00089 -0.00014
Cu6 0.00105 -0.00097 0.00030
Cu7 0.00019 0.00003 0.00026
Cu8 -0.00026 -0.00013 0.00013
Cu9 0.00045 0.00006 -0.00019
Cu10 -0.00013 0.00017 0.00023
Cu11 -0.00030 0.00005 0.00021
Cu12 -0.00026 0.00002 -0.00069
Cu13 -0.00081 0.00084 0.00001
Cu14 0.00018 -0.00008 0.00019
Cu15 -0.06654 0.00785 0.00463
Cu16 0.00071 -0.00238 0.00462
Cu17 -0.00007 0.00001 -0.00014
Cu18 -0.00023 -0.00008 -0.00002
Cu19 0.00021 -0.00002 0.00015
Cu20 -0.00028 0.00016 0.00005
Ga1 0.00010 0.00054 0.00048
Ga2 -0.00089 -0.00092 0.00059
Sb1 0.00030 0.00012 0.00019
Sb2 0.00060 -0.00051 -0.00041
Sb3 0.00029 0.00021 0.00029
Sb4 -0.00070 -0.00026 -0.00094
Sb5 -0.00056 -0.00005 -0.00054
Sb6 0.00066 0.00170 0.00027
Sb7 0.00008 0.00017 0.00017
Sb8 0.00029 0.00033 -0.00053
Sb9 0.00255 0.00055 -0.00488
Sb10 -0.00039 0.00005 -0.00117
Sb11 -0.00067 -0.00012 0.00062
Sb12 0.01853 0.00884 0.01497
La1 0.00219 0.00105 -0.00405
La2 0.01589 0.00371 0.00092
La3 0.00025 -0.00016 0.00057
La4 0.00251 0.00152 -0.00141

Cu15 moved by -0.01500 0.00000 -0.00001; energy -249593.613468
Si1 -0.00003 0.00012 0.00000
Si2 0.00012 -0.00041 0.00027
Si3 -0.00204 -0.00391 0.00297
Si4 -0.00047 -0.00041 -0.00015
Si5 0.00028 0.00024 0.00024
Si6 -0.00028 0.00004 -0.00007
Si7 0.00029 0.00076 0.00000
Si8 -0.02412 0.02271 0.01159
Si9 -0.00047 -0.00047 -0.00050
Si10 0.00005 -0.00004 0.00040
Cu1 -0.00035 -0.00004 -0.00009
Cu2 -0.00030 0.00055 -0.00008
Cu3 0.00014 -0.00012 0.00011
Cu4 0.00174 0.00090 0.00115
Cu5 -0.00047 0.00035 -0.00058
Cu6 -0.00129 0.00047 -0.00055
Cu7 0.00021 0.00005 0.00034
Cu8 -0.00022 -0.00005 -0.00012
Cu9 0.00001 -0.00014 -0.00043
Cu10 -0.00018 0.00006 0.00027
Cu11 -0.00020 0.00011 -0.00031
Cu12 0.00002 0.00013 -0.00052
Cu13 0.00038 -0.00048 -0.00007
Cu14 0.00036 0.00001 0.00026
Cu15 0.06529 -0.00579 -0.00396
Cu16 -0.00069 0.00239 -0.00406
Cu17 0.00007 -0.00002 0.00008
Cu18 -0.00041 -0.00012 0.00014
Cu19 0.00032 0.00001 -0.00004
Cu20 -0.00021 0.00026 0.00020
Ga1 0.00042 -0.00031 0.00037
Ga2 0.00114 0.00083 0.00013
Sb1 0.00055 0.00004 0.00047
Sb2 -0.00021 0.00009 -0.00047
Sb3 -0.00020 -0.00035 0.00028
Sb4 -0.00062 -0.00027 -0.00017
Sb5 -0.00024 -0.00037 -0.00034
Sb6 0.00030 -0.00085 0.00030
Sb7 0.00004 0.00023 0.00099
Sb8 0.00049 -0.00020 -0.00001
Sb9 -0.00260 -0.00066 0.00569
Sb10 0.00005 0.00019 0.00035
Sb11 -0.00112 -0.00086 0.00004
Sb12 -0.01772 -0.00911 -0.01564
La1 -0.00138 -0.00090 0.00310
La2 -0.01458 -0.00349 -0.00264
La3 0.00022 0.00018 0.00035
La4 -0.00204 -0.00133 0.00073

Cu15 moved by -0.00509 0.01411 0.00001; energy -249593.613307
Si1 -0.00009 0.00007 0.00010
Si2 0.00025 -0.00035 0.00021
Si3 0.00441 0.04481 -0.01117
Si4 -0.00042 -0.00038 -0.00024
Si5 0.00046 0.00028 0.00020
Si6 -0.00043 0.00006 -0.00004
Si7 0.00028 0.00077 0.00009
Si8 -0.02681 0.03235 0.01243
Si9 -0.00036 -0.00050 -0.00049
Si10 0.00002 -0.00020 0.00039
Cu1 -0.00013 0.00004 -0.00007
Cu2 -0.00028 -0.00049 0.00010
Cu3 0.00009 -0.00019 0.00007
Cu4 -0.00017 -0.00031 0.00104
Cu5 -0.00092 0.00275 -0.00017
Cu6 -0.00162 0.00346 0.00392
Cu7 0.00020 -0.00001 0.00038
Cu8 -0.00017 -0.00005 -0.00013
Cu9 0.00013 -0.00008 -0.00028
Cu10 -0.00009 0.00008 0.00025
Cu11 -0.00024 0.00006 -0.00010
Cu12 -0.00016 0.00010 -0.00058
Cu13 0.00042 -0.00041 0.00009
Cu14 0.00025 0.00003 0.00031
Cu15 0.02684 -0.08537 -0.00263
Cu16 -0.00191 0.00451 -0.00525
Cu17 0.00003 -0.00003 -0.00012
Cu18 -0.00038 -0.00008 0.00012
Cu19 0.00039 -0.00004 0.00003
Cu20 -0.00028 0.00022 0.00011
Ga1 0.00030 0.00021 0.00014
Ga2 0.00007 0.00011 0.00046
Sb1 0.00052 -0.00007 0.00029
Sb2 -0.00009 0.00004 -0.00036
Sb3 0.00008 0.00005 0.00018
Sb4 -0.00067 -0.00008 0.00024
Sb5 -0.00018 -0.00094 -0.00055
Sb6 0.00104 -0.00018 0.00048
Sb7 -0.00011 0.00009 0.00048
Sb8 0.00066 -0.00005 -0.00041
Sb9 -0.00029 -0.00062 0.00071
Sb10 -0.00019 0.00021 -0.00022
Sb11 -0.00087 -0.00054 -0.00014
Sb12 -0.00010 -0.00119 0.00115
La1 0.00115 -0.00131 -0.00058
La2 -0.00091 -0.00003 -0.00007
La3 -0.00003 0.00051 0.00060
La4 0.00029 0.00267 -0.00096

Cu15 moved by 0.00509 -0.01411 -0.00001; energy -249593.613314
Si1 -0.00009 0.00009 -0.00011
Si2 0.00036 -0.00028 0.00022
Si3 -0.00518 -0.04242 0.00958
Si4 -0.00037 -0.00034 -0.00019
Si5 0.00024 0.00040 0.00024
Si6 -0.00042 -0.00006 0.00012
Si7 0.00022 0.00077 0.00013
Si8 0.02904 -0.03436 -0.01255
Si9 -0.00053 -0.00047 -0.00051
Si10 0.00010 0.00003 0.00029
Cu1 -0.00018 0.00016 -0.00023
Cu2 -0.00006 0.00120 0.00021
Cu3 0.00008 -0.00016 0.00016
Cu4 0.00145 0.00041 0.00010
Cu5 0.00024 -0.00329 -0.00057
Cu6 0.00135 -0.00353 -0.00375
Cu7 0.00019 0.00009 0.00023
Cu8 -0.00031 -0.00012 0.00014
Cu9 0.00033 0.00000 -0.00033
Cu10 -0.00022 0.00015 0.00026
Cu11 -0.00026 0.00011 0.00000
Cu12 -0.00009 0.00005 -0.00063
Cu13 -0.00084 0.00076 -0.00013
Cu14 0.00029 -0.00010 0.00015
Cu15 -0.03076 0.08434 0.00278
Cu16 0.00215 -0.00471 0.00613
Cu17 -0.00002 0.00002 0.00006
Cu18 -0.00027 -0.00013 0.00000
Cu19 0.00014 0.00003 0.00008
Cu20 -0.00021 0.00020 0.00014
Ga1 0.00022 0.00002 0.00070
Ga2 0.00018 -0.00019 0.00023
Sb1 0.00034 0.00023 0.00037
Sb2 0.00048 -0.00046 -0.00052
Sb3 0.00001 -0.00022 0.00042
Sb4 -0.00067 -0.00045 -0.00134
Sb5 -0.00062 0.00052 -0.00034
Sb6 -0.00009 0.00101 0.00009
Sb7 0.00023 0.00030 0.00070
Sb8 0.00011 0.00017 -0.00012
Sb9 0.00020 0.00054 -0.00011
Sb10 -0.00015 0.00003 -0.00060
Sb11 -0.00091 -0.00045 0.00078
Sb12 0.00214 0.00164 -0.00066
La1 -0.00035 0.00147 -0.00035
La2 0.00184 0.00002 -0.00180
La3 0.00051 -0.00053 0.00026
La4 0.00017 -0.00248 0.00030

Cu15 moved by -0.00106 -0.00039 0.01496; energy -249593.613452
Si1 0.00007 0.00007 0.00008
Si2 -0.00003 -0.00035 0.00022
Si3 -0.00388 -0.01400 0.00067
Si4 -0.00031 -0.00045 -0.00034
Si5 0.00041 0.00035 -0.00002
Si6 -0.00016 0.00007 -0.00001
Si7 0.00016 0.00060 0.00012
Si8 -0.00893 0.00990 0.00178
Si9 -0.00045 -0.00035 -0.00051
Si10 0.00013 0.00000 0.00034
Cu1 -0.00017 0.00021 0.00003
Cu2 -0.00014 0.00059 0.00006
Cu3 0.00017 -0.00010 0.00016
Cu4 0.00067 0.00048 0.00080
Cu5 -0.00009 -0.00012 -0.00011
Cu6 0.00020 0.00339 0.00090
Cu7 0.00025 0.00001 0.00043
Cu8 -0.00028 -0.00004 0.00024
Cu9 0.00008 -0.00019 -0.00078
Cu10 -0.00021 0.00000 0.00018
Cu11 -0.00036 -0.00004 -0.00010
Cu12 -0.00025 0.00002 -0.00059
Cu13 -0.00008 0.00001 -0.00023
Cu14 0.00039 0.00003 0.00039
Cu15 0.00868 0.00069 -0.06914
Cu16 0.00373 -0.00386 0.00218
Cu17 -0.00006 0.00000 0.00001
Cu18 -0.00032 -0.00015 0.00023
Cu19 0.00042 0.00018 -0.00014
Cu20 -0.00035 0.00028 0.00022
Ga1 0.00025 0.00014 0.00057
Ga2 0.00045 -0.00002 0.00041
Sb1 0.00083 0.00029 0.00025
Sb2 0.00024 -0.00006 -0.00037
Sb3 -0.00023 0.00004 0.00014
Sb4 -0.00089 -0.00010 -0.00123
Sb5 -0.00043 -0.00038 -0.00093
Sb6 0.00034 0.00006 0.00088
Sb7 0.00027 0.00022 0.00059
Sb8 0.00036 -0.00016 -0.00053
Sb9 -0.01141 -0.00408 0.03535
Sb10 -0.00004 0.00033 0.00205
Sb11 -0.00084 -0.00043 0.00050
Sb12 0.01416 0.00835 0.01305
La1 -0.00594 -0.00204 0.01122
La2 0.00422 0.00197 0.00020
La3 -0.00082 -0.00080 0.00108
La4 0.00022 -0.00053 -0.00029

Cu15 moved by 0.00106 0.00039 -0.01496; energy -249593.613495
Si1 -0.00025 0.00008 -0.00009
Si2 0.00064 -0.00027 0.00021
Si3 0.00258 0.01373 -0.00127
Si4 -0.00047 -0.00027 -0.00008
Si5 0.00029 0.00033 0.00046
Si6 -0.00069 -0.00007 0.00008
Si7 0.00034 0.00094 0.00009
Si8 0.00910 -0.01017 -0.00075
Si9 -0.00043 -0.00061 -0.00049
Si10 -0.00001 -0.00017 0.00033
Cu1 -0.00013 -0.00001 -0.00033
Cu2 -0.00021 0.00010 0.00025
Cu3 -0.00001 -0.00025 0.00006
Cu4 0.00065 -0.00040 0.00037
Cu5 -0.00061 -0.00042 -0.00061
Cu6 -0.00044 -0.00346 -0.00093
Cu7 0.00014 0.00007 0.00017
Cu8 -0.00021 -0.00014 -0.00023
Cu9 0.00038 0.00012 0.00016
Cu10 -0.00010 0.00023 0.00033
Cu11 -0.00014 0.00020 0.00000
Cu12 0.00001 0.00014 -0.00063
Cu13 -0.00034 0.00035 0.00018
Cu14 0.00014 -0.00010 0.00008
Cu15 -0.00888 -0.00035 0.06570
Cu16 -0.00350 0.00370 -0.00158
Cu17 0.00006 -0.00001 -0.00007
Cu18 -0.00033 -0.00005 -0.00011
Cu19 0.00012 -0.00018 0.00026
Cu20 -0.00014 0.00014 0.00003
Ga1 0.00026 0.00010 0.00027
Ga2 -0.00018 -0.00006 0.00030
Sb1 0.00003 -0.00012 0.00041
Sb2 0.00014 -0.00035 -0.00051
Sb3 0.00035 -0.00021 0.00045
Sb4 -0.00044 -0.00043 0.00011
Sb5 -0.00037 -0.00003 0.00004
Sb6 0.00064 0.00078 -0.00029
Sb7 -0.00015 0.00018 0.00059
Sb8 0.00041 0.00027 0.00001
Sb9 0.01055 0.00374 -0.03187
Sb10 -0.00028 -0.00009 -0.00289
Sb11 -0.00094 -0.00056 0.00011
Sb12 -0.01283 -0.00825 -0.01289
La1 0.00700 0.00227 -0.01261
La2 -0.00325 -0.00196 -0.00216
La3 0.00129 0.00081 -0.00025
La4 0.00022 0.00071 -0.00040

Cu16 moved by 0.01500 0.00000 0.00001; energy -249593.613407
Si1 -0.00013 0.00012 0.00016
Si2 0.00025 -0.00030 0.00019
Si3 -0.00019 0.00055 -0.00023
Si4 -0.00006 -0.00050 -0.00017
Si5 0.00018 0.00037 0.00056
Si6 -0.00025 0.00001 -0.00004
Si7 0.00021 0.00078 0.00011
Si8 0.00235 0.00145 -0.00727
Si9 -0.00038 -0.00028 -0.00045
Si10 -0.00002 -0.00027 0.00050
Cu1 -0.00052 0.00006 0.00017
Cu2 -0.00108 0.00075 -0.00126
Cu3 -0.00010 -0.00032 0.00026
Cu4 0.00082 0.00024 0.00021
Cu5 0.00053 -0.00155 -0.00016
Cu6 0.00035 -0.00134 -0.00001
Cu7 0.00024 -0.00003 0.00019
Cu8 -0.00021 -0.00004 -0.00011
Cu9 0.00021 -0.00003 -0.00042
Cu10 -0.00008 0.00007 0.00021
Cu11 -0.00036 -0.00002 -0.00034
Cu12 -0.00007 0.00015 -0.00053
Cu13 -0.00064 0.00106 -0.00475
Cu14 0.00016 0.00005 0.00008
Cu15 0.00025 -0.00185 0.00317
Cu16 -0.07996 0.00165 -0.00311
Cu17 -0.00007 -0.00003 -0.00005
Cu18 -0.00028 -0.00012 -0.00008
Cu19 0.00021 -0.00009 0.00015
Cu20 -0.00023 0.00019 0.00018
Ga1 -0.00085 -0.00029 0.00086
Ga2 0.02487 0.00972 0.03156
Sb1 0.00059 0.00006 0.00032
Sb2 0.00085 -0.00087 -0.00161
Sb3 0.00309 0.00862 -0.00125
Sb4 -0.00049 -0.00009 -0.00054
Sb5 0.00088 0.00022 -0.00140
Sb6 0.00138 0.00062 -0.00028
Sb7 -0.00007 0.00006 0.00047
Sb8 0.00147 0.00060 -0.00067
Sb9 0.02560 -0.02126 -0.00878
Sb10 -0.00073 0.00010 -0.00063
Sb11 -0.00075 -0.00047 0.00051
Sb12 0.00338 0.00083 -0.00201
La1 -0.00047 -0.00001 -0.00002
La2 0.00338 0.00312 -0.00283
La3 0.00065 -0.00024 0.00006
La4 0.01609 -0.00148 -0.00090

Cu16 moved by -0.01500 0.00000 -0.00001; energy -249593.613359
Si1 -0.00005 0.00003 -0.00018
Si2 0.00036 -0.00033 0.00024
Si3 -0.00112 -0.00093 -0.00063
Si4 -0.00072 -0.00022 -0.00024
Si5 0.00051 0.00030 -0.00012
Si6 -0.00059 0.00001 0.00011
Si7 0.00028 0.00076 0.00012
Si8 -0.00241 -0.00152 0.00813
Si9 -0.00051 -0.00069 -0.00055
Si10 0.00014 0.00009 0.00019
Cu1 0.00022 0.00014 -0.00049
Cu2 0.00074 -0.00006 0.00154
Cu3 0.00026 -0.00003 -0.00003
Cu4 0.00054 -0.00020 0.00101
Cu5 -0.00126 0.00106 -0.00052
Cu6 -0.00057 0.00091 -0.00019
Cu7 0.00015 0.00011 0.00042
Cu8 -0.00027 -0.00013 0.00011
Cu9 0.00025 -0.00005 -0.00019
Cu10 -0.00023 0.00016 0.00029
Cu11 -0.00015 0.00018 0.00024
Cu12 -0.00018 0.00000 -0.00068
Cu13 0.00028 -0.00072 0.00471
Cu14 0.00038 -0.00012 0.00038
Cu15 -0.00115 0.00197 -0.00408
Cu16 0.08003 -0.00333 0.00145
Cu17 0.00007 0.00002 -0.00001
Cu18 -0.00037 -0.00009 0.00020
Cu19 0.00033 0.00008 -0.00005
Cu20 -0.00026 0.00023 0.00007
Ga1 0.00138 0.00048 -0.00002
Ga2 -0.02378 -0.00925 -0.02935
Sb1 0.00026 0.00009 0.00033
Sb2 -0.00048 0.00045 0.00073
Sb3 -0.00286 -0.00869 0.00181
Sb4 -0.00084 -0.00045 -0.00056
Sb5 -0.00167 -0.00063 0.00050
Sb6 -0.00043 0.00018 0.00084
Sb7 0.00019 0.00034 0.00071
Sb8 -0.00069 -0.00050 0.00021
Sb9 -0.02690 0.02244 0.01040
Sb10 0.00041 0.00015 -0.00019
Sb11 -0.00102 -0.00050 0.00013
Sb12 -0.00154 -0.00048 0.00231
La1 0.00130 0.00017 -0.00094
La2 -0.00235 -0.00307 0.00092
La3 -0.00018 0.00024 0.00083
La4 -0.01551 0.00143 0.00007

Cu16 moved by -0.00509 0.01411 0.00001; energy -249593.613345
Si1 0.00021 0.00004 -0.00025
Si2 0.00048 -0.00014 0.00037
Si3 -0.00009 -0.00055 -0.00064
Si4 -0.00063 -0.00022 -0.00023
Si5 0.00028 0.00079 0.00003
Si6 -0.00068 -0.00004 0.00023
Si7 0.00009 0.00070 0.00003
Si8 0.00032 -0.00257 0.00138
Si9 -0.00031 -0.00074 -0.00055
Si10 0.00009 -0.00013 0.00040
Cu1 0.00012 0.00012 -0.00018
Cu2 0.00053 -0.00100 0.00032
Cu3 0.00002 -0.00011 0.00013
Cu4 0.00070 -0.00011 0.00037
Cu5 -0.00139 0.00354 0.00303
Cu6 -0.00141 0.00375 -0.00001
Cu7 0.00014 0.00013 0.00031
Cu8 -0.00024 -0.00007 0.00001
Cu9 0.00038 0.00001 -0.00024
Cu10 -0.00010 0.00017 0.00025
Cu11 -0.00049 0.00000 -0.00003
Cu12 -0.00013 -0.00007 -0.00063
Cu13 0.00077 -0.00324 -0.00036
Cu14 0.00033 -0.00009 0.00021
Cu15 -0.00305 0.00462 -0.00545
Cu16 0.03077 -0.07993 0.00063
Cu17 -0.00001 0.00000 0.00003
Cu18 -0.00034 -0.00011 0.00011
Cu19 0.00009 0.00010 -0.00002
Cu20 -0.00029 0.00021 0.00012
Ga1 0.00108 -0.00012 0.00027
Ga2 -0.00001 -0.00045 0.00095
Sb1 0.00022 0.00027 0.00038
Sb2 -0.00017 0.00089 0.00080
Sb3 0.00522 0.03673 -0.01218
Sb4 -0.00048 -0.00035 -0.00046
Sb5 -0.00035 -0.00062 0.00039
Sb6 0.00042 0.00103 0.00038
Sb7 0.00013 0.00029 0.00054
Sb8 -0.00022 0.00115 -0.00156
Sb9 -0.02869 0.02486 0.01368
Sb10 0.00009 -0.00005 -0.00114
Sb11 -0.00084 -0.00043 0.00029
Sb12 0.00078 0.00026 0.00001
La1 0.00075 0.00034 -0.00194
La2 0.00467 0.00778 -0.00270
La3 -0.00023 0.00033 0.00197
La4 -0.00851 0.00303 0.00095

Cu16 moved by 0.00509 -0.01411 -0.00001; energy -249593.613336
Si1 -0.00038 0.00010 0.00024
Si2 0.00013 -0.00049 0.00006
Si3 -0.00118 0.00019 -0.00025
Si4 -0.00016 -0.00050 -0.00020
Si5 0.00041 -0.00012 0.00040
Si6 -0.00016 0.00006 -0.00016
Si7 0.00041 0.00084 0.00019
Si8 -0.00033 0.00244 -0.00023
Si9 -0.00057 -0.00023 -0.00044
Si10 0.00003 -0.00004 0.00029
Cu1 -0.00041 0.00007 -0.00013
Cu2 -0.00089 0.00168 -0.00005
Cu3 0.00015 -0.00024 0.00010
Cu4 0.00068 0.00016 0.00088
Cu5 0.00069 -0.00446 -0.00412
Cu6 0.00117 -0.00418 -0.00018
Cu7 0.00025 -0.00006 0.00030
Cu8 -0.00024 -0.00010 -0.00001
Cu9 0.00008 -0.00010 -0.00037
Cu10 -0.00021 0.00006 0.00026
Cu11 -0.00002 0.00017 -0.00009
Cu12 -0.00011 0.00022 -0.00058
Cu13 -0.00118 0.00362 0.00023
Cu14 0.00020 0.00002 0.00025
Cu15 0.00191 -0.00428 0.00426
Cu16 -0.02821 0.08102 -0.00125
Cu17 0.00001 -0.00002 -0.00009
Cu18 -0.00030 -0.00009 0.00001
Cu19 0.00045 -0.00011 0.00013
Cu20 -0.00020 0.00021 0.00013
Ga1 -0.00056 0.00034 0.00056
Ga2 0.00002 0.00030 -0.00050
Sb1 0.00062 -0.00012 0.00027
Sb2 0.00054 -0.00129 -0.00164
Sb3 -0.00577 -0.03899 0.01374
Sb4 -0.00084 -0.00018 -0.00063
Sb5 -0.00045 0.00018 -0.00129
Sb6 0.00051 -0.00023 0.00018
Sb7 -0.00001 0.00011 0.00064
Sb8 0.00102 -0.00104 0.00102
Sb9 0.02674 -0.02381 -0.01186
Sb10 -0.00041 0.00032 0.00031
Sb11 -0.00093 -0.00055 0.00034
Sb12 0.00104 0.00007 0.00035
La1 0.00009 -0.00017 0.00097
La2 -0.00350 -0.00762 0.00076
La3 0.00070 -0.00033 -0.00107
La4 0.00919 -0.00287 -0.00173

Cu16 moved by -0.00106 -0.00039 0.01496; energy -249593.613026
Si1 -0.00045 0.00024 -0.00015
Si2 0.00032 -0.00043 0.00021
Si3 -0.00094 -0.00045 -0.00008
Si4 -0.00043 -0.00008 -0.00012
Si5 0.00074 0.00021 0.00071
Si6 -0.00034 -0.00018 0.00008
Si7 0.00055 0.00099 -0.00013
Si8 -0.00989 -0.00340 0.06468
Si9 -0.00044 -0.00076 -0.00049
Si10 0.00008 0.00011 -0.00011
Cu1 -0.00002 0.00010 0.00002
Cu2 0.00021 0.00060 -0.00030
Cu3 0.00038 -0.00028 0.00013
Cu4 0.00064 -0.00024 0.00057
Cu5 -0.00005 0.00443 0.00042
Cu6 -0.00005 0.00000 -0.00083
Cu7 0.00019 0.00008 0.00050
Cu8 -0.00028 -0.00011 0.00004
Cu9 0.00031 0.00016 -0.00008
Cu10 -0.00013 0.00016 0.00056
Cu11 0.00043 0.00038 0.00070
Cu12 -0.00026 0.00004 -0.00056
Cu13 -0.00386 -0.00124 0.01580
Cu14 0.00012 0.00014 -0.00003
Cu15 0.00381 -0.00430 0.00147
Cu16 0.00257 0.00204 -0.12928
Cu17 0.00000 -0.00004 -0.00018
Cu18 -0.00035 -0.00009 0.00012
Cu19 0.00051 -0.00006 -0.00031
Cu20 -0.00018 0.00025 0.00026
Ga1 0.00029 0.00073 0.00072
Ga2 0.02946 0.01046 0.03081
Sb1 0.00070 0.00025 0.00075
Sb2 -0.00068 -0.00121 0.00096
Sb3 -0.00199 -0.01847 0.00266
Sb4 -0.00106 -0.00036 -0.00071
Sb5 -0.00053 -0.00030 0.00031
Sb6 0.00071 0.00065 0.00131
Sb7 0.00006 0.00012 0.00109
Sb8 -0.00023 0.00014 0.00086
Sb9 -0.01423 0.01262 0.00320
Sb10 -0.00016 0.00031 -0.00050
Sb11 -0.00096 -0.00079 0.00009
Sb12 -0.00051 -0.00078 0.00276
La1 0.00036 0.00037 -0.00033
La2 -0.00103 -0.00306 0.00047
La3 0.00022 -0.00029 0.00101
La4 -0.00361 0.00134 0.00093

Cu16 moved by 0.00106 0.00039 -0.01496; energy -249593.612980
Si1 0.00029 -0.00009 0.00015
Si2 0.00028 -0.00021 0.00022
Si3 -0.00036 0.00007 -0.00077
Si4 -0.00035 -0.00064 -0.00030
Si5 -0.00005 0.00046 -0.00028
Si6 -0.00050 0.00020 0.00000
Si7 -0.00006 0.00056 0.00035
Si8 0.01078 0.00357 -0.06879
Si9 -0.00044 -0.00020 -0.00051
Si10 0.00004 -0.00028 0.00080
Cu1 -0.00028 0.00010 -0.00033
Cu2 -0.00056 0.00009 0.00059
Cu3 -0.00022 -0.00008 0.00010
Cu4 0.00073 0.00028 0.00067
Cu5 -0.00064 -0.00528 -0.00126
Cu6 -0.00018 -0.00042 0.00064
Cu7 0.00021 -0.00001 0.00012
Cu8 -0.00020 -0.00006 -0.00003
Cu9 0.00015 -0.00025 -0.00052
Cu10 -0.00017 0.00007 -0.00006
Cu11 -0.00092 -0.00021 -0.00074
Cu12 0.00001 0.00012 -0.00065
Cu13 0.00309 0.00149 -0.01461
Cu14 0.00042 -0.00020 0.00049
Cu15 -0.00487 0.00458 -0.00236
Cu16 -0.00413 -0.00253 0.13217
Cu17 0.00000 0.00003 0.00012
Cu18 -0.00029 -0.00011 -0.00001
Cu19 0.00003 0.00006 0.00041
Cu20 -0.00031 0.00017 -0.00001
Ga1 0.00024 -0.00051 0.00011
Ga2 -0.02776 -0.00997 -0.02893
Sb1 0.00015 -0.00010 -0.00010
Sb2 0.00107 0.00081 -0.00180
Sb3 0.00203 0.01795 -0.00217
Sb4 -0.00028 -0.00018 -0.00038
Sb5 -0.00026 -0.00015 -0.00114
Sb6 0.00021 0.00014 -0.00073
Sb7 0.00005 0.00028 0.00008
Sb8 0.00100 -0.00004 -0.00131
Sb9 0.01381 -0.01248 -0.00244
Sb10 -0.00018 -0.00004 -0.00025
Sb11 -0.00082 -0.00018 0.00056
Sb12 0.00236 0.00114 -0.00246
La1 0.00047 -0.00021 -0.00064
La2 0.00208 0.00309 -0.00232
La3 0.00025 0.00030 -0.00012
La4 0.00411 -0.00112 -0.00154

Cu17 moved by 0.01500 0.00000 0.00001; energy -249593.613329
Si1 0.01993 -0.01939 0.00728
Si2 0.00029 0.00098 0.00118
Si3 -0.00055 -0.00036 -0.00030
Si4 0.00126 0.00147 -0.00115
Si5 -0.00006 0.00219 0.00061
Si6 -0.00017 0.00209 -0.00039
Si7 0.01411 0.00402 -0.00762
Si8 0.00005 0.00005 0.00058
Si9 0.00309 -0.00033 -0.00146
Si10 0.00486 0.00272 0.00893
Cu1 0.00001 0.00003 -0.00004
Cu2 0.00001 0.00034 -0.00006
Cu3 -0.00001 0.00033 0.00020
Cu4 0.00060 0.00002 0.00072
Cu5 -0.00044 -0.00027 -0.00035
Cu6 -0.00013 -0.00032 -0.00003
Cu7 0.00057 -0.00130 0.00077
Cu8 -0.00072 0.00684 0.00055
Cu9 0.00021 0.00032 -0.00040
Cu10 -0.00007 0.00032 -0.00010
Cu11 -0.00026 0.00005 0.00035
Cu12 -0.00155 0.00004 -0.00022
Cu13 -0.00036 0.00017 -0.00023
Cu14 0.00022 -0.00030 0.00117
Cu15 -0.00049 0.00000 -0.00043
Cu16 -0.00008 0.00004 0.00020
Cu17 -0.08202 0.00475 -0.01362
Cu18 0.01513 -0.01089 0.00191
Cu19 0.00015 -0.00077 -0.00152
Cu20 0.01088 0.00509 0.01446
Ga1 0.00037 0.00000 0.00037
Ga2 -0.00001 0.00007 0.00046
Sb1 0.00043 0.00083 0.00060
Sb2 0.00010 -0.00020 -0.00080
Sb3 0.00007 -0.00011 -0.00003
Sb4 -0.00127 -0.00002 -0.00001
Sb5 -0.00096 0.00035 0.00038
Sb6 0.00046 0.00033 0.00027
Sb7 0.01130 0.00083 -0.01261
Sb8 0.00082 -0.00015 -0.00025
Sb9 -0.00009 0.00003 0.00032
Sb10 0.00002 -0.00040 -0.00037
Sb11 0.00222 -0.00001 0.00110
Sb12 0.00071 0.00020 0.00037
La1 0.00054 0.00019 -0.00040
La2 0.00036 -0.00013 -0.00087
La3 0.00024 0.00013 0.00078
La4 0.00026 0.00014 -0.00029

Cu17 moved by -0.01500 0.00000 -0.00001; energy -249593.613415
Si1 -0.02092 0.02064 -0.00782
Si2 0.00035 -0.00164 -0.00076
Si3 -0.00077 -0.00002 -0.00054
Si4 -0.00210 -0.00216 0.00072
Si5 0.00074 -0.00155 -0.00018
Si6 -0.00065 -0.00198 0.00049
Si7 -0.01242 -0.00183 0.00740
Si8 0.00001 -0.00017 0.00020
Si9 -0.00405 -0.00070 0.00038
Si10 -0.00470 -0.00291 -0.00853
Cu1 -0.00032 0.00017 -0.00027
Cu2 -0.00034 0.00035 0.00035
Cu3 0.00018 -0.00068 0.00003
Cu4 0.00075 0.00003 0.00049
Cu5 -0.00026 -0.00027 -0.00036
Cu6 -0.00011 -0.00011 -0.00016
Cu7 -0.00017 0.00137 -0.00015
Cu8 0.00014 -0.00695 -0.00056
Cu9 0.00025 -0.00039 -0.00023
Cu10 -0.00024 -0.00010 0.00061
Cu11 -0.00026 0.00011 -0.00044
Cu12 0.00128 0.00022 -0.00108
Cu13 -0.00006 0.00020 0.00017
Cu14 0.00031 0.00023 -0.00073
Cu15 -0.00036 -0.00001 -0.00030
Cu16 0.00005 0.00011 0.00022
Cu17 0.08091 -0.00595 0.01320
Cu18 -0.01488 0.00988 -0.00166
Cu19 0.00040 0.00077 0.00164
Cu20 -0.01082 -0.00437 -0.01344
Ga1 0.00017 0.00023 0.00045
Ga2 0.00025 -0.00013 0.00023
Sb1 0.00043 -0.00070 0.00007
Sb2 0.00029 -0.00022 -0.00007
Sb3 -0.00001 -0.00007 0.00061
Sb4 -0.00004 -0.00052 -0.00111
Sb5 0.00016 -0.00076 -0.00128
Sb6 0.00049 0.00048 0.00034
Sb7 -0.01175 -0.00062 0.01474
Sb8 -0.00005 0.00026 -0.00030
Sb9 -0.00010 -0.00014 0.00051
Sb10 -0.00034 0.00065 -0.00044
Sb11 -0.00396 -0.00094 -0.00051
Sb12 0.00114 0.00014 0.00001
La1 0.00029 -0.00003 -0.00053
La2 0.00067 0.00011 -0.00106
La3 0.00021 -0.00013 0.00011
La4 0.00020 0.00008 -0.00042

Cu17 moved by -0.00509 0.01411 0.00001; energy -249593.613272
Si1 -0.03010 0.02951 -0.01082
Si2 0.00057 -0.00003 0.00076
Si3 -0.00070 -0.00006 -0.00055
Si4 0.00190 0.00057 -0.00160
Si5 0.00170 -0.00237 0.00022
Si6 0.00318 0.02668 0.00998
Si7 -0.00084 0.00085 -0.00057
Si8 0.00011 0.00006 0.00044
Si9 -0.00259 -0.00085 0.00079
Si10 0.00166 -0.00595 0.00032
Cu1 -0.00013 0.00026 -0.00018
Cu2 -0.00027 0.00042 0.00014
Cu3 0.00063 -0.00075 0.00013
Cu4 0.00068 0.00005 0.00077
Cu5 -0.00032 -0.00033 -0.00033
Cu6 -0.00018 -0.00008 -0.00007
Cu7 -0.00147 0.00494 0.00026
Cu8 0.00645 0.02027 0.00274
Cu9 -0.00044 0.00020 -0.00185
Cu10 0.00035 -0.00018 -0.00020
Cu11 -0.00046 0.00040 -0.00001
Cu12 -0.00013 0.01420 -0.01167
Cu13 -0.00016 0.00029 -0.00006
Cu14 0.00009 -0.00048 0.00018
Cu15 -0.00039 -0.00002 -0.00034
Cu16 -0.00002 0.00009 0.00018
Cu17 0.03312 -0.09541 0.01123
Cu18 -0.01427 0.00788 -0.00156
Cu19 0.00078 0.00055 0.00174
Cu20 0.00044 -0.00090 0.00043
Ga1 0.00030 0.00006 0.00038
Ga2 0.00012 -0.00026 0.00033
Sb1 0.00123 -0.00099 0.00050
Sb2 0.00005 0.00008 -0.00049
Sb3 0.00000 0.00014 0.00024
Sb4 -0.00095 -0.00026 0.00005
Sb5 -0.00022 -0.00065 -0.00052
Sb6 0.00057 0.00035 0.00046
Sb7 -0.00048 0.00096 0.00105
Sb8 0.00028 0.00040 -0.00020
Sb9 -0.00003 -0.00014 0.00048
Sb10 -0.00019 0.00020 -0.00032
Sb11 -0.00223 -0.00036 -0.00098
Sb12 0.00092 0.00011 0.00013
La1 0.00025 -0.00014 -0.00021
La2 0.00052 0.00006 -0.00089
La3 0.00050 0.00035 -0.00005
La4 0.00015 0.00029 -0.00045

Cu17 moved by 0.00509 -0.01411 -0.00001; energy -249593.613182
Si1 0.02797 -0.02754 0.00972
Si2 0.00006 -0.00061 -0.00036
Si3 -0.00062 -0.00032 -0.00029
Si4 -0.00272 -0.00129 0.00115
Si5 -0.00105 0.00304 0.00029
Si6 -0.00434 -0.02853 -0.01080
Si7 0.00136 0.00075 0.00083
Si8 -0.00006 -0.00017 0.00035
Si9 0.00168 -0.00013 -0.00180
Si10 -0.00152 0.00580 0.00047
Cu1 -0.00019 -0.00006 -0.00015
Cu2 -0.00006 0.00027 0.00015
Cu3 -0.00048 0.00039 0.00011
Cu4 0.00068 0.00000 0.00045
Cu5 -0.00038 -0.00022 -0.00038
Cu6 -0.00006 -0.00035 -0.00011
Cu7 0.00186 -0.00484 0.00038
Cu8 -0.00642 -0.01927 -0.00259
Cu9 0.00092 -0.00027 0.00120
Cu10 -0.00064 0.00041 0.00071
Cu11 -0.00007 -0.00025 -0.00009
Cu12 -0.00015 -0.01493 0.01120
Cu13 -0.00027 0.00008 0.00000
Cu14 0.00045 0.00041 0.00028
Cu15 -0.00046 0.00002 -0.00039
Cu16 -0.00002 0.00006 0.00024
Cu17 -0.03223 0.09553 -0.01024
Cu18 0.01456 -0.00852 0.00180
Cu19 -0.00022 -0.00055 -0.00166
Cu20 -0.00102 0.00131 -0.00030
Ga1 0.00023 0.00016 0.00044
Ga2 0.00013 0.00020 0.00037
Sb1 -0.00038 0.00115 0.00019
Sb2 0.00034 -0.00049 -0.00039
Sb3 0.00006 -0.00032 0.00032
Sb4 -0.00040 -0.00029 -0.00117
Sb5 -0.00059 0.00024 -0.00036
Sb6 0.00039 0.00046 0.00014
Sb7 0.00067 -0.00057 0.00002
Sb8 0.00050 -0.00028 -0.00035
Sb9 -0.00016 0.00003 0.00035
Sb10 -0.00013 0.00004 -0.00050
Sb11 0.00047 -0.00060 0.00161
Sb12 0.00093 0.00024 0.00025
La1 0.00057 0.00031 -0.00074
La2 0.00051 -0.00009 -0.00103
La3 -0.00003 -0.00036 0.00095
La4 0.00032 -0.00006 -0.00025

Cu17 moved by -0.00106 -0.00039 0.01496; energy -249593.613415
Si1 0.01138 -0.01401 0.00309
Si2 0.00017 -0.00080 0.00081
Si3 -0.00065 0.00000 -0.00074
Si4 -0.00186 -0.00231 0.00081
Si5 -0.00116 -0.00024 0.00007
Si6 -0.00033 0.01451 0.00327
Si7 -0.00603 -0.00138 0.00363
Si8 0.00003 -0.00004 0.00024
Si9 -0.00335 -0.00006 0.00054
Si10 0.00867 0.00302 0.02518
Cu1 -0.00019 0.00008 -0.00019
Cu2 -0.00027 0.00030 0.00042
Cu3 0.00024 -0.00008 0.00046
Cu4 0.00075 0.00003 0.00098
Cu5 -0.00034 -0.00026 -0.00022
Cu6 -0.00019 -0.00025 0.00010
Cu7 0.00066 0.00030 0.00011
Cu8 -0.00086 0.00019 -0.00083
Cu9 0.00197 -0.00127 0.00163
Cu10 -0.00029 0.00034 0.00044
Cu11 -0.00077 -0.00011 -0.00095
Cu12 0.00134 -0.01023 0.00454
Cu13 -0.00027 0.00022 -0.00026
Cu14 0.00101 0.00016 -0.00109
Cu15 -0.00053 -0.00014 -0.00033
Cu16 -0.00003 0.00013 0.00006
Cu17 -0.00702 0.00927 -0.07406
Cu18 0.00055 -0.00028 -0.00041
Cu19 0.00048 0.00165 0.00207
Cu20 0.00982 0.00407 0.00876
Ga1 0.00028 -0.00008 0.00056
Ga2 0.00020 0.00022 0.00034
Sb1 0.00078 0.00085 0.00087
Sb2 0.00075 -0.00048 -0.00039
Sb3 -0.00030 -0.00021 0.00007
Sb4 -0.00129 0.00026 -0.00007
Sb5 -0.00004 0.00038 0.00009
Sb6 0.00089 0.00078 -0.00033
Sb7 -0.01403 -0.00164 0.01859
Sb8 0.00033 0.00050 0.00027
Sb9 -0.00034 -0.00013 0.00004
Sb10 0.00010 -0.00051 0.00052
Sb11 -0.00311 -0.00266 0.00258
Sb12 0.00100 -0.00009 0.00028
La1 0.00033 -0.00045 -0.00064
La2 0.00064 -0.00008 -0.00132
La3 0.00058 0.00038 0.00096
La4 0.00031 0.00019 -0.00055

Cu17 moved by 0.00106 0.00039 -0.01496; energy -249593.613445
Si1 -0.01173 0.01440 -0.00300
Si2 0.00044 0.00018 -0.00038
Si3 -0.00066 -0.00037 -0.00010
Si4 0.00109 0.00163 -0.00126
Si5 0.00183 0.00093 0.00037
Si6 -0.00050 -0.01486 -0.00316
Si7 0.00686 0.00304 -0.00335
Si8 0.00002 -0.00007 0.00053
Si9 0.00247 -0.00092 -0.00159
Si10 -0.00948 -0.00351 -0.02649
Cu1 -0.00012 0.00011 -0.00014
Cu2 -0.00007 0.00039 -0.00014
Cu3 -0.00009 -0.00028 -0.00023
Cu4 0.00060 0.00001 0.00024
Cu5 -0.00036 -0.00028 -0.00049
Cu6 -0.00006 -0.00017 -0.00029
Cu7 -0.00026 -0.00022 0.00051
Cu8 0.00034 -0.00051 0.00079
Cu9 -0.00152 0.00123 -0.00229
Cu10 -0.00001 -0.00011 0.00006
Cu11 0.00023 0.00026 0.00089
Cu12 -0.00155 0.00991 -0.00558
Cu13 -0.00016 0.00015 0.00021
Cu14 -0.00051 -0.00024 0.00166
Cu15 -0.00032 0.00013 -0.00040
Cu16 0.00000 0.00002 0.00036
Cu17 0.00850 -0.00832 0.07447
Cu18 -0.00129 0.00016 0.00049
Cu19 0.00009 -0.00170 -0.00201
Cu20 -0.00975 -0.00344 -0.00820
Ga1 0.00025 0.00031 0.00024
Ga2 0.00004 -0.00029 0.00037
Sb1 0.00007 -0.00071 -0.00021
Sb2 -0.00036 0.00008 -0.00051
Sb3 0.00037 0.00003 0.00049
Sb4 -0.00005 -0.00080 -0.00105
Sb5 -0.00076 -0.00077 -0.00095
Sb6 0.00006 0.00003 0.00093
Sb7 0.01302 0.00175 -0.01649
Sb8 0.00045 -0.00040 -0.00083
Sb9 0.00016 0.00003 0.00079
Sb10 -0.00041 0.00073 -0.00130
Sb11 0.00135 0.00169 -0.00196
Sb12 0.00084 0.00043 0.00009
La1 0.00050 0.00061 -0.00026
La2 0.00039 0.00006 -0.00060
La3 -0.00011 -0.00039 -0.00004
La4 0.00016 0.00004 -0.00015

Cu18 moved by 0.01500 0.00000 0.00001; energy -249593.613463
Si1 -0.00007 0.00167 -0.00097
Si2 0.01571 -0.01440 -0.00872
Si3 -0.00059 -0.00012 -0.00061
Si4 -0.00056 0.00095 -0.00073
Si5 0.00114 0.00073 0.00056
Si6 -0.00212 -0.00259 0.00448
Si7 0.00023 0.00248 -0.00050
Si8 -0.00007 -0.00014 0.00038
Si9 0.00330 0.00172 -0.00637
Si10 0.00163 0.00038 0.00039
Cu1 -0.00010 0.00006 -0.00020
Cu2 -0.00006 0.00039 0.00029
Cu3 0.00005 0.00014 0.00036
Cu4 0.00090 0.00020 0.00053
Cu5 -0.00035 -0.00026 -0.00039
Cu6 -0.00007 -0.00025 -0.00009
Cu7 -0.00003 0.00602 0.00047
Cu8 -0.00009 -0.00122 -0.00052
Cu9 0.00028 0.00037 -0.00050
Cu10 0.00324 -0.00965 0.00849
Cu11 -0.00013 0.00009 -0.00005
Cu12 0.02014 0.00777 -0.01333
Cu13 -0.00019 0.00015 0.00004
Cu14 0.00022 -0.00074 0.00194
Cu15 -0.00033 -0.00003 -0.00035
Cu16 0.00003 0.00007 0.00018
Cu17 0.01456 -0.00951 0.00164
Cu18 -0.06888 0.01552 0.01587
Cu19 0.00071 -0.00020 0.00085
Cu20 -0.00165 -0.00336 -0.00240
Ga1 0.00025 0.00005 0.00054
Ga2 -0.00009 0.00001 0.00057
Sb1 0.00092 0.00195 -0.00044
Sb2 0.00003 -0.00007 -0.00052
Sb3 0.00032 0.00000 0.00027
Sb4 -0.00047 0.00068 -0.00074
Sb5 -0.00005 -0.00026 -0.00080
Sb6 0.00066 0.00078 -0.00015
Sb7 0.00995 0.00162 0.00117
Sb8 0.00061 -0.00014 -0.00010
Sb9 0.00020 -0.00005 0.00041
Sb10 -0.00038 0.00059 -0.00061
Sb11 -0.00105 -0.00099 0.00021
Sb12 0.00138 -0.00010 -0.00029
La1 0.00018 0.00011 -0.00021
La2 0.00048 0.00007 -0.00087
La3 0.00013 -0.00053 0.00116
La4 0.00013 0.00004 -0.00034

Cu18 moved by -0.01500 0.00000 -0.00001; energy -249593.613467
Si1 -0.00014 -0.00149 0.00092
Si2 -0.01454 0.01301 0.00864
Si3 -0.00072 -0.00026 -0.00023
Si4 -0.00021 -0.00162 0.00031
Si5 -0.00041 -0.00008 -0.00014
Si6 0.00097 0.00241 -0.00466
Si7 0.00025 -0.00110 0.00076
Si8 0.00013 0.00003 0.00040
Si9 -0.00420 -0.00266 0.00526
Si10 -0.00149 -0.00054 0.00020
Cu1 -0.00020 0.00014 -0.00012
Cu2 -0.00026 0.00030 0.00000
Cu3 0.00012 -0.00049 -0.00014
Cu4 0.00046 -0.00015 0.00068
Cu5 -0.00035 -0.00029 -0.00032
Cu6 -0.00017 -0.00018 -0.00010
Cu7 0.00050 -0.00603 0.00014
Cu8 -0.00040 0.00105 0.00053
Cu9 0.00018 -0.00045 -0.00011
Cu10 -0.00350 0.00965 -0.00779
Cu11 -0.00038 0.00007 -0.00006
Cu12 -0.02151 -0.00817 0.01298
Cu13 -0.00024 0.00021 -0.00010
Cu14 0.00030 0.00066 -0.00147
Cu15 -0.00051 0.00002 -0.00038
Cu16 -0.00006 0.00008 0.00024
Cu17 -0.01546 0.01031 -0.00181
Cu18 0.06934 -0.01476 -0.01626
Cu19 -0.00016 0.00020 -0.00074
Cu20 0.00126 0.00367 0.00256
Ga1 0.00028 0.00018 0.00028
Ga2 0.00033 -0.00007 0.00013
Sb1 -0.00006 -0.00182 0.00112
Sb2 0.00035 -0.00035 -0.00037
Sb3 -0.00025 -0.00018 0.00030
Sb4 -0.00085 -0.00120 -0.00037
Sb5 -0.00075 -0.00014 -0.00009
Sb6 0.00029 0.00004 0.00074
Sb7 -0.00946 -0.00099 0.00050
Sb8 0.00017 0.00025 -0.00044
Sb9 -0.00038 -0.00006 0.00042
Sb10 0.00006 -0.00035 -0.00020
Sb11 -0.00064 0.00003 0.00048
Sb12 0.00048 0.00044 0.00067
La1 0.00065 0.00005 -0.00073
La2 0.00054 -0.00010 -0.00104
La3 0.00032 0.00052 -0.00021
La4 0.00034 0.00019 -0.00037

Cu18 moved by -0.00509 0.01411 0.00001; energy -249593.613149
Si1 0.00016 0.00013 -0.00066
Si2 -0.01977 0.01957 0.01081
Si3 -0.00075 -0.00020 -0.00049
Si4 0.00071 -0.00253 0.00007
Si5 0.00210 0.00039 0.00123
Si6 -0.00128 0.00131 0.00060
Si7 0.00428 0.03151 -0.01161
Si8 0.00019 0.00004 0.00043
Si9 0.00108 -0.00548 -0.00111
Si10 -0.00158 -0.00030 -0.00063
Cu1 -0.00008 0.00018 -0.00004
Cu2 -0.00018 0.00033 0.00016
Cu3 -0.00058 0.00014 0.00152
Cu4 0.00061 0.00006 0.00066
Cu5 -0.00035 -0.00025 -0.00029
Cu6 -0.00009 -0.00017 -0.00009
Cu7 0.00619 0.01593 0.00146
Cu8 -0.00148 0.00375 0.00009
Cu9 0.00062 -0.00020 -0.00038
Cu10 -0.00931 0.01487 -0.01350
Cu11 -0.00036 0.00015 -0.00013
Cu12 -0.00022 -0.00229 -0.00118
Cu13 -0.00026 0.00031 -0.00007
Cu14 0.00055 0.00055 -0.00127
Cu15 -0.00043 0.00004 -0.00042
Cu16 -0.00004 0.00006 0.00023
Cu17 -0.01533 0.00825 -0.00144
Cu18 0.03701 -0.10384 -0.00068
Cu19 -0.00015 0.00013 0.00005
Cu20 -0.00459 0.01880 0.01597
Ga1 0.00029 0.00006 0.00047
Ga2 0.00009 0.00007 0.00036
Sb1 0.00178 -0.00045 0.00030
Sb2 0.00026 -0.00038 -0.00064
Sb3 -0.00007 -0.00003 0.00017
Sb4 -0.00048 -0.00060 -0.00080
Sb5 -0.00070 -0.00033 -0.00003
Sb6 0.00061 0.00063 0.00026
Sb7 0.00009 -0.00081 0.00174
Sb8 0.00036 0.00012 -0.00012
Sb9 -0.00003 0.00004 0.00058
Sb10 0.00023 -0.00005 -0.00079
Sb11 -0.00105 -0.00007 0.00038
Sb12 0.00057 0.00029 0.00032
La1 0.00081 0.00026 0.00032
La2 0.00056 -0.00012 -0.00096
La3 -0.00026 0.00001 -0.00038
La4 0.00028 0.00012 -0.00048

Cu18 moved by 0.00509 -0.01411 -0.00001; energy -249593.613164
Si1 -0.00039 0.00003 0.00062
Si2 0.02179 -0.02153 -0.01139
Si3 -0.00056 -0.00018 -0.00034
Si4 -0.00143 0.00185 -0.00040
Si5 -0.00141 0.00025 -0.00085
Si6 0.00038 -0.00135 -0.00050
Si7 -0.00349 -0.02799 0.01085
Si8 -0.00014 -0.00014 0.00036
Si9 -0.00196 0.00450 0.00019
Si10 0.00169 0.00015 0.00127
Cu1 -0.00023 0.00003 -0.00027
Cu2 -0.00015 0.00036 0.00013
Cu3 0.00073 -0.00049 -0.00133
Cu4 0.00075 -0.00001 0.00055
Cu5 -0.00035 -0.00029 -0.00043
Cu6 -0.00015 -0.00026 -0.00010
Cu7 -0.00625 -0.01681 -0.00094
Cu8 0.00098 -0.00394 -0.00008
Cu9 -0.00016 0.00013 -0.00023
Cu10 0.00961 -0.01546 0.01488
Cu11 -0.00015 0.00001 0.00002
Cu12 0.00014 0.00250 -0.00014
Cu13 -0.00017 0.00006 0.00001
Cu14 -0.00005 -0.00062 0.00169
Cu15 -0.00041 -0.00005 -0.00031
Cu16 0.00002 0.00009 0.00019
Cu17 0.01439 -0.00783 0.00129
Cu18 -0.03843 0.10330 0.00114
Cu19 0.00068 -0.00014 0.00006
Cu20 0.00394 -0.01736 -0.01478
Ga1 0.00024 0.00017 0.00036
Ga2 0.00015 -0.00013 0.00034
Sb1 -0.00097 0.00061 0.00037
Sb2 0.00013 -0.00003 -0.00024
Sb3 0.00014 -0.00015 0.00040
Sb4 -0.00081 0.00007 -0.00025
Sb5 -0.00010 -0.00007 -0.00085
Sb6 0.00033 0.00018 0.00033
Sb7 -0.00004 0.00119 -0.00055
Sb8 0.00042 0.00000 -0.00042
Sb9 -0.00015 -0.00014 0.00025
Sb10 -0.00054 0.00028 -0.00002
Sb11 -0.00071 -0.00091 0.00026
Sb12 0.00128 0.00005 0.00006
La1 0.00002 -0.00010 -0.00127
La2 0.00047 0.00010 -0.00097
La3 0.00072 -0.00001 0.00129
La4 0.00019 0.00011 -0.00023

Cu18 moved by -0.00106 -0.00039 0.01496; energy -249593.613400
Si1 -0.00007 -0.00015 0.00080
Si2 -0.00994 0.01219 0.00390
Si3 -0.00050 -0.00006 -0.00033
Si4 0.00052 0.00073 -0.00044
Si5 0.00121 0.00059 0.00076
Si6 -0.00223 -0.00060 0.00288
Si7 -0.00069 -0.01579 0.00350
Si8 0.00015 0.00005 -0.00003
Si9 -0.00529 -0.00267 0.02601
Si10 0.00169 0.00051 0.00092
Cu1 -0.00012 0.00026 0.00029
Cu2 -0.00048 0.00016 0.00025
Cu3 -0.00113 0.00039 0.00166
Cu4 0.00077 0.00013 0.00065
Cu5 -0.00032 -0.00036 -0.00034
Cu6 -0.00022 -0.00031 -0.00013
Cu7 0.00093 0.00121 -0.00041
Cu8 -0.00080 -0.00022 -0.00038
Cu9 0.00012 -0.00021 0.00021
Cu10 0.00720 -0.01178 0.00614
Cu11 0.00016 0.00013 0.00001
Cu12 -0.01486 -0.00534 0.00424
Cu13 -0.00039 0.00021 0.00006
Cu14 0.00013 -0.00122 0.00173
Cu15 -0.00052 0.00003 -0.00020
Cu16 -0.00016 0.00008 0.00027
Cu17 0.00104 -0.00062 -0.00047
Cu18 0.01971 0.00620 -0.07175
Cu19 0.00058 0.00014 0.00194
Cu20 -0.00334 0.01501 0.00710
Ga1 0.00047 0.00005 0.00063
Ga2 0.00036 0.00015 0.00034
Sb1 -0.00041 -0.00090 0.00087
Sb2 0.00054 -0.00033 -0.00085
Sb3 -0.00011 -0.00019 0.00011
Sb4 0.00048 0.00039 -0.00032
Sb5 -0.00125 0.00015 0.00079
Sb6 -0.00005 -0.00047 0.00079
Sb7 0.00613 0.00313 0.00208
Sb8 0.00101 0.00057 -0.00004
Sb9 -0.00023 -0.00006 0.00031
Sb10 -0.00067 -0.00078 0.00025
Sb11 -0.00329 -0.00153 0.00431
Sb12 0.00026 0.00049 0.00067
La1 0.00101 0.00105 0.00092
La2 0.00068 0.00001 -0.00096
La3 0.00151 -0.00052 0.00178
La4 0.00042 0.00014 -0.00051

Cu18 moved by 0.00106 0.00039 -0.01496; energy -249593.613456
Si1 -0.00013 0.00030 -0.00082
Si2 0.01089 -0.01323 -0.00350
Si3 -0.00081 -0.00032 -0.00050
Si4 -0.00127 -0.00144 0.00005
Si5 -0.00054 0.00006 -0.00034
Si6 0.00121 0.00053 -0.00284
Si7 0.00121 0.01784 -0.00327
Si8 -0.00008 -0.00015 0.00082
Si9 0.00525 0.00202 -0.02936
Si10 -0.00162 -0.00068 -0.00032
Cu1 -0.00018 -0.00005 -0.00060
Cu2 0.00015 0.00054 0.00003
Cu3 0.00131 -0.00076 -0.00149
Cu4 0.00059 -0.00008 0.00056
Cu5 -0.00038 -0.00019 -0.00038
Cu6 -0.00002 -0.00012 -0.00006
Cu7 -0.00050 -0.00100 0.00104
Cu8 0.00031 0.00004 0.00038
Cu9 0.00035 0.00014 -0.00082
Cu10 -0.00719 0.01155 -0.00551
Cu11 -0.00065 0.00003 -0.00012
Cu12 0.01406 0.00529 -0.00542
Cu13 -0.00004 0.00016 -0.00011
Cu14 0.00038 0.00117 -0.00132
Cu15 -0.00034 -0.00004 -0.00053
Cu16 0.00013 0.00007 0.00015
Cu17 -0.00094 0.00053 0.00044
Cu18 -0.02134 -0.00681 0.07338
Cu19 -0.00003 -0.00014 -0.00184
Cu20 0.00276 -0.01400 -0.00670
Ga1 0.00006 0.00018 0.00019
Ga2 -0.00011 -0.00022 0.00035
Sb1 0.00127 0.00106 -0.00021
Sb2 -0.00015 -0.00008 -0.00003
Sb3 0.00019 0.00001 0.00046
Sb4 -0.00181 -0.00092 -0.00077
Sb5 0.00041 -0.00053 -0.00167
Sb6 0.00099 0.00126 -0.00018
Sb7 -0.00577 -0.00261 -0.00071
Sb8 -0.00023 -0.00045 -0.00053
Sb9 0.00005 -0.00003 0.00053
Sb10 0.00035 0.00099 -0.00103
Sb11 0.00149 0.00054 -0.00320
Sb12 0.00157 -0.00015 -0.00026
La1 -0.00017 -0.00091 -0.00188
La2 0.00034 -0.00004 -0.00097
La3 -0.00107 0.00054 -0.00087
La4 0.00005 0.00009 -0.00020

Cu19 moved by 0.01500 0.00000 0.00001; energy -249593.613436
Si1 -0.00076 0.00140 -0.00047
Si2 0.00235 -0.00037 0.00136
Si3 -0.00076 -0.00017 -0.00045
Si4 -0.00065 0.00087 -0.00112
Si5 0.00087 0.00216 -0.00046
Si6 0.00515 0.00318 -0.00884
Si7 0.00124 0.00159 0.00060
Si8 0.00020 -0.00011 0.00024
Si9 0.01096 0.00221 0.00850
Si10 0.01240 -0.01209 -0.00635
Cu1 -0.00224 -0.00116 -0.00089
Cu2 -0.00040 0.00040 0.00014
Cu3 0.01938 -0.01590 0.00198
Cu4 0.00070 0.00004 0.00054
Cu5 -0.00015 -0.00030 -0.00044
Cu6 -0.00008 -0.00011 -0.00003
Cu7 0.00027 -0.00068 0.00207
Cu8 -0.00022 0.00030 -0.00007
Cu9 0.00051 -0.00137 -0.00058
Cu10 -0.00015 0.00014 0.00013
Cu11 0.00282 -0.00821 0.00692
Cu12 0.00009 -0.00001 -0.00108
Cu13 -0.00061 -0.00019 0.00042
Cu14 -0.00055 0.00813 0.00011
Cu15 -0.00048 0.00011 -0.00022
Cu16 -0.00007 -0.00014 0.00044
Cu17 -0.00012 0.00048 0.00017
Cu18 0.00010 -0.00039 0.00038
Cu19 -0.07219 0.01121 0.00002
Cu20 -0.00023 0.00017 0.00010
Ga1 0.00053 -0.00048 0.00017
Ga2 -0.00081 0.00072 0.00086
Sb1 0.00069 -0.00007 0.00018
Sb2 0.00029 0.00097 -0.00038
Sb3 0.00045 -0.00041 0.00098
Sb4 -0.00090 -0.00026 -0.00041
Sb5 0.01597 0.00508 0.00276
Sb6 0.00051 0.00047 0.00027
Sb7 0.00031 0.00035 0.00004
Sb8 0.00335 0.00029 -0.00603
Sb9 0.00033 0.00038 0.00016
Sb10 0.00004 0.00183 -0.00105
Sb11 -0.00108 -0.00072 0.00069
Sb12 0.00101 0.00020 0.00007
La1 0.00041 0.00013 -0.00026
La2 0.00085 0.00034 -0.00058
La3 0.00023 -0.00002 0.00032
La4 0.00046 0.00000 -0.00091

Cu19 moved by -0.01500 0.00000 -0.00001; energy -249593.613443
Si1 0.00055 -0.00129 0.00045
Si2 -0.00176 -0.00027 -0.00082
Si3 -0.00055 -0.00021 -0.00040
Si4 -0.00011 -0.00161 0.00072
Si5 -0.00016 -0.00135 0.00087
Si6 -0.00603 -0.00324 0.00914
Si7 -0.00076 -0.00003 -0.00037
Si8 -0.00016 0.00000 0.00055
Si9 -0.01073 -0.00262 -0.00886
Si10 -0.01295 0.01258 0.00751
Cu1 0.00188 0.00149 0.00067
Cu2 0.00009 0.00029 0.00014
Cu3 -0.01819 0.01451 -0.00166
Cu4 0.00066 0.00001 0.00067
Cu5 -0.00055 -0.00025 -0.00026
Cu6 -0.00016 -0.00032 -0.00016
Cu7 0.00015 0.00078 -0.00147
Cu8 -0.00025 -0.00048 0.00008
Cu9 -0.00004 0.00129 -0.00004
Cu10 -0.00016 0.00008 0.00039
Cu11 -0.00333 0.00857 -0.00721
Cu12 -0.00035 0.00016 -0.00013
Cu13 0.00019 0.00057 -0.00053
Cu14 0.00096 -0.00819 0.00034
Cu15 -0.00037 -0.00012 -0.00052
Cu16 0.00004 0.00029 -0.00002
Cu17 0.00014 -0.00049 -0.00023
Cu18 -0.00076 0.00018 -0.00027
Cu19 0.07241 -0.01139 -0.00049
Cu20 -0.00026 0.00025 0.00016
Ga1 0.00000 0.00071 0.00064
Ga2 0.00106 -0.00078 -0.00019
Sb1 0.00015 0.00021 0.00046
Sb2 0.00007 -0.00139 -0.00049
Sb3 -0.00038 0.00024 -0.00041
Sb4 -0.00042 -0.00028 -0.00069
Sb5 -0.01760 -0.00588 -0.00431
Sb6 0.00046 0.00033 0.00033
Sb7 -0.00021 0.00005 0.00114
Sb8 -0.00262 -0.00017 0.00538
Sb9 -0.00051 -0.00050 0.00068
Sb10 -0.00039 -0.00157 0.00021
Sb11 -0.00069 -0.00026 -0.00006
Sb12 0.00083 0.00014 0.00031
La1 0.00041 0.00003 -0.00070
La2 0.00018 -0.00036 -0.00134
La3 0.00023 0.00002 0.00059
La4 0.00002 0.00023 0.00023

Cu19 moved by -0.00509 0.01411 0.00001; energy -249593.613219
Si1 0.00096 -0.00217 0.00036
Si2 -0.00198 -0.00031 -0.00117
Si3 -0.00055 -0.00012 -0.00034
Si4 0.00018 -0.00141 -0.00061
Si5 0.00319 0.02232 -0.00711
Si6 0.00127 -0.00551 -0.00044
Si7 0.00249 0.00096 0.00141
Si8 -0.00008 -0.00017 0.00023
Si9 -0.00137 0.00142 -0.00015
Si10 -0.01815 0.01720 0.00862
Cu1 -0.00161 0.01366 0.01106
Cu2 0.00018 0.00041 0.00032
Cu3 -0.02004 0.01238 -0.00182
Cu4 0.00074 0.00005 0.00066
Cu5 -0.00032 -0.00024 -0.00048
Cu6 -0.00013 -0.00016 0.00004
Cu7 0.00078 0.00061 -0.00102
Cu8 0.00003 -0.00031 -0.00003
Cu9 -0.00109 0.00438 -0.00033
Cu10 -0.00023 0.00006 0.00025
Cu11 -0.00839 0.01250 -0.01203
Cu12 -0.00027 0.00031 -0.00050
Cu13 -0.00061 0.00031 -0.00021
Cu14 0.00844 0.02439 0.00246
Cu15 -0.00042 -0.00008 -0.00025
Cu16 -0.00007 0.00023 0.00007
Cu17 -0.00067 0.00012 0.00146
Cu18 -0.00066 0.00006 0.00006
Cu19 0.03546 -0.09821 -0.00044
Cu20 -0.00019 0.00039 0.00018
Ga1 -0.00012 -0.00063 0.00098
Ga2 0.00071 -0.00009 -0.00026
Sb1 0.00100 0.00045 -0.00028
Sb2 0.00053 -0.00073 -0.00083
Sb3 -0.00028 0.00029 0.00078
Sb4 -0.00091 -0.00036 -0.00061
Sb5 -0.00115 -0.00169 0.00019
Sb6 0.00053 0.00052 0.00022
Sb7 -0.00059 0.00004 0.00102
Sb8 0.00051 -0.00040 0.00020
Sb9 -0.00004 0.00020 -0.00001
Sb10 0.00142 -0.00066 -0.00100
Sb11 -0.00068 -0.00041 0.00032
Sb12 0.00087 0.00025 0.00025
La1 0.00033 0.00004 -0.00037
La2 0.00040 -0.00033 -0.00104
La3 0.00017 0.00015 0.00043
La4 0.00043 0.00033 -0.00024

Cu19 moved by 0.00509 -0.01411 -0.00001; energy -249593.613182
Si1 -0.00119 0.00231 -0.00047
Si2 0.00260 -0.00034 0.00164
Si3 -0.00077 -0.00026 -0.00051
Si4 -0.00092 0.00069 0.00022
Si5 -0.00279 -0.02319 0.00825
Si6 -0.00211 0.00553 0.00041
Si7 -0.00199 0.00062 -0.00114
Si8 0.00013 0.00006 0.00055
Si9 0.00050 -0.00234 -0.00091
Si10 0.01704 -0.01637 -0.00721
Cu1 0.00133 -0.01425 -0.01214
Cu2 -0.00050 0.00027 -0.00005
Cu3 0.02149 -0.01338 0.00217
Cu4 0.00062 0.00000 0.00056
Cu5 -0.00037 -0.00030 -0.00022
Cu6 -0.00011 -0.00027 -0.00024
Cu7 -0.00035 -0.00052 0.00167
Cu8 -0.00051 0.00013 0.00003
Cu9 0.00156 -0.00445 -0.00029
Cu10 -0.00007 0.00017 0.00027
Cu11 0.00740 -0.01171 0.01118
Cu12 0.00002 -0.00016 -0.00072
Cu13 0.00017 0.00008 0.00012
Cu14 -0.00732 -0.02312 -0.00187
Cu15 -0.00043 0.00007 -0.00049
Cu16 0.00004 -0.00008 0.00035
Cu17 0.00069 -0.00012 -0.00148
Cu18 0.00001 -0.00027 0.00004
Cu19 -0.03489 0.09817 0.00044
Cu20 -0.00030 0.00003 0.00008
Ga1 0.00066 0.00084 -0.00018
Ga2 -0.00047 0.00004 0.00092
Sb1 -0.00018 -0.00030 0.00092
Sb2 -0.00016 0.00034 -0.00008
Sb3 0.00035 -0.00047 -0.00020
Sb4 -0.00041 -0.00018 -0.00049
Sb5 0.00045 0.00131 -0.00105
Sb6 0.00043 0.00029 0.00038
Sb7 0.00069 0.00034 0.00016
Sb8 0.00021 0.00048 -0.00066
Sb9 -0.00014 -0.00030 0.00084
Sb10 -0.00174 0.00092 0.00018
Sb11 -0.00109 -0.00057 0.00032
Sb12 0.00098 0.00010 0.00014
La1 0.00049 0.00012 -0.00058
La2 0.00063 0.00032 -0.00090
La3 0.00030 -0.00015 0.00048
La4 0.00005 -0.00010 -0.00043

Cu19 moved by -0.00106 -0.00039 0.01496; energy -249593.613336
Si1 0.00038 0.00098 0.00028
Si2 0.00336 0.00076 0.00101
Si3 -0.00090 -0.00020 -0.00038
Si4 -0.00014 -0.00009 0.00057
Si5 -0.00087 -0.01286 0.00191
Si6 -0.00939 -0.00411 0.02929
Si7 0.00190 0.00114 0.00082
Si8 0.00021 -0.00004 0.00103
Si9 0.00361 0.00100 0.00604
Si10 -0.00897 0.00959 0.00142
Cu1 -0.00110 0.01188 0.00445
Cu2 -0.00043 0.00039 0.00054
Cu3 0.00076 -0.00122 -0.00109
Cu4 0.00066 0.00006 0.00059
Cu5 -0.00023 -0.00016 -0.00078
Cu6 -0.00015 -0.00018 0.00020
Cu7 0.00015 -0.00158 0.00190
Cu8 -0.00037 -0.00015 0.00029
Cu9 -0.00011 -0.00017 -0.00090
Cu10 0.00016 0.00022 0.00037
Cu11 0.00646 -0.00960 0.00484
Cu12 0.00060 0.00026 -0.00223
Cu13 0.00076 0.00032 -0.00068
Cu14 0.00073 0.00160 -0.00096
Cu15 -0.00032 0.00000 -0.00058
Cu16 0.00009 0.00005 -0.00016
Cu17 -0.00154 0.00120 0.00190
Cu18 0.00044 0.00020 0.00198
Cu19 0.00595 0.00170 -0.08038
Cu20 -0.00042 0.00018 0.00039
Ga1 0.00011 0.00153 0.00030
Ga2 0.00145 -0.00105 0.00003
Sb1 -0.00022 -0.00059 0.00072
Sb2 0.00018 0.00057 -0.00007
Sb3 -0.00026 0.00082 0.00167
Sb4 -0.00055 -0.00041 -0.00068
Sb5 0.00799 0.00354 0.00351
Sb6 0.00049 0.00017 0.00058
Sb7 -0.00142 0.00034 0.00140
Sb8 -0.00980 -0.00437 0.01966
Sb9 -0.00057 -0.00119 0.00060
Sb10 -0.00100 -0.00100 0.00068
Sb11 -0.00013 -0.00019 0.00032
Sb12 0.00061 0.00023 0.00028
La1 0.00042 0.00005 -0.00031
La2 0.00081 0.00014 -0.00106
La3 0.00021 0.00007 0.00000
La4 0.00043 0.00017 0.00069

Cu19 moved by 0.00106 0.00039 -0.01496; energy -249593.613417
Si1 -0.00059 -0.00083 -0.00032
Si2 -0.00267 -0.00138 -0.00052
Si3 -0.00042 -0.00018 -0.00047
Si4 -0.00063 -0.00061 -0.00097
Si5 0.00152 0.01317 -0.00153
Si6 0.00752 0.00374 -0.02699
Si7 -0.00135 0.00045 -0.00059
Si8 -0.00017 -0.00006 -0.00024
Si9 -0.00421 -0.00186 -0.00705
Si10 0.00883 -0.00950 -0.00079
Cu1 0.00082 -0.01219 -0.00490
Cu2 0.00009 0.00029 -0.00026
Cu3 -0.00076 0.00100 0.00130
Cu4 0.00070 -0.00001 0.00062
Cu5 -0.00046 -0.00038 0.00007
Cu6 -0.00010 -0.00025 -0.00039
Cu7 0.00029 0.00163 -0.00124
Cu8 -0.00012 -0.00003 -0.00029
Cu9 0.00058 0.00009 0.00030
Cu10 -0.00048 0.00002 0.00016
Cu11 -0.00727 0.01017 -0.00507
Cu12 -0.00086 -0.00011 0.00097
Cu13 -0.00120 0.00005 0.00058
Cu14 -0.00024 -0.00188 0.00139
Cu15 -0.00052 0.00000 -0.00016
Cu16 -0.00012 0.00010 0.00057
Cu17 0.00154 -0.00118 -0.00191
Cu18 -0.00110 -0.00040 -0.00187
Cu19 -0.00426 -0.00128 0.08068
Cu20 -0.00007 0.00023 -0.00014
Ga1 0.00043 -0.00130 0.00049
Ga2 -0.00120 0.00098 0.00063
Sb1 0.00103 0.00074 -0.00010
Sb2 0.00019 -0.00099 -0.00080
Sb3 0.00035 -0.00100 -0.00110
Sb4 -0.00078 -0.00013 -0.00041
Sb5 -0.00914 -0.00407 -0.00461
Sb6 0.00048 0.00064 0.00002
Sb7 0.00153 0.00003 -0.00022
Sb8 0.01122 0.00471 -0.02202
Sb9 0.00040 0.00110 0.00021
Sb10 0.00068 0.00124 -0.00150
Sb11 -0.00164 -0.00078 0.00034
Sb12 0.00124 0.00012 0.00010
La1 0.00040 0.00011 -0.00064
La2 0.00022 -0.00016 -0.00087
La3 0.00025 -0.00007 0.00088
La4 0.00005 0.00006 -0.00131

Cu20 moved by 0.01500 0.00000 0.00001; energy -249593.613569
Si1 0.00248 -0.00080 -0.00186
Si2 0.00020 0.00054 0.00005
Si3 -0.00080 -0.00019 -0.00051
Si4 0.00006 -0.00035 0.00056
Si5 0.00069 0.00090 0.00070
Si6 -0.00003 0.00109 -0.00057
Si7 0.00207 0.00122 -0.00689
Si8 0.00006 -0.00012 0.00067
Si9 -0.00023 -0.00047 -0.00080
Si10 0.00020 -0.00037 -0.00011
Cu1 -0.00004 0.00011 -0.00023
Cu2 -0.00013 0.00039 0.00023
Cu3 0.00012 -0.00006 0.00008
Cu4 0.00074 0.00012 0.00039
Cu5 -0.00034 -0.00017 -0.00045
Cu6 -0.00003 -0.00014 0.00000
Cu7 0.00027 -0.00021 0.00045
Cu8 0.00275 -0.00773 0.00673
Cu9 0.00022 -0.00011 0.00024
Cu10 -0.00005 -0.00092 0.00061
Cu11 -0.00029 -0.00002 -0.00022
Cu12 0.00054 -0.00038 -0.00172
Cu13 -0.00012 0.00013 -0.00008
Cu14 0.00037 -0.00019 -0.00003
Cu15 -0.00046 -0.00005 -0.00047
Cu16 0.00000 0.00003 0.00028
Cu17 0.01061 0.00454 0.01031
Cu18 -0.00182 -0.00509 -0.00320
Cu19 0.00028 0.00006 -0.00012
Cu20 -0.05717 0.01935 -0.00404
Ga1 0.00034 0.00005 0.00039
Ga2 -0.00002 -0.00008 0.00038
Sb1 0.00311 0.00681 0.00281
Sb2 0.00007 -0.00020 -0.00044
Sb3 0.00000 -0.00014 0.00024
Sb4 0.01045 -0.01131 -0.01121
Sb5 0.00015 0.00017 -0.00035
Sb6 0.00139 0.00053 -0.00035
Sb7 0.02107 -0.00597 0.00444
Sb8 0.00034 -0.00005 -0.00015
Sb9 -0.00015 0.00006 0.00053
Sb10 -0.00003 0.00009 -0.00062
Sb11 -0.00175 -0.00180 0.00081
Sb12 0.00118 0.00010 0.00081
La1 0.00322 0.00013 0.00438
La2 0.00055 -0.00011 -0.00123
La3 -0.00033 0.00038 0.00002
La4 0.00029 0.00026 -0.00048

Cu20 moved by -0.01500 0.00000 -0.00001; energy -249593.613546
Si1 -0.00267 0.00098 0.00181
Si2 0.00041 -0.00116 0.00037
Si3 -0.00050 -0.00020 -0.00033
Si4 -0.00084 -0.00036 -0.00098
Si5 0.00001 -0.00022 -0.00027
Si6 -0.00081 -0.00109 0.00065
Si7 -0.00170 0.00028 0.00708
Si8 -0.00001 0.00001 0.00011
Si9 -0.00065 -0.00050 -0.00020
Si10 -0.00009 0.00019 0.00078
Cu1 -0.00027 0.00009 -0.00009
Cu2 -0.00019 0.00030 0.00005
Cu3 0.00004 -0.00028 0.00015
Cu4 0.00062 -0.00007 0.00082
Cu5 -0.00037 -0.00037 -0.00026
Cu6 -0.00021 -0.00028 -0.00019
Cu7 0.00013 0.00034 0.00015
Cu8 -0.00322 0.00775 -0.00688
Cu9 0.00024 0.00004 -0.00086
Cu10 -0.00028 0.00114 -0.00011
Cu11 -0.00023 0.00018 0.00011
Cu12 -0.00082 0.00058 0.00054
Cu13 -0.00031 0.00024 0.00001
Cu14 0.00016 0.00012 0.00049
Cu15 -0.00039 0.00004 -0.00026
Cu16 -0.00003 0.00012 0.00015
Cu17 -0.01110 -0.00483 -0.01109
Cu18 0.00109 0.00499 0.00337
Cu19 0.00026 -0.00007 0.00023
Cu20 0.05618 -0.01931 0.00449
Ga1 0.00020 0.00018 0.00043
Ga2 0.00027 0.00001 0.00031
Sb1 -0.00216 -0.00634 -0.00214
Sb2 0.00031 -0.00022 -0.00043
Sb3 0.00007 -0.00004 0.00033
Sb4 -0.01215 0.01145 0.01058
Sb5 -0.00095 -0.00059 -0.00053
Sb6 -0.00044 0.00031 0.00094
Sb7 -0.01951 0.00560 -0.00313
Sb8 0.00044 0.00018 -0.00041
Sb9 -0.00004 -0.00016 0.00031
Sb10 -0.00030 0.00015 -0.00021
Sb11 0.00007 0.00089 -0.00024
Sb12 0.00066 0.00024 -0.00042
La1 -0.00239 0.00004 -0.00517
La2 0.00048 0.00009 -0.00070
La3 0.00081 -0.00038 0.00087
La4 0.00018 -0.00003 -0.00023

Cu20 moved by -0.00509 0.01411 0.00001; energy -249593.613268
Si1 -0.00087 0.00058 -0.00033
Si2 0.00064 -0.00190 0.00052
Si3 -0.00109 -0.00005 -0.00052
Si4 -0.00006 0.00014 -0.00140
Si5 0.00019 0.00010 -0.00028
Si6 -0.00001 0.00085 0.00074
Si7 0.00048 0.00100 0.00019
Si8 0.00012 -0.00001 0.00038
Si9 -0.00097 -0.00044 0.00067
Si10 0.00022 0.00018 0.00046
Cu1 -0.00022 0.00035 -0.00023
Cu2 -0.00019 0.00041 0.00010
Cu3 -0.00003 -0.00014 0.00011
Cu4 0.00081 0.00000 0.00101
Cu5 -0.00031 -0.00030 -0.00037
Cu6 -0.00011 -0.00020 -0.00011
Cu7 0.00023 -0.00030 0.00053
Cu8 -0.01058 0.01512 -0.01466
Cu9 0.00021 -0.00003 -0.00043
Cu10 -0.00099 0.00265 0.00059
Cu11 -0.00029 0.00006 -0.00005
Cu12 -0.00014 -0.00029 -0.00036
Cu13 -0.00022 0.00025 -0.00003
Cu14 0.00018 0.00026 0.00021
Cu15 -0.00046 0.00001 -0.00027
Cu16 -0.00004 0.00008 0.00022
Cu17 0.00084 -0.00107 0.00027
Cu18 -0.00309 0.01796 0.01458
Cu19 0.00023 0.00014 0.00009
Cu20 0.03724 -0.08866 -0.00299
Ga1 0.00017 0.00015 0.00051
Ga2 0.00014 0.00014 0.00030
Sb1 0.01058 0.01373 0.00294
Sb2 0.00039 -0.00024 -0.00040
Sb3 -0.00004 -0.00005 0.00046
Sb4 -0.02027 0.01669 0.01581
Sb5 -0.00029 -0.00042 -0.00059
Sb6 0.00077 0.00140 -0.00002
Sb7 -0.01644 0.00448 -0.00190
Sb8 0.00014 0.00013 -0.00039
Sb9 -0.00011 -0.00006 0.00029
Sb10 -0.00003 0.00026 -0.00011
Sb11 0.00122 0.01704 -0.01384
Sb12 0.00062 0.00054 0.00015
La1 0.00008 -0.00056 -0.00061
La2 0.00057 -0.00005 -0.00094
La3 0.00050 0.00003 0.00020
La4 0.00026 0.00008 -0.00047

Cu20 moved by 0.00509 -0.01411 -0.00001; energy -249593.613256
Si1 0.00068 -0.00043 0.00034
Si2 -0.00003 0.00127 -0.00012
Si3 -0.00021 -0.00033 -0.00032
Si4 -0.00073 -0.00081 0.00095
Si5 0.00051 0.00057 0.00070
Si6 -0.00085 -0.00085 -0.00064
Si7 -0.00001 0.00053 0.00019
Si8 -0.00008 -0.00010 0.00040
Si9 0.00010 -0.00056 -0.00169
Si10 -0.00010 -0.00035 0.00021
Cu1 -0.00008 -0.00015 -0.00008
Cu2 -0.00014 0.00028 0.00018
Cu3 0.00019 -0.00020 0.00010
Cu4 0.00054 0.00005 0.00020
Cu5 -0.00039 -0.00024 -0.00034
Cu6 -0.00014 -0.00023 -0.00008
Cu7 0.00015 0.00039 0.00006
Cu8 0.00950 -0.01447 0.01375
Cu9 0.00025 -0.00005 -0.00019
Cu10 0.00066 -0.00241 -0.00005
Cu11 -0.00022 0.00010 -0.00005
Cu12 -0.00015 0.00043 -0.00083
Cu13 -0.00021 0.00012 -0.00003
Cu14 0.00036 -0.00033 0.00026
Cu15 -0.00039 -0.00001 -0.00046
Cu16 0.00001 0.00007 0.00020
Cu17 -0.00071 0.00111 -0.00023
Cu18 0.00257 -0.01924 -0.01545
Cu19 0.00031 -0.00015 0.00002
Cu20 -0.03762 0.08883 0.00286
Ga1 0.00036 0.00007 0.00031
Ga2 0.00010 -0.00020 0.00039
Sb1 -0.00918 -0.01281 -0.00220
Sb2 0.00000 -0.00017 -0.00048
Sb3 0.00010 -0.00013 0.00011
Sb4 0.01787 -0.01623 -0.01593
Sb5 -0.00052 0.00001 -0.00029
Sb6 0.00017 -0.00058 0.00062
Sb7 0.01745 -0.00435 0.00317
Sb8 0.00063 -0.00001 -0.00015
Sb9 -0.00007 -0.00005 0.00055
Sb10 -0.00030 -0.00001 -0.00070
Sb11 -0.00300 -0.01905 0.01536
Sb12 0.00123 -0.00019 0.00022
La1 0.00077 0.00073 -0.00032
La2 0.00046 0.00003 -0.00098
La3 -0.00003 -0.00002 0.00071
La4 0.00020 0.00015 -0.00023

Cu20 moved by -0.00106 -0.00039 0.01496; energy -249593.613346
Si1 -0.00010 -0.00076 0.00289
Si2 0.00065 -0.00024 0.00020
Si3 -0.00078 -0.00009 -0.00026
Si4 -0.00053 -0.00070 0.00061
Si5 0.00070 0.00040 0.00048
Si6 0.00006 0.00097 0.00042
Si7 -0.01200 -0.00395 0.03210
Si8 0.00007 -0.00011 0.00037
Si9 -0.00088 -0.00043 0.00005
Si10 0.00026 0.00008 0.00006
Cu1 -0.00024 -0.00009 0.00025
Cu2 -0.00007 0.00030 0.00000
Cu3 0.00020 -0.00014 0.00006
Cu4 0.00046 0.00040 0.00088
Cu5 -0.00040 -0.00032 -0.00049
Cu6 -0.00012 -0.00022 0.00019
Cu7 0.00002 -0.00026 0.00028
Cu8 0.00786 -0.01175 0.00598
Cu9 0.00014 -0.00012 -0.00041
Cu10 0.00054 0.00001 -0.00115
Cu11 -0.00053 0.00014 0.00021
Cu12 -0.00004 -0.00003 -0.00083
Cu13 -0.00031 0.00027 -0.00013
Cu14 0.00059 0.00012 -0.00080
Cu15 -0.00049 -0.00004 -0.00026
Cu16 0.00004 0.00009 0.00034
Cu17 0.01276 0.00495 0.00854
Cu18 -0.00256 0.01488 0.00695
Cu19 0.00024 0.00003 0.00034
Cu20 -0.00074 -0.00335 -0.08600
Ga1 0.00032 0.00018 0.00040
Ga2 0.00016 -0.00010 0.00032
Sb1 0.00083 0.00034 -0.00057
Sb2 0.00024 -0.00038 -0.00024
Sb3 0.00004 0.00003 0.00038
Sb4 -0.01133 0.00749 0.01060
Sb5 -0.00093 -0.00026 -0.00051
Sb6 -0.00046 -0.00003 0.00267
Sb7 0.00146 0.00093 -0.00081
Sb8 0.00061 0.00025 -0.00005
Sb9 -0.00007 -0.00023 0.00049
Sb10 0.00031 0.00018 -0.00129
Sb11 -0.00397 -0.01130 0.01021
Sb12 0.00167 0.00028 0.00040
La1 0.00495 0.00271 0.00858
La2 0.00024 0.00014 -0.00149
La3 0.00082 -0.00018 0.00101
La4 0.00033 -0.00003 -0.00094

Cu20 moved by 0.00106 0.00039 -0.01496; energy -249593.613312
Si1 -0.00005 0.00092 -0.00292
Si2 -0.00003 -0.00038 0.00021
Si3 -0.00054 -0.00029 -0.00057
Si4 -0.00024 0.00001 -0.00106
Si5 -0.00003 0.00026 -0.00004
Si6 -0.00093 -0.00096 -0.00033
Si7 0.01314 0.00572 -0.03487
Si8 -0.00002 0.00000 0.00040
Si9 0.00003 -0.00053 -0.00109
Si10 -0.00016 -0.00025 0.00061
Cu1 -0.00006 0.00029 -0.00056
Cu2 -0.00026 0.00039 0.00029
Cu3 -0.00003 -0.00020 0.00016
Cu4 0.00089 -0.00032 0.00037
Cu5 -0.00031 -0.00022 -0.00022
Cu6 -0.00013 -0.00021 -0.00037
Cu7 0.00039 0.00036 0.00031
Cu8 -0.00866 0.01207 -0.00613
Cu9 0.00033 0.00005 -0.00022
Cu10 -0.00083 0.00023 0.00164
Cu11 0.00002 0.00002 -0.00030
Cu12 -0.00021 0.00018 -0.00037
Cu13 -0.00012 0.00010 0.00007
Cu14 -0.00004 -0.00018 0.00128
Cu15 -0.00036 0.00004 -0.00046
Cu16 -0.00006 0.00006 0.00008
Cu17 -0.01327 -0.00516 -0.00895
Cu18 0.00201 -0.01569 -0.00700
Cu19 0.00031 -0.00003 -0.00022
Cu20 0.00071 0.00399 0.08905
Ga1 0.00021 0.00005 0.00041
Ga2 0.00009 0.00003 0.00037
Sb1 -0.00004 -0.00025 0.00118
Sb2 0.00015 -0.00003 -0.00062
Sb3 0.00003 -0.00021 0.00020
Sb4 0.00956 -0.00752 -0.01144
Sb5 0.00011 -0.00015 -0.00038
Sb6 0.00141 0.00086 -0.00208
Sb7 -0.00142 -0.00053 0.00195
Sb8 0.00018 -0.00013 -0.00050
Sb9 -0.00012 0.00012 0.00034
Sb10 -0.00064 0.00006 0.00046
Sb11 0.00220 0.00959 -0.00920
Sb12 0.00016 0.00006 0.00000
La1 -0.00392 -0.00246 -0.00918
La2 0.00078 -0.00016 -0.00044
La3 -0.00035 0.00018 -0.00009
La4 0.00014 0.00025 0.00025

Ga1 moved by 0.01500 0.00000 0.00001; energy -249593.613263
Si1 0.00000 0.00030 0.00053
Si2 0.00037 -0.00007 -0.00011
Si3 -0.00069 -0.00023 0.00169
Si4 -0.00017 -0.00047 -0.00087
Si5 0.00102 0.00041 0.00056
Si6 -0.00015 -0.00041 0.00037
Si7 0.00024 0.00065 -0.00002
Si8 -0.00018 -0.00021 0.00039
Si9 -0.00039 -0.00044 -0.00034
Si10 0.00043 0.00036 -0.00014
Cu1 -0.00124 0.00165 -0.00005
Cu2 0.02983 0.01016 -0.01093
Cu3 0.00011 -0.00033 0.00044
Cu4 0.00079 -0.00002 0.00068
Cu5 -0.00140 -0.00075 -0.00019
Cu6 0.02649 0.00830 0.03127
Cu7 -0.00003 0.00004 0.00033
Cu8 -0.00047 -0.00021 0.00019
Cu9 -0.00067 0.00037 0.00103
Cu10 -0.00019 0.00008 0.00023
Cu11 -0.00293 -0.00048 0.00106
Cu12 -0.00017 0.00012 -0.00049
Cu13 0.00091 0.00230 0.00096
Cu14 0.00037 -0.00034 0.00078
Cu15 -0.00058 -0.00002 -0.00039
Cu16 -0.00113 0.00056 0.00016
Cu17 0.00010 0.00007 -0.00001
Cu18 -0.00034 -0.00008 0.00026
Cu19 0.00053 -0.00032 -0.00011
Cu20 -0.00018 0.00013 0.00018
Ga1 -0.09741 -0.00546 -0.03519
Ga2 0.00116 -0.00317 -0.00063
Sb1 0.00068 -0.00005 0.00024
Sb2 0.01842 -0.01728 0.01681
Sb3 0.02014 0.00289 0.00032
Sb4 -0.00063 -0.00029 -0.00069
Sb5 0.00342 -0.00221 -0.00208
Sb6 0.00005 0.00073 0.00025
Sb7 0.00005 0.00046 0.00076
Sb8 -0.00203 0.00170 0.00264
Sb9 0.00076 0.00455 0.00246
Sb10 0.00190 0.00367 -0.00253
Sb11 -0.00088 -0.00049 0.00033
Sb12 0.00124 -0.00021 0.00018
La1 0.00063 0.00008 -0.00077
La2 0.00229 -0.00672 -0.00949
La3 0.00024 0.00009 0.00041
La4 -0.00033 0.00062 -0.00048

Ga1 moved by -0.01500 0.00000 -0.00001; energy -249593.613226
Si1 -0.00018 -0.00014 -0.00054
Si2 0.00024 -0.00056 0.00054
Si3 -0.00059 -0.00014 -0.00256
Si4 -0.00062 -0.00024 0.00045
Si5 -0.00033 0.00027 -0.00012
Si6 -0.00069 0.00042 -0.00028
Si7 0.00025 0.00089 0.00024
Si8 0.00023 0.00010 0.00040
Si9 -0.00050 -0.00053 -0.00066
Si10 -0.00031 -0.00053 0.00081
Cu1 0.00100 -0.00144 -0.00031
Cu2 -0.03193 -0.01028 0.01208
Cu3 0.00005 -0.00002 -0.00021
Cu4 0.00057 0.00007 0.00054
Cu5 0.00069 0.00020 -0.00054
Cu6 -0.02752 -0.00922 -0.03303
Cu7 0.00043 0.00004 0.00028
Cu8 -0.00001 0.00003 -0.00019
Cu9 0.00114 -0.00044 -0.00163
Cu10 -0.00012 0.00015 0.00027
Cu11 0.00244 0.00064 -0.00114
Cu12 -0.00008 0.00004 -0.00072
Cu13 -0.00134 -0.00188 -0.00100
Cu14 0.00016 0.00027 -0.00033
Cu15 -0.00027 0.00000 -0.00036
Cu16 0.00111 -0.00039 0.00024
Cu17 -0.00010 -0.00008 -0.00006
Cu18 -0.00030 -0.00012 -0.00015
Cu19 0.00000 0.00031 0.00019
Cu20 -0.00031 0.00028 0.00007
Ga1 0.09943 0.00780 0.03651
Ga2 -0.00091 0.00311 0.00136
Sb1 0.00017 0.00020 0.00042
Sb2 -0.01777 0.01605 -0.01695
Sb3 -0.01922 -0.00268 -0.00009
Sb4 -0.00069 -0.00024 -0.00042
Sb5 -0.00415 0.00186 0.00127
Sb6 0.00091 0.00008 0.00033
Sb7 0.00007 -0.00006 0.00042
Sb8 0.00269 -0.00184 -0.00333
Sb9 -0.00091 -0.00468 -0.00166
Sb10 -0.00225 -0.00345 0.00174
Sb11 -0.00090 -0.00048 0.00031
Sb12 0.00061 0.00054 0.00019
La1 0.00020 0.00008 -0.00018
La2 -0.00133 0.00658 0.00744
La3 0.00023 -0.00009 0.00050
La4 0.00074 -0.00049 -0.00013

Ga1 moved by -0.00509 0.01411 0.00001; energy -249593.613373
Si1 -0.00001 0.00055 -0.00016
Si2 0.00018 -0.00057 0.00042
Si3 -0.00086 -0.00024 -0.00042
Si4 -0.00041 -0.00004 0.00028
Si5 0.00000 0.00113 0.00046
Si6 -0.00075 0.00002 0.00017
Si7 0.00036 0.00090 -0.00025
Si8 0.00014 0.00028 0.00031
Si9 -0.00060 -0.00046 -0.00104
Si10 0.00048 -0.00071 0.00010
Cu1 0.00106 -0.00495 0.00025
Cu2 0.00007 -0.00240 0.00005
Cu3 0.00005 -0.00019 0.00007
Cu4 0.00068 0.00000 0.00049
Cu5 -0.00070 -0.00026 -0.00031
Cu6 -0.00024 -0.00079 -0.00077
Cu7 0.00042 -0.00009 0.00057
Cu8 -0.00009 0.00009 0.00020
Cu9 0.00109 -0.00001 -0.00158
Cu10 -0.00023 0.00024 0.00025
Cu11 0.00059 -0.00105 -0.00005
Cu12 -0.00016 0.00009 -0.00069
Cu13 -0.00004 0.00040 0.00026
Cu14 -0.00018 0.00103 0.00022
Cu15 0.00003 0.00024 -0.00031
Cu16 0.00001 -0.00045 0.00076
Cu17 -0.00014 -0.00012 -0.00024
Cu18 -0.00038 -0.00019 -0.00008
Cu19 -0.00038 -0.00083 0.00139
Cu20 -0.00033 0.00025 0.00016
Ga1 0.02632 -0.07243 0.00231
Ga2 -0.00269 0.00887 0.00057
Sb1 0.00043 0.00025 0.00053
Sb2 -0.02348 0.01879 -0.01896
Sb3 -0.00172 -0.00071 -0.00042
Sb4 -0.00065 -0.00043 -0.00071
Sb5 -0.00027 -0.00096 0.00083
Sb6 0.00088 -0.00014 0.00035
Sb7 0.00012 0.00017 0.00053
Sb8 0.00551 0.03250 0.01765
Sb9 0.00196 0.00074 0.00086
Sb10 -0.00113 0.00325 -0.00157
Sb11 -0.00088 -0.00046 0.00040
Sb12 0.00053 0.00082 0.00007
La1 0.00028 0.00003 -0.00033
La2 -0.00645 0.00610 0.01069
La3 0.00037 0.00004 0.00029
La4 0.00123 0.01169 -0.01355

Ga1 moved by 0.00509 -0.01411 -0.00001; energy -249593.613434
Si1 -0.00017 -0.00040 0.00015
Si2 0.00042 -0.00006 0.00001
Si3 -0.00043 -0.00013 -0.00038
Si4 -0.00038 -0.00067 -0.00070
Si5 0.00071 -0.00045 -0.00006
Si6 -0.00010 0.00000 -0.00009
Si7 0.00013 0.00064 0.00048
Si8 -0.00009 -0.00039 0.00047
Si9 -0.00028 -0.00051 0.00003
Si10 -0.00034 0.00053 0.00058
Cu1 -0.00131 0.00518 -0.00077
Cu2 -0.00007 0.00319 0.00015
Cu3 0.00012 -0.00015 0.00014
Cu4 0.00068 0.00005 0.00072
Cu5 -0.00001 -0.00028 -0.00041
Cu6 0.00033 0.00047 0.00092
Cu7 -0.00002 0.00016 0.00004
Cu8 -0.00039 -0.00026 -0.00020
Cu9 -0.00062 -0.00008 0.00100
Cu10 -0.00007 -0.00001 0.00026
Cu11 -0.00104 0.00121 -0.00007
Cu12 -0.00008 0.00006 -0.00052
Cu13 -0.00040 -0.00004 -0.00031
Cu14 0.00071 -0.00109 0.00023
Cu15 -0.00088 -0.00025 -0.00042
Cu16 -0.00003 0.00060 -0.00036
Cu17 0.00014 0.00011 0.00017
Cu18 -0.00027 -0.00002 0.00019
Cu19 0.00092 0.00083 -0.00125
Cu20 -0.00016 0.00017 0.00009
Ga1 -0.02799 0.07180 -0.00339
Ga2 0.00288 -0.00895 0.00015
Sb1 0.00040 -0.00011 0.00012
Sb2 0.02501 -0.02012 0.01940
Sb3 0.00169 0.00049 0.00101
Sb4 -0.00067 -0.00010 -0.00037
Sb5 -0.00056 0.00055 -0.00169
Sb6 0.00007 0.00095 0.00024
Sb7 -0.00001 0.00023 0.00065
Sb8 -0.00448 -0.03090 -0.01694
Sb9 -0.00212 -0.00083 -0.00002
Sb10 0.00074 -0.00304 0.00077
Sb11 -0.00090 -0.00051 0.00024
Sb12 0.00132 -0.00048 0.00032
La1 0.00054 0.00013 -0.00062
La2 0.00768 -0.00623 -0.01298
La3 0.00009 -0.00004 0.00061
La4 -0.00070 -0.01122 0.01242

Ga1 moved by -0.00106 -0.00039 0.01496; energy -249593.613072
Si1 0.00005 -0.00064 -0.00006
Si2 0.00034 -0.00045 0.00008
Si3 0.00059 0.00012 0.00568
Si4 -0.00086 -0.00054 0.00020
Si5 0.00037 0.00042 0.00096
Si6 -0.00044 0.00074 -0.00024
Si7 0.00029 0.00094 0.00042
Si8 0.00031 0.00012 0.00105
Si9 -0.00080 -0.00054 -0.00054
Si10 0.00058 0.00007 0.00112
Cu1 -0.00540 -0.00144 0.02275
Cu2 -0.01097 -0.00338 0.00205
Cu3 0.00049 0.00008 0.00091
Cu4 0.00072 -0.00007 0.00087
Cu5 -0.00021 0.00005 -0.00052
Cu6 0.02896 0.01009 0.02944
Cu7 0.00021 0.00008 0.00032
Cu8 -0.00004 0.00001 0.00004
Cu9 0.00085 -0.00050 -0.00066
Cu10 -0.00005 0.00005 0.00030
Cu11 -0.00070 0.00012 0.00007
Cu12 -0.00013 0.00001 -0.00074
Cu13 -0.00035 0.00003 -0.00027
Cu14 0.00050 -0.00015 0.00133
Cu15 -0.00037 -0.00029 -0.00022
Cu16 0.00051 0.00005 0.00053
Cu17 -0.00004 -0.00006 0.00013
Cu18 -0.00019 0.00001 0.00028
Cu19 0.00003 0.00059 -0.00005
Cu20 -0.00027 0.00031 0.00012
Ga1 -0.02778 -0.00696 -0.12233
Ga2 -0.00093 -0.00051 -0.00148
Sb1 0.00036 0.00016 0.00045
Sb2 0.02325 -0.01986 0.01604
Sb3 -0.00262 -0.00173 -0.00046
Sb4 -0.00044 -0.00026 -0.00008
Sb5 -0.00402 0.00166 0.00102
Sb6 0.00090 0.00049 -0.00021
Sb7 0.00011 0.00020 0.00046
Sb8 0.00516 0.02852 0.01514
Sb9 0.00051 0.00089 -0.00115
Sb10 -0.00040 -0.00362 0.00185
Sb11 -0.00099 -0.00053 0.00035
Sb12 0.00074 0.00017 0.00018
La1 0.00038 0.00022 -0.00084
La2 -0.00745 0.01033 0.01176
La3 0.00034 -0.00008 0.00031
La4 -0.00111 -0.01493 0.01360

Ga1 moved by 0.00106 0.00039 -0.01496; energy -249593.613095
Si1 -0.00023 0.00077 0.00005
Si2 0.00027 -0.00017 0.00036
Si3 -0.00189 -0.00049 -0.00655
Si4 0.00006 -0.00016 -0.00062
Si5 0.00032 0.00026 -0.00049
Si6 -0.00042 -0.00071 0.00034
Si7 0.00021 0.00060 -0.00020
Si8 -0.00028 -0.00024 -0.00027
Si9 -0.00009 -0.00045 -0.00047
Si10 -0.00045 -0.00024 -0.00043
Cu1 0.00477 0.00155 -0.02131
Cu2 0.01047 0.00402 -0.00187
Cu3 -0.00031 -0.00042 -0.00065
Cu4 0.00064 0.00012 0.00034
Cu5 -0.00049 -0.00058 -0.00022
Cu6 -0.03076 -0.01105 -0.03071
Cu7 0.00019 0.00000 0.00028
Cu8 -0.00044 -0.00019 -0.00003
Cu9 -0.00037 0.00040 0.00010
Cu10 -0.00026 0.00018 0.00020
Cu11 0.00023 0.00004 -0.00015
Cu12 -0.00012 0.00015 -0.00047
Cu13 -0.00009 0.00033 0.00020
Cu14 0.00002 0.00008 -0.00089
Cu15 -0.00048 0.00028 -0.00052
Cu16 -0.00054 0.00009 -0.00011
Cu17 0.00005 0.00005 -0.00018
Cu18 -0.00046 -0.00021 -0.00016
Cu19 0.00050 -0.00057 0.00019
Cu20 -0.00022 0.00011 0.00014
Ga1 0.02945 0.00760 0.12288
Ga2 0.00116 0.00043 0.00219
Sb1 0.00048 0.00000 0.00020
Sb2 -0.02231 0.01887 -0.01674
Sb3 0.00275 0.00156 0.00100
Sb4 -0.00088 -0.00028 -0.00102
Sb5 0.00320 -0.00202 -0.00187
Sb6 0.00006 0.00032 0.00079
Sb7 0.00000 0.00020 0.00072
Sb8 -0.00433 -0.02770 -0.01558
Sb9 -0.00063 -0.00095 0.00199
Sb10 0.00005 0.00380 -0.00268
Sb11 -0.00080 -0.00045 0.00029
Sb12 0.00112 0.00018 0.00020
La1 0.00044 -0.00006 -0.00011
La2 0.00875 -0.01077 -0.01407
La3 0.00013 0.00008 0.00060
La4 0.00154 0.01569 -0.01467

Ga2 moved by 0.01500 0.00000 0.00001; energy -249593.613264
Si1 0.00012 -0.00033 0.00026
Si2 0.00033 -0.00053 0.00002
Si3 -0.00066 -0.00035 -0.00044
Si4 -0.00042 -0.00016 0.00007
Si5 0.00064 0.00073 -0.00021
Si6 -0.00032 0.00035 0.00056
Si7 0.00038 0.00097 -0.00027
Si8 0.00015 0.00007 0.00200
Si9 -0.00022 -0.00070 -0.00112
Si10 0.00087 -0.00015 0.00069
Cu1 -0.00290 -0.00064 0.00106
Cu2 0.00112 0.00231 0.00112
Cu3 0.00014 -0.00036 0.00058
Cu4 0.00073 0.00010 0.00057
Cu5 -0.00052 -0.00027 -0.00036
Cu6 -0.00124 0.00011 0.00000
Cu7 0.00027 0.00014 0.00029
Cu8 -0.00023 -0.00004 0.00017
Cu9 0.00056 -0.00045 -0.00034
Cu10 -0.00008 0.00011 0.00028
Cu11 -0.00151 0.00154 0.00039
Cu12 -0.00004 0.00011 -0.00064
Cu13 0.02988 0.01069 -0.01153
Cu14 0.00026 -0.00018 0.00049
Cu15 -0.00144 -0.00043 -0.00014
Cu16 0.02398 0.00857 0.03013
Cu17 -0.00013 -0.00006 0.00004
Cu18 -0.00053 -0.00021 0.00027
Cu19 -0.00066 0.00029 0.00133
Cu20 -0.00039 0.00018 0.00015
Ga1 0.00131 -0.00247 -0.00062
Ga2 -0.09487 -0.00766 -0.03103
Sb1 0.00035 0.00021 0.00059
Sb2 -0.00211 0.00260 0.00301
Sb3 0.00089 0.00424 0.00219
Sb4 -0.00072 -0.00022 -0.00047
Sb5 0.00166 0.00315 -0.00221
Sb6 0.00076 0.00015 0.00022
Sb7 0.00034 0.00005 0.00059
Sb8 0.01786 -0.01593 0.01490
Sb9 0.01993 0.00289 0.00066
Sb10 0.00372 -0.00199 -0.00238
Sb11 -0.00082 -0.00050 -0.00002
Sb12 0.00054 0.00029 0.00033
La1 0.00049 0.00016 -0.00052
La2 0.00004 0.00067 -0.00147
La3 0.00034 0.00014 0.00037
La4 0.00215 -0.00717 -0.00954

Ga2 moved by -0.01500 0.00000 -0.00001; energy -249593.613264
Si1 -0.00030 0.00048 -0.00027
Si2 0.00027 -0.00009 0.00041
Si3 -0.00065 -0.00002 -0.00039
Si4 -0.00036 -0.00056 -0.00049
Si5 0.00005 -0.00004 0.00064
Si6 -0.00053 -0.00034 -0.00049
Si7 0.00012 0.00057 0.00049
Si8 -0.00007 -0.00017 -0.00125
Si9 -0.00066 -0.00026 0.00013
Si10 -0.00076 -0.00003 -0.00002
Cu1 0.00261 0.00085 -0.00134
Cu2 -0.00145 -0.00157 -0.00082
Cu3 0.00002 0.00001 -0.00036
Cu4 0.00062 -0.00005 0.00064
Cu5 -0.00018 -0.00028 -0.00037
Cu6 0.00100 -0.00051 -0.00021
Cu7 0.00012 -0.00006 0.00032
Cu8 -0.00025 -0.00013 -0.00017
Cu9 -0.00010 0.00036 -0.00030
Cu10 -0.00023 0.00012 0.00022
Cu11 0.00107 -0.00137 -0.00054
Cu12 -0.00021 0.00005 -0.00056
Cu13 -0.03206 -0.01120 0.01236
Cu14 0.00027 0.00011 -0.00002
Cu15 0.00058 0.00042 -0.00061
Cu16 -0.02467 -0.00891 -0.03116
Cu17 0.00013 0.00004 -0.00010
Cu18 -0.00011 0.00001 -0.00016
Cu19 0.00121 -0.00029 -0.00121
Cu20 -0.00010 0.00024 0.00010
Ga1 -0.00077 0.00270 0.00147
Ga2 0.09649 0.00975 0.03212
Sb1 0.00050 -0.00006 0.00006
Sb2 0.00236 -0.00328 -0.00404
Sb3 -0.00080 -0.00444 -0.00165
Sb4 -0.00060 -0.00031 -0.00063
Sb5 -0.00248 -0.00357 0.00135
Sb6 0.00020 0.00066 0.00037
Sb7 -0.00023 0.00035 0.00059
Sb8 -0.01683 0.01526 -0.01477
Sb9 -0.01928 -0.00261 -0.00015
Sb10 -0.00397 0.00230 0.00163
Sb11 -0.00095 -0.00047 0.00066
Sb12 0.00131 0.00006 0.00004
La1 0.00034 0.00000 -0.00043
La2 0.00094 -0.00078 -0.00036
La3 0.00012 -0.00014 0.00055
La4 -0.00175 0.00726 0.00870

Ga2 moved by -0.00509 0.01411 0.00001; energy -249593.613450
Si1 -0.00029 0.00005 0.00018
Si2 0.00040 -0.00005 -0.00003
Si3 -0.00064 0.00031 -0.00048
Si4 -0.00050 -0.00041 -0.00077
Si5 0.00073 -0.00036 -0.00005
Si6 -0.00031 0.00065 -0.00011
Si7 0.00011 0.00049 0.00035
Si8 -0.00015 -0.00008 0.00061
Si9 -0.00047 -0.00009 0.00011
Si10 -0.00034 0.00050 0.00070
Cu1 0.00102 -0.00090 -0.00044
Cu2 -0.00006 0.00063 0.00042
Cu3 -0.00034 0.00099 0.00038
Cu4 0.00067 0.00005 0.00068
Cu5 0.00002 -0.00012 -0.00039
Cu6 -0.00009 -0.00070 0.00021
Cu7 0.00008 -0.00009 0.00007
Cu8 -0.00033 -0.00026 -0.00018
Cu9 -0.00040 -0.00070 0.00096
Cu10 -0.00022 0.00018 0.00025
Cu11 0.00099 -0.00474 -0.00044
Cu12 -0.00004 -0.00006 -0.00057
Cu13 0.00147 -0.00234 -0.00049
Cu14 0.00030 0.00002 0.00010
Cu15 -0.00091 0.00000 -0.00049
Cu16 0.00082 0.00001 0.00034
Cu17 0.00014 -0.00019 0.00018
Cu18 -0.00021 0.00005 0.00016
Cu19 0.00130 0.00009 -0.00127
Cu20 -0.00024 0.00037 0.00006
Ga1 -0.00307 0.00882 0.00033
Ga2 0.02328 -0.07155 -0.00339
Sb1 0.00041 0.00000 0.00014
Sb2 0.00641 0.03106 0.01872
Sb3 0.00179 0.00079 0.00082
Sb4 -0.00061 -0.00027 -0.00037
Sb5 -0.00136 0.00274 -0.00183
Sb6 0.00028 0.00103 0.00035
Sb7 0.00003 0.00047 0.00047
Sb8 -0.02225 0.01873 -0.01605
Sb9 -0.00232 -0.00119 0.00003
Sb10 -0.00006 -0.00059 0.00085
Sb11 -0.00096 -0.00056 0.00030
Sb12 0.00117 -0.00037 0.00025
La1 0.00036 0.00006 -0.00064
La2 0.00173 0.01065 -0.01312
La3 0.00026 -0.00024 0.00076
La4 -0.00761 0.00717 0.01233

Ga2 moved by 0.00509 -0.01411 -0.00001; energy -249593.613386
Si1 0.00012 0.00011 -0.00019
Si2 0.00021 -0.00058 0.00047
Si3 -0.00068 -0.00068 -0.00036
Si4 -0.00029 -0.00032 0.00034
Si5 -0.00002 0.00104 0.00048
Si6 -0.00053 -0.00065 0.00018
Si7 0.00039 0.00105 -0.00013
Si8 0.00023 -0.00002 0.00022
Si9 -0.00042 -0.00087 -0.00111
Si10 0.00046 -0.00068 -0.00006
Cu1 -0.00127 0.00110 0.00012
Cu2 -0.00029 0.00006 -0.00012
Cu3 0.00051 -0.00133 -0.00017
Cu4 0.00069 0.00000 0.00053
Cu5 -0.00072 -0.00043 -0.00032
Cu6 -0.00015 0.00027 -0.00042
Cu7 0.00031 0.00017 0.00054
Cu8 -0.00015 0.00009 0.00019
Cu9 0.00086 0.00063 -0.00154
Cu10 -0.00008 0.00005 0.00025
Cu11 -0.00145 0.00494 0.00013
Cu12 -0.00021 0.00022 -0.00064
Cu13 -0.00157 0.00283 0.00033
Cu14 0.00024 -0.00009 0.00035
Cu15 0.00005 0.00001 -0.00025
Cu16 -0.00055 0.00026 0.00040
Cu17 -0.00014 0.00018 -0.00025
Cu18 -0.00043 -0.00025 -0.00005
Cu19 -0.00075 -0.00010 0.00140
Cu20 -0.00025 0.00005 0.00019
Ga1 0.00355 -0.00862 0.00052
Ga2 -0.02527 0.07079 0.00229
Sb1 0.00044 0.00015 0.00051
Sb2 -0.00573 -0.03013 -0.01832
Sb3 -0.00170 -0.00095 -0.00024
Sb4 -0.00072 -0.00027 -0.00072
Sb5 0.00050 -0.00318 0.00094
Sb6 0.00067 -0.00021 0.00024
Sb7 0.00007 -0.00007 0.00071
Sb8 0.02414 -0.01956 0.01673
Sb9 0.00203 0.00105 0.00082
Sb10 -0.00029 0.00085 -0.00163
Sb11 -0.00082 -0.00041 0.00034
Sb12 0.00068 0.00071 0.00013
La1 0.00046 0.00010 -0.00032
La2 -0.00064 -0.01047 0.01081
La3 0.00020 0.00025 0.00014
La4 0.00831 -0.00708 -0.01345

Ga2 moved by -0.00106 -0.00039 0.01496; energy -249593.613105
Si1 -0.00026 0.00090 -0.00029
Si2 0.00015 -0.00016 0.00049
Si3 -0.00028 -0.00015 -0.00001
Si4 -0.00070 -0.00043 -0.00038
Si5 0.00104 0.00027 0.00094
Si6 -0.00023 -0.00070 -0.00007
Si7 0.00038 0.00070 0.00013
Si8 0.00099 0.00030 0.00682
Si9 -0.00092 -0.00072 -0.00016
Si10 0.00000 0.00021 0.00103
Cu1 -0.00056 0.00029 -0.00002
Cu2 -0.00022 0.00027 -0.00002
Cu3 0.00037 -0.00010 0.00120
Cu4 0.00051 0.00007 0.00064
Cu5 -0.00050 -0.00040 -0.00019
Cu6 0.00058 -0.00038 0.00016
Cu7 0.00016 0.00003 0.00047
Cu8 -0.00010 0.00002 0.00029
Cu9 0.00003 0.00054 -0.00054
Cu10 -0.00014 0.00015 0.00020
Cu11 -0.00500 -0.00227 0.02229
Cu12 -0.00015 0.00014 -0.00070
Cu13 -0.01155 -0.00388 0.00198
Cu14 0.00059 0.00016 0.00106
Cu15 -0.00010 0.00024 -0.00032
Cu16 0.02762 0.01080 0.02953
Cu17 0.00012 0.00002 -0.00005
Cu18 -0.00009 -0.00001 0.00005
Cu19 0.00085 -0.00048 -0.00026
Cu20 -0.00020 0.00018 0.00010
Ga1 -0.00072 -0.00006 -0.00140
Ga2 -0.02382 -0.01148 -0.12150
Sb1 0.00052 0.00005 0.00017
Sb2 0.00584 0.02907 0.01649
Sb3 0.00022 0.00092 -0.00119
Sb4 -0.00061 -0.00015 -0.00069
Sb5 -0.00105 -0.00381 0.00181
Sb6 0.00026 0.00033 0.00029
Sb7 0.00011 0.00028 0.00075
Sb8 0.02197 -0.01860 0.01469
Sb9 -0.00239 -0.00178 -0.00045
Sb10 -0.00391 0.00230 0.00112
Sb11 -0.00096 -0.00051 0.00089
Sb12 0.00143 0.00045 -0.00032
La1 0.00040 0.00025 -0.00066
La2 -0.00133 -0.01443 0.01270
La3 0.00037 -0.00011 -0.00005
La4 -0.00871 0.01170 0.01297

Ga2 moved by 0.00106 0.00039 -0.01496; energy -249593.613071
Si1 0.00007 -0.00073 0.00029
Si2 0.00046 -0.00046 -0.00006
Si3 -0.00104 -0.00023 -0.00083
Si4 -0.00009 -0.00031 -0.00005
Si5 -0.00034 0.00041 -0.00049
Si6 -0.00062 0.00069 0.00015
Si7 0.00013 0.00084 0.00009
Si8 -0.00093 -0.00040 -0.00606
Si9 0.00003 -0.00023 -0.00083
Si10 0.00012 -0.00038 -0.00031
Cu1 0.00029 -0.00008 -0.00028
Cu2 -0.00012 0.00042 0.00031
Cu3 -0.00021 -0.00025 -0.00099
Cu4 0.00085 -0.00002 0.00057
Cu5 -0.00020 -0.00015 -0.00054
Cu6 -0.00083 -0.00006 -0.00036
Cu7 0.00024 0.00004 0.00015
Cu8 -0.00038 -0.00019 -0.00028
Cu9 0.00042 -0.00059 -0.00004
Cu10 -0.00017 0.00008 0.00031
Cu11 0.00420 0.00230 -0.02067
Cu12 -0.00010 0.00002 -0.00051
Cu13 0.01092 0.00417 -0.00216
Cu14 -0.00005 -0.00023 -0.00056
Cu15 -0.00074 -0.00023 -0.00044
Cu16 -0.02918 -0.01122 -0.03022
Cu17 -0.00012 -0.00004 -0.00002
Cu18 -0.00056 -0.00020 0.00006
Cu19 -0.00029 0.00045 0.00042
Cu20 -0.00029 0.00024 0.00015
Ga1 0.00124 0.00027 0.00224
Ga2 0.02517 0.01179 0.12198
Sb1 0.00033 0.00009 0.00048
Sb2 -0.00538 -0.02870 -0.01719
Sb3 -0.00010 -0.00106 0.00176
Sb4 -0.00072 -0.00039 -0.00040
Sb5 0.00022 0.00335 -0.00270
Sb6 0.00069 0.00049 0.00032
Sb7 0.00001 0.00013 0.00043
Sb8 -0.02072 0.01822 -0.01511
Sb9 0.00227 0.00168 0.00126
Sb10 0.00357 -0.00200 -0.00190
Sb11 -0.00082 -0.00047 -0.00025
Sb12 0.00042 -0.00011 0.00068
La1 0.00043 -0.00008 -0.00030
La2 0.00233 0.01492 -0.01499
La3 0.00011 0.00011 0.00095
La4 0.00947 -0.01192 -0.01405

Sb1 moved by 0.01500 0.00000 0.00001; energy -249593.613700
Si1 -0.00064 -0.00126 -0.00056
Si2 0.00049 -0.00281 0.00441
Si3 -0.00113 0.00011 -0.00054
Si4 -0.00015 -0.00012 0.00074
Si5 0.00098 0.00022 0.00087
Si6 -0.00078 0.00186 -0.00204
Si7 0.00025 0.00290 0.00335
Si8 0.00014 -0.00084 0.00012
Si9 0.00016 0.00026 -0.00045
Si10 0.00005 -0.00171 -0.00162
Cu1 0.00007 0.00014 0.00013
Cu2 -0.00008 0.00043 0.00007
Cu3 0.00038 -0.00036 -0.00035
Cu4 -0.00012 0.00026 -0.00042
Cu5 -0.00044 -0.00025 -0.00005
Cu6 -0.00031 -0.00031 -0.00007
Cu7 0.00896 0.00256 -0.00968
Cu8 0.00441 -0.00028 0.00293
Cu9 0.00053 -0.00048 -0.00183
Cu10 0.00587 -0.00393 0.00131
Cu11 -0.00004 0.00003 -0.00076
Cu12 -0.00232 0.00317 -0.00009
Cu13 0.00012 0.00001 -0.00003
Cu14 0.00019 0.00049 0.00098
Cu15 -0.00054 0.00005 0.00002
Cu16 0.00015 -0.00008 0.00049
Cu17 0.00000 0.00085 0.00034
Cu18 0.00017 0.00153 -0.00071
Cu19 0.00054 0.00072 -0.00053
Cu20 0.00237 0.01149 0.00100
Ga1 0.00052 0.00022 0.00037
Ga2 0.00005 -0.00008 0.00043
Sb1 -0.04955 -0.01967 0.02258
Sb2 -0.00030 -0.00039 -0.00026
Sb3 0.00007 0.00000 0.00026
Sb4 0.01889 0.00787 -0.01433
Sb5 0.00026 0.00080 -0.00107
Sb6 0.00128 0.00102 0.00104
Sb7 0.00052 -0.00352 0.00114
Sb8 -0.00045 -0.00054 -0.00008
Sb9 -0.00001 0.00006 0.00044
Sb10 0.00010 0.00017 -0.00002
Sb11 0.00225 0.00359 0.00069
Sb12 0.00053 -0.00062 0.00035
La1 0.00394 0.00012 -0.00079
La2 0.00050 -0.00016 -0.00103
La3 0.00200 -0.00375 -0.00575
La4 0.00014 0.00020 -0.00098

Sb1 moved by -0.01500 0.00000 -0.00001; energy -249593.613500
Si1 0.00046 0.00141 0.00052
Si2 0.00017 0.00218 -0.00401
Si3 -0.00020 -0.00049 -0.00033
Si4 -0.00065 -0.00059 -0.00117
Si5 -0.00028 0.00045 -0.00044
Si6 -0.00007 -0.00190 0.00217
Si7 0.00026 -0.00133 -0.00314
Si8 -0.00009 0.00073 0.00062
Si9 -0.00106 -0.00121 -0.00056
Si10 0.00008 0.00152 0.00228
Cu1 -0.00037 0.00006 -0.00044
Cu2 -0.00025 0.00026 0.00021
Cu3 -0.00021 0.00002 0.00057
Cu4 0.00147 -0.00020 0.00169
Cu5 -0.00026 -0.00029 -0.00066
Cu6 0.00006 -0.00012 -0.00012
Cu7 -0.00814 -0.00216 0.00956
Cu8 -0.00528 -0.00004 -0.00334
Cu9 -0.00006 0.00040 0.00122
Cu10 -0.00689 0.00465 -0.00093
Cu11 -0.00047 0.00013 0.00065
Cu12 0.00205 -0.00316 -0.00110
Cu13 -0.00055 0.00036 -0.00004
Cu14 0.00034 -0.00056 -0.00049
Cu15 -0.00030 -0.00005 -0.00076
Cu16 -0.00018 0.00022 -0.00007
Cu17 0.00000 -0.00087 -0.00042
Cu18 -0.00082 -0.00175 0.00081
Cu19 0.00000 -0.00073 0.00065
Cu20 -0.00290 -0.01141 -0.00084
Ga1 0.00001 0.00001 0.00045
Ga2 0.00020 0.00001 0.00025
Sb1 0.05251 0.01975 -0.02119
Sb2 0.00069 -0.00002 -0.00061
Sb3 -0.00001 -0.00017 0.00032
Sb4 -0.02156 -0.00865 0.01379
Sb5 -0.00108 -0.00123 0.00021
Sb6 -0.00039 -0.00021 -0.00046
Sb7 -0.00040 0.00388 0.00001
Sb8 0.00126 0.00065 -0.00048
Sb9 -0.00019 -0.00017 0.00038
Sb10 -0.00042 0.00007 -0.00077
Sb11 -0.00406 -0.00451 0.00005
Sb12 0.00129 0.00094 0.00002
La1 -0.00300 0.00010 -0.00019
La2 0.00053 0.00015 -0.00089
La3 -0.00155 0.00385 0.00677
La4 0.00034 0.00003 0.00028

Sb1 moved by -0.00509 0.01411 0.00001; energy -249593.613246
Si1 -0.00062 0.00041 0.00035
Si2 -0.00121 0.00054 -0.00333
Si3 -0.00008 -0.00044 -0.00021
Si4 -0.00124 -0.00031 -0.00049
Si5 0.00033 0.00090 0.00016
Si6 -0.00036 0.00139 -0.00396
Si7 0.00082 0.00176 0.00217
Si8 -0.00092 0.00178 0.00017
Si9 -0.00072 0.00109 -0.00041
Si10 -0.00019 0.00165 0.00080
Cu1 -0.00025 0.00020 -0.00007
Cu2 -0.00031 0.00053 0.00029
Cu3 0.00014 -0.00036 0.00009
Cu4 0.00144 0.00016 0.00040
Cu5 -0.00034 -0.00047 -0.00047
Cu6 -0.00010 0.00003 -0.00017
Cu7 0.00228 0.00131 -0.00385
Cu8 0.00055 -0.00045 0.00108
Cu9 0.00026 -0.00007 0.00031
Cu10 -0.00486 0.00454 0.00046
Cu11 -0.00029 0.00033 -0.00002
Cu12 0.00714 0.04727 -0.00966
Cu13 -0.00044 0.00065 -0.00010
Cu14 0.00039 -0.00018 0.00040
Cu15 -0.00034 -0.00016 -0.00030
Cu16 -0.00008 0.00032 0.00028
Cu17 0.00072 -0.00110 0.00059
Cu18 0.00130 -0.00056 -0.00048
Cu19 0.00005 0.00008 -0.00038
Cu20 0.00475 0.01145 0.00089
Ga1 0.00006 0.00022 0.00049
Ga2 0.00028 -0.00005 0.00030
Sb1 -0.00046 -0.10257 0.01916
Sb2 0.00007 -0.00038 -0.00021
Sb3 0.00026 -0.00016 0.00077
Sb4 -0.00102 -0.00713 0.00046
Sb5 -0.00024 -0.00087 -0.00002
Sb6 0.00057 0.00026 0.00086
Sb7 -0.00699 0.01625 0.00185
Sb8 0.00060 0.00017 -0.00040
Sb9 -0.00025 0.00007 0.00010
Sb10 0.00000 -0.00062 -0.00130
Sb11 0.00316 -0.00074 0.00195
Sb12 0.00126 0.00112 -0.00009
La1 -0.00199 0.01486 -0.01615
La2 0.00060 0.00011 -0.00086
La3 -0.00391 0.00718 0.00885
La4 0.00019 0.00002 -0.00032

Sb1 moved by 0.00509 -0.01411 -0.00001; energy -249593.613293
Si1 0.00045 -0.00025 -0.00033
Si2 0.00180 -0.00118 0.00378
Si3 -0.00122 0.00006 -0.00063
Si4 0.00045 -0.00040 0.00009
Si5 0.00036 -0.00022 0.00030
Si6 -0.00048 -0.00139 0.00402
Si7 -0.00033 -0.00019 -0.00192
Si8 0.00096 -0.00188 0.00059
Si9 -0.00018 -0.00207 -0.00062
Si10 0.00031 -0.00182 -0.00014
Cu1 -0.00005 0.00000 -0.00024
Cu2 -0.00002 0.00017 -0.00002
Cu3 0.00003 0.00001 0.00013
Cu4 -0.00008 -0.00012 0.00080
Cu5 -0.00036 -0.00007 -0.00024
Cu6 -0.00014 -0.00046 -0.00002
Cu7 -0.00200 -0.00130 0.00459
Cu8 -0.00106 0.00028 -0.00108
Cu9 0.00020 -0.00001 -0.00094
Cu10 0.00396 -0.00407 -0.00001
Cu11 -0.00021 -0.00017 -0.00010
Cu12 -0.00661 -0.04429 0.00777
Cu13 0.00001 -0.00028 0.00004
Cu14 0.00014 0.00010 0.00006
Cu15 -0.00051 0.00015 -0.00042
Cu16 0.00005 -0.00017 0.00014
Cu17 -0.00072 0.00109 -0.00069
Cu18 -0.00192 0.00034 0.00059
Cu19 0.00050 -0.00008 0.00048
Cu20 -0.00583 -0.01178 -0.00072
Ga1 0.00047 0.00002 0.00033
Ga2 -0.00003 -0.00002 0.00039
Sb1 0.00198 0.10055 -0.01857
Sb2 0.00030 -0.00003 -0.00067
Sb3 -0.00020 -0.00002 -0.00021
Sb4 -0.00019 0.00660 -0.00169
Sb5 -0.00057 0.00048 -0.00084
Sb6 0.00035 0.00055 -0.00028
Sb7 0.00709 -0.01585 -0.00072
Sb8 0.00018 -0.00005 -0.00015
Sb9 0.00006 -0.00017 0.00074
Sb10 -0.00032 0.00084 0.00050
Sb11 -0.00495 -0.00028 -0.00132
Sb12 0.00059 -0.00078 0.00047
La1 0.00283 -0.01494 0.01577
La2 0.00043 -0.00013 -0.00107
La3 0.00418 -0.00695 -0.00754
La4 0.00029 0.00021 -0.00039

Sb1 moved by -0.00106 -0.00039 0.01496; energy -249593.613434
Si1 -0.00266 0.00025 0.00013
Si2 0.00262 -0.00153 0.00189
Si3 -0.00113 -0.00030 -0.00014
Si4 -0.00024 -0.00017 0.00221
Si5 0.00017 0.00002 0.00343
Si6 -0.00060 -0.00386 0.00266
Si7 0.00140 0.00353 0.00159
Si8 0.00029 -0.00045 0.00420
Si9 -0.00033 -0.00018 0.00152
Si10 -0.00103 0.00131 0.00306
Cu1 -0.00009 0.00030 -0.00103
Cu2 -0.00018 0.00020 0.00039
Cu3 -0.00007 -0.00064 0.00099
Cu4 -0.00053 0.00003 0.00121
Cu5 -0.00101 -0.00045 -0.00016
Cu6 -0.00031 -0.00014 0.00029
Cu7 -0.01260 -0.00617 0.01706
Cu8 -0.00366 -0.00119 -0.00046
Cu9 -0.00068 0.00029 0.00033
Cu10 -0.00055 0.00031 -0.00026
Cu11 -0.00002 0.00018 0.00086
Cu12 -0.00206 -0.01633 0.00007
Cu13 -0.00042 0.00044 0.00084
Cu14 0.00093 0.00045 0.00083
Cu15 -0.00056 -0.00010 -0.00049
Cu16 -0.00004 0.00013 0.00062
Cu17 0.00025 0.00022 0.00048
Cu18 -0.00118 -0.00054 0.00061
Cu19 0.00012 -0.00075 0.00049
Cu20 0.00188 0.00264 -0.00054
Ga1 0.00016 0.00029 0.00053
Ga2 0.00039 -0.00013 0.00019
Sb1 0.02599 0.03231 -0.07443
Sb2 0.00012 -0.00011 0.00050
Sb3 0.00025 0.00038 0.00068
Sb4 -0.00403 -0.00057 -0.00228
Sb5 0.00029 -0.00107 -0.00098
Sb6 0.00149 0.00146 0.00371
Sb7 0.00055 -0.00129 0.00040
Sb8 -0.00028 -0.00012 0.00025
Sb9 -0.00028 -0.00074 0.00058
Sb10 0.00007 0.00024 -0.00188
Sb11 -0.00080 0.00023 0.00028
Sb12 0.00042 -0.00062 0.00115
La1 0.00047 -0.01549 0.02047
La2 0.00057 0.00013 -0.00160
La3 -0.00296 0.00728 0.01056
La4 -0.00012 0.00033 -0.00079

Sb1 moved by 0.00106 0.00039 -0.01496; energy -249593.613375
Si1 0.00245 -0.00011 -0.00014
Si2 -0.00191 0.00090 -0.00144
Si3 -0.00020 -0.00007 -0.00070
Si4 -0.00056 -0.00054 -0.00273
Si5 0.00050 0.00067 -0.00316
Si6 -0.00027 0.00386 -0.00255
Si7 -0.00089 -0.00193 -0.00133
Si8 -0.00023 0.00031 -0.00341
Si9 -0.00056 -0.00081 -0.00255
Si10 0.00116 -0.00148 -0.00243
Cu1 -0.00023 -0.00010 0.00074
Cu2 -0.00015 0.00049 -0.00013
Cu3 0.00023 0.00029 -0.00076
Cu4 0.00189 0.00001 0.00004
Cu5 0.00030 -0.00009 -0.00055
Cu6 0.00007 -0.00028 -0.00048
Cu7 0.01405 0.00677 -0.01739
Cu8 0.00304 0.00101 0.00034
Cu9 0.00114 -0.00037 -0.00095
Cu10 0.00025 -0.00008 0.00077
Cu11 -0.00049 -0.00002 -0.00096
Cu12 0.00181 0.01641 -0.00107
Cu13 -0.00002 -0.00007 -0.00090
Cu14 -0.00042 -0.00052 -0.00038
Cu15 -0.00030 0.00009 -0.00023
Cu16 0.00000 0.00001 -0.00019
Cu17 -0.00024 -0.00022 -0.00055
Cu18 0.00054 0.00033 -0.00049
Cu19 0.00043 0.00074 -0.00039
Cu20 -0.00235 -0.00212 0.00087
Ga1 0.00037 -0.00006 0.00029
Ga2 -0.00014 0.00006 0.00048
Sb1 -0.02590 -0.03224 0.07465
Sb2 0.00028 -0.00031 -0.00139
Sb3 -0.00018 -0.00057 -0.00013
Sb4 0.00264 -0.00001 0.00117
Sb5 -0.00108 0.00065 0.00016
Sb6 -0.00051 -0.00064 -0.00308
Sb7 -0.00040 0.00167 0.00076
Sb8 0.00108 0.00025 -0.00082
Sb9 0.00008 0.00064 0.00023
Sb10 -0.00040 0.00001 0.00112
Sb11 -0.00103 -0.00123 0.00036
Sb12 0.00145 0.00096 -0.00077
La1 0.00052 0.01484 -0.02054
La2 0.00047 -0.00013 -0.00033
La3 0.00313 -0.00685 -0.00914
La4 0.00061 -0.00011 0.00012

Sb2 moved by 0.01500 0.00000 0.00001; energy -249593.612860
Si1 0.00019 0.00028 -0.00066
Si2 0.00083 -0.00028 0.00001
Si3 -0.00075 -0.00015 -0.00060
Si4 0.00086 -0.00047 0.00182
Si5 0.00120 -0.00063 -0.00307
Si6 -0.00071 0.00019 0.00003
Si7 0.00005 0.00081 0.00026
Si8 0.00005 -0.00026 0.00117
Si9 -0.00061 -0.00009 -0.00092
Si10 0.00062 0.00090 -0.00197
Cu1 0.01631 -0.01197 -0.00899
Cu2 0.05384 0.01797 -0.01404
Cu3 -0.00039 -0.00068 -0.00104
Cu4 0.00083 -0.00002 0.00083
Cu5 -0.00032 0.00002 -0.00041
Cu6 0.00091 -0.00046 -0.00066
Cu7 0.00066 0.00012 0.00035
Cu8 -0.00006 -0.00009 0.00074
Cu9 0.00363 0.00129 -0.01126
Cu10 -0.00021 0.00002 0.00041
Cu11 0.00274 0.00787 -0.00331
Cu12 -0.00018 0.00001 -0.00061
Cu13 0.00126 0.00436 0.00124
Cu14 0.00274 0.00107 -0.00271
Cu15 -0.00002 -0.00016 -0.00029
Cu16 0.00065 -0.00006 -0.00063
Cu17 -0.00009 -0.00020 0.00051
Cu18 -0.00048 -0.00009 0.00038
Cu19 0.00038 0.00040 0.00007
Cu20 -0.00036 0.00037 0.00017
Ga1 0.01824 -0.01871 0.02365
Ga2 -0.00204 0.00569 0.00604
Sb1 -0.00007 -0.00023 0.00020
Sb2 -0.14030 -0.01393 0.01654
Sb3 0.00191 0.00397 -0.00338
Sb4 -0.00029 -0.00020 -0.00078
Sb5 0.00387 0.01034 0.00427
Sb6 0.00054 0.00027 -0.00003
Sb7 -0.00066 0.00019 -0.00033
Sb8 0.00076 -0.00622 -0.00053
Sb9 0.00583 -0.00463 -0.00665
Sb10 0.02440 0.00268 0.00289
Sb11 -0.00059 -0.00043 0.00059
Sb12 0.00126 0.00037 -0.00021
La1 0.00033 0.00010 -0.00019
La2 0.00207 -0.00003 0.00103
La3 0.00030 -0.00009 0.00043
La4 0.00088 0.00079 -0.00038

Sb2 moved by -0.01500 0.00000 -0.00001; energy -249593.613014
Si1 -0.00038 -0.00013 0.00066
Si2 -0.00023 -0.00036 0.00043
Si3 -0.00055 -0.00023 -0.00023
Si4 -0.00168 -0.00018 -0.00218
Si5 -0.00049 0.00132 0.00358
Si6 -0.00012 -0.00018 0.00006
Si7 0.00047 0.00075 -0.00004
Si8 0.00001 0.00016 -0.00037
Si9 -0.00024 -0.00092 -0.00007
Si10 -0.00053 -0.00107 0.00264
Cu1 -0.01742 0.01299 0.00925
Cu2 -0.05117 -0.01592 0.01313
Cu3 0.00056 0.00032 0.00127
Cu4 0.00053 0.00007 0.00038
Cu5 -0.00039 -0.00057 -0.00032
Cu6 -0.00115 0.00006 0.00043
Cu7 -0.00026 -0.00004 0.00028
Cu8 -0.00043 -0.00008 -0.00075
Cu9 -0.00305 -0.00136 0.01091
Cu10 -0.00009 0.00021 0.00009
Cu11 -0.00307 -0.00786 0.00328
Cu12 -0.00007 0.00016 -0.00060
Cu13 -0.00168 -0.00402 -0.00129
Cu14 -0.00230 -0.00116 0.00324
Cu15 -0.00083 0.00016 -0.00044
Cu16 -0.00068 0.00020 0.00103
Cu17 0.00010 0.00018 -0.00058
Cu18 -0.00016 -0.00011 -0.00028
Cu19 0.00017 -0.00042 0.00004
Cu20 -0.00012 0.00005 0.00009
Ga1 -0.01795 0.01980 -0.02359
Ga2 0.00244 -0.00563 -0.00521
Sb1 0.00091 0.00038 0.00046
Sb2 0.13830 0.01075 -0.01649
Sb3 -0.00183 -0.00413 0.00390
Sb4 -0.00102 -0.00034 -0.00033
Sb5 -0.00473 -0.01064 -0.00509
Sb6 0.00042 0.00054 0.00062
Sb7 0.00079 0.00022 0.00149
Sb8 0.00000 0.00631 -0.00013
Sb9 -0.00608 0.00444 0.00732
Sb10 -0.02455 -0.00275 -0.00357
Sb11 -0.00121 -0.00055 0.00005
Sb12 0.00058 -0.00003 0.00059
La1 0.00049 0.00006 -0.00078
La2 -0.00106 0.00001 -0.00301
La3 0.00017 0.00009 0.00047
La4 -0.00040 -0.00056 -0.00036

Sb2 moved by -0.00509 0.01411 0.00001; energy -249593.613163
Si1 -0.00001 0.00059 0.00028
Si2 0.00078 -0.00071 0.00066
Si3 -0.00107 0.00013 -0.00058
Si4 -0.00062 -0.00120 0.00036
Si5 -0.00108 0.00071 0.00329
Si6 -0.00007 -0.00145 -0.00016
Si7 -0.00004 0.00076 -0.00027
Si8 0.00031 -0.00037 0.00065
Si9 -0.00053 0.00086 -0.00118
Si10 0.00104 0.00070 -0.00290
Cu1 -0.01532 0.01223 0.00931
Cu2 -0.00131 -0.00286 -0.00025
Cu3 0.00022 -0.00008 0.00040
Cu4 0.00054 0.00025 0.00042
Cu5 0.00002 -0.00041 -0.00045
Cu6 -0.00013 0.00119 0.00057
Cu7 -0.00016 0.00034 0.00080
Cu8 -0.00053 -0.00007 0.00015
Cu9 -0.00049 -0.00096 -0.00111
Cu10 -0.00017 0.00023 0.00041
Cu11 0.00304 0.01945 -0.00918
Cu12 -0.00019 -0.00008 -0.00064
Cu13 0.00232 -0.00074 0.00057
Cu14 -0.00008 0.00030 -0.00026
Cu15 -0.00083 0.00020 -0.00027
Cu16 -0.00085 0.00099 -0.00048
Cu17 0.00004 0.00034 -0.00047
Cu18 -0.00014 -0.00023 -0.00017
Cu19 0.00135 -0.00028 0.00087
Cu20 -0.00019 0.00012 -0.00005
Ga1 -0.02208 0.02092 -0.02722
Ga2 0.00350 0.02898 0.02613
Sb1 0.00041 -0.00006 0.00044
Sb2 0.03723 -0.10246 0.00051
Sb3 0.00125 0.00580 -0.00502
Sb4 -0.00075 -0.00021 -0.00042
Sb5 0.00450 0.00045 0.00120
Sb6 0.00048 0.00049 0.00077
Sb7 0.00006 0.00023 0.00075
Sb8 -0.00555 0.02028 0.00019
Sb9 -0.00454 0.00289 0.00575
Sb10 -0.00194 -0.00852 -0.00202
Sb11 -0.00059 -0.00031 0.00024
Sb12 0.00074 0.00043 -0.00029
La1 0.00042 0.00043 -0.00057
La2 0.00030 0.00122 -0.00081
La3 0.00017 0.00017 0.00053
La4 0.00057 -0.00065 -0.00048

Sb2 moved by 0.00509 -0.01411 -0.00001; energy -249593.613174
Si1 -0.00018 -0.00045 -0.00027
Si2 -0.00016 0.00009 -0.00022
Si3 -0.00024 -0.00050 -0.00027
Si4 -0.00018 0.00049 -0.00081
Si5 0.00177 -0.00001 -0.00281
Si6 -0.00078 0.00146 0.00026
Si7 0.00055 0.00079 0.00049
Si8 -0.00026 0.00026 0.00013
Si9 -0.00036 -0.00183 0.00019
Si10 -0.00090 -0.00090 0.00362
Cu1 0.01401 -0.01149 -0.00903
Cu2 0.00085 0.00349 0.00056
Cu3 -0.00007 -0.00029 -0.00019
Cu4 0.00081 -0.00020 0.00080
Cu5 -0.00071 -0.00013 -0.00028
Cu6 -0.00011 -0.00162 -0.00072
Cu7 0.00055 -0.00026 -0.00019
Cu8 0.00005 -0.00010 -0.00016
Cu9 0.00096 0.00089 0.00045
Cu10 -0.00013 0.00000 0.00010
Cu11 -0.00391 -0.02032 0.00967
Cu12 -0.00006 0.00024 -0.00057
Cu13 -0.00274 0.00113 -0.00062
Cu14 0.00059 -0.00037 0.00070
Cu15 0.00001 -0.00020 -0.00046
Cu16 0.00085 -0.00083 0.00090
Cu17 -0.00004 -0.00036 0.00041
Cu18 -0.00051 0.00003 0.00028
Cu19 -0.00079 0.00027 -0.00074
Cu20 -0.00029 0.00030 0.00030
Ga1 0.02153 -0.01976 0.02683
Ga2 -0.00352 -0.03037 -0.02662
Sb1 0.00043 0.00021 0.00020
Sb2 -0.03411 0.10296 0.00011
Sb3 -0.00119 -0.00592 0.00554
Sb4 -0.00058 -0.00033 -0.00067
Sb5 -0.00531 -0.00087 -0.00208
Sb6 0.00047 0.00032 -0.00017
Sb7 0.00007 0.00017 0.00042
Sb8 0.00629 -0.02017 -0.00081
Sb9 0.00440 -0.00306 -0.00497
Sb10 0.00169 0.00880 0.00113
Sb11 -0.00120 -0.00066 0.00039
Sb12 0.00111 -0.00009 0.00069
La1 0.00041 -0.00027 -0.00039
La2 0.00074 -0.00125 -0.00117
La3 0.00030 -0.00018 0.00037
La4 -0.00010 0.00088 -0.00028

Sb2 moved by -0.00106 -0.00039 0.01496; energy -249593.613470
Si1 0.00052 0.00048 -0.00120
Si2 -0.00031 -0.00038 0.00142
Si3 -0.00015 -0.00006 -0.00047
Si4 0.00283 0.00150 0.00753
Si5 -0.00358 0.00333 0.00411
Si6 -0.00103 -0.00043 -0.00049
Si7 -0.00028 0.00049 -0.00024
Si8 0.00037 0.00023 0.00028
Si9 0.00047 -0.00097 0.00107
Si10 -0.00161 -0.00516 0.00421
Cu1 -0.00734 0.00701 0.00198
Cu2 -0.01462 -0.00566 0.00284
Cu3 0.00061 0.00072 0.00000
Cu4 0.00047 -0.00018 0.00118
Cu5 -0.00066 -0.00054 -0.00060
Cu6 -0.00083 -0.00164 0.00086
Cu7 0.00029 0.00015 0.00092
Cu8 0.00005 0.00021 0.00033
Cu9 -0.00717 -0.00232 0.02337
Cu10 -0.00020 0.00009 0.00051
Cu11 -0.00057 -0.00996 0.00174
Cu12 -0.00039 0.00006 -0.00060
Cu13 -0.00080 0.00085 0.00030
Cu14 0.00056 -0.00083 0.00105
Cu15 -0.00042 0.00010 -0.00030
Cu16 -0.00121 0.00092 0.00159
Cu17 -0.00036 -0.00019 -0.00002
Cu18 -0.00040 -0.00034 -0.00038
Cu19 0.00028 -0.00041 0.00039
Cu20 -0.00024 0.00024 0.00032
Ga1 0.01600 -0.01294 0.01638
Ga2 0.00365 0.01923 0.01670
Sb1 0.00063 0.00041 0.00130
Sb2 0.02755 0.01007 -0.08223
Sb3 -0.00140 -0.00534 0.00517
Sb4 -0.00081 -0.00045 -0.00156
Sb5 0.00140 0.00098 -0.00174
Sb6 0.00037 0.00070 0.00064
Sb7 0.00034 -0.00018 0.00119
Sb8 0.00038 0.00050 -0.00391
Sb9 -0.00625 0.00248 0.00517
Sb10 -0.00841 -0.00294 -0.00444
Sb11 -0.00107 -0.00035 -0.00006
Sb12 0.00063 -0.00038 0.00061
La1 0.00030 0.00000 -0.00106
La2 0.00167 0.00028 -0.00288
La3 0.00030 0.00007 0.00047
La4 0.00045 0.00058 -0.00144

Sb2 moved by 0.00106 0.00039 -0.01496; energy -249593.613248
Si1 -0.00070 -0.00033 0.00119
Si2 0.00091 -0.00025 -0.00098
Si3 -0.00116 -0.00031 -0.00036
Si4 -0.00354 -0.00219 -0.00782
Si5 0.00422 -0.00260 -0.00362
Si6 0.00017 0.00044 0.00057
Si7 0.00078 0.00105 0.00046
Si8 -0.00033 -0.00034 0.00053
Si9 -0.00136 0.00001 -0.00206
Si10 0.00172 0.00489 -0.00345
Cu1 0.00675 -0.00666 -0.00229
Cu2 0.01453 0.00643 -0.00243
Cu3 -0.00044 -0.00107 0.00019
Cu4 0.00090 0.00023 0.00003
Cu5 -0.00005 -0.00001 -0.00013
Cu6 0.00062 0.00125 -0.00111
Cu7 0.00010 -0.00006 -0.00029
Cu8 -0.00054 -0.00039 -0.00031
Cu9 0.00688 0.00197 -0.02204
Cu10 -0.00010 0.00014 0.00000
Cu11 -0.00005 0.00982 -0.00185
Cu12 0.00014 0.00010 -0.00060
Cu13 0.00040 -0.00046 -0.00037
Cu14 -0.00002 0.00076 -0.00062
Cu15 -0.00044 -0.00010 -0.00043
Cu16 0.00119 -0.00079 -0.00121
Cu17 0.00036 0.00016 -0.00002
Cu18 -0.00026 0.00013 0.00050
Cu19 0.00025 0.00040 -0.00028
Cu20 -0.00025 0.00018 -0.00007
Ga1 -0.01598 0.01364 -0.01576
Ga2 -0.00352 -0.01999 -0.01621
Sb1 0.00020 -0.00026 -0.00064
Sb2 -0.02568 -0.00994 0.07991
Sb3 0.00152 0.00523 -0.00462
Sb4 -0.00051 -0.00008 0.00047
Sb5 -0.00223 -0.00142 0.00083
Sb6 0.00057 0.00011 -0.00006
Sb7 -0.00023 0.00058 0.00000
Sb8 0.00040 -0.00039 0.00332
Sb9 0.00612 -0.00263 -0.00436
Sb10 0.00808 0.00322 0.00356
Sb11 -0.00071 -0.00062 0.00070
Sb12 0.00121 0.00071 -0.00025
La1 0.00053 0.00016 0.00011
La2 -0.00066 -0.00030 0.00078
La3 0.00019 -0.00007 0.00043
La4 0.00003 -0.00035 0.00071

Sb3 moved by 0.01500 0.00000 0.00001; energy -249593.613162
Si1 -0.00079 0.00013 -0.00011
Si2 0.00023 -0.00063 0.00023
Si3 0.00229 -0.00055 -0.00476
Si4 -0.00046 -0.00071 0.00007
Si5 0.00030 -0.00040 0.00094
Si6 -0.00010 -0.00004 -0.00020
Si7 0.00084 0.00123 0.00032
Si8 0.00131 0.00054 -0.00061
Si9 -0.00052 -0.00027 -0.00076
Si10 0.00021 0.00045 0.00017
Cu1 0.00036 -0.00031 0.00004
Cu2 0.00421 -0.00924 0.01083
Cu3 -0.00047 -0.00046 0.00059
Cu4 0.00090 -0.00003 0.00039
Cu5 0.00182 0.00078 -0.01080
Cu6 0.02928 -0.02343 -0.01360
Cu7 0.00028 0.00010 0.00005
Cu8 0.00007 0.00004 -0.00010
Cu9 0.00062 0.00017 -0.00061
Cu10 -0.00028 0.00004 0.00022
Cu11 0.00155 0.00102 -0.00058
Cu12 0.00000 0.00024 -0.00059
Cu13 -0.00206 -0.00116 0.00052
Cu14 0.00018 0.00030 0.00077
Cu15 -0.00019 0.00012 -0.00065
Cu16 0.00289 0.00698 -0.00141
Cu17 0.00005 -0.00002 -0.00036
Cu18 -0.00004 -0.00011 -0.00006
Cu19 0.00067 -0.00019 -0.00022
Cu20 -0.00028 0.00012 0.00013
Ga1 0.01955 0.00525 -0.00060
Ga2 0.00095 0.00210 0.00065
Sb1 0.00045 0.00033 0.00056
Sb2 0.00205 0.00177 -0.00169
Sb3 -0.09640 0.02318 0.00994
Sb4 -0.00091 -0.00008 -0.00039
Sb5 -0.00198 0.00036 -0.00035
Sb6 0.00235 0.00002 0.00111
Sb7 0.00007 -0.00007 0.00047
Sb8 0.00651 -0.00238 -0.00589
Sb9 0.00545 -0.00459 -0.00006
Sb10 -0.00244 0.00003 -0.00020
Sb11 -0.00106 -0.00055 0.00036
Sb12 0.00073 0.00017 -0.00003
La1 0.00080 -0.00036 -0.00001
La2 0.00360 0.00787 0.00509
La3 0.00016 -0.00004 0.00103
La4 0.01729 -0.00769 0.01017

Sb3 moved by -0.01500 0.00000 -0.00001; energy -249593.613352
Si1 0.00063 0.00003 0.00009
Si2 0.00038 0.00000 0.00021
Si3 -0.00361 0.00016 0.00390
Si4 -0.00034 0.00001 -0.00052
Si5 0.00041 0.00107 -0.00054
Si6 -0.00075 0.00006 0.00028
Si7 -0.00036 0.00032 -0.00011
Si8 -0.00131 -0.00069 0.00141
Si9 -0.00034 -0.00072 -0.00028
Si10 -0.00009 -0.00062 0.00052
Cu1 -0.00066 0.00051 -0.00034
Cu2 -0.00447 0.00961 -0.01030
Cu3 0.00067 0.00012 -0.00037
Cu4 0.00046 0.00008 0.00083
Cu5 -0.00269 -0.00135 0.00997
Cu6 -0.02827 0.02152 0.01258
Cu7 0.00012 -0.00002 0.00057
Cu8 -0.00056 -0.00021 0.00012
Cu9 -0.00016 -0.00025 0.00002
Cu10 -0.00002 0.00019 0.00028
Cu11 -0.00208 -0.00084 0.00051
Cu12 -0.00024 -0.00008 -0.00061
Cu13 0.00166 0.00144 -0.00063
Cu14 0.00036 -0.00036 -0.00035
Cu15 -0.00068 -0.00014 -0.00011
Cu16 -0.00306 -0.00685 0.00184
Cu17 -0.00003 0.00001 0.00030
Cu18 -0.00062 -0.00010 0.00020
Cu19 -0.00016 0.00017 0.00034
Cu20 -0.00021 0.00030 0.00013
Ga1 -0.01981 -0.00532 0.00174
Ga2 -0.00075 -0.00223 0.00010
Sb1 0.00038 -0.00019 0.00010
Sb2 -0.00168 -0.00217 0.00087
Sb3 0.09696 -0.02131 -0.00863
Sb4 -0.00041 -0.00045 -0.00071
Sb5 0.00109 -0.00076 -0.00046
Sb6 -0.00144 0.00081 -0.00055
Sb7 0.00003 0.00046 0.00072
Sb8 -0.00565 0.00252 0.00540
Sb9 -0.00552 0.00451 0.00094
Sb10 0.00208 0.00016 -0.00055
Sb11 -0.00071 -0.00042 0.00027
Sb12 0.00116 0.00018 0.00038
La1 0.00003 0.00052 -0.00095
La2 -0.00252 -0.00804 -0.00708
La3 0.00031 0.00004 -0.00014
La4 -0.01751 0.00832 -0.01137

Sb3 moved by -0.00509 0.01411 0.00001; energy -249593.612860
Si1 0.00038 -0.00066 0.00013
Si2 0.00058 0.00031 0.00005
Si3 -0.00396 -0.00052 0.00317
Si4 -0.00052 -0.00055 -0.00054
Si5 0.00012 0.00126 -0.00082
Si6 -0.00081 -0.00003 0.00005
Si7 0.00010 0.00010 0.00030
Si8 0.00242 0.00272 -0.00265
Si9 -0.00047 -0.00009 -0.00029
Si10 -0.00001 -0.00008 0.00129
Cu1 -0.00026 0.00089 -0.00001
Cu2 -0.00863 0.01314 -0.01419
Cu3 0.00003 0.00006 -0.00007
Cu4 0.00078 -0.00033 0.00028
Cu5 -0.00022 -0.00105 -0.00041
Cu6 -0.03152 0.02574 0.01510
Cu7 0.00018 -0.00007 0.00025
Cu8 -0.00039 -0.00004 0.00013
Cu9 0.00052 0.00015 -0.00119
Cu10 -0.00002 0.00011 0.00025
Cu11 -0.00038 -0.00002 -0.00012
Cu12 -0.00012 0.00003 -0.00062
Cu13 -0.00211 0.01692 0.01549
Cu14 0.00060 -0.00077 0.00046
Cu15 -0.00025 0.00018 -0.00013
Cu16 0.00744 0.03957 -0.01529
Cu17 -0.00003 0.00022 -0.00002
Cu18 -0.00033 -0.00001 0.00002
Cu19 -0.00019 0.00032 0.00101
Cu20 -0.00028 0.00026 0.00024
Ga1 -0.00377 -0.00131 -0.00054
Ga2 0.00393 0.00157 0.00156
Sb1 0.00049 -0.00005 0.00071
Sb2 0.00337 0.00637 -0.00457
Sb3 0.05249 -0.14305 0.00022
Sb4 -0.00067 -0.00070 -0.00107
Sb5 0.00105 -0.00451 -0.00087
Sb6 -0.00002 0.00102 0.00057
Sb7 0.00002 0.00055 0.00048
Sb8 -0.00602 0.00203 0.00372
Sb9 -0.00594 0.02076 0.00006
Sb10 0.00018 -0.00119 -0.00022
Sb11 -0.00095 -0.00037 0.00042
Sb12 0.00050 0.00134 -0.00019
La1 -0.00040 0.00171 -0.00107
La2 0.00807 0.01323 0.00637
La3 0.00049 -0.00001 0.00039
La4 -0.01545 0.00486 -0.00779

Sb3 moved by 0.00509 -0.01411 -0.00001; energy -249593.612820
Si1 -0.00056 0.00081 -0.00014
Si2 0.00004 -0.00094 0.00038
Si3 0.00264 0.00014 -0.00405
Si4 -0.00026 -0.00016 0.00011
Si5 0.00057 -0.00058 0.00125
Si6 -0.00004 0.00003 0.00003
Si7 0.00041 0.00145 -0.00008
Si8 -0.00235 -0.00283 0.00344
Si9 -0.00041 -0.00088 -0.00072
Si10 0.00013 -0.00009 -0.00060
Cu1 -0.00004 -0.00071 -0.00027
Cu2 0.00887 -0.01321 0.01549
Cu3 0.00015 -0.00040 0.00029
Cu4 0.00060 0.00038 0.00093
Cu5 -0.00049 0.00050 -0.00022
Cu6 0.03327 -0.02746 -0.01633
Cu7 0.00021 0.00014 0.00037
Cu8 -0.00009 -0.00013 -0.00011
Cu9 -0.00006 -0.00023 0.00060
Cu10 -0.00029 0.00012 0.00026
Cu11 -0.00016 0.00019 0.00007
Cu12 -0.00013 0.00013 -0.00059
Cu13 0.00166 -0.01560 -0.01455
Cu14 -0.00006 0.00070 0.00001
Cu15 -0.00060 -0.00019 -0.00060
Cu16 -0.00684 -0.03733 0.01470
Cu17 0.00004 -0.00023 -0.00003
Cu18 -0.00031 -0.00020 0.00010
Cu19 0.00071 -0.00034 -0.00088
Cu20 -0.00021 0.00016 0.00002
Ga1 0.00434 0.00158 0.00138
Ga2 -0.00366 -0.00165 -0.00082
Sb1 0.00035 0.00021 -0.00005
Sb2 -0.00298 -0.00676 0.00362
Sb3 -0.05502 0.14207 0.00082
Sb4 -0.00066 0.00016 -0.00004
Sb5 -0.00185 0.00410 -0.00007
Sb6 0.00101 -0.00020 0.00009
Sb7 0.00010 -0.00015 0.00071
Sb8 0.00680 -0.00191 -0.00435
Sb9 0.00580 -0.02085 0.00079
Sb10 -0.00054 0.00141 -0.00055
Sb11 -0.00083 -0.00061 0.00022
Sb12 0.00135 -0.00099 0.00054
La1 0.00123 -0.00154 0.00011
La2 -0.00725 -0.01358 -0.00860
La3 0.00000 0.00000 0.00051
La4 0.01541 -0.00452 0.00682

Sb3 moved by -0.00106 -0.00039 0.01496; energy -249593.613406
Si1 -0.00053 0.00009 -0.00081
Si2 0.00023 -0.00006 0.00047
Si3 -0.00674 0.00149 0.00508
Si4 -0.00049 -0.00071 -0.00007
Si5 0.00014 -0.00001 0.00097
Si6 -0.00055 -0.00004 -0.00045
Si7 0.00069 0.00082 -0.00053
Si8 -0.00278 -0.00464 0.00557
Si9 0.00026 -0.00025 0.00007
Si10 -0.00016 -0.00002 0.00165
Cu1 0.00037 0.00004 -0.00047
Cu2 0.00761 -0.01044 0.00815
Cu3 -0.00080 -0.00041 -0.00053
Cu4 0.00085 -0.00025 0.00104
Cu5 -0.00485 -0.00166 0.03037
Cu6 -0.01159 0.01120 0.00287
Cu7 0.00014 -0.00006 -0.00005
Cu8 -0.00025 0.00009 -0.00021
Cu9 -0.00011 -0.00061 -0.00020
Cu10 0.00001 -0.00002 0.00035
Cu11 -0.00078 0.00019 0.00056
Cu12 -0.00024 -0.00008 -0.00047
Cu13 -0.00093 0.01336 0.00792
Cu14 -0.00004 -0.00027 -0.00031
Cu15 -0.00045 -0.00014 -0.00051
Cu16 -0.00193 -0.01562 0.00275
Cu17 -0.00032 -0.00017 -0.00025
Cu18 -0.00037 -0.00023 -0.00011
Cu19 0.00096 0.00078 0.00152
Cu20 -0.00029 0.00038 0.00021
Ga1 -0.00101 -0.00095 -0.00017
Ga2 0.00185 0.00099 -0.00101
Sb1 0.00039 0.00056 0.00073
Sb2 -0.00370 -0.00749 0.00423
Sb3 0.01497 0.00495 -0.09285
Sb4 -0.00082 -0.00026 -0.00098
Sb5 0.00413 0.00192 0.01178
Sb6 0.00228 0.00226 0.00639
Sb7 0.00063 -0.00012 0.00093
Sb8 -0.00715 0.00351 0.00459
Sb9 -0.00101 -0.00092 -0.00139
Sb10 0.00040 -0.00012 -0.00059
Sb11 -0.00073 -0.00043 0.00034
Sb12 0.00118 -0.00083 0.00163
La1 -0.00013 -0.00024 -0.00012
La2 0.00483 0.00535 0.00209
La3 0.00092 0.00050 -0.00174
La4 0.00592 -0.00143 0.00157

Sb3 moved by 0.00106 0.00039 -0.01496; energy -249593.613142
Si1 0.00032 0.00005 0.00081
Si2 0.00037 -0.00057 -0.00006
Si3 0.00548 -0.00189 -0.00594
Si4 -0.00028 -0.00004 -0.00034
Si5 0.00057 0.00066 -0.00053
Si6 -0.00031 0.00005 0.00052
Si7 -0.00016 0.00074 0.00076
Si8 0.00287 0.00457 -0.00481
Si9 -0.00113 -0.00068 -0.00104
Si10 0.00027 -0.00011 -0.00093
Cu1 -0.00067 0.00013 0.00019
Cu2 -0.00749 0.01052 -0.00753
Cu3 0.00097 0.00007 0.00074
Cu4 0.00050 0.00030 0.00015
Cu5 0.00480 0.00133 -0.03381
Cu6 0.01163 -0.01185 -0.00292
Cu7 0.00026 0.00013 0.00065
Cu8 -0.00022 -0.00026 0.00022
Cu9 0.00057 0.00052 -0.00038
Cu10 -0.00031 0.00025 0.00016
Cu11 0.00024 -0.00001 -0.00062
Cu12 -0.00001 0.00024 -0.00073
Cu13 0.00045 -0.01223 -0.00764
Cu14 0.00058 0.00020 0.00078
Cu15 -0.00041 0.00014 -0.00022
Cu16 0.00197 0.01615 -0.00221
Cu17 0.00033 0.00016 0.00018
Cu18 -0.00028 0.00002 0.00022
Cu19 -0.00039 -0.00077 -0.00138
Cu20 -0.00020 0.00003 0.00004
Ga1 0.00149 0.00118 0.00105
Ga2 -0.00163 -0.00109 0.00171
Sb1 0.00047 -0.00041 -0.00005
Sb2 0.00403 0.00700 -0.00512
Sb3 -0.01605 -0.00552 0.09483
Sb4 -0.00051 -0.00028 -0.00010
Sb5 -0.00488 -0.00231 -0.01231
Sb6 -0.00136 -0.00148 -0.00590
Sb7 -0.00052 0.00052 0.00029
Sb8 0.00788 -0.00336 -0.00516
Sb9 0.00081 0.00081 0.00220
Sb10 -0.00075 0.00033 -0.00017
Sb11 -0.00103 -0.00054 0.00029
Sb12 0.00067 0.00118 -0.00127
La1 0.00095 0.00039 -0.00088
La2 -0.00384 -0.00550 -0.00404
La3 -0.00043 -0.00048 0.00259
La4 -0.00555 0.00173 -0.00227

Sb4 moved by 0.01500 0.00000 0.00001; energy -249593.613545
Si1 0.00006 -0.00104 -0.00042
Si2 0.00213 0.00051 -0.00222
Si3 0.00059 -0.00011 0.00196
Si4 -0.00092 -0.00077 -0.00034
Si5 0.00030 0.00024 -0.00069
Si6 -0.00127 -0.00013 0.00036
Si7 0.00103 0.00115 -0.00246
Si8 -0.00018 0.00029 0.00046
Si9 -0.00109 -0.00116 0.00016
Si10 0.00082 0.00071 0.00043
Cu1 -0.00036 0.00020 0.00000
Cu2 -0.00006 0.00032 -0.00004
Cu3 -0.00007 -0.00026 0.00068
Cu4 0.00154 -0.00041 0.00556
Cu5 0.00030 -0.00023 -0.00043
Cu6 0.00027 -0.00009 -0.00054
Cu7 0.00261 0.00179 -0.00316
Cu8 -0.00020 0.00113 -0.00645
Cu9 0.00023 0.00010 0.00054
Cu10 0.00188 0.00624 -0.00388
Cu11 -0.00022 -0.00019 0.00024
Cu12 -0.00036 0.00155 -0.00044
Cu13 -0.00043 0.00019 0.00021
Cu14 0.00043 -0.00012 0.00022
Cu15 -0.00046 -0.00001 -0.00059
Cu16 0.00016 0.00032 -0.00016
Cu17 -0.00061 -0.00050 -0.00069
Cu18 -0.00014 0.00013 0.00122
Cu19 0.00004 -0.00036 0.00015
Cu20 0.01122 -0.01634 -0.01026
Ga1 0.00030 0.00014 0.00063
Ga2 0.00006 0.00000 0.00040
Sb1 0.02130 0.00705 -0.00154
Sb2 0.00055 -0.00017 -0.00055
Sb3 -0.00022 -0.00018 0.00011
Sb4 -0.06027 -0.00214 0.01867
Sb5 -0.00099 -0.00044 -0.00014
Sb6 0.00187 -0.00062 -0.00205
Sb7 0.00118 0.00102 0.00060
Sb8 0.00099 0.00044 -0.00043
Sb9 -0.00034 -0.00020 0.00069
Sb10 -0.00013 0.00014 -0.00069
Sb11 0.00309 -0.00392 0.00161
Sb12 0.00269 0.00110 -0.00031
La1 0.00763 -0.00029 0.00105
La2 0.00087 0.00005 0.00021
La3 0.00312 0.00490 0.00298
La4 0.00106 -0.00003 -0.00063

Sb4 moved by -0.01500 0.00000 -0.00001; energy -249593.613536
Si1 -0.00029 0.00117 0.00036
Si2 -0.00155 -0.00120 0.00272
Si3 -0.00196 -0.00029 -0.00287
Si4 0.00012 0.00006 -0.00008
Si5 0.00039 0.00043 0.00113
Si6 0.00047 0.00015 -0.00028
Si7 -0.00051 0.00043 0.00265
Si8 0.00023 -0.00042 0.00033
Si9 0.00018 0.00021 -0.00115
Si10 -0.00070 -0.00089 0.00027
Cu1 0.00005 0.00000 -0.00032
Cu2 -0.00027 0.00037 0.00031
Cu3 0.00026 -0.00008 -0.00045
Cu4 -0.00029 0.00042 -0.00444
Cu5 -0.00100 -0.00031 -0.00025
Cu6 -0.00053 -0.00034 0.00033
Cu7 -0.00223 -0.00171 0.00379
Cu8 -0.00047 -0.00135 0.00648
Cu9 0.00022 -0.00018 -0.00115
Cu10 -0.00242 -0.00605 0.00435
Cu11 -0.00029 0.00035 -0.00035
Cu12 0.00014 -0.00134 -0.00077
Cu13 -0.00001 0.00018 -0.00026
Cu14 0.00011 0.00006 0.00025
Cu15 -0.00038 0.00002 -0.00013
Cu16 -0.00019 -0.00019 0.00058
Cu17 0.00063 0.00053 0.00066
Cu18 -0.00053 -0.00036 -0.00113
Cu19 0.00052 0.00035 -0.00004
Cu20 -0.01138 0.01602 0.00992
Ga1 0.00024 0.00010 0.00018
Ga2 0.00018 -0.00007 0.00029
Sb1 -0.01915 -0.00664 0.00195
Sb2 -0.00018 -0.00025 -0.00031
Sb3 0.00028 0.00001 0.00046
Sb4 0.05775 0.00234 -0.01929
Sb5 0.00016 0.00001 -0.00075
Sb6 -0.00093 0.00142 0.00262
Sb7 -0.00098 -0.00067 0.00053
Sb8 -0.00018 -0.00033 -0.00013
Sb9 0.00014 0.00009 0.00015
Sb10 -0.00018 0.00010 -0.00013
Sb11 -0.00480 0.00296 -0.00094
Sb12 -0.00084 -0.00075 0.00063
La1 -0.00673 0.00016 -0.00158
La2 0.00016 -0.00007 -0.00211
La3 -0.00269 -0.00470 -0.00196
La4 -0.00057 0.00028 -0.00005

Sb4 moved by -0.00509 0.01411 0.00001; energy -249593.613527
Si1 -0.00001 -0.00039 0.00034
Si2 0.00055 -0.00028 -0.00208
Si3 -0.00092 -0.00046 -0.00029
Si4 -0.00053 0.00036 -0.00017
Si5 0.00019 0.00050 0.00011
Si6 -0.00038 0.00077 -0.00016
Si7 -0.00046 0.00053 0.00235
Si8 -0.00024 -0.00002 0.00000
Si9 -0.00022 -0.00073 -0.00044
Si10 -0.00007 -0.00017 0.00060
Cu1 -0.00016 0.00013 -0.00023
Cu2 -0.00010 0.00028 0.00009
Cu3 0.00006 -0.00012 -0.00022
Cu4 0.00017 0.00165 0.00010
Cu5 -0.00024 -0.00024 -0.00030
Cu6 -0.00029 -0.00032 -0.00012
Cu7 -0.00063 0.00044 0.00010
Cu8 -0.00029 -0.00212 0.00036
Cu9 0.00014 -0.00005 -0.00031
Cu10 0.00198 0.02447 -0.01125
Cu11 -0.00033 0.00024 0.00001
Cu12 -0.00019 0.00009 -0.00064
Cu13 -0.00016 0.00007 0.00004
Cu14 0.00022 0.00015 0.00042
Cu15 -0.00040 0.00019 -0.00012
Cu16 0.00010 -0.00004 0.00027
Cu17 0.00045 0.00028 0.00073
Cu18 0.00050 -0.00020 0.00033
Cu19 0.00037 0.00003 -0.00011
Cu20 -0.01424 0.01781 0.00972
Ga1 0.00023 -0.00006 0.00034
Ga2 0.00019 -0.00003 0.00045
Sb1 0.00122 -0.00631 0.00113
Sb2 0.00013 -0.00014 -0.00057
Sb3 0.00030 -0.00042 0.00036
Sb4 0.01644 -0.06325 -0.00125
Sb5 -0.00027 0.00015 -0.00042
Sb6 -0.00180 0.00106 0.00261
Sb7 0.00070 -0.00090 -0.00014
Sb8 0.00026 0.00016 -0.00008
Sb9 -0.00015 -0.00010 0.00043
Sb10 -0.00042 0.00033 -0.00062
Sb11 -0.00586 0.01663 0.00083
Sb12 0.00186 0.00252 -0.00221
La1 -0.00183 0.00101 -0.00142
La2 0.00034 0.00062 -0.00113
La3 0.00401 0.00488 0.00285
La4 -0.00022 0.00100 -0.00029

Sb4 moved by 0.00509 -0.01411 -0.00001; energy -249593.613463
Si1 -0.00014 0.00056 -0.00034
Si2 0.00003 -0.00035 0.00248
Si3 -0.00044 0.00008 -0.00062
Si4 -0.00026 -0.00107 -0.00023
Si5 0.00050 0.00018 0.00034
Si6 -0.00044 -0.00075 0.00025
Si7 0.00096 0.00101 -0.00217
Si8 0.00028 -0.00010 0.00080
Si9 -0.00066 -0.00024 -0.00057
Si10 0.00018 -0.00001 0.00008
Cu1 -0.00015 0.00007 -0.00009
Cu2 -0.00023 0.00041 0.00020
Cu3 0.00011 -0.00022 0.00044
Cu4 0.00121 -0.00160 0.00092
Cu5 -0.00047 -0.00030 -0.00040
Cu6 0.00004 -0.00011 -0.00008
Cu7 0.00102 -0.00038 0.00055
Cu8 -0.00021 0.00196 -0.00020
Cu9 0.00032 -0.00003 -0.00030
Cu10 -0.00192 -0.02294 0.01077
Cu11 -0.00018 -0.00008 -0.00011
Cu12 -0.00005 0.00010 -0.00061
Cu13 -0.00027 0.00030 -0.00010
Cu14 0.00031 -0.00022 0.00004
Cu15 -0.00044 -0.00020 -0.00060
Cu16 -0.00013 0.00019 0.00015
Cu17 -0.00044 -0.00028 -0.00077
Cu18 -0.00114 -0.00001 -0.00024
Cu19 0.00018 -0.00004 0.00022
Cu20 0.01487 -0.01837 -0.01045
Ga1 0.00030 0.00030 0.00048
Ga2 0.00006 -0.00003 0.00025
Sb1 -0.00058 0.00646 -0.00040
Sb2 0.00025 -0.00028 -0.00031
Sb3 -0.00023 0.00025 0.00022
Sb4 -0.01942 0.06216 0.00197
Sb5 -0.00053 -0.00057 -0.00048
Sb6 0.00276 -0.00024 -0.00199
Sb7 -0.00053 0.00131 0.00129
Sb8 0.00052 -0.00004 -0.00047
Sb9 -0.00004 -0.00001 0.00042
Sb10 0.00010 -0.00009 -0.00022
Sb11 0.00401 -0.01763 -0.00014
Sb12 -0.00002 -0.00217 0.00258
La1 0.00292 -0.00084 0.00049
La2 0.00070 -0.00063 -0.00081
La3 -0.00341 -0.00470 -0.00184
La4 0.00070 -0.00078 -0.00041

Sb4 moved by -0.00106 -0.00039 0.01496; energy -249593.613103
Si1 0.00293 0.00172 0.00508
Si2 -0.00040 -0.00483 0.00535
Si3 0.00282 0.00150 0.00664
Si4 0.00076 0.00013 -0.00127
Si5 -0.00071 0.00023 0.00013
Si6 -0.00003 -0.00032 0.00157
Si7 -0.00301 0.00354 0.00517
Si8 -0.00026 -0.00040 0.00121
Si9 -0.00062 -0.00065 -0.00077
Si10 -0.00061 -0.00026 0.00126
Cu1 0.00010 0.00032 -0.00038
Cu2 0.00000 0.00038 0.00006
Cu3 -0.00019 -0.00028 0.00008
Cu4 0.00433 0.00091 0.03711
Cu5 -0.00030 -0.00106 -0.00100
Cu6 0.00019 -0.00029 0.00034
Cu7 0.00069 -0.00064 0.00167
Cu8 -0.00142 -0.00021 0.01340
Cu9 0.00091 0.00011 0.00043
Cu10 -0.00163 -0.01823 0.01149
Cu11 -0.00043 -0.00007 0.00015
Cu12 -0.00019 -0.00064 0.00003
Cu13 -0.00012 0.00016 -0.00034
Cu14 0.00030 0.00005 0.00041
Cu15 -0.00080 0.00070 -0.00102
Cu16 -0.00002 0.00015 0.00007
Cu17 0.00059 0.00087 0.00056
Cu18 -0.00054 -0.00048 0.00015
Cu19 0.00043 0.00001 -0.00008
Cu20 -0.01137 0.01365 0.01112
Ga1 0.00013 -0.00011 0.00085
Ga2 0.00021 0.00017 0.00021
Sb1 -0.01522 -0.00417 -0.00234
Sb2 -0.00006 -0.00016 -0.00145
Sb3 0.00021 -0.00056 -0.00014
Sb4 0.02180 0.00660 -0.10614
Sb5 -0.00045 -0.00046 -0.00022
Sb6 -0.00321 0.00326 0.00316
Sb7 0.00039 0.00099 0.00193
Sb8 0.00036 0.00016 -0.00066
Sb9 -0.00025 0.00038 0.00047
Sb10 -0.00018 0.00011 0.00028
Sb11 0.00020 -0.00035 -0.00140
Sb12 0.00064 -0.00365 0.00370
La1 0.00038 -0.00021 -0.00001
La2 0.00045 0.00010 -0.00049
La3 0.00352 0.00207 0.00186
La4 -0.00034 -0.00023 0.00179

Sb4 moved by 0.00106 0.00039 -0.01496; energy -249593.613264
Si1 -0.00319 -0.00158 -0.00518
Si2 0.00098 0.00426 -0.00503
Si3 -0.00404 -0.00186 -0.00741
Si4 -0.00156 -0.00086 0.00085
Si5 0.00144 0.00046 0.00030
Si6 -0.00080 0.00034 -0.00150
Si7 0.00356 -0.00204 -0.00506
Si8 0.00030 0.00030 -0.00042
Si9 -0.00025 -0.00031 -0.00024
Si10 0.00073 0.00008 -0.00059
Cu1 -0.00041 -0.00012 0.00008
Cu2 -0.00033 0.00031 0.00023
Cu3 0.00036 -0.00005 0.00012
Cu4 -0.00262 -0.00080 -0.03268
Cu5 -0.00040 0.00051 0.00032
Cu6 -0.00043 -0.00014 -0.00053
Cu7 -0.00034 0.00070 -0.00100
Cu8 0.00122 0.00011 -0.01480
Cu9 -0.00045 -0.00019 -0.00107
Cu10 0.00150 0.01918 -0.01124
Cu11 -0.00008 0.00022 -0.00026
Cu12 -0.00004 0.00082 -0.00125
Cu13 -0.00031 0.00021 0.00027
Cu14 0.00023 -0.00013 0.00003
Cu15 -0.00004 -0.00070 0.00031
Cu16 -0.00001 0.00000 0.00034
Cu17 -0.00058 -0.00089 -0.00061
Cu18 -0.00009 0.00028 -0.00005
Cu19 0.00012 -0.00002 0.00018
Cu20 0.01137 -0.01372 -0.01111
Ga1 0.00040 0.00034 -0.00002
Ga2 0.00004 -0.00025 0.00049
Sb1 0.01609 0.00440 0.00305
Sb2 0.00045 -0.00025 0.00058
Sb3 -0.00013 0.00038 0.00071
Sb4 -0.02453 -0.00757 0.10380
Sb5 -0.00036 0.00005 -0.00066
Sb6 0.00414 -0.00239 -0.00256
Sb7 -0.00027 -0.00061 -0.00077
Sb8 0.00043 -0.00004 0.00012
Sb9 0.00006 -0.00050 0.00036
Sb10 -0.00014 0.00013 -0.00112
Sb11 -0.00197 -0.00063 0.00203
Sb12 0.00122 0.00393 -0.00332
La1 0.00042 0.00030 -0.00093
La2 0.00056 -0.00013 -0.00137
La3 -0.00302 -0.00202 -0.00094
La4 0.00081 0.00046 -0.00244

Sb5 moved by 0.01500 0.00000 0.00001; energy -249593.613386
Si1 0.00061 -0.00079 0.00093
Si2 0.00092 -0.00019 -0.00123
Si3 0.00003 0.00002 -0.00074
Si4 -0.00133 0.00056 -0.00177
Si5 0.00220 -0.00234 0.00407
Si6 -0.00061 -0.00013 0.00264
Si7 0.00066 0.00004 -0.00118
Si8 0.00052 0.00013 0.00083
Si9 -0.00188 -0.00230 -0.00146
Si10 0.00021 0.00284 0.00214
Cu1 0.02157 -0.01201 -0.00063
Cu2 0.00101 -0.00657 -0.00608
Cu3 0.01802 0.00486 -0.01380
Cu4 0.00051 0.00007 0.00073
Cu5 -0.00059 -0.00025 -0.00007
Cu6 -0.00046 -0.00020 -0.00019
Cu7 0.00043 0.00009 0.00051
Cu8 -0.00032 0.00028 -0.00066
Cu9 0.00038 0.00168 -0.00108
Cu10 0.00003 0.00016 0.00069
Cu11 0.00364 0.01091 -0.00122
Cu12 -0.00012 0.00006 -0.00090
Cu13 0.00373 -0.00390 0.00204
Cu14 0.00052 0.00145 0.00113
Cu15 -0.00058 0.00018 -0.00042
Cu16 0.00125 0.00058 0.00019
Cu17 -0.00056 -0.00002 0.00029
Cu18 0.00003 -0.00030 -0.00077
Cu19 0.01750 0.00540 0.01039
Cu20 0.00030 0.00053 -0.00035
Ga1 0.00403 0.00159 -0.00295
Ga2 0.00216 -0.00023 -0.00019
Sb1 0.00110 0.00049 0.00107
Sb2 0.00453 0.00654 0.00182
Sb3 -0.00145 0.00084 0.00469
Sb4 -0.00125 -0.00034 -0.00063
Sb5 -0.09821 -0.00774 0.01252
Sb6 -0.00007 0.00031 0.00053
Sb7 0.00059 0.00067 0.00069
Sb8 0.02344 0.00675 -0.00738
Sb9 -0.00247 -0.00044 0.00077
Sb10 -0.00058 -0.00869 0.00040
Sb11 -0.00111 -0.00072 0.00010
Sb12 0.00084 -0.00008 0.00060
La1 0.00037 0.00012 -0.00111
La2 0.00069 -0.00001 -0.00320
La3 0.00059 0.00011 0.00016
La4 -0.00084 0.00000 -0.00188

Sb5 moved by -0.01500 0.00000 -0.00001; energy -249593.613126
Si1 -0.00077 0.00091 -0.00094
Si2 -0.00025 -0.00042 0.00170
Si3 -0.00133 -0.00040 -0.00011
Si4 0.00059 -0.00129 0.00135
Si5 -0.00157 0.00296 -0.00357
Si6 -0.00026 0.00013 -0.00254
Si7 -0.00017 0.00154 0.00140
Si8 -0.00043 -0.00022 -0.00006
Si9 0.00105 0.00139 0.00046
Si10 -0.00010 -0.00299 -0.00140
Cu1 -0.02040 0.01119 0.00035
Cu2 -0.00140 0.00719 0.00634
Cu3 -0.01879 -0.00567 0.01524
Cu4 0.00085 -0.00002 0.00049
Cu5 -0.00011 -0.00030 -0.00061
Cu6 0.00021 -0.00020 0.00003
Cu7 -0.00002 -0.00002 0.00008
Cu8 -0.00017 -0.00044 0.00064
Cu9 0.00008 -0.00177 0.00048
Cu10 -0.00034 0.00007 -0.00018
Cu11 -0.00420 -0.01049 0.00118
Cu12 -0.00013 0.00009 -0.00032
Cu13 -0.00395 0.00451 -0.00222
Cu14 0.00002 -0.00151 -0.00065
Cu15 -0.00027 -0.00018 -0.00034
Cu16 -0.00130 -0.00045 0.00025
Cu17 0.00056 0.00000 -0.00036
Cu18 -0.00067 0.00008 0.00086
Cu19 -0.01606 -0.00499 -0.00944
Cu20 -0.00079 -0.00011 0.00059
Ga1 -0.00354 -0.00145 0.00367
Ga2 -0.00197 0.00027 0.00081
Sb1 -0.00025 -0.00034 -0.00042
Sb2 -0.00407 -0.00699 -0.00278
Sb3 0.00162 -0.00112 -0.00418
Sb4 -0.00010 -0.00020 -0.00046
Sb5 0.09583 0.00795 -0.01491
Sb6 0.00101 0.00050 0.00004
Sb7 -0.00047 -0.00027 0.00050
Sb8 -0.02279 -0.00662 0.00662
Sb9 0.00232 0.00039 -0.00004
Sb10 0.00021 0.00901 -0.00118
Sb11 -0.00066 -0.00026 0.00054
Sb12 0.00100 0.00041 -0.00023
La1 0.00046 0.00004 0.00015
La2 0.00033 0.00001 0.00128
La3 -0.00013 -0.00012 0.00076
La4 0.00131 0.00020 0.00115

Sb5 moved by -0.00509 0.01411 0.00001; energy -249593.613377
Si1 -0.00115 0.00391 -0.00018
Si2 -0.00017 -0.00078 -0.00026
Si3 -0.00129 -0.00040 0.00043
Si4 0.00091 -0.00083 -0.00032
Si5 -0.00136 -0.00004 -0.00266
Si6 -0.00054 -0.00065 0.00018
Si7 -0.00029 0.00399 0.00041
Si8 0.00039 0.00050 -0.00039
Si9 -0.00167 -0.00037 -0.00025
Si10 0.00135 0.00150 0.00331
Cu1 -0.01510 0.00907 -0.00052
Cu2 -0.00492 0.01787 0.01413
Cu3 -0.00054 0.00134 -0.00080
Cu4 0.00081 -0.00011 0.00045
Cu5 -0.00037 -0.00020 -0.00028
Cu6 0.00016 -0.00065 0.00004
Cu7 -0.00031 -0.00015 -0.00023
Cu8 0.00009 -0.00024 -0.00069
Cu9 0.00165 -0.00091 -0.00089
Cu10 -0.00021 0.00011 0.00015
Cu11 0.00637 0.01900 0.00030
Cu12 -0.00014 0.00013 -0.00052
Cu13 -0.00782 0.01672 -0.01490
Cu14 0.00083 -0.00119 0.00109
Cu15 -0.00022 -0.00074 -0.00052
Cu16 -0.00006 -0.00035 0.00017
Cu17 0.00072 -0.00026 0.00044
Cu18 -0.00050 -0.00019 0.00065
Cu19 -0.00021 -0.00139 0.00067
Cu20 -0.00007 0.00002 0.00026
Ga1 -0.00292 -0.00184 0.00309
Ga2 0.00259 0.00416 -0.00254
Sb1 0.00116 -0.00040 -0.00069
Sb2 0.00855 0.00171 0.00073
Sb3 0.00109 -0.00454 0.00075
Sb4 -0.00069 0.00003 -0.00078
Sb5 0.02432 -0.07724 0.00088
Sb6 0.00040 0.00044 0.00024
Sb7 -0.00010 -0.00129 0.00151
Sb8 -0.00464 -0.01000 -0.00112
Sb9 0.00061 -0.00112 -0.00017
Sb10 -0.00846 0.02594 -0.00069
Sb11 -0.00109 -0.00018 0.00034
Sb12 0.00121 0.00020 0.00025
La1 0.00061 -0.00027 -0.00025
La2 0.00034 -0.00040 -0.00109
La3 -0.00001 0.00013 0.00044
La4 0.00068 0.00000 -0.00015

Sb5 moved by 0.00509 -0.01411 -0.00001; energy -249593.613380
Si1 0.00098 -0.00376 0.00018
Si2 0.00081 0.00017 0.00064
Si3 -0.00001 0.00002 -0.00129
Si4 -0.00167 0.00013 -0.00015
Si5 0.00203 0.00073 0.00306
Si6 -0.00032 0.00066 -0.00016
Si7 0.00079 -0.00245 -0.00017
Si8 -0.00032 -0.00058 0.00117
Si9 0.00083 -0.00058 -0.00082
Si10 -0.00122 -0.00170 -0.00263
Cu1 0.01596 -0.00934 0.00026
Cu2 0.00492 -0.01821 -0.01492
Cu3 0.00074 -0.00167 0.00100
Cu4 0.00055 0.00016 0.00076
Cu5 -0.00034 -0.00034 -0.00041
Cu6 -0.00041 0.00020 -0.00022
Cu7 0.00071 0.00023 0.00086
Cu8 -0.00059 0.00007 0.00071
Cu9 -0.00120 0.00083 0.00029
Cu10 -0.00009 0.00013 0.00036
Cu11 -0.00629 -0.01769 -0.00033
Cu12 -0.00010 0.00002 -0.00069
Cu13 0.00702 -0.01535 0.01375
Cu14 -0.00028 0.00113 -0.00060
Cu15 -0.00063 0.00073 -0.00021
Cu16 0.00001 0.00052 0.00024
Cu17 -0.00071 0.00025 -0.00049
Cu18 -0.00015 -0.00002 -0.00053
Cu19 0.00086 0.00142 -0.00054
Cu20 -0.00042 0.00040 0.00000
Ga1 0.00349 0.00207 -0.00229
Ga2 -0.00233 -0.00421 0.00321
Sb1 -0.00029 0.00055 0.00133
Sb2 -0.00827 -0.00214 -0.00159
Sb3 -0.00100 0.00436 -0.00011
Sb4 -0.00065 -0.00058 -0.00034
Sb5 -0.02677 0.07616 0.00042
Sb6 0.00054 0.00036 0.00035
Sb7 0.00023 0.00170 -0.00035
Sb8 0.00514 0.01001 0.00070
Sb9 -0.00078 0.00104 0.00092
Sb10 0.00812 -0.02567 -0.00008
Sb11 -0.00070 -0.00080 0.00028
Sb12 0.00064 0.00014 0.00011
La1 0.00021 0.00043 -0.00071
La2 0.00067 0.00038 -0.00085
La3 0.00047 -0.00013 0.00046
La4 -0.00022 0.00023 -0.00056

Sb5 moved by -0.00106 -0.00039 0.01496; energy -249593.613238
Si1 0.00031 0.00026 0.00105
Si2 -0.00128 -0.00153 0.00493
Si3 0.00020 -0.00017 -0.00038
Si4 -0.00230 -0.00296 0.00204
Si5 0.00398 -0.00155 0.00266
Si6 0.00081 0.00053 0.00411
Si7 -0.00068 0.00080 0.00142
Si8 -0.00008 0.00034 -0.00016
Si9 -0.00364 0.00056 0.00143
Si10 0.00144 0.00375 0.00174
Cu1 -0.00224 0.00099 -0.00130
Cu2 -0.00490 0.01487 0.01223
Cu3 -0.01683 -0.00696 0.01685
Cu4 0.00073 0.00015 0.00073
Cu5 -0.00094 -0.00053 0.00198
Cu6 -0.00037 -0.00111 -0.00011
Cu7 0.00019 0.00004 0.00128
Cu8 -0.00042 -0.00052 0.00082
Cu9 -0.00054 -0.00104 0.00062
Cu10 -0.00013 0.00042 -0.00076
Cu11 -0.00191 -0.00216 -0.00109
Cu12 -0.00014 0.00016 -0.00101
Cu13 0.00295 -0.01458 0.01268
Cu14 0.00032 0.00060 0.00010
Cu15 -0.00052 -0.00014 -0.00086
Cu16 -0.00107 0.00062 0.00086
Cu17 0.00086 0.00021 0.00051
Cu18 -0.00070 0.00022 0.00133
Cu19 0.00263 0.00160 0.00371
Cu20 -0.00020 0.00006 0.00009
Ga1 -0.00162 0.00077 0.00195
Ga2 -0.00188 -0.00222 0.00254
Sb1 -0.00030 0.00027 -0.00033
Sb2 0.00430 0.00265 -0.00153
Sb3 0.00015 -0.00047 0.01181
Sb4 -0.00031 -0.00013 -0.00028
Sb5 0.02085 0.00794 -0.07540
Sb6 -0.00062 0.00017 -0.00171
Sb7 -0.00008 -0.00039 -0.00061
Sb8 0.00192 -0.00084 -0.00317
Sb9 0.00046 0.00024 0.00040
Sb10 0.00063 -0.00012 -0.00356
Sb11 -0.00091 -0.00056 0.00058
Sb12 0.00050 0.00000 -0.00010
La1 0.00088 0.00035 0.00037
La2 -0.00040 0.00099 -0.00008
La3 -0.00004 -0.00062 0.00208
La4 0.00096 -0.00092 -0.00042

Sb5 moved by 0.00106 0.00039 -0.01496; energy -249593.613584
Si1 -0.00048 -0.00010 -0.00106
Si2 0.00187 0.00089 -0.00434
Si3 -0.00150 -0.00022 -0.00046
Si4 0.00150 0.00216 -0.00241
Si5 -0.00333 0.00218 -0.00224
Si6 -0.00162 -0.00049 -0.00392
Si7 0.00117 0.00074 -0.00116
Si8 0.00014 -0.00042 0.00094
Si9 0.00276 -0.00146 -0.00241
Si10 -0.00130 -0.00389 -0.00106
Cu1 0.00195 -0.00079 0.00101
Cu2 0.00485 -0.01507 -0.01246
Cu3 0.01578 0.00618 -0.01577
Cu4 0.00064 -0.00010 0.00047
Cu5 0.00026 0.00000 -0.00273
Cu6 0.00016 0.00064 -0.00014
Cu7 0.00019 0.00004 -0.00067
Cu8 -0.00008 0.00036 -0.00080
Cu9 0.00101 0.00098 -0.00121
Cu10 -0.00016 -0.00018 0.00125
Cu11 0.00139 0.00231 0.00101
Cu12 -0.00010 0.00000 -0.00021
Cu13 -0.00372 0.01582 -0.01328
Cu14 0.00023 -0.00067 0.00036
Cu15 -0.00033 0.00014 0.00013
Cu16 0.00104 -0.00042 -0.00050
Cu17 -0.00085 -0.00024 -0.00058
Cu18 0.00006 -0.00043 -0.00119
Cu19 -0.00176 -0.00149 -0.00339
Cu20 -0.00029 0.00036 0.00016
Ga1 0.00215 -0.00057 -0.00112
Ga2 0.00214 0.00219 -0.00184
Sb1 0.00113 -0.00010 0.00095
Sb2 -0.00389 -0.00301 0.00063
Sb3 -0.00014 0.00026 -0.01153
Sb4 -0.00101 -0.00040 -0.00080
Sb5 -0.02063 -0.00797 0.07465
Sb6 0.00157 0.00065 0.00232
Sb7 0.00021 0.00076 0.00174
Sb8 -0.00128 0.00088 0.00267
Sb9 -0.00062 -0.00032 0.00034
Sb10 -0.00095 0.00037 0.00276
Sb11 -0.00088 -0.00042 0.00007
Sb12 0.00135 0.00034 0.00046
La1 -0.00006 -0.00020 -0.00133
La2 0.00139 -0.00106 -0.00184
La3 0.00051 0.00064 -0.00114
La4 -0.00049 0.00118 -0.00029

Sb6 moved by 0.01500 0.00000 0.00001; energy -249593.613002
Si1 -0.00034 0.00006 0.00038
Si2 0.00011 -0.00037 0.00045
Si3 0.04150 0.01357 -0.01415
Si4 -0.00045 -0.00026 0.00021
Si5 0.00038 0.00046 0.00051
Si6 -0.00013 0.00002 0.00015
Si7 0.00060 0.00083 -0.00044
Si8 0.00153 0.00246 -0.00032
Si9 -0.00037 -0.00040 -0.00026
Si10 -0.00006 -0.00016 0.00050
Cu1 -0.00043 0.00004 -0.00019
Cu2 -0.00039 0.00035 0.00034
Cu3 0.00004 -0.00019 -0.00011
Cu4 0.02653 -0.02589 -0.00760
Cu5 0.01839 0.00682 0.01401
Cu6 0.00066 0.00035 -0.00068
Cu7 0.00005 -0.00002 0.00019
Cu8 0.00006 -0.00040 -0.00069
Cu9 0.00034 0.00002 -0.00067
Cu10 -0.00005 0.00000 0.00120
Cu11 -0.00006 0.00002 0.00002
Cu12 -0.00041 -0.00020 -0.00065
Cu13 -0.00013 0.00027 0.00026
Cu14 0.00015 -0.00004 0.00018
Cu15 -0.00024 0.00066 -0.00049
Cu16 0.00090 0.00036 0.00053
Cu17 -0.00002 0.00008 0.00039
Cu18 -0.00014 0.00011 -0.00044
Cu19 0.00030 0.00005 0.00006
Cu20 0.00067 0.00086 -0.00073
Ga1 -0.00017 0.00038 0.00081
Ga2 0.00040 -0.00014 0.00015
Sb1 0.00127 0.00049 0.00139
Sb2 0.00025 -0.00018 -0.00054
Sb3 0.00193 0.00005 0.00223
Sb4 0.00073 -0.00219 -0.00417
Sb5 -0.00095 -0.00048 -0.00159
Sb6 -0.12814 0.01920 0.00011
Sb7 -0.00023 0.00064 0.00017
Sb8 0.00109 0.00009 -0.00075
Sb9 0.00042 -0.00024 0.00035
Sb10 -0.00039 0.00005 -0.00077
Sb11 0.00218 -0.00119 0.00246
Sb12 0.00450 -0.00482 0.00032
La1 0.00238 0.00341 0.00319
La2 0.00321 -0.00068 0.00088
La3 0.01819 -0.00861 0.01156
La4 0.00436 -0.00523 -0.00775

Sb6 moved by -0.01500 0.00000 -0.00001; energy -249593.613031
Si1 0.00016 0.00009 -0.00038
Si2 0.00050 -0.00026 -0.00001
Si3 -0.04530 -0.01508 0.01434
Si4 -0.00034 -0.00045 -0.00064
Si5 0.00031 0.00022 -0.00007
Si6 -0.00071 -0.00001 -0.00007
Si7 -0.00009 0.00072 0.00067
Si8 -0.00149 -0.00260 0.00112
Si9 -0.00051 -0.00058 -0.00074
Si10 0.00018 -0.00001 0.00018
Cu1 0.00012 0.00016 -0.00012
Cu2 0.00007 0.00033 -0.00005
Cu3 0.00013 -0.00015 0.00034
Cu4 -0.02380 0.02428 0.00841
Cu5 -0.01798 -0.00688 -0.01354
Cu6 -0.00089 -0.00079 0.00050
Cu7 0.00034 0.00009 0.00042
Cu8 -0.00054 0.00023 0.00069
Cu9 0.00013 -0.00010 0.00006
Cu10 -0.00026 0.00022 -0.00070
Cu11 -0.00045 0.00014 -0.00012
Cu12 0.00016 0.00036 -0.00057
Cu13 -0.00030 0.00011 -0.00032
Cu14 0.00038 -0.00003 0.00028
Cu15 -0.00060 -0.00067 -0.00025
Cu16 -0.00092 -0.00020 -0.00012
Cu17 0.00002 -0.00010 -0.00045
Cu18 -0.00051 -0.00031 0.00056
Cu19 0.00025 -0.00006 0.00005
Cu20 -0.00116 -0.00044 0.00098
Ga1 0.00069 -0.00016 0.00002
Ga2 -0.00016 0.00007 0.00055
Sb1 -0.00041 -0.00034 -0.00076
Sb2 0.00013 -0.00024 -0.00034
Sb3 -0.00186 -0.00022 -0.00169
Sb4 -0.00208 0.00164 0.00310
Sb5 0.00013 0.00006 0.00069
Sb6 0.12979 -0.01653 -0.00067
Sb7 0.00035 -0.00024 0.00100
Sb8 -0.00030 0.00004 0.00020
Sb9 -0.00058 0.00015 0.00050
Sb10 0.00006 0.00019 -0.00005
Sb11 -0.00393 0.00021 -0.00180
Sb12 -0.00265 0.00516 0.00005
La1 -0.00155 -0.00331 -0.00418
La2 -0.00209 0.00077 -0.00294
La3 -0.01860 0.00901 -0.01120
La4 -0.00386 0.00550 0.00710

Sb6 moved by -0.00509 0.01411 0.00001; energy -249593.613214
Si1 0.00007 -0.00033 -0.00002
Si2 0.00018 -0.00006 0.00012
Si3 -0.00184 0.00228 -0.00395
Si4 -0.00027 -0.00022 -0.00023
Si5 0.00010 0.00024 0.00018
Si6 -0.00048 0.00006 0.00001
Si7 0.00013 0.00060 0.00002
Si8 0.00106 -0.00060 0.00135
Si9 -0.00042 -0.00062 -0.00043
Si10 0.00006 -0.00002 0.00035
Cu1 -0.00007 0.00016 -0.00019
Cu2 -0.00011 0.00051 -0.00013
Cu3 0.00016 -0.00024 0.00018
Cu4 -0.02955 0.02944 0.00694
Cu5 -0.00487 -0.00226 -0.00338
Cu6 -0.00028 0.00008 -0.00011
Cu7 0.00028 0.00002 0.00023
Cu8 -0.00062 0.00009 0.00064
Cu9 0.00018 -0.00002 -0.00010
Cu10 -0.00059 0.00043 0.00006
Cu11 -0.00039 0.00040 -0.00008
Cu12 -0.00005 0.00020 -0.00053
Cu13 -0.00012 0.00003 0.00010
Cu14 0.00016 -0.00002 0.00023
Cu15 0.00070 -0.00041 -0.00058
Cu16 -0.00011 0.00069 0.00038
Cu17 -0.00007 -0.00012 0.00017
Cu18 -0.00003 0.00018 -0.00056
Cu19 0.00033 0.00011 -0.00017
Cu20 -0.00046 0.00102 0.00003
Ga1 0.00072 -0.00041 0.00037
Ga2 -0.00021 0.00054 0.00032
Sb1 0.00072 0.00000 0.00098
Sb2 0.00005 -0.00018 -0.00013
Sb3 -0.00098 0.00035 0.00136
Sb4 -0.00211 0.00068 0.00328
Sb5 -0.00031 -0.00010 -0.00028
Sb6 0.06035 -0.08511 -0.00411
Sb7 0.00051 0.00085 -0.00037
Sb8 0.00012 0.00013 0.00022
Sb9 -0.00026 0.00113 -0.00037
Sb10 0.00022 0.00018 -0.00062
Sb11 -0.00116 0.00041 -0.00114
Sb12 -0.00230 0.01655 -0.00024
La1 0.00364 0.01128 0.00351
La2 -0.00003 0.00913 -0.01070
La3 -0.01522 0.00522 -0.00651
La4 -0.00678 0.00774 0.01389

Sb6 moved by 0.00509 -0.01411 -0.00001; energy -249593.613224
Si1 -0.00024 0.00049 0.00002
Si2 0.00042 -0.00058 0.00031
Si3 0.00073 -0.00250 0.00301
Si4 -0.00051 -0.00049 -0.00019
Si5 0.00060 0.00044 0.00026
Si6 -0.00036 -0.00005 0.00008
Si7 0.00035 0.00094 0.00020
Si8 -0.00101 0.00049 -0.00057
Si9 -0.00046 -0.00035 -0.00057
Si10 0.00006 -0.00016 0.00033
Cu1 -0.00024 0.00004 -0.00013
Cu2 -0.00022 0.00018 0.00042
Cu3 0.00001 -0.00011 0.00004
Cu4 0.03327 -0.03096 -0.00618
Cu5 0.00392 0.00170 0.00251
Cu6 0.00006 -0.00051 -0.00011
Cu7 0.00011 0.00005 0.00038
Cu8 0.00015 -0.00026 -0.00065
Cu9 0.00029 -0.00005 -0.00052
Cu10 0.00027 -0.00021 0.00045
Cu11 -0.00012 -0.00024 -0.00001
Cu12 -0.00019 -0.00004 -0.00068
Cu13 -0.00031 0.00034 -0.00017
Cu14 0.00037 -0.00005 0.00023
Cu15 -0.00157 0.00037 -0.00014
Cu16 0.00008 -0.00054 0.00004
Cu17 0.00007 0.00010 -0.00023
Cu18 -0.00060 -0.00038 0.00067
Cu19 0.00021 -0.00012 0.00027
Cu20 -0.00004 -0.00059 0.00022
Ga1 -0.00019 0.00064 0.00046
Ga2 0.00046 -0.00060 0.00035
Sb1 0.00013 0.00016 -0.00035
Sb2 0.00034 -0.00024 -0.00074
Sb3 0.00105 -0.00052 -0.00082
Sb4 0.00076 -0.00123 -0.00440
Sb5 -0.00050 -0.00030 -0.00059
Sb6 -0.06080 0.08781 0.00511
Sb7 -0.00037 -0.00044 0.00151
Sb8 0.00066 -0.00002 -0.00075
Sb9 0.00009 -0.00123 0.00122
Sb10 -0.00054 0.00007 -0.00020
Sb11 -0.00061 -0.00138 0.00175
Sb12 0.00414 -0.01622 0.00062
La1 -0.00300 -0.01143 -0.00467
La2 0.00108 -0.00943 0.00917
La3 0.01513 -0.00522 0.00720
La4 0.00704 -0.00737 -0.01414

Sb6 moved by -0.00106 -0.00039 0.01496; energy -249593.613527
Si1 -0.00043 -0.00013 -0.00086
Si2 0.00064 -0.00020 -0.00022
Si3 -0.01808 -0.00946 0.00895
Si4 -0.00035 -0.00060 -0.00022
Si5 0.00044 0.00015 0.00054
Si6 -0.00060 -0.00018 -0.00039
Si7 0.00068 0.00086 0.00008
Si8 -0.00018 0.00040 0.00047
Si9 -0.00031 -0.00041 -0.00014
Si10 -0.00014 0.00025 0.00060
Cu1 -0.00005 0.00004 -0.00020
Cu2 -0.00003 0.00041 0.00030
Cu3 -0.00013 -0.00019 0.00021
Cu4 -0.00480 0.00393 -0.00044
Cu5 0.01343 0.00365 0.01155
Cu6 -0.00222 -0.00077 0.00129
Cu7 0.00040 -0.00003 0.00048
Cu8 -0.00074 -0.00002 0.00034
Cu9 -0.00001 0.00002 -0.00024
Cu10 0.00055 0.00034 0.00052
Cu11 -0.00043 0.00015 0.00014
Cu12 -0.00052 0.00053 -0.00120
Cu13 -0.00007 0.00018 0.00036
Cu14 0.00015 -0.00003 0.00019
Cu15 -0.00047 0.00016 0.00025
Cu16 -0.00066 -0.00006 0.00115
Cu17 -0.00003 0.00014 -0.00069
Cu18 -0.00079 -0.00033 0.00056
Cu19 0.00024 -0.00011 0.00034
Cu20 -0.00095 -0.00043 0.00249
Ga1 0.00024 0.00015 -0.00012
Ga2 0.00004 -0.00001 0.00034
Sb1 0.00109 0.00091 0.00367
Sb2 -0.00014 0.00018 -0.00010
Sb3 0.00075 0.00044 0.00632
Sb4 -0.00308 0.00145 0.00237
Sb5 -0.00012 -0.00016 -0.00235
Sb6 0.00985 -0.00343 -0.07667
Sb7 -0.00025 -0.00031 0.00228
Sb8 0.00003 -0.00049 0.00030
Sb9 -0.00058 -0.00102 0.00200
Sb10 0.00031 0.00029 -0.00073
Sb11 -0.00084 -0.00051 0.00140
Sb12 0.00102 0.00080 -0.00072
La1 0.00351 0.00476 0.00174
La2 0.00072 -0.00990 0.01180
La3 0.00939 -0.00231 0.00321
La4 -0.00646 0.01089 0.01906

Sb6 moved by 0.00106 0.00039 -0.01496; energy -249593.613290
Si1 0.00026 0.00028 0.00088
Si2 -0.00002 -0.00043 0.00066
Si3 0.01621 0.00890 -0.00976
Si4 -0.00042 -0.00012 -0.00020
Si5 0.00025 0.00053 -0.00010
Si6 -0.00025 0.00018 0.00047
Si7 -0.00019 0.00069 0.00014
Si8 0.00020 -0.00052 0.00032
Si9 -0.00056 -0.00055 -0.00087
Si10 0.00026 -0.00043 0.00008
Cu1 -0.00025 0.00015 -0.00011
Cu2 -0.00030 0.00027 0.00000
Cu3 0.00030 -0.00016 0.00001
Cu4 0.00603 -0.00371 0.00176
Cu5 -0.01346 -0.00404 -0.01207
Cu6 0.00190 0.00031 -0.00143
Cu7 -0.00001 0.00010 0.00013
Cu8 0.00027 -0.00015 -0.00036
Cu9 0.00048 -0.00010 -0.00037
Cu10 -0.00084 -0.00011 -0.00005
Cu11 -0.00008 0.00001 -0.00024
Cu12 0.00028 -0.00037 -0.00002
Cu13 -0.00037 0.00020 -0.00041
Cu14 0.00039 -0.00004 0.00027
Cu15 -0.00036 -0.00016 -0.00096
Cu16 0.00061 0.00021 -0.00074
Cu17 0.00004 -0.00016 0.00064
Cu18 0.00015 0.00012 -0.00045
Cu19 0.00030 0.00010 -0.00023
Cu20 0.00047 0.00086 -0.00229
Ga1 0.00028 0.00008 0.00094
Ga2 0.00021 -0.00006 0.00034
Sb1 -0.00025 -0.00077 -0.00306
Sb2 0.00051 -0.00058 -0.00077
Sb3 -0.00066 -0.00061 -0.00574
Sb4 0.00173 -0.00200 -0.00347
Sb5 -0.00069 -0.00025 0.00146
Sb6 -0.00820 0.00403 0.07572
Sb7 0.00040 0.00071 -0.00113
Sb8 0.00075 0.00060 -0.00085
Sb9 0.00042 0.00092 -0.00116
Sb10 -0.00064 -0.00005 -0.00008
Sb11 -0.00094 -0.00045 -0.00075
Sb12 0.00083 -0.00039 0.00110
La1 -0.00274 -0.00467 -0.00270
La2 0.00035 0.00941 -0.01328
La3 -0.00915 0.00233 -0.00220
La4 0.00654 -0.01011 -0.01905

Sb7 moved by 0.01500 0.00000 0.00001; energy -249593.613203
Si1 -0.00048 0.00124 -0.00066
Si2 0.00008 0.00135 0.00250
Si3 -0.00029 -0.00083 -0.00048
Si4 0.00041 -0.00120 0.00016
Si5 0.00013 0.00101 -0.00126
Si6 0.00109 -0.00297 -0.00409
Si7 0.00093 -0.00198 0.00438
Si8 -0.00020 0.00012 0.00051
Si9 0.00023 -0.00091 0.00031
Si10 0.00063 -0.00030 0.00054
Cu1 0.00002 0.00015 -0.00077
Cu2 0.00001 0.00028 0.00031
Cu3 -0.00008 0.00015 0.00052
Cu4 0.00025 -0.00044 0.00006
Cu5 -0.00056 -0.00016 -0.00007
Cu6 -0.00004 -0.00036 0.00010
Cu7 -0.00036 0.00107 0.00117
Cu8 0.00033 0.00201 -0.00056
Cu9 0.00060 0.00069 -0.00078
Cu10 0.00012 0.00482 0.00091
Cu11 -0.00008 0.00005 0.00025
Cu12 0.02570 -0.02543 -0.00562
Cu13 -0.00015 0.00021 0.00004
Cu14 0.00063 -0.00021 0.00028
Cu15 -0.00040 -0.00017 -0.00015
Cu16 -0.00015 0.00010 0.00021
Cu17 0.01182 0.00367 -0.01315
Cu18 0.00915 0.00331 0.00653
Cu19 0.00053 -0.00058 -0.00142
Cu20 0.01929 -0.01008 0.00264
Ga1 0.00025 0.00018 0.00047
Ga2 0.00041 0.00005 0.00042
Sb1 0.00090 -0.00727 0.00066
Sb2 -0.00052 -0.00047 -0.00021
Sb3 0.00006 -0.00012 0.00086
Sb4 0.00037 0.00079 -0.00008
Sb5 0.00012 -0.00020 -0.00055
Sb6 0.00017 0.00075 -0.00001
Sb7 -0.10957 0.02622 0.03640
Sb8 -0.00015 -0.00007 -0.00036
Sb9 0.00018 0.00003 0.00022
Sb10 0.00032 0.00083 -0.00143
Sb11 0.02748 0.01118 -0.01745
Sb12 0.00188 -0.00002 0.00086
La1 0.00338 -0.00644 -0.01064
La2 0.00038 0.00012 -0.00120
La3 0.00492 0.00004 -0.00007
La4 0.00028 -0.00020 -0.00030

Sb7 moved by -0.01500 0.00000 -0.00001; energy -249593.613109
Si1 0.00028 -0.00109 0.00061
Si2 0.00054 -0.00196 -0.00206
Si3 -0.00101 0.00045 -0.00040
Si4 -0.00122 0.00051 -0.00061
Si5 0.00058 -0.00036 0.00170
Si6 -0.00196 0.00299 0.00412
Si7 -0.00038 0.00353 -0.00420
Si8 0.00025 -0.00022 0.00027
Si9 -0.00112 -0.00005 -0.00133
Si10 -0.00051 0.00012 0.00014
Cu1 -0.00033 0.00004 0.00045
Cu2 -0.00033 0.00041 -0.00003
Cu3 0.00024 -0.00049 -0.00029
Cu4 0.00111 0.00048 0.00116
Cu5 -0.00014 -0.00038 -0.00065
Cu6 -0.00020 -0.00007 -0.00029
Cu7 0.00076 -0.00102 -0.00057
Cu8 -0.00081 -0.00218 0.00054
Cu9 -0.00014 -0.00077 0.00018
Cu10 -0.00047 -0.00475 -0.00047
Cu11 -0.00043 0.00011 -0.00036
Cu12 -0.02475 0.02405 0.00396
Cu13 -0.00028 0.00016 -0.00012
Cu14 -0.00010 0.00015 0.00018
Cu15 -0.00045 0.00017 -0.00057
Cu16 0.00011 0.00005 0.00021
Cu17 -0.01122 -0.00343 0.01215
Cu18 -0.01025 -0.00381 -0.00696
Cu19 0.00001 0.00058 0.00153
Cu20 -0.02128 0.01132 -0.00255
Ga1 0.00028 0.00004 0.00036
Ga2 -0.00017 -0.00011 0.00027
Sb1 -0.00002 0.00736 0.00002
Sb2 0.00092 0.00005 -0.00067
Sb3 0.00001 -0.00005 -0.00029
Sb4 -0.00178 -0.00129 -0.00095
Sb5 -0.00094 -0.00022 -0.00033
Sb6 0.00075 0.00003 0.00066
Sb7 0.11081 -0.02440 -0.03385
Sb8 0.00093 0.00019 -0.00018
Sb9 -0.00037 -0.00014 0.00063
Sb10 -0.00066 -0.00058 0.00062
Sb11 -0.03019 -0.01271 0.01883
Sb12 -0.00008 0.00038 -0.00048
La1 -0.00251 0.00669 0.00978
La2 0.00064 -0.00015 -0.00072
La3 -0.00433 -0.00005 0.00102
La4 0.00018 0.00043 -0.00043

Sb7 moved by -0.00509 0.01411 0.00001; energy -249593.613282
Si1 0.00044 0.00007 -0.00041
Si2 0.00097 0.00156 0.00366
Si3 -0.00176 0.00105 -0.00082
Si4 -0.00050 0.00132 -0.00073
Si5 -0.00003 0.00203 0.00000
Si6 -0.00178 0.00145 0.00359
Si7 -0.00084 0.00114 -0.00234
Si8 0.00064 -0.00017 0.00087
Si9 -0.00103 0.00013 0.00010
Si10 -0.00047 0.00019 0.00026
Cu1 -0.00016 0.00042 -0.00018
Cu2 -0.00040 0.00071 0.00018
Cu3 0.00024 -0.00047 0.00043
Cu4 0.00041 -0.00039 0.00073
Cu5 -0.00023 -0.00027 -0.00027
Cu6 -0.00019 0.00004 -0.00009
Cu7 0.00132 -0.00129 0.00065
Cu8 0.00132 -0.00101 -0.00051
Cu9 0.00028 0.00010 -0.00095
Cu10 0.00168 0.00948 -0.00006
Cu11 -0.00037 0.00014 0.00002
Cu12 -0.03351 0.02892 0.00693
Cu13 -0.00021 0.00034 -0.00005
Cu14 0.00027 -0.00018 -0.00027
Cu15 -0.00046 -0.00006 -0.00042
Cu16 -0.00010 0.00011 0.00012
Cu17 -0.00329 -0.00020 0.00281
Cu18 -0.00238 -0.00187 0.00056
Cu19 0.00032 0.00010 0.00071
Cu20 -0.01302 0.00642 -0.00042
Ga1 0.00052 0.00014 0.00041
Ga2 -0.00011 0.00016 0.00039
Sb1 -0.00320 0.01735 -0.00105
Sb2 0.00043 -0.00009 -0.00088
Sb3 -0.00022 0.00018 -0.00023
Sb4 -0.00023 -0.00144 0.00007
Sb5 -0.00014 -0.00155 -0.00094
Sb6 0.00099 0.00107 -0.00002
Sb7 0.06080 -0.08044 -0.01679
Sb8 0.00023 -0.00005 -0.00009
Sb9 0.00001 -0.00010 0.00072
Sb10 -0.00012 -0.00019 0.00046
Sb11 0.00109 -0.00357 -0.00336
Sb12 -0.00024 0.00000 0.00044
La1 -0.00570 0.00945 0.01458
La2 0.00054 -0.00031 -0.00065
La3 -0.00202 0.00914 -0.00640
La4 0.00025 0.00044 -0.00074

Sb7 moved by 0.00509 -0.01411 -0.00001; energy -249593.613220
Si1 -0.00062 0.00007 0.00042
Si2 -0.00038 -0.00217 -0.00320
Si3 0.00044 -0.00143 -0.00004
Si4 -0.00030 -0.00205 0.00028
Si5 0.00074 -0.00135 0.00041
Si6 0.00094 -0.00144 -0.00353
Si7 0.00134 0.00037 0.00261
Si8 -0.00058 0.00006 -0.00008
Si9 0.00014 -0.00110 -0.00107
Si10 0.00059 -0.00035 0.00046
Cu1 -0.00015 -0.00022 -0.00014
Cu2 0.00008 -0.00002 0.00010
Cu3 -0.00007 0.00012 -0.00019
Cu4 0.00094 0.00044 0.00049
Cu5 -0.00048 -0.00028 -0.00044
Cu6 -0.00006 -0.00047 -0.00010
Cu7 -0.00092 0.00133 -0.00006
Cu8 -0.00179 0.00084 0.00052
Cu9 0.00019 -0.00017 0.00032
Cu10 -0.00241 -0.00999 0.00049
Cu11 -0.00014 0.00002 -0.00012
Cu12 0.03564 -0.03036 -0.00877
Cu13 -0.00022 0.00004 -0.00002
Cu14 0.00027 0.00011 0.00071
Cu15 -0.00040 0.00005 -0.00030
Cu16 0.00007 0.00004 0.00029
Cu17 0.00317 0.00018 -0.00274
Cu18 0.00176 0.00166 -0.00043
Cu19 0.00022 -0.00010 -0.00060
Cu20 0.01160 -0.00575 0.00060
Ga1 0.00002 0.00008 0.00041
Ga2 0.00036 -0.00022 0.00030
Sb1 0.00408 -0.01720 0.00168
Sb2 -0.00004 -0.00032 0.00000
Sb3 0.00030 -0.00035 0.00079
Sb4 -0.00109 0.00090 -0.00121
Sb5 -0.00067 0.00112 0.00007
Sb6 -0.00003 -0.00026 0.00062
Sb7 -0.06164 0.08298 0.01787
Sb8 0.00054 0.00017 -0.00046
Sb9 -0.00019 -0.00002 0.00011
Sb10 -0.00021 0.00045 -0.00125
Sb11 -0.00271 0.00271 0.00384
Sb12 0.00209 0.00035 -0.00008
La1 0.00635 -0.00910 -0.01501
La2 0.00050 0.00029 -0.00127
La3 0.00252 -0.00943 0.00768
La4 0.00022 -0.00021 0.00002

Sb7 moved by -0.00106 -0.00039 0.01496; energy -249593.613383
Si1 -0.00062 -0.00118 0.00036
Si2 0.00148 0.00201 0.00185
Si3 -0.00080 0.00009 0.00116
Si4 -0.00022 -0.00117 0.00171
Si5 0.00030 -0.00072 0.00307
Si6 -0.00379 0.00225 0.00230
Si7 0.00304 -0.00052 0.00237
Si8 -0.00006 0.00010 0.00161
Si9 -0.00060 -0.00023 0.00222
Si10 0.00032 -0.00007 0.00405
Cu1 0.00010 -0.00002 0.00073
Cu2 -0.00038 0.00019 0.00105
Cu3 0.00045 0.00068 0.00046
Cu4 -0.00012 -0.00046 0.00104
Cu5 -0.00069 -0.00030 -0.00038
Cu6 -0.00025 -0.00031 0.00022
Cu7 0.00035 0.00078 0.00085
Cu8 -0.00109 -0.00115 0.00014
Cu9 -0.00020 -0.00066 -0.00009
Cu10 -0.00019 0.00003 -0.00032
Cu11 -0.00007 0.00016 -0.00085
Cu12 -0.01105 0.01108 -0.00217
Cu13 -0.00013 0.00008 0.00005
Cu14 0.00048 -0.00040 0.00167
Cu15 -0.00084 -0.00025 -0.00041
Cu16 -0.00013 -0.00003 0.00071
Cu17 -0.01388 -0.00453 0.01690
Cu18 -0.00081 0.00094 0.00087
Cu19 -0.00030 0.00031 0.00092
Cu20 0.00230 -0.00045 -0.00118
Ga1 0.00043 0.00010 0.00029
Ga2 0.00011 -0.00017 0.00049
Sb1 0.00106 0.00178 0.00021
Sb2 -0.00065 -0.00033 0.00007
Sb3 -0.00009 -0.00025 0.00054
Sb4 -0.00075 -0.00109 0.00075
Sb5 -0.00036 0.00086 -0.00152
Sb6 0.00008 -0.00078 0.00198
Sb7 0.04201 -0.00539 -0.07984
Sb8 0.00039 0.00008 -0.00009
Sb9 0.00009 0.00010 0.00078
Sb10 -0.00012 -0.00015 -0.00129
Sb11 -0.01012 -0.00568 0.00444
Sb12 0.00076 0.00079 0.00315
La1 -0.00654 0.01307 0.01833
La2 0.00054 -0.00002 -0.00128
La3 0.00028 -0.00918 0.01223
La4 0.00031 0.00003 -0.00013

Sb7 moved by 0.00106 0.00039 -0.01496; energy -249593.613339
Si1 0.00043 0.00133 -0.00039
Si2 -0.00086 -0.00262 -0.00140
Si3 -0.00051 -0.00049 -0.00199
Si4 -0.00057 0.00046 -0.00216
Si5 0.00040 0.00142 -0.00268
Si6 0.00290 -0.00227 -0.00220
Si7 -0.00244 0.00208 -0.00215
Si8 0.00011 -0.00019 -0.00083
Si9 -0.00030 -0.00075 -0.00334
Si10 -0.00022 -0.00011 -0.00354
Cu1 -0.00040 0.00022 -0.00104
Cu2 0.00005 0.00050 -0.00077
Cu3 -0.00030 -0.00103 -0.00024
Cu4 0.00149 0.00051 0.00017
Cu5 -0.00002 -0.00025 -0.00032
Cu6 0.00000 -0.00012 -0.00041
Cu7 0.00006 -0.00069 -0.00024
Cu8 0.00062 0.00098 -0.00013
Cu9 0.00068 0.00057 -0.00050
Cu10 -0.00013 0.00020 0.00082
Cu11 -0.00045 0.00000 0.00078
Cu12 0.01072 -0.01082 0.00114
Cu13 -0.00031 0.00029 -0.00013
Cu14 0.00005 0.00032 -0.00121
Cu15 -0.00002 0.00025 -0.00031
Cu16 0.00009 0.00017 -0.00029
Cu17 0.01506 0.00478 -0.01790
Cu18 -0.00004 -0.00126 -0.00093
Cu19 0.00084 -0.00030 -0.00083
Cu20 -0.00270 0.00082 0.00151
Ga1 0.00010 0.00012 0.00053
Ga2 0.00014 0.00010 0.00019
Sb1 -0.00020 -0.00157 0.00039
Sb2 0.00106 -0.00007 -0.00097
Sb3 0.00015 0.00009 -0.00001
Sb4 -0.00062 0.00050 -0.00181
Sb5 -0.00046 -0.00125 0.00072
Sb6 0.00088 0.00159 -0.00139
Sb7 -0.04229 0.00552 0.08063
Sb8 0.00040 0.00004 -0.00047
Sb9 -0.00028 -0.00022 0.00001
Sb10 -0.00018 0.00037 0.00054
Sb11 0.00807 0.00451 -0.00375
Sb12 0.00108 -0.00043 -0.00275
La1 0.00695 -0.01216 -0.01837
La2 0.00049 -0.00001 -0.00061
La3 0.00031 0.00863 -0.01076
La4 0.00017 0.00022 -0.00057

Sb8 moved by 0.01500 0.00000 0.00001; energy -249593.612833
Si1 -0.00037 0.00041 0.00004
Si2 0.00021 0.00011 0.00031
Si3 -0.00104 -0.00028 0.00037
Si4 -0.00046 0.00005 -0.00081
Si5 0.00077 0.00124 -0.00187
Si6 -0.00024 0.00012 -0.00076
Si7 0.00071 0.00086 -0.00005
Si8 -0.00007 -0.00017 0.00033
Si9 0.00075 -0.00079 0.00133
Si10 0.00081 -0.00083 -0.00281
Cu1 0.00241 0.00736 -0.00330
Cu2 0.00134 0.00450 0.00147
Cu3 0.00281 0.00088 -0.00265
Cu4 0.00079 -0.00002 0.00053
Cu5 -0.00003 -0.00050 -0.00035
Cu6 0.00062 -0.00022 -0.00090
Cu7 0.00005 -0.00018 0.00078
Cu8 -0.00044 -0.00007 0.00038
Cu9 0.00027 0.00035 -0.00035
Cu10 -0.00026 0.00028 0.00029
Cu11 0.01561 -0.01165 -0.00911
Cu12 -0.00020 0.00014 -0.00056
Cu13 0.05536 0.01796 -0.01348
Cu14 -0.00031 -0.00058 -0.00089
Cu15 -0.00053 0.00026 -0.00040
Cu16 0.00106 -0.00018 -0.00035
Cu17 0.00044 0.00003 -0.00005
Cu18 -0.00010 -0.00006 0.00069
Cu19 0.00332 0.00125 -0.01011
Cu20 -0.00029 -0.00007 0.00033
Ga1 -0.00202 0.00465 0.00520
Ga2 0.01735 -0.01801 0.02215
Sb1 -0.00042 -0.00001 -0.00042
Sb2 0.00056 -0.00637 -0.00064
Sb3 0.00608 -0.00476 -0.00702
Sb4 -0.00009 -0.00020 -0.00054
Sb5 0.02280 0.00278 0.00293
Sb6 0.00116 0.00037 -0.00002
Sb7 -0.00048 -0.00015 0.00054
Sb8 -0.13841 -0.01338 0.01725
Sb9 0.00180 0.00406 -0.00337
Sb10 0.00374 0.01027 0.00435
Sb11 -0.00063 -0.00049 0.00040
Sb12 0.00117 0.00017 -0.00037
La1 0.00063 -0.00015 -0.00040
La2 0.00126 0.00083 -0.00057
La3 0.00012 0.00017 0.00083
La4 0.00239 0.00005 0.00165

Sb8 moved by -0.01500 0.00000 -0.00001; energy -249593.613072
Si1 0.00021 -0.00027 -0.00003
Si2 0.00041 -0.00071 0.00012
Si3 -0.00028 -0.00009 -0.00120
Si4 -0.00029 -0.00081 0.00040
Si5 -0.00010 -0.00054 0.00231
Si6 -0.00061 -0.00011 0.00084
Si7 -0.00023 0.00067 0.00027
Si8 0.00013 0.00005 0.00045
Si9 -0.00165 -0.00011 -0.00227
Si10 -0.00067 0.00065 0.00357
Cu1 -0.00254 -0.00730 0.00306
Cu2 -0.00166 -0.00382 -0.00117
Cu3 -0.00275 -0.00124 0.00294
Cu4 0.00057 0.00006 0.00069
Cu5 -0.00067 -0.00005 -0.00037
Cu6 -0.00085 -0.00021 0.00069
Cu7 0.00035 0.00026 -0.00019
Cu8 -0.00004 -0.00010 -0.00038
Cu9 0.00020 -0.00044 -0.00027
Cu10 -0.00005 -0.00004 0.00022
Cu11 -0.01687 0.01260 0.00959
Cu12 -0.00006 0.00001 -0.00065
Cu13 -0.05264 -0.01622 0.01227
Cu14 0.00086 0.00051 0.00135
Cu15 -0.00033 -0.00026 -0.00035
Cu16 -0.00110 0.00036 0.00073
Cu17 -0.00043 -0.00004 0.00000
Cu18 -0.00055 -0.00015 -0.00058
Cu19 -0.00265 -0.00123 0.01045
Cu20 -0.00019 0.00049 -0.00008
Ga1 0.00270 -0.00429 -0.00424
Ga2 -0.01734 0.01881 -0.02216
Sb1 0.00129 0.00016 0.00107
Sb2 -0.00020 0.00592 -0.00035
Sb3 -0.00609 0.00448 0.00742
Sb4 -0.00126 -0.00034 -0.00056
Sb5 -0.02343 -0.00348 -0.00370
Sb6 -0.00022 0.00045 0.00061
Sb7 0.00059 0.00056 0.00065
Sb8 0.13662 0.01072 -0.01692
Sb9 -0.00197 -0.00414 0.00415
Sb10 -0.00413 -0.00991 -0.00508
Sb11 -0.00115 -0.00048 0.00023
Sb12 0.00069 0.00017 0.00075
La1 0.00019 0.00030 -0.00057
La2 -0.00023 -0.00085 -0.00137
La3 0.00034 -0.00017 0.00006
La4 -0.00194 0.00017 -0.00240

Sb8 moved by -0.00509 0.01411 0.00001; energy -249593.613191
Si1 0.00018 -0.00156 -0.00016
Si2 0.00017 -0.00056 -0.00014
Si3 -0.00022 -0.00046 0.00002
Si4 -0.00066 0.00097 -0.00087
Si5 0.00139 0.00106 -0.00286
Si6 -0.00042 0.00048 0.00048
Si7 0.00087 0.00047 0.00069
Si8 -0.00053 0.00045 0.00017
Si9 -0.00024 -0.00116 0.00002
Si10 -0.00138 0.00013 0.00337
Cu1 0.00275 0.01799 -0.00903
Cu2 0.00246 -0.00057 0.00059
Cu3 -0.00033 0.00026 -0.00061
Cu4 0.00060 0.00023 0.00067
Cu5 -0.00070 -0.00005 -0.00025
Cu6 -0.00086 0.00109 -0.00052
Cu7 0.00034 0.00045 -0.00012
Cu8 0.00000 -0.00022 -0.00023
Cu9 0.00141 -0.00052 0.00054
Cu10 -0.00010 0.00006 0.00015
Cu11 -0.01459 0.01162 0.00972
Cu12 -0.00003 0.00005 -0.00059
Cu13 -0.00146 -0.00281 -0.00060
Cu14 0.00034 0.00031 0.00088
Cu15 -0.00014 -0.00011 -0.00055
Cu16 0.00014 0.00145 0.00057
Cu17 -0.00034 0.00025 0.00040
Cu18 -0.00059 -0.00013 0.00030
Cu19 -0.00053 -0.00078 -0.00073
Cu20 -0.00033 0.00034 0.00023
Ga1 0.00261 0.03016 0.02571
Ga2 -0.02096 0.02055 -0.02579
Sb1 0.00015 0.00001 0.00036
Sb2 -0.00585 0.01997 0.00005
Sb3 -0.00433 0.00258 0.00582
Sb4 -0.00050 -0.00006 -0.00043
Sb5 -0.00191 -0.00898 -0.00217
Sb6 0.00026 0.00050 -0.00010
Sb7 0.00011 0.00017 0.00061
Sb8 0.03703 -0.10101 -0.00102
Sb9 0.00109 0.00589 -0.00488
Sb10 0.00421 0.00027 0.00126
Sb11 -0.00089 -0.00038 0.00025
Sb12 0.00114 0.00030 0.00075
La1 0.00027 -0.00002 -0.00046
La2 0.00053 -0.00096 -0.00150
La3 0.00011 0.00039 0.00019
La4 -0.00027 0.00187 -0.00016

Sb8 moved by 0.00509 -0.01411 -0.00001; energy -249593.613165
Si1 -0.00037 0.00171 0.00017
Si2 0.00045 -0.00005 0.00057
Si3 -0.00110 0.00009 -0.00085
Si4 -0.00012 -0.00170 0.00045
Si5 -0.00069 -0.00038 0.00333
Si6 -0.00043 -0.00048 -0.00039
Si7 -0.00037 0.00108 -0.00046
Si8 0.00058 -0.00055 0.00059
Si9 -0.00066 0.00020 -0.00105
Si10 0.00150 -0.00030 -0.00266
Cu1 -0.00337 -0.01876 0.00930
Cu2 -0.00277 0.00129 -0.00028
Cu3 0.00048 -0.00060 0.00082
Cu4 0.00076 -0.00018 0.00055
Cu5 0.00002 -0.00049 -0.00047
Cu6 0.00065 -0.00151 0.00033
Cu7 0.00005 -0.00038 0.00072
Cu8 -0.00048 0.00005 0.00023
Cu9 -0.00093 0.00044 -0.00115
Cu10 -0.00021 0.00017 0.00036
Cu11 0.01313 -0.01095 -0.00921
Cu12 -0.00022 0.00010 -0.00062
Cu13 0.00090 0.00311 0.00055
Cu14 0.00018 -0.00040 -0.00043
Cu15 -0.00070 0.00011 -0.00020
Cu16 -0.00017 -0.00130 -0.00011
Cu17 0.00034 -0.00027 -0.00046
Cu18 -0.00007 -0.00008 -0.00020
Cu19 0.00106 0.00078 0.00081
Cu20 -0.00015 0.00008 0.00002
Ga1 -0.00230 -0.03140 -0.02608
Ga2 0.02013 -0.01966 0.02533
Sb1 0.00070 0.00014 0.00029
Sb2 0.00621 -0.02040 -0.00099
Sb3 0.00442 -0.00283 -0.00531
Sb4 -0.00083 -0.00047 -0.00067
Sb5 0.00119 0.00862 0.00121
Sb6 0.00068 0.00031 0.00071
Sb7 -0.00001 0.00023 0.00056
Sb8 -0.03364 0.10211 0.00191
Sb9 -0.00127 -0.00593 0.00567
Sb10 -0.00457 -0.00004 -0.00207
Sb11 -0.00088 -0.00059 0.00039
Sb12 0.00071 0.00004 -0.00035
La1 0.00056 0.00018 -0.00050
La2 0.00051 0.00095 -0.00047
La3 0.00035 -0.00039 0.00071
La4 0.00075 -0.00165 -0.00059

Sb8 moved by -0.00106 -0.00039 0.01496; energy -249593.613521
Si1 -0.00054 -0.00036 -0.00052
Si2 -0.00028 -0.00042 0.00004
Si3 -0.00013 0.00005 -0.00093
Si4 0.00057 -0.00099 0.00137
Si5 -0.00135 -0.00483 0.00400
Si6 0.00000 0.00039 -0.00097
Si7 -0.00020 0.00058 0.00121
Si8 0.00081 0.00005 0.00045
Si9 0.00269 0.00153 0.00700
Si10 -0.00397 0.00276 0.00406
Cu1 -0.00018 -0.00959 0.00185
Cu2 -0.00079 0.00093 0.00034
Cu3 0.00044 -0.00081 0.00108
Cu4 0.00067 0.00003 0.00093
Cu5 -0.00038 -0.00011 -0.00020
Cu6 -0.00117 0.00066 0.00160
Cu7 -0.00016 -0.00012 0.00019
Cu8 -0.00030 -0.00037 -0.00057
Cu9 0.00039 -0.00027 0.00003
Cu10 -0.00013 0.00013 0.00040
Cu11 -0.00744 0.00731 0.00232
Cu12 -0.00029 -0.00012 -0.00042
Cu13 -0.01396 -0.00570 0.00216
Cu14 0.00085 0.00105 0.00029
Cu15 -0.00068 -0.00027 -0.00066
Cu16 -0.00053 -0.00145 0.00124
Cu17 0.00000 0.00008 0.00052
Cu18 -0.00017 0.00011 0.00027
Cu19 -0.00599 -0.00181 0.02222
Cu20 -0.00011 0.00014 0.00035
Ga1 0.00331 0.01798 0.01533
Ga2 0.01387 -0.01095 0.01484
Sb1 0.00070 0.00002 0.00094
Sb2 0.00013 0.00018 -0.00409
Sb3 -0.00593 0.00243 0.00524
Sb4 -0.00086 -0.00012 -0.00095
Sb5 -0.00918 -0.00367 -0.00419
Sb6 -0.00005 0.00074 0.00088
Sb7 0.00001 0.00039 0.00079
Sb8 0.02812 0.00872 -0.07997
Sb9 -0.00181 -0.00514 0.00529
Sb10 0.00168 0.00119 -0.00181
Sb11 -0.00076 -0.00057 -0.00023
Sb12 0.00075 -0.00015 0.00049
La1 0.00039 0.00028 -0.00035
La2 0.00068 0.00035 -0.00189
La3 0.00031 -0.00007 0.00044
La4 0.00099 -0.00021 -0.00039

Sb8 moved by 0.00106 0.00039 -0.01496; energy -249593.613226
Si1 0.00034 0.00050 0.00050
Si2 0.00088 -0.00021 0.00039
Si3 -0.00119 -0.00043 0.00011
Si4 -0.00134 0.00028 -0.00178
Si5 0.00203 0.00542 -0.00348
Si6 -0.00085 -0.00039 0.00106
Si7 0.00070 0.00097 -0.00098
Si8 -0.00076 -0.00015 0.00034
Si9 -0.00350 -0.00248 -0.00786
Si10 0.00402 -0.00288 -0.00333
Cu1 -0.00023 0.00947 -0.00214
Cu2 0.00049 -0.00022 -0.00006
Cu3 -0.00028 0.00047 -0.00089
Cu4 0.00068 0.00001 0.00029
Cu5 -0.00032 -0.00043 -0.00052
Cu6 0.00094 -0.00110 -0.00183
Cu7 0.00055 0.00018 0.00043
Cu8 -0.00018 0.00019 0.00057
Cu9 0.00006 0.00018 -0.00064
Cu10 -0.00017 0.00010 0.00010
Cu11 0.00664 -0.00698 -0.00241
Cu12 0.00005 0.00028 -0.00079
Cu13 0.01372 0.00613 -0.00209
Cu14 -0.00031 -0.00112 0.00013
Cu15 -0.00017 0.00026 -0.00008
Cu16 0.00053 0.00163 -0.00086
Cu17 0.00000 -0.00008 -0.00057
Cu18 -0.00048 -0.00032 -0.00014
Cu19 0.00585 0.00156 -0.02025
Cu20 -0.00038 0.00027 -0.00009
Ga1 -0.00286 -0.01837 -0.01463
Ga2 -0.01408 0.01130 -0.01430
Sb1 0.00014 0.00012 -0.00028
Sb2 0.00026 -0.00061 0.00315
Sb3 0.00606 -0.00265 -0.00468
Sb4 -0.00046 -0.00041 -0.00015
Sb5 0.00837 0.00329 0.00324
Sb6 0.00100 0.00006 -0.00029
Sb7 0.00010 0.00001 0.00041
Sb8 -0.02597 -0.00807 0.07805
Sb9 0.00169 0.00510 -0.00447
Sb10 -0.00204 -0.00096 0.00096
Sb11 -0.00102 -0.00041 0.00086
Sb12 0.00110 0.00049 -0.00012
La1 0.00044 -0.00013 -0.00062
La2 0.00036 -0.00038 -0.00007
La3 0.00016 0.00008 0.00047
La4 -0.00052 0.00045 -0.00065

Sb9 moved by 0.01500 0.00000 0.00001; energy -249593.613229
Si1 0.00012 0.00016 -0.00005
Si2 0.00077 0.00024 0.00060
Si3 0.00083 0.00047 -0.00147
Si4 -0.00038 -0.00025 -0.00072
Si5 0.00076 0.00069 -0.00007
Si6 -0.00123 0.00020 0.00003
Si7 0.00009 0.00051 0.00016
Si8 0.00221 -0.00001 -0.00318
Si9 -0.00067 -0.00073 -0.00029
Si10 0.00004 -0.00088 0.00089
Cu1 0.00160 0.00120 -0.00066
Cu2 -0.00186 -0.00071 0.00075
Cu3 0.00017 0.00010 0.00060
Cu4 0.00019 0.00040 0.00009
Cu5 -0.00022 -0.00025 -0.00062
Cu6 0.00259 0.00785 -0.00214
Cu7 0.00029 0.00003 0.00005
Cu8 0.00007 -0.00006 0.00008
Cu9 0.00064 -0.00013 -0.00054
Cu10 -0.00018 0.00010 0.00022
Cu11 0.00025 -0.00028 0.00019
Cu12 -0.00001 0.00015 -0.00066
Cu13 0.00425 -0.00959 0.01082
Cu14 -0.00025 -0.00032 0.00072
Cu15 0.00206 0.00066 -0.01121
Cu16 0.02681 -0.02058 -0.01294
Cu17 0.00001 0.00006 -0.00028
Cu18 -0.00004 0.00006 -0.00006
Cu19 0.00068 0.00020 -0.00039
Cu20 -0.00030 0.00017 0.00014
Ga1 0.00108 0.00255 0.00114
Ga2 0.01933 0.00459 -0.00033
Sb1 0.00051 -0.00006 0.00015
Sb2 0.00619 -0.00280 -0.00625
Sb3 0.00557 -0.00434 -0.00034
Sb4 -0.00090 -0.00041 -0.00072
Sb5 -0.00281 -0.00035 -0.00004
Sb6 0.00098 0.00040 -0.00018
Sb7 0.00032 0.00041 0.00080
Sb8 0.00227 0.00201 -0.00182
Sb9 -0.09114 0.01791 0.00944
Sb10 -0.00206 0.00085 0.00036
Sb11 -0.00152 -0.00061 0.00084
Sb12 0.00253 0.00062 0.00063
La1 0.00039 0.00018 -0.00005
La2 0.01521 -0.00786 0.00944
La3 0.00080 -0.00058 0.00076
La4 0.00396 0.00809 0.00610

Sb9 moved by -0.01500 0.00000 -0.00001; energy -249593.613367
Si1 -0.00030 0.00000 0.00003
Si2 -0.00017 -0.00087 -0.00017
Si3 -0.00216 -0.00087 0.00067
Si4 -0.00038 -0.00048 0.00026
Si5 -0.00007 -0.00001 0.00052
Si6 0.00040 -0.00020 0.00004
Si7 0.00041 0.00104 0.00006
Si8 -0.00217 -0.00010 0.00393
Si9 -0.00022 -0.00023 -0.00074
Si10 0.00009 0.00070 -0.00023
Cu1 -0.00193 -0.00099 0.00038
Cu2 0.00157 0.00131 -0.00051
Cu3 0.00000 -0.00043 -0.00042
Cu4 0.00116 -0.00035 0.00112
Cu5 -0.00051 -0.00030 -0.00012
Cu6 -0.00299 -0.00831 0.00198
Cu7 0.00011 0.00005 0.00056
Cu8 -0.00056 -0.00012 -0.00006
Cu9 -0.00021 0.00004 -0.00008
Cu10 -0.00013 0.00013 0.00028
Cu11 -0.00075 0.00044 -0.00027
Cu12 -0.00023 0.00001 -0.00055
Cu13 -0.00462 0.00964 -0.01062
Cu14 0.00081 0.00027 -0.00027
Cu15 -0.00309 -0.00069 0.01037
Cu16 -0.02569 0.01937 0.01252
Cu17 0.00000 -0.00008 0.00023
Cu18 -0.00061 -0.00027 0.00018
Cu19 -0.00016 -0.00021 0.00052
Cu20 -0.00019 0.00025 0.00010
Ga1 -0.00060 -0.00239 -0.00025
Ga2 -0.01987 -0.00492 0.00134
Sb1 0.00033 0.00021 0.00051
Sb2 -0.00572 0.00241 0.00544
Sb3 -0.00539 0.00419 0.00094
Sb4 -0.00043 -0.00012 -0.00038
Sb5 0.00198 -0.00010 -0.00077
Sb6 -0.00002 0.00042 0.00075
Sb7 -0.00023 0.00000 0.00038
Sb8 -0.00151 -0.00187 0.00132
Sb9 0.09155 -0.01602 -0.00791
Sb10 0.00163 -0.00059 -0.00108
Sb11 -0.00025 -0.00036 -0.00021
Sb12 -0.00071 -0.00029 -0.00028
La1 0.00045 -0.00002 -0.00092
La2 -0.01486 0.00822 -0.01184
La3 -0.00033 0.00058 0.00015
La4 -0.00343 -0.00805 -0.00689

Sb9 moved by -0.00509 0.01411 0.00001; energy -249593.612847
Si1 -0.00036 0.00012 -0.00009
Si2 0.00032 -0.00101 0.00033
Si3 0.00135 0.00267 -0.00386
Si4 -0.00046 0.00002 0.00016
Si5 0.00009 0.00051 0.00128
Si6 0.00001 -0.00086 0.00013
Si7 0.00050 0.00131 0.00007
Si8 -0.00293 -0.00047 0.00295
Si9 -0.00046 -0.00055 -0.00104
Si10 -0.00019 0.00078 -0.00055
Cu1 -0.00029 0.00012 -0.00019
Cu2 -0.00187 0.01778 0.01621
Cu3 0.00026 -0.00092 0.00031
Cu4 0.00092 -0.00006 0.00104
Cu5 -0.00027 0.00015 -0.00024
Cu6 0.00860 0.04221 -0.01673
Cu7 0.00008 0.00028 0.00026
Cu8 -0.00017 0.00006 -0.00011
Cu9 -0.00024 0.00017 0.00058
Cu10 -0.00028 0.00020 0.00030
Cu11 -0.00025 0.00071 0.00008
Cu12 -0.00016 0.00017 -0.00055
Cu13 -0.00915 0.01386 -0.01495
Cu14 0.00035 0.00019 0.00001
Cu15 -0.00073 -0.00060 -0.00029
Cu16 -0.02860 0.02319 0.01485
Cu17 0.00008 -0.00009 -0.00002
Cu18 -0.00041 -0.00007 0.00009
Cu19 0.00054 0.00033 -0.00082
Cu20 -0.00012 0.00026 -0.00004
Ga1 0.00433 0.00161 0.00143
Ga2 -0.00392 -0.00181 -0.00082
Sb1 0.00050 0.00028 -0.00026
Sb2 -0.00609 0.00211 0.00366
Sb3 -0.00609 0.02062 -0.00011
Sb4 -0.00072 -0.00031 -0.00009
Sb5 0.00001 -0.00140 -0.00034
Sb6 0.00013 0.00153 -0.00045
Sb7 0.00005 0.00013 0.00068
Sb8 0.00360 0.00670 -0.00415
Sb9 0.04564 -0.14631 0.00127
Sb10 0.00135 -0.00454 -0.00035
Sb11 -0.00078 -0.00092 0.00011
Sb12 0.00091 0.00061 0.00089
La1 0.00059 0.00015 0.00004
La2 -0.01371 0.00485 -0.00849
La3 -0.00040 0.00129 0.00066
La4 0.00845 0.01497 0.00716

Sb9 moved by 0.00509 -0.01411 -0.00001; energy -249593.612824
Si1 0.00018 0.00003 0.00008
Si2 0.00030 0.00040 0.00010
Si3 -0.00265 -0.00304 0.00302
Si4 -0.00031 -0.00074 -0.00059
Si5 0.00060 0.00018 -0.00084
Si6 -0.00086 0.00087 -0.00005
Si7 0.00000 0.00023 0.00015
Si8 0.00296 0.00035 -0.00221
Si9 -0.00043 -0.00041 0.00004
Si10 0.00031 -0.00096 0.00123
Cu1 -0.00004 0.00008 -0.00007
Cu2 0.00153 -0.01609 -0.01488
Cu3 -0.00009 0.00057 -0.00007
Cu4 0.00044 0.00011 0.00016
Cu5 -0.00043 -0.00070 -0.00048
Cu6 -0.00814 -0.04040 0.01548
Cu7 0.00031 -0.00020 0.00036
Cu8 -0.00031 -0.00023 0.00012
Cu9 0.00068 -0.00026 -0.00118
Cu10 -0.00003 0.00003 0.00020
Cu11 -0.00025 -0.00057 -0.00015
Cu12 -0.00009 0.00000 -0.00066
Cu13 0.00930 -0.01427 0.01593
Cu14 0.00020 -0.00026 0.00045
Cu15 -0.00013 0.00060 -0.00033
Cu16 0.03036 -0.02420 -0.01545
Cu17 -0.00007 0.00008 -0.00004
Cu18 -0.00023 -0.00014 0.00004
Cu19 0.00000 -0.00034 0.00095
Cu20 -0.00037 0.00016 0.00029
Ga1 -0.00378 -0.00141 -0.00057
Ga2 0.00420 0.00179 0.00153
Sb1 0.00034 -0.00013 0.00090
Sb2 0.00648 -0.00253 -0.00461
Sb3 0.00620 -0.02079 0.00069
Sb4 -0.00061 -0.00023 -0.00101
Sb5 -0.00084 0.00096 -0.00050
Sb6 0.00084 -0.00071 0.00102
Sb7 0.00007 0.00029 0.00050
Sb8 -0.00282 -0.00658 0.00352
Sb9 -0.04831 0.14513 -0.00003
Sb10 -0.00168 0.00481 -0.00052
Sb11 -0.00101 -0.00005 0.00053
Sb12 0.00098 -0.00024 -0.00045
La1 0.00025 0.00000 -0.00099
La2 0.01430 -0.00476 0.00631
La3 0.00088 -0.00129 0.00025
La4 -0.00824 -0.01513 -0.00818

Sb9 moved by -0.00106 -0.00039 0.01496; energy -249593.613372
Si1 -0.00021 -0.00018 -0.00052
Si2 0.00100 -0.00020 -0.00061
Si3 -0.00272 -0.00468 0.00522
Si4 0.00021 0.00004 0.00049
Si5 0.00004 0.00039 0.00141
Si6 -0.00095 -0.00014 -0.00078
Si7 0.00023 0.00078 0.00024
Si8 -0.00603 0.00115 0.00513
Si9 -0.00066 -0.00057 -0.00017
Si10 -0.00033 -0.00010 0.00109
Cu1 -0.00072 0.00012 0.00062
Cu2 -0.00097 0.01420 0.00871
Cu3 -0.00023 -0.00047 -0.00046
Cu4 0.00081 0.00043 0.00044
Cu5 -0.00043 -0.00057 -0.00070
Cu6 -0.00248 -0.01662 0.00274
Cu7 -0.00005 -0.00007 0.00005
Cu8 -0.00025 -0.00017 -0.00014
Cu9 0.00092 0.00069 0.00116
Cu10 -0.00021 0.00008 0.00030
Cu11 0.00026 0.00005 -0.00026
Cu12 -0.00007 0.00011 -0.00056
Cu13 0.00801 -0.01114 0.00806
Cu14 -0.00058 -0.00037 -0.00029
Cu15 -0.00557 -0.00141 0.03227
Cu16 -0.01071 0.01096 0.00327
Cu17 -0.00010 0.00002 -0.00039
Cu18 -0.00035 0.00005 -0.00004
Cu19 -0.00003 -0.00057 0.00030
Cu20 -0.00013 0.00011 0.00021
Ga1 0.00212 0.00106 -0.00106
Ga2 -0.00095 -0.00063 -0.00036
Sb1 0.00044 -0.00025 0.00054
Sb2 -0.00711 0.00312 0.00426
Sb3 -0.00074 -0.00090 -0.00151
Sb4 -0.00037 -0.00015 -0.00047
Sb5 0.00017 -0.00061 -0.00039
Sb6 0.00037 -0.00049 0.00190
Sb7 -0.00016 0.00044 0.00096
Sb8 -0.00364 -0.00726 0.00439
Sb9 0.01397 0.00626 -0.09635
Sb10 0.00422 0.00231 0.01215
Sb11 -0.00062 -0.00034 -0.00041
Sb12 0.00286 0.00143 0.00647
La1 0.00063 0.00009 -0.00183
La2 0.00638 -0.00217 0.00090
La3 0.00014 0.00022 0.00153
La4 0.00460 0.00595 0.00251

Sb9 moved by 0.00106 0.00039 -0.01496; energy -249593.613120
Si1 0.00003 0.00033 0.00050
Si2 -0.00036 -0.00042 0.00104
Si3 0.00143 0.00436 -0.00607
Si4 -0.00098 -0.00072 -0.00089
Si5 0.00066 0.00033 -0.00094
Si6 0.00008 0.00013 0.00087
Si7 0.00026 0.00076 -0.00004
Si8 0.00614 -0.00127 -0.00436
Si9 -0.00021 -0.00043 -0.00082
Si10 0.00046 -0.00010 -0.00041
Cu1 0.00039 0.00010 -0.00089
Cu2 0.00061 -0.01273 -0.00807
Cu3 0.00040 0.00013 0.00069
Cu4 0.00054 -0.00039 0.00073
Cu5 -0.00028 0.00003 -0.00002
Cu6 0.00231 0.01657 -0.00277
Cu7 0.00044 0.00014 0.00055
Cu8 -0.00024 -0.00001 0.00014
Cu9 -0.00044 -0.00075 -0.00174
Cu10 -0.00009 0.00014 0.00021
Cu11 -0.00077 0.00009 0.00020
Cu12 -0.00019 0.00005 -0.00065
Cu13 -0.00799 0.01090 -0.00778
Cu14 0.00110 0.00030 0.00073
Cu15 0.00541 0.00163 -0.03586
Cu16 0.01098 -0.01107 -0.00274
Cu17 0.00010 -0.00004 0.00033
Cu18 -0.00029 -0.00026 0.00015
Cu19 0.00057 0.00056 -0.00015
Cu20 -0.00035 0.00030 0.00004
Ga1 -0.00163 -0.00087 0.00189
Ga2 0.00115 0.00057 0.00111
Sb1 0.00039 0.00039 0.00014
Sb2 0.00743 -0.00350 -0.00516
Sb3 0.00080 0.00070 0.00206
Sb4 -0.00095 -0.00038 -0.00062
Sb5 -0.00099 0.00017 -0.00043
Sb6 0.00059 0.00131 -0.00132
Sb7 0.00029 -0.00003 0.00025
Sb8 0.00434 0.00730 -0.00495
Sb9 -0.01537 -0.00680 0.09870
Sb10 -0.00448 -0.00203 -0.01261
Sb11 -0.00116 -0.00064 0.00106
Sb12 -0.00105 -0.00110 -0.00618
La1 0.00022 0.00010 0.00080
La2 -0.00545 0.00224 -0.00282
La3 0.00032 -0.00025 -0.00068
La4 -0.00417 -0.00586 -0.00322

Sb10 moved by 0.01500 0.00000 0.00001; energy -249593.613404
Si1 -0.00031 -0.00024 0.00244
Si2 0.00090 -0.00107 -0.00089
Si3 -0.00020 -0.00024 0.00003
Si4 -0.00244 -0.00195 -0.00102
Si5 0.00044 0.00350 0.00174
Si6 0.00039 -0.00074 0.00115
Si7 0.00089 0.00093 -0.00117
Si8 0.00062 0.00039 0.00019
Si9 -0.00137 0.00067 -0.00246
Si10 0.00186 -0.00304 0.00437
Cu1 0.00365 0.01047 -0.00165
Cu2 0.00362 -0.00418 0.00230
Cu3 0.00027 0.00119 0.00109
Cu4 0.00070 0.00008 0.00066
Cu5 -0.00043 -0.00017 -0.00049
Cu6 0.00092 0.00032 -0.00005
Cu7 -0.00033 0.00005 0.00049
Cu8 -0.00008 -0.00030 -0.00087
Cu9 0.01734 0.00515 0.00992
Cu10 0.00036 0.00021 -0.00007
Cu11 0.02159 -0.01216 -0.00069
Cu12 -0.00003 -0.00009 -0.00064
Cu13 0.00081 -0.00647 -0.00577
Cu14 0.01786 0.00466 -0.01357
Cu15 -0.00064 -0.00011 -0.00024
Cu16 -0.00059 0.00014 0.00020
Cu17 0.00018 0.00002 0.00023
Cu18 -0.00054 0.00024 -0.00048
Cu19 0.00049 0.00175 -0.00072
Cu20 -0.00011 0.00040 0.00062
Ga1 0.00232 -0.00007 0.00029
Ga2 0.00394 0.00144 -0.00314
Sb1 0.00069 0.00034 0.00058
Sb2 0.02461 0.00669 -0.00691
Sb3 -0.00221 -0.00050 0.00065
Sb4 -0.00063 -0.00053 -0.00056
Sb5 -0.00081 -0.00911 0.00010
Sb6 0.00025 0.00073 0.00075
Sb7 0.00055 0.00043 0.00066
Sb8 0.00437 0.00614 0.00199
Sb9 -0.00188 0.00084 0.00465
Sb10 -0.09707 -0.00544 0.01158
Sb11 -0.00097 -0.00043 -0.00009
Sb12 0.00057 -0.00019 0.00057
La1 0.00046 0.00039 -0.00080
La2 -0.00037 -0.00020 -0.00252
La3 0.00038 -0.00013 -0.00003
La4 -0.00001 0.00023 -0.00237

Sb10 moved by -0.01500 0.00000 -0.00001; energy -249593.613121
Si1 0.00010 0.00038 -0.00242
Si2 -0.00031 0.00050 0.00132
Si3 -0.00108 -0.00011 -0.00087
Si4 0.00172 0.00126 0.00058
Si5 0.00022 -0.00278 -0.00124
Si6 -0.00121 0.00071 -0.00106
Si7 -0.00033 0.00063 0.00142
Si8 -0.00057 -0.00050 0.00056
Si9 0.00054 -0.00164 0.00145
Si10 -0.00180 0.00280 -0.00363
Cu1 -0.00401 -0.01002 0.00140
Cu2 -0.00373 0.00512 -0.00215
Cu3 -0.00010 -0.00152 -0.00084
Cu4 0.00066 -0.00002 0.00056
Cu5 -0.00027 -0.00038 -0.00024
Cu6 -0.00119 -0.00075 -0.00012
Cu7 0.00072 0.00002 0.00011
Cu8 -0.00041 0.00012 0.00085
Cu9 -0.01598 -0.00482 -0.00969
Cu10 -0.00066 0.00002 0.00056
Cu11 -0.02061 0.01129 0.00060
Cu12 -0.00021 0.00025 -0.00056
Cu13 -0.00129 0.00678 0.00568
Cu14 -0.01824 -0.00519 0.01523
Cu15 -0.00020 0.00010 -0.00045
Cu16 0.00055 0.00002 0.00025
Cu17 -0.00017 -0.00004 -0.00030
Cu18 -0.00011 -0.00042 0.00057
Cu19 0.00005 -0.00177 0.00084
Cu20 -0.00038 0.00002 -0.00036
Ga1 -0.00183 0.00042 0.00046
Ga2 -0.00375 -0.00158 0.00373
Sb1 0.00016 -0.00019 0.00006
Sb2 -0.02434 -0.00709 0.00583
Sb3 0.00231 0.00035 -0.00017
Sb4 -0.00069 0.00000 -0.00052
Sb5 -0.00003 0.00878 -0.00097
Sb6 0.00070 0.00009 -0.00018
Sb7 -0.00042 -0.00002 0.00052
Sb8 -0.00350 -0.00604 -0.00262
Sb9 0.00181 -0.00105 -0.00387
Sb10 0.09512 0.00627 -0.01386
Sb11 -0.00085 -0.00055 0.00074
Sb12 0.00127 0.00052 -0.00021
La1 0.00036 -0.00024 -0.00014
La2 0.00141 0.00014 0.00057
La3 0.00009 0.00013 0.00093
La4 0.00048 0.00002 0.00166

Sb10 moved by -0.00509 0.01411 0.00001; energy -249593.613443
Si1 -0.00041 -0.00013 0.00010
Si2 -0.00034 0.00285 0.00064
Si3 0.00000 0.00045 -0.00136
Si4 -0.00080 -0.00059 -0.00030
Si5 0.00162 0.00127 0.00330
Si6 -0.00120 0.00367 -0.00020
Si7 -0.00029 0.00027 -0.00033
Si8 -0.00047 -0.00036 0.00114
Si9 0.00025 -0.00111 -0.00032
Si10 -0.00125 -0.00032 -0.00290
Cu1 0.00588 0.01797 0.00031
Cu2 -0.00777 0.01731 -0.01488
Cu3 0.00065 -0.00130 0.00085
Cu4 0.00058 -0.00011 0.00089
Cu5 -0.00008 -0.00100 -0.00045
Cu6 -0.00024 -0.00056 -0.00039
Cu7 0.00090 -0.00013 0.00093
Cu8 -0.00060 -0.00027 0.00064
Cu9 -0.00034 -0.00108 0.00030
Cu10 0.00003 -0.00006 0.00035
Cu11 -0.01546 0.00920 -0.00047
Cu12 -0.00018 0.00046 -0.00062
Cu13 -0.00491 0.01737 0.01364
Cu14 -0.00057 0.00148 -0.00024
Cu15 -0.00041 0.00010 -0.00019
Cu16 0.00015 -0.00016 0.00038
Cu17 -0.00055 -0.00011 -0.00074
Cu18 0.00018 -0.00022 -0.00057
Cu19 0.00179 -0.00082 -0.00062
Cu20 -0.00031 0.00027 0.00002
Ga1 0.00292 0.00456 -0.00272
Ga2 -0.00318 -0.00199 0.00335
Sb1 0.00039 -0.00072 0.00033
Sb2 -0.00570 -0.01033 -0.00116
Sb3 0.00074 -0.00126 -0.00014
Sb4 -0.00065 0.00004 -0.00055
Sb5 -0.00860 0.02564 -0.00083
Sb6 0.00049 0.00033 0.00029
Sb7 0.00057 0.00004 0.00035
Sb8 0.00849 0.00157 0.00073
Sb9 0.00123 -0.00481 0.00099
Sb10 0.02612 -0.07617 0.00110
Sb11 -0.00130 -0.00051 0.00041
Sb12 0.00088 0.00018 0.00012
La1 0.00054 -0.00026 -0.00049
La2 0.00073 0.00000 -0.00056
La3 0.00038 -0.00018 0.00049
La4 0.00010 -0.00049 -0.00062

Sb10 moved by 0.00509 -0.01411 -0.00001; energy -249593.613317
Si1 0.00023 0.00028 -0.00016
Si2 0.00095 -0.00348 -0.00019
Si3 -0.00130 -0.00081 0.00052
Si4 0.00008 -0.00012 -0.00021
Si5 -0.00091 -0.00062 -0.00286
Si6 0.00036 -0.00366 0.00028
Si7 0.00082 0.00129 0.00050
Si8 0.00054 0.00025 -0.00038
Si9 -0.00111 0.00016 -0.00073
Si10 0.00134 0.00017 0.00355
Cu1 -0.00562 -0.01667 -0.00055
Cu2 0.00707 -0.01560 0.01407
Cu3 -0.00046 0.00097 -0.00059
Cu4 0.00078 0.00016 0.00033
Cu5 -0.00062 0.00045 -0.00027
Cu6 -0.00002 0.00016 0.00019
Cu7 -0.00050 0.00021 -0.00031
Cu8 0.00011 0.00008 -0.00063
Cu9 0.00092 0.00103 -0.00088
Cu10 -0.00033 0.00028 0.00016
Cu11 0.01613 -0.00951 0.00043
Cu12 -0.00007 -0.00030 -0.00058
Cu13 0.00479 -0.01804 -0.01476
Cu14 0.00113 -0.00155 0.00067
Cu15 -0.00043 -0.00011 -0.00051
Cu16 -0.00019 0.00028 0.00005
Cu17 0.00056 0.00010 0.00069
Cu18 -0.00084 0.00002 0.00069
Cu19 -0.00126 0.00081 0.00074
Cu20 -0.00017 0.00015 0.00024
Ga1 -0.00237 -0.00432 0.00352
Ga2 0.00347 0.00193 -0.00267
Sb1 0.00047 0.00088 0.00031
Sb2 0.00579 0.00981 0.00038
Sb3 -0.00067 0.00110 0.00064
Sb4 -0.00067 -0.00057 -0.00056
Sb5 0.00780 -0.02603 -0.00001
Sb6 0.00046 0.00048 0.00029
Sb7 -0.00043 0.00036 0.00080
Sb8 -0.00782 -0.00146 -0.00126
Sb9 -0.00138 0.00469 -0.00009
Sb10 -0.02809 0.07579 0.00023
Sb11 -0.00052 -0.00047 0.00023
Sb12 0.00096 0.00015 0.00026
La1 0.00028 0.00042 -0.00047
La2 0.00029 -0.00001 -0.00137
La3 0.00009 0.00017 0.00039
La4 0.00036 0.00071 -0.00012

Sb10 moved by -0.00106 -0.00039 0.01496; energy -249593.613238
Si1 0.00088 0.00076 0.00393
Si2 -0.00034 -0.00035 0.00179
Si3 -0.00085 -0.00009 -0.00065
Si4 -0.00327 0.00096 0.00168
Si5 0.00145 0.00428 0.00120
Si6 -0.00020 -0.00017 0.00176
Si7 -0.00110 0.00009 0.00464
Si8 0.00070 -0.00020 0.00044
Si9 -0.00172 -0.00335 0.00177
Si10 0.00379 -0.00265 0.00255
Cu1 -0.00169 -0.00209 -0.00102
Cu2 0.00308 -0.01455 0.01309
Cu3 -0.00003 0.00046 0.00009
Cu4 0.00072 -0.00002 0.00065
Cu5 -0.00050 -0.00036 -0.00090
Cu6 -0.00094 -0.00004 0.00076
Cu7 0.00100 0.00022 0.00067
Cu8 -0.00089 0.00003 0.00124
Cu9 0.00232 0.00133 0.00341
Cu10 0.00004 0.00007 0.00025
Cu11 -0.00246 0.00088 -0.00128
Cu12 0.00026 0.00018 -0.00027
Cu13 -0.00483 0.01450 0.01162
Cu14 -0.01623 -0.00631 0.01650
Cu15 -0.00115 -0.00007 0.00202
Cu16 -0.00018 -0.00079 0.00001
Cu17 0.00003 0.00011 0.00088
Cu18 -0.00053 -0.00060 0.00073
Cu19 -0.00041 -0.00097 0.00117
Cu20 -0.00046 0.00043 -0.00080
Ga1 -0.00210 -0.00198 0.00257
Ga2 -0.00209 0.00048 0.00192
Sb1 0.00079 -0.00075 -0.00122
Sb2 0.00156 -0.00102 -0.00368
Sb3 0.00039 0.00023 0.00004
Sb4 -0.00094 -0.00057 0.00013
Sb5 0.00065 -0.00025 -0.00358
Sb6 0.00014 0.00003 -0.00010
Sb7 -0.00103 0.00074 -0.00041
Sb8 0.00456 0.00302 -0.00146
Sb9 0.00071 0.00032 0.01235
Sb10 0.01997 0.00795 -0.07430
Sb11 -0.00010 -0.00015 0.00053
Sb12 -0.00011 -0.00019 -0.00211
La1 0.00023 -0.00013 0.00103
La2 0.00105 -0.00100 -0.00128
La3 0.00019 0.00043 0.00105
La4 -0.00037 0.00116 0.00061

Sb10 moved by 0.00106 0.00039 -0.01496; energy -249593.613603
Si1 -0.00101 -0.00059 -0.00382
Si2 0.00094 -0.00028 -0.00132
Si3 -0.00046 -0.00025 -0.00019
Si4 0.00250 -0.00160 -0.00208
Si5 -0.00075 -0.00355 -0.00076
Si6 -0.00064 0.00018 -0.00167
Si7 0.00158 0.00144 -0.00428
Si8 -0.00064 0.00006 0.00032
Si9 0.00083 0.00230 -0.00272
Si10 -0.00371 0.00241 -0.00188
Cu1 0.00136 0.00229 0.00074
Cu2 -0.00374 0.01612 -0.01334
Cu3 0.00020 -0.00082 0.00014
Cu4 0.00064 0.00008 0.00055
Cu5 -0.00020 -0.00018 0.00019
Cu6 0.00071 -0.00033 -0.00101
Cu7 -0.00059 -0.00016 -0.00007
Cu8 0.00041 -0.00021 -0.00122
Cu9 -0.00152 -0.00130 -0.00380
Cu10 -0.00035 0.00016 0.00026
Cu11 0.00196 -0.00072 0.00120
Cu12 -0.00050 -0.00003 -0.00094
Cu13 0.00467 -0.01501 -0.01221
Cu14 0.01555 0.00582 -0.01518
Cu15 0.00033 0.00007 -0.00278
Cu16 0.00017 0.00090 0.00035
Cu17 -0.00004 -0.00011 -0.00095
Cu18 -0.00012 0.00040 -0.00061
Cu19 0.00096 0.00098 -0.00104
Cu20 -0.00003 -0.00001 0.00104
Ga1 0.00264 0.00225 -0.00174
Ga2 0.00234 -0.00058 -0.00122
Sb1 0.00008 0.00087 0.00181
Sb2 -0.00130 0.00053 0.00284
Sb3 -0.00029 -0.00039 0.00046
Sb4 -0.00039 0.00003 -0.00122
Sb5 -0.00145 -0.00018 0.00270
Sb6 0.00082 0.00078 0.00069
Sb7 0.00112 -0.00031 0.00153
Sb8 -0.00376 -0.00285 0.00089
Sb9 -0.00094 -0.00048 -0.01181
Sb10 -0.01929 -0.00734 0.07363
Sb11 -0.00168 -0.00082 0.00012
Sb12 0.00196 0.00054 0.00250
La1 0.00059 0.00029 -0.00195
La2 -0.00002 0.00101 -0.00063
La3 0.00027 -0.00044 -0.00014
La4 0.00081 -0.00098 -0.00133

Sb11 moved by 0.01500 0.00000 0.00001; energy -249593.613311
Si1 -0.00077 0.00101 -0.00114
Si2 0.00100 -0.00029 -0.00150
Si3 -0.00142 -0.00044 0.00007
Si4 -0.00089 -0.00038 0.00023
Si5 0.00126 0.00011 -0.00013
Si6 -0.00100 -0.00055 0.00248
Si7 0.00178 0.00150 -0.00133
Si8 0.00109 0.00069 0.00247
Si9 -0.00072 -0.00039 -0.00087
Si10 -0.00006 -0.00030 0.00005
Cu1 -0.00009 -0.00004 0.00004
Cu2 -0.00026 0.00027 0.00016
Cu3 0.00027 -0.00009 0.00033
Cu4 0.00043 0.00002 0.00084
Cu5 -0.00037 -0.00028 -0.00039
Cu6 0.00007 -0.00004 -0.00030
Cu7 -0.00004 0.00032 -0.00001
Cu8 -0.00061 -0.00013 0.00097
Cu9 -0.00003 -0.00030 -0.00025
Cu10 0.00682 -0.00976 -0.00824
Cu11 -0.00028 0.00027 0.00005
Cu12 0.02373 0.00801 0.02370
Cu13 -0.00019 0.00027 -0.00023
Cu14 0.00023 -0.00010 0.00072
Cu15 -0.00019 0.00010 -0.00030
Cu16 0.00012 0.00017 0.00015
Cu17 0.00310 -0.00035 -0.00205
Cu18 -0.00055 -0.00037 -0.00239
Cu19 0.00007 0.00014 0.00080
Cu20 -0.00122 0.00207 -0.00297
Ga1 0.00027 0.00012 0.00031
Ga2 0.00018 -0.00009 0.00028
Sb1 0.00361 0.00555 0.00080
Sb2 0.00050 0.00023 -0.00059
Sb3 -0.00014 -0.00022 0.00042
Sb4 0.00327 -0.00413 0.00071
Sb5 -0.00063 -0.00049 -0.00048
Sb6 0.00352 0.00121 0.00060
Sb7 0.02939 0.01287 -0.00648
Sb8 0.00065 0.00015 -0.00012
Sb9 -0.00072 -0.00016 0.00064
Sb10 -0.00023 -0.00032 0.00036
Sb11 -0.09968 -0.01903 -0.01695
Sb12 0.00041 0.00007 -0.00052
La1 0.00452 0.00637 0.00347
La2 0.00148 -0.00021 -0.00219
La3 0.02210 -0.00322 0.00799
La4 0.00023 0.00019 0.00080

Sb11 moved by -0.01500 0.00000 -0.00001; energy -249593.613177
Si1 0.00061 -0.00084 0.00110
Si2 -0.00041 -0.00032 0.00195
Si3 0.00013 0.00006 -0.00090
Si4 0.00009 -0.00032 -0.00065
Si5 -0.00056 0.00056 0.00060
Si6 0.00014 0.00057 -0.00251
Si7 -0.00129 0.00001 0.00163
Si8 -0.00104 -0.00080 -0.00170
Si9 -0.00015 -0.00058 -0.00013
Si10 0.00018 0.00012 0.00064
Cu1 -0.00021 0.00024 -0.00035
Cu2 -0.00007 0.00042 0.00013
Cu3 -0.00011 -0.00026 -0.00011
Cu4 0.00093 0.00002 0.00036
Cu5 -0.00034 -0.00026 -0.00032
Cu6 -0.00031 -0.00039 0.00013
Cu7 0.00044 -0.00020 0.00066
Cu8 0.00011 -0.00005 -0.00099
Cu9 0.00050 0.00022 -0.00036
Cu10 -0.00691 0.00957 0.00831
Cu11 -0.00023 -0.00011 -0.00015
Cu12 -0.02484 -0.00829 -0.02644
Cu13 -0.00024 0.00010 0.00017
Cu14 0.00031 0.00003 -0.00026
Cu15 -0.00065 -0.00010 -0.00044
Cu16 -0.00016 -0.00002 0.00027
Cu17 -0.00307 0.00030 0.00201
Cu18 -0.00015 0.00014 0.00244
Cu19 0.00046 -0.00015 -0.00070
Cu20 0.00060 -0.00175 0.00325
Ga1 0.00026 0.00010 0.00050
Ga2 0.00006 0.00002 0.00042
Sb1 -0.00270 -0.00534 -0.00016
Sb2 -0.00011 -0.00064 -0.00029
Sb3 0.00021 0.00004 0.00015
Sb4 -0.00461 0.00350 -0.00182
Sb5 -0.00018 0.00008 -0.00041
Sb6 -0.00259 -0.00040 0.00002
Sb7 -0.02828 -0.01197 0.00705
Sb8 0.00013 -0.00003 -0.00042
Sb9 0.00055 0.00005 0.00019
Sb10 -0.00010 0.00056 -0.00119
Sb11 0.09730 0.01888 0.01946
Sb12 0.00140 0.00029 0.00094
La1 -0.00368 -0.00598 -0.00428
La2 -0.00046 0.00021 0.00028
La3 -0.02118 0.00268 -0.00653
La4 0.00024 0.00003 -0.00153

Sb11 moved by -0.00509 0.01411 0.00001; energy -249593.613567
Si1 -0.00072 0.00021 -0.00002
Si2 -0.00017 -0.00025 0.00201
Si3 0.00076 0.00032 -0.00089
Si4 -0.00030 -0.00130 -0.00009
Si5 0.00035 0.00085 0.00036
Si6 -0.00011 0.00001 -0.00010
Si7 0.00119 0.00070 -0.00164
Si8 -0.00065 -0.00160 0.00065
Si9 -0.00052 0.00010 -0.00032
Si10 0.00000 0.00022 0.00017
Cu1 -0.00013 0.00025 -0.00016
Cu2 -0.00009 0.00031 0.00015
Cu3 -0.00002 -0.00004 0.00035
Cu4 0.00086 -0.00019 0.00069
Cu5 -0.00062 -0.00013 -0.00056
Cu6 0.00000 -0.00019 -0.00001
Cu7 0.00051 0.00030 0.00140
Cu8 0.00033 -0.00110 0.00013
Cu9 0.00032 -0.00004 -0.00037
Cu10 -0.00834 0.01066 0.00721
Cu11 -0.00033 0.00000 -0.00009
Cu12 0.00007 -0.00233 -0.00038
Cu13 -0.00022 0.00009 -0.00006
Cu14 0.00034 0.00006 0.00008
Cu15 -0.00015 0.00004 -0.00030
Cu16 -0.00004 0.00011 -0.00005
Cu17 -0.00059 0.00037 -0.00134
Cu18 -0.00072 0.00023 -0.00013
Cu19 0.00012 -0.00005 0.00007
Cu20 -0.00118 0.01767 -0.00875
Ga1 0.00026 0.00013 0.00041
Ga2 0.00009 -0.00010 0.00035
Sb1 0.00317 -0.00062 0.00112
Sb2 0.00014 -0.00016 -0.00026
Sb3 0.00004 0.00005 0.00029
Sb4 -0.00528 0.01697 -0.00065
Sb5 -0.00054 0.00012 -0.00051
Sb6 -0.00121 0.00079 0.00016
Sb7 0.00135 -0.00319 -0.00103
Sb8 0.00030 0.00014 -0.00040
Sb9 0.00001 -0.00050 0.00046
Sb10 -0.00009 0.00027 -0.00036
Sb11 0.01397 -0.05128 0.00449
Sb12 0.00203 0.00069 0.00032
La1 0.00622 0.00835 0.00168
La2 -0.00021 0.00125 -0.00109
La3 -0.01064 0.00172 -0.00288
La4 0.00047 0.00006 -0.00008

Sb11 moved by 0.00509 -0.01411 -0.00001; energy -249593.613607
Si1 0.00056 -0.00004 0.00002
Si2 0.00076 -0.00040 -0.00161
Si3 -0.00210 -0.00070 0.00006
Si4 -0.00048 0.00058 -0.00034
Si5 0.00034 -0.00018 0.00010
Si6 -0.00069 0.00001 0.00021
Si7 -0.00070 0.00086 0.00183
Si8 0.00067 0.00147 0.00012
Si9 -0.00036 -0.00106 -0.00068
Si10 0.00011 -0.00039 0.00051
Cu1 -0.00018 -0.00005 -0.00015
Cu2 -0.00024 0.00038 0.00014
Cu3 0.00019 -0.00030 -0.00012
Cu4 0.00051 0.00024 0.00054
Cu5 -0.00007 -0.00041 -0.00015
Cu6 -0.00024 -0.00024 -0.00019
Cu7 -0.00011 -0.00020 -0.00078
Cu8 -0.00079 0.00093 -0.00014
Cu9 0.00015 -0.00005 -0.00024
Cu10 0.00872 -0.01101 -0.00747
Cu11 -0.00017 0.00016 -0.00001
Cu12 0.00000 0.00259 -0.00059
Cu13 -0.00021 0.00028 0.00000
Cu14 0.00020 -0.00013 0.00038
Cu15 -0.00069 -0.00004 -0.00043
Cu16 0.00002 0.00005 0.00047
Cu17 0.00062 -0.00040 0.00130
Cu18 0.00010 -0.00043 0.00024
Cu19 0.00042 0.00005 0.00004
Cu20 0.00074 -0.01620 0.00811
Ga1 0.00027 0.00009 0.00042
Ga2 0.00016 0.00003 0.00035
Sb1 -0.00231 0.00078 -0.00053
Sb2 0.00025 -0.00025 -0.00062
Sb3 0.00003 -0.00023 0.00028
Sb4 0.00387 -0.01755 -0.00043
Sb5 -0.00026 -0.00054 -0.00038
Sb6 0.00218 0.00002 0.00047
Sb7 -0.00155 0.00341 0.00236
Sb8 0.00048 -0.00001 -0.00015
Sb9 -0.00019 0.00039 0.00037
Sb10 -0.00024 -0.00003 -0.00046
Sb11 -0.01719 0.04966 -0.00286
Sb12 -0.00017 -0.00034 0.00008
La1 -0.00517 -0.00791 -0.00249
La2 0.00124 -0.00127 -0.00084
La3 0.01152 -0.00177 0.00393
La4 0.00000 0.00018 -0.00064

Sb11 moved by -0.00106 -0.00039 0.01496; energy -249593.613437
Si1 0.00043 -0.00045 0.00194
Si2 -0.00206 0.00175 0.00450
Si3 -0.00175 -0.00043 0.00051
Si4 -0.00035 -0.00029 -0.00037
Si5 0.00001 0.00010 0.00089
Si6 0.00212 0.00160 0.00482
Si7 -0.00058 -0.00227 0.00355
Si8 -0.00032 -0.00085 0.00376
Si9 0.00038 -0.00010 -0.00086
Si10 -0.00043 -0.00028 0.00054
Cu1 -0.00029 -0.00005 -0.00017
Cu2 -0.00017 0.00044 -0.00006
Cu3 0.00031 -0.00025 -0.00010
Cu4 0.00103 -0.00013 0.00052
Cu5 -0.00047 0.00017 -0.00015
Cu6 -0.00023 -0.00006 -0.00030
Cu7 0.00073 0.00182 0.00193
Cu8 -0.00042 -0.00026 -0.00003
Cu9 0.00045 0.00018 -0.00035
Cu10 -0.00888 0.01011 0.00852
Cu11 -0.00011 0.00025 -0.00016
Cu12 0.02659 0.01097 0.02490
Cu13 -0.00020 0.00017 0.00005
Cu14 0.00009 0.00002 -0.00014
Cu15 -0.00016 -0.00039 -0.00015
Cu16 0.00016 0.00011 0.00000
Cu17 0.00055 -0.00109 0.00249
Cu18 -0.00038 -0.00006 0.00374
Cu19 0.00066 0.00012 0.00000
Cu20 0.00039 -0.01533 0.00975
Ga1 0.00028 0.00020 0.00046
Ga2 -0.00022 -0.00016 0.00090
Sb1 0.00045 0.00153 0.00028
Sb2 0.00044 -0.00022 -0.00079
Sb3 0.00009 0.00003 0.00030
Sb4 0.00042 0.00054 -0.00224
Sb5 -0.00059 -0.00024 -0.00021
Sb6 0.00242 -0.00045 0.00150
Sb7 -0.02013 -0.01096 0.00370
Sb8 0.00045 0.00001 -0.00082
Sb9 0.00048 -0.00006 -0.00030
Sb10 -0.00057 0.00010 -0.00030
Sb11 -0.01149 -0.00021 -0.07479
Sb12 0.00125 0.00151 0.00071
La1 0.00429 0.00346 0.00109
La2 0.00018 0.00019 0.00057
La3 0.00482 -0.00042 0.00052
La4 0.00033 -0.00035 -0.00014

Sb11 moved by 0.00106 0.00039 -0.01496; energy -249593.613398
Si1 -0.00060 0.00059 -0.00194
Si2 0.00270 -0.00243 -0.00416
Si3 0.00040 0.00005 -0.00133
Si4 -0.00042 -0.00041 -0.00006
Si5 0.00067 0.00059 -0.00047
Si6 -0.00297 -0.00158 -0.00487
Si7 0.00104 0.00386 -0.00344
Si8 0.00035 0.00071 -0.00296
Si9 -0.00128 -0.00087 -0.00011
Si10 0.00058 0.00011 0.00013
Cu1 -0.00002 0.00025 -0.00015
Cu2 -0.00016 0.00025 0.00035
Cu3 -0.00014 -0.00010 0.00032
Cu4 0.00035 0.00019 0.00070
Cu5 -0.00023 -0.00072 -0.00053
Cu6 -0.00002 -0.00037 0.00009
Cu7 -0.00033 -0.00174 -0.00132
Cu8 -0.00005 0.00009 0.00001
Cu9 0.00002 -0.00025 -0.00027
Cu10 0.00904 -0.01034 -0.00839
Cu11 -0.00041 -0.00009 0.00007
Cu12 -0.02827 -0.01133 -0.02716
Cu13 -0.00023 0.00020 -0.00011
Cu14 0.00044 -0.00009 0.00059
Cu15 -0.00068 0.00039 -0.00054
Cu16 -0.00019 0.00004 0.00041
Cu17 -0.00059 0.00106 -0.00250
Cu18 -0.00016 -0.00011 -0.00415
Cu19 -0.00013 -0.00013 0.00008
Cu20 -0.00087 0.01648 -0.00989
Ga1 0.00026 0.00002 0.00037
Ga2 0.00046 0.00011 -0.00020
Sb1 0.00046 -0.00135 0.00035
Sb2 -0.00005 -0.00019 -0.00008
Sb3 -0.00003 -0.00022 0.00027
Sb4 -0.00175 -0.00106 0.00116
Sb5 -0.00020 -0.00018 -0.00069
Sb6 -0.00144 0.00123 -0.00088
Sb7 0.02072 0.01151 -0.00257
Sb8 0.00032 0.00011 0.00029
Sb9 -0.00065 -0.00004 0.00114
Sb10 0.00025 0.00015 -0.00053
Sb11 0.00993 -0.00081 0.07796
Sb12 0.00063 -0.00112 -0.00033
La1 -0.00343 -0.00323 -0.00202
La2 0.00084 -0.00019 -0.00246
La3 -0.00428 0.00040 0.00039
La4 0.00014 0.00055 -0.00054

Sb12 moved by 0.01500 0.00000 0.00001; energy -249593.613318
Si1 0.00007 0.00026 0.00027
Si2 0.00045 -0.00032 -0.00021
Si3 0.00324 0.00463 -0.00049
Si4 -0.00035 -0.00027 0.00002
Si5 0.00023 0.00024 0.00044
Si6 -0.00052 0.00010 0.00056
Si7 0.00013 0.00065 0.00005
Si8 0.03585 0.00661 -0.01417
Si9 -0.00053 -0.00052 -0.00005
Si10 0.00010 -0.00014 0.00038
Cu1 -0.00019 -0.00017 -0.00016
Cu2 -0.00024 0.00028 -0.00015
Cu3 -0.00001 -0.00028 0.00022
Cu4 0.00053 0.00615 -0.00239
Cu5 0.00000 0.00036 -0.00080
Cu6 0.00037 -0.00033 -0.00024
Cu7 0.00032 0.00010 0.00053
Cu8 -0.00005 0.00013 -0.00030
Cu9 0.00039 0.00006 -0.00021
Cu10 0.00113 -0.00018 -0.00075
Cu11 -0.00029 0.00001 -0.00008
Cu12 0.00041 0.00040 -0.00051
Cu13 -0.00008 0.00017 0.00047
Cu14 0.00012 -0.00005 0.00002
Cu15 0.01823 0.00563 0.01516
Cu16 0.00246 0.00082 -0.00103
Cu17 -0.00022 -0.00009 0.00003
Cu18 0.00013 -0.00032 -0.00058
Cu19 0.00036 -0.00003 -0.00026
Cu20 0.00002 -0.00002 0.00089
Ga1 0.00058 -0.00019 0.00023
Ga2 -0.00027 0.00008 0.00083
Sb1 0.00006 0.00029 -0.00021
Sb2 0.00054 -0.00027 -0.00071
Sb3 -0.00017 -0.00062 0.00051
Sb4 0.00111 0.00136 -0.00066
Sb5 -0.00049 0.00007 -0.00087
Sb6 0.00409 -0.00174 0.00058
Sb7 0.00104 -0.00069 0.00046
Sb8 0.00062 0.00037 -0.00043
Sb9 0.00152 0.00050 0.00250
Sb10 -0.00051 -0.00004 -0.00148
Sb11 -0.00138 0.00051 0.00065
Sb12 -0.08744 -0.02380 -0.00709
La1 0.00953 -0.00487 0.00622
La2 0.00328 -0.00278 -0.00570
La3 0.00311 0.00805 0.00633
La4 0.00275 -0.00013 0.00221

Sb12 moved by -0.01500 0.00000 -0.00001; energy -249593.613307
Si1 -0.00024 -0.00012 -0.00027
Si2 0.00014 -0.00031 0.00064
Si3 -0.00459 -0.00502 -0.00036
Si4 -0.00043 -0.00044 -0.00044
Si5 0.00046 0.00045 0.00000
Si6 -0.00032 -0.00008 -0.00048
Si7 0.00037 0.00089 0.00017
Si8 -0.03847 -0.00758 0.01601
Si9 -0.00035 -0.00046 -0.00095
Si10 0.00002 -0.00004 0.00031
Cu1 -0.00012 0.00036 -0.00015
Cu2 -0.00009 0.00041 0.00044
Cu3 0.00018 -0.00007 0.00001
Cu4 0.00074 -0.00614 0.00361
Cu5 -0.00073 -0.00092 0.00010
Cu6 -0.00061 -0.00007 0.00006
Cu7 0.00008 -0.00002 0.00008
Cu8 -0.00043 -0.00031 0.00031
Cu9 0.00007 -0.00013 -0.00041
Cu10 -0.00142 0.00040 0.00124
Cu11 -0.00021 0.00015 -0.00001
Cu12 -0.00066 -0.00024 -0.00070
Cu13 -0.00034 0.00020 -0.00053
Cu14 0.00041 -0.00002 0.00044
Cu15 -0.01802 -0.00504 -0.01477
Cu16 -0.00246 -0.00068 0.00146
Cu17 0.00022 0.00007 -0.00010
Cu18 -0.00077 0.00011 0.00069
Cu19 0.00018 0.00003 0.00037
Cu20 -0.00051 0.00044 -0.00064
Ga1 -0.00005 0.00042 0.00059
Ga2 0.00051 -0.00016 -0.00013
Sb1 0.00081 -0.00014 0.00087
Sb2 -0.00015 -0.00013 -0.00017
Sb3 0.00026 0.00044 0.00006
Sb4 -0.00242 -0.00191 -0.00041
Sb5 -0.00032 -0.00048 -0.00001
Sb6 -0.00306 0.00253 0.00001
Sb7 -0.00091 0.00108 0.00069
Sb8 0.00015 -0.00026 -0.00013
Sb9 -0.00171 -0.00059 -0.00169
Sb10 0.00019 0.00029 0.00065
Sb11 -0.00038 -0.00147 0.00005
Sb12 0.09141 0.02420 0.00580
La1 -0.00929 0.00539 -0.00751
La2 -0.00221 0.00282 0.00382
La3 -0.00265 -0.00827 -0.00552
La4 -0.00226 0.00044 -0.00307

Sb12 moved by -0.00509 0.01411 0.00001; energy -249593.613193
Si1 0.00005 -0.00007 0.00004
Si2 0.00053 -0.00034 0.00023
Si3 0.00322 0.00047 0.00042
Si4 -0.00049 -0.00049 -0.00016
Si5 0.00042 0.00057 0.00014
Si6 -0.00047 -0.00025 0.00001
Si7 0.00013 0.00100 0.00016
Si8 -0.00516 0.00323 0.00047
Si9 -0.00039 -0.00055 -0.00062
Si10 0.00001 -0.00012 0.00048
Cu1 -0.00028 0.00049 -0.00013
Cu2 -0.00015 0.00032 0.00052
Cu3 0.00008 -0.00008 0.00005
Cu4 0.00595 0.04360 -0.00608
Cu5 0.00094 -0.00045 -0.00043
Cu6 -0.00012 0.00038 0.00014
Cu7 0.00021 -0.00006 0.00043
Cu8 0.00001 0.00029 -0.00054
Cu9 0.00022 -0.00005 -0.00057
Cu10 -0.00029 0.00062 0.00078
Cu11 -0.00037 0.00009 0.00003
Cu12 -0.00011 -0.00015 -0.00061
Cu13 -0.00034 0.00019 -0.00024
Cu14 0.00040 -0.00009 0.00022
Cu15 0.00176 -0.00024 0.00295
Cu16 -0.00022 0.00014 -0.00025
Cu17 0.00010 -0.00004 -0.00030
Cu18 -0.00073 0.00000 0.00055
Cu19 0.00027 0.00009 0.00021
Cu20 -0.00040 0.00062 -0.00002
Ga1 -0.00019 0.00074 0.00045
Ga2 0.00037 -0.00058 0.00044
Sb1 -0.00018 0.00068 -0.00029
Sb2 0.00027 0.00014 -0.00084
Sb3 0.00010 0.00126 -0.00070
Sb4 -0.00040 0.00183 -0.00396
Sb5 -0.00060 -0.00036 -0.00048
Sb6 -0.00543 0.01583 0.00082
Sb7 -0.00045 0.00026 0.00117
Sb8 0.00030 0.00008 -0.00050
Sb9 -0.00022 0.00033 0.00093
Sb10 -0.00038 0.00008 -0.00041
Sb11 -0.00082 -0.00035 0.00145
Sb12 0.00879 -0.10654 0.00562
La1 -0.00881 0.00485 -0.00350
La2 -0.00544 0.00785 0.01008
La3 0.00724 0.01338 0.00617
La4 0.00107 0.01141 -0.01432

Sb12 moved by 0.00509 -0.01411 -0.00001; energy -249593.613243
Si1 -0.00022 0.00022 -0.00005
Si2 0.00007 -0.00029 0.00020
Si3 -0.00453 -0.00085 -0.00125
Si4 -0.00030 -0.00022 -0.00026
Si5 0.00028 0.00011 0.00029
Si6 -0.00038 0.00027 0.00007
Si7 0.00036 0.00055 0.00006
Si8 0.00541 -0.00334 0.00020
Si9 -0.00049 -0.00042 -0.00037
Si10 0.00011 -0.00005 0.00020
Cu1 -0.00003 -0.00029 -0.00017
Cu2 -0.00018 0.00037 -0.00023
Cu3 0.00009 -0.00026 0.00017
Cu4 -0.00382 -0.04088 0.00681
Cu5 -0.00167 -0.00012 -0.00027
Cu6 -0.00013 -0.00079 -0.00032
Cu7 0.00018 0.00013 0.00018
Cu8 -0.00049 -0.00046 0.00054
Cu9 0.00024 -0.00003 -0.00004
Cu10 -0.00002 -0.00038 -0.00029
Cu11 -0.00014 0.00007 -0.00013
Cu12 -0.00013 0.00031 -0.00060
Cu13 -0.00009 0.00018 0.00017
Cu14 0.00013 0.00002 0.00024
Cu15 -0.00283 0.00013 -0.00386
Cu16 0.00022 0.00001 0.00062
Cu17 -0.00010 0.00002 0.00024
Cu18 0.00009 -0.00021 -0.00045
Cu19 0.00027 -0.00010 -0.00011
Cu20 -0.00009 -0.00021 0.00028
Ga1 0.00073 -0.00051 0.00035
Ga2 -0.00011 0.00051 0.00026
Sb1 0.00104 -0.00053 0.00091
Sb2 0.00012 -0.00056 -0.00003
Sb3 -0.00003 -0.00143 0.00128
Sb4 -0.00094 -0.00238 0.00285
Sb5 -0.00020 -0.00006 -0.00042
Sb6 0.00639 -0.01501 -0.00021
Sb7 0.00059 0.00014 -0.00002
Sb8 0.00047 0.00004 -0.00002
Sb9 0.00003 -0.00045 -0.00013
Sb10 0.00006 0.00017 -0.00040
Sb11 -0.00095 -0.00063 -0.00084
Sb12 -0.00674 0.10461 -0.00489
La1 0.00919 -0.00469 0.00241
La2 0.00625 -0.00764 -0.01157
La3 -0.00706 -0.01363 -0.00551
La4 -0.00064 -0.01145 0.01412

Sb12 moved by -0.00106 -0.00039 0.01496; energy -249593.613458
Si1 -0.00043 0.00011 -0.00048
Si2 0.00070 -0.00032 0.00021
Si3 -0.00124 -0.00006 -0.00039
Si4 -0.00005 0.00002 -0.00006
Si5 0.00022 0.00030 0.00053
Si6 -0.00083 -0.00019 -0.00058
Si7 0.00057 0.00106 -0.00030
Si8 -0.01417 -0.00343 0.00608
Si9 -0.00037 -0.00062 -0.00041
Si10 0.00010 -0.00029 0.00067
Cu1 -0.00026 0.00008 -0.00001
Cu2 -0.00005 0.00053 0.00063
Cu3 -0.00002 -0.00025 0.00007
Cu4 -0.00075 -0.00692 0.00035
Cu5 -0.00036 -0.00063 0.00081
Cu6 -0.00071 -0.00061 0.00081
Cu7 0.00003 0.00015 -0.00010
Cu8 -0.00041 -0.00035 0.00013
Cu9 0.00026 -0.00014 -0.00012
Cu10 -0.00134 0.00022 0.00231
Cu11 -0.00008 0.00010 -0.00001
Cu12 -0.00050 -0.00062 -0.00088
Cu13 0.00000 0.00028 0.00026
Cu14 -0.00005 -0.00012 0.00034
Cu15 0.01365 0.00617 0.01267
Cu16 -0.00239 -0.00096 0.00276
Cu17 0.00019 0.00000 0.00008
Cu18 -0.00082 -0.00012 0.00052
Cu19 0.00015 0.00002 0.00016
Cu20 0.00036 0.00041 0.00030
Ga1 0.00024 -0.00001 0.00041
Ga2 0.00029 0.00009 -0.00018
Sb1 0.00063 -0.00020 0.00134
Sb2 -0.00023 -0.00088 -0.00002
Sb3 -0.00014 -0.00056 0.00172
Sb4 -0.00129 -0.00316 0.00295
Sb5 0.00002 -0.00001 -0.00065
Sb6 0.00050 -0.00028 -0.00065
Sb7 0.00066 0.00079 0.00357
Sb8 -0.00020 0.00041 0.00003
Sb9 0.00024 0.00076 0.00663
Sb10 0.00026 0.00021 -0.00261
Sb11 -0.00159 -0.00071 0.00074
Sb12 0.00155 0.00855 -0.07928
La1 0.00570 -0.00229 0.00157
La2 -0.00489 0.00905 0.01322
La3 0.00647 0.00777 0.00584
La4 0.00038 -0.01333 0.01905

Sb12 moved by 0.00106 0.00039 -0.01496; energy -249593.613327
Si1 0.00026 0.00004 0.00047
Si2 -0.00009 -0.00031 0.00023
Si3 -0.00011 -0.00030 -0.00044
Si4 -0.00073 -0.00073 -0.00037
Si5 0.00047 0.00039 -0.00009
Si6 -0.00002 0.00021 0.00068
Si7 -0.00007 0.00048 0.00053
Si8 0.01385 0.00308 -0.00531
Si9 -0.00050 -0.00036 -0.00059
Si10 0.00002 0.00012 0.00002
Cu1 -0.00005 0.00013 -0.00030
Cu2 -0.00028 0.00017 -0.00033
Cu3 0.00019 -0.00010 0.00016
Cu4 0.00212 0.00678 0.00098
Cu5 -0.00035 0.00010 -0.00151
Cu6 0.00045 0.00019 -0.00100
Cu7 0.00037 -0.00008 0.00070
Cu8 -0.00006 0.00018 -0.00014
Cu9 0.00020 0.00006 -0.00049
Cu10 0.00107 0.00001 -0.00184
Cu11 -0.00042 0.00006 -0.00008
Cu12 0.00026 0.00078 -0.00033
Cu13 -0.00044 0.00009 -0.00032
Cu14 0.00058 0.00005 0.00012
Cu15 -0.01383 -0.00589 -0.01318
Cu16 0.00230 0.00108 -0.00232
Cu17 -0.00019 -0.00002 -0.00014
Cu18 0.00018 -0.00008 -0.00042
Cu19 0.00040 -0.00002 -0.00005
Cu20 -0.00084 0.00002 -0.00008
Ga1 0.00028 0.00024 0.00041
Ga2 -0.00005 -0.00016 0.00087
Sb1 0.00022 0.00035 -0.00071
Sb2 0.00062 0.00046 -0.00085
Sb3 0.00024 0.00036 -0.00115
Sb4 -0.00006 0.00264 -0.00407
Sb5 -0.00083 -0.00042 -0.00023
Sb6 0.00048 0.00104 0.00125
Sb7 -0.00054 -0.00037 -0.00244
Sb8 0.00096 -0.00029 -0.00056
Sb9 -0.00041 -0.00086 -0.00577
Sb10 -0.00059 0.00004 0.00177
Sb11 -0.00021 -0.00027 -0.00007
Sb12 0.00052 -0.00770 0.07808
La1 -0.00499 0.00247 -0.00254
La2 0.00562 -0.00859 -0.01459
La3 -0.00611 -0.00790 -0.00490
La4 0.00012 0.01282 -0.01904

La1 moved by 0.01500 0.00000 0.00001; energy -249593.613600
Si1 0.00043 0.00050 0.00019
Si2 0.00034 -0.00066 0.00010
Si3 -0.00019 -0.00570 -0.00584
Si4 -0.00023 -0.00039 0.00008
Si5 0.00042 0.00050 0.00018
Si6 0.00003 -0.00029 -0.00053
Si7 0.00003 0.00065 0.00015
Si8 0.00167 -0.00049 0.00199
Si9 -0.00043 -0.00060 -0.00066
Si10 0.00022 -0.00026 0.00008
Cu1 -0.00011 0.00015 0.00008
Cu2 -0.00028 0.00031 0.00003
Cu3 0.00037 -0.00007 0.00016
Cu4 0.01205 -0.00295 -0.00030
Cu5 -0.00092 -0.00078 -0.00064
Cu6 0.00030 -0.00056 -0.00037
Cu7 0.00032 0.00004 0.00069
Cu8 -0.00021 -0.00075 0.00110
Cu9 0.00024 -0.00009 -0.00002
Cu10 -0.00088 -0.00022 0.00064
Cu11 -0.00033 0.00003 -0.00016
Cu12 -0.00027 0.00012 -0.00134
Cu13 -0.00033 0.00040 -0.00036
Cu14 0.00020 -0.00009 0.00014
Cu15 0.00138 0.00142 -0.00664
Cu16 -0.00089 0.00011 0.00009
Cu17 0.00013 -0.00014 -0.00013
Cu18 -0.00056 0.00023 0.00064
Cu19 0.00027 -0.00009 0.00007
Cu20 0.00255 0.00085 0.00474
Ga1 0.00048 0.00006 0.00039
Ga2 0.00020 -0.00006 0.00033
Sb1 0.00389 -0.00130 0.00060
Sb2 0.00012 -0.00023 -0.00056
Sb3 0.00041 -0.00082 -0.00024
Sb4 0.00651 -0.00006 -0.00029
Sb5 -0.00046 -0.00001 0.00002
Sb6 0.00243 0.00468 0.00372
Sb7 0.00298 -0.00515 -0.00614
Sb8 0.00062 -0.00002 -0.00029
Sb9 -0.00013 0.00011 0.00062
Sb10 -0.00011 0.00028 -0.00058
Sb11 0.00324 0.00696 0.00461
Sb12 0.01062 -0.00614 0.00630
La1 -0.05115 0.01595 -0.00382
La2 0.00182 -0.00016 0.00143
La3 0.00268 -0.00549 0.00048
La4 0.00055 0.00022 -0.00071

La1 moved by -0.01500 0.00000 -0.00001; energy -249593.613595
Si1 -0.00060 -0.00036 -0.00019
Si2 0.00027 0.00002 0.00034
Si3 -0.00110 0.00535 0.00502
Si4 -0.00055 -0.00033 -0.00051
Si5 0.00028 0.00018 0.00025
Si6 -0.00088 0.00031 0.00062
Si7 0.00047 0.00091 0.00006
Si8 -0.00167 0.00049 -0.00133
Si9 -0.00045 -0.00035 -0.00034
Si10 -0.00010 0.00008 0.00061
Cu1 -0.00020 0.00005 -0.00040
Cu2 -0.00005 0.00038 0.00025
Cu3 -0.00021 -0.00027 0.00007
Cu4 -0.01083 0.00328 0.00174
Cu5 0.00021 0.00028 -0.00005
Cu6 -0.00054 0.00014 0.00018
Cu7 0.00009 0.00005 -0.00010
Cu8 -0.00027 0.00058 -0.00112
Cu9 0.00022 0.00001 -0.00059
Cu10 0.00055 0.00045 -0.00014
Cu11 -0.00018 0.00013 0.00006
Cu12 0.00003 0.00002 0.00012
Cu13 -0.00010 -0.00003 0.00030
Cu14 0.00033 0.00002 0.00032
Cu15 -0.00219 -0.00146 0.00600
Cu16 0.00088 0.00004 0.00032
Cu17 -0.00013 0.00012 0.00003
Cu18 -0.00009 -0.00044 -0.00053
Cu19 0.00027 0.00008 0.00004
Cu20 -0.00306 -0.00044 -0.00459
Ga1 0.00005 0.00018 0.00042
Ga2 0.00005 0.00000 0.00035
Sb1 -0.00305 0.00132 0.00023
Sb2 0.00027 -0.00019 -0.00032
Sb3 -0.00036 0.00064 0.00083
Sb4 -0.00786 -0.00020 -0.00127
Sb5 -0.00037 -0.00040 -0.00093
Sb6 -0.00150 -0.00380 -0.00305
Sb7 -0.00290 0.00552 0.00723
Sb8 0.00018 0.00013 -0.00026
Sb9 -0.00007 -0.00022 0.00021
Sb10 -0.00022 -0.00004 -0.00024
Sb11 -0.00496 -0.00810 -0.00411
Sb12 -0.00821 0.00621 -0.00543
La1 0.05158 -0.01593 0.00277
La2 -0.00077 0.00016 -0.00333
La3 -0.00222 0.00546 0.00043
La4 -0.00003 -0.00001 0.00005

La1 moved by -0.00509 0.01411 0.00001; energy -249593.613193
Si1 -0.00006 -0.00004 0.00001
Si2 -0.00003 0.00086 0.00005
Si3 -0.00611 0.00700 0.01184
Si4 -0.00047 0.00024 -0.00033
Si5 0.00056 0.00046 0.00036
Si6 -0.00113 0.00137 -0.00026
Si7 0.00017 0.00081 0.00038
Si8 -0.00159 0.01296 -0.00949
Si9 -0.00025 -0.00047 -0.00029
Si10 -0.00025 -0.00046 0.00037
Cu1 -0.00012 0.00027 -0.00057
Cu2 0.00010 0.00016 0.00034
Cu3 -0.00005 -0.00029 -0.00006
Cu4 -0.00552 0.00218 0.00168
Cu5 0.00021 0.00103 -0.00094
Cu6 -0.00028 0.00030 -0.00013
Cu7 0.00017 0.00028 0.00063
Cu8 -0.00056 0.00014 -0.00070
Cu9 0.00010 0.00007 -0.00039
Cu10 0.00047 0.00068 0.00000
Cu11 -0.00030 0.00009 0.00042
Cu12 -0.00003 -0.00055 -0.00040
Cu13 -0.00017 -0.00017 -0.00022
Cu14 0.00035 0.00003 0.00030
Cu15 -0.00013 -0.00156 -0.00021
Cu16 0.00020 0.00028 0.00052
Cu17 0.00006 -0.00016 -0.00051
Cu18 -0.00022 -0.00003 0.00079
Cu19 0.00032 0.00001 0.00003
Cu20 -0.00114 -0.00064 0.00098
Ga1 0.00020 0.00009 0.00054
Ga2 0.00018 -0.00001 0.00050
Sb1 -0.00078 0.01558 -0.01391
Sb2 0.00023 0.00016 -0.00046
Sb3 -0.00052 0.00163 0.00020
Sb4 -0.00336 0.00060 -0.00098
Sb5 -0.00035 -0.00061 -0.00035
Sb6 0.00306 0.01162 0.00426
Sb7 -0.00706 0.00893 0.01424
Sb8 0.00010 -0.00009 -0.00010
Sb9 0.00000 -0.00001 0.00037
Sb10 0.00011 -0.00017 -0.00054
Sb11 0.00346 0.00705 0.00258
Sb12 -0.00691 0.00526 -0.00422
La1 0.03283 -0.09627 -0.00390
La2 0.00036 -0.00099 -0.00097
La3 -0.00579 0.02060 -0.00054
La4 -0.00007 0.00183 -0.00092

La1 moved by 0.00509 -0.01411 -0.00001; energy -249593.613246
Si1 -0.00011 0.00019 -0.00004
Si2 0.00065 -0.00150 0.00038
Si3 0.00464 -0.00714 -0.01227
Si4 -0.00031 -0.00095 -0.00010
Si5 0.00013 0.00021 0.00006
Si6 0.00028 -0.00136 0.00036
Si7 0.00033 0.00075 -0.00017
Si8 0.00166 -0.01342 0.01079
Si9 -0.00062 -0.00050 -0.00072
Si10 0.00035 0.00029 0.00029
Cu1 -0.00019 -0.00008 0.00025
Cu2 -0.00043 0.00052 -0.00007
Cu3 0.00022 -0.00006 0.00029
Cu4 0.00669 -0.00204 -0.00036
Cu5 -0.00092 -0.00156 0.00028
Cu6 0.00003 -0.00072 -0.00010
Cu7 0.00021 -0.00019 -0.00002
Cu8 0.00008 -0.00030 0.00070
Cu9 0.00037 -0.00015 -0.00021
Cu10 -0.00079 -0.00045 0.00045
Cu11 -0.00021 0.00007 -0.00052
Cu12 -0.00020 0.00071 -0.00086
Cu13 -0.00027 0.00054 0.00016
Cu14 0.00018 -0.00009 0.00016
Cu15 -0.00075 0.00154 -0.00052
Cu16 -0.00023 -0.00014 -0.00011
Cu17 -0.00006 0.00013 0.00044
Cu18 -0.00043 -0.00018 -0.00068
Cu19 0.00022 -0.00001 0.00009
Cu20 0.00067 0.00105 -0.00071
Ga1 0.00035 0.00014 0.00027
Ga2 0.00007 -0.00004 0.00018
Sb1 0.00156 -0.01512 0.01402
Sb2 0.00015 -0.00057 -0.00042
Sb3 0.00057 -0.00181 0.00041
Sb4 0.00193 -0.00105 -0.00017
Sb5 -0.00046 0.00020 -0.00054
Sb6 -0.00193 -0.01050 -0.00345
Sb7 0.00731 -0.00879 -0.01361
Sb8 0.00068 0.00021 -0.00046
Sb9 -0.00021 -0.00011 0.00049
Sb10 -0.00044 0.00041 -0.00028
Sb11 -0.00537 -0.00829 -0.00213
Sb12 0.00911 -0.00500 0.00476
La1 -0.03204 0.09643 0.00294
La2 0.00066 0.00099 -0.00098
La3 0.00627 -0.02066 0.00144
La4 0.00060 -0.00159 0.00031

La1 moved by -0.00106 -0.00039 0.01496; energy -249593.613077
Si1 0.00063 -0.00013 -0.00009
Si2 0.00105 -0.00011 0.00150
Si3 -0.00609 0.00933 0.01387
Si4 -0.00080 -0.00045 -0.00013
Si5 0.00125 -0.00020 -0.00076
Si6 -0.00058 0.00056 0.00234
Si7 0.00062 0.00096 0.00108
Si8 0.00015 -0.01380 0.01296
Si9 -0.00143 -0.00091 -0.00034
Si10 0.00038 0.00051 -0.00057
Cu1 -0.00012 0.00006 -0.00020
Cu2 -0.00047 0.00042 -0.00033
Cu3 -0.00003 -0.00020 0.00014
Cu4 -0.00313 0.00235 0.00092
Cu5 0.00045 -0.00021 0.00142
Cu6 -0.00036 0.00121 0.00072
Cu7 0.00070 -0.00005 0.00062
Cu8 0.00037 -0.00055 0.00059
Cu9 0.00016 -0.00019 -0.00030
Cu10 -0.00014 0.00045 0.00064
Cu11 -0.00026 0.00008 -0.00014
Cu12 0.00088 0.00079 -0.00043
Cu13 -0.00034 -0.00015 -0.00014
Cu14 0.00005 -0.00021 -0.00030
Cu15 -0.00428 -0.00154 0.01203
Cu16 0.00052 -0.00134 0.00038
Cu17 0.00005 0.00030 -0.00021
Cu18 -0.00005 0.00079 0.00142
Cu19 0.00049 0.00020 0.00023
Cu20 0.00420 0.00169 0.00881
Ga1 -0.00004 0.00017 0.00002
Ga2 0.00007 -0.00021 0.00015
Sb1 -0.00017 -0.01688 0.02029
Sb2 0.00049 -0.00020 -0.00100
Sb3 0.00049 -0.00054 0.00076
Sb4 0.00019 -0.00081 -0.00008
Sb5 -0.00104 -0.00020 0.00033
Sb6 0.00395 0.00546 0.00256
Sb7 -0.00997 0.01206 0.01824
Sb8 0.00047 0.00011 -0.00014
Sb9 0.00033 0.00063 -0.00084
Sb10 -0.00051 -0.00001 0.00107
Sb11 0.00252 0.00226 0.00182
Sb12 0.00728 -0.00015 0.00239
La1 0.00047 -0.00323 -0.11056
La2 0.00176 0.00167 0.00702
La3 -0.00112 0.00067 -0.00018
La4 0.00096 -0.00048 0.00243

La1 moved by 0.00106 0.00039 -0.01496; energy -249593.613242
Si1 -0.00080 0.00027 0.00010
Si2 -0.00043 -0.00050 -0.00109
Si3 0.00454 -0.00926 -0.01422
Si4 0.00002 -0.00028 -0.00030
Si5 -0.00057 0.00088 0.00118
Si6 -0.00027 -0.00055 -0.00226
Si7 -0.00014 0.00058 -0.00095
Si8 -0.00002 0.01306 -0.01158
Si9 0.00055 -0.00005 -0.00068
Si10 -0.00028 -0.00069 0.00123
Cu1 -0.00019 0.00014 -0.00010
Cu2 0.00014 0.00026 0.00061
Cu3 0.00020 -0.00014 0.00009
Cu4 0.00441 -0.00225 0.00032
Cu5 -0.00115 -0.00032 -0.00210
Cu6 0.00010 -0.00159 -0.00089
Cu7 -0.00033 0.00014 -0.00004
Cu8 -0.00085 0.00039 -0.00062
Cu9 0.00030 0.00011 -0.00029
Cu10 -0.00017 -0.00023 -0.00017
Cu11 -0.00025 0.00008 0.00006
Cu12 -0.00114 -0.00063 -0.00081
Cu13 -0.00010 0.00052 0.00009
Cu14 0.00050 0.00014 0.00078
Cu15 0.00316 0.00142 -0.01222
Cu16 -0.00053 0.00144 0.00008
Cu17 -0.00005 -0.00034 0.00011
Cu18 -0.00060 -0.00101 -0.00132
Cu19 0.00006 -0.00020 -0.00014
Cu20 -0.00492 -0.00136 -0.00892
Ga1 0.00058 0.00006 0.00079
Ga2 0.00018 0.00015 0.00053
Sb1 0.00092 0.01784 -0.02054
Sb2 -0.00012 -0.00021 0.00011
Sb3 -0.00042 0.00035 -0.00013
Sb4 -0.00143 0.00033 -0.00110
Sb5 0.00022 -0.00021 -0.00121
Sb6 -0.00294 -0.00457 -0.00194
Sb7 0.01049 -0.01231 -0.01794
Sb8 0.00032 -0.00001 -0.00041
Sb9 -0.00053 -0.00074 0.00172
Sb10 0.00018 0.00026 -0.00190
Sb11 -0.00430 -0.00331 -0.00120
Sb12 -0.00534 0.00048 -0.00197
La1 0.00055 0.00349 0.10997
La2 -0.00066 -0.00164 -0.00875
La3 0.00156 -0.00070 0.00110
La4 -0.00045 0.00071 -0.00305

La2 moved by 0.01500 0.00000 0.00001; energy -249593.613384
Si1 -0.00010 0.00012 0.00014
Si2 0.00033 -0.00035 0.00001
Si3 0.00640 -0.00648 0.00707
Si4 -0.00023 -0.00047 -0.00002
Si5 0.00039 0.00052 0.00016
Si6 -0.00023 -0.00015 -0.00027
Si7 0.00026 0.00085 0.00006
Si8 -0.00072 0.00360 0.00289
Si9 -0.00054 -0.00064 -0.00040
Si10 0.00003 0.00021 0.00011
Cu1 0.00018 -0.00009 0.00031
Cu2 -0.00005 0.00036 -0.00111
Cu3 0.00014 -0.00022 0.00011
Cu4 0.00240 0.00012 -0.00204
Cu5 0.00201 0.00123 -0.00010
Cu6 0.01459 -0.00322 -0.00262
Cu7 0.00017 -0.00005 0.00033
Cu8 -0.00034 -0.00006 0.00009
Cu9 0.00045 0.00016 -0.00030
Cu10 -0.00013 0.00015 0.00042
Cu11 -0.00022 0.00058 -0.00050
Cu12 -0.00015 0.00003 -0.00065
Cu13 -0.00111 0.00077 -0.00052
Cu14 0.00036 0.00001 0.00026
Cu15 0.01464 0.00388 0.00440
Cu16 0.00286 0.00540 -0.00099
Cu17 -0.00015 -0.00006 0.00008
Cu18 -0.00035 -0.00007 0.00023
Cu19 0.00060 0.00000 0.00036
Cu20 -0.00021 0.00028 -0.00014
Ga1 0.00212 -0.00665 -0.00768
Ga2 -0.00035 0.00110 -0.00152
Sb1 0.00041 0.00016 0.00038
Sb2 0.00174 0.00013 0.00087
Sb3 0.00303 0.00924 0.00517
Sb4 -0.00030 -0.00033 -0.00059
Sb5 -0.00022 -0.00031 -0.00134
Sb6 0.00311 0.00076 0.00070
Sb7 -0.00007 0.00017 0.00061
Sb8 0.00114 0.00032 -0.00004
Sb9 0.01524 -0.00976 0.00741
Sb10 -0.00104 0.00003 0.00007
Sb11 0.00008 -0.00091 0.00007
Sb12 0.00363 -0.00511 -0.00508
La1 0.00170 0.00038 0.00084
La2 -0.07672 0.00996 -0.00925
La3 0.00046 -0.00050 0.00103
La4 0.00478 -0.00509 0.00103

La2 moved by -0.01500 0.00000 -0.00001; energy -249593.613423
Si1 -0.00007 0.00003 -0.00016
Si2 0.00027 -0.00027 0.00043
Si3 -0.00821 0.00638 -0.00829
Si4 -0.00055 -0.00025 -0.00040
Si5 0.00030 0.00015 0.00028
Si6 -0.00062 0.00017 0.00034
Si7 0.00023 0.00070 0.00016
Si8 0.00080 -0.00380 -0.00221
Si9 -0.00032 -0.00033 -0.00059
Si10 0.00009 -0.00039 0.00060
Cu1 -0.00048 0.00029 -0.00061
Cu2 -0.00028 0.00032 0.00138
Cu3 0.00003 -0.00013 0.00013
Cu4 -0.00104 -0.00001 0.00316
Cu5 -0.00273 -0.00170 -0.00067
Cu6 -0.01499 0.00317 0.00264
Cu7 0.00023 0.00012 0.00028
Cu8 -0.00014 -0.00011 -0.00008
Cu9 0.00002 -0.00024 -0.00032
Cu10 -0.00018 0.00007 0.00008
Cu11 -0.00029 -0.00042 0.00040
Cu12 -0.00009 0.00012 -0.00055
Cu13 0.00065 -0.00038 0.00044
Cu14 0.00016 -0.00008 0.00021
Cu15 -0.01582 -0.00417 -0.00545
Cu16 -0.00286 -0.00535 0.00144
Cu17 0.00015 0.00004 -0.00015
Cu18 -0.00029 -0.00014 -0.00011
Cu19 -0.00006 0.00000 -0.00027
Cu20 -0.00028 0.00014 0.00039
Ga1 -0.00150 0.00703 0.00865
Ga2 0.00054 -0.00110 0.00215
Sb1 0.00044 0.00000 0.00027
Sb2 -0.00139 -0.00053 -0.00171
Sb3 -0.00310 -0.00926 -0.00445
Sb4 -0.00101 -0.00019 -0.00052
Sb5 -0.00058 -0.00009 0.00044
Sb6 -0.00219 0.00003 -0.00007
Sb7 0.00019 0.00022 0.00058
Sb8 -0.00035 -0.00024 -0.00048
Sb9 -0.01484 0.00918 -0.00609
Sb10 0.00075 0.00021 -0.00088
Sb11 -0.00187 -0.00007 0.00061
Sb12 -0.00186 0.00533 0.00533
La1 -0.00089 -0.00023 -0.00179
La2 0.07834 -0.01005 0.00741
La3 0.00000 0.00053 -0.00013
La4 -0.00429 0.00531 -0.00177

La2 moved by -0.00509 0.01411 0.00001; energy -249593.613194
Si1 0.00012 0.00025 0.00004
Si2 0.00045 -0.00033 0.00030
Si3 -0.00917 0.00344 -0.00599
Si4 -0.00029 -0.00002 -0.00026
Si5 0.00036 0.00005 0.00035
Si6 -0.00066 0.00011 0.00012
Si7 0.00006 0.00055 0.00009
Si8 0.00128 0.00754 0.00431
Si9 -0.00083 0.00007 -0.00049
Si10 0.00035 -0.00084 0.00013
Cu1 0.00004 0.00020 -0.00055
Cu2 -0.00076 -0.00039 0.00145
Cu3 0.00014 -0.00011 0.00021
Cu4 0.00061 -0.00035 0.00079
Cu5 0.00041 0.00266 -0.00090
Cu6 -0.00595 0.00345 0.00225
Cu7 0.00028 0.00024 0.00041
Cu8 -0.00027 -0.00019 -0.00002
Cu9 0.00014 0.00023 -0.00049
Cu10 -0.00005 0.00009 -0.00007
Cu11 -0.00026 -0.00035 0.00025
Cu12 -0.00014 0.00012 -0.00051
Cu13 0.00116 -0.00097 -0.00114
Cu14 0.00013 0.00009 0.00012
Cu15 -0.00215 -0.00018 0.00010
Cu16 0.00186 0.00690 -0.00182
Cu17 -0.00006 0.00004 -0.00014
Cu18 -0.00023 -0.00020 0.00003
Cu19 0.00049 -0.00021 0.00010
Cu20 -0.00035 0.00011 0.00034
Ga1 -0.00668 0.00643 0.01298
Ga2 0.00096 0.01028 -0.01235
Sb1 0.00028 0.00012 0.00042
Sb2 -0.00036 0.00090 -0.00056
Sb3 0.00653 0.01304 0.00486
Sb4 -0.00072 0.00040 -0.00040
Sb5 -0.00048 -0.00056 0.00082
Sb6 -0.00115 0.00947 -0.00897
Sb7 0.00023 -0.00004 0.00058
Sb8 0.00092 -0.00072 0.00007
Sb9 -0.01256 0.00517 -0.00431
Sb10 -0.00001 0.00010 -0.00152
Sb11 -0.00141 0.00085 0.00062
Sb12 -0.00259 0.00858 0.01003
La1 -0.00016 -0.00106 0.00062
La2 0.03637 -0.09910 -0.00096
La3 0.00021 0.00239 -0.00044
La4 -0.00602 0.02173 -0.00051

La2 moved by 0.00509 -0.01411 -0.00001; energy -249593.613192
Si1 -0.00030 -0.00011 -0.00006
Si2 0.00016 -0.00030 0.00014
Si3 0.00756 -0.00367 0.00492
Si4 -0.00049 -0.00070 -0.00016
Si5 0.00033 0.00063 0.00008
Si6 -0.00018 -0.00009 -0.00005
Si7 0.00044 0.00099 0.00014
Si8 -0.00128 -0.00792 -0.00371
Si9 -0.00004 -0.00103 -0.00051
Si10 -0.00023 0.00066 0.00057
Cu1 -0.00034 0.00002 0.00024
Cu2 0.00043 0.00107 -0.00114
Cu3 0.00003 -0.00024 0.00001
Cu4 0.00075 0.00040 0.00045
Cu5 -0.00110 -0.00313 0.00013
Cu6 0.00545 -0.00380 -0.00241
Cu7 0.00011 -0.00017 0.00019
Cu8 -0.00021 0.00002 0.00003
Cu9 0.00033 -0.00031 -0.00014
Cu10 -0.00025 0.00013 0.00057
Cu11 -0.00023 0.00049 -0.00035
Cu12 -0.00010 0.00004 -0.00069
Cu13 -0.00162 0.00134 0.00105
Cu14 0.00040 -0.00016 0.00034
Cu15 0.00140 0.00015 -0.00081
Cu16 -0.00202 -0.00696 0.00229
Cu17 0.00006 -0.00006 0.00008
Cu18 -0.00041 -0.00001 0.00009
Cu19 0.00006 0.00020 -0.00001
Cu20 -0.00014 0.00031 -0.00010
Ga1 0.00709 -0.00602 -0.01180
Ga2 -0.00071 -0.01058 0.01342
Sb1 0.00056 0.00004 0.00023
Sb2 0.00073 -0.00132 -0.00029
Sb3 -0.00635 -0.01290 -0.00401
Sb4 -0.00059 -0.00093 -0.00068
Sb5 -0.00033 0.00016 -0.00169
Sb6 0.00201 -0.00835 0.00913
Sb7 -0.00012 0.00044 0.00059
Sb8 -0.00016 0.00081 -0.00055
Sb9 0.01275 -0.00541 0.00539
Sb10 -0.00030 0.00014 0.00071
Sb11 -0.00036 -0.00182 0.00004
Sb12 0.00456 -0.00855 -0.01014
La1 0.00102 0.00124 -0.00154
La2 -0.03507 0.09921 -0.00106
La3 0.00026 -0.00240 0.00130
La4 0.00646 -0.02154 -0.00018

La2 moved by -0.00106 -0.00039 0.01496; energy -249593.613307
Si1 -0.00002 -0.00021 0.00094
Si2 0.00016 0.00006 0.00013
Si3 0.00696 -0.00246 0.00180
Si4 -0.00047 -0.00033 -0.00130
Si5 0.00058 0.00041 -0.00056
Si6 -0.00037 0.00041 0.00039
Si7 0.00019 0.00030 -0.00006
Si8 0.00236 0.00554 0.00277
Si9 -0.00109 -0.00081 -0.00026
Si10 0.00036 -0.00006 -0.00006
Cu1 -0.00028 0.00066 0.00007
Cu2 -0.00291 0.00055 0.00083
Cu3 0.00040 -0.00004 0.00089
Cu4 -0.00100 -0.00119 0.00642
Cu5 -0.00142 -0.00150 -0.00062
Cu6 -0.00226 0.00137 0.00145
Cu7 0.00032 0.00000 0.00008
Cu8 -0.00035 -0.00025 -0.00030
Cu9 -0.00029 -0.00013 0.00105
Cu10 -0.00038 -0.00002 -0.00022
Cu11 -0.00063 -0.00066 -0.00044
Cu12 0.00013 0.00017 -0.00059
Cu13 -0.00225 -0.00175 0.00035
Cu14 0.00053 0.00014 0.00102
Cu15 0.00020 0.00123 0.00059
Cu16 -0.00218 -0.00307 0.00154
Cu17 0.00011 0.00010 -0.00039
Cu18 -0.00023 -0.00007 0.00006
Cu19 0.00061 0.00006 -0.00004
Cu20 -0.00051 0.00013 -0.00040
Ga1 -0.00827 0.01017 0.01350
Ga2 -0.00040 -0.01353 0.01453
Sb1 0.00036 0.00016 -0.00031
Sb2 0.00210 0.00065 -0.00214
Sb3 0.00571 0.00900 0.00356
Sb4 0.00048 -0.00003 -0.00004
Sb5 -0.00265 -0.00111 0.00030
Sb6 0.00215 -0.00947 0.01269
Sb7 -0.00018 0.00045 0.00023
Sb8 0.00069 -0.00035 -0.00119
Sb9 0.00972 -0.00350 0.00253
Sb10 -0.00165 -0.00001 -0.00085
Sb11 -0.00220 -0.00107 0.00176
Sb12 -0.00381 0.00986 0.01388
La1 0.00265 0.00093 0.00736
La2 -0.00247 -0.00090 -0.07981
La3 -0.00019 -0.00039 0.00351
La4 0.00169 0.00056 -0.00464

La2 moved by 0.00106 0.00039 -0.01496; energy -249593.613481
Si1 -0.00017 0.00035 -0.00094
Si2 0.00047 -0.00068 0.00031
Si3 -0.00846 0.00215 -0.00266
Si4 -0.00031 -0.00038 0.00088
Si5 0.00011 0.00028 0.00099
Si6 -0.00049 -0.00039 -0.00032
Si7 0.00031 0.00124 0.00028
Si8 -0.00240 -0.00582 -0.00200
Si9 0.00021 -0.00016 -0.00075
Si10 -0.00022 -0.00013 0.00075
Cu1 -0.00004 -0.00043 -0.00034
Cu2 0.00255 0.00012 -0.00056
Cu3 -0.00023 -0.00030 -0.00065
Cu4 0.00252 0.00131 -0.00548
Cu5 0.00076 0.00100 -0.00011
Cu6 0.00196 -0.00180 -0.00168
Cu7 0.00008 0.00007 0.00052
Cu8 -0.00013 0.00008 0.00033
Cu9 0.00076 0.00006 -0.00170
Cu10 0.00008 0.00025 0.00072
Cu11 0.00013 0.00079 0.00038
Cu12 -0.00037 -0.00001 -0.00062
Cu13 0.00180 0.00212 -0.00043
Cu14 0.00002 -0.00021 -0.00056
Cu15 -0.00101 -0.00125 -0.00129
Cu16 0.00212 0.00318 -0.00117
Cu17 -0.00010 -0.00012 0.00033
Cu18 -0.00041 -0.00014 0.00006
Cu19 -0.00008 -0.00007 0.00015
Cu20 0.00003 0.00030 0.00066
Ga1 0.00854 -0.00956 -0.01226
Ga2 0.00069 0.01300 -0.01342
Sb1 0.00049 0.00000 0.00098
Sb2 -0.00171 -0.00107 0.00138
Sb3 -0.00558 -0.00905 -0.00295
Sb4 -0.00178 -0.00049 -0.00109
Sb5 0.00184 0.00071 -0.00117
Sb6 -0.00132 0.01078 -0.01258
Sb7 0.00029 -0.00005 0.00093
Sb8 0.00004 0.00046 0.00065
Sb9 -0.00980 0.00332 -0.00167
Sb10 0.00130 0.00023 0.00004
Sb11 0.00040 0.00009 -0.00109
Sb12 0.00595 -0.01001 -0.01404
La1 -0.00193 -0.00080 -0.00853
La2 0.00367 0.00100 0.07848
La3 0.00066 0.00039 -0.00265
La4 -0.00121 -0.00033 0.00393

La3 moved by 0.01500 0.00000 0.00001; energy -249593.613488
Si1 0.00018 -0.00078 -0.00030
Si2 0.00022 -0.00068 0.00047
Si3 0.00033 -0.00043 0.00034
Si4 -0.00027 -0.00034 -0.00020
Si5 0.00040 0.00046 0.00007
Si6 0.00014 -0.00012 -0.00095
Si7 0.00013 0.00033 -0.00051
Si8 0.00141 -0.00595 -0.00254
Si9 -0.00030 -0.00038 0.00000
Si10 0.00020 0.00036 0.00029
Cu1 -0.00017 -0.00003 -0.00019
Cu2 -0.00016 0.00042 0.00003
Cu3 -0.00011 -0.00019 -0.00013
Cu4 0.00340 0.00416 -0.00094
Cu5 0.00078 0.00068 -0.00613
Cu6 -0.00051 -0.00029 -0.00014
Cu7 0.00041 -0.00011 0.00025
Cu8 -0.00042 0.00035 0.00062
Cu9 0.00015 -0.00004 -0.00038
Cu10 0.00203 0.00147 0.00720
Cu11 -0.00028 0.00013 0.00020
Cu12 -0.00019 0.00052 -0.00460
Cu13 -0.00037 0.00029 -0.00029
Cu14 0.00053 0.00006 0.00038
Cu15 -0.00040 -0.00026 -0.00142
Cu16 0.00040 -0.00027 0.00022
Cu17 0.00003 0.00028 0.00030
Cu18 -0.00042 -0.00066 0.00132
Cu19 0.00027 -0.00007 0.00003
Cu20 -0.00084 0.00029 0.00066
Ga1 0.00028 0.00027 0.00052
Ga2 0.00023 0.00004 0.00049
Sb1 0.00221 -0.00359 -0.00274
Sb2 0.00026 -0.00025 -0.00038
Sb3 -0.00004 0.00014 0.00096
Sb4 0.00226 0.00467 0.00301
Sb5 -0.00005 -0.00034 -0.00070
Sb6 0.01932 -0.00930 0.01098
Sb7 0.00467 -0.00057 0.00093
Sb8 0.00028 -0.00011 -0.00021
Sb9 0.00047 -0.00052 0.00035
Sb10 -0.00002 0.00032 -0.00044
Sb11 0.02058 -0.00423 0.00597
Sb12 0.00380 0.00887 0.00700
La1 0.00287 -0.00545 -0.00179
La2 0.00077 0.00003 -0.00135
La3 -0.06511 0.01065 -0.01650
La4 0.00066 0.00019 0.00026

La3 moved by -0.01500 0.00000 -0.00001; energy -249593.613505
Si1 -0.00036 0.00095 0.00030
Si2 0.00038 0.00006 -0.00004
Si3 -0.00168 0.00012 -0.00127
Si4 -0.00052 -0.00036 -0.00022
Si5 0.00031 0.00021 0.00038
Si6 -0.00099 0.00013 0.00104
Si7 0.00037 0.00120 0.00074
Si8 -0.00136 0.00590 0.00338
Si9 -0.00059 -0.00059 -0.00101
Si10 -0.00008 -0.00054 0.00038
Cu1 -0.00014 0.00022 -0.00011
Cu2 -0.00016 0.00027 0.00025
Cu3 0.00028 -0.00015 0.00036
Cu4 -0.00199 -0.00422 0.00222
Cu5 -0.00145 -0.00125 0.00547
Cu6 0.00029 -0.00013 -0.00006
Cu7 -0.00002 0.00019 0.00033
Cu8 -0.00007 -0.00053 -0.00063
Cu9 0.00031 -0.00005 -0.00023
Cu10 -0.00235 -0.00125 -0.00679
Cu11 -0.00024 0.00003 -0.00030
Cu12 -0.00007 -0.00033 0.00332
Cu13 -0.00006 0.00008 0.00023
Cu14 0.00000 -0.00013 0.00009
Cu15 -0.00043 0.00030 0.00071
Cu16 -0.00043 0.00042 0.00021
Cu17 0.00000 -0.00029 -0.00040
Cu18 -0.00022 0.00045 -0.00123
Cu19 0.00027 0.00007 0.00008
Cu20 0.00030 0.00014 -0.00043
Ga1 0.00026 -0.00004 0.00030
Ga2 0.00001 -0.00011 0.00020
Sb1 -0.00134 0.00371 0.00330
Sb2 0.00013 -0.00017 -0.00050
Sb3 0.00011 -0.00032 -0.00040
Sb4 -0.00355 -0.00531 -0.00423
Sb5 -0.00077 -0.00008 -0.00019
Sb6 -0.01747 0.00971 -0.00972
Sb7 -0.00459 0.00092 0.00034
Sb8 0.00050 0.00023 -0.00034
Sb9 -0.00067 0.00044 0.00048
Sb10 -0.00030 -0.00009 -0.00040
Sb11 -0.02270 0.00374 -0.00601
Sb12 -0.00196 -0.00840 -0.00648
La1 -0.00203 0.00559 0.00084
La2 0.00031 -0.00008 -0.00054
La3 0.06494 -0.01071 0.01754
La4 -0.00019 0.00007 -0.00096

La3 moved by -0.00509 0.01411 0.00001; energy -249593.613320
Si1 -0.00069 0.00203 -0.00020
Si2 0.00010 0.00016 0.00041
Si3 -0.00150 0.00873 -0.00804
Si4 -0.00030 -0.00079 -0.00005
Si5 0.00028 -0.00045 0.00029
Si6 -0.00060 0.00079 0.00037
Si7 -0.00015 0.00247 -0.00024
Si8 -0.00539 0.00765 0.00771
Si9 -0.00057 -0.00039 -0.00080
Si10 0.00045 -0.00019 0.00038
Cu1 -0.00018 0.00002 0.00010
Cu2 -0.00019 -0.00006 -0.00019
Cu3 0.00032 -0.00002 0.00033
Cu4 0.00281 0.00665 -0.00046
Cu5 -0.00056 -0.00211 0.00028
Cu6 -0.00011 -0.00012 -0.00026
Cu7 -0.00004 -0.00006 0.00024
Cu8 0.00005 0.00014 0.00094
Cu9 0.00022 -0.00005 -0.00025
Cu10 -0.00054 -0.00077 -0.00003
Cu11 -0.00014 0.00015 -0.00039
Cu12 0.00054 -0.00030 -0.00085
Cu13 -0.00004 -0.00017 0.00030
Cu14 0.00011 -0.00010 0.00023
Cu15 -0.00059 0.00056 -0.00073
Cu16 -0.00038 0.00044 -0.00009
Cu17 0.00012 0.00029 0.00023
Cu18 -0.00078 -0.00008 -0.00092
Cu19 0.00025 0.00016 0.00014
Cu20 0.00030 0.00035 -0.00023
Ga1 0.00035 0.00013 0.00030
Ga2 0.00022 -0.00025 0.00019
Sb1 -0.00370 0.00694 0.00769
Sb2 0.00009 -0.00005 -0.00040
Sb3 0.00002 -0.00019 0.00052
Sb4 0.00285 0.00438 0.00060
Sb5 -0.00042 0.00000 -0.00094
Sb6 -0.01379 0.00583 -0.00581
Sb7 -0.00153 0.00990 -0.00787
Sb8 0.00058 0.00056 -0.00034
Sb9 -0.00084 0.00119 0.00066
Sb10 -0.00034 -0.00017 -0.00001
Sb11 -0.01116 0.00165 -0.00238
Sb12 0.00774 0.01366 0.00640
La1 -0.00559 0.02076 0.00077
La2 -0.00003 0.00221 -0.00111
La3 0.03229 -0.09094 0.00335
La4 0.00046 -0.00056 0.00018

La3 moved by 0.00509 -0.01411 -0.00001; energy -249593.613199
Si1 0.00050 -0.00187 0.00020
Si2 0.00051 -0.00080 0.00002
Si3 0.00019 -0.00933 0.00749
Si4 -0.00048 0.00008 -0.00038
Si5 0.00041 0.00112 0.00014
Si6 -0.00024 -0.00078 -0.00029
Si7 0.00066 -0.00092 0.00046
Si8 0.00526 -0.00751 -0.00652
Si9 -0.00030 -0.00058 -0.00020
Si10 -0.00034 0.00001 0.00029
Cu1 -0.00012 0.00017 -0.00041
Cu2 -0.00014 0.00075 0.00048
Cu3 -0.00015 -0.00033 -0.00010
Cu4 -0.00156 -0.00679 0.00181
Cu5 -0.00015 0.00156 -0.00103
Cu6 -0.00013 -0.00031 0.00006
Cu7 0.00043 0.00013 0.00037
Cu8 -0.00053 -0.00032 -0.00095
Cu9 0.00025 -0.00003 -0.00036
Cu10 0.00027 0.00101 0.00059
Cu11 -0.00037 0.00001 0.00029
Cu12 -0.00076 0.00048 -0.00037
Cu13 -0.00040 0.00054 -0.00036
Cu14 0.00042 0.00003 0.00023
Cu15 -0.00026 -0.00055 0.00006
Cu16 0.00034 -0.00028 0.00049
Cu17 -0.00012 -0.00031 -0.00029
Cu18 0.00013 -0.00013 0.00102
Cu19 0.00029 -0.00017 -0.00002
Cu20 -0.00081 0.00008 0.00042
Ga1 0.00019 0.00010 0.00051
Ga2 0.00003 0.00019 0.00049
Sb1 0.00467 -0.00709 -0.00749
Sb2 0.00030 -0.00036 -0.00049
Sb3 0.00004 0.00001 0.00006
Sb4 -0.00421 -0.00507 -0.00178
Sb5 -0.00039 -0.00042 0.00005
Sb6 0.01524 -0.00509 0.00664
Sb7 0.00152 -0.00922 0.00864
Sb8 0.00019 -0.00044 -0.00020
Sb9 0.00065 -0.00132 0.00019
Sb10 0.00001 0.00041 -0.00081
Sb11 0.00906 -0.00254 0.00280
Sb12 -0.00565 -0.01302 -0.00576
La1 0.00638 -0.02054 -0.00167
La2 0.00109 -0.00220 -0.00071
La3 -0.03194 0.09084 -0.00269
La4 0.00001 0.00079 -0.00091

La3 moved by -0.00106 -0.00039 0.01496; energy -249593.613129
Si1 -0.00018 0.00005 0.00166
Si2 0.00054 0.00022 0.00150
Si3 -0.00014 -0.00828 0.01125
Si4 -0.00131 -0.00039 0.00006
Si5 0.00070 0.00118 -0.00040
Si6 0.00006 0.00007 0.00006
Si7 0.00126 0.00066 0.00187
Si8 -0.00685 0.00840 0.01194
Si9 -0.00081 -0.00094 -0.00036
Si10 0.00079 -0.00055 -0.00031
Cu1 -0.00013 0.00016 -0.00023
Cu2 -0.00017 -0.00007 -0.00020
Cu3 -0.00010 -0.00029 -0.00045
Cu4 -0.00185 -0.00423 0.00088
Cu5 -0.00345 -0.00160 0.01066
Cu6 0.00036 -0.00159 0.00015
Cu7 0.00002 0.00061 0.00089
Cu8 0.00017 0.00082 0.00149
Cu9 0.00039 0.00008 0.00007
Cu10 0.00606 0.00238 0.01277
Cu11 -0.00011 0.00012 0.00000
Cu12 -0.00181 -0.00079 0.00498
Cu13 -0.00072 0.00039 -0.00025
Cu14 0.00020 -0.00009 0.00023
Cu15 -0.00030 0.00023 0.00043
Cu16 -0.00043 0.00159 0.00081
Cu17 0.00033 -0.00044 0.00043
Cu18 0.00038 -0.00069 0.00132
Cu19 0.00014 -0.00007 -0.00039
Cu20 -0.00064 -0.00022 0.00058
Ga1 0.00021 -0.00009 0.00025
Ga2 0.00002 0.00026 -0.00016
Sb1 -0.00573 0.00640 0.00968
Sb2 0.00017 -0.00013 -0.00042
Sb3 0.00062 0.00004 -0.00189
Sb4 0.00146 0.00254 0.00080
Sb5 -0.00074 -0.00032 0.00117
Sb6 0.01086 -0.00219 0.00306
Sb7 -0.00087 -0.00744 0.01179
Sb8 0.00077 -0.00007 -0.00027
Sb9 0.00019 0.00027 0.00158
Sb10 -0.00065 -0.00001 0.00014
Sb11 0.00491 -0.00119 0.00041
Sb12 0.00646 0.00749 0.00549
La1 0.00040 -0.00109 -0.00106
La2 0.00111 -0.00078 0.00222
La3 -0.01232 -0.00121 -0.09937
La4 0.00073 0.00079 0.00512

La3 moved by 0.00106 0.00039 -0.01496; energy -249593.613355
Si1 -0.00001 0.00011 -0.00165
Si2 0.00005 -0.00085 -0.00117
Si3 -0.00111 0.00752 -0.01167
Si4 0.00052 -0.00031 -0.00050
Si5 -0.00002 -0.00050 0.00082
Si6 -0.00090 -0.00007 0.00000
Si7 -0.00072 0.00088 -0.00165
Si8 0.00661 -0.00806 -0.01061
Si9 -0.00007 -0.00004 -0.00066
Si10 -0.00069 0.00038 0.00097
Cu1 -0.00018 0.00004 -0.00007
Cu2 -0.00016 0.00075 0.00049
Cu3 0.00028 -0.00006 0.00069
Cu4 0.00314 0.00418 0.00035
Cu5 0.00251 0.00096 -0.01089
Cu6 -0.00058 0.00112 -0.00030
Cu7 0.00038 -0.00056 -0.00032
Cu8 -0.00066 -0.00100 -0.00149
Cu9 0.00008 -0.00016 -0.00069
Cu10 -0.00666 -0.00226 -0.01274
Cu11 -0.00040 0.00004 -0.00009
Cu12 0.00177 0.00102 -0.00653
Cu13 0.00028 -0.00003 0.00019
Cu14 0.00034 0.00003 0.00024
Cu15 -0.00054 -0.00023 -0.00112
Cu16 0.00039 -0.00139 -0.00036
Cu17 -0.00033 0.00044 -0.00051
Cu18 -0.00102 0.00049 -0.00124
Cu19 0.00041 0.00007 0.00051
Cu20 0.00015 0.00064 -0.00036
Ga1 0.00031 0.00031 0.00056
Ga2 0.00023 -0.00033 0.00084
Sb1 0.00682 -0.00665 -0.00954
Sb2 0.00022 -0.00029 -0.00046
Sb3 -0.00056 -0.00022 0.00247
Sb4 -0.00280 -0.00314 -0.00189
Sb5 -0.00008 -0.00009 -0.00207
Sb6 -0.00970 0.00295 -0.00248
Sb7 0.00087 0.00830 -0.01113
Sb8 0.00000 0.00020 -0.00029
Sb9 -0.00036 -0.00038 -0.00069
Sb10 0.00032 0.00025 -0.00096
Sb11 -0.00667 0.00029 0.00013
Sb12 -0.00452 -0.00703 -0.00510
La1 0.00041 0.00125 0.00013
La2 -0.00004 0.00078 -0.00406
La3 0.01294 0.00119 0.10056
La4 -0.00022 -0.00053 -0.00563

La4 moved by 0.01500 0.00000 0.00001; energy -249593.613406
Si1 0.00015 0.00006 -0.00015
Si2 0.00025 -0.00027 0.00015
Si3 -0.00168 0.00323 0.00292
Si4 -0.00054 -0.00057 -0.00008
Si5 0.00039 0.00071 -0.00018
Si6 -0.00041 0.00003 0.00009
Si7 0.00020 0.00071 -0.00002
Si8 0.00370 -0.00700 0.00546
Si9 -0.00041 -0.00069 -0.00045
Si10 0.00029 0.00000 0.00014
Cu1 -0.00014 0.00065 -0.00079
Cu2 -0.00112 0.00076 -0.00068
Cu3 0.00018 -0.00017 -0.00003
Cu4 0.00069 0.00042 0.00054
Cu5 0.01336 0.00327 0.00490
Cu6 0.00259 0.00564 -0.00149
Cu7 0.00012 0.00000 0.00048
Cu8 -0.00029 -0.00006 0.00024
Cu9 0.00059 -0.00002 -0.00004
Cu10 -0.00016 0.00006 0.00017
Cu11 0.00006 -0.00007 0.00022
Cu12 -0.00010 0.00006 -0.00067
Cu13 -0.00043 0.00002 -0.00125
Cu14 0.00037 -0.00011 0.00017
Cu15 0.00184 0.00091 -0.00021
Cu16 0.01570 -0.00343 -0.00255
Cu17 0.00003 -0.00009 0.00005
Cu18 -0.00043 -0.00009 0.00024
Cu19 0.00049 0.00028 0.00026
Cu20 -0.00019 0.00026 0.00022
Ga1 -0.00028 0.00099 -0.00098
Ga2 0.00213 -0.00769 -0.00874
Sb1 0.00032 -0.00002 -0.00004
Sb2 0.00084 0.00036 -0.00016
Sb3 0.01774 -0.01051 0.00725
Sb4 0.00015 -0.00047 -0.00107
Sb5 -0.00146 -0.00011 0.00022
Sb6 0.00456 -0.00549 -0.00612
Sb7 0.00011 0.00023 0.00066
Sb8 0.00254 0.00031 0.00065
Sb9 0.00353 0.01023 0.00542
Sb10 -0.00041 -0.00010 -0.00103
Sb11 -0.00089 -0.00023 0.00041
Sb12 0.00343 0.00194 0.00059
La1 0.00070 -0.00016 0.00024
La2 0.00507 -0.00499 0.00067
La3 0.00066 0.00038 0.00097
La4 -0.07382 0.01085 -0.00661

La4 moved by -0.01500 0.00000 -0.00001; energy -249593.613453
Si1 -0.00034 0.00010 0.00014
Si2 0.00036 -0.00036 0.00027
Si3 0.00035 -0.00365 -0.00384
Si4 -0.00023 -0.00015 -0.00033
Si5 0.00030 -0.00003 0.00065
Si6 -0.00043 -0.00003 -0.00003
Si7 0.00029 0.00084 0.00023
Si8 -0.00398 0.00713 -0.00497
Si9 -0.00047 -0.00027 -0.00054
Si10 -0.00018 -0.00018 0.00053
Cu1 -0.00017 -0.00044 0.00047
Cu2 0.00077 -0.00005 0.00095
Cu3 -0.00002 -0.00018 0.00025
Cu4 0.00067 -0.00040 0.00065
Cu5 -0.01436 -0.00410 -0.00595
Cu6 -0.00279 -0.00617 0.00132
Cu7 0.00027 0.00008 0.00012
Cu8 -0.00019 -0.00012 -0.00024
Cu9 -0.00012 -0.00005 -0.00059
Cu10 -0.00014 0.00017 0.00033
Cu11 -0.00058 0.00023 -0.00031
Cu12 -0.00014 0.00010 -0.00054
Cu13 0.00000 0.00034 0.00117
Cu14 0.00017 0.00004 0.00030
Cu15 -0.00271 -0.00086 -0.00058
Cu16 -0.01591 0.00399 0.00315
Cu17 -0.00003 0.00008 -0.00011
Cu18 -0.00021 -0.00011 -0.00012
Cu19 0.00005 -0.00028 -0.00017
Cu20 -0.00030 0.00016 0.00002
Ga1 0.00078 -0.00068 0.00171
Ga2 -0.00178 0.00780 0.00961
Sb1 0.00052 0.00017 0.00071
Sb2 -0.00044 -0.00081 -0.00070
Sb3 -0.01706 0.00976 -0.00619
Sb4 -0.00148 -0.00008 -0.00001
Sb5 0.00069 -0.00030 -0.00108
Sb6 -0.00367 0.00621 0.00663
Sb7 0.00001 0.00017 0.00052
Sb8 -0.00179 -0.00017 -0.00118
Sb9 -0.00387 -0.01018 -0.00443
Sb10 0.00009 0.00036 0.00020
Sb11 -0.00088 -0.00073 0.00021
Sb12 -0.00158 -0.00168 -0.00012
La1 0.00011 0.00034 -0.00121
La2 -0.00400 0.00498 -0.00261
La3 -0.00019 -0.00041 -0.00007
La4 0.07461 -0.01058 0.00580

La4 moved by -0.00509 0.01411 0.00001; energy -249593.613162
Si1 -0.00031 0.00018 -0.00005
Si2 0.00005 -0.00033 0.00020
Si3 0.00204 0.00718 0.00403
Si4 -0.00085 0.00003 -0.00017
Si5 0.00077 -0.00054 0.00001
Si6 -0.00015 0.00018 0.00012
Si7 0.00060 0.00076 0.00024
Si8 -0.00525 0.00411 -0.00335
Si9 -0.00025 -0.00007 -0.00057
Si10 -0.00001 -0.00039 0.00039
Cu1 -0.00026 -0.00060 0.00014
Cu2 0.00111 -0.00070 -0.00125
Cu3 -0.00001 0.00008 0.00005
Cu4 0.00078 0.00067 0.00056
Cu5 -0.00190 -0.00045 -0.00006
Cu6 0.00238 0.00721 -0.00247
Cu7 0.00001 0.00004 0.00020
Cu8 -0.00026 -0.00015 -0.00004
Cu9 0.00039 -0.00025 -0.00013
Cu10 -0.00026 0.00007 0.00048
Cu11 0.00004 0.00002 -0.00033
Cu12 -0.00009 0.00005 -0.00064
Cu13 -0.00099 -0.00049 0.00122
Cu14 0.00026 0.00004 0.00036
Cu15 0.00014 0.00279 -0.00087
Cu16 -0.00689 0.00383 0.00232
Cu17 0.00002 0.00020 0.00002
Cu18 -0.00036 -0.00012 0.00002
Cu19 0.00009 0.00008 0.00002
Cu20 -0.00013 0.00021 -0.00003
Ga1 0.00098 0.01135 -0.01303
Ga2 -0.00741 0.00737 0.01446
Sb1 0.00053 0.00004 0.00067
Sb2 0.00059 -0.00096 -0.00003
Sb3 -0.01319 0.00524 -0.00385
Sb4 -0.00108 0.00064 -0.00069
Sb5 -0.00013 -0.00039 -0.00165
Sb6 -0.00589 0.00802 0.01194
Sb7 -0.00026 0.00041 0.00046
Sb8 -0.00042 0.00172 -0.00083
Sb9 0.00631 0.01446 0.00546
Sb10 0.00002 -0.00036 0.00081
Sb11 -0.00081 -0.00061 -0.00013
Sb12 -0.00020 0.01103 -0.01221
La1 0.00042 0.00191 -0.00127
La2 -0.00592 0.02155 -0.00096
La3 0.00016 -0.00079 0.00090
La4 0.03556 -0.10427 -0.00048

La4 moved by 0.00509 -0.01411 -0.00001; energy -249593.613151
Si1 0.00014 -0.00002 0.00002
Si2 0.00055 -0.00030 0.00024
Si3 -0.00346 -0.00781 -0.00506
Si4 0.00007 -0.00074 -0.00025
Si5 -0.00008 0.00121 0.00045
Si6 -0.00069 -0.00018 -0.00006
Si7 -0.00010 0.00078 -0.00002
Si8 0.00512 -0.00408 0.00396
Si9 -0.00062 -0.00090 -0.00042
Si10 0.00011 0.00023 0.00029
Cu1 -0.00002 0.00079 -0.00045
Cu2 -0.00147 0.00139 0.00152
Cu3 0.00017 -0.00042 0.00017
Cu4 0.00057 -0.00063 0.00062
Cu5 0.00129 -0.00013 -0.00064
Cu6 -0.00277 -0.00787 0.00234
Cu7 0.00038 0.00003 0.00041
Cu8 -0.00022 -0.00003 0.00005
Cu9 0.00008 0.00017 -0.00050
Cu10 -0.00004 0.00016 0.00002
Cu11 -0.00055 0.00016 0.00022
Cu12 -0.00015 0.00011 -0.00057
Cu13 0.00056 0.00085 -0.00126
Cu14 0.00027 -0.00011 0.00010
Cu15 -0.00099 -0.00273 0.00008
Cu16 0.00657 -0.00360 -0.00187
Cu17 -0.00002 -0.00022 -0.00008
Cu18 -0.00028 -0.00008 0.00010
Cu19 0.00045 -0.00008 0.00007
Cu20 -0.00036 0.00021 0.00028
Ga1 -0.00043 -0.01137 0.01425
Ga2 0.00751 -0.00723 -0.01335
Sb1 0.00031 0.00011 -0.00001
Sb2 -0.00024 0.00052 -0.00078
Sb3 0.01367 -0.00558 0.00464
Sb4 -0.00023 -0.00117 -0.00041
Sb5 -0.00067 -0.00003 0.00078
Sb6 0.00701 -0.00742 -0.01180
Sb7 0.00037 -0.00001 0.00072
Sb8 0.00117 -0.00160 0.00034
Sb9 -0.00637 -0.01421 -0.00435
Sb10 -0.00035 0.00062 -0.00161
Sb11 -0.00096 -0.00037 0.00077
Sb12 0.00203 -0.01040 0.01213
La1 0.00039 -0.00176 0.00024
La2 0.00695 -0.02157 -0.00102
La3 0.00033 0.00079 0.00003
La4 -0.03497 0.10456 -0.00031

La4 moved by -0.00106 -0.00039 0.01496; energy -249593.613226
Si1 0.00002 0.00037 0.00044
Si2 0.00060 -0.00078 0.00005
Si3 0.00327 0.00571 0.00116
Si4 -0.00092 -0.00065 -0.00020
Si5 0.00061 0.00063 -0.00024
Si6 -0.00065 -0.00033 0.00103
Si7 0.00016 0.00123 0.00001
Si8 0.00536 -0.00267 0.00252
Si9 -0.00050 -0.00037 -0.00173
Si10 0.00024 -0.00011 -0.00022
Cu1 -0.00046 -0.00069 -0.00034
Cu2 -0.00216 -0.00143 0.00063
Cu3 0.00036 -0.00002 0.00097
Cu4 -0.00010 0.00027 0.00167
Cu5 0.00040 0.00054 0.00066
Cu6 -0.00202 -0.00311 0.00115
Cu7 0.00034 0.00012 -0.00003
Cu8 -0.00017 -0.00008 -0.00011
Cu9 0.00043 -0.00009 -0.00043
Cu10 -0.00019 0.00024 -0.00034
Cu11 -0.00057 0.00073 0.00047
Cu12 0.00004 0.00020 -0.00048
Cu13 -0.00295 0.00035 0.00084
Cu14 0.00056 0.00012 0.00107
Cu15 -0.00167 -0.00117 -0.00042
Cu16 -0.00161 0.00151 0.00159
Cu17 0.00007 -0.00009 -0.00024
Cu18 -0.00030 -0.00023 -0.00011
Cu19 -0.00031 -0.00013 0.00096
Cu20 -0.00037 0.00004 -0.00048
Ga1 0.00015 -0.01434 0.01486
Ga2 -0.00906 0.01096 0.01404
Sb1 -0.00020 -0.00010 -0.00016
Sb2 0.00010 -0.00035 -0.00155
Sb3 0.00980 -0.00334 0.00245
Sb4 -0.00100 -0.00032 0.00158
Sb5 -0.00185 -0.00055 -0.00063
Sb6 -0.00687 0.01253 0.01897
Sb7 0.00013 -0.00018 0.00082
Sb8 0.00225 0.00095 0.00010
Sb9 0.00594 0.00925 0.00350
Sb10 -0.00216 -0.00082 0.00042
Sb11 0.00028 0.00021 0.00061
Sb12 0.00334 -0.01402 0.01900
La1 0.00000 -0.00074 0.00215
La2 0.00173 0.00013 -0.00527
La3 0.00076 0.00076 0.00573
La4 -0.00088 -0.00010 -0.08646

La4 moved by 0.00106 0.00039 -0.01496; energy -249593.613449
Si1 -0.00022 -0.00022 -0.00045
Si2 0.00002 0.00016 0.00039
Si3 -0.00469 -0.00623 -0.00201
Si4 0.00015 -0.00007 -0.00024
Si5 0.00009 0.00005 0.00069
Si6 -0.00020 0.00033 -0.00096
Si7 0.00036 0.00031 0.00022
Si8 -0.00547 0.00262 -0.00174
Si9 -0.00037 -0.00060 0.00074
Si10 -0.00013 -0.00006 0.00090
Cu1 0.00016 0.00086 0.00008
Cu2 0.00183 0.00212 -0.00034
Cu3 -0.00018 -0.00032 -0.00075
Cu4 0.00144 -0.00023 -0.00051
Cu5 -0.00108 -0.00111 -0.00134
Cu6 0.00172 0.00265 -0.00137
Cu7 0.00005 -0.00004 0.00064
Cu8 -0.00031 -0.00009 0.00011
Cu9 0.00002 0.00001 -0.00018
Cu10 -0.00010 -0.00001 0.00086
Cu11 0.00004 -0.00054 -0.00053
Cu12 -0.00030 -0.00004 -0.00074
Cu13 0.00249 0.00001 -0.00093
Cu14 -0.00003 -0.00018 -0.00060
Cu15 0.00086 0.00122 -0.00032
Cu16 0.00151 -0.00137 -0.00122
Cu17 -0.00006 0.00007 0.00017
Cu18 -0.00035 0.00002 0.00023
Cu19 0.00085 0.00013 -0.00092
Cu20 -0.00011 0.00038 0.00073
Ga1 0.00044 0.01409 -0.01364
Ga2 0.00904 -0.01062 -0.01294
Sb1 0.00104 0.00026 0.00080
Sb2 0.00024 -0.00008 0.00068
Sb3 -0.00964 0.00309 -0.00186
Sb4 -0.00031 -0.00021 -0.00269
Sb5 0.00102 0.00011 -0.00023
Sb6 0.00826 -0.01233 -0.01910
Sb7 -0.00001 0.00058 0.00039
Sb8 -0.00148 -0.00084 -0.00038
Sb9 -0.00607 -0.00925 -0.00263
Sb10 0.00183 0.00109 -0.00122
Sb11 -0.00204 -0.00118 0.00000
Sb12 -0.00158 0.01513 -0.01934
La1 0.00081 0.00090 -0.00317
La2 -0.00070 -0.00014 0.00335
La3 -0.00038 -0.00081 -0.00504
La4 0.00154 0.00038 0.08641
```

The force constants are Φ(iα, jβ) = −ΔF(jβ)/Δu(iα), with the forces at rest taken off. In the first cell the force on Si1 changes by -0.13569 eV/Å along its shift, so its spring that way is 0.13569/0.015 = 9.046 eV/Å² from this one sense. The two senses are averaged, and symmetry supplies the other atoms.

An exact Φ is symmetric, and each row sums to zero over the atoms, since moving the whole crystal costs nothing. The raw one is asymmetric by 0.00014 eV/Å² in root mean square and 0.002 at most, and its sums miss zero by up to 0.00023. Both faults were taken out. That repair, weighted by the masses and applied to a mode's eigenvector, measures the mode's noise, which is taken as no less than the root-mean-square asymmetry divided by the mode's mean mass, weighted by the squared displacements. For the lowest mode its size is 4.42e-06 eV/Å²/amu, which is worth 521.47 × √4.42e-06 = 1.1 cm⁻¹. A mode whose frequency is under its own noise can't be told from zero.

Each site's own block of Φ gives the springs that hold it when all other atoms stand still, and the frequencies at which it would rattle alone:

| Site | Atoms | Principal springs (eV/Å²) | Lone frequencies (cm⁻¹) |
| --- | --- | --- | --- |
| Si1 | 1 | 4.96 8.87 9.40 | 219 293 302 |
| Si2 | 1 | 7.88 8.33 10.83 | 276 284 324 |
| Si3 | 1 | 8.40 8.60 10.73 | 285 289 322 |
| Si4 | 1 | 6.24 8.94 9.52 | 246 294 304 |
| Si5 | 1 | 6.69 7.88 9.74 | 255 276 307 |
| Si6 | 1 | 8.36 8.64 10.01 | 284 289 311 |
| Si7 | 1 | 7.15 8.01 10.23 | 263 279 315 |
| Si8 | 1 | 4.04 9.13 9.61 | 198 297 305 |
| Si9 | 1 | 6.42 9.06 9.17 | 249 296 298 |
| Si10 | 1 | 6.96 7.69 9.73 | 260 273 307 |
| Cu1 | 1 | 4.20 5.23 6.09 | 134 150 161 |
| Cu2 | 1 | 3.77 4.99 7.17 | 127 146 175 |
| Cu3 | 1 | 4.47 6.24 6.71 | 138 163 169 |
| Cu4 | 1 | 3.68 5.42 5.67 | 126 152 156 |
| Cu5 | 1 | 3.73 4.34 5.90 | 126 136 159 |
| Cu6 | 1 | 5.52 5.84 9.60 | 154 158 203 |
| Cu7 | 1 | 4.27 5.10 7.05 | 135 148 174 |
| Cu8 | 1 | 3.28 4.75 7.22 | 119 142 176 |
| Cu9 | 1 | 4.60 5.22 7.49 | 140 150 179 |
| Cu10 | 1 | 2.09 5.42 6.26 | 95 152 164 |
| Cu11 | 1 | 4.23 5.35 5.92 | 134 151 159 |
| Cu12 | 1 | 4.63 6.91 7.07 | 141 172 174 |
| Cu13 | 1 | 3.75 4.65 7.25 | 127 141 176 |
| Cu14 | 1 | 4.10 6.01 7.22 | 133 160 176 |
| Cu15 | 1 | 4.09 4.64 6.00 | 132 141 160 |
| Cu16 | 1 | 5.26 5.71 8.76 | 150 156 194 |
| Cu17 | 1 | 4.30 5.78 7.00 | 136 157 173 |
| Cu18 | 1 | 3.35 5.65 7.35 | 120 155 177 |
| Cu19 | 1 | 4.55 5.38 6.95 | 140 152 173 |
| Cu20 | 1 | 3.10 5.89 6.49 | 115 159 167 |
| Ga1 | 1 | 4.92 5.14 10.15 | 138 142 199 |
| Ga2 | 1 | 4.97 5.04 9.93 | 139 140 197 |
| Sb1 | 1 | 2.49 4.24 9.18 | 75 97 143 |
| Sb2 | 1 | 5.03 7.25 9.92 | 106 127 149 |
| Sb3 | 1 | 5.36 6.72 10.16 | 109 122 151 |
| Sb4 | 1 | 3.47 4.45 7.43 | 88 100 129 |
| Sb5 | 1 | 4.50 5.38 7.15 | 100 110 126 |
| Sb6 | 1 | 4.88 5.48 9.03 | 104 111 142 |
| Sb7 | 1 | 3.43 4.83 9.48 | 87 104 145 |
| Sb8 | 1 | 4.89 7.17 9.79 | 104 127 148 |
| Sb9 | 1 | 5.41 6.84 10.23 | 110 124 151 |
| Sb10 | 1 | 4.47 5.38 6.96 | 100 110 125 |
| Sb11 | 1 | 3.44 4.69 7.66 | 88 102 131 |
| Sb12 | 1 | 4.70 5.68 8.92 | 102 113 141 |
| La1 | 1 | 3.07 6.70 7.49 | 77 115 121 |
| La2 | 1 | 4.51 5.75 7.03 | 94 106 117 |
| La3 | 1 | 3.67 6.39 7.22 | 85 112 119 |
| La4 | 1 | 4.58 5.97 7.35 | 95 108 120 |

### The modes

Dividing Φ by the square roots of the two masses gives the dynamical matrix, whose eigenvalues are the squared frequencies. Three are the crystal's rigid translations, which leaves 141 optical modes. The matrix was first split by the point group's representations, so that each mode has a label however close two frequencies lie. By symmetry the optical modes are 141A, allowed in both Raman and infrared spectra.

For the highest mode the eigenvalue is 0.5661 eV/Å²/amu, and 521.47 × √0.5661 = 392.3 cm⁻¹. The number of atoms that take part is the inverse of the sum of the squares of their shares of the kinetic energy.

| Mode | cm⁻¹ | THz | Symmetry | Allowed in | Atoms taking part | Kinetic energy and motion |
| --- | --- | --- | --- | --- | --- | --- |
| 1 | 37.4 | 1.12 | A | Raman and infrared | 8.9 | Sb 55%, Cu 29% |
| 2 | 39.4 | 1.18 | A | Raman and infrared | 13.8 | Sb 57%, Cu 28% |
| 3 | 41.5 | 1.24 | A | Raman and infrared | 23.5 | Sb 43%, Cu 30%, La 20% |
| 4 | 42.2 | 1.27 | A | Raman and infrared | 19.8 | Sb 51%, Cu 32% |
| 5 | 49.6 | 1.49 | A | Raman and infrared | 11.6 | Sb 42%, Cu 37%, La 15% |
| 6 | 50.9 | 1.52 | A | Raman and infrared | 7.9 | Sb 74% |
| 7 | 54.0 | 1.62 | A | Raman and infrared | 9.5 | Sb 47%, La 19%, Ga 18% |
| 8 | 55.0 | 1.65 | A | Raman and infrared | 20.6 | Sb 46%, Cu 31% |
| 9 | 63.6 | 1.91 | A | Raman and infrared | 14.7 | Sb 43%, Cu 38%, La 16% |
| 10 | 64.5 | 1.93 | A | Raman and infrared | 10.8 | Sb 52%, Cu 35% |
| 11 | 66.2 | 1.98 | A | Raman and infrared | 15.9 | Sb 57%, Cu 30% |
| 12 | 68.1 | 2.04 | A | Raman and infrared | 19.6 | Sb 50%, Cu 27%, La 20% |
| 13 | 68.7 | 2.06 | A | Raman and infrared | 13.2 | Sb 66%, Cu 25% |
| 14 | 71.2 | 2.14 | A | Raman and infrared | 20.5 | Cu 44%, Sb 43% |
| 15 | 72.7 | 2.18 | A | Raman and infrared | 17.5 | Sb 50%, Cu 27% |
| 16 | 72.9 | 2.19 | A | Raman and infrared | 16.1 | Sb 57%, Cu 23%, La 17% |
| 17 | 74.8 | 2.24 | A | Raman and infrared | 23.3 | Sb 39%, Cu 34%, La 17% |
| 18 | 75.5 | 2.26 | A | Raman and infrared | 23.4 | Sb 49%, Cu 34% |
| 19 | 75.9 | 2.28 | A | Raman and infrared | 15.2 | Sb 53%, Cu 29% |
| 20 | 77.5 | 2.32 | A | Raman and infrared | 23.1 | Sb 54%, Cu 29% |
| 21 | 77.9 | 2.34 | A | Raman and infrared | 19.7 | Sb 45%, Cu 26%, La 22% |
| 22 | 80.2 | 2.41 | A | Raman and infrared | 21.6 | Sb 48%, Cu 34% |
| 23 | 80.8 | 2.42 | A | Raman and infrared | 15.2 | Sb 47%, Cu 32% |
| 24 | 83.4 | 2.50 | A | Raman and infrared | 16.9 | Sb 42%, La 26%, Cu 24% |
| 25 | 84.1 | 2.52 | A | Raman and infrared | 29.6 | Cu 46%, Sb 41% |
| 26 | 85.6 | 2.57 | A | Raman and infrared | 19.8 | Sb 53%, Cu 28%, La 16% |
| 27 | 86.2 | 2.59 | A | Raman and infrared | 16.7 | Sb 52%, Cu 32% |
| 28 | 87.2 | 2.61 | A | Raman and infrared | 16.8 | Sb 39%, Cu 33%, La 21% |
| 29 | 88.6 | 2.66 | A | Raman and infrared | 16.9 | Sb 46%, Cu 26%, La 24% |
| 30 | 89.7 | 2.69 | A | Raman and infrared | 18.7 | Cu 53%, Sb 39% |
| 31 | 90.8 | 2.72 | A | Raman and infrared | 18.4 | Sb 44%, Cu 29%, La 23% |
| 32 | 92.0 | 2.76 | A | Raman and infrared | 19.9 | Sb 43%, La 25%, Cu 25% |
| 33 | 92.8 | 2.78 | A | Raman and infrared | 14.0 | Sb 58%, Cu 23%, La 16% |
| 34 | 95.7 | 2.87 | A | Raman and infrared | 26.8 | Cu 40%, Sb 33% |
| 35 | 97.3 | 2.92 | A | Raman and infrared | 22.7 | Sb 43%, Cu 31%, La 20% |
| 36 | 98.3 | 2.95 | A | Raman and infrared | 18.1 | Sb 48%, Cu 40% |
| 37 | 99.0 | 2.97 | A | Raman and infrared | 22.7 | Sb 42%, Cu 32%, La 24% |
| 38 | 100.4 | 3.01 | A | Raman and infrared | 24.1 | Cu 54%, Sb 27% |
| 39 | 102.0 | 3.06 | A | Raman and infrared | 22.6 | Cu 48%, Sb 33% |
| 40 | 105.4 | 3.16 | A | Raman and infrared | 20.1 | Cu 47%, Sb 31%, La 19% |
| 41 | 106.2 | 3.18 | A | Raman and infrared | 17.6 | Cu 47%, Sb 24%, La 23% |
| 42 | 108.1 | 3.24 | A | Raman and infrared | 12.5 | La 46%, Sb 29%, Cu 22% |
| 43 | 109.4 | 3.28 | A | Raman and infrared | 21.6 | Cu 61%, Sb 25% |
| 44 | 110.5 | 3.31 | A | Raman and infrared | 17.1 | Cu 48%, Sb 24%, La 23% |
| 45 | 111.5 | 3.34 | A | Raman and infrared | 18.5 | Cu 35%, Sb 30%, La 27% |
| 46 | 112.1 | 3.36 | A | Raman and infrared | 15.6 | Cu 43%, La 34%, Sb 19% |
| 47 | 112.9 | 3.39 | A | Raman and infrared | 18.3 | Cu 64%, Sb 16% |
| 48 | 114.1 | 3.42 | A | Raman and infrared | 21.3 | Cu 63%, Sb 20% |
| 49 | 114.9 | 3.44 | A | Raman and infrared | 24.5 | Cu 40%, Sb 35%, La 17% |
| 50 | 117.0 | 3.51 | A | Raman and infrared | 15.1 | La 41%, Cu 41% |
| 51 | 117.0 | 3.51 | A | Raman and infrared | 16.5 | Cu 60%, La 22% |
| 52 | 118.6 | 3.55 | A | Raman and infrared | 14.7 | Cu 63%, Sb 20% |
| 53 | 119.6 | 3.59 | A | Raman and infrared | 14.0 | Cu 44%, Sb 26%, La 24% |
| 54 | 122.5 | 3.67 | A | Raman and infrared | 16.7 | Cu 58%, Sb 29% |
| 55 | 122.9 | 3.69 | A | Raman and infrared | 17.8 | Cu 53%, Sb 21%, La 18% |
| 56 | 124.3 | 3.73 | A | Raman and infrared | 13.5 | Cu 42%, La 28%, Sb 23% |
| 57 | 125.7 | 3.77 | A | Raman and infrared | 14.7 | Cu 72% |
| 58 | 126.2 | 3.78 | A | Raman and infrared | 18.9 | Cu 69% |
| 59 | 127.5 | 3.82 | A | Raman and infrared | 16.7 | Cu 60%, Sb 22% |
| 60 | 128.3 | 3.85 | A | Raman and infrared | 28.1 | Cu 62%, Sb 19% |
| 61 | 129.3 | 3.88 | A | Raman and infrared | 24.5 | Cu 60%, Sb 23% |
| 62 | 130.5 | 3.91 | A | Raman and infrared | 19.1 | Cu 68%, Sb 20% |
| 63 | 132.6 | 3.98 | A | Raman and infrared | 14.9 | Cu 69%, Sb 17% |
| 64 | 133.6 | 4.01 | A | Raman and infrared | 19.2 | Cu 68%, Sb 24% |
| 65 | 134.7 | 4.04 | A | Raman and infrared | 26.0 | Cu 57%, Sb 20%, La 17% |
| 66 | 136.0 | 4.08 | A | Raman and infrared | 11.6 | Cu 70% |
| 67 | 137.4 | 4.12 | A | Raman and infrared | 15.4 | Cu 48%, Ga 23%, Sb 16% |
| 68 | 138.8 | 4.16 | A | Raman and infrared | 17.6 | Cu 74% |
| 69 | 139.5 | 4.18 | A | Raman and infrared | 23.2 | Cu 63%, Sb 22% |
| 70 | 140.4 | 4.21 | A | Raman and infrared | 19.5 | Cu 65%, Sb 17% |
| 71 | 142.1 | 4.26 | A | Raman and infrared | 13.7 | Cu 63%, Sb 20% |
| 72 | 143.6 | 4.30 | A | Raman and infrared | 18.1 | Cu 69%, Sb 18% |
| 73 | 144.2 | 4.32 | A | Raman and infrared | 23.9 | Cu 60%, Sb 24% |
| 74 | 144.9 | 4.35 | A | Raman and infrared | 21.8 | Cu 55%, Sb 24% |
| 75 | 146.9 | 4.40 | A | Raman and infrared | 21.6 | Cu 60%, Sb 20% |
| 76 | 147.8 | 4.43 | A | Raman and infrared | 17.6 | Cu 67%, Sb 25% |
| 77 | 148.9 | 4.47 | A | Raman and infrared | 24.3 | Cu 59%, Sb 17%, La 16% |
| 78 | 150.8 | 4.52 | A | Raman and infrared | 22.2 | Cu 59%, Sb 20% |
| 79 | 151.0 | 4.53 | A | Raman and infrared | 9.0 | Cu 58%, Sb 28% |
| 80 | 153.3 | 4.60 | A | Raman and infrared | 21.3 | Cu 53%, Sb 26% |
| 81 | 154.9 | 4.64 | A | Raman and infrared | 20.9 | Cu 64%, Si 16% |
| 82 | 155.6 | 4.67 | A | Raman and infrared | 19.6 | Cu 66%, Sb 16% |
| 83 | 156.5 | 4.69 | A | Raman and infrared | 19.6 | Cu 54%, Sb 27% |
| 84 | 158.0 | 4.74 | A | Raman and infrared | 21.0 | Cu 63%, Sb 26% |
| 85 | 160.7 | 4.82 | A | Raman and infrared | 16.3 | Cu 47%, Sb 31% |
| 86 | 163.1 | 4.89 | A | Raman and infrared | 13.5 | Cu 64%, Sb 20% |
| 87 | 163.5 | 4.90 | A | Raman and infrared | 15.1 | Cu 49%, Ga 19%, Sb 19% |
| 88 | 164.0 | 4.92 | A | Raman and infrared | 19.1 | Cu 62%, Sb 26% |
| 89 | 165.5 | 4.96 | A | Raman and infrared | 15.4 | Cu 68%, Sb 19% |
| 90 | 167.2 | 5.01 | A | Raman and infrared | 25.3 | Cu 38%, Si 28%, Sb 22% |
| 91 | 167.9 | 5.03 | A | Raman and infrared | 17.8 | Cu 46%, Sb 35% |
| 92 | 170.9 | 5.12 | A | Raman and infrared | 19.4 | Cu 36%, Ga 24%, Sb 19% |
| 93 | 171.2 | 5.13 | A | Raman and infrared | 21.2 | Sb 43%, Cu 40% |
| 94 | 172.0 | 5.16 | A | Raman and infrared | 23.2 | Cu 41%, Si 29%, Sb 24% |
| 95 | 172.7 | 5.18 | A | Raman and infrared | 10.1 | Cu 70% |
| 96 | 175.9 | 5.27 | A | Raman and infrared | 17.7 | Cu 49%, Si 33% |
| 97 | 179.3 | 5.37 | A | Raman and infrared | 11.6 | Cu 60%, Sb 19% |
| 98 | 180.2 | 5.40 | A | Raman and infrared | 11.2 | Cu 74% |
| 99 | 181.4 | 5.44 | A | Raman and infrared | 17.9 | Cu 59%, Si 21% |
| 100 | 182.6 | 5.47 | A | Raman and infrared | 7.0 | Cu 68%, Sb 30% |
| 101 | 184.0 | 5.52 | A | Raman and infrared | 14.4 | Cu 70%, Si 17% |
| 102 | 184.8 | 5.54 | A | Raman and infrared | 9.1 | Cu 67%, Sb 28% |
| 103 | 185.2 | 5.55 | A | Raman and infrared | 7.5 | Cu 63%, Sb 33% |
| 104 | 185.9 | 5.57 | A | Raman and infrared | 16.7 | Cu 65%, Sb 18% |
| 105 | 191.3 | 5.74 | A | Raman and infrared | 5.6 | Cu 79% |
| 106 | 193.9 | 5.81 | A | Raman and infrared | 4.9 | Cu 56%, Sb 41% |
| 107 | 194.5 | 5.83 | A | Raman and infrared | 15.7 | Cu 52%, Si 41%; stretches Cu–Si |
| 108 | 196.4 | 5.89 | A | Raman and infrared | 10.9 | Cu 43%, Sb 34%, Si 20% |
| 109 | 198.8 | 5.96 | A | Raman and infrared | 18.0 | Cu 51%, Si 35% |
| 110 | 199.8 | 5.99 | A | Raman and infrared | 14.7 | Cu 50%, Si 46%; stretches Cu–Si |
| 111 | 204.4 | 6.13 | A | Raman and infrared | 6.5 | Cu 61%, Sb 22%, Si 16% |
| 112 | 209.3 | 6.28 | A | Raman and infrared | 6.6 | Cu 60%, Sb 26% |
| 113 | 213.8 | 6.41 | A | Raman and infrared | 6.9 | Cu 55%, Sb 25% |
| 114 | 217.6 | 6.52 | A | Raman and infrared | 3.3 | Si 52%, Cu 19% |
| 115 | 222.5 | 6.67 | A | Raman and infrared | 14.7 | Si 56%, Cu 41%; stretches Cu–Si |
| 116 | 225.0 | 6.75 | A | Raman and infrared | 7.2 | Si 65%, Cu 34%; stretches Cu–Si |
| 117 | 230.8 | 6.92 | A | Raman and infrared | 11.4 | Si 68%, Cu 29%; stretches Cu–Si |
| 118 | 234.8 | 7.04 | A | Raman and infrared | 3.0 | Ga 53%, Cu 30% |
| 119 | 236.9 | 7.10 | A | Raman and infrared | 2.5 | Ga 60%, Cu 29% |
| 120 | 252.6 | 7.57 | A | Raman and infrared | 13.0 | Si 60%, Cu 40%; stretches Cu–Si |
| 121 | 254.2 | 7.62 | A | Raman and infrared | 5.9 | Si 84%, Cu 16%; stretches Cu–Si |
| 122 | 265.8 | 7.97 | A | Raman and infrared | 11.2 | Si 80%, Cu 20%; stretches Cu–Si |
| 123 | 267.5 | 8.02 | A | Raman and infrared | 11.5 | Si 75%, Cu 25%; stretches Cu–Si |
| 124 | 282.2 | 8.46 | A | Raman and infrared | 6.1 | Si 84%, Cu 16%; stretches Cu–Si |
| 125 | 298.6 | 8.95 | A | Raman and infrared | 3.9 | Si 94%; stretches Cu–Si |
| 126 | 301.4 | 9.04 | A | Raman and infrared | 2.1 | Si 80%, Cu 20%; stretches Cu–Si |
| 127 | 309.7 | 9.28 | A | Raman and infrared | 1.4 | Si 86%; stretches Cu–Si |
| 128 | 314.1 | 9.42 | A | Raman and infrared | 4.2 | Si 95%; stretches Cu–Si |
| 129 | 319.0 | 9.56 | A | Raman and infrared | 1.7 | Si 93%; stretches Cu–Si |
| 130 | 328.2 | 9.84 | A | Raman and infrared | 4.0 | Si 88%; stretches Cu–Si and Si–Si |
| 131 | 328.7 | 9.85 | A | Raman and infrared | 1.6 | Si 83%, Cu 16%; stretches Cu–Si |
| 132 | 331.3 | 9.93 | A | Raman and infrared | 3.7 | Si 93%; stretches Cu–Si and Si–Si |
| 133 | 338.2 | 10.14 | A | Raman and infrared | 3.6 | Si 91%; stretches Cu–Si and Si–Si |
| 134 | 341.7 | 10.24 | A | Raman and infrared | 4.4 | Si 94%; stretches Cu–Si and Si–Si |
| 135 | 348.1 | 10.44 | A | Raman and infrared | 1.4 | Si 82%, Cu 16%; stretches Cu–Si |
| 136 | 352.3 | 10.56 | A | Raman and infrared | 3.5 | Si 94%; stretches Cu–Si |
| 137 | 355.3 | 10.65 | A | Raman and infrared | 4.3 | Si 94%; stretches Cu–Si and Si–Si |
| 138 | 373.7 | 11.20 | A | Raman and infrared | 3.9 | Si 99%; stretches Cu–Si and Si–Si |
| 139 | 374.5 | 11.23 | A | Raman and infrared | 3.2 | Si 98%; stretches Cu–Si and Si–Si |
| 140 | 387.2 | 11.61 | A | Raman and infrared | 2.9 | Si 98%; stretches Cu–Si and Si–Si |
| 141 | 392.3 | 11.76 | A | Raman and infrared | 3.2 | Si 99%; stretches Cu–Si and Si–Si |

The eigenvectors of the lowest and highest modes follow, weighted by mass and of unit length, with one partner of any degenerate set:

| Atom | 37 cm⁻¹ (A) | 39 cm⁻¹ (A) | 42 cm⁻¹ (A) | 387 cm⁻¹ (A) | 392 cm⁻¹ (A) |
| --- | --- | --- | --- | --- | --- |
| Si1 | -0.022 0.035 0.003 | -0.059 -0.016 0.018 | 0.046 -0.004 0.011 | -0.587 -0.185 -0.064 | -0.176 -0.065 -0.039 |
| Si2 | -0.017 0.035 0.002 | -0.055 -0.016 0.014 | 0.050 0.002 0.008 | -0.244 -0.061 0.073 | 0.596 0.186 -0.258 |
| Si3 | 0.032 -0.069 -0.005 | 0.069 0.031 -0.008 | -0.099 -0.027 0.006 | -0.001 -0.003 -0.008 | -0.003 0.000 -0.001 |
| Si4 | -0.019 0.043 0.003 | -0.042 -0.015 0.012 | 0.068 0.011 0.011 | 0.117 -0.055 0.021 | 0.132 0.132 0.072 |
| Si5 | -0.023 0.051 0.000 | -0.044 -0.014 0.001 | 0.071 0.012 0.007 | -0.061 -0.052 0.044 | -0.174 -0.017 0.089 |
| Si6 | -0.018 0.042 0.005 | -0.051 -0.011 0.026 | 0.060 0.002 -0.003 | 0.212 0.066 -0.037 | -0.517 -0.195 -0.096 |
| Si7 | -0.022 0.034 0.002 | -0.064 -0.019 0.009 | 0.044 -0.012 0.009 | 0.592 0.219 -0.184 | 0.173 0.075 -0.067 |
| Si8 | 0.036 -0.068 0.000 | 0.066 0.033 -0.014 | -0.076 -0.020 0.022 | -0.003 0.005 0.003 | -0.001 0.000 0.000 |
| Si9 | -0.021 0.045 -0.002 | -0.034 -0.013 -0.010 | 0.066 0.010 0.004 | 0.052 0.088 0.021 | 0.167 -0.011 0.060 |
| Si10 | -0.022 0.052 0.002 | -0.035 -0.016 0.001 | 0.070 0.014 0.005 | -0.093 -0.010 0.044 | -0.128 -0.084 0.073 |
| Cu1 | -0.040 0.105 0.000 | 0.019 -0.013 0.006 | 0.152 0.072 0.003 | 0.000 0.002 -0.007 | 0.003 0.001 -0.015 |
| Cu2 | -0.091 0.275 -0.012 | 0.083 -0.017 -0.018 | 0.136 0.087 0.030 | 0.000 -0.002 0.001 | 0.001 0.001 -0.002 |
| Cu3 | -0.032 0.075 0.003 | -0.031 -0.016 -0.004 | 0.138 0.028 -0.016 | -0.006 0.009 -0.009 | 0.015 0.002 -0.006 |
| Cu4 | 0.050 -0.118 -0.004 | 0.081 0.031 0.037 | -0.148 -0.050 -0.030 | 0.001 0.002 0.001 | 0.001 0.000 0.000 |
| Cu5 | 0.054 -0.115 -0.003 | 0.106 0.050 -0.016 | -0.146 -0.030 0.001 | -0.001 -0.001 0.001 | 0.000 0.000 0.001 |
| Cu6 | 0.026 -0.037 -0.009 | 0.135 0.040 -0.011 | -0.009 0.029 0.040 | 0.000 -0.002 0.003 | -0.001 0.001 -0.001 |
| Cu7 | -0.017 0.040 -0.014 | -0.112 -0.026 -0.001 | 0.041 -0.032 0.048 | 0.008 0.052 0.007 | -0.024 -0.023 0.028 |
| Cu8 | -0.020 0.031 0.007 | -0.091 -0.020 0.034 | 0.059 -0.023 -0.007 | -0.005 0.051 0.018 | -0.002 -0.028 0.018 |
| Cu9 | -0.036 0.086 0.004 | -0.037 -0.018 0.026 | 0.129 0.035 0.031 | 0.003 0.009 -0.014 | 0.005 -0.004 -0.017 |
| Cu10 | -0.041 -0.005 0.006 | -0.266 -0.039 0.043 | -0.008 -0.052 -0.001 | -0.001 0.002 -0.021 | -0.001 -0.002 0.059 |
| Cu11 | -0.042 0.108 0.000 | 0.018 -0.014 0.001 | 0.159 0.076 0.001 | 0.002 -0.001 -0.008 | 0.002 0.001 -0.012 |
| Cu12 | 0.018 -0.014 0.013 | -0.005 0.028 0.053 | -0.060 -0.058 -0.003 | 0.005 -0.001 -0.001 | -0.006 -0.001 0.042 |
| Cu13 | -0.100 0.269 0.003 | 0.080 -0.020 -0.022 | 0.133 0.090 0.031 | 0.001 0.002 -0.002 | 0.000 -0.001 -0.001 |
| Cu14 | -0.032 0.078 -0.003 | -0.035 -0.013 -0.020 | 0.137 0.037 -0.019 | 0.008 0.000 -0.007 | -0.002 -0.001 -0.022 |
| Cu15 | 0.057 -0.115 -0.009 | 0.106 0.050 -0.028 | -0.142 -0.043 0.006 | 0.001 -0.001 0.000 | -0.001 0.000 0.002 |
| Cu16 | 0.028 -0.039 0.001 | 0.131 0.039 -0.021 | -0.016 0.037 0.053 | -0.001 0.001 -0.002 | 0.000 -0.001 -0.001 |
| Cu17 | -0.035 0.037 0.016 | -0.117 -0.025 0.016 | 0.022 -0.021 0.042 | -0.008 -0.058 0.025 | -0.001 0.017 0.021 |
| Cu18 | -0.023 0.035 -0.012 | -0.102 -0.026 -0.053 | -0.009 -0.045 -0.012 | 0.013 -0.058 0.010 | -0.031 0.020 0.014 |
| Cu19 | -0.038 0.087 0.001 | -0.038 -0.022 0.021 | 0.138 0.040 0.016 | -0.004 -0.009 0.004 | 0.001 0.005 -0.021 |
| Cu20 | -0.013 -0.015 0.007 | -0.190 -0.098 0.040 | -0.010 -0.056 0.005 | -0.004 -0.003 0.053 | -0.002 0.001 0.015 |
| Ga1 | 0.056 -0.126 -0.006 | 0.106 0.036 0.011 | 0.105 0.055 -0.022 | 0.001 0.001 0.000 | 0.001 0.000 0.002 |
| Ga2 | 0.049 -0.124 0.008 | 0.098 0.039 0.004 | 0.096 0.089 -0.016 | 0.000 0.000 0.001 | 0.001 0.001 0.002 |
| Sb1 | 0.037 -0.059 -0.017 | -0.375 -0.010 -0.160 | -0.094 -0.072 0.001 | -0.002 -0.003 -0.005 | 0.003 0.002 -0.008 |
| Sb2 | 0.054 -0.120 0.007 | 0.086 0.025 0.047 | 0.186 0.116 0.037 | 0.001 0.001 -0.001 | -0.001 0.000 -0.006 |
| Sb3 | 0.014 0.012 -0.008 | 0.183 0.044 -0.022 | -0.021 0.042 0.034 | -0.003 0.001 -0.002 | 0.000 -0.001 -0.001 |
| Sb4 | 0.009 -0.029 -0.006 | -0.184 -0.067 0.082 | -0.157 -0.131 -0.059 | 0.000 0.002 0.008 | -0.004 -0.002 0.007 |
| Sb5 | -0.163 0.432 0.003 | 0.031 -0.058 0.005 | 0.226 0.130 0.054 | 0.001 -0.001 0.001 | -0.001 0.000 0.012 |
| Sb6 | 0.066 -0.144 -0.001 | 0.105 0.065 -0.049 | -0.200 -0.070 -0.067 | -0.001 0.000 -0.001 | 0.000 0.000 -0.002 |
| Sb7 | -0.041 -0.108 -0.013 | -0.290 -0.158 -0.106 | -0.056 -0.060 0.030 | 0.002 0.003 -0.003 | 0.003 0.000 -0.007 |
| Sb8 | 0.047 -0.135 0.001 | 0.081 0.030 0.030 | 0.170 0.102 -0.010 | -0.001 -0.001 -0.004 | -0.001 0.000 -0.003 |
| Sb9 | 0.010 0.012 -0.009 | 0.184 0.048 -0.028 | -0.037 0.042 0.038 | 0.002 -0.001 0.000 | -0.001 0.000 -0.003 |
| Sb10 | -0.156 0.437 -0.005 | 0.036 -0.058 -0.004 | 0.227 0.122 0.055 | -0.001 0.000 0.008 | 0.000 0.000 0.006 |
| Sb11 | -0.032 -0.021 0.069 | -0.195 -0.027 0.259 | -0.108 -0.128 -0.030 | -0.002 -0.004 0.000 | -0.003 0.000 0.008 |
| Sb12 | 0.078 -0.157 -0.011 | 0.120 0.033 -0.043 | -0.190 -0.066 -0.068 | 0.001 0.001 -0.001 | 0.000 0.000 -0.002 |
| La1 | 0.099 -0.116 -0.011 | 0.035 0.045 -0.073 | -0.280 -0.114 0.009 | 0.001 0.001 0.002 | 0.000 -0.001 0.002 |
| La2 | 0.071 -0.145 0.001 | 0.184 0.068 -0.005 | -0.087 0.014 -0.116 | 0.000 0.001 0.001 | 0.000 0.000 0.001 |
| La3 | 0.021 -0.145 -0.003 | -0.057 0.003 -0.023 | -0.237 -0.106 0.018 | 0.000 -0.001 0.000 | 0.000 0.001 0.000 |
| La4 | 0.069 -0.140 0.002 | 0.193 0.069 0.001 | -0.093 0.002 -0.084 | 0.001 -0.001 0.001 | 0.000 0.001 0.001 |

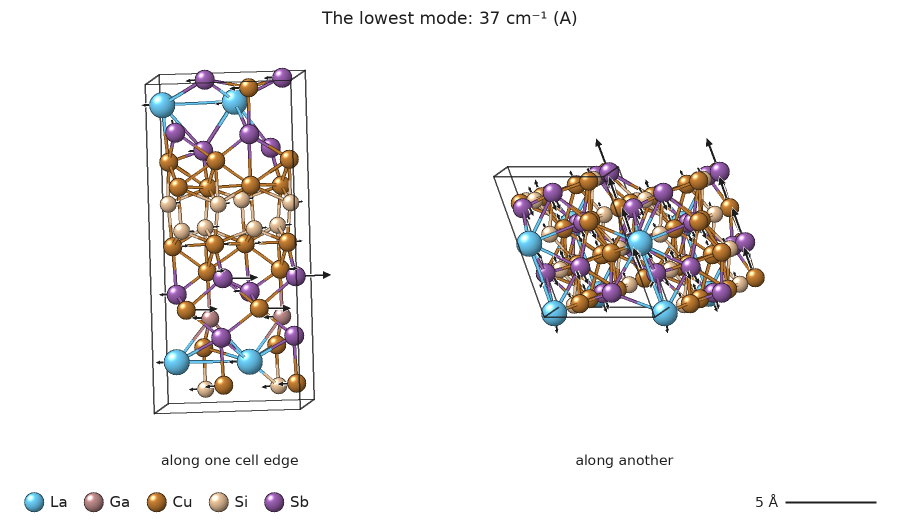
The lowest mode of polymorph F1-2 of La2GaCu10Si5Sb6, at 37 cm⁻¹ (A). Its kinetic energy and motion: Sb 55%, Cu 29%. The arrows give the atoms' displacements, much enlarged and seen along two edges of the cell. Those under 15% of the largest are left out.

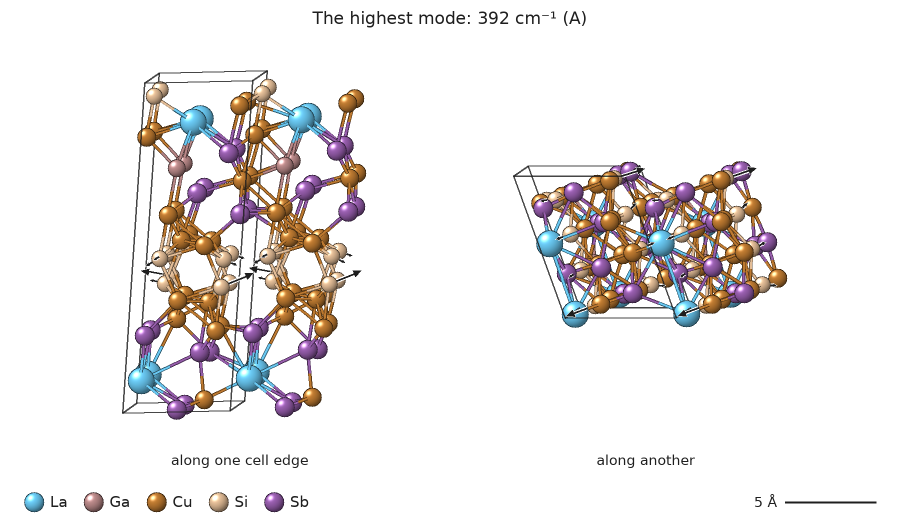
The highest mode of polymorph F1-2 of La2GaCu10Si5Sb6, at 392 cm⁻¹ (A). Its kinetic energy and motion: Si 99%; stretches Cu–Si and Si–Si. The arrows give the atoms' displacements, much enlarged and seen along two edges of the cell. Those under 15% of the largest are left out.

### Convergence and error bars

To test the settings, a mode was frozen in, by 0.03 Å for the atom that moves most, in both senses. The table has its normal coordinate Q in Å √amu, and the returned forces projected on it, in eV/(Å √amu). The frequency is 521.47 times the root of (F₋ − F₊)/2Q.

| Mode | k-mesh | Cutoff (eV) | Q | F₊ | F₋ | cm⁻¹ |
| --- | --- | --- | --- | --- | --- | --- |
| 37 cm⁻¹ (A) | 6×5×2 | 500 | 0.71337 | -0.003732 | 0.003665 | 37.55 |
| 37 cm⁻¹ (A) | 9×7×3 | 500 | 0.71337 | -0.003992 | 0.003708 | 38.31 |
| 37 cm⁻¹ (A) | 6×5×2 | 650 | 0.71337 | -0.003720 | 0.003654 | 37.49 |
| 392 cm⁻¹ (A) | 6×5×2 | 500 | 0.23525 | -0.142237 | 0.125042 | 393.04 |
| 392 cm⁻¹ (A) | 9×7×3 | 500 | 0.23525 | -0.141592 | 0.126056 | 393.31 |
| 392 cm⁻¹ (A) | 6×5×2 | 650 | 0.23525 | -0.142334 | 0.124972 | 393.06 |

So the mode at 37 cm⁻¹ (A) moves by 0.76 for the finer mesh, 0.06 for the higher cutoff, 0.14 for freezing the mode in place of single atoms and 0.02 for the noise in the force constants, which add in quadrature to ±0.8 cm⁻¹.

So the mode at 392 cm⁻¹ (A) moves by 0.27 for the finer mesh, 0.02 for the higher cutoff, 0.69 for freezing the mode in place of single atoms and 0.02 for the noise in the force constants, which add in quadrature to ±0.8 cm⁻¹.

The error bars are numerical, and rounded up. They leave out the functional's own error, which is usually the larger, and all effects of temperature.

### Against the learned potential

The search for structures calculated the same modes in its learned interatomic potential, which is neither PET-MAD nor PET-OMat, and returned the frequencies in the last column.

| Place | DFT (cm⁻¹) | Potential (cm⁻¹) |
| --- | --- | --- |
| 1 | 37 | 39 |
| 2 | 39 | 41 |
| 3 | 42 | 42 |
| 4 | 42 | 44 |
| 5 | 50 | 48 |
| 6 | 51 | 49 |
| 7 | 54 | 52 |
| 8 | 55 | 54 |
| 9 | 64 | 65 |
| 10 | 64 | 66 |
| 11 | 66 | 67 |
| 12 | 68 | 68 |
| 13 | 69 | 69 |
| 14 | 71 | 70 |
| 15 | 73 | 71 |
| 16 | 73 | 72 |
| 17 | 75 | 74 |
| 18 | 75 | 74 |
| 19 | 76 | 75 |
| 20 | 78 | 77 |
| 21 | 78 | 78 |
| 22 | 80 | 80 |
| 23 | 81 | 82 |
| 24 | 83 | 84 |
| 25 | 84 | 85 |
| 26 | 86 | 85 |
| 27 | 86 | 86 |
| 28 | 87 | 87 |
| 29 | 89 | 88 |
| 30 | 90 | 90 |
| 31 | 91 | 91 |
| 32 | 92 | 93 |
| 33 | 93 | 94 |
| 34 | 96 | 95 |
| 35 | 97 | 96 |
| 36 | 98 | 98 |
| 37 | 99 | 99 |
| 38 | 100 | 100 |
| 39 | 102 | 101 |
| 40 | 105 | 104 |
| 41 | 106 | 106 |
| 42 | 108 | 107 |
| 43 | 109 | 108 |
| 44 | 110 | 110 |
| 45 | 111 | 110 |
| 46 | 112 | 111 |
| 47 | 113 | 112 |
| 48 | 114 | 113 |
| 49 | 115 | 115 |
| 50 | 117 | 116 |
| 51 | 117 | 118 |
| 52 | 119 | 120 |
| 53 | 120 | 121 |
| 54 | 122 | 122 |
| 55 | 123 | 123 |
| 56 | 124 | 124 |
| 57 | 126 | 125 |
| 58 | 126 | 126 |
| 59 | 127 | 127 |
| 60 | 128 | 128 |
| 61 | 129 | 129 |
| 62 | 130 | 130 |
| 63 | 133 | 133 |
| 64 | 134 | 134 |
| 65 | 135 | 135 |
| 66 | 136 | 136 |
| 67 | 137 | 137 |
| 68 | 139 | 139 |
| 69 | 139 | 141 |
| 70 | 140 | 142 |
| 71 | 142 | 143 |
| 72 | 144 | 144 |
| 73 | 144 | 145 |
| 74 | 145 | 147 |
| 75 | 147 | 149 |
| 76 | 148 | 150 |
| 77 | 149 | 151 |
| 78 | 151 | 152 |
| 79 | 151 | 153 |
| 80 | 153 | 155 |
| 81 | 155 | 158 |
| 82 | 156 | 158 |
| 83 | 156 | 160 |
| 84 | 158 | 161 |
| 85 | 161 | 162 |
| 86 | 163 | 162 |
| 87 | 163 | 163 |
| 88 | 164 | 165 |
| 89 | 166 | 166 |
| 90 | 167 | 167 |
| 91 | 168 | 169 |
| 92 | 171 | 170 |
| 93 | 171 | 174 |
| 94 | 172 | 175 |
| 95 | 173 | 176 |
| 96 | 176 | 177 |
| 97 | 179 | 179 |
| 98 | 180 | 181 |
| 99 | 181 | 181 |
| 100 | 183 | 186 |
| 101 | 184 | 186 |
| 102 | 185 | 188 |
| 103 | 185 | 191 |
| 104 | 186 | 191 |
| 105 | 191 | 194 |
| 106 | 194 | 195 |
| 107 | 194 | 195 |
| 108 | 196 | 197 |
| 109 | 199 | 201 |
| 110 | 200 | 204 |
| 111 | 204 | 205 |
| 112 | 209 | 215 |
| 113 | 214 | 215 |
| 114 | 218 | 218 |
| 115 | 223 | 220 |
| 116 | 225 | 228 |
| 117 | 231 | 230 |
| 118 | 235 | 232 |
| 119 | 237 | 235 |
| 120 | 253 | 245 |
| 121 | 254 | 254 |
| 122 | 266 | 262 |
| 123 | 267 | 266 |
| 124 | 282 | 274 |
| 125 | 299 | 292 |
| 126 | 301 | 295 |
| 127 | 310 | 304 |
| 128 | 314 | 312 |
| 129 | 319 | 314 |
| 130 | 328 | 324 |
| 131 | 329 | 327 |
| 132 | 331 | 331 |
| 133 | 338 | 332 |
| 134 | 342 | 338 |
| 135 | 348 | 341 |
| 136 | 352 | 350 |
| 137 | 355 | 351 |
| 138 | 374 | 386 |
| 139 | 374 | 389 |
| 140 | 387 | 398 |
| 141 | 392 | 402 |

Paired in order of frequency, the learned potential's 141 optical modes differ from DFT's by 3 cm⁻¹ in root mean square, and by 14 at most. Above 100 cm⁻¹ the potential is 0.2% higher at the median. Its lowest is 39 cm⁻¹ and its highest 402. Each method is on its own relaxed cell.

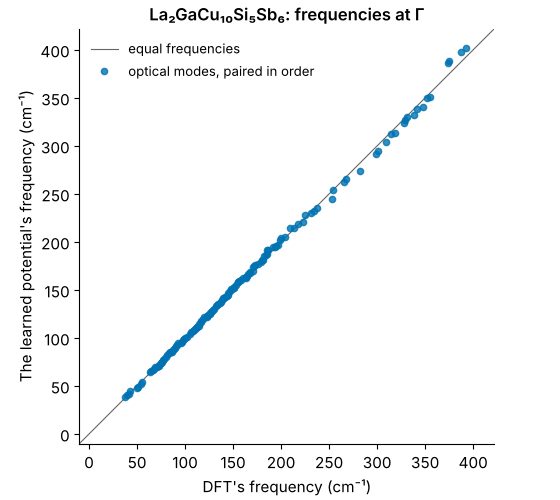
The optical frequencies at Γ of polymorph F1-2 of La2GaCu10Si5Sb6, in the learned potential against DFT, paired in order of frequency and not by symmetry. An imaginary frequency is drawn as negative.


```
Our DFT code, r²SCAN+rVV10, a relaxation of the cell and the atoms: 48 atoms (P1 at rest), 6×5×2 k-points, 500 eV, 20 s on one NVIDIA H100 GPU
Our DFT code, r²SCAN+rVV10, the forces and stress at rest: 48 atoms (P1 at rest), 6×5×2 k-points, 500 eV, 7 s on one NVIDIA H100 GPU
Our DFT code, r²SCAN+rVV10, the forces of a displaced cell: 48 atoms (P1 at rest), 6×5×2 k-points, 500 eV, 6 s (median of 288 runs) on one NVIDIA H100 GPU
Our DFT code, r²SCAN+rVV10, the forces of a frozen mode: 48 atoms (P1 at rest), 6×5×2 k-points, 500 eV, 7 s (median of 4 runs) on one NVIDIA H100 GPU
Our DFT code, r²SCAN+rVV10, the forces of a frozen mode: 48 atoms (P1 at rest), 9×7×3 k-points, 500 eV, 14 s (median of 4 runs) on one NVIDIA H100 GPU
Our DFT code, r²SCAN+rVV10, the forces of a frozen mode: 48 atoms (P1 at rest), 6×5×2 k-points, 650 eV, 8 s (median of 4 runs) on one NVIDIA H100 GPU
```

### Limits

Only Γ was calculated, so these modes say nothing of distortions that enlarge the cell. They are harmonic, at 0 K.

## The vibrations under pressure: polymorph F1-2 of La2GaCu10Si5Sb6

The modes are from r²SCAN+rVV10, in our DFT code. The log of the vibrations tells of the occupations.

Pressure shortens bonds and usually raises their frequencies, and a mode that falls instead may point to a coming distortion. The elastic constants and the atoms' shifts under strain, from strained cells, gave the cell and the atoms for a small pressure of each sign. Each of those cells then had its force constants calculated as the relaxed one had, by displacements of 0.015 Å in r²SCAN+rVV10, in our DFT code.

The relaxed cell was strained in each of the six ways, in both senses, with the atoms held at their fractional places. The stress in GPa, positive in tension, and the forces in eV/Å are from r²SCAN+rVV10 on a mesh of 7×5×2 k-points. Shears are engineering strains, and tensors are listed as xx, yy, zz, yz, xz and xy. Our DFT code returned:

```
strain xx +1%
stress 1.6355 0.6612 0.5757 0.0370 0.0112 -0.0386
Si1 -0.04919 -0.02893 0.02250
Si2 0.06070 0.02838 0.01866
Si3 -0.01906 0.01431 -0.02183
Si4 0.05237 0.01369 -0.01343
Si5 -0.05689 -0.01510 -0.02375
Si6 -0.08104 -0.02935 0.01597
Si7 0.05733 0.03349 0.02625
Si8 0.02585 0.02477 0.00802
Si9 0.04947 0.00970 -0.02526
Si10 -0.06244 -0.01797 -0.01922
Cu1 -0.01431 -0.01435 0.00374
Cu2 -0.01869 -0.00261 0.00758
Cu3 0.00072 -0.00058 -0.00512
Cu4 0.02062 0.03542 0.02914
Cu5 0.02425 -0.02050 -0.01365
Cu6 0.00718 0.02344 0.02178
Cu7 0.00875 0.00276 0.00806
Cu8 0.00252 -0.00107 -0.00395
Cu9 -0.00262 -0.00285 -0.00328
Cu10 -0.00625 0.00932 -0.00446
Cu11 -0.01619 -0.01387 0.00238
Cu12 0.02886 0.03651 0.00081
Cu13 -0.02301 -0.00378 0.00026
Cu14 0.00290 -0.00442 -0.00332
Cu15 0.02413 -0.01125 -0.00912
Cu16 0.00874 0.01645 0.01901
Cu17 0.00406 0.00651 0.01371
Cu18 0.00475 -0.00750 0.02520
Cu19 -0.00128 -0.00592 0.00515
Cu20 -0.00285 0.01190 -0.01573
Ga1 -0.05065 -0.03718 0.00614
Ga2 -0.04798 -0.04550 0.00448
Sb1 -0.04494 0.00055 -0.00764
Sb2 0.03403 0.03797 -0.00951
Sb3 0.00337 -0.02739 -0.00954
Sb4 0.03590 -0.00319 -0.01842
Sb5 0.02145 0.01256 -0.00298
Sb6 -0.02340 -0.01984 0.00664
Sb7 -0.02278 -0.04529 -0.01685
Sb8 0.04069 0.03642 -0.01316
Sb9 -0.00939 -0.03523 -0.00200
Sb10 0.02731 0.01843 -0.00721
Sb11 0.02248 -0.00521 -0.05248
Sb12 -0.04560 0.01048 0.02453
La1 0.00596 0.00842 -0.01568
La2 -0.00764 0.01367 0.02388
La3 0.02725 -0.01206 -0.00366
La4 0.00457 0.00576 0.02738

strain xx -1%
stress -1.8132 -0.5896 -0.5777 0.0036 -0.0562 0.0236
Si1 0.07083 0.02955 -0.01097
Si2 -0.07883 -0.03241 -0.00638
Si3 0.00981 -0.01947 0.03589
Si4 -0.06013 -0.02450 0.02450
Si5 0.06130 0.02985 0.02673
Si6 0.10485 0.03719 -0.00788
Si7 -0.07446 -0.02273 -0.01145
Si8 -0.03685 -0.02429 0.01035
Si9 -0.05478 -0.02744 0.02292
Si10 0.06311 0.02918 0.02652
Cu1 0.01420 0.00486 -0.00891
Cu2 0.02896 0.00415 -0.01261
Cu3 0.00423 -0.00113 0.00165
Cu4 -0.01356 -0.03654 -0.03720
Cu5 -0.04198 0.03169 0.01406
Cu6 -0.00656 -0.02556 -0.02862
Cu7 -0.01427 -0.01522 -0.00471
Cu8 0.00144 -0.00371 -0.00158
Cu9 0.00942 0.00882 0.00136
Cu10 0.01346 -0.00756 0.00654
Cu11 0.01632 0.00243 -0.00825
Cu12 -0.03711 -0.04391 -0.01078
Cu13 0.02764 0.00293 -0.01315
Cu14 0.00421 0.00262 0.00173
Cu15 -0.03113 0.02065 0.00962
Cu16 -0.00748 -0.02577 -0.02251
Cu17 -0.00842 -0.02098 -0.01130
Cu18 -0.00260 0.00599 -0.03313
Cu19 0.00599 0.00734 0.00055
Cu20 0.00110 -0.00247 0.01200
Ga1 0.03744 0.05430 -0.01075
Ga2 0.03710 0.04728 -0.01308
Sb1 0.06166 0.00111 -0.00664
Sb2 -0.03011 -0.04006 0.01032
Sb3 -0.00152 0.02767 0.01187
Sb4 -0.07372 -0.01735 0.03282
Sb5 -0.03250 -0.00814 0.00207
Sb6 0.01931 0.04127 -0.02356
Sb7 0.03181 0.05712 0.01569
Sb8 -0.03019 -0.04231 0.00596
Sb9 -0.00451 0.02414 0.01368
Sb10 -0.02506 -0.00910 0.00967
Sb11 -0.03951 -0.00028 0.07230
Sb12 0.05481 -0.00668 -0.03466
La1 -0.00524 0.00655 -0.02546
La2 0.02197 -0.00348 -0.00951
La3 -0.00576 -0.00273 -0.00071
La4 0.01532 -0.01288 -0.01499

strain yy +1%
stress 0.5860 1.7587 0.7121 0.0044 -0.0271 -0.0008
Si1 0.05366 0.01950 -0.01680
Si2 -0.04682 -0.01381 -0.01620
Si3 -0.03044 -0.03112 0.01949
Si4 -0.05062 -0.02168 0.02625
Si5 0.03693 0.02167 0.01983
Si6 0.04398 0.01441 -0.02312
Si7 -0.04771 -0.01697 -0.00892
Si8 -0.01794 -0.01514 0.02755
Si9 -0.04708 -0.02077 0.02109
Si10 0.03860 0.01548 0.01770
Cu1 -0.00163 0.00047 0.01003
Cu2 0.00652 -0.00568 0.00293
Cu3 -0.01078 -0.00549 0.03221
Cu4 -0.01287 -0.02946 0.00668
Cu5 0.01331 0.04146 -0.01105
Cu6 -0.01907 -0.02641 0.01700
Cu7 -0.00224 -0.01349 -0.02737
Cu8 0.00894 -0.00254 -0.00768
Cu9 0.00216 0.00469 0.00653
Cu10 -0.00886 -0.01821 -0.00984
Cu11 -0.00070 -0.00356 0.00884
Cu12 -0.02848 -0.04020 -0.01011
Cu13 0.00397 -0.00376 -0.00224
Cu14 -0.00537 -0.00105 0.03711
Cu15 0.01993 0.03750 -0.01989
Cu16 -0.01664 -0.02674 0.01459
Cu17 -0.00085 -0.01173 -0.02744
Cu18 0.00417 0.00931 -0.00182
Cu19 0.00520 0.00817 0.00607
Cu20 -0.00234 0.00326 -0.01305
Ga1 0.00572 0.04449 0.03619
Ga2 0.00832 0.03023 0.03418
Sb1 -0.00263 0.05057 -0.01280
Sb2 -0.02340 -0.03335 -0.02504
Sb3 0.02164 0.03124 0.00192
Sb4 0.02149 0.01852 -0.02878
Sb5 0.02864 0.00972 -0.03284
Sb6 0.00619 -0.04878 0.00157
Sb7 0.00810 -0.03408 0.00719
Sb8 -0.01858 -0.03778 -0.02575
Sb9 0.01379 0.03113 0.00371
Sb10 0.03469 0.01277 -0.02736
Sb11 0.02866 0.02806 -0.02770
Sb12 -0.00568 0.05578 -0.00131
La1 -0.00681 0.00387 -0.01989
La2 -0.00212 -0.01181 0.01814
La3 -0.00170 -0.00204 0.00573
La4 -0.00325 -0.01669 0.01445

strain yy -1%
stress -0.6638 -1.7714 -0.7270 0.0390 -0.0150 -0.0306
Si1 -0.04629 -0.02939 0.03623
Si2 0.04270 0.01825 0.03457
Si3 0.02646 0.03443 -0.01073
Si4 0.05692 0.02035 -0.02100
Si5 -0.04628 -0.01563 -0.02450
Si6 -0.03655 -0.01668 0.03945
Si7 0.04354 0.03688 0.02972
Si8 0.01602 0.02588 -0.01237
Si9 0.05538 0.01298 -0.02940
Si10 -0.05182 -0.01291 -0.01742
Cu1 -0.00061 -0.00881 -0.01605
Cu2 0.00081 0.00649 -0.00610
Cu3 0.01426 0.00342 -0.04062
Cu4 0.02430 0.03981 -0.01437
Cu5 -0.03334 -0.03971 0.01162
Cu6 0.02250 0.03165 -0.02437
Cu7 0.00071 0.00384 0.03381
Cu8 -0.00695 -0.00278 0.00168
Cu9 0.00594 0.00128 -0.00960
Cu10 0.01800 0.02063 0.01043
Cu11 -0.00140 -0.00670 -0.01589
Cu12 0.02446 0.04344 0.00067
Cu13 -0.00277 0.00242 -0.00918
Cu14 0.01050 -0.00139 -0.04377
Cu15 -0.02984 -0.03757 0.02053
Cu16 0.02091 0.02419 -0.01864
Cu17 -0.00050 0.00039 0.03244
Cu18 -0.00438 -0.01251 -0.00352
Cu19 0.00012 -0.00750 -0.00107
Cu20 0.00230 0.00435 0.00802
Ga1 -0.02184 -0.03379 -0.04224
Ga2 -0.02203 -0.03364 -0.04468
Sb1 0.01529 -0.05416 0.00149
Sb2 0.03555 0.04111 0.02259
Sb3 -0.02532 -0.03872 0.00396
Sb4 -0.05941 -0.04368 0.04499
Sb5 -0.03823 -0.01261 0.03422
Sb6 -0.01345 0.07136 -0.01630
Sb7 -0.00380 0.04840 -0.01010
Sb8 0.03748 0.04219 0.01570
Sb9 -0.03325 -0.05073 0.01252
Sb10 -0.03130 -0.01033 0.03249
Sb11 -0.04442 -0.03897 0.04743
Sb12 0.00795 -0.05930 -0.00283
La1 0.00873 0.01148 -0.02206
La2 0.01499 0.02295 -0.00373
La3 0.02561 -0.01190 -0.01320
La4 0.02238 0.01121 -0.00084

strain zz +1%
stress 0.5481 0.7570 1.6501 0.0051 -0.0591 -0.0684
Si1 0.02432 0.00615 -0.03166
Si2 -0.04045 -0.01590 0.01055
Si3 -0.03108 -0.01671 0.06979
Si4 -0.00883 -0.00783 0.04080
Si5 0.02774 0.01761 0.00711
Si6 0.04071 0.01262 0.04271
Si7 -0.04643 -0.00523 0.00573
Si8 -0.00074 0.01009 0.08772
Si9 -0.01005 -0.00881 0.03587
Si10 0.03076 0.01317 0.01309
Cu1 -0.00652 -0.00508 0.00662
Cu2 0.02465 0.00869 0.00486
Cu3 0.01514 0.00324 0.02811
Cu4 0.02052 0.00739 -0.02737
Cu5 -0.01305 0.00686 0.01865
Cu6 0.02699 0.00722 -0.04571
Cu7 -0.01329 0.00372 -0.01081
Cu8 0.00293 -0.00424 -0.02657
Cu9 -0.00281 0.00030 0.00421
Cu10 0.00483 0.00245 -0.03229
Cu11 -0.00670 -0.00697 0.00792
Cu12 0.02300 0.00718 -0.05435
Cu13 0.02130 0.00648 0.00655
Cu14 0.01480 0.00321 0.02029
Cu15 -0.00532 -0.00216 0.02191
Cu16 0.02497 0.00732 -0.03930
Cu17 -0.00252 -0.02045 -0.01116
Cu18 -0.00380 0.00076 -0.03718
Cu19 -0.00932 -0.00477 0.01175
Cu20 -0.00338 -0.00104 -0.04003
Ga1 -0.01990 0.00220 -0.01310
Ga2 -0.01746 -0.00479 -0.01544
Sb1 -0.00460 -0.00347 -0.00271
Sb2 -0.03419 -0.01298 0.02678
Sb3 0.01594 0.00576 -0.04666
Sb4 0.02539 0.00591 0.02156
Sb5 0.00268 0.00411 0.00593
Sb6 -0.01740 0.00833 0.04879
Sb7 -0.02025 -0.00279 -0.00044
Sb8 -0.02722 -0.01238 0.01880
Sb9 0.01138 -0.00066 -0.04180
Sb10 0.00947 0.00300 0.00933
Sb11 0.00133 -0.00187 -0.06817
Sb12 -0.00549 -0.00325 0.05797
La1 -0.01398 0.00474 -0.01618
La2 -0.00021 0.00144 -0.03467
La3 -0.00414 -0.01306 -0.00485
La4 0.00028 -0.00552 -0.03297

strain zz -1%
stress -0.6068 -0.6861 -1.7719 0.0393 0.0282 0.0604
Si1 -0.01378 -0.01101 0.05032
Si2 0.03456 0.01787 -0.00144
Si3 0.02716 0.01474 -0.06799
Si4 0.01184 0.00226 -0.03609
Si5 -0.03558 -0.00872 -0.00224
Si6 -0.03204 -0.01146 -0.03819
Si7 0.04139 0.02232 0.00741
Si8 -0.00286 -0.00603 -0.08018
Si9 0.01561 -0.00364 -0.04633
Si10 -0.04213 -0.00790 -0.00379
Cu1 0.00480 -0.00287 -0.01417
Cu2 -0.01914 -0.00886 -0.00506
Cu3 -0.01611 -0.00645 -0.03562
Cu4 -0.01208 -0.00494 0.03053
Cu5 -0.00300 0.00270 -0.02510
Cu6 -0.02957 -0.00929 0.04732
Cu7 0.01470 -0.01442 0.01619
Cu8 -0.00160 -0.00065 0.02094
Cu9 0.01114 0.00492 -0.00392
Cu10 0.00271 -0.00200 0.04105
Cu11 0.00504 -0.00295 -0.01661
Cu12 -0.03079 -0.01133 0.05290
Cu13 -0.02217 -0.00903 -0.01593
Cu14 -0.01293 -0.00664 -0.02484
Cu15 -0.00007 0.01019 -0.02832
Cu16 -0.02657 -0.01674 0.04305
Cu17 0.00409 0.00838 0.01626
Cu18 0.00188 -0.00291 0.03472
Cu19 0.01589 0.00549 -0.00510
Cu20 0.00332 0.00828 0.04252
Ga1 0.00715 0.01276 0.00563
Ga2 0.00731 0.00480 0.00394
Sb1 0.01575 0.00474 -0.01048
Sb2 0.04604 0.01543 -0.03407
Sb3 -0.02037 -0.00738 0.05076
Sb4 -0.06324 -0.02695 -0.01328
Sb5 -0.00775 -0.00090 -0.00320
Sb6 0.01003 0.01073 -0.06940
Sb7 0.02446 0.01146 -0.00189
Sb8 0.04536 0.01052 -0.03335
Sb9 -0.03147 -0.01302 0.05643
Sb10 -0.00118 0.00546 -0.00353
Sb11 -0.01386 -0.00337 0.09158
Sb12 0.00847 0.00813 -0.07024
La1 0.01766 0.01129 -0.02387
La2 0.01306 0.00897 0.05239
La3 0.02914 -0.00084 0.00094
La4 0.01971 -0.00114 0.04936

strain yz +2%
stress 0.0046 -0.0451 -0.0695 1.1100 0.0019 -0.0167
Si1 -0.00428 0.01662 0.01179
Si2 -0.01409 0.00009 -0.00522
Si3 -0.04506 0.02619 -0.02124
Si4 0.00039 -0.01711 -0.00476
Si5 -0.00192 0.02439 0.01466
Si6 -0.00055 -0.00035 0.01764
Si7 -0.00919 0.02060 -0.00372
Si8 -0.00210 0.03310 0.03178
Si9 0.00822 -0.02319 -0.00540
Si10 -0.00793 0.01408 0.00784
Cu1 -0.01985 0.03130 -0.00556
Cu2 0.00172 0.04761 0.00785
Cu3 -0.01160 0.02982 0.01730
Cu4 0.02054 0.00870 0.00968
Cu5 0.00321 -0.04612 0.00180
Cu6 -0.00014 0.06204 0.02654
Cu7 -0.00082 -0.02581 -0.00459
Cu8 -0.01417 -0.00133 -0.00422
Cu9 0.00795 0.01792 -0.00316
Cu10 0.00797 0.01904 -0.00019
Cu11 -0.02443 0.03014 -0.00726
Cu12 0.00817 -0.00793 0.00622
Cu13 -0.00079 0.04532 0.00249
Cu14 -0.01469 0.03543 0.01744
Cu15 -0.00303 -0.04653 -0.01994
Cu16 0.00327 0.04894 0.03490
Cu17 0.01631 -0.01253 -0.02152
Cu18 -0.00482 0.00672 0.00511
Cu19 0.00897 -0.00127 -0.00189
Cu20 -0.00768 0.01424 -0.00352
Ga1 -0.02286 0.04074 -0.01140
Ga2 -0.01984 0.03276 -0.01016
Sb1 -0.00941 0.00458 -0.00695
Sb2 0.03074 -0.10719 -0.01900
Sb3 0.00388 -0.06611 0.00400
Sb4 -0.00809 -0.03874 0.03426
Sb5 0.02808 -0.01050 -0.00044
Sb6 0.04500 0.03359 -0.01961
Sb7 0.00012 0.02169 -0.00515
Sb8 0.03616 -0.10523 -0.02271
Sb9 -0.00464 -0.07935 0.00830
Sb10 0.02921 0.00000 0.00417
Sb11 -0.02838 -0.05349 0.00443
Sb12 -0.00285 0.01017 -0.01664
La1 -0.01123 -0.00595 -0.02632
La2 0.01650 -0.00795 -0.00312
La3 0.00594 0.00505 -0.01017
La4 0.01208 -0.02420 -0.00432

strain yz -2%
stress -0.0635 0.0230 -0.0029 -1.0677 -0.0391 0.0134
Si1 0.01677 -0.02083 0.01063
Si2 0.00752 0.00330 0.02443
Si3 0.03522 -0.03211 0.04038
Si4 -0.00011 0.00916 0.00653
Si5 -0.00307 -0.01627 -0.02218
Si6 0.01283 0.00179 0.00397
Si7 0.00322 -0.00208 0.02664
Si8 -0.00381 -0.03330 -0.00483
Si9 -0.00598 0.00783 -0.00594
Si10 -0.00084 -0.00646 -0.01008
Cu1 0.01433 -0.04579 -0.00172
Cu2 0.00506 -0.04488 -0.01305
Cu3 0.01009 -0.03571 -0.02258
Cu4 -0.01272 -0.00672 -0.01254
Cu5 -0.02308 0.05223 -0.00527
Cu6 0.00059 -0.05905 -0.03090
Cu7 0.00567 0.01676 0.00713
Cu8 0.01255 -0.00659 -0.00646
Cu9 0.00473 -0.00768 0.00901
Cu10 0.00588 -0.01099 0.00177
Cu11 0.01848 -0.04623 -0.00119
Cu12 -0.01714 0.00328 -0.01224
Cu13 0.00175 -0.04517 -0.01705
Cu14 0.01547 -0.04160 -0.02096
Cu15 -0.00559 0.05139 0.01588
Cu16 -0.00234 -0.05323 -0.03749
Cu17 -0.01342 0.00695 0.02424
Cu18 0.00059 -0.01221 -0.01558
Cu19 0.00099 0.00652 0.01542
Cu20 0.01163 -0.00140 -0.00015
Ga1 0.00533 -0.03583 0.00810
Ga2 0.00527 -0.04279 0.00271
Sb1 0.01703 -0.00213 -0.01497
Sb2 -0.01561 0.11946 0.02078
Sb3 -0.00594 0.06365 -0.01537
Sb4 -0.03046 0.01034 -0.01743
Sb5 -0.03180 0.01518 0.01121
Sb6 -0.05124 -0.01208 -0.00543
Sb7 0.00351 -0.01085 -0.00573
Sb8 -0.01651 0.11518 0.01512
Sb9 -0.01352 0.06331 -0.01180
Sb10 -0.02172 0.00838 0.01098
Sb11 0.00979 0.04077 0.01963
Sb12 0.00680 -0.00329 -0.00367
La1 0.01429 0.02132 -0.01375
La2 -0.00002 0.02054 0.02539
La3 0.02002 -0.02058 0.00193
La4 0.00952 0.01849 0.02645

strain xz +2%
stress 0.0035 0.0193 -0.1128 0.0388 1.0925 0.0387
Si1 -0.00071 -0.01241 0.00137
Si2 -0.02383 -0.01124 -0.03519
Si3 -0.05843 -0.03612 -0.04329
Si4 0.00095 -0.00293 0.00014
Si5 0.00649 0.00483 0.03618
Si6 -0.01682 -0.00643 0.02894
Si7 -0.01433 0.00280 -0.03523
Si8 0.01522 -0.00199 0.00714
Si9 -0.00648 0.00276 -0.00739
Si10 0.00677 0.00053 0.04503
Cu1 -0.00999 -0.02149 -0.01149
Cu2 0.04530 -0.00289 0.02571
Cu3 0.00059 -0.01189 0.05812
Cu4 0.05314 0.01666 0.02204
Cu5 -0.03548 0.01503 -0.01577
Cu6 0.05766 -0.00346 0.08891
Cu7 0.00152 -0.01345 -0.04914
Cu8 -0.03536 -0.01379 0.00939
Cu9 0.01774 0.00017 -0.01605
Cu10 0.00330 0.00002 0.00215
Cu11 -0.01092 -0.02348 -0.01062
Cu12 0.01074 0.00773 0.02711
Cu13 0.04215 -0.00433 0.02341
Cu14 0.00499 -0.01492 0.05337
Cu15 -0.03385 0.01127 -0.00882
Cu16 0.04901 -0.00475 0.08092
Cu17 0.00462 0.00952 -0.04054
Cu18 0.01344 -0.00161 0.02076
Cu19 0.01565 0.00568 -0.01947
Cu20 -0.00841 -0.00912 -0.01492
Ga1 0.00315 -0.00885 -0.02775
Ga2 0.00326 -0.00266 -0.02601
Sb1 0.00343 -0.02147 0.02204
Sb2 -0.04256 0.02573 -0.05834
Sb3 -0.05814 0.00636 0.02612
Sb4 -0.02701 0.00154 0.07368
Sb5 0.05180 0.02905 -0.01579
Sb6 0.05233 0.03652 -0.03674
Sb7 -0.02294 0.00931 -0.00423
Sb8 -0.03774 0.02220 -0.05250
Sb9 -0.06450 0.00071 0.03372
Sb10 0.06394 0.02519 -0.00926
Sb11 -0.08469 -0.01770 -0.00233
Sb12 0.07520 0.01755 -0.02293
La1 -0.01118 0.00347 -0.03801
La2 -0.00285 0.01016 -0.03378
La3 -0.00831 -0.02050 -0.02263
La4 0.01215 0.00268 -0.02804

strain xz -2%
stress -0.1319 0.0446 0.0610 -0.0046 -1.1308 -0.0470
Si1 0.01137 0.00733 0.01247
Si2 0.01550 0.01132 0.05076
Si3 0.05251 0.03582 0.06003
Si4 0.00171 -0.00040 0.00766
Si5 -0.01327 0.00589 -0.03531
Si6 0.02986 0.00975 -0.01885
Si7 0.00770 0.01174 0.05225
Si8 -0.02601 0.00648 0.01226
Si9 0.01187 -0.01345 0.00227
Si10 -0.01717 0.00683 -0.03978
Cu1 0.00344 0.01764 0.00796
Cu2 -0.03986 0.00040 -0.03423
Cu3 -0.00221 0.01049 -0.05631
Cu4 -0.05283 -0.01714 -0.03084
Cu5 0.02103 -0.00283 0.01548
Cu6 -0.06181 -0.00341 -0.10325
Cu7 0.00132 0.00043 0.04801
Cu8 0.03550 0.01134 -0.01407
Cu9 -0.00533 0.00256 0.01928
Cu10 0.00985 -0.00178 -0.00171
Cu11 0.00487 0.01765 0.00615
Cu12 -0.03098 -0.01510 -0.04429
Cu13 -0.04306 -0.00042 -0.03987
Cu14 -0.00469 0.01348 -0.04875
Cu15 0.03055 0.00088 0.00915
Cu16 -0.05181 -0.00936 -0.09192
Cu17 -0.00137 -0.02512 0.03652
Cu18 -0.01592 0.00263 -0.02635
Cu19 -0.00540 -0.00769 0.02792
Cu20 0.01350 0.01362 0.01209
Ga1 -0.01367 0.03208 0.03309
Ga2 -0.01191 0.01067 0.02733
Sb1 0.00905 0.01950 -0.03021
Sb2 0.05644 -0.03153 0.05343
Sb3 0.06096 -0.00394 -0.02765
Sb4 -0.01198 -0.01838 -0.05987
Sb5 -0.06010 -0.02937 0.01015
Sb6 -0.05817 -0.01800 0.01310
Sb7 0.02700 -0.00075 0.00600
Sb8 0.05924 -0.03086 0.03948
Sb9 0.05096 -0.00889 -0.02347
Sb10 -0.05927 -0.02171 0.00779
Sb11 0.07271 0.01671 0.03015
Sb12 -0.07142 -0.01576 0.01046
La1 0.01230 0.01399 -0.00279
La2 0.01951 -0.00030 0.05489
La3 0.02969 0.00607 0.01727
La4 0.00981 -0.00911 0.04614

strain xy +2%
stress -0.1299 0.0470 -0.1279 0.0002 0.0225 1.1212
Si1 -0.09803 -0.01344 0.04271
Si2 0.09679 0.02774 0.03520
Si3 0.04225 -0.03729 -0.03479
Si4 0.08278 0.02828 -0.04329
Si5 -0.09231 -0.02749 -0.03825
Si6 -0.10288 -0.04100 0.04351
Si7 0.09548 0.02833 0.04543
Si8 0.05167 -0.01315 -0.01104
Si9 0.09339 0.02532 -0.03692
Si10 -0.08676 -0.02012 -0.03771
Cu1 -0.01757 -0.00215 -0.00516
Cu2 -0.01070 -0.02044 0.00361
Cu3 0.01007 0.00122 -0.03621
Cu4 0.07395 -0.04681 0.01691
Cu5 -0.03604 0.06258 0.01410
Cu6 0.05470 -0.03847 -0.00025
Cu7 0.01041 -0.02164 0.02592
Cu8 0.00135 0.00041 0.00121
Cu9 -0.00361 0.00389 -0.00908
Cu10 0.01230 -0.02758 0.00957
Cu11 -0.01869 -0.00020 -0.00977
Cu12 0.08576 -0.04061 0.00575
Cu13 -0.01421 -0.01958 -0.00331
Cu14 0.00375 0.00823 -0.03827
Cu15 -0.05218 0.07753 -0.00826
Cu16 0.04713 -0.03725 0.00413
Cu17 0.02487 -0.02012 0.04194
Cu18 -0.01437 0.01067 0.01929
Cu19 -0.01032 0.01038 -0.00083
Cu20 0.02400 -0.00689 -0.00430
Ga1 -0.09621 0.05144 -0.03221
Ga2 -0.09366 0.04426 -0.02628
Sb1 -0.00373 0.00085 -0.03279
Sb2 0.09394 -0.04302 0.00967
Sb3 -0.05807 0.05413 -0.00162
Sb4 -0.02037 0.02957 0.02072
Sb5 -0.00764 -0.00348 0.02688
Sb6 -0.06966 0.01102 0.02313
Sb7 -0.08088 0.01428 0.01336
Sb8 0.09411 -0.04010 0.00216
Sb9 -0.06329 0.04675 -0.00286
Sb10 -0.00338 0.00302 0.02073
Sb11 -0.03566 0.02467 -0.01998
Sb12 0.01255 -0.02270 -0.00140
La1 0.01036 0.01626 -0.02258
La2 0.02464 -0.01807 0.01811
La3 0.01953 0.00620 -0.00245
La4 0.02440 -0.02543 0.01560

strain xy -2%
stress -0.0049 -0.0128 0.1223 0.0307 -0.0637 -1.1417
Si1 0.10870 0.01494 -0.02486
Si2 -0.10563 -0.02551 -0.01577
Si3 -0.04777 0.02548 0.04338
Si4 -0.07877 -0.03916 0.04665
Si5 0.08454 0.03953 0.03280
Si6 0.11594 0.04535 -0.02867
Si7 -0.10193 -0.01203 -0.02345
Si8 -0.05454 0.00903 0.02361
Si9 -0.08803 -0.04102 0.02764
Si10 0.07738 0.02949 0.03660
Cu1 0.01443 -0.00022 0.00228
Cu2 0.01919 0.02082 -0.00810
Cu3 -0.00615 -0.00112 0.02757
Cu4 -0.06015 0.04481 -0.02558
Cu5 0.01144 -0.04757 -0.01412
Cu6 -0.04869 0.03097 -0.00877
Cu7 -0.00940 0.00600 -0.02225
Cu8 0.00032 -0.00053 -0.00605
Cu9 0.01313 -0.00347 0.00669
Cu10 -0.00402 0.02398 -0.01009
Cu11 0.01591 -0.00413 0.00625
Cu12 -0.08765 0.03622 -0.01664
Cu13 0.01649 0.01777 -0.00923
Cu14 0.00201 -0.00774 0.03154
Cu15 0.03998 -0.06316 0.00973
Cu16 -0.04056 0.02323 -0.00948
Cu17 -0.02288 0.00211 -0.03691
Cu18 0.01293 -0.00651 -0.02464
Cu19 0.01708 -0.01397 0.00559
Cu20 -0.02365 0.00515 -0.00248
Ga1 0.08149 -0.03763 0.02959
Ga2 0.08208 -0.04483 0.01956
Sb1 0.02072 -0.00241 0.01922
Sb2 -0.08275 0.03923 -0.01523
Sb3 0.05678 -0.04468 0.00721
Sb4 -0.01819 -0.04630 -0.00573
Sb5 -0.01038 0.00215 -0.02469
Sb6 0.06078 0.02044 -0.03871
Sb7 0.08043 -0.00200 -0.01431
Sb8 -0.07638 0.03171 -0.01450
Sb9 0.04557 -0.04849 0.01711
Sb10 -0.00232 -0.00172 -0.01307
Sb11 0.01815 -0.02895 0.03749
Sb12 -0.00663 0.03309 -0.00603
La1 -0.00790 -0.00031 -0.01237
La2 -0.00917 0.02664 -0.00081
La3 0.00231 -0.02247 0.00078
La4 -0.00428 0.01780 0.00126
```

### The squeezed cell

Its vectors, as rows in Å, are:

```
 6.1039  -0.0009   0.0035
-2.8024   7.7736   0.0025
-1.2757  -0.4733  18.1377
```

It returned this stress in GPa, positive in tension:

```
-1.1033  -0.0011   0.0044
-0.0011  -1.0971  -0.0015
 0.0044  -0.0015  -1.1033
```

So its pressure is +1.1010 GPa from the relaxed cell's 0.0002, at a volume -1.20% from it. The largest force left on an atom is 2.6 meV/Å. Its displaced cells returned these forces in eV/Å, with the shifts in Å:

```
at rest
Si1 -0.00044 -0.00026 -0.00026
Si2 0.00124 -0.00051 0.00045
Si3 -0.00121 -0.00025 0.00038
Si4 0.00001 -0.00011 0.00002
Si5 0.00014 -0.00019 0.00034
Si6 -0.00121 -0.00073 0.00026
Si7 0.00075 0.00070 0.00000
Si8 0.00022 0.00038 0.00134
Si9 -0.00037 0.00009 -0.00024
Si10 0.00002 -0.00042 0.00046
Cu1 -0.00007 0.00017 -0.00058
Cu2 -0.00001 0.00057 0.00055
Cu3 0.00018 -0.00011 0.00076
Cu4 0.00137 0.00030 0.00124
Cu5 0.00038 -0.00053 0.00005
Cu6 0.00008 -0.00022 0.00000
Cu7 0.00001 0.00082 -0.00072
Cu8 -0.00047 -0.00017 -0.00072
Cu9 -0.00015 -0.00009 -0.00033
Cu10 -0.00019 -0.00040 -0.00044
Cu11 -0.00053 -0.00011 -0.00027
Cu12 0.00039 -0.00005 -0.00126
Cu13 -0.00005 0.00017 0.00049
Cu14 0.00052 -0.00003 0.00098
Cu15 0.00035 0.00003 -0.00004
Cu16 0.00013 0.00018 0.00013
Cu17 -0.00035 0.00063 -0.00053
Cu18 0.00034 -0.00003 -0.00007
Cu19 0.00014 -0.00010 0.00012
Cu20 -0.00096 0.00056 -0.00017
Ga1 -0.00169 -0.00097 0.00043
Ga2 -0.00171 -0.00034 0.00050
Sb1 -0.00082 0.00042 0.00111
Sb2 0.00066 -0.00025 0.00036
Sb3 0.00140 0.00016 -0.00094
Sb4 0.00167 0.00060 -0.00156
Sb5 -0.00036 0.00080 -0.00122
Sb6 -0.00085 -0.00109 0.00115
Sb7 0.00077 -0.00078 0.00096
Sb8 0.00081 -0.00017 0.00046
Sb9 0.00147 0.00007 -0.00045
Sb10 0.00021 0.00081 -0.00120
Sb11 0.00061 0.00070 -0.00242
Sb12 -0.00004 -0.00003 0.00133
La1 -0.00057 -0.00023 0.00065
La2 -0.00056 0.00011 -0.00165
La3 -0.00064 -0.00046 0.00124
La4 -0.00060 0.00038 -0.00073

Si1 moved by 0.01500 0.00000 0.00001
Si1 -0.14113 -0.00038 -0.01466
Si2 0.00297 0.00203 -0.00156
Si3 -0.00127 -0.00031 0.00011
Si4 0.00721 -0.00196 0.00354
Si5 0.00456 -0.00543 0.00778
Si6 0.00286 -0.00416 -0.00196
Si7 0.07880 0.02534 -0.00271
Si8 0.00001 0.00053 0.00127
Si9 -0.00074 0.00206 0.00227
Si10 0.00135 -0.00646 -0.00427
Cu1 0.00026 0.00067 -0.00047
Cu2 0.00004 0.00049 0.00092
Cu3 0.00195 0.00309 -0.00061
Cu4 0.00151 0.00051 0.00134
Cu5 0.00024 -0.00068 0.00027
Cu6 0.00021 -0.00037 0.00008
Cu7 -0.00045 0.00539 -0.00017
Cu8 0.00934 0.00256 0.00362
Cu9 0.00428 0.00270 -0.00403
Cu10 0.00016 -0.00012 0.00006
Cu11 -0.00017 -0.00048 -0.00026
Cu12 0.00075 0.00034 -0.00097
Cu13 -0.00003 0.00059 -0.00003
Cu14 0.00442 -0.00113 -0.00237
Cu15 0.00029 0.00000 0.00012
Cu16 0.00007 0.00048 -0.00025
Cu17 0.02133 -0.02484 0.01286
Cu18 0.00044 0.00029 -0.00004
Cu19 -0.00052 0.00084 0.00055
Cu20 0.00169 0.00067 0.00001
Ga1 -0.00160 -0.00086 0.00060
Ga2 -0.00150 -0.00047 0.00035
Sb1 -0.00138 -0.00038 -0.00160
Sb2 0.00094 -0.00006 0.00101
Sb3 0.00068 0.00039 -0.00147
Sb4 0.00193 0.00077 0.00163
Sb5 0.00032 -0.00009 -0.00072
Sb6 -0.00111 -0.00101 0.00079
Sb7 0.00037 -0.00029 0.00035
Sb8 0.00053 -0.00001 0.00002
Sb9 0.00166 -0.00014 -0.00057
Sb10 0.00003 0.00042 -0.00020
Sb11 -0.00010 -0.00025 -0.00197
Sb12 0.00013 0.00018 0.00098
La1 -0.00005 -0.00001 0.00136
La2 -0.00057 0.00032 -0.00158
La3 -0.00034 -0.00100 0.00117
La4 -0.00035 0.00022 -0.00060

Si1 moved by -0.01500 0.00000 -0.00001
Si1 0.14388 0.00296 0.01306
Si2 -0.00050 -0.00301 0.00242
Si3 -0.00115 -0.00019 0.00065
Si4 -0.00730 0.00174 -0.00349
Si5 -0.00413 0.00513 -0.00710
Si6 -0.00528 0.00265 0.00243
Si7 -0.08221 -0.02610 0.00287
Si8 0.00043 0.00023 0.00141
Si9 0.00003 -0.00184 -0.00273
Si10 -0.00154 0.00566 0.00534
Cu1 -0.00041 -0.00033 -0.00068
Cu2 -0.00006 0.00064 0.00020
Cu3 -0.00167 -0.00333 0.00215
Cu4 0.00125 0.00008 0.00116
Cu5 0.00051 -0.00039 -0.00016
Cu6 -0.00006 -0.00008 -0.00007
Cu7 0.00034 -0.00405 -0.00137
Cu8 -0.00925 -0.00245 -0.00452
Cu9 -0.00456 -0.00285 0.00326
Cu10 -0.00056 -0.00070 -0.00096
Cu11 -0.00089 0.00025 -0.00029
Cu12 0.00004 -0.00044 -0.00154
Cu13 -0.00006 -0.00026 0.00102
Cu14 -0.00347 0.00106 0.00425
Cu15 0.00041 0.00005 -0.00020
Cu16 0.00018 -0.00013 0.00050
Cu17 -0.02137 0.02490 -0.01337
Cu18 0.00026 -0.00038 -0.00010
Cu19 0.00077 -0.00102 -0.00034
Cu20 -0.00360 0.00046 -0.00032
Ga1 -0.00179 -0.00108 0.00028
Ga2 -0.00193 -0.00021 0.00064
Sb1 -0.00025 0.00122 0.00381
Sb2 0.00038 -0.00045 -0.00028
Sb3 0.00212 -0.00007 -0.00047
Sb4 0.00139 0.00042 -0.00476
Sb5 -0.00101 0.00169 -0.00166
Sb6 -0.00059 -0.00117 0.00150
Sb7 0.00119 -0.00124 0.00155
Sb8 0.00108 -0.00033 0.00089
Sb9 0.00128 0.00028 -0.00034
Sb10 0.00041 0.00122 -0.00217
Sb11 0.00131 0.00163 -0.00288
Sb12 -0.00021 -0.00023 0.00168
La1 -0.00108 -0.00046 -0.00008
La2 -0.00054 -0.00009 -0.00171
La3 -0.00094 0.00009 0.00135
La4 -0.00084 0.00054 -0.00085

Si1 moved by -0.00509 0.01411 0.00000
Si1 0.04506 -0.13101 0.00083
Si2 0.00344 0.00136 0.00079
Si3 -0.00145 -0.00069 0.00020
Si4 -0.00468 0.00098 -0.00123
Si5 -0.00952 0.01731 -0.01921
Si6 -0.00592 0.01425 0.00044
Si7 -0.00263 0.00247 -0.00005
Si8 0.00042 0.00065 0.00156
Si9 0.00197 0.00499 0.00096
Si10 -0.00326 0.01692 0.01756
Cu1 0.00019 0.00030 -0.00105
Cu2 -0.00016 -0.00014 -0.00005
Cu3 0.00130 -0.00020 -0.00068
Cu4 0.00128 0.00025 0.00162
Cu5 0.00035 -0.00044 0.00007
Cu6 0.00003 -0.00040 -0.00021
Cu7 0.00153 0.04170 0.01907
Cu8 -0.00221 0.00071 -0.00091
Cu9 0.00039 -0.00391 -0.00091
Cu10 0.00083 0.00079 0.00037
Cu11 -0.00098 0.00001 0.00008
Cu12 0.00092 0.00015 -0.00130
Cu13 0.00053 -0.00025 0.00100
Cu14 -0.00078 0.00023 0.00237
Cu15 0.00033 0.00002 -0.00011
Cu16 0.00020 0.00006 0.00042
Cu17 -0.02663 0.03104 -0.01915
Cu18 0.00185 0.00050 -0.00017
Cu19 0.00162 -0.00224 0.00091
Cu20 -0.00270 0.00075 -0.00110
Ga1 -0.00150 -0.00045 -0.00025
Ga2 -0.00218 -0.00047 0.00128
Sb1 -0.00193 0.00056 0.00215
Sb2 0.00072 0.00028 0.00058
Sb3 0.00168 -0.00065 -0.00078
Sb4 0.00049 -0.00035 -0.00112
Sb5 -0.00140 0.00470 -0.00112
Sb6 -0.00076 -0.00157 0.00105
Sb7 0.00209 -0.00054 -0.00001
Sb8 0.00124 -0.00175 0.00017
Sb9 0.00147 0.00022 -0.00063
Sb10 0.00000 0.00064 -0.00090
Sb11 0.00176 0.00147 -0.00302
Sb12 0.00010 -0.00019 0.00148
La1 -0.00031 -0.00027 0.00024
La2 -0.00051 0.00025 -0.00195
La3 -0.00159 0.00142 0.00123
La4 -0.00070 0.00055 -0.00050

Si1 moved by 0.00509 -0.01411 0.00000
Si1 -0.04846 0.12961 -0.00109
Si2 -0.00095 -0.00239 0.00014
Si3 -0.00098 0.00018 0.00058
Si4 0.00466 -0.00121 0.00125
Si5 0.00921 -0.01622 0.01849
Si6 0.00353 -0.01570 -0.00003
Si7 0.00461 -0.00087 0.00009
Si8 0.00002 0.00012 0.00112
Si9 -0.00278 -0.00485 -0.00145
Si10 0.00376 -0.01919 -0.01798
Cu1 -0.00034 0.00006 -0.00013
Cu2 0.00015 0.00127 0.00115
Cu3 -0.00097 -0.00004 0.00217
Cu4 0.00147 0.00035 0.00087
Cu5 0.00040 -0.00062 0.00003
Cu6 0.00013 -0.00005 0.00021
Cu7 -0.00116 -0.03737 -0.01926
Cu8 0.00107 -0.00109 -0.00064
Cu9 -0.00067 0.00374 0.00042
Cu10 -0.00120 -0.00160 -0.00125
Cu11 -0.00008 -0.00024 -0.00063
Cu12 -0.00013 -0.00024 -0.00119
Cu13 -0.00063 0.00058 -0.00001
Cu14 0.00184 -0.00026 -0.00042
Cu15 0.00037 0.00004 0.00004
Cu16 0.00005 0.00030 -0.00017
Cu17 0.02801 -0.03172 0.01933
Cu18 -0.00114 -0.00058 0.00005
Cu19 -0.00141 0.00201 -0.00060
Cu20 0.00081 0.00039 0.00076
Ga1 -0.00188 -0.00150 0.00113
Ga2 -0.00126 -0.00020 -0.00028
Sb1 0.00029 0.00028 0.00005
Sb2 0.00058 -0.00077 0.00015
Sb3 0.00111 0.00097 -0.00112
Sb4 0.00283 0.00153 -0.00198
Sb5 0.00067 -0.00311 -0.00130
Sb6 -0.00093 -0.00062 0.00124
Sb7 -0.00055 -0.00102 0.00193
Sb8 0.00037 0.00142 0.00074
Sb9 0.00148 -0.00008 -0.00029
Sb10 0.00045 0.00101 -0.00147
Sb11 -0.00057 -0.00008 -0.00182
Sb12 -0.00017 0.00014 0.00118
La1 -0.00081 -0.00018 0.00106
La2 -0.00060 -0.00003 -0.00135
La3 0.00031 -0.00234 0.00125
La4 -0.00049 0.00023 -0.00097

Si1 moved by -0.00105 -0.00039 0.01496
Si1 -0.00479 -0.00070 -0.07591
Si2 0.00323 0.00017 0.00133
Si3 -0.00150 0.00002 0.00037
Si4 0.00402 0.00033 0.00098
Si5 0.00576 -0.01879 0.01340
Si6 -0.00309 -0.00135 -0.00279
Si7 -0.00665 -0.00185 0.00216
Si8 0.00034 0.00010 0.00072
Si9 0.00311 0.00243 0.00078
Si10 -0.00624 0.01674 0.01282
Cu1 0.00036 -0.00015 -0.00044
Cu2 -0.00002 0.00057 0.00037
Cu3 -0.00102 -0.00239 0.00184
Cu4 0.00157 0.00032 0.00101
Cu5 0.00058 -0.00054 0.00001
Cu6 -0.00005 -0.00009 0.00006
Cu7 0.00002 0.01119 0.00246
Cu8 0.00688 0.00282 0.00492
Cu9 -0.00502 -0.00210 0.01933
Cu10 -0.00042 -0.00019 -0.00046
Cu11 -0.00077 0.00023 -0.00032
Cu12 0.00002 -0.00024 -0.00114
Cu13 -0.00006 0.00008 0.00055
Cu14 -0.00094 0.00133 0.00244
Cu15 0.00036 0.00015 0.00004
Cu16 0.00031 -0.00005 -0.00002
Cu17 0.00696 -0.00708 0.00230
Cu18 -0.00062 -0.00110 0.00068
Cu19 -0.00032 0.00016 0.00038
Cu20 -0.00298 -0.00050 0.00265
Ga1 -0.00116 -0.00094 0.00043
Ga2 -0.00144 -0.00005 0.00021
Sb1 -0.00136 0.00053 0.00152
Sb2 -0.00004 -0.00024 -0.00096
Sb3 0.00134 0.00029 -0.00173
Sb4 0.00133 0.00086 0.00358
Sb5 0.00059 0.00091 -0.00017
Sb6 -0.00040 -0.00094 0.00030
Sb7 -0.00004 -0.00151 0.00148
Sb8 0.00083 -0.00030 -0.00006
Sb9 0.00143 -0.00002 -0.00095
Sb10 0.00271 0.00189 0.00284
Sb11 -0.00057 0.00032 -0.00050
Sb12 0.00025 0.00012 0.00087
La1 -0.00041 -0.00016 0.00056
La2 -0.00039 0.00020 -0.00064
La3 -0.00093 -0.00081 0.00295
La4 -0.00075 0.00030 -0.00029

Si1 moved by 0.00105 0.00039 -0.01496
Si1 0.00267 -0.00033 0.07915
Si2 -0.00070 -0.00119 -0.00039
Si3 -0.00093 -0.00051 0.00038
Si4 -0.00397 -0.00055 -0.00096
Si5 -0.00588 0.01936 -0.01320
Si6 0.00061 -0.00013 0.00332
Si7 0.00850 0.00338 -0.00233
Si8 0.00010 0.00065 0.00194
Si9 -0.00384 -0.00224 -0.00130
Si10 0.00653 -0.01853 -0.01236
Cu1 -0.00052 0.00055 -0.00078
Cu2 0.00000 0.00056 0.00073
Cu3 0.00135 0.00218 -0.00033
Cu4 0.00120 0.00028 0.00148
Cu5 0.00017 -0.00052 0.00009
Cu6 0.00021 -0.00036 -0.00006
Cu7 0.00007 -0.00944 -0.00412
Cu8 -0.00767 -0.00311 -0.00641
Cu9 0.00544 0.00219 -0.02192
Cu10 0.00002 -0.00063 -0.00045
Cu11 -0.00028 -0.00051 -0.00026
Cu12 0.00077 0.00013 -0.00139
Cu13 -0.00003 0.00024 0.00043
Cu14 0.00195 -0.00140 -0.00053
Cu15 0.00034 -0.00009 -0.00012
Cu16 -0.00005 0.00041 0.00026
Cu17 -0.00756 0.00832 -0.00358
Cu18 0.00132 0.00104 -0.00083
Cu19 0.00057 -0.00037 -0.00011
Cu20 0.00101 0.00161 -0.00298
Ga1 -0.00223 -0.00099 0.00044
Ga2 -0.00199 -0.00064 0.00078
Sb1 -0.00020 0.00027 0.00069
Sb2 0.00138 -0.00026 0.00164
Sb3 0.00145 0.00004 -0.00018
Sb4 0.00199 0.00032 -0.00662
Sb5 -0.00129 0.00068 -0.00227
Sb6 -0.00127 -0.00125 0.00199
Sb7 0.00158 0.00001 0.00041
Sb8 0.00079 -0.00003 0.00094
Sb9 0.00152 0.00016 0.00005
Sb10 -0.00231 -0.00026 -0.00529
Sb11 0.00175 0.00109 -0.00432
Sb12 -0.00032 -0.00017 0.00177
La1 -0.00074 -0.00032 0.00080
La2 -0.00072 0.00002 -0.00264
La3 -0.00036 -0.00013 -0.00042
La4 -0.00043 0.00047 -0.00116

Si2 moved by 0.01500 0.00000 0.00001
Si1 0.00131 0.00269 0.00189
Si2 -0.14919 -0.00893 0.02210
Si3 -0.00116 -0.00043 0.00036
Si4 0.00272 -0.00665 -0.00753
Si5 0.00540 -0.00349 -0.00346
Si6 0.08462 0.02761 -0.00533
Si7 0.00530 -0.00442 0.00185
Si8 0.00026 0.00064 0.00126
Si9 0.00403 -0.00886 0.00639
Si10 -0.00125 0.00192 -0.00102
Cu1 -0.00023 0.00023 -0.00075
Cu2 -0.00012 0.00023 0.00055
Cu3 0.00416 0.00343 0.01239
Cu4 0.00124 0.00047 0.00119
Cu5 0.00039 -0.00050 -0.00005
Cu6 0.00014 -0.00044 0.00031
Cu7 0.01546 0.00638 -0.00778
Cu8 0.00024 0.00418 -0.00172
Cu9 0.00101 0.00256 0.00129
Cu10 0.00037 -0.00033 -0.01177
Cu11 -0.00023 -0.00036 -0.00020
Cu12 0.00355 -0.00002 -0.00013
Cu13 -0.00001 0.00051 0.00051
Cu14 0.00034 0.00120 -0.00038
Cu15 0.00055 0.00004 -0.00035
Cu16 0.00007 0.00036 0.00015
Cu17 -0.00035 0.00095 -0.00065
Cu18 0.01589 -0.01716 -0.01015
Cu19 0.00225 -0.00184 0.00326
Cu20 -0.00105 0.00088 0.00019
Ga1 -0.00163 -0.00108 0.00048
Ga2 -0.00169 -0.00022 0.00035
Sb1 -0.00059 -0.00120 0.00335
Sb2 0.00119 0.00047 -0.00023
Sb3 0.00134 0.00041 -0.00105
Sb4 0.00356 0.00157 -0.00216
Sb5 0.00021 0.00048 -0.00279
Sb6 -0.00104 -0.00131 0.00145
Sb7 0.00051 -0.00007 0.00216
Sb8 0.00070 -0.00036 -0.00016
Sb9 0.00198 0.00027 0.00027
Sb10 0.00083 0.00034 -0.00175
Sb11 0.00132 0.00048 -0.00472
Sb12 0.00013 0.00029 0.00173
La1 -0.00056 -0.00059 0.00141
La2 -0.00053 0.00029 -0.00182
La3 -0.00075 -0.00069 0.00150
La4 -0.00068 0.00008 -0.00044

Si2 moved by -0.01500 0.00000 -0.00001
Si1 -0.00216 -0.00322 -0.00244
Si2 0.14765 0.00499 -0.02120
Si3 -0.00126 -0.00008 0.00040
Si4 -0.00284 0.00651 0.00763
Si5 -0.00508 0.00312 0.00416
Si6 -0.08180 -0.02679 0.00531
Si7 -0.00380 0.00587 -0.00187
Si8 0.00017 0.00013 0.00141
Si9 -0.00450 0.00910 -0.00683
Si10 0.00127 -0.00278 0.00195
Cu1 0.00007 0.00011 -0.00041
Cu2 0.00011 0.00091 0.00056
Cu3 -0.00369 -0.00367 -0.01110
Cu4 0.00151 0.00013 0.00129
Cu5 0.00036 -0.00057 0.00015
Cu6 0.00001 -0.00001 -0.00030
Cu7 -0.01682 -0.00532 0.00693
Cu8 -0.00109 -0.00432 0.00022
Cu9 -0.00128 -0.00271 -0.00193
Cu10 -0.00052 -0.00043 0.01063
Cu11 -0.00083 0.00014 -0.00033
Cu12 -0.00283 -0.00009 -0.00241
Cu13 -0.00008 -0.00017 0.00049
Cu14 0.00072 -0.00128 0.00229
Cu15 0.00015 0.00001 0.00029
Cu16 0.00018 0.00000 0.00011
Cu17 -0.00035 0.00032 -0.00040
Cu18 -0.01566 0.01791 0.01046
Cu19 -0.00193 0.00164 -0.00308
Cu20 -0.00087 0.00025 -0.00052
Ga1 -0.00175 -0.00086 0.00039
Ga2 -0.00174 -0.00044 0.00065
Sb1 -0.00105 0.00201 -0.00107
Sb2 0.00013 -0.00095 0.00096
Sb3 0.00145 -0.00009 -0.00085
Sb4 -0.00024 -0.00039 -0.00101
Sb5 -0.00094 0.00111 0.00037
Sb6 -0.00066 -0.00088 0.00086
Sb7 0.00100 -0.00147 -0.00021
Sb8 0.00092 0.00002 0.00108
Sb9 0.00097 -0.00013 -0.00122
Sb10 -0.00041 0.00128 -0.00060
Sb11 -0.00011 0.00092 -0.00014
Sb12 -0.00020 -0.00034 0.00091
La1 -0.00056 0.00014 -0.00010
La2 -0.00058 -0.00006 -0.00148
La3 -0.00051 -0.00024 0.00100
La4 -0.00052 0.00068 -0.00102

Si2 moved by -0.00509 0.01411 0.00000
Si1 0.00135 0.00149 -0.00012
Si2 0.04607 -0.12068 -0.00272
Si3 -0.00113 -0.00024 0.00007
Si4 -0.00952 0.02377 0.02204
Si5 -0.00411 0.00125 0.00220
Si6 -0.00418 0.00071 0.00015
Si7 -0.00559 0.02014 -0.00028
Si8 0.00013 0.00022 0.00159
Si9 -0.00848 0.02341 -0.02194
Si10 0.00277 0.00420 -0.00115
Cu1 -0.00060 0.00054 -0.00029
Cu2 -0.00004 0.00023 0.00117
Cu3 0.00168 -0.00650 0.00145
Cu4 0.00143 0.00041 0.00139
Cu5 0.00038 -0.00058 0.00005
Cu6 0.00005 -0.00029 0.00008
Cu7 -0.00114 -0.00037 -0.00015
Cu8 0.00068 0.02525 -0.01370
Cu9 0.00030 -0.00036 -0.00026
Cu10 -0.00055 -0.00054 -0.00019
Cu11 -0.00018 0.00009 -0.00055
Cu12 -0.00058 -0.00046 -0.00056
Cu13 0.00022 0.00000 -0.00011
Cu14 0.00220 -0.00265 0.00034
Cu15 0.00038 0.00002 0.00004
Cu16 0.00016 0.00031 0.00001
Cu17 0.00095 0.00133 -0.00083
Cu18 -0.01949 0.02325 0.01588
Cu19 -0.00066 0.00052 0.00004
Cu20 -0.00012 -0.00085 -0.00020
Ga1 -0.00148 -0.00111 0.00031
Ga2 -0.00194 -0.00018 0.00068
Sb1 -0.00332 0.00101 -0.00102
Sb2 0.00050 -0.00090 0.00049
Sb3 0.00113 0.00062 -0.00065
Sb4 0.00191 0.00058 -0.00568
Sb5 -0.00047 0.00045 -0.00185
Sb6 -0.00086 -0.00075 0.00116
Sb7 0.00250 0.00151 0.00295
Sb8 0.00124 -0.00023 0.00060
Sb9 0.00184 -0.00052 -0.00058
Sb10 -0.00073 0.00391 -0.00103
Sb11 0.00038 0.00080 0.00030
Sb12 -0.00012 -0.00017 0.00119
La1 -0.00089 0.00097 0.00056
La2 -0.00060 0.00001 -0.00125
La3 -0.00094 -0.00007 0.00167
La4 -0.00054 0.00049 -0.00130

Si2 moved by 0.00509 -0.01411 0.00000
Si1 -0.00221 -0.00197 -0.00041
Si2 -0.04154 0.12036 0.00470
Si3 -0.00130 -0.00027 0.00070
Si4 0.01013 -0.02597 -0.02363
Si5 0.00441 -0.00164 -0.00153
Si6 0.00124 -0.00239 0.00046
Si7 0.00701 -0.01875 0.00016
Si8 0.00031 0.00054 0.00109
Si9 0.00695 -0.02147 0.01996
Si10 -0.00264 -0.00500 0.00205
Cu1 0.00046 -0.00019 -0.00087
Cu2 0.00003 0.00092 -0.00006
Cu3 -0.00126 0.00630 0.00045
Cu4 0.00133 0.00018 0.00108
Cu5 0.00037 -0.00048 0.00005
Cu6 0.00011 -0.00015 -0.00008
Cu7 0.00149 0.00212 -0.00144
Cu8 -0.00191 -0.02746 0.01325
Cu9 -0.00058 0.00019 -0.00042
Cu10 0.00018 -0.00028 -0.00091
Cu11 -0.00088 -0.00030 0.00001
Cu12 0.00136 0.00036 -0.00195
Cu13 -0.00032 0.00033 0.00108
Cu14 -0.00109 0.00262 0.00170
Cu15 0.00032 0.00003 -0.00011
Cu16 0.00009 0.00005 0.00024
Cu17 -0.00165 -0.00007 -0.00022
Cu18 0.01867 -0.02189 -0.01493
Cu19 0.00090 -0.00072 0.00021
Cu20 -0.00179 0.00198 -0.00012
Ga1 -0.00190 -0.00084 0.00056
Ga2 -0.00149 -0.00049 0.00032
Sb1 0.00169 -0.00013 0.00318
Sb2 0.00081 0.00041 0.00023
Sb3 0.00167 -0.00030 -0.00123
Sb4 0.00142 0.00060 0.00260
Sb5 -0.00028 0.00113 -0.00058
Sb6 -0.00085 -0.00144 0.00114
Sb7 -0.00097 -0.00309 -0.00108
Sb8 0.00038 -0.00011 0.00032
Sb9 0.00109 0.00066 -0.00033
Sb10 0.00112 -0.00229 -0.00134
Sb11 0.00083 0.00060 -0.00512
Sb12 0.00005 0.00012 0.00146
La1 -0.00026 -0.00144 0.00075
La2 -0.00051 0.00021 -0.00205
La3 -0.00035 -0.00086 0.00082
La4 -0.00066 0.00028 -0.00016

Si2 moved by -0.00105 -0.00039 0.01496
Si1 -0.00262 -0.00091 0.00028
Si2 0.03474 0.00775 -0.13885
Si3 -0.00125 -0.00051 0.00051
Si4 -0.00690 0.02310 0.01574
Si5 -0.00334 0.00048 0.00230
Si6 -0.01357 -0.00548 0.00066
Si7 0.00249 0.00118 -0.00624
Si8 0.00027 0.00073 0.00151
Si9 0.00770 -0.02072 0.01497
Si10 -0.00125 -0.00302 0.00236
Cu1 -0.00081 0.00005 -0.00089
Cu2 0.00011 0.00058 0.00035
Cu3 0.00946 0.00344 0.03137
Cu4 0.00138 0.00023 0.00091
Cu5 0.00042 -0.00052 0.00009
Cu6 0.00011 -0.00031 -0.00022
Cu7 -0.01169 -0.00360 0.00304
Cu8 -0.00093 -0.01191 0.00336
Cu9 0.00039 0.00150 0.00028
Cu10 -0.00588 -0.00251 0.04113
Cu11 -0.00044 -0.00021 0.00005
Cu12 0.00097 0.00078 0.00076
Cu13 0.00027 0.00026 0.00033
Cu14 0.00053 -0.00046 0.00178
Cu15 0.00028 0.00001 -0.00001
Cu16 0.00010 0.00031 0.00012
Cu17 0.00060 0.00155 0.00021
Cu18 -0.00964 0.00992 0.00364
Cu19 0.00115 -0.00109 0.00072
Cu20 -0.00114 0.00089 -0.00021
Ga1 -0.00203 -0.00085 0.00027
Ga2 -0.00190 -0.00068 0.00077
Sb1 0.00354 -0.00187 0.00294
Sb2 0.00044 0.00016 0.00162
Sb3 0.00143 -0.00007 -0.00066
Sb4 -0.00110 -0.00292 0.00366
Sb5 -0.00190 -0.00021 0.00343
Sb6 -0.00057 -0.00111 0.00069
Sb7 0.00304 0.00376 0.00275
Sb8 0.00092 -0.00052 0.00032
Sb9 0.00178 0.00034 -0.00131
Sb10 -0.00101 0.00078 0.00035
Sb11 -0.00123 0.00196 0.00192
Sb12 -0.00049 -0.00018 0.00125
La1 -0.00069 -0.00046 0.00191
La2 -0.00077 0.00012 -0.00176
La3 -0.00033 -0.00015 0.00275
La4 -0.00065 0.00035 -0.00095

Si2 moved by 0.00105 0.00039 -0.01496
Si1 0.00172 0.00040 -0.00078
Si2 -0.02972 -0.00784 0.13955
Si3 -0.00117 0.00000 0.00024
Si4 0.00722 -0.02439 -0.01601
Si5 0.00358 -0.00086 -0.00162
Si6 0.01077 0.00387 -0.00004
Si7 -0.00098 0.00023 0.00621
Si8 0.00017 0.00003 0.00116
Si9 -0.00885 0.02186 -0.01574
Si10 0.00131 0.00217 -0.00144
Cu1 0.00063 0.00028 -0.00027
Cu2 -0.00012 0.00055 0.00074
Cu3 -0.01011 -0.00403 -0.03217
Cu4 0.00137 0.00035 0.00158
Cu5 0.00034 -0.00055 0.00002
Cu6 0.00005 -0.00012 0.00022
Cu7 0.01157 0.00520 -0.00461
Cu8 -0.00007 0.01126 -0.00487
Cu9 -0.00068 -0.00168 -0.00094
Cu10 0.00501 0.00157 -0.03864
Cu11 -0.00064 -0.00002 -0.00057
Cu12 -0.00025 -0.00090 -0.00335
Cu13 -0.00037 0.00007 0.00063
Cu14 0.00053 0.00041 0.00016
Cu15 0.00042 0.00005 -0.00006
Cu16 0.00015 0.00004 0.00013
Cu17 -0.00131 -0.00031 -0.00128
Cu18 0.01009 -0.00975 -0.00389
Cu19 -0.00086 0.00090 -0.00050
Cu20 -0.00078 0.00024 -0.00014
Ga1 -0.00136 -0.00109 0.00060
Ga2 -0.00153 0.00001 0.00022
Sb1 -0.00514 0.00266 -0.00073
Sb2 0.00091 -0.00064 -0.00088
Sb3 0.00139 0.00038 -0.00121
Sb4 0.00439 0.00401 -0.00667
Sb5 0.00124 0.00182 -0.00601
Sb6 -0.00112 -0.00108 0.00162
Sb7 -0.00150 -0.00525 -0.00086
Sb8 0.00071 0.00018 0.00060
Sb9 0.00114 -0.00020 0.00040
Sb10 0.00137 0.00084 -0.00276
Sb11 0.00236 -0.00051 -0.00666
Sb12 0.00041 0.00012 0.00139
La1 -0.00046 -0.00001 -0.00057
La2 -0.00034 0.00010 -0.00155
La3 -0.00093 -0.00077 -0.00014
La4 -0.00055 0.00041 -0.00053

Si3 moved by 0.01500 0.00000 0.00001
Si1 -0.00050 -0.00053 -0.00054
Si2 0.00129 -0.00041 0.00042
Si3 -0.13526 -0.00299 0.00837
Si4 0.00024 -0.00002 -0.00041
Si5 -0.00011 -0.00037 0.00031
Si6 -0.00147 -0.00052 0.00032
Si7 0.00091 0.00057 0.00019
Si8 0.00139 -0.00480 0.00206
Si9 -0.00006 0.00003 -0.00022
Si10 -0.00016 -0.00046 0.00054
Cu1 0.00025 0.00031 -0.00032
Cu2 0.00037 0.00026 0.00153
Cu3 0.00017 -0.00017 0.00093
Cu4 0.03834 0.01238 0.02842
Cu5 0.02628 -0.02482 -0.00900
Cu6 0.00261 0.00178 -0.01401
Cu7 0.00002 0.00076 -0.00060
Cu8 -0.00034 0.00001 -0.00064
Cu9 0.00005 -0.00012 -0.00008
Cu10 0.00012 -0.00020 -0.00074
Cu11 -0.00027 -0.00015 -0.00041
Cu12 0.00041 0.00022 -0.00135
Cu13 0.00044 0.00039 0.00014
Cu14 0.00040 0.00003 0.00113
Cu15 0.00161 0.00595 -0.00311
Cu16 0.00058 0.00092 -0.00011
Cu17 -0.00024 0.00062 -0.00051
Cu18 0.00041 -0.00011 0.00009
Cu19 0.00005 -0.00002 -0.00012
Cu20 -0.00112 0.00000 -0.00031
Ga1 -0.00175 -0.00124 0.00163
Ga2 -0.00173 -0.00032 0.00091
Sb1 -0.00137 0.00087 0.00059
Sb2 0.00056 -0.00072 0.00084
Sb3 0.00441 -0.00231 -0.00698
Sb4 0.00311 0.00080 0.00202
Sb5 0.00031 0.00036 -0.00030
Sb6 0.04497 0.01416 -0.01351
Sb7 0.00115 -0.00184 0.00076
Sb8 0.00045 0.00018 0.00095
Sb9 0.00305 0.00281 -0.00236
Sb10 0.00065 0.00165 -0.00131
Sb11 -0.00022 0.00205 -0.00360
Sb12 0.00386 0.00559 0.00122
La1 -0.00009 -0.00605 -0.00503
La2 0.00745 -0.00640 0.00676
La3 0.00034 -0.00121 0.00210
La4 -0.00152 0.00305 0.00334

Si3 moved by -0.01500 0.00000 -0.00001
Si1 -0.00038 0.00001 0.00005
Si2 0.00119 -0.00062 0.00049
Si3 0.13254 0.00072 -0.00525
Si4 -0.00021 -0.00019 0.00044
Si5 0.00039 0.00000 0.00038
Si6 -0.00095 -0.00095 0.00020
Si7 0.00058 0.00083 -0.00019
Si8 -0.00094 0.00561 0.00060
Si9 -0.00067 0.00016 -0.00028
Si10 0.00020 -0.00039 0.00038
Cu1 -0.00038 0.00004 -0.00084
Cu2 -0.00038 0.00086 -0.00040
Cu3 0.00018 -0.00005 0.00058
Cu4 -0.03741 -0.01266 -0.02772
Cu5 -0.02665 0.02524 0.00966
Cu6 -0.00227 -0.00223 0.01369
Cu7 0.00000 0.00088 -0.00084
Cu8 -0.00060 -0.00035 -0.00080
Cu9 -0.00035 -0.00005 -0.00058
Cu10 -0.00050 -0.00062 -0.00013
Cu11 -0.00080 -0.00007 -0.00012
Cu12 0.00038 -0.00032 -0.00116
Cu13 -0.00054 -0.00005 0.00087
Cu14 0.00063 -0.00008 0.00082
Cu15 -0.00082 -0.00568 0.00300
Cu16 -0.00033 -0.00055 0.00038
Cu17 -0.00046 0.00063 -0.00053
Cu18 0.00029 0.00005 -0.00023
Cu19 0.00022 -0.00018 0.00037
Cu20 -0.00080 0.00113 -0.00003
Ga1 -0.00166 -0.00071 -0.00079
Ga2 -0.00171 -0.00036 0.00011
Sb1 -0.00027 -0.00002 0.00162
Sb2 0.00075 0.00022 -0.00011
Sb3 -0.00157 0.00263 0.00507
Sb4 0.00023 0.00038 -0.00515
Sb5 -0.00105 0.00124 -0.00211
Sb6 -0.04413 -0.01515 0.01472
Sb7 0.00039 0.00029 0.00115
Sb8 0.00120 -0.00051 -0.00006
Sb9 -0.00007 -0.00263 0.00143
Sb10 -0.00024 -0.00003 -0.00108
Sb11 0.00146 -0.00067 -0.00121
Sb12 -0.00391 -0.00565 0.00143
La1 -0.00107 0.00556 0.00630
La2 -0.00809 0.00645 -0.00980
La3 -0.00171 0.00018 0.00048
La4 0.00031 -0.00231 -0.00480

Si3 moved by -0.00509 0.01411 0.00000
Si1 -0.00047 -0.00062 0.00008
Si2 0.00106 -0.00060 0.00021
Si3 0.04349 -0.12136 -0.00028
Si4 0.00009 -0.00009 0.00000
Si5 0.00005 0.00011 0.00023
Si6 -0.00105 -0.00079 0.00001
Si7 0.00074 0.00090 0.00021
Si8 -0.00565 0.01684 0.00075
Si9 -0.00047 0.00012 -0.00015
Si10 -0.00007 -0.00022 0.00061
Cu1 -0.00006 0.00026 -0.00037
Cu2 -0.00013 0.00115 0.00073
Cu3 0.00017 -0.00012 0.00078
Cu4 0.00147 -0.00440 0.00090
Cu5 -0.03090 0.03280 0.01079
Cu6 0.00103 -0.00420 0.00052
Cu7 0.00007 0.00085 -0.00081
Cu8 -0.00057 -0.00013 -0.00077
Cu9 -0.00020 -0.00011 -0.00046
Cu10 -0.00034 -0.00037 -0.00070
Cu11 -0.00057 -0.00007 -0.00041
Cu12 0.00054 -0.00006 -0.00120
Cu13 -0.00028 0.00059 0.00040
Cu14 0.00057 -0.00002 0.00094
Cu15 0.00333 0.04250 -0.01058
Cu16 0.00069 -0.00022 -0.00001
Cu17 -0.00055 0.00069 -0.00036
Cu18 0.00039 0.00000 0.00001
Cu19 0.00020 -0.00006 0.00020
Cu20 -0.00090 0.00091 -0.00002
Ga1 -0.00175 -0.00095 0.00030
Ga2 -0.00185 0.00009 0.00041
Sb1 -0.00037 0.00010 0.00119
Sb2 0.00075 0.00026 0.00034
Sb3 0.00010 0.00053 0.00272
Sb4 0.00134 0.00028 -0.00116
Sb5 -0.00042 0.00083 -0.00149
Sb6 -0.00204 0.00104 -0.00180
Sb7 0.00002 0.00063 0.00129
Sb8 0.00086 -0.00060 0.00048
Sb9 0.00154 0.00225 -0.00402
Sb10 -0.00003 0.00115 -0.00105
Sb11 0.00061 0.00069 -0.00224
Sb12 0.00326 0.00039 0.00187
La1 -0.00618 0.00726 0.01156
La2 -0.00935 0.00374 -0.00705
La3 -0.00137 0.00930 -0.00702
La4 0.00322 0.00875 0.00443

Si3 moved by 0.00509 -0.01411 0.00000
Si1 -0.00040 0.00011 -0.00059
Si2 0.00143 -0.00043 0.00070
Si3 -0.04382 0.12177 -0.00007
Si4 -0.00007 -0.00012 0.00003
Si5 0.00023 -0.00048 0.00045
Si6 -0.00138 -0.00068 0.00051
Si7 0.00075 0.00050 -0.00021
Si8 0.00612 -0.01606 0.00191
Si9 -0.00026 0.00006 -0.00034
Si10 0.00011 -0.00062 0.00030
Cu1 -0.00008 0.00008 -0.00078
Cu2 0.00012 -0.00001 0.00038
Cu3 0.00019 -0.00009 0.00073
Cu4 0.00170 0.00511 0.00187
Cu5 0.02925 -0.03198 -0.00988
Cu6 -0.00077 0.00377 -0.00120
Cu7 -0.00006 0.00079 -0.00063
Cu8 -0.00037 -0.00020 -0.00067
Cu9 -0.00010 -0.00006 -0.00019
Cu10 -0.00005 -0.00045 -0.00019
Cu11 -0.00049 -0.00015 -0.00012
Cu12 0.00025 -0.00003 -0.00132
Cu13 0.00019 -0.00025 0.00060
Cu14 0.00047 -0.00003 0.00101
Cu15 -0.00330 -0.04538 0.01137
Cu16 -0.00043 0.00057 0.00028
Cu17 -0.00014 0.00056 -0.00070
Cu18 0.00029 -0.00007 -0.00014
Cu19 0.00008 -0.00014 0.00005
Cu20 -0.00102 0.00022 -0.00033
Ga1 -0.00165 -0.00100 0.00056
Ga2 -0.00158 -0.00076 0.00060
Sb1 -0.00129 0.00076 0.00102
Sb2 0.00057 -0.00075 0.00039
Sb3 0.00271 -0.00021 -0.00461
Sb4 0.00202 0.00092 -0.00191
Sb5 -0.00032 0.00077 -0.00093
Sb6 0.00013 -0.00341 0.00421
Sb7 0.00150 -0.00219 0.00065
Sb8 0.00078 0.00027 0.00043
Sb9 0.00139 -0.00213 0.00311
Sb10 0.00043 0.00047 -0.00132
Sb11 0.00061 0.00069 -0.00260
Sb12 -0.00336 -0.00042 0.00078
La1 0.00524 -0.00791 -0.01066
La2 0.00860 -0.00357 0.00394
La3 0.00007 -0.01003 0.00919
La4 -0.00430 -0.00776 -0.00567

Si3 moved by -0.00105 -0.00039 0.01496
Si1 -0.00070 -0.00052 -0.00026
Si2 0.00122 -0.00086 0.00059
Si3 0.01573 0.00594 -0.16652
Si4 0.00024 0.00010 0.00000
Si5 -0.00002 -0.00040 0.00071
Si6 -0.00129 -0.00063 0.00003
Si7 0.00073 0.00108 0.00012
Si8 0.00181 0.00020 0.00161
Si9 -0.00027 0.00005 -0.00062
Si10 -0.00004 -0.00026 0.00061
Cu1 -0.00019 0.00005 -0.00034
Cu2 0.00076 0.00114 -0.00129
Cu3 0.00033 -0.00012 0.00070
Cu4 0.02384 0.00874 0.02001
Cu5 -0.01255 0.00770 -0.00131
Cu6 -0.01306 -0.00438 0.08090
Cu7 -0.00001 0.00093 -0.00073
Cu8 -0.00032 -0.00006 -0.00134
Cu9 -0.00021 -0.00030 0.00018
Cu10 0.00024 -0.00033 -0.00050
Cu11 -0.00046 -0.00009 -0.00006
Cu12 0.00032 0.00008 -0.00103
Cu13 -0.00013 -0.00034 0.00163
Cu14 0.00039 -0.00008 0.00095
Cu15 -0.00328 -0.01413 0.00079
Cu16 0.00026 0.00000 0.00051
Cu17 -0.00023 0.00052 -0.00085
Cu18 0.00015 -0.00018 -0.00001
Cu19 0.00011 -0.00003 0.00018
Cu20 -0.00105 0.00044 -0.00002
Ga1 0.00051 -0.00018 0.00675
Ga2 -0.00174 -0.00044 0.00089
Sb1 -0.00095 0.00059 0.00141
Sb2 0.00048 -0.00047 0.00029
Sb3 -0.00326 0.00269 0.00478
Sb4 0.00411 0.00162 0.00533
Sb5 -0.00073 0.00165 -0.00120
Sb6 -0.01896 -0.01134 0.01053
Sb7 0.00075 -0.00117 0.00253
Sb8 0.00163 0.00057 -0.00006
Sb9 0.00024 -0.00435 0.00536
Sb10 0.00062 -0.00012 -0.00140
Sb11 0.00119 0.00024 -0.00131
Sb12 -0.00052 0.00044 0.00136
La1 -0.00617 0.01136 0.01522
La2 0.00724 -0.00265 0.00062
La3 0.00022 -0.00908 0.01328
La4 0.00302 0.00641 0.00097

Si3 moved by 0.00105 0.00039 -0.01496
Si1 -0.00017 0.00001 -0.00023
Si2 0.00126 -0.00017 0.00032
Si3 -0.01694 -0.00594 0.16288
Si4 -0.00023 -0.00031 0.00003
Si5 0.00031 0.00003 -0.00003
Si6 -0.00113 -0.00084 0.00050
Si7 0.00077 0.00031 -0.00013
Si8 -0.00140 0.00054 0.00106
Si9 -0.00047 0.00012 0.00012
Si10 0.00008 -0.00058 0.00031
Cu1 0.00005 0.00029 -0.00080
Cu2 -0.00079 -0.00001 0.00247
Cu3 0.00004 -0.00010 0.00081
Cu4 -0.02209 -0.00848 -0.01776
Cu5 0.01335 -0.00883 0.00119
Cu6 0.01205 0.00355 -0.07528
Cu7 0.00003 0.00070 -0.00070
Cu8 -0.00062 -0.00027 -0.00009
Cu9 -0.00009 0.00013 -0.00084
Cu10 -0.00063 -0.00048 -0.00039
Cu11 -0.00060 -0.00012 -0.00047
Cu12 0.00047 -0.00017 -0.00150
Cu13 0.00003 0.00067 -0.00063
Cu14 0.00064 0.00002 0.00099
Cu15 0.00393 0.01426 -0.00111
Cu16 0.00000 0.00036 -0.00025
Cu17 -0.00046 0.00074 -0.00019
Cu18 0.00053 0.00011 -0.00013
Cu19 0.00016 -0.00017 0.00007
Cu20 -0.00087 0.00070 -0.00034
Ga1 -0.00386 -0.00174 -0.00576
Ga2 -0.00171 -0.00025 0.00012
Sb1 -0.00071 0.00027 0.00080
Sb2 0.00084 -0.00003 0.00045
Sb3 0.00602 -0.00234 -0.00663
Sb4 -0.00079 -0.00043 -0.00845
Sb5 -0.00002 -0.00005 -0.00118
Sb6 0.01787 0.00936 -0.00820
Sb7 0.00078 -0.00038 -0.00064
Sb8 0.00001 -0.00089 0.00095
Sb9 0.00269 0.00445 -0.00622
Sb10 -0.00022 0.00173 -0.00096
Sb11 0.00002 0.00111 -0.00351
Sb12 0.00051 -0.00045 0.00132
La1 0.00529 -0.01232 -0.01440
La2 -0.00817 0.00283 -0.00395
La3 -0.00162 0.00858 -0.01117
La4 -0.00412 -0.00551 -0.00246

Si4 moved by 0.01500 0.00000 0.00001
Si1 0.00688 -0.00261 0.00419
Si2 0.00415 -0.00993 -0.00675
Si3 -0.00100 -0.00009 0.00063
Si4 -0.13942 0.00024 -0.00886
Si5 0.07604 0.02373 -0.00314
Si6 -0.00175 0.00231 0.00377
Si7 0.00521 -0.00558 0.00925
Si8 0.00044 0.00017 0.00127
Si9 0.00332 -0.00338 -0.00168
Si10 0.00221 0.00189 -0.00152
Cu1 0.00223 0.00049 -0.00113
Cu2 -0.00024 0.00076 0.00098
Cu3 0.01914 -0.02139 0.01196
Cu4 0.00133 0.00031 0.00089
Cu5 0.00039 -0.00048 -0.00010
Cu6 0.00011 -0.00004 0.00007
Cu7 0.00445 -0.00035 -0.00347
Cu8 0.00320 0.00294 -0.00551
Cu9 0.01057 0.00295 0.00428
Cu10 0.00015 -0.00086 -0.00083
Cu11 -0.00003 0.00018 0.00030
Cu12 0.00075 -0.00034 -0.00187
Cu13 0.00036 -0.00041 0.00019
Cu14 0.00121 0.00533 0.00096
Cu15 0.00043 0.00003 0.00005
Cu16 0.00046 0.00003 0.00011
Cu17 0.00142 0.00378 -0.00184
Cu18 0.00019 0.00109 0.00086
Cu19 -0.00009 0.00041 0.00040
Cu20 -0.00048 0.00110 -0.00028
Ga1 -0.00146 -0.00090 -0.00002
Ga2 -0.00172 -0.00045 0.00020
Sb1 -0.00059 -0.00042 0.00127
Sb2 0.00195 -0.00004 0.00370
Sb3 0.00135 0.00001 -0.00104
Sb4 0.00115 0.00025 -0.00047
Sb5 -0.00138 0.00182 -0.00316
Sb6 -0.00091 -0.00097 0.00120
Sb7 0.00161 -0.00059 0.00116
Sb8 0.00073 -0.00050 0.00137
Sb9 0.00145 -0.00002 0.00014
Sb10 -0.00187 -0.00044 -0.00438
Sb11 0.00010 0.00060 -0.00239
Sb12 0.00000 -0.00012 0.00169
La1 -0.00040 -0.00027 0.00027
La2 -0.00038 0.00028 -0.00172
La3 -0.00049 -0.00032 0.00033
La4 -0.00075 -0.00018 -0.00132

Si4 moved by -0.01500 0.00000 -0.00001
Si1 -0.00763 0.00209 -0.00472
Si2 -0.00140 0.00891 0.00750
Si3 -0.00144 -0.00041 0.00013
Si4 0.13585 -0.00326 0.01021
Si5 -0.07099 -0.02206 0.00351
Si6 -0.00068 -0.00379 -0.00328
Si7 -0.00386 0.00686 -0.00926
Si8 0.00001 0.00058 0.00141
Si9 -0.00407 0.00361 0.00125
Si10 -0.00216 -0.00277 0.00248
Cu1 -0.00237 -0.00013 -0.00006
Cu2 0.00023 0.00037 0.00012
Cu3 -0.01938 0.02221 -0.01096
Cu4 0.00142 0.00028 0.00158
Cu5 0.00037 -0.00058 0.00020
Cu6 0.00005 -0.00040 -0.00007
Cu7 -0.00436 0.00200 0.00210
Cu8 -0.00415 -0.00330 0.00417
Cu9 -0.01197 -0.00359 -0.00552
Cu10 -0.00053 0.00005 -0.00005
Cu11 -0.00102 -0.00038 -0.00082
Cu12 0.00005 0.00024 -0.00065
Cu13 -0.00044 0.00073 0.00077
Cu14 -0.00003 -0.00506 0.00110
Cu15 0.00027 0.00002 -0.00012
Cu16 -0.00021 0.00032 0.00014
Cu17 -0.00206 -0.00251 0.00077
Cu18 0.00053 -0.00117 -0.00097
Cu19 0.00038 -0.00059 -0.00015
Cu20 -0.00142 0.00004 -0.00007
Ga1 -0.00193 -0.00104 0.00090
Ga2 -0.00171 -0.00023 0.00082
Sb1 -0.00107 0.00126 0.00094
Sb2 -0.00056 -0.00046 -0.00295
Sb3 0.00144 0.00032 -0.00085
Sb4 0.00220 0.00095 -0.00266
Sb5 0.00061 -0.00028 0.00078
Sb6 -0.00079 -0.00121 0.00110
Sb7 -0.00007 -0.00098 0.00072
Sb8 0.00090 0.00016 -0.00046
Sb9 0.00149 0.00015 -0.00106
Sb10 0.00219 0.00210 0.00200
Sb11 0.00113 0.00081 -0.00247
Sb12 -0.00009 0.00006 0.00097
La1 -0.00072 -0.00020 0.00104
La2 -0.00072 -0.00005 -0.00160
La3 -0.00078 -0.00060 0.00216
La4 -0.00045 0.00094 -0.00016

Si4 moved by -0.00509 0.01411 0.00000
Si1 -0.00460 0.00101 -0.00146
Si2 -0.00626 0.02625 0.02626
Si3 -0.00121 -0.00026 0.00049
Si4 0.04947 -0.13889 -0.00260
Si5 -0.00351 0.00250 0.00001
Si6 0.00172 0.00430 0.00119
Si7 -0.00981 0.02048 -0.02318
Si8 0.00007 0.00059 0.00121
Si9 -0.00422 0.01526 -0.00051
Si10 0.00158 0.00090 0.00072
Cu1 -0.00131 -0.00029 -0.00135
Cu2 0.00008 0.00075 0.00016
Cu3 -0.02328 0.02850 -0.01771
Cu4 0.00142 0.00042 0.00114
Cu5 0.00043 -0.00062 0.00013
Cu6 0.00019 -0.00036 -0.00029
Cu7 -0.00142 0.00089 0.00055
Cu8 0.00075 -0.00519 -0.00131
Cu9 -0.00195 0.00156 -0.00046
Cu10 -0.00035 0.00005 0.00016
Cu11 0.00033 0.00143 0.00045
Cu12 0.00009 0.00011 -0.00151
Cu13 -0.00070 0.00121 0.00096
Cu14 0.00095 0.03744 0.02022
Cu15 0.00037 0.00003 -0.00015
Cu16 -0.00014 0.00032 0.00039
Cu17 0.00082 0.00119 -0.00183
Cu18 0.00172 -0.00223 0.00066
Cu19 0.00141 -0.00086 0.00034
Cu20 -0.00110 0.00084 -0.00044
Ga1 -0.00187 -0.00071 0.00041
Ga2 -0.00152 -0.00027 0.00058
Sb1 -0.00067 0.00083 0.00123
Sb2 0.00008 -0.00124 0.00095
Sb3 0.00108 -0.00011 -0.00132
Sb4 0.00143 0.00131 -0.00143
Sb5 0.00086 0.00036 -0.00301
Sb6 -0.00073 -0.00098 0.00092
Sb7 -0.00037 0.00059 0.00012
Sb8 0.00127 0.00147 -0.00039
Sb9 0.00159 0.00052 -0.00030
Sb10 -0.00068 0.00051 0.00108
Sb11 0.00076 -0.00022 -0.00243
Sb12 0.00002 -0.00010 0.00156
La1 -0.00064 0.00039 0.00071
La2 -0.00071 0.00036 -0.00159
La3 -0.00068 -0.00092 0.00150
La4 -0.00075 0.00090 -0.00080

Si4 moved by 0.00509 -0.01411 0.00000
Si1 0.00380 -0.00151 0.00095
Si2 0.00804 -0.02541 -0.02372
Si3 -0.00122 -0.00024 0.00027
Si4 -0.04719 0.13950 0.00191
Si5 0.00336 -0.00305 0.00066
Si6 -0.00404 -0.00575 -0.00069
Si7 0.01198 -0.02080 0.02472
Si8 0.00037 0.00018 0.00147
Si9 0.00343 -0.01510 0.00019
Si10 -0.00156 -0.00173 0.00020
Cu1 0.00115 0.00062 0.00021
Cu2 -0.00010 0.00038 0.00095
Cu3 0.02187 -0.02705 0.01805
Cu4 0.00134 0.00017 0.00133
Cu5 0.00031 -0.00045 -0.00001
Cu6 -0.00004 -0.00008 0.00030
Cu7 0.00141 0.00072 -0.00199
Cu8 -0.00171 0.00486 -0.00031
Cu9 0.00185 -0.00167 -0.00007
Cu10 -0.00004 -0.00084 -0.00104
Cu11 -0.00141 -0.00165 -0.00098
Cu12 0.00069 -0.00021 -0.00100
Cu13 0.00059 -0.00088 0.00002
Cu14 -0.00023 -0.04007 -0.01954
Cu15 0.00033 0.00002 0.00008
Cu16 0.00037 0.00003 -0.00014
Cu17 -0.00149 0.00008 0.00080
Cu18 -0.00096 0.00220 -0.00087
Cu19 -0.00114 0.00069 -0.00010
Cu20 -0.00081 0.00028 0.00011
Ga1 -0.00152 -0.00124 0.00047
Ga2 -0.00192 -0.00040 0.00043
Sb1 -0.00099 0.00001 0.00099
Sb2 0.00125 0.00075 -0.00022
Sb3 0.00173 0.00042 -0.00061
Sb4 0.00191 -0.00013 -0.00167
Sb5 -0.00158 0.00121 0.00061
Sb6 -0.00097 -0.00121 0.00137
Sb7 0.00191 -0.00215 0.00183
Sb8 0.00037 -0.00179 0.00130
Sb9 0.00136 -0.00038 -0.00066
Sb10 0.00110 0.00115 -0.00346
Sb11 0.00045 0.00162 -0.00244
Sb12 -0.00011 0.00005 0.00108
La1 -0.00048 -0.00085 0.00059
La2 -0.00039 -0.00014 -0.00170
La3 -0.00058 -0.00001 0.00099
La4 -0.00044 -0.00014 -0.00064

Si4 moved by -0.00105 -0.00039 0.01496
Si1 0.00261 -0.00015 0.00064
Si2 -0.00650 0.02150 0.01641
Si3 -0.00165 -0.00043 0.00031
Si4 0.00081 -0.00194 -0.09978
Si5 -0.00794 -0.00341 0.00377
Si6 0.00195 0.00133 0.00107
Si7 0.00871 -0.02035 0.01603
Si8 0.00017 0.00050 0.00105
Si9 -0.00214 -0.00008 -0.00496
Si10 0.00118 0.00046 0.00103
Cu1 -0.00203 -0.00085 0.00166
Cu2 0.00034 0.00080 0.00008
Cu3 0.00648 -0.00806 0.00490
Cu4 0.00137 0.00024 0.00189
Cu5 0.00040 -0.00052 0.00013
Cu6 0.00016 -0.00020 -0.00011
Cu7 -0.00162 0.00226 0.00032
Cu8 -0.00711 -0.00264 0.02546
Cu9 0.00771 0.00302 0.00631
Cu10 -0.00064 0.00080 0.00028
Cu11 -0.00122 -0.00005 -0.00006
Cu12 0.00000 -0.00028 -0.00141
Cu13 0.00010 0.00016 0.00214
Cu14 -0.00025 0.01112 0.00519
Cu15 0.00027 -0.00003 -0.00016
Cu16 0.00014 0.00019 0.00023
Cu17 -0.00147 -0.00150 0.00058
Cu18 -0.00016 0.00001 -0.00048
Cu19 -0.00082 -0.00093 0.00079
Cu20 -0.00021 -0.00047 0.00073
Ga1 -0.00235 -0.00070 0.00085
Ga2 -0.00143 -0.00081 0.00037
Sb1 0.00020 0.00052 0.00376
Sb2 0.00261 0.00111 0.00813
Sb3 0.00172 -0.00008 -0.00081
Sb4 0.00158 0.00061 -0.00269
Sb5 -0.00188 -0.00005 0.00120
Sb6 -0.00043 -0.00096 0.00117
Sb7 0.00114 -0.00122 0.00298
Sb8 0.00017 -0.00112 0.00196
Sb9 0.00100 0.00030 0.00014
Sb10 -0.00049 0.00070 0.00092
Sb11 0.00108 0.00102 -0.00256
Sb12 0.00018 0.00011 0.00149
La1 -0.00029 -0.00028 0.00078
La2 -0.00037 0.00011 -0.00273
La3 -0.00065 -0.00028 0.00161
La4 -0.00044 0.00051 -0.00063

Si4 moved by 0.00105 0.00039 -0.01496
Si1 -0.00348 -0.00035 -0.00115
Si2 0.00868 -0.02149 -0.01514
Si3 -0.00077 -0.00007 0.00045
Si4 0.00048 0.00216 0.09629
Si5 0.00796 0.00293 -0.00290
Si6 -0.00437 -0.00283 -0.00053
Si7 -0.00680 0.02077 -0.01565
Si8 0.00027 0.00026 0.00163
Si9 0.00144 0.00028 0.00447
Si10 -0.00116 -0.00131 -0.00013
Cu1 0.00191 0.00120 -0.00283
Cu2 -0.00035 0.00033 0.00099
Cu3 -0.00625 0.00792 -0.00321
Cu4 0.00138 0.00035 0.00058
Cu5 0.00034 -0.00055 -0.00002
Cu6 -0.00001 -0.00024 0.00012
Cu7 0.00167 -0.00061 -0.00172
Cu8 0.00537 0.00203 -0.02480
Cu9 -0.00822 -0.00326 -0.00690
Cu10 0.00024 -0.00156 -0.00111
Cu11 0.00017 -0.00016 -0.00044
Cu12 0.00078 0.00016 -0.00111
Cu13 -0.00021 0.00017 -0.00119
Cu14 0.00124 -0.01131 -0.00304
Cu15 0.00043 0.00008 0.00010
Cu16 0.00010 0.00017 0.00003
Cu17 0.00078 0.00275 -0.00162
Cu18 0.00087 -0.00007 0.00033
Cu19 0.00109 0.00072 -0.00053
Cu20 -0.00170 0.00155 -0.00102
Ga1 -0.00102 -0.00124 0.00002
Ga2 -0.00200 0.00014 0.00064
Sb1 -0.00179 0.00033 -0.00147
Sb2 -0.00130 -0.00161 -0.00749
Sb3 0.00106 0.00039 -0.00113
Sb4 0.00175 0.00058 -0.00041
Sb5 0.00116 0.00159 -0.00364
Sb6 -0.00129 -0.00122 0.00114
Sb7 0.00040 -0.00033 -0.00104
Sb8 0.00146 0.00080 -0.00108
Sb9 0.00195 -0.00016 -0.00109
Sb10 0.00084 0.00097 -0.00334
Sb11 0.00013 0.00038 -0.00227
Sb12 -0.00027 -0.00018 0.00117
La1 -0.00084 -0.00019 0.00053
La2 -0.00073 0.00012 -0.00057
La3 -0.00063 -0.00064 0.00089
La4 -0.00075 0.00025 -0.00084

Si5 moved by 0.01500 0.00000 0.00001
Si1 0.00379 -0.00870 0.00565
Si2 0.00646 -0.00314 -0.00271
Si3 -0.00146 -0.00044 0.00019
Si4 0.07114 0.02173 -0.00205
Si5 -0.13422 -0.00059 0.02306
Si6 0.00209 -0.00914 -0.00965
Si7 -0.00015 0.00277 -0.00174
Si8 0.00005 0.00042 0.00141
Si9 0.00166 0.00287 0.00135
Si10 0.00423 -0.00413 0.00245
Cu1 0.00105 0.00113 -0.01093
Cu2 0.00006 0.00035 0.00010
Cu3 0.01484 0.00395 -0.00484
Cu4 0.00146 0.00028 0.00140
Cu5 0.00036 -0.00059 0.00022
Cu6 0.00006 -0.00022 -0.00003
Cu7 0.00371 0.00431 0.00746
Cu8 0.00138 -0.00158 0.00167
Cu9 0.01669 -0.01882 -0.01079
Cu10 -0.00018 -0.00020 -0.00018
Cu11 -0.00034 0.00056 0.00021
Cu12 0.00038 0.00025 -0.00104
Cu13 -0.00019 -0.00022 0.00089
Cu14 0.00059 0.00062 0.00121
Cu15 0.00042 0.00017 0.00002
Cu16 -0.00004 0.00004 0.00050
Cu17 -0.00077 0.00197 -0.00202
Cu18 0.00113 0.00216 0.00097
Cu19 0.00055 0.00330 -0.00102
Cu20 -0.00062 0.00052 0.00021
Ga1 -0.00103 -0.00111 0.00050
Ga2 -0.00143 0.00016 0.00122
Sb1 -0.00015 0.00066 0.00100
Sb2 0.00151 -0.00147 -0.00355
Sb3 0.00130 -0.00010 -0.00116
Sb4 0.00162 0.00041 -0.00266
Sb5 0.00167 -0.00041 0.00263
Sb6 -0.00082 -0.00137 0.00126
Sb7 0.00055 -0.00128 0.00090
Sb8 0.00126 0.00114 -0.00117
Sb9 0.00186 -0.00008 -0.00072
Sb10 0.00030 0.00224 -0.00002
Sb11 0.00154 0.00107 -0.00274
Sb12 -0.00016 0.00000 0.00120
La1 -0.00048 0.00003 0.00157
La2 -0.00050 0.00014 -0.00141
La3 -0.00060 -0.00053 0.00162
La4 -0.00054 0.00088 -0.00045

Si5 moved by -0.01500 0.00000 -0.00001
Si1 -0.00490 0.00808 -0.00621
Si2 -0.00403 0.00213 0.00362
Si3 -0.00096 -0.00007 0.00057
Si4 -0.07588 -0.02397 0.00237
Si5 0.13787 0.00296 -0.02204
Si6 -0.00432 0.00766 0.01007
Si7 0.00168 -0.00138 0.00177
Si8 0.00039 0.00033 0.00128
Si9 -0.00240 -0.00267 -0.00182
Si10 -0.00419 0.00324 -0.00150
Cu1 -0.00138 -0.00085 0.00990
Cu2 -0.00007 0.00079 0.00101
Cu3 -0.01331 -0.00364 0.00590
Cu4 0.00129 0.00032 0.00108
Cu5 0.00039 -0.00048 -0.00011
Cu6 0.00010 -0.00021 0.00003
Cu7 -0.00376 -0.00265 -0.00869
Cu8 -0.00237 0.00124 -0.00305
Cu9 -0.01634 0.01774 0.00964
Cu10 -0.00017 -0.00060 -0.00071
Cu11 -0.00073 -0.00076 -0.00075
Cu12 0.00040 -0.00038 -0.00151
Cu13 0.00009 0.00056 0.00008
Cu14 0.00046 -0.00070 0.00074
Cu15 0.00028 -0.00012 -0.00010
Cu16 0.00029 0.00031 -0.00026
Cu17 0.00007 -0.00069 0.00100
Cu18 -0.00047 -0.00223 -0.00111
Cu19 -0.00036 -0.00366 0.00132
Cu20 -0.00131 0.00061 -0.00055
Ga1 -0.00236 -0.00085 0.00038
Ga2 -0.00201 -0.00083 -0.00022
Sb1 -0.00150 0.00018 0.00122
Sb2 -0.00020 0.00098 0.00426
Sb3 0.00148 0.00042 -0.00075
Sb4 0.00173 0.00078 -0.00047
Sb5 -0.00232 0.00199 -0.00505
Sb6 -0.00089 -0.00082 0.00105
Sb7 0.00097 -0.00028 0.00097
Sb8 0.00036 -0.00148 0.00211
Sb9 0.00106 0.00020 -0.00018
Sb10 0.00014 -0.00054 -0.00234
Sb11 -0.00031 0.00034 -0.00211
Sb12 0.00007 -0.00006 0.00146
La1 -0.00065 -0.00049 -0.00027
La2 -0.00061 0.00008 -0.00190
La3 -0.00067 -0.00041 0.00088
La4 -0.00066 -0.00011 -0.00101

Si5 moved by -0.00509 0.01411 0.00000
Si1 -0.00651 0.01684 -0.01955
Si2 -0.00366 0.00071 0.00196
Si3 -0.00130 0.00004 0.00024
Si4 -0.00316 0.00278 -0.00046
Si5 0.04364 -0.11536 -0.00856
Si6 -0.01289 0.02829 0.02761
Si7 0.00319 0.00498 -0.00139
Si8 0.00017 0.00046 0.00144
Si9 0.00123 0.00120 0.00000
Si10 -0.00573 0.01694 0.00047
Cu1 0.00001 -0.00020 -0.00060
Cu2 -0.00037 0.00097 0.00107
Cu3 -0.00197 -0.00034 0.00133
Cu4 0.00134 0.00025 0.00119
Cu5 0.00034 -0.00057 0.00015
Cu6 -0.00003 -0.00033 0.00018
Cu7 0.00134 -0.00489 0.00039
Cu8 -0.00055 0.00011 -0.00063
Cu9 -0.01976 0.02083 0.01243
Cu10 -0.00049 -0.00035 -0.00064
Cu11 0.00028 -0.00212 -0.00020
Cu12 -0.00004 -0.00022 -0.00081
Cu13 -0.00033 0.00172 0.00010
Cu14 0.00207 0.00138 0.00056
Cu15 0.00041 -0.00005 -0.00004
Cu16 0.00022 0.00069 -0.00011
Cu17 0.00159 -0.00198 -0.00051
Cu18 0.00047 -0.00053 -0.00009
Cu19 0.00187 0.02393 -0.01193
Cu20 -0.00054 0.00053 -0.00022
Ga1 -0.00183 -0.00014 0.00053
Ga2 -0.00143 -0.00108 0.00019
Sb1 -0.00116 0.00090 0.00084
Sb2 -0.00057 0.00015 0.00441
Sb3 0.00070 0.00089 -0.00125
Sb4 0.00164 0.00080 -0.00130
Sb5 -0.00360 -0.00006 -0.00456
Sb6 -0.00075 -0.00104 0.00095
Sb7 0.00147 0.00134 0.00006
Sb8 0.00153 0.00041 -0.00379
Sb9 0.00165 0.00043 -0.00029
Sb10 0.00318 0.00250 0.00253
Sb11 0.00010 0.00101 -0.00255
Sb12 -0.00010 0.00018 0.00133
La1 -0.00043 -0.00013 -0.00016
La2 -0.00038 -0.00013 -0.00165
La3 -0.00054 -0.00121 0.00191
La4 -0.00027 -0.00055 -0.00055

Si5 moved by 0.00509 -0.01411 0.00000
Si1 0.00634 -0.01881 0.02038
Si2 0.00612 -0.00173 -0.00102
Si3 -0.00112 -0.00055 0.00053
Si4 0.00364 -0.00280 0.00045
Si5 -0.04534 0.11398 0.00801
Si6 0.00986 -0.02768 -0.02540
Si7 -0.00179 -0.00362 0.00142
Si8 0.00026 0.00030 0.00124
Si9 -0.00196 -0.00106 -0.00049
Si10 0.00584 -0.01776 0.00055
Cu1 -0.00013 0.00053 -0.00040
Cu2 0.00037 0.00016 0.00005
Cu3 0.00202 0.00002 0.00030
Cu4 0.00141 0.00034 0.00129
Cu5 0.00041 -0.00049 -0.00004
Cu6 0.00018 -0.00011 -0.00018
Cu7 -0.00138 0.00650 -0.00214
Cu8 -0.00037 -0.00043 -0.00080
Cu9 0.02102 -0.02231 -0.01405
Cu10 0.00011 -0.00046 -0.00024
Cu11 -0.00134 0.00191 -0.00036
Cu12 0.00082 0.00013 -0.00170
Cu13 0.00023 -0.00139 0.00087
Cu14 -0.00103 -0.00145 0.00138
Cu15 0.00029 0.00010 -0.00003
Cu16 0.00004 -0.00033 0.00037
Cu17 -0.00236 0.00322 -0.00062
Cu18 0.00021 0.00046 -0.00002
Cu19 -0.00132 -0.02249 0.01138
Cu20 -0.00137 0.00059 -0.00011
Ga1 -0.00154 -0.00180 0.00036
Ga2 -0.00197 0.00040 0.00079
Sb1 -0.00048 -0.00005 0.00137
Sb2 0.00188 -0.00067 -0.00375
Sb3 0.00209 -0.00058 -0.00067
Sb4 0.00172 0.00040 -0.00183
Sb5 0.00290 0.00162 0.00220
Sb6 -0.00094 -0.00115 0.00136
Sb7 0.00004 -0.00291 0.00187
Sb8 0.00008 -0.00073 0.00464
Sb9 0.00126 -0.00029 -0.00064
Sb10 -0.00276 -0.00081 -0.00487
Sb11 0.00114 0.00039 -0.00230
Sb12 0.00002 -0.00024 0.00133
La1 -0.00070 -0.00033 0.00147
La2 -0.00072 0.00036 -0.00164
La3 -0.00074 0.00027 0.00060
La4 -0.00093 0.00131 -0.00091

Si5 moved by -0.00105 -0.00039 0.01496
Si1 0.00704 -0.01785 0.01339
Si2 -0.00282 0.00026 0.00239
Si3 -0.00122 -0.00038 0.00077
Si4 -0.00886 -0.00346 0.00320
Si5 0.03110 0.00202 -0.11957
Si6 -0.00833 0.02077 0.01701
Si7 -0.00051 -0.00189 0.00182
Si8 0.00030 0.00053 0.00162
Si9 -0.00249 -0.00052 0.00006
Si10 0.00153 0.00026 -0.00477
Cu1 -0.00535 -0.00256 0.03030
Cu2 -0.00003 0.00065 0.00093
Cu3 -0.00809 -0.00366 0.00314
Cu4 0.00149 0.00013 0.00130
Cu5 0.00035 -0.00047 0.00015
Cu6 0.00023 0.00001 -0.00049
Cu7 0.00752 0.00436 0.02415
Cu8 0.00043 -0.00118 -0.00037
Cu9 -0.01039 0.00956 0.00237
Cu10 -0.00067 -0.00046 -0.00077
Cu11 -0.00055 0.00019 -0.00017
Cu12 -0.00049 0.00123 0.00006
Cu13 0.00055 0.00028 0.00224
Cu14 0.00165 0.00105 0.00132
Cu15 0.00032 0.00000 -0.00029
Cu16 0.00048 0.00010 0.00064
Cu17 0.00000 0.00070 -0.00054
Cu18 0.00066 0.00111 0.00052
Cu19 -0.00063 -0.00977 0.00218
Cu20 -0.00052 0.00023 0.00009
Ga1 -0.00141 -0.00059 0.00116
Ga2 -0.00216 -0.00080 0.00112
Sb1 -0.00026 0.00054 0.00461
Sb2 -0.00272 0.00190 0.00431
Sb3 0.00217 -0.00069 -0.00013
Sb4 0.00076 0.00013 -0.00162
Sb5 0.00346 -0.00085 0.00140
Sb6 -0.00058 -0.00101 0.00150
Sb7 -0.00070 -0.00158 0.00379
Sb8 -0.00135 -0.00436 0.00424
Sb9 0.00113 0.00110 0.00074
Sb10 0.00163 0.00461 -0.00010
Sb11 0.00017 0.00069 -0.00178
Sb12 0.00019 -0.00004 0.00166
La1 -0.00061 -0.00010 -0.00039
La2 -0.00061 0.00025 -0.00246
La3 -0.00080 -0.00042 0.00055
La4 -0.00102 -0.00002 -0.00128

Si5 moved by 0.00105 0.00039 -0.01496
Si1 -0.00746 0.01641 -0.01352
Si2 0.00535 -0.00129 -0.00145
Si3 -0.00120 -0.00013 0.00000
Si4 0.00926 0.00340 -0.00330
Si5 -0.03314 -0.00339 0.12034
Si6 0.00563 -0.02121 -0.01618
Si7 0.00196 0.00328 -0.00180
Si8 0.00014 0.00023 0.00106
Si9 0.00179 0.00070 -0.00057
Si10 -0.00150 -0.00111 0.00569
Cu1 0.00578 0.00315 -0.03430
Cu2 -0.00001 0.00047 0.00012
Cu3 0.00851 0.00345 -0.00151
Cu4 0.00125 0.00046 0.00119
Cu5 0.00039 -0.00060 -0.00004
Cu6 -0.00007 -0.00046 0.00049
Cu7 -0.00670 -0.00240 -0.02373
Cu8 -0.00138 0.00083 -0.00104
Cu9 0.01028 -0.00990 -0.00290
Cu10 0.00033 -0.00035 -0.00012
Cu11 -0.00050 -0.00040 -0.00036
Cu12 0.00126 -0.00127 -0.00252
Cu13 -0.00066 0.00005 -0.00129
Cu14 -0.00059 -0.00109 0.00066
Cu15 0.00038 0.00006 0.00021
Cu16 -0.00024 0.00027 -0.00039
Cu17 -0.00072 0.00056 -0.00051
Cu18 0.00003 -0.00118 -0.00066
Cu19 0.00098 0.00981 -0.00183
Cu20 -0.00139 0.00091 -0.00044
Ga1 -0.00198 -0.00134 -0.00034
Ga2 -0.00123 0.00012 -0.00014
Sb1 -0.00147 0.00028 -0.00226
Sb2 0.00413 -0.00244 -0.00364
Sb3 0.00061 0.00101 -0.00179
Sb4 0.00258 0.00107 -0.00149
Sb5 -0.00420 0.00241 -0.00379
Sb6 -0.00112 -0.00117 0.00080
Sb7 0.00221 0.00003 -0.00186
Sb8 0.00299 0.00411 -0.00342
Sb9 0.00180 -0.00097 -0.00170
Sb10 -0.00124 -0.00298 -0.00225
Sb11 0.00105 0.00071 -0.00306
Sb12 -0.00027 -0.00002 0.00099
La1 -0.00052 -0.00037 0.00169
La2 -0.00048 -0.00003 -0.00084
La3 -0.00048 -0.00051 0.00195
La4 -0.00017 0.00079 -0.00019

Si6 moved by 0.01500 0.00000 0.00001
Si1 0.00364 -0.00383 -0.00194
Si2 0.08184 0.02547 -0.00492
Si3 -0.00147 -0.00018 0.00029
Si4 -0.00051 0.00277 0.00323
Si5 0.00318 -0.01112 -0.00667
Si6 -0.12881 0.00146 -0.00574
Si7 0.00159 0.00283 -0.00185
Si8 0.00023 0.00033 0.00116
Si9 0.00745 -0.00256 0.00342
Si10 0.00372 -0.00829 0.00811
Cu1 0.00040 -0.00018 -0.00064
Cu2 0.00002 0.00108 0.00005
Cu3 0.00478 -0.00139 -0.00261
Cu4 0.00147 0.00010 0.00124
Cu5 0.00039 -0.00053 0.00022
Cu6 0.00001 0.00017 -0.00036
Cu7 0.01591 -0.01598 0.00943
Cu8 -0.00080 -0.00002 -0.00067
Cu9 -0.00081 0.00100 0.00046
Cu10 0.00191 -0.00033 -0.00105
Cu11 -0.00038 0.00030 -0.00008
Cu12 -0.00255 -0.00052 0.01008
Cu13 0.00005 0.00012 0.00083
Cu14 0.00247 0.00339 -0.00063
Cu15 0.00021 -0.00003 0.00022
Cu16 0.00029 -0.00004 0.00022
Cu17 -0.00033 0.00466 -0.00024
Cu18 -0.00029 -0.00113 -0.00151
Cu19 0.00578 0.00379 -0.00833
Cu20 -0.00059 0.00116 0.00036
Ga1 -0.00142 -0.00122 0.00046
Ga2 -0.00161 -0.00018 0.00072
Sb1 -0.00113 0.00042 0.00091
Sb2 0.00036 0.00003 -0.00024
Sb3 0.00172 -0.00014 -0.00105
Sb4 0.00072 0.00028 -0.00126
Sb5 -0.00053 0.00063 0.00006
Sb6 -0.00055 -0.00104 0.00100
Sb7 0.00225 -0.00176 -0.00236
Sb8 0.00099 -0.00010 0.00093
Sb9 0.00063 0.00025 -0.00108
Sb10 0.00103 0.00031 -0.00088
Sb11 -0.00005 0.00080 0.00009
Sb12 -0.00015 -0.00010 0.00090
La1 -0.00008 -0.00080 0.00052
La2 -0.00036 -0.00009 -0.00157
La3 -0.00005 -0.00046 0.00178
La4 -0.00058 0.00067 -0.00097

Si6 moved by -0.01500 0.00000 -0.00001
Si1 -0.00450 0.00327 0.00139
Si2 -0.08458 -0.02878 0.00638
Si3 -0.00095 -0.00033 0.00048
Si4 0.00056 -0.00297 -0.00318
Si5 -0.00323 0.01071 0.00742
Si6 0.13150 0.00029 0.00571
Si7 -0.00008 -0.00140 0.00183
Si8 0.00021 0.00043 0.00152
Si9 -0.00830 0.00274 -0.00386
Si10 -0.00349 0.00752 -0.00724
Cu1 -0.00055 0.00050 -0.00053
Cu2 -0.00003 0.00005 0.00106
Cu3 -0.00448 0.00116 0.00405
Cu4 0.00127 0.00049 0.00124
Cu5 0.00036 -0.00053 -0.00011
Cu6 0.00014 -0.00061 0.00037
Cu7 -0.01531 0.01678 -0.01038
Cu8 -0.00014 -0.00034 -0.00076
Cu9 0.00049 -0.00115 -0.00115
Cu10 -0.00225 -0.00048 0.00018
Cu11 -0.00071 -0.00052 -0.00044
Cu12 0.00306 0.00035 -0.01301
Cu13 -0.00014 0.00020 0.00017
Cu14 -0.00152 -0.00346 0.00260
Cu15 0.00049 0.00008 -0.00029
Cu16 -0.00004 0.00040 0.00004
Cu17 -0.00048 -0.00364 -0.00088
Cu18 0.00127 0.00121 0.00153
Cu19 -0.00554 -0.00395 0.00842
Cu20 -0.00134 -0.00004 -0.00071
Ga1 -0.00197 -0.00072 0.00041
Ga2 -0.00183 -0.00050 0.00029
Sb1 -0.00048 0.00044 0.00132
Sb2 0.00095 -0.00052 0.00097
Sb3 0.00108 0.00045 -0.00085
Sb4 0.00260 0.00089 -0.00186
Sb5 -0.00018 0.00097 -0.00247
Sb6 -0.00114 -0.00115 0.00131
Sb7 -0.00073 0.00020 0.00429
Sb8 0.00063 -0.00024 -0.00002
Sb9 0.00231 -0.00009 0.00013
Sb10 -0.00058 0.00133 -0.00147
Sb11 0.00122 0.00060 -0.00494
Sb12 0.00006 0.00005 0.00175
La1 -0.00105 0.00036 0.00080
La2 -0.00075 0.00031 -0.00172
La3 -0.00122 -0.00047 0.00072
La4 -0.00061 0.00010 -0.00049

Si6 moved by -0.00509 0.01411 0.00000
Si1 -0.00499 0.01478 -0.00019
Si2 -0.00116 0.00117 0.00006
Si3 -0.00092 -0.00026 0.00053
Si4 0.00302 0.00497 0.00126
Si5 -0.00847 0.02764 0.02176
Si6 0.04250 -0.12852 -0.00078
Si7 0.00253 0.00207 0.00013
Si8 0.00008 -0.00007 0.00118
Si9 -0.00540 0.00090 -0.00150
Si10 -0.01113 0.02700 -0.02172
Cu1 -0.00056 0.00031 -0.00012
Cu2 0.00060 0.00011 0.00104
Cu3 -0.00131 0.00038 0.00218
Cu4 0.00144 0.00046 0.00105
Cu5 0.00040 -0.00055 0.00006
Cu6 0.00014 -0.00041 0.00022
Cu7 -0.01806 0.02036 -0.01510
Cu8 0.00059 -0.00020 -0.00049
Cu9 0.00166 -0.00230 0.00056
Cu10 -0.00133 -0.00043 -0.00105
Cu11 -0.00003 0.00012 -0.00072
Cu12 0.00055 -0.00155 -0.00136
Cu13 -0.00024 -0.00053 -0.00008
Cu14 0.00175 0.00029 -0.00037
Cu15 0.00036 0.00009 -0.00006
Cu16 0.00006 0.00021 -0.00009
Cu17 0.00168 0.03013 0.01541
Cu18 -0.00155 0.00095 -0.00013
Cu19 0.00121 -0.00593 -0.00057
Cu20 -0.00002 0.00162 0.00070
Ga1 -0.00220 -0.00101 0.00108
Ga2 -0.00142 0.00039 -0.00017
Sb1 0.00107 0.00249 -0.00231
Sb2 0.00094 -0.00174 0.00014
Sb3 0.00126 0.00022 -0.00096
Sb4 0.00184 0.00144 -0.00197
Sb5 -0.00042 0.00013 -0.00118
Sb6 -0.00093 -0.00106 0.00105
Sb7 -0.00261 -0.00005 0.00401
Sb8 0.00085 0.00033 0.00071
Sb9 0.00195 -0.00080 -0.00040
Sb10 -0.00075 0.00442 -0.00139
Sb11 0.00022 0.00047 -0.00178
Sb12 0.00009 -0.00026 0.00127
La1 -0.00100 0.00124 0.00123
La2 -0.00079 0.00023 -0.00131
La3 -0.00093 0.00029 0.00114
La4 -0.00059 0.00049 -0.00097

Si6 moved by 0.00509 -0.01411 0.00000
Si1 0.00418 -0.01527 -0.00043
Si2 0.00412 -0.00198 0.00089
Si3 -0.00150 -0.00025 0.00024
Si4 -0.00309 -0.00519 -0.00121
Si5 0.00955 -0.03004 -0.02285
Si6 -0.04689 0.12625 0.00278
Si7 -0.00103 -0.00069 -0.00010
Si8 0.00036 0.00083 0.00151
Si9 0.00462 -0.00076 0.00101
Si10 0.01050 -0.02581 0.02090
Cu1 0.00043 0.00000 -0.00106
Cu2 -0.00062 0.00104 0.00006
Cu3 0.00169 -0.00058 -0.00065
Cu4 0.00131 0.00012 0.00144
Cu5 0.00035 -0.00051 0.00004
Cu6 0.00002 -0.00002 -0.00023
Cu7 0.01952 -0.01995 0.01467
Cu8 -0.00154 -0.00015 -0.00094
Cu9 -0.00205 0.00210 -0.00117
Cu10 0.00097 -0.00037 0.00015
Cu11 -0.00104 -0.00030 0.00016
Cu12 0.00020 0.00144 -0.00149
Cu13 0.00014 0.00085 0.00107
Cu14 -0.00074 -0.00036 0.00231
Cu15 0.00033 -0.00003 -0.00001
Cu16 0.00019 0.00014 0.00034
Cu17 -0.00206 -0.02690 -0.01543
Cu18 0.00212 -0.00104 -0.00005
Cu19 -0.00106 0.00569 0.00120
Cu20 -0.00189 -0.00049 -0.00104
Ga1 -0.00120 -0.00093 -0.00020
Ga2 -0.00201 -0.00107 0.00118
Sb1 -0.00272 -0.00162 0.00453
Sb2 0.00037 0.00124 0.00058
Sb3 0.00156 0.00010 -0.00093
Sb4 0.00147 -0.00027 -0.00116
Sb5 -0.00029 0.00148 -0.00125
Sb6 -0.00077 -0.00113 0.00126
Sb7 0.00414 -0.00155 -0.00209
Sb8 0.00076 -0.00067 0.00025
Sb9 0.00098 0.00095 -0.00052
Sb10 0.00119 -0.00280 -0.00097
Sb11 0.00098 0.00093 -0.00305
Sb12 -0.00018 0.00020 0.00137
La1 -0.00013 -0.00170 0.00006
La2 -0.00032 -0.00001 -0.00200
La3 -0.00033 -0.00121 0.00134
La4 -0.00061 0.00028 -0.00050

Si6 moved by -0.00105 -0.00039 0.01496
Si1 -0.00285 -0.00093 -0.00335
Si2 -0.01045 -0.00473 0.00073
Si3 -0.00114 -0.00051 0.00015
Si4 0.00349 0.00180 0.00082
Si5 -0.00954 0.02390 0.01666
Si6 0.00118 -0.00148 -0.15093
Si7 0.00240 0.00139 0.00060
Si8 -0.00001 0.00077 0.00138
Si9 0.00316 0.00064 0.00060
Si10 0.00732 -0.02433 0.01653
Cu1 -0.00043 0.00116 -0.00012
Cu2 0.00000 0.00065 0.00072
Cu3 -0.00070 0.00135 0.00278
Cu4 0.00138 0.00049 0.00129
Cu5 0.00033 -0.00051 -0.00006
Cu6 0.00022 -0.00048 0.00008
Cu7 0.00734 -0.00704 0.00184
Cu8 -0.00106 -0.00079 0.00005
Cu9 -0.00044 0.00008 -0.00004
Cu10 -0.00232 -0.00141 0.00275
Cu11 0.00010 -0.00105 0.00032
Cu12 0.00936 0.00316 0.05600
Cu13 0.00020 0.00008 0.00040
Cu14 -0.00050 -0.00210 0.00171
Cu15 0.00047 -0.00001 -0.00010
Cu16 0.00003 0.00039 0.00016
Cu17 -0.00077 0.01117 0.00265
Cu18 0.00550 0.00243 0.00358
Cu19 -0.00917 -0.00388 0.02795
Cu20 -0.00159 0.00104 0.00016
Ga1 -0.00135 -0.00071 0.00014
Ga2 -0.00121 -0.00031 0.00043
Sb1 -0.00301 -0.00477 0.00359
Sb2 0.00063 -0.00048 -0.00016
Sb3 0.00113 0.00010 -0.00144
Sb4 0.00203 0.00051 0.00006
Sb5 0.00230 0.00198 0.00295
Sb6 -0.00073 -0.00107 0.00070
Sb7 -0.00353 0.00159 0.00320
Sb8 -0.00002 -0.00003 -0.00065
Sb9 0.00153 0.00018 -0.00124
Sb10 0.00131 0.00090 0.00058
Sb11 0.00319 0.00144 0.00254
Sb12 0.00054 0.00012 0.00074
La1 -0.00116 -0.00075 0.00295
La2 -0.00088 0.00011 -0.00131
La3 -0.00172 -0.00052 0.00128
La4 -0.00054 0.00047 0.00034

Si6 moved by 0.00105 0.00039 -0.01496
Si1 0.00192 0.00041 0.00284
Si2 0.01323 0.00382 -0.00004
Si3 -0.00128 0.00000 0.00062
Si4 -0.00345 -0.00198 -0.00081
Si5 0.01014 -0.02530 -0.01632
Si6 -0.00579 -0.00071 0.15104
Si7 -0.00087 0.00002 -0.00057
Si8 0.00044 0.00000 0.00128
Si9 -0.00387 -0.00047 -0.00108
Si10 -0.00765 0.02443 -0.01597
Cu1 0.00032 -0.00089 -0.00111
Cu2 -0.00001 0.00048 0.00038
Cu3 0.00104 -0.00158 -0.00128
Cu4 0.00137 0.00011 0.00119
Cu5 0.00043 -0.00055 0.00017
Cu6 -0.00006 0.00004 -0.00009
Cu7 -0.00717 0.00859 -0.00344
Cu8 0.00011 0.00046 -0.00149
Cu9 0.00012 -0.00026 -0.00060
Cu10 0.00194 0.00060 -0.00364
Cu11 -0.00120 0.00091 -0.00092
Cu12 -0.00799 -0.00305 -0.05440
Cu13 -0.00031 0.00024 0.00057
Cu14 0.00152 0.00205 0.00025
Cu15 0.00023 0.00007 0.00003
Cu16 0.00022 -0.00003 0.00009
Cu17 0.00014 -0.00977 -0.00387
Cu18 -0.00471 -0.00247 -0.00371
Cu19 0.01046 0.00407 -0.03003
Cu20 -0.00034 0.00009 -0.00051
Ga1 -0.00203 -0.00125 0.00073
Ga2 -0.00222 -0.00035 0.00057
Sb1 0.00138 0.00555 -0.00141
Sb2 0.00068 -0.00002 0.00085
Sb3 0.00168 0.00021 -0.00044
Sb4 0.00131 0.00068 -0.00315
Sb5 -0.00306 -0.00039 -0.00545
Sb6 -0.00096 -0.00111 0.00159
Sb7 0.00504 -0.00311 -0.00132
Sb8 0.00166 -0.00030 0.00152
Sb9 0.00141 -0.00003 0.00031
Sb10 -0.00086 0.00073 -0.00299
Sb11 -0.00188 -0.00003 -0.00721
Sb12 -0.00060 -0.00018 0.00190
La1 0.00002 0.00027 -0.00159
La2 -0.00022 0.00011 -0.00198
La3 0.00040 -0.00040 0.00129
La4 -0.00066 0.00030 -0.00178

Si7 moved by 0.01500 0.00000 0.00001
Si1 0.08253 0.02599 -0.00165
Si2 0.00580 -0.00555 0.00236
Si3 -0.00105 -0.00020 0.00037
Si4 0.00468 -0.01003 0.00787
Si5 -0.00078 0.00211 -0.00089
Si6 -0.00038 0.00145 0.00198
Si7 -0.14265 -0.00862 0.01835
Si8 0.00028 0.00017 0.00111
Si9 0.00191 -0.00331 -0.00621
Si10 0.00529 -0.00301 -0.00262
Cu1 0.00012 -0.00016 -0.00035
Cu2 0.00000 0.00096 0.00051
Cu3 -0.00002 0.00085 -0.00061
Cu4 0.00139 0.00007 0.00120
Cu5 0.00057 -0.00046 -0.00020
Cu6 -0.00001 0.00007 0.00000
Cu7 0.00022 0.00152 -0.00092
Cu8 0.01471 -0.01705 -0.01039
Cu9 0.00193 -0.00176 0.00269
Cu10 -0.00027 0.00005 -0.00028
Cu11 -0.00080 0.00009 -0.00046
Cu12 0.00156 0.00082 -0.00244
Cu13 -0.00016 -0.00011 0.00058
Cu14 0.00427 0.00330 0.01027
Cu15 0.00031 0.00005 -0.00013
Cu16 0.00010 0.00000 0.00043
Cu17 0.01360 0.00436 -0.00615
Cu18 0.00022 0.00435 -0.00105
Cu19 0.00117 0.00268 0.00191
Cu20 0.00097 0.00155 -0.01267
Ga1 -0.00171 -0.00085 0.00049
Ga2 -0.00159 -0.00045 0.00062
Sb1 -0.00082 0.00109 0.00234
Sb2 0.00046 -0.00065 -0.00021
Sb3 0.00203 0.00023 -0.00047
Sb4 0.00243 0.00013 -0.00484
Sb5 0.00010 0.00037 -0.00213
Sb6 -0.00049 -0.00110 0.00161
Sb7 0.00152 -0.00175 0.00383
Sb8 0.00126 0.00069 0.00002
Sb9 0.00134 0.00027 -0.00051
Sb10 0.00079 0.00043 -0.00252
Sb11 0.00217 0.00230 -0.00319
Sb12 -0.00018 -0.00019 0.00165
La1 -0.00078 -0.00039 0.00101
La2 -0.00055 -0.00008 -0.00172
La3 -0.00079 -0.00098 0.00220
La4 -0.00066 0.00075 -0.00083

Si7 moved by -0.01500 0.00000 -0.00001
Si1 -0.07848 -0.02437 0.00092
Si2 -0.00331 0.00457 -0.00149
Si3 -0.00138 -0.00031 0.00039
Si4 -0.00439 0.00988 -0.00781
Si5 0.00105 -0.00251 0.00159
Si6 -0.00205 -0.00293 -0.00152
Si7 0.14043 0.00707 -0.01870
Si8 0.00016 0.00059 0.00156
Si9 -0.00275 0.00360 0.00581
Si10 -0.00523 0.00216 0.00357
Cu1 -0.00025 0.00050 -0.00081
Cu2 -0.00001 0.00018 0.00061
Cu3 0.00039 -0.00111 0.00208
Cu4 0.00136 0.00051 0.00129
Cu5 0.00018 -0.00060 0.00031
Cu6 0.00017 -0.00051 0.00001
Cu7 -0.00021 0.00016 -0.00053
Cu8 -0.01624 0.01755 0.00943
Cu9 -0.00219 0.00159 -0.00342
Cu10 -0.00012 -0.00086 -0.00060
Cu11 -0.00029 -0.00030 -0.00008
Cu12 -0.00076 -0.00091 -0.00010
Cu13 0.00006 0.00045 0.00042
Cu14 -0.00317 -0.00338 -0.00854
Cu15 0.00039 0.00000 0.00005
Cu16 0.00015 0.00036 -0.00018
Cu17 -0.01548 -0.00363 0.00555
Cu18 0.00057 -0.00416 0.00083
Cu19 -0.00087 -0.00286 -0.00166
Cu20 -0.00270 -0.00038 0.01225
Ga1 -0.00168 -0.00109 0.00039
Ga2 -0.00183 -0.00023 0.00037
Sb1 -0.00084 -0.00026 -0.00011
Sb2 0.00087 0.00014 0.00096
Sb3 0.00077 0.00008 -0.00145
Sb4 0.00092 0.00107 0.00172
Sb5 -0.00083 0.00123 -0.00026
Sb6 -0.00119 -0.00108 0.00069
Sb7 -0.00002 0.00020 -0.00187
Sb8 0.00036 -0.00101 0.00089
Sb9 0.00160 -0.00013 -0.00040
Sb10 -0.00040 0.00120 0.00014
Sb11 -0.00097 -0.00089 -0.00168
Sb12 0.00009 0.00013 0.00101
La1 -0.00034 -0.00007 0.00027
La2 -0.00056 0.00031 -0.00159
La3 -0.00046 0.00005 0.00030
La4 -0.00054 0.00002 -0.00063

Si7 moved by -0.00509 0.01411 0.00000
Si1 -0.00378 0.00149 -0.00030
Si2 -0.00518 0.01889 0.00030
Si3 -0.00139 -0.00011 0.00075
Si4 -0.00777 0.02266 -0.02274
Si5 0.00245 0.00405 -0.00141
Si6 0.00050 0.00064 0.00050
Si7 0.04250 -0.11704 0.00496
Si8 0.00030 0.00039 0.00111
Si9 -0.00730 0.01886 0.01955
Si10 -0.00463 0.00058 0.00203
Cu1 0.00022 0.00037 -0.00088
Cu2 0.00030 0.00041 0.00006
Cu3 0.00184 -0.00228 0.00019
Cu4 0.00131 0.00031 0.00111
Cu5 0.00038 -0.00050 0.00005
Cu6 0.00012 -0.00017 -0.00017
Cu7 0.00164 0.00223 -0.00112
Cu8 -0.02089 0.02095 0.01280
Cu9 -0.00042 0.00051 -0.00016
Cu10 0.00047 -0.00161 -0.00032
Cu11 -0.00101 0.00013 -0.00007
Cu12 0.00092 0.00131 -0.00181
Cu13 -0.00003 -0.00028 0.00106
Cu14 0.00170 -0.00626 0.00156
Cu15 0.00038 0.00002 -0.00018
Cu16 0.00014 0.00018 0.00023
Cu17 -0.00203 0.00047 -0.00062
Cu18 0.00206 0.02959 -0.01489
Cu19 0.00058 -0.00054 -0.00006
Cu20 -0.00115 0.00059 -0.00058
Ga1 -0.00180 -0.00091 0.00057
Ga2 -0.00158 -0.00052 0.00040
Sb1 0.00124 0.00192 0.00351
Sb2 0.00077 -0.00011 0.00032
Sb3 0.00161 -0.00040 -0.00105
Sb4 0.00173 0.00061 0.00228
Sb5 -0.00125 0.00395 -0.00082
Sb6 -0.00090 -0.00124 0.00105
Sb7 -0.00214 -0.00098 -0.00152
Sb8 0.00075 -0.00075 0.00039
Sb9 0.00127 0.00046 -0.00043
Sb10 0.00014 0.00047 -0.00139
Sb11 0.00082 0.00023 -0.00496
Sb12 -0.00013 0.00024 0.00152
La1 -0.00061 -0.00024 0.00073
La2 -0.00048 -0.00002 -0.00210
La3 -0.00102 0.00126 0.00082
La4 -0.00063 0.00022 -0.00025

Si7 moved by 0.00509 -0.01411 0.00000
Si1 0.00244 -0.00221 -0.00018
Si2 0.00758 -0.01995 0.00047
Si3 -0.00104 -0.00039 0.00002
Si4 0.00699 -0.02115 0.02124
Si5 -0.00208 -0.00439 0.00208
Si6 -0.00292 -0.00207 0.00000
Si7 -0.03876 0.11938 -0.00394
Si8 0.00014 0.00036 0.00156
Si9 0.00702 -0.02044 -0.02149
Si10 0.00470 -0.00142 -0.00112
Cu1 -0.00035 -0.00003 -0.00028
Cu2 -0.00030 0.00072 0.00104
Cu3 -0.00141 0.00209 0.00141
Cu4 0.00144 0.00029 0.00136
Cu5 0.00037 -0.00056 0.00005
Cu6 0.00004 -0.00028 0.00017
Cu7 -0.00163 -0.00057 -0.00032
Cu8 0.01848 -0.02004 -0.01327
Cu9 0.00010 -0.00068 -0.00050
Cu10 -0.00085 0.00080 -0.00054
Cu11 -0.00005 -0.00034 -0.00046
Cu12 -0.00015 -0.00142 -0.00071
Cu13 -0.00006 0.00062 -0.00006
Cu14 -0.00061 0.00623 0.00074
Cu15 0.00032 0.00004 0.00010
Cu16 0.00010 0.00019 0.00002
Cu17 0.00163 0.00088 -0.00056
Cu18 -0.00165 -0.03176 0.01584
Cu19 -0.00030 0.00035 0.00028
Cu20 -0.00078 0.00055 0.00007
Ga1 -0.00158 -0.00103 0.00030
Ga2 -0.00185 -0.00016 0.00060
Sb1 -0.00288 -0.00111 -0.00135
Sb2 0.00055 -0.00039 0.00042
Sb3 0.00118 0.00071 -0.00084
Sb4 0.00159 0.00057 -0.00536
Sb5 0.00050 -0.00236 -0.00157
Sb6 -0.00079 -0.00094 0.00124
Sb7 0.00367 -0.00055 0.00336
Sb8 0.00087 0.00043 0.00052
Sb9 0.00167 -0.00031 -0.00048
Sb10 0.00025 0.00115 -0.00102
Sb11 0.00039 0.00114 0.00014
Sb12 0.00005 -0.00030 0.00114
La1 -0.00053 -0.00023 0.00058
La2 -0.00063 0.00024 -0.00120
La3 -0.00027 -0.00219 0.00168
La4 -0.00057 0.00054 -0.00121

Si7 moved by -0.00105 -0.00039 0.01496
Si1 -0.00975 -0.00347 0.00192
Si2 0.00293 -0.00021 -0.00580
Si3 -0.00103 0.00003 0.00051
Si4 0.00884 -0.02147 0.01575
Si5 -0.00160 -0.00261 0.00211
Si6 -0.00318 -0.00149 0.00056
Si7 0.03072 0.01648 -0.12429
Si8 0.00033 0.00020 0.00149
Si9 -0.00601 0.02019 0.01434
Si10 -0.00331 0.00030 0.00228
Cu1 0.00008 -0.00002 -0.00027
Cu2 0.00031 0.00074 0.00036
Cu3 0.00044 -0.00034 0.00197
Cu4 0.00153 0.00053 0.00099
Cu5 0.00032 -0.00054 -0.00004
Cu6 0.00016 -0.00018 0.00007
Cu7 0.00103 0.00171 0.00005
Cu8 -0.00999 0.00843 0.00205
Cu9 0.00041 -0.00112 0.00041
Cu10 -0.00028 -0.00041 -0.00044
Cu11 -0.00137 -0.00021 -0.00071
Cu12 0.00040 -0.00087 -0.00092
Cu13 -0.00003 0.00019 0.00025
Cu14 0.00750 0.00290 0.02593
Cu15 0.00047 0.00005 -0.00001
Cu16 0.00012 0.00010 -0.00016
Cu17 -0.00933 -0.00330 0.00287
Cu18 -0.00045 -0.01423 0.00350
Cu19 0.00058 0.00130 0.00082
Cu20 -0.00852 -0.00228 0.03523
Ga1 -0.00182 -0.00142 0.00073
Ga2 -0.00210 -0.00021 0.00049
Sb1 0.00240 0.00378 0.00281
Sb2 0.00087 -0.00060 0.00007
Sb3 0.00154 0.00045 -0.00161
Sb4 -0.00104 0.00219 0.00368
Sb5 -0.00175 0.00057 0.00008
Sb6 -0.00143 -0.00140 0.00104
Sb7 0.00520 -0.00186 0.00352
Sb8 0.00065 0.00038 0.00158
Sb9 0.00153 0.00003 -0.00029
Sb10 -0.00120 -0.00007 0.00325
Sb11 -0.00106 -0.00178 0.00102
Sb12 -0.00007 0.00003 0.00086
La1 -0.00047 0.00009 0.00172
La2 -0.00060 0.00007 -0.00181
La3 -0.00127 -0.00110 0.00289
La4 -0.00071 0.00046 -0.00085

Si7 moved by 0.00105 0.00039 -0.01496
Si1 0.00844 0.00279 -0.00233
Si2 -0.00042 -0.00081 0.00667
Si3 -0.00139 -0.00054 0.00024
Si4 -0.00929 0.02227 -0.01605
Si5 0.00188 0.00224 -0.00144
Si6 0.00072 0.00001 -0.00003
Si7 -0.02660 -0.01417 0.12431
Si8 0.00010 0.00056 0.00116
Si9 0.00552 -0.02101 -0.01515
Si10 0.00330 -0.00116 -0.00136
Cu1 -0.00023 0.00035 -0.00087
Cu2 -0.00032 0.00040 0.00073
Cu3 -0.00005 0.00013 -0.00045
Cu4 0.00122 0.00008 0.00149
Cu5 0.00044 -0.00052 0.00014
Cu6 0.00000 -0.00027 -0.00007
Cu7 -0.00103 -0.00008 -0.00150
Cu8 0.00882 -0.00857 -0.00361
Cu9 -0.00069 0.00096 -0.00110
Cu10 -0.00011 -0.00040 -0.00044
Cu11 0.00027 -0.00001 0.00018
Cu12 0.00039 0.00076 -0.00161
Cu13 -0.00006 0.00014 0.00072
Cu14 -0.00732 -0.00327 -0.02594
Cu15 0.00023 0.00001 -0.00007
Cu16 0.00013 0.00026 0.00040
Cu17 0.00858 0.00454 -0.00405
Cu18 0.00109 0.01384 -0.00376
Cu19 -0.00029 -0.00150 -0.00058
Cu20 0.00590 0.00315 -0.03265
Ga1 -0.00157 -0.00052 0.00014
Ga2 -0.00133 -0.00047 0.00051
Sb1 -0.00402 -0.00292 -0.00063
Sb2 0.00047 0.00010 0.00067
Sb3 0.00124 -0.00013 -0.00028
Sb4 0.00431 -0.00094 -0.00671
Sb5 0.00097 0.00101 -0.00253
Sb6 -0.00027 -0.00078 0.00125
Sb7 -0.00365 0.00027 -0.00163
Sb8 0.00100 -0.00069 -0.00067
Sb9 0.00143 0.00012 -0.00060
Sb10 0.00166 0.00171 -0.00580
Sb11 0.00224 0.00309 -0.00576
Sb12 0.00000 -0.00008 0.00180
La1 -0.00065 -0.00055 -0.00028
La2 -0.00051 0.00015 -0.00150
La3 -0.00003 0.00016 -0.00036
La4 -0.00048 0.00030 -0.00062

Si8 moved by 0.01500 0.00000 0.00001
Si1 -0.00065 -0.00012 -0.00015
Si2 0.00129 -0.00059 0.00050
Si3 -0.00004 -0.00608 0.00193
Si4 0.00023 -0.00019 -0.00002
Si5 -0.00003 -0.00030 0.00041
Si6 -0.00120 -0.00088 0.00003
Si7 0.00080 0.00080 0.00013
Si8 -0.08609 0.01981 0.03298
Si9 -0.00009 0.00034 -0.00062
Si10 -0.00022 -0.00055 0.00063
Cu1 0.00033 0.00035 -0.00057
Cu2 0.00070 0.00094 0.00091
Cu3 0.00015 0.00001 0.00091
Cu4 0.00174 0.00304 0.00166
Cu5 0.00367 0.00179 -0.00073
Cu6 0.00084 0.00090 0.00035
Cu7 0.00005 0.00076 -0.00069
Cu8 -0.00046 -0.00026 -0.00073
Cu9 -0.00026 -0.00010 -0.00060
Cu10 -0.00050 -0.00048 -0.00033
Cu11 -0.00036 0.00002 -0.00008
Cu12 0.00053 -0.00025 -0.00115
Cu13 0.00017 -0.00019 0.00125
Cu14 0.00055 -0.00010 0.00116
Cu15 0.02513 -0.02080 -0.00803
Cu16 0.00235 0.00139 -0.01035
Cu17 -0.00034 0.00072 -0.00052
Cu18 0.00024 0.00011 0.00004
Cu19 0.00033 -0.00014 0.00033
Cu20 -0.00092 0.00068 -0.00010
Ga1 -0.00191 -0.00092 0.00072
Ga2 -0.00160 -0.00050 0.00145
Sb1 -0.00074 -0.00055 0.00132
Sb2 0.00069 0.00008 0.00071
Sb3 0.00277 0.00322 -0.00356
Sb4 0.00151 0.00025 -0.00183
Sb5 0.00012 0.00131 -0.00125
Sb6 0.00066 0.00069 0.00118
Sb7 0.00050 -0.00021 0.00084
Sb8 0.00070 -0.00077 0.00122
Sb9 0.00370 -0.00229 -0.00645
Sb10 0.00079 0.00049 -0.00049
Sb11 0.00178 0.00033 -0.00274
Sb12 0.03894 0.00836 -0.01049
La1 0.00101 -0.00151 0.00106
La2 -0.00122 0.00124 0.00074
La3 0.00078 -0.00598 -0.00597
La4 0.00359 -0.00386 0.00502

Si8 moved by -0.01500 0.00000 -0.00001
Si1 -0.00022 -0.00040 -0.00036
Si2 0.00120 -0.00043 0.00041
Si3 -0.00237 0.00561 -0.00115
Si4 -0.00020 -0.00002 0.00005
Si5 0.00031 -0.00008 0.00028
Si6 -0.00122 -0.00058 0.00049
Si7 0.00069 0.00059 -0.00012
Si8 0.08441 -0.02149 -0.02984
Si9 -0.00064 -0.00016 0.00013
Si10 0.00027 -0.00030 0.00030
Cu1 -0.00047 -0.00001 -0.00058
Cu2 -0.00071 0.00020 0.00021
Cu3 0.00020 -0.00023 0.00061
Cu4 0.00102 -0.00240 0.00079
Cu5 -0.00289 -0.00258 0.00079
Cu6 -0.00068 -0.00132 -0.00032
Cu7 -0.00003 0.00088 -0.00074
Cu8 -0.00048 -0.00007 -0.00071
Cu9 -0.00005 -0.00008 -0.00004
Cu10 0.00013 -0.00033 -0.00056
Cu11 -0.00070 -0.00023 -0.00045
Cu12 0.00026 0.00015 -0.00137
Cu13 -0.00028 0.00052 -0.00024
Cu14 0.00049 0.00005 0.00079
Cu15 -0.02543 0.02219 0.00852
Cu16 -0.00199 -0.00101 0.01029
Cu17 -0.00037 0.00053 -0.00053
Cu18 0.00045 -0.00018 -0.00018
Cu19 -0.00006 -0.00005 -0.00009
Cu20 -0.00098 0.00044 -0.00022
Ga1 -0.00150 -0.00103 0.00016
Ga2 -0.00186 -0.00019 -0.00049
Sb1 -0.00090 0.00138 0.00092
Sb2 0.00065 -0.00058 0.00000
Sb3 0.00005 -0.00287 0.00166
Sb4 0.00185 0.00093 -0.00127
Sb5 -0.00085 0.00029 -0.00117
Sb6 -0.00229 -0.00287 0.00109
Sb7 0.00105 -0.00135 0.00106
Sb8 0.00092 0.00044 -0.00031
Sb9 -0.00073 0.00244 0.00555
Sb10 -0.00040 0.00114 -0.00190
Sb11 -0.00058 0.00111 -0.00205
Sb12 -0.03634 -0.00749 0.01219
La1 -0.00221 0.00096 0.00031
La2 0.00009 -0.00100 -0.00402
La3 -0.00209 0.00500 0.00838
La4 -0.00450 0.00448 -0.00625

Si8 moved by -0.00509 0.01411 0.00000
Si1 -0.00022 0.00001 -0.00053
Si2 0.00147 -0.00055 0.00078
Si3 -0.00649 0.01642 -0.00026
Si4 -0.00025 0.00006 0.00013
Si5 0.00024 -0.00006 0.00046
Si6 -0.00126 -0.00115 0.00069
Si7 0.00053 0.00060 -0.00023
Si8 0.04979 -0.13176 0.00240
Si9 -0.00030 0.00016 -0.00042
Si10 -0.00001 -0.00024 0.00018
Cu1 -0.00014 0.00011 -0.00076
Cu2 -0.00036 0.00092 0.00043
Cu3 0.00012 -0.00021 0.00073
Cu4 0.00269 -0.00054 0.00096
Cu5 0.00315 0.04282 -0.01041
Cu6 0.00067 -0.00132 -0.00018
Cu7 -0.00014 0.00087 -0.00073
Cu8 -0.00045 -0.00017 -0.00071
Cu9 -0.00013 0.00004 -0.00018
Cu10 -0.00021 -0.00018 -0.00019
Cu11 -0.00045 -0.00009 -0.00018
Cu12 0.00014 0.00004 -0.00128
Cu13 -0.00008 0.00080 0.00057
Cu14 0.00052 -0.00011 0.00093
Cu15 -0.03228 0.03432 0.01219
Cu16 0.00081 -0.00245 0.00008
Cu17 -0.00026 0.00075 -0.00051
Cu18 0.00029 -0.00002 -0.00001
Cu19 0.00003 -0.00021 0.00005
Cu20 -0.00103 0.00055 -0.00024
Ga1 -0.00174 -0.00071 0.00050
Ga2 -0.00167 -0.00026 0.00051
Sb1 -0.00162 0.00234 0.00066
Sb2 0.00047 -0.00078 0.00047
Sb3 0.00149 0.00212 -0.00436
Sb4 0.00209 0.00086 -0.00176
Sb5 -0.00036 0.00125 -0.00079
Sb6 0.00114 -0.00132 0.00183
Sb7 0.00100 -0.00104 0.00113
Sb8 0.00074 0.00051 0.00032
Sb9 0.00079 0.00049 0.00282
Sb10 0.00041 0.00079 -0.00156
Sb11 0.00102 -0.00054 -0.00312
Sb12 -0.00629 0.00283 0.00281
La1 -0.00165 0.01409 -0.01289
La2 0.00335 0.00907 0.00355
La3 -0.00693 0.00735 0.01173
La4 -0.00859 0.00353 -0.00562

Si8 moved by 0.00509 -0.01411 0.00000
Si1 -0.00065 -0.00053 0.00002
Si2 0.00102 -0.00047 0.00013
Si3 0.00409 -0.01691 0.00103
Si4 0.00028 -0.00027 -0.00010
Si5 0.00004 -0.00032 0.00021
Si6 -0.00117 -0.00031 -0.00016
Si7 0.00097 0.00079 0.00023
Si8 -0.04687 0.13331 -0.00062
Si9 -0.00044 0.00002 -0.00007
Si10 0.00005 -0.00061 0.00074
Cu1 0.00000 0.00023 -0.00040
Cu2 0.00036 0.00022 0.00070
Cu3 0.00024 0.00000 0.00078
Cu4 0.00007 0.00116 0.00149
Cu5 -0.00293 -0.04693 0.01151
Cu6 -0.00050 0.00087 0.00021
Cu7 0.00016 0.00077 -0.00071
Cu8 -0.00049 -0.00016 -0.00072
Cu9 -0.00017 -0.00022 -0.00047
Cu10 -0.00018 -0.00063 -0.00071
Cu11 -0.00062 -0.00013 -0.00036
Cu12 0.00066 -0.00013 -0.00124
Cu13 -0.00003 -0.00047 0.00042
Cu14 0.00052 0.00006 0.00102
Cu15 0.03060 -0.03230 -0.01128
Cu16 -0.00050 0.00282 -0.00046
Cu17 -0.00045 0.00051 -0.00054
Cu18 0.00040 -0.00005 -0.00013
Cu19 0.00024 0.00002 0.00019
Cu20 -0.00089 0.00058 -0.00010
Ga1 -0.00165 -0.00124 0.00038
Ga2 -0.00177 -0.00042 0.00046
Sb1 -0.00003 -0.00150 0.00158
Sb2 0.00087 0.00029 0.00024
Sb3 0.00130 -0.00183 0.00247
Sb4 0.00126 0.00033 -0.00136
Sb5 -0.00038 0.00034 -0.00162
Sb6 -0.00279 -0.00087 0.00046
Sb7 0.00053 -0.00053 0.00077
Sb8 0.00089 -0.00084 0.00060
Sb9 0.00215 -0.00034 -0.00371
Sb10 -0.00001 0.00083 -0.00084
Sb11 0.00020 0.00196 -0.00170
Sb12 0.00593 -0.00294 -0.00008
La1 0.00052 -0.01422 0.01369
La2 -0.00435 -0.00860 -0.00662
La3 0.00585 -0.00850 -0.00968
La4 0.00767 -0.00282 0.00433

Si8 moved by -0.00105 -0.00039 0.01496
Si1 -0.00049 -0.00007 -0.00086
Si2 0.00116 -0.00027 0.00062
Si3 -0.00044 -0.00060 0.00060
Si4 -0.00007 -0.00027 -0.00029
Si5 0.00022 -0.00005 0.00062
Si6 -0.00139 -0.00095 0.00031
Si7 0.00052 0.00037 0.00014
Si8 0.03721 0.01534 -0.13557
Si9 -0.00021 0.00030 -0.00029
Si10 0.00002 -0.00049 0.00086
Cu1 -0.00005 0.00037 -0.00036
Cu2 -0.00021 0.00022 0.00167
Cu3 0.00012 -0.00006 0.00068
Cu4 0.00081 -0.00079 0.00159
Cu5 -0.00261 -0.01640 0.00152
Cu6 0.00039 -0.00020 0.00031
Cu7 0.00010 0.00072 -0.00112
Cu8 -0.00081 -0.00032 -0.00077
Cu9 -0.00042 0.00009 -0.00038
Cu10 0.00000 -0.00023 0.00019
Cu11 -0.00057 -0.00013 0.00008
Cu12 -0.00005 -0.00021 -0.00088
Cu13 0.00071 0.00090 -0.00175
Cu14 0.00072 -0.00003 0.00095
Cu15 -0.01262 0.01032 0.00094
Cu16 -0.00851 -0.00203 0.07214
Cu17 -0.00017 0.00074 -0.00066
Cu18 0.00033 -0.00001 -0.00050
Cu19 -0.00004 -0.00032 0.00072
Cu20 -0.00066 0.00066 -0.00017
Ga1 -0.00169 -0.00109 0.00108
Ga2 -0.00005 0.00049 0.00711
Sb1 -0.00104 0.00010 0.00487
Sb2 0.00147 0.00029 0.00025
Sb3 0.00027 -0.00389 0.00448
Sb4 0.00174 0.00023 -0.00074
Sb5 0.00002 0.00005 -0.00174
Sb6 -0.00176 -0.00049 0.00118
Sb7 0.00088 -0.00025 0.00218
Sb8 0.00075 -0.00039 0.00046
Sb9 -0.00235 0.00180 0.00456
Sb10 -0.00006 0.00159 -0.00118
Sb11 0.00270 0.00184 0.00123
Sb12 -0.01805 -0.00608 0.00664
La1 0.00108 -0.01126 0.01364
La2 0.00207 0.00519 0.00078
La3 -0.00373 0.00676 0.01338
La4 0.00479 -0.00145 0.00147

Si8 moved by 0.00105 0.00039 -0.01496
Si1 -0.00037 -0.00044 0.00036
Si2 0.00133 -0.00076 0.00029
Si3 -0.00201 0.00009 0.00018
Si4 0.00009 0.00006 0.00032
Si5 0.00007 -0.00033 0.00006
Si6 -0.00103 -0.00051 0.00023
Si7 0.00097 0.00102 -0.00013
Si8 -0.03646 -0.01464 0.13451
Si9 -0.00053 -0.00011 -0.00021
Si10 0.00003 -0.00035 0.00007
Cu1 -0.00007 -0.00002 -0.00079
Cu2 0.00021 0.00092 -0.00055
Cu3 0.00024 -0.00015 0.00083
Cu4 0.00193 0.00136 0.00088
Cu5 0.00333 0.01535 -0.00169
Cu6 -0.00023 -0.00024 -0.00032
Cu7 -0.00008 0.00092 -0.00031
Cu8 -0.00014 -0.00001 -0.00066
Cu9 0.00012 -0.00026 -0.00026
Cu10 -0.00039 -0.00058 -0.00109
Cu11 -0.00049 -0.00008 -0.00059
Cu12 0.00083 0.00011 -0.00165
Cu13 -0.00083 -0.00057 0.00280
Cu14 0.00033 -0.00002 0.00100
Cu15 0.01331 -0.01026 -0.00125
Cu16 0.00787 0.00211 -0.06668
Cu17 -0.00052 0.00052 -0.00040
Cu18 0.00036 -0.00006 0.00036
Cu19 0.00032 0.00012 -0.00048
Cu20 -0.00125 0.00047 -0.00017
Ga1 -0.00172 -0.00086 -0.00020
Ga2 -0.00335 -0.00115 -0.00599
Sb1 -0.00062 0.00074 -0.00267
Sb2 -0.00013 -0.00077 0.00045
Sb3 0.00251 0.00417 -0.00636
Sb4 0.00160 0.00094 -0.00234
Sb5 -0.00079 0.00152 -0.00065
Sb6 0.00010 -0.00170 0.00113
Sb7 0.00064 -0.00132 -0.00028
Sb8 0.00089 0.00004 0.00045
Sb9 0.00527 -0.00163 -0.00543
Sb10 0.00046 0.00003 -0.00115
Sb11 -0.00151 -0.00043 -0.00603
Sb12 0.01830 0.00617 -0.00402
La1 -0.00236 0.01154 -0.01295
La2 -0.00313 -0.00484 -0.00414
La3 0.00279 -0.00825 -0.01148
La4 -0.00586 0.00214 -0.00298

Si9 moved by 0.01500 0.00000 0.00001
Si1 -0.00082 0.00212 0.00325
Si2 0.00541 -0.00724 0.00887
Si3 -0.00090 -0.00026 0.00051
Si4 0.00370 -0.00281 -0.00157
Si5 0.00218 0.00223 -0.00158
Si6 0.00673 -0.00321 0.00425
Si7 0.00319 -0.00607 -0.00586
Si8 0.00049 0.00055 0.00152
Si9 -0.14125 -0.00073 -0.01029
Si10 0.07661 0.02452 -0.00260
Cu1 0.00028 0.00060 -0.00010
Cu2 0.00030 0.00024 0.00024
Cu3 0.00090 0.00473 0.00100
Cu4 0.00142 0.00033 0.00126
Cu5 0.00039 -0.00057 0.00010
Cu6 0.00027 -0.00031 -0.00012
Cu7 0.00143 0.00346 -0.00195
Cu8 -0.00112 0.00073 0.00027
Cu9 -0.00037 0.00029 -0.00017
Cu10 0.00013 0.00012 -0.00054
Cu11 0.00189 0.00021 -0.00071
Cu12 0.00032 0.00022 -0.00196
Cu13 -0.00022 0.00024 0.00100
Cu14 0.02115 -0.02329 0.01326
Cu15 0.00038 0.00012 -0.00004
Cu16 0.00019 0.00035 0.00014
Cu17 0.00341 -0.00039 -0.00323
Cu18 0.00419 0.00299 -0.00527
Cu19 0.01174 0.00308 0.00528
Cu20 -0.00074 0.00007 -0.00061
Ga1 -0.00162 -0.00112 0.00008
Ga2 -0.00149 -0.00028 0.00004
Sb1 -0.00024 0.00036 0.00122
Sb2 0.00048 -0.00042 0.00125
Sb3 0.00130 0.00007 -0.00025
Sb4 0.00106 0.00062 -0.00177
Sb5 -0.00183 -0.00111 -0.00470
Sb6 -0.00078 -0.00105 0.00128
Sb7 0.00146 -0.00120 0.00085
Sb8 0.00203 0.00048 0.00371
Sb9 0.00125 -0.00001 -0.00069
Sb10 -0.00081 0.00116 -0.00255
Sb11 0.00030 0.00051 -0.00164
Sb12 -0.00014 -0.00001 0.00140
La1 -0.00053 -0.00002 -0.00034
La2 -0.00067 -0.00035 -0.00235
La3 -0.00047 -0.00055 0.00092
La4 -0.00054 0.00060 -0.00080

Si9 moved by -0.01500 0.00000 -0.00001
Si1 -0.00005 -0.00265 -0.00379
Si2 -0.00312 0.00611 -0.00799
Si3 -0.00152 -0.00025 0.00026
Si4 -0.00368 0.00266 0.00165
Si5 -0.00188 -0.00263 0.00230
Si6 -0.00901 0.00176 -0.00378
Si7 -0.00146 0.00744 0.00571
Si8 -0.00006 0.00021 0.00115
Si9 0.13707 -0.00199 0.01128
Si10 -0.07180 -0.02329 0.00322
Cu1 -0.00040 -0.00024 -0.00105
Cu2 -0.00029 0.00088 0.00084
Cu3 -0.00043 -0.00464 0.00061
Cu4 0.00133 0.00026 0.00123
Cu5 0.00037 -0.00050 0.00001
Cu6 -0.00011 -0.00014 0.00012
Cu7 -0.00134 -0.00180 0.00050
Cu8 0.00020 -0.00108 -0.00166
Cu9 0.00008 -0.00043 -0.00048
Cu10 -0.00049 -0.00091 -0.00037
Cu11 -0.00297 -0.00041 0.00015
Cu12 0.00042 -0.00032 -0.00056
Cu13 0.00011 0.00009 -0.00001
Cu14 -0.02074 0.02435 -0.01185
Cu15 0.00032 -0.00007 -0.00004
Cu16 0.00006 0.00002 0.00011
Cu17 -0.00402 0.00166 0.00223
Cu18 -0.00345 -0.00307 0.00518
Cu19 -0.01262 -0.00377 -0.00566
Cu20 -0.00117 0.00105 0.00027
Ga1 -0.00178 -0.00084 0.00081
Ga2 -0.00195 -0.00039 0.00096
Sb1 -0.00140 0.00048 0.00096
Sb2 0.00085 -0.00010 -0.00052
Sb3 0.00149 0.00023 -0.00164
Sb4 0.00229 0.00057 -0.00137
Sb5 0.00101 0.00273 0.00227
Sb6 -0.00092 -0.00114 0.00102
Sb7 0.00006 -0.00039 0.00106
Sb8 -0.00035 -0.00081 -0.00278
Sb9 0.00168 0.00016 -0.00023
Sb10 0.00117 0.00039 0.00020
Sb11 0.00091 0.00090 -0.00321
Sb12 0.00006 -0.00004 0.00125
La1 -0.00059 -0.00044 0.00165
La2 -0.00044 0.00057 -0.00096
La3 -0.00080 -0.00037 0.00159
La4 -0.00064 0.00018 -0.00067

Si9 moved by -0.00509 0.01411 0.00000
Si1 0.00157 0.00454 0.00103
Si2 -0.00833 0.02026 -0.02183
Si3 -0.00138 -0.00024 0.00031
Si4 -0.00454 0.01481 0.00060
Si5 0.00205 0.00106 0.00067
Si6 -0.00636 0.00005 -0.00077
Si7 -0.00357 0.02230 0.02238
Si8 0.00036 0.00048 0.00148
Si9 0.04854 -0.13336 0.00149
Si10 -0.00359 0.00182 0.00018
Cu1 0.00090 0.00163 0.00021
Cu2 -0.00058 0.00160 0.00081
Cu3 -0.00010 0.03390 0.01788
Cu4 0.00139 0.00015 0.00129
Cu5 0.00032 -0.00050 0.00004
Cu6 -0.00003 -0.00007 0.00031
Cu7 0.00098 0.00121 -0.00188
Cu8 0.00141 -0.00196 -0.00048
Cu9 0.00118 -0.00054 -0.00035
Cu10 -0.00022 -0.00030 -0.00090
Cu11 -0.00193 -0.00056 -0.00097
Cu12 0.00052 0.00012 -0.00105
Cu13 0.00008 0.00031 0.00008
Cu14 -0.02549 0.03125 -0.01885
Cu15 0.00031 -0.00003 0.00009
Cu16 0.00030 -0.00006 -0.00014
Cu17 -0.00144 0.00069 0.00082
Cu18 0.00115 -0.00542 -0.00069
Cu19 -0.00118 0.00153 0.00016
Cu20 -0.00101 0.00081 0.00002
Ga1 -0.00169 -0.00089 0.00053
Ga2 -0.00200 -0.00003 0.00042
Sb1 -0.00030 0.00234 0.00152
Sb2 0.00113 0.00133 -0.00036
Sb3 0.00166 0.00065 -0.00095
Sb4 0.00122 0.00012 -0.00172
Sb5 -0.00165 0.00096 0.00090
Sb6 -0.00079 -0.00122 0.00116
Sb7 0.00011 -0.00017 0.00119
Sb8 0.00007 -0.00116 0.00123
Sb9 0.00131 -0.00004 -0.00050
Sb10 0.00166 0.00052 -0.00349
Sb11 0.00078 0.00139 -0.00231
Sb12 -0.00002 -0.00012 0.00118
La1 -0.00070 -0.00030 0.00057
La2 -0.00066 0.00079 -0.00170
La3 -0.00059 -0.00029 0.00095
La4 -0.00082 0.00066 -0.00060

Si9 moved by 0.00509 -0.01411 0.00000
Si1 -0.00236 -0.00501 -0.00154
Si2 0.01144 -0.02306 0.02425
Si3 -0.00104 -0.00026 0.00046
Si4 0.00453 -0.01504 -0.00041
Si5 -0.00179 -0.00143 0.00002
Si6 0.00397 -0.00149 0.00127
Si7 0.00453 -0.01924 -0.02095
Si8 0.00008 0.00028 0.00119
Si9 -0.04704 0.13434 -0.00247
Si10 0.00319 -0.00287 0.00072
Cu1 -0.00105 -0.00130 -0.00136
Cu2 0.00056 -0.00046 0.00029
Cu3 0.00019 -0.03654 -0.01755
Cu4 0.00136 0.00045 0.00119
Cu5 0.00043 -0.00057 0.00007
Cu6 0.00018 -0.00038 -0.00030
Cu7 -0.00095 0.00046 0.00047
Cu8 -0.00229 0.00166 -0.00102
Cu9 -0.00148 0.00039 -0.00032
Cu10 -0.00016 -0.00051 0.00002
Cu11 0.00083 0.00033 0.00046
Cu12 0.00027 -0.00022 -0.00148
Cu13 -0.00018 0.00001 0.00091
Cu14 0.02463 -0.02951 0.01954
Cu15 0.00038 0.00008 -0.00016
Cu16 -0.00005 0.00042 0.00039
Cu17 0.00072 0.00053 -0.00189
Cu18 -0.00047 0.00535 0.00035
Cu19 0.00164 -0.00168 0.00022
Cu20 -0.00091 0.00031 -0.00036
Ga1 -0.00171 -0.00105 0.00035
Ga2 -0.00143 -0.00065 0.00059
Sb1 -0.00134 -0.00148 0.00072
Sb2 0.00021 -0.00181 0.00108
Sb3 0.00114 -0.00035 -0.00099
Sb4 0.00213 0.00108 -0.00141
Sb5 0.00093 0.00068 -0.00331
Sb6 -0.00091 -0.00097 0.00112
Sb7 0.00140 -0.00141 0.00073
Sb8 0.00157 0.00083 -0.00031
Sb9 0.00164 0.00019 -0.00046
Sb10 -0.00124 0.00108 0.00110
Sb11 0.00043 0.00000 -0.00254
Sb12 -0.00006 0.00007 0.00146
La1 -0.00042 -0.00016 0.00073
La2 -0.00044 -0.00056 -0.00158
La3 -0.00069 -0.00062 0.00155
La4 -0.00038 0.00010 -0.00085

Si9 moved by -0.00105 -0.00039 0.01496
Si1 0.00203 0.00159 0.00071
Si2 0.00795 -0.02088 0.01589
Si3 -0.00120 -0.00014 0.00001
Si4 -0.00159 -0.00119 -0.00471
Si5 0.00149 0.00041 0.00093
Si6 0.00191 -0.00057 0.00106
Si7 -0.00546 0.02073 0.01488
Si8 -0.00018 0.00005 0.00124
Si9 -0.00065 0.00225 -0.10299
Si10 -0.00795 -0.00348 0.00347
Cu1 -0.00077 0.00023 -0.00034
Cu2 0.00010 0.00055 0.00220
Cu3 -0.00069 0.00967 0.00477
Cu4 0.00133 0.00036 0.00136
Cu5 0.00035 -0.00056 -0.00003
Cu6 0.00009 -0.00008 0.00019
Cu7 -0.00093 -0.00150 0.00033
Cu8 -0.00101 -0.00011 -0.00123
Cu9 -0.00126 -0.00080 0.00030
Cu10 0.00059 -0.00164 0.00071
Cu11 -0.00245 -0.00110 0.00201
Cu12 0.00031 -0.00002 -0.00139
Cu13 0.00038 0.00038 0.00005
Cu14 0.00788 -0.00871 0.00515
Cu15 0.00035 0.00003 -0.00004
Cu16 0.00017 0.00013 0.00014
Cu17 -0.00153 0.00181 0.00075
Cu18 -0.00653 -0.00321 0.02966
Cu19 0.00840 0.00332 0.00720
Cu20 -0.00126 0.00172 0.00045
Ga1 -0.00153 -0.00146 0.00043
Ga2 -0.00234 0.00007 0.00084
Sb1 -0.00081 0.00053 0.00318
Sb2 0.00021 -0.00118 0.00187
Sb3 0.00118 0.00033 -0.00045
Sb4 0.00240 0.00093 -0.00177
Sb5 -0.00126 0.00100 0.00099
Sb6 -0.00062 -0.00093 0.00154
Sb7 0.00155 0.00016 0.00397
Sb8 0.00255 0.00104 0.00794
Sb9 0.00173 -0.00044 -0.00015
Sb10 -0.00172 0.00018 0.00119
Sb11 0.00025 0.00077 -0.00280
Sb12 0.00042 -0.00001 0.00144
La1 -0.00074 -0.00010 0.00089
La2 -0.00044 0.00017 -0.00132
La3 -0.00014 -0.00058 0.00146
La4 -0.00056 0.00030 -0.00196

Si9 moved by 0.00105 0.00039 -0.01496
Si1 -0.00290 -0.00212 -0.00120
Si2 -0.00508 0.01891 -0.01464
Si3 -0.00122 -0.00036 0.00076
Si4 0.00166 0.00099 0.00474
Si5 -0.00125 -0.00079 -0.00026
Si6 -0.00438 -0.00087 -0.00054
Si7 0.00669 -0.01834 -0.01451
Si8 0.00062 0.00072 0.00143
Si9 0.00123 -0.00162 0.09874
Si10 0.00772 0.00253 -0.00236
Cu1 0.00066 0.00012 -0.00079
Cu2 -0.00012 0.00058 -0.00112
Cu3 0.00100 -0.01001 -0.00308
Cu4 0.00142 0.00023 0.00111
Cu5 0.00040 -0.00050 0.00014
Cu6 0.00006 -0.00036 -0.00018
Cu7 0.00095 0.00314 -0.00174
Cu8 0.00008 -0.00022 -0.00022
Cu9 0.00096 0.00062 -0.00094
Cu10 -0.00096 0.00079 -0.00154
Cu11 0.00140 0.00089 -0.00254
Cu12 0.00045 -0.00008 -0.00111
Cu13 -0.00048 -0.00005 0.00090
Cu14 -0.00696 0.00872 -0.00300
Cu15 0.00035 0.00002 -0.00002
Cu16 0.00008 0.00022 0.00012
Cu17 0.00087 -0.00055 -0.00177
Cu18 0.00642 0.00285 -0.02742
Cu19 -0.00835 -0.00359 -0.00690
Cu20 -0.00067 -0.00055 -0.00074
Ga1 -0.00186 -0.00048 0.00045
Ga2 -0.00108 -0.00074 0.00016
Sb1 -0.00082 0.00032 -0.00093
Sb2 0.00112 0.00069 -0.00118
Sb3 0.00162 -0.00002 -0.00148
Sb4 0.00093 0.00026 -0.00133
Sb5 0.00047 0.00062 -0.00344
Sb6 -0.00108 -0.00126 0.00076
Sb7 0.00001 -0.00171 -0.00197
Sb8 -0.00093 -0.00137 -0.00712
Sb9 0.00120 0.00059 -0.00081
Sb10 0.00214 0.00139 -0.00359
Sb11 0.00096 0.00063 -0.00206
Sb12 -0.00052 -0.00004 0.00122
La1 -0.00039 -0.00036 0.00042
La2 -0.00066 0.00005 -0.00198
La3 -0.00113 -0.00035 0.00105
La4 -0.00063 0.00047 0.00052

Si10 moved by 0.01500 0.00000 0.00001
Si1 0.00108 -0.00349 -0.00669
Si2 -0.00001 0.00190 -0.00085
Si3 -0.00139 -0.00041 0.00031
Si4 0.00219 0.00236 0.00141
Si5 0.00435 -0.00485 0.00205
Si6 0.00226 -0.01097 0.00772
Si7 0.00600 -0.00236 -0.00301
Si8 -0.00003 0.00026 0.00132
Si9 0.07145 0.02220 -0.00213
Si10 -0.13021 -0.00772 0.01532
Cu1 0.00015 0.00084 -0.00017
Cu2 -0.00005 -0.00008 0.00109
Cu3 0.00004 0.00095 0.00094
Cu4 0.00140 0.00027 0.00138
Cu5 0.00040 -0.00035 0.00011
Cu6 0.00001 -0.00056 0.00038
Cu7 -0.00003 0.00204 -0.00180
Cu8 0.00025 0.00222 0.00073
Cu9 0.00030 0.00514 -0.00215
Cu10 0.00017 -0.00047 -0.00002
Cu11 0.00073 0.00050 -0.01077
Cu12 0.00037 -0.00029 -0.00058
Cu13 -0.00002 -0.00002 0.00006
Cu14 0.01483 0.00401 -0.00447
Cu15 0.00037 -0.00001 0.00002
Cu16 0.00004 0.00019 0.00013
Cu17 0.00439 0.00408 0.00949
Cu18 0.00197 -0.00126 0.00176
Cu19 0.01364 -0.01529 -0.00891
Cu20 -0.00079 0.00079 0.00005
Ga1 -0.00133 -0.00040 0.00099
Ga2 -0.00090 -0.00047 0.00049
Sb1 -0.00082 0.00015 0.00001
Sb2 0.00125 0.00103 -0.00123
Sb3 0.00151 0.00012 -0.00113
Sb4 0.00245 0.00073 -0.00221
Sb5 -0.00023 0.00229 0.00027
Sb6 -0.00096 -0.00114 0.00095
Sb7 0.00134 -0.00114 0.00127
Sb8 0.00157 -0.00144 -0.00357
Sb9 0.00141 -0.00021 -0.00085
Sb10 0.00217 0.00002 0.00273
Sb11 0.00051 0.00057 -0.00291
Sb12 0.00000 -0.00007 0.00137
La1 -0.00040 -0.00050 0.00099
La2 -0.00057 0.00042 -0.00136
La3 -0.00050 0.00003 0.00200
La4 -0.00034 0.00040 -0.00053

Si10 moved by -0.01500 0.00000 -0.00001
Si1 -0.00182 0.00290 0.00607
Si2 0.00251 -0.00295 0.00177
Si3 -0.00103 -0.00010 0.00047
Si4 -0.00218 -0.00255 -0.00136
Si5 -0.00407 0.00443 -0.00133
Si6 -0.00495 0.00945 -0.00729
Si7 -0.00452 0.00377 0.00303
Si8 0.00046 0.00050 0.00136
Si9 -0.07695 -0.02410 0.00195
Si10 0.13381 0.00960 -0.01414
Cu1 -0.00028 -0.00050 -0.00100
Cu2 0.00002 0.00123 0.00000
Cu3 0.00032 -0.00120 0.00058
Cu4 0.00135 0.00032 0.00110
Cu5 0.00035 -0.00071 0.00000
Cu6 0.00014 0.00012 -0.00038
Cu7 0.00004 -0.00036 0.00039
Cu8 -0.00122 -0.00257 -0.00216
Cu9 -0.00071 -0.00554 0.00156
Cu10 -0.00055 -0.00033 -0.00087
Cu11 -0.00201 -0.00077 0.01035
Cu12 0.00039 0.00019 -0.00194
Cu13 -0.00007 0.00036 0.00093
Cu14 -0.01261 -0.00356 0.00596
Cu15 0.00032 0.00006 -0.00010
Cu16 0.00021 0.00018 0.00012
Cu17 -0.00516 -0.00281 -0.01032
Cu18 -0.00132 0.00117 -0.00184
Cu19 -0.01279 0.01433 0.00875
Cu20 -0.00110 0.00034 -0.00038
Ga1 -0.00206 -0.00154 -0.00012
Ga2 -0.00254 -0.00022 0.00052
Sb1 -0.00084 0.00070 0.00219
Sb2 0.00006 -0.00154 0.00199
Sb3 0.00126 0.00018 -0.00075
Sb4 0.00090 0.00046 -0.00091
Sb5 -0.00046 -0.00062 -0.00266
Sb6 -0.00074 -0.00105 0.00134
Sb7 0.00018 -0.00042 0.00064
Sb8 0.00005 0.00111 0.00448
Sb9 0.00151 0.00036 -0.00008
Sb10 -0.00168 0.00158 -0.00513
Sb11 0.00072 0.00083 -0.00195
Sb12 -0.00009 0.00001 0.00129
La1 -0.00073 0.00003 0.00030
La2 -0.00054 -0.00019 -0.00194
La3 -0.00078 -0.00096 0.00049
La4 -0.00085 0.00035 -0.00094

Si10 moved by -0.00509 0.01411 0.00000
Si1 -0.00683 0.01757 0.01922
Si2 0.00383 0.00404 -0.00124
Si3 -0.00118 -0.00002 0.00056
Si4 0.00146 0.00115 0.00059
Si5 -0.00471 0.01749 0.00063
Si6 -0.00943 0.02548 -0.02438
Si7 -0.00348 0.00186 0.00156
Si8 0.00019 0.00057 0.00127
Si9 -0.00282 0.00280 -0.00056
Si10 0.03554 -0.11544 0.00809
Cu1 0.00082 -0.00179 -0.00030
Cu2 -0.00038 0.00211 0.00015
Cu3 0.00191 0.00113 0.00029
Cu4 0.00137 0.00030 0.00118
Cu5 0.00047 -0.00066 -0.00011
Cu6 0.00006 0.00045 -0.00016
Cu7 0.00160 -0.00148 -0.00215
Cu8 -0.00013 -0.00075 -0.00062
Cu9 0.00229 0.02955 -0.01389
Cu10 0.00003 -0.00051 -0.00045
Cu11 -0.00060 -0.00062 -0.00034
Cu12 0.00078 -0.00009 -0.00171
Cu13 -0.00050 0.00058 0.00088
Cu14 -0.00143 -0.00019 0.00127
Cu15 0.00029 -0.00009 0.00002
Cu16 -0.00002 0.00006 0.00029
Cu17 0.00064 -0.00551 -0.00075
Cu18 0.00021 0.00033 -0.00010
Cu19 -0.01592 0.01753 0.01155
Cu20 -0.00127 0.00065 -0.00008
Ga1 -0.00138 -0.00164 0.00040
Ga2 -0.00204 0.00025 0.00080
Sb1 -0.00238 0.00172 0.00280
Sb2 0.00141 0.00047 -0.00382
Sb3 0.00185 0.00035 -0.00078
Sb4 0.00220 0.00075 -0.00148
Sb5 0.00239 0.00304 0.00231
Sb6 -0.00089 -0.00103 0.00155
Sb7 0.00037 -0.00042 0.00085
Sb8 -0.00017 0.00019 0.00446
Sb9 0.00071 0.00077 -0.00039
Sb10 -0.00324 -0.00015 -0.00524
Sb11 0.00044 0.00098 -0.00246
Sb12 -0.00011 -0.00006 0.00110
La1 -0.00080 -0.00059 0.00109
La2 -0.00027 -0.00065 -0.00172
La3 -0.00026 -0.00057 0.00059
La4 -0.00058 0.00007 -0.00082

Si10 moved by 0.00509 -0.01411 0.00000
Si1 0.00558 -0.01659 -0.01844
Si2 -0.00144 -0.00511 0.00218
Si3 -0.00124 -0.00049 0.00020
Si4 -0.00144 -0.00139 -0.00055
Si5 0.00507 -0.01785 0.00015
Si6 0.00786 -0.02889 0.02652
Si7 0.00496 -0.00047 -0.00153
Si8 0.00025 0.00020 0.00140
Si9 0.00255 -0.00240 0.00002
Si10 -0.03772 0.11413 -0.00823
Cu1 -0.00095 0.00213 -0.00088
Cu2 0.00037 -0.00096 0.00093
Cu3 -0.00156 -0.00136 0.00121
Cu4 0.00138 0.00029 0.00130
Cu5 0.00028 -0.00040 0.00021
Cu6 0.00010 -0.00090 0.00017
Cu7 -0.00165 0.00309 0.00063
Cu8 -0.00082 0.00041 -0.00079
Cu9 -0.00222 -0.02772 0.01228
Cu10 -0.00040 -0.00030 -0.00042
Cu11 -0.00046 0.00043 -0.00004
Cu12 0.00001 -0.00002 -0.00082
Cu13 0.00041 -0.00024 0.00012
Cu14 0.00217 0.00003 0.00079
Cu15 0.00041 0.00015 -0.00009
Cu16 0.00027 0.00029 -0.00004
Cu17 -0.00140 0.00674 -0.00064
Cu18 0.00050 -0.00038 -0.00004
Cu19 0.01750 -0.01883 -0.01212
Cu20 -0.00064 0.00048 -0.00025
Ga1 -0.00197 -0.00030 0.00046
Ga2 -0.00138 -0.00091 0.00021
Sb1 0.00072 -0.00089 -0.00057
Sb2 -0.00011 -0.00096 0.00446
Sb3 0.00092 -0.00005 -0.00112
Sb4 0.00116 0.00044 -0.00165
Sb5 -0.00311 -0.00141 -0.00468
Sb6 -0.00080 -0.00117 0.00074
Sb7 0.00117 -0.00113 0.00106
Sb8 0.00179 -0.00054 -0.00358
Sb9 0.00222 -0.00062 -0.00056
Sb10 0.00368 0.00172 0.00291
Sb11 0.00080 0.00044 -0.00239
Sb12 0.00003 0.00000 0.00155
La1 -0.00033 0.00012 0.00021
La2 -0.00084 0.00087 -0.00159
La3 -0.00103 -0.00036 0.00192
La4 -0.00062 0.00070 -0.00064

Si10 moved by -0.00105 -0.00039 0.01496
Si1 -0.00529 0.01710 0.01262
Si2 -0.00022 -0.00305 0.00235
Si3 -0.00112 -0.00005 0.00055
Si4 -0.00217 -0.00078 0.00030
Si5 0.00191 0.00036 -0.00488
Si6 0.00660 -0.02097 0.01678
Si7 -0.00262 0.00146 0.00183
Si8 0.00041 0.00015 0.00175
Si9 -0.00890 -0.00307 0.00253
Si10 0.02299 0.01707 -0.12194
Cu1 -0.00008 0.00041 -0.00044
Cu2 0.00057 0.00080 0.00220
Cu3 0.00135 0.00074 0.00112
Cu4 0.00122 0.00027 0.00118
Cu5 0.00035 -0.00056 -0.00017
Cu6 0.00034 -0.00015 0.00037
Cu7 0.00058 0.00022 -0.00067
Cu8 0.00008 0.00128 0.00001
Cu9 -0.00116 -0.01368 0.00311
Cu10 -0.00003 -0.00048 -0.00021
Cu11 -0.00603 -0.00196 0.03080
Cu12 0.00088 -0.00133 -0.00030
Cu13 -0.00005 0.00010 0.00084
Cu14 -0.00744 -0.00347 0.00331
Cu15 0.00029 0.00006 -0.00004
Cu16 0.00029 0.00029 -0.00033
Cu17 0.00866 0.00384 0.02717
Cu18 0.00038 -0.00096 0.00045
Cu19 -0.00765 0.00675 0.00144
Cu20 -0.00140 0.00051 -0.00050
Ga1 -0.00221 -0.00143 0.00112
Ga2 -0.00143 0.00019 0.00118
Sb1 -0.00276 0.00025 0.00380
Sb2 -0.00173 -0.00472 0.00423
Sb3 0.00121 0.00109 0.00039
Sb4 0.00165 0.00088 -0.00057
Sb5 0.00131 0.00456 0.00028
Sb6 -0.00068 -0.00102 0.00144
Sb7 0.00091 -0.00080 0.00491
Sb8 -0.00241 0.00201 0.00426
Sb9 0.00205 -0.00069 0.00035
Sb10 0.00424 -0.00121 0.00120
Sb11 0.00032 0.00041 -0.00220
Sb12 -0.00002 0.00013 0.00168
La1 -0.00084 -0.00027 -0.00035
La2 -0.00081 -0.00022 -0.00213
La3 -0.00070 -0.00047 0.00053
La4 -0.00081 0.00038 -0.00133

Si10 moved by 0.00105 0.00039 -0.01496
Si1 0.00419 -0.01666 -0.01275
Si2 0.00268 0.00204 -0.00142
Si3 -0.00130 -0.00045 0.00023
Si4 0.00224 0.00057 -0.00030
Si5 -0.00164 -0.00074 0.00556
Si6 -0.00859 0.01855 -0.01597
Si7 0.00416 -0.00007 -0.00180
Si8 0.00004 0.00061 0.00094
Si9 0.00855 0.00341 -0.00316
Si10 -0.02546 -0.01865 0.12283
Cu1 -0.00004 -0.00006 -0.00070
Cu2 -0.00059 0.00034 -0.00113
Cu3 -0.00097 -0.00095 0.00041
Cu4 0.00153 0.00032 0.00130
Cu5 0.00040 -0.00050 0.00027
Cu6 -0.00018 -0.00029 -0.00036
Cu7 -0.00058 0.00141 -0.00076
Cu8 -0.00102 -0.00161 -0.00145
Cu9 0.00094 0.01377 -0.00363
Cu10 -0.00034 -0.00032 -0.00069
Cu11 0.00556 0.00193 -0.03418
Cu12 -0.00007 0.00117 -0.00216
Cu13 -0.00006 0.00021 0.00009
Cu14 0.00853 0.00343 -0.00123
Cu15 0.00040 -0.00001 -0.00004
Cu16 -0.00004 0.00006 0.00058
Cu17 -0.00846 -0.00229 -0.02622
Cu18 0.00028 0.00089 -0.00056
Cu19 0.00810 -0.00710 -0.00109
Cu20 -0.00048 0.00062 0.00016
Ga1 -0.00114 -0.00051 -0.00026
Ga2 -0.00201 -0.00086 -0.00023
Sb1 0.00111 0.00059 -0.00157
Sb2 0.00308 0.00431 -0.00359
Sb3 0.00159 -0.00079 -0.00233
Sb4 0.00170 0.00030 -0.00255
Sb5 -0.00208 -0.00296 -0.00267
Sb6 -0.00102 -0.00117 0.00086
Sb7 0.00053 -0.00080 -0.00284
Sb8 0.00413 -0.00238 -0.00340
Sb9 0.00088 0.00083 -0.00128
Sb10 -0.00383 0.00281 -0.00356
Sb11 0.00090 0.00099 -0.00264
Sb12 -0.00006 -0.00018 0.00098
La1 -0.00029 -0.00020 0.00166
La2 -0.00030 0.00044 -0.00119
La3 -0.00058 -0.00045 0.00196
La4 -0.00037 0.00039 -0.00013

Cu1 moved by 0.01500 0.00000 0.00001
Si1 -0.00010 0.00014 0.00023
Si2 0.00111 -0.00113 -0.00030
Si3 -0.00090 -0.00013 0.00029
Si4 0.00231 -0.00061 -0.00179
Si5 0.00145 0.00034 -0.00512
Si6 -0.00074 -0.00109 -0.00009
Si7 0.00094 0.00107 0.00019
Si8 0.00062 0.00045 0.00138
Si9 -0.00004 0.00125 -0.00091
Si10 0.00024 0.00060 0.00048
Cu1 -0.07167 0.00399 -0.01020
Cu2 0.01040 0.00643 0.01616
Cu3 0.01032 0.00433 0.01067
Cu4 0.00135 0.00031 0.00130
Cu5 0.00034 -0.00058 -0.00002
Cu6 0.00003 -0.00050 0.00074
Cu7 0.00010 0.00061 -0.00128
Cu8 -0.00038 -0.00029 -0.00029
Cu9 0.00248 -0.00705 0.00652
Cu10 -0.00025 -0.00039 -0.00071
Cu11 -0.00012 -0.00106 -0.00040
Cu12 0.00044 0.00002 -0.00118
Cu13 -0.00058 -0.00026 0.00141
Cu14 0.00063 0.00017 0.00102
Cu15 0.00055 0.00012 -0.00004
Cu16 -0.00025 0.00034 0.00025
Cu17 -0.00017 0.00072 -0.00054
Cu18 0.00039 0.00006 -0.00004
Cu19 -0.00200 -0.00257 -0.00115
Cu20 -0.00084 0.00053 -0.00025
Ga1 -0.00285 -0.00008 -0.00480
Ga2 -0.00444 -0.00003 -0.00010
Sb1 -0.00060 0.00039 0.00120
Sb2 0.01894 -0.01090 -0.00661
Sb3 0.00193 0.00020 -0.00040
Sb4 0.00146 0.00052 -0.00133
Sb5 0.02094 -0.00822 -0.00202
Sb6 -0.00112 -0.00110 0.00123
Sb7 0.00094 -0.00072 0.00121
Sb8 0.00317 0.00426 0.00061
Sb9 0.00328 0.00059 -0.00094
Sb10 0.00409 0.00865 -0.00226
Sb11 0.00066 0.00075 -0.00254
Sb12 -0.00008 -0.00017 0.00121
La1 -0.00051 -0.00018 0.00070
La2 -0.00019 0.00044 -0.00172
La3 -0.00066 -0.00050 0.00127
La4 -0.00060 0.00027 -0.00103

Cu1 moved by -0.01500 0.00000 -0.00001
Si1 -0.00077 -0.00066 -0.00073
Si2 0.00141 0.00011 0.00119
Si3 -0.00153 -0.00038 0.00048
Si4 -0.00229 0.00035 0.00186
Si5 -0.00098 -0.00068 0.00579
Si6 -0.00169 -0.00038 0.00062
Si7 0.00056 0.00033 -0.00017
Si8 -0.00018 0.00031 0.00131
Si9 -0.00071 -0.00106 0.00041
Si10 -0.00019 -0.00143 0.00043
Cu1 0.07211 -0.00330 0.00970
Cu2 -0.01092 -0.00564 -0.01589
Cu3 -0.00945 -0.00427 -0.00851
Cu4 0.00140 0.00028 0.00118
Cu5 0.00041 -0.00049 0.00013
Cu6 0.00015 0.00005 -0.00074
Cu7 -0.00008 0.00103 -0.00015
Cu8 -0.00057 -0.00005 -0.00114
Cu9 -0.00280 0.00669 -0.00699
Cu10 -0.00013 -0.00042 -0.00017
Cu11 -0.00095 0.00085 -0.00012
Cu12 0.00036 -0.00012 -0.00134
Cu13 0.00047 0.00060 -0.00044
Cu14 0.00042 -0.00026 0.00093
Cu15 0.00015 -0.00007 -0.00004
Cu16 0.00049 0.00003 0.00000
Cu17 -0.00052 0.00053 -0.00051
Cu18 0.00030 -0.00013 -0.00009
Cu19 0.00232 0.00223 0.00132
Cu20 -0.00108 0.00059 -0.00009
Ga1 -0.00057 -0.00184 0.00576
Ga2 0.00104 -0.00063 0.00111
Sb1 -0.00105 0.00046 0.00101
Sb2 -0.01685 0.00970 0.00673
Sb3 0.00085 0.00013 -0.00152
Sb4 0.00188 0.00067 -0.00179
Sb5 -0.02311 0.01076 -0.00041
Sb6 -0.00057 -0.00109 0.00107
Sb7 0.00059 -0.00084 0.00070
Sb8 -0.00168 -0.00463 0.00026
Sb9 -0.00031 -0.00046 0.00000
Sb10 -0.00370 -0.00723 -0.00014
Sb11 0.00056 0.00065 -0.00231
Sb12 0.00000 0.00012 0.00144
La1 -0.00062 -0.00029 0.00060
La2 -0.00091 -0.00022 -0.00157
La3 -0.00062 -0.00042 0.00122
La4 -0.00061 0.00051 -0.00041

Cu1 moved by -0.00509 0.01411 0.00000
Si1 -0.00007 -0.00013 -0.00068
Si2 0.00136 0.00008 0.00061
Si3 -0.00119 -0.00016 0.00032
Si4 -0.00047 -0.00030 -0.00032
Si5 0.00068 -0.00037 -0.00053
Si6 -0.00171 -0.00055 0.00134
Si7 0.00038 0.00066 -0.00025
Si8 0.00025 0.00036 0.00153
Si9 -0.00008 0.00132 0.00010
Si10 0.00059 -0.00249 0.00070
Cu1 0.02765 -0.07777 -0.00224
Cu2 0.00206 -0.00279 0.00030
Cu3 0.00064 -0.00163 0.00052
Cu4 0.00138 0.00024 0.00120
Cu5 0.00034 -0.00056 -0.00004
Cu6 0.00003 -0.00033 0.00004
Cu7 -0.00008 0.00118 -0.00074
Cu8 -0.00054 -0.00003 -0.00090
Cu9 -0.00816 0.01089 -0.01160
Cu10 -0.00028 -0.00050 -0.00027
Cu11 -0.00156 0.00350 -0.00010
Cu12 0.00036 -0.00004 -0.00124
Cu13 -0.00027 -0.00128 0.00074
Cu14 0.00062 -0.00103 0.00112
Cu15 0.00042 -0.00001 0.00007
Cu16 0.00021 0.00015 0.00007
Cu17 -0.00048 0.00075 -0.00053
Cu18 0.00029 0.00000 0.00006
Cu19 -0.00049 0.01529 0.01316
Cu20 -0.00099 0.00083 -0.00032
Ga1 0.00015 -0.00589 0.00087
Ga2 -0.00142 -0.00177 0.00083
Sb1 -0.00085 0.00056 0.00128
Sb2 -0.01740 0.01105 0.00852
Sb3 0.00081 0.00087 -0.00118
Sb4 0.00184 0.00069 -0.00142
Sb5 -0.01983 0.00975 -0.00077
Sb6 -0.00080 -0.00104 0.00107
Sb7 0.00076 -0.00045 0.00077
Sb8 0.00731 0.02076 -0.00842
Sb9 0.00191 0.00031 -0.00023
Sb10 0.00869 0.01948 -0.00169
Sb11 0.00048 0.00078 -0.00253
Sb12 -0.00027 0.00033 0.00134
La1 -0.00054 -0.00005 0.00060
La2 -0.00087 0.00002 -0.00112
La3 -0.00076 -0.00057 0.00128
La4 -0.00008 -0.00008 -0.00134

Cu1 moved by 0.00509 -0.01411 0.00000
Si1 -0.00079 -0.00045 0.00022
Si2 0.00114 -0.00111 0.00029
Si3 -0.00123 -0.00034 0.00045
Si4 0.00051 0.00008 0.00035
Si5 -0.00034 0.00003 0.00099
Si6 -0.00074 -0.00087 -0.00078
Si7 0.00112 0.00073 0.00026
Si8 0.00018 0.00040 0.00116
Si9 -0.00064 -0.00112 -0.00059
Si10 -0.00053 0.00165 0.00026
Cu1 -0.02793 0.07801 0.00068
Cu2 -0.00194 0.00396 0.00092
Cu3 -0.00042 0.00137 0.00091
Cu4 0.00137 0.00035 0.00128
Cu5 0.00041 -0.00051 0.00014
Cu6 0.00013 -0.00013 -0.00003
Cu7 0.00009 0.00046 -0.00071
Cu8 -0.00040 -0.00030 -0.00053
Cu9 0.00833 -0.01167 0.01169
Cu10 -0.00010 -0.00031 -0.00062
Cu11 0.00049 -0.00371 -0.00044
Cu12 0.00042 -0.00005 -0.00128
Cu13 0.00015 0.00162 0.00028
Cu14 0.00043 0.00097 0.00086
Cu15 0.00028 0.00006 -0.00015
Cu16 0.00003 0.00022 0.00017
Cu17 -0.00022 0.00051 -0.00050
Cu18 0.00040 -0.00007 -0.00020
Cu19 0.00075 -0.01465 -0.01211
Cu20 -0.00093 0.00029 -0.00002
Ga1 -0.00357 0.00395 0.00018
Ga2 -0.00193 0.00111 0.00022
Sb1 -0.00078 0.00029 0.00093
Sb2 0.01964 -0.01208 -0.00839
Sb3 0.00198 -0.00052 -0.00069
Sb4 0.00151 0.00050 -0.00170
Sb5 0.01801 -0.00771 -0.00173
Sb6 -0.00089 -0.00114 0.00123
Sb7 0.00077 -0.00110 0.00115
Sb8 -0.00542 -0.02016 0.00870
Sb9 0.00107 -0.00018 -0.00072
Sb10 -0.00884 -0.01890 -0.00075
Sb11 0.00074 0.00062 -0.00232
Sb12 0.00020 -0.00038 0.00132
La1 -0.00059 -0.00041 0.00069
La2 -0.00024 0.00018 -0.00217
La3 -0.00052 -0.00036 0.00120
La4 -0.00114 0.00086 -0.00010

Cu1 moved by -0.00105 -0.00039 0.01496
Si1 -0.00038 -0.00076 -0.00009
Si2 0.00109 -0.00023 0.00020
Si3 -0.00098 0.00004 0.00065
Si4 -0.00071 -0.00108 0.00236
Si5 -0.01064 -0.00419 0.03368
Si6 -0.00130 -0.00024 0.00079
Si7 0.00098 0.00044 0.00030
Si8 0.00019 0.00019 0.00155
Si9 0.00008 0.00097 0.00008
Si10 0.00040 0.00001 0.00063
Cu1 -0.00508 -0.00307 -0.09120
Cu2 0.01320 0.00472 0.01154
Cu3 0.01270 0.00462 0.00871
Cu4 0.00139 0.00028 0.00137
Cu5 0.00064 -0.00052 0.00000
Cu6 -0.00025 -0.00022 0.00081
Cu7 0.00042 0.00095 -0.00150
Cu8 -0.00048 -0.00024 -0.00064
Cu9 0.00678 -0.00955 0.00468
Cu10 -0.00042 -0.00043 -0.00015
Cu11 -0.00070 -0.00008 -0.00115
Cu12 0.00042 0.00001 -0.00151
Cu13 -0.00046 0.00069 -0.00015
Cu14 0.00080 -0.00014 0.00101
Cu15 0.00027 0.00009 0.00014
Cu16 0.00049 0.00026 0.00033
Cu17 -0.00024 0.00064 -0.00053
Cu18 0.00030 0.00007 0.00038
Cu19 -0.00054 0.01250 0.00519
Cu20 -0.00103 0.00045 0.00025
Ga1 -0.00153 -0.00029 0.02268
Ga2 -0.00027 -0.00019 0.00075
Sb1 -0.00055 0.00060 0.00022
Sb2 -0.00970 0.00695 0.00243
Sb3 0.00158 0.00035 -0.00131
Sb4 0.00185 0.00058 -0.00181
Sb5 -0.00206 0.00073 -0.00249
Sb6 -0.00086 -0.00114 0.00109
Sb7 0.00013 -0.00104 0.00180
Sb8 -0.00286 -0.01233 0.00228
Sb9 0.00076 -0.00024 0.00030
Sb10 -0.00187 -0.00044 -0.00219
Sb11 0.00082 0.00076 -0.00242
Sb12 -0.00004 -0.00001 0.00148
La1 -0.00033 -0.00058 0.00061
La2 -0.00010 -0.00014 -0.00140
La3 -0.00067 -0.00020 0.00117
La4 -0.00126 0.00046 -0.00092

Cu1 moved by 0.00105 0.00039 -0.01496
Si1 -0.00051 0.00022 -0.00037
Si2 0.00142 -0.00079 0.00071
Si3 -0.00145 -0.00055 0.00011
Si4 0.00070 0.00087 -0.00231
Si5 0.01041 0.00362 -0.03017
Si6 -0.00114 -0.00125 -0.00021
Si7 0.00053 0.00097 -0.00031
Si8 0.00025 0.00058 0.00115
Si9 -0.00080 -0.00079 -0.00058
Si10 -0.00036 -0.00086 0.00031
Cu1 0.00474 0.00334 0.08891
Cu2 -0.01392 -0.00385 -0.01087
Cu3 -0.01187 -0.00465 -0.00691
Cu4 0.00136 0.00031 0.00110
Cu5 0.00009 -0.00055 0.00011
Cu6 0.00042 -0.00023 -0.00084
Cu7 -0.00042 0.00068 0.00004
Cu8 -0.00047 -0.00010 -0.00078
Cu9 -0.00682 0.00898 -0.00520
Cu10 0.00003 -0.00038 -0.00073
Cu11 -0.00037 -0.00014 0.00063
Cu12 0.00036 -0.00011 -0.00100
Cu13 0.00034 -0.00035 0.00113
Cu14 0.00023 0.00007 0.00095
Cu15 0.00043 -0.00004 -0.00023
Cu16 -0.00025 0.00011 -0.00007
Cu17 -0.00046 0.00062 -0.00051
Cu18 0.00038 -0.00014 -0.00052
Cu19 0.00076 -0.01221 -0.00481
Cu20 -0.00089 0.00067 -0.00059
Ga1 -0.00154 -0.00156 -0.02345
Ga2 -0.00309 -0.00047 0.00026
Sb1 -0.00108 0.00025 0.00201
Sb2 0.01126 -0.00767 -0.00171
Sb3 0.00117 -0.00002 -0.00060
Sb4 0.00149 0.00061 -0.00131
Sb5 0.00143 0.00081 0.00002
Sb6 -0.00083 -0.00104 0.00120
Sb7 0.00140 -0.00051 0.00012
Sb8 0.00452 0.01235 -0.00140
Sb9 0.00219 0.00036 -0.00129
Sb10 0.00236 0.00217 -0.00024
Sb11 0.00041 0.00063 -0.00241
Sb12 -0.00004 -0.00005 0.00118
La1 -0.00081 0.00012 0.00068
La2 -0.00099 0.00035 -0.00192
La3 -0.00061 -0.00073 0.00131
La4 0.00006 0.00033 -0.00054

Cu2 moved by 0.01500 0.00000 0.00001
Si1 -0.00039 -0.00041 -0.00027
Si2 0.00113 -0.00059 0.00057
Si3 -0.00083 -0.00025 0.00119
Si4 -0.00022 -0.00009 0.00034
Si5 0.00021 -0.00056 0.00033
Si6 -0.00120 -0.00007 0.00028
Si7 0.00075 0.00101 0.00033
Si8 0.00093 0.00025 0.00119
Si9 -0.00007 -0.00040 -0.00013
Si10 -0.00001 -0.00083 0.00103
Cu1 0.01083 0.00628 0.01435
Cu2 -0.10356 -0.01606 0.00743
Cu3 -0.00028 -0.00068 0.00012
Cu4 0.00145 0.00034 0.00133
Cu5 -0.00016 -0.00005 0.00010
Cu6 -0.00056 0.00083 -0.00482
Cu7 -0.00011 0.00078 -0.00075
Cu8 -0.00046 -0.00016 -0.00089
Cu9 -0.00074 -0.00073 0.00066
Cu10 -0.00012 -0.00039 -0.00047
Cu11 -0.00113 -0.00051 -0.00063
Cu12 0.00036 -0.00011 -0.00133
Cu13 0.00036 -0.00111 0.00045
Cu14 -0.00033 0.00004 0.00164
Cu15 0.00049 -0.00006 -0.00002
Cu16 -0.00082 0.00062 0.00045
Cu17 -0.00016 0.00058 -0.00062
Cu18 0.00045 -0.00001 -0.00036
Cu19 -0.00010 0.00019 -0.00012
Cu20 -0.00093 0.00055 -0.00007
Ga1 0.03155 0.01117 -0.00890
Ga2 -0.00037 0.00028 0.00058
Sb1 -0.00074 0.00028 0.00111
Sb2 0.05389 0.01765 -0.01010
Sb3 0.00589 -0.00815 0.00724
Sb4 0.00178 0.00071 -0.00137
Sb5 0.00082 -0.00433 -0.00638
Sb6 -0.00107 -0.00112 0.00126
Sb7 0.00091 -0.00098 0.00077
Sb8 0.00229 0.00333 0.00007
Sb9 -0.00050 -0.00238 -0.00138
Sb10 0.00371 -0.00604 0.00256
Sb11 0.00054 0.00075 -0.00245
Sb12 -0.00014 -0.00004 0.00144
La1 -0.00067 0.00002 0.00033
La2 -0.00043 -0.00052 -0.00446
La3 -0.00065 -0.00050 0.00123
La4 -0.00157 0.00148 -0.00285

Cu2 moved by -0.01500 0.00000 -0.00001
Si1 -0.00049 -0.00011 -0.00025
Si2 0.00136 -0.00044 0.00035
Si3 -0.00158 -0.00026 -0.00042
Si4 0.00025 -0.00012 -0.00032
Si5 0.00008 0.00018 0.00036
Si6 -0.00124 -0.00139 0.00023
Si7 0.00074 0.00038 -0.00032
Si8 -0.00048 0.00051 0.00151
Si9 -0.00066 0.00060 -0.00038
Si10 0.00006 -0.00002 -0.00011
Cu1 -0.01049 -0.00566 -0.01468
Cu2 0.10458 0.01712 -0.00744
Cu3 0.00062 0.00047 0.00142
Cu4 0.00130 0.00025 0.00115
Cu5 0.00089 -0.00100 -0.00001
Cu6 0.00060 -0.00129 0.00484
Cu7 0.00013 0.00085 -0.00069
Cu8 -0.00048 -0.00018 -0.00055
Cu9 0.00043 0.00055 -0.00129
Cu10 -0.00026 -0.00042 -0.00042
Cu11 0.00006 0.00029 0.00011
Cu12 0.00043 0.00001 -0.00119
Cu13 -0.00045 0.00145 0.00054
Cu14 0.00138 -0.00010 0.00033
Cu15 0.00022 0.00011 -0.00007
Cu16 0.00103 -0.00028 -0.00022
Cu17 -0.00054 0.00068 -0.00043
Cu18 0.00024 -0.00005 0.00023
Cu19 0.00038 -0.00038 0.00039
Cu20 -0.00099 0.00058 -0.00027
Ga1 -0.03299 -0.01223 0.00882
Ga2 -0.00306 -0.00100 0.00043
Sb1 -0.00091 0.00055 0.00113
Sb2 -0.05556 -0.01952 0.01210
Sb3 -0.00324 0.00877 -0.00938
Sb4 0.00157 0.00049 -0.00174
Sb5 -0.00149 0.00592 0.00394
Sb6 -0.00063 -0.00108 0.00103
Sb7 0.00061 -0.00058 0.00116
Sb8 -0.00071 -0.00360 0.00087
Sb9 0.00340 0.00263 0.00056
Sb10 -0.00342 0.00756 -0.00487
Sb11 0.00070 0.00066 -0.00240
Sb12 0.00005 -0.00001 0.00121
La1 -0.00046 -0.00047 0.00095
La2 -0.00070 0.00071 0.00115
La3 -0.00063 -0.00043 0.00124
La4 0.00038 -0.00070 0.00137

Cu2 moved by -0.00509 0.01411 0.00000
Si1 -0.00053 -0.00094 -0.00027
Si2 0.00097 -0.00095 0.00040
Si3 -0.00163 0.00022 0.00065
Si4 0.00028 0.00014 0.00014
Si5 -0.00008 0.00027 0.00043
Si6 -0.00074 -0.00125 0.00035
Si7 0.00112 0.00057 0.00008
Si8 0.00033 0.00090 0.00111
Si9 -0.00075 0.00119 -0.00030
Si10 -0.00059 0.00102 0.00049
Cu1 0.00191 -0.00320 -0.00115
Cu2 0.02002 -0.05542 -0.00116
Cu3 0.00033 0.00009 0.00089
Cu4 0.00134 0.00028 0.00119
Cu5 0.00103 -0.00101 -0.00008
Cu6 0.00128 -0.00431 0.00004
Cu7 0.00000 0.00092 -0.00075
Cu8 -0.00050 -0.00008 -0.00068
Cu9 -0.00037 0.00009 -0.00046
Cu10 -0.00027 -0.00042 -0.00036
Cu11 -0.00090 -0.00163 0.00026
Cu12 0.00051 0.00005 -0.00110
Cu13 -0.00137 0.00589 0.00084
Cu14 0.00042 -0.00022 0.00083
Cu15 0.00013 -0.00087 0.00014
Cu16 0.00081 -0.00123 0.00026
Cu17 -0.00041 0.00073 -0.00054
Cu18 0.00035 -0.00003 -0.00015
Cu19 0.00026 -0.00008 0.00028
Cu20 -0.00092 0.00066 -0.00025
Ga1 -0.00267 -0.00433 0.00044
Ga2 -0.00025 0.00041 0.00057
Sb1 -0.00076 0.00069 0.00101
Sb2 -0.00103 -0.00401 -0.00065
Sb3 -0.00995 0.01407 -0.01520
Sb4 0.00162 0.00049 -0.00160
Sb5 -0.00765 0.01928 0.01572
Sb6 -0.00076 -0.00092 0.00117
Sb7 0.00065 -0.00036 0.00089
Sb8 0.00430 -0.00085 0.00147
Sb9 0.00107 0.01814 0.01344
Sb10 -0.00547 0.01813 -0.01695
Sb11 0.00058 0.00064 -0.00235
Sb12 -0.00008 -0.00006 0.00147
La1 -0.00058 -0.00050 0.00082
La2 -0.00059 -0.00042 -0.00052
La3 -0.00057 -0.00085 0.00085
La4 0.00014 -0.00096 -0.00172

Cu2 moved by 0.00509 -0.01411 0.00000
Si1 -0.00036 0.00042 -0.00025
Si2 0.00152 -0.00008 0.00051
Si3 -0.00081 -0.00073 0.00013
Si4 -0.00024 -0.00035 -0.00011
Si5 0.00037 -0.00065 0.00026
Si6 -0.00170 -0.00022 0.00016
Si7 0.00039 0.00083 -0.00007
Si8 0.00012 -0.00014 0.00159
Si9 0.00005 -0.00099 -0.00020
Si10 0.00063 -0.00188 0.00046
Cu1 -0.00222 0.00350 -0.00014
Cu2 -0.01937 0.05684 0.00204
Cu3 0.00002 -0.00029 0.00063
Cu4 0.00140 0.00031 0.00129
Cu5 -0.00028 -0.00003 0.00018
Cu6 -0.00118 0.00384 0.00017
Cu7 0.00001 0.00072 -0.00069
Cu8 -0.00044 -0.00026 -0.00076
Cu9 0.00007 -0.00028 -0.00019
Cu10 -0.00011 -0.00039 -0.00053
Cu11 -0.00022 0.00137 -0.00076
Cu12 0.00028 -0.00016 -0.00141
Cu13 0.00130 -0.00555 0.00015
Cu14 0.00062 0.00015 0.00114
Cu15 0.00058 0.00091 -0.00021
Cu16 -0.00061 0.00157 -0.00001
Cu17 -0.00029 0.00053 -0.00052
Cu18 0.00033 -0.00004 0.00001
Cu19 0.00001 -0.00011 -0.00003
Cu20 -0.00099 0.00047 -0.00008
Ga1 -0.00084 0.00236 0.00044
Ga2 -0.00318 -0.00110 0.00043
Sb1 -0.00087 0.00015 0.00125
Sb2 0.00265 0.00361 0.00133
Sb3 0.01212 -0.01299 0.01240
Sb4 0.00173 0.00070 -0.00152
Sb5 0.00663 -0.01674 -0.01716
Sb6 -0.00093 -0.00127 0.00113
Sb7 0.00089 -0.00120 0.00104
Sb8 -0.00268 0.00052 -0.00058
Sb9 0.00188 -0.01903 -0.01529
Sb10 0.00627 -0.01742 0.01553
Sb11 0.00065 0.00078 -0.00251
Sb12 -0.00001 0.00001 0.00119
La1 -0.00057 0.00004 0.00046
La2 -0.00056 0.00063 -0.00278
La3 -0.00071 -0.00009 0.00162
La4 -0.00132 0.00173 0.00027

Cu2 moved by -0.00105 -0.00039 0.01496
Si1 -0.00007 -0.00073 -0.00042
Si2 0.00125 0.00015 0.00028
Si3 -0.00026 0.00027 -0.00150
Si4 0.00046 -0.00038 -0.00043
Si5 -0.00031 0.00021 0.00074
Si6 -0.00173 -0.00044 0.00041
Si7 0.00068 0.00014 -0.00022
Si8 0.00052 0.00036 0.00250
Si9 -0.00067 0.00028 0.00138
Si10 0.00057 -0.00065 0.00211
Cu1 0.01534 0.00534 0.01097
Cu2 0.01473 0.00431 -0.08043
Cu3 -0.00027 0.00014 0.00078
Cu4 0.00142 0.00043 0.00127
Cu5 0.00049 -0.00041 -0.00012
Cu6 -0.00585 -0.00253 0.01928
Cu7 -0.00016 0.00073 -0.00090
Cu8 -0.00043 -0.00027 -0.00063
Cu9 0.00052 0.00003 -0.00115
Cu10 -0.00028 -0.00034 -0.00050
Cu11 0.00048 0.00057 -0.00074
Cu12 0.00021 -0.00006 -0.00136
Cu13 -0.00003 0.00038 -0.00058
Cu14 0.00092 -0.00024 0.00115
Cu15 0.00057 0.00009 -0.00012
Cu16 -0.00120 -0.00011 -0.00047
Cu17 -0.00057 0.00055 -0.00024
Cu18 0.00048 0.00004 0.00009
Cu19 0.00014 0.00011 0.00058
Cu20 -0.00087 0.00055 -0.00031
Ga1 -0.01603 -0.00613 0.00227
Ga2 -0.00087 0.00026 0.00042
Sb1 -0.00091 0.00057 0.00141
Sb2 -0.01801 -0.00723 0.00271
Sb3 0.01226 -0.01193 0.00739
Sb4 0.00151 0.00047 -0.00168
Sb5 -0.00678 0.01482 0.01165
Sb6 -0.00065 -0.00131 0.00130
Sb7 0.00094 -0.00066 0.00191
Sb8 0.00191 0.00049 0.00078
Sb9 0.00225 0.01714 0.00850
Sb10 0.00267 -0.01466 0.01267
Sb11 0.00064 0.00071 -0.00263
Sb12 -0.00033 0.00026 0.00176
La1 -0.00068 -0.00005 0.00019
La2 -0.00183 0.00112 -0.00078
La3 -0.00075 -0.00086 0.00089
La4 -0.00141 -0.00150 -0.00018

Cu2 moved by 0.00105 0.00039 -0.01496
Si1 -0.00079 0.00022 -0.00008
Si2 0.00123 -0.00119 0.00065
Si3 -0.00215 -0.00077 0.00225
Si4 -0.00042 0.00017 0.00049
Si5 0.00060 -0.00058 -0.00002
Si6 -0.00069 -0.00103 0.00012
Si7 0.00081 0.00126 0.00024
Si8 -0.00005 0.00041 0.00020
Si9 -0.00004 -0.00007 -0.00189
Si10 -0.00055 -0.00020 -0.00119
Cu1 -0.01480 -0.00476 -0.01170
Cu2 -0.01561 -0.00345 0.08239
Cu3 0.00061 -0.00033 0.00076
Cu4 0.00133 0.00016 0.00121
Cu5 0.00022 -0.00061 0.00019
Cu6 0.00648 0.00225 -0.02080
Cu7 0.00017 0.00091 -0.00055
Cu8 -0.00051 -0.00006 -0.00082
Cu9 -0.00084 -0.00022 0.00054
Cu10 -0.00011 -0.00046 -0.00039
Cu11 -0.00157 -0.00080 0.00023
Cu12 0.00057 -0.00005 -0.00116
Cu13 -0.00006 -0.00005 0.00156
Cu14 0.00013 0.00016 0.00084
Cu15 0.00013 -0.00009 0.00001
Cu16 0.00139 0.00045 0.00070
Cu17 -0.00012 0.00071 -0.00082
Cu18 0.00020 -0.00011 -0.00022
Cu19 0.00013 -0.00029 -0.00031
Cu20 -0.00105 0.00058 -0.00003
Ga1 0.01303 0.00433 -0.00134
Ga2 -0.00254 -0.00094 0.00058
Sb1 -0.00074 0.00027 0.00085
Sb2 0.01909 0.00665 -0.00208
Sb3 -0.00993 0.01286 -0.00967
Sb4 0.00185 0.00073 -0.00143
Sb5 0.00581 -0.01243 -0.01359
Sb6 -0.00105 -0.00088 0.00098
Sb7 0.00058 -0.00090 0.00000
Sb8 -0.00033 -0.00085 0.00015
Sb9 0.00076 -0.01775 -0.00979
Sb10 -0.00193 0.01551 -0.01456
Sb11 0.00060 0.00071 -0.00222
Sb12 0.00023 -0.00031 0.00087
La1 -0.00046 -0.00038 0.00109
La2 0.00071 -0.00091 -0.00252
La3 -0.00052 -0.00009 0.00158
La4 0.00020 0.00226 -0.00130

Cu3 moved by 0.01500 0.00000 0.00001
Si1 0.00140 0.00159 -0.00126
Si2 0.00513 0.00247 0.01077
Si3 -0.00122 -0.00027 0.00053
Si4 0.01965 -0.01766 0.00759
Si5 0.01358 0.00245 -0.00667
Si6 0.00344 -0.00063 -0.00024
Si7 0.00056 0.00238 0.00028
Si8 0.00019 0.00031 0.00128
Si9 0.00029 0.00010 -0.00105
Si10 -0.00014 0.00138 0.00166
Cu1 0.00954 0.00415 0.01219
Cu2 -0.00045 0.00057 0.00008
Cu3 -0.09348 0.00376 -0.00930
Cu4 0.00136 0.00024 0.00121
Cu5 0.00031 -0.00058 0.00018
Cu6 -0.00008 -0.00014 -0.00017
Cu7 -0.00016 0.00060 0.00001
Cu8 -0.00029 0.00022 -0.00082
Cu9 -0.00083 0.00859 0.00029
Cu10 -0.00008 -0.00044 -0.00020
Cu11 -0.00049 0.00013 0.00005
Cu12 0.00079 0.00020 -0.00079
Cu13 -0.00093 -0.00020 0.00085
Cu14 0.00067 -0.00209 0.00140
Cu15 0.00029 0.00001 0.00005
Cu16 -0.00004 0.00005 0.00041
Cu17 -0.00044 0.00122 -0.00035
Cu18 0.00030 -0.00074 -0.00136
Cu19 0.01947 -0.01568 0.00182
Cu20 -0.00091 0.00047 -0.00004
Ga1 -0.00166 -0.00101 0.00084
Ga2 -0.00167 -0.00077 0.00077
Sb1 -0.00048 0.00059 0.00097
Sb2 0.00017 -0.00027 0.00086
Sb3 0.00080 -0.00011 -0.00185
Sb4 0.00146 0.00049 -0.00186
Sb5 0.02015 0.00764 -0.01829
Sb6 -0.00088 -0.00103 0.00095
Sb7 0.00060 -0.00067 0.00134
Sb8 0.00361 0.00037 0.00110
Sb9 0.00155 0.00026 -0.00076
Sb10 0.00039 0.00151 -0.00127
Sb11 0.00082 0.00067 -0.00219
Sb12 -0.00015 -0.00007 0.00122
La1 -0.00026 -0.00026 0.00053
La2 -0.00051 0.00018 -0.00135
La3 -0.00084 -0.00028 0.00103
La4 -0.00051 0.00032 -0.00045

Cu3 moved by -0.01500 0.00000 -0.00001
Si1 -0.00222 -0.00212 0.00076
Si2 -0.00272 -0.00349 -0.00958
Si3 -0.00121 -0.00024 0.00024
Si4 -0.01888 0.01645 -0.00701
Si5 -0.01456 -0.00346 0.00785
Si6 -0.00582 -0.00079 0.00084
Si7 0.00097 -0.00093 -0.00027
Si8 0.00025 0.00045 0.00140
Si9 -0.00104 -0.00007 0.00054
Si10 0.00015 -0.00221 -0.00074
Cu1 -0.01023 -0.00409 -0.01407
Cu2 0.00045 0.00057 0.00103
Cu3 0.09485 -0.00356 0.01146
Cu4 0.00139 0.00035 0.00126
Cu5 0.00044 -0.00048 -0.00008
Cu6 0.00023 -0.00030 0.00017
Cu7 0.00018 0.00104 -0.00144
Cu8 -0.00066 -0.00057 -0.00060
Cu9 0.00067 -0.00879 -0.00093
Cu10 -0.00029 -0.00037 -0.00069
Cu11 -0.00059 -0.00033 -0.00059
Cu12 0.00001 -0.00029 -0.00172
Cu13 0.00083 0.00053 0.00014
Cu14 0.00036 0.00204 0.00054
Cu15 0.00041 0.00005 -0.00012
Cu16 0.00029 0.00031 -0.00015
Cu17 -0.00026 0.00003 -0.00071
Cu18 0.00038 0.00067 0.00121
Cu19 -0.02027 0.01660 -0.00170
Cu20 -0.00100 0.00066 -0.00029
Ga1 -0.00173 -0.00094 0.00003
Ga2 -0.00176 0.00010 0.00023
Sb1 -0.00115 0.00025 0.00125
Sb2 0.00114 -0.00022 -0.00013
Sb3 0.00199 0.00042 -0.00005
Sb4 0.00187 0.00070 -0.00125
Sb5 -0.01991 -0.00558 0.01463
Sb6 -0.00081 -0.00116 0.00136
Sb7 0.00092 -0.00089 0.00057
Sb8 -0.00197 -0.00071 -0.00016
Sb9 0.00139 -0.00012 -0.00016
Sb10 0.00002 0.00011 -0.00114
Sb11 0.00042 0.00073 -0.00265
Sb12 0.00007 0.00002 0.00144
La1 -0.00087 -0.00020 0.00075
La2 -0.00060 0.00005 -0.00195
La3 -0.00044 -0.00064 0.00144
La4 -0.00068 0.00044 -0.00099

Cu3 moved by -0.00509 0.01411 0.00000
Si1 0.00199 0.00013 -0.00181
Si2 0.00324 -0.00673 0.00055
Si3 -0.00127 -0.00028 0.00032
Si4 -0.02614 0.02523 -0.01035
Si5 -0.00109 -0.00010 -0.00028
Si6 -0.00397 -0.00071 0.00174
Si7 0.00176 -0.00171 -0.00035
Si8 0.00034 0.00034 0.00141
Si9 0.00397 0.03808 0.01116
Si10 0.00108 0.00058 0.00097
Cu1 0.00066 -0.00127 -0.00031
Cu2 -0.00039 0.00056 0.00089
Cu3 0.03551 -0.09974 0.00055
Cu4 0.00138 0.00030 0.00126
Cu5 0.00038 -0.00047 0.00001
Cu6 0.00016 -0.00027 0.00024
Cu7 -0.00006 0.00040 -0.00090
Cu8 -0.00117 0.00009 -0.00176
Cu9 0.00780 0.02378 0.00171
Cu10 -0.00039 -0.00001 -0.00038
Cu11 -0.00040 -0.00107 -0.00047
Cu12 0.00053 -0.00014 -0.00133
Cu13 0.00036 0.00012 0.00009
Cu14 -0.00140 0.00629 0.00105
Cu15 0.00032 0.00000 0.00000
Cu16 0.00005 0.00024 -0.00008
Cu17 0.00019 0.00002 -0.00047
Cu18 0.00063 0.00063 0.00101
Cu19 -0.02240 0.01390 -0.00246
Cu20 -0.00087 0.00067 -0.00016
Ga1 -0.00185 -0.00103 0.00054
Ga2 -0.00190 0.00093 0.00049
Sb1 -0.00110 0.00013 0.00071
Sb2 0.00034 -0.00027 0.00105
Sb3 0.00133 0.00042 -0.00086
Sb4 0.00165 0.00065 -0.00158
Sb5 -0.00164 0.00182 -0.00191
Sb6 -0.00085 -0.00119 0.00121
Sb7 0.00114 -0.00101 0.00168
Sb8 0.00085 0.00045 -0.00030
Sb9 0.00169 -0.00067 -0.00064
Sb10 0.00146 -0.00014 -0.00046
Sb11 0.00063 0.00088 -0.00259
Sb12 -0.00010 0.00005 0.00130
La1 -0.00058 -0.00030 0.00066
La2 -0.00062 0.00015 -0.00164
La3 -0.00059 -0.00037 0.00119
La4 -0.00064 0.00067 -0.00067

Cu3 moved by 0.00509 -0.01411 0.00000
Si1 -0.00283 -0.00063 0.00134
Si2 -0.00078 0.00569 0.00017
Si3 -0.00116 -0.00023 0.00045
Si4 0.02794 -0.02709 0.01151
Si5 0.00132 -0.00031 0.00094
Si6 0.00157 -0.00075 -0.00122
Si7 -0.00022 0.00312 0.00024
Si8 0.00010 0.00042 0.00127
Si9 -0.00440 -0.03548 -0.01052
Si10 -0.00104 -0.00142 -0.00003
Cu1 -0.00073 0.00161 -0.00073
Cu2 0.00039 0.00056 0.00020
Cu3 -0.03521 0.09948 -0.00103
Cu4 0.00137 0.00029 0.00122
Cu5 0.00037 -0.00060 0.00010
Cu6 0.00000 -0.00017 -0.00023
Cu7 0.00007 0.00124 -0.00053
Cu8 0.00020 -0.00042 0.00037
Cu9 -0.00872 -0.02534 -0.00248
Cu10 0.00001 -0.00080 -0.00050
Cu11 -0.00069 0.00086 -0.00008
Cu12 0.00026 0.00004 -0.00119
Cu13 -0.00046 0.00022 0.00088
Cu14 0.00243 -0.00635 0.00087
Cu15 0.00038 0.00006 -0.00008
Cu16 0.00019 0.00012 0.00034
Cu17 -0.00087 0.00124 -0.00061
Cu18 0.00003 -0.00070 -0.00111
Cu19 0.02130 -0.01341 0.00257
Cu20 -0.00104 0.00045 -0.00016
Ga1 -0.00153 -0.00091 0.00034
Ga2 -0.00154 -0.00161 0.00050
Sb1 -0.00054 0.00073 0.00152
Sb2 0.00100 -0.00018 -0.00031
Sb3 0.00148 -0.00010 -0.00102
Sb4 0.00169 0.00054 -0.00154
Sb5 0.00080 -0.00024 -0.00039
Sb6 -0.00084 -0.00100 0.00110
Sb7 0.00042 -0.00055 0.00024
Sb8 0.00078 -0.00081 0.00123
Sb9 0.00125 0.00081 -0.00028
Sb10 -0.00106 0.00174 -0.00196
Sb11 0.00059 0.00052 -0.00225
Sb12 0.00003 -0.00010 0.00137
La1 -0.00055 -0.00017 0.00062
La2 -0.00049 0.00008 -0.00167
La3 -0.00069 -0.00055 0.00128
La4 -0.00055 0.00009 -0.00079

Cu3 moved by -0.00105 -0.00039 0.01496
Si1 -0.00204 -0.00245 0.00082
Si2 0.01310 0.00434 0.03351
Si3 -0.00103 -0.00017 0.00033
Si4 0.01076 -0.01445 0.00419
Si5 -0.00648 -0.00187 0.00281
Si6 -0.00484 -0.00043 0.00209
Si7 -0.00059 -0.00049 0.00107
Si8 0.00037 0.00041 0.00129
Si9 -0.00035 0.01808 0.00392
Si10 0.00017 -0.00103 0.00071
Cu1 0.00841 0.00302 0.00680
Cu2 -0.00059 0.00046 0.00052
Cu3 -0.00462 -0.00084 -0.07495
Cu4 0.00136 0.00025 0.00109
Cu5 0.00030 -0.00050 0.00023
Cu6 -0.00008 -0.00029 -0.00023
Cu7 0.00076 0.00105 -0.00166
Cu8 0.00133 -0.00115 0.00091
Cu9 -0.00030 0.00061 -0.00185
Cu10 -0.00047 -0.00056 -0.00168
Cu11 -0.00049 0.00003 -0.00027
Cu12 0.00105 0.00005 -0.00084
Cu13 0.00060 0.00025 0.00075
Cu14 0.00095 0.00020 0.00114
Cu15 0.00037 -0.00001 -0.00001
Cu16 0.00027 0.00025 0.00014
Cu17 -0.00026 0.00066 -0.00018
Cu18 0.00053 0.00168 0.00175
Cu19 0.00117 -0.00078 -0.00113
Cu20 -0.00100 0.00056 -0.00023
Ga1 -0.00138 -0.00089 0.00120
Ga2 -0.00128 0.00012 0.00166
Sb1 -0.00132 0.00023 0.00200
Sb2 -0.00044 -0.00028 0.00019
Sb3 0.00196 0.00016 -0.00153
Sb4 0.00227 0.00045 -0.00153
Sb5 -0.01745 -0.00636 0.01601
Sb6 -0.00108 -0.00110 0.00124
Sb7 0.00118 -0.00028 0.00130
Sb8 -0.00215 -0.00206 0.00126
Sb9 0.00203 0.00050 -0.00100
Sb10 0.00114 0.00191 -0.00114
Sb11 0.00083 0.00104 -0.00263
Sb12 0.00007 -0.00005 0.00129
La1 -0.00055 -0.00040 0.00071
La2 -0.00057 0.00021 -0.00087
La3 -0.00088 -0.00034 0.00068
La4 -0.00074 0.00026 0.00013

Cu3 moved by 0.00105 0.00039 -0.01496
Si1 0.00114 0.00189 -0.00130
Si2 -0.00957 -0.00500 -0.03030
Si3 -0.00139 -0.00034 0.00044
Si4 -0.01051 0.01394 -0.00419
Si5 0.00640 0.00137 -0.00221
Si6 0.00239 -0.00101 -0.00152
Si7 0.00212 0.00189 -0.00107
Si8 0.00007 0.00035 0.00141
Si9 -0.00040 -0.01754 -0.00446
Si10 -0.00015 0.00016 0.00022
Cu1 -0.00909 -0.00288 -0.00823
Cu2 0.00061 0.00065 0.00054
Cu3 0.00300 -0.00005 0.07544
Cu4 0.00139 0.00034 0.00140
Cu5 0.00045 -0.00056 -0.00014
Cu6 0.00024 -0.00016 0.00023
Cu7 -0.00069 0.00060 0.00012
Cu8 -0.00226 0.00078 -0.00229
Cu9 0.00002 -0.00060 0.00124
Cu10 0.00010 -0.00024 0.00075
Cu11 -0.00059 -0.00024 -0.00027
Cu12 -0.00024 -0.00015 -0.00168
Cu13 -0.00068 0.00011 0.00019
Cu14 0.00009 -0.00025 0.00080
Cu15 0.00033 0.00007 -0.00007
Cu16 -0.00002 0.00012 0.00012
Cu17 -0.00043 0.00060 -0.00089
Cu18 0.00013 -0.00171 -0.00183
Cu19 -0.00077 0.00046 0.00143
Cu20 -0.00090 0.00057 -0.00011
Ga1 -0.00203 -0.00107 -0.00036
Ga2 -0.00219 -0.00080 -0.00066
Sb1 -0.00032 0.00064 0.00021
Sb2 0.00179 -0.00014 0.00057
Sb3 0.00084 0.00016 -0.00029
Sb4 0.00108 0.00074 -0.00156
Sb5 0.01798 0.00840 -0.01934
Sb6 -0.00061 -0.00108 0.00108
Sb7 0.00037 -0.00128 0.00062
Sb8 0.00381 0.00170 -0.00029
Sb9 0.00093 -0.00034 0.00006
Sb10 -0.00073 -0.00028 -0.00127
Sb11 0.00041 0.00037 -0.00219
Sb12 -0.00015 0.00000 0.00136
La1 -0.00059 -0.00008 0.00056
La2 -0.00054 0.00001 -0.00245
La3 -0.00041 -0.00058 0.00179
La4 -0.00046 0.00049 -0.00159

Cu4 moved by 0.01500 0.00000 0.00001
Si1 -0.00031 -0.00031 -0.00006
Si2 0.00111 -0.00051 0.00045
Si3 0.03762 0.01376 0.02731
Si4 -0.00003 -0.00008 0.00001
Si5 0.00022 -0.00019 0.00047
Si6 -0.00111 -0.00063 0.00028
Si7 0.00076 0.00063 0.00016
Si8 0.00058 0.00187 0.00085
Si9 -0.00032 0.00012 -0.00028
Si10 0.00005 -0.00042 0.00031
Cu1 -0.00010 0.00016 -0.00057
Cu2 0.00007 0.00056 0.00060
Cu3 0.00016 -0.00011 0.00074
Cu4 -0.07661 0.00321 -0.01448
Cu5 -0.00300 -0.00026 0.00054
Cu6 0.00052 -0.00020 -0.00023
Cu7 -0.00017 0.00071 -0.00057
Cu8 -0.00019 -0.00013 -0.00052
Cu9 -0.00015 -0.00015 -0.00029
Cu10 0.00028 -0.00055 -0.00041
Cu11 -0.00067 -0.00009 -0.00029
Cu12 0.00040 -0.00010 -0.00124
Cu13 -0.00007 0.00019 0.00046
Cu14 0.00052 -0.00003 0.00095
Cu15 -0.00067 -0.00131 -0.00004
Cu16 0.00028 0.00026 0.00008
Cu17 -0.00043 0.00060 -0.00045
Cu18 0.00058 -0.00002 0.00004
Cu19 0.00016 -0.00002 0.00010
Cu20 -0.00090 0.00071 -0.00041
Ga1 -0.00158 -0.00093 0.00049
Ga2 -0.00166 -0.00033 0.00032
Sb1 -0.00165 0.00099 -0.00020
Sb2 0.00082 -0.00034 0.00015
Sb3 0.00162 0.00033 -0.00077
Sb4 0.00250 0.00044 0.00266
Sb5 -0.00054 0.00087 -0.00117
Sb6 0.02479 -0.02581 -0.00312
Sb7 0.00031 -0.00124 0.00008
Sb8 0.00093 -0.00021 0.00046
Sb9 0.00098 0.00017 -0.00035
Sb10 0.00022 0.00071 -0.00116
Sb11 0.00032 0.00080 -0.00205
Sb12 -0.00018 0.00551 -0.00009
La1 0.01172 -0.00289 -0.00269
La2 0.00133 0.00066 -0.00344
La3 0.00206 0.00311 -0.00116
La4 -0.00059 0.00046 -0.00148

Cu4 moved by -0.01500 0.00000 -0.00001
Si1 -0.00057 -0.00020 -0.00045
Si2 0.00137 -0.00052 0.00046
Si3 -0.03813 -0.01330 -0.02483
Si4 0.00005 -0.00013 0.00002
Si5 0.00006 -0.00019 0.00022
Si6 -0.00131 -0.00083 0.00024
Si7 0.00074 0.00076 -0.00015
Si8 -0.00014 -0.00117 0.00185
Si9 -0.00041 0.00006 -0.00020
Si10 -0.00001 -0.00043 0.00061
Cu1 -0.00004 0.00017 -0.00059
Cu2 -0.00008 0.00057 0.00051
Cu3 0.00019 -0.00011 0.00077
Cu4 0.07859 -0.00496 0.01482
Cu5 0.00372 -0.00081 -0.00044
Cu6 -0.00037 -0.00024 0.00024
Cu7 0.00018 0.00093 -0.00087
Cu8 -0.00075 -0.00020 -0.00090
Cu9 -0.00015 -0.00002 -0.00037
Cu10 -0.00067 -0.00027 -0.00047
Cu11 -0.00041 -0.00013 -0.00024
Cu12 0.00039 -0.00001 -0.00128
Cu13 -0.00003 0.00014 0.00053
Cu14 0.00051 -0.00003 0.00101
Cu15 0.00139 0.00129 0.00000
Cu16 -0.00003 0.00011 0.00017
Cu17 -0.00027 0.00065 -0.00060
Cu18 0.00011 -0.00005 -0.00018
Cu19 0.00011 -0.00017 0.00014
Cu20 -0.00103 0.00041 0.00006
Ga1 -0.00180 -0.00101 0.00038
Ga2 -0.00177 -0.00035 0.00067
Sb1 0.00002 -0.00013 0.00240
Sb2 0.00049 -0.00015 0.00058
Sb3 0.00117 0.00000 -0.00111
Sb4 0.00088 0.00075 -0.00568
Sb5 -0.00018 0.00073 -0.00128
Sb6 -0.02786 0.02518 0.00589
Sb7 0.00122 -0.00032 0.00182
Sb8 0.00068 -0.00013 0.00044
Sb9 0.00198 -0.00003 -0.00055
Sb10 0.00019 0.00092 -0.00125
Sb11 0.00089 0.00061 -0.00280
Sb12 0.00022 -0.00543 0.00276
La1 -0.01272 0.00223 0.00382
La2 -0.00245 -0.00044 0.00017
La3 -0.00337 -0.00400 0.00368
La4 -0.00061 0.00026 -0.00002

Cu4 moved by -0.00509 0.01411 0.00000
Si1 -0.00027 -0.00021 -0.00028
Si2 0.00145 -0.00035 0.00042
Si3 -0.00239 -0.00537 0.00041
Si4 0.00004 0.00002 -0.00003
Si5 0.00010 -0.00024 0.00014
Si6 -0.00143 -0.00066 0.00043
Si7 0.00053 0.00065 0.00015
Si8 0.00268 -0.00006 0.00067
Si9 -0.00035 -0.00006 -0.00017
Si10 -0.00001 -0.00043 0.00049
Cu1 -0.00005 0.00013 -0.00059
Cu2 0.00001 0.00057 0.00067
Cu3 0.00013 -0.00012 0.00072
Cu4 0.03297 -0.08023 0.00175
Cu5 0.00115 -0.00057 0.00028
Cu6 -0.00011 -0.00047 0.00034
Cu7 0.00012 0.00085 -0.00070
Cu8 -0.00060 0.00005 -0.00096
Cu9 -0.00014 -0.00008 -0.00034
Cu10 -0.00032 -0.00030 -0.00076
Cu11 -0.00054 -0.00028 -0.00026
Cu12 0.00047 0.00033 -0.00141
Cu13 -0.00008 0.00010 0.00036
Cu14 0.00052 -0.00002 0.00102
Cu15 -0.00014 -0.00015 0.00025
Cu16 0.00029 0.00009 -0.00010
Cu17 -0.00033 0.00066 -0.00055
Cu18 0.00044 0.00006 0.00001
Cu19 0.00014 -0.00010 0.00016
Cu20 -0.00092 0.00054 0.00028
Ga1 -0.00178 -0.00103 0.00032
Ga2 -0.00166 -0.00029 0.00060
Sb1 -0.00031 0.00046 0.00158
Sb2 0.00057 -0.00001 0.00024
Sb3 0.00126 -0.00028 -0.00129
Sb4 0.00106 0.00185 -0.00198
Sb5 -0.00026 0.00066 -0.00111
Sb6 -0.03592 0.03106 0.00550
Sb7 0.00047 -0.00123 0.00073
Sb8 0.00073 0.00004 0.00047
Sb9 0.00201 0.00009 -0.00008
Sb10 0.00025 0.00073 -0.00125
Sb11 0.00067 0.00044 -0.00268
Sb12 0.00591 0.04354 -0.00309
La1 -0.00772 0.00175 0.00382
La2 -0.00114 -0.00038 -0.00230
La3 0.00271 0.00708 -0.00168
La4 -0.00020 0.00118 -0.00018

Cu4 moved by 0.00509 -0.01411 0.00000
Si1 -0.00059 -0.00030 -0.00022
Si2 0.00104 -0.00068 0.00049
Si3 -0.00026 0.00482 0.00019
Si4 -0.00002 -0.00023 0.00006
Si5 0.00019 -0.00014 0.00054
Si6 -0.00100 -0.00080 0.00010
Si7 0.00096 0.00074 -0.00014
Si8 -0.00219 0.00083 0.00200
Si9 -0.00038 0.00024 -0.00032
Si10 0.00006 -0.00042 0.00043
Cu1 -0.00009 0.00022 -0.00056
Cu2 -0.00002 0.00057 0.00044
Cu3 0.00022 -0.00009 0.00079
Cu4 -0.02731 0.08178 -0.00027
Cu5 -0.00036 -0.00036 -0.00004
Cu6 0.00026 0.00003 -0.00035
Cu7 -0.00011 0.00079 -0.00073
Cu8 -0.00033 -0.00039 -0.00047
Cu9 -0.00016 -0.00010 -0.00031
Cu10 -0.00006 -0.00049 -0.00014
Cu11 -0.00054 0.00006 -0.00027
Cu12 0.00032 -0.00043 -0.00111
Cu13 -0.00003 0.00022 0.00062
Cu14 0.00052 -0.00003 0.00093
Cu15 0.00092 0.00016 -0.00024
Cu16 -0.00005 0.00027 0.00032
Cu17 -0.00037 0.00059 -0.00051
Cu18 0.00025 -0.00013 -0.00015
Cu19 0.00013 -0.00010 0.00008
Cu20 -0.00098 0.00058 -0.00063
Ga1 -0.00161 -0.00092 0.00055
Ga2 -0.00176 -0.00039 0.00039
Sb1 -0.00135 0.00039 0.00064
Sb2 0.00075 -0.00049 0.00048
Sb3 0.00154 0.00060 -0.00059
Sb4 0.00228 -0.00067 -0.00093
Sb5 -0.00046 0.00093 -0.00133
Sb6 0.03188 -0.03168 -0.00273
Sb7 0.00107 -0.00033 0.00118
Sb8 0.00088 -0.00037 0.00045
Sb9 0.00093 0.00005 -0.00083
Sb10 0.00016 0.00090 -0.00115
Sb11 0.00054 0.00097 -0.00219
Sb12 -0.00676 -0.04623 0.00624
La1 0.00677 -0.00228 -0.00260
La2 0.00004 0.00060 -0.00097
La3 -0.00390 -0.00786 0.00415
La4 -0.00101 -0.00042 -0.00130

Cu4 moved by -0.00105 -0.00039 0.01496
Si1 -0.00036 0.00018 -0.00049
Si2 0.00119 -0.00036 0.00012
Si3 0.02426 0.00856 0.01953
Si4 -0.00033 -0.00033 0.00065
Si5 0.00030 -0.00019 0.00040
Si6 -0.00122 -0.00095 0.00030
Si7 0.00071 0.00055 -0.00028
Si8 0.00056 0.00013 0.00178
Si9 -0.00036 0.00015 -0.00011
Si10 0.00016 -0.00044 0.00042
Cu1 -0.00001 0.00015 -0.00044
Cu2 0.00007 0.00055 0.00058
Cu3 0.00015 -0.00010 0.00060
Cu4 -0.00816 -0.00210 -0.06695
Cu5 0.00055 -0.00061 0.00072
Cu6 0.00085 0.00021 0.00162
Cu7 0.00044 0.00068 -0.00042
Cu8 -0.00068 -0.00014 0.00029
Cu9 -0.00016 -0.00018 -0.00053
Cu10 -0.00032 -0.00066 -0.00042
Cu11 -0.00055 -0.00007 -0.00051
Cu12 0.00017 -0.00049 -0.00095
Cu13 -0.00006 0.00019 0.00002
Cu14 0.00052 -0.00007 0.00076
Cu15 -0.00005 0.00036 0.00026
Cu16 -0.00031 -0.00025 0.00002
Cu17 -0.00023 0.00086 -0.00012
Cu18 0.00024 0.00000 -0.00004
Cu19 0.00007 -0.00008 0.00011
Cu20 -0.00120 0.00093 0.00013
Ga1 -0.00163 -0.00107 0.00071
Ga2 -0.00175 -0.00027 0.00055
Sb1 -0.00184 -0.00021 0.00168
Sb2 0.00089 -0.00037 0.00098
Sb3 0.00114 -0.00028 -0.00050
Sb4 0.00672 0.00192 0.03448
Sb5 -0.00024 0.00067 -0.00109
Sb6 -0.01012 0.00413 -0.00047
Sb7 0.00025 -0.00083 0.00142
Sb8 0.00072 -0.00014 0.00077
Sb9 0.00096 0.00034 -0.00063
Sb10 0.00024 0.00114 -0.00115
Sb11 0.00095 0.00092 -0.00257
Sb12 -0.00333 -0.00978 0.00054
La1 -0.00227 0.00074 0.00115
La2 -0.00363 -0.00081 0.00488
La3 -0.00260 -0.00288 0.00174
La4 -0.00069 0.00028 0.00043

Cu4 moved by 0.00105 0.00039 -0.01496
Si1 -0.00051 -0.00069 -0.00003
Si2 0.00128 -0.00066 0.00078
Si3 -0.02572 -0.00870 -0.01852
Si4 0.00035 0.00012 -0.00061
Si5 -0.00001 -0.00019 0.00028
Si6 -0.00120 -0.00051 0.00022
Si7 0.00079 0.00083 0.00027
Si8 -0.00011 0.00061 0.00090
Si9 -0.00038 0.00003 -0.00037
Si10 -0.00012 -0.00041 0.00050
Cu1 -0.00013 0.00019 -0.00072
Cu2 -0.00009 0.00059 0.00053
Cu3 0.00020 -0.00012 0.00091
Cu4 0.01030 0.00238 0.07227
Cu5 0.00019 -0.00037 -0.00054
Cu6 -0.00069 -0.00065 -0.00161
Cu7 -0.00044 0.00096 -0.00100
Cu8 -0.00028 -0.00020 -0.00165
Cu9 -0.00014 0.00000 -0.00012
Cu10 -0.00006 -0.00012 -0.00050
Cu11 -0.00052 -0.00015 -0.00002
Cu12 0.00062 0.00039 -0.00158
Cu13 -0.00004 0.00013 0.00095
Cu14 0.00051 0.00001 0.00120
Cu15 0.00079 -0.00035 -0.00028
Cu16 0.00055 0.00060 0.00021
Cu17 -0.00047 0.00040 -0.00093
Cu18 0.00045 -0.00006 -0.00011
Cu19 0.00020 -0.00012 0.00013
Cu20 -0.00070 0.00017 -0.00051
Ga1 -0.00175 -0.00087 0.00016
Ga2 -0.00168 -0.00040 0.00045
Sb1 0.00022 0.00107 0.00050
Sb2 0.00044 -0.00013 -0.00025
Sb3 0.00163 0.00062 -0.00133
Sb4 -0.00372 -0.00077 -0.04082
Sb5 -0.00049 0.00093 -0.00135
Sb6 0.00851 -0.00639 0.00268
Sb7 0.00129 -0.00073 0.00047
Sb8 0.00090 -0.00020 0.00014
Sb9 0.00198 -0.00023 -0.00023
Sb10 0.00018 0.00049 -0.00126
Sb11 0.00030 0.00049 -0.00229
Sb12 0.00323 0.00981 0.00201
La1 0.00116 -0.00123 0.00012
La2 0.00237 0.00098 -0.00791
La3 0.00132 0.00198 0.00073
La4 -0.00050 0.00048 -0.00189

Cu5 moved by 0.01500 0.00000 0.00001
Si1 -0.00057 -0.00034 -0.00007
Si2 0.00126 -0.00050 0.00049
Si3 0.02584 -0.02341 -0.01165
Si4 0.00002 -0.00004 0.00005
Si5 0.00012 -0.00024 0.00032
Si6 -0.00120 -0.00070 0.00021
Si7 0.00094 0.00077 -0.00005
Si8 0.00348 0.00472 -0.00129
Si9 -0.00036 0.00004 -0.00027
Si10 0.00005 -0.00031 0.00044
Cu1 -0.00010 0.00012 -0.00031
Cu2 -0.00053 0.00107 0.00067
Cu3 0.00011 -0.00012 0.00068
Cu4 -0.00197 -0.00011 0.00117
Cu5 -0.06642 0.01059 0.00319
Cu6 0.00030 -0.00175 0.00356
Cu7 -0.00007 0.00085 -0.00074
Cu8 -0.00035 -0.00016 -0.00074
Cu9 -0.00017 -0.00008 -0.00024
Cu10 -0.00031 -0.00047 -0.00051
Cu11 -0.00045 0.00007 -0.00034
Cu12 0.00047 -0.00011 -0.00134
Cu13 0.00013 -0.00013 0.00070
Cu14 0.00043 -0.00010 0.00100
Cu15 0.00052 -0.00056 0.00020
Cu16 0.00101 -0.00065 0.00042
Cu17 -0.00044 0.00063 -0.00053
Cu18 0.00034 -0.00003 -0.00003
Cu19 0.00033 0.00000 0.00026
Cu20 -0.00094 0.00062 -0.00022
Ga1 -0.00277 -0.00173 0.00049
Ga2 -0.00188 0.00000 0.00034
Sb1 -0.00091 0.00040 0.00046
Sb2 0.00069 0.00017 0.00004
Sb3 0.00369 0.00117 -0.00585
Sb4 0.00232 0.00096 -0.00144
Sb5 -0.00059 0.00069 -0.00184
Sb6 0.01823 0.00095 0.01664
Sb7 0.00058 -0.00072 0.00061
Sb8 0.00113 -0.00044 0.00042
Sb9 0.00161 0.00021 -0.00052
Sb10 0.00014 0.00108 -0.00137
Sb11 0.00061 0.00040 -0.00255
Sb12 0.00031 0.00155 0.00139
La1 -0.00114 0.00014 0.00141
La2 0.00197 0.00187 -0.00258
La3 0.00043 -0.00024 -0.00197
La4 0.01411 0.00390 0.00128

Cu5 moved by -0.01500 0.00000 -0.00001
Si1 -0.00030 -0.00018 -0.00045
Si2 0.00123 -0.00053 0.00041
Si3 -0.02709 0.02142 0.01179
Si4 0.00000 -0.00017 -0.00002
Si5 0.00016 -0.00014 0.00036
Si6 -0.00123 -0.00076 0.00030
Si7 0.00055 0.00062 0.00005
Si8 -0.00309 -0.00407 0.00398
Si9 -0.00038 0.00015 -0.00022
Si10 0.00000 -0.00053 0.00049
Cu1 -0.00003 0.00022 -0.00085
Cu2 0.00052 0.00006 0.00044
Cu3 0.00024 -0.00009 0.00084
Cu4 0.00475 0.00071 0.00130
Cu5 0.06679 -0.00962 -0.00172
Cu6 -0.00010 0.00120 -0.00342
Cu7 0.00008 0.00079 -0.00070
Cu8 -0.00059 -0.00017 -0.00069
Cu9 -0.00013 -0.00010 -0.00041
Cu10 -0.00008 -0.00034 -0.00038
Cu11 -0.00061 -0.00029 -0.00019
Cu12 0.00032 0.00002 -0.00117
Cu13 -0.00023 0.00045 0.00028
Cu14 0.00060 0.00004 0.00095
Cu15 0.00017 0.00063 -0.00028
Cu16 -0.00076 0.00094 -0.00023
Cu17 -0.00026 0.00063 -0.00053
Cu18 0.00035 -0.00003 -0.00011
Cu19 -0.00006 -0.00019 -0.00001
Cu20 -0.00097 0.00051 -0.00012
Ga1 -0.00061 -0.00023 0.00041
Ga2 -0.00156 -0.00066 0.00067
Sb1 -0.00073 0.00044 0.00174
Sb2 0.00063 -0.00066 0.00069
Sb3 -0.00078 -0.00085 0.00393
Sb4 0.00103 0.00023 -0.00166
Sb5 -0.00015 0.00089 -0.00059
Sb6 -0.02109 -0.00365 -0.01542
Sb7 0.00095 -0.00084 0.00131
Sb8 0.00049 0.00011 0.00050
Sb9 0.00135 -0.00004 -0.00039
Sb10 0.00028 0.00055 -0.00103
Sb11 0.00061 0.00100 -0.00231
Sb12 -0.00039 -0.00157 0.00126
La1 0.00001 -0.00058 -0.00009
La2 -0.00308 -0.00169 -0.00072
La3 -0.00176 -0.00070 0.00449
La4 -0.01503 -0.00290 -0.00250

Cu5 moved by -0.00509 0.01411 0.00000
Si1 -0.00053 -0.00019 -0.00034
Si2 0.00128 -0.00055 0.00046
Si3 -0.03263 0.03034 0.01075
Si4 0.00006 -0.00020 0.00002
Si5 0.00010 -0.00023 0.00041
Si6 -0.00122 -0.00076 0.00029
Si7 0.00075 0.00072 0.00001
Si8 0.00143 0.04597 -0.01186
Si9 -0.00040 0.00013 -0.00026
Si10 0.00019 -0.00053 0.00046
Cu1 -0.00009 0.00015 -0.00066
Cu2 0.00062 0.00005 0.00064
Cu3 0.00015 -0.00005 0.00081
Cu4 0.00276 0.00036 0.00110
Cu5 0.03094 -0.08671 0.00394
Cu6 -0.00089 0.00315 -0.00388
Cu7 0.00004 0.00076 -0.00079
Cu8 -0.00057 -0.00015 -0.00058
Cu9 -0.00005 -0.00012 -0.00039
Cu10 -0.00028 -0.00039 -0.00043
Cu11 -0.00045 -0.00021 -0.00017
Cu12 0.00039 -0.00003 -0.00131
Cu13 -0.00010 -0.00066 0.00040
Cu14 0.00054 -0.00002 0.00095
Cu15 -0.00032 0.00318 0.00003
Cu16 -0.00142 0.00465 0.00514
Cu17 -0.00032 0.00057 -0.00052
Cu18 0.00036 -0.00001 -0.00016
Cu19 0.00004 -0.00011 0.00019
Cu20 -0.00087 0.00055 -0.00018
Ga1 -0.00178 -0.00087 0.00068
Ga2 -0.00166 -0.00028 0.00045
Sb1 -0.00078 0.00025 0.00116
Sb2 0.00093 -0.00044 0.00023
Sb3 0.00174 -0.00071 -0.00084
Sb4 0.00151 0.00049 -0.00236
Sb5 -0.00026 0.00090 -0.00125
Sb6 -0.00050 -0.00165 0.00013
Sb7 0.00094 -0.00073 0.00106
Sb8 0.00049 0.00007 0.00060
Sb9 0.00148 0.00046 -0.00070
Sb10 0.00033 0.00002 -0.00124
Sb11 0.00059 0.00093 -0.00196
Sb12 0.00046 -0.00047 0.00099
La1 -0.00089 0.00075 0.00048
La2 0.00016 0.00318 -0.00241
La3 -0.00011 -0.00204 0.00110
La4 -0.00212 0.00044 -0.00020

Cu5 moved by 0.00509 -0.01411 0.00000
Si1 -0.00035 -0.00033 -0.00017
Si2 0.00122 -0.00047 0.00045
Si3 0.03244 -0.03267 -0.01074
Si4 -0.00003 -0.00001 0.00001
Si5 0.00019 -0.00015 0.00027
Si6 -0.00121 -0.00070 0.00022
Si7 0.00075 0.00067 -0.00001
Si8 -0.00051 -0.04228 0.01365
Si9 -0.00033 0.00005 -0.00022
Si10 -0.00014 -0.00031 0.00047
Cu1 -0.00004 0.00020 -0.00050
Cu2 -0.00062 0.00106 0.00049
Cu3 0.00020 -0.00016 0.00070
Cu4 -0.00004 0.00010 0.00125
Cu5 -0.03323 0.08457 -0.00286
Cu6 0.00125 -0.00388 0.00426
Cu7 -0.00003 0.00088 -0.00064
Cu8 -0.00037 -0.00019 -0.00085
Cu9 -0.00025 -0.00006 -0.00027
Cu10 -0.00010 -0.00042 -0.00046
Cu11 -0.00062 -0.00001 -0.00035
Cu12 0.00039 -0.00008 -0.00121
Cu13 -0.00001 0.00101 0.00060
Cu14 0.00050 -0.00004 0.00100
Cu15 0.00104 -0.00312 -0.00013
Cu16 0.00165 -0.00391 -0.00449
Cu17 -0.00038 0.00068 -0.00054
Cu18 0.00033 -0.00006 0.00003
Cu19 0.00023 -0.00009 0.00006
Cu20 -0.00105 0.00057 -0.00015
Ga1 -0.00160 -0.00109 0.00020
Ga2 -0.00178 -0.00039 0.00056
Sb1 -0.00087 0.00059 0.00107
Sb2 0.00038 -0.00006 0.00050
Sb3 0.00115 0.00105 -0.00130
Sb4 0.00184 0.00069 -0.00075
Sb5 -0.00049 0.00068 -0.00119
Sb6 -0.00099 -0.00057 0.00229
Sb7 0.00059 -0.00081 0.00087
Sb8 0.00114 -0.00040 0.00031
Sb9 0.00149 -0.00031 -0.00019
Sb10 0.00009 0.00161 -0.00115
Sb11 0.00063 0.00047 -0.00289
Sb12 -0.00055 0.00044 0.00165
La1 -0.00023 -0.00120 0.00079
La2 -0.00128 -0.00301 -0.00086
La3 -0.00120 0.00111 0.00142
La4 0.00082 0.00036 -0.00121

Cu5 moved by -0.00105 -0.00039 0.01496
Si1 -0.00021 -0.00016 -0.00030
Si2 0.00114 -0.00055 0.00047
Si3 -0.01169 0.00822 -0.00057
Si4 -0.00014 -0.00009 0.00008
Si5 0.00031 -0.00003 0.00045
Si6 -0.00106 -0.00067 0.00016
Si7 0.00048 0.00060 -0.00011
Si8 -0.00083 -0.01299 0.00327
Si9 -0.00032 0.00009 -0.00032
Si10 0.00007 -0.00057 0.00024
Cu1 -0.00014 0.00005 -0.00066
Cu2 0.00007 0.00042 0.00039
Cu3 0.00031 -0.00011 0.00095
Cu4 0.00209 0.00062 0.00188
Cu5 0.00766 0.00566 -0.06747
Cu6 0.00307 -0.00308 0.00131
Cu7 -0.00007 0.00084 -0.00065
Cu8 -0.00044 -0.00025 -0.00039
Cu9 -0.00001 0.00006 -0.00051
Cu10 -0.00023 -0.00038 -0.00034
Cu11 -0.00051 -0.00010 -0.00014
Cu12 0.00009 -0.00008 -0.00110
Cu13 -0.00004 0.00038 0.00046
Cu14 0.00061 0.00004 0.00099
Cu15 0.00056 0.00029 0.00018
Cu16 0.00026 0.00457 0.00122
Cu17 -0.00034 0.00066 -0.00039
Cu18 0.00030 0.00003 -0.00004
Cu19 0.00004 -0.00028 -0.00032
Cu20 -0.00107 0.00052 -0.00032
Ga1 -0.00137 -0.00079 0.00029
Ga2 -0.00171 -0.00039 0.00069
Sb1 -0.00050 0.00040 0.00140
Sb2 0.00059 -0.00041 0.00018
Sb3 -0.00986 -0.00399 0.03385
Sb4 0.00150 0.00055 -0.00225
Sb5 -0.00010 0.00096 0.00120
Sb6 0.01252 0.00078 0.01354
Sb7 0.00107 -0.00057 0.00100
Sb8 0.00080 -0.00001 0.00064
Sb9 0.00124 0.00010 -0.00078
Sb10 0.00009 0.00068 -0.00176
Sb11 0.00058 0.00050 -0.00224
Sb12 -0.00051 -0.00039 0.00241
La1 -0.00081 -0.00100 0.00226
La2 -0.00052 -0.00067 -0.00174
La3 -0.00674 -0.00192 0.01225
La4 0.00373 0.00244 0.00061

Cu5 moved by 0.00105 0.00039 -0.01496
Si1 -0.00066 -0.00036 -0.00023
Si2 0.00135 -0.00047 0.00043
Si3 0.00931 -0.00879 0.00157
Si4 0.00016 -0.00012 -0.00005
Si5 -0.00003 -0.00035 0.00023
Si6 -0.00138 -0.00080 0.00036
Si7 0.00102 0.00079 0.00010
Si8 0.00127 0.01391 -0.00033
Si9 -0.00041 0.00009 -0.00017
Si10 -0.00003 -0.00027 0.00068
Cu1 0.00001 0.00029 -0.00050
Cu2 -0.00008 0.00071 0.00073
Cu3 0.00004 -0.00011 0.00056
Cu4 0.00065 -0.00012 0.00052
Cu5 -0.00615 -0.00652 0.06487
Cu6 -0.00268 0.00235 -0.00113
Cu7 0.00008 0.00080 -0.00078
Cu8 -0.00050 -0.00009 -0.00103
Cu9 -0.00029 -0.00024 -0.00014
Cu10 -0.00015 -0.00043 -0.00055
Cu11 -0.00056 -0.00012 -0.00038
Cu12 0.00070 -0.00001 -0.00142
Cu13 -0.00007 -0.00005 0.00055
Cu14 0.00043 -0.00010 0.00096
Cu15 0.00013 -0.00023 -0.00027
Cu16 -0.00001 -0.00385 -0.00080
Cu17 -0.00036 0.00059 -0.00067
Cu18 0.00039 -0.00010 -0.00009
Cu19 0.00023 0.00008 0.00057
Cu20 -0.00085 0.00061 -0.00002
Ga1 -0.00199 -0.00117 0.00060
Ga2 -0.00173 -0.00027 0.00032
Sb1 -0.00114 0.00043 0.00081
Sb2 0.00071 -0.00010 0.00057
Sb3 0.01198 0.00409 -0.03312
Sb4 0.00185 0.00063 -0.00088
Sb5 -0.00063 0.00063 -0.00365
Sb6 -0.01476 -0.00312 -0.01144
Sb7 0.00046 -0.00098 0.00093
Sb8 0.00082 -0.00031 0.00028
Sb9 0.00174 0.00006 -0.00011
Sb10 0.00033 0.00095 -0.00064
Sb11 0.00064 0.00091 -0.00264
Sb12 0.00045 0.00036 0.00024
La1 -0.00034 0.00056 -0.00103
La2 -0.00061 0.00086 -0.00157
La3 0.00567 0.00105 -0.01017
La4 -0.00496 -0.00166 -0.00209

Cu6 moved by 0.01500 0.00000 0.00001
Si1 -0.00030 -0.00026 -0.00038
Si2 0.00131 -0.00052 0.00049
Si3 0.00114 0.00162 -0.01188
Si4 0.00004 0.00003 0.00011
Si5 0.00012 -0.00031 0.00049
Si6 -0.00128 -0.00070 0.00040
Si7 0.00066 0.00070 0.00007
Si8 0.00098 0.00128 0.00172
Si9 -0.00018 0.00005 -0.00021
Si10 -0.00004 -0.00047 0.00072
Cu1 -0.00013 0.00010 -0.00092
Cu2 -0.00054 0.00166 -0.00562
Cu3 0.00002 -0.00008 0.00059
Cu4 0.00182 0.00026 0.00204
Cu5 0.00055 -0.00155 0.00285
Cu6 -0.08608 -0.00011 0.00050
Cu7 -0.00004 0.00078 -0.00075
Cu8 -0.00044 -0.00016 -0.00086
Cu9 -0.00013 -0.00012 -0.00025
Cu10 -0.00019 -0.00041 -0.00034
Cu11 -0.00089 -0.00023 0.00008
Cu12 0.00039 0.00001 -0.00117
Cu13 -0.00089 0.00062 -0.00082
Cu14 0.00048 -0.00019 0.00108
Cu15 0.00152 -0.00111 0.00035
Cu16 0.00063 -0.00104 0.00017
Cu17 -0.00036 0.00056 -0.00059
Cu18 0.00039 0.00002 -0.00017
Cu19 0.00017 -0.00009 0.00010
Cu20 -0.00086 0.00062 -0.00016
Ga1 0.02706 0.00917 0.03463
Ga2 -0.00287 -0.00072 0.00114
Sb1 -0.00102 0.00038 0.00091
Sb2 0.00173 0.00008 -0.00026
Sb3 0.03056 -0.02417 -0.01148
Sb4 0.00210 0.00056 -0.00122
Sb5 -0.00069 0.00099 -0.00150
Sb6 -0.00004 -0.00095 -0.00085
Sb7 0.00084 -0.00082 0.00084
Sb8 0.00155 -0.00068 -0.00057
Sb9 0.00423 0.01039 -0.00259
Sb10 0.00129 0.00108 -0.00195
Sb11 0.00081 0.00090 -0.00252
Sb12 0.00045 0.00013 0.00077
La1 -0.00015 -0.00028 0.00042
La2 0.01517 -0.00081 -0.00279
La3 -0.00109 -0.00062 0.00171
La4 0.00224 0.00442 -0.00232

Cu6 moved by -0.01500 0.00000 -0.00001
Si1 -0.00058 -0.00026 -0.00014
Si2 0.00118 -0.00050 0.00042
Si3 -0.00374 -0.00207 0.01274
Si4 -0.00002 -0.00024 -0.00007
Si5 0.00016 -0.00007 0.00020
Si6 -0.00115 -0.00077 0.00012
Si7 0.00084 0.00069 -0.00007
Si8 -0.00054 -0.00052 0.00094
Si9 -0.00055 0.00013 -0.00027
Si10 0.00008 -0.00038 0.00021
Cu1 -0.00001 0.00025 -0.00024
Cu2 0.00062 -0.00055 0.00674
Cu3 0.00033 -0.00013 0.00093
Cu4 0.00093 0.00033 0.00044
Cu5 0.00015 0.00058 -0.00289
Cu6 0.08632 -0.00237 -0.00280
Cu7 0.00006 0.00086 -0.00069
Cu8 -0.00050 -0.00018 -0.00058
Cu9 -0.00016 -0.00005 -0.00040
Cu10 -0.00020 -0.00040 -0.00054
Cu11 -0.00017 0.00001 -0.00061
Cu12 0.00040 -0.00011 -0.00134
Cu13 0.00079 -0.00029 0.00181
Cu14 0.00055 0.00014 0.00088
Cu15 -0.00084 0.00121 -0.00039
Cu16 -0.00037 0.00139 0.00007
Cu17 -0.00033 0.00070 -0.00046
Cu18 0.00030 -0.00008 0.00003
Cu19 0.00010 -0.00011 0.00014
Cu20 -0.00105 0.00051 -0.00019
Ga1 -0.02942 -0.01055 -0.03206
Ga2 -0.00057 0.00002 -0.00012
Sb1 -0.00063 0.00047 0.00131
Sb2 -0.00041 -0.00060 0.00106
Sb3 -0.02900 0.02593 0.01042
Sb4 0.00125 0.00063 -0.00189
Sb5 -0.00004 0.00061 -0.00093
Sb6 -0.00163 -0.00119 0.00306
Sb7 0.00069 -0.00074 0.00109
Sb8 0.00005 0.00034 0.00148
Sb9 -0.00111 -0.01013 0.00168
Sb10 -0.00085 0.00056 -0.00046
Sb11 0.00041 0.00048 -0.00231
Sb12 -0.00053 -0.00020 0.00185
La1 -0.00099 -0.00019 0.00086
La2 -0.01619 0.00076 -0.00066
La3 -0.00019 -0.00032 0.00077
La4 -0.00344 -0.00360 0.00087

Cu6 moved by -0.00509 0.01411 0.00000
Si1 -0.00062 -0.00047 -0.00010
Si2 0.00102 -0.00066 0.00033
Si3 -0.00021 -0.00420 0.00115
Si4 0.00017 -0.00023 0.00002
Si5 0.00014 -0.00026 0.00052
Si6 -0.00082 -0.00081 -0.00001
Si7 0.00105 0.00085 0.00004
Si8 0.00100 -0.00064 0.00126
Si9 -0.00051 0.00024 -0.00012
Si10 -0.00028 0.00015 0.00043
Cu1 -0.00031 0.00000 -0.00049
Cu2 0.00121 -0.00351 0.00032
Cu3 0.00030 -0.00014 0.00076
Cu4 0.00124 0.00006 0.00137
Cu5 -0.00120 0.00299 -0.00369
Cu6 0.03183 -0.08555 -0.00072
Cu7 -0.00001 0.00091 -0.00073
Cu8 -0.00045 -0.00019 -0.00075
Cu9 -0.00031 -0.00001 -0.00034
Cu10 -0.00022 -0.00046 -0.00043
Cu11 -0.00023 0.00002 -0.00038
Cu12 0.00043 -0.00019 -0.00126
Cu13 0.00073 -0.00133 0.00073
Cu14 0.00038 0.00005 0.00096
Cu15 -0.00072 0.00386 0.00323
Cu16 -0.00111 0.00425 0.00032
Cu17 -0.00045 0.00075 -0.00055
Cu18 0.00029 -0.00001 -0.00013
Cu19 0.00023 -0.00001 0.00018
Cu20 -0.00092 0.00059 -0.00018
Ga1 -0.00274 -0.00205 -0.00003
Ga2 -0.00107 -0.00062 0.00017
Sb1 -0.00084 0.00066 0.00124
Sb2 0.00005 0.00097 -0.00076
Sb3 -0.03178 0.02897 0.01369
Sb4 0.00165 0.00054 -0.00172
Sb5 -0.00025 0.00030 -0.00200
Sb6 -0.00059 -0.00064 0.00137
Sb7 0.00060 -0.00057 0.00090
Sb8 0.00054 0.00137 0.00168
Sb9 0.00818 0.04125 -0.01401
Sb10 0.00036 0.00053 -0.00075
Sb11 0.00072 0.00073 -0.00223
Sb12 -0.00032 0.00045 0.00112
La1 -0.00109 0.00018 0.00209
La2 -0.00882 0.00302 0.00012
La3 -0.00057 -0.00029 -0.00026
La4 0.00433 0.00916 -0.00238

Cu6 moved by 0.00509 -0.01411 0.00000
Si1 -0.00026 -0.00003 -0.00041
Si2 0.00147 -0.00037 0.00057
Si3 -0.00232 0.00366 0.00010
Si4 -0.00014 0.00002 0.00002
Si5 0.00014 -0.00012 0.00019
Si6 -0.00160 -0.00066 0.00053
Si7 0.00045 0.00055 -0.00004
Si8 -0.00056 0.00140 0.00138
Si9 -0.00023 -0.00005 -0.00037
Si10 0.00032 -0.00100 0.00048
Cu1 0.00017 0.00034 -0.00068
Cu2 -0.00118 0.00466 0.00067
Cu3 0.00005 -0.00008 0.00076
Cu4 0.00151 0.00053 0.00112
Cu5 0.00172 -0.00376 0.00341
Cu6 -0.02873 0.08612 -0.00051
Cu7 0.00002 0.00073 -0.00071
Cu8 -0.00049 -0.00015 -0.00068
Cu9 0.00001 -0.00016 -0.00031
Cu10 -0.00016 -0.00035 -0.00045
Cu11 -0.00083 -0.00024 -0.00015
Cu12 0.00036 0.00009 -0.00126
Cu13 -0.00085 0.00164 0.00024
Cu14 0.00066 -0.00011 0.00099
Cu15 0.00142 -0.00418 -0.00370
Cu16 0.00136 -0.00389 -0.00008
Cu17 -0.00025 0.00050 -0.00051
Cu18 0.00040 -0.00005 -0.00001
Cu19 0.00005 -0.00019 0.00007
Cu20 -0.00100 0.00054 -0.00016
Ga1 -0.00093 0.00003 0.00065
Ga2 -0.00237 -0.00007 0.00084
Sb1 -0.00081 0.00018 0.00098
Sb2 0.00128 -0.00148 0.00148
Sb3 0.03257 -0.02732 -0.01454
Sb4 0.00170 0.00065 -0.00139
Sb5 -0.00048 0.00132 -0.00045
Sb6 -0.00110 -0.00153 0.00092
Sb7 0.00092 -0.00099 0.00102
Sb8 0.00107 -0.00169 -0.00074
Sb9 -0.00595 -0.04339 0.01416
Sb10 0.00006 0.00106 -0.00166
Sb11 0.00051 0.00067 -0.00261
Sb12 0.00027 -0.00051 0.00151
La1 -0.00005 -0.00066 -0.00080
La2 0.00791 -0.00285 -0.00351
La3 -0.00070 -0.00062 0.00274
La4 -0.00538 -0.00821 0.00089

Cu6 moved by -0.00105 -0.00039 0.01496
Si1 -0.00037 -0.00044 -0.00019
Si2 0.00154 -0.00032 0.00027
Si3 -0.01475 -0.00421 0.07564
Si4 0.00007 -0.00040 -0.00011
Si5 0.00011 0.00001 -0.00016
Si6 -0.00158 -0.00063 0.00032
Si7 0.00074 0.00051 0.00006
Si8 0.00047 0.00025 0.00165
Si9 -0.00050 0.00037 -0.00007
Si10 0.00041 -0.00048 0.00083
Cu1 0.00069 0.00049 0.00036
Cu2 -0.00504 -0.00130 0.02149
Cu3 0.00002 0.00008 0.00054
Cu4 0.00110 0.00059 0.00277
Cu5 0.00378 -0.00348 0.00122
Cu6 0.00693 0.00235 -0.14810
Cu7 0.00004 0.00079 -0.00083
Cu8 -0.00045 -0.00019 -0.00080
Cu9 0.00020 -0.00015 -0.00075
Cu10 -0.00015 -0.00036 -0.00034
Cu11 -0.00031 -0.00008 -0.00009
Cu12 0.00043 -0.00005 -0.00137
Cu13 0.00031 0.00043 -0.00007
Cu14 0.00079 -0.00014 0.00096
Cu15 0.00073 0.00435 0.00102
Cu16 0.00019 0.00029 -0.00062
Cu17 -0.00028 0.00067 -0.00031
Cu18 0.00035 -0.00003 -0.00010
Cu19 0.00020 0.00008 0.00045
Cu20 -0.00086 0.00057 0.00013
Ga1 0.03015 0.00957 0.03176
Ga2 -0.00152 0.00008 0.00075
Sb1 -0.00080 0.00034 0.00154
Sb2 0.00003 0.00016 0.00150
Sb3 -0.01384 0.01392 0.00189
Sb4 0.00123 0.00042 -0.00116
Sb5 -0.00044 0.00093 -0.00117
Sb6 -0.00152 -0.00131 0.00257
Sb7 0.00096 -0.00072 0.00130
Sb8 -0.00007 -0.00087 0.00224
Sb9 -0.00117 -0.02072 0.00230
Sb10 0.00018 0.00049 -0.00027
Sb11 0.00037 0.00071 -0.00267
Sb12 -0.00024 0.00009 0.00226
La1 -0.00090 -0.00033 0.00146
La2 -0.00421 0.00175 -0.00014
La3 -0.00063 -0.00066 0.00149
La4 -0.00240 -0.00339 0.00056

Cu6 moved by 0.00105 0.00039 -0.01496
Si1 -0.00050 -0.00007 -0.00031
Si2 0.00094 -0.00071 0.00065
Si3 0.01344 0.00409 -0.08031
Si4 -0.00005 0.00020 0.00014
Si5 0.00017 -0.00038 0.00085
Si6 -0.00084 -0.00084 0.00021
Si7 0.00075 0.00088 -0.00005
Si8 -0.00003 0.00050 0.00103
Si9 -0.00023 -0.00019 -0.00042
Si10 -0.00037 -0.00038 0.00008
Cu1 -0.00081 -0.00014 -0.00146
Cu2 0.00460 0.00228 -0.01882
Cu3 0.00034 -0.00029 0.00099
Cu4 0.00163 0.00001 -0.00031
Cu5 -0.00322 0.00266 -0.00128
Cu6 -0.00859 -0.00335 0.15101
Cu7 -0.00003 0.00085 -0.00060
Cu8 -0.00049 -0.00014 -0.00063
Cu9 -0.00050 -0.00003 0.00009
Cu10 -0.00024 -0.00046 -0.00055
Cu11 -0.00075 -0.00015 -0.00043
Cu12 0.00036 -0.00005 -0.00115
Cu13 -0.00043 -0.00010 0.00106
Cu14 0.00025 0.00008 0.00100
Cu15 -0.00002 -0.00461 -0.00125
Cu16 0.00007 0.00008 0.00087
Cu17 -0.00041 0.00058 -0.00073
Cu18 0.00034 -0.00003 -0.00004
Cu19 0.00007 -0.00028 -0.00019
Cu20 -0.00105 0.00057 -0.00047
Ga1 -0.03200 -0.01098 -0.02974
Ga2 -0.00190 -0.00076 0.00026
Sb1 -0.00084 0.00050 0.00068
Sb2 0.00129 -0.00067 -0.00069
Sb3 0.01640 -0.01337 -0.00389
Sb4 0.00211 0.00077 -0.00197
Sb5 -0.00030 0.00070 -0.00117
Sb6 -0.00014 -0.00084 -0.00036
Sb7 0.00057 -0.00084 0.00061
Sb8 0.00169 0.00057 -0.00129
Sb9 0.00408 0.02052 -0.00332
Sb10 0.00024 0.00110 -0.00206
Sb11 0.00084 0.00068 -0.00216
Sb12 0.00015 -0.00017 0.00038
La1 -0.00024 -0.00013 -0.00019
La2 0.00313 -0.00155 -0.00308
La3 -0.00066 -0.00027 0.00098
La4 0.00121 0.00417 -0.00196

Cu7 moved by 0.01500 0.00000 0.00001
Si1 -0.00083 0.00112 -0.00026
Si2 0.01813 0.00427 -0.01027
Si3 -0.00121 -0.00018 0.00037
Si4 0.00438 -0.00005 -0.00136
Si5 0.00390 0.00259 0.00768
Si6 0.01404 -0.01467 0.00802
Si7 0.00099 0.00249 0.00109
Si8 0.00026 0.00024 0.00143
Si9 0.00099 0.00163 -0.00105
Si10 -0.00003 0.00126 0.00108
Cu1 0.00001 0.00011 -0.00015
Cu2 -0.00012 0.00052 0.00038
Cu3 0.00000 -0.00024 0.00146
Cu4 0.00120 0.00035 0.00167
Cu5 0.00030 -0.00052 -0.00003
Cu6 0.00003 -0.00025 0.00003
Cu7 -0.08586 0.00937 0.00197
Cu8 0.01783 -0.01475 0.00141
Cu9 -0.00022 -0.00088 -0.00190
Cu10 0.00912 0.00322 0.00936
Cu11 -0.00040 -0.00016 -0.00017
Cu12 0.00575 -0.01004 -0.00918
Cu13 0.00014 0.00020 0.00025
Cu14 0.00049 0.00054 0.00097
Cu15 0.00034 0.00003 0.00002
Cu16 0.00018 0.00013 0.00011
Cu17 0.00004 -0.00106 -0.00007
Cu18 0.00002 0.00700 0.00082
Cu19 0.00020 0.00052 0.00010
Cu20 -0.00092 0.00061 -0.00032
Ga1 -0.00192 -0.00082 0.00042
Ga2 -0.00163 -0.00043 0.00045
Sb1 0.00875 0.00629 -0.01254
Sb2 0.00114 -0.00046 0.00049
Sb3 0.00146 0.00017 -0.00100
Sb4 0.00412 0.00055 -0.00092
Sb5 -0.00012 0.00034 -0.00122
Sb6 -0.00100 -0.00106 0.00134
Sb7 0.00022 0.00027 0.00111
Sb8 0.00066 -0.00006 0.00008
Sb9 0.00155 -0.00003 -0.00069
Sb10 -0.00034 0.00138 -0.00043
Sb11 0.00038 0.00092 -0.00188
Sb12 0.00010 0.00004 0.00115
La1 -0.00044 -0.00023 0.00119
La2 -0.00059 0.00019 -0.00152
La3 -0.00039 -0.00062 0.00109
La4 -0.00068 0.00016 -0.00059

Cu7 moved by -0.01500 0.00000 -0.00001
Si1 -0.00004 -0.00145 -0.00022
Si2 -0.01415 -0.00458 0.01057
Si3 -0.00122 -0.00033 0.00040
Si4 -0.00442 -0.00021 0.00131
Si5 -0.00358 -0.00300 -0.00726
Si6 -0.01718 0.01404 -0.00799
Si7 0.00056 -0.00113 -0.00110
Si8 0.00018 0.00052 0.00125
Si9 -0.00178 -0.00142 0.00055
Si10 0.00005 -0.00216 -0.00017
Cu1 -0.00016 0.00023 -0.00100
Cu2 0.00011 0.00062 0.00073
Cu3 0.00034 0.00002 0.00004
Cu4 0.00155 0.00024 0.00081
Cu5 0.00045 -0.00054 0.00013
Cu6 0.00013 -0.00019 -0.00003
Cu7 0.08424 -0.00868 -0.00377
Cu8 -0.01774 0.01342 -0.00272
Cu9 -0.00007 0.00073 0.00125
Cu10 -0.00901 -0.00376 -0.00966
Cu11 -0.00067 -0.00006 -0.00036
Cu12 -0.00509 0.01028 0.00693
Cu13 -0.00024 0.00013 0.00074
Cu14 0.00054 -0.00059 0.00099
Cu15 0.00036 0.00002 -0.00010
Cu16 0.00008 0.00022 0.00015
Cu17 -0.00073 0.00231 -0.00098
Cu18 0.00059 -0.00700 -0.00096
Cu19 0.00007 -0.00071 0.00013
Cu20 -0.00100 0.00049 -0.00001
Ga1 -0.00146 -0.00113 0.00045
Ga2 -0.00180 -0.00024 0.00054
Sb1 -0.01081 -0.00578 0.01564
Sb2 0.00018 -0.00004 0.00024
Sb3 0.00133 0.00014 -0.00090
Sb4 -0.00073 0.00067 -0.00225
Sb5 -0.00061 0.00127 -0.00120
Sb6 -0.00069 -0.00113 0.00097
Sb7 0.00130 -0.00182 0.00083
Sb8 0.00096 -0.00027 0.00083
Sb9 0.00138 0.00017 -0.00021
Sb10 0.00076 0.00025 -0.00197
Sb11 0.00085 0.00047 -0.00300
Sb12 -0.00018 -0.00009 0.00152
La1 -0.00071 -0.00024 0.00009
La2 -0.00052 0.00003 -0.00179
La3 -0.00089 -0.00030 0.00142
La4 -0.00052 0.00061 -0.00087

Cu7 moved by -0.00509 0.01411 0.00000
Si1 0.00396 0.03912 0.01032
Si2 0.00129 -0.00126 0.00026
Si3 -0.00128 -0.00027 0.00050
Si4 -0.00260 -0.00046 0.00173
Si5 0.00215 -0.00565 0.00116
Si6 -0.02262 0.01933 -0.01099
Si7 0.00133 0.00170 0.00055
Si8 0.00015 0.00046 0.00122
Si9 0.00162 0.00084 -0.00197
Si10 0.00115 -0.00290 -0.00024
Cu1 -0.00030 0.00048 -0.00060
Cu2 0.00000 0.00067 0.00053
Cu3 0.00003 -0.00056 0.00070
Cu4 0.00133 0.00027 0.00096
Cu5 0.00043 -0.00059 0.00010
Cu6 0.00006 -0.00014 -0.00004
Cu7 0.03772 -0.09944 -0.01277
Cu8 -0.01894 0.01157 -0.00340
Cu9 0.00024 0.00043 0.00108
Cu10 -0.00015 -0.00118 -0.00006
Cu11 -0.00054 0.00005 -0.00028
Cu12 -0.01089 0.01332 0.01219
Cu13 -0.00015 0.00021 0.00057
Cu14 0.00097 -0.00071 0.00114
Cu15 0.00034 -0.00003 -0.00009
Cu16 0.00004 0.00027 0.00018
Cu17 -0.00177 0.00577 -0.00040
Cu18 0.00686 0.01812 0.00169
Cu19 -0.00058 0.00002 -0.00149
Cu20 -0.00125 0.00008 -0.00041
Ga1 -0.00161 -0.00115 0.00047
Ga2 -0.00164 -0.00040 0.00051
Sb1 -0.00120 0.00065 -0.00082
Sb2 0.00058 0.00016 0.00041
Sb3 0.00142 0.00007 -0.00102
Sb4 0.00249 0.00165 -0.00231
Sb5 -0.00039 0.00078 -0.00122
Sb6 -0.00084 -0.00113 0.00101
Sb7 0.00197 -0.00209 0.00171
Sb8 0.00065 0.00016 0.00045
Sb9 0.00143 0.00035 -0.00047
Sb10 0.00040 0.00044 -0.00128
Sb11 0.00092 0.00096 -0.00087
Sb12 -0.00002 -0.00011 0.00151
La1 -0.00062 0.00000 0.00034
La2 -0.00062 0.00026 -0.00173
La3 -0.00088 -0.00055 0.00187
La4 -0.00062 0.00044 -0.00070

Cu7 moved by 0.00509 -0.01411 0.00000
Si1 -0.00521 -0.04229 -0.01196
Si2 0.00123 0.00026 0.00068
Si3 -0.00115 -0.00024 0.00028
Si4 0.00260 0.00023 -0.00172
Si5 -0.00186 0.00528 -0.00039
Si6 0.01877 -0.01960 0.01060
Si7 0.00019 -0.00033 -0.00058
Si8 0.00029 0.00030 0.00147
Si9 -0.00239 -0.00066 0.00145
Si10 -0.00114 0.00202 0.00124
Cu1 0.00015 -0.00014 -0.00055
Cu2 -0.00001 0.00046 0.00058
Cu3 0.00033 0.00034 0.00081
Cu4 0.00142 0.00032 0.00153
Cu5 0.00033 -0.00048 0.00001
Cu6 0.00010 -0.00030 0.00004
Cu7 -0.03695 0.10143 0.01237
Cu8 0.01924 -0.01252 0.00211
Cu9 -0.00052 -0.00060 -0.00177
Cu10 -0.00029 0.00037 -0.00091
Cu11 -0.00053 -0.00027 -0.00027
Cu12 0.01099 -0.01269 -0.01389
Cu13 0.00005 0.00012 0.00042
Cu14 0.00005 0.00064 0.00083
Cu15 0.00036 0.00008 0.00002
Cu16 0.00021 0.00009 0.00008
Cu17 0.00109 -0.00453 -0.00062
Cu18 -0.00569 -0.01715 -0.00171
Cu19 0.00087 -0.00021 0.00171
Cu20 -0.00064 0.00104 0.00009
Ga1 -0.00177 -0.00079 0.00040
Ga2 -0.00178 -0.00028 0.00048
Sb1 -0.00038 0.00023 0.00293
Sb2 0.00074 -0.00065 0.00031
Sb3 0.00137 0.00025 -0.00088
Sb4 0.00088 -0.00046 -0.00084
Sb5 -0.00034 0.00081 -0.00122
Sb6 -0.00085 -0.00106 0.00130
Sb7 -0.00046 0.00057 0.00025
Sb8 0.00097 -0.00048 0.00046
Sb9 0.00151 -0.00021 -0.00044
Sb10 0.00001 0.00119 -0.00112
Sb11 0.00030 0.00043 -0.00397
Sb12 -0.00006 0.00006 0.00115
La1 -0.00052 -0.00048 0.00095
La2 -0.00049 -0.00003 -0.00157
La3 -0.00041 -0.00037 0.00060
La4 -0.00058 0.00032 -0.00076

Cu7 moved by -0.00105 -0.00039 0.01496
Si1 0.00007 0.01887 0.00336
Si2 -0.00716 -0.00273 0.00458
Si3 -0.00109 -0.00031 0.00037
Si4 -0.00304 0.00023 0.00088
Si5 0.00741 0.00380 0.02339
Si6 0.00787 -0.01219 0.00295
Si7 0.00053 0.00004 0.00065
Si8 0.00024 0.00038 0.00093
Si9 -0.00175 -0.00172 0.00075
Si10 -0.00112 -0.00237 0.00035
Cu1 -0.00064 -0.00005 -0.00140
Cu2 -0.00003 0.00052 0.00040
Cu3 0.00090 -0.00002 -0.00008
Cu4 0.00153 0.00036 0.00152
Cu5 0.00036 -0.00062 0.00012
Cu6 0.00005 -0.00024 -0.00012
Cu7 0.00959 -0.00927 -0.07233
Cu8 -0.00036 -0.00062 -0.00174
Cu9 0.00001 0.00171 0.00189
Cu10 0.00632 0.00163 0.00451
Cu11 -0.00065 -0.00003 -0.00037
Cu12 -0.00661 0.00989 0.00447
Cu13 -0.00021 0.00020 0.00070
Cu14 0.00070 0.00018 0.00146
Cu15 0.00031 0.00009 0.00010
Cu16 0.00001 0.00015 0.00031
Cu17 0.00012 0.00073 -0.00073
Cu18 0.00035 0.00024 -0.00101
Cu19 0.00194 -0.00096 0.00187
Cu20 -0.00080 0.00087 -0.00017
Ga1 -0.00166 -0.00068 0.00047
Ga2 -0.00174 -0.00059 0.00064
Sb1 -0.01335 -0.00908 0.02058
Sb2 0.00066 0.00031 0.00099
Sb3 0.00113 -0.00001 -0.00132
Sb4 -0.00192 -0.00093 -0.00055
Sb5 -0.00019 0.00031 -0.00020
Sb6 -0.00098 -0.00123 0.00134
Sb7 0.00165 -0.00010 0.00157
Sb8 0.00134 -0.00045 0.00036
Sb9 0.00121 -0.00007 -0.00071
Sb10 0.00044 0.00152 -0.00085
Sb11 0.00025 0.00177 -0.00085
Sb12 0.00019 0.00020 0.00093
La1 -0.00023 0.00023 0.00102
La2 -0.00053 0.00023 -0.00189
La3 -0.00069 -0.00052 0.00195
La4 -0.00042 0.00034 -0.00109

Cu7 moved by 0.00105 0.00039 -0.01496
Si1 -0.00093 -0.01971 -0.00376
Si2 0.01007 0.00184 -0.00361
Si3 -0.00133 -0.00019 0.00039
Si4 0.00308 -0.00046 -0.00090
Si5 -0.00799 -0.00452 -0.02461
Si6 -0.01053 0.01102 -0.00240
Si7 0.00098 0.00137 -0.00064
Si8 0.00019 0.00037 0.00174
Si9 0.00103 0.00193 -0.00128
Si10 0.00113 0.00151 0.00057
Cu1 0.00048 0.00038 0.00029
Cu2 0.00002 0.00061 0.00072
Cu3 -0.00058 -0.00020 0.00170
Cu4 0.00121 0.00023 0.00096
Cu5 0.00039 -0.00044 -0.00002
Cu6 0.00011 -0.00020 0.00012
Cu7 -0.00766 0.01112 0.07140
Cu8 -0.00072 0.00039 0.00024
Cu9 -0.00028 -0.00192 -0.00258
Cu10 -0.00632 -0.00228 -0.00523
Cu11 -0.00043 -0.00018 -0.00018
Cu12 0.00708 -0.00956 -0.00681
Cu13 0.00010 0.00012 0.00028
Cu14 0.00032 -0.00024 0.00050
Cu15 0.00040 -0.00004 -0.00017
Cu16 0.00024 0.00021 -0.00006
Cu17 -0.00081 0.00052 -0.00031
Cu18 0.00031 -0.00045 0.00084
Cu19 -0.00169 0.00081 -0.00168
Cu20 -0.00112 0.00025 -0.00018
Ga1 -0.00174 -0.00127 0.00041
Ga2 -0.00168 -0.00008 0.00034
Sb1 0.01059 0.00938 -0.01739
Sb2 0.00067 -0.00082 -0.00029
Sb3 0.00167 0.00033 -0.00058
Sb4 0.00529 0.00212 -0.00261
Sb5 -0.00053 0.00127 -0.00220
Sb6 -0.00073 -0.00096 0.00097
Sb7 -0.00012 -0.00144 0.00035
Sb8 0.00028 0.00014 0.00053
Sb9 0.00173 0.00021 -0.00020
Sb10 -0.00001 0.00013 -0.00152
Sb11 0.00096 -0.00037 -0.00400
Sb12 -0.00027 -0.00026 0.00173
La1 -0.00092 -0.00071 0.00030
La2 -0.00058 -0.00001 -0.00140
La3 -0.00059 -0.00039 0.00058
La4 -0.00078 0.00042 -0.00036

Cu8 moved by 0.01500 0.00000 0.00001
Si1 0.00832 0.00109 0.00744
Si2 0.00191 0.00101 0.00013
Si3 -0.00109 -0.00031 0.00055
Si4 0.00371 0.00256 -0.00596
Si5 0.00202 0.00040 0.00134
Si6 -0.00156 0.00029 -0.00033
Si7 0.01657 -0.01503 -0.00901
Si8 0.00023 0.00041 0.00101
Si9 -0.00101 0.00184 -0.00078
Si10 0.00077 0.00019 0.00108
Cu1 0.00003 0.00013 -0.00058
Cu2 0.00000 0.00054 0.00060
Cu3 0.00035 -0.00078 0.00256
Cu4 0.00165 0.00025 0.00105
Cu5 0.00050 -0.00059 0.00009
Cu6 0.00011 -0.00019 0.00003
Cu7 0.01729 -0.01257 0.00030
Cu8 -0.05968 0.01894 0.00141
Cu9 0.00017 -0.00028 -0.00002
Cu10 -0.00109 -0.00183 -0.00120
Cu11 -0.00045 -0.00007 -0.00035
Cu12 0.00150 0.00083 -0.00102
Cu13 0.00000 0.00025 0.00062
Cu14 0.00040 0.00033 0.00120
Cu15 0.00033 0.00010 -0.00008
Cu16 0.00016 0.00019 0.00008
Cu17 -0.00068 0.00771 -0.00094
Cu18 0.00051 -0.00133 -0.00065
Cu19 0.00015 0.00021 0.00000
Cu20 0.00200 -0.00939 0.00836
Ga1 -0.00191 -0.00089 0.00062
Ga2 -0.00171 -0.00043 0.00064
Sb1 0.00489 0.00335 -0.00115
Sb2 0.00085 -0.00050 0.00064
Sb3 0.00172 0.00011 -0.00094
Sb4 0.00211 0.00066 -0.00333
Sb5 -0.00044 0.00113 -0.00139
Sb6 -0.00054 -0.00141 0.00066
Sb7 0.00135 0.00113 0.00017
Sb8 0.00060 0.00003 0.00037
Sb9 0.00179 0.00027 -0.00045
Sb10 0.00037 0.00049 -0.00184
Sb11 0.00025 0.00124 -0.00260
Sb12 0.00016 0.00032 0.00115
La1 -0.00053 -0.00055 0.00127
La2 -0.00065 0.00004 -0.00176
La3 -0.00078 -0.00024 0.00164
La4 -0.00063 0.00035 -0.00064

Cu8 moved by -0.01500 0.00000 -0.00001
Si1 -0.01026 -0.00213 -0.00856
Si2 0.00057 -0.00219 0.00080
Si3 -0.00134 -0.00019 0.00022
Si4 -0.00364 -0.00271 0.00586
Si5 -0.00174 -0.00076 -0.00077
Si6 -0.00090 -0.00175 0.00083
Si7 -0.01438 0.01563 0.00847
Si8 0.00021 0.00035 0.00167
Si9 0.00031 -0.00162 0.00030
Si10 -0.00070 -0.00106 -0.00017
Cu1 -0.00016 0.00022 -0.00058
Cu2 -0.00001 0.00060 0.00051
Cu3 -0.00002 0.00055 -0.00103
Cu4 0.00109 0.00034 0.00140
Cu5 0.00025 -0.00047 0.00001
Cu6 0.00005 -0.00025 -0.00002
Cu7 -0.01828 0.01521 -0.00184
Cu8 0.05948 -0.01868 -0.00188
Cu9 -0.00046 0.00011 -0.00064
Cu10 0.00075 0.00088 0.00021
Cu11 -0.00062 -0.00014 -0.00018
Cu12 -0.00073 -0.00091 -0.00149
Cu13 -0.00009 0.00008 0.00036
Cu14 0.00063 -0.00039 0.00075
Cu15 0.00037 -0.00004 0.00000
Cu16 0.00009 0.00017 0.00018
Cu17 0.00009 -0.00650 -0.00011
Cu18 0.00018 0.00127 0.00052
Cu19 0.00012 -0.00040 0.00025
Cu20 -0.00393 0.01032 -0.00853
Ga1 -0.00147 -0.00106 0.00025
Ga2 -0.00172 -0.00025 0.00036
Sb1 -0.00622 -0.00238 0.00371
Sb2 0.00047 0.00000 0.00008
Sb3 0.00108 0.00021 -0.00095
Sb4 0.00136 0.00054 0.00023
Sb5 -0.00028 0.00046 -0.00102
Sb6 -0.00116 -0.00078 0.00165
Sb7 0.00019 -0.00271 0.00176
Sb8 0.00101 -0.00036 0.00053
Sb9 0.00115 -0.00012 -0.00046
Sb10 0.00005 0.00115 -0.00055
Sb11 0.00099 0.00019 -0.00225
Sb12 -0.00024 -0.00037 0.00151
La1 -0.00062 0.00008 0.00006
La2 -0.00046 0.00018 -0.00154
La3 -0.00049 -0.00068 0.00086
La4 -0.00057 0.00041 -0.00081

Cu8 moved by -0.00509 0.01411 0.00000
Si1 -0.00124 0.00092 0.00006
Si2 0.00519 0.02765 -0.00983
Si3 -0.00109 -0.00014 0.00044
Si4 0.00171 -0.00496 -0.00002
Si5 -0.00183 -0.00058 -0.00109
Si6 -0.00098 -0.00105 -0.00013
Si7 -0.02007 0.01993 0.00978
Si8 0.00013 0.00034 0.00131
Si9 0.00074 -0.00199 0.00006
Si10 0.00202 -0.00042 0.00175
Cu1 -0.00022 0.00028 -0.00065
Cu2 0.00000 0.00067 0.00045
Cu3 0.00047 0.00050 -0.00074
Cu4 0.00131 0.00054 0.00133
Cu5 0.00034 -0.00049 -0.00004
Cu6 0.00008 -0.00025 -0.00003
Cu7 -0.01988 0.01311 -0.00236
Cu8 0.03716 -0.10713 0.00147
Cu9 -0.00046 0.00007 -0.00025
Cu10 -0.00193 0.01569 0.01186
Cu11 -0.00049 0.00000 -0.00018
Cu12 0.00116 0.00085 -0.00085
Cu13 -0.00008 0.00018 0.00053
Cu14 -0.00015 0.00018 0.00246
Cu15 0.00032 0.00003 0.00002
Cu16 0.00016 0.00021 0.00012
Cu17 0.00639 0.02086 0.00106
Cu18 -0.00081 0.00398 0.00003
Cu19 0.00051 -0.00028 0.00014
Cu20 -0.00920 0.01617 -0.01443
Ga1 -0.00173 -0.00086 0.00047
Ga2 -0.00167 -0.00047 0.00055
Sb1 -0.00267 -0.00097 0.00105
Sb2 0.00060 -0.00014 0.00055
Sb3 0.00141 0.00027 -0.00077
Sb4 0.00285 -0.00120 -0.00117
Sb5 0.00002 0.00065 -0.00156
Sb6 -0.00125 -0.00092 0.00137
Sb7 0.00256 -0.00165 0.00036
Sb8 0.00090 -0.00037 0.00022
Sb9 0.00139 0.00016 -0.00053
Sb10 -0.00005 0.00068 -0.00087
Sb11 0.00073 -0.00055 -0.00252
Sb12 0.00010 0.00031 0.00116
La1 -0.00125 -0.00008 -0.00008
La2 -0.00049 0.00004 -0.00178
La3 -0.00014 -0.00012 0.00203
La4 -0.00056 0.00035 -0.00074

Cu8 moved by 0.00509 -0.01411 0.00000
Si1 0.00034 -0.00149 -0.00055
Si2 -0.00239 -0.02686 0.00980
Si3 -0.00134 -0.00037 0.00033
Si4 -0.00167 0.00476 0.00014
Si5 0.00209 0.00022 0.00172
Si6 -0.00150 -0.00041 0.00062
Si7 0.02300 -0.01973 -0.01068
Si8 0.00031 0.00043 0.00139
Si9 -0.00141 0.00219 -0.00046
Si10 -0.00198 -0.00046 -0.00089
Cu1 0.00008 0.00006 -0.00052
Cu2 -0.00001 0.00046 0.00067
Cu3 -0.00015 -0.00072 0.00221
Cu4 0.00143 0.00005 0.00113
Cu5 0.00041 -0.00058 0.00014
Cu6 0.00008 -0.00019 0.00004
Cu7 0.01868 -0.01085 0.00081
Cu8 -0.03861 0.10674 -0.00260
Cu9 0.00015 -0.00025 -0.00041
Cu10 0.00152 -0.01558 -0.01197
Cu11 -0.00058 -0.00021 -0.00035
Cu12 -0.00042 -0.00095 -0.00166
Cu13 -0.00001 0.00016 0.00045
Cu14 0.00118 -0.00025 -0.00055
Cu15 0.00038 0.00003 -0.00010
Cu16 0.00009 0.00014 0.00013
Cu17 -0.00761 -0.02081 -0.00223
Cu18 0.00149 -0.00405 -0.00015
Cu19 -0.00024 0.00009 0.00012
Cu20 0.00783 -0.01587 0.01498
Ga1 -0.00165 -0.00108 0.00040
Ga2 -0.00176 -0.00021 0.00045
Sb1 0.00102 0.00179 0.00122
Sb2 0.00073 -0.00035 0.00018
Sb3 0.00139 0.00005 -0.00112
Sb4 0.00053 0.00241 -0.00198
Sb5 -0.00073 0.00093 -0.00086
Sb6 -0.00045 -0.00127 0.00094
Sb7 -0.00105 0.00005 0.00158
Sb8 0.00073 0.00004 0.00069
Sb9 0.00155 -0.00002 -0.00038
Sb10 0.00047 0.00096 -0.00152
Sb11 0.00053 0.00197 -0.00229
Sb12 -0.00018 -0.00037 0.00150
La1 0.00012 -0.00038 0.00138
La2 -0.00062 0.00018 -0.00153
La3 -0.00112 -0.00080 0.00045
La4 -0.00064 0.00041 -0.00071

Cu8 moved by -0.00105 -0.00039 0.01496
Si1 0.00276 0.00084 0.00509
Si2 0.00013 -0.01577 0.00441
Si3 -0.00114 -0.00027 -0.00024
Si4 -0.00475 -0.00231 0.02418
Si5 0.00236 0.00071 0.00079
Si6 -0.00116 -0.00055 0.00109
Si7 -0.00961 0.01145 0.00282
Si8 0.00021 0.00038 0.00132
Si9 0.00064 0.00065 -0.00061
Si10 0.00133 0.00012 0.00120
Cu1 0.00036 0.00013 -0.00048
Cu2 -0.00017 0.00055 0.00064
Cu3 0.00003 -0.00123 0.00219
Cu4 0.00154 0.00010 0.00218
Cu5 0.00034 -0.00040 0.00037
Cu6 -0.00006 -0.00031 -0.00009
Cu7 0.00126 -0.00064 -0.00165
Cu8 0.00431 0.00391 -0.07540
Cu9 0.00011 0.00013 0.00157
Cu10 -0.00125 0.01178 0.00407
Cu11 -0.00050 0.00012 0.00025
Cu12 0.00057 -0.00006 -0.00121
Cu13 -0.00042 0.00008 0.00064
Cu14 -0.00083 0.00066 0.00266
Cu15 0.00047 -0.00007 0.00021
Cu16 0.00001 0.00014 0.00016
Cu17 0.00011 0.00270 -0.00131
Cu18 -0.00017 -0.00014 -0.00046
Cu19 0.00005 -0.00017 0.00045
Cu20 0.00624 -0.01248 0.00614
Ga1 -0.00149 -0.00071 0.00048
Ga2 -0.00157 -0.00046 0.00079
Sb1 0.00242 0.00270 0.00172
Sb2 0.00138 0.00020 0.00070
Sb3 0.00128 0.00025 -0.00118
Sb4 -0.00541 -0.00156 0.01449
Sb5 -0.00100 -0.00023 -0.00042
Sb6 -0.00161 -0.00061 0.00159
Sb7 0.00009 -0.00172 0.00115
Sb8 0.00121 -0.00028 -0.00008
Sb9 0.00152 -0.00003 -0.00058
Sb10 -0.00067 0.00122 0.00000
Sb11 0.00168 0.00120 -0.00237
Sb12 -0.00041 -0.00080 0.00149
La1 0.00061 -0.00050 0.00130
La2 -0.00045 0.00012 -0.00200
La3 0.00003 0.00074 0.00279
La4 -0.00037 0.00042 -0.00082

Cu8 moved by 0.00105 0.00039 -0.01496
Si1 -0.00391 -0.00147 -0.00560
Si2 0.00239 0.01525 -0.00352
Si3 -0.00127 -0.00022 0.00102
Si4 0.00564 0.00242 -0.02623
Si5 -0.00215 -0.00109 -0.00018
Si6 -0.00129 -0.00092 -0.00059
Si7 0.01142 -0.01039 -0.00281
Si8 0.00023 0.00038 0.00138
Si9 -0.00133 -0.00046 0.00015
Si10 -0.00132 -0.00101 -0.00032
Cu1 -0.00048 0.00021 -0.00069
Cu2 0.00016 0.00059 0.00048
Cu3 0.00030 0.00104 -0.00073
Cu4 0.00120 0.00049 0.00020
Cu5 0.00041 -0.00067 -0.00027
Cu6 0.00022 -0.00013 0.00011
Cu7 -0.00109 0.00217 0.00024
Cu8 -0.00647 -0.00460 0.07428
Cu9 -0.00039 -0.00030 -0.00223
Cu10 0.00084 -0.01209 -0.00485
Cu11 -0.00057 -0.00032 -0.00079
Cu12 0.00021 -0.00004 -0.00131
Cu13 0.00032 0.00025 0.00034
Cu14 0.00188 -0.00075 -0.00076
Cu15 0.00023 0.00013 -0.00029
Cu16 0.00024 0.00021 0.00009
Cu17 -0.00077 -0.00127 0.00029
Cu18 0.00085 0.00007 0.00032
Cu19 0.00023 -0.00002 -0.00020
Cu20 -0.00782 0.01311 -0.00634
Ga1 -0.00190 -0.00124 0.00039
Ga2 -0.00186 -0.00021 0.00021
Sb1 -0.00387 -0.00182 0.00069
Sb2 -0.00007 -0.00070 -0.00001
Sb3 0.00152 0.00007 -0.00070
Sb4 0.00843 0.00267 -0.01609
Sb5 0.00029 0.00180 -0.00198
Sb6 -0.00010 -0.00157 0.00074
Sb7 0.00144 0.00015 0.00077
Sb8 0.00041 -0.00004 0.00099
Sb9 0.00142 0.00016 -0.00032
Sb10 0.00107 0.00043 -0.00240
Sb11 -0.00045 0.00020 -0.00246
Sb12 0.00032 0.00073 0.00119
La1 -0.00174 0.00004 0.00002
La2 -0.00066 0.00010 -0.00131
La3 -0.00129 -0.00167 -0.00032
La4 -0.00083 0.00034 -0.00063

Cu9 moved by 0.01500 0.00000 0.00001
Si1 0.00396 0.00188 -0.00504
Si2 0.00237 0.00038 0.00110
Si3 -0.00102 -0.00024 0.00034
Si4 0.01185 0.00222 0.00918
Si5 0.01627 -0.01547 -0.00899
Si6 -0.00188 0.00098 -0.00003
Si7 0.00280 0.00115 0.00076
Si8 0.00011 0.00037 0.00106
Si9 -0.00058 0.00141 -0.00133
Si10 0.00055 0.00222 -0.00051
Cu1 0.00257 -0.00756 0.00615
Cu2 -0.00058 0.00013 0.00116
Cu3 -0.00064 0.00839 0.00076
Cu4 0.00137 0.00031 0.00123
Cu5 0.00036 -0.00044 0.00019
Cu6 0.00010 -0.00038 0.00035
Cu7 -0.00006 0.00120 -0.00057
Cu8 -0.00016 -0.00037 -0.00045
Cu9 -0.07848 0.01385 -0.00035
Cu10 -0.00015 -0.00046 -0.00040
Cu11 -0.00266 -0.00152 -0.00108
Cu12 0.00041 -0.00011 -0.00120
Cu13 -0.00030 0.00017 0.00048
Cu14 0.02171 -0.01694 0.00296
Cu15 0.00056 0.00000 -0.00016
Cu16 0.00010 0.00033 0.00021
Cu17 -0.00036 -0.00010 0.00123
Cu18 0.00041 0.00043 -0.00018
Cu19 0.00042 -0.00146 -0.00025
Cu20 -0.00097 0.00053 -0.00025
Ga1 -0.00259 -0.00040 0.00101
Ga2 -0.00138 -0.00088 0.00030
Sb1 -0.00054 0.00055 0.00021
Sb2 0.00400 0.00023 -0.00690
Sb3 0.00180 0.00062 -0.00127
Sb4 0.00169 0.00051 -0.00087
Sb5 -0.00023 0.00242 -0.00198
Sb6 -0.00074 -0.00111 0.00090
Sb7 0.00112 -0.00059 0.00051
Sb8 0.00082 0.00112 0.00067
Sb9 0.00192 -0.00026 0.00023
Sb10 0.01744 0.00631 0.00233
Sb11 0.00032 0.00069 -0.00221
Sb12 0.00011 0.00002 0.00137
La1 -0.00055 -0.00038 0.00057
La2 -0.00034 0.00008 -0.00216
La3 -0.00072 -0.00051 0.00138
La4 -0.00024 0.00069 -0.00049

Cu9 moved by -0.01500 0.00000 -0.00001
Si1 -0.00488 -0.00244 0.00467
Si2 0.00008 -0.00138 -0.00018
Si3 -0.00141 -0.00027 0.00043
Si4 -0.01070 -0.00187 -0.00851
Si5 -0.01676 0.01594 0.01025
Si6 -0.00058 -0.00250 0.00053
Si7 -0.00131 0.00022 -0.00066
Si8 0.00032 0.00039 0.00162
Si9 -0.00013 -0.00125 0.00086
Si10 -0.00046 -0.00290 0.00139
Cu1 -0.00271 0.00808 -0.00747
Cu2 0.00058 0.00102 -0.00010
Cu3 0.00085 -0.00860 0.00074
Cu4 0.00137 0.00028 0.00125
Cu5 0.00040 -0.00063 -0.00009
Cu6 0.00006 -0.00006 -0.00034
Cu7 0.00009 0.00045 -0.00087
Cu8 -0.00079 0.00004 -0.00099
Cu9 0.07782 -0.01434 -0.00082
Cu10 -0.00024 -0.00035 -0.00048
Cu11 0.00154 0.00144 0.00063
Cu12 0.00037 0.00001 -0.00131
Cu13 0.00021 0.00017 0.00051
Cu14 -0.01956 0.01578 -0.00092
Cu15 0.00014 0.00005 0.00008
Cu16 0.00015 0.00002 0.00004
Cu17 -0.00031 0.00138 -0.00229
Cu18 0.00029 -0.00050 0.00004
Cu19 -0.00014 0.00126 0.00049
Cu20 -0.00095 0.00059 -0.00008
Ga1 -0.00080 -0.00153 -0.00016
Ga2 -0.00205 0.00021 0.00068
Sb1 -0.00111 0.00029 0.00199
Sb2 -0.00271 -0.00073 0.00751
Sb3 0.00100 -0.00032 -0.00062
Sb4 0.00165 0.00068 -0.00224
Sb5 -0.00053 -0.00081 -0.00047
Sb6 -0.00096 -0.00108 0.00141
Sb7 0.00039 -0.00096 0.00139
Sb8 0.00078 -0.00145 0.00024
Sb9 0.00102 0.00041 -0.00114
Sb10 -0.01787 -0.00508 -0.00543
Sb11 0.00090 0.00070 -0.00264
Sb12 -0.00019 -0.00007 0.00130
La1 -0.00058 -0.00009 0.00073
La2 -0.00077 0.00014 -0.00112
La3 -0.00058 -0.00041 0.00111
La4 -0.00095 0.00008 -0.00097

Cu9 moved by -0.00509 0.01411 0.00000
Si1 0.00066 -0.00387 -0.00053
Si2 0.00333 -0.00018 0.00195
Si3 -0.00131 -0.00029 0.00019
Si4 -0.00072 0.00194 0.00025
Si5 -0.02343 0.02112 0.01244
Si6 0.00000 -0.00317 0.00049
Si7 -0.00152 0.00055 -0.00131
Si8 0.00024 0.00051 0.00160
Si9 0.00006 -0.00071 -0.00051
Si10 0.00470 0.02819 -0.01058
Cu1 -0.00764 0.01207 -0.01221
Cu2 -0.00041 0.00070 0.00040
Cu3 0.00892 0.02520 0.00267
Cu4 0.00131 0.00028 0.00115
Cu5 0.00039 -0.00059 0.00014
Cu6 0.00004 -0.00010 -0.00017
Cu7 -0.00071 0.00094 0.00092
Cu8 -0.00076 0.00001 -0.00062
Cu9 0.03973 -0.11150 -0.00095
Cu10 -0.00022 -0.00028 -0.00043
Cu11 -0.00210 0.01303 0.01095
Cu12 0.00034 0.00025 -0.00136
Cu13 0.00029 0.00023 0.00065
Cu14 -0.02123 0.01320 -0.00093
Cu15 0.00037 0.00003 -0.00013
Cu16 0.00015 0.00019 0.00031
Cu17 0.00000 0.00126 -0.00230
Cu18 0.00073 -0.00021 -0.00018
Cu19 -0.00124 0.00447 0.00014
Cu20 -0.00103 0.00056 -0.00022
Ga1 -0.00100 -0.00098 -0.00016
Ga2 -0.00221 -0.00096 0.00102
Sb1 -0.00133 0.00019 0.00168
Sb2 0.00079 -0.00101 0.00077
Sb3 0.00147 0.00026 -0.00137
Sb4 0.00179 0.00066 -0.00164
Sb5 0.00125 -0.00002 -0.00184
Sb6 -0.00083 -0.00105 0.00129
Sb7 0.00132 -0.00044 0.00055
Sb8 0.00116 -0.00097 0.00016
Sb9 0.00124 0.00038 -0.00001
Sb10 -0.00068 -0.00046 -0.00066
Sb11 0.00043 0.00061 -0.00230
Sb12 0.00000 -0.00002 0.00123
La1 -0.00062 -0.00009 0.00053
La2 -0.00044 0.00047 -0.00152
La3 -0.00061 -0.00045 0.00132
La4 -0.00069 0.00006 -0.00087

Cu9 moved by 0.00509 -0.01411 0.00000
Si1 -0.00156 0.00335 -0.00002
Si2 -0.00086 -0.00082 -0.00100
Si3 -0.00112 -0.00021 0.00057
Si4 0.00078 -0.00212 -0.00027
Si5 0.02219 -0.02027 -0.01085
Si6 -0.00246 0.00168 -0.00007
Si7 0.00302 0.00081 0.00135
Si8 0.00019 0.00025 0.00107
Si9 -0.00076 0.00088 0.00006
Si10 -0.00503 -0.03096 0.01239
Cu1 0.00706 -0.01113 0.01033
Cu2 0.00040 0.00046 0.00068
Cu3 -0.00796 -0.02405 -0.00105
Cu4 0.00144 0.00031 0.00133
Cu5 0.00037 -0.00047 -0.00005
Cu6 0.00012 -0.00034 0.00018
Cu7 0.00075 0.00071 -0.00231
Cu8 -0.00018 -0.00033 -0.00083
Cu9 -0.03976 0.11146 -0.00025
Cu10 -0.00016 -0.00053 -0.00045
Cu11 0.00106 -0.01400 -0.01223
Cu12 0.00044 -0.00036 -0.00114
Cu13 -0.00038 0.00008 0.00032
Cu14 0.02362 -0.01392 0.00300
Cu15 0.00033 0.00003 0.00006
Cu16 0.00010 0.00016 -0.00006
Cu17 -0.00067 0.00001 0.00129
Cu18 -0.00004 0.00014 0.00004
Cu19 0.00153 -0.00466 0.00010
Cu20 -0.00089 0.00057 -0.00010
Ga1 -0.00239 -0.00095 0.00100
Ga2 -0.00121 0.00027 -0.00005
Sb1 -0.00031 0.00064 0.00052
Sb2 0.00047 0.00047 0.00004
Sb3 0.00133 0.00006 -0.00052
Sb4 0.00155 0.00053 -0.00148
Sb5 -0.00198 0.00163 -0.00060
Sb6 -0.00086 -0.00114 0.00101
Sb7 0.00019 -0.00110 0.00134
Sb8 0.00044 0.00065 0.00071
Sb9 0.00171 -0.00023 -0.00089
Sb10 0.00120 0.00211 -0.00170
Sb11 0.00078 0.00079 -0.00254
Sb12 -0.00008 -0.00003 0.00143
La1 -0.00051 -0.00037 0.00076
La2 -0.00068 -0.00025 -0.00175
La3 -0.00068 -0.00048 0.00118
La4 -0.00050 0.00071 -0.00059

Cu9 moved by -0.00105 -0.00039 0.01496
Si1 -0.00487 -0.00250 0.02138
Si2 0.00272 0.00009 0.00110
Si3 -0.00098 -0.00030 0.00092
Si4 0.00416 0.00128 0.00628
Si5 -0.01088 0.01100 0.00294
Si6 -0.00041 0.00040 0.00063
Si7 0.00373 0.00194 0.00102
Si8 -0.00005 0.00043 0.00127
Si9 -0.00020 0.00005 0.00049
Si10 -0.00202 -0.01620 0.00368
Cu1 0.00651 -0.00924 0.00427
Cu2 0.00101 0.00081 -0.00029
Cu3 0.00059 0.00087 -0.00074
Cu4 0.00142 0.00030 0.00104
Cu5 0.00047 -0.00057 -0.00015
Cu6 0.00015 -0.00020 -0.00044
Cu7 -0.00154 0.00174 0.00140
Cu8 -0.00019 0.00004 0.00118
Cu9 0.00572 0.00181 -0.08115
Cu10 -0.00042 -0.00031 -0.00023
Cu11 -0.00147 0.01172 0.00454
Cu12 0.00014 -0.00011 -0.00110
Cu13 -0.00039 0.00018 0.00087
Cu14 0.00100 -0.00090 -0.00046
Cu15 0.00046 0.00010 -0.00049
Cu16 0.00001 0.00020 0.00034
Cu17 -0.00037 -0.00106 0.00141
Cu18 0.00013 -0.00023 0.00046
Cu19 -0.00011 -0.00023 -0.00049
Cu20 -0.00041 0.00064 -0.00022
Ga1 -0.00032 -0.00191 0.00005
Ga2 -0.00177 0.00104 0.00024
Sb1 -0.00238 0.00056 0.00171
Sb2 -0.01073 -0.00513 0.02288
Sb3 0.00104 -0.00096 -0.00086
Sb4 0.00252 0.00090 -0.00079
Sb5 -0.00123 -0.00025 -0.00027
Sb6 -0.00123 -0.00101 0.00122
Sb7 0.00024 -0.00168 0.00114
Sb8 0.00076 0.00065 0.00081
Sb9 0.00122 0.00095 0.00094
Sb10 0.00914 0.00477 0.00319
Sb11 0.00071 0.00066 -0.00250
Sb12 0.00004 -0.00028 0.00152
La1 -0.00026 -0.00020 0.00067
La2 -0.00058 -0.00008 -0.00021
La3 -0.00073 -0.00044 0.00164
La4 -0.00033 0.00067 -0.00084

Cu9 moved by 0.00105 0.00039 -0.01496
Si1 0.00321 0.00170 -0.02004
Si2 -0.00019 -0.00108 -0.00019
Si3 -0.00145 -0.00020 -0.00015
Si4 -0.00384 -0.00139 -0.00628
Si5 0.01085 -0.01106 -0.00232
Si6 -0.00205 -0.00187 -0.00013
Si7 -0.00216 -0.00055 -0.00095
Si8 0.00049 0.00033 0.00140
Si9 -0.00053 0.00014 -0.00096
Si10 0.00203 0.01491 -0.00284
Cu1 -0.00694 0.00999 -0.00557
Cu2 -0.00104 0.00032 0.00135
Cu3 -0.00028 -0.00130 0.00224
Cu4 0.00133 0.00030 0.00144
Cu5 0.00029 -0.00049 0.00024
Cu6 0.00000 -0.00024 0.00044
Cu7 0.00155 -0.00008 -0.00279
Cu8 -0.00077 -0.00037 -0.00262
Cu9 -0.00512 -0.00165 0.08133
Cu10 0.00004 -0.00051 -0.00065
Cu11 0.00043 -0.01246 -0.00523
Cu12 0.00064 0.00001 -0.00140
Cu13 0.00028 0.00014 0.00011
Cu14 -0.00014 0.00099 0.00239
Cu15 0.00025 -0.00004 0.00041
Cu16 0.00025 0.00015 -0.00009
Cu17 -0.00030 0.00230 -0.00242
Cu18 0.00056 0.00016 -0.00060
Cu19 0.00040 0.00004 0.00075
Cu20 -0.00153 0.00049 -0.00011
Ga1 -0.00306 -0.00004 0.00079
Ga2 -0.00165 -0.00170 0.00072
Sb1 0.00075 0.00026 0.00047
Sb2 0.01278 0.00489 -0.02410
Sb3 0.00177 0.00129 -0.00106
Sb4 0.00082 0.00028 -0.00228
Sb5 0.00050 0.00184 -0.00217
Sb6 -0.00046 -0.00119 0.00109
Sb7 0.00127 0.00015 0.00071
Sb8 0.00085 -0.00098 0.00010
Sb9 0.00174 -0.00081 -0.00185
Sb10 -0.00911 -0.00327 -0.00582
Sb11 0.00049 0.00073 -0.00234
Sb12 -0.00011 0.00023 0.00115
La1 -0.00088 -0.00026 0.00062
La2 -0.00053 0.00030 -0.00302
La3 -0.00056 -0.00049 0.00085
La4 -0.00086 0.00010 -0.00062

Cu10 moved by 0.01500 0.00000 0.00001
Si1 -0.00008 0.00095 -0.00043
Si2 0.00160 -0.00076 -0.00493
Si3 -0.00090 -0.00029 0.00084
Si4 0.00035 -0.00015 -0.00040
Si5 0.00013 -0.00051 -0.00017
Si6 0.00086 -0.00120 -0.00174
Si7 0.00068 0.00138 -0.00007
Si8 -0.00010 0.00025 0.00151
Si9 -0.00006 0.00017 0.00056
Si10 0.00038 -0.00007 0.00065
Cu1 -0.00013 0.00005 -0.00081
Cu2 0.00006 0.00051 0.00047
Cu3 0.00028 -0.00028 0.00048
Cu4 0.00184 0.00033 0.00114
Cu5 0.00026 -0.00067 0.00000
Cu6 0.00008 -0.00025 0.00005
Cu7 0.00885 0.00404 0.00606
Cu8 -0.00142 -0.00226 -0.00185
Cu9 -0.00011 -0.00010 -0.00055
Cu10 -0.03533 0.00865 -0.00411
Cu11 -0.00049 -0.00006 -0.00037
Cu12 -0.00046 0.00041 -0.00057
Cu13 -0.00001 0.00019 0.00052
Cu14 0.00050 -0.00001 0.00096
Cu15 0.00039 0.00011 -0.00009
Cu16 0.00021 0.00027 0.00015
Cu17 -0.00025 0.00122 -0.00066
Cu18 0.00381 -0.00911 0.00737
Cu19 0.00015 -0.00018 0.00045
Cu20 -0.00086 -0.00031 0.00049
Ga1 -0.00172 -0.00107 0.00054
Ga2 -0.00163 -0.00039 0.00052
Sb1 0.00603 -0.00233 0.00125
Sb2 0.00060 -0.00028 0.00030
Sb3 0.00126 0.00025 -0.00078
Sb4 0.00403 0.00384 -0.00315
Sb5 -0.00019 0.00080 -0.00119
Sb6 -0.00074 -0.00155 0.00187
Sb7 0.00118 0.00209 0.00111
Sb8 0.00070 -0.00014 0.00047
Sb9 0.00144 -0.00008 -0.00050
Sb10 0.00074 0.00117 -0.00096
Sb11 0.00734 -0.00556 -0.01092
Sb12 0.00135 0.00027 0.00011
La1 -0.00125 0.00019 0.00057
La2 -0.00051 0.00024 -0.00187
La3 0.00175 -0.00004 0.00845
La4 -0.00060 0.00026 -0.00076

Cu10 moved by -0.01500 0.00000 -0.00001
Si1 -0.00080 -0.00148 -0.00009
Si2 0.00071 -0.00031 0.00589
Si3 -0.00152 -0.00021 -0.00007
Si4 -0.00033 -0.00007 0.00044
Si5 0.00014 0.00013 0.00085
Si6 -0.00331 -0.00025 0.00226
Si7 0.00083 0.00003 0.00006
Si8 0.00053 0.00051 0.00117
Si9 -0.00068 0.00001 -0.00104
Si10 -0.00034 -0.00078 0.00027
Cu1 -0.00001 0.00029 -0.00035
Cu2 -0.00007 0.00063 0.00063
Cu3 0.00007 0.00006 0.00104
Cu4 0.00090 0.00026 0.00134
Cu5 0.00049 -0.00040 0.00010
Cu6 0.00007 -0.00019 -0.00004
Cu7 -0.00928 -0.00264 -0.00806
Cu8 0.00042 0.00205 0.00048
Cu9 -0.00020 -0.00007 -0.00010
Cu10 0.03500 -0.00987 0.00335
Cu11 -0.00058 -0.00016 -0.00016
Cu12 0.00147 -0.00043 -0.00196
Cu13 -0.00008 0.00014 0.00047
Cu14 0.00054 -0.00005 0.00100
Cu15 0.00031 -0.00006 0.00002
Cu16 0.00004 0.00009 0.00010
Cu17 -0.00044 0.00008 -0.00042
Cu18 -0.00314 0.00929 -0.00773
Cu19 0.00013 -0.00001 -0.00021
Cu20 -0.00110 0.00142 -0.00084
Ga1 -0.00166 -0.00087 0.00033
Ga2 -0.00179 -0.00029 0.00048
Sb1 -0.00709 0.00274 0.00106
Sb2 0.00072 -0.00021 0.00042
Sb3 0.00153 0.00006 -0.00111
Sb4 -0.00060 -0.00253 -0.00004
Sb5 -0.00055 0.00080 -0.00124
Sb6 -0.00096 -0.00063 0.00044
Sb7 0.00041 -0.00352 0.00083
Sb8 0.00092 -0.00019 0.00045
Sb9 0.00149 0.00022 -0.00040
Sb10 -0.00033 0.00045 -0.00143
Sb11 -0.00631 0.00738 0.00646
Sb12 -0.00142 -0.00033 0.00254
La1 0.00013 -0.00068 0.00073
La2 -0.00060 -0.00002 -0.00142
La3 -0.00306 -0.00086 -0.00581
La4 -0.00059 0.00050 -0.00070

Cu10 moved by -0.00509 0.01411 0.00000
Si1 -0.00029 0.00062 0.00008
Si2 0.00112 -0.00056 0.00046
Si3 -0.00113 -0.00013 0.00031
Si4 -0.00052 0.00018 0.00123
Si5 0.00033 0.00005 0.00048
Si6 -0.00186 -0.00058 0.00000
Si7 0.00120 -0.00058 0.00001
Si8 0.00026 0.00062 0.00145
Si9 0.00001 0.00037 -0.00163
Si10 -0.00017 -0.00068 0.00031
Cu1 -0.00004 0.00012 -0.00053
Cu2 -0.00002 0.00058 0.00064
Cu3 0.00011 0.00033 0.00071
Cu4 0.00108 0.00033 0.00100
Cu5 0.00036 -0.00049 0.00009
Cu6 0.00007 -0.00026 0.00004
Cu7 0.00027 0.00011 -0.00100
Cu8 -0.00145 0.01526 0.01084
Cu9 -0.00022 0.00003 -0.00015
Cu10 0.02080 -0.08483 0.00579
Cu11 -0.00058 0.00016 -0.00027
Cu12 0.00090 -0.00122 -0.00154
Cu13 -0.00011 0.00030 0.00040
Cu14 0.00051 0.00008 0.00100
Cu15 0.00039 -0.00002 -0.00013
Cu16 0.00005 0.00019 0.00017
Cu17 -0.00021 0.00021 -0.00028
Cu18 -0.01061 0.01579 -0.01490
Cu19 0.00016 -0.00012 0.00011
Cu20 -0.00200 0.00308 -0.00050
Ga1 -0.00171 -0.00082 0.00033
Ga2 -0.00174 -0.00025 0.00053
Sb1 -0.00684 0.00409 0.00106
Sb2 0.00059 -0.00016 0.00035
Sb3 0.00137 0.00009 -0.00114
Sb4 0.00675 0.02565 -0.01774
Sb5 -0.00039 0.00081 -0.00093
Sb6 -0.00098 -0.00064 0.00111
Sb7 0.00570 0.01120 0.00170
Sb8 0.00101 -0.00019 0.00048
Sb9 0.00146 0.00020 -0.00046
Sb10 0.00011 0.00057 -0.00132
Sb11 -0.01097 0.01071 0.01000
Sb12 -0.00084 0.00028 0.00189
La1 -0.00063 0.00013 0.00098
La2 -0.00054 0.00006 -0.00170
La3 -0.00009 -0.00105 0.00128
La4 -0.00065 0.00038 -0.00061

Cu10 moved by 0.00509 -0.01411 0.00000
Si1 -0.00060 -0.00115 -0.00056
Si2 0.00133 -0.00048 0.00060
Si3 -0.00131 -0.00038 0.00045
Si4 0.00056 -0.00043 -0.00123
Si5 -0.00005 -0.00042 0.00020
Si6 -0.00059 -0.00089 0.00053
Si7 0.00030 0.00198 -0.00003
Si8 0.00019 0.00013 0.00123
Si9 -0.00075 -0.00014 0.00113
Si10 0.00021 -0.00018 0.00061
Cu1 -0.00010 0.00022 -0.00063
Cu2 0.00001 0.00055 0.00047
Cu3 0.00025 -0.00055 0.00080
Cu4 0.00167 0.00025 0.00147
Cu5 0.00040 -0.00058 0.00002
Cu6 0.00009 -0.00018 -0.00003
Cu7 -0.00016 0.00156 -0.00038
Cu8 0.00049 -0.01655 -0.01310
Cu9 -0.00008 -0.00020 -0.00050
Cu10 -0.02045 0.08442 -0.00691
Cu11 -0.00049 -0.00037 -0.00026
Cu12 -0.00009 0.00113 -0.00097
Cu13 0.00001 0.00003 0.00058
Cu14 0.00052 -0.00013 0.00094
Cu15 0.00031 0.00007 0.00005
Cu16 0.00020 0.00016 0.00009
Cu17 -0.00051 0.00105 -0.00078
Cu18 0.01062 -0.01500 0.01380
Cu19 0.00011 -0.00009 0.00014
Cu20 0.00008 -0.00197 0.00019
Ga1 -0.00167 -0.00112 0.00053
Ga2 -0.00168 -0.00042 0.00047
Sb1 0.00569 -0.00352 0.00125
Sb2 0.00073 -0.00034 0.00037
Sb3 0.00143 0.00022 -0.00075
Sb4 -0.00372 -0.02579 0.01558
Sb5 -0.00033 0.00078 -0.00149
Sb6 -0.00071 -0.00155 0.00118
Sb7 -0.00379 -0.01200 0.00032
Sb8 0.00061 -0.00014 0.00043
Sb9 0.00148 -0.00005 -0.00045
Sb10 0.00030 0.00106 -0.00107
Sb11 0.01156 -0.00871 -0.01413
Sb12 0.00075 -0.00034 0.00078
La1 -0.00047 -0.00060 0.00032
La2 -0.00057 0.00016 -0.00159
La3 -0.00120 0.00013 0.00122
La4 -0.00055 0.00039 -0.00084

Cu10 moved by -0.00105 -0.00039 0.01496
Si1 0.00003 0.00066 -0.00019
Si2 -0.00977 -0.00410 0.03816
Si3 -0.00154 -0.00063 0.00026
Si4 -0.00038 0.00038 0.00067
Si5 0.00039 -0.00028 0.00007
Si6 -0.00196 -0.00155 0.00355
Si7 0.00090 0.00085 0.00001
Si8 0.00036 0.00070 0.00198
Si9 -0.00049 -0.00043 0.00081
Si10 0.00042 -0.00031 0.00073
Cu1 -0.00034 0.00027 -0.00029
Cu2 -0.00004 0.00065 0.00050
Cu3 0.00042 0.00005 -0.00040
Cu4 0.00138 -0.00004 0.00131
Cu5 0.00032 -0.00053 0.00016
Cu6 0.00018 -0.00017 0.00011
Cu7 0.00859 0.00437 0.00426
Cu8 -0.00106 0.01169 0.00372
Cu9 -0.00011 -0.00007 -0.00009
Cu10 -0.00137 0.00676 -0.09231
Cu11 -0.00062 -0.00028 0.00012
Cu12 0.00051 0.00014 -0.00157
Cu13 0.00005 0.00012 0.00031
Cu14 0.00062 -0.00009 0.00088
Cu15 0.00033 0.00001 -0.00011
Cu16 0.00007 0.00015 0.00045
Cu17 -0.00070 -0.00004 -0.00040
Cu18 0.00867 -0.01207 0.00615
Cu19 0.00002 -0.00014 0.00018
Cu20 -0.00058 0.00103 -0.00157
Ga1 -0.00170 -0.00098 0.00048
Ga2 -0.00168 -0.00032 0.00043
Sb1 -0.00012 0.00116 0.00065
Sb2 0.00083 -0.00003 0.00063
Sb3 0.00137 0.00013 -0.00084
Sb4 -0.00294 -0.01436 0.01007
Sb5 0.00005 0.00084 -0.00221
Sb6 0.00012 -0.00092 0.00148
Sb7 0.00126 -0.00132 0.00036
Sb8 0.00085 -0.00026 0.00060
Sb9 0.00143 0.00013 -0.00039
Sb10 -0.00017 0.00077 -0.00126
Sb11 -0.00801 0.00597 0.00602
Sb12 -0.00123 0.00018 0.00357
La1 -0.00011 -0.00038 0.00110
La2 -0.00039 -0.00021 -0.00207
La3 0.00685 0.00190 0.01527
La4 -0.00069 0.00063 -0.00133

Cu10 moved by 0.00105 0.00039 -0.01496
Si1 -0.00093 -0.00119 -0.00032
Si2 0.01269 0.00320 -0.04071
Si3 -0.00089 0.00013 0.00050
Si4 0.00043 -0.00060 -0.00068
Si5 -0.00013 -0.00009 0.00062
Si6 -0.00043 0.00010 -0.00305
Si7 0.00060 0.00054 -0.00003
Si8 0.00008 0.00006 0.00071
Si9 -0.00024 0.00063 -0.00134
Si10 -0.00039 -0.00055 0.00020
Cu1 0.00020 0.00007 -0.00087
Cu2 0.00002 0.00048 0.00061
Cu3 -0.00006 -0.00026 0.00194
Cu4 0.00137 0.00060 0.00120
Cu5 0.00043 -0.00054 -0.00005
Cu6 -0.00002 -0.00027 -0.00010
Cu7 -0.00891 -0.00286 -0.00591
Cu8 0.00015 -0.01252 -0.00528
Cu9 -0.00018 -0.00011 -0.00055
Cu10 0.00149 -0.00733 0.09434
Cu11 -0.00045 0.00007 -0.00065
Cu12 0.00028 -0.00024 -0.00096
Cu13 -0.00015 0.00021 0.00068
Cu14 0.00042 0.00004 0.00107
Cu15 0.00037 0.00005 0.00004
Cu16 0.00017 0.00021 -0.00019
Cu17 0.00002 0.00130 -0.00067
Cu18 -0.00832 0.01250 -0.00645
Cu19 0.00026 -0.00005 0.00005
Cu20 -0.00132 0.00010 0.00121
Ga1 -0.00168 -0.00097 0.00039
Ga2 -0.00174 -0.00034 0.00056
Sb1 -0.00151 -0.00033 0.00155
Sb2 0.00050 -0.00046 0.00009
Sb3 0.00142 0.00019 -0.00105
Sb4 0.00615 0.01484 -0.01290
Sb5 -0.00078 0.00076 -0.00023
Sb6 -0.00182 -0.00127 0.00084
Sb7 0.00024 -0.00025 0.00155
Sb8 0.00077 -0.00007 0.00032
Sb9 0.00150 0.00001 -0.00051
Sb10 0.00056 0.00085 -0.00115
Sb11 0.00877 -0.00410 -0.01051
Sb12 0.00115 -0.00024 -0.00090
La1 -0.00102 -0.00009 0.00022
La2 -0.00072 0.00043 -0.00122
La3 -0.00784 -0.00274 -0.01232
La4 -0.00051 0.00014 -0.00012

Cu11 moved by 0.01500 0.00000 0.00001
Si1 -0.00008 -0.00060 -0.00048
Si2 0.00154 -0.00003 0.00059
Si3 -0.00095 -0.00020 0.00048
Si4 0.00050 0.00100 -0.00062
Si5 0.00034 0.00074 0.00035
Si6 -0.00105 -0.00014 0.00094
Si7 0.00050 0.00010 -0.00086
Si8 0.00039 0.00053 0.00132
Si9 0.00205 -0.00052 -0.00200
Si10 0.00149 0.00002 -0.00522
Cu1 0.00035 -0.00076 -0.00073
Cu2 -0.00061 0.00000 0.00152
Cu3 0.00023 0.00005 0.00081
Cu4 0.00125 0.00025 0.00121
Cu5 0.00046 -0.00041 0.00009
Cu6 -0.00029 -0.00003 0.00020
Cu7 0.00014 0.00086 -0.00081
Cu8 -0.00039 -0.00009 -0.00067
Cu9 -0.00223 -0.00259 -0.00153
Cu10 -0.00015 -0.00044 -0.00052
Cu11 -0.07177 0.00383 -0.00912
Cu12 0.00046 -0.00009 -0.00113
Cu13 0.01029 0.00586 0.01576
Cu14 0.00983 0.00407 0.01004
Cu15 0.00028 0.00001 -0.00014
Cu16 0.00004 -0.00012 0.00080
Cu17 -0.00034 0.00042 -0.00104
Cu18 0.00046 -0.00011 0.00036
Cu19 0.00332 -0.00781 0.00745
Cu20 -0.00099 0.00051 -0.00045
Ga1 -0.00434 -0.00102 -0.00021
Ga2 -0.00305 0.00052 -0.00424
Sb1 -0.00061 0.00047 0.00134
Sb2 0.00351 0.00491 0.00025
Sb3 0.00326 0.00071 -0.00139
Sb4 0.00172 0.00051 -0.00173
Sb5 0.00359 0.00928 -0.00238
Sb6 -0.00063 -0.00117 0.00098
Sb7 0.00095 -0.00085 0.00116
Sb8 0.01839 -0.01011 -0.00658
Sb9 0.00199 0.00022 0.00009
Sb10 0.02169 -0.00850 -0.00214
Sb11 0.00060 0.00061 -0.00229
Sb12 -0.00008 -0.00016 0.00149
La1 -0.00064 -0.00031 0.00065
La2 -0.00054 0.00012 -0.00202
La3 -0.00066 -0.00034 0.00142
La4 -0.00023 0.00081 -0.00099

Cu11 moved by -0.01500 0.00000 -0.00001
Si1 -0.00080 0.00009 -0.00002
Si2 0.00094 -0.00100 0.00032
Si3 -0.00148 -0.00030 0.00030
Si4 -0.00049 -0.00121 0.00064
Si5 -0.00005 -0.00111 0.00032
Si6 -0.00138 -0.00133 -0.00042
Si7 0.00102 0.00130 0.00085
Si8 0.00005 0.00022 0.00136
Si9 -0.00280 0.00066 0.00155
Si10 -0.00125 -0.00082 0.00613
Cu1 -0.00049 0.00112 -0.00042
Cu2 0.00058 0.00114 -0.00042
Cu3 0.00013 -0.00030 0.00070
Cu4 0.00150 0.00034 0.00127
Cu5 0.00029 -0.00065 0.00001
Cu6 0.00044 -0.00040 -0.00021
Cu7 -0.00012 0.00078 -0.00062
Cu8 -0.00056 -0.00024 -0.00076
Cu9 0.00197 0.00227 0.00080
Cu10 -0.00023 -0.00037 -0.00036
Cu11 0.07138 -0.00371 0.00925
Cu12 0.00033 -0.00002 -0.00139
Cu13 -0.01089 -0.00586 -0.01560
Cu14 -0.00831 -0.00386 -0.00749
Cu15 0.00041 0.00004 0.00007
Cu16 0.00023 0.00047 -0.00056
Cu17 -0.00035 0.00083 -0.00001
Cu18 0.00022 0.00004 -0.00049
Cu19 -0.00306 0.00741 -0.00700
Cu20 -0.00093 0.00061 0.00012
Ga1 0.00098 -0.00091 0.00109
Ga2 -0.00042 -0.00118 0.00534
Sb1 -0.00103 0.00038 0.00087
Sb2 -0.00232 -0.00542 0.00043
Sb3 -0.00044 -0.00042 -0.00054
Sb4 0.00163 0.00067 -0.00138
Sb5 -0.00434 -0.00790 -0.00006
Sb6 -0.00105 -0.00102 0.00132
Sb7 0.00059 -0.00071 0.00075
Sb8 -0.01604 0.00911 0.00689
Sb9 0.00094 -0.00006 -0.00102
Sb10 -0.02274 0.01110 -0.00025
Sb11 0.00062 0.00080 -0.00257
Sb12 0.00000 0.00011 0.00116
La1 -0.00050 -0.00016 0.00065
La2 -0.00059 0.00011 -0.00125
La3 -0.00062 -0.00058 0.00108
La4 -0.00095 -0.00004 -0.00045

Cu11 moved by -0.00509 0.01411 0.00000
Si1 -0.00092 -0.00011 0.00017
Si2 0.00091 -0.00056 0.00031
Si3 -0.00134 -0.00024 0.00037
Si4 0.00012 0.00117 0.00034
Si5 0.00070 -0.00229 0.00063
Si6 -0.00088 -0.00061 -0.00084
Si7 0.00102 0.00120 0.00021
Si8 0.00028 0.00040 0.00133
Si9 -0.00089 -0.00005 -0.00057
Si10 0.00018 -0.00087 0.00049
Cu1 -0.00111 0.00377 -0.00048
Cu2 -0.00019 -0.00087 0.00082
Cu3 0.00038 -0.00106 0.00087
Cu4 0.00144 0.00014 0.00128
Cu5 0.00052 -0.00061 0.00006
Cu6 0.00009 -0.00019 -0.00005
Cu7 -0.00009 0.00095 -0.00060
Cu8 -0.00047 -0.00008 -0.00052
Cu9 -0.00085 0.01414 0.01210
Cu10 -0.00016 -0.00011 -0.00057
Cu11 0.02718 -0.07976 0.00016
Cu12 0.00042 -0.00006 -0.00129
Cu13 0.00183 -0.00317 0.00023
Cu14 0.00126 -0.00134 0.00081
Cu15 0.00034 0.00000 -0.00011
Cu16 0.00007 0.00013 0.00018
Cu17 -0.00038 0.00101 -0.00053
Cu18 0.00031 0.00007 -0.00016
Cu19 -0.00889 0.01182 -0.01201
Cu20 -0.00104 0.00052 -0.00003
Ga1 -0.00123 -0.00237 0.00065
Ga2 0.00010 -0.00505 -0.00002
Sb1 -0.00094 0.00063 0.00114
Sb2 0.00760 0.02248 -0.00877
Sb3 0.00167 0.00020 -0.00066
Sb4 0.00140 0.00070 -0.00166
Sb5 0.00852 0.02040 -0.00169
Sb6 -0.00097 -0.00078 0.00128
Sb7 0.00069 -0.00070 0.00095
Sb8 -0.01669 0.01045 0.00897
Sb9 0.00095 0.00061 -0.00067
Sb10 -0.01948 0.01001 -0.00079
Sb11 0.00080 0.00071 -0.00230
Sb12 -0.00010 0.00000 0.00128
La1 -0.00060 -0.00022 0.00065
La2 -0.00010 -0.00012 -0.00218
La3 -0.00059 -0.00040 0.00123
La4 -0.00088 0.00012 -0.00003

Cu11 moved by 0.00509 -0.01411 0.00000
Si1 0.00002 -0.00035 -0.00063
Si2 0.00158 -0.00046 0.00060
Si3 -0.00109 -0.00026 0.00041
Si4 -0.00008 -0.00136 -0.00031
Si5 -0.00041 0.00192 0.00009
Si6 -0.00154 -0.00091 0.00140
Si7 0.00048 0.00019 -0.00021
Si8 0.00016 0.00037 0.00135
Si9 0.00018 0.00023 0.00008
Si10 -0.00007 0.00003 0.00021
Cu1 0.00097 -0.00342 -0.00068
Cu2 0.00016 0.00201 0.00032
Cu3 -0.00002 0.00083 0.00067
Cu4 0.00131 0.00045 0.00119
Cu5 0.00023 -0.00045 0.00004
Cu6 0.00006 -0.00025 0.00004
Cu7 0.00010 0.00069 -0.00081
Cu8 -0.00048 -0.00026 -0.00091
Cu9 0.00052 -0.01354 -0.01199
Cu10 -0.00023 -0.00070 -0.00032
Cu11 -0.02841 0.07951 -0.00110
Cu12 0.00037 -0.00004 -0.00122
Cu13 -0.00180 0.00353 0.00087
Cu14 -0.00035 0.00125 0.00106
Cu15 0.00035 0.00006 0.00004
Cu16 0.00018 0.00021 0.00007
Cu17 -0.00032 0.00024 -0.00053
Cu18 0.00038 -0.00013 0.00002
Cu19 0.00967 -0.01267 0.01306
Cu20 -0.00088 0.00060 -0.00031
Ga1 -0.00209 0.00045 0.00028
Ga2 -0.00356 0.00437 0.00120
Sb1 -0.00070 0.00021 0.00107
Sb2 -0.00598 -0.02198 0.00886
Sb3 0.00117 0.00010 -0.00127
Sb4 0.00195 0.00049 -0.00145
Sb5 -0.00983 -0.01988 -0.00079
Sb6 -0.00072 -0.00142 0.00103
Sb7 0.00086 -0.00085 0.00097
Sb8 0.01919 -0.01130 -0.00867
Sb9 0.00200 -0.00044 -0.00023
Sb10 0.01880 -0.00792 -0.00167
Sb11 0.00042 0.00069 -0.00255
Sb12 0.00003 -0.00005 0.00137
La1 -0.00054 -0.00026 0.00065
La2 -0.00104 0.00035 -0.00112
La3 -0.00070 -0.00052 0.00126
La4 -0.00032 0.00063 -0.00142

Cu11 moved by -0.00105 -0.00039 0.01496
Si1 -0.00045 0.00015 -0.00024
Si2 0.00131 -0.00082 0.00075
Si3 -0.00137 -0.00046 0.00058
Si4 0.00054 0.00074 0.00030
Si5 0.00058 0.00006 0.00048
Si6 -0.00106 -0.00119 0.00089
Si7 0.00058 0.00087 -0.00039
Si8 0.00039 0.00052 0.00169
Si9 -0.00099 -0.00077 0.00214
Si10 -0.01091 -0.00452 0.03397
Cu1 -0.00021 0.00028 -0.00146
Cu2 -0.00033 0.00106 -0.00003
Cu3 0.00048 -0.00020 0.00077
Cu4 0.00136 0.00030 0.00099
Cu5 0.00029 -0.00048 0.00016
Cu6 0.00045 -0.00023 0.00018
Cu7 0.00010 0.00085 -0.00079
Cu8 -0.00056 -0.00012 -0.00021
Cu9 -0.00084 0.01194 0.00464
Cu10 -0.00030 -0.00045 -0.00005
Cu11 -0.00480 -0.00083 -0.08940
Cu12 0.00034 -0.00006 -0.00166
Cu13 0.01290 0.00418 0.01114
Cu14 0.01229 0.00445 0.00836
Cu15 0.00063 0.00007 -0.00008
Cu16 -0.00014 0.00014 0.00079
Cu17 0.00006 0.00082 -0.00139
Cu18 0.00035 -0.00010 -0.00003
Cu19 0.00759 -0.01021 0.00546
Cu20 -0.00111 0.00051 0.00010
Ga1 -0.00038 -0.00051 0.00067
Ga2 -0.00119 -0.00044 0.02227
Sb1 -0.00156 0.00020 0.00197
Sb2 -0.00320 -0.01291 0.00199
Sb3 0.00067 -0.00020 -0.00036
Sb4 0.00199 0.00078 -0.00130
Sb5 -0.00213 -0.00056 -0.00235
Sb6 -0.00079 -0.00111 0.00135
Sb7 0.00104 -0.00059 0.00013
Sb8 -0.00977 0.00725 0.00279
Sb9 0.00169 0.00026 -0.00071
Sb10 -0.00170 0.00065 -0.00258
Sb11 0.00071 0.00070 -0.00253
Sb12 -0.00006 0.00005 0.00135
La1 -0.00067 0.00023 0.00056
La2 -0.00102 0.00026 -0.00204
La3 -0.00039 -0.00074 0.00131
La4 -0.00036 0.00018 -0.00016

Cu11 moved by 0.00105 0.00039 -0.01496
Si1 -0.00045 -0.00066 -0.00022
Si2 0.00120 -0.00020 0.00015
Si3 -0.00105 -0.00004 0.00021
Si4 -0.00049 -0.00094 -0.00029
Si5 -0.00031 -0.00042 0.00022
Si6 -0.00138 -0.00028 -0.00031
Si7 0.00093 0.00052 0.00039
Si8 0.00005 0.00023 0.00097
Si9 0.00022 0.00096 -0.00261
Si10 0.01043 0.00347 -0.03022
Cu1 0.00008 0.00006 0.00031
Cu2 0.00030 0.00008 0.00113
Cu3 -0.00014 -0.00004 0.00075
Cu4 0.00139 0.00029 0.00149
Cu5 0.00046 -0.00059 -0.00006
Cu6 -0.00030 -0.00020 -0.00018
Cu7 -0.00008 0.00080 -0.00063
Cu8 -0.00038 -0.00022 -0.00123
Cu9 0.00049 -0.01163 -0.00515
Cu10 -0.00009 -0.00036 -0.00083
Cu11 0.00355 0.00054 0.08768
Cu12 0.00044 -0.00005 -0.00085
Cu13 -0.01369 -0.00411 -0.01058
Cu14 -0.01080 -0.00433 -0.00613
Cu15 0.00006 -0.00002 0.00000
Cu16 0.00041 0.00021 -0.00058
Cu17 -0.00077 0.00043 0.00032
Cu18 0.00032 0.00003 -0.00010
Cu19 -0.00704 0.00961 -0.00508
Cu20 -0.00081 0.00062 -0.00044
Ga1 -0.00295 -0.00141 0.00020
Ga2 -0.00196 -0.00010 -0.02288
Sb1 -0.00009 0.00064 0.00024
Sb2 0.00456 0.01275 -0.00126
Sb3 0.00214 0.00049 -0.00161
Sb4 0.00136 0.00040 -0.00180
Sb5 0.00147 0.00227 -0.00012
Sb6 -0.00090 -0.00109 0.00095
Sb7 0.00050 -0.00096 0.00180
Sb8 0.01166 -0.00782 -0.00190
Sb9 0.00120 -0.00009 -0.00022
Sb10 0.00222 0.00092 0.00014
Sb11 0.00051 0.00070 -0.00232
Sb12 -0.00001 -0.00009 0.00130
La1 -0.00046 -0.00071 0.00073
La2 -0.00008 -0.00002 -0.00128
La3 -0.00090 -0.00018 0.00117
La4 -0.00082 0.00056 -0.00131

Cu12 moved by 0.01500 0.00000 0.00001
Si1 -0.00009 0.00042 -0.00059
Si2 0.00445 -0.00040 0.00134
Si3 -0.00119 -0.00009 0.00032
Si4 0.00036 -0.00030 -0.00036
Si5 0.00014 -0.00064 -0.00054
Si6 -0.00389 -0.00153 0.00880
Si7 0.00191 0.00168 0.00012
Si8 0.00036 0.00015 0.00091
Si9 -0.00040 0.00021 -0.00031
Si10 0.00001 -0.00002 0.00095
Cu1 -0.00003 0.00015 -0.00055
Cu2 -0.00004 0.00068 0.00038
Cu3 0.00056 0.00017 0.00143
Cu4 0.00138 0.00037 0.00101
Cu5 0.00045 -0.00050 -0.00025
Cu6 0.00008 -0.00019 0.00004
Cu7 0.00547 -0.00902 -0.00759
Cu8 0.00065 0.00106 -0.00043
Cu9 -0.00013 -0.00013 -0.00058
Cu10 -0.00127 -0.00027 -0.00041
Cu11 -0.00047 -0.00006 -0.00031
Cu12 -0.07879 0.01113 -0.00844
Cu13 -0.00005 -0.00003 0.00052
Cu14 0.00065 -0.00002 0.00100
Cu15 0.00021 -0.00007 -0.00019
Cu16 0.00018 0.00020 0.00000
Cu17 -0.00183 0.00007 0.00085
Cu18 0.02247 0.00787 -0.01392
Cu19 0.00035 -0.00018 0.00089
Cu20 -0.00030 0.00079 -0.00005
Ga1 -0.00174 -0.00104 0.00043
Ga2 -0.00165 -0.00021 0.00050
Sb1 -0.00321 0.00729 -0.00085
Sb2 0.00061 -0.00034 0.00009
Sb3 0.00151 0.00020 -0.00107
Sb4 0.00142 0.00035 -0.00164
Sb5 -0.00034 0.00079 -0.00124
Sb6 -0.00112 -0.00113 0.00071
Sb7 0.02667 -0.02896 -0.00879
Sb8 0.00074 -0.00009 0.00028
Sb9 0.00160 0.00006 -0.00040
Sb10 0.00030 0.00080 -0.00082
Sb11 0.02590 0.01007 0.02896
Sb12 0.00050 0.00017 0.00098
La1 -0.00072 -0.00024 0.00167
La2 -0.00059 0.00008 -0.00140
La3 -0.00051 0.00025 -0.00088
La4 -0.00057 0.00042 -0.00056

Cu12 moved by -0.01500 0.00000 -0.00001
Si1 -0.00080 -0.00096 0.00007
Si2 -0.00193 -0.00064 -0.00034
Si3 -0.00123 -0.00041 0.00045
Si4 -0.00034 0.00009 0.00038
Si5 0.00015 0.00028 0.00125
Si6 0.00171 0.00013 -0.00820
Si7 -0.00041 -0.00030 -0.00011
Si8 0.00009 0.00061 0.00178
Si9 -0.00029 -0.00002 -0.00017
Si10 0.00003 -0.00083 -0.00003
Cu1 -0.00011 0.00019 -0.00061
Cu2 0.00003 0.00046 0.00074
Cu3 -0.00022 -0.00039 0.00007
Cu4 0.00137 0.00021 0.00146
Cu5 0.00030 -0.00056 0.00035
Cu6 0.00008 -0.00025 -0.00003
Cu7 -0.00536 0.01031 0.00587
Cu8 -0.00158 -0.00142 -0.00101
Cu9 -0.00017 -0.00004 -0.00007
Cu10 0.00065 -0.00063 -0.00051
Cu11 -0.00059 -0.00016 -0.00022
Cu12 0.07855 -0.01341 0.00490
Cu13 -0.00005 0.00036 0.00047
Cu14 0.00038 -0.00004 0.00097
Cu15 0.00049 0.00013 0.00011
Cu16 0.00006 0.00016 0.00026
Cu17 0.00115 0.00107 -0.00188
Cu18 -0.02067 -0.00737 0.01284
Cu19 -0.00008 -0.00003 -0.00064
Cu20 -0.00153 0.00033 -0.00028
Ga1 -0.00164 -0.00091 0.00044
Ga2 -0.00179 -0.00046 0.00050
Sb1 0.00160 -0.00625 0.00303
Sb2 0.00071 -0.00016 0.00063
Sb3 0.00129 0.00011 -0.00082
Sb4 0.00189 0.00077 -0.00145
Sb5 -0.00039 0.00081 -0.00120
Sb6 -0.00056 -0.00105 0.00162
Sb7 -0.02640 0.02897 0.01119
Sb8 0.00089 -0.00024 0.00065
Sb9 0.00135 0.00008 -0.00051
Sb10 0.00011 0.00083 -0.00158
Sb11 -0.02384 -0.00818 -0.03231
Sb12 -0.00060 -0.00022 0.00170
La1 -0.00041 -0.00023 -0.00038
La2 -0.00052 0.00014 -0.00189
La3 -0.00074 -0.00120 0.00344
La4 -0.00062 0.00034 -0.00091

Cu12 moved by -0.00509 0.01411 0.00000
Si1 -0.00019 -0.00017 -0.00033
Si2 0.00022 -0.00095 0.00096
Si3 -0.00096 -0.00023 0.00054
Si4 -0.00039 0.00003 -0.00009
Si5 0.00045 -0.00012 0.00183
Si6 -0.00062 -0.00208 0.00038
Si7 0.00118 0.00203 -0.00070
Si8 -0.00001 0.00048 0.00132
Si9 -0.00010 0.00031 -0.00017
Si10 -0.00020 -0.00066 -0.00092
Cu1 -0.00001 0.00021 -0.00053
Cu2 -0.00005 0.00062 0.00061
Cu3 0.00028 -0.00021 0.00064
Cu4 0.00133 0.00063 0.00091
Cu5 0.00029 -0.00054 0.00011
Cu6 0.00014 -0.00035 -0.00001
Cu7 -0.01105 0.01329 0.00990
Cu8 -0.00003 0.00061 -0.00075
Cu9 -0.00021 0.00021 -0.00031
Cu10 0.00051 -0.00150 -0.00027
Cu11 -0.00059 -0.00014 -0.00026
Cu12 0.03985 -0.10005 -0.00164
Cu13 -0.00008 0.00018 0.00047
Cu14 0.00043 -0.00004 0.00108
Cu15 0.00034 0.00007 -0.00004
Cu16 0.00018 0.00005 0.00014
Cu17 0.00010 0.01623 -0.01088
Cu18 0.00073 -0.00237 -0.00017
Cu19 -0.00002 0.00013 0.00004
Cu20 -0.00156 -0.00008 -0.00036
Ga1 -0.00164 -0.00093 0.00038
Ga2 -0.00171 -0.00051 0.00055
Sb1 0.00288 0.04573 -0.01212
Sb2 0.00061 -0.00041 0.00043
Sb3 0.00151 0.00015 -0.00106
Sb4 0.00304 0.00119 -0.00207
Sb5 -0.00038 0.00086 -0.00114
Sb6 -0.00104 -0.00108 0.00176
Sb7 -0.03387 0.03184 0.01403
Sb8 0.00090 -0.00019 0.00034
Sb9 0.00150 0.00018 -0.00043
Sb10 0.00001 0.00118 -0.00122
Sb11 0.00011 -0.00215 -0.00142
Sb12 0.00010 -0.00022 0.00076
La1 -0.00050 -0.00076 0.00101
La2 -0.00058 0.00015 -0.00165
La3 -0.00024 -0.00094 0.00101
La4 -0.00063 0.00033 -0.00069

Cu12 moved by 0.00509 -0.01411 0.00000
Si1 -0.00068 -0.00036 -0.00027
Si2 0.00231 -0.00007 -0.00004
Si3 -0.00146 -0.00028 0.00022
Si4 0.00040 -0.00023 0.00011
Si5 -0.00014 -0.00029 -0.00117
Si6 -0.00171 0.00065 0.00039
Si7 0.00034 -0.00062 0.00072
Si8 0.00045 0.00028 0.00135
Si9 -0.00064 -0.00014 -0.00032
Si10 0.00024 -0.00015 0.00181
Cu1 -0.00012 0.00013 -0.00063
Cu2 0.00004 0.00052 0.00049
Cu3 0.00008 0.00000 0.00088
Cu4 0.00142 -0.00005 0.00157
Cu5 0.00046 -0.00052 -0.00001
Cu6 0.00002 -0.00009 0.00002
Cu7 0.01176 -0.01238 -0.01218
Cu8 -0.00092 -0.00094 -0.00071
Cu9 -0.00009 -0.00039 -0.00037
Cu10 -0.00093 0.00069 -0.00060
Cu11 -0.00048 -0.00007 -0.00027
Cu12 -0.03659 0.10104 -0.00065
Cu13 -0.00002 0.00014 0.00051
Cu14 0.00060 -0.00001 0.00088
Cu15 0.00036 -0.00001 -0.00003
Cu16 0.00007 0.00031 0.00012
Cu17 -0.00075 -0.01406 0.00903
Cu18 -0.00024 0.00222 0.00012
Cu19 0.00029 -0.00033 0.00021
Cu20 -0.00027 0.00123 0.00004
Ga1 -0.00175 -0.00101 0.00049
Ga2 -0.00172 -0.00016 0.00045
Sb1 -0.00525 -0.04771 0.01504
Sb2 0.00071 -0.00008 0.00029
Sb3 0.00129 0.00017 -0.00083
Sb4 0.00033 0.00000 -0.00102
Sb5 -0.00035 0.00074 -0.00130
Sb6 -0.00065 -0.00111 0.00055
Sb7 0.03307 -0.03178 -0.01149
Sb8 0.00072 -0.00014 0.00058
Sb9 0.00144 -0.00004 -0.00047
Sb10 0.00042 0.00045 -0.00116
Sb11 0.00092 0.00347 -0.00364
Sb12 -0.00018 0.00017 0.00190
La1 -0.00066 0.00030 0.00032
La2 -0.00052 0.00007 -0.00165
La3 -0.00102 0.00001 0.00150
La4 -0.00057 0.00043 -0.00077

Cu12 moved by -0.00105 -0.00039 0.01496
Si1 -0.00019 -0.00027 -0.00009
Si2 0.00212 0.00063 0.00255
Si3 -0.00131 -0.00024 0.00061
Si4 -0.00061 -0.00058 -0.00016
Si5 0.00037 0.00040 0.00166
Si6 0.01026 0.00349 0.05361
Si7 -0.00052 -0.00043 0.00025
Si8 0.00033 0.00041 0.00178
Si9 -0.00106 0.00005 -0.00044
Si10 0.00070 -0.00067 0.00140
Cu1 0.00001 0.00022 -0.00083
Cu2 -0.00008 0.00070 0.00046
Cu3 0.00060 -0.00004 0.00116
Cu4 0.00139 0.00012 0.00158
Cu5 0.00029 -0.00062 0.00022
Cu6 0.00016 -0.00019 -0.00011
Cu7 -0.00797 0.01191 0.00477
Cu8 -0.00034 0.00022 -0.00067
Cu9 -0.00010 -0.00019 -0.00017
Cu10 0.00056 -0.00044 -0.00070
Cu11 -0.00041 -0.00010 -0.00066
Cu12 -0.00178 -0.00136 -0.10610
Cu13 -0.00003 0.00002 0.00037
Cu14 0.00058 0.00011 0.00081
Cu15 0.00027 0.00002 -0.00002
Cu16 0.00020 0.00018 0.00019
Cu17 0.00021 -0.01176 0.00451
Cu18 -0.01489 -0.00601 0.00507
Cu19 -0.00037 -0.00016 -0.00155
Cu20 -0.00206 0.00043 -0.00044
Ga1 -0.00158 -0.00102 0.00032
Ga2 -0.00177 -0.00031 0.00040
Sb1 -0.00029 -0.01063 0.00166
Sb2 0.00066 -0.00028 0.00036
Sb3 0.00139 0.00015 -0.00079
Sb4 0.00185 0.00061 -0.00089
Sb5 -0.00066 0.00080 -0.00165
Sb6 -0.00086 -0.00101 0.00056
Sb7 -0.00540 0.00731 -0.00076
Sb8 0.00086 -0.00013 0.00069
Sb9 0.00139 0.00009 -0.00042
Sb10 0.00018 0.00077 -0.00084
Sb11 0.02564 0.00991 0.02487
Sb12 0.00001 0.00000 0.00108
La1 -0.00132 -0.00024 0.00082
La2 -0.00059 0.00019 -0.00164
La3 -0.00517 -0.00240 0.00776
La4 -0.00067 0.00032 -0.00060

Cu12 moved by 0.00105 0.00039 -0.01496
Si1 -0.00068 -0.00024 -0.00044
Si2 0.00030 -0.00167 -0.00161
Si3 -0.00111 -0.00027 0.00015
Si4 0.00064 0.00037 0.00019
Si5 -0.00008 -0.00078 -0.00103
Si6 -0.01314 -0.00511 -0.05727
Si7 0.00202 0.00181 -0.00024
Si8 0.00012 0.00035 0.00092
Si9 0.00035 0.00013 -0.00006
Si10 -0.00067 -0.00017 -0.00054
Cu1 -0.00015 0.00011 -0.00033
Cu2 0.00006 0.00044 0.00064
Cu3 -0.00026 -0.00018 0.00036
Cu4 0.00136 0.00046 0.00090
Cu5 0.00047 -0.00045 -0.00012
Cu6 -0.00001 -0.00025 0.00011
Cu7 0.00833 -0.01075 -0.00640
Cu8 -0.00061 -0.00056 -0.00078
Cu9 -0.00021 0.00002 -0.00050
Cu10 -0.00094 -0.00037 -0.00017
Cu11 -0.00066 -0.00011 0.00012
Cu12 0.00105 0.00079 0.10725
Cu13 -0.00006 0.00030 0.00061
Cu14 0.00045 -0.00017 0.00116
Cu15 0.00043 0.00003 -0.00005
Cu16 0.00005 0.00018 0.00007
Cu17 -0.00095 0.01356 -0.00574
Cu18 0.01611 0.00614 -0.00532
Cu19 0.00062 -0.00005 0.00180
Cu20 0.00018 0.00072 0.00011
Ga1 -0.00181 -0.00093 0.00056
Ga2 -0.00167 -0.00036 0.00060
Sb1 -0.00135 0.01146 0.00041
Sb2 0.00066 -0.00022 0.00036
Sb3 0.00141 0.00016 -0.00109
Sb4 0.00149 0.00057 -0.00223
Sb5 -0.00007 0.00080 -0.00079
Sb6 -0.00082 -0.00118 0.00177
Sb7 0.00694 -0.00888 0.00248
Sb8 0.00076 -0.00020 0.00026
Sb9 0.00154 0.00005 -0.00049
Sb10 0.00025 0.00086 -0.00154
Sb11 -0.02307 -0.00802 -0.02868
Sb12 -0.00008 -0.00005 0.00159
La1 0.00018 -0.00025 0.00053
La2 -0.00051 0.00004 -0.00166
La3 0.00370 0.00143 -0.00499
La4 -0.00053 0.00044 -0.00086

Cu13 moved by 0.01500 0.00000 0.00001
Si1 -0.00042 0.00037 -0.00025
Si2 0.00127 -0.00021 0.00078
Si3 -0.00072 -0.00033 0.00034
Si4 0.00042 -0.00064 0.00017
Si5 0.00000 -0.00054 0.00093
Si6 -0.00112 -0.00090 0.00052
Si7 0.00064 0.00067 0.00001
Si8 0.00045 0.00043 0.00212
Si9 -0.00053 0.00017 0.00017
Si10 0.00005 -0.00090 0.00046
Cu1 -0.00059 -0.00024 -0.00102
Cu2 0.00041 -0.00070 0.00057
Cu3 -0.00071 0.00000 0.00135
Cu4 0.00135 0.00026 0.00123
Cu5 0.00056 -0.00052 0.00008
Cu6 -0.00077 0.00031 0.00031
Cu7 0.00020 0.00079 -0.00086
Cu8 -0.00043 -0.00019 -0.00108
Cu9 -0.00040 0.00019 -0.00066
Cu10 -0.00016 -0.00045 -0.00034
Cu11 0.01029 0.00578 0.01438
Cu12 0.00040 -0.00008 -0.00124
Cu13 -0.10487 -0.01762 0.00578
Cu14 0.00014 -0.00052 0.00029
Cu15 -0.00027 0.00049 0.00004
Cu16 -0.00045 0.00106 -0.00356
Cu17 -0.00050 0.00064 -0.00060
Cu18 0.00037 -0.00007 -0.00024
Cu19 -0.00027 -0.00069 0.00114
Cu20 -0.00087 0.00058 -0.00027
Ga1 -0.00052 -0.00036 0.00041
Ga2 0.03151 0.01353 -0.00933
Sb1 -0.00048 0.00030 0.00094
Sb2 0.00212 0.00314 -0.00001
Sb3 -0.00071 -0.00256 -0.00181
Sb4 0.00147 0.00057 -0.00147
Sb5 0.00332 -0.00603 0.00250
Sb6 -0.00078 -0.00097 0.00132
Sb7 0.00082 -0.00077 0.00107
Sb8 0.05555 0.01817 -0.00907
Sb9 0.00605 -0.00866 0.00812
Sb10 0.00124 -0.00430 -0.00624
Sb11 0.00064 0.00071 -0.00242
Sb12 0.00010 -0.00012 0.00155
La1 -0.00069 -0.00023 0.00051
La2 -0.00146 0.00134 -0.00379
La3 -0.00080 -0.00032 0.00072
La4 -0.00083 -0.00057 -0.00357

Cu13 moved by -0.01500 0.00000 -0.00001
Si1 -0.00046 -0.00089 -0.00026
Si2 0.00121 -0.00081 0.00012
Si3 -0.00170 -0.00018 0.00043
Si4 -0.00038 0.00044 -0.00016
Si5 0.00028 0.00016 -0.00025
Si6 -0.00131 -0.00057 0.00000
Si7 0.00086 0.00072 0.00000
Si8 0.00000 0.00033 0.00055
Si9 -0.00020 0.00002 -0.00067
Si10 0.00000 0.00005 0.00047
Cu1 0.00045 0.00057 -0.00013
Cu2 -0.00041 0.00185 0.00054
Cu3 0.00106 -0.00023 0.00019
Cu4 0.00140 0.00033 0.00125
Cu5 0.00019 -0.00055 0.00002
Cu6 0.00090 -0.00077 -0.00034
Cu7 -0.00018 0.00086 -0.00058
Cu8 -0.00052 -0.00015 -0.00035
Cu9 0.00011 -0.00035 0.00003
Cu10 -0.00023 -0.00035 -0.00054
Cu11 -0.01089 -0.00571 -0.01410
Cu12 0.00039 -0.00002 -0.00127
Cu13 0.10594 0.01786 -0.00583
Cu14 0.00089 0.00048 0.00169
Cu15 0.00095 -0.00042 -0.00013
Cu16 0.00059 -0.00072 0.00383
Cu17 -0.00020 0.00062 -0.00046
Cu18 0.00032 0.00001 0.00010
Cu19 0.00053 0.00047 -0.00086
Cu20 -0.00105 0.00055 -0.00008
Ga1 -0.00286 -0.00162 0.00047
Ga2 -0.03302 -0.01323 0.00935
Sb1 -0.00116 0.00054 0.00129
Sb2 -0.00083 -0.00358 0.00076
Sb3 0.00346 0.00298 0.00001
Sb4 0.00188 0.00062 -0.00165
Sb5 -0.00416 0.00751 -0.00484
Sb6 -0.00093 -0.00122 0.00099
Sb7 0.00070 -0.00080 0.00087
Sb8 -0.05706 -0.01991 0.01120
Sb9 -0.00326 0.00911 -0.00929
Sb10 -0.00076 0.00591 0.00383
Sb11 0.00059 0.00069 -0.00243
Sb12 -0.00019 0.00005 0.00110
La1 -0.00044 -0.00024 0.00076
La2 0.00037 -0.00110 0.00046
La3 -0.00048 -0.00059 0.00175
La4 -0.00040 0.00131 0.00211

Cu13 moved by -0.00509 0.01411 0.00000
Si1 -0.00005 -0.00074 -0.00032
Si2 0.00155 -0.00066 0.00045
Si3 -0.00117 0.00027 -0.00005
Si4 -0.00065 0.00094 -0.00006
Si5 -0.00018 0.00135 0.00028
Si6 -0.00129 -0.00138 0.00008
Si7 0.00052 0.00016 -0.00001
Si8 -0.00019 0.00088 0.00176
Si9 -0.00023 0.00024 -0.00018
Si10 -0.00017 0.00008 0.00041
Cu1 -0.00032 -0.00131 0.00001
Cu2 -0.00133 0.00629 0.00081
Cu3 0.00014 -0.00033 0.00061
Cu4 0.00140 0.00025 0.00128
Cu5 0.00005 -0.00148 0.00020
Cu6 0.00076 -0.00174 0.00013
Cu7 -0.00002 0.00089 -0.00063
Cu8 -0.00041 -0.00012 -0.00067
Cu9 -0.00007 -0.00009 -0.00018
Cu10 -0.00018 -0.00024 -0.00051
Cu11 0.00130 -0.00344 -0.00089
Cu12 0.00021 -0.00009 -0.00140
Cu13 0.01934 -0.05564 0.00097
Cu14 0.00061 0.00014 0.00113
Cu15 0.00116 -0.00049 -0.00019
Cu16 0.00113 -0.00339 0.00009
Cu17 -0.00031 0.00073 -0.00047
Cu18 0.00031 0.00010 0.00002
Cu19 -0.00008 0.00007 -0.00010
Cu20 -0.00104 0.00060 -0.00005
Ga1 -0.00002 -0.00024 0.00048
Ga2 -0.00196 -0.00375 0.00041
Sb1 -0.00111 0.00088 0.00143
Sb2 0.00419 -0.00090 0.00144
Sb3 0.00074 0.01758 0.01226
Sb4 0.00175 0.00049 -0.00162
Sb5 -0.00568 0.01783 -0.01680
Sb6 -0.00079 -0.00126 0.00109
Sb7 0.00076 -0.00062 0.00085
Sb8 -0.00124 -0.00378 -0.00071
Sb9 -0.01007 0.01494 -0.01532
Sb10 -0.00679 0.01907 0.01552
Sb11 0.00068 0.00063 -0.00245
Sb12 -0.00010 -0.00001 0.00133
La1 -0.00032 -0.00052 0.00036
La2 0.00034 -0.00132 -0.00277
La3 -0.00048 -0.00081 0.00162
La4 -0.00069 -0.00004 0.00036

Cu13 moved by 0.00509 -0.01411 0.00000
Si1 -0.00084 0.00022 -0.00020
Si2 0.00094 -0.00036 0.00046
Si3 -0.00126 -0.00077 0.00082
Si4 0.00070 -0.00114 0.00009
Si5 0.00046 -0.00173 0.00044
Si6 -0.00115 -0.00009 0.00044
Si7 0.00097 0.00123 0.00001
Si8 0.00062 -0.00012 0.00093
Si9 -0.00049 -0.00005 -0.00032
Si10 0.00021 -0.00093 0.00052
Cu1 0.00013 0.00161 -0.00114
Cu2 0.00135 -0.00514 0.00030
Cu3 0.00022 0.00010 0.00092
Cu4 0.00135 0.00033 0.00121
Cu5 0.00071 0.00039 -0.00010
Cu6 -0.00066 0.00129 -0.00014
Cu7 0.00004 0.00075 -0.00081
Cu8 -0.00054 -0.00021 -0.00077
Cu9 -0.00024 -0.00007 -0.00047
Cu10 -0.00021 -0.00057 -0.00037
Cu11 -0.00255 0.00318 0.00023
Cu12 0.00058 -0.00001 -0.00111
Cu13 -0.01880 0.05616 -0.00018
Cu14 0.00042 -0.00017 0.00083
Cu15 -0.00046 0.00056 0.00011
Cu16 -0.00093 0.00372 0.00034
Cu17 -0.00039 0.00053 -0.00059
Cu18 0.00038 -0.00016 -0.00017
Cu19 0.00035 -0.00029 0.00035
Cu20 -0.00087 0.00053 -0.00028
Ga1 -0.00337 -0.00172 0.00039
Ga2 -0.00160 0.00304 0.00061
Sb1 -0.00052 -0.00003 0.00080
Sb2 -0.00288 0.00040 -0.00073
Sb3 0.00208 -0.01825 -0.01506
Sb4 0.00160 0.00070 -0.00150
Sb5 0.00535 -0.01713 0.01534
Sb6 -0.00090 -0.00093 0.00122
Sb7 0.00077 -0.00093 0.00111
Sb8 0.00316 0.00356 0.00158
Sb9 0.01237 -0.01400 0.01347
Sb10 0.00692 -0.01651 -0.01693
Sb11 0.00054 0.00077 -0.00241
Sb12 0.00002 -0.00005 0.00133
La1 -0.00081 0.00004 0.00091
La2 -0.00143 0.00155 -0.00052
La3 -0.00081 -0.00010 0.00085
La4 -0.00055 0.00079 -0.00181

Cu13 moved by -0.00105 -0.00039 0.01496
Si1 -0.00097 0.00005 -0.00022
Si2 0.00124 -0.00116 0.00027
Si3 -0.00161 -0.00050 0.00150
Si4 -0.00028 0.00031 0.00165
Si5 0.00055 -0.00046 0.00209
Si6 -0.00088 -0.00119 0.00018
Si7 0.00084 0.00133 -0.00020
Si8 0.00097 0.00072 -0.00096
Si9 0.00015 -0.00018 -0.00067
Si10 -0.00040 -0.00015 0.00083
Cu1 0.00089 0.00081 -0.00111
Cu2 -0.00004 0.00086 -0.00052
Cu3 0.00061 -0.00042 0.00103
Cu4 0.00134 0.00015 0.00077
Cu5 0.00058 -0.00056 0.00000
Cu6 -0.00121 -0.00044 -0.00070
Cu7 -0.00025 0.00081 -0.00052
Cu8 -0.00035 -0.00008 -0.00053
Cu9 -0.00015 0.00007 0.00009
Cu10 -0.00017 -0.00049 -0.00063
Cu11 0.01453 0.00494 0.01092
Cu12 0.00042 -0.00006 -0.00138
Cu13 0.01319 0.00569 -0.07430
Cu14 0.00002 0.00016 0.00099
Cu15 0.00042 0.00014 -0.00025
Cu16 -0.00463 -0.00184 0.01568
Cu17 -0.00055 0.00052 -0.00078
Cu18 0.00042 -0.00005 0.00003
Cu19 0.00065 -0.00009 -0.00052
Cu20 -0.00101 0.00054 -0.00027
Ga1 -0.00082 -0.00035 0.00030
Ga2 -0.01653 -0.00621 0.00247
Sb1 -0.00082 0.00036 0.00200
Sb2 0.00171 0.00059 0.00083
Sb3 0.00212 0.01665 0.00735
Sb4 0.00191 0.00075 -0.00185
Sb5 0.00199 -0.01450 0.01236
Sb6 -0.00055 -0.00084 0.00156
Sb7 0.00085 -0.00077 0.00108
Sb8 -0.01712 -0.00703 0.00220
Sb9 0.01246 -0.01258 0.00791
Sb10 -0.00573 0.01470 0.01131
Sb11 0.00041 0.00061 -0.00235
Sb12 0.00045 -0.00007 0.00165
La1 -0.00090 -0.00056 0.00051
La2 -0.00103 -0.00132 -0.00115
La3 -0.00089 -0.00020 0.00105
La4 -0.00182 0.00137 0.00030

Cu13 moved by 0.00105 0.00039 -0.01496
Si1 0.00010 -0.00057 -0.00028
Si2 0.00124 0.00014 0.00066
Si3 -0.00080 0.00000 -0.00073
Si4 0.00033 -0.00051 -0.00164
Si5 -0.00029 0.00009 -0.00140
Si6 -0.00153 -0.00026 0.00035
Si7 0.00065 0.00005 0.00022
Si8 -0.00051 0.00006 0.00362
Si9 -0.00087 0.00036 0.00019
Si10 0.00046 -0.00069 0.00012
Cu1 -0.00105 -0.00048 -0.00003
Cu2 0.00003 0.00028 0.00162
Cu3 -0.00024 0.00017 0.00052
Cu4 0.00141 0.00044 0.00172
Cu5 0.00017 -0.00056 0.00007
Cu6 0.00132 -0.00001 0.00068
Cu7 0.00028 0.00083 -0.00092
Cu8 -0.00059 -0.00026 -0.00090
Cu9 -0.00015 -0.00022 -0.00072
Cu10 -0.00022 -0.00031 -0.00025
Cu11 -0.01495 -0.00492 -0.01103
Cu12 0.00036 -0.00004 -0.00114
Cu13 -0.01415 -0.00568 0.07592
Cu14 0.00101 -0.00019 0.00098
Cu15 0.00024 -0.00004 0.00014
Cu16 0.00528 0.00233 -0.01671
Cu17 -0.00016 0.00073 -0.00029
Cu18 0.00027 -0.00001 -0.00018
Cu19 -0.00039 -0.00013 0.00081
Cu20 -0.00091 0.00058 -0.00008
Ga1 -0.00254 -0.00159 0.00057
Ga2 0.01350 0.00568 -0.00140
Sb1 -0.00083 0.00048 0.00021
Sb2 -0.00043 -0.00111 -0.00008
Sb3 0.00074 -0.01707 -0.00963
Sb4 0.00145 0.00044 -0.00125
Sb5 -0.00238 0.01535 -0.01430
Sb6 -0.00115 -0.00135 0.00073
Sb7 0.00067 -0.00079 0.00087
Sb8 0.01855 0.00666 -0.00141
Sb9 -0.00999 0.01334 -0.00920
Sb10 0.00590 -0.01230 -0.01321
Sb11 0.00083 0.00080 -0.00250
Sb12 -0.00052 0.00001 0.00099
La1 -0.00023 0.00007 0.00075
La2 -0.00008 0.00154 -0.00217
La3 -0.00039 -0.00070 0.00142
La4 0.00060 -0.00061 -0.00175

Cu14 moved by 0.01500 0.00000 0.00001
Si1 0.00354 -0.00020 -0.00138
Si2 0.00107 0.00119 0.00048
Si3 -0.00133 -0.00024 0.00025
Si4 0.00062 0.00066 -0.00068
Si5 0.00019 0.00150 0.00152
Si6 0.00081 0.00130 -0.00055
Si7 0.00446 0.00328 0.00790
Si8 0.00025 0.00039 0.00154
Si9 0.02098 -0.01954 0.00847
Si10 0.01312 0.00230 -0.00627
Cu1 0.00004 0.00031 -0.00029
Cu2 -0.00086 0.00015 0.00088
Cu3 0.00033 -0.00209 0.00114
Cu4 0.00138 0.00030 0.00124
Cu5 0.00029 -0.00054 0.00013
Cu6 0.00004 -0.00038 0.00027
Cu7 -0.00001 0.00130 -0.00052
Cu8 -0.00059 -0.00092 -0.00211
Cu9 0.01993 -0.01592 0.00120
Cu10 -0.00021 -0.00042 -0.00034
Cu11 0.00828 0.00388 0.01172
Cu12 0.00053 -0.00009 -0.00118
Cu13 -0.00042 0.00014 -0.00003
Cu14 -0.09336 0.00654 -0.00696
Cu15 0.00025 -0.00002 0.00008
Cu16 0.00001 0.00021 -0.00003
Cu17 -0.00036 0.00043 0.00023
Cu18 0.00031 0.00026 -0.00015
Cu19 -0.00060 0.00842 0.00080
Cu20 -0.00084 0.00051 0.00017
Ga1 -0.00158 -0.00142 0.00067
Ga2 -0.00171 -0.00030 0.00083
Sb1 -0.00090 0.00054 0.00180
Sb2 0.00318 0.00028 0.00089
Sb3 0.00129 0.00045 -0.00124
Sb4 0.00185 0.00060 -0.00151
Sb5 -0.00010 0.00153 -0.00111
Sb6 -0.00096 -0.00125 0.00101
Sb7 0.00117 -0.00065 0.00119
Sb8 0.00021 -0.00029 0.00101
Sb9 0.00090 -0.00004 -0.00130
Sb10 0.02045 0.00733 -0.01793
Sb11 0.00054 0.00075 -0.00261
Sb12 -0.00018 0.00006 0.00102
La1 -0.00064 -0.00016 0.00041
La2 -0.00046 0.00000 -0.00140
La3 -0.00036 -0.00054 0.00117
La4 -0.00051 0.00040 -0.00044

Cu14 moved by -0.01500 0.00000 -0.00001
Si1 -0.00435 -0.00027 0.00096
Si2 0.00145 -0.00216 0.00043
Si3 -0.00110 -0.00027 0.00052
Si4 -0.00062 -0.00104 0.00068
Si5 0.00006 -0.00184 -0.00082
Si6 -0.00318 -0.00279 0.00108
Si7 -0.00299 -0.00186 -0.00764
Si8 0.00018 0.00037 0.00115
Si9 -0.02092 0.01865 -0.00838
Si10 -0.01432 -0.00378 0.00767
Cu1 -0.00018 0.00004 -0.00088
Cu2 0.00085 0.00098 0.00023
Cu3 0.00001 0.00187 0.00036
Cu4 0.00137 0.00029 0.00124
Cu5 0.00046 -0.00052 -0.00003
Cu6 0.00012 -0.00006 -0.00026
Cu7 0.00003 0.00033 -0.00092
Cu8 -0.00036 0.00057 0.00067
Cu9 -0.02134 0.01687 -0.00198
Cu10 -0.00017 -0.00039 -0.00053
Cu11 -0.00986 -0.00437 -0.01293
Cu12 0.00026 -0.00001 -0.00133
Cu13 0.00033 0.00020 0.00101
Cu14 0.09534 -0.00612 0.00948
Cu15 0.00045 0.00008 -0.00015
Cu16 0.00024 0.00014 0.00028
Cu17 -0.00034 0.00083 -0.00127
Cu18 0.00038 -0.00035 0.00004
Cu19 0.00102 -0.00863 -0.00053
Cu20 -0.00106 0.00062 -0.00051
Ga1 -0.00180 -0.00052 0.00020
Ga2 -0.00172 -0.00038 0.00017
Sb1 -0.00075 0.00031 0.00042
Sb2 -0.00185 -0.00079 -0.00014
Sb3 0.00151 -0.00013 -0.00065
Sb4 0.00151 0.00059 -0.00160
Sb5 -0.00063 0.00006 -0.00134
Sb6 -0.00073 -0.00095 0.00129
Sb7 0.00037 -0.00091 0.00073
Sb8 0.00141 -0.00003 -0.00008
Sb9 0.00203 0.00018 0.00039
Sb10 -0.01910 -0.00525 0.01432
Sb11 0.00067 0.00065 -0.00224
Sb12 0.00010 -0.00011 0.00164
La1 -0.00050 -0.00031 0.00087
La2 -0.00065 0.00022 -0.00189
La3 -0.00092 -0.00039 0.00130
La4 -0.00069 0.00036 -0.00101

Cu14 moved by -0.00509 0.01411 0.00000
Si1 -0.00279 -0.00039 0.00136
Si2 0.00249 -0.00328 0.00001
Si3 -0.00112 -0.00023 0.00039
Si4 0.00487 0.04141 0.01285
Si5 0.00074 0.00089 0.00105
Si6 0.00135 0.00006 -0.00114
Si7 0.00262 -0.00529 0.00030
Si8 0.00014 0.00026 0.00126
Si9 -0.02893 0.02798 -0.01173
Si10 -0.00110 -0.00030 -0.00016
Cu1 0.00009 -0.00080 -0.00080
Cu2 0.00035 0.00055 0.00024
Cu3 -0.00182 0.00618 0.00083
Cu4 0.00137 0.00030 0.00120
Cu5 0.00034 -0.00054 0.00009
Cu6 -0.00006 -0.00014 -0.00020
Cu7 0.00056 0.00018 -0.00058
Cu8 -0.00011 0.00042 0.00047
Cu9 -0.02322 0.01382 -0.00270
Cu10 -0.00016 -0.00029 -0.00052
Cu11 0.00015 -0.00146 0.00002
Cu12 0.00036 -0.00005 -0.00115
Cu13 -0.00039 0.00015 0.00079
Cu14 0.03835 -0.10657 -0.00120
Cu15 0.00034 0.00010 -0.00002
Cu16 0.00025 0.00013 0.00036
Cu17 -0.00059 0.00013 -0.00062
Cu18 -0.00031 0.00021 -0.00123
Cu19 0.00818 0.02437 0.00278
Cu20 -0.00113 0.00082 -0.00014
Ga1 -0.00203 0.00017 0.00024
Ga2 -0.00185 -0.00035 0.00057
Sb1 -0.00027 0.00042 0.00136
Sb2 0.00087 0.00029 -0.00049
Sb3 0.00174 -0.00058 -0.00107
Sb4 0.00153 0.00076 -0.00150
Sb5 0.00098 -0.00016 -0.00054
Sb6 -0.00081 -0.00102 0.00121
Sb7 0.00045 -0.00103 0.00051
Sb8 0.00050 0.00008 0.00132
Sb9 0.00137 0.00026 -0.00048
Sb10 -0.00131 0.00183 -0.00151
Sb11 0.00057 0.00075 -0.00228
Sb12 0.00000 -0.00012 0.00136
La1 -0.00060 -0.00022 0.00055
La2 -0.00055 0.00030 -0.00158
La3 -0.00065 -0.00046 0.00121
La4 -0.00071 0.00044 -0.00070

Cu14 moved by 0.00509 -0.01411 0.00000
Si1 0.00195 -0.00012 -0.00185
Si2 0.00003 0.00228 0.00080
Si3 -0.00130 -0.00027 0.00038
Si4 -0.00450 -0.03906 -0.01161
Si5 -0.00046 -0.00124 -0.00035
Si6 -0.00374 -0.00152 0.00169
Si7 -0.00114 0.00668 -0.00044
Si8 0.00030 0.00050 0.00142
Si9 0.03009 -0.02957 0.01243
Si10 0.00109 -0.00058 0.00106
Cu1 -0.00025 0.00115 -0.00038
Cu2 -0.00036 0.00060 0.00084
Cu3 0.00216 -0.00640 0.00065
Cu4 0.00137 0.00029 0.00128
Cu5 0.00042 -0.00052 0.00002
Cu6 0.00022 -0.00030 0.00021
Cu7 -0.00052 0.00147 -0.00088
Cu8 -0.00086 -0.00076 -0.00186
Cu9 0.02154 -0.01332 0.00191
Cu10 -0.00021 -0.00052 -0.00034
Cu11 -0.00116 0.00124 -0.00045
Cu12 0.00043 -0.00005 -0.00136
Cu13 0.00030 0.00016 0.00018
Cu14 -0.03752 0.10647 0.00101
Cu15 0.00036 -0.00005 -0.00006
Cu16 0.00000 0.00022 -0.00010
Cu17 -0.00012 0.00111 -0.00043
Cu18 0.00099 -0.00028 0.00113
Cu19 -0.00853 -0.02599 -0.00269
Cu20 -0.00078 0.00031 -0.00020
Ga1 -0.00137 -0.00211 0.00063
Ga2 -0.00157 -0.00033 0.00044
Sb1 -0.00136 0.00043 0.00085
Sb2 0.00046 -0.00082 0.00123
Sb3 0.00105 0.00089 -0.00083
Sb4 0.00182 0.00043 -0.00161
Sb5 -0.00172 0.00172 -0.00191
Sb6 -0.00088 -0.00117 0.00110
Sb7 0.00108 -0.00053 0.00141
Sb8 0.00114 -0.00037 -0.00040
Sb9 0.00158 -0.00012 -0.00042
Sb10 0.00161 -0.00022 -0.00076
Sb11 0.00065 0.00065 -0.00256
Sb12 -0.00008 0.00006 0.00131
La1 -0.00054 -0.00025 0.00073
La2 -0.00056 -0.00008 -0.00172
La3 -0.00063 -0.00046 0.00126
La4 -0.00048 0.00033 -0.00077

Cu14 moved by -0.00105 -0.00039 0.01496
Si1 -0.00400 0.00004 0.00108
Si2 -0.00009 -0.00177 0.00115
Si3 -0.00105 -0.00023 0.00040
Si4 -0.00024 0.01993 0.00435
Si5 0.00035 -0.00070 0.00057
Si6 -0.00306 -0.00294 0.00093
Si7 0.01023 0.00463 0.02704
Si8 0.00040 0.00040 0.00132
Si9 0.01140 -0.01516 0.00392
Si10 -0.00640 -0.00234 0.00285
Cu1 -0.00004 0.00034 -0.00057
Cu2 0.00072 0.00069 0.00072
Cu3 0.00064 0.00012 0.00092
Cu4 0.00134 0.00033 0.00102
Cu5 0.00041 -0.00055 0.00006
Cu6 0.00019 -0.00019 -0.00003
Cu7 -0.00001 0.00096 -0.00026
Cu8 -0.00027 0.00157 0.00116
Cu9 0.00083 -0.00061 -0.00169
Cu10 -0.00021 -0.00038 -0.00054
Cu11 0.00721 0.00253 0.00655
Cu12 0.00040 0.00007 -0.00145
Cu13 -0.00069 0.00006 0.00046
Cu14 -0.00211 -0.00202 -0.06681
Cu15 0.00033 0.00010 0.00011
Cu16 -0.00002 0.00010 -0.00015
Cu17 0.00063 0.00094 -0.00187
Cu18 0.00211 -0.00110 0.00169
Cu19 -0.00010 0.00099 -0.00124
Cu20 -0.00123 0.00045 -0.00128
Ga1 -0.00116 -0.00080 0.00162
Ga2 -0.00147 -0.00039 0.00131
Sb1 -0.00006 0.00085 0.00171
Sb2 -0.00250 -0.00193 0.00099
Sb3 0.00201 0.00064 -0.00147
Sb4 0.00165 0.00080 -0.00135
Sb5 0.00048 0.00200 -0.00129
Sb6 -0.00091 -0.00111 0.00112
Sb7 0.00077 -0.00130 0.00245
Sb8 -0.00025 0.00021 0.00048
Sb9 0.00206 0.00003 -0.00090
Sb10 -0.01677 -0.00577 0.01557
Sb11 0.00114 0.00072 -0.00278
Sb12 -0.00025 -0.00012 0.00144
La1 -0.00066 -0.00020 0.00011
La2 -0.00053 0.00000 -0.00084
La3 -0.00052 -0.00039 0.00130
La4 -0.00066 0.00050 0.00011

Cu14 moved by 0.00105 0.00039 -0.01496
Si1 0.00309 -0.00054 -0.00153
Si2 0.00261 0.00075 -0.00024
Si3 -0.00137 -0.00027 0.00039
Si4 0.00026 -0.01977 -0.00440
Si5 -0.00008 0.00032 0.00012
Si6 0.00061 0.00143 -0.00040
Si7 -0.00783 -0.00291 -0.02510
Si8 0.00004 0.00036 0.00137
Si9 -0.01192 0.01506 -0.00449
Si10 0.00611 0.00139 -0.00201
Cu1 -0.00010 0.00000 -0.00060
Cu2 -0.00071 0.00048 0.00034
Cu3 -0.00029 -0.00034 0.00057
Cu4 0.00141 0.00026 0.00146
Cu5 0.00034 -0.00052 0.00005
Cu6 -0.00003 -0.00024 0.00003
Cu7 0.00003 0.00068 -0.00119
Cu8 -0.00071 -0.00187 -0.00254
Cu9 -0.00100 0.00030 0.00109
Cu10 -0.00017 -0.00042 -0.00033
Cu11 -0.00879 -0.00293 -0.00735
Cu12 0.00039 -0.00015 -0.00108
Cu13 0.00063 0.00025 0.00049
Cu14 0.00132 0.00128 0.06813
Cu15 0.00038 -0.00005 -0.00020
Cu16 0.00028 0.00025 0.00040
Cu17 -0.00128 0.00033 0.00070
Cu18 -0.00140 0.00099 -0.00177
Cu19 0.00039 -0.00100 0.00153
Cu20 -0.00066 0.00069 0.00091
Ga1 -0.00227 -0.00115 -0.00075
Ga2 -0.00198 -0.00030 -0.00034
Sb1 -0.00157 0.00000 0.00050
Sb2 0.00387 0.00139 -0.00021
Sb3 0.00080 -0.00031 -0.00046
Sb4 0.00172 0.00039 -0.00173
Sb5 -0.00121 -0.00041 -0.00116
Sb6 -0.00078 -0.00108 0.00119
Sb7 0.00076 -0.00026 -0.00056
Sb8 0.00190 -0.00048 0.00048
Sb9 0.00089 0.00011 0.00006
Sb10 0.01842 0.00784 -0.01885
Sb11 0.00008 0.00068 -0.00203
Sb12 0.00018 0.00007 0.00124
La1 -0.00048 -0.00026 0.00116
La2 -0.00058 0.00021 -0.00247
La3 -0.00076 -0.00054 0.00118
La4 -0.00054 0.00028 -0.00159

Cu15 moved by 0.01500 0.00000 0.00001
Si1 -0.00050 -0.00030 -0.00025
Si2 0.00144 -0.00041 0.00040
Si3 -0.00004 0.00363 -0.00305
Si4 0.00009 -0.00005 -0.00006
Si5 0.00021 -0.00010 0.00032
Si6 -0.00136 -0.00077 0.00037
Si7 0.00071 0.00071 0.00012
Si8 0.02606 -0.02465 -0.01085
Si9 -0.00034 0.00007 -0.00025
Si10 0.00005 -0.00047 0.00040
Cu1 0.00013 0.00032 -0.00064
Cu2 0.00013 0.00037 0.00078
Cu3 0.00012 -0.00016 0.00077
Cu4 0.00033 -0.00061 0.00070
Cu5 0.00055 -0.00119 0.00026
Cu6 0.00125 -0.00097 0.00042
Cu7 0.00000 0.00081 -0.00076
Cu8 -0.00049 -0.00021 -0.00060
Cu9 0.00006 0.00001 -0.00021
Cu10 -0.00016 -0.00035 -0.00046
Cu11 -0.00060 -0.00014 0.00002
Cu12 0.00026 -0.00011 -0.00135
Cu13 -0.00066 0.00081 0.00056
Cu14 0.00042 -0.00008 0.00094
Cu15 -0.06839 0.00799 0.00461
Cu16 0.00099 -0.00250 0.00476
Cu17 -0.00042 0.00065 -0.00065
Cu18 0.00044 -0.00002 -0.00015
Cu19 0.00007 -0.00011 0.00022
Cu20 -0.00099 0.00052 -0.00024
Ga1 -0.00185 -0.00054 0.00050
Ga2 -0.00275 -0.00122 0.00073
Sb1 -0.00092 0.00045 0.00098
Sb2 0.00106 -0.00056 0.00037
Sb3 0.00165 0.00046 -0.00093
Sb4 0.00160 0.00061 -0.00193
Sb5 -0.00051 0.00098 -0.00134
Sb6 -0.00065 0.00015 0.00114
Sb7 0.00080 -0.00081 0.00055
Sb8 0.00069 0.00009 0.00018
Sb9 0.00408 0.00071 -0.00599
Sb10 0.00000 0.00076 -0.00196
Sb11 0.00080 0.00110 -0.00211
Sb12 0.01860 0.00929 0.01713
La1 0.00128 0.00078 -0.00330
La2 0.01563 0.00388 0.00035
La3 -0.00068 -0.00070 0.00132
La4 0.00180 0.00189 -0.00181

Cu15 moved by -0.01500 0.00000 -0.00001
Si1 -0.00038 -0.00022 -0.00026
Si2 0.00105 -0.00061 0.00051
Si3 -0.00248 -0.00425 0.00379
Si4 -0.00007 -0.00016 0.00009
Si5 0.00007 -0.00028 0.00036
Si6 -0.00107 -0.00070 0.00015
Si7 0.00079 0.00067 -0.00012
Si8 -0.02451 0.02393 0.01288
Si9 -0.00040 0.00012 -0.00024
Si10 0.00000 -0.00037 0.00051
Cu1 -0.00026 0.00003 -0.00051
Cu2 -0.00014 0.00076 0.00032
Cu3 0.00024 -0.00006 0.00074
Cu4 0.00239 0.00127 0.00174
Cu5 0.00020 0.00013 -0.00016
Cu6 -0.00110 0.00046 -0.00047
Cu7 0.00002 0.00083 -0.00068
Cu8 -0.00045 -0.00013 -0.00084
Cu9 -0.00036 -0.00018 -0.00045
Cu10 -0.00023 -0.00046 -0.00043
Cu11 -0.00046 -0.00008 -0.00055
Cu12 0.00053 0.00001 -0.00117
Cu13 0.00056 -0.00048 0.00043
Cu14 0.00062 0.00002 0.00101
Cu15 0.06873 -0.00581 -0.00323
Cu16 -0.00069 0.00271 -0.00435
Cu17 -0.00028 0.00060 -0.00041
Cu18 0.00026 -0.00005 0.00001
Cu19 0.00019 -0.00009 0.00003
Cu20 -0.00093 0.00061 -0.00010
Ga1 -0.00155 -0.00139 0.00040
Ga2 -0.00068 0.00053 0.00030
Sb1 -0.00071 0.00040 0.00124
Sb2 0.00026 0.00006 0.00035
Sb3 0.00117 -0.00011 -0.00095
Sb4 0.00174 0.00058 -0.00118
Sb5 -0.00022 0.00062 -0.00109
Sb6 -0.00103 -0.00230 0.00114
Sb7 0.00073 -0.00075 0.00136
Sb8 0.00092 -0.00042 0.00074
Sb9 -0.00100 -0.00057 0.00504
Sb10 0.00040 0.00085 -0.00044
Sb11 0.00041 0.00030 -0.00271
Sb12 -0.01974 -0.00999 -0.01556
La1 -0.00243 -0.00126 0.00459
La2 -0.01647 -0.00341 -0.00344
La3 -0.00061 -0.00020 0.00118
La4 -0.00300 -0.00116 0.00039

Cu15 moved by -0.00509 0.01411 0.00000
Si1 -0.00044 -0.00027 -0.00015
Si2 0.00119 -0.00055 0.00046
Si3 0.00415 0.04572 -0.01065
Si4 -0.00001 -0.00012 -0.00002
Si5 0.00026 -0.00024 0.00033
Si6 -0.00122 -0.00068 0.00018
Si7 0.00078 0.00069 -0.00002
Si8 -0.02748 0.03367 0.01387
Si9 -0.00029 0.00008 -0.00023
Si10 -0.00002 -0.00054 0.00051
Cu1 -0.00004 0.00012 -0.00049
Cu2 -0.00014 -0.00028 0.00054
Cu3 0.00018 -0.00013 0.00071
Cu4 0.00046 0.00005 0.00161
Cu5 -0.00023 0.00264 0.00025
Cu6 -0.00143 0.00383 0.00429
Cu7 0.00001 0.00077 -0.00064
Cu8 -0.00040 -0.00013 -0.00084
Cu9 -0.00025 -0.00013 -0.00030
Cu10 -0.00012 -0.00044 -0.00045
Cu11 -0.00052 -0.00013 -0.00032
Cu12 0.00034 -0.00003 -0.00124
Cu13 0.00059 -0.00043 0.00058
Cu14 0.00051 0.00005 0.00106
Cu15 0.02852 -0.08807 -0.00252
Cu16 -0.00203 0.00491 -0.00561
Cu17 -0.00032 0.00060 -0.00062
Cu18 0.00029 -0.00001 -0.00001
Cu19 0.00026 -0.00013 0.00010
Cu20 -0.00099 0.00057 -0.00018
Ga1 -0.00166 -0.00086 0.00017
Ga2 -0.00177 -0.00019 0.00061
Sb1 -0.00072 0.00030 0.00109
Sb2 0.00037 0.00000 0.00044
Sb3 0.00146 0.00026 -0.00104
Sb4 0.00166 0.00078 -0.00075
Sb5 -0.00012 0.00004 -0.00132
Sb6 -0.00031 -0.00174 0.00137
Sb7 0.00058 -0.00088 0.00086
Sb8 0.00109 -0.00028 0.00031
Sb9 0.00132 -0.00062 -0.00019
Sb10 0.00017 0.00089 -0.00102
Sb11 0.00064 0.00065 -0.00289
Sb12 -0.00089 -0.00153 0.00239
La1 0.00019 -0.00164 0.00048
La2 -0.00223 0.00016 -0.00066
La3 -0.00092 0.00008 0.00136
La4 -0.00043 0.00316 -0.00142

Cu15 moved by 0.00509 -0.01411 0.00000
Si1 -0.00044 -0.00025 -0.00037
Si2 0.00130 -0.00048 0.00045
Si3 -0.00601 -0.04344 0.01066
Si4 0.00004 -0.00009 0.00004
Si5 0.00003 -0.00013 0.00035
Si6 -0.00121 -0.00079 0.00034
Si7 0.00071 0.00070 0.00002
Si8 0.03014 -0.03484 -0.01212
Si9 -0.00045 0.00010 -0.00026
Si10 0.00007 -0.00031 0.00041
Cu1 -0.00009 0.00022 -0.00066
Cu2 0.00012 0.00143 0.00059
Cu3 0.00018 -0.00009 0.00080
Cu4 0.00221 0.00060 0.00079
Cu5 0.00101 -0.00370 -0.00018
Cu6 0.00155 -0.00390 -0.00390
Cu7 0.00000 0.00087 -0.00079
Cu8 -0.00055 -0.00021 -0.00059
Cu9 -0.00006 -0.00005 -0.00035
Cu10 -0.00026 -0.00037 -0.00043
Cu11 -0.00054 -0.00008 -0.00021
Cu12 0.00044 -0.00007 -0.00128
Cu13 -0.00068 0.00074 0.00042
Cu14 0.00053 -0.00010 0.00090
Cu15 -0.03096 0.08710 0.00332
Cu16 0.00257 -0.00491 0.00634
Cu17 -0.00038 0.00066 -0.00043
Cu18 0.00040 -0.00006 -0.00013
Cu19 0.00001 -0.00006 0.00015
Cu20 -0.00092 0.00055 -0.00015
Ga1 -0.00174 -0.00107 0.00072
Ga2 -0.00165 -0.00050 0.00039
Sb1 -0.00092 0.00056 0.00114
Sb2 0.00095 -0.00049 0.00029
Sb3 0.00136 0.00006 -0.00082
Sb4 0.00168 0.00042 -0.00236
Sb5 -0.00060 0.00155 -0.00111
Sb6 -0.00139 -0.00043 0.00091
Sb7 0.00095 -0.00069 0.00107
Sb8 0.00053 -0.00006 0.00061
Sb9 0.00172 0.00078 -0.00097
Sb10 0.00023 0.00072 -0.00138
Sb11 0.00058 0.00074 -0.00196
Sb12 0.00101 0.00159 0.00040
La1 -0.00135 0.00117 0.00084
La2 0.00102 0.00007 -0.00258
La3 -0.00036 -0.00103 0.00108
La4 -0.00077 -0.00244 0.00001

Cu15 moved by -0.00105 -0.00039 0.01496
Si1 -0.00027 -0.00028 -0.00017
Si2 0.00091 -0.00056 0.00045
Si3 -0.00450 -0.01447 0.00148
Si4 0.00010 -0.00020 -0.00011
Si5 0.00019 -0.00018 0.00010
Si6 -0.00095 -0.00067 0.00020
Si7 0.00066 0.00051 0.00001
Si8 -0.00918 0.01074 0.00282
Si9 -0.00038 0.00023 -0.00025
Si10 0.00008 -0.00033 0.00047
Cu1 -0.00008 0.00028 -0.00038
Cu2 0.00000 0.00080 0.00049
Cu3 0.00027 -0.00003 0.00079
Cu4 0.00144 0.00065 0.00152
Cu5 0.00062 -0.00039 0.00027
Cu6 0.00040 0.00372 0.00120
Cu7 0.00007 0.00078 -0.00058
Cu8 -0.00051 -0.00012 -0.00047
Cu9 -0.00028 -0.00024 -0.00080
Cu10 -0.00026 -0.00052 -0.00052
Cu11 -0.00063 -0.00022 -0.00034
Cu12 0.00026 -0.00011 -0.00126
Cu13 0.00007 0.00000 0.00030
Cu14 0.00064 0.00004 0.00114
Cu15 0.00928 0.00044 -0.07259
Cu16 0.00410 -0.00404 0.00227
Cu17 -0.00041 0.00063 -0.00048
Cu18 0.00035 -0.00008 0.00011
Cu19 0.00029 0.00008 -0.00007
Cu20 -0.00107 0.00062 -0.00006
Ga1 -0.00171 -0.00094 0.00059
Ga2 -0.00135 -0.00032 0.00056
Sb1 -0.00041 0.00067 0.00102
Sb2 0.00071 -0.00009 0.00044
Sb3 0.00114 0.00029 -0.00109
Sb4 0.00143 0.00078 -0.00227
Sb5 -0.00040 0.00060 -0.00172
Sb6 -0.00094 -0.00140 0.00170
Sb7 0.00097 -0.00078 0.00095
Sb8 0.00078 -0.00040 0.00021
Sb9 -0.01014 -0.00404 0.03620
Sb10 0.00031 0.00102 0.00125
Sb11 0.00066 0.00076 -0.00218
Sb12 0.01426 0.00871 0.01486
La1 -0.00721 -0.00247 0.01310
La2 0.00310 0.00218 -0.00046
La3 -0.00173 -0.00131 0.00188
La4 -0.00065 -0.00036 -0.00060

Cu15 moved by 0.00105 0.00039 -0.01496
Si1 -0.00061 -0.00024 -0.00034
Si2 0.00158 -0.00047 0.00045
Si3 0.00208 0.01407 -0.00046
Si4 -0.00007 -0.00001 0.00013
Si5 0.00009 -0.00020 0.00059
Si6 -0.00148 -0.00080 0.00030
Si7 0.00084 0.00088 -0.00001
Si8 0.00973 -0.01014 0.00013
Si9 -0.00036 -0.00004 -0.00024
Si10 -0.00004 -0.00051 0.00045
Cu1 -0.00005 0.00006 -0.00076
Cu2 -0.00003 0.00034 0.00064
Cu3 0.00009 -0.00019 0.00072
Cu4 0.00127 -0.00002 0.00091
Cu5 0.00014 -0.00066 -0.00018
Cu6 -0.00024 -0.00380 -0.00102
Cu7 -0.00005 0.00085 -0.00086
Cu8 -0.00044 -0.00022 -0.00095
Cu9 -0.00002 0.00006 0.00014
Cu10 -0.00013 -0.00029 -0.00036
Cu11 -0.00043 0.00001 -0.00019
Cu12 0.00053 0.00001 -0.00127
Cu13 -0.00016 0.00033 0.00070
Cu14 0.00039 -0.00009 0.00081
Cu15 -0.00790 -0.00002 0.06971
Cu16 -0.00359 0.00406 -0.00184
Cu17 -0.00029 0.00062 -0.00057
Cu18 0.00034 0.00002 -0.00024
Cu19 -0.00002 -0.00028 0.00033
Cu20 -0.00085 0.00050 -0.00028
Ga1 -0.00169 -0.00099 0.00029
Ga2 -0.00205 -0.00037 0.00046
Sb1 -0.00123 0.00019 0.00121
Sb2 0.00061 -0.00040 0.00028
Sb3 0.00170 0.00004 -0.00078
Sb4 0.00191 0.00042 -0.00087
Sb5 -0.00032 0.00099 -0.00071
Sb6 -0.00072 -0.00076 0.00059
Sb7 0.00057 -0.00079 0.00097
Sb8 0.00083 0.00006 0.00073
Sb9 0.01238 0.00394 -0.03436
Sb10 0.00010 0.00061 -0.00367
Sb11 0.00055 0.00063 -0.00269
Sb12 -0.01489 -0.00902 -0.01243
La1 0.00632 0.00208 -0.01226
La2 -0.00427 -0.00193 -0.00289
La3 0.00045 0.00040 0.00053
La4 -0.00057 0.00107 -0.00085

Cu16 moved by 0.01500 0.00000 0.00001
Si1 -0.00049 -0.00020 -0.00008
Si2 0.00119 -0.00050 0.00043
Si3 -0.00076 0.00050 0.00056
Si4 0.00035 -0.00025 0.00005
Si5 -0.00002 -0.00016 0.00069
Si6 -0.00105 -0.00074 0.00017
Si7 0.00072 0.00071 0.00000
Si8 0.00233 0.00188 -0.00659
Si9 -0.00030 0.00030 -0.00019
Si10 -0.00006 -0.00061 0.00062
Cu1 -0.00043 0.00013 -0.00023
Cu2 -0.00093 0.00099 -0.00080
Cu3 0.00000 -0.00025 0.00089
Cu4 0.00153 0.00053 0.00083
Cu5 0.00125 -0.00181 0.00023
Cu6 0.00059 -0.00136 0.00006
Cu7 0.00006 0.00075 -0.00083
Cu8 -0.00044 -0.00012 -0.00083
Cu9 -0.00018 -0.00007 -0.00045
Cu10 -0.00011 -0.00045 -0.00049
Cu11 -0.00063 -0.00020 -0.00055
Cu12 0.00045 0.00003 -0.00118
Cu13 -0.00053 0.00106 -0.00447
Cu14 0.00041 0.00006 0.00082
Cu15 0.00116 -0.00205 0.00373
Cu16 -0.08282 0.00197 -0.00337
Cu17 -0.00042 0.00060 -0.00055
Cu18 0.00040 -0.00005 -0.00022
Cu19 0.00008 -0.00019 0.00024
Cu20 -0.00095 0.00054 -0.00011
Ga1 -0.00285 -0.00138 0.00090
Ga2 0.02410 0.00993 0.03290
Sb1 -0.00067 0.00041 0.00110
Sb2 0.00134 -0.00091 -0.00083
Sb3 0.00436 0.00916 -0.00263
Sb4 0.00186 0.00078 -0.00154
Sb5 0.00092 0.00123 -0.00219
Sb6 0.00007 -0.00089 0.00058
Sb7 0.00063 -0.00093 0.00084
Sb8 0.00195 0.00037 0.00004
Sb9 0.02808 -0.02211 -0.01029
Sb10 -0.00038 0.00078 -0.00141
Sb11 0.00075 0.00074 -0.00221
Sb12 0.00247 0.00062 -0.00085
La1 -0.00148 -0.00034 0.00112
La2 0.00244 0.00346 -0.00354
La3 -0.00023 -0.00072 0.00085
La4 0.01625 -0.00128 -0.00124

Cu16 moved by -0.01500 0.00000 -0.00001
Si1 -0.00038 -0.00032 -0.00043
Si2 0.00130 -0.00053 0.00048
Si3 -0.00166 -0.00101 0.00019
Si4 -0.00032 0.00004 -0.00002
Si5 0.00030 -0.00023 -0.00001
Si6 -0.00138 -0.00072 0.00034
Si7 0.00077 0.00069 0.00001
Si8 -0.00201 -0.00108 0.00936
Si9 -0.00043 -0.00011 -0.00030
Si10 0.00011 -0.00024 0.00031
Cu1 0.00030 0.00021 -0.00093
Cu2 0.00092 0.00014 0.00191
Cu3 0.00034 0.00003 0.00062
Cu4 0.00122 0.00005 0.00166
Cu5 -0.00052 0.00080 -0.00010
Cu6 -0.00041 0.00091 -0.00007
Cu7 -0.00004 0.00089 -0.00061
Cu8 -0.00050 -0.00022 -0.00061
Cu9 -0.00013 -0.00011 -0.00021
Cu10 -0.00027 -0.00036 -0.00040
Cu11 -0.00044 -0.00002 0.00002
Cu12 0.00033 -0.00013 -0.00134
Cu13 0.00051 -0.00076 0.00547
Cu14 0.00063 -0.00012 0.00113
Cu15 -0.00052 0.00224 -0.00399
Cu16 0.08317 -0.00351 0.00148
Cu17 -0.00028 0.00065 -0.00050
Cu18 0.00029 -0.00002 0.00008
Cu19 0.00019 -0.00001 0.00001
Cu20 -0.00097 0.00058 -0.00023
Ga1 -0.00055 -0.00060 -0.00001
Ga2 -0.02665 -0.01004 -0.03034
Sb1 -0.00099 0.00043 0.00113
Sb2 -0.00004 0.00041 0.00155
Sb3 -0.00140 -0.00873 0.00073
Sb4 0.00148 0.00041 -0.00157
Sb5 -0.00163 0.00038 -0.00026
Sb6 -0.00176 -0.00131 0.00169
Sb7 0.00090 -0.00063 0.00108
Sb8 -0.00032 -0.00072 0.00095
Sb9 -0.02629 0.02357 0.01019
Sb10 0.00079 0.00084 -0.00099
Sb11 0.00048 0.00067 -0.00263
Sb12 -0.00256 -0.00067 0.00343
La1 0.00036 -0.00013 0.00016
La2 -0.00354 -0.00317 0.00026
La3 -0.00105 -0.00020 0.00163
La4 -0.01733 0.00174 -0.00035

Cu16 moved by -0.00509 0.01411 0.00000
Si1 -0.00013 -0.00030 -0.00051
Si2 0.00143 -0.00033 0.00061
Si3 -0.00065 -0.00064 0.00017
Si4 -0.00024 0.00004 0.00001
Si5 0.00007 0.00026 0.00014
Si6 -0.00148 -0.00077 0.00046
Si7 0.00059 0.00063 -0.00008
Si8 0.00058 -0.00235 0.00234
Si9 -0.00023 -0.00017 -0.00030
Si10 0.00006 -0.00047 0.00052
Cu1 0.00021 0.00020 -0.00061
Cu2 0.00072 -0.00083 0.00073
Cu3 0.00011 -0.00005 0.00077
Cu4 0.00140 0.00015 0.00100
Cu5 -0.00067 0.00372 0.00382
Cu6 -0.00123 0.00382 0.00009
Cu7 -0.00005 0.00092 -0.00071
Cu8 -0.00047 -0.00015 -0.00071
Cu9 0.00000 -0.00003 -0.00025
Cu10 -0.00014 -0.00034 -0.00045
Cu11 -0.00078 -0.00021 -0.00023
Cu12 0.00039 -0.00020 -0.00129
Cu13 0.00097 -0.00339 0.00015
Cu14 0.00059 -0.00009 0.00096
Cu15 -0.00253 0.00496 -0.00548
Cu16 0.03218 -0.08297 0.00036
Cu17 -0.00036 0.00064 -0.00047
Cu18 0.00032 -0.00004 -0.00002
Cu19 -0.00005 0.00001 0.00005
Cu20 -0.00100 0.00056 -0.00018
Ga1 -0.00089 -0.00123 0.00032
Ga2 -0.00170 -0.00088 0.00116
Sb1 -0.00104 0.00060 0.00117
Sb2 0.00029 0.00088 0.00158
Sb3 0.00685 0.03826 -0.01409
Sb4 0.00187 0.00052 -0.00147
Sb5 -0.00032 0.00039 -0.00034
Sb6 -0.00090 -0.00047 0.00125
Sb7 0.00084 -0.00070 0.00091
Sb8 0.00018 0.00094 -0.00084
Sb9 -0.02837 0.02598 0.01356
Sb10 0.00047 0.00063 -0.00196
Sb11 0.00065 0.00075 -0.00245
Sb12 -0.00018 0.00009 0.00115
La1 -0.00023 0.00006 -0.00087
La2 0.00376 0.00822 -0.00346
La3 -0.00113 -0.00008 0.00282
La4 -0.00974 0.00348 0.00065

Cu16 moved by 0.00509 -0.01411 0.00000
Si1 -0.00074 -0.00022 0.00000
Si2 0.00106 -0.00069 0.00030
Si3 -0.00173 0.00016 0.00055
Si4 0.00026 -0.00025 0.00002
Si5 0.00021 -0.00064 0.00054
Si6 -0.00095 -0.00069 0.00005
Si7 0.00091 0.00076 0.00009
Si8 -0.00020 0.00310 0.00072
Si9 -0.00050 0.00035 -0.00018
Si10 -0.00001 -0.00037 0.00041
Cu1 -0.00033 0.00014 -0.00054
Cu2 -0.00076 0.00195 0.00035
Cu3 0.00024 -0.00017 0.00075
Cu4 0.00136 0.00045 0.00152
Cu5 0.00143 -0.00519 -0.00412
Cu6 0.00139 -0.00426 -0.00009
Cu7 0.00007 0.00072 -0.00073
Cu8 -0.00047 -0.00019 -0.00073
Cu9 -0.00030 -0.00015 -0.00040
Cu10 -0.00025 -0.00046 -0.00044
Cu11 -0.00029 0.00000 -0.00031
Cu12 0.00039 0.00010 -0.00123
Cu13 -0.00104 0.00374 0.00075
Cu14 0.00045 0.00004 0.00100
Cu15 0.00293 -0.00455 0.00492
Cu16 -0.02925 0.08429 -0.00116
Cu17 -0.00034 0.00062 -0.00059
Cu18 0.00037 -0.00002 -0.00012
Cu19 0.00032 -0.00020 0.00020
Cu20 -0.00091 0.00056 -0.00016
Ga1 -0.00250 -0.00072 0.00056
Ga2 -0.00198 0.00011 -0.00041
Sb1 -0.00062 0.00024 0.00105
Sb2 0.00101 -0.00136 -0.00082
Sb3 -0.00470 -0.04008 0.01323
Sb4 0.00148 0.00067 -0.00164
Sb5 -0.00041 0.00118 -0.00211
Sb6 -0.00082 -0.00173 0.00102
Sb7 0.00069 -0.00087 0.00102
Sb8 0.00146 -0.00127 0.00175
Sb9 0.02949 -0.02464 -0.01344
Sb10 -0.00005 0.00101 -0.00046
Sb11 0.00059 0.00065 -0.00240
Sb12 0.00007 -0.00015 0.00149
La1 -0.00089 -0.00052 0.00215
La2 -0.00473 -0.00781 0.00014
La3 -0.00015 -0.00084 -0.00034
La4 0.00876 -0.00278 -0.00218

Cu16 moved by -0.00105 -0.00039 0.01496
Si1 -0.00081 -0.00009 -0.00041
Si2 0.00126 -0.00063 0.00044
Si3 -0.00150 -0.00054 0.00073
Si4 -0.00002 0.00018 0.00012
Si5 0.00053 -0.00032 0.00085
Si6 -0.00113 -0.00092 0.00030
Si7 0.00105 0.00092 -0.00025
Si8 -0.00988 -0.00298 0.06804
Si9 -0.00035 -0.00019 -0.00024
Si10 0.00004 -0.00023 0.00000
Cu1 0.00008 0.00016 -0.00039
Cu2 0.00037 0.00083 0.00010
Cu3 0.00047 -0.00022 0.00077
Cu4 0.00132 0.00003 0.00118
Cu5 0.00067 0.00451 0.00103
Cu6 0.00013 -0.00001 -0.00075
Cu7 -0.00001 0.00087 -0.00052
Cu8 -0.00052 -0.00019 -0.00068
Cu9 -0.00007 0.00013 -0.00009
Cu10 -0.00018 -0.00035 -0.00012
Cu11 0.00016 0.00021 0.00052
Cu12 0.00025 -0.00009 -0.00122
Cu13 -0.00391 -0.00135 0.01746
Cu14 0.00037 0.00016 0.00071
Cu15 0.00479 -0.00448 0.00197
Cu16 0.00277 0.00196 -0.13457
Cu17 -0.00035 0.00059 -0.00069
Cu18 0.00032 -0.00003 0.00000
Cu19 0.00039 -0.00017 -0.00024
Cu20 -0.00089 0.00060 -0.00004
Ga1 -0.00165 -0.00033 0.00075
Ga2 0.02875 0.01061 0.03169
Sb1 -0.00055 0.00060 0.00154
Sb2 -0.00026 -0.00127 0.00181
Sb3 -0.00076 -0.01899 0.00159
Sb4 0.00128 0.00052 -0.00171
Sb5 -0.00045 0.00073 -0.00050
Sb6 -0.00063 -0.00084 0.00219
Sb7 0.00076 -0.00086 0.00148
Sb8 0.00018 -0.00012 0.00166
Sb9 -0.01332 0.01328 0.00248
Sb10 0.00024 0.00101 -0.00134
Sb11 0.00057 0.00037 -0.00270
Sb12 -0.00152 -0.00095 0.00398
La1 -0.00061 0.00006 0.00083
La2 -0.00215 -0.00311 -0.00020
La3 -0.00064 -0.00075 0.00186
La4 -0.00455 0.00171 0.00054

Cu16 moved by 0.00105 0.00039 -0.01496
Si1 -0.00006 -0.00044 -0.00009
Si2 0.00122 -0.00040 0.00046
Si3 -0.00091 0.00004 0.00003
Si4 0.00005 -0.00039 -0.00009
Si5 -0.00026 -0.00006 -0.00018
Si6 -0.00130 -0.00053 0.00022
Si7 0.00043 0.00048 0.00025
Si8 0.01117 0.00403 -0.07038
Si9 -0.00038 0.00038 -0.00025
Si10 0.00001 -0.00061 0.00093
Cu1 -0.00021 0.00017 -0.00076
Cu2 -0.00040 0.00030 0.00101
Cu3 -0.00012 0.00000 0.00074
Cu4 0.00144 0.00055 0.00132
Cu5 0.00009 -0.00589 -0.00106
Cu6 0.00004 -0.00043 0.00075
Cu7 0.00003 0.00078 -0.00090
Cu8 -0.00042 -0.00014 -0.00076
Cu9 -0.00024 -0.00031 -0.00055
Cu10 -0.00021 -0.00046 -0.00077
Cu11 -0.00121 -0.00041 -0.00100
Cu12 0.00053 -0.00001 -0.00130
Cu13 0.00346 0.00155 -0.01514
Cu14 0.00067 -0.00020 0.00125
Cu15 -0.00431 0.00483 -0.00221
Cu16 -0.00406 -0.00224 0.13736
Cu17 -0.00035 0.00067 -0.00036
Cu18 0.00038 -0.00004 -0.00014
Cu19 -0.00011 -0.00003 0.00048
Cu20 -0.00103 0.00053 -0.00031
Ga1 -0.00173 -0.00161 0.00013
Ga2 -0.03069 -0.01072 -0.02950
Sb1 -0.00110 0.00024 0.00068
Sb2 0.00158 0.00079 -0.00105
Sb3 0.00352 0.01896 -0.00356
Sb4 0.00206 0.00067 -0.00139
Sb5 -0.00027 0.00084 -0.00187
Sb6 -0.00110 -0.00137 0.00010
Sb7 0.00077 -0.00070 0.00043
Sb8 0.00144 -0.00023 -0.00066
Sb9 0.01601 -0.01288 -0.00347
Sb10 0.00016 0.00064 -0.00098
Sb11 0.00065 0.00104 -0.00213
Sb12 0.00145 0.00091 -0.00140
La1 -0.00053 -0.00052 0.00044
La2 0.00106 0.00339 -0.00302
La3 -0.00063 -0.00016 0.00061
La4 0.00338 -0.00096 -0.00190

Cu17 moved by 0.01500 0.00000 0.00001
Si1 0.02050 -0.02103 0.00770
Si2 0.00126 0.00085 0.00144
Si3 -0.00111 -0.00043 0.00050
Si4 0.00172 0.00176 -0.00095
Si5 -0.00029 0.00174 0.00072
Si6 -0.00112 0.00133 -0.00012
Si7 0.01592 0.00433 -0.00811
Si8 0.00023 0.00049 0.00152
Si9 0.00331 0.00026 -0.00122
Si10 0.00482 0.00237 0.00932
Cu1 0.00010 0.00010 -0.00046
Cu2 0.00018 0.00057 0.00035
Cu3 0.00009 0.00043 0.00086
Cu4 0.00130 0.00029 0.00135
Cu5 0.00028 -0.00053 0.00005
Cu6 0.00006 -0.00033 0.00007
Cu7 0.00040 -0.00057 -0.00026
Cu8 -0.00091 0.00715 -0.00012
Cu9 -0.00017 0.00026 -0.00036
Cu10 -0.00010 -0.00022 -0.00079
Cu11 -0.00054 -0.00014 0.00015
Cu12 -0.00111 -0.00009 -0.00083
Cu13 -0.00020 0.00015 0.00029
Cu14 0.00051 -0.00028 0.00191
Cu15 0.00028 0.00003 -0.00011
Cu16 0.00006 0.00014 0.00012
Cu17 -0.08812 0.00583 -0.01449
Cu18 0.01697 -0.01165 0.00185
Cu19 0.00001 -0.00087 -0.00148
Cu20 0.01099 0.00580 0.01523
Ga1 -0.00158 -0.00109 0.00039
Ga2 -0.00184 -0.00023 0.00060
Sb1 -0.00080 0.00122 0.00139
Sb2 0.00057 -0.00024 -0.00001
Sb3 0.00142 0.00013 -0.00128
Sb4 0.00103 0.00083 -0.00103
Sb5 -0.00092 0.00136 -0.00038
Sb6 -0.00086 -0.00117 0.00111
Sb7 0.01343 0.00024 -0.01354
Sb8 0.00125 -0.00037 0.00048
Sb9 0.00146 0.00016 -0.00055
Sb10 0.00038 0.00029 -0.00118
Sb11 0.00375 0.00118 -0.00173
Sb12 -0.00027 0.00001 0.00151
La1 -0.00041 -0.00010 0.00072
La2 -0.00072 -0.00001 -0.00155
La3 -0.00064 -0.00033 0.00157
La4 -0.00057 0.00041 -0.00066

Cu17 moved by -0.01500 0.00000 -0.00001
Si1 -0.02221 0.02167 -0.00877
Si2 0.00126 -0.00190 -0.00055
Si3 -0.00132 -0.00007 0.00027
Si4 -0.00176 -0.00195 0.00097
Si5 0.00055 -0.00216 -0.00005
Si6 -0.00128 -0.00269 0.00067
Si7 -0.01316 -0.00227 0.00764
Si8 0.00021 0.00027 0.00116
Si9 -0.00412 -0.00013 0.00065
Si10 -0.00473 -0.00323 -0.00868
Cu1 -0.00024 0.00025 -0.00070
Cu2 -0.00020 0.00056 0.00076
Cu3 0.00027 -0.00064 0.00066
Cu4 0.00145 0.00030 0.00112
Cu5 0.00047 -0.00053 0.00004
Cu6 0.00009 -0.00011 -0.00005
Cu7 -0.00037 0.00220 -0.00117
Cu8 -0.00014 -0.00743 -0.00133
Cu9 -0.00013 -0.00043 -0.00031
Cu10 -0.00029 -0.00061 -0.00009
Cu11 -0.00054 -0.00008 -0.00067
Cu12 0.00187 0.00011 -0.00179
Cu13 0.00010 0.00018 0.00070
Cu14 0.00052 0.00023 0.00002
Cu15 0.00042 0.00002 0.00003
Cu16 0.00019 0.00021 0.00014
Cu17 0.08625 -0.00580 0.01301
Cu18 -0.01534 0.01073 -0.00186
Cu19 0.00027 0.00068 0.00175
Cu20 -0.01234 -0.00436 -0.01475
Ga1 -0.00180 -0.00085 0.00048
Ga2 -0.00159 -0.00044 0.00040
Sb1 -0.00084 -0.00039 0.00084
Sb2 0.00076 -0.00025 0.00074
Sb3 0.00136 0.00019 -0.00061
Sb4 0.00233 0.00034 -0.00210
Sb5 0.00020 0.00024 -0.00206
Sb6 -0.00084 -0.00102 0.00121
Sb7 -0.01251 -0.00200 0.01647
Sb8 0.00037 0.00004 0.00043
Sb9 0.00148 -0.00002 -0.00037
Sb10 0.00004 0.00135 -0.00120
Sb11 -0.00249 0.00026 -0.00317
Sb12 0.00020 -0.00006 0.00116
La1 -0.00072 -0.00037 0.00059
La2 -0.00039 0.00024 -0.00175
La3 -0.00066 -0.00060 0.00090
La4 -0.00063 0.00035 -0.00080

Cu17 moved by -0.00509 0.01411 0.00000
Si1 -0.03209 0.03087 -0.01194
Si2 0.00155 -0.00018 0.00102
Si3 -0.00125 -0.00013 0.00025
Si4 0.00236 0.00089 -0.00142
Si5 0.00151 -0.00300 0.00035
Si6 0.00251 0.02754 0.01087
Si7 -0.00042 0.00075 -0.00071
Si8 0.00031 0.00050 0.00140
Si9 -0.00261 -0.00025 0.00111
Si10 0.00166 -0.00631 0.00047
Cu1 -0.00004 0.00035 -0.00061
Cu2 -0.00011 0.00065 0.00055
Cu3 0.00075 -0.00070 0.00079
Cu4 0.00138 0.00032 0.00142
Cu5 0.00041 -0.00059 0.00008
Cu6 0.00001 -0.00008 0.00003
Cu7 -0.00170 0.00588 -0.00075
Cu8 0.00662 0.02121 0.00211
Cu9 -0.00083 0.00018 -0.00196
Cu10 0.00032 -0.00070 -0.00092
Cu11 -0.00074 0.00022 -0.00022
Cu12 0.00042 0.01451 -0.01264
Cu13 0.00001 0.00027 0.00047
Cu14 0.00034 -0.00050 0.00091
Cu15 0.00040 0.00000 -0.00001
Cu16 0.00012 0.00019 0.00009
Cu17 0.03511 -0.10005 0.01109
Cu18 -0.01476 0.00861 -0.00176
Cu19 0.00065 0.00047 0.00189
Cu20 -0.00022 -0.00073 0.00011
Ga1 -0.00166 -0.00102 0.00040
Ga2 -0.00172 -0.00058 0.00048
Sb1 0.00006 -0.00066 0.00127
Sb2 0.00051 0.00004 0.00031
Sb3 0.00136 0.00039 -0.00098
Sb4 0.00134 0.00062 -0.00093
Sb5 -0.00018 0.00034 -0.00130
Sb6 -0.00076 -0.00116 0.00133
Sb7 0.00006 -0.00019 0.00153
Sb8 0.00070 0.00018 0.00052
Sb9 0.00154 -0.00003 -0.00040
Sb10 0.00020 0.00090 -0.00110
Sb11 -0.00071 0.00085 -0.00373
Sb12 -0.00004 -0.00009 0.00126
La1 -0.00077 -0.00045 0.00096
La2 -0.00055 0.00019 -0.00158
La3 -0.00035 -0.00010 0.00072
La4 -0.00068 0.00056 -0.00083

Cu17 moved by 0.00509 -0.01411 0.00000
Si1 0.02918 -0.02949 0.01029
Si2 0.00096 -0.00085 -0.00014
Si3 -0.00118 -0.00038 0.00052
Si4 -0.00237 -0.00110 0.00142
Si5 -0.00128 0.00262 0.00041
Si6 -0.00525 -0.03094 -0.01129
Si7 0.00193 0.00069 0.00076
Si8 0.00013 0.00026 0.00129
Si9 0.00184 0.00042 -0.00161
Si10 -0.00159 0.00549 0.00057
Cu1 -0.00010 -0.00001 -0.00057
Cu2 0.00010 0.00048 0.00056
Cu3 -0.00042 0.00048 0.00074
Cu4 0.00137 0.00027 0.00107
Cu5 0.00034 -0.00048 0.00002
Cu6 0.00014 -0.00036 -0.00002
Cu7 0.00173 -0.00422 -0.00065
Cu8 -0.00703 -0.02033 -0.00339
Cu9 0.00055 -0.00034 0.00127
Cu10 -0.00069 -0.00011 0.00004
Cu11 -0.00035 -0.00044 -0.00030
Cu12 0.00033 -0.01551 0.01087
Cu13 -0.00011 0.00006 0.00052
Cu14 0.00071 0.00045 0.00103
Cu15 0.00031 0.00005 -0.00007
Cu16 0.00012 0.00016 0.00016
Cu17 -0.03491 0.10144 -0.01100
Cu18 0.01645 -0.00914 0.00175
Cu19 -0.00035 -0.00066 -0.00167
Cu20 -0.00179 0.00183 -0.00058
Ga1 -0.00172 -0.00093 0.00047
Ga2 -0.00171 -0.00009 0.00052
Sb1 -0.00171 0.00151 0.00099
Sb2 0.00082 -0.00053 0.00040
Sb3 0.00142 -0.00008 -0.00091
Sb4 0.00198 0.00055 -0.00220
Sb5 -0.00055 0.00127 -0.00113
Sb6 -0.00094 -0.00103 0.00099
Sb7 0.00156 -0.00138 0.00026
Sb8 0.00092 -0.00052 0.00039
Sb9 0.00140 0.00017 -0.00052
Sb10 0.00023 0.00072 -0.00130
Sb11 0.00196 0.00057 -0.00112
Sb12 -0.00004 0.00004 0.00140
La1 -0.00037 -0.00001 0.00034
La2 -0.00056 0.00003 -0.00172
La3 -0.00093 -0.00084 0.00176
La4 -0.00051 0.00020 -0.00063

Cu17 moved by -0.00105 -0.00039 0.01496
Si1 0.01169 -0.01495 0.00291
Si2 0.00111 -0.00099 0.00108
Si3 -0.00121 -0.00006 0.00005
Si4 -0.00149 -0.00212 0.00107
Si5 -0.00139 -0.00075 0.00017
Si6 -0.00100 0.01456 0.00372
Si7 -0.00603 -0.00164 0.00368
Si8 0.00023 0.00039 0.00119
Si9 -0.00332 0.00053 0.00085
Si10 0.00899 0.00285 0.02620
Cu1 -0.00011 0.00015 -0.00061
Cu2 -0.00012 0.00052 0.00085
Cu3 0.00034 0.00000 0.00112
Cu4 0.00145 0.00030 0.00164
Cu5 0.00038 -0.00052 0.00019
Cu6 0.00002 -0.00026 0.00020
Cu7 0.00048 0.00107 -0.00092
Cu8 -0.00106 0.00019 -0.00166
Cu9 0.00162 -0.00137 0.00170
Cu10 -0.00033 -0.00019 -0.00027
Cu11 -0.00105 -0.00031 -0.00118
Cu12 0.00189 -0.01077 0.00407
Cu13 -0.00010 0.00020 0.00026
Cu14 0.00125 0.00017 -0.00027
Cu15 0.00024 -0.00012 -0.00001
Cu16 0.00011 0.00024 -0.00003
Cu17 -0.00729 0.01025 -0.07851
Cu18 0.00123 -0.00020 -0.00067
Cu19 0.00032 0.00160 0.00220
Cu20 0.01014 0.00476 0.00926
Ga1 -0.00168 -0.00118 0.00058
Ga2 -0.00165 -0.00007 0.00049
Sb1 -0.00049 0.00124 0.00167
Sb2 0.00124 -0.00053 0.00040
Sb3 0.00105 0.00004 -0.00116
Sb4 0.00101 0.00116 -0.00105
Sb5 0.00000 0.00140 -0.00067
Sb6 -0.00041 -0.00069 0.00048
Sb7 -0.01497 -0.00312 0.02026
Sb8 0.00075 0.00029 0.00102
Sb9 0.00121 -0.00001 -0.00084
Sb10 0.00043 0.00016 -0.00025
Sb11 -0.00157 -0.00152 -0.00001
Sb12 0.00003 -0.00031 0.00143
La1 -0.00066 -0.00078 0.00054
La2 -0.00042 0.00002 -0.00204
La3 -0.00034 -0.00009 0.00176
La4 -0.00052 0.00046 -0.00094

Cu17 moved by 0.00105 0.00039 -0.01496
Si1 -0.01275 0.01467 -0.00330
Si2 0.00138 -0.00003 -0.00018
Si3 -0.00122 -0.00044 0.00071
Si4 0.00153 0.00195 -0.00107
Si5 0.00163 0.00038 0.00051
Si6 -0.00142 -0.01641 -0.00316
Si7 0.00788 0.00316 -0.00360
Si8 0.00022 0.00037 0.00148
Si9 0.00259 -0.00037 -0.00139
Si10 -0.00991 -0.00402 -0.02733
Cu1 -0.00004 0.00019 -0.00057
Cu2 0.00009 0.00061 0.00025
Cu3 0.00000 -0.00023 0.00040
Cu4 0.00129 0.00029 0.00085
Cu5 0.00037 -0.00054 -0.00009
Cu6 0.00014 -0.00018 -0.00020
Cu7 -0.00046 0.00057 -0.00051
Cu8 0.00008 -0.00068 0.00017
Cu9 -0.00193 0.00124 -0.00240
Cu10 -0.00005 -0.00062 -0.00062
Cu11 -0.00004 0.00008 0.00069
Cu12 -0.00107 0.01017 -0.00642
Cu13 0.00001 0.00013 0.00073
Cu14 -0.00025 -0.00023 0.00233
Cu15 0.00046 0.00017 -0.00008
Cu16 0.00015 0.00012 0.00029
Cu17 0.00813 -0.00800 0.07792
Cu18 -0.00065 0.00022 0.00049
Cu19 -0.00001 -0.00184 -0.00200
Cu20 -0.01145 -0.00342 -0.00927
Ga1 -0.00170 -0.00076 0.00027
Ga2 -0.00179 -0.00060 0.00052
Sb1 -0.00116 -0.00040 0.00056
Sb2 0.00007 0.00005 0.00030
Sb3 0.00174 0.00028 -0.00074
Sb4 0.00232 0.00002 -0.00209
Sb5 -0.00071 0.00023 -0.00173
Sb6 -0.00129 -0.00150 0.00182
Sb7 0.01530 0.00125 -0.01738
Sb8 0.00087 -0.00064 -0.00013
Sb9 0.00173 0.00016 -0.00008
Sb10 -0.00001 0.00145 -0.00211
Sb11 0.00282 0.00293 -0.00486
Sb12 -0.00012 0.00025 0.00123
La1 -0.00047 0.00032 0.00080
La2 -0.00068 0.00019 -0.00125
La3 -0.00095 -0.00085 0.00074
La4 -0.00068 0.00031 -0.00051

Cu18 moved by 0.01500 0.00000 0.00001
Si1 -0.00037 0.00138 -0.00120
Si2 0.01731 -0.01550 -0.00897
Si3 -0.00115 -0.00018 0.00020
Si4 -0.00015 0.00128 -0.00047
Si5 0.00095 0.00023 0.00072
Si6 -0.00218 -0.00308 0.00512
Si7 0.00056 0.00250 -0.00071
Si8 0.00012 0.00029 0.00132
Si9 0.00344 0.00235 -0.00644
Si10 0.00167 0.00002 0.00059
Cu1 -0.00002 0.00013 -0.00062
Cu2 0.00010 0.00061 0.00071
Cu3 0.00013 0.00019 0.00097
Cu4 0.00161 0.00048 0.00115
Cu5 0.00038 -0.00052 0.00001
Cu6 0.00013 -0.00026 0.00001
Cu7 -0.00024 0.00734 -0.00055
Cu8 -0.00031 -0.00133 -0.00124
Cu9 -0.00009 0.00035 -0.00052
Cu10 0.00330 -0.01057 0.00817
Cu11 -0.00041 -0.00010 -0.00025
Cu12 0.02139 0.00796 -0.01463
Cu13 -0.00002 0.00014 0.00057
Cu14 0.00047 -0.00074 0.00272
Cu15 0.00044 0.00000 -0.00003
Cu16 0.00018 0.00017 0.00010
Cu17 0.01533 -0.00971 0.00121
Cu18 -0.07249 0.01611 0.01575
Cu19 0.00063 -0.00030 0.00095
Cu20 -0.00245 -0.00314 -0.00280
Ga1 -0.00170 -0.00103 0.00056
Ga2 -0.00192 -0.00030 0.00072
Sb1 -0.00033 0.00235 0.00031
Sb2 0.00049 -0.00010 0.00028
Sb3 0.00169 0.00025 -0.00098
Sb4 0.00190 0.00159 -0.00171
Sb5 0.00000 0.00073 -0.00156
Sb6 -0.00067 -0.00070 0.00067
Sb7 0.01138 0.00091 0.00214
Sb8 0.00103 -0.00037 0.00061
Sb9 0.00177 0.00008 -0.00047
Sb10 -0.00001 0.00130 -0.00143
Sb11 0.00046 0.00021 -0.00243
Sb12 0.00045 -0.00032 0.00083
La1 -0.00078 -0.00022 0.00088
La2 -0.00058 0.00020 -0.00156
La3 -0.00072 -0.00098 0.00195
La4 -0.00070 0.00029 -0.00069

Cu18 moved by -0.01500 0.00000 -0.00001
Si1 -0.00054 -0.00186 0.00065
Si2 -0.01424 0.01367 0.00935
Si3 -0.00127 -0.00033 0.00057
Si4 0.00020 -0.00145 0.00051
Si5 -0.00064 -0.00063 -0.00005
Si6 -0.00061 0.00139 -0.00490
Si7 0.00091 -0.00127 0.00075
Si8 0.00032 0.00047 0.00136
Si9 -0.00419 -0.00213 0.00584
Si10 -0.00162 -0.00085 0.00024
Cu1 -0.00011 0.00021 -0.00054
Cu2 -0.00011 0.00052 0.00040
Cu3 0.00022 -0.00042 0.00055
Cu4 0.00114 0.00011 0.00132
Cu5 0.00038 -0.00055 0.00009
Cu6 0.00003 -0.00019 0.00000
Cu7 0.00034 -0.00578 -0.00089
Cu8 -0.00064 0.00100 -0.00018
Cu9 -0.00021 -0.00052 -0.00013
Cu10 -0.00364 0.00952 -0.00885
Cu11 -0.00065 -0.00011 -0.00029
Cu12 -0.02175 -0.00863 0.01300
Cu13 -0.00008 0.00019 0.00042
Cu14 0.00055 0.00067 -0.00076
Cu15 0.00026 0.00005 -0.00005
Cu16 0.00007 0.00018 0.00016
Cu17 -0.01698 0.01183 -0.00238
Cu18 0.07435 -0.01518 -0.01641
Cu19 -0.00035 0.00010 -0.00070
Cu20 0.00063 0.00416 0.00236
Ga1 -0.00168 -0.00091 0.00031
Ga2 -0.00151 -0.00038 0.00029
Sb1 -0.00131 -0.00152 0.00193
Sb2 0.00082 -0.00039 0.00043
Sb3 0.00111 0.00007 -0.00091
Sb4 0.00144 -0.00038 -0.00141
Sb5 -0.00073 0.00087 -0.00087
Sb6 -0.00102 -0.00148 0.00162
Sb7 -0.00945 -0.00223 0.00030
Sb8 0.00060 0.00003 0.00030
Sb9 0.00118 0.00006 -0.00044
Sb10 0.00044 0.00032 -0.00096
Sb11 0.00084 0.00121 -0.00237
Sb12 -0.00052 0.00026 0.00183
La1 -0.00035 -0.00025 0.00042
La2 -0.00053 0.00002 -0.00174
La3 -0.00058 0.00005 0.00058
La4 -0.00049 0.00048 -0.00077

Cu18 moved by -0.00509 0.01411 0.00000
Si1 -0.00018 -0.00014 -0.00092
Si2 -0.01989 0.02038 0.01160
Si3 -0.00131 -0.00027 0.00031
Si4 0.00117 -0.00238 0.00029
Si5 0.00194 -0.00010 0.00142
Si6 -0.00208 0.00059 0.00083
Si7 0.00498 0.03321 -0.01239
Si8 0.00039 0.00048 0.00138
Si9 0.00119 -0.00503 -0.00087
Si10 -0.00169 -0.00062 -0.00057
Cu1 0.00000 0.00025 -0.00046
Cu2 -0.00002 0.00056 0.00057
Cu3 -0.00048 0.00020 0.00223
Cu4 0.00131 0.00033 0.00130
Cu5 0.00038 -0.00051 0.00012
Cu6 0.00011 -0.00017 0.00001
Cu7 0.00646 0.01809 0.00049
Cu8 -0.00176 0.00380 -0.00062
Cu9 0.00027 -0.00025 -0.00041
Cu10 -0.00970 0.01486 -0.01475
Cu11 -0.00064 -0.00004 -0.00034
Cu12 0.00033 -0.00255 -0.00185
Cu13 -0.00009 0.00029 0.00045
Cu14 0.00080 0.00056 -0.00059
Cu15 0.00034 0.00007 -0.00009
Cu16 0.00009 0.00016 0.00014
Cu17 -0.01685 0.00959 -0.00199
Cu18 0.03958 -0.10950 -0.00064
Cu19 -0.00030 0.00004 0.00013
Cu20 -0.00542 0.01962 0.01617
Ga1 -0.00167 -0.00102 0.00049
Ga2 -0.00174 -0.00024 0.00051
Sb1 0.00055 -0.00012 0.00108
Sb2 0.00073 -0.00044 0.00017
Sb3 0.00129 0.00023 -0.00105
Sb4 0.00189 0.00026 -0.00182
Sb5 -0.00066 0.00068 -0.00079
Sb6 -0.00070 -0.00086 0.00111
Sb7 0.00085 -0.00183 0.00216
Sb8 0.00078 -0.00010 0.00060
Sb9 0.00153 0.00016 -0.00030
Sb10 0.00059 0.00062 -0.00159
Sb11 0.00047 0.00109 -0.00237
Sb12 -0.00042 0.00010 0.00148
La1 -0.00017 -0.00002 0.00148
La2 -0.00052 0.00000 -0.00164
La3 -0.00116 -0.00043 0.00039
La4 -0.00055 0.00040 -0.00087

Cu18 moved by 0.00509 -0.01411 0.00000
Si1 -0.00075 -0.00036 0.00038
Si2 0.02384 -0.02277 -0.01174
Si3 -0.00112 -0.00024 0.00047
Si4 -0.00108 0.00220 -0.00017
Si5 -0.00166 -0.00031 -0.00079
Si6 -0.00041 -0.00211 -0.00029
Si7 -0.00318 -0.02975 0.01138
Si8 0.00005 0.00029 0.00130
Si9 -0.00192 0.00521 0.00047
Si10 0.00171 -0.00021 0.00146
Cu1 -0.00014 0.00010 -0.00070
Cu2 0.00001 0.00058 0.00053
Cu3 0.00082 -0.00044 -0.00075
Cu4 0.00144 0.00026 0.00118
Cu5 0.00038 -0.00055 -0.00002
Cu6 0.00005 -0.00027 0.00000
Cu7 -0.00692 -0.01748 -0.00201
Cu8 0.00079 -0.00414 -0.00080
Cu9 -0.00057 0.00008 -0.00024
Cu10 0.00994 -0.01650 0.01477
Cu11 -0.00042 -0.00018 -0.00020
Cu12 0.00063 0.00250 -0.00078
Cu13 0.00000 0.00004 0.00054
Cu14 0.00020 -0.00062 0.00250
Cu15 0.00036 -0.00001 0.00001
Cu16 0.00016 0.00019 0.00011
Cu17 0.01515 -0.00788 0.00084
Cu18 -0.03966 0.10911 0.00086
Cu19 0.00058 -0.00025 0.00012
Cu20 0.00334 -0.01746 -0.01556
Ga1 -0.00172 -0.00092 0.00038
Ga2 -0.00168 -0.00043 0.00049
Sb1 -0.00223 0.00097 0.00116
Sb2 0.00059 -0.00006 0.00056
Sb3 0.00150 0.00009 -0.00084
Sb4 0.00149 0.00093 -0.00124
Sb5 -0.00007 0.00093 -0.00163
Sb6 -0.00100 -0.00133 0.00119
Sb7 0.00060 0.00026 -0.00025
Sb8 0.00084 -0.00022 0.00031
Sb9 0.00141 -0.00001 -0.00061
Sb10 -0.00016 0.00099 -0.00080
Sb11 0.00077 0.00031 -0.00248
Sb12 0.00034 -0.00016 0.00119
La1 -0.00096 -0.00044 -0.00018
La2 -0.00059 0.00022 -0.00166
La3 -0.00013 -0.00050 0.00210
La4 -0.00064 0.00036 -0.00060

Cu18 moved by -0.00105 -0.00039 0.01496
Si1 -0.00043 -0.00050 0.00059
Si2 -0.00950 0.01246 0.00422
Si3 -0.00105 -0.00012 0.00048
Si4 0.00092 0.00099 -0.00025
Si5 0.00105 0.00010 0.00094
Si6 -0.00274 -0.00123 0.00335
Si7 -0.00028 -0.01669 0.00352
Si8 0.00034 0.00050 0.00093
Si9 -0.00552 -0.00223 0.02717
Si10 0.00171 0.00016 0.00108
Cu1 -0.00004 0.00033 -0.00012
Cu2 -0.00031 0.00037 0.00067
Cu3 -0.00108 0.00050 0.00239
Cu4 0.00147 0.00040 0.00129
Cu5 0.00041 -0.00062 0.00008
Cu6 -0.00003 -0.00032 -0.00003
Cu7 0.00075 0.00200 -0.00156
Cu8 -0.00103 -0.00030 -0.00111
Cu9 -0.00027 -0.00027 0.00021
Cu10 0.00749 -0.01277 0.00586
Cu11 -0.00011 -0.00006 -0.00021
Cu12 -0.01495 -0.00571 0.00400
Cu13 -0.00022 0.00020 0.00059
Cu14 0.00040 -0.00127 0.00255
Cu15 0.00026 0.00006 0.00013
Cu16 -0.00003 0.00018 0.00019
Cu17 0.00072 0.00001 -0.00110
Cu18 0.02066 0.00656 -0.07496
Cu19 0.00046 0.00005 0.00213
Cu20 -0.00415 0.01586 0.00723
Ga1 -0.00151 -0.00104 0.00066
Ga2 -0.00148 -0.00016 0.00050
Sb1 -0.00170 -0.00060 0.00168
Sb2 0.00100 -0.00039 -0.00006
Sb3 0.00125 0.00006 -0.00111
Sb4 0.00288 0.00127 -0.00131
Sb5 -0.00121 0.00117 0.00003
Sb6 -0.00139 -0.00203 0.00169
Sb7 0.00730 0.00241 0.00289
Sb8 0.00143 0.00034 0.00069
Sb9 0.00133 0.00006 -0.00056
Sb10 -0.00031 -0.00010 -0.00054
Sb11 -0.00167 -0.00028 0.00116
Sb12 -0.00075 0.00033 0.00187
La1 0.00006 0.00072 0.00208
La2 -0.00038 0.00014 -0.00167
La3 0.00067 -0.00097 0.00262
La4 -0.00041 0.00041 -0.00090

Cu18 moved by 0.00105 0.00039 -0.01496
Si1 -0.00046 -0.00002 -0.00111
Si2 0.01235 -0.01389 -0.00334
Si3 -0.00137 -0.00038 0.00030
Si4 -0.00086 -0.00119 0.00030
Si5 -0.00080 -0.00051 -0.00028
Si6 0.00012 -0.00032 -0.00287
Si7 0.00180 0.01859 -0.00351
Si8 0.00011 0.00028 0.00176
Si9 0.00565 0.00275 -0.03006
Si10 -0.00172 -0.00101 -0.00024
Cu1 -0.00008 0.00002 -0.00103
Cu2 0.00029 0.00076 0.00043
Cu3 0.00144 -0.00075 -0.00093
Cu4 0.00128 0.00018 0.00119
Cu5 0.00034 -0.00044 0.00002
Cu6 0.00018 -0.00012 0.00004
Cu7 -0.00070 -0.00022 0.00015
Cu8 0.00008 -0.00004 -0.00033
Cu9 -0.00002 0.00010 -0.00086
Cu10 -0.00754 0.01149 -0.00661
Cu11 -0.00094 -0.00016 -0.00034
Cu12 0.01515 0.00540 -0.00648
Cu13 0.00012 0.00013 0.00041
Cu14 0.00060 0.00123 -0.00064
Cu15 0.00044 -0.00001 -0.00021
Cu16 0.00028 0.00018 0.00007
Cu17 -0.00130 0.00116 0.00007
Cu18 -0.02100 -0.00705 0.07638
Cu19 -0.00018 -0.00024 -0.00188
Cu20 0.00214 -0.01412 -0.00742
Ga1 -0.00188 -0.00090 0.00021
Ga2 -0.00194 -0.00052 0.00050
Sb1 0.00007 0.00146 0.00054
Sb2 0.00032 -0.00010 0.00078
Sb3 0.00155 0.00025 -0.00077
Sb4 0.00046 -0.00008 -0.00178
Sb5 0.00045 0.00046 -0.00246
Sb6 -0.00031 -0.00018 0.00062
Sb7 -0.00550 -0.00385 -0.00077
Sb8 0.00019 -0.00068 0.00020
Sb9 0.00161 0.00010 -0.00035
Sb10 0.00072 0.00169 -0.00182
Sb11 0.00288 0.00167 -0.00557
Sb12 0.00065 -0.00038 0.00081
La1 -0.00118 -0.00120 -0.00079
La2 -0.00073 0.00008 -0.00163
La3 -0.00198 0.00006 -0.00012
La4 -0.00079 0.00036 -0.00056

Cu19 moved by 0.01500 0.00000 0.00001
Si1 -0.00110 0.00110 -0.00072
Si2 0.00333 -0.00060 0.00166
Si3 -0.00130 -0.00022 0.00036
Si4 -0.00021 0.00115 -0.00092
Si5 0.00060 0.00173 -0.00040
Si6 0.00443 0.00249 -0.00896
Si7 0.00176 0.00154 0.00054
Si8 0.00041 0.00034 0.00118
Si9 0.01239 0.00328 0.00943
Si10 0.01289 -0.01307 -0.00660
Cu1 -0.00225 -0.00119 -0.00138
Cu2 -0.00024 0.00061 0.00055
Cu3 0.02058 -0.01672 0.00275
Cu4 0.00140 0.00031 0.00117
Cu5 0.00057 -0.00056 -0.00003
Cu6 0.00011 -0.00011 0.00007
Cu7 0.00009 0.00008 0.00108
Cu8 -0.00045 0.00024 -0.00080
Cu9 0.00014 -0.00146 -0.00060
Cu10 -0.00019 -0.00038 -0.00055
Cu11 0.00266 -0.00873 0.00698
Cu12 0.00060 -0.00014 -0.00175
Cu13 -0.00044 -0.00020 0.00095
Cu14 -0.00036 0.00856 0.00089
Cu15 0.00029 0.00014 0.00011
Cu16 0.00007 -0.00004 0.00037
Cu17 -0.00047 0.00112 -0.00035
Cu18 0.00082 -0.00033 0.00028
Cu19 -0.07660 0.01150 -0.00051
Cu20 -0.00095 0.00054 -0.00021
Ga1 -0.00142 -0.00156 0.00018
Ga2 -0.00264 0.00042 0.00102
Sb1 -0.00055 0.00029 0.00095
Sb2 0.00075 0.00094 0.00042
Sb3 0.00185 -0.00018 -0.00026
Sb4 0.00141 0.00061 -0.00142
Sb5 0.01709 0.00645 0.00264
Sb6 -0.00082 -0.00104 0.00112
Sb7 0.00102 -0.00064 0.00041
Sb8 0.00376 0.00009 -0.00565
Sb9 0.00190 0.00052 -0.00074
Sb10 0.00041 0.00258 -0.00185
Sb11 0.00040 0.00047 -0.00208
Sb12 0.00005 0.00000 0.00121
La1 -0.00055 -0.00018 0.00086
La2 -0.00021 0.00048 -0.00126
La3 -0.00063 -0.00049 0.00112
La4 -0.00038 0.00026 -0.00128

Cu19 moved by -0.01500 0.00000 -0.00001
Si1 0.00019 -0.00166 0.00020
Si2 -0.00085 -0.00044 -0.00064
Si3 -0.00113 -0.00028 0.00041
Si4 0.00026 -0.00139 0.00096
Si5 -0.00031 -0.00196 0.00106
Si6 -0.00690 -0.00402 0.00970
Si7 -0.00029 -0.00013 -0.00052
Si8 0.00003 0.00042 0.00151
Si9 -0.01196 -0.00250 -0.00925
Si10 -0.01354 0.01291 0.00801
Cu1 0.00206 0.00167 0.00031
Cu2 0.00024 0.00052 0.00056
Cu3 -0.01916 0.01542 -0.00114
Cu4 0.00135 0.00028 0.00130
Cu5 0.00018 -0.00050 0.00013
Cu6 0.00004 -0.00033 -0.00007
Cu7 -0.00004 0.00158 -0.00252
Cu8 -0.00049 -0.00058 -0.00064
Cu9 -0.00043 0.00128 -0.00006
Cu10 -0.00020 -0.00043 -0.00032
Cu11 -0.00372 0.00872 -0.00770
Cu12 0.00017 0.00003 -0.00077
Cu13 0.00036 0.00054 -0.00002
Cu14 0.00126 -0.00861 0.00105
Cu15 0.00041 -0.00008 -0.00019
Cu16 0.00018 0.00040 -0.00012
Cu17 -0.00021 0.00014 -0.00070
Cu18 -0.00015 0.00026 -0.00042
Cu19 0.07651 -0.01187 0.00016
Cu20 -0.00097 0.00059 -0.00013
Ga1 -0.00196 -0.00038 0.00068
Ga2 -0.00078 -0.00109 -0.00005
Sb1 -0.00111 0.00055 0.00127
Sb2 0.00054 -0.00143 0.00031
Sb3 0.00095 0.00049 -0.00163
Sb4 0.00194 0.00058 -0.00169
Sb5 -0.01869 -0.00526 -0.00577
Sb6 -0.00086 -0.00116 0.00118
Sb7 0.00049 -0.00092 0.00150
Sb8 -0.00218 -0.00042 0.00646
Sb9 0.00104 -0.00040 -0.00017
Sb10 -0.00002 -0.00094 -0.00056
Sb11 0.00083 0.00094 -0.00277
Sb12 -0.00013 -0.00005 0.00146
La1 -0.00059 -0.00028 0.00043
La2 -0.00090 -0.00025 -0.00204
La3 -0.00066 -0.00044 0.00137
La4 -0.00081 0.00050 -0.00016

Cu19 moved by -0.00509 0.01411 0.00000
Si1 0.00063 -0.00254 0.00011
Si2 -0.00109 -0.00047 -0.00097
Si3 -0.00111 -0.00020 0.00047
Si4 0.00059 -0.00115 -0.00041
Si5 0.00313 0.02278 -0.00742
Si6 0.00051 -0.00633 -0.00023
Si7 0.00300 0.00092 0.00137
Si8 0.00011 0.00027 0.00119
Si9 -0.00127 0.00190 0.00012
Si10 -0.01904 0.01766 0.00923
Cu1 -0.00159 0.01440 0.01118
Cu2 0.00035 0.00066 0.00076
Cu3 -0.02107 0.01318 -0.00128
Cu4 0.00144 0.00032 0.00129
Cu5 0.00040 -0.00050 -0.00008
Cu6 0.00008 -0.00016 0.00015
Cu7 0.00059 0.00140 -0.00209
Cu8 -0.00019 -0.00039 -0.00075
Cu9 -0.00152 0.00449 -0.00035
Cu10 -0.00027 -0.00045 -0.00044
Cu11 -0.00902 0.01284 -0.01274
Cu12 0.00025 0.00018 -0.00115
Cu13 -0.00046 0.00029 0.00029
Cu14 0.00913 0.02583 0.00331
Cu15 0.00036 -0.00005 0.00008
Cu16 0.00005 0.00033 -0.00002
Cu17 -0.00103 0.00076 0.00102
Cu18 -0.00001 0.00015 -0.00007
Cu19 0.03708 -0.10333 -0.00046
Cu20 -0.00090 0.00074 -0.00011
Ga1 -0.00208 -0.00172 0.00101
Ga2 -0.00112 -0.00039 -0.00011
Sb1 -0.00026 0.00080 0.00049
Sb2 0.00101 -0.00079 -0.00004
Sb3 0.00107 0.00055 -0.00043
Sb4 0.00144 0.00050 -0.00161
Sb5 -0.00111 -0.00082 -0.00056
Sb6 -0.00080 -0.00098 0.00107
Sb7 0.00012 -0.00094 0.00139
Sb8 0.00098 -0.00071 0.00092
Sb9 0.00152 0.00032 -0.00089
Sb10 0.00182 0.00002 -0.00181
Sb11 0.00083 0.00079 -0.00242
Sb12 -0.00009 0.00005 0.00139
La1 -0.00066 -0.00027 0.00077
La2 -0.00067 -0.00023 -0.00172
La3 -0.00071 -0.00031 0.00122
La4 -0.00040 0.00060 -0.00062

Cu19 moved by 0.00509 -0.01411 0.00000
Si1 -0.00156 0.00201 -0.00073
Si2 0.00359 -0.00058 0.00191
Si3 -0.00132 -0.00031 0.00030
Si4 -0.00051 0.00092 0.00047
Si5 -0.00315 -0.02475 0.00884
Si6 -0.00292 0.00488 0.00063
Si7 -0.00151 0.00050 -0.00131
Si8 0.00032 0.00050 0.00149
Si9 0.00054 -0.00167 -0.00067
Si10 0.01781 -0.01747 -0.00754
Cu1 0.00148 -0.01488 -0.01313
Cu2 -0.00035 0.00046 0.00033
Cu3 0.02277 -0.01408 0.00292
Cu4 0.00131 0.00027 0.00119
Cu5 0.00036 -0.00057 0.00019
Cu6 0.00008 -0.00028 -0.00015
Cu7 -0.00053 0.00024 0.00070
Cu8 -0.00075 0.00005 -0.00069
Cu9 0.00123 -0.00465 -0.00031
Cu10 -0.00011 -0.00035 -0.00042
Cu11 0.00745 -0.01241 0.01144
Cu12 0.00053 -0.00029 -0.00138
Cu13 0.00036 0.00007 0.00067
Cu14 -0.00748 -0.02449 -0.00122
Cu15 0.00035 0.00011 -0.00016
Cu16 0.00019 0.00003 0.00028
Cu17 0.00035 0.00050 -0.00203
Cu18 0.00070 -0.00021 -0.00009
Cu19 -0.03681 0.10308 0.00060
Cu20 -0.00101 0.00039 -0.00022
Ga1 -0.00130 -0.00024 -0.00016
Ga2 -0.00231 -0.00027 0.00108
Sb1 -0.00142 0.00004 0.00172
Sb2 0.00029 0.00031 0.00072
Sb3 0.00172 -0.00024 -0.00144
Sb4 0.00191 0.00069 -0.00150
Sb5 0.00051 0.00244 -0.00184
Sb6 -0.00089 -0.00121 0.00124
Sb7 0.00140 -0.00064 0.00053
Sb8 0.00058 0.00034 0.00007
Sb9 0.00142 -0.00018 -0.00002
Sb10 -0.00141 0.00162 -0.00059
Sb11 0.00040 0.00061 -0.00242
Sb12 0.00002 -0.00010 0.00128
La1 -0.00048 -0.00020 0.00053
La2 -0.00044 0.00046 -0.00159
La3 -0.00058 -0.00061 0.00127
La4 -0.00080 0.00017 -0.00081

Cu19 moved by -0.00105 -0.00039 0.01496
Si1 0.00001 0.00065 0.00006
Si2 0.00434 0.00054 0.00129
Si3 -0.00146 -0.00027 0.00042
Si4 0.00029 0.00015 0.00080
Si5 -0.00117 -0.01395 0.00218
Si6 -0.01062 -0.00501 0.03046
Si7 0.00241 0.00110 0.00076
Si8 0.00041 0.00039 0.00198
Si9 0.00428 0.00180 0.00647
Si10 -0.00945 0.00962 0.00168
Cu1 -0.00108 0.01256 0.00433
Cu2 -0.00026 0.00063 0.00097
Cu3 0.00087 -0.00118 -0.00056
Cu4 0.00135 0.00033 0.00123
Cu5 0.00050 -0.00041 -0.00038
Cu6 0.00006 -0.00019 0.00031
Cu7 -0.00001 -0.00085 0.00093
Cu8 -0.00060 -0.00023 -0.00039
Cu9 -0.00049 -0.00021 -0.00095
Cu10 0.00012 -0.00030 -0.00033
Cu11 0.00649 -0.01024 0.00491
Cu12 0.00114 0.00013 -0.00286
Cu13 0.00099 0.00032 -0.00015
Cu14 0.00100 0.00162 -0.00035
Cu15 0.00045 0.00003 -0.00025
Cu16 0.00024 0.00016 -0.00025
Cu17 -0.00193 0.00191 0.00146
Cu18 0.00113 0.00028 0.00197
Cu19 0.00554 0.00142 -0.08400
Cu20 -0.00116 0.00054 0.00012
Ga1 -0.00188 0.00043 0.00032
Ga2 -0.00039 -0.00137 0.00016
Sb1 -0.00143 -0.00028 0.00153
Sb2 0.00065 0.00055 0.00074
Sb3 0.00109 0.00109 0.00045
Sb4 0.00179 0.00045 -0.00171
Sb5 0.00868 0.00481 0.00309
Sb6 -0.00085 -0.00135 0.00144
Sb7 -0.00072 -0.00059 0.00179
Sb8 -0.00976 -0.00473 0.02151
Sb9 0.00098 -0.00109 -0.00024
Sb10 -0.00068 -0.00035 -0.00006
Sb11 0.00140 0.00099 -0.00249
Sb12 -0.00036 0.00004 0.00142
La1 -0.00056 -0.00026 0.00085
La2 -0.00026 0.00027 -0.00173
La3 -0.00067 -0.00038 0.00078
La4 -0.00041 0.00045 0.00028

Cu19 moved by 0.00105 0.00039 -0.01496
Si1 -0.00092 -0.00117 -0.00059
Si2 -0.00177 -0.00157 -0.00032
Si3 -0.00098 -0.00024 0.00034
Si4 -0.00025 -0.00036 -0.00075
Si5 0.00141 0.01320 -0.00156
Si6 0.00714 0.00315 -0.02766
Si7 -0.00086 0.00033 -0.00074
Si8 0.00002 0.00037 0.00071
Si9 -0.00472 -0.00150 -0.00698
Si10 0.00923 -0.01020 -0.00080
Cu1 0.00097 -0.01274 -0.00564
Cu2 0.00023 0.00050 0.00013
Cu3 -0.00069 0.00109 0.00205
Cu4 0.00140 0.00026 0.00124
Cu5 0.00026 -0.00065 0.00048
Cu6 0.00010 -0.00026 -0.00031
Cu7 0.00007 0.00246 -0.00232
Cu8 -0.00034 -0.00011 -0.00105
Cu9 0.00021 0.00004 0.00030
Cu10 -0.00053 -0.00050 -0.00053
Cu11 -0.00787 0.01045 -0.00559
Cu12 -0.00037 -0.00024 0.00030
Cu13 -0.00110 0.00002 0.00110
Cu14 0.00000 -0.00190 0.00227
Cu15 0.00025 0.00003 0.00016
Cu16 0.00000 0.00021 0.00050
Cu17 0.00123 -0.00061 -0.00246
Cu18 -0.00045 -0.00035 -0.00212
Cu19 -0.00408 -0.00118 0.08447
Cu20 -0.00077 0.00058 -0.00046
Ga1 -0.00150 -0.00237 0.00052
Ga2 -0.00303 0.00069 0.00081
Sb1 -0.00025 0.00113 0.00066
Sb2 0.00066 -0.00104 -0.00002
Sb3 0.00173 -0.00078 -0.00234
Sb4 0.00155 0.00074 -0.00139
Sb5 -0.00976 -0.00333 -0.00574
Sb6 -0.00083 -0.00084 0.00087
Sb7 0.00224 -0.00100 0.00013
Sb8 0.01204 0.00464 -0.02249
Sb9 0.00198 0.00125 -0.00070
Sb10 0.00109 0.00197 -0.00234
Sb11 -0.00017 0.00041 -0.00233
Sb12 0.00028 -0.00009 0.00124
La1 -0.00058 -0.00021 0.00045
La2 -0.00085 -0.00005 -0.00157
La3 -0.00062 -0.00054 0.00169
La4 -0.00079 0.00032 -0.00165

Cu20 moved by 0.01500 0.00000 0.00001
Si1 0.00221 -0.00115 -0.00211
Si2 0.00116 0.00035 0.00029
Si3 -0.00137 -0.00025 0.00029
Si4 0.00048 -0.00009 0.00080
Si5 0.00048 0.00038 0.00081
Si6 -0.00084 0.00039 -0.00032
Si7 0.00252 0.00115 -0.00707
Si8 0.00025 0.00031 0.00164
Si9 -0.00016 0.00011 -0.00052
Si10 0.00017 -0.00071 0.00000
Cu1 0.00005 0.00018 -0.00064
Cu2 0.00002 0.00061 0.00065
Cu3 0.00022 0.00000 0.00071
Cu4 0.00144 0.00035 0.00099
Cu5 0.00039 -0.00043 -0.00006
Cu6 0.00017 -0.00014 0.00011
Cu7 0.00005 0.00053 -0.00057
Cu8 0.00250 -0.00806 0.00625
Cu9 -0.00016 -0.00016 0.00023
Cu10 -0.00008 -0.00147 -0.00009
Cu11 -0.00056 -0.00021 -0.00042
Cu12 0.00099 -0.00049 -0.00234
Cu13 0.00004 0.00011 0.00045
Cu14 0.00063 -0.00018 0.00069
Cu15 0.00032 -0.00002 -0.00015
Cu16 0.00013 0.00013 0.00020
Cu17 0.01106 0.00552 0.01088
Cu18 -0.00124 -0.00518 -0.00344
Cu19 0.00015 -0.00004 -0.00007
Cu20 -0.06178 0.02060 -0.00535
Ga1 -0.00161 -0.00104 0.00042
Ga2 -0.00186 -0.00038 0.00054
Sb1 0.00205 0.00793 0.00366
Sb2 0.00054 -0.00024 0.00035
Sb3 0.00136 0.00012 -0.00098
Sb4 0.01343 -0.01117 -0.01281
Sb5 0.00019 0.00118 -0.00112
Sb6 0.00008 -0.00096 0.00049
Sb7 0.02383 -0.00791 0.00495
Sb8 0.00077 -0.00028 0.00059
Sb9 0.00141 0.00018 -0.00034
Sb10 0.00034 0.00079 -0.00142
Sb11 -0.00027 -0.00057 -0.00200
Sb12 0.00025 -0.00009 0.00194
La1 0.00246 -0.00015 0.00595
La2 -0.00051 0.00000 -0.00194
La3 -0.00118 -0.00007 0.00074
La4 -0.00053 0.00053 -0.00086

Cu20 moved by -0.01500 0.00000 -0.00001
Si1 -0.00309 0.00066 0.00156
Si2 0.00134 -0.00137 0.00061
Si3 -0.00105 -0.00026 0.00049
Si4 -0.00046 -0.00012 -0.00076
Si5 -0.00020 -0.00075 -0.00014
Si6 -0.00159 -0.00187 0.00083
Si7 -0.00115 0.00021 0.00704
Si8 0.00019 0.00045 0.00105
Si9 -0.00058 0.00007 0.00004
Si10 -0.00014 -0.00015 0.00092
Cu1 -0.00019 0.00016 -0.00052
Cu2 -0.00003 0.00052 0.00046
Cu3 0.00013 -0.00021 0.00081
Cu4 0.00131 0.00024 0.00148
Cu5 0.00036 -0.00063 0.00016
Cu6 -0.00002 -0.00030 -0.00010
Cu7 -0.00003 0.00116 -0.00088
Cu8 -0.00343 0.00792 -0.00785
Cu9 -0.00014 -0.00001 -0.00089
Cu10 -0.00032 0.00066 -0.00079
Cu11 -0.00051 -0.00001 -0.00011
Cu12 -0.00024 0.00043 -0.00015
Cu13 -0.00014 0.00022 0.00054
Cu14 0.00041 0.00012 0.00126
Cu15 0.00038 0.00008 0.00007
Cu16 0.00012 0.00022 0.00006
Cu17 -0.01227 -0.00455 -0.01269
Cu18 0.00184 0.00522 0.00335
Cu19 0.00012 -0.00016 0.00032
Cu20 0.05928 -0.01984 0.00522
Ga1 -0.00177 -0.00090 0.00045
Ga2 -0.00157 -0.00030 0.00046
Sb1 -0.00359 -0.00675 -0.00142
Sb2 0.00077 -0.00026 0.00037
Sb3 0.00143 0.00019 -0.00091
Sb4 -0.01049 0.01306 0.01019
Sb5 -0.00091 0.00042 -0.00130
Sb6 -0.00177 -0.00121 0.00180
Sb7 -0.02075 0.00552 -0.00290
Sb8 0.00086 -0.00005 0.00032
Sb9 0.00152 -0.00004 -0.00056
Sb10 0.00008 0.00084 -0.00098
Sb11 0.00160 0.00205 -0.00291
Sb12 -0.00034 0.00003 0.00072
La1 -0.00359 -0.00030 -0.00448
La2 -0.00060 0.00022 -0.00137
La3 -0.00009 -0.00086 0.00173
La4 -0.00067 0.00023 -0.00060

Cu20 moved by -0.00509 0.01411 0.00000
Si1 -0.00124 0.00026 -0.00061
Si2 0.00158 -0.00211 0.00079
Si3 -0.00169 -0.00011 0.00027
Si4 0.00035 0.00038 -0.00117
Si5 -0.00002 -0.00043 -0.00015
Si6 -0.00079 0.00013 0.00098
Si7 0.00102 0.00087 0.00001
Si8 0.00032 0.00043 0.00134
Si9 -0.00090 0.00015 0.00088
Si10 0.00018 -0.00016 0.00058
Cu1 -0.00014 0.00043 -0.00066
Cu2 -0.00003 0.00064 0.00051
Cu3 0.00007 -0.00007 0.00075
Cu4 0.00149 0.00031 0.00169
Cu5 0.00042 -0.00056 0.00005
Cu6 0.00010 -0.00020 -0.00002
Cu7 0.00005 0.00047 -0.00049
Cu8 -0.01104 0.01565 -0.01597
Cu9 -0.00017 -0.00007 -0.00045
Cu10 -0.00105 0.00220 -0.00011
Cu11 -0.00057 -0.00013 -0.00027
Cu12 0.00038 -0.00048 -0.00101
Cu13 -0.00006 0.00023 0.00049
Cu14 0.00043 0.00026 0.00096
Cu15 0.00031 0.00004 0.00006
Cu16 0.00010 0.00019 0.00014
Cu17 0.00055 -0.00061 -0.00026
Cu18 -0.00251 0.01849 0.01494
Cu19 0.00011 0.00005 0.00017
Cu20 0.03862 -0.09187 -0.00328
Ga1 -0.00179 -0.00093 0.00053
Ga2 -0.00169 -0.00017 0.00045
Sb1 0.00986 0.01483 0.00383
Sb2 0.00085 -0.00029 0.00040
Sb3 0.00132 0.00018 -0.00076
Sb4 -0.01878 0.01834 0.01538
Sb5 -0.00026 0.00059 -0.00136
Sb6 -0.00049 -0.00002 0.00075
Sb7 -0.01714 0.00403 -0.00162
Sb8 0.00057 -0.00009 0.00032
Sb9 0.00144 0.00008 -0.00059
Sb10 0.00034 0.00095 -0.00089
Sb11 0.00269 0.01861 -0.01695
Sb12 -0.00037 0.00036 0.00130
La1 -0.00091 -0.00091 0.00053
La2 -0.00050 0.00008 -0.00162
La3 -0.00041 -0.00037 0.00097
La4 -0.00058 0.00036 -0.00084

Cu20 moved by 0.00509 -0.01411 0.00000
Si1 0.00035 -0.00079 0.00012
Si2 0.00092 0.00109 0.00008
Si3 -0.00073 -0.00040 0.00051
Si4 -0.00033 -0.00054 0.00117
Si5 0.00030 0.00005 0.00083
Si6 -0.00166 -0.00162 -0.00044
Si7 0.00045 0.00050 0.00016
Si8 0.00011 0.00033 0.00134
Si9 0.00018 0.00000 -0.00139
Si10 -0.00014 -0.00068 0.00033
Cu1 0.00000 -0.00009 -0.00050
Cu2 0.00002 0.00050 0.00060
Cu3 0.00028 -0.00015 0.00074
Cu4 0.00125 0.00029 0.00078
Cu5 0.00033 -0.00051 0.00005
Cu6 0.00006 -0.00024 0.00003
Cu7 -0.00004 0.00118 -0.00096
Cu8 0.00949 -0.01513 0.01360
Cu9 -0.00013 -0.00010 -0.00020
Cu10 0.00065 -0.00299 -0.00074
Cu11 -0.00050 -0.00009 -0.00026
Cu12 0.00036 0.00036 -0.00148
Cu13 -0.00003 0.00010 0.00049
Cu14 0.00061 -0.00031 0.00100
Cu15 0.00039 0.00002 -0.00013
Cu16 0.00015 0.00017 0.00012
Cu17 -0.00110 0.00192 -0.00069
Cu18 0.00333 -0.01964 -0.01609
Cu19 0.00017 -0.00024 0.00007
Cu20 -0.04045 0.09269 0.00256
Ga1 -0.00159 -0.00102 0.00034
Ga2 -0.00174 -0.00051 0.00054
Sb1 -0.01093 -0.01320 -0.00152
Sb2 0.00046 -0.00020 0.00031
Sb3 0.00147 0.00013 -0.00113
Sb4 0.02099 -0.01612 -0.01749
Sb5 -0.00047 0.00100 -0.00106
Sb6 -0.00121 -0.00217 0.00155
Sb7 0.01963 -0.00587 0.00363
Sb8 0.00105 -0.00024 0.00059
Sb9 0.00150 0.00007 -0.00032
Sb10 0.00007 0.00067 -0.00150
Sb11 -0.00147 -0.01825 0.01300
Sb12 0.00029 -0.00041 0.00135
La1 -0.00021 0.00045 0.00078
La2 -0.00061 0.00014 -0.00167
La3 -0.00087 -0.00056 0.00152
La4 -0.00062 0.00040 -0.00061

Cu20 moved by -0.00105 -0.00039 0.01496
Si1 -0.00045 -0.00113 0.00269
Si2 0.00160 -0.00045 0.00044
Si3 -0.00133 -0.00014 0.00055
Si4 -0.00013 -0.00044 0.00083
Si5 0.00049 -0.00015 0.00062
Si6 -0.00074 0.00027 0.00069
Si7 -0.01154 -0.00407 0.03202
Si8 0.00028 0.00033 0.00131
Si9 -0.00080 0.00013 0.00029
Si10 0.00020 -0.00024 0.00018
Cu1 -0.00015 -0.00002 -0.00016
Cu2 0.00009 0.00051 0.00041
Cu3 0.00030 -0.00008 0.00071
Cu4 0.00113 0.00071 0.00158
Cu5 0.00032 -0.00058 -0.00009
Cu6 0.00009 -0.00023 0.00030
Cu7 -0.00014 0.00054 -0.00076
Cu8 0.00783 -0.01226 0.00556
Cu9 -0.00023 -0.00017 -0.00044
Cu10 0.00049 -0.00051 -0.00183
Cu11 -0.00081 -0.00005 0.00000
Cu12 0.00046 -0.00017 -0.00144
Cu13 -0.00015 0.00026 0.00040
Cu14 0.00086 0.00014 -0.00006
Cu15 0.00028 -0.00001 0.00007
Cu16 0.00018 0.00020 0.00026
Cu17 0.01336 0.00591 0.00881
Cu18 -0.00197 0.01542 0.00724
Cu19 0.00010 -0.00007 0.00043
Cu20 -0.00219 -0.00331 -0.08907
Ga1 -0.00164 -0.00091 0.00042
Ga2 -0.00167 -0.00041 0.00047
Sb1 -0.00055 0.00055 0.00007
Sb2 0.00072 -0.00041 0.00056
Sb3 0.00141 0.00028 -0.00085
Sb4 -0.00939 0.00876 0.00980
Sb5 -0.00092 0.00075 -0.00130
Sb6 -0.00187 -0.00163 0.00369
Sb7 0.00207 -0.00003 -0.00065
Sb8 0.00103 0.00003 0.00068
Sb9 0.00149 -0.00011 -0.00036
Sb10 0.00068 0.00086 -0.00209
Sb11 -0.00245 -0.01057 0.00776
Sb12 0.00070 0.00005 0.00157
La1 0.00436 0.00261 0.01036
La2 -0.00085 0.00027 -0.00218
La3 -0.00004 -0.00065 0.00182
La4 -0.00051 0.00023 -0.00131

Cu20 moved by 0.00105 0.00039 -0.01496
Si1 -0.00040 0.00061 -0.00323
Si2 0.00089 -0.00058 0.00045
Si3 -0.00110 -0.00036 0.00022
Si4 0.00017 0.00025 -0.00083
Si5 -0.00023 -0.00024 0.00007
Si6 -0.00172 -0.00174 -0.00016
Si7 0.01368 0.00570 -0.03499
Si8 0.00016 0.00043 0.00136
Si9 0.00009 0.00006 -0.00082
Si10 -0.00019 -0.00061 0.00074
Cu1 0.00002 0.00036 -0.00100
Cu2 -0.00010 0.00062 0.00070
Cu3 0.00005 -0.00014 0.00080
Cu4 0.00161 -0.00008 0.00093
Cu5 0.00043 -0.00049 0.00020
Cu6 0.00007 -0.00022 -0.00029
Cu7 0.00018 0.00112 -0.00069
Cu8 -0.00910 0.01242 -0.00716
Cu9 -0.00006 0.00000 -0.00023
Cu10 -0.00086 -0.00029 0.00094
Cu11 -0.00025 -0.00017 -0.00053
Cu12 0.00032 0.00007 -0.00106
Cu13 0.00005 0.00007 0.00059
Cu14 0.00019 -0.00019 0.00203
Cu15 0.00042 0.00006 -0.00014
Cu16 0.00007 0.00016 0.00000
Cu17 -0.01462 -0.00486 -0.01023
Cu18 0.00277 -0.01611 -0.00756
Cu19 0.00018 -0.00013 -0.00017
Cu20 0.00078 0.00468 0.09154
Ga1 -0.00174 -0.00103 0.00045
Ga2 -0.00175 -0.00027 0.00053
Sb1 -0.00117 0.00023 0.00210
Sb2 0.00061 -0.00008 0.00017
Sb3 0.00138 0.00003 -0.00103
Sb4 0.01228 -0.00705 -0.01267
Sb5 0.00017 0.00085 -0.00113
Sb6 0.00016 -0.00054 -0.00139
Sb7 -0.00062 -0.00154 0.00252
Sb8 0.00060 -0.00035 0.00023
Sb9 0.00144 0.00026 -0.00055
Sb10 -0.00027 0.00076 -0.00031
Sb11 0.00367 0.01122 -0.01221
Sb12 -0.00080 -0.00012 0.00111
La1 -0.00527 -0.00299 -0.00870
La2 -0.00026 -0.00005 -0.00112
La3 -0.00125 -0.00028 0.00068
La4 -0.00068 0.00053 -0.00014

Ga1 moved by 0.01500 0.00000 0.00001
Si1 -0.00035 -0.00002 0.00030
Si2 0.00131 -0.00027 0.00013
Si3 -0.00124 -0.00032 0.00256
Si4 0.00025 -0.00021 -0.00063
Si5 0.00080 -0.00011 0.00067
Si6 -0.00094 -0.00117 0.00061
Si7 0.00073 0.00058 -0.00012
Si8 0.00002 0.00026 0.00134
Si9 -0.00028 0.00013 -0.00007
Si10 0.00039 0.00002 -0.00004
Cu1 -0.00117 0.00174 -0.00062
Cu2 0.03135 0.01082 -0.01103
Cu3 0.00021 -0.00026 0.00108
Cu4 0.00148 0.00025 0.00131
Cu5 -0.00071 -0.00102 0.00027
Cu6 0.02791 0.00873 0.03259
Cu7 -0.00022 0.00082 -0.00069
Cu8 -0.00069 -0.00029 -0.00053
Cu9 -0.00104 0.00033 0.00100
Cu10 -0.00022 -0.00043 -0.00045
Cu11 -0.00318 -0.00061 0.00083
Cu12 0.00034 -0.00001 -0.00115
Cu13 0.00112 0.00239 0.00151
Cu14 0.00063 -0.00034 0.00153
Cu15 0.00020 0.00001 -0.00007
Cu16 -0.00102 0.00063 0.00009
Cu17 -0.00024 0.00070 -0.00051
Cu18 0.00033 -0.00001 0.00011
Cu19 0.00040 -0.00042 -0.00007
Cu20 -0.00088 0.00049 -0.00011
Ga1 -0.10407 -0.00725 -0.03561
Ga2 -0.00058 -0.00354 -0.00046
Sb1 -0.00059 0.00028 0.00100
Sb2 0.01920 -0.01802 0.01838
Sb3 0.02344 0.00381 -0.00146
Sb4 0.00172 0.00058 -0.00168
Sb5 0.00354 -0.00123 -0.00288
Sb6 -0.00127 -0.00077 0.00111
Sb7 0.00074 -0.00052 0.00112
Sb8 -0.00191 0.00137 0.00336
Sb9 0.00233 0.00477 0.00159
Sb10 0.00228 0.00445 -0.00339
Sb11 0.00061 0.00071 -0.00240
Sb12 0.00029 -0.00041 0.00132
La1 -0.00034 -0.00022 0.00035
La2 0.00133 -0.00692 -0.01057
La3 -0.00063 -0.00037 0.00121
La4 -0.00135 0.00088 -0.00080

Ga1 moved by -0.01500 0.00000 -0.00001
Si1 -0.00053 -0.00049 -0.00081
Si2 0.00118 -0.00076 0.00078
Si3 -0.00115 -0.00018 -0.00182
Si4 -0.00022 0.00000 0.00067
Si5 -0.00053 -0.00027 0.00001
Si6 -0.00148 -0.00030 -0.00008
Si7 0.00076 0.00081 0.00013
Si8 0.00042 0.00051 0.00135
Si9 -0.00045 0.00005 -0.00041
Si10 -0.00034 -0.00086 0.00095
Cu1 0.00111 -0.00139 -0.00058
Cu2 -0.03319 -0.01052 0.01304
Cu3 0.00013 0.00004 0.00044
Cu4 0.00126 0.00034 0.00117
Cu5 0.00145 -0.00004 -0.00018
Cu6 -0.02857 -0.00969 -0.03422
Cu7 0.00024 0.00081 -0.00074
Cu8 -0.00025 -0.00005 -0.00091
Cu9 0.00075 -0.00050 -0.00164
Cu10 -0.00017 -0.00037 -0.00043
Cu11 0.00214 0.00040 -0.00134
Cu12 0.00044 -0.00009 -0.00137
Cu13 -0.00122 -0.00201 -0.00050
Cu14 0.00041 0.00029 0.00041
Cu15 0.00050 0.00003 -0.00003
Cu16 0.00128 -0.00026 0.00015
Cu17 -0.00046 0.00056 -0.00055
Cu18 0.00036 -0.00005 -0.00026
Cu19 -0.00014 0.00021 0.00029
Cu20 -0.00103 0.00064 -0.00022
Ga1 0.10217 0.00744 0.03703
Ga2 -0.00285 0.00286 0.00150
Sb1 -0.00106 0.00056 0.00122
Sb2 -0.01762 0.01670 -0.01692
Sb3 -0.01971 -0.00305 -0.00082
Sb4 0.00163 0.00062 -0.00144
Sb5 -0.00420 0.00290 0.00053
Sb6 -0.00042 -0.00142 0.00118
Sb7 0.00078 -0.00105 0.00079
Sb8 0.00341 -0.00197 -0.00260
Sb9 0.00064 -0.00466 -0.00253
Sb10 -0.00189 -0.00284 0.00101
Sb11 0.00061 0.00070 -0.00244
Sb12 -0.00036 0.00035 0.00133
La1 -0.00079 -0.00024 0.00095
La2 -0.00251 0.00701 0.00714
La3 -0.00065 -0.00055 0.00128
La4 0.00009 -0.00022 -0.00055

Ga1 moved by -0.00509 0.01411 0.00000
Si1 -0.00037 0.00023 -0.00040
Si2 0.00112 -0.00077 0.00067
Si3 -0.00143 -0.00029 0.00038
Si4 0.00000 0.00022 0.00051
Si5 -0.00020 0.00056 0.00058
Si6 -0.00154 -0.00071 0.00038
Si7 0.00087 0.00084 -0.00036
Si8 0.00034 0.00071 0.00125
Si9 -0.00053 0.00011 -0.00078
Si10 0.00044 -0.00105 0.00022
Cu1 0.00117 -0.00497 -0.00013
Cu2 0.00022 -0.00237 0.00044
Cu3 0.00014 -0.00013 0.00072
Cu4 0.00137 0.00027 0.00112
Cu5 0.00004 -0.00051 0.00010
Cu6 -0.00004 -0.00099 -0.00073
Cu7 0.00023 0.00069 -0.00044
Cu8 -0.00032 0.00001 -0.00052
Cu9 0.00069 -0.00006 -0.00160
Cu10 -0.00027 -0.00027 -0.00045
Cu11 0.00035 -0.00137 -0.00026
Cu12 0.00035 -0.00005 -0.00135
Cu13 0.00014 0.00037 0.00081
Cu14 0.00006 0.00107 0.00094
Cu15 0.00080 0.00028 0.00002
Cu16 0.00015 -0.00036 0.00070
Cu17 -0.00050 0.00052 -0.00074
Cu18 0.00029 -0.00011 -0.00020
Cu19 -0.00051 -0.00093 0.00146
Cu20 -0.00105 0.00061 -0.00014
Ga1 0.02524 -0.07559 0.00257
Ga2 -0.00457 0.00876 0.00071
Sb1 -0.00078 0.00060 0.00131
Sb2 -0.02370 0.01948 -0.01917
Sb3 -0.00040 -0.00057 -0.00166
Sb4 0.00165 0.00044 -0.00170
Sb5 -0.00026 0.00005 0.00006
Sb6 -0.00044 -0.00162 0.00118
Sb7 0.00082 -0.00082 0.00091
Sb8 0.00591 0.03335 0.01921
Sb9 0.00364 0.00089 0.00000
Sb10 -0.00073 0.00395 -0.00238
Sb11 0.00062 0.00071 -0.00235
Sb12 -0.00045 0.00062 0.00121
La1 -0.00069 -0.00028 0.00079
La2 -0.00778 0.00650 0.01057
La3 -0.00050 -0.00044 0.00109
La4 0.00042 0.01243 -0.01455

Ga1 moved by 0.00509 -0.01411 0.00000
Si1 -0.00051 -0.00075 -0.00011
Si2 0.00137 -0.00026 0.00024
Si3 -0.00097 -0.00021 0.00043
Si4 0.00002 -0.00042 -0.00047
Si5 0.00049 -0.00095 0.00007
Si6 -0.00089 -0.00075 0.00014
Si7 0.00062 0.00056 0.00037
Si8 0.00010 0.00006 0.00144
Si9 -0.00021 0.00007 0.00028
Si10 -0.00039 0.00020 0.00070
Cu1 -0.00125 0.00534 -0.00124
Cu2 0.00011 0.00361 0.00057
Cu3 0.00022 -0.00009 0.00078
Cu4 0.00137 0.00032 0.00136
Cu5 0.00071 -0.00055 -0.00001
Cu6 0.00054 0.00065 0.00109
Cu7 -0.00021 0.00095 -0.00100
Cu8 -0.00062 -0.00035 -0.00091
Cu9 -0.00098 -0.00013 0.00098
Cu10 -0.00011 -0.00053 -0.00044
Cu11 -0.00135 0.00115 -0.00028
Cu12 0.00044 -0.00006 -0.00117
Cu13 -0.00025 -0.00004 0.00019
Cu14 0.00098 -0.00112 0.00100
Cu15 -0.00010 -0.00023 -0.00011
Cu16 0.00011 0.00072 -0.00046
Cu17 -0.00020 0.00074 -0.00031
Cu18 0.00040 0.00004 0.00006
Cu19 0.00078 0.00075 -0.00118
Cu20 -0.00087 0.00052 -0.00020
Ga1 -0.03086 0.07276 -0.00364
Ga2 0.00109 -0.00944 0.00031
Sb1 -0.00088 0.00024 0.00091
Sb2 0.02618 -0.02091 0.02124
Sb3 0.00307 0.00084 -0.00021
Sb4 0.00170 0.00076 -0.00140
Sb5 -0.00049 0.00155 -0.00247
Sb6 -0.00126 -0.00056 0.00111
Sb7 0.00070 -0.00075 0.00101
Sb8 -0.00404 -0.03216 -0.01701
Sb9 -0.00068 -0.00074 -0.00091
Sb10 0.00108 -0.00236 -0.00001
Sb11 0.00060 0.00069 -0.00249
Sb12 0.00037 -0.00068 0.00145
La1 -0.00046 -0.00019 0.00050
La2 0.00688 -0.00639 -0.01425
La3 -0.00079 -0.00049 0.00139
La4 -0.00156 -0.01141 0.01265

Ga1 moved by -0.00105 -0.00039 0.01496
Si1 -0.00029 -0.00098 -0.00031
Si2 0.00129 -0.00064 0.00031
Si3 0.00001 0.00005 0.00655
Si4 -0.00047 -0.00030 0.00043
Si5 0.00015 -0.00010 0.00109
Si6 -0.00121 0.00000 -0.00004
Si7 0.00080 0.00086 0.00033
Si8 0.00050 0.00054 0.00201
Si9 -0.00073 0.00004 -0.00028
Si10 0.00054 -0.00027 0.00125
Cu1 -0.00546 -0.00140 0.02295
Cu2 -0.01149 -0.00341 0.00256
Cu3 0.00058 0.00015 0.00157
Cu4 0.00142 0.00020 0.00151
Cu5 0.00051 -0.00022 -0.00013
Cu6 0.03028 0.01041 0.03022
Cu7 0.00000 0.00085 -0.00070
Cu8 -0.00027 -0.00006 -0.00068
Cu9 0.00049 -0.00054 -0.00071
Cu10 -0.00008 -0.00048 -0.00039
Cu11 -0.00098 -0.00007 -0.00016
Cu12 0.00039 -0.00011 -0.00139
Cu13 -0.00018 0.00002 0.00027
Cu14 0.00075 -0.00015 0.00212
Cu15 0.00040 -0.00026 0.00010
Cu16 0.00066 0.00019 0.00045
Cu17 -0.00040 0.00057 -0.00037
Cu18 0.00047 0.00007 0.00016
Cu19 -0.00012 0.00049 0.00002
Cu20 -0.00098 0.00067 -0.00019
Ga1 -0.02984 -0.00783 -0.12600
Ga2 -0.00275 -0.00083 -0.00131
Sb1 -0.00089 0.00051 0.00121
Sb2 0.02441 -0.02064 0.01740
Sb3 -0.00187 -0.00176 -0.00154
Sb4 0.00191 0.00061 -0.00109
Sb5 -0.00402 0.00269 0.00030
Sb6 -0.00043 -0.00100 0.00064
Sb7 0.00082 -0.00077 0.00083
Sb8 0.00559 0.02921 0.01623
Sb9 0.00209 0.00108 -0.00200
Sb10 -0.00001 -0.00300 0.00110
Sb11 0.00051 0.00066 -0.00239
Sb12 -0.00024 -0.00003 0.00135
La1 -0.00060 -0.00010 0.00028
La2 -0.00884 0.01089 0.01161
La3 -0.00054 -0.00054 0.00109
La4 -0.00186 -0.01529 0.01373

Ga1 moved by 0.00105 0.00039 -0.01496
Si1 -0.00058 0.00044 -0.00020
Si2 0.00120 -0.00038 0.00060
Si3 -0.00242 -0.00055 -0.00580
Si4 0.00048 0.00010 -0.00040
Si5 0.00012 -0.00026 -0.00036
Si6 -0.00123 -0.00145 0.00057
Si7 0.00070 0.00053 -0.00032
Si8 -0.00008 0.00021 0.00067
Si9 -0.00001 0.00012 -0.00022
Si10 -0.00049 -0.00058 -0.00031
Cu1 0.00499 0.00165 -0.02233
Cu2 0.01129 0.00448 -0.00156
Cu3 -0.00022 -0.00037 -0.00002
Cu4 0.00133 0.00039 0.00097
Cu5 0.00025 -0.00084 0.00020
Cu6 -0.03172 -0.01139 -0.03130
Cu7 0.00001 0.00079 -0.00074
Cu8 -0.00067 -0.00027 -0.00075
Cu9 -0.00077 0.00034 0.00011
Cu10 -0.00030 -0.00033 -0.00049
Cu11 -0.00005 -0.00015 -0.00036
Cu12 0.00040 0.00001 -0.00113
Cu13 0.00007 0.00030 0.00072
Cu14 0.00028 0.00010 -0.00018
Cu15 0.00030 0.00031 -0.00019
Cu16 -0.00042 0.00016 -0.00020
Cu17 -0.00030 0.00068 -0.00067
Cu18 0.00022 -0.00013 -0.00030
Cu19 0.00038 -0.00066 0.00027
Cu20 -0.00094 0.00046 -0.00015
Ga1 0.02762 0.00630 0.12657
Ga2 -0.00069 0.00014 0.00233
Sb1 -0.00076 0.00034 0.00100
Sb2 -0.02251 0.01954 -0.01649
Sb3 0.00473 0.00209 -0.00036
Sb4 0.00144 0.00057 -0.00202
Sb5 0.00327 -0.00104 -0.00269
Sb6 -0.00125 -0.00118 0.00165
Sb7 0.00070 -0.00080 0.00109
Sb8 -0.00391 -0.02882 -0.01522
Sb9 0.00092 -0.00089 0.00110
Sb10 0.00040 0.00456 -0.00350
Sb11 0.00070 0.00074 -0.00246
Sb12 0.00018 -0.00002 0.00131
La1 -0.00054 -0.00037 0.00101
La2 0.00800 -0.01109 -0.01530
La3 -0.00074 -0.00038 0.00140
La4 0.00063 0.01659 -0.01556

Ga2 moved by 0.01500 0.00000 0.00001
Si1 -0.00022 -0.00067 0.00003
Si2 0.00127 -0.00074 0.00026
Si3 -0.00122 -0.00040 0.00037
Si4 0.00001 0.00010 0.00031
Si5 0.00043 0.00021 -0.00010
Si6 -0.00111 -0.00038 0.00078
Si7 0.00087 0.00088 -0.00037
Si8 0.00036 0.00048 0.00299
Si9 -0.00014 -0.00012 -0.00086
Si10 0.00083 -0.00048 0.00081
Cu1 -0.00280 -0.00054 0.00064
Cu2 0.00134 0.00264 0.00155
Cu3 0.00022 -0.00029 0.00120
Cu4 0.00143 0.00037 0.00121
Cu5 0.00022 -0.00053 0.00004
Cu6 -0.00106 0.00007 0.00011
Cu7 0.00009 0.00092 -0.00074
Cu8 -0.00046 -0.00012 -0.00058
Cu9 0.00018 -0.00050 -0.00039
Cu10 -0.00011 -0.00041 -0.00041
Cu11 -0.00181 0.00137 0.00006
Cu12 0.00046 -0.00002 -0.00130
Cu13 0.03131 0.01116 -0.01154
Cu14 0.00052 -0.00018 0.00123
Cu15 -0.00069 -0.00041 0.00022
Cu16 0.02516 0.00921 0.03122
Cu17 -0.00047 0.00058 -0.00046
Cu18 0.00014 -0.00014 0.00014
Cu19 -0.00079 0.00020 0.00139
Cu20 -0.00110 0.00054 -0.00014
Ga1 -0.00056 -0.00357 -0.00057
Ga2 -0.10104 -0.00886 -0.03116
Sb1 -0.00091 0.00056 0.00137
Sb2 -0.00195 0.00260 0.00386
Sb3 0.00226 0.00456 0.00096
Sb4 0.00164 0.00065 -0.00146
Sb5 0.00170 0.00423 -0.00303
Sb6 -0.00056 -0.00135 0.00108
Sb7 0.00103 -0.00095 0.00095
Sb8 0.01854 -0.01676 0.01620
Sb9 0.02334 0.00359 -0.00068
Sb10 0.00418 -0.00134 -0.00323
Sb11 0.00068 0.00070 -0.00278
Sb12 -0.00043 0.00009 0.00148
La1 -0.00051 -0.00014 0.00061
La2 -0.00120 0.00081 -0.00214
La3 -0.00052 -0.00032 0.00117
La4 0.00144 -0.00728 -0.01032

Ga2 moved by -0.01500 0.00000 -0.00001
Si1 -0.00065 0.00015 -0.00053
Si2 0.00121 -0.00028 0.00065
Si3 -0.00120 -0.00011 0.00041
Si4 0.00002 -0.00031 -0.00027
Si5 -0.00015 -0.00057 0.00078
Si6 -0.00132 -0.00108 -0.00027
Si7 0.00063 0.00051 0.00037
Si8 0.00010 0.00028 -0.00035
Si9 -0.00060 0.00031 0.00038
Si10 -0.00080 -0.00037 0.00011
Cu1 0.00268 0.00089 -0.00176
Cu2 -0.00135 -0.00145 -0.00042
Cu3 0.00013 0.00007 0.00030
Cu4 0.00132 0.00022 0.00127
Cu5 0.00053 -0.00055 0.00004
Cu6 0.00123 -0.00049 -0.00012
Cu7 -0.00007 0.00071 -0.00070
Cu8 -0.00048 -0.00022 -0.00087
Cu9 -0.00049 0.00032 -0.00029
Cu10 -0.00027 -0.00040 -0.00048
Cu11 0.00082 -0.00157 -0.00064
Cu12 0.00032 -0.00008 -0.00122
Cu13 -0.03321 -0.01174 0.01345
Cu14 0.00051 0.00012 0.00073
Cu15 0.00138 0.00046 -0.00032
Cu16 -0.02559 -0.00936 -0.03246
Cu17 -0.00023 0.00068 -0.00059
Cu18 0.00055 0.00008 -0.00028
Cu19 0.00107 -0.00039 -0.00113
Cu20 -0.00081 0.00059 -0.00020
Ga1 -0.00282 0.00163 0.00148
Ga2 0.09898 0.01038 0.03259
Sb1 -0.00073 0.00029 0.00085
Sb2 0.00313 -0.00337 -0.00329
Sb3 0.00056 -0.00427 -0.00287
Sb4 0.00171 0.00054 -0.00165
Sb5 -0.00244 -0.00264 0.00062
Sb6 -0.00113 -0.00084 0.00122
Sb7 0.00049 -0.00062 0.00097
Sb8 -0.01666 0.01563 -0.01460
Sb9 -0.01948 -0.00303 -0.00058
Sb10 -0.00370 0.00302 0.00090
Sb11 0.00055 0.00071 -0.00207
Sb12 0.00035 -0.00014 0.00118
La1 -0.00063 -0.00032 0.00068
La2 0.00004 -0.00068 -0.00107
La3 -0.00076 -0.00061 0.00133
La4 -0.00271 0.00790 0.00872

Ga2 moved by -0.00509 0.01411 0.00000
Si1 -0.00063 -0.00029 -0.00009
Si2 0.00134 -0.00024 0.00021
Si3 -0.00119 0.00023 0.00032
Si4 -0.00009 -0.00016 -0.00054
Si5 0.00051 -0.00089 0.00007
Si6 -0.00110 -0.00007 0.00013
Si7 0.00060 0.00041 0.00024
Si8 0.00004 0.00037 0.00157
Si9 -0.00040 0.00050 0.00036
Si10 -0.00037 0.00014 0.00083
Cu1 0.00117 -0.00092 -0.00088
Cu2 0.00013 0.00084 0.00086
Cu3 -0.00025 0.00107 0.00103
Cu4 0.00137 0.00032 0.00131
Cu5 0.00074 -0.00037 0.00002
Cu6 0.00012 -0.00072 0.00032
Cu7 -0.00011 0.00069 -0.00096
Cu8 -0.00056 -0.00034 -0.00090
Cu9 -0.00078 -0.00074 0.00094
Cu10 -0.00026 -0.00033 -0.00045
Cu11 0.00073 -0.00501 -0.00070
Cu12 0.00049 -0.00019 -0.00122
Cu13 0.00176 -0.00251 -0.00002
Cu14 0.00055 0.00003 0.00085
Cu15 -0.00012 0.00004 -0.00017
Cu16 0.00107 -0.00002 0.00030
Cu17 -0.00021 0.00044 -0.00030
Cu18 0.00045 0.00011 0.00003
Cu19 0.00117 -0.00001 -0.00121
Cu20 -0.00094 0.00073 -0.00025
Ga1 -0.00511 0.00791 0.00033
Ga2 0.02200 -0.07392 -0.00349
Sb1 -0.00087 0.00034 0.00093
Sb2 0.00696 0.03195 0.02050
Sb3 0.00326 0.00107 -0.00038
Sb4 0.00173 0.00059 -0.00137
Sb5 -0.00128 0.00373 -0.00261
Sb6 -0.00106 -0.00046 0.00121
Sb7 0.00075 -0.00050 0.00083
Sb8 -0.02244 0.01924 -0.01608
Sb9 -0.00087 -0.00121 -0.00088
Sb10 0.00028 0.00011 0.00008
Sb11 0.00052 0.00062 -0.00241
Sb12 0.00021 -0.00057 0.00140
La1 -0.00062 -0.00027 0.00049
La2 0.00071 0.01116 -0.01439
La3 -0.00059 -0.00072 0.00156
La4 -0.00880 0.00784 0.01256

Ga2 moved by 0.00509 -0.01411 0.00000
Si1 -0.00024 -0.00021 -0.00043
Si2 0.00115 -0.00078 0.00070
Si3 -0.00123 -0.00074 0.00045
Si4 0.00012 -0.00007 0.00057
Si5 -0.00022 0.00052 0.00061
Si6 -0.00133 -0.00141 0.00039
Si7 0.00089 0.00098 -0.00024
Si8 0.00042 0.00039 0.00116
Si9 -0.00034 -0.00030 -0.00085
Si10 0.00042 -0.00098 0.00006
Cu1 -0.00125 0.00127 -0.00029
Cu2 -0.00016 0.00029 0.00026
Cu3 0.00060 -0.00129 0.00047
Cu4 0.00138 0.00027 0.00116
Cu5 0.00001 -0.00070 0.00008
Cu6 0.00004 0.00028 -0.00033
Cu7 0.00013 0.00095 -0.00047
Cu8 -0.00038 0.00001 -0.00054
Cu9 0.00047 0.00058 -0.00156
Cu10 -0.00012 -0.00047 -0.00044
Cu11 -0.00175 0.00484 -0.00005
Cu12 0.00030 0.00010 -0.00130
Cu13 -0.00152 0.00296 0.00091
Cu14 0.00049 -0.00008 0.00109
Cu15 0.00082 0.00003 0.00008
Cu16 -0.00052 0.00050 0.00028
Cu17 -0.00049 0.00082 -0.00076
Cu18 0.00024 -0.00018 -0.00018
Cu19 -0.00089 -0.00020 0.00149
Cu20 -0.00096 0.00040 -0.00009
Ga1 0.00167 -0.00988 0.00056
Ga2 -0.02771 0.07254 0.00264
Sb1 -0.00079 0.00050 0.00129
Sb2 -0.00533 -0.03108 -0.01847
Sb3 -0.00044 -0.00073 -0.00150
Sb4 0.00161 0.00060 -0.00173
Sb5 0.00049 -0.00217 0.00019
Sb6 -0.00064 -0.00172 0.00109
Sb7 0.00077 -0.00106 0.00109
Sb8 0.02520 -0.02053 0.01824
Sb9 0.00369 0.00131 -0.00001
Sb10 0.00011 0.00154 -0.00245
Sb11 0.00070 0.00079 -0.00243
Sb12 -0.00029 0.00051 0.00126
La1 -0.00052 -0.00020 0.00080
La2 -0.00175 -0.01073 0.01069
La3 -0.00070 -0.00020 0.00093
La4 0.00785 -0.00722 -0.01445

Ga2 moved by -0.00105 -0.00039 0.01496
Si1 -0.00060 0.00056 -0.00055
Si2 0.00109 -0.00036 0.00075
Si3 -0.00082 -0.00021 0.00080
Si4 -0.00030 -0.00016 -0.00016
Si5 0.00083 -0.00026 0.00107
Si6 -0.00101 -0.00142 0.00015
Si7 0.00087 0.00063 0.00003
Si8 0.00119 0.00075 0.00782
Si9 -0.00085 -0.00015 0.00009
Si10 -0.00005 -0.00013 0.00115
Cu1 -0.00047 0.00037 -0.00045
Cu2 -0.00004 0.00050 0.00039
Cu3 0.00045 -0.00004 0.00189
Cu4 0.00120 0.00034 0.00128
Cu5 0.00021 -0.00066 0.00022
Cu6 0.00079 -0.00037 0.00027
Cu7 -0.00004 0.00081 -0.00056
Cu8 -0.00033 -0.00006 -0.00042
Cu9 -0.00036 0.00048 -0.00058
Cu10 -0.00018 -0.00037 -0.00051
Cu11 -0.00541 -0.00254 0.02277
Cu12 0.00038 0.00000 -0.00136
Cu13 -0.01207 -0.00417 0.00263
Cu14 0.00085 0.00017 0.00183
Cu15 0.00066 0.00026 0.00000
Cu16 0.02882 0.01134 0.03016
Cu17 -0.00024 0.00065 -0.00055
Cu18 0.00057 0.00006 -0.00007
Cu19 0.00073 -0.00057 -0.00021
Cu20 -0.00091 0.00053 -0.00020
Ga1 -0.00267 -0.00115 -0.00137
Ga2 -0.02561 -0.01200 -0.12518
Sb1 -0.00072 0.00041 0.00096
Sb2 0.00641 0.03003 0.01785
Sb3 0.00158 0.00122 -0.00241
Sb4 0.00173 0.00071 -0.00171
Sb5 -0.00098 -0.00286 0.00108
Sb6 -0.00108 -0.00120 0.00115
Sb7 0.00083 -0.00070 0.00112
Sb8 0.02291 -0.01949 0.01582
Sb9 -0.00136 -0.00190 -0.00121
Sb10 -0.00361 0.00303 0.00039
Sb11 0.00053 0.00069 -0.00183
Sb12 0.00048 0.00022 0.00082
La1 -0.00058 -0.00006 0.00044
La2 -0.00238 -0.01489 0.01256
La3 -0.00050 -0.00057 0.00073
La4 -0.00995 0.01252 0.01311

Ga2 moved by 0.00105 0.00039 -0.01496
Si1 -0.00029 -0.00106 0.00005
Si2 0.00140 -0.00066 0.00017
Si3 -0.00162 -0.00030 -0.00004
Si4 0.00032 -0.00007 0.00018
Si5 -0.00054 -0.00012 -0.00037
Si6 -0.00141 -0.00006 0.00037
Si7 0.00063 0.00077 -0.00002
Si8 -0.00074 0.00002 -0.00516
Si9 0.00011 0.00035 -0.00057
Si10 0.00009 -0.00072 -0.00019
Cu1 0.00037 -0.00002 -0.00069
Cu2 0.00003 0.00063 0.00071
Cu3 -0.00011 -0.00018 -0.00039
Cu4 0.00155 0.00025 0.00120
Cu5 0.00054 -0.00041 -0.00013
Cu6 -0.00064 -0.00009 -0.00027
Cu7 0.00006 0.00083 -0.00086
Cu8 -0.00061 -0.00027 -0.00101
Cu9 0.00004 -0.00062 -0.00003
Cu10 -0.00021 -0.00044 -0.00037
Cu11 0.00404 0.00219 -0.02155
Cu12 0.00040 -0.00010 -0.00116
Cu13 0.01176 0.00442 -0.00176
Cu14 0.00020 -0.00022 0.00016
Cu15 0.00005 -0.00020 -0.00010
Cu16 -0.03013 -0.01157 -0.03103
Cu17 -0.00046 0.00060 -0.00052
Cu18 0.00012 -0.00013 -0.00007
Cu19 -0.00044 0.00035 0.00051
Cu20 -0.00101 0.00060 -0.00014
Ga1 -0.00073 -0.00081 0.00225
Ga2 0.02331 0.01171 0.12593
Sb1 -0.00093 0.00043 0.00127
Sb2 -0.00501 -0.02971 -0.01695
Sb3 0.00127 -0.00086 0.00053
Sb4 0.00162 0.00048 -0.00139
Sb5 0.00023 0.00440 -0.00351
Sb6 -0.00061 -0.00099 0.00116
Sb7 0.00070 -0.00086 0.00080
Sb8 -0.02080 0.01864 -0.01477
Sb9 0.00436 0.00205 0.00028
Sb10 0.00401 -0.00135 -0.00275
Sb11 0.00069 0.00071 -0.00301
Sb12 -0.00055 -0.00028 0.00183
La1 -0.00056 -0.00041 0.00085
La2 0.00124 0.01564 -0.01625
La3 -0.00077 -0.00036 0.00175
La4 0.00905 -0.01222 -0.01495

Sb1 moved by 0.01500 0.00000 0.00001
Si1 -0.00101 -0.00165 -0.00094
Si2 0.00150 -0.00309 0.00474
Si3 -0.00177 0.00003 0.00022
Si4 0.00025 0.00016 0.00103
Si5 0.00081 -0.00031 0.00099
Si6 -0.00154 0.00113 -0.00188
Si7 0.00076 0.00290 0.00327
Si8 0.00030 -0.00043 0.00110
Si9 0.00020 0.00086 -0.00019
Si10 0.00003 -0.00207 -0.00153
Cu1 0.00015 0.00021 -0.00030
Cu2 0.00008 0.00065 0.00047
Cu3 0.00051 -0.00029 0.00027
Cu4 0.00053 0.00055 0.00018
Cu5 0.00028 -0.00051 0.00037
Cu6 -0.00012 -0.00032 0.00001
Cu7 0.01001 0.00410 -0.01233
Cu8 0.00487 -0.00020 0.00260
Cu9 0.00013 -0.00052 -0.00188
Cu10 0.00600 -0.00445 0.00055
Cu11 -0.00032 -0.00016 -0.00099
Cu12 -0.00202 0.00329 -0.00080
Cu13 0.00029 -0.00003 0.00052
Cu14 0.00044 0.00052 0.00175
Cu15 0.00025 0.00010 0.00036
Cu16 0.00028 0.00001 0.00041
Cu17 -0.00033 0.00157 -0.00017
Cu18 0.00083 0.00162 -0.00089
Cu19 0.00042 0.00061 -0.00042
Cu20 0.00184 0.01244 0.00061
Ga1 -0.00146 -0.00083 0.00039
Ga2 -0.00180 -0.00041 0.00060
Sb1 -0.05320 -0.02071 0.02458
Sb2 0.00017 -0.00044 0.00056
Sb3 0.00143 0.00026 -0.00097
Sb4 0.02152 0.00866 -0.01518
Sb5 0.00028 0.00180 -0.00185
Sb6 -0.00007 -0.00045 0.00191
Sb7 0.00127 -0.00477 0.00149
Sb8 0.00000 -0.00077 0.00062
Sb9 0.00155 0.00020 -0.00045
Sb10 0.00048 0.00086 -0.00079
Sb11 0.00377 0.00501 -0.00185
Sb12 -0.00045 -0.00085 0.00144
La1 0.00294 -0.00034 0.00060
La2 -0.00055 -0.00002 -0.00170
La3 0.00117 -0.00440 -0.00519
La4 -0.00069 0.00047 -0.00134

Sb1 moved by -0.01500 0.00000 -0.00001
Si1 0.00013 0.00112 0.00038
Si2 0.00104 0.00207 -0.00387
Si3 -0.00068 -0.00055 0.00052
Si4 -0.00023 -0.00036 -0.00101
Si5 -0.00053 -0.00008 -0.00032
Si6 -0.00089 -0.00265 0.00246
Si7 0.00074 -0.00148 -0.00328
Si8 0.00013 0.00120 0.00155
Si9 -0.00096 -0.00066 -0.00031
Si10 0.00002 0.00122 0.00243
Cu1 -0.00029 0.00013 -0.00086
Cu2 -0.00009 0.00048 0.00063
Cu3 -0.00016 0.00007 0.00124
Cu4 0.00220 0.00004 0.00235
Cu5 0.00046 -0.00054 -0.00026
Cu6 0.00027 -0.00013 0.00000
Cu7 -0.00954 -0.00210 0.01011
Cu8 -0.00624 -0.00029 -0.00449
Cu9 -0.00044 0.00036 0.00124
Cu10 -0.00711 0.00414 -0.00155
Cu11 -0.00075 -0.00006 0.00046
Cu12 0.00279 -0.00356 -0.00170
Cu13 -0.00038 0.00036 0.00047
Cu14 0.00059 -0.00058 0.00022
Cu15 0.00046 -0.00004 -0.00045
Cu16 -0.00004 0.00034 -0.00015
Cu17 -0.00037 -0.00032 -0.00090
Cu18 -0.00015 -0.00170 0.00073
Cu19 -0.00014 -0.00082 0.00069
Cu20 -0.00381 -0.01168 -0.00104
Ga1 -0.00193 -0.00111 0.00048
Ga2 -0.00162 -0.00027 0.00040
Sb1 0.05361 0.02149 -0.02150
Sb2 0.00115 -0.00005 0.00017
Sb3 0.00136 0.00006 -0.00092
Sb4 -0.01943 -0.00770 0.01261
Sb5 -0.00102 -0.00022 -0.00056
Sb6 -0.00167 -0.00173 0.00038
Sb7 0.00027 0.00316 0.00040
Sb8 0.00165 0.00043 0.00027
Sb9 0.00137 -0.00005 -0.00047
Sb10 -0.00006 0.00076 -0.00158
Sb11 -0.00257 -0.00355 -0.00290
Sb12 0.00034 0.00077 0.00121
La1 -0.00398 -0.00006 0.00066
La2 -0.00056 0.00026 -0.00159
La3 -0.00246 0.00357 0.00779
La4 -0.00050 0.00029 -0.00011

Sb1 moved by -0.00509 0.01411 0.00000
Si1 -0.00100 0.00008 0.00005
Si2 -0.00035 0.00038 -0.00324
Si3 -0.00060 -0.00053 0.00062
Si4 -0.00087 -0.00006 -0.00028
Si5 0.00013 0.00041 0.00029
Si6 -0.00111 0.00068 -0.00383
Si7 0.00137 0.00171 0.00215
Si8 -0.00072 0.00225 0.00108
Si9 -0.00063 0.00171 -0.00014
Si10 -0.00024 0.00135 0.00098
Cu1 -0.00018 0.00028 -0.00050
Cu2 -0.00016 0.00076 0.00072
Cu3 0.00023 -0.00029 0.00073
Cu4 0.00219 0.00043 0.00104
Cu5 0.00038 -0.00072 -0.00008
Cu6 0.00010 0.00003 -0.00007
Cu7 0.00231 0.00199 -0.00508
Cu8 0.00033 -0.00059 0.00039
Cu9 -0.00012 -0.00011 0.00034
Cu10 -0.00510 0.00412 -0.00021
Cu11 -0.00056 0.00014 -0.00023
Cu12 0.00800 0.04927 -0.01045
Cu13 -0.00027 0.00064 0.00043
Cu14 0.00065 -0.00018 0.00113
Cu15 0.00040 -0.00012 0.00005
Cu16 0.00006 0.00041 0.00021
Cu17 0.00040 -0.00050 0.00014
Cu18 0.00201 -0.00049 -0.00064
Cu19 -0.00008 0.00000 -0.00035
Cu20 0.00469 0.01259 0.00058
Ga1 -0.00190 -0.00089 0.00053
Ga2 -0.00156 -0.00035 0.00046
Sb1 -0.00226 -0.10668 0.02067
Sb2 0.00053 -0.00043 0.00060
Sb3 0.00164 0.00007 -0.00045
Sb4 0.00118 -0.00636 -0.00048
Sb5 -0.00018 0.00007 -0.00082
Sb6 -0.00072 -0.00120 0.00167
Sb7 -0.00643 0.01577 0.00227
Sb8 0.00101 -0.00004 0.00035
Sb9 0.00130 0.00021 -0.00079
Sb10 0.00038 0.00006 -0.00214
Sb11 0.00469 0.00046 -0.00065
Sb12 0.00028 0.00094 0.00109
La1 -0.00318 0.01518 -0.01613
La2 -0.00048 0.00022 -0.00154
La3 -0.00493 0.00702 0.01019
La4 -0.00063 0.00029 -0.00069

Sb1 moved by 0.00509 -0.01411 0.00000
Si1 0.00013 -0.00060 -0.00053
Si2 0.00283 -0.00142 0.00417
Si3 -0.00182 0.00002 0.00016
Si4 0.00088 -0.00014 0.00033
Si5 0.00014 -0.00079 0.00042
Si6 -0.00132 -0.00215 0.00433
Si7 0.00011 -0.00029 -0.00212
Si8 0.00115 -0.00148 0.00158
Si9 -0.00012 -0.00154 -0.00038
Si10 0.00029 -0.00219 -0.00008
Cu1 0.00004 0.00006 -0.00065
Cu2 0.00015 0.00038 0.00038
Cu3 0.00013 0.00007 0.00078
Cu4 0.00057 0.00015 0.00142
Cu5 0.00037 -0.00035 0.00018
Cu6 0.00005 -0.00048 0.00007
Cu7 -0.00241 -0.00043 0.00378
Cu8 -0.00129 0.00026 -0.00182
Cu9 -0.00018 -0.00006 -0.00101
Cu10 0.00411 -0.00469 -0.00073
Cu11 -0.00050 -0.00035 -0.00032
Cu12 -0.00642 -0.04644 0.00724
Cu13 0.00017 -0.00032 0.00056
Cu14 0.00038 0.00012 0.00083
Cu15 0.00029 0.00017 -0.00013
Cu16 0.00018 -0.00005 0.00005
Cu17 -0.00110 0.00176 -0.00123
Cu18 -0.00129 0.00041 0.00050
Cu19 0.00036 -0.00019 0.00060
Cu20 -0.00722 -0.01224 -0.00099
Ga1 -0.00148 -0.00105 0.00035
Ga2 -0.00187 -0.00033 0.00053
Sb1 0.00128 0.10528 -0.01854
Sb2 0.00078 -0.00007 0.00012
Sb3 0.00115 0.00024 -0.00145
Sb4 0.00230 0.00755 -0.00276
Sb5 -0.00055 0.00154 -0.00159
Sb6 -0.00101 -0.00099 0.00061
Sb7 0.00795 -0.01734 -0.00040
Sb8 0.00061 -0.00029 0.00055
Sb9 0.00164 -0.00007 -0.00012
Sb10 0.00004 0.00154 -0.00024
Sb11 -0.00347 0.00089 -0.00421
Sb12 -0.00035 -0.00100 0.00158
La1 0.00206 -0.01590 0.01802
La2 -0.00063 0.00000 -0.00177
La3 0.00345 -0.00772 -0.00730
La4 -0.00055 0.00047 -0.00077

Sb1 moved by -0.00105 -0.00039 0.01496
Si1 -0.00309 -0.00003 0.00001
Si2 0.00352 -0.00177 0.00217
Si3 -0.00171 -0.00036 0.00066
Si4 0.00017 0.00006 0.00253
Si5 -0.00003 -0.00051 0.00363
Si6 -0.00141 -0.00463 0.00295
Si7 0.00195 0.00354 0.00158
Si8 0.00044 -0.00004 0.00514
Si9 -0.00028 0.00044 0.00181
Si10 -0.00106 0.00105 0.00323
Cu1 0.00000 0.00038 -0.00147
Cu2 -0.00002 0.00042 0.00082
Cu3 0.00001 -0.00057 0.00166
Cu4 0.00012 0.00030 0.00185
Cu5 -0.00026 -0.00071 0.00028
Cu6 -0.00011 -0.00016 0.00042
Cu7 -0.01434 -0.00625 0.01761
Cu8 -0.00344 -0.00113 -0.00077
Cu9 -0.00107 0.00024 0.00034
Cu10 -0.00050 -0.00025 -0.00098
Cu11 -0.00032 0.00002 0.00067
Cu12 -0.00156 -0.01678 -0.00085
Cu13 -0.00025 0.00043 0.00139
Cu14 0.00120 0.00045 0.00158
Cu15 0.00022 -0.00005 -0.00017
Cu16 0.00009 0.00025 0.00054
Cu17 -0.00009 0.00084 0.00000
Cu18 -0.00054 -0.00048 0.00052
Cu19 -0.00003 -0.00087 0.00058
Cu20 0.00121 0.00306 -0.00096
Ga1 -0.00182 -0.00081 0.00054
Ga2 -0.00145 -0.00044 0.00034
Sb1 0.02608 0.03410 -0.07762
Sb2 0.00061 -0.00015 0.00131
Sb3 0.00161 0.00063 -0.00057
Sb4 -0.00191 0.00036 -0.00333
Sb5 0.00034 -0.00010 -0.00179
Sb6 0.00013 -0.00005 0.00455
Sb7 0.00127 -0.00228 0.00070
Sb8 0.00013 -0.00034 0.00100
Sb9 0.00128 -0.00062 -0.00031
Sb10 0.00043 0.00089 -0.00273
Sb11 0.00080 0.00144 -0.00253
Sb12 -0.00058 -0.00086 0.00229
La1 -0.00021 -0.01684 0.02298
La2 -0.00051 0.00027 -0.00225
La3 -0.00407 0.00729 0.01181
La4 -0.00096 0.00060 -0.00115

Sb1 moved by 0.00105 0.00039 -0.01496
Si1 0.00219 -0.00051 -0.00053
Si2 -0.00093 0.00075 -0.00125
Si3 -0.00073 -0.00014 0.00011
Si4 -0.00016 -0.00027 -0.00260
Si5 0.00029 0.00015 -0.00311
Si6 -0.00105 0.00315 -0.00240
Si7 -0.00045 -0.00209 -0.00155
Si8 0.00000 0.00077 -0.00246
Si9 -0.00046 -0.00028 -0.00233
Si10 0.00111 -0.00190 -0.00235
Cu1 -0.00015 -0.00004 0.00034
Cu2 0.00001 0.00071 0.00026
Cu3 0.00034 0.00035 -0.00015
Cu4 0.00262 0.00029 0.00067
Cu5 0.00101 -0.00036 -0.00017
Cu6 0.00026 -0.00029 -0.00041
Cu7 0.01548 0.00845 -0.02004
Cu8 0.00234 0.00078 -0.00079
Cu9 0.00076 -0.00041 -0.00100
Cu10 0.00011 -0.00056 0.00010
Cu11 -0.00075 -0.00023 -0.00121
Cu12 0.00233 0.01658 -0.00146
Cu13 0.00015 -0.00010 -0.00039
Cu14 -0.00018 -0.00051 0.00036
Cu15 0.00047 0.00010 0.00010
Cu16 0.00014 0.00011 -0.00027
Cu17 -0.00059 0.00043 -0.00106
Cu18 0.00124 0.00042 -0.00065
Cu19 0.00032 0.00067 -0.00034
Cu20 -0.00309 -0.00183 0.00070
Ga1 -0.00157 -0.00113 0.00033
Ga2 -0.00198 -0.00025 0.00063
Sb1 -0.02856 -0.03333 0.07943
Sb2 0.00072 -0.00036 -0.00061
Sb3 0.00119 -0.00033 -0.00134
Sb4 0.00518 0.00078 0.00021
Sb5 -0.00105 0.00169 -0.00058
Sb6 -0.00180 -0.00213 -0.00222
Sb7 0.00029 0.00069 0.00121
Sb8 0.00151 0.00002 -0.00012
Sb9 0.00164 0.00078 -0.00063
Sb10 -0.00002 0.00074 0.00039
Sb11 0.00038 -0.00005 -0.00231
Sb12 0.00053 0.00081 0.00037
La1 -0.00076 0.01552 -0.02078
La2 -0.00058 -0.00003 -0.00104
La3 0.00248 -0.00777 -0.00879
La4 -0.00022 0.00016 -0.00027

Sb2 moved by 0.01500 0.00000 0.00001
Si1 -0.00016 -0.00008 -0.00094
Si2 0.00177 -0.00049 0.00026
Si3 -0.00130 -0.00020 0.00020
Si4 0.00126 -0.00024 0.00209
Si5 0.00100 -0.00117 -0.00302
Si6 -0.00150 -0.00054 0.00022
Si7 0.00055 0.00075 0.00019
Si8 0.00024 0.00017 0.00214
Si9 -0.00054 0.00049 -0.00069
Si10 0.00060 0.00060 -0.00188
Cu1 0.01741 -0.01263 -0.00988
Cu2 0.05627 0.01905 -0.01436
Cu3 -0.00030 -0.00064 -0.00041
Cu4 0.00154 0.00026 0.00147
Cu5 0.00040 -0.00023 -0.00001
Cu6 0.00115 -0.00048 -0.00058
Cu7 0.00049 0.00091 -0.00068
Cu8 -0.00029 -0.00017 0.00002
Cu9 0.00327 0.00130 -0.01168
Cu10 -0.00025 -0.00050 -0.00028
Cu11 0.00248 0.00808 -0.00370
Cu12 0.00034 -0.00012 -0.00127
Cu13 0.00143 0.00444 0.00179
Cu14 0.00299 0.00109 -0.00197
Cu15 0.00075 -0.00013 0.00004
Cu16 0.00082 0.00004 -0.00076
Cu17 -0.00044 0.00043 0.00004
Cu18 0.00018 -0.00002 0.00026
Cu19 0.00025 0.00032 0.00014
Cu20 -0.00107 0.00073 -0.00011
Ga1 0.01659 -0.02043 0.02436
Ga2 -0.00418 0.00535 0.00628
Sb1 -0.00132 0.00011 0.00102
Sb2 -0.14487 -0.01425 0.01868
Sb3 0.00323 0.00437 -0.00475
Sb4 0.00205 0.00066 -0.00181
Sb5 0.00408 0.01179 0.00371
Sb6 -0.00077 -0.00124 0.00083
Sb7 0.00006 -0.00078 0.00000
Sb8 0.00121 -0.00662 0.00022
Sb9 0.00760 -0.00465 -0.00776
Sb10 0.02601 0.00332 0.00215
Sb11 0.00089 0.00075 -0.00213
Sb12 0.00031 0.00017 0.00092
La1 -0.00065 -0.00023 0.00092
La2 0.00100 0.00013 0.00028
La3 -0.00059 -0.00055 0.00120
La4 0.00005 0.00107 -0.00075

Sb2 moved by -0.01500 0.00000 -0.00001
Si1 -0.00072 -0.00043 0.00044
Si2 0.00071 -0.00054 0.00065
Si3 -0.00111 -0.00031 0.00058
Si4 -0.00126 0.00009 -0.00200
Si5 -0.00071 0.00081 0.00378
Si6 -0.00091 -0.00093 0.00031
Si7 0.00097 0.00067 -0.00018
Si8 0.00020 0.00059 0.00055
Si9 -0.00017 -0.00035 0.00022
Si10 -0.00058 -0.00144 0.00280
Cu1 -0.01838 0.01383 0.00932
Cu2 -0.05318 -0.01651 0.01424
Cu3 0.00066 0.00040 0.00193
Cu4 0.00121 0.00033 0.00100
Cu5 0.00034 -0.00083 0.00010
Cu6 -0.00099 0.00006 0.00055
Cu7 -0.00047 0.00074 -0.00074
Cu8 -0.00066 -0.00016 -0.00146
Cu9 -0.00344 -0.00146 0.01130
Cu10 -0.00013 -0.00030 -0.00060
Cu11 -0.00336 -0.00844 0.00324
Cu12 0.00044 0.00002 -0.00125
Cu13 -0.00151 -0.00414 -0.00078
Cu14 -0.00204 -0.00116 0.00400
Cu15 -0.00005 0.00019 -0.00012
Cu16 -0.00057 0.00031 0.00099
Cu17 -0.00025 0.00083 -0.00111
Cu18 0.00051 -0.00004 -0.00041
Cu19 0.00004 -0.00052 0.00011
Cu20 -0.00084 0.00040 -0.00022
Ga1 -0.02022 0.01936 -0.02426
Ga2 0.00091 -0.00588 -0.00513
Sb1 -0.00034 0.00073 0.00121
Sb2 0.14374 0.01090 -0.01703
Sb3 -0.00043 -0.00404 0.00281
Sb4 0.00130 0.00052 -0.00131
Sb5 -0.00487 -0.01006 -0.00607
Sb6 -0.00091 -0.00095 0.00147
Sb7 0.00149 -0.00077 0.00191
Sb8 0.00040 0.00625 0.00058
Sb9 -0.00473 0.00470 0.00669
Sb10 -0.02543 -0.00203 -0.00439
Sb11 0.00031 0.00065 -0.00271
Sb12 -0.00040 -0.00022 0.00174
La1 -0.00048 -0.00024 0.00035
La2 -0.00213 0.00009 -0.00363
La3 -0.00070 -0.00038 0.00128
La4 -0.00124 -0.00030 -0.00073

Sb2 moved by -0.00509 0.01411 0.00000
Si1 -0.00035 0.00027 0.00003
Si2 0.00174 -0.00093 0.00094
Si3 -0.00162 0.00007 0.00021
Si4 -0.00022 -0.00097 0.00058
Si5 -0.00131 0.00015 0.00348
Si6 -0.00086 -0.00220 0.00005
Si7 0.00046 0.00069 -0.00042
Si8 0.00052 0.00003 0.00158
Si9 -0.00045 0.00146 -0.00094
Si10 0.00104 0.00038 -0.00287
Cu1 -0.01636 0.01301 0.00942
Cu2 -0.00116 -0.00300 0.00016
Cu3 0.00031 0.00000 0.00108
Cu4 0.00123 0.00052 0.00105
Cu5 0.00076 -0.00068 -0.00006
Cu6 0.00004 0.00120 0.00066
Cu7 -0.00035 0.00113 -0.00020
Cu8 -0.00077 -0.00015 -0.00057
Cu9 -0.00083 -0.00112 -0.00115
Cu10 -0.00020 -0.00029 -0.00029
Cu11 0.00316 0.02053 -0.00992
Cu12 0.00032 -0.00022 -0.00129
Cu13 0.00262 -0.00079 0.00110
Cu14 0.00016 0.00033 0.00047
Cu15 -0.00006 0.00023 0.00006
Cu16 -0.00071 0.00112 -0.00057
Cu17 -0.00031 0.00098 -0.00099
Cu18 0.00053 -0.00018 -0.00031
Cu19 0.00122 -0.00039 0.00095
Cu20 -0.00091 0.00047 -0.00035
Ga1 -0.02480 0.02056 -0.02816
Ga2 0.00181 0.02961 0.02720
Sb1 -0.00085 0.00028 0.00121
Sb2 0.03918 -0.10669 0.00136
Sb3 0.00274 0.00622 -0.00645
Sb4 0.00159 0.00067 -0.00142
Sb5 0.00481 0.00189 0.00061
Sb6 -0.00084 -0.00099 0.00163
Sb7 0.00076 -0.00075 0.00114
Sb8 -0.00526 0.02061 0.00091
Sb9 -0.00320 0.00304 0.00511
Sb10 -0.00196 -0.00790 -0.00298
Sb11 0.00092 0.00089 -0.00249
Sb12 -0.00023 0.00025 0.00085
La1 -0.00057 0.00012 0.00057
La2 -0.00074 0.00125 -0.00147
La3 -0.00072 -0.00028 0.00133
La4 -0.00024 -0.00039 -0.00085

Sb2 moved by 0.00509 -0.01411 0.00000
Si1 -0.00053 -0.00079 -0.00052
Si2 0.00076 -0.00008 -0.00002
Si3 -0.00080 -0.00057 0.00055
Si4 0.00023 0.00076 -0.00059
Si5 0.00158 -0.00051 -0.00276
Si6 -0.00158 0.00073 0.00049
Si7 0.00105 0.00071 0.00043
Si8 -0.00008 0.00073 0.00110
Si9 -0.00028 -0.00128 0.00045
Si10 -0.00098 -0.00124 0.00383
Cu1 0.01517 -0.01210 -0.00995
Cu2 0.00101 0.00408 0.00097
Cu3 0.00003 -0.00024 0.00043
Cu4 0.00152 0.00008 0.00143
Cu5 0.00000 -0.00038 0.00014
Cu6 0.00012 -0.00165 -0.00062
Cu7 0.00037 0.00051 -0.00124
Cu8 -0.00017 -0.00019 -0.00088
Cu9 0.00054 0.00096 0.00044
Cu10 -0.00018 -0.00051 -0.00059
Cu11 -0.00461 -0.02183 0.01001
Cu12 0.00046 0.00012 -0.00122
Cu13 -0.00270 0.00114 -0.00010
Cu14 0.00085 -0.00038 0.00146
Cu15 0.00079 -0.00017 -0.00014
Cu16 0.00099 -0.00076 0.00082
Cu17 -0.00039 0.00027 -0.00007
Cu18 0.00015 0.00011 0.00017
Cu19 -0.00093 0.00019 -0.00069
Cu20 -0.00100 0.00066 0.00001
Ga1 0.02031 -0.02156 0.02778
Ga2 -0.00551 -0.03162 -0.02742
Sb1 -0.00082 0.00056 0.00098
Sb2 -0.03503 0.10715 0.00088
Sb3 0.00005 -0.00585 0.00452
Sb4 0.00176 0.00052 -0.00169
Sb5 -0.00554 -0.00029 -0.00303
Sb6 -0.00085 -0.00119 0.00068
Sb7 0.00078 -0.00082 0.00077
Sb8 0.00685 -0.02095 -0.00009
Sb9 0.00618 -0.00296 -0.00608
Sb10 0.00245 0.00957 0.00051
Sb11 0.00029 0.00052 -0.00236
Sb12 0.00015 -0.00031 0.00183
La1 -0.00057 -0.00059 0.00072
La2 -0.00036 -0.00104 -0.00188
La3 -0.00056 -0.00065 0.00115
La4 -0.00097 0.00116 -0.00065

Sb2 moved by -0.00105 -0.00039 0.01496
Si1 0.00018 0.00017 -0.00145
Si2 0.00059 -0.00058 0.00167
Si3 -0.00072 -0.00012 0.00037
Si4 0.00327 0.00176 0.00799
Si5 -0.00382 0.00283 0.00433
Si6 -0.00181 -0.00116 -0.00029
Si7 0.00019 0.00042 -0.00036
Si8 0.00056 0.00066 0.00122
Si9 0.00053 -0.00042 0.00139
Si10 -0.00167 -0.00554 0.00445
Cu1 -0.00785 0.00751 0.00169
Cu2 -0.01527 -0.00575 0.00325
Cu3 0.00071 0.00083 0.00069
Cu4 0.00115 0.00009 0.00182
Cu5 0.00004 -0.00081 -0.00018
Cu6 -0.00066 -0.00165 0.00101
Cu7 0.00010 0.00091 -0.00007
Cu8 -0.00020 0.00013 -0.00039
Cu9 -0.00800 -0.00253 0.02454
Cu10 -0.00024 -0.00043 -0.00019
Cu11 -0.00102 -0.01088 0.00166
Cu12 0.00013 -0.00006 -0.00127
Cu13 -0.00060 0.00087 0.00082
Cu14 0.00085 -0.00085 0.00183
Cu15 0.00034 0.00012 0.00003
Cu16 -0.00109 0.00100 0.00156
Cu17 -0.00072 0.00044 -0.00053
Cu18 0.00027 -0.00027 -0.00052
Cu19 0.00015 -0.00051 0.00047
Cu20 -0.00096 0.00060 0.00002
Ga1 0.01479 -0.01480 0.01696
Ga2 0.00189 0.01993 0.01741
Sb1 -0.00060 0.00077 0.00210
Sb2 0.02972 0.01070 -0.08488
Sb3 -0.00021 -0.00541 0.00410
Sb4 0.00152 0.00041 -0.00258
Sb5 0.00147 0.00216 -0.00258
Sb6 -0.00095 -0.00078 0.00149
Sb7 0.00106 -0.00119 0.00158
Sb8 0.00085 0.00027 -0.00327
Sb9 -0.00491 0.00279 0.00450
Sb10 -0.00813 -0.00244 -0.00532
Sb11 0.00044 0.00082 -0.00281
Sb12 -0.00035 -0.00059 0.00177
La1 -0.00067 -0.00031 0.00007
La2 0.00064 0.00045 -0.00350
La3 -0.00057 -0.00038 0.00126
La4 -0.00040 0.00083 -0.00185

Sb2 moved by 0.00105 0.00039 -0.01496
Si1 -0.00106 -0.00069 0.00094
Si2 0.00189 -0.00044 -0.00075
Si3 -0.00171 -0.00038 0.00042
Si4 -0.00317 -0.00195 -0.00783
Si5 0.00403 -0.00315 -0.00359
Si6 -0.00064 -0.00031 0.00081
Si7 0.00131 0.00096 0.00036
Si8 -0.00013 0.00010 0.00149
Si9 -0.00127 0.00061 -0.00187
Si10 0.00170 0.00461 -0.00344
Cu1 0.00742 -0.00701 -0.00285
Cu2 0.01549 0.00696 -0.00201
Cu3 -0.00035 -0.00105 0.00079
Cu4 0.00160 0.00050 0.00065
Cu5 0.00071 -0.00026 0.00026
Cu6 0.00084 0.00124 -0.00106
Cu7 -0.00009 0.00074 -0.00134
Cu8 -0.00075 -0.00046 -0.00103
Cu9 0.00692 0.00208 -0.02319
Cu10 -0.00014 -0.00038 -0.00069
Cu11 -0.00016 0.01035 -0.00220
Cu12 0.00065 -0.00004 -0.00124
Cu13 0.00054 -0.00052 0.00016
Cu14 0.00020 0.00080 0.00009
Cu15 0.00035 -0.00006 -0.00012
Cu16 0.00135 -0.00066 -0.00136
Cu17 0.00002 0.00080 -0.00051
Cu18 0.00041 0.00019 0.00038
Cu19 0.00012 0.00031 -0.00022
Cu20 -0.00095 0.00053 -0.00037
Ga1 -0.01871 0.01335 -0.01630
Ga2 -0.00543 -0.02133 -0.01662
Sb1 -0.00107 0.00007 0.00012
Sb2 -0.02687 -0.01064 0.08412
Sb3 0.00306 0.00579 -0.00601
Sb4 0.00184 0.00078 -0.00053
Sb5 -0.00223 -0.00059 0.00013
Sb6 -0.00075 -0.00141 0.00079
Sb7 0.00046 -0.00037 0.00035
Sb8 0.00078 -0.00061 0.00413
Sb9 0.00791 -0.00269 -0.00543
Sb10 0.00854 0.00410 0.00287
Sb11 0.00077 0.00059 -0.00203
Sb12 0.00027 0.00052 0.00087
La1 -0.00046 -0.00015 0.00123
La2 -0.00177 -0.00023 0.00003
La3 -0.00070 -0.00054 0.00123
La4 -0.00079 -0.00007 0.00037

Sb3 moved by 0.01500 0.00000 0.00001
Si1 -0.00115 -0.00021 -0.00037
Si2 0.00119 -0.00082 0.00047
Si3 0.00177 -0.00057 -0.00408
Si4 -0.00004 -0.00046 0.00032
Si5 0.00006 -0.00096 0.00108
Si6 -0.00090 -0.00077 0.00001
Si7 0.00137 0.00116 0.00020
Si8 0.00155 0.00095 0.00034
Si9 -0.00045 0.00032 -0.00048
Si10 0.00015 0.00011 0.00030
Cu1 0.00047 -0.00026 -0.00033
Cu2 0.00459 -0.00969 0.01187
Cu3 -0.00041 -0.00040 0.00126
Cu4 0.00160 0.00023 0.00101
Cu5 0.00253 0.00058 -0.01074
Cu6 0.03049 -0.02444 -0.01411
Cu7 0.00008 0.00087 -0.00098
Cu8 -0.00015 -0.00004 -0.00081
Cu9 0.00025 0.00013 -0.00065
Cu10 -0.00033 -0.00049 -0.00049
Cu11 0.00131 0.00083 -0.00083
Cu12 0.00051 0.00011 -0.00125
Cu13 -0.00211 -0.00134 0.00098
Cu14 0.00041 0.00030 0.00156
Cu15 0.00058 0.00016 -0.00031
Cu16 0.00293 0.00732 -0.00162
Cu17 -0.00031 0.00061 -0.00087
Cu18 0.00063 -0.00004 -0.00019
Cu19 0.00057 -0.00029 -0.00016
Cu20 -0.00099 0.00047 -0.00016
Ga1 0.01944 0.00479 -0.00103
Ga2 -0.00089 0.00190 0.00080
Sb1 -0.00080 0.00069 0.00133
Sb2 0.00248 0.00184 -0.00106
Sb3 -0.09917 0.02440 0.00945
Sb4 0.00144 0.00079 -0.00140
Sb5 -0.00197 0.00143 -0.00110
Sb6 0.00102 -0.00152 0.00198
Sb7 0.00080 -0.00105 0.00084
Sb8 0.00722 -0.00274 -0.00535
Sb9 0.00707 -0.00463 -0.00093
Sb10 -0.00202 0.00069 -0.00102
Sb11 0.00046 0.00064 -0.00237
Sb12 -0.00024 -0.00003 0.00110
La1 -0.00022 -0.00069 0.00114
La2 0.00257 0.00835 0.00464
La3 -0.00072 -0.00050 0.00184
La4 0.01736 -0.00777 0.01018

Sb3 moved by -0.01500 0.00000 -0.00001
Si1 0.00029 -0.00030 -0.00015
Si2 0.00130 -0.00020 0.00045
Si3 -0.00420 0.00005 0.00482
Si4 0.00005 0.00026 -0.00032
Si5 0.00023 0.00058 -0.00043
Si6 -0.00154 -0.00068 0.00051
Si7 0.00011 0.00024 -0.00021
Si8 -0.00117 -0.00023 0.00237
Si9 -0.00026 -0.00016 -0.00004
Si10 -0.00011 -0.00096 0.00063
Cu1 -0.00061 0.00060 -0.00080
Cu2 -0.00453 0.01050 -0.01050
Cu3 0.00078 0.00019 0.00024
Cu4 0.00115 0.00036 0.00147
Cu5 -0.00194 -0.00167 0.01073
Cu6 -0.02906 0.02247 0.01326
Cu7 -0.00006 0.00076 -0.00045
Cu8 -0.00079 -0.00029 -0.00062
Cu9 -0.00055 -0.00031 0.00002
Cu10 -0.00006 -0.00033 -0.00041
Cu11 -0.00239 -0.00103 0.00034
Cu12 0.00028 -0.00021 -0.00126
Cu13 0.00205 0.00157 -0.00005
Cu14 0.00063 -0.00035 0.00035
Cu15 0.00010 -0.00012 0.00021
Cu16 -0.00283 -0.00699 0.00189
Cu17 -0.00037 0.00065 -0.00018
Cu18 0.00005 -0.00002 0.00007
Cu19 -0.00033 0.00008 0.00042
Cu20 -0.00093 0.00065 -0.00018
Ga1 -0.02370 -0.00708 0.00226
Ga2 -0.00259 -0.00264 0.00025
Sb1 -0.00087 0.00014 0.00089
Sb2 -0.00117 -0.00233 0.00184
Sb3 0.10254 -0.02193 -0.01061
Sb4 0.00191 0.00040 -0.00171
Sb5 0.00114 0.00018 -0.00126
Sb6 -0.00276 -0.00066 0.00029
Sb7 0.00072 -0.00053 0.00110
Sb8 -0.00551 0.00243 0.00632
Sb9 -0.00401 0.00480 0.00006
Sb10 0.00240 0.00088 -0.00130
Sb11 0.00076 0.00076 -0.00248
Sb12 0.00020 -0.00002 0.00153
La1 -0.00091 0.00022 0.00016
La2 -0.00363 -0.00828 -0.00800
La3 -0.00055 -0.00042 0.00064
La4 -0.01927 0.00895 -0.01216

Sb3 moved by -0.00509 0.01411 0.00000
Si1 0.00002 -0.00101 -0.00011
Si2 0.00150 0.00014 0.00027
Si3 -0.00456 -0.00062 0.00408
Si4 -0.00011 -0.00030 -0.00034
Si5 -0.00008 0.00073 -0.00072
Si6 -0.00160 -0.00076 0.00027
Si7 0.00061 0.00001 0.00020
Si8 0.00263 0.00319 -0.00183
Si9 -0.00041 0.00048 0.00000
Si10 -0.00006 -0.00041 0.00141
Cu1 -0.00021 0.00101 -0.00045
Cu2 -0.00920 0.01425 -0.01468
Cu3 0.00013 0.00016 0.00057
Cu4 0.00146 -0.00007 0.00089
Cu5 0.00057 -0.00145 0.00000
Cu6 -0.03258 0.02671 0.01584
Cu7 0.00000 0.00071 -0.00078
Cu8 -0.00063 -0.00012 -0.00059
Cu9 0.00016 0.00010 -0.00123
Cu10 -0.00005 -0.00041 -0.00045
Cu11 -0.00065 -0.00018 -0.00032
Cu12 0.00040 -0.00010 -0.00126
Cu13 -0.00196 0.01813 0.01702
Cu14 0.00083 -0.00078 0.00123
Cu15 0.00054 0.00018 0.00019
Cu16 0.00791 0.04103 -0.01602
Cu17 -0.00039 0.00086 -0.00052
Cu18 0.00033 0.00007 -0.00010
Cu19 -0.00034 0.00024 0.00110
Cu20 -0.00098 0.00061 -0.00005
Ga1 -0.00575 -0.00250 -0.00058
Ga2 0.00216 0.00128 0.00176
Sb1 -0.00075 0.00028 0.00150
Sb2 0.00400 0.00652 -0.00399
Sb3 0.05603 -0.14837 -0.00111
Sb4 0.00167 0.00016 -0.00208
Sb5 0.00112 -0.00368 -0.00163
Sb6 -0.00133 -0.00046 0.00142
Sb7 0.00071 -0.00042 0.00084
Sb8 -0.00586 0.00183 0.00467
Sb9 -0.00454 0.02131 -0.00081
Sb10 0.00054 -0.00039 -0.00104
Sb11 0.00056 0.00082 -0.00235
Sb12 -0.00046 0.00112 0.00097
La1 -0.00140 0.00140 0.00006
La2 0.00732 0.01388 0.00614
La3 -0.00039 -0.00046 0.00119
La4 -0.01691 0.00526 -0.00857

Sb3 moved by 0.00509 -0.01411 0.00000
Si1 -0.00090 0.00049 -0.00040
Si2 0.00099 -0.00116 0.00064
Si3 0.00213 0.00011 -0.00334
Si4 0.00014 0.00009 0.00037
Si5 0.00035 -0.00110 0.00140
Si6 -0.00083 -0.00071 0.00025
Si7 0.00090 0.00138 -0.00020
Si8 -0.00218 -0.00243 0.00452
Si9 -0.00032 -0.00030 -0.00049
Si10 0.00009 -0.00043 -0.00048
Cu1 0.00009 -0.00069 -0.00068
Cu2 0.00979 -0.01391 0.01685
Cu3 0.00024 -0.00037 0.00094
Cu4 0.00130 0.00066 0.00158
Cu5 0.00018 0.00038 0.00020
Cu6 0.03478 -0.02849 -0.01691
Cu7 0.00002 0.00092 -0.00065
Cu8 -0.00031 -0.00021 -0.00083
Cu9 -0.00046 -0.00028 0.00060
Cu10 -0.00033 -0.00040 -0.00043
Cu11 -0.00045 -0.00003 -0.00016
Cu12 0.00039 0.00000 -0.00126
Cu13 0.00185 -0.01680 -0.01498
Cu14 0.00021 0.00072 0.00074
Cu15 0.00016 -0.00012 -0.00027
Cu16 -0.00701 -0.03853 0.01522
Cu17 -0.00031 0.00039 -0.00053
Cu18 0.00036 -0.00014 -0.00003
Cu19 0.00059 -0.00045 -0.00083
Cu20 -0.00093 0.00052 -0.00028
Ga1 0.00242 0.00061 0.00147
Ga2 -0.00556 -0.00197 -0.00072
Sb1 -0.00091 0.00057 0.00073
Sb2 -0.00267 -0.00699 0.00464
Sb3 -0.05593 0.14784 -0.00032
Sb4 0.00167 0.00103 -0.00103
Sb5 -0.00184 0.00528 -0.00086
Sb6 -0.00032 -0.00173 0.00095
Sb7 0.00082 -0.00115 0.00109
Sb8 0.00748 -0.00216 -0.00384
Sb9 0.00752 -0.02115 -0.00008
Sb10 -0.00016 0.00199 -0.00131
Sb11 0.00066 0.00059 -0.00250
Sb12 0.00039 -0.00117 0.00166
La1 0.00027 -0.00186 0.00122
La2 -0.00865 -0.01400 -0.00976
La3 -0.00088 -0.00047 0.00128
La4 0.01519 -0.00439 0.00683

Sb3 moved by -0.00105 -0.00039 0.01496
Si1 -0.00091 -0.00025 -0.00106
Si2 0.00114 -0.00023 0.00072
Si3 -0.00734 0.00149 0.00595
Si4 -0.00006 -0.00050 0.00015
Si5 -0.00005 -0.00055 0.00112
Si6 -0.00134 -0.00078 -0.00024
Si7 0.00121 0.00075 -0.00064
Si8 -0.00254 -0.00428 0.00662
Si9 0.00034 0.00035 0.00035
Si10 -0.00018 -0.00034 0.00182
Cu1 0.00046 0.00011 -0.00090
Cu2 0.00841 -0.01097 0.00909
Cu3 -0.00067 -0.00033 0.00002
Cu4 0.00152 0.00000 0.00167
Cu5 -0.00437 -0.00202 0.03259
Cu6 -0.01212 0.01178 0.00313
Cu7 -0.00005 0.00072 -0.00107
Cu8 -0.00049 0.00001 -0.00095
Cu9 -0.00051 -0.00068 -0.00020
Cu10 -0.00002 -0.00055 -0.00033
Cu11 -0.00112 0.00000 0.00040
Cu12 0.00025 -0.00023 -0.00112
Cu13 -0.00077 0.01433 0.00898
Cu14 0.00022 -0.00026 0.00039
Cu15 0.00033 -0.00010 -0.00019
Cu16 -0.00196 -0.01637 0.00282
Cu17 -0.00068 0.00046 -0.00074
Cu18 0.00028 -0.00016 -0.00024
Cu19 0.00080 0.00069 0.00160
Cu20 -0.00099 0.00075 -0.00008
Ga1 -0.00364 -0.00228 -0.00001
Ga2 0.00001 0.00071 -0.00086
Sb1 -0.00085 0.00093 0.00149
Sb2 -0.00338 -0.00782 0.00519
Sb3 0.01733 0.00544 -0.09899
Sb4 0.00152 0.00061 -0.00198
Sb5 0.00433 0.00299 0.01173
Sb6 0.00091 0.00065 0.00728
Sb7 0.00134 -0.00113 0.00130
Sb8 -0.00698 0.00345 0.00548
Sb9 0.00054 -0.00080 -0.00230
Sb10 0.00074 0.00055 -0.00130
Sb11 0.00078 0.00078 -0.00241
Sb12 0.00019 -0.00102 0.00276
La1 -0.00112 -0.00057 0.00104
La2 0.00402 0.00590 0.00154
La3 0.00006 0.00010 -0.00098
La4 0.00542 -0.00134 0.00133

Sb3 moved by 0.00105 0.00039 -0.01496
Si1 0.00000 -0.00028 0.00055
Si2 0.00134 -0.00079 0.00016
Si3 0.00497 -0.00201 -0.00520
Si4 0.00011 0.00025 -0.00011
Si5 0.00034 0.00015 -0.00043
Si6 -0.00110 -0.00069 0.00074
Si7 0.00032 0.00066 0.00065
Si8 0.00302 0.00508 -0.00395
Si9 -0.00106 -0.00013 -0.00081
Si10 0.00022 -0.00047 -0.00086
Cu1 -0.00059 0.00021 -0.00022
Cu2 -0.00795 0.01148 -0.00763
Cu3 0.00103 0.00012 0.00147
Cu4 0.00122 0.00058 0.00078
Cu5 0.00580 0.00118 -0.03533
Cu6 0.01257 -0.01246 -0.00297
Cu7 0.00006 0.00091 -0.00037
Cu8 -0.00045 -0.00034 -0.00049
Cu9 0.00021 0.00050 -0.00042
Cu10 -0.00036 -0.00026 -0.00055
Cu11 0.00002 -0.00020 -0.00089
Cu12 0.00053 0.00013 -0.00140
Cu13 0.00062 -0.01322 -0.00765
Cu14 0.00082 0.00021 0.00157
Cu15 0.00036 0.00015 0.00010
Cu16 0.00228 0.01712 -0.00244
Cu17 -0.00001 0.00079 -0.00032
Cu18 0.00040 0.00010 0.00009
Cu19 -0.00051 -0.00087 -0.00132
Cu20 -0.00092 0.00038 -0.00026
Ga1 0.00020 0.00034 0.00094
Ga2 -0.00346 -0.00141 0.00186
Sb1 -0.00079 -0.00009 0.00075
Sb2 0.00464 0.00724 -0.00448
Sb3 -0.01572 -0.00554 0.09858
Sb4 0.00182 0.00057 -0.00112
Sb5 -0.00500 -0.00138 -0.01378
Sb6 -0.00264 -0.00287 -0.00509
Sb7 0.00017 -0.00043 0.00067
Sb8 0.00855 -0.00375 -0.00459
Sb9 0.00239 0.00094 0.00137
Sb10 -0.00036 0.00104 -0.00103
Sb11 0.00046 0.00063 -0.00244
Sb12 -0.00027 0.00096 -0.00013
La1 -0.00003 0.00010 0.00021
La2 -0.00516 -0.00582 -0.00486
La3 -0.00132 -0.00100 0.00341
La4 -0.00671 0.00218 -0.00277

Sb4 moved by 0.01500 0.00000 0.00001
Si1 -0.00019 -0.00142 -0.00062
Si2 0.00313 0.00040 -0.00210
Si3 0.00019 -0.00012 0.00292
Si4 -0.00052 -0.00055 -0.00012
Si5 0.00008 -0.00026 -0.00058
Si6 -0.00213 -0.00087 0.00055
Si7 0.00151 0.00106 -0.00264
Si8 0.00005 0.00075 0.00142
Si9 -0.00099 -0.00061 0.00043
Si10 0.00079 0.00041 0.00053
Cu1 -0.00028 0.00027 -0.00041
Cu2 0.00010 0.00055 0.00038
Cu3 -0.00003 -0.00021 0.00134
Cu4 0.00213 -0.00008 0.00648
Cu5 0.00102 -0.00047 -0.00007
Cu6 0.00050 -0.00010 -0.00041
Cu7 0.00243 0.00255 -0.00411
Cu8 -0.00019 0.00118 -0.00758
Cu9 -0.00014 0.00005 0.00054
Cu10 0.00201 0.00595 -0.00468
Cu11 -0.00049 -0.00038 0.00004
Cu12 0.00017 0.00133 -0.00106
Cu13 -0.00026 0.00017 0.00071
Cu14 0.00069 -0.00012 0.00095
Cu15 0.00029 0.00000 -0.00028
Cu16 0.00032 0.00045 -0.00024
Cu17 -0.00099 0.00007 -0.00123
Cu18 0.00056 0.00025 0.00116
Cu19 -0.00012 -0.00045 0.00022
Cu20 0.01118 -0.01663 -0.01093
Ga1 -0.00164 -0.00097 0.00067
Ga2 -0.00176 -0.00029 0.00055
Sb1 0.02024 0.00734 -0.00095
Sb2 0.00103 -0.00021 0.00023
Sb3 0.00115 0.00008 -0.00111
Sb4 -0.06052 -0.00163 0.01888
Sb5 -0.00090 0.00059 -0.00091
Sb6 0.00059 -0.00217 -0.00125
Sb7 0.00195 0.00034 0.00109
Sb8 0.00134 0.00023 0.00031
Sb9 0.00126 -0.00009 -0.00019
Sb10 0.00023 0.00083 -0.00147
Sb11 0.00454 -0.00294 -0.00109
Sb12 0.00175 0.00089 0.00095
La1 0.00753 -0.00011 0.00152
La2 -0.00020 0.00019 -0.00053
La3 0.00239 0.00454 0.00375
La4 0.00021 0.00022 -0.00107

Sb4 moved by -0.01500 0.00000 -0.00001
Si1 -0.00073 0.00087 0.00005
Si2 -0.00067 -0.00149 0.00307
Si3 -0.00268 -0.00042 -0.00221
Si4 0.00053 0.00034 0.00015
Si5 0.00020 -0.00013 0.00126
Si6 -0.00026 -0.00058 -0.00003
Si7 0.00000 0.00036 0.00260
Si8 0.00039 -0.00001 0.00128
Si9 0.00024 0.00081 -0.00091
Si10 -0.00076 -0.00126 0.00042
Cu1 0.00014 0.00007 -0.00075
Cu2 -0.00011 0.00059 0.00071
Cu3 0.00039 -0.00001 0.00018
Cu4 0.00050 0.00064 -0.00411
Cu5 -0.00027 -0.00058 0.00019
Cu6 -0.00036 -0.00035 0.00040
Cu7 -0.00242 -0.00090 0.00269
Cu8 -0.00095 -0.00156 0.00615
Cu9 -0.00018 -0.00022 -0.00119
Cu10 -0.00263 -0.00680 0.00376
Cu11 -0.00057 0.00017 -0.00058
Cu12 0.00064 -0.00138 -0.00146
Cu13 0.00015 0.00016 0.00029
Cu14 0.00035 0.00007 0.00101
Cu15 0.00043 0.00006 0.00022
Cu16 -0.00007 -0.00011 0.00050
Cu17 0.00031 0.00122 0.00020
Cu18 0.00010 -0.00034 -0.00132
Cu19 0.00041 0.00024 0.00004
Cu20 -0.01274 0.01698 0.00998
Ga1 -0.00174 -0.00096 0.00020
Ga2 -0.00168 -0.00039 0.00044
Sb1 -0.02070 -0.00622 0.00294
Sb2 0.00028 -0.00029 0.00050
Sb3 0.00163 0.00025 -0.00078
Sb4 0.06281 0.00362 -0.02152
Sb5 0.00014 0.00099 -0.00152
Sb6 -0.00229 -0.00003 0.00352
Sb7 -0.00032 -0.00196 0.00078
Sb8 0.00031 -0.00057 0.00059
Sb9 0.00166 0.00023 -0.00072
Sb10 0.00020 0.00079 -0.00093
Sb11 -0.00323 0.00437 -0.00371
Sb12 -0.00183 -0.00094 0.00165
La1 -0.00864 -0.00067 0.00024
La2 -0.00091 0.00003 -0.00275
La3 -0.00371 -0.00526 -0.00115
La4 -0.00139 0.00057 -0.00037

Sb4 moved by -0.00509 0.01411 0.00000
Si1 -0.00035 -0.00075 0.00011
Si2 0.00151 -0.00051 -0.00188
Si3 -0.00153 -0.00056 0.00046
Si4 -0.00013 0.00065 0.00008
Si5 -0.00002 -0.00003 0.00021
Si6 -0.00117 0.00007 0.00008
Si7 0.00005 0.00044 0.00232
Si8 -0.00005 0.00040 0.00097
Si9 -0.00014 -0.00014 -0.00017
Si10 -0.00012 -0.00051 0.00073
Cu1 -0.00007 0.00020 -0.00065
Cu2 0.00006 0.00051 0.00049
Cu3 0.00015 -0.00005 0.00041
Cu4 0.00097 0.00162 0.00065
Cu5 0.00050 -0.00053 0.00009
Cu6 -0.00010 -0.00033 -0.00003
Cu7 -0.00087 0.00126 -0.00097
Cu8 -0.00055 -0.00242 -0.00034
Cu9 -0.00024 -0.00009 -0.00033
Cu10 0.00222 0.02490 -0.01237
Cu11 -0.00062 0.00006 -0.00020
Cu12 0.00027 0.00003 -0.00133
Cu13 0.00000 0.00005 0.00056
Cu14 0.00046 0.00017 0.00118
Cu15 0.00039 0.00022 0.00023
Cu16 0.00024 0.00007 0.00020
Cu17 0.00010 0.00095 0.00028
Cu18 0.00120 -0.00013 0.00020
Cu19 0.00024 -0.00007 -0.00004
Cu20 -0.01583 0.01888 0.00988
Ga1 -0.00173 -0.00113 0.00037
Ga2 -0.00165 -0.00034 0.00059
Sb1 -0.00019 -0.00606 0.00204
Sb2 0.00059 -0.00017 0.00024
Sb3 0.00166 -0.00018 -0.00086
Sb4 0.01926 -0.06438 -0.00250
Sb5 -0.00023 0.00115 -0.00119
Sb6 -0.00323 -0.00035 0.00367
Sb7 0.00161 -0.00176 0.00019
Sb8 0.00068 -0.00009 0.00066
Sb9 0.00141 0.00001 -0.00044
Sb10 -0.00005 0.00101 -0.00142
Sb11 -0.00439 0.01812 -0.00184
Sb12 0.00095 0.00241 -0.00127
La1 -0.00272 0.00077 -0.00030
La2 -0.00071 0.00072 -0.00184
La3 0.00324 0.00462 0.00373
La4 -0.00106 0.00127 -0.00065

Sb4 moved by 0.00509 -0.01411 0.00000
Si1 -0.00049 0.00024 -0.00061
Si2 0.00095 -0.00052 0.00276
Si3 -0.00095 0.00004 0.00024
Si4 0.00016 -0.00086 -0.00002
Si5 0.00029 -0.00035 0.00049
Si6 -0.00123 -0.00153 0.00045
Si7 0.00145 0.00095 -0.00235
Si8 0.00048 0.00036 0.00173
Si9 -0.00060 0.00033 -0.00033
Si10 0.00015 -0.00034 0.00019
Cu1 -0.00007 0.00014 -0.00051
Cu2 -0.00007 0.00063 0.00062
Cu3 0.00020 -0.00016 0.00110
Cu4 0.00181 -0.00103 0.00163
Cu5 0.00025 -0.00053 0.00002
Cu6 0.00025 -0.00011 0.00003
Cu7 0.00088 0.00037 -0.00044
Cu8 -0.00041 0.00209 -0.00094
Cu9 -0.00006 -0.00008 -0.00032
Cu10 -0.00223 -0.02436 0.01049
Cu11 -0.00045 -0.00028 -0.00034
Cu12 0.00052 -0.00009 -0.00123
Cu13 -0.00010 0.00028 0.00043
Cu14 0.00057 -0.00022 0.00077
Cu15 0.00032 -0.00017 -0.00030
Cu16 0.00001 0.00028 0.00006
Cu17 -0.00079 0.00032 -0.00132
Cu18 -0.00050 0.00007 -0.00037
Cu19 0.00004 -0.00013 0.00029
Cu20 0.01509 -0.01877 -0.01124
Ga1 -0.00165 -0.00080 0.00050
Ga2 -0.00178 -0.00033 0.00040
Sb1 -0.00168 0.00691 0.00026
Sb2 0.00072 -0.00033 0.00049
Sb3 0.00113 0.00050 -0.00102
Sb4 -0.01762 0.06500 0.00126
Sb5 -0.00050 0.00045 -0.00124
Sb6 0.00155 -0.00182 -0.00134
Sb7 -0.00003 0.00020 0.00169
Sb8 0.00094 -0.00025 0.00025
Sb9 0.00153 0.00013 -0.00045
Sb10 0.00047 0.00061 -0.00099
Sb11 0.00553 -0.01675 -0.00294
Sb12 -0.00103 -0.00246 0.00392
La1 0.00185 -0.00123 0.00161
La2 -0.00039 -0.00049 -0.00147
La3 -0.00439 -0.00536 -0.00113
La4 -0.00013 -0.00052 -0.00080

Sb4 moved by -0.00105 -0.00039 0.01496
Si1 0.00268 0.00144 0.00508
Si2 0.00050 -0.00515 0.00567
Si3 0.00230 0.00143 0.00740
Si4 0.00115 0.00043 -0.00102
Si5 -0.00093 -0.00029 0.00027
Si6 -0.00084 -0.00107 0.00186
Si7 -0.00254 0.00352 0.00514
Si8 -0.00005 0.00004 0.00212
Si9 -0.00052 -0.00008 -0.00055
Si10 -0.00068 -0.00063 0.00138
Cu1 0.00017 0.00039 -0.00082
Cu2 0.00017 0.00060 0.00046
Cu3 -0.00011 -0.00023 0.00070
Cu4 0.00567 0.00124 0.04048
Cu5 0.00043 -0.00135 -0.00063
Cu6 0.00038 -0.00028 0.00046
Cu7 0.00049 0.00012 0.00065
Cu8 -0.00213 -0.00040 0.01423
Cu9 0.00053 0.00006 0.00039
Cu10 -0.00191 -0.01945 0.01098
Cu11 -0.00071 -0.00027 -0.00006
Cu12 0.00033 -0.00074 -0.00063
Cu13 0.00005 0.00014 0.00018
Cu14 0.00055 0.00004 0.00116
Cu15 -0.00002 0.00075 -0.00073
Cu16 0.00012 0.00025 -0.00001
Cu17 0.00022 0.00152 0.00010
Cu18 0.00016 -0.00041 0.00004
Cu19 0.00029 -0.00009 -0.00003
Cu20 -0.01271 0.01441 0.01103
Ga1 -0.00182 -0.00117 0.00087
Ga2 -0.00162 -0.00012 0.00034
Sb1 -0.01631 -0.00369 -0.00157
Sb2 0.00038 -0.00020 -0.00066
Sb3 0.00157 -0.00033 -0.00137
Sb4 0.02553 0.00770 -0.11289
Sb5 -0.00041 0.00057 -0.00098
Sb6 -0.00468 0.00204 0.00420
Sb7 0.00124 0.00012 0.00223
Sb8 0.00080 -0.00008 0.00007
Sb9 0.00129 0.00048 -0.00038
Sb10 0.00023 0.00082 -0.00048
Sb11 0.00172 0.00091 -0.00419
Sb12 -0.00033 -0.00410 0.00500
La1 -0.00153 -0.00082 0.00147
La2 -0.00066 0.00020 -0.00115
La3 0.00274 0.00166 0.00277
La4 -0.00120 0.00003 0.00145

Sb4 moved by 0.00105 0.00039 -0.01496
Si1 -0.00364 -0.00197 -0.00568
Si2 0.00197 0.00419 -0.00488
Si3 -0.00464 -0.00192 -0.00655
Si4 -0.00114 -0.00065 0.00105
Si5 0.00124 -0.00007 0.00041
Si6 -0.00158 -0.00039 -0.00134
Si7 0.00409 -0.00217 -0.00523
Si8 0.00048 0.00073 0.00056
Si9 -0.00020 0.00027 0.00005
Si10 0.00072 -0.00022 -0.00047
Cu1 -0.00032 -0.00005 -0.00033
Cu2 -0.00018 0.00054 0.00065
Cu3 0.00046 0.00002 0.00079
Cu4 -0.00251 -0.00059 -0.03464
Cu5 0.00032 0.00028 0.00075
Cu6 -0.00022 -0.00016 -0.00046
Cu7 -0.00050 0.00149 -0.00203
Cu8 0.00150 0.00014 -0.01717
Cu9 -0.00083 -0.00024 -0.00107
Cu10 0.00170 0.01937 -0.01212
Cu11 -0.00036 0.00005 -0.00047
Cu12 0.00048 0.00066 -0.00190
Cu13 -0.00015 0.00019 0.00080
Cu14 0.00048 -0.00011 0.00077
Cu15 0.00072 -0.00069 0.00067
Cu16 0.00013 0.00010 0.00025
Cu17 -0.00092 -0.00027 -0.00113
Cu18 0.00054 0.00035 -0.00019
Cu19 -0.00001 -0.00011 0.00028
Cu20 0.01129 -0.01378 -0.01160
Ga1 -0.00157 -0.00077 0.00001
Ga2 -0.00181 -0.00056 0.00065
Sb1 0.01468 0.00460 0.00385
Sb2 0.00094 -0.00030 0.00139
Sb3 0.00124 0.00064 -0.00053
Sb4 -0.02366 -0.00695 0.10848
Sb5 -0.00033 0.00103 -0.00145
Sb6 0.00296 -0.00416 -0.00190
Sb7 0.00030 -0.00170 -0.00033
Sb8 0.00084 -0.00025 0.00085
Sb9 0.00164 -0.00035 -0.00053
Sb10 0.00020 0.00080 -0.00193
Sb11 -0.00048 0.00049 -0.00066
Sb12 0.00026 0.00398 -0.00234
La1 0.00034 0.00028 -0.00016
La2 -0.00047 0.00002 -0.00208
La3 -0.00400 -0.00254 -0.00026
La4 0.00000 0.00073 -0.00286

Sb5 moved by 0.01500 0.00000 0.00001
Si1 0.00024 -0.00114 0.00071
Si2 0.00185 -0.00040 -0.00106
Si3 -0.00053 -0.00006 0.00008
Si4 -0.00096 0.00083 -0.00155
Si5 0.00210 -0.00296 0.00429
Si6 -0.00140 -0.00087 0.00295
Si7 0.00120 -0.00005 -0.00135
Si8 0.00073 0.00058 0.00178
Si9 -0.00176 -0.00177 -0.00127
Si10 0.00012 0.00255 0.00228
Cu1 0.02272 -0.01254 -0.00108
Cu2 0.00112 -0.00663 -0.00587
Cu3 0.01971 0.00557 -0.01479
Cu4 0.00119 0.00034 0.00136
Cu5 0.00015 -0.00049 0.00033
Cu6 -0.00025 -0.00021 -0.00007
Cu7 0.00026 0.00088 -0.00053
Cu8 -0.00055 0.00021 -0.00138
Cu9 0.00000 0.00167 -0.00113
Cu10 -0.00001 -0.00037 -0.00001
Cu11 0.00341 0.01120 -0.00148
Cu12 0.00042 -0.00006 -0.00155
Cu13 0.00380 -0.00424 0.00278
Cu14 0.00078 0.00151 0.00189
Cu15 0.00021 0.00023 -0.00010
Cu16 0.00138 0.00068 0.00015
Cu17 -0.00091 0.00062 -0.00022
Cu18 0.00071 -0.00022 -0.00090
Cu19 0.01850 0.00571 0.01122
Cu20 -0.00041 0.00088 -0.00068
Ga1 0.00216 0.00051 -0.00296
Ga2 0.00033 -0.00048 -0.00001
Sb1 -0.00018 0.00086 0.00187
Sb2 0.00518 0.00684 0.00267
Sb3 -0.00010 0.00112 0.00363
Sb4 0.00115 0.00055 -0.00163
Sb5 -0.10343 -0.00745 0.01249
Sb6 -0.00141 -0.00119 0.00138
Sb7 0.00129 -0.00031 0.00104
Sb8 0.02503 0.00657 -0.00672
Sb9 -0.00088 -0.00030 -0.00013
Sb10 -0.00016 -0.00813 -0.00034
Sb11 0.00035 0.00046 -0.00261
Sb12 -0.00012 -0.00030 0.00175
La1 -0.00065 -0.00021 0.00002
La2 -0.00038 0.00013 -0.00388
La3 -0.00027 -0.00035 0.00093
La4 -0.00172 0.00025 -0.00229

Sb5 moved by -0.01500 0.00000 -0.00001
Si1 -0.00109 0.00059 -0.00122
Si2 0.00070 -0.00061 0.00200
Si3 -0.00189 -0.00044 0.00068
Si4 0.00103 -0.00105 0.00158
Si5 -0.00188 0.00252 -0.00354
Si6 -0.00106 -0.00060 -0.00240
Si7 0.00028 0.00148 0.00135
Si8 -0.00024 0.00021 0.00089
Si9 0.00108 0.00200 0.00077
Si10 -0.00010 -0.00337 -0.00129
Cu1 -0.02133 0.01183 -0.00004
Cu2 -0.00119 0.00769 0.00695
Cu3 -0.02034 -0.00628 0.01758
Cu4 0.00156 0.00025 0.00113
Cu5 0.00060 -0.00057 -0.00019
Cu6 0.00040 -0.00021 0.00011
Cu7 -0.00023 0.00076 -0.00091
Cu8 -0.00039 -0.00052 -0.00009
Cu9 -0.00030 -0.00186 0.00049
Cu10 -0.00037 -0.00044 -0.00087
Cu11 -0.00453 -0.01116 0.00100
Cu12 0.00036 -0.00005 -0.00097
Cu13 -0.00368 0.00481 -0.00191
Cu14 0.00026 -0.00155 0.00008
Cu15 0.00049 -0.00017 0.00000
Cu16 -0.00116 -0.00034 0.00012
Cu17 0.00021 0.00063 -0.00085
Cu18 -0.00002 0.00014 0.00073
Cu19 -0.01727 -0.00547 -0.01009
Cu20 -0.00151 0.00025 0.00032
Ga1 -0.00559 -0.00253 0.00373
Ga2 -0.00381 -0.00009 0.00093
Sb1 -0.00147 -0.00001 0.00036
Sb2 -0.00377 -0.00738 -0.00204
Sb3 0.00301 -0.00090 -0.00557
Sb4 0.00218 0.00064 -0.00148
Sb5 0.10107 0.00969 -0.01651
Sb6 -0.00029 -0.00100 0.00090
Sb7 0.00024 -0.00126 0.00088
Sb8 -0.02352 -0.00688 0.00740
Sb9 0.00385 0.00050 -0.00089
Sb10 0.00053 0.00982 -0.00202
Sb11 0.00088 0.00094 -0.00223
Sb12 0.00004 0.00024 0.00090
La1 -0.00049 -0.00026 0.00127
La2 -0.00073 0.00011 0.00058
La3 -0.00102 -0.00058 0.00157
La4 0.00052 0.00048 0.00081

Sb5 moved by -0.00509 0.01411 0.00000
Si1 -0.00150 0.00364 -0.00044
Si2 0.00077 -0.00099 -0.00004
Si3 -0.00185 -0.00044 0.00125
Si4 0.00135 -0.00049 -0.00018
Si5 -0.00168 -0.00050 -0.00265
Si6 -0.00132 -0.00143 0.00041
Si7 0.00019 0.00396 0.00031
Si8 0.00055 0.00096 0.00055
Si9 -0.00166 0.00023 0.00010
Si10 0.00136 0.00128 0.00357
Cu1 -0.01585 0.00958 -0.00089
Cu2 -0.00505 0.01874 0.01513
Cu3 -0.00038 0.00116 -0.00021
Cu4 0.00150 0.00017 0.00108
Cu5 0.00036 -0.00047 0.00013
Cu6 0.00036 -0.00068 0.00015
Cu7 -0.00051 0.00063 -0.00126
Cu8 -0.00014 -0.00032 -0.00143
Cu9 0.00131 -0.00097 -0.00093
Cu10 -0.00025 -0.00040 -0.00055
Cu11 0.00652 0.01975 0.00002
Cu12 0.00037 0.00001 -0.00116
Cu13 -0.00786 0.01739 -0.01499
Cu14 0.00113 -0.00123 0.00185
Cu15 0.00057 -0.00073 -0.00021
Cu16 0.00008 -0.00024 0.00009
Cu17 0.00037 0.00035 -0.00005
Cu18 0.00015 -0.00012 0.00053
Cu19 -0.00037 -0.00162 0.00076
Cu20 -0.00079 0.00038 -0.00002
Ga1 -0.00493 -0.00294 0.00315
Ga2 0.00082 0.00385 -0.00244
Sb1 -0.00008 -0.00011 0.00006
Sb2 0.00936 0.00213 0.00171
Sb3 0.00253 -0.00445 -0.00047
Sb4 0.00165 0.00089 -0.00176
Sb5 0.02538 -0.07940 0.00021
Sb6 -0.00092 -0.00106 0.00108
Sb7 0.00063 -0.00231 0.00189
Sb8 -0.00462 -0.01035 -0.00058
Sb9 0.00214 -0.00092 -0.00106
Sb10 -0.00824 0.02703 -0.00150
Sb11 0.00041 0.00102 -0.00242
Sb12 0.00024 0.00001 0.00140
La1 -0.00035 -0.00059 0.00088
La2 -0.00072 -0.00033 -0.00181
La3 -0.00089 -0.00033 0.00126
La4 -0.00013 0.00026 -0.00051

Sb5 moved by 0.00509 -0.01411 0.00000
Si1 0.00062 -0.00416 -0.00007
Si2 0.00175 -0.00002 0.00089
Si3 -0.00056 -0.00007 -0.00050
Si4 -0.00130 0.00029 0.00016
Si5 0.00193 0.00014 0.00330
Si6 -0.00112 -0.00005 0.00004
Si7 0.00131 -0.00257 -0.00029
Si8 -0.00009 -0.00017 0.00214
Si9 0.00098 -0.00003 -0.00066
Si10 -0.00131 -0.00215 -0.00265
Cu1 0.01693 -0.00971 -0.00020
Cu2 0.00538 -0.01866 -0.01512
Cu3 0.00078 -0.00136 0.00167
Cu4 0.00125 0.00042 0.00140
Cu5 0.00039 -0.00059 -0.00001
Cu6 -0.00021 0.00021 -0.00013
Cu7 0.00053 0.00101 -0.00016
Cu8 -0.00082 -0.00001 0.00001
Cu9 -0.00162 0.00079 0.00029
Cu10 -0.00013 -0.00041 -0.00033
Cu11 -0.00697 -0.01878 -0.00048
Cu12 0.00041 -0.00011 -0.00135
Cu13 0.00739 -0.01604 0.01486
Cu14 -0.00007 0.00119 0.00013
Cu15 0.00014 0.00079 0.00013
Cu16 0.00015 0.00062 0.00015
Cu17 -0.00106 0.00091 -0.00099
Cu18 0.00053 0.00005 -0.00067
Cu19 0.00075 0.00146 -0.00049
Cu20 -0.00113 0.00075 -0.00031
Ga1 0.00159 0.00100 -0.00230
Ga2 -0.00424 -0.00451 0.00341
Sb1 -0.00154 0.00096 0.00215
Sb2 -0.00816 -0.00264 -0.00098
Sb3 0.00030 0.00477 -0.00134
Sb4 0.00168 0.00029 -0.00137
Sb5 -0.02783 0.08031 -0.00037
Sb6 -0.00078 -0.00114 0.00122
Sb7 0.00092 0.00076 0.00001
Sb8 0.00595 0.00990 0.00161
Sb9 0.00081 0.00109 0.00007
Sb10 0.00864 -0.02539 -0.00084
Sb11 0.00081 0.00038 -0.00244
Sb12 -0.00032 -0.00007 0.00125
La1 -0.00079 0.00012 0.00040
La2 -0.00041 0.00055 -0.00152
La3 -0.00040 -0.00059 0.00123
La4 -0.00107 0.00050 -0.00095

Sb5 moved by -0.00105 -0.00039 0.01496
Si1 0.00001 -0.00003 0.00076
Si2 -0.00038 -0.00175 0.00524
Si3 -0.00034 -0.00024 0.00044
Si4 -0.00192 -0.00285 0.00238
Si5 0.00384 -0.00219 0.00291
Si6 0.00008 -0.00020 0.00440
Si7 -0.00021 0.00072 0.00136
Si8 0.00013 0.00079 0.00079
Si9 -0.00369 0.00125 0.00183
Si10 0.00145 0.00355 0.00192
Cu1 -0.00217 0.00109 -0.00182
Cu2 -0.00496 0.01572 0.01305
Cu3 -0.01847 -0.00757 0.01886
Cu4 0.00145 0.00043 0.00137
Cu5 -0.00022 -0.00079 0.00238
Cu6 -0.00017 -0.00115 -0.00007
Cu7 -0.00001 0.00081 0.00028
Cu8 -0.00066 -0.00063 0.00011
Cu9 -0.00095 -0.00113 0.00064
Cu10 -0.00018 -0.00010 -0.00146
Cu11 -0.00220 -0.00243 -0.00138
Cu12 0.00038 0.00003 -0.00167
Cu13 0.00335 -0.01521 0.01362
Cu14 0.00060 0.00065 0.00085
Cu15 0.00023 -0.00013 -0.00055
Cu16 -0.00094 0.00076 0.00073
Cu17 0.00052 0.00084 0.00003
Cu18 -0.00001 0.00030 0.00122
Cu19 0.00309 0.00175 0.00413
Cu20 -0.00092 0.00042 -0.00022
Ga1 -0.00362 -0.00032 0.00202
Ga2 -0.00376 -0.00256 0.00273
Sb1 -0.00155 0.00059 0.00042
Sb2 0.00495 0.00283 -0.00079
Sb3 0.00153 -0.00020 0.01127
Sb4 0.00202 0.00073 -0.00128
Sb5 0.02208 0.00946 -0.07977
Sb6 -0.00190 -0.00129 -0.00085
Sb7 0.00059 -0.00137 -0.00026
Sb8 0.00229 -0.00123 -0.00245
Sb9 0.00200 0.00032 -0.00039
Sb10 0.00100 0.00056 -0.00440
Sb11 0.00060 0.00058 -0.00215
Sb12 -0.00047 -0.00020 0.00102
La1 -0.00009 0.00003 0.00150
La2 -0.00152 0.00106 -0.00082
La3 -0.00095 -0.00109 0.00293
La4 0.00010 -0.00064 -0.00086

Sb5 moved by 0.00105 0.00039 -0.01496
Si1 -0.00088 -0.00048 -0.00128
Si2 0.00285 0.00072 -0.00418
Si3 -0.00208 -0.00028 0.00033
Si4 0.00194 0.00255 -0.00230
Si5 -0.00360 0.00176 -0.00224
Si6 -0.00247 -0.00124 -0.00377
Si7 0.00170 0.00067 -0.00132
Si8 0.00031 0.00000 0.00189
Si9 0.00296 -0.00099 -0.00230
Si10 -0.00138 -0.00436 -0.00100
Cu1 0.00204 -0.00075 0.00068
Cu2 0.00524 -0.01550 -0.01247
Cu3 0.01753 0.00690 -0.01646
Cu4 0.00131 0.00016 0.00110
Cu5 0.00099 -0.00026 -0.00232
Cu6 0.00036 0.00066 0.00002
Cu7 0.00002 0.00083 -0.00172
Cu8 -0.00029 0.00030 -0.00154
Cu9 0.00066 0.00097 -0.00127
Cu10 -0.00020 -0.00071 0.00056
Cu11 0.00112 0.00220 0.00088
Cu12 0.00041 -0.00013 -0.00085
Cu13 -0.00379 0.01643 -0.01319
Cu14 0.00045 -0.00071 0.00111
Cu15 0.00047 0.00018 0.00047
Cu16 0.00119 -0.00036 -0.00053
Cu17 -0.00121 0.00040 -0.00109
Cu18 0.00072 -0.00037 -0.00134
Cu19 -0.00246 -0.00182 -0.00367
Cu20 -0.00100 0.00071 -0.00012
Ga1 0.00023 -0.00165 -0.00114
Ga2 0.00035 0.00192 -0.00173
Sb1 -0.00012 0.00027 0.00177
Sb2 -0.00361 -0.00327 0.00149
Sb3 0.00120 0.00048 -0.01347
Sb4 0.00133 0.00046 -0.00182
Sb5 -0.02172 -0.00745 0.07748
Sb6 0.00022 -0.00089 0.00317
Sb7 0.00096 -0.00023 0.00213
Sb8 -0.00080 0.00082 0.00341
Sb9 0.00096 -0.00015 -0.00061
Sb10 -0.00059 0.00106 0.00203
Sb11 0.00061 0.00081 -0.00268
Sb12 0.00039 0.00013 0.00162
La1 -0.00105 -0.00051 -0.00021
La2 0.00038 -0.00088 -0.00249
La3 -0.00033 0.00018 -0.00041
La4 -0.00130 0.00143 -0.00061

Sb6 moved by 0.01500 0.00000 0.00001
Si1 -0.00070 -0.00026 0.00017
Si2 0.00106 -0.00059 0.00071
Si3 0.04208 0.01408 -0.01403
Si4 -0.00004 0.00000 0.00044
Si5 0.00018 -0.00008 0.00062
Si6 -0.00092 -0.00072 0.00040
Si7 0.00110 0.00077 -0.00055
Si8 0.00168 0.00299 0.00059
Si9 -0.00029 0.00018 0.00000
Si10 -0.00009 -0.00051 0.00062
Cu1 -0.00035 0.00012 -0.00061
Cu2 -0.00022 0.00057 0.00074
Cu3 0.00014 -0.00012 0.00052
Cu4 0.02840 -0.02711 -0.00715
Cu5 0.02062 0.00707 0.01595
Cu6 0.00088 0.00033 -0.00061
Cu7 -0.00015 0.00076 -0.00085
Cu8 -0.00016 -0.00048 -0.00146
Cu9 -0.00004 -0.00004 -0.00070
Cu10 -0.00008 -0.00051 0.00053
Cu11 -0.00032 -0.00017 -0.00020
Cu12 0.00011 -0.00036 -0.00131
Cu13 0.00002 0.00025 0.00080
Cu14 0.00040 -0.00003 0.00091
Cu15 0.00054 0.00067 -0.00012
Cu16 0.00104 0.00047 0.00043
Cu17 -0.00036 0.00072 -0.00008
Cu18 0.00052 0.00020 -0.00059
Cu19 0.00016 -0.00005 0.00012
Cu20 -0.00003 0.00128 -0.00111
Ga1 -0.00212 -0.00069 0.00083
Ga2 -0.00143 -0.00046 0.00028
Sb1 -0.00002 0.00087 0.00214
Sb2 0.00072 -0.00022 0.00026
Sb3 0.00329 0.00030 0.00096
Sb4 0.00311 -0.00143 -0.00532
Sb5 -0.00093 0.00052 -0.00233
Sb6 -0.13509 0.01844 0.00023
Sb7 0.00043 -0.00034 0.00052
Sb8 0.00153 -0.00013 -0.00005
Sb9 0.00197 -0.00014 -0.00053
Sb10 -0.00003 0.00074 -0.00157
Sb11 0.00392 -0.00006 -0.00029
Sb12 0.00365 -0.00501 0.00148
La1 0.00147 0.00330 0.00447
La2 0.00209 -0.00063 0.00035
La3 0.01865 -0.00940 0.01280
La4 0.00364 -0.00512 -0.00841

Sb6 moved by -0.01500 0.00000 -0.00001
Si1 -0.00018 -0.00025 -0.00067
Si2 0.00144 -0.00044 0.00020
Si3 -0.04702 -0.01575 0.01587
Si4 0.00007 -0.00021 -0.00042
Si5 0.00010 -0.00030 0.00006
Si6 -0.00151 -0.00076 0.00012
Si7 0.00040 0.00063 0.00056
Si8 -0.00127 -0.00226 0.00211
Si9 -0.00043 0.00000 -0.00048
Si10 0.00013 -0.00034 0.00031
Cu1 0.00021 0.00022 -0.00054
Cu2 0.00021 0.00055 0.00037
Cu3 0.00021 -0.00009 0.00099
Cu4 -0.02425 0.02598 0.00922
Cu5 -0.01870 -0.00763 -0.01459
Cu6 -0.00071 -0.00078 0.00063
Cu7 0.00016 0.00087 -0.00058
Cu8 -0.00078 0.00015 0.00002
Cu9 -0.00026 -0.00014 0.00005
Cu10 -0.00030 -0.00030 -0.00142
Cu11 -0.00075 -0.00005 -0.00033
Cu12 0.00067 0.00026 -0.00122
Cu13 -0.00012 0.00009 0.00019
Cu14 0.00063 -0.00002 0.00105
Cu15 0.00017 -0.00062 0.00004
Cu16 -0.00079 -0.00011 -0.00018
Cu17 -0.00034 0.00053 -0.00097
Cu18 0.00017 -0.00026 0.00046
Cu19 0.00012 -0.00015 0.00013
Cu20 -0.00188 -0.00015 0.00076
Ga1 -0.00127 -0.00125 0.00005
Ga2 -0.00200 -0.00022 0.00072
Sb1 -0.00162 -0.00002 0.00006
Sb2 0.00059 -0.00028 0.00046
Sb3 -0.00049 0.00002 -0.00288
Sb4 0.00022 0.00261 0.00224
Sb5 0.00019 0.00107 -0.00011
Sb6 0.13408 -0.01873 0.00085
Sb7 0.00111 -0.00123 0.00139
Sb8 0.00011 -0.00019 0.00095
Sb9 0.00099 0.00029 -0.00037
Sb10 0.00044 0.00088 -0.00083
Sb11 -0.00267 0.00145 -0.00454
Sb12 -0.00372 0.00495 0.00117
La1 -0.00259 -0.00383 -0.00321
La2 -0.00311 0.00097 -0.00379
La3 -0.02083 0.00890 -0.01089
La4 -0.00481 0.00593 0.00700

Sb6 moved by -0.00509 0.01411 0.00000
Si1 -0.00027 -0.00070 -0.00025
Si2 0.00110 -0.00022 0.00035
Si3 -0.00244 0.00197 -0.00321
Si4 0.00015 0.00002 0.00001
Si5 -0.00013 -0.00027 0.00030
Si6 -0.00126 -0.00069 0.00023
Si7 0.00061 0.00052 -0.00011
Si8 0.00139 -0.00013 0.00230
Si9 -0.00034 -0.00004 -0.00017
Si10 0.00001 -0.00034 0.00048
Cu1 0.00002 0.00024 -0.00061
Cu2 0.00005 0.00073 0.00030
Cu3 0.00025 -0.00018 0.00083
Cu4 -0.03031 0.03120 0.00767
Cu5 -0.00425 -0.00279 -0.00320
Cu6 -0.00007 0.00007 0.00000
Cu7 0.00009 0.00081 -0.00080
Cu8 -0.00087 0.00001 -0.00004
Cu9 -0.00020 -0.00006 -0.00012
Cu10 -0.00067 -0.00007 -0.00063
Cu11 -0.00068 0.00020 -0.00029
Cu12 0.00045 0.00006 -0.00117
Cu13 0.00005 0.00001 0.00063
Cu14 0.00042 0.00000 0.00097
Cu15 0.00143 -0.00044 -0.00023
Cu16 0.00001 0.00078 0.00031
Cu17 -0.00041 0.00050 -0.00030
Cu18 0.00066 0.00026 -0.00073
Cu19 0.00019 0.00002 -0.00011
Cu20 -0.00116 0.00144 -0.00033
Ga1 -0.00124 -0.00148 0.00040
Ga2 -0.00205 0.00025 0.00046
Sb1 -0.00049 0.00039 0.00178
Sb2 0.00050 -0.00021 0.00069
Sb3 0.00035 0.00060 0.00003
Sb4 0.00016 0.00164 0.00259
Sb5 -0.00026 0.00090 -0.00102
Sb6 0.06154 -0.08944 -0.00310
Sb7 0.00128 -0.00010 -0.00007
Sb8 0.00055 -0.00011 0.00096
Sb9 0.00131 0.00128 -0.00125
Sb10 0.00059 0.00087 -0.00141
Sb11 0.00039 0.00181 -0.00428
Sb12 -0.00342 0.01654 0.00099
La1 0.00289 0.01153 0.00487
La2 -0.00106 0.00944 -0.01173
La3 -0.01695 0.00493 -0.00603
La4 -0.00789 0.00824 0.01405

Sb6 moved by 0.00509 -0.01411 0.00000
Si1 -0.00060 0.00019 -0.00024
Si2 0.00138 -0.00081 0.00056
Si3 0.00022 -0.00231 0.00387
Si4 -0.00012 -0.00023 0.00003
Si5 0.00041 -0.00011 0.00038
Si6 -0.00116 -0.00078 0.00029
Si7 0.00087 0.00087 0.00011
Si8 -0.00096 0.00089 0.00038
Si9 -0.00039 0.00023 -0.00032
Si10 0.00003 -0.00051 0.00044
Cu1 -0.00015 0.00011 -0.00055
Cu2 -0.00006 0.00040 0.00081
Cu3 0.00010 -0.00004 0.00068
Cu4 0.03552 -0.03225 -0.00564
Cu5 0.00475 0.00171 0.00313
Cu6 0.00025 -0.00052 -0.00002
Cu7 -0.00008 0.00083 -0.00064
Cu8 -0.00007 -0.00034 -0.00141
Cu9 -0.00010 -0.00011 -0.00054
Cu10 0.00027 -0.00074 -0.00025
Cu11 -0.00039 -0.00042 -0.00024
Cu12 0.00033 -0.00016 -0.00135
Cu13 -0.00015 0.00031 0.00035
Cu14 0.00062 -0.00005 0.00098
Cu15 -0.00075 0.00046 0.00016
Cu16 0.00024 -0.00043 -0.00005
Cu17 -0.00028 0.00075 -0.00075
Cu18 0.00004 -0.00032 0.00059
Cu19 0.00009 -0.00022 0.00036
Cu20 -0.00076 -0.00030 -0.00002
Ga1 -0.00214 -0.00045 0.00048
Ga2 -0.00137 -0.00092 0.00052
Sb1 -0.00115 0.00047 0.00042
Sb2 0.00082 -0.00029 0.00004
Sb3 0.00244 -0.00028 -0.00196
Sb4 0.00316 -0.00047 -0.00571
Sb5 -0.00047 0.00070 -0.00139
Sb6 -0.06470 0.08922 0.00582
Sb7 0.00027 -0.00145 0.00194
Sb8 0.00107 -0.00023 -0.00003
Sb9 0.00164 -0.00113 0.00036
Sb10 -0.00017 0.00076 -0.00099
Sb11 0.00085 -0.00039 -0.00060
Sb12 0.00333 -0.01659 0.00167
La1 -0.00421 -0.01232 -0.00379
La2 -0.00004 -0.00950 0.00883
La3 0.01509 -0.00587 0.00830
La4 0.00648 -0.00734 -0.01504

Sb6 moved by -0.00105 -0.00039 0.01496
Si1 -0.00077 -0.00047 -0.00115
Si2 0.00156 -0.00040 0.00000
Si3 -0.01907 -0.00986 0.00985
Si4 0.00007 -0.00034 -0.00001
Si5 0.00024 -0.00037 0.00067
Si6 -0.00139 -0.00091 -0.00021
Si7 0.00118 0.00076 -0.00002
Si8 0.00009 0.00092 0.00142
Si9 -0.00024 0.00016 0.00013
Si10 -0.00016 -0.00006 0.00073
Cu1 0.00003 0.00011 -0.00062
Cu2 0.00013 0.00062 0.00072
Cu3 -0.00003 -0.00012 0.00084
Cu4 -0.00437 0.00436 -0.00006
Cu5 0.01526 0.00364 0.01276
Cu6 -0.00197 -0.00076 0.00140
Cu7 0.00020 0.00073 -0.00051
Cu8 -0.00097 -0.00010 -0.00030
Cu9 -0.00041 -0.00003 -0.00025
Cu10 0.00053 -0.00018 -0.00016
Cu11 -0.00071 -0.00004 -0.00008
Cu12 -0.00004 0.00045 -0.00189
Cu13 0.00011 0.00016 0.00090
Cu14 0.00039 -0.00002 0.00094
Cu15 0.00031 0.00024 0.00054
Cu16 -0.00051 0.00006 0.00110
Cu17 -0.00039 0.00078 -0.00123
Cu18 -0.00015 -0.00027 0.00048
Cu19 0.00010 -0.00021 0.00041
Cu20 -0.00167 -0.00017 0.00236
Ga1 -0.00171 -0.00095 -0.00011
Ga2 -0.00180 -0.00031 0.00051
Sb1 -0.00014 0.00122 0.00444
Sb2 0.00033 0.00014 0.00070
Sb3 0.00212 0.00068 0.00515
Sb4 -0.00079 0.00252 0.00156
Sb5 -0.00009 0.00083 -0.00313
Sb6 0.00819 -0.00501 -0.07878
Sb7 0.00044 -0.00131 0.00268
Sb8 0.00046 -0.00071 0.00105
Sb9 0.00094 -0.00090 0.00111
Sb10 0.00067 0.00100 -0.00153
Sb11 0.00050 0.00033 -0.00093
Sb12 0.00008 0.00054 0.00045
La1 0.00264 0.00462 0.00297
La2 -0.00036 -0.01014 0.01142
La3 0.00894 -0.00298 0.00410
La4 -0.00776 0.01174 0.01957

Sb6 moved by 0.00105 0.00039 -0.01496
Si1 -0.00010 -0.00004 0.00067
Si2 0.00094 -0.00062 0.00092
Si3 0.01608 0.00915 -0.00904
Si4 -0.00003 0.00013 0.00004
Si5 0.00003 0.00000 0.00001
Si6 -0.00104 -0.00056 0.00073
Si7 0.00031 0.00064 0.00002
Si8 0.00031 -0.00017 0.00127
Si9 -0.00048 0.00003 -0.00063
Si10 0.00021 -0.00079 0.00019
Cu1 -0.00016 0.00023 -0.00053
Cu2 -0.00014 0.00050 0.00039
Cu3 0.00038 -0.00010 0.00067
Cu4 0.00697 -0.00358 0.00265
Cu5 -0.01380 -0.00454 -0.01245
Cu6 0.00205 0.00027 -0.00133
Cu7 -0.00019 0.00091 -0.00092
Cu8 0.00004 -0.00023 -0.00116
Cu9 0.00011 -0.00014 -0.00040
Cu10 -0.00090 -0.00063 -0.00076
Cu11 -0.00035 -0.00018 -0.00045
Cu12 0.00083 -0.00055 -0.00064
Cu13 -0.00021 0.00018 0.00010
Cu14 0.00064 -0.00003 0.00102
Cu15 0.00040 -0.00018 -0.00061
Cu16 0.00074 0.00030 -0.00085
Cu17 -0.00030 0.00047 0.00019
Cu18 0.00084 0.00021 -0.00063
Cu19 0.00017 0.00001 -0.00016
Cu20 -0.00023 0.00131 -0.00275
Ga1 -0.00169 -0.00099 0.00097
Ga2 -0.00163 -0.00037 0.00048
Sb1 -0.00152 -0.00038 -0.00227
Sb2 0.00097 -0.00063 0.00003
Sb3 0.00069 -0.00037 -0.00701
Sb4 0.00412 -0.00134 -0.00468
Sb5 -0.00065 0.00077 0.00069
Sb6 -0.00919 0.00258 0.07948
Sb7 0.00112 -0.00026 -0.00080
Sb8 0.00117 0.00037 -0.00014
Sb9 0.00203 0.00105 -0.00201
Sb10 -0.00026 0.00062 -0.00086
Sb11 0.00074 0.00110 -0.00391
Sb12 -0.00015 -0.00053 0.00221
La1 -0.00384 -0.00515 -0.00168
La2 -0.00071 0.00989 -0.01427
La3 -0.01046 0.00207 -0.00150
La4 0.00616 -0.01041 -0.02027

Sb7 moved by 0.01500 0.00000 0.00001
Si1 -0.00086 0.00100 -0.00109
Si2 0.00100 0.00125 0.00276
Si3 -0.00083 -0.00091 0.00036
Si4 0.00084 -0.00100 0.00041
Si5 -0.00006 0.00048 -0.00111
Si6 0.00026 -0.00378 -0.00403
Si7 0.00155 -0.00211 0.00440
Si8 -0.00006 0.00053 0.00145
Si9 0.00033 -0.00034 0.00056
Si10 0.00060 -0.00064 0.00069
Cu1 0.00011 0.00023 -0.00120
Cu2 0.00014 0.00049 0.00074
Cu3 0.00001 0.00022 0.00116
Cu4 0.00092 -0.00019 0.00067
Cu5 0.00020 -0.00041 0.00035
Cu6 0.00015 -0.00037 0.00020
Cu7 -0.00053 0.00190 0.00015
Cu8 0.00010 0.00196 -0.00131
Cu9 0.00022 0.00064 -0.00079
Cu10 0.00017 0.00470 0.00020
Cu11 -0.00035 -0.00013 0.00001
Cu12 0.02754 -0.02685 -0.00649
Cu13 0.00001 0.00018 0.00058
Cu14 0.00091 -0.00022 0.00100
Cu15 0.00039 -0.00016 0.00016
Cu16 -0.00001 0.00021 0.00011
Cu17 0.01294 0.00465 -0.01518
Cu18 0.01051 0.00369 0.00690
Cu19 0.00040 -0.00068 -0.00135
Cu20 0.02053 -0.01052 0.00236
Ga1 -0.00171 -0.00092 0.00049
Ga2 -0.00144 -0.00025 0.00059
Sb1 -0.00030 -0.00707 0.00145
Sb2 -0.00005 -0.00052 0.00060
Sb3 0.00144 0.00011 -0.00036
Sb4 0.00276 0.00190 -0.00093
Sb5 0.00015 0.00083 -0.00136
Sb6 -0.00120 -0.00070 0.00082
Sb7 -0.11444 0.02687 0.03802
Sb8 0.00028 -0.00030 0.00040
Sb9 0.00175 0.00018 -0.00063
Sb10 0.00067 0.00151 -0.00222
Sb11 0.02868 0.01197 -0.01999
Sb12 0.00095 -0.00029 0.00197
La1 0.00241 -0.00702 -0.00996
La2 -0.00070 0.00026 -0.00188
La3 0.00417 -0.00043 0.00097
La4 -0.00054 0.00003 -0.00068

Sb7 moved by -0.01500 0.00000 -0.00001
Si1 -0.00004 -0.00151 0.00053
Si2 0.00150 -0.00226 -0.00185
Si3 -0.00159 0.00040 0.00037
Si4 -0.00084 0.00081 -0.00041
Si5 0.00036 -0.00089 0.00180
Si6 -0.00271 0.00232 0.00451
Si7 0.00001 0.00352 -0.00444
Si8 0.00049 0.00024 0.00124
Si9 -0.00108 0.00053 -0.00106
Si10 -0.00056 -0.00021 0.00023
Cu1 -0.00025 0.00011 0.00004
Cu2 -0.00015 0.00064 0.00036
Cu3 0.00034 -0.00043 0.00036
Cu4 0.00183 0.00077 0.00181
Cu5 0.00056 -0.00065 -0.00025
Cu6 0.00001 -0.00008 -0.00019
Cu7 0.00055 -0.00029 -0.00160
Cu8 -0.00105 -0.00229 -0.00015
Cu9 -0.00052 -0.00082 0.00016
Cu10 -0.00060 -0.00566 -0.00115
Cu11 -0.00071 -0.00008 -0.00055
Cu12 -0.02552 0.02516 0.00352
Cu13 -0.00011 0.00015 0.00039
Cu14 0.00012 0.00017 0.00095
Cu15 0.00032 0.00021 -0.00024
Cu16 0.00026 0.00015 0.00014
Cu17 -0.01300 -0.00312 0.01312
Cu18 -0.01031 -0.00408 -0.00761
Cu19 -0.00012 0.00048 0.00161
Cu20 -0.02405 0.01252 -0.00287
Ga1 -0.00167 -0.00103 0.00038
Ga2 -0.00199 -0.00043 0.00041
Sb1 -0.00130 0.00786 0.00079
Sb2 0.00138 0.00002 0.00012
Sb3 0.00136 0.00020 -0.00153
Sb4 0.00049 -0.00067 -0.00211
Sb5 -0.00090 0.00076 -0.00106
Sb6 -0.00052 -0.00152 0.00153
Sb7 0.11708 -0.02703 -0.03460
Sb8 0.00135 -0.00003 0.00052
Sb9 0.00118 -0.00003 -0.00026
Sb10 -0.00027 0.00011 -0.00016
Sb11 -0.02834 -0.01111 0.01588
Sb12 -0.00108 0.00025 0.00069
La1 -0.00349 0.00664 0.01134
La2 -0.00042 -0.00005 -0.00142
La3 -0.00534 -0.00050 0.00154
La4 -0.00066 0.00074 -0.00081

Sb7 moved by -0.00509 0.01411 0.00000
Si1 0.00015 -0.00028 -0.00065
Si2 0.00198 0.00144 0.00404
Si3 -0.00234 0.00102 -0.00004
Si4 -0.00009 0.00163 -0.00051
Si5 -0.00025 0.00153 0.00008
Si6 -0.00265 0.00072 0.00386
Si7 -0.00043 0.00109 -0.00256
Si8 0.00085 0.00026 0.00185
Si9 -0.00099 0.00072 0.00036
Si10 -0.00051 -0.00011 0.00038
Cu1 -0.00008 0.00049 -0.00061
Cu2 -0.00025 0.00094 0.00060
Cu3 0.00033 -0.00041 0.00110
Cu4 0.00109 -0.00014 0.00135
Cu5 0.00049 -0.00051 0.00015
Cu6 0.00002 0.00002 0.00000
Cu7 0.00118 -0.00055 -0.00035
Cu8 0.00115 -0.00108 -0.00127
Cu9 -0.00010 0.00006 -0.00101
Cu10 0.00210 0.01000 -0.00070
Cu11 -0.00066 -0.00005 -0.00019
Cu12 -0.03463 0.02993 0.00642
Cu13 -0.00005 0.00032 0.00048
Cu14 0.00051 -0.00017 0.00047
Cu15 0.00030 -0.00002 -0.00011
Cu16 0.00003 0.00020 0.00004
Cu17 -0.00377 0.00028 0.00239
Cu18 -0.00169 -0.00186 0.00052
Cu19 0.00018 0.00000 0.00083
Cu20 -0.01532 0.00727 -0.00076
Ga1 -0.00143 -0.00094 0.00045
Ga2 -0.00196 -0.00014 0.00054
Sb1 -0.00471 0.01817 -0.00028
Sb2 0.00090 -0.00013 -0.00011
Sb3 0.00114 0.00045 -0.00149
Sb4 0.00237 -0.00044 -0.00085
Sb5 -0.00009 -0.00059 -0.00170
Sb6 -0.00031 -0.00041 0.00083
Sb7 0.06491 -0.08555 -0.01726
Sb8 0.00066 -0.00025 0.00062
Sb9 0.00158 0.00003 -0.00015
Sb10 0.00026 0.00047 -0.00030
Sb11 0.00241 -0.00251 -0.00635
Sb12 -0.00127 -0.00015 0.00160
La1 -0.00690 0.00969 0.01681
La2 -0.00054 -0.00018 -0.00131
La3 -0.00295 0.00901 -0.00612
La4 -0.00059 0.00073 -0.00113

Sb7 moved by 0.00509 -0.01411 0.00000
Si1 -0.00102 -0.00024 0.00016
Si2 0.00049 -0.00245 -0.00311
Si3 -0.00009 -0.00153 0.00079
Si4 0.00011 -0.00185 0.00051
Si5 0.00055 -0.00191 0.00058
Si6 0.00021 -0.00218 -0.00336
Si7 0.00192 0.00027 0.00261
Si8 -0.00041 0.00049 0.00084
Si9 0.00025 -0.00053 -0.00083
Si10 0.00055 -0.00072 0.00057
Cu1 -0.00006 -0.00015 -0.00055
Cu2 0.00023 0.00019 0.00051
Cu3 0.00002 0.00019 0.00042
Cu4 0.00165 0.00073 0.00114
Cu5 0.00025 -0.00055 -0.00005
Cu6 0.00014 -0.00047 0.00001
Cu7 -0.00116 0.00215 -0.00111
Cu8 -0.00208 0.00075 -0.00015
Cu9 -0.00020 -0.00023 0.00035
Cu10 -0.00293 -0.01160 -0.00026
Cu11 -0.00041 -0.00017 -0.00034
Cu12 0.03788 -0.03168 -0.00957
Cu13 -0.00004 0.00001 0.00050
Cu14 0.00053 0.00012 0.00147
Cu15 0.00039 0.00007 0.00003
Cu16 0.00022 0.00015 0.00020
Cu17 0.00294 0.00097 -0.00331
Cu18 0.00242 0.00180 -0.00064
Cu19 0.00009 -0.00019 -0.00058
Cu20 0.01241 -0.00589 0.00034
Ga1 -0.00195 -0.00101 0.00043
Ga2 -0.00146 -0.00053 0.00046
Sb1 0.00309 -0.01732 0.00248
Sb2 0.00042 -0.00037 0.00083
Sb3 0.00166 -0.00013 -0.00041
Sb4 0.00098 0.00162 -0.00229
Sb5 -0.00063 0.00218 -0.00071
Sb6 -0.00138 -0.00178 0.00148
Sb7 -0.06433 0.08621 0.01905
Sb8 0.00096 -0.00008 0.00029
Sb9 0.00135 0.00011 -0.00077
Sb10 0.00014 0.00117 -0.00207
Sb11 -0.00102 0.00403 0.00134
Sb12 0.00119 0.00011 0.00103
La1 0.00559 -0.00996 -0.01497
La2 -0.00057 0.00040 -0.00200
La3 0.00170 -0.01023 0.00899
La4 -0.00061 0.00003 -0.00034

Sb7 moved by -0.00105 -0.00039 0.01496
Si1 -0.00103 -0.00160 0.00026
Si2 0.00243 0.00186 0.00213
Si3 -0.00141 0.00003 0.00198
Si4 0.00016 -0.00091 0.00199
Si5 0.00013 -0.00125 0.00323
Si6 -0.00463 0.00149 0.00259
Si7 0.00361 -0.00065 0.00245
Si8 0.00011 0.00053 0.00255
Si9 -0.00052 0.00031 0.00258
Si10 0.00029 -0.00042 0.00426
Cu1 0.00017 0.00004 0.00033
Cu2 -0.00020 0.00041 0.00147
Cu3 0.00056 0.00077 0.00111
Cu4 0.00056 -0.00020 0.00168
Cu5 0.00004 -0.00057 0.00004
Cu6 -0.00005 -0.00033 0.00032
Cu7 0.00016 0.00160 -0.00016
Cu8 -0.00135 -0.00124 -0.00054
Cu9 -0.00061 -0.00073 -0.00009
Cu10 -0.00016 -0.00033 -0.00106
Cu11 -0.00035 -0.00005 -0.00110
Cu12 -0.01072 0.01115 -0.00305
Cu13 0.00004 0.00006 0.00058
Cu14 0.00071 -0.00041 0.00250
Cu15 -0.00005 -0.00021 -0.00010
Cu16 0.00001 0.00007 0.00065
Cu17 -0.01564 -0.00425 0.01767
Cu18 0.00037 0.00125 0.00119
Cu19 -0.00043 0.00021 0.00101
Cu20 0.00162 -0.00010 -0.00167
Ga1 -0.00153 -0.00098 0.00031
Ga2 -0.00174 -0.00049 0.00063
Sb1 -0.00020 0.00217 0.00092
Sb2 -0.00023 -0.00037 0.00088
Sb3 0.00127 -0.00002 -0.00070
Sb4 0.00169 -0.00025 -0.00032
Sb5 -0.00034 0.00187 -0.00231
Sb6 -0.00126 -0.00237 0.00286
Sb7 0.04422 -0.00685 -0.08330
Sb8 0.00085 -0.00014 0.00064
Sb9 0.00163 0.00023 -0.00008
Sb10 0.00025 0.00054 -0.00215
Sb11 -0.00855 -0.00447 0.00177
Sb12 -0.00029 0.00062 0.00433
La1 -0.00799 0.01371 0.02072
La2 -0.00054 0.00010 -0.00196
La3 -0.00051 -0.01014 0.01346
La4 -0.00053 0.00029 -0.00050

Sb7 moved by 0.00105 0.00039 -0.01496
Si1 0.00014 0.00109 -0.00080
Si2 0.00007 -0.00287 -0.00121
Si3 -0.00102 -0.00055 -0.00120
Si4 -0.00015 0.00070 -0.00198
Si5 0.00015 0.00090 -0.00260
Si6 0.00215 -0.00299 -0.00205
Si7 -0.00201 0.00206 -0.00245
Si8 0.00032 0.00025 0.00014
Si9 -0.00023 -0.00014 -0.00319
Si10 -0.00027 -0.00043 -0.00351
Cu1 -0.00030 0.00030 -0.00148
Cu2 0.00020 0.00073 -0.00037
Cu3 -0.00023 -0.00099 0.00040
Cu4 0.00220 0.00080 0.00080
Cu5 0.00071 -0.00050 0.00007
Cu6 0.00020 -0.00012 -0.00031
Cu7 -0.00014 0.00005 -0.00128
Cu8 0.00042 0.00091 -0.00089
Cu9 0.00033 0.00055 -0.00054
Cu10 -0.00023 -0.00047 0.00017
Cu11 -0.00073 -0.00018 0.00059
Cu12 0.01140 -0.01114 0.00072
Cu13 -0.00015 0.00027 0.00038
Cu14 0.00032 0.00035 -0.00054
Cu15 0.00075 0.00027 0.00003
Cu16 0.00023 0.00028 -0.00039
Cu17 0.01619 0.00580 -0.01970
Cu18 0.00009 -0.00144 -0.00150
Cu19 0.00070 -0.00039 -0.00078
Cu20 -0.00343 0.00117 0.00141
Ga1 -0.00185 -0.00097 0.00056
Ga2 -0.00169 -0.00018 0.00035
Sb1 -0.00143 -0.00127 0.00125
Sb2 0.00157 -0.00011 -0.00019
Sb3 0.00152 0.00035 -0.00124
Sb4 0.00161 0.00138 -0.00274
Sb5 -0.00040 -0.00025 -0.00004
Sb6 -0.00042 0.00018 -0.00057
Sb7 -0.04313 0.00496 0.08483
Sb8 0.00079 -0.00020 0.00026
Sb9 0.00130 -0.00010 -0.00087
Sb10 0.00018 0.00107 -0.00017
Sb11 0.00950 0.00569 -0.00657
Sb12 0.00020 -0.00066 -0.00165
La1 0.00643 -0.01339 -0.01847
La2 -0.00058 0.00011 -0.00131
La3 -0.00066 0.00865 -0.01039
La4 -0.00065 0.00050 -0.00095

Sb8 moved by 0.01500 0.00000 0.00001
Si1 -0.00071 0.00010 -0.00024
Si2 0.00114 -0.00008 0.00057
Si3 -0.00159 -0.00034 0.00117
Si4 -0.00006 0.00032 -0.00062
Si5 0.00057 0.00075 -0.00178
Si6 -0.00104 -0.00062 -0.00057
Si7 0.00120 0.00079 -0.00014
Si8 0.00012 0.00026 0.00126
Si9 0.00081 -0.00024 0.00161
Si10 0.00079 -0.00119 -0.00274
Cu1 0.00245 0.00773 -0.00387
Cu2 0.00150 0.00481 0.00190
Cu3 0.00292 0.00093 -0.00197
Cu4 0.00150 0.00026 0.00116
Cu5 0.00070 -0.00076 0.00006
Cu6 0.00083 -0.00023 -0.00084
Cu7 -0.00014 0.00059 -0.00021
Cu8 -0.00068 -0.00015 -0.00034
Cu9 -0.00012 0.00030 -0.00036
Cu10 -0.00030 -0.00023 -0.00040
Cu11 0.01629 -0.01255 -0.00984
Cu12 0.00031 0.00001 -0.00121
Cu13 0.05788 0.01885 -0.01357
Cu14 -0.00008 -0.00059 -0.00015
Cu15 0.00023 0.00028 -0.00007
Cu16 0.00126 -0.00008 -0.00045
Cu17 0.00009 0.00067 -0.00055
Cu18 0.00056 0.00001 0.00056
Cu19 0.00318 0.00120 -0.01042
Cu20 -0.00100 0.00030 0.00003
Ga1 -0.00428 0.00343 0.00520
Ga2 0.01577 -0.01889 0.02281
Sb1 -0.00163 0.00034 0.00036
Sb2 0.00105 -0.00657 0.00020
Sb3 0.00772 -0.00469 -0.00850
Sb4 0.00217 0.00064 -0.00154
Sb5 0.02399 0.00378 0.00219
Sb6 -0.00014 -0.00111 0.00084
Sb7 0.00023 -0.00113 0.00094
Sb8 -0.14286 -0.01376 0.01935
Sb9 0.00332 0.00436 -0.00438
Sb10 0.00424 0.01130 0.00377
Sb11 0.00090 0.00068 -0.00234
Sb12 0.00021 -0.00003 0.00078
La1 -0.00032 -0.00046 0.00071
La2 0.00020 0.00096 -0.00125
La3 -0.00078 -0.00029 0.00162
La4 0.00157 0.00035 0.00123

Sb8 moved by -0.01500 0.00000 -0.00001
Si1 -0.00016 -0.00063 -0.00026
Si2 0.00136 -0.00092 0.00034
Si3 -0.00084 -0.00016 -0.00039
Si4 0.00012 -0.00058 0.00067
Si5 -0.00033 -0.00111 0.00245
Si6 -0.00140 -0.00085 0.00109
Si7 0.00029 0.00059 0.00015
Si8 0.00033 0.00050 0.00142
Si9 -0.00157 0.00049 -0.00204
Si10 -0.00073 0.00034 0.00374
Cu1 -0.00240 -0.00752 0.00278
Cu2 -0.00150 -0.00369 -0.00078
Cu3 -0.00267 -0.00116 0.00355
Cu4 0.00125 0.00033 0.00132
Cu5 0.00006 -0.00030 0.00004
Cu6 -0.00066 -0.00021 0.00083
Cu7 0.00016 0.00104 -0.00124
Cu8 -0.00027 -0.00018 -0.00111
Cu9 -0.00017 -0.00048 -0.00029
Cu10 -0.00008 -0.00057 -0.00048
Cu11 -0.01814 0.01316 0.00992
Cu12 0.00047 -0.00012 -0.00131
Cu13 -0.05472 -0.01709 0.01337
Cu14 0.00112 0.00052 0.00211
Cu15 0.00046 -0.00023 -0.00003
Cu16 -0.00101 0.00046 0.00067
Cu17 -0.00079 0.00059 -0.00049
Cu18 0.00013 -0.00008 -0.00072
Cu19 -0.00277 -0.00138 0.01090
Cu20 -0.00091 0.00084 -0.00037
Ga1 0.00104 -0.00523 -0.00418
Ga2 -0.01942 0.01910 -0.02253
Sb1 0.00001 0.00051 0.00186
Sb2 0.00024 0.00603 0.00041
Sb3 -0.00501 0.00489 0.00643
Sb4 0.00115 0.00054 -0.00157
Sb5 -0.02455 -0.00248 -0.00448
Sb6 -0.00156 -0.00107 0.00146
Sb7 0.00129 -0.00043 0.00099
Sb8 0.14182 0.01055 -0.01757
Sb9 -0.00038 -0.00419 0.00342
Sb10 -0.00390 -0.00956 -0.00607
Sb11 0.00032 0.00072 -0.00251
Sb12 -0.00027 -0.00003 0.00188
La1 -0.00082 -0.00001 0.00056
La2 -0.00130 -0.00073 -0.00207
La3 -0.00051 -0.00063 0.00085
La4 -0.00279 0.00041 -0.00273

Sb8 moved by -0.00509 0.01411 0.00000
Si1 -0.00020 -0.00191 -0.00041
Si2 0.00111 -0.00078 0.00007
Si3 -0.00076 -0.00054 0.00083
Si4 -0.00026 0.00125 -0.00065
Si5 0.00122 0.00050 -0.00280
Si6 -0.00121 -0.00025 0.00070
Si7 0.00140 0.00036 0.00061
Si8 -0.00031 0.00089 0.00113
Si9 -0.00017 -0.00055 0.00028
Si10 -0.00144 -0.00023 0.00357
Cu1 0.00313 0.01905 -0.00992
Cu2 0.00275 -0.00037 0.00098
Cu3 -0.00028 0.00035 -0.00003
Cu4 0.00129 0.00050 0.00130
Cu5 0.00002 -0.00031 0.00017
Cu6 -0.00064 0.00114 -0.00039
Cu7 0.00016 0.00125 -0.00116
Cu8 -0.00022 -0.00031 -0.00095
Cu9 0.00106 -0.00059 0.00053
Cu10 -0.00013 -0.00047 -0.00054
Cu11 -0.01592 0.01214 0.01007
Cu12 0.00048 -0.00008 -0.00124
Cu13 -0.00131 -0.00318 -0.00006
Cu14 0.00060 0.00034 0.00168
Cu15 0.00063 -0.00008 -0.00025
Cu16 0.00026 0.00156 0.00046
Cu17 -0.00069 0.00090 -0.00008
Cu18 0.00008 -0.00006 0.00018
Cu19 -0.00063 -0.00097 -0.00068
Cu20 -0.00105 0.00069 -0.00006
Ga1 0.00066 0.03013 0.02659
Ga2 -0.02345 0.02099 -0.02647
Sb1 -0.00111 0.00037 0.00115
Sb2 -0.00554 0.02048 0.00084
Sb3 -0.00319 0.00287 0.00481
Sb4 0.00187 0.00079 -0.00145
Sb5 -0.00222 -0.00807 -0.00311
Sb6 -0.00106 -0.00101 0.00076
Sb7 0.00081 -0.00080 0.00098
Sb8 0.03900 -0.10526 -0.00041
Sb9 0.00279 0.00619 -0.00595
Sb10 0.00484 0.00133 0.00064
Sb11 0.00060 0.00082 -0.00249
Sb12 0.00020 0.00012 0.00189
La1 -0.00074 -0.00034 0.00065
La2 -0.00053 -0.00084 -0.00223
La3 -0.00077 -0.00007 0.00097
La4 -0.00112 0.00206 -0.00051

Sb8 moved by 0.00509 -0.01411 0.00000
Si1 -0.00069 0.00139 -0.00008
Si2 0.00140 -0.00024 0.00084
Si3 -0.00167 0.00003 -0.00005
Si4 0.00029 -0.00148 0.00069
Si5 -0.00094 -0.00089 0.00352
Si6 -0.00123 -0.00122 -0.00016
Si7 0.00010 0.00103 -0.00059
Si8 0.00075 -0.00012 0.00154
Si9 -0.00058 0.00074 -0.00080
Si10 0.00148 -0.00061 -0.00260
Cu1 -0.00361 -0.01972 0.00938
Cu2 -0.00275 0.00153 0.00014
Cu3 0.00060 -0.00057 0.00153
Cu4 0.00146 0.00009 0.00118
Cu5 0.00075 -0.00075 -0.00007
Cu6 0.00083 -0.00158 0.00040
Cu7 -0.00014 0.00038 -0.00029
Cu8 -0.00072 -0.00002 -0.00048
Cu9 -0.00134 0.00042 -0.00118
Cu10 -0.00025 -0.00033 -0.00034
Cu11 0.01385 -0.01181 -0.00997
Cu12 0.00030 -0.00003 -0.00128
Cu13 0.00107 0.00343 0.00106
Cu14 0.00043 -0.00041 0.00026
Cu15 0.00008 0.00014 0.00014
Cu16 -0.00001 -0.00120 -0.00017
Cu17 -0.00001 0.00036 -0.00098
Cu18 0.00060 -0.00001 -0.00033
Cu19 0.00091 0.00078 0.00089
Cu20 -0.00086 0.00044 -0.00027
Ga1 -0.00427 -0.03357 -0.02695
Ga2 0.01892 -0.02068 0.02627
Sb1 -0.00054 0.00047 0.00107
Sb2 0.00683 -0.02099 -0.00018
Sb3 0.00600 -0.00262 -0.00676
Sb4 0.00147 0.00040 -0.00167
Sb5 0.00159 0.00973 0.00060
Sb6 -0.00064 -0.00118 0.00156
Sb7 0.00070 -0.00077 0.00093
Sb8 -0.03467 0.10594 0.00277
Sb9 0.00015 -0.00597 0.00499
Sb10 -0.00445 0.00028 -0.00302
Sb11 0.00062 0.00058 -0.00235
Sb12 -0.00027 -0.00018 0.00080
La1 -0.00039 -0.00013 0.00063
La2 -0.00057 0.00107 -0.00112
La3 -0.00052 -0.00086 0.00151
La4 -0.00007 -0.00131 -0.00100

Sb8 moved by -0.00105 -0.00039 0.01496
Si1 -0.00087 -0.00070 -0.00080
Si2 0.00064 -0.00062 0.00027
Si3 -0.00069 -0.00003 -0.00014
Si4 0.00094 -0.00075 0.00166
Si5 -0.00157 -0.00539 0.00422
Si6 -0.00076 -0.00035 -0.00072
Si7 0.00026 0.00048 0.00109
Si8 0.00100 0.00050 0.00142
Si9 0.00280 0.00213 0.00747
Si10 -0.00405 0.00248 0.00428
Cu1 -0.00024 -0.01015 0.00159
Cu2 -0.00059 0.00121 0.00075
Cu3 0.00059 -0.00079 0.00178
Cu4 0.00137 0.00030 0.00156
Cu5 0.00032 -0.00038 0.00022
Cu6 -0.00098 0.00065 0.00178
Cu7 -0.00036 0.00068 -0.00085
Cu8 -0.00054 -0.00045 -0.00129
Cu9 0.00002 -0.00032 0.00002
Cu10 -0.00017 -0.00039 -0.00031
Cu11 -0.00836 0.00760 0.00230
Cu12 0.00021 -0.00025 -0.00108
Cu13 -0.01449 -0.00599 0.00263
Cu14 0.00111 0.00111 0.00109
Cu15 0.00007 -0.00025 -0.00033
Cu16 -0.00041 -0.00136 0.00123
Cu17 -0.00035 0.00070 0.00005
Cu18 0.00048 0.00018 0.00014
Cu19 -0.00649 -0.00205 0.02349
Cu20 -0.00082 0.00049 0.00005
Ga1 0.00138 0.01774 0.01573
Ga2 0.01259 -0.01184 0.01539
Sb1 -0.00058 0.00039 0.00174
Sb2 0.00062 0.00014 -0.00337
Sb3 -0.00478 0.00286 0.00418
Sb4 0.00148 0.00075 -0.00196
Sb5 -0.00929 -0.00289 -0.00498
Sb6 -0.00139 -0.00075 0.00175
Sb7 0.00074 -0.00060 0.00116
Sb8 0.03027 0.00899 -0.08267
Sb9 -0.00044 -0.00532 0.00454
Sb10 0.00212 0.00203 -0.00264
Sb11 0.00075 0.00064 -0.00295
Sb12 -0.00022 -0.00036 0.00163
La1 -0.00058 -0.00005 0.00077
La2 -0.00041 0.00044 -0.00259
La3 -0.00055 -0.00053 0.00122
La4 0.00020 0.00007 -0.00051

Sb8 moved by 0.00105 0.00039 -0.01496
Si1 -0.00003 0.00018 0.00028
Si2 0.00185 -0.00041 0.00064
Si3 -0.00174 -0.00049 0.00094
Si4 -0.00091 0.00054 -0.00161
Si5 0.00184 0.00492 -0.00345
Si6 -0.00168 -0.00113 0.00125
Si7 0.00123 0.00092 -0.00108
Si8 -0.00057 0.00027 0.00127
Si9 -0.00346 -0.00193 -0.00783
Si10 0.00402 -0.00326 -0.00331
Cu1 -0.00001 0.01016 -0.00272
Cu2 0.00061 -0.00005 0.00035
Cu3 -0.00024 0.00057 -0.00031
Cu4 0.00137 0.00028 0.00091
Cu5 0.00043 -0.00068 -0.00013
Cu6 0.00115 -0.00111 -0.00182
Cu7 0.00037 0.00095 -0.00057
Cu8 -0.00040 0.00010 -0.00014
Cu9 -0.00034 0.00014 -0.00067
Cu10 -0.00020 -0.00042 -0.00058
Cu11 0.00699 -0.00763 -0.00282
Cu12 0.00057 0.00015 -0.00145
Cu13 0.01458 0.00638 -0.00149
Cu14 -0.00007 -0.00117 0.00082
Cu15 0.00063 0.00030 0.00023
Cu16 0.00068 0.00175 -0.00102
Cu17 -0.00034 0.00057 -0.00108
Cu18 0.00020 -0.00024 -0.00026
Cu19 0.00606 0.00160 -0.02131
Cu20 -0.00110 0.00064 -0.00038
Ga1 -0.00484 -0.02032 -0.01498
Ga2 -0.01648 0.01159 -0.01455
Sb1 -0.00108 0.00045 0.00048
Sb2 0.00070 -0.00065 0.00403
Sb3 0.00763 -0.00258 -0.00607
Sb4 0.00186 0.00044 -0.00116
Sb5 0.00855 0.00452 0.00249
Sb6 -0.00030 -0.00145 0.00054
Sb7 0.00077 -0.00097 0.00078
Sb8 -0.02723 -0.00878 0.08215
Sb9 0.00343 0.00554 -0.00547
Sb10 -0.00173 -0.00042 0.00022
Sb11 0.00048 0.00076 -0.00190
Sb12 0.00014 0.00031 0.00102
La1 -0.00055 -0.00042 0.00051
La2 -0.00069 -0.00022 -0.00074
La3 -0.00073 -0.00039 0.00127
La4 -0.00140 0.00070 -0.00130

Sb9 moved by 0.01500 0.00000 0.00001
Si1 -0.00025 -0.00019 -0.00029
Si2 0.00175 0.00007 0.00083
Si3 0.00034 0.00037 -0.00069
Si4 0.00001 0.00000 -0.00048
Si5 0.00053 0.00016 0.00005
Si6 -0.00205 -0.00052 0.00026
Si7 0.00062 0.00044 0.00004
Si8 0.00242 0.00046 -0.00233
Si9 -0.00059 -0.00016 -0.00001
Si10 -0.00003 -0.00124 0.00102
Cu1 0.00172 0.00127 -0.00112
Cu2 -0.00194 -0.00061 0.00111
Cu3 0.00025 0.00015 0.00130
Cu4 0.00087 0.00069 0.00070
Cu5 0.00049 -0.00049 -0.00020
Cu6 0.00266 0.00820 -0.00220
Cu7 0.00010 0.00081 -0.00097
Cu8 -0.00016 -0.00014 -0.00063
Cu9 0.00028 -0.00018 -0.00056
Cu10 -0.00022 -0.00042 -0.00048
Cu11 0.00000 -0.00048 0.00002
Cu12 0.00052 0.00003 -0.00132
Cu13 0.00464 -0.01026 0.01195
Cu14 -0.00003 -0.00033 0.00151
Cu15 0.00280 0.00072 -0.01116
Cu16 0.02790 -0.02146 -0.01365
Cu17 -0.00036 0.00070 -0.00078
Cu18 0.00064 0.00014 -0.00018
Cu19 0.00056 0.00011 -0.00033
Cu20 -0.00102 0.00051 -0.00015
Ga1 -0.00088 0.00159 0.00118
Ga2 0.01926 0.00481 -0.00056
Sb1 -0.00074 0.00027 0.00094
Sb2 0.00687 -0.00299 -0.00567
Sb3 0.00699 -0.00425 -0.00159
Sb4 0.00147 0.00046 -0.00175
Sb5 -0.00275 0.00063 -0.00083
Sb6 -0.00035 -0.00110 0.00063
Sb7 0.00103 -0.00056 0.00115
Sb8 0.00265 0.00190 -0.00127
Sb9 -0.09338 0.01877 0.00913
Sb10 -0.00169 0.00161 -0.00039
Sb11 -0.00003 0.00055 -0.00187
Sb12 0.00156 0.00041 0.00178
La1 -0.00059 -0.00012 0.00110
La2 0.01496 -0.00807 0.00921
La3 -0.00007 -0.00105 0.00158
La4 0.00322 0.00880 0.00599

Sb9 moved by -0.01500 0.00000 -0.00001
Si1 -0.00063 -0.00032 -0.00023
Si2 0.00074 -0.00109 0.00008
Si3 -0.00278 -0.00090 0.00150
Si4 0.00004 -0.00023 0.00047
Si5 -0.00026 -0.00054 0.00065
Si6 -0.00037 -0.00095 0.00025
Si7 0.00088 0.00096 -0.00003
Si8 -0.00200 0.00030 0.00498
Si9 -0.00016 0.00035 -0.00051
Si10 0.00008 0.00039 -0.00012
Cu1 -0.00188 -0.00092 0.00000
Cu2 0.00196 0.00165 -0.00006
Cu3 0.00010 -0.00036 0.00017
Cu4 0.00187 -0.00010 0.00177
Cu5 0.00023 -0.00058 0.00027
Cu6 -0.00267 -0.00869 0.00224
Cu7 -0.00007 0.00083 -0.00046
Cu8 -0.00079 -0.00020 -0.00078
Cu9 -0.00062 0.00000 -0.00009
Cu10 -0.00016 -0.00038 -0.00041
Cu11 -0.00106 0.00026 -0.00053
Cu12 0.00027 -0.00013 -0.00120
Cu13 -0.00467 0.01025 -0.01069
Cu14 0.00110 0.00029 0.00043
Cu15 -0.00228 -0.00069 0.01098
Cu16 -0.02647 0.02042 0.01305
Cu17 -0.00033 0.00056 -0.00026
Cu18 0.00005 -0.00020 0.00005
Cu19 -0.00030 -0.00031 0.00061
Cu20 -0.00090 0.00061 -0.00020
Ga1 -0.00256 -0.00360 -0.00025
Ga2 -0.02356 -0.00578 0.00190
Sb1 -0.00091 0.00057 0.00130
Sb2 -0.00547 0.00252 0.00646
Sb3 -0.00409 0.00459 -0.00027
Sb4 0.00188 0.00073 -0.00136
Sb5 0.00199 0.00093 -0.00153
Sb6 -0.00133 -0.00109 0.00165
Sb7 0.00047 -0.00101 0.00077
Sb8 -0.00105 -0.00222 0.00223
Sb9 0.09700 -0.01653 -0.00936
Sb10 0.00200 0.00003 -0.00191
Sb11 0.00127 0.00085 -0.00299
Sb12 -0.00167 -0.00047 0.00086
La1 -0.00053 -0.00036 0.00017
La2 -0.01676 0.00867 -0.01301
La3 -0.00120 0.00013 0.00091
La4 -0.00436 -0.00823 -0.00754

Sb9 moved by -0.00509 0.01411 0.00000
Si1 -0.00070 -0.00021 -0.00034
Si2 0.00127 -0.00123 0.00058
Si3 0.00083 0.00265 -0.00313
Si4 -0.00005 0.00027 0.00039
Si5 -0.00013 0.00001 0.00142
Si6 -0.00077 -0.00163 0.00035
Si7 0.00098 0.00123 -0.00002
Si8 -0.00277 -0.00004 0.00401
Si9 -0.00037 0.00003 -0.00082
Si10 -0.00023 0.00045 -0.00045
Cu1 -0.00020 0.00023 -0.00060
Cu2 -0.00171 0.01921 0.01766
Cu3 0.00033 -0.00087 0.00096
Cu4 0.00163 0.00022 0.00169
Cu5 0.00045 -0.00012 0.00016
Cu6 0.00922 0.04386 -0.01737
Cu7 -0.00012 0.00107 -0.00076
Cu8 -0.00040 -0.00003 -0.00081
Cu9 -0.00063 0.00013 0.00058
Cu10 -0.00032 -0.00032 -0.00038
Cu11 -0.00058 0.00058 -0.00016
Cu12 0.00034 0.00004 -0.00122
Cu13 -0.00966 0.01470 -0.01532
Cu14 0.00061 0.00023 0.00075
Cu15 0.00009 -0.00069 0.00005
Cu16 -0.02967 0.02425 0.01543
Cu17 -0.00026 0.00053 -0.00051
Cu18 0.00025 0.00000 -0.00004
Cu19 0.00042 0.00024 -0.00077
Cu20 -0.00083 0.00062 -0.00034
Ga1 0.00246 0.00055 0.00152
Ga2 -0.00584 -0.00225 -0.00073
Sb1 -0.00074 0.00065 0.00052
Sb2 -0.00583 0.00210 0.00469
Sb3 -0.00489 0.02129 -0.00134
Sb4 0.00159 0.00053 -0.00111
Sb5 0.00004 -0.00031 -0.00114
Sb6 -0.00120 0.00004 0.00040
Sb7 0.00077 -0.00086 0.00106
Sb8 0.00421 0.00667 -0.00363
Sb9 0.04904 -0.15213 0.00031
Sb10 0.00174 -0.00402 -0.00111
Sb11 0.00073 0.00023 -0.00264
Sb12 -0.00009 0.00044 0.00203
La1 -0.00036 -0.00017 0.00114
La2 -0.01537 0.00509 -0.00966
La3 -0.00128 0.00084 0.00142
La4 0.00801 0.01589 0.00724

Sb9 moved by 0.00509 -0.01411 0.00000
Si1 -0.00017 -0.00031 -0.00017
Si2 0.00123 0.00021 0.00033
Si3 -0.00324 -0.00315 0.00390
Si4 0.00009 -0.00049 -0.00038
Si5 0.00040 -0.00037 -0.00073
Si6 -0.00166 0.00015 0.00017
Si7 0.00052 0.00016 0.00003
Si8 0.00319 0.00080 -0.00137
Si9 -0.00036 0.00015 0.00033
Si10 0.00027 -0.00130 0.00137
Cu1 0.00003 0.00012 -0.00051
Cu2 0.00169 -0.01702 -0.01547
Cu3 0.00002 0.00065 0.00056
Cu4 0.00111 0.00038 0.00077
Cu5 0.00030 -0.00094 -0.00007
Cu6 -0.00833 -0.04200 0.01629
Cu7 0.00013 0.00057 -0.00067
Cu8 -0.00055 -0.00031 -0.00062
Cu9 0.00031 -0.00031 -0.00121
Cu10 -0.00006 -0.00049 -0.00050
Cu11 -0.00048 -0.00082 -0.00035
Cu12 0.00045 -0.00013 -0.00130
Cu13 0.01019 -0.01518 0.01739
Cu14 0.00044 -0.00028 0.00120
Cu15 0.00060 0.00075 -0.00002
Cu16 0.03176 -0.02509 -0.01622
Cu17 -0.00043 0.00072 -0.00053
Cu18 0.00044 -0.00006 -0.00009
Cu19 -0.00015 -0.00044 0.00104
Cu20 -0.00108 0.00051 0.00000
Ga1 -0.00583 -0.00251 -0.00060
Ga2 0.00245 0.00162 0.00174
Sb1 -0.00092 0.00019 0.00169
Sb2 0.00716 -0.00260 -0.00405
Sb3 0.00773 -0.02096 -0.00054
Sb4 0.00176 0.00066 -0.00200
Sb5 -0.00080 0.00188 -0.00124
Sb6 -0.00046 -0.00223 0.00187
Sb7 0.00076 -0.00069 0.00086
Sb8 -0.00258 -0.00699 0.00446
Sb9 -0.04869 0.15116 -0.00083
Sb10 -0.00133 0.00566 -0.00134
Sb11 0.00047 0.00117 -0.00222
Sb12 0.00004 -0.00047 0.00069
La1 -0.00076 -0.00031 0.00016
La2 0.01382 -0.00476 0.00609
La3 0.00000 -0.00176 0.00106
La4 -0.00947 -0.01553 -0.00902

Sb9 moved by -0.00105 -0.00039 0.01496
Si1 -0.00056 -0.00049 -0.00077
Si2 0.00196 -0.00040 -0.00038
Si3 -0.00327 -0.00483 0.00611
Si4 0.00062 0.00030 0.00072
Si5 -0.00016 -0.00012 0.00156
Si6 -0.00178 -0.00089 -0.00056
Si7 0.00069 0.00071 0.00014
Si8 -0.00583 0.00168 0.00616
Si9 -0.00057 -0.00001 0.00007
Si10 -0.00034 -0.00045 0.00123
Cu1 -0.00069 0.00019 0.00026
Cu2 -0.00079 0.01544 0.00969
Cu3 -0.00013 -0.00041 0.00015
Cu4 0.00150 0.00070 0.00107
Cu5 0.00030 -0.00084 -0.00028
Cu6 -0.00247 -0.01758 0.00298
Cu7 -0.00023 0.00071 -0.00097
Cu8 -0.00049 -0.00025 -0.00086
Cu9 0.00052 0.00064 0.00115
Cu10 -0.00023 -0.00043 -0.00039
Cu11 -0.00002 -0.00015 -0.00048
Cu12 0.00043 -0.00002 -0.00122
Cu13 0.00877 -0.01188 0.00907
Cu14 -0.00029 -0.00035 0.00038
Cu15 -0.00502 -0.00148 0.03421
Cu16 -0.01124 0.01164 0.00334
Cu17 -0.00044 0.00065 -0.00090
Cu18 0.00031 0.00012 -0.00016
Cu19 -0.00019 -0.00070 0.00040
Cu20 -0.00084 0.00047 -0.00006
Ga1 0.00016 -0.00001 -0.00102
Ga2 -0.00337 -0.00119 -0.00011
Sb1 -0.00083 0.00008 0.00131
Sb2 -0.00689 0.00325 0.00526
Sb3 0.00063 -0.00065 -0.00278
Sb4 0.00196 0.00071 -0.00145
Sb5 0.00018 0.00037 -0.00108
Sb6 -0.00096 -0.00200 0.00273
Sb7 0.00056 -0.00053 0.00135
Sb8 -0.00336 -0.00776 0.00525
Sb9 0.01634 0.00662 -0.10188
Sb10 0.00474 0.00306 0.01203
Sb11 0.00091 0.00086 -0.00317
Sb12 0.00184 0.00125 0.00765
La1 -0.00037 -0.00021 -0.00073
La2 0.00569 -0.00227 0.00032
La3 -0.00070 -0.00024 0.00231
La4 0.00397 0.00667 0.00233

Sb9 moved by 0.00105 0.00039 -0.01496
Si1 -0.00032 -0.00003 0.00025
Si2 0.00056 -0.00062 0.00129
Si3 0.00087 0.00437 -0.00534
Si4 -0.00058 -0.00047 -0.00067
Si5 0.00043 -0.00022 -0.00083
Si6 -0.00068 -0.00059 0.00109
Si7 0.00079 0.00068 -0.00016
Si8 0.00633 -0.00093 -0.00349
Si9 -0.00015 0.00016 -0.00054
Si10 0.00040 -0.00043 -0.00030
Cu1 0.00053 0.00018 -0.00137
Cu2 0.00074 -0.01349 -0.00823
Cu3 0.00049 0.00019 0.00137
Cu4 0.00124 -0.00011 0.00137
Cu5 0.00045 -0.00022 0.00038
Cu6 0.00270 0.01752 -0.00281
Cu7 0.00025 0.00092 -0.00047
Cu8 -0.00045 -0.00009 -0.00058
Cu9 -0.00080 -0.00079 -0.00177
Cu10 -0.00014 -0.00038 -0.00050
Cu11 -0.00105 -0.00010 -0.00002
Cu12 0.00034 -0.00008 -0.00130
Cu13 -0.00839 0.01157 -0.00774
Cu14 0.00132 0.00029 0.00155
Cu15 0.00643 0.00177 -0.03725
Cu16 0.01180 -0.01155 -0.00297
Cu17 -0.00026 0.00060 -0.00016
Cu18 0.00038 -0.00018 0.00002
Cu19 0.00046 0.00049 -0.00011
Cu20 -0.00107 0.00066 -0.00027
Ga1 -0.00358 -0.00196 0.00190
Ga2 -0.00011 0.00051 0.00116
Sb1 -0.00083 0.00077 0.00094
Sb2 0.00815 -0.00371 -0.00455
Sb3 0.00215 0.00095 0.00086
Sb4 0.00139 0.00048 -0.00165
Sb5 -0.00093 0.00121 -0.00128
Sb6 -0.00073 -0.00018 -0.00045
Sb7 0.00098 -0.00102 0.00061
Sb8 0.00491 0.00735 -0.00435
Sb9 -0.01465 -0.00692 0.10254
Sb10 -0.00426 -0.00140 -0.01405
Sb11 0.00031 0.00054 -0.00167
Sb12 -0.00195 -0.00132 -0.00508
La1 -0.00074 -0.00022 0.00194
La2 -0.00690 0.00258 -0.00363
La3 -0.00059 -0.00071 0.00012
La4 -0.00521 -0.00604 -0.00379

Sb10 moved by 0.01500 0.00000 0.00001
Si1 -0.00064 -0.00057 0.00225
Si2 0.00186 -0.00125 -0.00071
Si3 -0.00076 -0.00032 0.00084
Si4 -0.00198 -0.00176 -0.00085
Si5 0.00020 0.00302 0.00190
Si6 -0.00040 -0.00149 0.00139
Si7 0.00138 0.00087 -0.00137
Si8 0.00082 0.00082 0.00112
Si9 -0.00133 0.00128 -0.00222
Si10 0.00191 -0.00345 0.00460
Cu1 0.00380 0.01101 -0.00212
Cu2 0.00367 -0.00427 0.00292
Cu3 0.00037 0.00131 0.00175
Cu4 0.00139 0.00035 0.00128
Cu5 0.00031 -0.00043 -0.00008
Cu6 0.00113 0.00032 0.00007
Cu7 -0.00054 0.00082 -0.00053
Cu8 -0.00031 -0.00039 -0.00160
Cu9 0.01796 0.00549 0.01065
Cu10 0.00034 -0.00031 -0.00077
Cu11 0.02245 -0.01299 -0.00098
Cu12 0.00049 -0.00023 -0.00129
Cu13 0.00092 -0.00678 -0.00545
Cu14 0.01981 0.00531 -0.01449
Cu15 0.00015 -0.00008 0.00007
Cu16 -0.00047 0.00025 0.00014
Cu17 -0.00017 0.00067 -0.00030
Cu18 0.00012 0.00030 -0.00061
Cu19 0.00035 0.00169 -0.00069
Cu20 -0.00082 0.00075 0.00032
Ga1 0.00037 -0.00113 0.00033
Ga2 0.00220 0.00113 -0.00306
Sb1 -0.00055 0.00070 0.00136
Sb2 0.02633 0.00670 -0.00613
Sb3 -0.00080 -0.00025 -0.00060
Sb4 0.00169 0.00033 -0.00154
Sb5 -0.00073 -0.00826 -0.00067
Sb6 -0.00109 -0.00077 0.00160
Sb7 0.00123 -0.00055 0.00103
Sb8 0.00493 0.00623 0.00279
Sb9 -0.00032 0.00098 0.00393
Sb10 -0.10205 -0.00529 0.01166
Sb11 0.00054 0.00077 -0.00284
Sb12 -0.00040 -0.00039 0.00172
La1 -0.00053 0.00007 0.00031
La2 -0.00148 -0.00010 -0.00319
La3 -0.00048 -0.00060 0.00079
La4 -0.00088 0.00050 -0.00273

Sb10 moved by -0.01500 0.00000 -0.00001
Si1 -0.00026 0.00005 -0.00273
Si2 0.00062 0.00028 0.00162
Si3 -0.00164 -0.00016 -0.00006
Si4 0.00208 0.00158 0.00086
Si5 0.00004 -0.00336 -0.00116
Si6 -0.00201 -0.00001 -0.00086
Si7 0.00019 0.00055 0.00141
Si8 -0.00038 -0.00006 0.00154
Si9 0.00065 -0.00109 0.00172
Si10 -0.00193 0.00253 -0.00361
Cu1 -0.00399 -0.01042 0.00102
Cu2 -0.00346 0.00566 -0.00195
Cu3 -0.00001 -0.00151 -0.00022
Cu4 0.00136 0.00025 0.00121
Cu5 0.00045 -0.00064 0.00016
Cu6 -0.00100 -0.00077 -0.00005
Cu7 0.00055 0.00081 -0.00091
Cu8 -0.00063 0.00004 0.00014
Cu9 -0.01733 -0.00523 -0.01042
Cu10 -0.00072 -0.00050 -0.00012
Cu11 -0.02198 0.01170 0.00047
Cu12 0.00030 0.00013 -0.00122
Cu13 -0.00108 0.00704 0.00641
Cu14 -0.01974 -0.00585 0.01771
Cu15 0.00055 0.00013 -0.00011
Cu16 0.00071 0.00012 0.00014
Cu17 -0.00051 0.00058 -0.00077
Cu18 0.00057 -0.00034 0.00044
Cu19 -0.00008 -0.00190 0.00095
Cu20 -0.00108 0.00038 -0.00066
Ga1 -0.00380 -0.00070 0.00046
Ga2 -0.00568 -0.00189 0.00395
Sb1 -0.00109 0.00014 0.00085
Sb2 -0.02512 -0.00717 0.00662
Sb3 0.00362 0.00059 -0.00138
Sb4 0.00166 0.00086 -0.00155
Sb5 -0.00004 0.00995 -0.00174
Sb6 -0.00061 -0.00141 0.00068
Sb7 0.00030 -0.00101 0.00089
Sb8 -0.00322 -0.00659 -0.00197
Sb9 0.00337 -0.00095 -0.00490
Sb10 0.10079 0.00754 -0.01562
Sb11 0.00064 0.00062 -0.00200
Sb12 0.00032 0.00032 0.00093
La1 -0.00061 -0.00056 0.00099
La2 0.00038 0.00029 -0.00013
La3 -0.00080 -0.00033 0.00169
La4 -0.00032 0.00028 0.00127

Sb10 moved by -0.00509 0.01411 0.00000
Si1 -0.00075 -0.00048 -0.00014
Si2 0.00060 0.00269 0.00088
Si3 -0.00057 0.00041 -0.00056
Si4 -0.00047 -0.00029 0.00003
Si5 0.00143 0.00084 0.00355
Si6 -0.00197 0.00296 0.00001
Si7 0.00020 0.00018 -0.00043
Si8 -0.00028 0.00010 0.00212
Si9 0.00034 -0.00045 -0.00015
Si10 -0.00138 -0.00060 -0.00293
Cu1 0.00639 0.01899 -0.00015
Cu2 -0.00779 0.01824 -0.01511
Cu3 0.00078 -0.00128 0.00150
Cu4 0.00127 0.00016 0.00153
Cu5 0.00065 -0.00127 -0.00004
Cu6 -0.00005 -0.00057 -0.00030
Cu7 0.00073 0.00064 -0.00009
Cu8 -0.00084 -0.00035 -0.00007
Cu9 -0.00073 -0.00125 0.00031
Cu10 -0.00003 -0.00056 -0.00035
Cu11 -0.01667 0.00947 -0.00062
Cu12 0.00035 0.00037 -0.00127
Cu13 -0.00503 0.01804 0.01478
Cu14 -0.00026 0.00124 0.00050
Cu15 0.00038 0.00013 0.00014
Cu16 0.00029 -0.00006 0.00030
Cu17 -0.00090 0.00052 -0.00124
Cu18 0.00087 -0.00016 -0.00070
Cu19 0.00171 -0.00091 -0.00057
Cu20 -0.00102 0.00064 -0.00028
Ga1 0.00104 0.00350 -0.00276
Ga2 -0.00509 -0.00231 0.00357
Sb1 -0.00087 -0.00039 0.00108
Sb2 -0.00570 -0.01048 -0.00054
Sb3 0.00206 -0.00091 -0.00138
Sb4 0.00168 0.00089 -0.00155
Sb5 -0.00868 0.02707 -0.00160
Sb6 -0.00083 -0.00117 0.00117
Sb7 0.00127 -0.00097 0.00072
Sb8 0.00919 0.00172 0.00160
Sb9 0.00285 -0.00484 0.00013
Sb10 0.02769 -0.07880 0.00034
Sb11 0.00020 0.00068 -0.00231
Sb12 -0.00008 -0.00003 0.00123
La1 -0.00043 -0.00059 0.00063
La2 -0.00035 0.00012 -0.00123
La3 -0.00051 -0.00063 0.00128
La4 -0.00072 -0.00026 -0.00102

Sb10 moved by 0.00509 -0.01411 0.00000
Si1 -0.00012 -0.00004 -0.00042
Si2 0.00190 -0.00372 0.00005
Si3 -0.00184 -0.00090 0.00134
Si4 0.00056 0.00008 -0.00009
Si5 -0.00114 -0.00125 -0.00287
Si6 -0.00046 -0.00442 0.00050
Si7 0.00132 0.00123 0.00038
Si8 0.00074 0.00066 0.00055
Si9 -0.00105 0.00065 -0.00039
Si10 0.00140 -0.00022 0.00382
Cu1 -0.00593 -0.01751 -0.00094
Cu2 0.00740 -0.01607 0.01509
Cu3 -0.00041 0.00108 0.00004
Cu4 0.00148 0.00043 0.00095
Cu5 0.00011 0.00021 0.00013
Cu6 0.00019 0.00015 0.00030
Cu7 -0.00070 0.00100 -0.00134
Cu8 -0.00011 0.00000 -0.00136
Cu9 0.00053 0.00110 -0.00093
Cu10 -0.00035 -0.00025 -0.00053
Cu11 0.01683 -0.01018 0.00014
Cu12 0.00044 -0.00047 -0.00123
Cu13 0.00526 -0.01877 -0.01489
Cu14 0.00134 -0.00129 0.00141
Cu15 0.00033 -0.00008 -0.00019
Cu16 -0.00005 0.00039 -0.00003
Cu17 0.00021 0.00073 0.00021
Cu18 -0.00020 0.00010 0.00057
Cu19 -0.00145 0.00071 0.00084
Cu20 -0.00088 0.00049 -0.00005
Ga1 -0.00441 -0.00542 0.00361
Ga2 0.00170 0.00163 -0.00258
Sb1 -0.00078 0.00124 0.00113
Sb2 0.00672 0.00987 0.00137
Sb3 0.00074 0.00125 -0.00058
Sb4 0.00166 0.00030 -0.00157
Sb5 0.00796 -0.02544 -0.00079
Sb6 -0.00086 -0.00102 0.00113
Sb7 0.00027 -0.00059 0.00118
Sb8 -0.00767 -0.00206 -0.00069
Sb9 0.00012 0.00496 -0.00096
Sb10 -0.02901 0.07976 -0.00050
Sb11 0.00099 0.00072 -0.00254
Sb12 0.00000 -0.00004 0.00142
La1 -0.00071 0.00012 0.00065
La2 -0.00077 0.00012 -0.00207
La3 -0.00078 -0.00030 0.00118
La4 -0.00049 0.00101 -0.00047

Sb10 moved by -0.00105 -0.00039 0.01496
Si1 0.00059 0.00044 0.00375
Si2 0.00064 -0.00058 0.00207
Si3 -0.00138 -0.00015 0.00015
Si4 -0.00299 0.00133 0.00203
Si5 0.00126 0.00389 0.00140
Si6 -0.00097 -0.00090 0.00198
Si7 -0.00062 0.00002 0.00461
Si8 0.00089 0.00021 0.00136
Si9 -0.00168 -0.00296 0.00215
Si10 0.00381 -0.00312 0.00280
Cu1 -0.00161 -0.00207 -0.00152
Cu2 0.00345 -0.01494 0.01396
Cu3 0.00009 0.00058 0.00074
Cu4 0.00142 0.00026 0.00128
Cu5 0.00020 -0.00063 -0.00051
Cu6 -0.00074 -0.00001 0.00083
Cu7 0.00080 0.00101 -0.00036
Cu8 -0.00111 -0.00004 0.00050
Cu9 0.00250 0.00152 0.00376
Cu10 -0.00001 -0.00046 -0.00046
Cu11 -0.00277 0.00073 -0.00160
Cu12 0.00077 0.00006 -0.00087
Cu13 -0.00487 0.01513 0.01259
Cu14 -0.01777 -0.00693 0.01863
Cu15 -0.00038 -0.00004 0.00234
Cu16 -0.00003 -0.00071 -0.00012
Cu17 -0.00035 0.00074 0.00041
Cu18 0.00011 -0.00055 0.00060
Cu19 -0.00056 -0.00109 0.00130
Cu20 -0.00118 0.00080 -0.00111
Ga1 -0.00413 -0.00310 0.00262
Ga2 -0.00400 0.00018 0.00213
Sb1 -0.00044 -0.00045 -0.00050
Sb2 0.00199 -0.00122 -0.00297
Sb3 0.00171 0.00042 -0.00112
Sb4 0.00140 0.00028 -0.00085
Sb5 0.00073 0.00074 -0.00440
Sb6 -0.00120 -0.00147 0.00074
Sb7 -0.00032 -0.00021 -0.00011
Sb8 0.00517 0.00301 -0.00077
Sb9 0.00230 0.00049 0.01212
Sb10 0.02167 0.00910 -0.07870
Sb11 0.00138 0.00104 -0.00220
Sb12 -0.00102 -0.00037 -0.00095
La1 -0.00077 -0.00042 0.00221
La2 -0.00003 -0.00086 -0.00199
La3 -0.00070 -0.00007 0.00185
La4 -0.00125 0.00138 0.00022

Sb10 moved by 0.00105 0.00039 -0.01496
Si1 -0.00141 -0.00093 -0.00415
Si2 0.00185 -0.00045 -0.00112
Si3 -0.00104 -0.00033 0.00062
Si4 0.00302 -0.00146 -0.00198
Si5 -0.00097 -0.00422 -0.00072
Si6 -0.00146 -0.00057 -0.00146
Si7 0.00210 0.00136 -0.00446
Si8 -0.00045 0.00052 0.00130
Si9 0.00094 0.00305 -0.00259
Si10 -0.00380 0.00221 -0.00189
Cu1 0.00146 0.00240 0.00039
Cu2 -0.00380 0.01698 -0.01341
Cu3 0.00027 -0.00081 0.00078
Cu4 0.00133 0.00033 0.00118
Cu5 0.00055 -0.00043 0.00061
Cu6 0.00091 -0.00037 -0.00088
Cu7 -0.00078 0.00062 -0.00109
Cu8 0.00018 -0.00030 -0.00192
Cu9 -0.00245 -0.00158 -0.00418
Cu10 -0.00038 -0.00036 -0.00043
Cu11 0.00171 -0.00095 0.00110
Cu12 0.00002 -0.00016 -0.00164
Cu13 0.00506 -0.01571 -0.01215
Cu14 0.01752 0.00644 -0.01579
Cu15 0.00111 0.00011 -0.00245
Cu16 0.00031 0.00102 0.00032
Cu17 -0.00037 0.00052 -0.00147
Cu18 0.00057 0.00049 -0.00074
Cu19 0.00084 0.00091 -0.00102
Cu20 -0.00073 0.00034 0.00076
Ga1 0.00075 0.00121 -0.00175
Ga2 0.00057 -0.00088 -0.00113
Sb1 -0.00119 0.00127 0.00265
Sb2 -0.00079 0.00066 0.00373
Sb3 0.00111 -0.00009 -0.00084
Sb4 0.00194 0.00090 -0.00224
Sb5 -0.00146 0.00084 0.00198
Sb6 -0.00049 -0.00071 0.00155
Sb7 0.00183 -0.00132 0.00198
Sb8 -0.00353 -0.00329 0.00165
Sb9 0.00058 -0.00040 -0.01335
Sb10 -0.02019 -0.00709 0.07645
Sb11 -0.00016 0.00036 -0.00263
Sb12 0.00094 0.00032 0.00362
La1 -0.00036 -0.00005 -0.00088
La2 -0.00108 0.00111 -0.00129
La3 -0.00059 -0.00087 0.00064
La4 0.00002 -0.00066 -0.00168

Sb11 moved by 0.01500 0.00000 0.00001
Si1 -0.00113 0.00074 -0.00146
Si2 0.00196 -0.00049 -0.00128
Si3 -0.00204 -0.00056 0.00091
Si4 -0.00051 -0.00011 0.00046
Si5 0.00106 -0.00041 -0.00002
Si6 -0.00186 -0.00136 0.00269
Si7 0.00231 0.00147 -0.00148
Si8 0.00140 0.00124 0.00355
Si9 -0.00066 0.00017 -0.00062
Si10 -0.00009 -0.00066 0.00016
Cu1 -0.00002 0.00005 -0.00037
Cu2 -0.00008 0.00050 0.00057
Cu3 0.00037 -0.00002 0.00098
Cu4 0.00109 0.00026 0.00154
Cu5 0.00037 -0.00055 0.00002
Cu6 0.00027 -0.00004 -0.00020
Cu7 -0.00022 0.00109 -0.00106
Cu8 -0.00085 -0.00020 0.00031
Cu9 -0.00044 -0.00038 -0.00024
Cu10 0.00674 -0.01012 -0.00884
Cu11 -0.00054 0.00009 -0.00016
Cu12 0.02484 0.00826 0.02437
Cu13 -0.00002 0.00025 0.00029
Cu14 0.00045 -0.00010 0.00150
Cu15 0.00055 0.00013 0.00003
Cu16 0.00026 0.00026 0.00010
Cu17 0.00279 0.00032 -0.00250
Cu18 0.00014 -0.00027 -0.00241
Cu19 -0.00008 0.00005 0.00090
Cu20 -0.00196 0.00237 -0.00323
Ga1 -0.00169 -0.00096 0.00034
Ga2 -0.00165 -0.00041 0.00042
Sb1 0.00237 0.00593 0.00168
Sb2 0.00095 0.00019 0.00022
Sb3 0.00125 0.00005 -0.00080
Sb4 0.00555 -0.00333 -0.00029
Sb5 -0.00063 0.00049 -0.00124
Sb6 0.00244 -0.00015 0.00130
Sb7 0.02975 0.01156 -0.00608
Sb8 0.00110 -0.00007 0.00062
Sb9 0.00082 -0.00002 -0.00021
Sb10 0.00015 0.00037 -0.00044
Sb11 -0.10147 -0.01865 -0.02131
Sb12 -0.00050 -0.00024 0.00037
La1 0.00387 0.00659 0.00470
La2 0.00046 -0.00014 -0.00298
La3 0.02375 -0.00368 0.00876
La4 -0.00061 0.00051 0.00044

Sb11 moved by -0.01500 0.00000 -0.00001
Si1 0.00028 -0.00123 0.00092
Si2 0.00052 -0.00053 0.00221
Si3 -0.00036 0.00004 -0.00013
Si4 0.00052 -0.00007 -0.00042
Si5 -0.00079 0.00003 0.00074
Si6 -0.00058 -0.00010 -0.00227
Si7 -0.00083 -0.00011 0.00156
Si8 -0.00096 -0.00048 -0.00088
Si9 -0.00005 0.00001 0.00013
Si10 0.00013 -0.00020 0.00077
Cu1 -0.00012 0.00029 -0.00079
Cu2 0.00007 0.00063 0.00055
Cu3 -0.00003 -0.00020 0.00053
Cu4 0.00166 0.00033 0.00093
Cu5 0.00038 -0.00051 0.00008
Cu6 -0.00012 -0.00041 0.00022
Cu7 0.00024 0.00060 -0.00033
Cu8 -0.00011 -0.00014 -0.00177
Cu9 0.00014 0.00020 -0.00041
Cu10 -0.00691 0.00889 0.00751
Cu11 -0.00052 -0.00030 -0.00037
Cu12 -0.02491 -0.00880 -0.02845
Cu13 -0.00008 0.00008 0.00070
Cu14 0.00059 0.00004 0.00045
Cu15 0.00016 -0.00008 -0.00011
Cu16 -0.00002 0.00010 0.00016
Cu17 -0.00346 0.00091 0.00147
Cu18 0.00050 0.00018 0.00220
Cu19 0.00035 -0.00025 -0.00066
Cu20 -0.00010 -0.00135 0.00292
Ga1 -0.00169 -0.00099 0.00053
Ga2 -0.00178 -0.00027 0.00058
Sb1 -0.00396 -0.00503 0.00052
Sb2 0.00037 -0.00069 0.00049
Sb3 0.00155 0.00027 -0.00109
Sb4 -0.00222 0.00442 -0.00284
Sb5 -0.00011 0.00111 -0.00119
Sb6 -0.00415 -0.00203 0.00102
Sb7 -0.02726 -0.01264 0.00739
Sb8 0.00052 -0.00026 0.00030
Sb9 0.00212 0.00017 -0.00070
Sb10 0.00026 0.00125 -0.00196
Sb11 0.10213 0.02093 0.01832
Sb12 0.00037 0.00021 0.00234
La1 -0.00500 -0.00681 -0.00326
La2 -0.00157 0.00038 -0.00030
La3 -0.02458 0.00216 -0.00568
La4 -0.00059 0.00025 -0.00192

Sb11 moved by -0.00509 0.01411 0.00000
Si1 -0.00107 -0.00013 -0.00026
Si2 0.00078 -0.00051 0.00219
Si3 0.00034 0.00031 -0.00010
Si4 0.00009 -0.00106 0.00013
Si5 0.00016 0.00032 0.00050
Si6 -0.00088 -0.00071 0.00013
Si7 0.00172 0.00053 -0.00168
Si8 -0.00057 -0.00130 0.00160
Si9 -0.00045 0.00070 -0.00004
Si10 -0.00007 -0.00012 0.00029
Cu1 -0.00004 0.00031 -0.00058
Cu2 0.00006 0.00053 0.00055
Cu3 0.00008 0.00003 0.00100
Cu4 0.00157 0.00008 0.00135
Cu5 0.00010 -0.00040 -0.00015
Cu6 0.00021 -0.00019 0.00010
Cu7 0.00031 0.00109 0.00045
Cu8 0.00016 -0.00124 -0.00059
Cu9 -0.00006 -0.00009 -0.00039
Cu10 -0.00826 0.01006 0.00648
Cu11 -0.00062 -0.00020 -0.00031
Cu12 0.00071 -0.00261 -0.00101
Cu13 -0.00005 0.00007 0.00047
Cu14 0.00059 0.00007 0.00082
Cu15 0.00066 0.00008 0.00003
Cu16 0.00011 0.00022 -0.00018
Cu17 -0.00096 0.00102 -0.00190
Cu18 -0.00005 0.00027 -0.00024
Cu19 -0.00001 -0.00014 0.00012
Cu20 -0.00184 0.01844 -0.00948
Ga1 -0.00168 -0.00096 0.00043
Ga2 -0.00174 -0.00040 0.00052
Sb1 0.00214 -0.00019 0.00190
Sb2 0.00061 -0.00019 0.00052
Sb3 0.00139 0.00029 -0.00092
Sb4 -0.00313 0.01808 -0.00161
Sb5 -0.00050 0.00115 -0.00132
Sb6 -0.00266 -0.00057 0.00074
Sb7 0.00179 -0.00433 -0.00070
Sb8 0.00069 -0.00008 0.00034
Sb9 0.00155 -0.00042 -0.00041
Sb10 0.00029 0.00097 -0.00113
Sb11 0.01577 -0.05135 0.00234
Sb12 0.00108 0.00067 0.00169
La1 0.00580 0.00868 0.00296
La2 -0.00130 0.00149 -0.00178
La3 -0.01246 0.00142 -0.00242
La4 -0.00036 0.00032 -0.00044

Sb11 moved by 0.00509 -0.01411 0.00000
Si1 0.00022 -0.00037 -0.00024
Si2 0.00169 -0.00054 -0.00131
Si3 -0.00279 -0.00082 0.00087
Si4 -0.00006 0.00084 -0.00011
Si5 0.00011 -0.00070 0.00020
Si6 -0.00151 -0.00075 0.00041
Si7 -0.00023 0.00089 0.00166
Si8 0.00097 0.00204 0.00108
Si9 -0.00029 -0.00051 -0.00044
Si10 0.00010 -0.00072 0.00064
Cu1 -0.00010 0.00004 -0.00057
Cu2 -0.00008 0.00060 0.00056
Cu3 0.00028 -0.00025 0.00052
Cu4 0.00120 0.00052 0.00115
Cu5 0.00066 -0.00067 0.00026
Cu6 -0.00005 -0.00026 -0.00010
Cu7 -0.00028 0.00057 -0.00187
Cu8 -0.00108 0.00091 -0.00085
Cu9 -0.00024 -0.00009 -0.00026
Cu10 0.00855 -0.01143 -0.00812
Cu11 -0.00045 -0.00002 -0.00022
Cu12 0.00040 0.00261 -0.00126
Cu13 -0.00005 0.00027 0.00051
Cu14 0.00045 -0.00012 0.00113
Cu15 0.00005 -0.00002 -0.00010
Cu16 0.00014 0.00015 0.00043
Cu17 0.00029 0.00022 0.00087
Cu18 0.00076 -0.00032 0.00009
Cu19 0.00028 -0.00005 0.00013
Cu20 -0.00002 -0.01626 0.00822
Ga1 -0.00170 -0.00098 0.00045
Ga2 -0.00169 -0.00027 0.00049
Sb1 -0.00377 0.00105 0.00026
Sb2 0.00071 -0.00030 0.00020
Sb3 0.00140 0.00002 -0.00096
Sb4 0.00638 -0.01694 -0.00149
Sb5 -0.00023 0.00045 -0.00111
Sb6 0.00099 -0.00162 0.00161
Sb7 -0.00057 0.00259 0.00276
Sb8 0.00093 -0.00024 0.00056
Sb9 0.00139 0.00056 -0.00050
Sb10 0.00012 0.00066 -0.00127
Sb11 -0.01602 0.05208 -0.00621
Sb12 -0.00115 -0.00071 0.00099
La1 -0.00670 -0.00887 -0.00152
La2 0.00020 -0.00126 -0.00153
La3 0.01161 -0.00240 0.00506
La4 -0.00083 0.00045 -0.00103

Sb11 moved by -0.00105 -0.00039 0.01496
Si1 0.00009 -0.00082 0.00178
Si2 -0.00107 0.00151 0.00468
Si3 -0.00240 -0.00048 0.00137
Si4 0.00010 -0.00005 -0.00017
Si5 -0.00025 -0.00042 0.00097
Si6 0.00133 0.00089 0.00509
Si7 -0.00018 -0.00231 0.00337
Si8 -0.00021 -0.00053 0.00475
Si9 0.00043 0.00047 -0.00051
Si10 -0.00044 -0.00062 0.00067
Cu1 -0.00018 0.00003 -0.00062
Cu2 -0.00002 0.00065 0.00035
Cu3 0.00039 -0.00022 0.00052
Cu4 0.00178 0.00018 0.00109
Cu5 0.00027 -0.00009 0.00028
Cu6 -0.00005 -0.00007 -0.00025
Cu7 0.00058 0.00264 0.00094
Cu8 -0.00063 -0.00032 -0.00079
Cu9 0.00009 0.00015 -0.00039
Cu10 -0.00893 0.00948 0.00772
Cu11 -0.00039 0.00006 -0.00036
Cu12 0.02821 0.01125 0.02532
Cu13 -0.00005 0.00014 0.00059
Cu14 0.00034 0.00007 0.00055
Cu15 0.00062 -0.00036 0.00024
Cu16 0.00033 0.00023 -0.00013
Cu17 0.00012 -0.00049 0.00214
Cu18 0.00039 0.00004 0.00324
Cu19 0.00050 0.00001 -0.00001
Cu20 -0.00041 -0.01540 0.00972
Ga1 -0.00167 -0.00090 0.00048
Ga2 -0.00207 -0.00044 0.00107
Sb1 -0.00060 0.00210 0.00102
Sb2 0.00093 -0.00025 0.00000
Sb3 0.00147 0.00026 -0.00093
Sb4 0.00280 0.00148 -0.00328
Sb5 -0.00053 0.00075 -0.00096
Sb6 0.00107 -0.00240 0.00278
Sb7 -0.01918 -0.01210 0.00416
Sb8 0.00087 -0.00022 -0.00007
Sb9 0.00208 0.00007 -0.00118
Sb10 -0.00021 0.00082 -0.00108
Sb11 -0.01130 0.00114 -0.07982
Sb12 0.00013 0.00163 0.00217
La1 0.00356 0.00347 0.00235
La2 -0.00091 0.00036 0.00002
La3 0.00373 -0.00123 0.00157
La4 -0.00050 -0.00015 -0.00047

Sb11 moved by 0.00105 0.00039 -0.01496
Si1 -0.00096 0.00028 -0.00228
Si2 0.00359 -0.00258 -0.00387
Si3 -0.00006 -0.00002 -0.00059
Si4 -0.00006 -0.00015 0.00019
Si5 0.00052 0.00006 -0.00031
Si6 -0.00377 -0.00236 -0.00470
Si7 0.00164 0.00376 -0.00348
Si8 0.00062 0.00126 -0.00204
Si9 -0.00118 -0.00029 0.00005
Si10 0.00051 -0.00022 0.00025
Cu1 0.00005 0.00031 -0.00055
Cu2 0.00001 0.00048 0.00076
Cu3 -0.00005 -0.00001 0.00098
Cu4 0.00099 0.00042 0.00139
Cu5 0.00049 -0.00099 -0.00015
Cu6 0.00020 -0.00037 0.00024
Cu7 -0.00056 -0.00100 -0.00238
Cu8 -0.00030 -0.00001 -0.00067
Cu9 -0.00038 -0.00031 -0.00027
Cu10 0.00902 -0.01075 -0.00899
Cu11 -0.00068 -0.00028 -0.00016
Cu12 -0.02890 -0.01189 -0.02894
Cu13 -0.00005 0.00019 0.00041
Cu14 0.00070 -0.00011 0.00139
Cu15 0.00008 0.00043 -0.00028
Cu16 -0.00008 0.00013 0.00038
Cu17 -0.00086 0.00173 -0.00314
Cu18 0.00041 -0.00007 -0.00387
Cu19 -0.00024 -0.00022 0.00023
Cu20 -0.00149 0.01729 -0.01047
Ga1 -0.00171 -0.00105 0.00039
Ga2 -0.00136 -0.00023 -0.00006
Sb1 -0.00099 -0.00122 0.00119
Sb2 0.00039 -0.00024 0.00073
Sb3 0.00133 0.00005 -0.00096
Sb4 0.00054 -0.00027 0.00020
Sb5 -0.00019 0.00084 -0.00147
Sb6 -0.00274 0.00016 -0.00044
Sb7 0.02119 0.01068 -0.00229
Sb8 0.00075 -0.00011 0.00099
Sb9 0.00087 0.00008 0.00028
Sb10 0.00063 0.00082 -0.00133
Sb11 0.01282 0.00023 0.07748
Sb12 -0.00020 -0.00162 0.00051
La1 -0.00466 -0.00386 -0.00104
La2 -0.00020 -0.00012 -0.00328
La3 -0.00497 0.00027 0.00092
La4 -0.00070 0.00090 -0.00096

Sb12 moved by 0.01500 0.00000 0.00001
Si1 -0.00027 -0.00006 0.00005
Si2 0.00140 -0.00054 0.00002
Si3 0.00265 0.00466 0.00026
Si4 0.00006 -0.00002 0.00025
Si5 0.00003 -0.00029 0.00056
Si6 -0.00132 -0.00063 0.00083
Si7 0.00062 0.00056 -0.00005
Si8 0.03651 0.00703 -0.01353
Si9 -0.00047 0.00008 0.00022
Si10 0.00007 -0.00048 0.00049
Cu1 -0.00011 -0.00010 -0.00058
Cu2 -0.00010 0.00050 0.00026
Cu3 0.00007 -0.00022 0.00086
Cu4 0.00113 0.00691 -0.00189
Cu5 0.00072 0.00012 -0.00038
Cu6 0.00057 -0.00034 -0.00015
Cu7 0.00015 0.00089 -0.00048
Cu8 -0.00027 0.00005 -0.00106
Cu9 0.00000 0.00001 -0.00024
Cu10 0.00120 -0.00076 -0.00156
Cu11 -0.00057 -0.00019 -0.00029
Cu12 0.00094 0.00030 -0.00117
Cu13 0.00010 0.00015 0.00099
Cu14 0.00038 -0.00004 0.00075
Cu15 0.02006 0.00624 0.01668
Cu16 0.00265 0.00095 -0.00116
Cu17 -0.00059 0.00054 -0.00047
Cu18 0.00083 -0.00026 -0.00075
Cu19 0.00022 -0.00013 -0.00019
Cu20 -0.00066 0.00031 0.00060
Ga1 -0.00137 -0.00129 0.00024
Ga2 -0.00211 -0.00022 0.00100
Sb1 -0.00121 0.00061 0.00054
Sb2 0.00102 -0.00031 0.00007
Sb3 0.00118 -0.00038 -0.00075
Sb4 0.00347 0.00228 -0.00166
Sb5 -0.00044 0.00107 -0.00164
Sb6 0.00288 -0.00337 0.00146
Sb7 0.00179 -0.00173 0.00075
Sb8 0.00105 0.00017 0.00030
Sb9 0.00308 0.00059 0.00156
Sb10 -0.00015 0.00064 -0.00222
Sb11 0.00018 0.00174 -0.00223
Sb12 -0.09125 -0.02515 -0.00685
La1 0.00950 -0.00543 0.00760
La2 0.00220 -0.00268 -0.00649
La3 0.00236 0.00818 0.00750
La4 0.00185 0.00002 0.00196

Sb12 moved by -0.01500 0.00000 -0.00001
Si1 -0.00060 -0.00046 -0.00055
Si2 0.00108 -0.00048 0.00089
Si3 -0.00512 -0.00518 0.00049
Si4 -0.00003 -0.00019 -0.00022
Si5 0.00025 -0.00008 0.00013
Si6 -0.00111 -0.00083 -0.00030
Si7 0.00088 0.00084 0.00005
Si8 -0.03877 -0.00713 0.01729
Si9 -0.00027 0.00010 -0.00071
Si10 -0.00002 -0.00037 0.00044
Cu1 -0.00003 0.00043 -0.00057
Cu2 0.00009 0.00064 0.00085
Cu3 0.00029 0.00000 0.00066
Cu4 0.00153 -0.00638 0.00437
Cu5 0.00002 -0.00120 0.00050
Cu6 -0.00041 -0.00007 0.00017
Cu7 -0.00013 0.00075 -0.00096
Cu8 -0.00067 -0.00039 -0.00037
Cu9 -0.00030 -0.00018 -0.00042
Cu10 -0.00157 -0.00006 0.00066
Cu11 -0.00049 -0.00003 -0.00023
Cu12 -0.00016 -0.00040 -0.00136
Cu13 -0.00019 0.00017 0.00000
Cu14 0.00066 -0.00002 0.00120
Cu15 -0.01827 -0.00556 -0.01558
Cu16 -0.00237 -0.00060 0.00143
Cu17 -0.00011 0.00071 -0.00058
Cu18 -0.00014 0.00020 0.00060
Cu19 0.00005 -0.00007 0.00044
Cu20 -0.00125 0.00081 -0.00094
Ga1 -0.00202 -0.00065 0.00063
Ga2 -0.00133 -0.00047 0.00001
Sb1 -0.00042 0.00023 0.00168
Sb2 0.00030 -0.00017 0.00064
Sb3 0.00163 0.00069 -0.00114
Sb4 -0.00011 -0.00111 -0.00142
Sb5 -0.00028 0.00053 -0.00078
Sb6 -0.00449 0.00116 0.00083
Sb7 -0.00024 0.00016 0.00115
Sb8 0.00057 -0.00050 0.00060
Sb9 -0.00015 -0.00044 -0.00250
Sb10 0.00057 0.00098 -0.00019
Sb11 0.00105 -0.00032 -0.00256
Sb12 0.09331 0.02514 0.00781
La1 -0.01124 0.00533 -0.00666
La2 -0.00326 0.00297 0.00323
La3 -0.00365 -0.00934 -0.00511
La4 -0.00303 0.00083 -0.00359

Sb12 moved by -0.00509 0.01411 0.00000
Si1 -0.00029 -0.00042 -0.00020
Si2 0.00148 -0.00054 0.00048
Si3 0.00276 0.00039 0.00128
Si4 -0.00009 -0.00024 0.00006
Si5 0.00020 0.00006 0.00027
Si6 -0.00125 -0.00103 0.00021
Si7 0.00064 0.00096 0.00006
Si8 -0.00499 0.00356 0.00140
Si9 -0.00032 0.00001 -0.00038
Si10 -0.00003 -0.00045 0.00060
Cu1 -0.00020 0.00057 -0.00056
Cu2 0.00001 0.00055 0.00092
Cu3 0.00017 -0.00001 0.00069
Cu4 0.00700 0.04617 -0.00561
Cu5 0.00171 -0.00069 -0.00004
Cu6 0.00006 0.00037 0.00021
Cu7 0.00002 0.00073 -0.00058
Cu8 -0.00021 0.00021 -0.00129
Cu9 -0.00016 -0.00010 -0.00059
Cu10 -0.00037 0.00013 0.00016
Cu11 -0.00065 -0.00010 -0.00019
Cu12 0.00040 -0.00030 -0.00126
Cu13 -0.00018 0.00016 0.00028
Cu14 0.00065 -0.00008 0.00096
Cu15 0.00280 -0.00032 0.00345
Cu16 -0.00011 0.00026 -0.00029
Cu17 -0.00024 0.00060 -0.00080
Cu18 -0.00009 0.00008 0.00047
Cu19 0.00013 0.00000 0.00029
Cu20 -0.00112 0.00101 -0.00034
Ga1 -0.00216 -0.00034 0.00047
Ga2 -0.00147 -0.00088 0.00057
Sb1 -0.00144 0.00105 0.00046
Sb2 0.00072 0.00012 -0.00004
Sb3 0.00147 0.00148 -0.00191
Sb4 0.00192 0.00276 -0.00520
Sb5 -0.00059 0.00065 -0.00125
Sb6 -0.00676 0.01455 0.00161
Sb7 0.00018 -0.00068 0.00160
Sb8 0.00072 -0.00013 0.00021
Sb9 0.00133 0.00050 0.00010
Sb10 0.00000 0.00076 -0.00120
Sb11 0.00055 0.00096 -0.00096
Sb12 0.00767 -0.11119 0.00664
La1 -0.01034 0.00487 -0.00263
La2 -0.00665 0.00816 0.00984
La3 0.00686 0.01372 0.00734
La4 0.00026 0.01213 -0.01530

Sb12 moved by 0.00509 -0.01411 0.00000
Si1 -0.00057 -0.00010 -0.00030
Si2 0.00100 -0.00049 0.00042
Si3 -0.00518 -0.00089 -0.00050
Si4 0.00011 0.00003 -0.00003
Si5 0.00007 -0.00045 0.00041
Si6 -0.00117 -0.00043 0.00032
Si7 0.00085 0.00044 -0.00006
Si8 0.00564 -0.00279 0.00117
Si9 -0.00041 0.00018 -0.00010
Si10 0.00007 -0.00039 0.00033
Cu1 0.00006 -0.00023 -0.00059
Cu2 -0.00002 0.00058 0.00019
Cu3 0.00018 -0.00020 0.00082
Cu4 -0.00346 -0.04280 0.00760
Cu5 -0.00098 -0.00039 0.00015
Cu6 0.00009 -0.00080 -0.00020
Cu7 -0.00001 0.00091 -0.00085
Cu8 -0.00072 -0.00055 -0.00015
Cu9 -0.00014 -0.00008 -0.00006
Cu10 0.00000 -0.00093 -0.00106
Cu11 -0.00042 -0.00012 -0.00033
Cu12 0.00040 0.00020 -0.00126
Cu13 0.00008 0.00017 0.00070
Cu14 0.00039 0.00003 0.00099
Cu15 -0.00233 0.00027 -0.00372
Cu16 0.00039 0.00010 0.00049
Cu17 -0.00046 0.00065 -0.00024
Cu18 0.00078 -0.00014 -0.00062
Cu19 0.00014 -0.00019 -0.00005
Cu20 -0.00080 0.00012 0.00001
Ga1 -0.00122 -0.00160 0.00038
Ga2 -0.00195 0.00020 0.00044
Sb1 -0.00020 -0.00020 0.00172
Sb2 0.00060 -0.00062 0.00077
Sb3 0.00133 -0.00116 0.00003
Sb4 0.00141 -0.00158 0.00207
Sb5 -0.00014 0.00094 -0.00119
Sb6 0.00509 -0.01674 0.00070
Sb7 0.00137 -0.00088 0.00029
Sb8 0.00089 -0.00020 0.00073
Sb9 0.00160 -0.00036 -0.00104
Sb10 0.00042 0.00087 -0.00118
Sb11 0.00068 0.00044 -0.00392
Sb12 -0.00755 0.10877 -0.00361
La1 0.00874 -0.00533 0.00378
La2 0.00532 -0.00770 -0.01270
La3 -0.00844 -0.01490 -0.00511
La4 -0.00150 -0.01164 0.01437

Sb12 moved by -0.00105 -0.00039 0.01496
Si1 -0.00080 -0.00024 -0.00075
Si2 0.00163 -0.00051 0.00045
Si3 -0.00175 -0.00011 0.00040
Si4 0.00037 0.00028 0.00019
Si5 0.00002 -0.00023 0.00065
Si6 -0.00163 -0.00094 -0.00039
Si7 0.00108 0.00101 -0.00043
Si8 -0.01412 -0.00293 0.00703
Si9 -0.00028 -0.00003 -0.00017
Si10 0.00006 -0.00064 0.00080
Cu1 -0.00018 0.00015 -0.00043
Cu2 0.00011 0.00077 0.00103
Cu3 0.00007 -0.00018 0.00071
Cu4 -0.00017 -0.00702 0.00076
Cu5 0.00037 -0.00090 0.00118
Cu6 -0.00051 -0.00063 0.00091
Cu7 -0.00018 0.00094 -0.00115
Cu8 -0.00067 -0.00044 -0.00055
Cu9 -0.00012 -0.00019 -0.00014
Cu10 -0.00149 -0.00024 0.00176
Cu11 -0.00036 -0.00009 -0.00023
Cu12 0.00000 -0.00080 -0.00157
Cu13 0.00017 0.00025 0.00081
Cu14 0.00022 -0.00011 0.00107
Cu15 0.01539 0.00664 0.01367
Cu16 -0.00224 -0.00085 0.00277
Cu17 -0.00016 0.00063 -0.00041
Cu18 -0.00017 -0.00004 0.00046
Cu19 0.00001 -0.00009 0.00023
Cu20 -0.00036 0.00077 0.00003
Ga1 -0.00172 -0.00109 0.00046
Ga2 -0.00154 -0.00021 -0.00004
Sb1 -0.00066 0.00017 0.00212
Sb2 0.00022 -0.00092 0.00080
Sb3 0.00121 -0.00029 0.00049
Sb4 0.00116 -0.00248 0.00211
Sb5 0.00007 0.00101 -0.00144
Sb6 -0.00080 -0.00167 0.00024
Sb7 0.00133 -0.00017 0.00398
Sb8 0.00024 0.00019 0.00076
Sb9 0.00181 0.00090 0.00580
Sb10 0.00063 0.00088 -0.00338
Sb11 -0.00034 0.00062 -0.00171
Sb12 -0.00008 0.00811 -0.08096
La1 0.00473 -0.00278 0.00283
La2 -0.00614 0.00947 0.01281
La3 0.00601 0.00786 0.00685
La4 -0.00043 -0.01381 0.01960

Sb12 moved by 0.00105 0.00039 -0.01496
Si1 -0.00007 -0.00028 0.00025
Si2 0.00086 -0.00051 0.00046
Si3 -0.00071 -0.00037 0.00038
Si4 -0.00034 -0.00048 -0.00016
Si5 0.00026 -0.00014 0.00004
Si6 -0.00080 -0.00052 0.00093
Si7 0.00042 0.00038 0.00045
Si8 0.01417 0.00346 -0.00435
Si9 -0.00045 0.00021 -0.00032
Si10 -0.00002 -0.00020 0.00012
Cu1 0.00004 0.00020 -0.00072
Cu2 -0.00013 0.00038 0.00009
Cu3 0.00028 -0.00004 0.00081
Cu4 0.00293 0.00740 0.00185
Cu5 0.00037 -0.00015 -0.00106
Cu6 0.00065 0.00019 -0.00089
Cu7 0.00020 0.00070 -0.00029
Cu8 -0.00026 0.00011 -0.00090
Cu9 -0.00017 0.00001 -0.00051
Cu10 0.00114 -0.00057 -0.00268
Cu11 -0.00070 -0.00013 -0.00030
Cu12 0.00080 0.00071 -0.00096
Cu13 -0.00027 0.00008 0.00019
Cu14 0.00082 0.00006 0.00088
Cu15 -0.01399 -0.00628 -0.01351
Cu16 0.00242 0.00118 -0.00249
Cu17 -0.00054 0.00063 -0.00064
Cu18 0.00087 -0.00002 -0.00061
Cu19 0.00027 -0.00011 0.00002
Cu20 -0.00154 0.00037 -0.00041
Ga1 -0.00167 -0.00085 0.00040
Ga2 -0.00189 -0.00047 0.00103
Sb1 -0.00099 0.00067 0.00007
Sb2 0.00111 0.00042 -0.00008
Sb3 0.00161 0.00059 -0.00238
Sb4 0.00217 0.00368 -0.00524
Sb5 -0.00080 0.00058 -0.00098
Sb6 -0.00086 -0.00056 0.00207
Sb7 0.00019 -0.00138 -0.00211
Sb8 0.00137 -0.00052 0.00017
Sb9 0.00115 -0.00074 -0.00668
Sb10 -0.00023 0.00076 0.00097
Sb11 0.00155 0.00076 -0.00312
Sb12 0.00019 -0.00764 0.08199
La1 -0.00598 0.00233 -0.00155
La2 0.00473 -0.00876 -0.01554
La3 -0.00741 -0.00892 -0.00432
La4 -0.00073 0.01381 -0.02032

La1 moved by 0.01500 0.00000 0.00001
Si1 0.00008 0.00019 -0.00003
Si2 0.00125 -0.00085 0.00033
Si3 -0.00071 -0.00613 -0.00546
Si4 0.00018 -0.00014 0.00030
Si5 0.00022 -0.00002 0.00031
Si6 -0.00073 -0.00102 -0.00030
Si7 0.00053 0.00058 0.00007
Si8 0.00181 -0.00015 0.00311
Si9 -0.00034 -0.00004 -0.00042
Si10 0.00019 -0.00062 0.00019
Cu1 -0.00002 0.00022 -0.00033
Cu2 -0.00011 0.00053 0.00043
Cu3 0.00048 -0.00001 0.00080
Cu4 0.01352 -0.00285 0.00041
Cu5 -0.00020 -0.00107 -0.00023
Cu6 0.00049 -0.00062 -0.00031
Cu7 0.00015 0.00082 -0.00037
Cu8 -0.00042 -0.00088 0.00043
Cu9 -0.00014 -0.00014 -0.00001
Cu10 -0.00089 -0.00073 -0.00005
Cu11 -0.00060 -0.00016 -0.00038
Cu12 0.00024 -0.00003 -0.00203
Cu13 -0.00017 0.00038 0.00016
Cu14 0.00045 -0.00008 0.00088
Cu15 0.00222 0.00150 -0.00660
Cu16 -0.00079 0.00020 0.00002
Cu17 -0.00020 0.00047 -0.00064
Cu18 0.00013 0.00031 0.00055
Cu19 0.00015 -0.00019 0.00014
Cu20 0.00205 0.00127 0.00484
Ga1 -0.00147 -0.00101 0.00042
Ga2 -0.00165 -0.00037 0.00049
Sb1 0.00263 -0.00119 0.00169
Sb2 0.00058 -0.00028 0.00025
Sb3 0.00173 -0.00060 -0.00148
Sb4 0.00977 0.00122 -0.00216
Sb5 -0.00046 0.00101 -0.00074
Sb6 0.00118 0.00344 0.00470
Sb7 0.00369 -0.00636 -0.00624
Sb8 0.00107 -0.00026 0.00045
Sb9 0.00143 0.00027 -0.00027
Sb10 0.00025 0.00097 -0.00140
Sb11 0.00508 0.00885 0.00215
Sb12 0.01062 -0.00659 0.00753
La1 -0.05602 0.01572 -0.00231
La2 0.00085 -0.00004 0.00084
La3 0.00209 -0.00601 0.00137
La4 -0.00020 0.00050 -0.00110

La1 moved by -0.01500 0.00000 -0.00001
Si1 -0.00095 -0.00072 -0.00047
Si2 0.00125 -0.00018 0.00058
Si3 -0.00169 0.00565 0.00625
Si4 -0.00015 -0.00008 -0.00028
Si5 0.00006 -0.00036 0.00037
Si6 -0.00170 -0.00043 0.00083
Si7 0.00097 0.00083 -0.00008
Si8 -0.00141 0.00102 -0.00056
Si9 -0.00039 0.00024 -0.00007
Si10 -0.00014 -0.00023 0.00074
Cu1 -0.00012 0.00013 -0.00083
Cu2 0.00010 0.00061 0.00067
Cu3 -0.00013 -0.00020 0.00071
Cu4 -0.01092 0.00374 0.00230
Cu5 0.00095 0.00004 0.00035
Cu6 -0.00034 0.00019 0.00032
Cu7 -0.00012 0.00083 -0.00109
Cu8 -0.00052 0.00054 -0.00190
Cu9 -0.00017 -0.00003 -0.00063
Cu10 0.00049 -0.00007 -0.00085
Cu11 -0.00047 -0.00006 -0.00015
Cu12 0.00055 -0.00009 -0.00050
Cu13 0.00008 -0.00005 0.00084
Cu14 0.00058 0.00003 0.00107
Cu15 -0.00149 -0.00147 0.00661
Cu16 0.00105 0.00016 0.00023
Cu17 -0.00050 0.00077 -0.00045
Cu18 0.00056 -0.00038 -0.00069
Cu19 0.00012 -0.00001 0.00011
Cu20 -0.00399 -0.00016 -0.00529
Ga1 -0.00192 -0.00093 0.00044
Ga2 -0.00177 -0.00031 0.00050
Sb1 -0.00429 0.00191 0.00071
Sb2 0.00075 -0.00022 0.00047
Sb3 0.00104 0.00092 -0.00040
Sb4 -0.00640 0.00026 -0.00145
Sb5 -0.00029 0.00059 -0.00171
Sb6 -0.00288 -0.00556 -0.00232
Sb7 -0.00220 0.00477 0.00807
Sb8 0.00057 -0.00008 0.00045
Sb9 0.00149 -0.00013 -0.00064
Sb10 0.00016 0.00065 -0.00100
Sb11 -0.00380 -0.00762 -0.00714
Sb12 -0.01012 0.00623 -0.00435
La1 0.05441 -0.01633 0.00350
La2 -0.00195 0.00029 -0.00411
La3 -0.00339 0.00506 0.00111
La4 -0.00095 0.00025 -0.00032

La1 moved by -0.00509 0.01411 0.00000
Si1 -0.00040 -0.00038 -0.00024
Si2 0.00091 0.00068 0.00029
Si3 -0.00693 0.00748 0.01353
Si4 -0.00007 0.00051 -0.00011
Si5 0.00035 -0.00006 0.00049
Si6 -0.00192 0.00064 -0.00002
Si7 0.00068 0.00069 0.00026
Si8 -0.00147 0.01413 -0.00947
Si9 -0.00017 0.00014 -0.00005
Si10 -0.00029 -0.00080 0.00048
Cu1 -0.00003 0.00035 -0.00098
Cu2 0.00026 0.00040 0.00075
Cu3 0.00004 -0.00022 0.00059
Cu4 -0.00527 0.00261 0.00240
Cu5 0.00091 0.00076 -0.00051
Cu6 -0.00011 0.00032 0.00000
Cu7 -0.00004 0.00107 -0.00039
Cu8 -0.00079 0.00012 -0.00139
Cu9 -0.00029 0.00002 -0.00040
Cu10 0.00044 0.00022 -0.00070
Cu11 -0.00058 -0.00010 0.00021
Cu12 0.00046 -0.00059 -0.00104
Cu13 -0.00001 -0.00019 0.00031
Cu14 0.00061 0.00003 0.00105
Cu15 0.00067 -0.00155 0.00010
Cu16 0.00034 0.00042 0.00043
Cu17 -0.00028 0.00050 -0.00102
Cu18 0.00043 0.00006 0.00063
Cu19 0.00018 -0.00009 0.00010
Cu20 -0.00190 -0.00034 0.00076
Ga1 -0.00176 -0.00100 0.00056
Ga2 -0.00165 -0.00033 0.00066
Sb1 -0.00215 0.01660 -0.01420
Sb2 0.00069 0.00012 0.00033
Sb3 0.00084 0.00189 -0.00105
Sb4 -0.00086 0.00156 -0.00193
Sb5 -0.00032 0.00039 -0.00112
Sb6 0.00191 0.01068 0.00527
Sb7 -0.00660 0.00848 0.01563
Sb8 0.00052 -0.00031 0.00061
Sb9 0.00158 0.00011 -0.00049
Sb10 0.00049 0.00051 -0.00129
Sb11 0.00534 0.00882 0.00010
Sb12 -0.00842 0.00538 -0.00328
La1 0.03320 -0.10164 -0.00305
La2 -0.00075 -0.00085 -0.00170
La3 -0.00679 0.02057 0.00021
La4 -0.00097 0.00217 -0.00131

La1 moved by 0.00509 -0.01411 0.00000
Si1 -0.00047 -0.00014 -0.00028
Si2 0.00159 -0.00171 0.00062
Si3 0.00434 -0.00774 -0.01232
Si4 0.00011 -0.00072 0.00014
Si5 -0.00008 -0.00032 0.00017
Si6 -0.00051 -0.00211 0.00056
Si7 0.00082 0.00072 -0.00027
Si8 0.00192 -0.01374 0.01271
Si9 -0.00055 0.00005 -0.00044
Si10 0.00032 -0.00005 0.00042
Cu1 -0.00010 -0.00001 -0.00017
Cu2 -0.00027 0.00074 0.00034
Cu3 0.00031 0.00000 0.00093
Cu4 0.00783 -0.00193 0.00018
Cu5 -0.00016 -0.00182 0.00066
Cu6 0.00026 -0.00076 -0.00003
Cu7 0.00004 0.00058 -0.00105
Cu8 -0.00016 -0.00045 -0.00006
Cu9 -0.00001 -0.00020 -0.00023
Cu10 -0.00084 -0.00103 -0.00024
Cu11 -0.00049 -0.00012 -0.00074
Cu12 0.00035 0.00049 -0.00154
Cu13 -0.00010 0.00052 0.00069
Cu14 0.00043 -0.00009 0.00091
Cu15 0.00001 0.00159 -0.00018
Cu16 -0.00009 -0.00007 -0.00019
Cu17 -0.00042 0.00075 -0.00004
Cu18 0.00026 -0.00013 -0.00078
Cu19 0.00010 -0.00011 0.00015
Cu20 0.00001 0.00146 -0.00107
Ga1 -0.00162 -0.00094 0.00030
Ga2 -0.00178 -0.00034 0.00032
Sb1 0.00044 -0.01544 0.01584
Sb2 0.00062 -0.00061 0.00039
Sb3 0.00193 -0.00158 -0.00080
Sb4 0.00410 -0.00029 -0.00123
Sb5 -0.00042 0.00122 -0.00130
Sb6 -0.00342 -0.01254 -0.00274
Sb7 0.00827 -0.01031 -0.01429
Sb8 0.00111 -0.00002 0.00029
Sb9 0.00134 0.00003 -0.00040
Sb10 -0.00007 0.00111 -0.00111
Sb11 -0.00426 -0.00769 -0.00513
Sb12 0.00872 -0.00552 0.00611
La1 -0.03438 0.10118 0.00432
La2 -0.00037 0.00108 -0.00162
La3 0.00552 -0.02156 0.00227
La4 -0.00017 -0.00140 -0.00005

La1 moved by -0.00105 -0.00039 0.01496
Si1 0.00024 -0.00047 -0.00033
Si2 0.00201 -0.00034 0.00176
Si3 -0.00688 0.00998 0.01541
Si4 -0.00037 -0.00020 0.00009
Si5 0.00104 -0.00074 -0.00066
Si6 -0.00138 -0.00018 0.00259
Si7 0.00113 0.00091 0.00097
Si8 0.00055 -0.01425 0.01477
Si9 -0.00137 -0.00033 -0.00009
Si10 0.00035 0.00019 -0.00050
Cu1 -0.00003 0.00013 -0.00061
Cu2 -0.00031 0.00065 0.00009
Cu3 0.00005 -0.00013 0.00082
Cu4 -0.00271 0.00275 0.00164
Cu5 0.00115 -0.00041 0.00181
Cu6 -0.00018 0.00127 0.00089
Cu7 0.00054 0.00069 -0.00038
Cu8 0.00014 -0.00067 -0.00014
Cu9 -0.00022 -0.00023 -0.00032
Cu10 -0.00023 -0.00008 -0.00004
Cu11 -0.00053 -0.00010 -0.00034
Cu12 0.00142 0.00070 -0.00099
Cu13 -0.00017 -0.00018 0.00039
Cu14 0.00030 -0.00020 0.00045
Cu15 -0.00390 -0.00173 0.01312
Cu16 0.00068 -0.00128 0.00034
Cu17 -0.00029 0.00098 -0.00065
Cu18 0.00059 0.00090 0.00133
Cu19 0.00036 0.00011 0.00034
Cu20 0.00390 0.00222 0.00915
Ga1 -0.00201 -0.00092 0.00004
Ga2 -0.00175 -0.00051 0.00027
Sb1 -0.00116 -0.01760 0.02242
Sb2 0.00095 -0.00023 -0.00020
Sb3 0.00187 -0.00027 -0.00043
Sb4 0.00179 -0.00022 -0.00072
Sb5 -0.00099 0.00082 -0.00044
Sb6 0.00278 0.00424 0.00352
Sb7 -0.00969 0.01207 0.01984
Sb8 0.00088 -0.00012 0.00058
Sb9 0.00192 0.00074 -0.00173
Sb10 -0.00014 0.00068 0.00033
Sb11 0.00410 0.00358 -0.00080
Sb12 0.00653 -0.00051 0.00368
La1 0.00016 -0.00353 -0.11681
La2 0.00074 0.00184 0.00660
La3 -0.00199 0.00023 0.00076
La4 0.00016 -0.00023 0.00216

La1 moved by 0.00105 0.00039 -0.01496
Si1 -0.00111 -0.00006 -0.00015
Si2 0.00049 -0.00067 -0.00086
Si3 0.00420 -0.01001 -0.01414
Si4 0.00041 -0.00002 -0.00007
Si5 -0.00077 0.00036 0.00133
Si6 -0.00106 -0.00128 -0.00207
Si7 0.00035 0.00048 -0.00106
Si8 -0.00002 0.01435 -0.01147
Si9 0.00064 0.00053 -0.00041
Si10 -0.00033 -0.00104 0.00140
Cu1 -0.00011 0.00021 -0.00053
Cu2 0.00030 0.00047 0.00101
Cu3 0.00031 -0.00008 0.00069
Cu4 0.00537 -0.00211 0.00087
Cu5 -0.00040 -0.00064 -0.00167
Cu6 0.00032 -0.00167 -0.00085
Cu7 -0.00054 0.00096 -0.00108
Cu8 -0.00108 0.00035 -0.00133
Cu9 -0.00007 0.00006 -0.00031
Cu10 -0.00015 -0.00074 -0.00088
Cu11 -0.00054 -0.00011 -0.00017
Cu12 -0.00065 -0.00080 -0.00156
Cu13 0.00007 0.00051 0.00060
Cu14 0.00075 0.00015 0.00153
Cu15 0.00431 0.00166 -0.01264
Cu16 -0.00041 0.00159 -0.00004
Cu17 -0.00040 0.00025 -0.00045
Cu18 0.00010 -0.00098 -0.00148
Cu19 -0.00007 -0.00031 -0.00010
Cu20 -0.00606 -0.00119 -0.00988
Ga1 -0.00138 -0.00102 0.00082
Ga2 -0.00167 -0.00016 0.00070
Sb1 -0.00059 0.01929 -0.02115
Sb2 0.00036 -0.00026 0.00090
Sb3 0.00092 0.00058 -0.00140
Sb4 0.00166 0.00148 -0.00248
Sb5 0.00025 0.00078 -0.00198
Sb6 -0.00441 -0.00634 -0.00120
Sb7 0.01164 -0.01432 -0.01885
Sb8 0.00075 -0.00022 0.00032
Sb9 0.00100 -0.00060 0.00086
Sb10 0.00055 0.00095 -0.00274
Sb11 -0.00287 -0.00226 -0.00406
Sb12 -0.00651 0.00044 -0.00098
La1 -0.00110 0.00318 0.11852
La2 -0.00177 -0.00156 -0.00970
La3 0.00068 -0.00118 0.00173
La4 -0.00132 0.00100 -0.00353

La2 moved by 0.01500 0.00000 0.00001
Si1 -0.00045 -0.00021 -0.00009
Si2 0.00127 -0.00055 0.00024
Si3 0.00631 -0.00686 0.00829
Si4 0.00018 -0.00022 0.00021
Si5 0.00019 0.00001 0.00029
Si6 -0.00102 -0.00090 -0.00006
Si7 0.00075 0.00078 -0.00004
Si8 -0.00042 0.00419 0.00395
Si9 -0.00047 -0.00007 -0.00014
Si10 0.00001 -0.00012 0.00023
Cu1 0.00029 -0.00003 -0.00011
Cu2 0.00012 0.00059 -0.00072
Cu3 0.00022 -0.00016 0.00075
Cu4 0.00326 0.00037 -0.00168
Cu5 0.00289 0.00118 0.00029
Cu6 0.01568 -0.00326 -0.00255
Cu7 -0.00003 0.00073 -0.00069
Cu8 -0.00057 -0.00014 -0.00062
Cu9 0.00007 0.00012 -0.00034
Cu10 -0.00014 -0.00037 -0.00028
Cu11 -0.00051 0.00040 -0.00072
Cu12 0.00036 -0.00009 -0.00130
Cu13 -0.00098 0.00078 -0.00004
Cu14 0.00061 0.00001 0.00101
Cu15 0.01623 0.00394 0.00473
Cu16 0.00313 0.00572 -0.00111
Cu17 -0.00051 0.00057 -0.00041
Cu18 0.00032 0.00000 0.00010
Cu19 0.00048 -0.00009 0.00043
Cu20 -0.00092 0.00064 -0.00046
Ga1 0.00027 -0.00799 -0.00797
Ga2 -0.00236 0.00077 -0.00136
Sb1 -0.00082 0.00051 0.00114
Sb2 0.00220 0.00012 0.00170
Sb3 0.00443 0.00984 0.00421
Sb4 0.00203 0.00056 -0.00163
Sb5 -0.00019 0.00071 -0.00217
Sb6 0.00174 -0.00072 0.00154
Sb7 0.00062 -0.00082 0.00097
Sb8 0.00157 0.00011 0.00067
Sb9 0.01763 -0.00997 0.00697
Sb10 -0.00071 0.00070 -0.00073
Sb11 0.00162 0.00026 -0.00270
Sb12 0.00265 -0.00546 -0.00413
La1 0.00083 0.00006 0.00202
La2 -0.08155 0.01030 -0.01021
La3 -0.00042 -0.00100 0.00180
La4 0.00408 -0.00493 0.00072

La2 moved by -0.01500 0.00000 -0.00001
Si1 -0.00042 -0.00030 -0.00042
Si2 0.00121 -0.00047 0.00067
Si3 -0.00924 0.00664 -0.00792
Si4 -0.00016 0.00000 -0.00018
Si5 0.00008 -0.00040 0.00040
Si6 -0.00141 -0.00055 0.00058
Si7 0.00074 0.00062 0.00004
Si8 0.00089 -0.00352 -0.00137
Si9 -0.00024 0.00025 -0.00034
Si10 0.00003 -0.00073 0.00073
Cu1 -0.00043 0.00037 -0.00104
Cu2 -0.00014 0.00053 0.00181
Cu3 0.00013 -0.00005 0.00077
Cu4 -0.00051 0.00027 0.00406
Cu5 -0.00216 -0.00216 -0.00025
Cu6 -0.01567 0.00321 0.00277
Cu7 0.00004 0.00090 -0.00074
Cu8 -0.00037 -0.00019 -0.00082
Cu9 -0.00037 -0.00029 -0.00033
Cu10 -0.00024 -0.00045 -0.00062
Cu11 -0.00056 -0.00062 0.00019
Cu12 0.00043 0.00000 -0.00122
Cu13 0.00085 -0.00043 0.00101
Cu14 0.00042 -0.00007 0.00094
Cu15 -0.01586 -0.00418 -0.00514
Cu16 -0.00285 -0.00546 0.00140
Cu17 -0.00019 0.00068 -0.00065
Cu18 0.00037 -0.00006 -0.00025
Cu19 -0.00021 -0.00010 -0.00020
Cu20 -0.00100 0.00049 0.00012
Ga1 -0.00356 0.00620 0.00900
Ga2 -0.00112 -0.00138 0.00228
Sb1 -0.00083 0.00034 0.00107
Sb2 -0.00092 -0.00061 -0.00095
Sb3 -0.00178 -0.00937 -0.00594
Sb4 0.00132 0.00065 -0.00149
Sb5 -0.00054 0.00091 -0.00028
Sb6 -0.00346 -0.00149 0.00079
Sb7 0.00091 -0.00075 0.00095
Sb8 0.00006 -0.00047 0.00026
Sb9 -0.01410 0.00963 -0.00738
Sb10 0.00116 0.00092 -0.00166
Sb11 -0.00041 0.00113 -0.00211
Sb12 -0.00281 0.00528 0.00666
La1 -0.00198 -0.00054 -0.00072
La2 0.08105 -0.01015 0.00699
La3 -0.00088 0.00010 0.00068
La4 -0.00526 0.00569 -0.00220

La2 moved by -0.00509 0.01411 0.00000
Si1 -0.00024 -0.00007 -0.00021
Si2 0.00140 -0.00054 0.00055
Si3 -0.01004 0.00358 -0.00545
Si4 0.00011 0.00024 -0.00004
Si5 0.00015 -0.00049 0.00048
Si6 -0.00147 -0.00062 0.00035
Si7 0.00057 0.00047 -0.00004
Si8 0.00147 0.00816 0.00539
Si9 -0.00076 0.00067 -0.00024
Si10 0.00031 -0.00119 0.00025
Cu1 0.00012 0.00028 -0.00094
Cu2 -0.00063 -0.00018 0.00189
Cu3 0.00022 -0.00004 0.00086
Cu4 0.00125 -0.00002 0.00142
Cu5 0.00120 0.00264 -0.00058
Cu6 -0.00611 0.00358 0.00250
Cu7 0.00010 0.00102 -0.00060
Cu8 -0.00050 -0.00027 -0.00075
Cu9 -0.00025 0.00019 -0.00050
Cu10 -0.00008 -0.00042 -0.00080
Cu11 -0.00053 -0.00052 0.00002
Cu12 0.00038 -0.00001 -0.00117
Cu13 0.00139 -0.00107 -0.00064
Cu14 0.00038 0.00011 0.00086
Cu15 -0.00161 -0.00008 0.00051
Cu16 0.00217 0.00732 -0.00203
Cu17 -0.00041 0.00068 -0.00065
Cu18 0.00044 -0.00012 -0.00010
Cu19 0.00036 -0.00032 0.00018
Cu20 -0.00107 0.00047 0.00006
Ga1 -0.00897 0.00561 0.01352
Ga2 -0.00079 0.01038 -0.01273
Sb1 -0.00096 0.00046 0.00123
Sb2 0.00014 0.00078 0.00027
Sb3 0.00823 0.01383 0.00400
Sb4 0.00163 0.00125 -0.00142
Sb5 -0.00042 0.00041 0.00002
Sb6 -0.00252 0.00813 -0.00845
Sb7 0.00095 -0.00101 0.00095
Sb8 0.00134 -0.00095 0.00077
Sb9 -0.01159 0.00542 -0.00555
Sb10 0.00034 0.00077 -0.00230
Sb11 0.00002 0.00214 -0.00207
Sb12 -0.00356 0.00861 0.01151
La1 -0.00118 -0.00135 0.00177
La2 0.03675 -0.10247 -0.00153
La3 -0.00066 0.00204 0.00030
La4 -0.00704 0.02250 -0.00089

La2 moved by 0.00509 -0.01411 0.00000
Si1 -0.00063 -0.00046 -0.00031
Si2 0.00109 -0.00048 0.00036
Si3 0.00731 -0.00395 0.00598
Si4 -0.00008 -0.00045 0.00007
Si5 0.00012 0.00012 0.00019
Si6 -0.00096 -0.00084 0.00016
Si7 0.00093 0.00092 0.00004
Si8 -0.00109 -0.00767 -0.00289
Si9 0.00003 -0.00048 -0.00025
Si10 -0.00027 0.00033 0.00069
Cu1 -0.00025 0.00008 -0.00021
Cu2 0.00062 0.00131 -0.00076
Cu3 0.00013 -0.00018 0.00065
Cu4 0.00150 0.00062 0.00109
Cu5 -0.00044 -0.00363 0.00062
Cu6 0.00600 -0.00396 -0.00246
Cu7 -0.00008 0.00062 -0.00084
Cu8 -0.00044 -0.00006 -0.00068
Cu9 -0.00005 -0.00036 -0.00016
Cu10 -0.00030 -0.00039 -0.00010
Cu11 -0.00053 0.00029 -0.00055
Cu12 0.00041 -0.00009 -0.00134
Cu13 -0.00152 0.00139 0.00159
Cu14 0.00066 -0.00016 0.00109
Cu15 0.00242 0.00011 -0.00057
Cu16 -0.00205 -0.00718 0.00233
Cu17 -0.00029 0.00057 -0.00040
Cu18 0.00026 0.00006 -0.00004
Cu19 -0.00009 0.00012 0.00006
Cu20 -0.00084 0.00066 -0.00041
Ga1 0.00546 -0.00737 -0.01227
Ga2 -0.00263 -0.01129 0.01412
Sb1 -0.00070 0.00039 0.00099
Sb2 0.00116 -0.00128 0.00047
Sb3 -0.00532 -0.01319 -0.00560
Sb4 0.00173 -0.00005 -0.00168
Sb5 -0.00032 0.00121 -0.00243
Sb6 0.00073 -0.01001 0.01031
Sb7 0.00057 -0.00056 0.00096
Sb8 0.00026 0.00058 0.00020
Sb9 0.01490 -0.00541 0.00488
Sb10 0.00009 0.00084 -0.00009
Sb11 0.00121 -0.00073 -0.00275
Sb12 0.00362 -0.00898 -0.00935
La1 0.00008 0.00090 -0.00044
La2 -0.03758 0.10282 -0.00188
La3 -0.00062 -0.00298 0.00213
La4 0.00581 -0.02177 -0.00055

La2 moved by -0.00105 -0.00039 0.01496
Si1 -0.00038 -0.00057 0.00073
Si2 0.00108 -0.00014 0.00036
Si3 0.00657 -0.00264 0.00268
Si4 -0.00006 -0.00007 -0.00108
Si5 0.00037 -0.00011 -0.00045
Si6 -0.00115 -0.00033 0.00063
Si7 0.00069 0.00020 -0.00016
Si8 0.00256 0.00601 0.00380
Si9 -0.00104 -0.00022 0.00002
Si10 0.00031 -0.00040 0.00004
Cu1 -0.00019 0.00073 -0.00032
Cu2 -0.00281 0.00077 0.00129
Cu3 0.00047 0.00002 0.00157
Cu4 -0.00049 -0.00102 0.00755
Cu5 -0.00075 -0.00188 -0.00014
Cu6 -0.00209 0.00146 0.00156
Cu7 0.00014 0.00078 -0.00097
Cu8 -0.00057 -0.00034 -0.00108
Cu9 -0.00068 -0.00017 0.00103
Cu10 -0.00042 -0.00054 -0.00090
Cu11 -0.00091 -0.00085 -0.00064
Cu12 0.00064 0.00004 -0.00123
Cu13 -0.00214 -0.00181 0.00087
Cu14 0.00077 0.00013 0.00181
Cu15 0.00104 0.00140 0.00096
Cu16 -0.00209 -0.00308 0.00147
Cu17 -0.00023 0.00074 -0.00092
Cu18 0.00044 0.00001 -0.00009
Cu19 0.00049 -0.00003 0.00005
Cu20 -0.00123 0.00049 -0.00070
Ga1 -0.01062 0.00958 0.01407
Ga2 -0.00221 -0.01446 0.01524
Sb1 -0.00088 0.00052 0.00050
Sb2 0.00250 0.00061 -0.00129
Sb3 0.00730 0.00978 0.00246
Sb4 0.00277 0.00079 -0.00102
Sb5 -0.00261 -0.00013 -0.00051
Sb6 0.00098 -0.01128 0.01385
Sb7 0.00054 -0.00049 0.00062
Sb8 0.00112 -0.00062 -0.00048
Sb9 0.01170 -0.00369 0.00178
Sb10 -0.00126 0.00070 -0.00166
Sb11 -0.00080 0.00008 -0.00085
Sb12 -0.00486 0.01010 0.01529
La1 0.00174 0.00060 0.00874
La2 -0.00356 -0.00066 -0.08396
La3 -0.00108 -0.00086 0.00442
La4 0.00088 0.00084 -0.00496

La2 moved by 0.00105 0.00039 -0.01496
Si1 -0.00051 0.00004 -0.00123
Si2 0.00143 -0.00088 0.00055
Si3 -0.00918 0.00220 -0.00193
Si4 0.00009 -0.00014 0.00111
Si5 -0.00010 -0.00026 0.00113
Si6 -0.00129 -0.00113 -0.00012
Si7 0.00081 0.00120 0.00017
Si8 -0.00222 -0.00542 -0.00113
Si9 0.00031 0.00041 -0.00052
Si10 -0.00025 -0.00046 0.00089
Cu1 0.00003 -0.00036 -0.00080
Cu2 0.00277 0.00035 -0.00019
Cu3 -0.00012 -0.00023 -0.00005
Cu4 0.00341 0.00168 -0.00537
Cu5 0.00154 0.00087 0.00023
Cu6 0.00219 -0.00192 -0.00160
Cu7 -0.00012 0.00086 -0.00048
Cu8 -0.00037 0.00001 -0.00034
Cu9 0.00038 0.00000 -0.00171
Cu10 0.00004 -0.00027 0.00000
Cu11 -0.00014 0.00061 0.00016
Cu12 0.00015 -0.00014 -0.00129
Cu13 0.00203 0.00213 0.00011
Cu14 0.00029 -0.00019 0.00014
Cu15 -0.00029 -0.00136 -0.00101
Cu16 0.00230 0.00340 -0.00127
Cu17 -0.00046 0.00051 -0.00014
Cu18 0.00026 -0.00008 -0.00005
Cu19 -0.00022 -0.00018 0.00021
Cu20 -0.00067 0.00065 0.00037
Ga1 0.00696 -0.01112 -0.01276
Ga2 -0.00117 0.01330 -0.01382
Sb1 -0.00077 0.00033 0.00173
Sb2 -0.00118 -0.00111 0.00213
Sb3 -0.00444 -0.00933 -0.00431
Sb4 0.00060 0.00042 -0.00212
Sb5 0.00187 0.00174 -0.00190
Sb6 -0.00280 0.00961 -0.01205
Sb7 0.00098 -0.00108 0.00128
Sb8 0.00045 0.00027 0.00139
Sb9 -0.00866 0.00376 -0.00265
Sb10 0.00164 0.00090 -0.00073
Sb11 0.00200 0.00131 -0.00395
Sb12 0.00508 -0.01066 -0.01319
La1 -0.00299 -0.00110 -0.00767
La2 0.00261 0.00100 0.08128
La3 -0.00020 -0.00006 -0.00197
La4 -0.00207 -0.00008 0.00350

La3 moved by 0.01500 0.00000 0.00001
Si1 -0.00014 -0.00115 -0.00054
Si2 0.00112 -0.00087 0.00074
Si3 -0.00020 -0.00063 0.00133
Si4 0.00015 -0.00010 0.00001
Si5 0.00018 -0.00007 0.00019
Si6 -0.00063 -0.00084 -0.00076
Si7 0.00059 0.00023 -0.00063
Si8 0.00165 -0.00586 -0.00196
Si9 -0.00020 0.00020 0.00026
Si10 0.00016 0.00003 0.00042
Cu1 -0.00009 0.00003 -0.00061
Cu2 -0.00002 0.00063 0.00044
Cu3 -0.00003 -0.00013 0.00050
Cu4 0.00412 0.00473 -0.00038
Cu5 0.00149 0.00043 -0.00604
Cu6 -0.00036 -0.00032 -0.00002
Cu7 0.00026 0.00066 -0.00077
Cu8 -0.00062 0.00030 -0.00006
Cu9 -0.00022 -0.00007 -0.00041
Cu10 0.00221 0.00105 0.00708
Cu11 -0.00055 -0.00005 -0.00001
Cu12 0.00051 0.00043 -0.00572
Cu13 -0.00021 0.00028 0.00024
Cu14 0.00079 0.00006 0.00112
Cu15 0.00032 -0.00026 -0.00113
Cu16 0.00054 -0.00019 0.00015
Cu17 -0.00032 0.00094 -0.00023
Cu18 0.00028 -0.00061 0.00122
Cu19 0.00015 -0.00016 0.00010
Cu20 -0.00152 0.00061 0.00039
Ga1 -0.00168 -0.00081 0.00054
Ga2 -0.00159 -0.00024 0.00064
Sb1 0.00100 -0.00339 -0.00219
Sb2 0.00072 -0.00031 0.00043
Sb3 0.00131 0.00038 -0.00026
Sb4 0.00474 0.00569 0.00211
Sb5 0.00000 0.00067 -0.00150
Sb6 0.01936 -0.01123 0.01236
Sb7 0.00550 -0.00158 0.00140
Sb8 0.00068 -0.00035 0.00053
Sb9 0.00203 -0.00039 -0.00048
Sb10 0.00037 0.00101 -0.00124
Sb11 0.02461 -0.00312 0.00317
Sb12 0.00296 0.00925 0.00858
La1 0.00218 -0.00580 -0.00064
La2 -0.00030 0.00015 -0.00205
La3 -0.07117 0.01029 -0.01613
La4 -0.00010 0.00045 -0.00022

La3 moved by -0.01500 0.00000 -0.00001
Si1 -0.00073 0.00065 0.00004
Si2 0.00136 -0.00016 0.00017
Si3 -0.00226 0.00019 -0.00066
Si4 -0.00013 -0.00010 0.00001
Si5 0.00011 -0.00031 0.00050
Si6 -0.00180 -0.00063 0.00129
Si7 0.00091 0.00115 0.00065
Si8 -0.00121 0.00669 0.00469
Si9 -0.00053 -0.00002 -0.00076
Si10 -0.00012 -0.00089 0.00049
Cu1 -0.00005 0.00031 -0.00054
Cu2 0.00001 0.00050 0.00067
Cu3 0.00038 -0.00009 0.00101
Cu4 -0.00131 -0.00425 0.00293
Cu5 -0.00070 -0.00153 0.00618
Cu6 0.00054 -0.00012 0.00002
Cu7 -0.00024 0.00098 -0.00070
Cu8 -0.00033 -0.00064 -0.00139
Cu9 -0.00008 -0.00010 -0.00023
Cu10 -0.00261 -0.00186 -0.00807
Cu11 -0.00052 -0.00016 -0.00052
Cu12 0.00027 -0.00049 0.00312
Cu13 0.00011 0.00005 0.00076
Cu14 0.00024 -0.00012 0.00084
Cu15 0.00039 0.00035 0.00108
Cu16 -0.00029 0.00055 0.00011
Cu17 -0.00034 0.00032 -0.00086
Cu18 0.00042 0.00055 -0.00139
Cu19 0.00012 -0.00003 0.00015
Cu20 -0.00044 0.00052 -0.00075
Ga1 -0.00170 -0.00113 0.00032
Ga2 -0.00184 -0.00044 0.00035
Sb1 -0.00262 0.00420 0.00432
Sb2 0.00061 -0.00019 0.00028
Sb3 0.00149 -0.00007 -0.00163
Sb4 -0.00136 -0.00461 -0.00534
Sb5 -0.00075 0.00092 -0.00093
Sb6 -0.02013 0.00862 -0.00935
Sb7 -0.00400 -0.00005 0.00061
Sb8 0.00095 0.00001 0.00038
Sb9 0.00089 0.00056 -0.00043
Sb10 0.00005 0.00061 -0.00117
Sb11 -0.02372 0.00506 -0.00874
Sb12 -0.00305 -0.00917 -0.00578
La1 -0.00330 0.00532 0.00194
La2 -0.00076 0.00004 -0.00121
La3 0.06920 -0.01131 0.01876
La4 -0.00109 0.00035 -0.00123

La3 moved by -0.00509 0.01411 0.00000
Si1 -0.00105 0.00175 -0.00046
Si2 0.00107 -0.00008 0.00064
Si3 -0.00221 0.00920 -0.00792
Si4 0.00010 -0.00051 0.00018
Si5 0.00007 -0.00099 0.00041
Si6 -0.00140 0.00005 0.00057
Si7 0.00033 0.00241 -0.00037
Si8 -0.00554 0.00870 0.00957
Si9 -0.00050 0.00018 -0.00053
Si10 0.00043 -0.00052 0.00049
Cu1 -0.00010 0.00010 -0.00032
Cu2 -0.00004 0.00016 0.00022
Cu3 0.00041 0.00004 0.00097
Cu4 0.00375 0.00736 0.00004
Cu5 0.00021 -0.00236 0.00068
Cu6 0.00009 -0.00008 -0.00019
Cu7 -0.00023 0.00073 -0.00078
Cu8 -0.00021 0.00009 0.00021
Cu9 -0.00017 -0.00009 -0.00027
Cu10 -0.00060 -0.00134 -0.00077
Cu11 -0.00042 -0.00003 -0.00060
Cu12 0.00105 -0.00042 -0.00152
Cu13 0.00013 -0.00018 0.00082
Cu14 0.00035 -0.00009 0.00099
Cu15 0.00012 0.00061 -0.00044
Cu16 -0.00027 0.00060 -0.00018
Cu17 -0.00023 0.00094 -0.00026
Cu18 -0.00012 0.00003 -0.00104
Cu19 0.00011 0.00007 0.00021
Cu20 -0.00041 0.00078 -0.00053
Ga1 -0.00161 -0.00097 0.00032
Ga2 -0.00162 -0.00058 0.00034
Sb1 -0.00513 0.00758 0.00898
Sb2 0.00056 -0.00007 0.00040
Sb3 0.00138 0.00007 -0.00066
Sb4 0.00523 0.00542 -0.00038
Sb5 -0.00038 0.00101 -0.00171
Sb6 -0.01588 0.00454 -0.00533
Sb7 -0.00087 0.00925 -0.00799
Sb8 0.00101 0.00035 0.00039
Sb9 0.00072 0.00133 -0.00023
Sb10 0.00002 0.00053 -0.00082
Sb11 -0.01050 0.00305 -0.00543
Sb12 0.00731 0.01428 0.00798
La1 -0.00672 0.02087 0.00191
La2 -0.00113 0.00243 -0.00181
La3 0.03324 -0.09589 0.00434
La4 -0.00036 -0.00026 -0.00016

La3 moved by 0.00509 -0.01411 0.00000
Si1 0.00017 -0.00226 -0.00004
Si2 0.00142 -0.00095 0.00026
Si3 -0.00021 -0.00994 0.00900
Si4 -0.00007 0.00031 -0.00015
Si5 0.00021 0.00061 0.00027
Si6 -0.00102 -0.00152 -0.00005
Si7 0.00118 -0.00101 0.00037
Si8 0.00579 -0.00768 -0.00644
Si9 -0.00022 0.00000 0.00004
Si10 -0.00040 -0.00033 0.00042
Cu1 -0.00004 0.00024 -0.00084
Cu2 0.00002 0.00098 0.00089
Cu3 -0.00006 -0.00026 0.00055
Cu4 -0.00111 -0.00695 0.00258
Cu5 0.00053 0.00129 -0.00063
Cu6 0.00007 -0.00037 0.00018
Cu7 0.00024 0.00091 -0.00065
Cu8 -0.00073 -0.00043 -0.00166
Cu9 -0.00012 -0.00008 -0.00038
Cu10 0.00026 0.00055 -0.00006
Cu11 -0.00065 -0.00019 0.00007
Cu12 -0.00023 0.00035 -0.00100
Cu13 -0.00023 0.00051 0.00017
Cu14 0.00068 0.00003 0.00096
Cu15 0.00057 -0.00054 0.00043
Cu16 0.00051 -0.00023 0.00041
Cu17 -0.00047 0.00032 -0.00080
Cu18 0.00080 -0.00009 0.00089
Cu19 0.00016 -0.00026 0.00004
Cu20 -0.00153 0.00035 0.00014
Ga1 -0.00177 -0.00097 0.00053
Ga2 -0.00180 -0.00009 0.00064
Sb1 0.00361 -0.00703 -0.00723
Sb2 0.00076 -0.00042 0.00031
Sb3 0.00140 0.00024 -0.00122
Sb4 -0.00192 -0.00439 -0.00281
Sb5 -0.00035 0.00058 -0.00073
Sb6 0.01470 -0.00679 0.00788
Sb7 0.00228 -0.01053 0.00948
Sb8 0.00061 -0.00068 0.00053
Sb9 0.00221 -0.00120 -0.00067
Sb10 0.00039 0.00109 -0.00157
Sb11 0.01137 -0.00156 0.00036
Sb12 -0.00714 -0.01403 -0.00505
La1 0.00555 -0.02128 -0.00056
La2 0.00006 -0.00218 -0.00139
La3 -0.03464 0.09485 -0.00214
La4 -0.00084 0.00103 -0.00133

La3 moved by -0.00105 -0.00039 0.01496
Si1 -0.00054 -0.00029 0.00147
Si2 0.00150 0.00004 0.00185
Si3 -0.00043 -0.00900 0.01282
Si4 -0.00092 -0.00015 0.00030
Si5 0.00050 0.00065 -0.00031
Si6 -0.00072 -0.00067 0.00036
Si7 0.00174 0.00057 0.00176
Si8 -0.00706 0.00965 0.01382
Si9 -0.00071 -0.00036 -0.00011
Si10 0.00074 -0.00089 -0.00022
Cu1 -0.00004 0.00024 -0.00064
Cu2 -0.00001 0.00016 0.00021
Cu3 -0.00001 -0.00023 0.00020
Cu4 -0.00136 -0.00427 0.00164
Cu5 -0.00306 -0.00195 0.01172
Cu6 0.00059 -0.00166 0.00028
Cu7 -0.00017 0.00144 -0.00004
Cu8 -0.00008 0.00076 0.00080
Cu9 0.00000 0.00004 0.00008
Cu10 0.00658 0.00204 0.01307
Cu11 -0.00037 -0.00007 -0.00018
Cu12 -0.00168 -0.00107 0.00511
Cu13 -0.00056 0.00038 0.00029
Cu14 0.00044 -0.00008 0.00102
Cu15 0.00043 0.00021 0.00077
Cu16 -0.00030 0.00175 0.00079
Cu17 -0.00002 0.00017 -0.00005
Cu18 0.00105 -0.00065 0.00124
Cu19 0.00002 -0.00017 -0.00033
Cu20 -0.00142 0.00009 0.00030
Ga1 -0.00173 -0.00116 0.00026
Ga2 -0.00181 -0.00004 -0.00002
Sb1 -0.00720 0.00724 0.01091
Sb2 0.00062 -0.00017 0.00037
Sb3 0.00200 0.00031 -0.00315
Sb4 0.00376 0.00347 -0.00010
Sb5 -0.00072 0.00070 0.00046
Sb6 0.00991 -0.00383 0.00400
Sb7 0.00008 -0.00888 0.01259
Sb8 0.00120 -0.00031 0.00044
Sb9 0.00179 0.00038 0.00069
Sb10 -0.00026 0.00069 -0.00063
Sb11 0.00621 -0.00037 -0.00207
Sb12 0.00585 0.00778 0.00684
La1 -0.00050 -0.00142 0.00023
La2 0.00002 -0.00072 0.00165
La3 -0.01325 -0.00148 -0.10537
La4 -0.00009 0.00111 0.00486

La3 moved by 0.00105 0.00039 -0.01496
Si1 -0.00035 -0.00022 -0.00196
Si2 0.00098 -0.00106 -0.00105
Si3 -0.00192 0.00809 -0.01162
Si4 0.00094 -0.00005 -0.00028
Si5 -0.00023 -0.00102 0.00097
Si6 -0.00170 -0.00081 0.00015
Si7 -0.00020 0.00083 -0.00175
Si8 0.00719 -0.00841 -0.01057
Si9 -0.00002 0.00054 -0.00039
Si10 -0.00072 0.00004 0.00113
Cu1 -0.00010 0.00011 -0.00050
Cu2 -0.00001 0.00097 0.00090
Cu3 0.00038 0.00001 0.00132
Cu4 0.00403 0.00476 0.00085
Cu5 0.00356 0.00079 -0.01111
Cu6 -0.00042 0.00117 -0.00023
Cu7 0.00018 0.00018 -0.00144
Cu8 -0.00087 -0.00111 -0.00225
Cu9 -0.00029 -0.00021 -0.00074
Cu10 -0.00728 -0.00296 -0.01447
Cu11 -0.00070 -0.00015 -0.00033
Cu12 0.00270 0.00106 -0.00800
Cu13 0.00045 -0.00006 0.00070
Cu14 0.00060 0.00003 0.00094
Cu15 0.00028 -0.00015 -0.00081
Cu16 0.00053 -0.00135 -0.00050
Cu17 -0.00068 0.00110 -0.00103
Cu18 -0.00036 0.00059 -0.00141
Cu19 0.00026 -0.00003 0.00060
Cu20 -0.00049 0.00105 -0.00067
Ga1 -0.00166 -0.00079 0.00059
Ga2 -0.00162 -0.00064 0.00101
Sb1 0.00580 -0.00682 -0.00922
Sb2 0.00070 -0.00033 0.00035
Sb3 0.00078 0.00000 0.00128
Sb4 -0.00044 -0.00235 -0.00300
Sb5 -0.00002 0.00090 -0.00290
Sb6 -0.01140 0.00159 -0.00172
Sb7 0.00133 0.00779 -0.01121
Sb8 0.00042 -0.00001 0.00045
Sb9 0.00116 -0.00024 -0.00155
Sb10 0.00066 0.00093 -0.00176
Sb11 -0.00495 0.00185 -0.00287
Sb12 -0.00584 -0.00770 -0.00417
La1 -0.00066 0.00096 0.00110
La2 -0.00109 0.00096 -0.00486
La3 0.01212 0.00052 0.10816
La4 -0.00106 -0.00031 -0.00610

La4 moved by 0.01500 0.00000 0.00001
Si1 -0.00019 -0.00028 -0.00040
Si2 0.00116 -0.00048 0.00040
Si3 -0.00213 0.00339 0.00395
Si4 -0.00013 -0.00032 0.00016
Si5 0.00019 0.00019 -0.00005
Si6 -0.00120 -0.00072 0.00032
Si7 0.00068 0.00065 -0.00012
Si8 0.00410 -0.00669 0.00663
Si9 -0.00032 -0.00012 -0.00021
Si10 0.00027 -0.00032 0.00026
Cu1 -0.00006 0.00074 -0.00123
Cu2 -0.00099 0.00101 -0.00032
Cu3 0.00026 -0.00012 0.00063
Cu4 0.00139 0.00071 0.00114
Cu5 0.01479 0.00301 0.00535
Cu6 0.00294 0.00591 -0.00143
Cu7 -0.00007 0.00077 -0.00055
Cu8 -0.00050 -0.00014 -0.00049
Cu9 0.00021 -0.00006 -0.00005
Cu10 -0.00020 -0.00045 -0.00053
Cu11 -0.00018 -0.00027 -0.00001
Cu12 0.00042 -0.00007 -0.00133
Cu13 -0.00026 0.00001 -0.00075
Cu14 0.00061 -0.00012 0.00092
Cu15 0.00274 0.00110 0.00009
Cu16 0.01683 -0.00338 -0.00268
Cu17 -0.00032 0.00055 -0.00045
Cu18 0.00024 -0.00002 0.00011
Cu19 0.00035 0.00019 0.00033
Cu20 -0.00089 0.00061 -0.00008
Ga1 -0.00243 -0.00015 -0.00088
Ga2 0.00041 -0.00834 -0.00899
Sb1 -0.00092 0.00035 0.00074
Sb2 0.00131 0.00036 0.00063
Sb3 0.02003 -0.01061 0.00641
Sb4 0.00247 0.00038 -0.00210
Sb5 -0.00146 0.00089 -0.00058
Sb6 0.00335 -0.00724 -0.00573
Sb7 0.00083 -0.00075 0.00102
Sb8 0.00298 0.00007 0.00143
Sb9 0.00518 0.01080 0.00477
Sb10 -0.00007 0.00060 -0.00187
Sb11 0.00061 0.00095 -0.00233
Sb12 0.00240 0.00173 0.00176
La1 -0.00020 -0.00052 0.00140
La2 0.00414 -0.00503 0.00001
La3 -0.00014 -0.00005 0.00178
La4 -0.07820 0.01128 -0.00712

La4 moved by -0.01500 0.00000 -0.00001
Si1 -0.00068 -0.00023 -0.00011
Si2 0.00132 -0.00055 0.00051
Si3 -0.00031 -0.00394 -0.00327
Si4 0.00017 0.00011 -0.00012
Si5 0.00008 -0.00056 0.00077
Si6 -0.00123 -0.00075 0.00019
Si7 0.00081 0.00075 0.00012
Si8 -0.00400 0.00770 -0.00425
Si9 -0.00041 0.00031 -0.00028
Si10 -0.00023 -0.00054 0.00066
Cu1 -0.00007 -0.00039 0.00006
Cu2 0.00096 0.00016 0.00141
Cu3 0.00009 -0.00010 0.00089
Cu4 0.00137 -0.00016 0.00130
Cu5 -0.01435 -0.00437 -0.00560
Cu6 -0.00274 -0.00646 0.00146
Cu7 0.00008 0.00087 -0.00090
Cu8 -0.00044 -0.00019 -0.00095
Cu9 -0.00050 -0.00011 -0.00062
Cu10 -0.00019 -0.00035 -0.00035
Cu11 -0.00090 0.00006 -0.00052
Cu12 0.00037 -0.00003 -0.00119
Cu13 0.00017 0.00032 0.00172
Cu14 0.00043 0.00007 0.00104
Cu15 -0.00206 -0.00098 -0.00023
Cu16 -0.01676 0.00417 0.00311
Cu17 -0.00038 0.00070 -0.00060
Cu18 0.00045 -0.00004 -0.00025
Cu19 -0.00008 -0.00039 -0.00010
Cu20 -0.00103 0.00051 -0.00026
Ga1 -0.00099 -0.00171 0.00166
Ga2 -0.00374 0.00785 0.01017
Sb1 -0.00073 0.00050 0.00150
Sb2 0.00002 -0.00088 0.00011
Sb3 -0.01661 0.01033 -0.00779
Sb4 0.00087 0.00079 -0.00099
Sb5 0.00077 0.00070 -0.00183
Sb6 -0.00510 0.00496 0.00794
Sb7 0.00071 -0.00081 0.00090
Sb8 -0.00138 -0.00038 -0.00050
Sb9 -0.00241 -0.01050 -0.00553
Sb10 0.00049 0.00104 -0.00054
Sb11 0.00063 0.00046 -0.00253
Sb12 -0.00248 -0.00188 0.00099
La1 -0.00095 0.00007 -0.00012
La2 -0.00520 0.00526 -0.00333
La3 -0.00114 -0.00091 0.00071
La4 0.07732 -0.01047 0.00556

La4 moved by -0.00509 0.01411 0.00000
Si1 -0.00067 -0.00014 -0.00030
Si2 0.00098 -0.00052 0.00043
Si3 0.00157 0.00754 0.00511
Si4 -0.00046 0.00030 0.00007
Si5 0.00058 -0.00108 0.00012
Si6 -0.00095 -0.00054 0.00033
Si7 0.00112 0.00068 0.00014
Si8 -0.00516 0.00465 -0.00251
Si9 -0.00018 0.00051 -0.00031
Si10 -0.00005 -0.00076 0.00052
Cu1 -0.00017 -0.00054 -0.00032
Cu2 0.00133 -0.00056 -0.00089
Cu3 0.00009 0.00017 0.00069
Cu4 0.00146 0.00097 0.00119
Cu5 -0.00132 -0.00061 0.00039
Cu6 0.00281 0.00760 -0.00251
Cu7 -0.00018 0.00082 -0.00083
Cu8 -0.00049 -0.00022 -0.00076
Cu9 0.00002 -0.00031 -0.00015
Cu10 -0.00031 -0.00043 -0.00020
Cu11 -0.00025 -0.00015 -0.00051
Cu12 0.00042 -0.00007 -0.00129
Cu13 -0.00086 -0.00052 0.00178
Cu14 0.00051 0.00006 0.00110
Cu15 0.00097 0.00303 -0.00061
Cu16 -0.00714 0.00411 0.00235
Cu17 -0.00033 0.00085 -0.00047
Cu18 0.00029 -0.00005 -0.00011
Cu19 -0.00005 -0.00002 0.00010
Cu20 -0.00084 0.00057 -0.00033
Ga1 -0.00091 0.01075 -0.01360
Ga2 -0.00964 0.00747 0.01527
Sb1 -0.00071 0.00039 0.00146
Sb2 0.00107 -0.00101 0.00076
Sb3 -0.01245 0.00561 -0.00540
Sb4 0.00124 0.00150 -0.00169
Sb5 -0.00009 0.00060 -0.00241
Sb6 -0.00740 0.00678 0.01348
Sb7 0.00041 -0.00056 0.00082
Sb8 0.00003 0.00143 -0.00010
Sb9 0.00826 0.01524 0.00499
Sb10 0.00040 0.00030 -0.00001
Sb11 0.00074 0.00059 -0.00294
Sb12 -0.00125 0.01125 -0.01177
La1 -0.00058 0.00169 -0.00018
La2 -0.00713 0.02219 -0.00164
La3 -0.00076 -0.00123 0.00173
La4 0.03604 -0.10832 -0.00100

La4 moved by 0.00509 -0.01411 0.00000
Si1 -0.00020 -0.00037 -0.00023
Si2 0.00150 -0.00050 0.00048
Si3 -0.00410 -0.00831 -0.00453
Si4 0.00049 -0.00051 -0.00003
Si5 -0.00031 0.00070 0.00058
Si6 -0.00148 -0.00094 0.00016
Si7 0.00038 0.00071 -0.00014
Si8 0.00542 -0.00375 0.00502
Si9 -0.00054 -0.00033 -0.00018
Si10 0.00008 -0.00007 0.00040
Cu1 0.00006 0.00086 -0.00084
Cu2 -0.00138 0.00169 0.00197
Cu3 0.00026 -0.00038 0.00081
Cu4 0.00128 -0.00039 0.00126
Cu5 0.00216 -0.00049 -0.00028
Cu6 -0.00281 -0.00829 0.00258
Cu7 0.00019 0.00082 -0.00060
Cu8 -0.00045 -0.00012 -0.00067
Cu9 -0.00031 0.00015 -0.00052
Cu10 -0.00008 -0.00037 -0.00069
Cu11 -0.00081 -0.00004 -0.00003
Cu12 0.00036 -0.00002 -0.00123
Cu13 0.00077 0.00085 -0.00076
Cu14 0.00053 -0.00012 0.00085
Cu15 -0.00027 -0.00290 0.00047
Cu16 0.00709 -0.00368 -0.00207
Cu17 -0.00037 0.00041 -0.00058
Cu18 0.00040 -0.00002 -0.00002
Cu19 0.00033 -0.00017 0.00013
Cu20 -0.00107 0.00055 -0.00001
Ga1 -0.00246 -0.01294 0.01489
Ga2 0.00607 -0.00794 -0.01384
Sb1 -0.00094 0.00046 0.00077
Sb2 0.00022 0.00049 0.00003
Sb3 0.01567 -0.00546 0.00374
Sb4 0.00212 -0.00031 -0.00142
Sb5 -0.00063 0.00098 0.00000
Sb6 0.00588 -0.00919 -0.01164
Sb7 0.00111 -0.00100 0.00110
Sb8 0.00156 -0.00177 0.00106
Sb9 -0.00519 -0.01473 -0.00561
Sb10 0.00000 0.00134 -0.00237
Sb11 0.00049 0.00081 -0.00190
Sb12 0.00115 -0.01102 0.01396
La1 -0.00057 -0.00216 0.00139
La2 0.00602 -0.02197 -0.00173
La3 -0.00051 0.00031 0.00077
La4 -0.03711 0.10915 -0.00054

La4 moved by -0.00105 -0.00039 0.01496
Si1 -0.00034 0.00003 0.00021
Si2 0.00155 -0.00101 0.00026
Si3 0.00279 0.00597 0.00214
Si4 -0.00054 -0.00040 0.00005
Si5 0.00041 0.00010 -0.00013
Si6 -0.00147 -0.00108 0.00129
Si7 0.00066 0.00118 -0.00009
Si8 0.00559 -0.00238 0.00355
Si9 -0.00044 0.00021 -0.00148
Si10 0.00020 -0.00044 -0.00011
Cu1 -0.00037 -0.00064 -0.00074
Cu2 -0.00207 -0.00124 0.00102
Cu3 0.00044 0.00004 0.00164
Cu4 0.00063 0.00057 0.00234
Cu5 0.00117 0.00038 0.00114
Cu6 -0.00184 -0.00326 0.00126
Cu7 0.00016 0.00091 -0.00108
Cu8 -0.00038 -0.00016 -0.00082
Cu9 0.00005 -0.00015 -0.00045
Cu10 -0.00021 -0.00029 -0.00104
Cu11 -0.00085 0.00056 0.00031
Cu12 0.00056 0.00006 -0.00111
Cu13 -0.00285 0.00032 0.00138
Cu14 0.00080 0.00012 0.00186
Cu15 -0.00093 -0.00127 -0.00003
Cu16 -0.00149 0.00170 0.00149
Cu17 -0.00028 0.00055 -0.00075
Cu18 0.00039 -0.00016 -0.00025
Cu19 -0.00043 -0.00022 0.00100
Cu20 -0.00109 0.00040 -0.00077
Ga1 -0.00176 -0.01607 0.01540
Ga2 -0.01130 0.01119 0.01472
Sb1 -0.00143 0.00025 0.00064
Sb2 0.00056 -0.00039 -0.00078
Sb3 0.01151 -0.00335 0.00135
Sb4 0.00128 0.00054 0.00062
Sb5 -0.00183 0.00046 -0.00146
Sb6 -0.00847 0.01149 0.02068
Sb7 0.00083 -0.00119 0.00120
Sb8 0.00263 0.00074 0.00109
Sb9 0.00776 0.00992 0.00283
Sb10 -0.00177 -0.00015 -0.00039
Sb11 0.00179 0.00142 -0.00209
Sb12 0.00250 -0.01482 0.02105
La1 -0.00100 -0.00107 0.00337
La2 0.00071 0.00026 -0.00590
La3 -0.00022 0.00030 0.00661
La4 -0.00160 0.00008 -0.09102

La4 moved by 0.00105 0.00039 -0.01496
Si1 -0.00056 -0.00055 -0.00072
Si2 0.00095 -0.00001 0.00066
Si3 -0.00531 -0.00663 -0.00138
Si4 0.00057 0.00019 -0.00004
Si5 -0.00012 -0.00047 0.00083
Si6 -0.00097 -0.00040 -0.00077
Si7 0.00086 0.00022 0.00011
Si8 -0.00530 0.00320 -0.00087
Si9 -0.00029 -0.00003 0.00100
Si10 -0.00017 -0.00040 0.00103
Cu1 0.00024 0.00095 -0.00036
Cu2 0.00206 0.00238 0.00008
Cu3 -0.00008 -0.00026 -0.00014
Cu4 0.00209 0.00001 0.00009
Cu5 -0.00039 -0.00147 -0.00100
Cu6 0.00195 0.00278 -0.00128
Cu7 -0.00014 0.00073 -0.00035
Cu8 -0.00055 -0.00018 -0.00061
Cu9 -0.00036 -0.00003 -0.00020
Cu10 -0.00016 -0.00052 0.00017
Cu11 -0.00024 -0.00075 -0.00080
Cu12 0.00021 -0.00016 -0.00142
Cu13 0.00272 0.00000 -0.00041
Cu14 0.00024 -0.00017 0.00010
Cu15 0.00167 0.00137 -0.00007
Cu16 0.00168 -0.00136 -0.00130
Cu17 -0.00041 0.00071 -0.00032
Cu18 0.00029 0.00009 0.00012
Cu19 0.00071 0.00003 -0.00081
Cu20 -0.00082 0.00073 0.00043
Ga1 -0.00156 0.01364 -0.01411
Ga2 0.00760 -0.01145 -0.01330
Sb1 -0.00022 0.00060 0.00157
Sb2 0.00070 -0.00012 0.00151
Sb3 -0.00862 0.00359 -0.00323
Sb4 0.00209 0.00065 -0.00373
Sb5 0.00109 0.00111 -0.00095
Sb6 0.00723 -0.01431 -0.01913
Sb7 0.00069 -0.00038 0.00076
Sb8 -0.00102 -0.00108 0.00009
Sb9 -0.00476 -0.00966 -0.00370
Sb10 0.00218 0.00180 -0.00199
Sb11 -0.00056 -0.00001 -0.00279
Sb12 -0.00268 0.01556 -0.01915
La1 -0.00015 0.00060 -0.00215
La2 -0.00182 -0.00003 0.00261
La3 -0.00115 -0.00127 -0.00435
La4 0.00059 0.00073 0.09028
```

### The stretched cell

Its vectors, as rows in Å, are:

```
 6.1579   0.0039   0.0007
-2.8211   7.8259   0.0042
-1.2956  -0.4768  18.2878
```

It returned this stress in GPa, positive in tension:

```
 1.0318  -0.0019   0.0009
-0.0019   1.0356   0.0027
 0.0009   0.0027   1.0376
```

So its pressure is -1.0352 GPa from the relaxed cell's 0.0002, at a volume +1.20% from it. The largest force left on an atom is 1.9 meV/Å. Its displaced cells returned these forces in eV/Å, with the shifts in Å:

```
at rest
Si1 -0.00001 0.00058 -0.00072
Si2 -0.00007 -0.00012 -0.00009
Si3 -0.00056 -0.00005 -0.00074
Si4 -0.00061 -0.00096 0.00024
Si5 0.00054 0.00084 0.00016
Si6 -0.00047 0.00019 -0.00031
Si7 -0.00045 0.00103 -0.00071
Si8 -0.00025 -0.00054 0.00052
Si9 -0.00055 -0.00083 0.00028
Si10 0.00026 0.00023 0.00050
Cu1 -0.00041 0.00006 0.00056
Cu2 -0.00004 0.00014 0.00012
Cu3 0.00032 -0.00015 0.00094
Cu4 0.00106 0.00009 0.00093
Cu5 0.00047 0.00015 -0.00020
Cu6 -0.00022 -0.00017 -0.00031
Cu7 0.00081 -0.00036 -0.00078
Cu8 -0.00039 0.00004 -0.00138
Cu9 0.00010 -0.00014 -0.00023
Cu10 -0.00029 -0.00049 -0.00032
Cu11 -0.00048 0.00003 0.00050
Cu12 0.00028 0.00053 -0.00157
Cu13 -0.00020 0.00040 -0.00018
Cu14 0.00054 0.00018 0.00100
Cu15 -0.00026 0.00032 -0.00017
Cu16 0.00016 0.00010 0.00001
Cu17 0.00009 -0.00063 -0.00050
Cu18 0.00038 0.00019 -0.00030
Cu19 -0.00026 -0.00019 0.00008
Cu20 -0.00049 0.00021 -0.00006
Ga1 0.00049 0.00036 0.00105
Ga2 0.00027 0.00003 0.00088
Sb1 -0.00049 0.00033 0.00159
Sb2 -0.00070 -0.00037 -0.00122
Sb3 0.00057 0.00016 0.00025
Sb4 0.00148 0.00045 -0.00117
Sb5 0.00013 -0.00071 -0.00067
Sb6 -0.00056 -0.00022 0.00104
Sb7 -0.00025 -0.00028 0.00106
Sb8 -0.00057 -0.00009 -0.00119
Sb9 -0.00007 0.00024 0.00027
Sb10 0.00042 -0.00013 -0.00077
Sb11 0.00058 0.00048 -0.00078
Sb12 -0.00022 0.00080 0.00064
La1 0.00013 0.00040 0.00035
La2 0.00034 -0.00061 0.00001
La3 -0.00064 -0.00109 0.00136
La4 0.00009 -0.00043 0.00003

Si1 moved by 0.01500 0.00001 0.00000
Si1 -0.13082 -0.00020 -0.01305
Si2 0.00173 0.00227 -0.00199
Si3 -0.00060 -0.00010 -0.00104
Si4 0.00640 -0.00283 0.00375
Si5 0.00493 -0.00362 0.00703
Si6 0.00341 -0.00312 -0.00244
Si7 0.07193 0.02359 -0.00340
Si8 -0.00043 -0.00038 0.00040
Si9 -0.00087 0.00108 0.00274
Si10 0.00158 -0.00543 -0.00401
Cu1 -0.00012 0.00053 0.00070
Cu2 -0.00002 0.00005 0.00048
Cu3 0.00201 0.00297 -0.00036
Cu4 0.00119 0.00030 0.00097
Cu5 0.00034 0.00002 0.00001
Cu6 -0.00009 -0.00032 -0.00024
Cu7 0.00074 0.00399 -0.00045
Cu8 0.00768 0.00223 0.00229
Cu9 0.00441 0.00259 -0.00358
Cu10 0.00004 -0.00023 0.00014
Cu11 -0.00012 -0.00035 0.00048
Cu12 0.00063 0.00086 -0.00131
Cu13 -0.00019 0.00083 -0.00067
Cu14 0.00430 -0.00084 -0.00223
Cu15 -0.00031 0.00029 -0.00001
Cu16 0.00013 0.00040 -0.00035
Cu17 0.01993 -0.02334 0.01151
Cu18 0.00037 0.00046 -0.00025
Cu19 -0.00093 0.00070 0.00054
Cu20 0.00202 0.00031 0.00012
Ga1 0.00057 0.00049 0.00119
Ga2 0.00048 -0.00013 0.00071
Sb1 -0.00101 -0.00040 -0.00096
Sb2 -0.00041 -0.00018 -0.00059
Sb3 -0.00012 0.00042 -0.00021
Sb4 0.00155 0.00054 0.00181
Sb5 0.00086 -0.00158 -0.00027
Sb6 -0.00080 -0.00015 0.00067
Sb7 -0.00059 0.00011 0.00056
Sb8 -0.00088 0.00012 -0.00167
Sb9 0.00016 0.00003 0.00016
Sb10 0.00020 -0.00054 0.00011
Sb11 -0.00011 -0.00045 -0.00036
Sb12 -0.00008 0.00099 0.00033
La1 0.00064 0.00060 0.00114
La2 0.00033 -0.00038 0.00010
La3 -0.00040 -0.00160 0.00131
La4 0.00034 -0.00058 0.00018

Si1 moved by -0.01500 -0.00001 0.00000
Si1 0.13423 0.00423 0.01060
Si2 -0.00187 -0.00245 0.00177
Si3 -0.00052 0.00000 -0.00045
Si4 -0.00773 0.00089 -0.00327
Si5 -0.00371 0.00539 -0.00674
Si6 -0.00436 0.00346 0.00178
Si7 -0.07742 -0.02353 0.00216
Si8 -0.00007 -0.00071 0.00063
Si9 -0.00020 -0.00271 -0.00217
Si10 -0.00128 0.00592 0.00515
Cu1 -0.00071 -0.00042 0.00042
Cu2 -0.00007 0.00024 -0.00024
Cu3 -0.00146 -0.00329 0.00228
Cu4 0.00094 -0.00012 0.00090
Cu5 0.00060 0.00028 -0.00040
Cu6 -0.00036 -0.00002 -0.00038
Cu7 0.00077 -0.00498 -0.00121
Cu8 -0.00750 -0.00175 -0.00456
Cu9 -0.00419 -0.00284 0.00302
Cu10 -0.00063 -0.00076 -0.00079
Cu11 -0.00084 0.00039 0.00050
Cu12 -0.00006 0.00020 -0.00182
Cu13 -0.00020 -0.00003 0.00031
Cu14 -0.00331 0.00119 0.00416
Cu15 -0.00020 0.00034 -0.00032
Cu16 0.00019 -0.00020 0.00037
Cu17 -0.01913 0.02098 -0.01200
Cu18 0.00040 -0.00009 -0.00035
Cu19 0.00038 -0.00106 -0.00041
Cu20 -0.00299 0.00010 -0.00021
Ga1 0.00041 0.00024 0.00092
Ga2 0.00006 0.00018 0.00105
Sb1 0.00003 0.00106 0.00412
Sb2 -0.00099 -0.00057 -0.00184
Sb3 0.00126 -0.00009 0.00067
Sb4 0.00140 0.00035 -0.00416
Sb5 -0.00057 0.00017 -0.00100
Sb6 -0.00033 -0.00029 0.00141
Sb7 0.00013 -0.00065 0.00154
Sb8 -0.00028 -0.00030 -0.00072
Sb9 -0.00029 0.00045 0.00037
Sb10 0.00065 0.00030 -0.00163
Sb11 0.00124 0.00139 -0.00121
Sb12 -0.00036 0.00061 0.00094
La1 -0.00038 0.00019 -0.00045
La2 0.00035 -0.00084 -0.00006
La3 -0.00088 -0.00055 0.00145
La4 -0.00015 -0.00029 -0.00011

Si1 moved by -0.00509 0.01411 0.00001
Si1 0.04180 -0.12005 0.00001
Si2 0.00206 0.00176 0.00025
Si3 -0.00078 -0.00049 -0.00094
Si4 -0.00526 0.00022 -0.00101
Si5 -0.00871 0.01676 -0.01814
Si6 -0.00500 0.01459 -0.00016
Si7 -0.00397 0.00332 -0.00074
Si8 -0.00004 -0.00029 0.00075
Si9 0.00172 0.00408 0.00147
Si10 -0.00235 0.01631 0.01650
Cu1 -0.00014 0.00020 0.00003
Cu2 -0.00021 -0.00053 -0.00045
Cu3 0.00139 -0.00032 -0.00042
Cu4 0.00096 0.00005 0.00131
Cu5 0.00045 0.00023 -0.00020
Cu6 -0.00026 -0.00035 -0.00050
Cu7 0.00198 0.03648 0.01750
Cu8 -0.00203 0.00096 -0.00156
Cu9 0.00066 -0.00384 -0.00074
Cu10 0.00074 0.00071 0.00045
Cu11 -0.00095 0.00015 0.00094
Cu12 0.00079 0.00072 -0.00163
Cu13 0.00036 0.00002 0.00032
Cu14 -0.00066 0.00035 0.00231
Cu15 -0.00028 0.00030 -0.00021
Cu16 0.00021 -0.00001 0.00028
Cu17 -0.02322 0.02658 -0.01750
Cu18 0.00184 0.00061 -0.00039
Cu19 0.00116 -0.00228 0.00084
Cu20 -0.00215 0.00036 -0.00094
Ga1 0.00066 0.00086 0.00038
Ga2 -0.00018 -0.00007 0.00168
Sb1 -0.00153 0.00047 0.00247
Sb2 -0.00059 0.00016 -0.00105
Sb3 0.00085 -0.00061 0.00040
Sb4 0.00045 -0.00041 -0.00076
Sb5 -0.00091 0.00307 -0.00062
Sb6 -0.00051 -0.00062 0.00096
Sb7 0.00090 -0.00002 0.00019
Sb8 -0.00017 -0.00166 -0.00145
Sb9 -0.00005 0.00038 0.00004
Sb10 0.00023 -0.00027 -0.00045
Sb11 0.00159 0.00120 -0.00131
Sb12 -0.00010 0.00066 0.00078
La1 0.00035 0.00037 -0.00006
La2 0.00038 -0.00051 -0.00025
La3 -0.00149 0.00072 0.00134
La4 0.00000 -0.00030 0.00026

Si1 moved by 0.00509 -0.01411 -0.00001
Si1 -0.04412 0.12040 -0.00113
Si2 -0.00219 -0.00200 -0.00039
Si3 -0.00033 0.00039 -0.00053
Si4 0.00399 -0.00216 0.00146
Si5 0.00922 -0.01366 0.01712
Si6 0.00408 -0.01421 -0.00058
Si7 0.00352 -0.00106 -0.00064
Si8 -0.00047 -0.00079 0.00027
Si9 -0.00289 -0.00580 -0.00093
Si10 0.00330 -0.01725 -0.01678
Cu1 -0.00068 -0.00006 0.00106
Cu2 0.00013 0.00081 0.00069
Cu3 -0.00079 0.00000 0.00229
Cu4 0.00117 0.00014 0.00055
Cu5 0.00049 0.00006 -0.00021
Cu6 -0.00019 -0.00001 -0.00013
Cu7 -0.00003 -0.03469 -0.01791
Cu8 0.00107 -0.00093 -0.00131
Cu9 -0.00044 0.00357 0.00045
Cu10 -0.00129 -0.00168 -0.00108
Cu11 0.00000 -0.00012 0.00004
Cu12 -0.00022 0.00035 -0.00148
Cu13 -0.00076 0.00079 -0.00068
Cu14 0.00176 0.00004 -0.00031
Cu15 -0.00024 0.00034 -0.00011
Cu16 0.00012 0.00022 -0.00027
Cu17 0.02532 -0.02962 0.01764
Cu18 -0.00107 -0.00024 -0.00019
Cu19 -0.00174 0.00186 -0.00062
Cu20 0.00119 0.00007 0.00081
Ga1 0.00033 -0.00014 0.00173
Ga2 0.00072 0.00013 0.00009
Sb1 0.00054 0.00019 0.00069
Sb2 -0.00082 -0.00089 -0.00139
Sb3 0.00027 0.00095 0.00009
Sb4 0.00250 0.00129 -0.00156
Sb5 0.00117 -0.00450 -0.00070
Sb6 -0.00062 0.00019 0.00111
Sb7 -0.00139 -0.00054 0.00191
Sb8 -0.00098 0.00148 -0.00094
Sb9 -0.00008 0.00009 0.00048
Sb10 0.00065 0.00003 -0.00106
Sb11 -0.00048 -0.00026 -0.00024
Sb12 -0.00034 0.00094 0.00048
La1 -0.00008 0.00045 0.00078
La2 0.00028 -0.00072 0.00028
La3 0.00022 -0.00289 0.00138
La4 0.00019 -0.00055 -0.00021

Si1 moved by -0.00106 -0.00039 0.01496
Si1 -0.00295 0.00023 -0.07343
Si2 0.00172 0.00057 0.00076
Si3 -0.00083 0.00022 -0.00071
Si4 0.00325 -0.00060 0.00122
Si5 0.00588 -0.01637 0.01262
Si6 -0.00218 -0.00033 -0.00339
Si7 -0.00772 -0.00150 0.00194
Si8 -0.00013 -0.00080 -0.00002
Si9 0.00280 0.00149 0.00130
Si10 -0.00544 0.01626 0.01238
Cu1 0.00004 -0.00031 0.00071
Cu2 -0.00004 0.00015 -0.00007
Cu3 -0.00082 -0.00230 0.00195
Cu4 0.00121 0.00010 0.00072
Cu5 0.00066 0.00014 -0.00022
Cu6 -0.00033 -0.00004 -0.00025
Cu7 0.00058 0.00842 0.00234
Cu8 0.00632 0.00276 0.00416
Cu9 -0.00455 -0.00209 0.01876
Cu10 -0.00048 -0.00028 -0.00034
Cu11 -0.00072 0.00043 0.00050
Cu12 -0.00009 0.00038 -0.00135
Cu13 -0.00021 0.00033 -0.00015
Cu14 -0.00081 0.00146 0.00238
Cu15 -0.00026 0.00043 -0.00009
Cu16 0.00033 -0.00011 -0.00011
Cu17 0.00612 -0.00719 0.00223
Cu18 -0.00061 -0.00085 0.00037
Cu19 -0.00072 0.00006 0.00029
Cu20 -0.00250 -0.00081 0.00265
Ga1 0.00099 0.00035 0.00104
Ga2 0.00051 0.00034 0.00061
Sb1 -0.00082 0.00063 0.00174
Sb2 -0.00135 -0.00033 -0.00253
Sb3 0.00052 0.00026 -0.00054
Sb4 0.00107 0.00064 0.00349
Sb5 0.00101 -0.00061 0.00046
Sb6 -0.00019 -0.00013 0.00027
Sb7 -0.00071 -0.00092 0.00128
Sb8 -0.00050 -0.00022 -0.00164
Sb9 -0.00013 0.00015 -0.00024
Sb10 0.00280 0.00088 0.00312
Sb11 -0.00046 0.00013 0.00099
Sb12 0.00001 0.00092 0.00021
La1 0.00024 0.00047 0.00025
La2 0.00047 -0.00053 0.00094
La3 -0.00096 -0.00140 0.00297
La4 -0.00006 -0.00051 0.00044

Si1 moved by 0.00106 0.00039 -0.01496
Si1 0.00176 0.00045 0.07560
Si2 -0.00181 -0.00079 -0.00090
Si3 -0.00029 -0.00032 -0.00078
Si4 -0.00445 -0.00133 -0.00077
Si5 -0.00519 0.01896 -0.01278
Si6 0.00118 0.00068 0.00278
Si7 0.00713 0.00368 -0.00352
Si8 -0.00038 -0.00029 0.00103
Si9 -0.00389 -0.00314 -0.00078
Si10 0.00618 -0.01672 -0.01182
Cu1 -0.00088 0.00048 0.00034
Cu2 -0.00006 0.00013 0.00030
Cu3 0.00143 0.00201 -0.00007
Cu4 0.00094 0.00009 0.00114
Cu5 0.00028 0.00016 -0.00018
Cu6 -0.00012 -0.00031 -0.00038
Cu7 0.00111 -0.00906 -0.00410
Cu8 -0.00696 -0.00264 -0.00696
Cu9 0.00546 0.00206 -0.02108
Cu10 -0.00010 -0.00071 -0.00032
Cu11 -0.00022 -0.00044 0.00045
Cu12 0.00066 0.00068 -0.00179
Cu13 -0.00019 0.00046 -0.00023
Cu14 0.00186 -0.00111 -0.00043
Cu15 -0.00025 0.00021 -0.00024
Cu16 0.00000 0.00032 0.00012
Cu17 -0.00585 0.00592 -0.00342
Cu18 0.00137 0.00124 -0.00097
Cu19 0.00018 -0.00045 -0.00010
Cu20 0.00147 0.00121 -0.00276
Ga1 -0.00002 0.00039 0.00106
Ga2 0.00003 -0.00029 0.00115
Sb1 -0.00009 -0.00001 0.00142
Sb2 -0.00003 -0.00041 0.00006
Sb3 0.00061 0.00008 0.00103
Sb4 0.00188 0.00024 -0.00576
Sb5 -0.00073 -0.00081 -0.00179
Sb6 -0.00092 -0.00031 0.00180
Sb7 0.00024 0.00043 0.00079
Sb8 -0.00065 0.00005 -0.00077
Sb9 0.00000 0.00033 0.00077
Sb10 -0.00197 -0.00114 -0.00472
Sb11 0.00158 0.00084 -0.00252
Sb12 -0.00044 0.00068 0.00104
La1 0.00001 0.00032 0.00052
La2 0.00020 -0.00070 -0.00089
La3 -0.00033 -0.00078 -0.00019
La4 0.00026 -0.00035 -0.00036

Si2 moved by 0.01500 0.00001 0.00000
Si1 0.00180 0.00348 0.00124
Si2 -0.14200 -0.00891 0.01932
Si3 -0.00055 -0.00021 -0.00078
Si4 0.00200 -0.00652 -0.00656
Si5 0.00567 -0.00238 -0.00344
Si6 0.08100 0.02688 -0.00581
Si7 0.00395 -0.00394 0.00104
Si8 -0.00025 -0.00029 0.00046
Si9 0.00373 -0.00934 0.00649
Si10 -0.00096 0.00250 -0.00087
Cu1 -0.00057 0.00011 0.00038
Cu2 -0.00015 -0.00019 0.00014
Cu3 0.00434 0.00334 0.01201
Cu4 0.00096 0.00025 0.00088
Cu5 0.00048 0.00018 -0.00029
Cu6 -0.00017 -0.00038 -0.00001
Cu7 0.01405 0.00442 -0.00704
Cu8 0.00049 0.00422 -0.00224
Cu9 0.00119 0.00245 0.00135
Cu10 0.00030 -0.00047 -0.01120
Cu11 -0.00019 -0.00021 0.00057
Cu12 0.00338 0.00059 -0.00054
Cu13 -0.00015 0.00073 -0.00016
Cu14 0.00037 0.00138 -0.00028
Cu15 -0.00008 0.00033 -0.00049
Cu16 0.00010 0.00026 0.00003
Cu17 0.00004 -0.00041 -0.00063
Cu18 0.01466 -0.01515 -0.00941
Cu19 0.00178 -0.00186 0.00313
Cu20 -0.00060 0.00053 0.00028
Ga1 0.00056 0.00026 0.00107
Ga2 0.00031 0.00015 0.00073
Sb1 -0.00039 -0.00117 0.00389
Sb2 -0.00017 0.00031 -0.00174
Sb3 0.00047 0.00043 0.00021
Sb4 0.00325 0.00135 -0.00170
Sb5 0.00072 -0.00102 -0.00217
Sb6 -0.00077 -0.00040 0.00138
Sb7 -0.00047 0.00030 0.00224
Sb8 -0.00067 -0.00027 -0.00176
Sb9 0.00036 0.00040 0.00093
Sb10 0.00102 -0.00060 -0.00138
Sb11 0.00127 0.00023 -0.00317
Sb12 -0.00007 0.00108 0.00105
La1 0.00021 0.00008 0.00108
La2 0.00037 -0.00045 -0.00011
La3 -0.00067 -0.00135 0.00158
La4 0.00006 -0.00071 0.00030

Si2 moved by -0.01500 -0.00001 0.00000
Si1 -0.00180 -0.00233 -0.00271
Si2 0.13792 0.00591 -0.01942
Si3 -0.00055 0.00011 -0.00071
Si4 -0.00334 0.00468 0.00710
Si5 -0.00456 0.00407 0.00376
Si6 -0.07693 -0.02433 0.00466
Si7 -0.00483 0.00606 -0.00248
Si8 -0.00026 -0.00079 0.00056
Si9 -0.00457 0.00773 -0.00590
Si10 0.00145 -0.00206 0.00186
Cu1 -0.00026 0.00000 0.00072
Cu2 0.00007 0.00048 0.00011
Cu3 -0.00360 -0.00365 -0.01035
Cu4 0.00117 -0.00006 0.00099
Cu5 0.00046 0.00011 -0.00010
Cu6 -0.00028 0.00003 -0.00061
Cu7 -0.01370 -0.00568 0.00600
Cu8 -0.00120 -0.00397 -0.00057
Cu9 -0.00095 -0.00271 -0.00179
Cu10 -0.00064 -0.00046 0.01032
Cu11 -0.00076 0.00026 0.00043
Cu12 -0.00288 0.00047 -0.00261
Cu13 -0.00024 0.00007 -0.00019
Cu14 0.00073 -0.00104 0.00223
Cu15 -0.00044 0.00030 0.00016
Cu16 0.00022 -0.00005 -0.00001
Cu17 0.00014 -0.00083 -0.00037
Cu18 -0.01434 0.01628 0.00923
Cu19 -0.00225 0.00147 -0.00302
Cu20 -0.00037 -0.00011 -0.00038
Ga1 0.00042 0.00046 0.00102
Ga2 0.00023 -0.00008 0.00104
Sb1 -0.00058 0.00180 -0.00065
Sb2 -0.00123 -0.00103 -0.00070
Sb3 0.00066 -0.00010 0.00029
Sb4 -0.00031 -0.00046 -0.00069
Sb5 -0.00047 -0.00040 0.00084
Sb6 -0.00037 -0.00004 0.00071
Sb7 -0.00004 -0.00085 -0.00009
Sb8 -0.00048 0.00009 -0.00062
Sb9 -0.00049 0.00008 -0.00044
Sb10 -0.00018 0.00034 -0.00011
Sb11 -0.00012 0.00073 0.00160
Sb12 -0.00036 0.00052 0.00020
La1 0.00007 0.00074 -0.00037
La2 0.00030 -0.00078 0.00014
La3 -0.00059 -0.00083 0.00115
La4 0.00013 -0.00015 -0.00023

Si2 moved by -0.00509 0.01411 0.00001
Si1 0.00161 0.00229 -0.00052
Si2 0.04149 -0.11224 -0.00281
Si3 -0.00048 -0.00006 -0.00106
Si4 -0.00943 0.02050 0.02033
Si5 -0.00368 0.00237 0.00195
Si6 -0.00343 0.00215 -0.00044
Si7 -0.00654 0.01981 -0.00104
Si8 -0.00032 -0.00072 0.00071
Si9 -0.00790 0.02099 -0.01987
Si10 0.00289 0.00483 -0.00110
Cu1 -0.00091 0.00041 0.00083
Cu2 -0.00008 -0.00017 0.00071
Cu3 0.00184 -0.00650 0.00167
Cu4 0.00109 0.00021 0.00112
Cu5 0.00048 0.00011 -0.00020
Cu6 -0.00025 -0.00023 -0.00024
Cu7 -0.00031 -0.00149 -0.00020
Cu8 0.00059 0.02337 -0.01347
Cu9 0.00054 -0.00052 -0.00022
Cu10 -0.00069 -0.00037 -0.00016
Cu11 -0.00013 0.00023 0.00023
Cu12 -0.00059 0.00016 -0.00090
Cu13 0.00006 0.00022 -0.00075
Cu14 0.00216 -0.00233 0.00035
Cu15 -0.00022 0.00032 -0.00009
Cu16 0.00020 0.00022 -0.00009
Cu17 0.00128 -0.00003 -0.00082
Cu18 -0.01736 0.02138 0.01449
Cu19 -0.00098 0.00033 0.00006
Cu20 0.00034 -0.00118 -0.00007
Ga1 0.00071 0.00023 0.00091
Ga2 0.00006 0.00018 0.00106
Sb1 -0.00279 0.00085 -0.00048
Sb2 -0.00083 -0.00096 -0.00111
Sb3 0.00031 0.00058 0.00048
Sb4 0.00160 0.00047 -0.00508
Sb5 0.00004 -0.00103 -0.00127
Sb6 -0.00054 0.00005 0.00104
Sb7 0.00129 0.00184 0.00294
Sb8 -0.00016 -0.00013 -0.00108
Sb9 0.00029 -0.00033 0.00016
Sb10 -0.00055 0.00288 -0.00052
Sb11 0.00034 0.00069 0.00206
Sb12 -0.00026 0.00068 0.00048
La1 -0.00022 0.00156 0.00033
La2 0.00028 -0.00069 0.00040
La3 -0.00100 -0.00061 0.00177
La4 0.00016 -0.00034 -0.00048

Si2 moved by 0.00509 -0.01411 -0.00001
Si1 -0.00161 -0.00109 -0.00092
Si2 -0.03972 0.11265 0.00364
Si3 -0.00063 -0.00004 -0.00041
Si4 0.00875 -0.02431 -0.02139
Si5 0.00478 -0.00069 -0.00166
Si6 0.00200 -0.00198 -0.00011
Si7 0.00557 -0.01775 -0.00049
Si8 -0.00019 -0.00037 0.00031
Si9 0.00604 -0.02097 0.01901
Si10 -0.00229 -0.00433 0.00207
Cu1 0.00011 -0.00029 0.00028
Cu2 -0.00001 0.00046 -0.00047
Cu3 -0.00115 0.00622 0.00059
Cu4 0.00105 -0.00003 0.00073
Cu5 0.00046 0.00018 -0.00020
Cu6 -0.00019 -0.00011 -0.00039
Cu7 0.00225 0.00087 -0.00151
Cu8 -0.00165 -0.02507 0.01165
Cu9 -0.00032 0.00024 -0.00025
Cu10 0.00013 -0.00062 -0.00068
Cu11 -0.00082 -0.00018 0.00075
Cu12 0.00116 0.00091 -0.00223
Cu13 -0.00044 0.00057 0.00037
Cu14 -0.00100 0.00273 0.00172
Cu15 -0.00029 0.00032 -0.00025
Cu16 0.00013 -0.00002 0.00011
Cu17 -0.00111 -0.00122 -0.00016
Cu18 0.01671 -0.01965 -0.01405
Cu19 0.00044 -0.00072 0.00010
Cu20 -0.00131 0.00160 -0.00003
Ga1 0.00028 0.00050 0.00119
Ga2 0.00048 -0.00012 0.00070
Sb1 0.00181 -0.00015 0.00361
Sb2 -0.00058 0.00022 -0.00133
Sb3 0.00084 -0.00024 0.00002
Sb4 0.00135 0.00042 0.00278
Sb5 0.00020 -0.00040 -0.00006
Sb6 -0.00060 -0.00050 0.00104
Sb7 -0.00178 -0.00241 -0.00088
Sb8 -0.00099 -0.00005 -0.00130
Sb9 -0.00043 0.00080 0.00038
Sb10 0.00137 -0.00314 -0.00099
Sb11 0.00079 0.00026 -0.00359
Sb12 -0.00018 0.00091 0.00078
La1 0.00047 -0.00076 0.00040
La2 0.00039 -0.00054 -0.00038
La3 -0.00030 -0.00157 0.00097
La4 0.00003 -0.00052 0.00054

Si2 moved by -0.00106 -0.00039 0.01496
Si1 -0.00209 -0.00003 -0.00019
Si2 0.03052 0.00763 -0.13351
Si3 -0.00058 -0.00027 -0.00059
Si4 -0.00714 0.02071 0.01507
Si5 -0.00278 0.00154 0.00211
Si6 -0.01215 -0.00432 0.00046
Si7 0.00114 0.00148 -0.00677
Si8 -0.00021 -0.00022 0.00068
Si9 0.00688 -0.02047 0.01460
Si10 -0.00089 -0.00229 0.00237
Cu1 -0.00112 -0.00007 0.00025
Cu2 0.00008 0.00017 -0.00006
Cu3 0.00937 0.00325 0.03046
Cu4 0.00108 0.00002 0.00056
Cu5 0.00050 0.00017 -0.00017
Cu6 -0.00018 -0.00026 -0.00051
Cu7 -0.00997 -0.00444 0.00267
Cu8 -0.00079 -0.01061 0.00235
Cu9 0.00055 0.00131 0.00029
Cu10 -0.00539 -0.00251 0.03943
Cu11 -0.00038 -0.00006 0.00080
Cu12 0.00085 0.00135 0.00041
Cu13 0.00010 0.00049 -0.00033
Cu14 0.00050 -0.00024 0.00179
Cu15 -0.00032 0.00029 -0.00014
Cu16 0.00014 0.00023 0.00002
Cu17 0.00101 0.00025 0.00017
Cu18 -0.00862 0.00921 0.00327
Cu19 0.00063 -0.00114 0.00059
Cu20 -0.00067 0.00047 -0.00009
Ga1 0.00015 0.00047 0.00090
Ga2 0.00007 -0.00032 0.00113
Sb1 0.00369 -0.00172 0.00332
Sb2 -0.00095 -0.00004 0.00001
Sb3 0.00060 -0.00003 0.00050
Sb4 -0.00103 -0.00289 0.00389
Sb5 -0.00128 -0.00164 0.00384
Sb6 -0.00035 -0.00023 0.00061
Sb7 0.00198 0.00394 0.00276
Sb8 -0.00050 -0.00039 -0.00131
Sb9 0.00027 0.00050 -0.00057
Sb10 -0.00067 -0.00012 0.00070
Sb11 -0.00121 0.00188 0.00368
Sb12 -0.00064 0.00063 0.00055
La1 0.00001 0.00017 0.00157
La2 0.00013 -0.00063 -0.00009
La3 -0.00039 -0.00079 0.00265
La4 0.00003 -0.00045 -0.00013

Si2 moved by 0.00106 0.00039 -0.01496
Si1 0.00204 0.00120 -0.00124
Si2 -0.02824 -0.00698 0.13310
Si3 -0.00053 0.00017 -0.00090
Si4 0.00620 -0.02366 -0.01488
Si5 0.00382 0.00014 -0.00181
Si6 0.01085 0.00456 -0.00100
Si7 -0.00201 0.00059 0.00532
Si8 -0.00030 -0.00086 0.00033
Si9 -0.00837 0.01971 -0.01431
Si10 0.00142 0.00275 -0.00138
Cu1 0.00026 0.00018 0.00085
Cu2 -0.00017 0.00011 0.00029
Cu3 -0.00973 -0.00389 -0.03082
Cu4 0.00105 0.00016 0.00131
Cu5 0.00045 0.00012 -0.00023
Cu6 -0.00026 -0.00008 -0.00011
Cu7 0.01148 0.00367 -0.00436
Cu8 -0.00005 0.01039 -0.00518
Cu9 -0.00034 -0.00159 -0.00075
Cu10 0.00438 0.00138 -0.03678
Cu11 -0.00059 0.00010 0.00021
Cu12 -0.00034 -0.00030 -0.00361
Cu13 -0.00050 0.00031 -0.00006
Cu14 0.00061 0.00062 0.00019
Cu15 -0.00019 0.00034 -0.00019
Cu16 0.00019 -0.00003 0.00000
Cu17 -0.00084 -0.00152 -0.00118
Cu18 0.00914 -0.00860 -0.00395
Cu19 -0.00113 0.00077 -0.00045
Cu20 -0.00032 -0.00005 -0.00003
Ga1 0.00083 0.00026 0.00119
Ga2 0.00047 0.00038 0.00064
Sb1 -0.00464 0.00234 -0.00015
Sb2 -0.00042 -0.00067 -0.00243
Sb3 0.00056 0.00036 0.00002
Sb4 0.00394 0.00369 -0.00612
Sb5 0.00160 0.00023 -0.00531
Sb6 -0.00078 -0.00021 0.00148
Sb7 -0.00246 -0.00443 -0.00067
Sb8 -0.00064 0.00021 -0.00106
Sb9 -0.00042 -0.00001 0.00109
Sb10 0.00146 -0.00015 -0.00226
Sb11 0.00229 -0.00088 -0.00514
Sb12 0.00019 0.00096 0.00070
La1 0.00023 0.00062 -0.00083
La2 0.00055 -0.00059 0.00011
La3 -0.00086 -0.00137 0.00020
La4 0.00016 -0.00041 0.00018

Si3 moved by 0.01500 0.00001 0.00000
Si1 -0.00005 0.00033 -0.00099
Si2 -0.00007 -0.00004 -0.00010
Si3 -0.12699 -0.00239 0.00683
Si4 -0.00035 -0.00087 -0.00019
Si5 0.00031 0.00067 0.00013
Si6 -0.00069 0.00040 -0.00026
Si7 -0.00033 0.00093 -0.00051
Si8 0.00080 -0.00565 0.00128
Si9 -0.00024 -0.00091 0.00031
Si10 0.00011 0.00019 0.00058
Cu1 -0.00011 0.00020 0.00081
Cu2 0.00031 -0.00015 0.00108
Cu3 0.00031 -0.00020 0.00111
Cu4 0.03528 0.01090 0.02614
Cu5 0.02477 -0.02266 -0.00841
Cu6 0.00279 0.00176 -0.01331
Cu7 0.00081 -0.00042 -0.00067
Cu8 -0.00027 0.00021 -0.00136
Cu9 0.00027 -0.00019 0.00002
Cu10 0.00002 -0.00027 -0.00059
Cu11 -0.00022 0.00000 0.00037
Cu12 0.00031 0.00077 -0.00164
Cu13 0.00028 0.00063 -0.00048
Cu14 0.00040 0.00025 0.00115
Cu15 0.00124 0.00578 -0.00313
Cu16 0.00065 0.00086 -0.00022
Cu17 0.00021 -0.00062 -0.00048
Cu18 0.00044 0.00012 -0.00014
Cu19 -0.00038 -0.00012 -0.00015
Cu20 -0.00063 -0.00027 -0.00021
Ga1 0.00043 0.00013 0.00229
Ga2 0.00027 0.00005 0.00125
Sb1 -0.00087 0.00077 0.00112
Sb2 -0.00080 -0.00085 -0.00073
Sb3 0.00349 -0.00225 -0.00569
Sb4 0.00261 0.00065 0.00232
Sb5 0.00080 -0.00114 0.00022
Sb6 0.04292 0.01428 -0.01290
Sb7 0.00009 -0.00129 0.00096
Sb8 -0.00094 0.00022 -0.00068
Sb9 0.00138 0.00286 -0.00166
Sb10 0.00086 0.00073 -0.00093
Sb11 -0.00013 0.00159 -0.00176
Sb12 0.00373 0.00624 0.00044
La1 0.00053 -0.00490 -0.00487
La2 0.00741 -0.00680 0.00804
La3 0.00029 -0.00152 0.00170
La4 -0.00102 0.00200 0.00395

Si3 moved by -0.01500 -0.00001 0.00000
Si1 0.00003 0.00084 -0.00043
Si2 -0.00007 -0.00019 -0.00006
Si3 0.12554 0.00057 -0.00608
Si4 -0.00087 -0.00105 0.00066
Si5 0.00077 0.00102 0.00018
Si6 -0.00025 -0.00003 -0.00036
Si7 -0.00057 0.00113 -0.00090
Si8 -0.00129 0.00462 -0.00028
Si9 -0.00085 -0.00076 0.00023
Si10 0.00040 0.00027 0.00042
Cu1 -0.00071 -0.00008 0.00029
Cu2 -0.00041 0.00043 -0.00082
Cu3 0.00032 -0.00009 0.00078
Cu4 -0.03487 -0.01152 -0.02596
Cu5 -0.02489 0.02436 0.00852
Cu6 -0.00307 -0.00211 0.01239
Cu7 0.00081 -0.00030 -0.00089
Cu8 -0.00051 -0.00013 -0.00140
Cu9 -0.00006 -0.00009 -0.00048
Cu10 -0.00059 -0.00072 -0.00003
Cu11 -0.00074 0.00005 0.00063
Cu12 0.00026 0.00029 -0.00149
Cu13 -0.00068 0.00018 0.00014
Cu14 0.00068 0.00012 0.00084
Cu15 -0.00167 -0.00493 0.00277
Cu16 -0.00032 -0.00065 0.00026
Cu17 -0.00003 -0.00063 -0.00051
Cu18 0.00031 0.00027 -0.00045
Cu19 -0.00014 -0.00027 0.00033
Cu20 -0.00035 0.00069 0.00008
Ga1 0.00053 0.00059 -0.00022
Ga2 0.00026 0.00000 0.00053
Sb1 -0.00011 -0.00009 0.00205
Sb2 -0.00061 0.00010 -0.00170
Sb3 -0.00232 0.00259 0.00617
Sb4 0.00036 0.00024 -0.00467
Sb5 -0.00056 -0.00028 -0.00153
Sb6 -0.04159 -0.01359 0.01396
Sb7 -0.00058 0.00074 0.00115
Sb8 -0.00018 -0.00040 -0.00173
Sb9 -0.00148 -0.00234 0.00217
Sb10 -0.00002 -0.00100 -0.00060
Sb11 0.00130 -0.00065 0.00023
Sb12 -0.00415 -0.00465 0.00082
La1 -0.00029 0.00568 0.00555
La2 -0.00629 0.00541 -0.00777
La3 -0.00166 -0.00075 0.00111
La4 0.00119 -0.00288 -0.00389

Si3 moved by -0.00509 0.01411 0.00001
Si1 -0.00004 0.00022 -0.00038
Si2 -0.00022 -0.00021 -0.00030
Si3 0.04197 -0.11544 -0.00115
Si4 -0.00053 -0.00091 0.00022
Si5 0.00043 0.00115 0.00004
Si6 -0.00030 0.00011 -0.00056
Si7 -0.00043 0.00117 -0.00051
Si8 -0.00599 0.01560 -0.00005
Si9 -0.00068 -0.00077 0.00037
Si10 0.00015 0.00044 0.00064
Cu1 -0.00038 0.00015 0.00075
Cu2 -0.00018 0.00072 0.00026
Cu3 0.00030 -0.00015 0.00096
Cu4 0.00111 -0.00438 0.00047
Cu5 -0.02888 0.03222 0.00969
Cu6 0.00048 -0.00361 0.00035
Cu7 0.00088 -0.00032 -0.00085
Cu8 -0.00047 0.00007 -0.00145
Cu9 0.00005 -0.00016 -0.00035
Cu10 -0.00043 -0.00045 -0.00052
Cu11 -0.00053 0.00006 0.00037
Cu12 0.00041 0.00051 -0.00152
Cu13 -0.00040 0.00079 -0.00030
Cu14 0.00058 0.00019 0.00096
Cu15 0.00213 0.04088 -0.01009
Cu16 0.00068 -0.00025 -0.00008
Cu17 -0.00011 -0.00055 -0.00035
Cu18 0.00041 0.00024 -0.00023
Cu19 -0.00021 -0.00013 0.00016
Cu20 -0.00044 0.00050 0.00007
Ga1 0.00048 0.00037 0.00091
Ga2 0.00009 0.00047 0.00080
Sb1 -0.00008 0.00007 0.00165
Sb2 -0.00064 0.00011 -0.00126
Sb3 -0.00079 0.00056 0.00376
Sb4 0.00114 0.00015 -0.00075
Sb5 0.00011 -0.00073 -0.00092
Sb6 -0.00207 0.00225 -0.00161
Sb7 -0.00095 0.00106 0.00135
Sb8 -0.00053 -0.00049 -0.00115
Sb9 0.00009 0.00239 -0.00315
Sb10 0.00021 0.00016 -0.00063
Sb11 0.00062 0.00048 -0.00067
Sb12 0.00289 0.00125 0.00117
La1 -0.00479 0.00691 0.00987
La2 -0.00758 0.00271 -0.00503
La3 -0.00113 0.00759 -0.00553
La4 0.00355 0.00703 0.00456

Si3 moved by 0.00509 -0.01411 -0.00001
Si1 0.00003 0.00095 -0.00105
Si2 0.00009 -0.00002 0.00013
Si3 -0.04105 0.11623 -0.00144
Si4 -0.00070 -0.00102 0.00025
Si5 0.00066 0.00054 0.00026
Si6 -0.00065 0.00026 -0.00007
Si7 -0.00046 0.00089 -0.00091
Si8 0.00552 -0.01666 0.00106
Si9 -0.00043 -0.00090 0.00018
Si10 0.00037 0.00001 0.00035
Cu1 -0.00043 -0.00003 0.00036
Cu2 0.00009 -0.00043 -0.00003
Cu3 0.00033 -0.00014 0.00092
Cu4 0.00142 0.00467 0.00166
Cu5 0.02750 -0.03007 -0.00933
Cu6 -0.00083 0.00328 -0.00160
Cu7 0.00074 -0.00041 -0.00071
Cu8 -0.00032 0.00001 -0.00130
Cu9 0.00015 -0.00012 -0.00010
Cu10 -0.00015 -0.00053 -0.00012
Cu11 -0.00043 -0.00001 0.00062
Cu12 0.00016 0.00055 -0.00161
Cu13 0.00001 0.00001 -0.00006
Cu14 0.00050 0.00018 0.00103
Cu15 -0.00326 -0.04312 0.01059
Cu16 -0.00034 0.00045 0.00011
Cu17 0.00028 -0.00070 -0.00065
Cu18 0.00034 0.00015 -0.00036
Cu19 -0.00031 -0.00025 0.00001
Cu20 -0.00054 -0.00008 -0.00021
Ga1 0.00049 0.00035 0.00117
Ga2 0.00045 -0.00041 0.00098
Sb1 -0.00092 0.00061 0.00152
Sb2 -0.00075 -0.00085 -0.00117
Sb3 0.00193 -0.00022 -0.00326
Sb4 0.00184 0.00075 -0.00155
Sb5 0.00014 -0.00069 -0.00040
Sb6 0.00074 -0.00288 0.00380
Sb7 0.00045 -0.00162 0.00077
Sb8 -0.00060 0.00032 -0.00124
Sb9 -0.00024 -0.00193 0.00368
Sb10 0.00061 -0.00042 -0.00089
Sb11 0.00053 0.00045 -0.00088
Sb12 -0.00335 0.00037 0.00009
La1 0.00523 -0.00628 -0.00952
La2 0.00858 -0.00399 0.00523
La3 -0.00017 -0.00958 0.00798
La4 -0.00324 -0.00767 -0.00430

Si3 moved by -0.00106 -0.00039 0.01496
Si1 -0.00030 0.00029 -0.00070
Si2 -0.00010 -0.00047 0.00007
Si3 0.01544 0.00606 -0.15692
Si4 -0.00036 -0.00075 0.00020
Si5 0.00040 0.00063 0.00049
Si6 -0.00055 0.00028 -0.00052
Si7 -0.00046 0.00142 -0.00060
Si8 0.00140 -0.00065 0.00068
Si9 -0.00045 -0.00088 -0.00006
Si10 0.00019 0.00041 0.00062
Cu1 -0.00053 -0.00005 0.00081
Cu2 0.00073 0.00071 -0.00170
Cu3 0.00046 -0.00015 0.00089
Cu4 0.02184 0.00787 0.01906
Cu5 -0.01195 0.00770 -0.00169
Cu6 -0.01213 -0.00378 0.07481
Cu7 0.00082 -0.00027 -0.00078
Cu8 -0.00024 0.00015 -0.00209
Cu9 0.00004 -0.00036 0.00028
Cu10 0.00010 -0.00043 -0.00038
Cu11 -0.00039 0.00003 0.00071
Cu12 0.00025 0.00067 -0.00134
Cu13 -0.00030 -0.00009 0.00094
Cu14 0.00040 0.00012 0.00099
Cu15 -0.00384 -0.01315 0.00066
Cu16 0.00033 -0.00009 0.00040
Cu17 0.00021 -0.00071 -0.00080
Cu18 0.00018 0.00006 -0.00026
Cu19 -0.00028 -0.00012 0.00015
Cu20 -0.00056 0.00013 0.00008
Ga1 0.00258 0.00111 0.00724
Ga2 0.00025 -0.00006 0.00126
Sb1 -0.00054 0.00049 0.00190
Sb2 -0.00087 -0.00056 -0.00134
Sb3 -0.00385 0.00256 0.00585
Sb4 0.00364 0.00147 0.00579
Sb5 -0.00026 0.00011 -0.00068
Sb6 -0.01712 -0.00981 0.01029
Sb7 -0.00033 -0.00064 0.00258
Sb8 0.00025 0.00064 -0.00168
Sb9 -0.00123 -0.00399 0.00592
Sb10 0.00083 -0.00103 -0.00095
Sb11 0.00108 0.00004 0.00020
Sb12 -0.00060 0.00119 0.00070
La1 -0.00466 0.01051 0.01353
La2 0.00735 -0.00313 0.00210
La3 -0.00011 -0.00841 0.01194
La4 0.00327 0.00490 0.00137

Si3 moved by 0.00106 0.00039 -0.01496
Si1 0.00028 0.00088 -0.00073
Si2 -0.00004 0.00025 -0.00024
Si3 -0.01540 -0.00569 0.15130
Si4 -0.00088 -0.00118 0.00027
Si5 0.00069 0.00107 -0.00018
Si6 -0.00039 0.00008 -0.00010
Si7 -0.00042 0.00064 -0.00082
Si8 -0.00193 -0.00046 0.00035
Si9 -0.00065 -0.00080 0.00061
Si10 0.00032 0.00004 0.00037
Cu1 -0.00029 0.00016 0.00031
Cu2 -0.00083 -0.00043 0.00201
Cu3 0.00018 -0.00014 0.00100
Cu4 -0.02068 -0.00799 -0.01744
Cu5 0.01294 -0.00748 0.00108
Cu6 0.01060 0.00308 -0.07013
Cu7 0.00080 -0.00046 -0.00078
Cu8 -0.00055 -0.00007 -0.00066
Cu9 0.00017 0.00008 -0.00074
Cu10 -0.00068 -0.00056 -0.00026
Cu11 -0.00056 0.00002 0.00029
Cu12 0.00033 0.00040 -0.00180
Cu13 -0.00009 0.00089 -0.00130
Cu14 0.00068 0.00024 0.00099
Cu15 0.00328 0.01384 -0.00123
Cu16 0.00000 0.00029 -0.00036
Cu17 -0.00003 -0.00054 -0.00018
Cu18 0.00057 0.00033 -0.00034
Cu19 -0.00024 -0.00027 0.00002
Cu20 -0.00042 0.00029 -0.00021
Ga1 -0.00156 -0.00037 -0.00502
Ga2 0.00028 0.00010 0.00051
Sb1 -0.00045 0.00019 0.00127
Sb2 -0.00053 -0.00018 -0.00108
Sb3 0.00495 -0.00221 -0.00531
Sb4 -0.00070 -0.00058 -0.00813
Sb5 0.00050 -0.00153 -0.00060
Sb6 0.01657 0.00956 -0.00817
Sb7 -0.00017 0.00009 -0.00050
Sb8 -0.00138 -0.00081 -0.00073
Sb9 0.00108 0.00443 -0.00535
Sb10 -0.00001 0.00076 -0.00055
Sb11 0.00006 0.00088 -0.00173
Sb12 0.00022 0.00045 0.00058
La1 0.00515 -0.01015 -0.01326
La2 -0.00651 0.00187 -0.00210
La3 -0.00127 0.00662 -0.00956
La4 -0.00300 -0.00564 -0.00134

Si4 moved by 0.01500 0.00001 0.00000
Si1 0.00711 -0.00179 0.00357
Si2 0.00273 -0.00878 -0.00687
Si3 -0.00030 0.00013 -0.00046
Si4 -0.12924 -0.00078 -0.00710
Si5 0.07019 0.02248 -0.00286
Si6 -0.00089 0.00319 0.00304
Si7 0.00400 -0.00427 0.00789
Si8 -0.00002 -0.00076 0.00045
Si9 0.00299 -0.00415 -0.00113
Si10 0.00250 0.00247 -0.00138
Cu1 0.00179 0.00037 0.00001
Cu2 -0.00029 0.00033 0.00054
Cu3 0.01809 -0.01953 0.01109
Cu4 0.00103 0.00011 0.00059
Cu5 0.00049 0.00020 -0.00035
Cu6 -0.00019 -0.00001 -0.00024
Cu7 0.00498 -0.00147 -0.00344
Cu8 0.00302 0.00301 -0.00577
Cu9 0.00855 0.00203 0.00325
Cu10 0.00008 -0.00092 -0.00071
Cu11 0.00004 0.00031 0.00104
Cu12 0.00061 0.00024 -0.00215
Cu13 0.00018 -0.00017 -0.00048
Cu14 0.00145 0.00531 0.00080
Cu15 -0.00019 0.00031 -0.00007
Cu16 0.00048 -0.00003 -0.00002
Cu17 0.00174 0.00236 -0.00177
Cu18 0.00022 0.00121 0.00064
Cu19 -0.00056 0.00029 0.00029
Cu20 -0.00005 0.00072 -0.00017
Ga1 0.00070 0.00042 0.00062
Ga2 0.00021 -0.00011 0.00058
Sb1 -0.00025 -0.00043 0.00174
Sb2 0.00061 -0.00013 0.00206
Sb3 0.00049 0.00001 0.00011
Sb4 0.00097 0.00013 -0.00004
Sb5 -0.00082 0.00027 -0.00256
Sb6 -0.00062 -0.00013 0.00106
Sb7 0.00054 -0.00011 0.00129
Sb8 -0.00066 -0.00040 -0.00022
Sb9 -0.00005 0.00015 0.00085
Sb10 -0.00175 -0.00127 -0.00370
Sb11 0.00011 0.00042 -0.00083
Sb12 -0.00019 0.00071 0.00095
La1 0.00029 0.00040 -0.00005
La2 0.00049 -0.00045 -0.00007
La3 -0.00053 -0.00095 0.00047
La4 -0.00007 -0.00096 -0.00052

Si4 moved by -0.01500 -0.00001 0.00000
Si1 -0.00702 0.00296 -0.00503
Si2 -0.00262 0.00856 0.00655
Si3 -0.00082 -0.00023 -0.00103
Si4 0.12462 -0.00378 0.00875
Si5 -0.06465 -0.01889 0.00287
Si6 -0.00007 -0.00285 -0.00369
Si7 -0.00502 0.00622 -0.00932
Si8 -0.00047 -0.00033 0.00058
Si9 -0.00410 0.00252 0.00173
Si10 -0.00198 -0.00205 0.00241
Cu1 -0.00261 -0.00024 0.00107
Cu2 0.00020 -0.00004 -0.00031
Cu3 -0.01803 0.02021 -0.00968
Cu4 0.00110 0.00008 0.00127
Cu5 0.00046 0.00009 -0.00005
Cu6 -0.00025 -0.00034 -0.00038
Cu7 -0.00328 0.00075 0.00194
Cu8 -0.00381 -0.00296 0.00311
Cu9 -0.00934 -0.00273 -0.00423
Cu10 -0.00064 -0.00007 0.00007
Cu11 -0.00098 -0.00025 -0.00003
Cu12 -0.00003 0.00083 -0.00098
Cu13 -0.00056 0.00095 0.00009
Cu14 -0.00024 -0.00464 0.00128
Cu15 -0.00033 0.00032 -0.00025
Cu16 -0.00016 0.00022 0.00004
Cu17 -0.00150 -0.00360 0.00075
Cu18 0.00057 -0.00083 -0.00120
Cu19 0.00006 -0.00066 -0.00012
Cu20 -0.00092 -0.00028 0.00003
Ga1 0.00028 0.00031 0.00148
Ga2 0.00032 0.00015 0.00120
Sb1 -0.00075 0.00110 0.00144
Sb2 -0.00195 -0.00060 -0.00447
Sb3 0.00064 0.00033 0.00038
Sb4 0.00201 0.00078 -0.00231
Sb5 0.00104 -0.00174 0.00128
Sb6 -0.00051 -0.00031 0.00102
Sb7 -0.00103 -0.00046 0.00078
Sb8 -0.00048 0.00021 -0.00217
Sb9 -0.00009 0.00031 -0.00032
Sb10 0.00250 0.00105 0.00219
Sb11 0.00104 0.00053 -0.00074
Sb12 -0.00026 0.00088 0.00031
La1 -0.00003 0.00041 0.00078
La2 0.00019 -0.00077 0.00008
La3 -0.00074 -0.00122 0.00227
La4 0.00026 0.00010 0.00057

Si4 moved by -0.00509 0.01411 0.00001
Si1 -0.00412 0.00195 -0.00194
Si2 -0.00660 0.02422 0.02407
Si3 -0.00056 -0.00003 -0.00063
Si4 0.04500 -0.12991 -0.00242
Si5 -0.00305 0.00405 -0.00018
Si6 0.00240 0.00524 0.00063
Si7 -0.01043 0.01859 -0.02231
Si8 -0.00042 -0.00033 0.00037
Si9 -0.00423 0.01376 -0.00003
Si10 0.00174 0.00154 0.00077
Cu1 -0.00161 -0.00041 -0.00016
Cu2 0.00006 0.00031 -0.00026
Cu3 -0.02105 0.02616 -0.01609
Cu4 0.00111 0.00020 0.00083
Cu5 0.00053 0.00005 -0.00015
Cu6 -0.00010 -0.00032 -0.00060
Cu7 -0.00052 -0.00036 0.00039
Cu8 0.00083 -0.00484 -0.00195
Cu9 -0.00172 0.00170 -0.00038
Cu10 -0.00045 -0.00005 0.00027
Cu11 0.00037 0.00154 0.00119
Cu12 -0.00002 0.00069 -0.00179
Cu13 -0.00083 0.00143 0.00028
Cu14 0.00087 0.03501 0.01894
Cu15 -0.00024 0.00031 -0.00028
Cu16 -0.00008 0.00023 0.00027
Cu17 0.00122 -0.00015 -0.00170
Cu18 0.00160 -0.00182 0.00041
Cu19 0.00097 -0.00100 0.00033
Cu20 -0.00064 0.00052 -0.00035
Ga1 0.00029 0.00062 0.00103
Ga2 0.00047 0.00010 0.00094
Sb1 -0.00039 0.00071 0.00176
Sb2 -0.00125 -0.00131 -0.00062
Sb3 0.00027 -0.00008 -0.00003
Sb4 0.00130 0.00110 -0.00113
Sb5 0.00131 -0.00132 -0.00223
Sb6 -0.00048 -0.00008 0.00080
Sb7 -0.00126 0.00102 0.00019
Sb8 -0.00015 0.00147 -0.00205
Sb9 0.00003 0.00068 0.00041
Sb10 -0.00031 -0.00052 0.00121
Sb11 0.00070 -0.00045 -0.00073
Sb12 -0.00015 0.00072 0.00086
La1 0.00005 0.00097 0.00043
La2 0.00018 -0.00038 0.00007
La3 -0.00064 -0.00159 0.00163
La4 -0.00004 0.00005 -0.00005

Si4 moved by 0.00509 -0.01411 -0.00001
Si1 0.00416 -0.00077 0.00050
Si2 0.00580 -0.02267 -0.02271
Si3 -0.00055 -0.00007 -0.00086
Si4 -0.04412 0.12877 0.00219
Si5 0.00374 -0.00253 0.00047
Si6 -0.00325 -0.00485 -0.00127
Si7 0.01019 -0.01816 0.02233
Si8 -0.00008 -0.00076 0.00065
Si9 0.00308 -0.01545 0.00074
Si10 -0.00124 -0.00108 0.00023
Cu1 0.00077 0.00051 0.00129
Cu2 -0.00015 -0.00003 0.00051
Cu3 0.02001 -0.02487 0.01688
Cu4 0.00102 -0.00001 0.00102
Cu5 0.00041 0.00023 -0.00024
Cu6 -0.00034 -0.00003 -0.00002
Cu7 0.00211 -0.00040 -0.00196
Cu8 -0.00165 0.00491 -0.00098
Cu9 0.00209 -0.00192 0.00004
Cu10 -0.00013 -0.00092 -0.00091
Cu11 -0.00135 -0.00149 -0.00019
Cu12 0.00059 0.00038 -0.00134
Cu13 0.00042 -0.00063 -0.00065
Cu14 -0.00010 -0.03710 -0.01815
Cu15 -0.00028 0.00032 -0.00005
Cu16 0.00039 -0.00003 -0.00025
Cu17 -0.00102 -0.00108 0.00073
Cu18 -0.00078 0.00223 -0.00108
Cu19 -0.00150 0.00063 -0.00016
Cu20 -0.00034 -0.00011 0.00023
Ga1 0.00069 0.00011 0.00108
Ga2 0.00006 -0.00004 0.00085
Sb1 -0.00062 -0.00005 0.00142
Sb2 -0.00014 0.00058 -0.00181
Sb3 0.00088 0.00042 0.00050
Sb4 0.00166 -0.00021 -0.00119
Sb5 -0.00104 -0.00012 0.00094
Sb6 -0.00067 -0.00036 0.00127
Sb7 0.00078 -0.00158 0.00196
Sb8 -0.00098 -0.00164 -0.00034
Sb9 -0.00016 -0.00021 0.00007
Sb10 0.00115 0.00030 -0.00274
Sb11 0.00045 0.00140 -0.00084
Sb12 -0.00030 0.00087 0.00038
La1 0.00022 -0.00016 0.00028
La2 0.00050 -0.00085 -0.00003
La3 -0.00062 -0.00059 0.00111
La4 0.00023 -0.00090 0.00013

Si4 moved by -0.00106 -0.00039 0.01496
Si1 0.00304 0.00070 0.00022
Si2 -0.00708 0.02005 0.01498
Si3 -0.00100 -0.00024 -0.00084
Si4 0.00102 -0.00255 -0.09407
Si5 -0.00700 -0.00220 0.00398
Si6 0.00255 0.00222 0.00056
Si7 0.00703 -0.01817 0.01448
Si8 -0.00030 -0.00043 0.00026
Si9 -0.00228 -0.00100 -0.00446
Si10 0.00132 0.00104 0.00108
Cu1 -0.00232 -0.00092 0.00266
Cu2 0.00029 0.00038 -0.00030
Cu3 0.00562 -0.00701 0.00474
Cu4 0.00105 0.00003 0.00157
Cu5 0.00051 0.00016 -0.00014
Cu6 -0.00015 -0.00014 -0.00042
Cu7 -0.00070 0.00103 0.00018
Cu8 -0.00658 -0.00223 0.02329
Cu9 0.00704 0.00260 0.00609
Cu10 -0.00070 0.00069 0.00041
Cu11 -0.00116 0.00006 0.00065
Cu12 -0.00010 0.00032 -0.00169
Cu13 -0.00002 0.00041 0.00140
Cu14 -0.00026 0.00995 0.00485
Cu15 -0.00032 0.00027 -0.00030
Cu16 0.00017 0.00010 0.00009
Cu17 -0.00097 -0.00262 0.00054
Cu18 -0.00018 0.00023 -0.00064
Cu19 -0.00116 -0.00094 0.00075
Cu20 0.00024 -0.00084 0.00085
Ga1 -0.00018 0.00064 0.00145
Ga2 0.00054 -0.00046 0.00076
Sb1 0.00039 0.00042 0.00405
Sb2 0.00116 0.00095 0.00608
Sb3 0.00085 -0.00004 0.00041
Sb4 0.00140 0.00043 -0.00235
Sb5 -0.00139 -0.00138 0.00152
Sb6 -0.00015 -0.00010 0.00108
Sb7 0.00009 -0.00072 0.00296
Sb8 -0.00114 -0.00100 0.00019
Sb9 -0.00057 0.00043 0.00084
Sb10 -0.00017 -0.00042 0.00109
Sb11 0.00105 0.00080 -0.00086
Sb12 0.00000 0.00093 0.00076
La1 0.00041 0.00038 0.00050
La2 0.00052 -0.00061 -0.00104
La3 -0.00062 -0.00090 0.00171
La4 0.00023 -0.00032 0.00009

Si4 moved by 0.00106 0.00039 -0.01496
Si1 -0.00306 0.00049 -0.00165
Si2 0.00666 -0.01930 -0.01481
Si3 -0.00011 0.00014 -0.00065
Si4 -0.00107 0.00102 0.09119
Si5 0.00786 0.00380 -0.00350
Si6 -0.00350 -0.00189 -0.00117
Si7 -0.00753 0.01931 -0.01553
Si8 -0.00020 -0.00066 0.00077
Si9 0.00122 -0.00065 0.00501
Si10 -0.00083 -0.00058 -0.00011
Cu1 0.00152 0.00105 -0.00155
Cu2 -0.00038 -0.00009 0.00050
Cu3 -0.00509 0.00678 -0.00268
Cu4 0.00107 0.00015 0.00028
Cu5 0.00043 0.00013 -0.00026
Cu6 -0.00030 -0.00020 -0.00020
Cu7 0.00235 -0.00174 -0.00170
Cu8 0.00503 0.00203 -0.02404
Cu9 -0.00702 -0.00294 -0.00649
Cu10 0.00012 -0.00162 -0.00099
Cu11 0.00023 0.00000 0.00037
Cu12 0.00066 0.00072 -0.00145
Cu13 -0.00039 0.00039 -0.00180
Cu14 0.00130 -0.00970 -0.00267
Cu15 -0.00019 0.00036 -0.00002
Cu16 0.00014 0.00011 -0.00006
Cu17 0.00116 0.00136 -0.00151
Cu18 0.00095 0.00017 0.00004
Cu19 0.00065 0.00055 -0.00056
Cu20 -0.00120 0.00122 -0.00092
Ga1 0.00118 0.00009 0.00064
Ga2 0.00000 0.00051 0.00102
Sb1 -0.00133 0.00025 -0.00080
Sb2 -0.00257 -0.00170 -0.00859
Sb3 0.00027 0.00036 0.00005
Sb4 0.00155 0.00047 0.00003
Sb5 0.00165 -0.00010 -0.00285
Sb6 -0.00100 -0.00034 0.00100
Sb7 -0.00057 0.00018 -0.00084
Sb8 0.00000 0.00084 -0.00261
Sb9 0.00044 0.00004 -0.00035
Sb10 0.00094 0.00021 -0.00265
Sb11 0.00009 0.00015 -0.00068
Sb12 -0.00046 0.00065 0.00051
La1 -0.00014 0.00043 0.00022
La2 0.00016 -0.00061 0.00108
La3 -0.00065 -0.00127 0.00103
La4 -0.00004 -0.00054 -0.00003

Si5 moved by 0.01500 0.00001 0.00000
Si1 0.00420 -0.00743 0.00490
Si2 0.00502 -0.00275 -0.00310
Si3 -0.00078 -0.00025 -0.00091
Si4 0.06457 0.01880 -0.00177
Si5 -0.12364 0.00048 0.02081
Si6 0.00286 -0.00722 -0.00946
Si7 -0.00121 0.00308 -0.00228
Si8 -0.00039 -0.00049 0.00057
Si9 0.00155 0.00187 0.00174
Si10 0.00435 -0.00341 0.00240
Cu1 0.00083 0.00096 -0.00950
Cu2 0.00002 -0.00009 -0.00035
Cu3 0.01259 0.00313 -0.00377
Cu4 0.00114 0.00008 0.00108
Cu5 0.00044 0.00008 -0.00002
Cu6 -0.00025 -0.00018 -0.00034
Cu7 0.00443 0.00309 0.00669
Cu8 0.00133 -0.00133 0.00094
Cu9 0.01544 -0.01696 -0.00954
Cu10 -0.00028 -0.00029 -0.00006
Cu11 -0.00027 0.00068 0.00098
Cu12 0.00026 0.00083 -0.00136
Cu13 -0.00033 0.00004 0.00018
Cu14 0.00053 0.00076 0.00118
Cu15 -0.00019 0.00046 -0.00009
Cu16 -0.00001 -0.00003 0.00038
Cu17 -0.00029 0.00069 -0.00195
Cu18 0.00111 0.00228 0.00065
Cu19 0.00028 0.00297 -0.00088
Cu20 -0.00015 0.00016 0.00033
Ga1 0.00117 0.00022 0.00113
Ga2 0.00057 0.00054 0.00161
Sb1 0.00010 0.00052 0.00148
Sb2 0.00013 -0.00156 -0.00508
Sb3 0.00053 -0.00010 -0.00001
Sb4 0.00145 0.00027 -0.00225
Sb5 0.00194 -0.00177 0.00305
Sb6 -0.00054 -0.00046 0.00112
Sb7 -0.00049 -0.00075 0.00092
Sb8 -0.00015 0.00112 -0.00280
Sb9 0.00035 0.00013 -0.00003
Sb10 0.00057 0.00129 0.00038
Sb11 0.00147 0.00078 -0.00098
Sb12 -0.00034 0.00083 0.00049
La1 0.00019 0.00065 0.00127
La2 0.00037 -0.00059 0.00024
La3 -0.00059 -0.00113 0.00172
La4 0.00012 0.00002 0.00030

Si5 moved by -0.01500 -0.00001 0.00000
Si1 -0.00444 0.00849 -0.00637
Si2 -0.00521 0.00254 0.00294
Si3 -0.00033 0.00016 -0.00058
Si4 -0.07026 -0.02261 0.00252
Si5 0.12791 0.00377 -0.02025
Si6 -0.00363 0.00758 0.00874
Si7 0.00036 -0.00102 0.00090
Si8 -0.00010 -0.00059 0.00046
Si9 -0.00265 -0.00353 -0.00118
Si10 -0.00385 0.00382 -0.00138
Cu1 -0.00184 -0.00090 0.01072
Cu2 -0.00010 0.00038 0.00059
Cu3 -0.01089 -0.00296 0.00525
Cu4 0.00099 0.00011 0.00077
Cu5 0.00050 0.00021 -0.00037
Cu6 -0.00019 -0.00016 -0.00029
Cu7 -0.00286 -0.00380 -0.00805
Cu8 -0.00215 0.00140 -0.00364
Cu9 -0.01461 0.01584 0.00864
Cu10 -0.00027 -0.00069 -0.00058
Cu11 -0.00068 -0.00063 0.00001
Cu12 0.00030 0.00020 -0.00180
Cu13 -0.00008 0.00077 -0.00057
Cu14 0.00055 -0.00041 0.00081
Cu15 -0.00032 0.00018 -0.00024
Cu16 0.00033 0.00023 -0.00037
Cu17 0.00047 -0.00191 0.00099
Cu18 -0.00039 -0.00190 -0.00124
Cu19 -0.00087 -0.00350 0.00109
Cu20 -0.00083 0.00026 -0.00045
Ga1 -0.00020 0.00050 0.00098
Ga2 -0.00003 -0.00048 0.00015
Sb1 -0.00109 0.00014 0.00170
Sb2 -0.00153 0.00083 0.00263
Sb3 0.00059 0.00043 0.00048
Sb4 0.00152 0.00063 -0.00010
Sb5 -0.00162 0.00033 -0.00435
Sb6 -0.00060 0.00001 0.00097
Sb7 -0.00002 0.00019 0.00115
Sb8 -0.00100 -0.00131 0.00044
Sb9 -0.00050 0.00033 0.00056
Sb10 0.00030 -0.00148 -0.00187
Sb11 -0.00031 0.00018 -0.00058
Sb12 -0.00011 0.00076 0.00077
La1 0.00008 0.00016 -0.00056
La2 0.00030 -0.00064 -0.00022
La3 -0.00069 -0.00105 0.00102
La4 0.00006 -0.00087 -0.00025

Si5 moved by -0.00509 0.01411 0.00001
Si1 -0.00538 0.01626 -0.01861
Si2 -0.00485 0.00122 0.00142
Si3 -0.00064 0.00027 -0.00090
Si4 -0.00382 0.00240 -0.00025
Si5 0.04083 -0.10622 -0.00770
Si6 -0.01153 0.02648 0.02492
Si7 0.00186 0.00533 -0.00214
Si8 -0.00031 -0.00046 0.00061
Si9 0.00089 0.00025 0.00050
Si10 -0.00527 0.01709 0.00057
Cu1 -0.00040 -0.00013 0.00053
Cu2 -0.00037 0.00054 0.00062
Cu3 -0.00173 -0.00029 0.00154
Cu4 0.00103 0.00007 0.00087
Cu5 0.00043 0.00011 -0.00010
Cu6 -0.00033 -0.00027 -0.00011
Cu7 0.00216 -0.00598 0.00034
Cu8 -0.00042 0.00024 -0.00125
Cu9 -0.01737 0.01871 0.01123
Cu10 -0.00058 -0.00046 -0.00052
Cu11 0.00031 -0.00193 0.00056
Cu12 -0.00009 0.00038 -0.00110
Cu13 -0.00050 0.00191 -0.00057
Cu14 0.00203 0.00148 0.00058
Cu15 -0.00018 0.00024 -0.00017
Cu16 0.00026 0.00061 -0.00022
Cu17 0.00187 -0.00307 -0.00053
Cu18 0.00048 -0.00035 -0.00036
Cu19 0.00124 0.02183 -0.01104
Cu20 -0.00008 0.00018 -0.00007
Ga1 0.00032 0.00125 0.00113
Ga2 0.00055 -0.00072 0.00057
Sb1 -0.00080 0.00076 0.00132
Sb2 -0.00189 0.00009 0.00278
Sb3 -0.00009 0.00094 -0.00001
Sb4 0.00139 0.00064 -0.00092
Sb5 -0.00287 -0.00169 -0.00374
Sb6 -0.00046 -0.00022 0.00084
Sb7 0.00046 0.00177 0.00019
Sb8 0.00007 0.00053 -0.00539
Sb9 0.00011 0.00053 0.00040
Sb10 0.00329 0.00134 0.00269
Sb11 0.00007 0.00082 -0.00094
Sb12 -0.00027 0.00096 0.00064
La1 0.00026 0.00048 -0.00043
La2 0.00049 -0.00084 -0.00001
La3 -0.00054 -0.00180 0.00204
La4 0.00042 -0.00131 0.00022

Si5 moved by 0.00509 -0.01411 -0.00001
Si1 0.00604 -0.01650 0.01844
Si2 0.00470 -0.00144 -0.00155
Si3 -0.00046 -0.00037 -0.00059
Si4 0.00301 -0.00416 0.00067
Si5 -0.04158 0.10698 0.00681
Si6 0.01000 -0.02414 -0.02397
Si7 -0.00284 -0.00330 0.00076
Si8 -0.00020 -0.00063 0.00041
Si9 -0.00198 -0.00196 0.00004
Si10 0.00585 -0.01661 0.00051
Cu1 -0.00040 0.00023 0.00072
Cu2 0.00030 -0.00025 -0.00037
Cu3 0.00209 -0.00009 0.00046
Cu4 0.00110 0.00012 0.00099
Cu5 0.00051 0.00019 -0.00029
Cu6 -0.00012 -0.00007 -0.00051
Cu7 -0.00059 0.00523 -0.00220
Cu8 -0.00034 -0.00016 -0.00150
Cu9 0.01903 -0.02020 -0.01257
Cu10 0.00001 -0.00053 -0.00011
Cu11 -0.00126 0.00198 0.00042
Cu12 0.00065 0.00070 -0.00203
Cu13 0.00011 -0.00111 0.00019
Cu14 -0.00096 -0.00113 0.00140
Cu15 -0.00033 0.00039 -0.00016
Cu16 0.00007 -0.00041 0.00024
Cu17 -0.00176 0.00180 -0.00053
Cu18 0.00026 0.00074 -0.00021
Cu19 -0.00150 -0.02066 0.01046
Cu20 -0.00089 0.00024 -0.00004
Ga1 0.00068 -0.00052 0.00098
Ga2 0.00002 0.00077 0.00118
Sb1 -0.00019 -0.00009 0.00185
Sb2 0.00048 -0.00085 -0.00527
Sb3 0.00122 -0.00061 0.00049
Sb4 0.00159 0.00027 -0.00143
Sb5 0.00315 0.00024 0.00249
Sb6 -0.00067 -0.00023 0.00124
Sb7 -0.00098 -0.00233 0.00193
Sb8 -0.00123 -0.00070 0.00294
Sb9 -0.00027 -0.00006 0.00011
Sb10 -0.00244 -0.00153 -0.00417
Sb11 0.00110 0.00014 -0.00062
Sb12 -0.00017 0.00063 0.00063
La1 0.00000 0.00032 0.00115
La2 0.00019 -0.00038 0.00004
La3 -0.00074 -0.00038 0.00071
La4 -0.00024 0.00045 -0.00016

Si5 moved by -0.00106 -0.00039 0.01496
Si1 0.00689 -0.01587 0.01228
Si2 -0.00391 0.00068 0.00185
Si3 -0.00056 -0.00017 -0.00039
Si4 -0.00859 -0.00401 0.00386
Si5 0.02884 0.00319 -0.11367
Si6 -0.00730 0.01988 0.01564
Si7 -0.00161 -0.00154 0.00106
Si8 -0.00016 -0.00039 0.00075
Si9 -0.00258 -0.00138 0.00065
Si10 0.00176 0.00078 -0.00476
Cu1 -0.00538 -0.00253 0.03016
Cu2 -0.00006 0.00023 0.00052
Cu3 -0.00711 -0.00331 0.00311
Cu4 0.00118 -0.00005 0.00096
Cu5 0.00045 0.00019 -0.00012
Cu6 -0.00008 0.00005 -0.00077
Cu7 0.00778 0.00297 0.02240
Cu8 0.00041 -0.00092 -0.00116
Cu9 -0.00908 0.00844 0.00216
Cu10 -0.00073 -0.00054 -0.00065
Cu11 -0.00047 0.00030 0.00061
Cu12 -0.00059 0.00183 -0.00025
Cu13 0.00039 0.00053 0.00150
Cu14 0.00162 0.00119 0.00134
Cu15 -0.00028 0.00028 -0.00041
Cu16 0.00051 0.00003 0.00049
Cu17 0.00046 -0.00055 -0.00047
Cu18 0.00064 0.00119 0.00017
Cu19 -0.00091 -0.00882 0.00184
Cu20 -0.00003 -0.00013 0.00017
Ga1 0.00079 0.00076 0.00177
Ga2 -0.00016 -0.00042 0.00149
Sb1 0.00007 0.00044 0.00495
Sb2 -0.00394 0.00168 0.00255
Sb3 0.00130 -0.00065 0.00102
Sb4 0.00059 0.00004 -0.00126
Sb5 0.00378 -0.00218 0.00169
Sb6 -0.00027 -0.00013 0.00137
Sb7 -0.00176 -0.00101 0.00380
Sb8 -0.00267 -0.00412 0.00241
Sb9 -0.00040 0.00123 0.00142
Sb10 0.00176 0.00338 0.00018
Sb11 0.00017 0.00043 -0.00006
Sb12 0.00000 0.00079 0.00096
La1 0.00009 0.00052 -0.00064
La2 0.00027 -0.00049 -0.00077
La3 -0.00080 -0.00103 0.00074
La4 -0.00033 -0.00081 -0.00048

Si5 moved by 0.00106 0.00039 -0.01496
Si1 -0.00648 0.01617 -0.01336
Si2 0.00382 -0.00091 -0.00199
Si3 -0.00055 0.00007 -0.00108
Si4 0.00770 0.00222 -0.00351
Si5 -0.02994 -0.00245 0.11415
Si6 0.00608 -0.01854 -0.01597
Si7 0.00068 0.00361 -0.00246
Si8 -0.00033 -0.00069 0.00028
Si9 0.00152 -0.00028 -0.00012
Si10 -0.00126 -0.00034 0.00576
Cu1 0.00512 0.00289 -0.03183
Cu2 -0.00005 0.00005 -0.00034
Cu3 0.00780 0.00302 -0.00111
Cu4 0.00095 0.00024 0.00090
Cu5 0.00049 0.00009 -0.00028
Cu6 -0.00036 -0.00040 0.00014
Cu7 -0.00539 -0.00339 -0.02220
Cu8 -0.00121 0.00099 -0.00157
Cu9 0.00947 -0.00888 -0.00249
Cu10 0.00020 -0.00044 0.00000
Cu11 -0.00047 -0.00024 0.00040
Cu12 0.00115 -0.00071 -0.00283
Cu13 -0.00080 0.00027 -0.00190
Cu14 -0.00052 -0.00081 0.00067
Cu15 -0.00023 0.00036 0.00008
Cu16 -0.00018 0.00018 -0.00046
Cu17 -0.00030 -0.00070 -0.00052
Cu18 0.00011 -0.00080 -0.00077
Cu19 0.00046 0.00865 -0.00157
Cu20 -0.00094 0.00056 -0.00031
Ga1 0.00019 -0.00002 0.00027
Ga2 0.00074 0.00047 0.00026
Sb1 -0.00115 0.00020 -0.00164
Sb2 0.00263 -0.00246 -0.00504
Sb3 -0.00018 0.00098 -0.00054
Sb4 0.00237 0.00086 -0.00108
Sb5 -0.00353 0.00073 -0.00298
Sb6 -0.00087 -0.00031 0.00071
Sb7 0.00125 0.00045 -0.00168
Sb8 0.00155 0.00403 -0.00488
Sb9 0.00026 -0.00076 -0.00094
Sb10 -0.00095 -0.00362 -0.00166
Sb11 0.00099 0.00053 -0.00149
Sb12 -0.00045 0.00080 0.00029
La1 0.00017 0.00028 0.00136
La2 0.00041 -0.00073 0.00080
La3 -0.00048 -0.00114 0.00201
La4 0.00052 -0.00004 0.00053

Si6 moved by 0.01500 0.00001 0.00000
Si1 0.00388 -0.00285 -0.00224
Si2 0.07640 0.02439 -0.00510
Si3 -0.00077 0.00005 -0.00084
Si4 -0.00101 0.00190 0.00332
Si5 0.00363 -0.00942 -0.00655
Si6 -0.12162 0.00113 -0.00566
Si7 0.00041 0.00299 -0.00244
Si8 -0.00022 -0.00058 0.00032
Si9 0.00724 -0.00344 0.00377
Si10 0.00370 -0.00647 0.00730
Cu1 0.00006 -0.00023 0.00052
Cu2 -0.00003 0.00066 -0.00034
Cu3 0.00474 -0.00132 -0.00225
Cu4 0.00115 -0.00008 0.00090
Cu5 0.00049 0.00014 -0.00005
Cu6 -0.00028 0.00021 -0.00066
Cu7 0.01570 -0.01553 0.00832
Cu8 -0.00078 0.00017 -0.00134
Cu9 -0.00053 0.00084 0.00057
Cu10 0.00168 -0.00041 -0.00088
Cu11 -0.00034 0.00041 0.00071
Cu12 -0.00220 0.00014 0.01017
Cu13 -0.00011 0.00035 0.00016
Cu14 0.00242 0.00348 -0.00056
Cu15 -0.00039 0.00026 0.00009
Cu16 0.00033 -0.00010 0.00009
Cu17 0.00042 0.00329 -0.00042
Cu18 -0.00173 -0.00142 -0.00241
Cu19 0.00525 0.00358 -0.00756
Cu20 -0.00010 0.00078 0.00047
Ga1 0.00076 0.00012 0.00103
Ga2 0.00037 0.00018 0.00108
Sb1 -0.00086 0.00023 0.00142
Sb2 -0.00100 -0.00010 -0.00184
Sb3 0.00089 -0.00013 0.00014
Sb4 0.00066 0.00018 -0.00083
Sb5 -0.00005 -0.00090 0.00048
Sb6 -0.00029 -0.00020 0.00089
Sb7 0.00131 -0.00109 -0.00215
Sb8 -0.00038 -0.00002 -0.00077
Sb9 -0.00086 0.00041 -0.00029
Sb10 0.00124 -0.00068 -0.00052
Sb11 0.00005 0.00058 0.00173
Sb12 -0.00032 0.00071 0.00022
La1 0.00055 -0.00018 0.00022
La2 0.00053 -0.00079 0.00008
La3 -0.00009 -0.00108 0.00189
La4 0.00009 -0.00014 -0.00016

Si6 moved by -0.01500 -0.00001 0.00000
Si1 -0.00389 0.00398 0.00076
Si2 -0.08153 -0.02679 0.00546
Si3 -0.00034 -0.00016 -0.00065
Si4 -0.00018 -0.00382 -0.00284
Si5 -0.00286 0.01107 0.00691
Si6 0.12565 0.00234 0.00457
Si7 -0.00128 -0.00089 0.00101
Si8 -0.00028 -0.00051 0.00070
Si9 -0.00843 0.00177 -0.00318
Si10 -0.00302 0.00700 -0.00634
Cu1 -0.00089 0.00033 0.00058
Cu2 -0.00005 -0.00037 0.00058
Cu3 -0.00417 0.00102 0.00406
Cu4 0.00097 0.00027 0.00096
Cu5 0.00045 0.00015 -0.00035
Cu6 -0.00016 -0.00056 0.00004
Cu7 -0.01350 0.01402 -0.00943
Cu8 0.00000 -0.00013 -0.00141
Cu9 0.00072 -0.00109 -0.00105
Cu10 -0.00220 -0.00057 0.00026
Cu11 -0.00064 -0.00037 0.00029
Cu12 0.00248 0.00086 -0.01368
Cu13 -0.00029 0.00044 -0.00051
Cu14 -0.00142 -0.00313 0.00256
Cu15 -0.00012 0.00038 -0.00042
Cu16 -0.00001 0.00031 -0.00007
Cu17 -0.00035 -0.00474 -0.00063
Cu18 0.00266 0.00191 0.00191
Cu19 -0.00579 -0.00393 0.00757
Cu20 -0.00090 -0.00038 -0.00060
Ga1 0.00023 0.00061 0.00106
Ga2 0.00017 -0.00013 0.00069
Sb1 -0.00010 0.00046 0.00177
Sb2 -0.00041 -0.00064 -0.00059
Sb3 0.00024 0.00046 0.00035
Sb4 0.00228 0.00070 -0.00151
Sb5 0.00032 -0.00051 -0.00179
Sb6 -0.00084 -0.00024 0.00120
Sb7 -0.00182 0.00053 0.00427
Sb8 -0.00077 -0.00016 -0.00161
Sb9 0.00073 0.00008 0.00078
Sb10 -0.00036 0.00043 -0.00097
Sb11 0.00105 0.00038 -0.00329
Sb12 -0.00012 0.00089 0.00103
La1 -0.00029 0.00101 0.00051
La2 0.00014 -0.00044 -0.00005
La3 -0.00118 -0.00111 0.00085
La4 0.00010 -0.00071 0.00023

Si6 moved by -0.00509 0.01411 0.00001
Si1 -0.00440 0.01504 -0.00062
Si2 -0.00255 0.00205 -0.00048
Si3 -0.00028 -0.00009 -0.00060
Si4 0.00232 0.00413 0.00149
Si5 -0.00717 0.02617 0.01985
Si6 0.04006 -0.11773 -0.00106
Si7 0.00122 0.00232 -0.00058
Si8 -0.00038 -0.00098 0.00035
Si9 -0.00562 0.00008 -0.00094
Si10 -0.01003 0.02528 -0.01998
Cu1 -0.00087 0.00014 0.00101
Cu2 0.00055 -0.00031 0.00057
Cu3 -0.00104 0.00025 0.00225
Cu4 0.00115 0.00024 0.00074
Cu5 0.00050 0.00013 -0.00019
Cu6 -0.00016 -0.00036 -0.00013
Cu7 -0.01557 0.01731 -0.01398
Cu8 0.00065 -0.00003 -0.00114
Cu9 0.00180 -0.00214 0.00068
Cu10 -0.00133 -0.00055 -0.00089
Cu11 0.00002 0.00022 0.00000
Cu12 0.00033 -0.00062 -0.00162
Cu13 -0.00038 -0.00028 -0.00073
Cu14 0.00170 0.00042 -0.00023
Cu15 -0.00025 0.00038 -0.00019
Cu16 0.00011 0.00011 -0.00020
Cu17 0.00202 0.02563 0.01392
Cu18 -0.00149 0.00112 -0.00037
Cu19 0.00078 -0.00585 -0.00061
Cu20 0.00036 0.00119 0.00074
Ga1 0.00003 0.00031 0.00171
Ga2 0.00056 0.00073 0.00020
Sb1 0.00140 0.00238 -0.00178
Sb2 -0.00043 -0.00184 -0.00145
Sb3 0.00041 0.00021 0.00024
Sb4 0.00160 0.00120 -0.00158
Sb5 0.00008 -0.00129 -0.00061
Sb6 -0.00065 -0.00016 0.00093
Sb7 -0.00352 0.00044 0.00413
Sb8 -0.00054 0.00040 -0.00092
Sb9 0.00037 -0.00060 0.00032
Sb10 -0.00051 0.00346 -0.00096
Sb11 0.00028 0.00026 -0.00020
Sb12 -0.00012 0.00062 0.00058
La1 -0.00030 0.00185 0.00093
La2 0.00013 -0.00051 0.00035
La3 -0.00096 -0.00035 0.00125
La4 0.00013 -0.00036 -0.00021

Si6 moved by 0.00509 -0.01411 -0.00001
Si1 0.00445 -0.01384 -0.00093
Si2 0.00286 -0.00209 0.00035
Si3 -0.00083 -0.00001 -0.00088
Si4 -0.00364 -0.00606 -0.00102
Si5 0.00902 -0.02638 -0.02121
Si6 -0.04285 0.11736 0.00187
Si7 -0.00210 -0.00026 -0.00081
Si8 -0.00012 -0.00010 0.00068
Si9 0.00447 -0.00179 0.00148
Si10 0.00992 -0.02290 0.01934
Cu1 0.00007 -0.00005 0.00007
Cu2 -0.00065 0.00061 -0.00034
Cu3 0.00170 -0.00052 -0.00035
Cu4 0.00099 -0.00005 0.00112
Cu5 0.00045 0.00016 -0.00021
Cu6 -0.00028 0.00003 -0.00051
Cu7 0.01854 -0.01917 0.01335
Cu8 -0.00145 0.00009 -0.00161
Cu9 -0.00169 0.00183 -0.00108
Cu10 0.00078 -0.00042 0.00024
Cu11 -0.00099 -0.00014 0.00096
Cu12 0.00020 0.00167 -0.00183
Cu13 -0.00002 0.00106 0.00037
Cu14 -0.00064 -0.00008 0.00221
Cu15 -0.00026 0.00025 -0.00014
Cu16 0.00021 0.00008 0.00021
Cu17 -0.00154 -0.02508 -0.01397
Cu18 0.00214 -0.00076 -0.00026
Cu19 -0.00141 0.00542 0.00115
Cu20 -0.00133 -0.00077 -0.00086
Ga1 0.00095 0.00042 0.00039
Ga2 -0.00002 -0.00067 0.00158
Sb1 -0.00239 -0.00168 0.00496
Sb2 -0.00097 0.00111 -0.00099
Sb3 0.00075 0.00012 0.00026
Sb4 0.00134 -0.00032 -0.00076
Sb5 0.00019 -0.00011 -0.00072
Sb6 -0.00048 -0.00028 0.00116
Sb7 0.00303 -0.00102 -0.00200
Sb8 -0.00062 -0.00058 -0.00143
Sb9 -0.00051 0.00107 0.00020
Sb10 0.00137 -0.00373 -0.00054
Sb11 0.00085 0.00069 -0.00134
Sb12 -0.00033 0.00097 0.00067
La1 0.00057 -0.00105 -0.00023
La2 0.00054 -0.00071 -0.00033
La3 -0.00030 -0.00182 0.00147
La4 0.00006 -0.00050 0.00026

Si6 moved by -0.00106 -0.00039 0.01496
Si1 -0.00233 -0.00008 -0.00385
Si2 -0.01139 -0.00422 0.00055
Si3 -0.00049 -0.00030 -0.00095
Si4 0.00270 0.00090 0.00110
Si5 -0.00843 0.02306 0.01571
Si6 0.00212 -0.00019 -0.14451
Si7 0.00105 0.00161 -0.00011
Si8 -0.00047 -0.00017 0.00063
Si9 0.00289 -0.00030 0.00117
Si10 0.00690 -0.02185 0.01578
Cu1 -0.00075 0.00106 0.00102
Cu2 -0.00003 0.00023 0.00025
Cu3 -0.00040 0.00124 0.00289
Cu4 0.00103 0.00025 0.00100
Cu5 0.00041 0.00017 -0.00029
Cu6 -0.00008 -0.00042 -0.00023
Cu7 0.00731 -0.00740 0.00142
Cu8 -0.00093 -0.00052 -0.00064
Cu9 -0.00020 0.00001 0.00004
Cu10 -0.00247 -0.00149 0.00277
Cu11 0.00018 -0.00093 0.00110
Cu12 0.00950 0.00383 0.05382
Cu13 0.00003 0.00032 -0.00027
Cu14 -0.00040 -0.00174 0.00168
Cu15 -0.00014 0.00028 -0.00022
Cu16 0.00007 0.00029 0.00005
Cu17 -0.00045 0.00855 0.00226
Cu18 0.00482 0.00239 0.00286
Cu19 -0.00889 -0.00373 0.02615
Cu20 -0.00119 0.00062 0.00016
Ga1 0.00079 0.00064 0.00078
Ga2 0.00078 0.00002 0.00082
Sb1 -0.00253 -0.00461 0.00394
Sb2 -0.00068 -0.00057 -0.00169
Sb3 0.00032 0.00011 -0.00023
Sb4 0.00188 0.00033 0.00032
Sb5 0.00263 0.00038 0.00336
Sb6 -0.00050 -0.00023 0.00067
Sb7 -0.00423 0.00209 0.00318
Sb8 -0.00135 0.00008 -0.00235
Sb9 -0.00002 0.00034 -0.00053
Sb10 0.00148 -0.00004 0.00101
Sb11 0.00317 0.00120 0.00408
Sb12 0.00026 0.00098 0.00010
La1 -0.00048 -0.00016 0.00260
La2 0.00004 -0.00062 0.00032
La3 -0.00166 -0.00108 0.00126
La4 0.00015 -0.00033 0.00103

Si6 moved by 0.00106 0.00039 -0.01496
Si1 0.00226 0.00124 0.00241
Si2 0.01152 0.00409 -0.00093
Si3 -0.00061 0.00020 -0.00053
Si4 -0.00391 -0.00280 -0.00065
Si5 0.00982 -0.02235 -0.01574
Si6 -0.00520 -0.00014 0.14338
Si7 -0.00190 0.00047 -0.00128
Si8 -0.00005 -0.00091 0.00037
Si9 -0.00397 -0.00138 -0.00062
Si10 -0.00674 0.02321 -0.01513
Cu1 -0.00004 -0.00102 0.00002
Cu2 -0.00006 0.00005 -0.00003
Cu3 0.00102 -0.00154 -0.00101
Cu4 0.00111 -0.00006 0.00086
Cu5 0.00053 0.00013 -0.00012
Cu6 -0.00036 0.00008 -0.00040
Cu7 -0.00554 0.00660 -0.00314
Cu8 0.00014 0.00060 -0.00212
Cu9 0.00038 -0.00030 -0.00048
Cu10 0.00190 0.00050 -0.00341
Cu11 -0.00116 0.00105 -0.00018
Cu12 -0.00831 -0.00254 -0.05293
Cu13 -0.00044 0.00047 -0.00011
Cu14 0.00146 0.00211 0.00032
Cu15 -0.00038 0.00036 -0.00011
Cu16 0.00025 -0.00009 -0.00003
Cu17 0.00069 -0.00967 -0.00341
Cu18 -0.00398 -0.00198 -0.00344
Cu19 0.00934 0.00371 -0.02818
Cu20 0.00020 -0.00019 -0.00029
Ga1 0.00020 0.00008 0.00131
Ga2 -0.00024 0.00006 0.00095
Sb1 0.00156 0.00522 -0.00079
Sb2 -0.00072 -0.00017 -0.00078
Sb3 0.00083 0.00021 0.00075
Sb4 0.00109 0.00056 -0.00264
Sb5 -0.00241 -0.00181 -0.00476
Sb6 -0.00063 -0.00020 0.00140
Sb7 0.00371 -0.00260 -0.00110
Sb8 0.00022 -0.00025 -0.00008
Sb9 -0.00011 0.00014 0.00104
Sb10 -0.00061 -0.00021 -0.00255
Sb11 -0.00192 -0.00023 -0.00547
Sb12 -0.00069 0.00062 0.00115
La1 0.00073 0.00095 -0.00182
La2 0.00064 -0.00060 -0.00028
La3 0.00034 -0.00109 0.00155
La4 0.00004 -0.00052 -0.00095

Si7 moved by 0.01500 0.00001 0.00000
Si1 0.07698 0.02453 -0.00240
Si2 0.00433 -0.00493 0.00166
Si3 -0.00044 0.00001 -0.00075
Si4 0.00403 -0.01025 0.00761
Si5 -0.00026 0.00305 -0.00099
Si6 0.00037 0.00225 0.00126
Si7 -0.13381 -0.00794 0.01623
Si8 -0.00025 -0.00078 0.00029
Si9 0.00160 -0.00339 -0.00495
Si10 0.00539 -0.00236 -0.00245
Cu1 -0.00021 -0.00026 0.00079
Cu2 -0.00003 0.00053 0.00008
Cu3 0.00017 0.00079 -0.00043
Cu4 0.00108 -0.00013 0.00095
Cu5 0.00068 0.00020 -0.00044
Cu6 -0.00033 0.00010 -0.00033
Cu7 0.00093 0.00023 -0.00102
Cu8 0.01357 -0.01514 -0.01007
Cu9 0.00204 -0.00175 0.00269
Cu10 -0.00036 -0.00006 -0.00014
Cu11 -0.00076 0.00023 0.00030
Cu12 0.00145 0.00144 -0.00276
Cu13 -0.00030 0.00012 -0.00009
Cu14 0.00433 0.00353 0.00970
Cu15 -0.00029 0.00034 -0.00026
Cu16 0.00012 -0.00008 0.00030
Cu17 0.01161 0.00239 -0.00533
Cu18 0.00057 0.00431 -0.00110
Cu19 0.00074 0.00253 0.00184
Cu20 0.00154 0.00116 -0.01249
Ga1 0.00050 0.00048 0.00109
Ga2 0.00041 -0.00007 0.00102
Sb1 -0.00052 0.00088 0.00271
Sb2 -0.00091 -0.00076 -0.00173
Sb3 0.00114 0.00019 0.00068
Sb4 0.00228 -0.00002 -0.00439
Sb5 0.00050 -0.00112 -0.00152
Sb6 -0.00022 -0.00019 0.00150
Sb7 0.00029 -0.00115 0.00376
Sb8 -0.00009 0.00072 -0.00156
Sb9 -0.00026 0.00046 0.00027
Sb10 0.00103 -0.00049 -0.00204
Sb11 0.00205 0.00199 -0.00136
Sb12 -0.00034 0.00063 0.00093
La1 -0.00008 0.00022 0.00070
La2 0.00037 -0.00081 -0.00005
La3 -0.00071 -0.00153 0.00236
La4 0.00006 -0.00008 -0.00006

Si7 moved by -0.01500 -0.00001 0.00000
Si1 -0.07237 -0.02137 0.00073
Si2 -0.00446 0.00475 -0.00187
Si3 -0.00068 -0.00011 -0.00073
Si4 -0.00499 0.00839 -0.00712
Si5 0.00132 -0.00138 0.00131
Si6 -0.00133 -0.00189 -0.00193
Si7 0.12937 0.00723 -0.01789
Si8 -0.00025 -0.00031 0.00073
Si9 -0.00279 0.00183 0.00558
Si10 -0.00487 0.00280 0.00347
Cu1 -0.00060 0.00038 0.00032
Cu2 -0.00006 -0.00024 0.00017
Cu3 0.00048 -0.00112 0.00228
Cu4 0.00105 0.00031 0.00091
Cu5 0.00026 0.00009 0.00005
Cu6 -0.00012 -0.00044 -0.00029
Cu7 0.00068 -0.00092 -0.00056
Cu8 -0.01493 0.01600 0.00776
Cu9 -0.00179 0.00148 -0.00321
Cu10 -0.00021 -0.00093 -0.00049
Cu11 -0.00022 -0.00018 0.00069
Cu12 -0.00087 -0.00037 -0.00039
Cu13 -0.00009 0.00068 -0.00026
Cu14 -0.00320 -0.00319 -0.00794
Cu15 -0.00022 0.00030 -0.00007
Cu16 0.00020 0.00028 -0.00028
Cu17 -0.01248 -0.00411 0.00474
Cu18 0.00027 -0.00370 0.00043
Cu19 -0.00122 -0.00290 -0.00168
Cu20 -0.00233 -0.00069 0.01229
Ga1 0.00048 0.00025 0.00101
Ga2 0.00014 0.00012 0.00075
Sb1 -0.00049 -0.00023 0.00049
Sb2 -0.00048 0.00001 -0.00068
Sb3 0.00000 0.00014 -0.00021
Sb4 0.00069 0.00092 0.00205
Sb5 -0.00025 -0.00029 0.00024
Sb6 -0.00090 -0.00025 0.00058
Sb7 -0.00080 0.00060 -0.00161
Sb8 -0.00106 -0.00088 -0.00083
Sb9 0.00012 0.00002 0.00025
Sb10 -0.00021 0.00023 0.00052
Sb11 -0.00092 -0.00102 -0.00022
Sb12 -0.00011 0.00096 0.00034
La1 0.00036 0.00059 -0.00001
La2 0.00031 -0.00041 0.00007
La3 -0.00055 -0.00065 0.00039
La4 0.00012 -0.00078 0.00013

Si7 moved by -0.00509 0.01411 0.00001
Si1 -0.00339 0.00289 -0.00078
Si2 -0.00632 0.01859 -0.00022
Si3 -0.00069 0.00003 -0.00037
Si4 -0.00747 0.01961 -0.02058
Si5 0.00278 0.00512 -0.00163
Si6 0.00106 0.00144 -0.00014
Si7 0.03819 -0.10750 0.00396
Si8 -0.00016 -0.00054 0.00030
Si9 -0.00703 0.01617 0.01851
Si10 -0.00426 0.00135 0.00209
Cu1 -0.00012 0.00025 0.00028
Cu2 0.00023 0.00000 -0.00034
Cu3 0.00189 -0.00214 0.00042
Cu4 0.00101 0.00013 0.00075
Cu5 0.00046 0.00018 -0.00021
Cu6 -0.00018 -0.00012 -0.00047
Cu7 0.00238 0.00094 -0.00117
Cu8 -0.01876 0.01905 0.01089
Cu9 -0.00007 0.00038 0.00001
Cu10 0.00037 -0.00167 -0.00020
Cu11 -0.00094 0.00024 0.00069
Cu12 0.00073 0.00181 -0.00208
Cu13 -0.00018 -0.00001 0.00036
Cu14 0.00174 -0.00598 0.00157
Cu15 -0.00024 0.00032 -0.00029
Cu16 0.00018 0.00010 0.00011
Cu17 -0.00145 -0.00075 -0.00057
Cu18 0.00179 0.02652 -0.01379
Cu19 0.00014 -0.00072 -0.00017
Cu20 -0.00071 0.00034 -0.00039
Ga1 0.00038 0.00041 0.00119
Ga2 0.00042 -0.00015 0.00078
Sb1 0.00144 0.00178 0.00387
Sb2 -0.00061 -0.00026 -0.00130
Sb3 0.00080 -0.00036 0.00016
Sb4 0.00155 0.00052 0.00254
Sb5 -0.00070 0.00235 -0.00029
Sb6 -0.00064 -0.00037 0.00098
Sb7 -0.00296 -0.00052 -0.00128
Sb8 -0.00065 -0.00060 -0.00123
Sb9 -0.00026 0.00061 0.00027
Sb10 0.00033 -0.00046 -0.00098
Sb11 0.00071 0.00021 -0.00343
Sb12 -0.00028 0.00101 0.00077
La1 0.00007 0.00049 0.00039
La2 0.00040 -0.00073 -0.00038
La3 -0.00101 0.00060 0.00096
La4 0.00003 -0.00057 0.00047

Si7 moved by 0.00509 -0.01411 -0.00001
Si1 0.00295 -0.00191 -0.00063
Si2 0.00609 -0.01886 -0.00008
Si3 -0.00042 -0.00014 -0.00111
Si4 0.00547 -0.01990 0.01962
Si5 -0.00161 -0.00339 0.00192
Si6 -0.00200 -0.00104 -0.00050
Si7 -0.03700 0.11044 -0.00439
Si8 -0.00035 -0.00055 0.00072
Si9 0.00635 -0.01952 -0.01931
Si10 0.00480 -0.00089 -0.00110
Cu1 -0.00069 -0.00014 0.00082
Cu2 -0.00031 0.00028 0.00057
Cu3 -0.00119 0.00187 0.00155
Cu4 0.00112 0.00006 0.00110
Cu5 0.00048 0.00011 -0.00019
Cu6 -0.00026 -0.00023 -0.00016
Cu7 -0.00075 -0.00165 -0.00039
Cu8 0.01660 -0.01782 -0.01276
Cu9 0.00025 -0.00066 -0.00047
Cu10 -0.00093 0.00069 -0.00042
Cu11 -0.00001 -0.00018 0.00031
Cu12 -0.00018 -0.00075 -0.00105
Cu13 -0.00021 0.00082 -0.00072
Cu14 -0.00061 0.00637 0.00075
Cu15 -0.00027 0.00031 -0.00004
Cu16 0.00014 0.00012 -0.00009
Cu17 0.00191 -0.00041 -0.00054
Cu18 -0.00128 -0.02809 0.01421
Cu19 -0.00065 0.00033 0.00032
Cu20 -0.00028 0.00008 0.00010
Ga1 0.00061 0.00032 0.00091
Ga2 0.00013 0.00021 0.00099
Sb1 -0.00242 -0.00114 -0.00074
Sb2 -0.00079 -0.00048 -0.00112
Sb3 0.00033 0.00068 0.00036
Sb4 0.00139 0.00037 -0.00484
Sb5 0.00093 -0.00378 -0.00101
Sb6 -0.00049 -0.00006 0.00110
Sb7 0.00247 -0.00001 0.00331
Sb8 -0.00050 0.00043 -0.00116
Sb9 0.00013 -0.00012 0.00026
Sb10 0.00049 0.00019 -0.00057
Sb11 0.00043 0.00072 0.00190
Sb12 -0.00017 0.00058 0.00049
La1 0.00018 0.00031 0.00033
La2 0.00028 -0.00050 0.00041
La3 -0.00028 -0.00278 0.00178
La4 0.00016 -0.00029 -0.00042

Si7 moved by -0.00106 -0.00039 0.01496
Si1 -0.00886 -0.00245 0.00196
Si2 0.00152 0.00010 -0.00616
Si3 -0.00037 0.00023 -0.00062
Si4 0.00757 -0.02084 0.01512
Si5 -0.00104 -0.00156 0.00188
Si6 -0.00232 -0.00051 0.00001
Si7 0.02731 0.01570 -0.12073
Si8 -0.00013 -0.00070 0.00063
Si9 -0.00582 0.01787 0.01398
Si10 -0.00290 0.00101 0.00234
Cu1 -0.00026 -0.00012 0.00084
Cu2 0.00027 0.00031 -0.00006
Cu3 0.00052 -0.00038 0.00214
Cu4 0.00120 0.00032 0.00063
Cu5 0.00039 0.00012 -0.00025
Cu6 -0.00016 -0.00015 -0.00024
Cu7 0.00180 0.00046 -0.00008
Cu8 -0.00889 0.00758 0.00100
Cu9 0.00048 -0.00110 0.00040
Cu10 -0.00039 -0.00046 -0.00033
Cu11 -0.00127 -0.00007 0.00007
Cu12 0.00029 -0.00026 -0.00121
Cu13 -0.00015 0.00045 -0.00040
Cu14 0.00722 0.00307 0.02475
Cu15 -0.00014 0.00034 -0.00012
Cu16 0.00016 0.00004 -0.00025
Cu17 -0.00798 -0.00417 0.00260
Cu18 -0.00024 -0.01245 0.00301
Cu19 0.00009 0.00104 0.00068
Cu20 -0.00789 -0.00242 0.03532
Ga1 0.00036 -0.00008 0.00132
Ga2 -0.00013 0.00015 0.00087
Sb1 0.00265 0.00349 0.00309
Sb2 -0.00057 -0.00067 -0.00151
Sb3 0.00073 0.00045 -0.00040
Sb4 -0.00110 0.00192 0.00393
Sb5 -0.00113 -0.00091 0.00054
Sb6 -0.00114 -0.00050 0.00091
Sb7 0.00395 -0.00124 0.00324
Sb8 -0.00077 0.00039 -0.00005
Sb9 0.00003 0.00018 0.00040
Sb10 -0.00080 -0.00097 0.00355
Sb11 -0.00099 -0.00210 0.00280
Sb12 -0.00028 0.00082 0.00021
La1 0.00017 0.00072 0.00141
La2 0.00028 -0.00063 -0.00016
La3 -0.00124 -0.00167 0.00303
La4 -0.00003 -0.00037 -0.00009

Si7 moved by 0.00106 0.00039 -0.01496
Si1 0.00845 0.00346 -0.00331
Si2 -0.00163 -0.00032 0.00595
Si3 -0.00074 -0.00032 -0.00087
Si4 -0.00925 0.01987 -0.01497
Si5 0.00213 0.00325 -0.00159
Si6 0.00134 0.00087 -0.00063
Si7 -0.02568 -0.01275 0.11915
Si8 -0.00038 -0.00039 0.00036
Si9 0.00495 -0.02049 -0.01373
Si10 0.00336 -0.00057 -0.00135
Cu1 -0.00057 0.00022 0.00028
Cu2 -0.00036 -0.00002 0.00028
Cu3 0.00014 0.00010 -0.00024
Cu4 0.00092 -0.00012 0.00123
Cu5 0.00055 0.00017 -0.00014
Cu6 -0.00029 -0.00020 -0.00038
Cu7 -0.00018 -0.00120 -0.00150
Cu8 0.00790 -0.00733 -0.00387
Cu9 -0.00026 0.00084 -0.00089
Cu10 -0.00019 -0.00052 -0.00031
Cu11 0.00028 0.00012 0.00093
Cu12 0.00029 0.00131 -0.00193
Cu13 -0.00023 0.00035 0.00002
Cu14 -0.00698 -0.00302 -0.02464
Cu15 -0.00037 0.00030 -0.00020
Cu16 0.00016 0.00017 0.00027
Cu17 0.00812 0.00290 -0.00371
Cu18 0.00094 0.01253 -0.00372
Cu19 -0.00060 -0.00144 -0.00052
Cu20 0.00622 0.00259 -0.03249
Ga1 0.00062 0.00081 0.00078
Ga2 0.00067 -0.00010 0.00089
Sb1 -0.00361 -0.00281 0.00006
Sb2 -0.00082 -0.00008 -0.00091
Sb3 0.00039 -0.00011 0.00090
Sb4 0.00400 -0.00097 -0.00619
Sb5 0.00133 -0.00053 -0.00189
Sb6 0.00001 0.00006 0.00116
Sb7 -0.00443 0.00066 -0.00116
Sb8 -0.00035 -0.00054 -0.00233
Sb9 -0.00015 0.00030 0.00014
Sb10 0.00169 0.00072 -0.00523
Sb11 0.00211 0.00297 -0.00425
Sb12 -0.00015 0.00078 0.00106
La1 0.00010 0.00010 -0.00056
La2 0.00039 -0.00060 0.00017
La3 -0.00006 -0.00051 -0.00025
La4 0.00022 -0.00048 0.00014

Si8 moved by 0.01500 0.00001 0.00000
Si1 -0.00019 0.00075 -0.00060
Si2 -0.00006 -0.00018 -0.00004
Si3 0.00050 -0.00576 0.00086
Si4 -0.00038 -0.00106 0.00019
Si5 0.00040 0.00073 0.00023
Si6 -0.00045 0.00006 -0.00052
Si7 -0.00045 0.00113 -0.00058
Si8 -0.08410 0.01718 0.03030
Si9 -0.00025 -0.00058 -0.00009
Si10 0.00004 0.00009 0.00065
Cu1 -0.00003 0.00025 0.00056
Cu2 0.00067 0.00052 0.00050
Cu3 0.00027 -0.00004 0.00108
Cu4 0.00138 0.00296 0.00126
Cu5 0.00404 0.00212 -0.00078
Cu6 0.00057 0.00089 0.00006
Cu7 0.00086 -0.00043 -0.00075
Cu8 -0.00037 -0.00006 -0.00141
Cu9 -0.00002 -0.00015 -0.00049
Cu10 -0.00054 -0.00059 -0.00024
Cu11 -0.00031 0.00013 0.00069
Cu12 0.00038 0.00036 -0.00148
Cu13 -0.00003 0.00004 0.00059
Cu14 0.00058 0.00010 0.00116
Cu15 0.02338 -0.01906 -0.00732
Cu16 0.00279 0.00132 -0.01006
Cu17 0.00011 -0.00054 -0.00049
Cu18 0.00028 0.00032 -0.00019
Cu19 -0.00009 -0.00023 0.00028
Cu20 -0.00044 0.00033 -0.00001
Ga1 0.00028 0.00040 0.00134
Ga2 0.00036 -0.00014 0.00183
Sb1 -0.00034 -0.00061 0.00189
Sb2 -0.00067 -0.00007 -0.00086
Sb3 0.00185 0.00316 -0.00247
Sb4 0.00124 0.00008 -0.00147
Sb5 0.00059 -0.00013 -0.00074
Sb6 0.00100 0.00129 0.00090
Sb7 -0.00041 0.00029 0.00098
Sb8 -0.00066 -0.00073 -0.00042
Sb9 0.00211 -0.00207 -0.00574
Sb10 0.00100 -0.00045 -0.00006
Sb11 0.00153 0.00024 -0.00095
Sb12 0.03776 0.00891 -0.01095
La1 0.00181 -0.00065 0.00036
La2 -0.00053 0.00045 0.00237
La3 0.00069 -0.00595 -0.00508
La4 0.00387 -0.00458 0.00569

Si8 moved by -0.01500 -0.00001 0.00000
Si1 0.00018 0.00042 -0.00084
Si2 -0.00008 -0.00005 -0.00013
Si3 -0.00160 0.00570 -0.00233
Si4 -0.00084 -0.00087 0.00027
Si5 0.00068 0.00095 0.00009
Si6 -0.00050 0.00031 -0.00010
Si7 -0.00044 0.00093 -0.00083
Si8 0.08155 -0.02064 -0.02883
Si9 -0.00084 -0.00108 0.00064
Si10 0.00047 0.00037 0.00035
Cu1 -0.00079 -0.00013 0.00055
Cu2 -0.00075 -0.00022 -0.00025
Cu3 0.00036 -0.00025 0.00080
Cu4 0.00077 -0.00273 0.00057
Cu5 -0.00308 -0.00158 0.00033
Cu6 -0.00101 -0.00121 -0.00066
Cu7 0.00076 -0.00030 -0.00081
Cu8 -0.00042 0.00014 -0.00136
Cu9 0.00022 -0.00013 0.00005
Cu10 -0.00002 -0.00039 -0.00040
Cu11 -0.00064 -0.00008 0.00031
Cu12 0.00019 0.00071 -0.00166
Cu13 -0.00037 0.00075 -0.00094
Cu14 0.00050 0.00027 0.00083
Cu15 -0.02488 0.02097 0.00752
Cu16 -0.00236 -0.00110 0.00981
Cu17 0.00006 -0.00072 -0.00050
Cu18 0.00048 0.00007 -0.00041
Cu19 -0.00043 -0.00015 -0.00011
Cu20 -0.00053 0.00009 -0.00010
Ga1 0.00069 0.00032 0.00077
Ga2 0.00016 0.00019 -0.00010
Sb1 -0.00065 0.00127 0.00132
Sb2 -0.00071 -0.00067 -0.00160
Sb3 -0.00068 -0.00279 0.00296
Sb4 0.00173 0.00081 -0.00085
Sb5 -0.00034 -0.00129 -0.00058
Sb6 -0.00208 -0.00172 0.00115
Sb7 -0.00007 -0.00085 0.00112
Sb8 -0.00049 0.00055 -0.00196
Sb9 -0.00222 0.00255 0.00627
Sb10 -0.00018 0.00019 -0.00147
Sb11 -0.00039 0.00075 -0.00056
Sb12 -0.03559 -0.00639 0.01129
La1 -0.00162 0.00138 0.00040
La2 0.00118 -0.00167 -0.00233
La3 -0.00199 0.00372 0.00773
La4 -0.00340 0.00359 -0.00541

Si8 moved by -0.00509 0.01411 0.00001
Si1 0.00021 0.00083 -0.00098
Si2 0.00016 -0.00018 0.00022
Si3 -0.00574 0.01629 -0.00134
Si4 -0.00089 -0.00079 0.00035
Si5 0.00064 0.00098 0.00027
Si6 -0.00052 -0.00022 0.00010
Si7 -0.00067 0.00092 -0.00092
Si8 0.04692 -0.12499 0.00117
Si9 -0.00049 -0.00075 0.00010
Si10 0.00023 0.00043 0.00023
Cu1 -0.00049 -0.00001 0.00039
Cu2 -0.00037 0.00047 0.00000
Cu3 0.00026 -0.00025 0.00092
Cu4 0.00232 -0.00084 0.00073
Cu5 0.00285 0.04051 -0.00944
Cu6 0.00035 -0.00121 -0.00051
Cu7 0.00066 -0.00030 -0.00079
Cu8 -0.00037 0.00003 -0.00134
Cu9 0.00013 -0.00001 -0.00010
Cu10 -0.00027 -0.00029 -0.00010
Cu11 -0.00039 0.00005 0.00058
Cu12 0.00005 0.00061 -0.00158
Cu13 -0.00025 0.00103 -0.00010
Cu14 0.00055 0.00011 0.00097
Cu15 -0.03099 0.03282 0.01106
Cu16 0.00072 -0.00208 -0.00009
Cu17 0.00019 -0.00051 -0.00047
Cu18 0.00034 0.00021 -0.00025
Cu19 -0.00037 -0.00031 0.00002
Cu20 -0.00057 0.00018 -0.00014
Ga1 0.00038 0.00063 0.00113
Ga2 0.00037 0.00008 0.00087
Sb1 -0.00126 0.00220 0.00116
Sb2 -0.00090 -0.00082 -0.00109
Sb3 0.00073 0.00211 -0.00298
Sb4 0.00188 0.00075 -0.00137
Sb5 0.00012 -0.00034 -0.00027
Sb6 0.00122 -0.00047 0.00160
Sb7 -0.00002 -0.00053 0.00123
Sb8 -0.00064 0.00059 -0.00137
Sb9 -0.00079 0.00063 0.00336
Sb10 0.00063 -0.00020 -0.00108
Sb11 0.00086 -0.00062 -0.00133
Sb12 -0.00613 0.00398 0.00194
La1 -0.00084 0.01323 -0.01145
La2 0.00402 0.00790 0.00512
La3 -0.00627 0.00556 0.01016
La4 -0.00753 0.00257 -0.00455

Si8 moved by 0.00509 -0.01411 -0.00001
Si1 -0.00023 0.00033 -0.00046
Si2 -0.00030 -0.00004 -0.00039
Si3 0.00465 -0.01637 -0.00014
Si4 -0.00034 -0.00114 0.00012
Si5 0.00045 0.00070 0.00002
Si6 -0.00043 0.00060 -0.00072
Si7 -0.00022 0.00114 -0.00051
Si8 -0.04503 0.12465 -0.00104
Si9 -0.00060 -0.00092 0.00046
Si10 0.00028 0.00003 0.00077
Cu1 -0.00033 0.00013 0.00073
Cu2 0.00030 -0.00018 0.00026
Cu3 0.00038 -0.00004 0.00097
Cu4 -0.00018 0.00106 0.00110
Cu5 -0.00240 -0.04314 0.00996
Cu6 -0.00079 0.00085 -0.00009
Cu7 0.00097 -0.00043 -0.00078
Cu8 -0.00042 0.00004 -0.00141
Cu9 0.00007 -0.00028 -0.00035
Cu10 -0.00030 -0.00069 -0.00054
Cu11 -0.00057 0.00000 0.00042
Cu12 0.00053 0.00046 -0.00155
Cu13 -0.00015 -0.00023 -0.00027
Cu14 0.00053 0.00026 0.00102
Cu15 0.02819 -0.03030 -0.01046
Cu16 -0.00034 0.00230 -0.00048
Cu17 -0.00001 -0.00074 -0.00052
Cu18 0.00041 0.00018 -0.00034
Cu19 -0.00015 -0.00008 0.00015
Cu20 -0.00041 0.00023 0.00002
Ga1 0.00060 0.00009 0.00098
Ga2 0.00017 -0.00003 0.00087
Sb1 0.00026 -0.00153 0.00204
Sb2 -0.00048 0.00009 -0.00135
Sb3 0.00039 -0.00180 0.00348
Sb4 0.00109 0.00014 -0.00097
Sb5 0.00013 -0.00109 -0.00104
Sb6 -0.00231 0.00003 0.00047
Sb7 -0.00048 -0.00003 0.00088
Sb8 -0.00050 -0.00076 -0.00102
Sb9 0.00067 -0.00015 -0.00281
Sb10 0.00020 -0.00007 -0.00045
Sb11 0.00029 0.00159 -0.00021
Sb12 0.00540 -0.00245 -0.00060
La1 0.00110 -0.01213 0.01171
La2 -0.00323 -0.00889 -0.00488
La3 0.00518 -0.00794 -0.00781
La4 0.00798 -0.00349 0.00477

Si8 moved by -0.00106 -0.00039 0.01496
Si1 -0.00011 0.00078 -0.00125
Si2 -0.00013 0.00008 0.00008
Si3 0.00027 -0.00035 -0.00064
Si4 -0.00069 -0.00113 -0.00003
Si5 0.00061 0.00097 0.00038
Si6 -0.00066 -0.00003 -0.00019
Si7 -0.00066 0.00073 -0.00060
Si8 0.03475 0.01321 -0.12664
Si9 -0.00037 -0.00061 0.00020
Si10 0.00025 0.00016 0.00083
Cu1 -0.00037 0.00023 0.00079
Cu2 -0.00026 -0.00022 0.00120
Cu3 0.00024 -0.00010 0.00090
Cu4 0.00057 -0.00093 0.00122
Cu5 -0.00242 -0.01425 0.00102
Cu6 0.00012 -0.00015 -0.00002
Cu7 0.00094 -0.00044 -0.00118
Cu8 -0.00074 -0.00012 -0.00147
Cu9 -0.00016 0.00006 -0.00028
Cu10 -0.00009 -0.00033 0.00022
Cu11 -0.00053 0.00001 0.00089
Cu12 -0.00014 0.00039 -0.00124
Cu13 0.00058 0.00115 -0.00237
Cu14 0.00075 0.00020 0.00098
Cu15 -0.01253 0.00974 0.00066
Cu16 -0.00791 -0.00194 0.06701
Cu17 0.00028 -0.00053 -0.00062
Cu18 0.00038 0.00021 -0.00074
Cu19 -0.00041 -0.00042 0.00068
Cu20 -0.00023 0.00027 -0.00005
Ga1 0.00049 0.00027 0.00167
Ga2 0.00185 0.00082 0.00739
Sb1 -0.00076 0.00007 0.00535
Sb2 0.00006 0.00019 -0.00131
Sb3 -0.00054 -0.00359 0.00550
Sb4 0.00154 0.00003 -0.00029
Sb5 0.00053 -0.00142 -0.00118
Sb6 -0.00140 0.00045 0.00109
Sb7 -0.00012 0.00020 0.00231
Sb8 -0.00059 -0.00030 -0.00122
Sb9 -0.00368 0.00180 0.00513
Sb10 0.00020 0.00062 -0.00069
Sb11 0.00244 0.00152 0.00276
Sb12 -0.01755 -0.00497 0.00599
La1 0.00145 -0.00878 0.01171
La2 0.00275 0.00410 0.00226
La3 -0.00304 0.00456 0.01172
La4 0.00506 -0.00218 0.00204

Si8 moved by 0.00106 0.00039 -0.01496
Si1 0.00010 0.00039 -0.00018
Si2 -0.00001 -0.00032 -0.00026
Si3 -0.00140 0.00025 -0.00084
Si4 -0.00055 -0.00080 0.00050
Si5 0.00048 0.00072 -0.00008
Si6 -0.00029 0.00041 -0.00042
Si7 -0.00024 0.00133 -0.00082
Si8 -0.03494 -0.01437 0.12410
Si9 -0.00073 -0.00105 0.00033
Si10 0.00027 0.00030 0.00016
Cu1 -0.00043 -0.00011 0.00033
Cu2 0.00017 0.00051 -0.00095
Cu3 0.00040 -0.00019 0.00098
Cu4 0.00156 0.00109 0.00063
Cu5 0.00333 0.01456 -0.00167
Cu6 -0.00057 -0.00019 -0.00062
Cu7 0.00069 -0.00029 -0.00038
Cu8 -0.00005 0.00019 -0.00128
Cu9 0.00036 -0.00034 -0.00017
Cu10 -0.00048 -0.00065 -0.00087
Cu11 -0.00042 0.00005 0.00013
Cu12 0.00071 0.00068 -0.00190
Cu13 -0.00100 -0.00035 0.00207
Cu14 0.00034 0.00017 0.00101
Cu15 0.01200 -0.00911 -0.00120
Cu16 0.00737 0.00187 -0.06207
Cu17 -0.00010 -0.00073 -0.00037
Cu18 0.00037 0.00018 0.00015
Cu19 -0.00011 0.00003 -0.00052
Cu20 -0.00075 0.00014 -0.00007
Ga1 0.00047 0.00044 0.00043
Ga2 -0.00128 -0.00074 -0.00550
Sb1 -0.00024 0.00060 -0.00219
Sb2 -0.00144 -0.00090 -0.00115
Sb3 0.00167 0.00390 -0.00498
Sb4 0.00142 0.00084 -0.00202
Sb5 -0.00030 -0.00002 -0.00010
Sb6 0.00030 -0.00088 0.00101
Sb7 -0.00038 -0.00077 -0.00021
Sb8 -0.00054 0.00011 -0.00116
Sb9 0.00353 -0.00130 -0.00456
Sb10 0.00063 -0.00089 -0.00079
Sb11 -0.00131 -0.00055 -0.00428
Sb12 0.01743 0.00671 -0.00475
La1 -0.00133 0.01026 -0.01157
La2 -0.00203 -0.00521 -0.00229
La3 0.00207 -0.00724 -0.00953
La4 -0.00475 0.00125 -0.00203

Si9 moved by 0.01500 0.00001 0.00000
Si1 -0.00035 0.00291 0.00266
Si2 0.00399 -0.00606 0.00768
Si3 -0.00025 -0.00008 -0.00061
Si4 0.00293 -0.00353 -0.00131
Si5 0.00264 0.00312 -0.00168
Si6 0.00742 -0.00235 0.00360
Si7 0.00186 -0.00528 -0.00618
Si8 0.00004 -0.00038 0.00071
Si9 -0.13050 -0.00092 -0.00832
Si10 0.07045 0.02280 -0.00224
Cu1 -0.00005 0.00046 0.00102
Cu2 0.00024 -0.00016 -0.00017
Cu3 0.00131 0.00456 0.00106
Cu4 0.00110 0.00012 0.00095
Cu5 0.00048 0.00012 -0.00017
Cu6 -0.00003 -0.00024 -0.00043
Cu7 0.00215 0.00214 -0.00198
Cu8 -0.00107 0.00084 -0.00039
Cu9 -0.00020 0.00022 -0.00011
Cu10 -0.00001 0.00003 -0.00040
Cu11 0.00182 0.00033 0.00007
Cu12 0.00026 0.00081 -0.00228
Cu13 -0.00038 0.00046 0.00031
Cu14 0.02014 -0.02130 0.01230
Cu15 -0.00023 0.00042 -0.00017
Cu16 0.00023 0.00026 0.00002
Cu17 0.00357 -0.00156 -0.00312
Cu18 0.00408 0.00310 -0.00490
Cu19 0.00880 0.00202 0.00392
Cu20 -0.00028 -0.00028 -0.00052
Ga1 0.00052 0.00021 0.00070
Ga2 0.00048 0.00008 0.00043
Sb1 0.00014 0.00026 0.00175
Sb2 -0.00088 -0.00054 -0.00031
Sb3 0.00048 0.00012 0.00094
Sb4 0.00083 0.00044 -0.00143
Sb5 -0.00142 -0.00250 -0.00390
Sb6 -0.00050 -0.00018 0.00118
Sb7 0.00040 -0.00065 0.00093
Sb8 0.00066 0.00058 0.00199
Sb9 -0.00030 0.00014 0.00001
Sb10 -0.00052 0.00022 -0.00203
Sb11 0.00030 0.00029 0.00005
Sb12 -0.00031 0.00082 0.00067
La1 0.00013 0.00060 -0.00061
La2 0.00022 -0.00107 -0.00064
La3 -0.00051 -0.00117 0.00099
La4 0.00012 -0.00022 -0.00002

Si9 moved by -0.01500 -0.00001 0.00000
Si1 0.00032 -0.00175 -0.00412
Si2 -0.00431 0.00573 -0.00787
Si3 -0.00085 -0.00003 -0.00086
Si4 -0.00416 0.00166 0.00183
Si5 -0.00155 -0.00145 0.00202
Si6 -0.00825 0.00273 -0.00426
Si7 -0.00253 0.00731 0.00461
Si8 -0.00055 -0.00071 0.00030
Si9 0.12617 -0.00347 0.01025
Si10 -0.06548 -0.02041 0.00294
Cu1 -0.00075 -0.00034 0.00010
Cu2 -0.00031 0.00044 0.00038
Cu3 -0.00056 -0.00457 0.00091
Cu4 0.00103 0.00007 0.00091
Cu5 0.00046 0.00018 -0.00023
Cu6 -0.00041 -0.00011 -0.00019
Cu7 -0.00045 -0.00285 0.00039
Cu8 0.00030 -0.00079 -0.00232
Cu9 0.00042 -0.00047 -0.00035
Cu10 -0.00054 -0.00099 -0.00026
Cu11 -0.00278 -0.00026 0.00090
Cu12 0.00026 0.00025 -0.00086
Cu13 -0.00002 0.00034 -0.00067
Cu14 -0.01967 0.02273 -0.01083
Cu15 -0.00028 0.00021 -0.00016
Cu16 0.00010 -0.00005 0.00000
Cu17 -0.00330 0.00031 0.00217
Cu18 -0.00328 -0.00272 0.00436
Cu19 -0.01036 -0.00285 -0.00430
Cu20 -0.00070 0.00069 0.00040
Ga1 0.00046 0.00051 0.00141
Ga2 0.00006 -0.00002 0.00134
Sb1 -0.00113 0.00040 0.00139
Sb2 -0.00051 -0.00022 -0.00213
Sb3 0.00065 0.00020 -0.00043
Sb4 0.00214 0.00046 -0.00092
Sb5 0.00160 0.00110 0.00258
Sb6 -0.00064 -0.00027 0.00090
Sb7 -0.00090 0.00007 0.00117
Sb8 -0.00175 -0.00074 -0.00436
Sb9 0.00016 0.00035 0.00051
Sb10 0.00131 -0.00055 0.00054
Sb11 0.00084 0.00067 -0.00162
Sb12 -0.00013 0.00077 0.00059
La1 0.00014 0.00020 0.00133
La2 0.00044 -0.00016 0.00065
La3 -0.00076 -0.00100 0.00176
La4 0.00008 -0.00063 0.00007

Si9 moved by -0.00509 0.01411 0.00001
Si1 0.00192 0.00540 0.00059
Si2 -0.00922 0.01912 -0.02106
Si3 -0.00072 0.00000 -0.00082
Si4 -0.00498 0.01338 0.00081
Si5 0.00236 0.00210 0.00050
Si6 -0.00556 0.00111 -0.00132
Si7 -0.00392 0.02092 0.02018
Si8 -0.00012 -0.00043 0.00067
Si9 0.04532 -0.12532 0.00221
Si10 -0.00353 0.00296 0.00020
Cu1 0.00052 0.00147 0.00128
Cu2 -0.00059 0.00114 0.00037
Cu3 -0.00004 0.03076 0.01676
Cu4 0.00108 -0.00006 0.00099
Cu5 0.00043 0.00015 -0.00020
Cu6 -0.00034 -0.00004 -0.00002
Cu7 0.00177 -0.00007 -0.00188
Cu8 0.00139 -0.00166 -0.00112
Cu9 0.00138 -0.00070 -0.00020
Cu10 -0.00030 -0.00041 -0.00081
Cu11 -0.00183 -0.00042 -0.00016
Cu12 0.00043 0.00071 -0.00138
Cu13 -0.00008 0.00054 -0.00059
Cu14 -0.02362 0.02929 -0.01762
Cu15 -0.00027 0.00026 -0.00005
Cu16 0.00032 -0.00013 -0.00025
Cu17 -0.00092 -0.00064 0.00078
Cu18 0.00113 -0.00493 -0.00085
Cu19 -0.00157 0.00163 0.00010
Cu20 -0.00055 0.00042 0.00016
Ga1 0.00052 0.00047 0.00114
Ga2 -0.00002 0.00031 0.00081
Sb1 -0.00004 0.00214 0.00189
Sb2 -0.00024 0.00115 -0.00190
Sb3 0.00079 0.00064 0.00020
Sb4 0.00108 -0.00003 -0.00131
Sb5 -0.00106 -0.00061 0.00116
Sb6 -0.00051 -0.00034 0.00107
Sb7 -0.00088 0.00030 0.00136
Sb8 -0.00126 -0.00113 -0.00043
Sb9 -0.00021 0.00011 0.00025
Sb10 0.00180 -0.00060 -0.00275
Sb11 0.00077 0.00112 -0.00068
Sb12 -0.00024 0.00073 0.00048
La1 0.00004 0.00027 0.00027
La2 0.00024 0.00003 -0.00007
La3 -0.00059 -0.00092 0.00109
La4 -0.00009 -0.00016 0.00016

Si9 moved by 0.00509 -0.01411 -0.00001
Si1 -0.00186 -0.00419 -0.00202
Si2 0.00968 -0.02106 0.02232
Si3 -0.00038 -0.00009 -0.00066
Si4 0.00372 -0.01533 -0.00018
Si5 -0.00130 -0.00040 -0.00019
Si6 0.00465 -0.00071 0.00067
Si7 0.00253 -0.01727 -0.02025
Si8 -0.00038 -0.00066 0.00035
Si9 -0.04432 0.12439 -0.00214
Si10 0.00365 -0.00269 0.00077
Cu1 -0.00134 -0.00137 -0.00016
Cu2 0.00050 -0.00085 -0.00014
Cu3 0.00042 -0.03333 -0.01598
Cu4 0.00105 0.00025 0.00088
Cu5 0.00051 0.00014 -0.00020
Cu6 -0.00012 -0.00031 -0.00061
Cu7 -0.00013 -0.00063 0.00033
Cu8 -0.00211 0.00176 -0.00169
Cu9 -0.00117 0.00044 -0.00026
Cu10 -0.00026 -0.00057 0.00017
Cu11 0.00085 0.00046 0.00118
Cu12 0.00013 0.00036 -0.00176
Cu13 -0.00032 0.00026 0.00023
Cu14 0.02289 -0.02721 0.01842
Cu15 -0.00025 0.00037 -0.00028
Cu16 -0.00001 0.00034 0.00027
Cu17 0.00108 -0.00064 -0.00178
Cu18 -0.00040 0.00532 0.00007
Cu19 0.00122 -0.00198 0.00019
Cu20 -0.00043 -0.00001 -0.00028
Ga1 0.00045 0.00027 0.00097
Ga2 0.00056 -0.00026 0.00096
Sb1 -0.00095 -0.00146 0.00131
Sb2 -0.00114 -0.00187 -0.00054
Sb3 0.00035 -0.00032 0.00025
Sb4 0.00189 0.00093 -0.00105
Sb5 0.00132 -0.00077 -0.00246
Sb6 -0.00063 -0.00010 0.00099
Sb7 0.00036 -0.00087 0.00075
Sb8 0.00014 0.00095 -0.00195
Sb9 0.00009 0.00037 0.00024
Sb10 -0.00095 0.00032 0.00123
Sb11 0.00038 -0.00018 -0.00088
Sb12 -0.00021 0.00087 0.00078
La1 0.00024 0.00053 0.00043
La2 0.00044 -0.00124 0.00011
La3 -0.00069 -0.00124 0.00165
La4 0.00028 -0.00071 -0.00008

Si9 moved by -0.00106 -0.00039 0.01496
Si1 0.00241 0.00241 0.00026
Si2 0.00623 -0.01901 0.01447
Si3 -0.00053 0.00007 -0.00107
Si4 -0.00218 -0.00206 -0.00452
Si5 0.00176 0.00139 0.00079
Si6 0.00249 0.00034 0.00054
Si7 -0.00592 0.01960 0.01330
Si8 -0.00064 -0.00088 0.00039
Si9 -0.00016 0.00174 -0.09669
Si10 -0.00731 -0.00266 0.00399
Cu1 -0.00111 0.00010 0.00074
Cu2 0.00009 0.00014 0.00169
Cu3 -0.00062 0.00829 0.00477
Cu4 0.00102 0.00016 0.00105
Cu5 0.00047 0.00012 -0.00030
Cu6 -0.00022 -0.00004 -0.00016
Cu7 -0.00010 -0.00255 0.00019
Cu8 -0.00094 0.00010 -0.00186
Cu9 -0.00094 -0.00082 0.00039
Cu10 0.00052 -0.00174 0.00080
Cu11 -0.00235 -0.00091 0.00262
Cu12 0.00016 0.00053 -0.00167
Cu13 0.00022 0.00060 -0.00058
Cu14 0.00703 -0.00759 0.00494
Cu15 -0.00026 0.00032 -0.00018
Cu16 0.00019 0.00006 0.00004
Cu17 -0.00104 0.00044 0.00068
Cu18 -0.00581 -0.00269 0.02753
Cu19 0.00694 0.00281 0.00680
Cu20 -0.00083 0.00144 0.00059
Ga1 0.00065 -0.00014 0.00104
Ga2 -0.00036 0.00044 0.00123
Sb1 -0.00049 0.00040 0.00359
Sb2 -0.00108 -0.00125 0.00017
Sb3 0.00032 0.00026 0.00070
Sb4 0.00218 0.00075 -0.00131
Sb5 -0.00065 -0.00068 0.00124
Sb6 -0.00034 -0.00007 0.00139
Sb7 0.00056 0.00064 0.00385
Sb8 0.00112 0.00109 0.00586
Sb9 0.00016 -0.00021 0.00060
Sb10 -0.00147 -0.00057 0.00136
Sb11 0.00022 0.00052 -0.00134
Sb12 0.00021 0.00084 0.00076
La1 -0.00001 0.00059 0.00061
La2 0.00044 -0.00054 0.00030
La3 -0.00015 -0.00123 0.00160
La4 0.00015 -0.00052 -0.00119

Si9 moved by 0.00106 0.00039 -0.01496
Si1 -0.00243 -0.00125 -0.00166
Si2 -0.00601 0.01789 -0.01432
Si3 -0.00057 -0.00017 -0.00040
Si4 0.00100 0.00015 0.00498
Si5 -0.00072 0.00029 -0.00050
Si6 -0.00347 0.00005 -0.00116
Si7 0.00479 -0.01660 -0.01436
Si8 0.00014 -0.00020 0.00063
Si9 0.00025 -0.00299 0.09366
Si10 0.00760 0.00303 -0.00282
Cu1 0.00032 0.00002 0.00040
Cu2 -0.00019 0.00014 -0.00148
Cu3 0.00121 -0.00870 -0.00272
Cu4 0.00111 0.00003 0.00081
Cu5 0.00047 0.00017 -0.00009
Cu6 -0.00023 -0.00030 -0.00045
Cu7 0.00174 0.00183 -0.00174
Cu8 0.00017 -0.00002 -0.00091
Cu9 0.00115 0.00053 -0.00082
Cu10 -0.00107 0.00072 -0.00139
Cu11 0.00140 0.00097 -0.00162
Cu12 0.00038 0.00052 -0.00146
Cu13 -0.00062 0.00020 0.00018
Cu14 -0.00606 0.00802 -0.00278
Cu15 -0.00026 0.00032 -0.00015
Cu16 0.00013 0.00014 -0.00001
Cu17 0.00125 -0.00168 -0.00163
Cu18 0.00581 0.00280 -0.02584
Cu19 -0.00766 -0.00326 -0.00659
Cu20 -0.00016 -0.00098 -0.00066
Ga1 0.00034 0.00087 0.00106
Ga2 0.00092 -0.00038 0.00054
Sb1 -0.00048 0.00027 -0.00038
Sb2 -0.00031 0.00052 -0.00263
Sb3 0.00082 0.00006 -0.00023
Sb4 0.00078 0.00015 -0.00101
Sb5 0.00085 -0.00070 -0.00259
Sb6 -0.00080 -0.00038 0.00069
Sb7 -0.00103 -0.00119 -0.00166
Sb8 -0.00227 -0.00127 -0.00834
Sb9 -0.00030 0.00069 -0.00013
Sb10 0.00232 0.00025 -0.00290
Sb11 0.00092 0.00043 -0.00022
Sb12 -0.00067 0.00076 0.00050
La1 0.00027 0.00022 0.00011
La2 0.00023 -0.00068 -0.00028
La3 -0.00113 -0.00094 0.00115
La4 0.00004 -0.00033 0.00126

Si10 moved by 0.01500 0.00001 0.00000
Si1 0.00148 -0.00192 -0.00654
Si2 -0.00126 0.00220 -0.00126
Si3 -0.00070 -0.00022 -0.00082
Si4 0.00162 0.00143 0.00154
Si5 0.00463 -0.00360 0.00186
Si6 0.00276 -0.00921 0.00646
Si7 0.00468 -0.00192 -0.00355
Si8 -0.00047 -0.00065 0.00048
Si9 0.06519 0.01890 -0.00171
Si10 -0.11970 -0.00635 0.01411
Cu1 -0.00018 0.00071 0.00097
Cu2 -0.00008 -0.00046 0.00061
Cu3 0.00010 0.00079 0.00109
Cu4 0.00111 0.00007 0.00106
Cu5 0.00047 0.00032 -0.00013
Cu6 -0.00028 -0.00050 0.00005
Cu7 0.00078 0.00079 -0.00188
Cu8 0.00029 0.00238 0.00007
Cu9 0.00073 0.00473 -0.00184
Cu10 0.00009 -0.00055 0.00008
Cu11 0.00089 0.00059 -0.00966
Cu12 0.00021 0.00028 -0.00086
Cu13 -0.00018 0.00019 -0.00062
Cu14 0.01244 0.00336 -0.00349
Cu15 -0.00025 0.00028 -0.00010
Cu16 0.00008 0.00011 0.00003
Cu17 0.00484 0.00275 0.00876
Cu18 0.00184 -0.00095 0.00141
Cu19 0.01216 -0.01399 -0.00809
Cu20 -0.00035 0.00043 0.00018
Ga1 0.00086 0.00093 0.00161
Ga2 0.00107 -0.00011 0.00089
Sb1 -0.00054 0.00007 0.00047
Sb2 -0.00014 0.00081 -0.00278
Sb3 0.00073 0.00015 0.00004
Sb4 0.00223 0.00060 -0.00175
Sb5 0.00034 0.00071 0.00074
Sb6 -0.00069 -0.00027 0.00081
Sb7 0.00030 -0.00063 0.00135
Sb8 0.00015 -0.00133 -0.00514
Sb9 -0.00006 -0.00003 -0.00018
Sb10 0.00219 -0.00080 0.00304
Sb11 0.00046 0.00040 -0.00134
Sb12 -0.00018 0.00075 0.00068
La1 0.00029 0.00015 0.00068
La2 0.00028 -0.00033 0.00031
La3 -0.00051 -0.00064 0.00213
La4 0.00031 -0.00041 0.00023

Si10 moved by -0.01500 -0.00001 0.00000
Si1 -0.00138 0.00301 0.00501
Si2 0.00115 -0.00245 0.00111
Si3 -0.00041 0.00011 -0.00066
Si4 -0.00286 -0.00335 -0.00106
Si5 -0.00356 0.00525 -0.00152
Si6 -0.00396 0.00954 -0.00717
Si7 -0.00558 0.00400 0.00215
Si8 -0.00004 -0.00044 0.00054
Si9 -0.07075 -0.02249 0.00256
Si10 0.12359 0.00935 -0.01293
Cu1 -0.00062 -0.00060 0.00014
Cu2 -0.00002 0.00076 -0.00039
Cu3 0.00054 -0.00111 0.00081
Cu4 0.00102 0.00012 0.00080
Cu5 0.00047 -0.00003 -0.00027
Cu6 -0.00017 0.00015 -0.00068
Cu7 0.00084 -0.00148 0.00034
Cu8 -0.00111 -0.00231 -0.00282
Cu9 -0.00062 -0.00521 0.00145
Cu10 -0.00067 -0.00042 -0.00073
Cu11 -0.00206 -0.00058 0.01076
Cu12 0.00035 0.00079 -0.00228
Cu13 -0.00021 0.00062 0.00026
Cu14 -0.01029 -0.00254 0.00508
Cu15 -0.00027 0.00035 -0.00024
Cu16 0.00024 0.00010 -0.00001
Cu17 -0.00472 -0.00399 -0.00952
Cu18 -0.00112 0.00132 -0.00195
Cu19 -0.01213 0.01289 0.00788
Cu20 -0.00061 -0.00001 -0.00029
Ga1 0.00011 -0.00020 0.00048
Ga2 -0.00054 0.00016 0.00088
Sb1 -0.00047 0.00060 0.00269
Sb2 -0.00127 -0.00157 0.00038
Sb3 0.00039 0.00017 0.00047
Sb4 0.00075 0.00030 -0.00059
Sb5 -0.00005 -0.00207 -0.00203
Sb6 -0.00045 -0.00018 0.00127
Sb7 -0.00081 0.00007 0.00075
Sb8 -0.00130 0.00116 0.00274
Sb9 -0.00008 0.00051 0.00068
Sb10 -0.00128 0.00052 -0.00457
Sb11 0.00071 0.00056 -0.00023
Sb12 -0.00026 0.00084 0.00059
La1 -0.00003 0.00065 0.00002
La2 0.00039 -0.00090 -0.00029
La3 -0.00077 -0.00153 0.00060
La4 -0.00012 -0.00045 -0.00018

Si10 moved by -0.00509 0.01411 0.00001
Si1 -0.00603 0.01700 0.01744
Si2 0.00243 0.00443 -0.00175
Si3 -0.00055 0.00020 -0.00054
Si4 0.00075 0.00029 0.00076
Si5 -0.00422 0.01798 0.00032
Si6 -0.00757 0.02425 -0.02301
Si7 -0.00463 0.00228 0.00085
Si8 -0.00031 -0.00035 0.00045
Si9 -0.00308 0.00240 -0.00001
Si10 0.03319 -0.10675 0.00724
Cu1 0.00044 -0.00185 0.00084
Cu2 -0.00043 0.00164 -0.00028
Cu3 0.00195 0.00100 0.00048
Cu4 0.00104 0.00011 0.00086
Cu5 0.00057 0.00002 -0.00035
Cu6 -0.00027 0.00048 -0.00047
Cu7 0.00233 -0.00249 -0.00211
Cu8 -0.00006 -0.00061 -0.00132
Cu9 0.00216 0.02647 -0.01252
Cu10 -0.00009 -0.00059 -0.00028
Cu11 -0.00058 -0.00027 0.00043
Cu12 0.00064 0.00044 -0.00204
Cu13 -0.00061 0.00079 0.00019
Cu14 -0.00132 0.00011 0.00127
Cu15 -0.00031 0.00020 -0.00012
Cu16 0.00002 -0.00001 0.00018
Cu17 0.00110 -0.00667 -0.00076
Cu18 0.00034 0.00051 -0.00027
Cu19 -0.01479 0.01591 0.01062
Cu20 -0.00079 0.00031 -0.00001
Ga1 0.00079 -0.00029 0.00102
Ga2 -0.00006 0.00068 0.00118
Sb1 -0.00198 0.00157 0.00315
Sb2 -0.00001 0.00035 -0.00532
Sb3 0.00100 0.00034 0.00038
Sb4 0.00196 0.00058 -0.00104
Sb5 0.00276 0.00130 0.00263
Sb6 -0.00059 -0.00017 0.00141
Sb7 -0.00063 0.00001 0.00097
Sb8 -0.00150 0.00033 0.00269
Sb9 -0.00079 0.00094 0.00036
Sb10 -0.00284 -0.00120 -0.00452
Sb11 0.00044 0.00075 -0.00078
Sb12 -0.00028 0.00076 0.00042
La1 -0.00007 0.00006 0.00078
La2 0.00063 -0.00135 -0.00005
La3 -0.00028 -0.00120 0.00071
La4 0.00009 -0.00069 -0.00007

Si10 moved by 0.00509 -0.01411 -0.00001
Si1 0.00565 -0.01438 -0.01765
Si2 -0.00266 -0.00470 0.00162
Si3 -0.00057 -0.00031 -0.00094
Si4 -0.00198 -0.00224 -0.00029
Si5 0.00538 -0.01628 0.00008
Si6 0.00742 -0.02572 0.02391
Si7 0.00372 -0.00022 -0.00225
Si8 -0.00019 -0.00073 0.00057
Si9 0.00239 -0.00387 0.00051
Si10 -0.03474 0.10678 -0.00729
Cu1 -0.00124 0.00197 0.00026
Cu2 0.00035 -0.00135 0.00050
Cu3 -0.00132 -0.00130 0.00140
Cu4 0.00109 0.00007 0.00099
Cu5 0.00037 0.00028 -0.00005
Cu6 -0.00018 -0.00082 -0.00015
Cu7 -0.00077 0.00173 0.00047
Cu8 -0.00073 0.00069 -0.00140
Cu9 -0.00161 -0.02490 0.01118
Cu10 -0.00047 -0.00039 -0.00034
Cu11 -0.00037 0.00035 0.00070
Cu12 -0.00006 0.00061 -0.00110
Cu13 0.00023 0.00001 -0.00055
Cu14 0.00212 0.00015 0.00083
Cu15 -0.00021 0.00044 -0.00021
Cu16 0.00030 0.00021 -0.00016
Cu17 -0.00098 0.00540 -0.00055
Cu18 0.00044 -0.00010 -0.00032
Cu19 0.01550 -0.01733 -0.01121
Cu20 -0.00018 0.00010 -0.00010
Ga1 0.00022 0.00102 0.00107
Ga2 0.00061 -0.00061 0.00060
Sb1 0.00098 -0.00092 0.00005
Sb2 -0.00141 -0.00107 0.00281
Sb3 0.00011 -0.00002 0.00011
Sb4 0.00102 0.00032 -0.00130
Sb5 -0.00249 -0.00269 -0.00390
Sb6 -0.00054 -0.00027 0.00066
Sb7 0.00014 -0.00056 0.00113
Sb8 0.00035 -0.00052 -0.00512
Sb9 0.00065 -0.00047 0.00013
Sb10 0.00370 0.00089 0.00305
Sb11 0.00073 0.00022 -0.00077
Sb12 -0.00017 0.00084 0.00084
La1 0.00033 0.00074 -0.00006
La2 0.00003 0.00012 0.00007
La3 -0.00101 -0.00097 0.00204
La4 0.00010 -0.00017 0.00014

Si10 moved by -0.00106 -0.00039 0.01496
Si1 -0.00465 0.01678 0.01163
Si2 -0.00141 -0.00260 0.00179
Si3 -0.00046 0.00014 -0.00060
Si4 -0.00270 -0.00159 0.00056
Si5 0.00222 0.00144 -0.00510
Si6 0.00648 -0.01858 0.01539
Si7 -0.00367 0.00186 0.00114
Si8 -0.00008 -0.00078 0.00086
Si9 -0.00832 -0.00374 0.00359
Si10 0.02134 0.01607 -0.11572
Cu1 -0.00039 0.00028 0.00071
Cu2 0.00053 0.00035 0.00170
Cu3 0.00144 0.00064 0.00131
Cu4 0.00094 0.00007 0.00083
Cu5 0.00045 0.00013 -0.00042
Cu6 0.00003 -0.00011 0.00003
Cu7 0.00140 -0.00092 -0.00071
Cu8 0.00010 0.00140 -0.00076
Cu9 -0.00077 -0.01224 0.00293
Cu10 -0.00010 -0.00055 -0.00011
Cu11 -0.00566 -0.00169 0.03021
Cu12 0.00080 -0.00078 -0.00055
Cu13 -0.00021 0.00035 0.00016
Cu14 -0.00655 -0.00287 0.00309
Cu15 -0.00034 0.00035 -0.00018
Cu16 0.00033 0.00022 -0.00043
Cu17 0.00855 0.00234 0.02531
Cu18 0.00027 -0.00066 0.00014
Cu19 -0.00727 0.00590 0.00112
Cu20 -0.00090 0.00017 -0.00039
Ga1 0.00001 -0.00008 0.00173
Ga2 0.00058 0.00055 0.00156
Sb1 -0.00236 0.00006 0.00421
Sb2 -0.00301 -0.00462 0.00243
Sb3 0.00035 0.00109 0.00150
Sb4 0.00152 0.00073 -0.00019
Sb5 0.00176 0.00277 0.00071
Sb6 -0.00040 -0.00016 0.00131
Sb7 -0.00015 -0.00033 0.00482
Sb8 -0.00369 0.00197 0.00241
Sb9 0.00050 -0.00048 0.00104
Sb10 0.00425 -0.00194 0.00136
Sb11 0.00030 0.00019 -0.00055
Sb12 -0.00018 0.00097 0.00095
La1 -0.00013 0.00039 -0.00055
La2 0.00008 -0.00093 -0.00043
La3 -0.00072 -0.00108 0.00072
La4 -0.00011 -0.00044 -0.00053

Si10 moved by 0.00106 0.00039 -0.01496
Si1 0.00442 -0.01470 -0.01271
Si2 0.00125 0.00238 -0.00194
Si3 -0.00064 -0.00024 -0.00087
Si4 0.00152 -0.00034 -0.00011
Si5 -0.00116 0.00025 0.00540
Si6 -0.00702 0.01805 -0.01573
Si7 0.00282 0.00020 -0.00253
Si8 -0.00041 -0.00031 0.00017
Si9 0.00756 0.00221 -0.00316
Si10 -0.02319 -0.01630 0.11678
Cu1 -0.00040 -0.00016 0.00041
Cu2 -0.00063 -0.00007 -0.00150
Cu3 -0.00079 -0.00093 0.00060
Cu4 0.00119 0.00011 0.00104
Cu5 0.00049 0.00017 0.00002
Cu6 -0.00048 -0.00023 -0.00065
Cu7 0.00022 0.00018 -0.00085
Cu8 -0.00089 -0.00132 -0.00200
Cu9 0.00105 0.01222 -0.00326
Cu10 -0.00046 -0.00042 -0.00054
Cu11 0.00528 0.00192 -0.03199
Cu12 -0.00021 0.00179 -0.00253
Cu13 -0.00020 0.00044 -0.00059
Cu14 0.00768 0.00325 -0.00100
Cu15 -0.00018 0.00028 -0.00016
Cu16 0.00000 -0.00002 0.00044
Cu17 -0.00751 -0.00331 -0.02441
Cu18 0.00045 0.00104 -0.00070
Cu19 0.00693 -0.00642 -0.00086
Cu20 -0.00003 0.00025 0.00027
Ga1 0.00100 0.00082 0.00036
Ga2 -0.00004 -0.00049 0.00016
Sb1 0.00136 0.00060 -0.00101
Sb2 0.00164 0.00397 -0.00495
Sb3 0.00078 -0.00076 -0.00104
Sb4 0.00145 0.00016 -0.00215
Sb5 -0.00154 -0.00418 -0.00200
Sb6 -0.00074 -0.00029 0.00076
Sb7 -0.00043 -0.00027 -0.00258
Sb8 0.00263 -0.00219 -0.00485
Sb9 -0.00064 0.00096 -0.00053
Sb10 -0.00342 0.00165 -0.00286
Sb11 0.00086 0.00077 -0.00099
Sb12 -0.00027 0.00063 0.00031
La1 0.00039 0.00041 0.00128
La2 0.00059 -0.00029 0.00045
La3 -0.00057 -0.00109 0.00203
La4 0.00031 -0.00041 0.00060

Cu1 moved by 0.01500 0.00001 0.00000
Si1 0.00029 0.00097 -0.00022
Si2 -0.00021 -0.00071 -0.00081
Si3 -0.00026 0.00008 -0.00083
Si4 0.00159 -0.00146 -0.00153
Si5 0.00197 0.00135 -0.00500
Si6 0.00000 -0.00014 -0.00063
Si7 -0.00025 0.00141 -0.00052
Si8 0.00013 -0.00049 0.00058
Si9 -0.00021 0.00028 -0.00040
Si10 0.00049 0.00120 0.00054
Cu1 -0.06443 0.00357 -0.00672
Cu2 0.00882 0.00528 0.01361
Cu3 0.00891 0.00365 0.00908
Cu4 0.00104 0.00011 0.00097
Cu5 0.00045 0.00012 -0.00030
Cu6 -0.00029 -0.00046 0.00039
Cu7 0.00088 -0.00056 -0.00133
Cu8 -0.00032 -0.00008 -0.00096
Cu9 0.00256 -0.00653 0.00605
Cu10 -0.00035 -0.00048 -0.00058
Cu11 -0.00018 -0.00089 0.00034
Cu12 0.00033 0.00060 -0.00147
Cu13 -0.00074 -0.00005 0.00077
Cu14 0.00063 0.00038 0.00103
Cu15 -0.00006 0.00041 -0.00017
Cu16 -0.00021 0.00025 0.00010
Cu17 0.00026 -0.00053 -0.00052
Cu18 0.00042 0.00029 -0.00024
Cu19 -0.00221 -0.00246 -0.00105
Cu20 -0.00038 0.00017 -0.00014
Ga1 -0.00062 0.00121 -0.00391
Ga2 -0.00249 0.00020 0.00026
Sb1 -0.00028 0.00031 0.00167
Sb2 0.01553 -0.00942 -0.00709
Sb3 0.00103 0.00027 0.00080
Sb4 0.00128 0.00036 -0.00092
Sb5 0.01943 -0.00870 -0.00157
Sb6 -0.00084 -0.00023 0.00113
Sb7 -0.00008 -0.00023 0.00132
Sb8 0.00189 0.00375 -0.00079
Sb9 0.00169 0.00071 -0.00012
Sb10 0.00417 0.00682 -0.00184
Sb11 0.00065 0.00052 -0.00093
Sb12 -0.00025 0.00065 0.00052
La1 0.00017 0.00045 0.00039
La2 0.00064 -0.00029 -0.00008
La3 -0.00066 -0.00112 0.00139
La4 0.00011 -0.00055 -0.00027

Cu1 moved by -0.01500 -0.00001 0.00000
Si1 -0.00030 0.00019 -0.00121
Si2 0.00010 0.00049 0.00062
Si3 -0.00085 -0.00018 -0.00064
Si4 -0.00282 -0.00052 0.00203
Si5 -0.00070 0.00038 0.00529
Si6 -0.00095 0.00052 0.00002
Si7 -0.00064 0.00065 -0.00088
Si8 -0.00063 -0.00059 0.00046
Si9 -0.00091 -0.00194 0.00094
Si10 0.00004 -0.00074 0.00045
Cu1 0.06417 -0.00316 0.00842
Cu2 -0.00937 -0.00531 -0.01412
Cu3 -0.00781 -0.00369 -0.00663
Cu4 0.00110 0.00007 0.00089
Cu5 0.00049 0.00017 -0.00010
Cu6 -0.00014 0.00011 -0.00103
Cu7 0.00075 -0.00016 -0.00023
Cu8 -0.00048 0.00015 -0.00178
Cu9 -0.00237 0.00608 -0.00633
Cu10 -0.00021 -0.00050 -0.00005
Cu11 -0.00078 0.00096 0.00066
Cu12 0.00025 0.00046 -0.00166
Cu13 0.00033 0.00085 -0.00115
Cu14 0.00047 -0.00004 0.00096
Cu15 -0.00045 0.00022 -0.00017
Cu16 0.00053 -0.00003 -0.00009
Cu17 -0.00007 -0.00072 -0.00047
Cu18 0.00033 0.00010 -0.00034
Cu19 0.00173 0.00193 0.00115
Cu20 -0.00059 0.00024 0.00003
Ga1 0.00157 -0.00046 0.00609
Ga2 0.00306 -0.00012 0.00151
Sb1 -0.00071 0.00036 0.00150
Sb2 -0.01623 0.00805 0.00411
Sb3 0.00009 0.00007 -0.00032
Sb4 0.00169 0.00053 -0.00142
Sb5 -0.02052 0.00815 0.00024
Sb6 -0.00029 -0.00021 0.00095
Sb7 -0.00042 -0.00033 0.00078
Sb8 -0.00316 -0.00395 -0.00164
Sb9 -0.00179 -0.00025 0.00062
Sb10 -0.00335 -0.00728 0.00030
Sb11 0.00051 0.00044 -0.00063
Sb12 -0.00018 0.00095 0.00073
La1 0.00010 0.00035 0.00033
La2 0.00004 -0.00093 0.00012
La3 -0.00063 -0.00105 0.00134
La4 0.00006 -0.00030 0.00036

Cu1 moved by -0.00509 0.01411 0.00001
Si1 0.00034 0.00071 -0.00120
Si2 0.00004 0.00046 0.00005
Si3 -0.00052 0.00005 -0.00079
Si4 -0.00107 -0.00117 -0.00008
Si5 0.00099 0.00083 -0.00068
Si6 -0.00091 0.00032 0.00078
Si7 -0.00081 0.00099 -0.00094
Si8 -0.00020 -0.00057 0.00067
Si9 -0.00029 0.00035 0.00061
Si10 0.00081 -0.00179 0.00071
Cu1 0.02454 -0.07030 -0.00078
Cu2 0.00179 -0.00286 -0.00013
Cu3 0.00070 -0.00141 0.00075
Cu4 0.00107 0.00005 0.00089
Cu5 0.00044 0.00012 -0.00029
Cu6 -0.00028 -0.00025 -0.00029
Cu7 0.00073 -0.00001 -0.00080
Cu8 -0.00044 0.00016 -0.00154
Cu9 -0.00734 0.00995 -0.01051
Cu10 -0.00038 -0.00059 -0.00015
Cu11 -0.00143 0.00341 0.00067
Cu12 0.00026 0.00056 -0.00154
Cu13 -0.00039 -0.00093 0.00007
Cu14 0.00066 -0.00081 0.00109
Cu15 -0.00019 0.00026 -0.00005
Cu16 0.00024 0.00006 -0.00003
Cu17 -0.00003 -0.00053 -0.00049
Cu18 0.00032 0.00021 -0.00017
Cu19 -0.00076 0.01381 0.01189
Cu20 -0.00051 0.00047 -0.00020
Ga1 0.00228 -0.00438 0.00145
Ga2 0.00052 -0.00120 0.00121
Sb1 -0.00053 0.00045 0.00175
Sb2 -0.01676 0.00956 0.00589
Sb3 0.00004 0.00076 0.00002
Sb4 0.00164 0.00054 -0.00104
Sb5 -0.01754 0.00739 -0.00019
Sb6 -0.00053 -0.00018 0.00096
Sb7 -0.00025 0.00005 0.00087
Sb8 0.00530 0.01882 -0.00907
Sb9 0.00039 0.00043 0.00047
Sb10 0.00809 0.01673 -0.00129
Sb11 0.00041 0.00058 -0.00087
Sb12 -0.00045 0.00114 0.00064
La1 0.00016 0.00056 0.00031
La2 0.00006 -0.00072 0.00055
La3 -0.00075 -0.00119 0.00139
La4 0.00057 -0.00089 -0.00055

Cu1 moved by 0.00509 -0.01411 -0.00001
Si1 -0.00035 0.00040 -0.00019
Si2 -0.00017 -0.00069 -0.00023
Si3 -0.00058 -0.00014 -0.00068
Si4 -0.00014 -0.00077 0.00055
Si5 0.00015 0.00089 0.00077
Si6 -0.00006 0.00010 -0.00137
Si7 -0.00008 0.00108 -0.00047
Si8 -0.00030 -0.00052 0.00036
Si9 -0.00080 -0.00200 -0.00006
Si10 -0.00028 0.00225 0.00032
Cu1 -0.02547 0.07033 0.00151
Cu2 -0.00177 0.00317 0.00046
Cu3 -0.00019 0.00109 0.00106
Cu4 0.00106 0.00014 0.00097
Cu5 0.00050 0.00017 -0.00011
Cu6 -0.00016 -0.00011 -0.00034
Cu7 0.00089 -0.00072 -0.00077
Cu8 -0.00034 -0.00009 -0.00121
Cu9 0.00799 -0.01081 0.01076
Cu10 -0.00019 -0.00040 -0.00049
Cu11 0.00048 -0.00335 0.00032
Cu12 0.00031 0.00050 -0.00159
Cu13 -0.00003 0.00174 -0.00040
Cu14 0.00043 0.00117 0.00092
Cu15 -0.00032 0.00037 -0.00028
Cu16 0.00007 0.00015 0.00004
Cu17 0.00021 -0.00072 -0.00048
Cu18 0.00043 0.00017 -0.00042
Cu19 0.00023 -0.01341 -0.01098
Cu20 -0.00047 -0.00005 0.00008
Ga1 -0.00132 0.00512 0.00082
Ga2 0.00010 0.00126 0.00062
Sb1 -0.00045 0.00022 0.00142
Sb2 0.01618 -0.01078 -0.00887
Sb3 0.00110 -0.00040 0.00050
Sb4 0.00132 0.00036 -0.00129
Sb5 0.01678 -0.00838 -0.00121
Sb6 -0.00060 -0.00026 0.00112
Sb7 -0.00024 -0.00060 0.00123
Sb8 -0.00621 -0.01815 0.00610
Sb9 -0.00049 0.00003 0.00002
Sb10 -0.00776 -0.01796 -0.00029
Sb11 0.00075 0.00038 -0.00068
Sb12 0.00001 0.00045 0.00063
La1 0.00009 0.00024 0.00040
La2 0.00061 -0.00053 -0.00052
La3 -0.00054 -0.00099 0.00134
La4 -0.00040 0.00005 0.00063

Cu1 moved by -0.00106 -0.00039 0.01496
Si1 0.00009 0.00005 -0.00054
Si2 -0.00022 0.00015 -0.00034
Si3 -0.00032 0.00023 -0.00046
Si4 -0.00132 -0.00188 0.00244
Si5 -0.00992 -0.00305 0.03215
Si6 -0.00054 0.00069 0.00022
Si7 -0.00021 0.00080 -0.00043
Si8 -0.00028 -0.00072 0.00074
Si9 -0.00012 -0.00002 0.00054
Si10 0.00064 0.00066 0.00069
Cu1 -0.00356 -0.00218 -0.08296
Cu2 0.01119 0.00359 0.00950
Cu3 0.01125 0.00401 0.00769
Cu4 0.00108 0.00008 0.00107
Cu5 0.00069 0.00015 -0.00021
Cu6 -0.00055 -0.00020 0.00041
Cu7 0.00120 -0.00025 -0.00155
Cu8 -0.00044 -0.00003 -0.00131
Cu9 0.00653 -0.00882 0.00419
Cu10 -0.00051 -0.00051 -0.00005
Cu11 -0.00064 0.00004 -0.00033
Cu12 0.00032 0.00058 -0.00182
Cu13 -0.00064 0.00090 -0.00080
Cu14 0.00081 0.00007 0.00102
Cu15 -0.00033 0.00037 -0.00001
Cu16 0.00050 0.00019 0.00019
Cu17 0.00019 -0.00061 -0.00051
Cu18 0.00033 0.00029 0.00013
Cu19 -0.00084 0.01130 0.00455
Cu20 -0.00057 0.00010 0.00033
Ga1 0.00094 0.00105 0.02211
Ga2 0.00172 0.00020 0.00116
Sb1 -0.00022 0.00054 0.00074
Sb2 -0.01003 0.00603 0.00058
Sb3 0.00067 0.00035 -0.00010
Sb4 0.00165 0.00043 -0.00140
Sb5 -0.00141 -0.00090 -0.00173
Sb6 -0.00058 -0.00027 0.00099
Sb7 -0.00085 -0.00053 0.00185
Sb8 -0.00394 -0.01104 0.00032
Sb9 -0.00069 -0.00007 0.00091
Sb10 -0.00155 -0.00118 -0.00160
Sb11 0.00076 0.00053 -0.00073
Sb12 -0.00021 0.00082 0.00079
La1 0.00036 0.00004 0.00030
La2 0.00078 -0.00092 0.00019
La3 -0.00068 -0.00083 0.00127
La4 -0.00054 -0.00026 -0.00021

Cu1 moved by 0.00106 0.00039 -0.01496
Si1 -0.00012 0.00111 -0.00085
Si2 0.00010 -0.00038 0.00017
Si3 -0.00079 -0.00034 -0.00103
Si4 0.00006 -0.00005 -0.00195
Si5 0.01050 0.00454 -0.02908
Si6 -0.00042 -0.00033 -0.00079
Si7 -0.00066 0.00127 -0.00100
Si8 -0.00022 -0.00036 0.00031
Si9 -0.00096 -0.00165 0.00000
Si10 -0.00012 -0.00021 0.00032
Cu1 0.00258 0.00224 0.08293
Cu2 -0.01191 -0.00354 -0.00966
Cu3 -0.01020 -0.00414 -0.00554
Cu4 0.00105 0.00010 0.00078
Cu5 0.00024 0.00013 -0.00019
Cu6 0.00013 -0.00015 -0.00107
Cu7 0.00041 -0.00048 -0.00004
Cu8 -0.00036 0.00010 -0.00143
Cu9 -0.00609 0.00817 -0.00452
Cu10 -0.00006 -0.00047 -0.00059
Cu11 -0.00032 0.00001 0.00134
Cu12 0.00024 0.00049 -0.00131
Cu13 0.00022 -0.00009 0.00042
Cu14 0.00026 0.00028 0.00098
Cu15 -0.00018 0.00027 -0.00033
Cu16 -0.00018 0.00002 -0.00017
Cu17 -0.00001 -0.00064 -0.00047
Cu18 0.00041 0.00010 -0.00072
Cu19 0.00027 -0.01123 -0.00425
Cu20 -0.00041 0.00032 -0.00045
Ga1 0.00033 -0.00023 -0.02159
Ga2 -0.00111 -0.00013 0.00062
Sb1 -0.00076 0.00013 0.00244
Sb2 0.00886 -0.00698 -0.00302
Sb3 0.00042 -0.00001 0.00058
Sb4 0.00132 0.00046 -0.00094
Sb5 0.00175 -0.00057 0.00037
Sb6 -0.00055 -0.00017 0.00108
Sb7 0.00035 -0.00003 0.00025
Sb8 0.00283 0.01120 -0.00274
Sb9 0.00057 0.00052 -0.00046
Sb10 0.00245 0.00101 0.00003
Sb11 0.00040 0.00042 -0.00081
Sb12 -0.00024 0.00077 0.00048
La1 -0.00010 0.00076 0.00040
La2 -0.00009 -0.00032 -0.00018
La3 -0.00060 -0.00136 0.00145
La4 0.00073 -0.00057 0.00027

Cu2 moved by 0.01500 0.00001 0.00000
Si1 0.00001 0.00041 -0.00071
Si2 -0.00018 -0.00020 0.00003
Si3 -0.00019 -0.00006 0.00007
Si4 -0.00086 -0.00094 0.00055
Si5 0.00060 0.00051 0.00015
Si6 -0.00047 0.00083 -0.00028
Si7 -0.00043 0.00133 -0.00038
Si8 0.00046 -0.00065 0.00035
Si9 -0.00027 -0.00131 0.00041
Si10 0.00023 -0.00020 0.00106
Cu1 0.00891 0.00535 0.01329
Cu2 -0.09518 -0.01544 0.00729
Cu3 -0.00014 -0.00070 0.00036
Cu4 0.00114 0.00013 0.00102
Cu5 -0.00003 0.00061 -0.00011
Cu6 -0.00072 0.00081 -0.00459
Cu7 0.00070 -0.00039 -0.00082
Cu8 -0.00038 0.00005 -0.00156
Cu9 -0.00047 -0.00074 0.00064
Cu10 -0.00022 -0.00048 -0.00034
Cu11 -0.00107 -0.00033 0.00008
Cu12 0.00024 0.00046 -0.00163
Cu13 0.00012 -0.00082 -0.00022
Cu14 -0.00040 0.00022 0.00170
Cu15 -0.00013 0.00025 -0.00011
Cu16 -0.00075 0.00050 0.00033
Cu17 0.00026 -0.00067 -0.00058
Cu18 0.00047 0.00021 -0.00061
Cu19 -0.00051 0.00007 -0.00019
Cu20 -0.00046 0.00019 0.00004
Ga1 0.03094 0.01152 -0.00713
Ga2 0.00150 0.00056 0.00093
Sb1 -0.00040 0.00023 0.00159
Sb2 0.04826 0.01600 -0.01047
Sb3 0.00464 -0.00675 0.00721
Sb4 0.00159 0.00056 -0.00100
Sb5 0.00141 -0.00517 -0.00535
Sb6 -0.00081 -0.00025 0.00116
Sb7 -0.00006 -0.00047 0.00084
Sb8 0.00092 0.00312 -0.00167
Sb9 -0.00158 -0.00205 -0.00066
Sb10 0.00414 -0.00651 0.00258
Sb11 0.00048 0.00053 -0.00077
Sb12 -0.00029 0.00080 0.00074
La1 0.00001 0.00064 0.00004
La2 0.00042 -0.00119 -0.00267
La3 -0.00064 -0.00112 0.00135
La4 -0.00082 0.00055 -0.00196

Cu2 moved by -0.01500 -0.00001 0.00000
Si1 -0.00003 0.00076 -0.00073
Si2 0.00004 -0.00004 -0.00020
Si3 -0.00091 -0.00004 -0.00155
Si4 -0.00036 -0.00098 -0.00009
Si5 0.00048 0.00118 0.00016
Si6 -0.00049 -0.00045 -0.00035
Si7 -0.00047 0.00074 -0.00103
Si8 -0.00095 -0.00044 0.00069
Si9 -0.00082 -0.00035 0.00012
Si10 0.00029 0.00065 -0.00007
Cu1 -0.00929 -0.00498 -0.01144
Cu2 0.09603 0.01570 -0.00807
Cu3 0.00077 0.00042 0.00155
Cu4 0.00099 0.00006 0.00084
Cu5 0.00096 -0.00031 -0.00030
Cu6 0.00018 -0.00118 0.00398
Cu7 0.00093 -0.00034 -0.00075
Cu8 -0.00041 0.00003 -0.00120
Cu9 0.00066 0.00045 -0.00106
Cu10 -0.00035 -0.00051 -0.00030
Cu11 0.00011 0.00037 0.00093
Cu12 0.00033 0.00060 -0.00151
Cu13 -0.00051 0.00164 -0.00014
Cu14 0.00149 0.00014 0.00031
Cu15 -0.00038 0.00038 -0.00023
Cu16 0.00104 -0.00031 -0.00034
Cu17 -0.00007 -0.00058 -0.00041
Cu18 0.00028 0.00018 0.00002
Cu19 0.00000 -0.00045 0.00039
Cu20 -0.00052 0.00022 -0.00016
Ga1 -0.02813 -0.00996 0.00836
Ga2 -0.00096 -0.00054 0.00085
Sb1 -0.00059 0.00044 0.00161
Sb2 -0.05246 -0.01802 0.00922
Sb3 -0.00364 0.00735 -0.00693
Sb4 0.00138 0.00034 -0.00133
Sb5 -0.00110 0.00374 0.00402
Sb6 -0.00033 -0.00019 0.00091
Sb7 -0.00044 -0.00009 0.00128
Sb8 -0.00210 -0.00324 -0.00069
Sb9 0.00141 0.00261 0.00127
Sb10 -0.00342 0.00613 -0.00403
Sb11 0.00069 0.00044 -0.00079
Sb12 -0.00016 0.00079 0.00052
La1 0.00025 0.00018 0.00065
La2 0.00023 -0.00006 0.00268
La3 -0.00065 -0.00106 0.00137
La4 0.00102 -0.00140 0.00199

Cu2 moved by -0.00509 0.01411 0.00001
Si1 -0.00011 -0.00006 -0.00074
Si2 -0.00034 -0.00052 -0.00013
Si3 -0.00096 0.00043 -0.00048
Si4 -0.00035 -0.00074 0.00036
Si5 0.00030 0.00127 0.00024
Si6 0.00000 -0.00032 -0.00022
Si7 -0.00009 0.00092 -0.00064
Si8 -0.00014 -0.00006 0.00027
Si9 -0.00091 0.00023 0.00022
Si10 -0.00031 0.00166 0.00051
Cu1 0.00142 -0.00293 -0.00001
Cu2 0.01807 -0.05064 -0.00152
Cu3 0.00044 0.00002 0.00107
Cu4 0.00103 0.00007 0.00088
Cu5 0.00114 -0.00032 -0.00034
Cu6 0.00088 -0.00395 -0.00026
Cu7 0.00080 -0.00028 -0.00081
Cu8 -0.00042 0.00012 -0.00134
Cu9 -0.00013 0.00003 -0.00035
Cu10 -0.00035 -0.00051 -0.00024
Cu11 -0.00085 -0.00138 0.00102
Cu12 0.00040 0.00064 -0.00142
Cu13 -0.00143 0.00574 0.00017
Cu14 0.00048 -0.00002 0.00085
Cu15 -0.00051 -0.00058 0.00002
Cu16 0.00080 -0.00120 0.00013
Cu17 0.00003 -0.00054 -0.00050
Cu18 0.00038 0.00019 -0.00037
Cu19 -0.00011 -0.00021 0.00022
Cu20 -0.00045 0.00030 -0.00013
Ga1 -0.00039 -0.00259 0.00108
Ga2 0.00159 0.00075 0.00094
Sb1 -0.00045 0.00057 0.00148
Sb2 -0.00248 -0.00345 -0.00218
Sb3 -0.00939 0.01223 -0.01211
Sb4 0.00143 0.00034 -0.00119
Sb5 -0.00668 0.01639 0.01490
Sb6 -0.00047 -0.00004 0.00108
Sb7 -0.00036 0.00012 0.00100
Sb8 0.00274 -0.00070 -0.00026
Sb9 -0.00040 0.01606 0.01233
Sb10 -0.00476 0.01587 -0.01524
Sb11 0.00054 0.00040 -0.00070
Sb12 -0.00026 0.00075 0.00074
La1 0.00013 0.00013 0.00050
La2 0.00030 -0.00113 0.00111
La3 -0.00056 -0.00146 0.00097
La4 0.00077 -0.00160 -0.00093

Cu2 moved by 0.00509 -0.01411 -0.00001
Si1 0.00008 0.00122 -0.00071
Si2 0.00021 0.00029 -0.00004
Si3 -0.00016 -0.00053 -0.00099
Si4 -0.00086 -0.00118 0.00010
Si5 0.00079 0.00042 0.00008
Si6 -0.00096 0.00069 -0.00042
Si7 -0.00080 0.00114 -0.00078
Si8 -0.00035 -0.00102 0.00077
Si9 -0.00016 -0.00188 0.00032
Si10 0.00082 -0.00121 0.00051
Cu1 -0.00239 0.00302 0.00100
Cu2 -0.01759 0.05117 0.00147
Cu3 0.00019 -0.00030 0.00082
Cu4 0.00110 0.00012 0.00098
Cu5 -0.00020 0.00063 -0.00006
Cu6 -0.00137 0.00358 -0.00019
Cu7 0.00081 -0.00045 -0.00076
Cu8 -0.00037 -0.00005 -0.00142
Cu9 0.00033 -0.00032 -0.00010
Cu10 -0.00022 -0.00048 -0.00039
Cu11 -0.00016 0.00139 0.00000
Cu12 0.00017 0.00041 -0.00170
Cu13 0.00107 -0.00493 -0.00053
Cu14 0.00061 0.00038 0.00115
Cu15 0.00000 0.00120 -0.00035
Cu16 -0.00053 0.00139 -0.00011
Cu17 0.00015 -0.00071 -0.00049
Cu18 0.00036 0.00020 -0.00023
Cu19 -0.00041 -0.00017 -0.00005
Cu20 -0.00052 0.00012 0.00001
Ga1 0.00126 0.00330 0.00102
Ga2 -0.00105 -0.00071 0.00083
Sb1 -0.00054 0.00010 0.00173
Sb2 0.00134 0.00281 -0.00029
Sb3 0.00996 -0.01120 0.01179
Sb4 0.00155 0.00056 -0.00115
Sb5 0.00666 -0.01691 -0.01529
Sb6 -0.00066 -0.00040 0.00100
Sb7 -0.00013 -0.00068 0.00112
Sb8 -0.00390 0.00052 -0.00215
Sb9 0.00028 -0.01652 -0.01265
Sb10 0.00598 -0.01700 0.01463
Sb11 0.00062 0.00056 -0.00087
Sb12 -0.00019 0.00085 0.00053
La1 0.00012 0.00068 0.00018
La2 0.00034 -0.00011 -0.00109
La3 -0.00072 -0.00073 0.00174
La4 -0.00057 0.00075 0.00100

Cu2 moved by -0.00106 -0.00039 0.01496
Si1 0.00036 0.00015 -0.00089
Si2 -0.00004 0.00052 -0.00024
Si3 0.00038 0.00043 -0.00259
Si4 -0.00017 -0.00123 -0.00016
Si5 0.00008 0.00121 0.00057
Si6 -0.00095 0.00046 -0.00020
Si7 -0.00050 0.00052 -0.00091
Si8 0.00008 -0.00055 0.00165
Si9 -0.00083 -0.00064 0.00182
Si10 0.00077 -0.00002 0.00209
Cu1 0.01293 0.00450 0.01046
Cu2 0.01436 0.00388 -0.07218
Cu3 -0.00009 0.00008 0.00094
Cu4 0.00109 0.00023 0.00094
Cu5 0.00052 0.00030 -0.00039
Cu6 -0.00557 -0.00222 0.01642
Cu7 0.00064 -0.00044 -0.00097
Cu8 -0.00035 -0.00007 -0.00129
Cu9 0.00072 -0.00001 -0.00103
Cu10 -0.00036 -0.00044 -0.00038
Cu11 0.00057 0.00069 0.00006
Cu12 0.00012 0.00052 -0.00166
Cu13 -0.00018 0.00061 -0.00125
Cu14 0.00096 0.00003 0.00111
Cu15 -0.00004 0.00032 -0.00028
Cu16 -0.00125 -0.00022 -0.00057
Cu17 -0.00011 -0.00070 -0.00024
Cu18 0.00051 0.00026 -0.00015
Cu19 -0.00024 -0.00003 0.00051
Cu20 -0.00041 0.00019 -0.00020
Ga1 -0.01261 -0.00434 0.00268
Ga2 0.00110 0.00056 0.00079
Sb1 -0.00057 0.00046 0.00185
Sb2 -0.01763 -0.00674 0.00116
Sb3 0.01024 -0.01049 0.00757
Sb4 0.00131 0.00033 -0.00128
Sb5 -0.00591 0.01216 0.01137
Sb6 -0.00035 -0.00046 0.00116
Sb7 -0.00012 -0.00019 0.00197
Sb8 0.00049 0.00061 -0.00086
Sb9 0.00076 0.01530 0.00810
Sb10 0.00244 -0.01441 0.01215
Sb11 0.00062 0.00050 -0.00098
Sb12 -0.00053 0.00110 0.00108
La1 0.00003 0.00059 -0.00011
La2 -0.00089 0.00034 0.00078
La3 -0.00074 -0.00148 0.00101
La4 -0.00062 -0.00217 0.00060

Cu2 moved by 0.00106 0.00039 -0.01496
Si1 -0.00036 0.00103 -0.00055
Si2 -0.00010 -0.00077 0.00009
Si3 -0.00148 -0.00053 0.00110
Si4 -0.00105 -0.00070 0.00065
Si5 0.00101 0.00048 -0.00023
Si6 0.00001 -0.00010 -0.00042
Si7 -0.00040 0.00155 -0.00048
Si8 -0.00055 -0.00053 -0.00060
Si9 -0.00025 -0.00100 -0.00129
Si10 -0.00027 0.00046 -0.00109
Cu1 -0.01315 -0.00417 -0.00896
Cu2 -0.01524 -0.00384 0.07319
Cu3 0.00071 -0.00035 0.00097
Cu4 0.00104 -0.00005 0.00092
Cu5 0.00038 0.00003 -0.00004
Cu6 0.00556 0.00202 -0.01841
Cu7 0.00098 -0.00029 -0.00062
Cu8 -0.00044 0.00014 -0.00147
Cu9 -0.00054 -0.00029 0.00062
Cu10 -0.00021 -0.00055 -0.00027
Cu11 -0.00154 -0.00065 0.00096
Cu12 0.00045 0.00054 -0.00148
Cu13 -0.00021 0.00019 0.00087
Cu14 0.00014 0.00031 0.00091
Cu15 -0.00048 0.00027 -0.00008
Cu16 0.00152 0.00042 0.00057
Cu17 0.00030 -0.00055 -0.00075
Cu18 0.00024 0.00013 -0.00044
Cu19 -0.00028 -0.00034 -0.00032
Cu20 -0.00057 0.00022 0.00008
Ga1 0.01396 0.00520 -0.00052
Ga2 -0.00053 -0.00050 0.00098
Sb1 -0.00042 0.00020 0.00137
Sb2 0.01600 0.00593 -0.00367
Sb3 -0.00953 0.01139 -0.00744
Sb4 0.00168 0.00057 -0.00105
Sb5 0.00594 -0.01284 -0.01223
Sb6 -0.00079 0.00002 0.00089
Sb7 -0.00039 -0.00037 0.00012
Sb8 -0.00168 -0.00081 -0.00151
Sb9 -0.00083 -0.01552 -0.00794
Sb10 -0.00128 0.01343 -0.01321
Sb11 0.00055 0.00047 -0.00057
Sb12 0.00007 0.00050 0.00016
La1 0.00023 0.00025 0.00080
La2 0.00156 -0.00157 -0.00076
La3 -0.00053 -0.00072 0.00170
La4 0.00080 0.00131 -0.00056

Cu3 moved by 0.01500 0.00001 0.00000
Si1 0.00175 0.00236 -0.00167
Si2 0.00387 0.00291 0.00999
Si3 -0.00056 -0.00007 -0.00060
Si4 0.01781 -0.01672 0.00673
Si5 0.01171 0.00276 -0.00622
Si6 0.00400 0.00036 -0.00067
Si7 -0.00058 0.00264 -0.00049
Si8 -0.00029 -0.00062 0.00043
Si9 0.00038 -0.00078 -0.00058
Si10 0.00002 0.00190 0.00165
Cu1 0.00770 0.00341 0.01168
Cu2 -0.00049 0.00012 -0.00031
Cu3 -0.08299 0.00400 -0.00969
Cu4 0.00104 0.00005 0.00091
Cu5 0.00042 0.00010 -0.00007
Cu6 -0.00037 -0.00010 -0.00047
Cu7 0.00055 -0.00058 -0.00006
Cu8 -0.00020 0.00042 -0.00155
Cu9 -0.00053 0.00757 0.00035
Cu10 -0.00020 -0.00053 -0.00011
Cu11 -0.00045 0.00026 0.00080
Cu12 0.00067 0.00079 -0.00111
Cu13 -0.00116 0.00004 0.00020
Cu14 0.00066 -0.00176 0.00143
Cu15 -0.00031 0.00031 -0.00008
Cu16 -0.00002 -0.00003 0.00031
Cu17 -0.00002 -0.00010 -0.00033
Cu18 0.00034 -0.00051 -0.00150
Cu19 0.01700 -0.01417 0.00164
Cu20 -0.00045 0.00009 0.00006
Ga1 0.00052 0.00033 0.00145
Ga2 0.00034 -0.00040 0.00118
Sb1 -0.00024 0.00049 0.00148
Sb2 -0.00117 -0.00038 -0.00072
Sb3 0.00002 -0.00011 -0.00071
Sb4 0.00136 0.00038 -0.00144
Sb5 0.01744 0.00484 -0.01462
Sb6 -0.00062 -0.00016 0.00082
Sb7 -0.00041 -0.00018 0.00140
Sb8 0.00220 0.00051 -0.00066
Sb9 0.00003 0.00048 -0.00005
Sb10 0.00060 0.00047 -0.00088
Sb11 0.00077 0.00043 -0.00052
Sb12 -0.00031 0.00076 0.00052
La1 0.00041 0.00035 0.00027
La2 0.00040 -0.00052 0.00036
La3 -0.00084 -0.00091 0.00116
La4 0.00021 -0.00048 0.00033

Cu3 moved by -0.01500 -0.00001 0.00000
Si1 -0.00172 -0.00121 0.00025
Si2 -0.00407 -0.00312 -0.00988
Si3 -0.00055 -0.00003 -0.00088
Si4 -0.01831 0.01386 -0.00576
Si5 -0.01178 -0.00166 0.00697
Si6 -0.00490 0.00006 0.00012
Si7 -0.00027 -0.00052 -0.00093
Si8 -0.00021 -0.00046 0.00060
Si9 -0.00150 -0.00101 0.00111
Si10 0.00046 -0.00142 -0.00065
Cu1 -0.00902 -0.00356 -0.01121
Cu2 0.00042 0.00018 0.00055
Cu3 0.08455 -0.00387 0.01207
Cu4 0.00109 0.00014 0.00095
Cu5 0.00052 0.00020 -0.00033
Cu6 -0.00008 -0.00025 -0.00015
Cu7 0.00107 -0.00014 -0.00149
Cu8 -0.00059 -0.00036 -0.00118
Cu9 0.00085 -0.00789 -0.00079
Cu10 -0.00036 -0.00046 -0.00054
Cu11 -0.00051 -0.00020 0.00019
Cu12 -0.00010 0.00028 -0.00202
Cu13 0.00076 0.00076 -0.00056
Cu14 0.00041 0.00214 0.00055
Cu15 -0.00021 0.00033 -0.00025
Cu16 0.00035 0.00023 -0.00027
Cu17 0.00019 -0.00115 -0.00066
Cu18 0.00039 0.00090 0.00090
Cu19 -0.01850 0.01481 -0.00159
Cu20 -0.00052 0.00032 -0.00017
Ga1 0.00046 0.00039 0.00065
Ga2 0.00021 0.00046 0.00059
Sb1 -0.00074 0.00018 0.00170
Sb2 -0.00023 -0.00035 -0.00170
Sb3 0.00111 0.00043 0.00121
Sb4 0.00159 0.00051 -0.00090
Sb5 -0.01632 -0.00585 0.01221
Sb6 -0.00052 -0.00028 0.00127
Sb7 -0.00009 -0.00038 0.00071
Sb8 -0.00333 -0.00069 -0.00170
Sb9 -0.00016 0.00000 0.00057
Sb10 0.00024 -0.00074 -0.00067
Sb11 0.00040 0.00053 -0.00102
Sb12 -0.00014 0.00084 0.00074
La1 -0.00014 0.00045 0.00042
La2 0.00028 -0.00070 -0.00032
La3 -0.00045 -0.00127 0.00156
La4 -0.00002 -0.00037 -0.00025

Cu3 moved by -0.00509 0.01411 0.00001
Si1 0.00235 0.00088 -0.00218
Si2 0.00187 -0.00632 -0.00006
Si3 -0.00061 -0.00007 -0.00080
Si4 -0.02462 0.02222 -0.00871
Si5 -0.00061 0.00101 -0.00038
Si6 -0.00308 0.00013 0.00106
Si7 0.00052 -0.00117 -0.00104
Si8 -0.00013 -0.00058 0.00059
Si9 0.00355 0.03386 0.01029
Si10 0.00122 0.00114 0.00096
Cu1 0.00024 -0.00113 0.00082
Cu2 -0.00041 0.00012 0.00042
Cu3 0.03243 -0.09030 0.00068
Cu4 0.00108 0.00009 0.00095
Cu5 0.00047 0.00021 -0.00023
Cu6 -0.00015 -0.00021 -0.00009
Cu7 0.00075 -0.00073 -0.00095
Cu8 -0.00108 0.00029 -0.00234
Cu9 0.00715 0.02096 0.00172
Cu10 -0.00047 -0.00010 -0.00026
Cu11 -0.00035 -0.00093 0.00028
Cu12 0.00043 0.00042 -0.00164
Cu13 0.00021 0.00034 -0.00055
Cu14 -0.00129 0.00609 0.00105
Cu15 -0.00029 0.00029 -0.00013
Cu16 0.00008 0.00017 -0.00018
Cu17 0.00058 -0.00119 -0.00046
Cu18 0.00067 0.00085 0.00066
Cu19 -0.02044 0.01232 -0.00233
Cu20 -0.00039 0.00030 -0.00006
Ga1 0.00034 0.00030 0.00114
Ga2 0.00007 0.00124 0.00087
Sb1 -0.00076 0.00003 0.00117
Sb2 -0.00099 -0.00041 -0.00060
Sb3 0.00050 0.00037 0.00033
Sb4 0.00144 0.00049 -0.00118
Sb5 -0.00128 0.00077 -0.00127
Sb6 -0.00057 -0.00031 0.00110
Sb7 0.00011 -0.00050 0.00174
Sb8 -0.00049 0.00047 -0.00183
Sb9 0.00016 -0.00048 0.00009
Sb10 0.00158 -0.00100 -0.00011
Sb11 0.00059 0.00065 -0.00089
Sb12 -0.00029 0.00086 0.00059
La1 0.00013 0.00033 0.00035
La2 0.00028 -0.00060 0.00001
La3 -0.00060 -0.00099 0.00132
La4 0.00007 -0.00017 0.00008

Cu3 moved by 0.00509 -0.01411 -0.00001
Si1 -0.00235 0.00030 0.00078
Si2 -0.00203 0.00607 -0.00029
Si3 -0.00050 -0.00003 -0.00068
Si4 0.02506 -0.02570 0.01023
Si5 0.00163 0.00064 0.00067
Si6 0.00215 0.00026 -0.00168
Si7 -0.00137 0.00326 -0.00048
Si8 -0.00037 -0.00050 0.00044
Si9 -0.00437 -0.03326 -0.00870
Si10 -0.00071 -0.00067 0.00005
Cu1 -0.00100 0.00125 0.00039
Cu2 0.00033 0.00015 -0.00019
Cu3 -0.03190 0.08995 -0.00061
Cu4 0.00105 0.00009 0.00091
Cu5 0.00047 0.00008 -0.00016
Cu6 -0.00029 -0.00014 -0.00052
Cu7 0.00086 0.00000 -0.00062
Cu8 0.00027 -0.00022 -0.00037
Cu9 -0.00750 -0.02251 -0.00229
Cu10 -0.00009 -0.00088 -0.00037
Cu11 -0.00063 0.00099 0.00070
Cu12 0.00014 0.00064 -0.00149
Cu13 -0.00060 0.00047 0.00016
Cu14 0.00235 -0.00573 0.00091
Cu15 -0.00023 0.00034 -0.00021
Cu16 0.00024 0.00004 0.00021
Cu17 -0.00039 -0.00005 -0.00055
Cu18 0.00005 -0.00047 -0.00121
Cu19 0.01867 -0.01208 0.00237
Cu20 -0.00058 0.00011 -0.00005
Ga1 0.00064 0.00043 0.00097
Ga2 0.00046 -0.00119 0.00089
Sb1 -0.00022 0.00065 0.00202
Sb2 -0.00040 -0.00028 -0.00182
Sb3 0.00064 -0.00003 0.00019
Sb4 0.00152 0.00040 -0.00115
Sb5 0.00145 -0.00220 0.00005
Sb6 -0.00056 -0.00013 0.00099
Sb7 -0.00058 -0.00006 0.00038
Sb8 -0.00064 -0.00067 -0.00054
Sb9 -0.00029 0.00096 0.00043
Sb10 -0.00075 0.00071 -0.00144
Sb11 0.00057 0.00031 -0.00066
Sb12 -0.00015 0.00073 0.00068
La1 0.00013 0.00047 0.00034
La2 0.00039 -0.00062 0.00001
La3 -0.00068 -0.00118 0.00139
La4 0.00012 -0.00069 -0.00002

Cu3 moved by -0.00106 -0.00039 0.01496
Si1 -0.00153 -0.00149 0.00028
Si2 0.01122 0.00457 0.03178
Si3 -0.00039 0.00003 -0.00079
Si4 0.00909 -0.01428 0.00407
Si5 -0.00503 -0.00045 0.00242
Si6 -0.00392 0.00043 0.00144
Si7 -0.00180 -0.00012 0.00034
Si8 -0.00011 -0.00051 0.00050
Si9 -0.00068 0.01576 0.00426
Si10 0.00038 -0.00038 0.00075
Cu1 0.00649 0.00238 0.00675
Cu2 -0.00057 0.00006 0.00006
Cu3 -0.00564 -0.00149 -0.06858
Cu4 0.00106 0.00005 0.00080
Cu5 0.00040 0.00018 -0.00005
Cu6 -0.00037 -0.00024 -0.00054
Cu7 0.00155 -0.00011 -0.00187
Cu8 0.00134 -0.00090 0.00014
Cu9 -0.00008 0.00054 -0.00146
Cu10 -0.00054 -0.00064 -0.00154
Cu11 -0.00043 0.00013 0.00048
Cu12 0.00093 0.00061 -0.00121
Cu13 0.00051 0.00051 0.00001
Cu14 0.00098 0.00042 0.00115
Cu15 -0.00025 0.00027 -0.00012
Cu16 0.00033 0.00019 0.00001
Cu17 0.00016 -0.00063 -0.00019
Cu18 0.00065 0.00179 0.00134
Cu19 0.00061 -0.00082 -0.00096
Cu20 -0.00051 0.00021 -0.00012
Ga1 0.00081 0.00043 0.00180
Ga2 0.00073 0.00048 0.00196
Sb1 -0.00093 0.00017 0.00241
Sb2 -0.00178 -0.00046 -0.00147
Sb3 0.00106 0.00016 -0.00016
Sb4 0.00204 0.00031 -0.00109
Sb5 -0.01354 -0.00656 0.01398
Sb6 -0.00076 -0.00023 0.00116
Sb7 0.00016 0.00016 0.00140
Sb8 -0.00360 -0.00187 -0.00050
Sb9 0.00039 0.00060 -0.00022
Sb10 0.00131 0.00094 -0.00073
Sb11 0.00079 0.00080 -0.00095
Sb12 -0.00010 0.00078 0.00061
La1 0.00015 0.00023 0.00033
La2 0.00033 -0.00052 0.00071
La3 -0.00086 -0.00096 0.00079
La4 -0.00006 -0.00055 0.00083

Cu3 moved by 0.00106 0.00039 -0.01496
Si1 0.00150 0.00262 -0.00169
Si2 -0.01034 -0.00445 -0.02973
Si3 -0.00072 -0.00013 -0.00068
Si4 -0.01011 0.01206 -0.00363
Si5 0.00578 0.00202 -0.00219
Si6 0.00294 -0.00003 -0.00202
Si7 0.00094 0.00219 -0.00176
Si8 -0.00039 -0.00057 0.00055
Si9 -0.00043 -0.01708 -0.00376
Si10 0.00012 0.00081 0.00025
Cu1 -0.00779 -0.00244 -0.00588
Cu2 0.00052 0.00021 0.00014
Cu3 0.00443 0.00056 0.06937
Cu4 0.00107 0.00013 0.00107
Cu5 0.00055 0.00012 -0.00036
Cu6 -0.00007 -0.00011 -0.00009
Cu7 0.00012 -0.00060 0.00020
Cu8 -0.00211 0.00093 -0.00284
Cu9 0.00030 -0.00067 0.00105
Cu10 -0.00001 -0.00034 0.00086
Cu11 -0.00054 -0.00007 0.00050
Cu12 -0.00034 0.00045 -0.00192
Cu13 -0.00089 0.00032 -0.00042
Cu14 0.00009 -0.00006 0.00082
Cu15 -0.00026 0.00037 -0.00021
Cu16 -0.00001 0.00002 0.00001
Cu17 0.00002 -0.00062 -0.00082
Cu18 0.00008 -0.00137 -0.00189
Cu19 -0.00101 0.00033 0.00118
Cu20 -0.00046 0.00021 0.00001
Ga1 0.00016 0.00029 0.00027
Ga2 -0.00023 -0.00043 -0.00020
Sb1 -0.00005 0.00051 0.00076
Sb2 0.00041 -0.00021 -0.00092
Sb3 0.00008 0.00017 0.00072
Sb4 0.00092 0.00058 -0.00122
Sb5 0.01492 0.00554 -0.01613
Sb6 -0.00036 -0.00021 0.00094
Sb7 -0.00064 -0.00073 0.00071
Sb8 0.00249 0.00166 -0.00183
Sb9 -0.00050 -0.00011 0.00072
Sb10 -0.00048 -0.00120 -0.00083
Sb11 0.00038 0.00017 -0.00058
Sb12 -0.00034 0.00081 0.00066
La1 0.00011 0.00056 0.00036
La2 0.00034 -0.00070 -0.00070
La3 -0.00042 -0.00120 0.00192
La4 0.00025 -0.00032 -0.00076

Cu4 moved by 0.01500 0.00001 0.00000
Si1 0.00011 0.00052 -0.00058
Si2 -0.00018 -0.00013 -0.00008
Si3 0.03543 0.01287 0.02422
Si4 -0.00065 -0.00093 0.00023
Si5 0.00062 0.00084 0.00028
Si6 -0.00038 0.00030 -0.00034
Si7 -0.00043 0.00098 -0.00057
Si8 0.00005 0.00086 0.00009
Si9 -0.00052 -0.00081 0.00024
Si10 0.00030 0.00022 0.00037
Cu1 -0.00044 0.00005 0.00056
Cu2 0.00003 0.00013 0.00015
Cu3 0.00029 -0.00014 0.00093
Cu4 -0.07017 0.00265 -0.01323
Cu5 -0.00286 0.00046 0.00033
Cu6 0.00016 -0.00018 -0.00053
Cu7 0.00066 -0.00045 -0.00066
Cu8 -0.00014 0.00006 -0.00129
Cu9 0.00010 -0.00021 -0.00019
Cu10 0.00016 -0.00060 -0.00029
Cu11 -0.00061 0.00004 0.00050
Cu12 0.00028 0.00050 -0.00155
Cu13 -0.00022 0.00042 -0.00022
Cu14 0.00056 0.00018 0.00098
Cu15 -0.00136 -0.00092 -0.00032
Cu16 0.00029 0.00015 -0.00001
Cu17 0.00002 -0.00065 -0.00043
Cu18 0.00058 0.00020 -0.00019
Cu19 -0.00024 -0.00012 0.00008
Cu20 -0.00045 0.00039 -0.00024
Ga1 0.00061 0.00041 0.00109
Ga2 0.00033 0.00004 0.00072
Sb1 -0.00125 0.00082 0.00037
Sb2 -0.00057 -0.00046 -0.00142
Sb3 0.00078 0.00035 0.00049
Sb4 0.00253 0.00015 0.00186
Sb5 -0.00003 -0.00063 -0.00065
Sb6 0.02278 -0.02264 -0.00280
Sb7 -0.00066 -0.00069 0.00022
Sb8 -0.00049 -0.00014 -0.00121
Sb9 -0.00053 0.00029 0.00038
Sb10 0.00044 -0.00023 -0.00074
Sb11 0.00036 0.00058 -0.00050
Sb12 -0.00020 0.00570 -0.00056
La1 0.01089 -0.00186 -0.00254
La2 0.00189 -0.00007 -0.00145
La3 0.00202 0.00198 -0.00067
La4 0.00010 -0.00032 -0.00080

Cu4 moved by -0.01500 -0.00001 0.00000
Si1 -0.00013 0.00065 -0.00086
Si2 0.00004 -0.00010 -0.00009
Si3 -0.03472 -0.01206 -0.02407
Si4 -0.00058 -0.00100 0.00025
Si5 0.00047 0.00085 0.00003
Si6 -0.00056 0.00007 -0.00028
Si7 -0.00046 0.00108 -0.00085
Si8 -0.00056 -0.00200 0.00096
Si9 -0.00058 -0.00086 0.00032
Si10 0.00022 0.00024 0.00062
Cu1 -0.00038 0.00006 0.00054
Cu2 -0.00011 0.00015 0.00009
Cu3 0.00034 -0.00015 0.00096
Cu4 0.07160 -0.00463 0.01305
Cu5 0.00377 -0.00017 -0.00074
Cu6 -0.00061 -0.00016 -0.00009
Cu7 0.00096 -0.00028 -0.00091
Cu8 -0.00065 0.00001 -0.00146
Cu9 0.00011 -0.00007 -0.00026
Cu10 -0.00073 -0.00038 -0.00034
Cu11 -0.00035 0.00001 0.00050
Cu12 0.00029 0.00055 -0.00158
Cu13 -0.00017 0.00038 -0.00014
Cu14 0.00052 0.00018 0.00102
Cu15 0.00087 0.00148 0.00003
Cu16 0.00003 0.00006 0.00002
Cu17 0.00016 -0.00061 -0.00056
Cu18 0.00018 0.00019 -0.00040
Cu19 -0.00028 -0.00026 0.00009
Cu20 -0.00054 0.00002 0.00011
Ga1 0.00038 0.00032 0.00100
Ga2 0.00022 0.00002 0.00104
Sb1 0.00027 -0.00014 0.00279
Sb2 -0.00084 -0.00028 -0.00102
Sb3 0.00035 -0.00001 0.00003
Sb4 0.00047 0.00073 -0.00411
Sb5 0.00030 -0.00079 -0.00069
Sb6 -0.02523 0.02363 0.00535
Sb7 0.00016 0.00013 0.00187
Sb8 -0.00067 -0.00004 -0.00119
Sb9 0.00041 0.00018 0.00016
Sb10 0.00040 -0.00003 -0.00081
Sb11 0.00079 0.00038 -0.00106
Sb12 -0.00014 -0.00400 0.00184
La1 -0.01049 0.00250 0.00310
La2 -0.00123 -0.00116 0.00150
La3 -0.00332 -0.00411 0.00342
La4 0.00008 -0.00058 0.00082

Cu4 moved by -0.00509 0.01411 0.00001
Si1 0.00015 0.00064 -0.00075
Si2 0.00011 0.00006 -0.00014
Si3 -0.00199 -0.00501 -0.00078
Si4 -0.00059 -0.00087 0.00019
Si5 0.00050 0.00082 -0.00002
Si6 -0.00067 0.00023 -0.00016
Si7 -0.00066 0.00100 -0.00056
Si8 0.00235 -0.00101 -0.00010
Si9 -0.00054 -0.00099 0.00035
Si10 0.00022 0.00024 0.00052
Cu1 -0.00038 0.00002 0.00054
Cu2 -0.00003 0.00014 0.00025
Cu3 0.00028 -0.00016 0.00090
Cu4 0.02991 -0.07204 0.00117
Cu5 0.00117 -0.00014 -0.00030
Cu6 -0.00039 -0.00035 -0.00001
Cu7 0.00090 -0.00034 -0.00077
Cu8 -0.00052 0.00025 -0.00159
Cu9 0.00011 -0.00013 -0.00024
Cu10 -0.00043 -0.00047 -0.00058
Cu11 -0.00048 -0.00014 0.00050
Cu12 0.00035 0.00086 -0.00169
Cu13 -0.00023 0.00036 -0.00032
Cu14 0.00053 0.00019 0.00104
Cu15 -0.00055 0.00001 0.00037
Cu16 0.00030 0.00003 -0.00023
Cu17 0.00011 -0.00060 -0.00050
Cu18 0.00047 0.00028 -0.00022
Cu19 -0.00025 -0.00018 0.00012
Cu20 -0.00038 0.00012 0.00031
Ga1 0.00041 0.00031 0.00095
Ga2 0.00033 0.00007 0.00098
Sb1 -0.00005 0.00038 0.00203
Sb2 -0.00079 -0.00012 -0.00134
Sb3 0.00045 -0.00026 -0.00008
Sb4 0.00069 0.00229 -0.00132
Sb5 0.00023 -0.00087 -0.00056
Sb6 -0.03207 0.02904 0.00507
Sb7 -0.00052 -0.00067 0.00084
Sb8 -0.00065 0.00012 -0.00118
Sb9 0.00043 0.00025 0.00064
Sb10 0.00046 -0.00021 -0.00084
Sb11 0.00067 0.00025 -0.00106
Sb12 0.00472 0.03992 -0.00338
La1 -0.00618 0.00207 0.00315
La2 -0.00011 -0.00120 -0.00057
La3 0.00215 0.00558 -0.00117
La4 0.00044 0.00027 0.00054

Cu4 moved by 0.00509 -0.01411 -0.00001
Si1 -0.00017 0.00053 -0.00069
Si2 -0.00025 -0.00029 -0.00003
Si3 0.00068 0.00488 -0.00086
Si4 -0.00064 -0.00106 0.00029
Si5 0.00058 0.00087 0.00033
Si6 -0.00028 0.00014 -0.00046
Si7 -0.00023 0.00105 -0.00085
Si8 -0.00280 -0.00007 0.00113
Si9 -0.00056 -0.00067 0.00020
Si10 0.00030 0.00021 0.00048
Cu1 -0.00043 0.00010 0.00057
Cu2 -0.00005 0.00015 0.00000
Cu3 0.00035 -0.00013 0.00098
Cu4 -0.02508 0.07310 -0.00025
Cu5 -0.00020 0.00055 0.00002
Cu6 -0.00005 0.00000 -0.00063
Cu7 0.00072 -0.00039 -0.00079
Cu8 -0.00027 -0.00017 -0.00116
Cu9 0.00009 -0.00015 -0.00021
Cu10 -0.00014 -0.00050 -0.00007
Cu11 -0.00048 0.00019 0.00050
Cu12 0.00022 0.00020 -0.00144
Cu13 -0.00017 0.00044 -0.00006
Cu14 0.00055 0.00018 0.00095
Cu15 0.00010 0.00059 -0.00063
Cu16 0.00002 0.00018 0.00021
Cu17 0.00007 -0.00065 -0.00049
Cu18 0.00028 0.00011 -0.00038
Cu19 -0.00026 -0.00020 0.00004
Cu20 -0.00059 0.00028 -0.00044
Ga1 0.00057 0.00042 0.00115
Ga2 0.00022 -0.00001 0.00078
Sb1 -0.00096 0.00029 0.00115
Sb2 -0.00061 -0.00061 -0.00110
Sb3 0.00069 0.00060 0.00059
Sb4 0.00226 -0.00139 -0.00085
Sb5 0.00002 -0.00055 -0.00077
Sb6 0.02878 -0.02806 -0.00253
Sb7 0.00003 0.00011 0.00126
Sb8 -0.00050 -0.00030 -0.00121
Sb9 -0.00056 0.00022 -0.00011
Sb10 0.00038 -0.00005 -0.00070
Sb11 0.00048 0.00072 -0.00051
Sb12 -0.00588 -0.04074 0.00512
La1 0.00660 -0.00133 -0.00251
La2 0.00079 -0.00003 0.00063
La3 -0.00336 -0.00762 0.00389
La4 -0.00027 -0.00114 -0.00051

Cu4 moved by -0.00106 -0.00039 0.01496
Si1 0.00001 0.00101 -0.00092
Si2 -0.00013 0.00007 -0.00047
Si3 0.02310 0.00798 0.01778
Si4 -0.00095 -0.00119 0.00086
Si5 0.00069 0.00084 0.00019
Si6 -0.00051 -0.00003 -0.00025
Si7 -0.00042 0.00086 -0.00103
Si8 0.00000 -0.00073 0.00089
Si9 -0.00053 -0.00076 0.00040
Si10 0.00039 0.00021 0.00041
Cu1 -0.00036 0.00003 0.00070
Cu2 0.00004 0.00012 0.00013
Cu3 0.00030 -0.00014 0.00081
Cu4 -0.00744 -0.00228 -0.06034
Cu5 0.00067 -0.00005 0.00030
Cu6 0.00050 0.00021 0.00117
Cu7 0.00116 -0.00048 -0.00054
Cu8 -0.00058 0.00007 -0.00006
Cu9 0.00009 -0.00023 -0.00043
Cu10 -0.00043 -0.00073 -0.00037
Cu11 -0.00050 0.00007 0.00026
Cu12 0.00008 0.00012 -0.00129
Cu13 -0.00021 0.00041 -0.00062
Cu14 0.00054 0.00014 0.00079
Cu15 -0.00073 0.00074 -0.00005
Cu16 -0.00024 -0.00031 -0.00007
Cu17 0.00021 -0.00043 -0.00014
Cu18 0.00030 0.00023 -0.00027
Cu19 -0.00033 -0.00017 0.00005
Cu20 -0.00069 0.00050 0.00011
Ga1 0.00055 0.00027 0.00131
Ga2 0.00023 0.00009 0.00093
Sb1 -0.00146 -0.00029 0.00213
Sb2 -0.00049 -0.00048 -0.00063
Sb3 0.00034 -0.00022 0.00069
Sb4 0.00605 0.00174 0.02981
Sb5 0.00026 -0.00083 -0.00054
Sb6 -0.00941 0.00485 -0.00009
Sb7 -0.00073 -0.00027 0.00151
Sb8 -0.00066 -0.00006 -0.00089
Sb9 -0.00054 0.00048 0.00010
Sb10 0.00048 0.00018 -0.00071
Sb11 0.00079 0.00061 -0.00082
Sb12 -0.00323 -0.00835 0.00030
La1 -0.00163 0.00111 0.00064
La2 -0.00219 -0.00132 0.00556
La3 -0.00243 -0.00311 0.00158
La4 0.00005 -0.00050 0.00114

Cu4 moved by 0.00106 0.00039 -0.01496
Si1 -0.00003 0.00016 -0.00052
Si2 -0.00002 -0.00030 0.00028
Si3 -0.02328 -0.00773 -0.01899
Si4 -0.00028 -0.00074 -0.00038
Si5 0.00040 0.00085 0.00012
Si6 -0.00044 0.00041 -0.00037
Si7 -0.00047 0.00120 -0.00040
Si8 -0.00049 -0.00038 0.00015
Si9 -0.00057 -0.00090 0.00015
Si10 0.00013 0.00025 0.00058
Cu1 -0.00045 0.00008 0.00041
Cu2 -0.00013 0.00016 0.00011
Cu3 0.00033 -0.00016 0.00108
Cu4 0.00892 0.00217 0.06476
Cu5 0.00026 0.00041 -0.00063
Cu6 -0.00094 -0.00055 -0.00179
Cu7 0.00045 -0.00025 -0.00101
Cu8 -0.00022 0.00000 -0.00262
Cu9 0.00012 -0.00005 -0.00002
Cu10 -0.00014 -0.00023 -0.00030
Cu11 -0.00046 -0.00002 0.00073
Cu12 0.00049 0.00094 -0.00185
Cu13 -0.00019 0.00039 0.00024
Cu14 0.00054 0.00022 0.00120
Cu15 0.00024 -0.00014 -0.00024
Cu16 0.00056 0.00051 0.00007
Cu17 -0.00004 -0.00082 -0.00085
Cu18 0.00046 0.00016 -0.00032
Cu19 -0.00019 -0.00022 0.00011
Cu20 -0.00028 -0.00011 -0.00027
Ga1 0.00044 0.00046 0.00079
Ga2 0.00031 -0.00004 0.00084
Sb1 0.00050 0.00097 0.00100
Sb2 -0.00090 -0.00025 -0.00180
Sb3 0.00078 0.00057 -0.00013
Sb4 -0.00334 -0.00087 -0.03508
Sb5 0.00000 -0.00060 -0.00080
Sb6 0.00833 -0.00534 0.00209
Sb7 0.00024 -0.00028 0.00058
Sb8 -0.00050 -0.00012 -0.00151
Sb9 0.00041 -0.00003 0.00047
Sb10 0.00036 -0.00044 -0.00084
Sb11 0.00039 0.00036 -0.00075
Sb12 0.00277 0.00999 0.00088
La1 0.00191 -0.00034 0.00004
La2 0.00273 0.00005 -0.00530
La3 0.00115 0.00097 0.00113
La4 0.00014 -0.00037 -0.00107

Cu5 moved by 0.01500 0.00001 0.00000
Si1 -0.00014 0.00052 -0.00054
Si2 -0.00006 -0.00010 -0.00006
Si3 0.02484 -0.02173 -0.01230
Si4 -0.00060 -0.00089 0.00028
Si5 0.00052 0.00079 0.00013
Si6 -0.00046 0.00022 -0.00037
Si7 -0.00023 0.00109 -0.00077
Si8 0.00329 0.00351 -0.00202
Si9 -0.00054 -0.00088 0.00027
Si10 0.00026 0.00034 0.00048
Cu1 -0.00043 0.00002 0.00078
Cu2 -0.00054 0.00067 0.00017
Cu3 0.00027 -0.00016 0.00086
Cu4 -0.00223 -0.00037 0.00088
Cu5 -0.06031 0.01106 0.00383
Cu6 -0.00026 -0.00129 0.00284
Cu7 0.00074 -0.00035 -0.00080
Cu8 -0.00026 0.00004 -0.00138
Cu9 0.00009 -0.00013 -0.00014
Cu10 -0.00039 -0.00056 -0.00039
Cu11 -0.00038 0.00020 0.00042
Cu12 0.00037 0.00048 -0.00165
Cu13 -0.00001 0.00009 0.00002
Cu14 0.00046 0.00011 0.00100
Cu15 -0.00020 -0.00024 0.00010
Cu16 0.00106 -0.00069 0.00034
Cu17 0.00000 -0.00062 -0.00049
Cu18 0.00037 0.00019 -0.00027
Cu19 -0.00005 -0.00009 0.00022
Cu20 -0.00047 0.00025 -0.00010
Ga1 -0.00051 -0.00038 0.00112
Ga2 0.00009 0.00037 0.00074
Sb1 -0.00058 0.00031 0.00090
Sb2 -0.00066 0.00002 -0.00148
Sb3 0.00289 0.00108 -0.00413
Sb4 0.00214 0.00079 -0.00106
Sb5 -0.00014 -0.00082 -0.00128
Sb6 0.01566 0.00101 0.01426
Sb7 -0.00048 -0.00022 0.00070
Sb8 -0.00026 -0.00035 -0.00118
Sb9 0.00010 0.00040 0.00021
Sb10 0.00033 0.00011 -0.00090
Sb11 0.00055 0.00019 -0.00092
Sb12 0.00016 0.00229 0.00069
La1 -0.00042 0.00085 0.00117
La2 0.00256 0.00092 -0.00083
La3 0.00047 -0.00095 -0.00121
La4 0.01341 0.00287 0.00186

Cu5 moved by -0.01500 -0.00001 0.00000
Si1 0.00012 0.00065 -0.00090
Si2 -0.00008 -0.00013 -0.00012
Si3 -0.02483 0.02022 0.01024
Si4 -0.00063 -0.00104 0.00019
Si5 0.00057 0.00090 0.00018
Si6 -0.00049 0.00016 -0.00026
Si7 -0.00066 0.00097 -0.00065
Si8 -0.00383 -0.00468 0.00305
Si9 -0.00056 -0.00079 0.00028
Si10 0.00026 0.00012 0.00052
Cu1 -0.00038 0.00010 0.00033
Cu2 0.00045 -0.00039 0.00008
Cu3 0.00036 -0.00013 0.00102
Cu4 0.00440 0.00056 0.00097
Cu5 0.06083 -0.00887 -0.00302
Cu6 -0.00015 0.00085 -0.00334
Cu7 0.00088 -0.00038 -0.00077
Cu8 -0.00053 0.00003 -0.00137
Cu9 0.00012 -0.00015 -0.00031
Cu10 -0.00018 -0.00043 -0.00025
Cu11 -0.00056 -0.00015 0.00058
Cu12 0.00020 0.00058 -0.00149
Cu13 -0.00039 0.00070 -0.00039
Cu14 0.00062 0.00025 0.00098
Cu15 -0.00032 0.00088 -0.00043
Cu16 -0.00074 0.00084 -0.00037
Cu17 0.00018 -0.00063 -0.00050
Cu18 0.00038 0.00020 -0.00032
Cu19 -0.00046 -0.00029 -0.00005
Cu20 -0.00051 0.00016 -0.00002
Ga1 0.00150 0.00109 0.00100
Ga2 0.00044 -0.00030 0.00103
Sb1 -0.00041 0.00036 0.00226
Sb2 -0.00074 -0.00075 -0.00095
Sb3 -0.00165 -0.00074 0.00462
Sb4 0.00083 0.00010 -0.00126
Sb5 0.00038 -0.00061 -0.00005
Sb6 -0.01785 -0.00193 -0.01313
Sb7 -0.00002 -0.00034 0.00141
Sb8 -0.00089 0.00017 -0.00120
Sb9 -0.00021 0.00011 0.00033
Sb10 0.00051 -0.00038 -0.00064
Sb11 0.00060 0.00077 -0.00064
Sb12 -0.00060 -0.00067 0.00056
La1 0.00068 -0.00003 -0.00044
La2 -0.00188 -0.00218 0.00086
La3 -0.00179 -0.00124 0.00396
La4 -0.01296 -0.00352 -0.00158

Cu5 moved by -0.00509 0.01411 0.00001
Si1 -0.00009 0.00064 -0.00080
Si2 -0.00004 -0.00014 -0.00007
Si3 -0.03005 0.02933 0.00893
Si4 -0.00057 -0.00106 0.00023
Si5 0.00049 0.00080 0.00020
Si6 -0.00049 0.00016 -0.00028
Si7 -0.00047 0.00107 -0.00070
Si8 0.00049 0.04193 -0.01142
Si9 -0.00058 -0.00083 0.00025
Si10 0.00042 0.00012 0.00050
Cu1 -0.00042 0.00003 0.00048
Cu2 0.00056 -0.00037 0.00027
Cu3 0.00029 -0.00009 0.00099
Cu4 0.00248 -0.00004 0.00068
Cu5 0.02900 -0.07980 0.00317
Cu6 -0.00073 0.00262 -0.00370
Cu7 0.00084 -0.00042 -0.00085
Cu8 -0.00049 0.00006 -0.00124
Cu9 0.00019 -0.00017 -0.00028
Cu10 -0.00037 -0.00047 -0.00029
Cu11 -0.00041 -0.00010 0.00058
Cu12 0.00027 0.00055 -0.00161
Cu13 -0.00025 -0.00041 -0.00035
Cu14 0.00057 0.00020 0.00097
Cu15 -0.00082 0.00319 -0.00008
Cu16 -0.00138 0.00366 0.00434
Cu17 0.00012 -0.00068 -0.00049
Cu18 0.00039 0.00022 -0.00038
Cu19 -0.00034 -0.00020 0.00014
Cu20 -0.00040 0.00019 -0.00009
Ga1 0.00040 0.00045 0.00129
Ga2 0.00033 0.00007 0.00083
Sb1 -0.00044 0.00013 0.00164
Sb2 -0.00044 -0.00053 -0.00135
Sb3 0.00078 -0.00043 0.00039
Sb4 0.00128 0.00038 -0.00191
Sb5 0.00022 -0.00061 -0.00070
Sb6 -0.00017 -0.00032 0.00030
Sb7 -0.00008 -0.00026 0.00117
Sb8 -0.00089 0.00014 -0.00105
Sb9 -0.00009 0.00064 0.00003
Sb10 0.00055 -0.00089 -0.00080
Sb11 0.00058 0.00072 -0.00033
Sb12 0.00023 0.00034 0.00031
La1 -0.00015 0.00138 0.00007
La2 0.00078 0.00195 -0.00059
La3 -0.00015 -0.00265 0.00116
La4 -0.00097 -0.00051 0.00043

Cu5 moved by 0.00509 -0.01411 -0.00001
Si1 0.00007 0.00052 -0.00064
Si2 -0.00009 -0.00008 -0.00010
Si3 0.03110 -0.03123 -0.01113
Si4 -0.00066 -0.00087 0.00023
Si5 0.00059 0.00089 0.00010
Si6 -0.00047 0.00021 -0.00035
Si7 -0.00043 0.00099 -0.00072
Si8 -0.00054 -0.04021 0.01162
Si9 -0.00052 -0.00084 0.00030
Si10 0.00010 0.00034 0.00050
Cu1 -0.00039 0.00008 0.00063
Cu2 -0.00064 0.00063 -0.00001
Cu3 0.00035 -0.00020 0.00089
Cu4 -0.00037 0.00011 0.00106
Cu5 -0.03095 0.07911 -0.00262
Cu6 0.00047 -0.00323 0.00342
Cu7 0.00078 -0.00031 -0.00072
Cu8 -0.00030 0.00001 -0.00151
Cu9 0.00001 -0.00011 -0.00017
Cu10 -0.00020 -0.00051 -0.00034
Cu11 -0.00055 0.00014 0.00043
Cu12 0.00030 0.00052 -0.00152
Cu13 -0.00016 0.00123 0.00000
Cu14 0.00051 0.00017 0.00102
Cu15 0.00033 -0.00255 -0.00028
Cu16 0.00167 -0.00311 -0.00396
Cu17 0.00006 -0.00057 -0.00050
Cu18 0.00036 0.00017 -0.00021
Cu19 -0.00018 -0.00018 0.00003
Cu20 -0.00057 0.00022 -0.00003
Ga1 0.00058 0.00026 0.00081
Ga2 0.00020 0.00000 0.00095
Sb1 -0.00055 0.00053 0.00154
Sb2 -0.00096 -0.00020 -0.00108
Sb3 0.00044 0.00079 -0.00011
Sb4 0.00168 0.00050 -0.00042
Sb5 0.00002 -0.00083 -0.00063
Sb6 -0.00078 -0.00015 0.00188
Sb7 -0.00042 -0.00028 0.00095
Sb8 -0.00025 -0.00032 -0.00134
Sb9 -0.00002 -0.00015 0.00052
Sb10 0.00029 0.00063 -0.00073
Sb11 0.00057 0.00024 -0.00124
Sb12 -0.00069 0.00128 0.00094
La1 0.00042 -0.00057 0.00061
La2 -0.00011 -0.00323 0.00064
La3 -0.00117 0.00047 0.00159
La4 0.00107 -0.00032 -0.00032

Cu5 moved by -0.00106 -0.00039 0.01496
Si1 0.00021 0.00067 -0.00074
Si2 -0.00016 -0.00014 -0.00007
Si3 -0.01012 0.00779 -0.00181
Si4 -0.00077 -0.00097 0.00028
Si5 0.00072 0.00101 0.00025
Si6 -0.00033 0.00025 -0.00038
Si7 -0.00071 0.00093 -0.00078
Si8 -0.00109 -0.01240 0.00219
Si9 -0.00052 -0.00082 0.00018
Si10 0.00033 0.00009 0.00028
Cu1 -0.00050 -0.00007 0.00052
Cu2 0.00008 0.00000 -0.00005
Cu3 0.00045 -0.00014 0.00112
Cu4 0.00182 0.00012 0.00140
Cu5 0.00825 0.00597 -0.05959
Cu6 0.00231 -0.00248 0.00061
Cu7 0.00074 -0.00034 -0.00073
Cu8 -0.00036 -0.00003 -0.00107
Cu9 0.00025 0.00001 -0.00040
Cu10 -0.00033 -0.00047 -0.00024
Cu11 -0.00046 0.00004 0.00060
Cu12 0.00001 0.00050 -0.00138
Cu13 -0.00016 0.00064 -0.00025
Cu14 0.00063 0.00026 0.00103
Cu15 -0.00002 0.00056 0.00011
Cu16 0.00032 0.00370 0.00069
Cu17 0.00010 -0.00060 -0.00036
Cu18 0.00034 0.00025 -0.00028
Cu19 -0.00037 -0.00037 -0.00037
Cu20 -0.00058 0.00015 -0.00020
Ga1 0.00071 0.00051 0.00092
Ga2 0.00029 -0.00003 0.00108
Sb1 -0.00020 0.00033 0.00182
Sb2 -0.00076 -0.00049 -0.00144
Sb3 -0.00995 -0.00373 0.03128
Sb4 0.00139 0.00046 -0.00179
Sb5 0.00042 -0.00055 0.00177
Sb6 0.01016 0.00113 0.01186
Sb7 0.00005 -0.00010 0.00106
Sb8 -0.00057 0.00004 -0.00104
Sb9 -0.00031 0.00027 -0.00008
Sb10 0.00030 -0.00027 -0.00130
Sb11 0.00054 0.00027 -0.00063
Sb12 -0.00072 0.00047 0.00179
La1 -0.00012 -0.00042 0.00199
La2 0.00044 -0.00118 -0.00021
La3 -0.00614 -0.00233 0.01113
La4 0.00440 0.00151 0.00124

Cu5 moved by 0.00106 0.00039 -0.01496
Si1 -0.00023 0.00050 -0.00071
Si2 0.00003 -0.00008 -0.00011
Si3 0.00905 -0.00795 0.00055
Si4 -0.00046 -0.00095 0.00019
Si5 0.00036 0.00067 0.00006
Si6 -0.00063 0.00012 -0.00025
Si7 -0.00018 0.00113 -0.00064
Si8 0.00060 0.01146 -0.00091
Si9 -0.00058 -0.00085 0.00038
Si10 0.00019 0.00037 0.00072
Cu1 -0.00031 0.00018 0.00059
Cu2 -0.00016 0.00028 0.00031
Cu3 0.00018 -0.00016 0.00078
Cu4 0.00030 -0.00001 0.00039
Cu5 -0.00664 -0.00548 0.05668
Cu6 -0.00254 0.00187 -0.00107
Cu7 0.00088 -0.00039 -0.00083
Cu8 -0.00043 0.00010 -0.00168
Cu9 -0.00004 -0.00029 -0.00004
Cu10 -0.00024 -0.00052 -0.00040
Cu11 -0.00050 0.00002 0.00041
Cu12 0.00056 0.00057 -0.00176
Cu13 -0.00025 0.00016 -0.00010
Cu14 0.00045 0.00011 0.00096
Cu15 -0.00049 0.00008 -0.00045
Cu16 0.00000 -0.00316 -0.00051
Cu17 0.00007 -0.00066 -0.00063
Cu18 0.00041 0.00013 -0.00031
Cu19 -0.00015 -0.00002 0.00054
Cu20 -0.00039 0.00027 0.00008
Ga1 0.00030 0.00020 0.00119
Ga2 0.00024 0.00010 0.00070
Sb1 -0.00079 0.00032 0.00135
Sb2 -0.00065 -0.00026 -0.00098
Sb3 0.01046 0.00385 -0.02838
Sb4 0.00158 0.00042 -0.00056
Sb5 -0.00016 -0.00087 -0.00311
Sb6 -0.01176 -0.00171 -0.00995
Sb7 -0.00054 -0.00045 0.00106
Sb8 -0.00058 -0.00021 -0.00134
Sb9 0.00022 0.00023 0.00063
Sb10 0.00054 0.00001 -0.00024
Sb11 0.00060 0.00069 -0.00095
Sb12 0.00029 0.00114 -0.00053
La1 0.00037 0.00125 -0.00135
La2 0.00021 -0.00009 0.00023
La3 0.00505 0.00020 -0.00877
La4 -0.00424 -0.00235 -0.00120

Cu6 moved by 0.01500 0.00001 0.00000
Si1 0.00013 0.00060 -0.00082
Si2 -0.00001 -0.00012 -0.00004
Si3 0.00229 0.00174 -0.01183
Si4 -0.00058 -0.00083 0.00032
Si5 0.00052 0.00072 0.00029
Si6 -0.00054 0.00023 -0.00018
Si7 -0.00055 0.00104 -0.00065
Si8 0.00054 0.00034 0.00093
Si9 -0.00036 -0.00088 0.00030
Si10 0.00020 0.00016 0.00075
Cu1 -0.00048 -0.00003 0.00021
Cu2 -0.00045 0.00116 -0.00545
Cu3 0.00017 -0.00013 0.00078
Cu4 0.00146 0.00005 0.00168
Cu5 0.00040 -0.00047 0.00215
Cu6 -0.08033 -0.00017 -0.00010
Cu7 0.00077 -0.00040 -0.00081
Cu8 -0.00036 0.00005 -0.00151
Cu9 0.00011 -0.00015 -0.00019
Cu10 -0.00028 -0.00050 -0.00024
Cu11 -0.00084 -0.00009 0.00082
Cu12 0.00028 0.00059 -0.00148
Cu13 -0.00101 0.00082 -0.00160
Cu14 0.00048 0.00002 0.00112
Cu15 0.00089 -0.00081 0.00023
Cu16 0.00059 -0.00109 0.00009
Cu17 0.00008 -0.00069 -0.00057
Cu18 0.00042 0.00024 -0.00040
Cu19 -0.00021 -0.00020 0.00006
Cu20 -0.00041 0.00025 -0.00005
Ga1 0.02677 0.00962 0.03275
Ga2 -0.00082 -0.00036 0.00149
Sb1 -0.00067 0.00029 0.00138
Sb2 0.00029 0.00000 -0.00181
Sb3 0.02778 -0.02220 -0.00893
Sb4 0.00186 0.00042 -0.00083
Sb5 -0.00021 -0.00053 -0.00096
Sb6 0.00020 -0.00012 -0.00106
Sb7 -0.00016 -0.00032 0.00094
Sb8 0.00014 -0.00066 -0.00221
Sb9 0.00293 0.00984 -0.00150
Sb10 0.00148 0.00014 -0.00153
Sb11 0.00077 0.00066 -0.00084
Sb12 0.00026 0.00098 0.00008
La1 0.00055 0.00041 0.00017
La2 0.01431 -0.00141 -0.00117
La3 -0.00099 -0.00121 0.00177
La4 0.00264 0.00302 -0.00154

Cu6 moved by -0.01500 -0.00001 0.00000
Si1 -0.00015 0.00058 -0.00063
Si2 -0.00013 -0.00010 -0.00013
Si3 -0.00356 -0.00178 0.01042
Si4 -0.00064 -0.00110 0.00016
Si5 0.00057 0.00097 0.00002
Si6 -0.00041 0.00014 -0.00045
Si7 -0.00034 0.00103 -0.00077
Si8 -0.00104 -0.00143 0.00008
Si9 -0.00074 -0.00079 0.00026
Si10 0.00031 0.00029 0.00025
Cu1 -0.00033 0.00015 0.00091
Cu2 0.00045 -0.00090 0.00571
Cu3 0.00046 -0.00017 0.00111
Cu4 0.00068 0.00013 0.00018
Cu5 0.00051 0.00084 -0.00267
Cu6 0.07998 -0.00208 -0.00268
Cu7 0.00086 -0.00033 -0.00075
Cu8 -0.00042 0.00002 -0.00124
Cu9 0.00010 -0.00013 -0.00026
Cu10 -0.00029 -0.00049 -0.00039
Cu11 -0.00011 0.00014 0.00018
Cu12 0.00029 0.00047 -0.00165
Cu13 0.00061 -0.00002 0.00123
Cu14 0.00059 0.00035 0.00087
Cu15 -0.00142 0.00149 -0.00053
Cu16 -0.00025 0.00129 -0.00008
Cu17 0.00010 -0.00056 -0.00043
Cu18 0.00033 0.00015 -0.00020
Cu19 -0.00030 -0.00019 0.00011
Cu20 -0.00057 0.00017 -0.00007
Ga1 -0.02485 -0.00837 -0.02907
Ga2 0.00136 0.00039 0.00029
Sb1 -0.00032 0.00038 0.00180
Sb2 -0.00169 -0.00076 -0.00055
Sb3 -0.02782 0.02390 0.01021
Sb4 0.00112 0.00047 -0.00150
Sb5 0.00047 -0.00089 -0.00037
Sb6 -0.00131 -0.00028 0.00306
Sb7 -0.00033 -0.00024 0.00118
Sb8 -0.00130 0.00048 -0.00018
Sb9 -0.00289 -0.00926 0.00203
Sb10 -0.00062 -0.00039 -0.00003
Sb11 0.00039 0.00029 -0.00070
Sb12 -0.00070 0.00059 0.00116
La1 -0.00029 0.00039 0.00053
La2 -0.01355 -0.00006 0.00105
La3 -0.00029 -0.00098 0.00095
La4 -0.00246 -0.00383 0.00161

Cu6 moved by -0.00509 0.01411 0.00001
Si1 -0.00020 0.00036 -0.00058
Si2 -0.00028 -0.00024 -0.00020
Si3 0.00022 -0.00344 0.00012
Si4 -0.00047 -0.00110 0.00025
Si5 0.00054 0.00078 0.00033
Si6 -0.00009 0.00010 -0.00057
Si7 -0.00015 0.00118 -0.00068
Si8 0.00047 -0.00152 0.00042
Si9 -0.00067 -0.00070 0.00039
Si10 -0.00003 0.00079 0.00046
Cu1 -0.00065 -0.00008 0.00062
Cu2 0.00106 -0.00363 -0.00005
Cu3 0.00043 -0.00017 0.00094
Cu4 0.00092 -0.00007 0.00103
Cu5 -0.00062 0.00306 -0.00325
Cu6 0.02928 -0.07902 -0.00133
Cu7 0.00080 -0.00029 -0.00079
Cu8 -0.00038 0.00002 -0.00141
Cu9 -0.00005 -0.00005 -0.00023
Cu10 -0.00031 -0.00055 -0.00031
Cu11 -0.00020 0.00013 0.00040
Cu12 0.00031 0.00041 -0.00157
Cu13 0.00052 -0.00099 0.00005
Cu14 0.00040 0.00026 0.00099
Cu15 -0.00133 0.00343 0.00249
Cu16 -0.00104 0.00401 0.00020
Cu17 0.00000 -0.00051 -0.00052
Cu18 0.00033 0.00021 -0.00035
Cu19 -0.00018 -0.00011 0.00014
Cu20 -0.00045 0.00023 -0.00006
Ga1 -0.00054 -0.00035 0.00075
Ga2 0.00096 -0.00020 0.00053
Sb1 -0.00052 0.00056 0.00173
Sb2 -0.00127 0.00080 -0.00235
Sb3 -0.03008 0.02694 0.01337
Sb4 0.00148 0.00040 -0.00135
Sb5 0.00024 -0.00117 -0.00137
Sb6 -0.00027 0.00025 0.00125
Sb7 -0.00042 -0.00006 0.00100
Sb8 -0.00083 0.00136 0.00003
Sb9 0.00587 0.03827 -0.01183
Sb10 0.00056 -0.00040 -0.00038
Sb11 0.00067 0.00049 -0.00059
Sb12 -0.00050 0.00127 0.00044
La1 -0.00030 0.00076 0.00166
La2 -0.00726 0.00200 0.00161
La3 -0.00058 -0.00101 -0.00001
La4 0.00459 0.00757 -0.00142

Cu6 moved by 0.00509 -0.01411 -0.00001
Si1 0.00018 0.00082 -0.00086
Si2 0.00015 0.00001 0.00003
Si3 -0.00143 0.00332 -0.00115
Si4 -0.00076 -0.00083 0.00023
Si5 0.00054 0.00090 0.00000
Si6 -0.00085 0.00026 -0.00006
Si7 -0.00074 0.00089 -0.00074
Si8 -0.00097 0.00043 0.00057
Si9 -0.00043 -0.00096 0.00016
Si10 0.00054 -0.00034 0.00054
Cu1 -0.00017 0.00020 0.00048
Cu2 -0.00111 0.00393 0.00020
Cu3 0.00020 -0.00013 0.00095
Cu4 0.00121 0.00026 0.00083
Cu5 0.00136 -0.00251 0.00250
Cu6 -0.02698 0.07962 -0.00047
Cu7 0.00082 -0.00044 -0.00078
Cu8 -0.00041 0.00006 -0.00134
Cu9 0.00025 -0.00023 -0.00022
Cu10 -0.00026 -0.00043 -0.00032
Cu11 -0.00075 -0.00008 0.00060
Cu12 0.00026 0.00065 -0.00156
Cu13 -0.00095 0.00177 -0.00044
Cu14 0.00068 0.00010 0.00100
Cu15 0.00082 -0.00314 -0.00318
Cu16 0.00136 -0.00380 -0.00018
Cu17 0.00018 -0.00074 -0.00048
Cu18 0.00042 0.00018 -0.00025
Cu19 -0.00034 -0.00028 0.00004
Cu20 -0.00052 0.00019 -0.00006
Ga1 0.00127 0.00100 0.00111
Ga2 -0.00043 0.00025 0.00125
Sb1 -0.00047 0.00011 0.00145
Sb2 -0.00012 -0.00155 -0.00008
Sb3 0.02932 -0.02534 -0.01189
Sb4 0.00150 0.00050 -0.00098
Sb5 0.00001 -0.00023 0.00003
Sb6 -0.00086 -0.00067 0.00081
Sb7 -0.00008 -0.00050 0.00111
Sb8 -0.00034 -0.00152 -0.00239
Sb9 -0.00667 -0.03994 0.01335
Sb10 0.00028 0.00012 -0.00118
Sb11 0.00049 0.00047 -0.00096
Sb12 0.00008 0.00031 0.00079
La1 0.00056 0.00003 -0.00096
La2 0.00812 -0.00328 -0.00167
La3 -0.00069 -0.00115 0.00273
La4 -0.00427 -0.00825 0.00146

Cu6 moved by -0.00106 -0.00039 0.01496
Si1 0.00006 0.00042 -0.00065
Si2 0.00023 0.00008 -0.00026
Si3 -0.01312 -0.00355 0.06903
Si4 -0.00055 -0.00125 0.00012
Si5 0.00052 0.00107 -0.00031
Si6 -0.00083 0.00025 -0.00025
Si7 -0.00047 0.00085 -0.00065
Si8 0.00002 -0.00069 0.00080
Si9 -0.00068 -0.00056 0.00041
Si10 0.00063 0.00017 0.00084
Cu1 0.00032 0.00035 0.00141
Cu2 -0.00452 -0.00149 0.01835
Cu3 0.00017 0.00003 0.00073
Cu4 0.00081 0.00035 0.00233
Cu5 0.00350 -0.00242 0.00060
Cu6 0.00585 0.00175 -0.13697
Cu7 0.00085 -0.00040 -0.00088
Cu8 -0.00036 0.00002 -0.00145
Cu9 0.00043 -0.00019 -0.00063
Cu10 -0.00024 -0.00045 -0.00021
Cu11 -0.00030 0.00007 0.00066
Cu12 0.00032 0.00053 -0.00166
Cu13 0.00016 0.00065 -0.00072
Cu14 0.00083 0.00009 0.00096
Cu15 0.00009 0.00413 0.00051
Cu16 0.00027 0.00021 -0.00072
Cu17 0.00016 -0.00058 -0.00029
Cu18 0.00038 0.00020 -0.00032
Cu19 -0.00020 -0.00004 0.00038
Cu20 -0.00040 0.00023 0.00021
Ga1 0.03002 0.01018 0.03099
Ga2 0.00043 0.00042 0.00112
Sb1 -0.00044 0.00027 0.00197
Sb2 -0.00129 0.00006 -0.00019
Sb3 -0.01342 0.01287 0.00278
Sb4 0.00100 0.00028 -0.00082
Sb5 0.00002 -0.00061 -0.00051
Sb6 -0.00118 -0.00044 0.00246
Sb7 -0.00006 -0.00020 0.00140
Sb8 -0.00139 -0.00083 0.00043
Sb9 -0.00238 -0.01876 0.00275
Sb10 0.00035 -0.00046 0.00023
Sb11 0.00034 0.00046 -0.00093
Sb12 -0.00040 0.00097 0.00157
La1 -0.00013 0.00026 0.00104
La2 -0.00314 0.00075 0.00150
La3 -0.00067 -0.00125 0.00155
La4 -0.00159 -0.00381 0.00130

Cu6 moved by 0.00106 0.00039 -0.01496
Si1 -0.00008 0.00076 -0.00078
Si2 -0.00037 -0.00031 0.00009
Si3 0.01305 0.00380 -0.07566
Si4 -0.00067 -0.00068 0.00035
Si5 0.00056 0.00063 0.00063
Si6 -0.00012 0.00011 -0.00037
Si7 -0.00043 0.00121 -0.00077
Si8 -0.00052 -0.00041 0.00022
Si9 -0.00042 -0.00110 0.00013
Si10 -0.00012 0.00027 0.00015
Cu1 -0.00112 -0.00023 -0.00024
Cu2 0.00403 0.00164 -0.01670
Cu3 0.00047 -0.00031 0.00117
Cu4 0.00131 -0.00016 -0.00049
Cu5 -0.00273 0.00294 -0.00115
Cu6 -0.00805 -0.00264 0.13912
Cu7 0.00078 -0.00033 -0.00068
Cu8 -0.00042 0.00005 -0.00130
Cu9 -0.00022 -0.00009 0.00018
Cu10 -0.00034 -0.00054 -0.00043
Cu11 -0.00066 -0.00003 0.00035
Cu12 0.00026 0.00053 -0.00147
Cu13 -0.00057 0.00015 0.00035
Cu14 0.00025 0.00027 0.00103
Cu15 -0.00060 -0.00379 -0.00099
Cu16 0.00006 0.00000 0.00074
Cu17 0.00002 -0.00067 -0.00069
Cu18 0.00037 0.00019 -0.00027
Cu19 -0.00032 -0.00035 -0.00020
Cu20 -0.00058 0.00019 -0.00033
Ga1 -0.02757 -0.00894 -0.02776
Ga2 0.00012 -0.00037 0.00066
Sb1 -0.00055 0.00040 0.00122
Sb2 -0.00011 -0.00081 -0.00217
Sb3 0.01434 -0.01232 -0.00238
Sb4 0.00197 0.00062 -0.00153
Sb5 0.00022 -0.00078 -0.00073
Sb6 0.00008 0.00002 -0.00046
Sb7 -0.00044 -0.00036 0.00071
Sb8 0.00024 0.00068 -0.00278
Sb9 0.00221 0.01892 -0.00232
Sb10 0.00050 0.00016 -0.00170
Sb11 0.00081 0.00048 -0.00061
Sb12 -0.00005 0.00060 -0.00033
La1 0.00039 0.00054 -0.00036
La2 0.00384 -0.00200 -0.00139
La3 -0.00062 -0.00092 0.00116
La4 0.00179 0.00297 -0.00118

Cu7 moved by 0.01500 0.00001 0.00000
Si1 -0.00002 0.00175 -0.00095
Si2 0.01450 0.00387 -0.01005
Si3 -0.00055 0.00003 -0.00073
Si4 0.00349 -0.00090 -0.00104
Si5 0.00420 0.00359 0.00696
Si6 0.01378 -0.01228 0.00660
Si7 -0.00030 0.00272 0.00033
Si8 -0.00020 -0.00069 0.00064
Si9 0.00072 0.00066 -0.00052
Si10 0.00022 0.00184 0.00113
Cu1 -0.00034 0.00000 0.00096
Cu2 -0.00016 0.00010 -0.00006
Cu3 0.00005 -0.00030 0.00163
Cu4 0.00092 0.00013 0.00127
Cu5 0.00040 0.00016 -0.00027
Cu6 -0.00027 -0.00020 -0.00028
Cu7 -0.07516 0.00880 0.00122
Cu8 0.01584 -0.01314 0.00057
Cu9 0.00004 -0.00092 -0.00172
Cu10 0.00748 0.00241 0.00803
Cu11 -0.00036 -0.00002 0.00059
Cu12 0.00538 -0.00884 -0.00905
Cu13 -0.00003 0.00043 -0.00041
Cu14 0.00051 0.00070 0.00097
Cu15 -0.00027 0.00032 -0.00012
Cu16 0.00020 0.00006 0.00001
Cu17 0.00045 -0.00222 -0.00006
Cu18 0.00009 0.00628 0.00055
Cu19 -0.00020 0.00043 -0.00001
Cu20 -0.00039 0.00028 -0.00025
Ga1 0.00027 0.00051 0.00106
Ga2 0.00034 -0.00006 0.00085
Sb1 0.00675 0.00495 -0.00926
Sb2 -0.00026 -0.00058 -0.00110
Sb3 0.00065 0.00018 0.00019
Sb4 0.00391 0.00050 -0.00048
Sb5 0.00034 -0.00117 -0.00064
Sb6 -0.00071 -0.00019 0.00125
Sb7 -0.00083 0.00066 0.00119
Sb8 -0.00071 0.00001 -0.00155
Sb9 0.00002 0.00016 0.00002
Sb10 -0.00009 0.00041 0.00000
Sb11 0.00033 0.00073 -0.00030
Sb12 -0.00012 0.00085 0.00049
La1 0.00021 0.00044 0.00085
La2 0.00031 -0.00054 0.00012
La3 -0.00045 -0.00127 0.00121
La4 0.00002 -0.00064 0.00016

Cu7 moved by -0.01500 -0.00001 0.00000
Si1 0.00000 -0.00042 -0.00048
Si2 -0.01325 -0.00343 0.00932
Si3 -0.00056 -0.00013 -0.00075
Si4 -0.00477 -0.00108 0.00142
Si5 -0.00309 -0.00194 -0.00690
Si6 -0.01542 0.01343 -0.00768
Si7 -0.00055 -0.00070 -0.00176
Si8 -0.00030 -0.00040 0.00039
Si9 -0.00188 -0.00230 0.00106
Si10 0.00028 -0.00144 -0.00014
Cu1 -0.00048 0.00012 0.00016
Cu2 0.00007 0.00019 0.00030
Cu3 0.00057 0.00000 0.00024
Cu4 0.00121 0.00005 0.00058
Cu5 0.00054 0.00014 -0.00013
Cu6 -0.00018 -0.00014 -0.00034
Cu7 0.07528 -0.01045 -0.00304
Cu8 -0.01568 0.01229 -0.00321
Cu9 0.00017 0.00065 0.00128
Cu10 -0.00760 -0.00317 -0.00815
Cu11 -0.00060 0.00008 0.00041
Cu12 -0.00493 0.01022 0.00617
Cu13 -0.00037 0.00037 0.00005
Cu14 0.00056 -0.00033 0.00103
Cu15 -0.00024 0.00031 -0.00022
Cu16 0.00012 0.00015 0.00002
Cu17 -0.00026 0.00095 -0.00093
Cu18 0.00060 -0.00581 -0.00114
Cu19 -0.00032 -0.00081 0.00016
Cu20 -0.00059 0.00011 0.00014
Ga1 0.00072 0.00022 0.00103
Ga2 0.00021 0.00012 0.00091
Sb1 -0.00810 -0.00455 0.01320
Sb2 -0.00114 -0.00016 -0.00134
Sb3 0.00048 0.00015 0.00031
Sb4 -0.00090 0.00042 -0.00191
Sb5 -0.00009 -0.00024 -0.00068
Sb6 -0.00042 -0.00025 0.00084
Sb7 0.00032 -0.00121 0.00095
Sb8 -0.00043 -0.00019 -0.00084
Sb9 -0.00017 0.00031 0.00051
Sb10 0.00093 -0.00067 -0.00155
Sb11 0.00083 0.00022 -0.00129
Sb12 -0.00032 0.00074 0.00078
La1 0.00003 0.00036 -0.00016
La2 0.00036 -0.00069 -0.00009
La3 -0.00083 -0.00090 0.00155
La4 0.00016 -0.00021 -0.00010

Cu7 moved by -0.00509 0.01411 0.00001
Si1 0.00402 0.03609 0.00837
Si2 -0.00001 -0.00080 -0.00026
Si3 -0.00061 -0.00005 -0.00065
Si4 -0.00307 -0.00136 0.00187
Si5 0.00256 -0.00453 0.00097
Si6 -0.02000 0.01833 -0.01041
Si7 0.00006 0.00193 -0.00022
Si8 -0.00033 -0.00045 0.00040
Si9 0.00134 -0.00021 -0.00134
Si10 0.00132 -0.00207 -0.00017
Cu1 -0.00063 0.00036 0.00053
Cu2 -0.00003 0.00024 0.00011
Cu3 0.00020 -0.00053 0.00091
Cu4 0.00103 0.00008 0.00070
Cu5 0.00051 0.00009 -0.00015
Cu6 -0.00024 -0.00010 -0.00036
Cu7 0.03582 -0.09028 -0.01230
Cu8 -0.01687 0.01064 -0.00390
Cu9 0.00050 0.00034 0.00101
Cu10 -0.00034 -0.00106 0.00002
Cu11 -0.00048 0.00016 0.00048
Cu12 -0.01030 0.01324 0.01122
Cu13 -0.00029 0.00044 -0.00012
Cu14 0.00094 -0.00044 0.00117
Cu15 -0.00026 0.00026 -0.00021
Cu16 0.00008 0.00018 0.00005
Cu17 -0.00123 0.00420 -0.00034
Cu18 0.00586 0.01551 0.00131
Cu19 -0.00094 -0.00009 -0.00140
Cu20 -0.00073 -0.00024 -0.00032
Ga1 0.00057 0.00020 0.00108
Ga2 0.00034 -0.00004 0.00090
Sb1 -0.00140 0.00069 0.00019
Sb2 -0.00079 0.00002 -0.00113
Sb3 0.00059 0.00008 0.00018
Sb4 0.00233 0.00141 -0.00190
Sb5 0.00010 -0.00072 -0.00067
Sb6 -0.00057 -0.00027 0.00093
Sb7 0.00087 -0.00151 0.00173
Sb8 -0.00073 0.00021 -0.00124
Sb9 -0.00011 0.00049 0.00025
Sb10 0.00062 -0.00046 -0.00086
Sb11 0.00091 0.00072 0.00073
Sb12 -0.00021 0.00070 0.00079
La1 0.00009 0.00061 0.00014
La2 0.00027 -0.00046 -0.00006
La3 -0.00084 -0.00118 0.00192
La4 0.00009 -0.00036 0.00006

Cu7 moved by 0.00509 -0.01411 -0.00001
Si1 -0.00439 -0.03740 -0.01085
Si2 -0.00009 0.00061 0.00012
Si3 -0.00050 -0.00005 -0.00082
Si4 0.00183 -0.00059 -0.00142
Si5 -0.00147 0.00622 -0.00058
Si6 0.01773 -0.01685 0.00894
Si7 -0.00093 0.00011 -0.00123
Si8 -0.00017 -0.00063 0.00063
Si9 -0.00248 -0.00146 0.00186
Si10 -0.00084 0.00249 0.00123
Cu1 -0.00020 -0.00025 0.00059
Cu2 -0.00006 0.00005 0.00013
Cu3 0.00044 0.00024 0.00098
Cu4 0.00109 0.00011 0.00116
Cu5 0.00043 0.00020 -0.00025
Cu6 -0.00020 -0.00025 -0.00027
Cu7 -0.03344 0.08992 0.01163
Cu8 0.01722 -0.01114 0.00128
Cu9 -0.00027 -0.00061 -0.00149
Cu10 -0.00027 0.00008 -0.00073
Cu11 -0.00048 -0.00011 0.00050
Cu12 0.01022 -0.01147 -0.01357
Cu13 -0.00011 0.00036 -0.00025
Cu14 0.00012 0.00080 0.00084
Cu15 -0.00025 0.00037 -0.00012
Cu16 0.00024 0.00002 -0.00003
Cu17 0.00143 -0.00547 -0.00062
Cu18 -0.00468 -0.01422 -0.00179
Cu19 0.00044 -0.00029 0.00154
Cu20 -0.00022 0.00065 0.00022
Ga1 0.00042 0.00053 0.00102
Ga2 0.00020 0.00009 0.00087
Sb1 0.00045 0.00000 0.00291
Sb2 -0.00061 -0.00075 -0.00131
Sb3 0.00054 0.00025 0.00031
Sb4 0.00066 -0.00051 -0.00047
Sb5 0.00016 -0.00071 -0.00066
Sb6 -0.00056 -0.00017 0.00116
Sb7 -0.00139 0.00099 0.00042
Sb8 -0.00041 -0.00038 -0.00116
Sb9 -0.00003 -0.00001 0.00028
Sb10 0.00022 0.00021 -0.00068
Sb11 0.00023 0.00022 -0.00228
Sb12 -0.00024 0.00089 0.00048
La1 0.00017 0.00018 0.00056
La2 0.00041 -0.00077 0.00008
La3 -0.00045 -0.00099 0.00080
La4 0.00010 -0.00050 0.00000

Cu7 moved by -0.00106 -0.00039 0.01496
Si1 0.00025 0.01821 0.00282
Si2 -0.00748 -0.00197 0.00373
Si3 -0.00044 -0.00009 -0.00074
Si4 -0.00355 -0.00069 0.00102
Si5 0.00714 0.00459 0.02161
Si6 0.00762 -0.01042 0.00201
Si7 -0.00070 0.00038 -0.00012
Si8 -0.00022 -0.00053 0.00011
Si9 -0.00188 -0.00255 0.00121
Si10 -0.00089 -0.00162 0.00042
Cu1 -0.00097 -0.00017 -0.00025
Cu2 -0.00007 0.00011 -0.00004
Cu3 0.00104 -0.00004 -0.00004
Cu4 0.00120 0.00015 0.00116
Cu5 0.00046 0.00007 -0.00015
Cu6 -0.00025 -0.00019 -0.00042
Cu7 0.00887 -0.01043 -0.06510
Cu8 -0.00047 -0.00031 -0.00217
Cu9 0.00032 0.00154 0.00182
Cu10 0.00477 0.00093 0.00369
Cu11 -0.00059 0.00009 0.00041
Cu12 -0.00618 0.00982 0.00375
Cu13 -0.00034 0.00043 -0.00001
Cu14 0.00068 0.00036 0.00142
Cu15 -0.00029 0.00038 -0.00004
Cu16 0.00005 0.00006 0.00018
Cu17 0.00057 -0.00055 -0.00069
Cu18 0.00039 0.00051 -0.00098
Cu19 0.00147 -0.00098 0.00173
Cu20 -0.00034 0.00051 -0.00002
Ga1 0.00053 0.00063 0.00108
Ga2 0.00026 -0.00020 0.00104
Sb1 -0.00966 -0.00748 0.01791
Sb2 -0.00069 0.00014 -0.00064
Sb3 0.00030 0.00002 -0.00011
Sb4 -0.00225 -0.00106 -0.00017
Sb5 0.00036 -0.00117 0.00031
Sb6 -0.00065 -0.00033 0.00116
Sb7 0.00062 0.00034 0.00164
Sb8 -0.00009 -0.00036 -0.00125
Sb9 -0.00032 0.00009 0.00003
Sb10 0.00066 0.00057 -0.00041
Sb11 0.00028 0.00143 0.00073
Sb12 -0.00003 0.00099 0.00029
La1 0.00055 0.00088 0.00068
La2 0.00037 -0.00051 -0.00019
La3 -0.00070 -0.00115 0.00189
La4 0.00028 -0.00046 -0.00028

Cu7 moved by 0.00106 0.00039 -0.01496
Si1 -0.00026 -0.01735 -0.00417
Si2 0.00773 0.00187 -0.00385
Si3 -0.00066 -0.00001 -0.00075
Si4 0.00234 -0.00125 -0.00060
Si5 -0.00687 -0.00323 -0.02309
Si6 -0.00879 0.01107 -0.00261
Si7 -0.00019 0.00170 -0.00129
Si8 -0.00028 -0.00056 0.00091
Si9 0.00080 0.00092 -0.00069
Si10 0.00138 0.00206 0.00058
Cu1 0.00013 0.00027 0.00140
Cu2 -0.00001 0.00018 0.00029
Cu3 -0.00044 -0.00026 0.00203
Cu4 0.00092 0.00004 0.00071
Cu5 0.00048 0.00022 -0.00025
Cu6 -0.00020 -0.00016 -0.00021
Cu7 -0.00552 0.00988 0.06407
Cu8 -0.00044 0.00047 -0.00064
Cu9 -0.00008 -0.00186 -0.00231
Cu10 -0.00500 -0.00177 -0.00417
Cu11 -0.00038 -0.00004 0.00057
Cu12 0.00646 -0.00835 -0.00672
Cu13 -0.00007 0.00037 -0.00036
Cu14 0.00039 0.00000 0.00058
Cu15 -0.00022 0.00026 -0.00029
Cu16 0.00027 0.00014 -0.00017
Cu17 -0.00039 -0.00071 -0.00029
Cu18 0.00034 -0.00024 0.00036
Cu19 -0.00201 0.00064 -0.00161
Cu20 -0.00063 -0.00010 -0.00011
Ga1 0.00045 0.00009 0.00103
Ga2 0.00029 0.00026 0.00071
Sb1 0.00771 0.00768 -0.01386
Sb2 -0.00071 -0.00090 -0.00182
Sb3 0.00083 0.00032 0.00060
Sb4 0.00523 0.00196 -0.00220
Sb5 -0.00009 -0.00027 -0.00160
Sb6 -0.00049 -0.00012 0.00092
Sb7 -0.00112 -0.00088 0.00047
Sb8 -0.00106 0.00020 -0.00117
Sb9 0.00018 0.00038 0.00051
Sb10 0.00019 -0.00080 -0.00111
Sb11 0.00086 -0.00048 -0.00229
Sb12 -0.00041 0.00060 0.00098
La1 -0.00029 -0.00008 0.00005
La2 0.00030 -0.00072 0.00022
La3 -0.00058 -0.00101 0.00088
La4 -0.00009 -0.00040 0.00035

Cu8 moved by 0.01500 0.00001 0.00000
Si1 0.00708 0.00143 0.00624
Si2 0.00077 0.00132 -0.00036
Si3 -0.00043 -0.00009 -0.00057
Si4 0.00282 0.00161 -0.00533
Si5 0.00229 0.00144 0.00105
Si6 -0.00088 0.00117 -0.00086
Si7 0.01414 -0.01297 -0.00872
Si8 -0.00022 -0.00051 0.00017
Si9 -0.00122 0.00080 -0.00029
Si10 0.00097 0.00082 0.00106
Cu1 -0.00032 0.00004 0.00051
Cu2 -0.00003 0.00012 0.00016
Cu3 0.00050 -0.00081 0.00268
Cu4 0.00132 0.00005 0.00075
Cu5 0.00060 0.00010 -0.00016
Cu6 -0.00019 -0.00015 -0.00028
Cu7 0.01611 -0.01234 -0.00005
Cu8 -0.05229 0.01767 0.00091
Cu9 0.00032 -0.00033 0.00003
Cu10 -0.00106 -0.00160 -0.00094
Cu11 -0.00040 0.00005 0.00042
Cu12 0.00137 0.00133 -0.00135
Cu13 -0.00015 0.00048 -0.00006
Cu14 0.00043 0.00052 0.00122
Cu15 -0.00028 0.00039 -0.00021
Cu16 0.00019 0.00012 -0.00002
Cu17 -0.00034 0.00562 -0.00100
Cu18 0.00052 -0.00101 -0.00087
Cu19 -0.00025 0.00009 -0.00003
Cu20 0.00251 -0.00922 0.00807
Ga1 0.00025 0.00044 0.00124
Ga2 0.00028 -0.00007 0.00102
Sb1 0.00384 0.00276 -0.00169
Sb2 -0.00052 -0.00060 -0.00090
Sb3 0.00088 0.00012 0.00026
Sb4 0.00145 0.00040 -0.00203
Sb5 0.00007 -0.00039 -0.00081
Sb6 -0.00028 -0.00051 0.00056
Sb7 0.00032 0.00150 0.00032
Sb8 -0.00077 0.00009 -0.00127
Sb9 0.00024 0.00042 0.00030
Sb10 0.00059 -0.00043 -0.00141
Sb11 0.00025 0.00091 -0.00099
Sb12 -0.00004 0.00112 0.00051
La1 0.00014 0.00006 0.00097
La2 0.00024 -0.00068 -0.00012
La3 -0.00084 -0.00081 0.00181
La4 0.00003 -0.00048 0.00008

Cu8 moved by -0.01500 -0.00001 0.00000
Si1 -0.00810 -0.00075 -0.00823
Si2 -0.00092 -0.00169 0.00020
Si3 -0.00067 -0.00001 -0.00090
Si4 -0.00401 -0.00348 0.00568
Si5 -0.00120 0.00027 -0.00085
Si6 -0.00010 -0.00078 0.00022
Si7 -0.01436 0.01429 0.00681
Si8 -0.00027 -0.00058 0.00086
Si9 0.00015 -0.00243 0.00084
Si10 -0.00043 -0.00039 -0.00007
Cu1 -0.00049 0.00009 0.00059
Cu2 -0.00006 0.00017 0.00008
Cu3 0.00011 0.00050 -0.00078
Cu4 0.00080 0.00013 0.00108
Cu5 0.00034 0.00019 -0.00024
Cu6 -0.00025 -0.00019 -0.00034
Cu7 -0.01542 0.01253 -0.00161
Cu8 0.05219 -0.01700 -0.00271
Cu9 -0.00010 0.00005 -0.00048
Cu10 0.00053 0.00049 0.00021
Cu11 -0.00056 0.00001 0.00058
Cu12 -0.00082 -0.00025 -0.00178
Cu13 -0.00024 0.00032 -0.00030
Cu14 0.00065 -0.00016 0.00077
Cu15 -0.00024 0.00025 -0.00013
Cu16 0.00013 0.00009 0.00005
Cu17 0.00061 -0.00692 0.00001
Cu18 0.00022 0.00140 0.00029
Cu19 -0.00027 -0.00047 0.00019
Cu20 -0.00348 0.00944 -0.00802
Ga1 0.00073 0.00028 0.00086
Ga2 0.00027 0.00012 0.00075
Sb1 -0.00459 -0.00199 0.00514
Sb2 -0.00088 -0.00013 -0.00154
Sb3 0.00026 0.00021 0.00024
Sb4 0.00164 0.00051 -0.00031
Sb5 0.00021 -0.00104 -0.00050
Sb6 -0.00086 0.00007 0.00153
Sb7 -0.00080 -0.00208 0.00181
Sb8 -0.00038 -0.00026 -0.00113
Sb9 -0.00037 0.00006 0.00023
Sb10 0.00025 0.00018 -0.00012
Sb11 0.00093 0.00007 -0.00056
Sb12 -0.00040 0.00047 0.00076
La1 0.00011 0.00074 -0.00023
La2 0.00043 -0.00055 0.00014
La3 -0.00044 -0.00136 0.00093
La4 0.00015 -0.00038 -0.00001

Cu8 moved by -0.00509 0.01411 0.00001
Si1 -0.00073 0.00181 -0.00043
Si2 0.00363 0.02584 -0.00941
Si3 -0.00044 0.00005 -0.00067
Si4 0.00105 -0.00568 0.00025
Si5 -0.00135 0.00039 -0.00120
Si6 -0.00023 -0.00014 -0.00066
Si7 -0.01928 0.01825 0.00786
Si8 -0.00035 -0.00059 0.00048
Si9 0.00048 -0.00280 0.00058
Si10 0.00223 0.00015 0.00171
Cu1 -0.00054 0.00015 0.00050
Cu2 -0.00004 0.00024 0.00002
Cu3 0.00061 0.00046 -0.00049
Cu4 0.00100 0.00033 0.00101
Cu5 0.00043 0.00019 -0.00028
Cu6 -0.00022 -0.00019 -0.00034
Cu7 -0.01706 0.01072 -0.00214
Cu8 0.03343 -0.09737 0.00096
Cu9 -0.00017 0.00001 -0.00016
Cu10 -0.00182 0.01430 0.01115
Cu11 -0.00044 0.00013 0.00057
Cu12 0.00098 0.00141 -0.00119
Cu13 -0.00023 0.00041 -0.00014
Cu14 -0.00011 0.00039 0.00241
Cu15 -0.00029 0.00032 -0.00011
Cu16 0.00019 0.00013 0.00000
Cu17 0.00613 0.01769 0.00085
Cu18 -0.00073 0.00395 -0.00021
Cu19 0.00009 -0.00039 0.00010
Cu20 -0.00828 0.01466 -0.01340
Ga1 0.00046 0.00047 0.00107
Ga2 0.00031 -0.00010 0.00095
Sb1 -0.00217 -0.00089 0.00158
Sb2 -0.00077 -0.00028 -0.00104
Sb3 0.00058 0.00027 0.00042
Sb4 0.00258 -0.00099 -0.00090
Sb5 0.00049 -0.00086 -0.00098
Sb6 -0.00096 -0.00006 0.00125
Sb7 0.00149 -0.00114 0.00046
Sb8 -0.00048 -0.00026 -0.00144
Sb9 -0.00014 0.00033 0.00018
Sb10 0.00017 -0.00026 -0.00047
Sb11 0.00067 -0.00063 -0.00089
Sb12 -0.00008 0.00113 0.00046
La1 -0.00045 0.00047 -0.00030
La2 0.00039 -0.00069 -0.00009
La3 -0.00018 -0.00082 0.00209
La4 0.00014 -0.00047 0.00001

Cu8 moved by 0.00509 -0.01411 -0.00001
Si1 0.00067 -0.00069 -0.00099
Si2 -0.00348 -0.02435 0.00836
Si3 -0.00067 -0.00015 -0.00080
Si4 -0.00225 0.00377 0.00030
Si5 0.00240 0.00131 0.00145
Si6 -0.00077 0.00053 0.00001
Si7 0.01973 -0.01730 -0.01011
Si8 -0.00015 -0.00049 0.00056
Si9 -0.00152 0.00116 0.00006
Si10 -0.00171 0.00027 -0.00078
Cu1 -0.00027 -0.00004 0.00060
Cu2 -0.00005 0.00005 0.00023
Cu3 0.00000 -0.00075 0.00234
Cu4 0.00112 -0.00014 0.00082
Cu5 0.00051 0.00010 -0.00013
Cu6 -0.00023 -0.00015 -0.00028
Cu7 0.01756 -0.01087 0.00047
Cu8 -0.03474 0.09735 -0.00347
Cu9 0.00037 -0.00030 -0.00029
Cu10 0.00124 -0.01442 -0.01106
Cu11 -0.00052 -0.00007 0.00042
Cu12 -0.00045 -0.00035 -0.00194
Cu13 -0.00016 0.00039 -0.00023
Cu14 0.00118 -0.00003 -0.00046
Cu15 -0.00023 0.00032 -0.00022
Cu16 0.00013 0.00008 0.00002
Cu17 -0.00643 -0.02007 -0.00195
Cu18 0.00147 -0.00357 -0.00037
Cu19 -0.00060 0.00001 0.00008
Cu20 0.00784 -0.01502 0.01413
Ga1 0.00052 0.00026 0.00103
Ga2 0.00024 0.00016 0.00083
Sb1 0.00118 0.00154 0.00164
Sb2 -0.00063 -0.00045 -0.00140
Sb3 0.00055 0.00006 0.00008
Sb4 0.00042 0.00190 -0.00146
Sb5 -0.00022 -0.00057 -0.00034
Sb6 -0.00017 -0.00038 0.00084
Sb7 -0.00200 0.00055 0.00167
Sb8 -0.00066 0.00009 -0.00096
Sb9 0.00001 0.00014 0.00035
Sb10 0.00067 0.00001 -0.00106
Sb11 0.00053 0.00160 -0.00063
Sb12 -0.00037 0.00046 0.00081
La1 0.00071 0.00033 0.00102
La2 0.00028 -0.00053 0.00011
La3 -0.00108 -0.00134 0.00064
La4 0.00004 -0.00039 0.00005

Cu8 moved by -0.00106 -0.00039 0.01496
Si1 0.00268 0.00150 0.00452
Si2 -0.00105 -0.01429 0.00353
Si3 -0.00054 -0.00011 -0.00146
Si4 -0.00496 -0.00301 0.02298
Si5 0.00270 0.00176 0.00047
Si6 -0.00042 0.00038 0.00048
Si7 -0.00979 0.01080 0.00171
Si8 -0.00027 -0.00051 0.00045
Si9 0.00046 -0.00025 -0.00007
Si10 0.00157 0.00072 0.00114
Cu1 0.00001 0.00002 0.00064
Cu2 -0.00023 0.00012 0.00020
Cu3 0.00010 -0.00121 0.00227
Cu4 0.00113 -0.00011 0.00218
Cu5 0.00046 0.00029 0.00010
Cu6 -0.00036 -0.00025 -0.00040
Cu7 0.00198 -0.00178 -0.00148
Cu8 0.00409 0.00419 -0.06845
Cu9 0.00034 0.00006 0.00148
Cu10 -0.00127 0.01068 0.00377
Cu11 -0.00043 0.00023 0.00100
Cu12 0.00042 0.00047 -0.00149
Cu13 -0.00057 0.00030 -0.00006
Cu14 -0.00076 0.00080 0.00253
Cu15 -0.00012 0.00021 0.00007
Cu16 0.00005 0.00007 0.00003
Cu17 0.00048 0.00135 -0.00107
Cu18 -0.00013 0.00009 -0.00066
Cu19 -0.00033 -0.00027 0.00035
Cu20 0.00620 -0.01177 0.00565
Ga1 0.00071 0.00064 0.00108
Ga2 0.00046 -0.00009 0.00116
Sb1 0.00206 0.00230 0.00143
Sb2 0.00003 0.00008 -0.00087
Sb3 0.00042 0.00026 0.00004
Sb4 -0.00475 -0.00146 0.01166
Sb5 -0.00052 -0.00170 0.00010
Sb6 -0.00122 0.00022 0.00133
Sb7 -0.00086 -0.00109 0.00118
Sb8 -0.00018 -0.00019 -0.00173
Sb9 -0.00002 0.00011 0.00013
Sb10 -0.00045 0.00026 0.00047
Sb11 0.00152 0.00095 -0.00065
Sb12 -0.00051 0.00011 0.00071
La1 0.00120 0.00003 0.00101
La2 0.00041 -0.00059 -0.00024
La3 -0.00004 0.00010 0.00282
La4 0.00035 -0.00039 -0.00007

Cu8 moved by 0.00106 0.00039 -0.01496
Si1 -0.00296 -0.00044 -0.00597
Si2 0.00094 0.01455 -0.00372
Si3 -0.00056 0.00002 -0.00001
Si4 0.00456 0.00139 -0.02450
Si5 -0.00168 -0.00007 -0.00024
Si6 -0.00055 -0.00001 -0.00113
Si7 0.00920 -0.00905 -0.00313
Si8 -0.00023 -0.00058 0.00058
Si9 -0.00152 -0.00141 0.00065
Si10 -0.00109 -0.00031 -0.00018
Cu1 -0.00080 0.00009 0.00046
Cu2 0.00014 0.00017 0.00005
Cu3 0.00051 0.00094 -0.00043
Cu4 0.00100 0.00029 -0.00041
Cu5 0.00048 0.00000 -0.00051
Cu6 -0.00009 -0.00009 -0.00022
Cu7 -0.00022 0.00095 -0.00006
Cu8 -0.00605 -0.00448 0.06614
Cu9 -0.00013 -0.00033 -0.00193
Cu10 0.00067 -0.01118 -0.00430
Cu11 -0.00052 -0.00017 0.00000
Cu12 0.00014 0.00059 -0.00165
Cu13 0.00018 0.00051 -0.00031
Cu14 0.00185 -0.00046 -0.00059
Cu15 -0.00039 0.00042 -0.00041
Cu16 0.00028 0.00013 -0.00001
Cu17 -0.00026 -0.00245 0.00011
Cu18 0.00087 0.00030 0.00007
Cu19 -0.00018 -0.00012 -0.00018
Cu20 -0.00686 0.01172 -0.00564
Ga1 0.00028 0.00009 0.00101
Ga2 0.00008 0.00015 0.00061
Sb1 -0.00289 -0.00161 0.00192
Sb2 -0.00144 -0.00082 -0.00158
Sb3 0.00072 0.00007 0.00047
Sb4 0.00745 0.00229 -0.01268
Sb5 0.00079 0.00025 -0.00140
Sb6 0.00007 -0.00065 0.00078
Sb7 0.00037 0.00052 0.00094
Sb8 -0.00097 0.00003 -0.00066
Sb9 -0.00011 0.00036 0.00041
Sb10 0.00127 -0.00050 -0.00201
Sb11 -0.00036 0.00000 -0.00089
Sb12 0.00006 0.00147 0.00057
La1 -0.00093 0.00078 -0.00028
La2 0.00025 -0.00063 0.00026
La3 -0.00121 -0.00227 -0.00011
La4 -0.00016 -0.00048 0.00013

Cu9 moved by 0.01500 0.00001 0.00000
Si1 0.00426 0.00270 -0.00530
Si2 0.00099 0.00074 0.00047
Si3 -0.00039 -0.00004 -0.00079
Si4 0.00885 0.00049 0.00824
Si5 0.01520 -0.01267 -0.00818
Si6 -0.00111 0.00179 -0.00061
Si7 0.00147 0.00154 -0.00014
Si8 -0.00037 -0.00056 0.00024
Si9 -0.00085 0.00040 -0.00075
Si10 0.00095 0.00256 -0.00033
Cu1 0.00206 -0.00711 0.00678
Cu2 -0.00060 -0.00030 0.00068
Cu3 -0.00043 0.00741 0.00090
Cu4 0.00106 0.00010 0.00091
Cu5 0.00046 0.00024 -0.00006
Cu6 -0.00021 -0.00033 0.00001
Cu7 0.00075 0.00003 -0.00057
Cu8 -0.00019 -0.00017 -0.00113
Cu9 -0.06952 0.01252 0.00066
Cu10 -0.00024 -0.00054 -0.00027
Cu11 -0.00247 -0.00121 -0.00020
Cu12 0.00032 0.00048 -0.00149
Cu13 -0.00046 0.00043 -0.00019
Cu14 0.01920 -0.01478 0.00280
Cu15 -0.00003 0.00030 -0.00031
Cu16 0.00014 0.00025 0.00009
Cu17 0.00009 -0.00134 0.00120
Cu18 0.00043 0.00060 -0.00039
Cu19 0.00002 -0.00145 -0.00028
Cu20 -0.00050 0.00019 -0.00017
Ga1 -0.00043 0.00096 0.00158
Ga2 0.00059 -0.00053 0.00070
Sb1 -0.00019 0.00048 0.00070
Sb2 0.00260 0.00003 -0.00765
Sb3 0.00095 0.00058 -0.00003
Sb4 0.00148 0.00035 -0.00049
Sb5 0.00027 0.00082 -0.00138
Sb6 -0.00046 -0.00024 0.00081
Sb7 0.00011 -0.00010 0.00067
Sb8 -0.00054 0.00115 -0.00101
Sb9 0.00034 -0.00009 0.00098
Sb10 0.01575 0.00468 0.00157
Sb11 0.00034 0.00047 -0.00059
Sb12 -0.00005 0.00085 0.00068
La1 0.00014 0.00026 0.00029
La2 0.00055 -0.00064 -0.00048
La3 -0.00074 -0.00113 0.00153
La4 0.00044 -0.00015 0.00028

Cu9 moved by -0.01500 -0.00001 0.00000
Si1 -0.00433 -0.00157 0.00400
Si2 -0.00115 -0.00095 -0.00062
Si3 -0.00072 -0.00006 -0.00068
Si4 -0.00905 -0.00191 -0.00721
Si5 -0.01485 0.01514 0.00902
Si6 0.00013 -0.00147 -0.00003
Si7 -0.00236 0.00051 -0.00118
Si8 -0.00013 -0.00053 0.00078
Si9 -0.00022 -0.00209 0.00132
Si10 -0.00040 -0.00196 0.00130
Cu1 -0.00288 0.00739 -0.00583
Cu2 0.00053 0.00060 -0.00048
Cu3 0.00095 -0.00768 0.00098
Cu4 0.00107 0.00008 0.00094
Cu5 0.00049 0.00005 -0.00035
Cu6 -0.00023 -0.00001 -0.00064
Cu7 0.00088 -0.00074 -0.00099
Cu8 -0.00061 0.00025 -0.00162
Cu9 0.06945 -0.01311 -0.00159
Cu10 -0.00033 -0.00044 -0.00036
Cu11 0.00146 0.00139 0.00127
Cu12 0.00025 0.00058 -0.00164
Cu13 0.00008 0.00037 -0.00017
Cu14 -0.01711 0.01415 -0.00073
Cu15 -0.00049 0.00034 -0.00002
Cu16 0.00018 -0.00005 -0.00007
Cu17 0.00012 0.00011 -0.00220
Cu18 0.00033 -0.00022 -0.00021
Cu19 -0.00052 0.00106 0.00044
Cu20 -0.00048 0.00022 0.00005
Ga1 0.00141 -0.00022 0.00049
Ga2 -0.00005 0.00059 0.00105
Sb1 -0.00080 0.00019 0.00245
Sb2 -0.00403 -0.00076 0.00510
Sb3 0.00019 -0.00027 0.00054
Sb4 0.00149 0.00054 -0.00184
Sb5 -0.00004 -0.00223 0.00003
Sb6 -0.00067 -0.00020 0.00127
Sb7 -0.00062 -0.00046 0.00143
Sb8 -0.00063 -0.00132 -0.00137
Sb9 -0.00046 0.00057 -0.00045
Sb10 -0.01568 -0.00530 -0.00374
Sb11 0.00081 0.00048 -0.00096
Sb12 -0.00039 0.00074 0.00059
La1 0.00012 0.00054 0.00043
La2 0.00012 -0.00059 0.00053
La3 -0.00056 -0.00104 0.00120
La4 -0.00026 -0.00070 -0.00021

Cu9 moved by -0.00509 0.01411 0.00001
Si1 0.00107 -0.00293 -0.00099
Si2 0.00199 0.00011 0.00131
Si3 -0.00066 -0.00009 -0.00093
Si4 -0.00139 0.00126 0.00044
Si5 -0.02071 0.02003 0.01094
Si6 0.00063 -0.00204 -0.00009
Si7 -0.00261 0.00081 -0.00189
Si8 -0.00022 -0.00041 0.00079
Si9 -0.00010 -0.00172 0.00002
Si10 0.00452 0.02594 -0.00932
Cu1 -0.00740 0.01104 -0.01015
Cu2 -0.00042 0.00028 0.00001
Cu3 0.00809 0.02227 0.00273
Cu4 0.00100 0.00008 0.00085
Cu5 0.00049 0.00009 -0.00011
Cu6 -0.00024 -0.00004 -0.00047
Cu7 0.00010 -0.00028 0.00072
Cu8 -0.00064 0.00020 -0.00129
Cu9 0.03594 -0.10047 -0.00087
Cu10 -0.00030 -0.00037 -0.00031
Cu11 -0.00191 0.01221 0.01087
Cu12 0.00023 0.00083 -0.00166
Cu13 0.00013 0.00042 -0.00006
Cu14 -0.01864 0.01182 -0.00079
Cu15 -0.00023 0.00032 -0.00026
Cu16 0.00017 0.00010 0.00016
Cu17 0.00045 -0.00004 -0.00215
Cu18 0.00073 0.00003 -0.00039
Cu19 -0.00156 0.00407 0.00009
Cu20 -0.00056 0.00020 -0.00010
Ga1 0.00117 0.00033 0.00044
Ga2 -0.00021 -0.00059 0.00142
Sb1 -0.00101 0.00009 0.00216
Sb2 -0.00066 -0.00090 -0.00081
Sb3 0.00064 0.00029 -0.00015
Sb4 0.00162 0.00052 -0.00125
Sb5 0.00166 -0.00151 -0.00124
Sb6 -0.00054 -0.00018 0.00118
Sb7 0.00029 0.00003 0.00067
Sb8 -0.00023 -0.00081 -0.00146
Sb9 -0.00029 0.00053 0.00070
Sb10 -0.00051 -0.00118 -0.00029
Sb11 0.00043 0.00041 -0.00067
Sb12 -0.00019 0.00081 0.00052
La1 0.00008 0.00053 0.00024
La2 0.00044 -0.00028 0.00013
La3 -0.00061 -0.00109 0.00142
La4 -0.00002 -0.00072 -0.00010

Cu9 moved by 0.00509 -0.01411 -0.00001
Si1 -0.00112 0.00409 -0.00048
Si2 -0.00214 -0.00031 -0.00143
Si3 -0.00046 -0.00001 -0.00054
Si4 0.00021 -0.00315 -0.00002
Si5 0.02038 -0.01720 -0.00980
Si6 -0.00162 0.00239 -0.00062
Si7 0.00172 0.00122 0.00051
Si8 -0.00029 -0.00068 0.00023
Si9 -0.00096 0.00004 0.00056
Si10 -0.00435 -0.02727 0.01114
Cu1 0.00616 -0.01036 0.01058
Cu2 0.00032 0.00003 0.00021
Cu3 -0.00691 -0.02132 -0.00074
Cu4 0.00113 0.00011 0.00101
Cu5 0.00046 0.00020 -0.00029
Cu6 -0.00021 -0.00031 -0.00016
Cu7 0.00154 -0.00044 -0.00225
Cu8 -0.00014 -0.00012 -0.00147
Cu9 -0.03543 0.10032 -0.00007
Cu10 -0.00027 -0.00062 -0.00032
Cu11 0.00098 -0.01288 -0.01058
Cu12 0.00033 0.00023 -0.00146
Cu13 -0.00051 0.00036 -0.00032
Cu14 0.02095 -0.01206 0.00290
Cu15 -0.00028 0.00032 -0.00007
Cu16 0.00015 0.00010 -0.00014
Cu17 -0.00024 -0.00120 0.00120
Cu18 0.00003 0.00036 -0.00020
Cu19 0.00106 -0.00444 0.00007
Cu20 -0.00042 0.00022 -0.00001
Ga1 -0.00018 0.00041 0.00162
Ga2 0.00077 0.00063 0.00032
Sb1 0.00002 0.00056 0.00100
Sb2 -0.00079 0.00012 -0.00154
Sb3 0.00050 0.00005 0.00065
Sb4 0.00135 0.00038 -0.00108
Sb5 -0.00141 0.00010 -0.00010
Sb6 -0.00058 -0.00026 0.00090
Sb7 -0.00081 -0.00058 0.00141
Sb8 -0.00093 0.00066 -0.00096
Sb9 0.00016 -0.00005 -0.00016
Sb10 0.00143 0.00094 -0.00121
Sb11 0.00072 0.00055 -0.00089
Sb12 -0.00025 0.00079 0.00075
La1 0.00018 0.00027 0.00047
La2 0.00023 -0.00095 -0.00007
La3 -0.00067 -0.00109 0.00132
La4 0.00021 -0.00014 0.00016

Cu9 moved by -0.00106 -0.00039 0.01496
Si1 -0.00406 -0.00146 0.02019
Si2 0.00138 0.00041 0.00048
Si3 -0.00032 -0.00009 -0.00020
Si4 0.00255 0.00004 0.00618
Si5 -0.00931 0.01093 0.00246
Si6 0.00034 0.00134 0.00005
Si7 0.00244 0.00231 0.00020
Si8 -0.00051 -0.00051 0.00045
Si9 -0.00041 -0.00083 0.00099
Si10 -0.00157 -0.01405 0.00344
Cu1 0.00562 -0.00851 0.00483
Cu2 0.00085 0.00035 -0.00070
Cu3 0.00071 0.00088 -0.00027
Cu4 0.00110 0.00009 0.00072
Cu5 0.00056 0.00011 -0.00039
Cu6 -0.00019 -0.00015 -0.00074
Cu7 -0.00067 0.00040 0.00116
Cu8 -0.00016 0.00021 0.00032
Cu9 0.00626 0.00180 -0.07502
Cu10 -0.00048 -0.00038 -0.00013
Cu11 -0.00130 0.01090 0.00473
Cu12 0.00005 0.00047 -0.00141
Cu13 -0.00055 0.00040 0.00017
Cu14 0.00107 -0.00073 -0.00015
Cu15 -0.00015 0.00039 -0.00061
Cu16 0.00005 0.00011 0.00019
Cu17 -0.00004 -0.00216 0.00127
Cu18 0.00017 0.00002 0.00019
Cu19 -0.00051 -0.00032 -0.00048
Cu20 0.00005 0.00028 -0.00008
Ga1 0.00189 -0.00058 0.00072
Ga2 0.00026 0.00142 0.00067
Sb1 -0.00198 0.00038 0.00214
Sb2 -0.01129 -0.00494 0.01908
Sb3 0.00025 -0.00090 0.00029
Sb4 0.00229 0.00074 -0.00037
Sb5 -0.00068 -0.00168 0.00020
Sb6 -0.00093 -0.00013 0.00110
Sb7 -0.00079 -0.00109 0.00119
Sb8 -0.00064 0.00071 -0.00087
Sb9 -0.00031 0.00109 0.00165
Sb10 0.00809 0.00332 0.00290
Sb11 0.00061 0.00041 -0.00080
Sb12 -0.00012 0.00056 0.00082
La1 0.00040 0.00041 0.00038
La2 0.00034 -0.00080 0.00146
La3 -0.00070 -0.00105 0.00170
La4 0.00034 -0.00014 -0.00009

Cu9 moved by 0.00106 0.00039 -0.01496
Si1 0.00329 0.00236 -0.01984
Si2 -0.00147 -0.00061 -0.00065
Si3 -0.00080 -0.00001 -0.00127
Si4 -0.00350 -0.00188 -0.00573
Si5 0.01009 -0.00894 -0.00220
Si6 -0.00131 -0.00097 -0.00069
Si7 -0.00326 -0.00024 -0.00156
Si8 0.00001 -0.00058 0.00057
Si9 -0.00068 -0.00083 -0.00042
Si10 0.00205 0.01407 -0.00252
Cu1 -0.00671 0.00901 -0.00385
Cu2 -0.00095 -0.00006 0.00091
Cu3 -0.00012 -0.00137 0.00213
Cu4 0.00103 0.00009 0.00113
Cu5 0.00039 0.00018 -0.00002
Cu6 -0.00026 -0.00019 0.00011
Cu7 0.00228 -0.00110 -0.00268
Cu8 -0.00064 -0.00014 -0.00308
Cu9 -0.00520 -0.00176 0.07525
Cu10 -0.00009 -0.00061 -0.00051
Cu11 0.00037 -0.01134 -0.00388
Cu12 0.00051 0.00059 -0.00170
Cu13 0.00014 0.00039 -0.00054
Cu14 -0.00014 0.00122 0.00212
Cu15 -0.00035 0.00025 0.00028
Cu16 0.00027 0.00009 -0.00018
Cu17 0.00025 0.00089 -0.00222
Cu18 0.00058 0.00037 -0.00078
Cu19 0.00001 -0.00006 0.00065
Cu20 -0.00104 0.00013 -0.00003
Ga1 -0.00090 0.00129 0.00135
Ga2 0.00028 -0.00135 0.00106
Sb1 0.00101 0.00027 0.00101
Sb2 0.01057 0.00444 -0.02334
Sb3 0.00090 0.00124 0.00019
Sb4 0.00067 0.00015 -0.00193
Sb5 0.00093 0.00025 -0.00154
Sb6 -0.00020 -0.00032 0.00099
Sb7 0.00027 0.00056 0.00085
Sb8 -0.00052 -0.00088 -0.00153
Sb9 0.00020 -0.00061 -0.00112
Sb10 -0.00760 -0.00370 -0.00466
Sb11 0.00052 0.00054 -0.00075
Sb12 -0.00031 0.00104 0.00045
La1 -0.00014 0.00040 0.00032
La2 0.00033 -0.00043 -0.00136
La3 -0.00059 -0.00113 0.00103
La4 -0.00015 -0.00071 0.00015

Cu10 moved by 0.01500 0.00001 0.00000
Si1 0.00032 0.00178 -0.00086
Si2 0.00031 -0.00040 -0.00492
Si3 -0.00025 -0.00009 -0.00033
Si4 -0.00026 -0.00101 -0.00015
Si5 0.00053 0.00053 -0.00032
Si6 0.00145 -0.00022 -0.00237
Si7 -0.00051 0.00170 -0.00080
Si8 -0.00051 -0.00062 0.00068
Si9 -0.00029 -0.00076 0.00109
Si10 0.00063 0.00057 0.00071
Cu1 -0.00048 -0.00007 0.00032
Cu2 0.00002 0.00010 0.00005
Cu3 0.00040 -0.00032 0.00068
Cu4 0.00151 0.00010 0.00081
Cu5 0.00037 0.00002 -0.00026
Cu6 -0.00022 -0.00020 -0.00026
Cu7 0.00815 0.00221 0.00448
Cu8 -0.00121 -0.00181 -0.00242
Cu9 0.00015 -0.00014 -0.00042
Cu10 -0.03185 0.00993 -0.00167
Cu11 -0.00044 0.00008 0.00039
Cu12 -0.00077 0.00091 -0.00091
Cu13 -0.00015 0.00042 -0.00016
Cu14 0.00051 0.00020 0.00098
Cu15 -0.00024 0.00039 -0.00022
Cu16 0.00023 0.00018 0.00004
Cu17 0.00017 -0.00006 -0.00063
Cu18 0.00364 -0.00818 0.00650
Cu19 -0.00025 -0.00027 0.00039
Cu20 -0.00040 -0.00061 0.00062
Ga1 0.00045 0.00027 0.00115
Ga2 0.00034 -0.00001 0.00090
Sb1 0.00598 -0.00211 0.00152
Sb2 -0.00076 -0.00042 -0.00127
Sb3 0.00045 0.00026 0.00039
Sb4 0.00352 0.00302 -0.00233
Sb5 0.00031 -0.00070 -0.00063
Sb6 -0.00047 -0.00060 0.00171
Sb7 -0.00001 0.00156 0.00103
Sb8 -0.00068 -0.00007 -0.00117
Sb9 -0.00009 0.00010 0.00018
Sb10 0.00091 0.00026 -0.00052
Sb11 0.00738 -0.00599 -0.00922
Sb12 0.00095 0.00112 -0.00038
La1 -0.00060 0.00078 0.00039
La2 0.00035 -0.00050 -0.00021
La3 0.00133 -0.00076 0.00744
La4 0.00008 -0.00055 -0.00004

Cu10 moved by -0.01500 -0.00001 0.00000
Si1 -0.00035 -0.00062 -0.00059
Si2 -0.00062 0.00013 0.00480
Si3 -0.00086 -0.00001 -0.00115
Si4 -0.00097 -0.00092 0.00062
Si5 0.00054 0.00116 0.00063
Si6 -0.00243 0.00062 0.00175
Si7 -0.00037 0.00037 -0.00063
Si8 0.00001 -0.00046 0.00034
Si9 -0.00082 -0.00091 -0.00054
Si10 -0.00012 -0.00011 0.00028
Cu1 -0.00034 0.00018 0.00079
Cu2 -0.00011 0.00019 0.00019
Cu3 0.00024 0.00003 0.00122
Cu4 0.00062 0.00009 0.00104
Cu5 0.00057 0.00027 -0.00014
Cu6 -0.00023 -0.00015 -0.00036
Cu7 -0.00693 -0.00315 -0.00654
Cu8 0.00037 0.00200 -0.00027
Cu9 0.00006 -0.00014 -0.00003
Cu10 0.03134 -0.01132 0.00108
Cu11 -0.00052 -0.00003 0.00061
Cu12 0.00153 0.00021 -0.00223
Cu13 -0.00024 0.00038 -0.00020
Cu14 0.00057 0.00017 0.00101
Cu15 -0.00028 0.00024 -0.00011
Cu16 0.00010 0.00002 -0.00002
Cu17 0.00001 -0.00116 -0.00038
Cu18 -0.00291 0.00881 -0.00730
Cu19 -0.00026 -0.00011 -0.00023
Cu20 -0.00062 0.00102 -0.00074
Ga1 0.00054 0.00046 0.00094
Ga2 0.00020 0.00007 0.00086
Sb1 -0.00639 0.00236 0.00176
Sb2 -0.00064 -0.00031 -0.00117
Sb3 0.00068 0.00007 0.00011
Sb4 -0.00047 -0.00201 -0.00008
Sb5 -0.00006 -0.00072 -0.00070
Sb6 -0.00067 0.00016 0.00037
Sb7 -0.00043 -0.00199 0.00110
Sb8 -0.00047 -0.00011 -0.00121
Sb9 -0.00005 0.00037 0.00035
Sb10 -0.00008 -0.00052 -0.00101
Sb11 -0.00641 0.00737 0.00804
Sb12 -0.00139 0.00047 0.00165
La1 0.00087 -0.00001 0.00032
La2 0.00033 -0.00072 0.00024
La3 -0.00264 -0.00139 -0.00458
La4 0.00011 -0.00031 0.00010

Cu10 moved by -0.00509 0.01411 0.00001
Si1 0.00012 0.00146 -0.00041
Si2 -0.00025 0.00009 -0.00018
Si3 -0.00045 0.00008 -0.00080
Si4 -0.00113 -0.00068 0.00143
Si5 0.00073 0.00106 0.00028
Si6 -0.00107 0.00029 -0.00054
Si7 -0.00001 -0.00022 -0.00066
Si8 -0.00026 -0.00035 0.00060
Si9 -0.00017 -0.00059 -0.00113
Si10 0.00007 -0.00001 0.00035
Cu1 -0.00037 0.00001 0.00061
Cu2 -0.00005 0.00015 0.00020
Cu3 0.00026 0.00029 0.00090
Cu4 0.00081 0.00006 0.00072
Cu5 0.00044 0.00018 -0.00016
Cu6 -0.00023 -0.00022 -0.00029
Cu7 0.00092 -0.00089 -0.00116
Cu8 -0.00113 0.01424 0.00922
Cu9 0.00004 -0.00003 -0.00005
Cu10 0.02085 -0.07869 0.00489
Cu11 -0.00051 0.00027 0.00049
Cu12 0.00063 -0.00060 -0.00182
Cu13 -0.00026 0.00053 -0.00025
Cu14 0.00054 0.00027 0.00104
Cu15 -0.00022 0.00028 -0.00025
Cu16 0.00010 0.00012 0.00004
Cu17 0.00027 -0.00103 -0.00023
Cu18 -0.00978 0.01500 -0.01399
Cu19 -0.00022 -0.00021 0.00007
Cu20 -0.00147 0.00260 -0.00039
Ga1 0.00047 0.00051 0.00096
Ga2 0.00025 0.00010 0.00091
Sb1 -0.00637 0.00371 0.00169
Sb2 -0.00077 -0.00027 -0.00123
Sb3 0.00054 0.00010 0.00007
Sb4 0.00623 0.02376 -0.01627
Sb5 0.00011 -0.00072 -0.00039
Sb6 -0.00071 0.00017 0.00102
Sb7 0.00401 0.00968 0.00145
Sb8 -0.00040 -0.00008 -0.00119
Sb9 -0.00008 0.00036 0.00026
Sb10 0.00034 -0.00041 -0.00088
Sb11 -0.01133 0.01063 0.01180
Sb12 -0.00084 0.00107 0.00103
La1 0.00007 0.00066 0.00066
La2 0.00037 -0.00066 -0.00002
La3 -0.00012 -0.00161 0.00144
La4 0.00005 -0.00046 0.00017

Cu10 moved by 0.00509 -0.01411 -0.00001
Si1 -0.00015 -0.00030 -0.00100
Si2 0.00008 -0.00033 0.00014
Si3 -0.00067 -0.00018 -0.00068
Si4 -0.00008 -0.00129 -0.00098
Si5 0.00036 0.00064 0.00002
Si6 0.00009 0.00008 -0.00008
Si7 -0.00088 0.00229 -0.00078
Si8 -0.00024 -0.00073 0.00043
Si9 -0.00095 -0.00104 0.00166
Si10 0.00045 0.00046 0.00063
Cu1 -0.00044 0.00011 0.00050
Cu2 -0.00004 0.00014 0.00004
Cu3 0.00038 -0.00059 0.00099
Cu4 0.00132 0.00012 0.00113
Cu5 0.00050 0.00011 -0.00023
Cu6 -0.00022 -0.00012 -0.00033
Cu7 0.00078 0.00017 -0.00036
Cu8 0.00032 -0.01507 -0.01274
Cu9 0.00016 -0.00024 -0.00039
Cu10 -0.02067 0.07805 -0.00584
Cu11 -0.00044 -0.00022 0.00051
Cu12 -0.00003 0.00167 -0.00131
Cu13 -0.00014 0.00027 -0.00011
Cu14 0.00054 0.00010 0.00093
Cu15 -0.00030 0.00035 -0.00008
Cu16 0.00022 0.00009 -0.00001
Cu17 -0.00010 -0.00022 -0.00077
Cu18 0.00989 -0.01379 0.01249
Cu19 -0.00029 -0.00018 0.00009
Cu20 0.00048 -0.00220 0.00030
Ga1 0.00052 0.00022 0.00113
Ga2 0.00030 -0.00004 0.00085
Sb1 0.00587 -0.00331 0.00158
Sb2 -0.00063 -0.00047 -0.00121
Sb3 0.00059 0.00022 0.00043
Sb4 -0.00354 -0.02411 0.01485
Sb5 0.00015 -0.00070 -0.00093
Sb6 -0.00042 -0.00061 0.00105
Sb7 -0.00417 -0.00957 0.00076
Sb8 -0.00075 -0.00009 -0.00120
Sb9 -0.00006 0.00012 0.00027
Sb10 0.00049 0.00015 -0.00065
Sb11 0.01185 -0.00905 -0.01264
Sb12 0.00039 0.00051 0.00025
La1 0.00021 0.00014 0.00005
La2 0.00030 -0.00057 0.00006
La3 -0.00116 -0.00056 0.00130
La4 0.00014 -0.00040 -0.00011

Cu10 moved by -0.00106 -0.00039 0.01496
Si1 0.00041 0.00144 -0.00066
Si2 -0.01064 -0.00365 0.03588
Si3 -0.00087 -0.00037 -0.00086
Si4 -0.00100 -0.00049 0.00090
Si5 0.00079 0.00074 -0.00012
Si6 -0.00117 -0.00058 0.00287
Si7 -0.00028 0.00119 -0.00070
Si8 -0.00015 -0.00028 0.00106
Si9 -0.00065 -0.00138 0.00131
Si10 0.00063 0.00037 0.00074
Cu1 -0.00066 0.00015 0.00083
Cu2 -0.00007 0.00022 0.00007
Cu3 0.00053 -0.00001 -0.00020
Cu4 0.00106 -0.00019 0.00092
Cu5 0.00041 0.00015 -0.00012
Cu6 -0.00015 -0.00013 -0.00020
Cu7 0.00812 0.00268 0.00328
Cu8 -0.00088 0.01110 0.00264
Cu9 0.00015 -0.00012 -0.00001
Cu10 0.00055 0.00616 -0.08547
Cu11 -0.00056 -0.00015 0.00085
Cu12 0.00046 0.00075 -0.00190
Cu13 -0.00009 0.00036 -0.00035
Cu14 0.00063 0.00013 0.00089
Cu15 -0.00028 0.00030 -0.00023
Cu16 0.00012 0.00007 0.00030
Cu17 -0.00027 -0.00125 -0.00034
Cu18 0.00799 -0.01094 0.00512
Cu19 -0.00039 -0.00024 0.00015
Cu20 -0.00010 0.00069 -0.00148
Ga1 0.00047 0.00034 0.00109
Ga2 0.00029 0.00004 0.00083
Sb1 0.00037 0.00105 0.00120
Sb2 -0.00053 -0.00014 -0.00095
Sb3 0.00055 0.00015 0.00033
Sb4 -0.00288 -0.01342 0.01006
Sb5 0.00055 -0.00066 -0.00164
Sb6 0.00035 -0.00008 0.00133
Sb7 0.00031 -0.00079 0.00056
Sb8 -0.00054 -0.00019 -0.00104
Sb9 -0.00009 0.00028 0.00031
Sb10 0.00006 -0.00017 -0.00081
Sb11 -0.00821 0.00577 0.00781
Sb12 -0.00119 0.00093 0.00258
La1 0.00057 0.00027 0.00077
La2 0.00050 -0.00087 -0.00044
La3 0.00574 0.00096 0.01340
La4 0.00002 -0.00021 -0.00055

Cu10 moved by 0.00106 0.00039 -0.01496
Si1 -0.00045 -0.00028 -0.00077
Si2 0.01090 0.00355 -0.03941
Si3 -0.00025 0.00027 -0.00063
Si4 -0.00020 -0.00145 -0.00047
Si5 0.00028 0.00096 0.00043
Si6 0.00025 0.00097 -0.00353
Si7 -0.00061 0.00087 -0.00073
Si8 -0.00035 -0.00081 -0.00003
Si9 -0.00044 -0.00026 -0.00079
Si10 -0.00013 0.00006 0.00027
Cu1 -0.00015 -0.00004 0.00028
Cu2 -0.00002 0.00007 0.00017
Cu3 0.00011 -0.00028 0.00212
Cu4 0.00107 0.00034 0.00097
Cu5 0.00053 0.00014 -0.00028
Cu6 -0.00030 -0.00021 -0.00042
Cu7 -0.00679 -0.00352 -0.00504
Cu8 0.00012 -0.01151 -0.00552
Cu9 0.00006 -0.00016 -0.00042
Cu10 -0.00065 -0.00694 0.08765
Cu11 -0.00040 0.00020 0.00015
Cu12 0.00011 0.00031 -0.00124
Cu13 -0.00030 0.00043 -0.00002
Cu14 0.00045 0.00024 0.00109
Cu15 -0.00024 0.00034 -0.00010
Cu16 0.00020 0.00013 -0.00027
Cu17 0.00046 0.00000 -0.00067
Cu18 -0.00756 0.01178 -0.00587
Cu19 -0.00012 -0.00014 0.00001
Cu20 -0.00087 -0.00027 0.00134
Ga1 0.00052 0.00038 0.00100
Ga2 0.00025 0.00002 0.00093
Sb1 -0.00134 -0.00041 0.00197
Sb2 -0.00086 -0.00059 -0.00149
Sb3 0.00058 0.00018 0.00018
Sb4 0.00572 0.01363 -0.01209
Sb5 -0.00029 -0.00076 0.00030
Sb6 -0.00148 -0.00037 0.00076
Sb7 -0.00084 0.00023 0.00155
Sb8 -0.00060 0.00001 -0.00134
Sb9 -0.00005 0.00020 0.00022
Sb10 0.00075 -0.00010 -0.00073
Sb11 0.00892 -0.00434 -0.00903
Sb12 0.00075 0.00066 -0.00130
La1 -0.00031 0.00052 -0.00004
La2 0.00018 -0.00036 0.00048
La3 -0.00677 -0.00306 -0.01025
La4 0.00016 -0.00064 0.00062

Cu11 moved by 0.01500 0.00001 0.00000
Si1 0.00035 0.00021 -0.00095
Si2 0.00021 0.00036 0.00006
Si3 -0.00030 -0.00001 -0.00063
Si4 -0.00011 0.00014 -0.00040
Si5 0.00075 0.00176 0.00019
Si6 -0.00032 0.00078 0.00038
Si7 -0.00071 0.00044 -0.00154
Si8 -0.00009 -0.00039 0.00048
Si9 0.00174 -0.00145 -0.00144
Si10 0.00183 0.00067 -0.00487
Cu1 -0.00011 -0.00084 0.00040
Cu2 -0.00064 -0.00044 0.00112
Cu3 0.00035 0.00000 0.00101
Cu4 0.00094 0.00004 0.00090
Cu5 0.00056 0.00025 -0.00017
Cu6 -0.00059 -0.00001 -0.00016
Cu7 0.00094 -0.00032 -0.00088
Cu8 -0.00031 0.00011 -0.00132
Cu9 -0.00185 -0.00244 -0.00129
Cu10 -0.00025 -0.00052 -0.00039
Cu11 -0.06391 0.00372 -0.00621
Cu12 0.00036 0.00049 -0.00143
Cu13 0.00861 0.00539 0.01306
Cu14 0.00833 0.00361 0.00829
Cu15 -0.00030 0.00032 -0.00029
Cu16 0.00005 -0.00018 0.00065
Cu17 0.00008 -0.00083 -0.00099
Cu18 0.00050 0.00012 0.00011
Cu19 0.00270 -0.00726 0.00678
Cu20 -0.00052 0.00016 -0.00033
Ga1 -0.00220 0.00022 0.00039
Ga2 -0.00100 0.00085 -0.00363
Sb1 -0.00028 0.00036 0.00186
Sb2 0.00213 0.00395 -0.00102
Sb3 0.00236 0.00066 -0.00008
Sb4 0.00152 0.00039 -0.00134
Sb5 0.00399 0.00689 -0.00185
Sb6 -0.00038 -0.00030 0.00088
Sb7 -0.00008 -0.00033 0.00126
Sb8 0.01506 -0.00855 -0.00705
Sb9 0.00040 0.00047 0.00080
Sb10 0.01976 -0.00827 -0.00176
Sb11 0.00053 0.00039 -0.00063
Sb12 -0.00026 0.00065 0.00079
La1 0.00005 0.00033 0.00033
La2 0.00037 -0.00062 -0.00035
La3 -0.00066 -0.00097 0.00150
La4 0.00038 0.00001 -0.00023

Cu11 moved by -0.01500 -0.00001 0.00000
Si1 -0.00037 0.00096 -0.00049
Si2 -0.00035 -0.00058 -0.00022
Si3 -0.00081 -0.00009 -0.00084
Si4 -0.00113 -0.00206 0.00086
Si5 0.00034 -0.00006 0.00011
Si6 -0.00062 -0.00041 -0.00101
Si7 -0.00016 0.00163 0.00010
Si8 -0.00042 -0.00070 0.00055
Si9 -0.00286 -0.00027 0.00202
Si10 -0.00112 -0.00018 0.00585
Cu1 -0.00071 0.00097 0.00072
Cu2 0.00054 0.00073 -0.00088
Cu3 0.00029 -0.00032 0.00088
Cu4 0.00119 0.00014 0.00096
Cu5 0.00038 0.00004 -0.00023
Cu6 0.00014 -0.00033 -0.00048
Cu7 0.00069 -0.00041 -0.00069
Cu8 -0.00048 -0.00003 -0.00142
Cu9 0.00209 0.00202 0.00076
Cu10 -0.00032 -0.00047 -0.00024
Cu11 0.06357 -0.00338 0.00781
Cu12 0.00020 0.00057 -0.00170
Cu13 -0.00946 -0.00489 -0.01417
Cu14 -0.00682 -0.00300 -0.00578
Cu15 -0.00022 0.00032 -0.00004
Cu16 0.00028 0.00038 -0.00064
Cu17 0.00010 -0.00042 0.00000
Cu18 0.00025 0.00026 -0.00069
Cu19 -0.00322 0.00668 -0.00642
Cu20 -0.00046 0.00026 0.00022
Ga1 0.00321 0.00052 0.00171
Ga2 0.00151 -0.00078 0.00549
Sb1 -0.00071 0.00031 0.00131
Sb2 -0.00365 -0.00470 -0.00146
Sb3 -0.00119 -0.00035 0.00055
Sb4 0.00145 0.00050 -0.00099
Sb5 -0.00376 -0.00852 0.00051
Sb6 -0.00075 -0.00015 0.00120
Sb7 -0.00041 -0.00023 0.00085
Sb8 -0.01555 0.00778 0.00411
Sb9 -0.00055 0.00003 -0.00029
Sb10 -0.02028 0.00891 0.00023
Sb11 0.00062 0.00058 -0.00094
Sb12 -0.00018 0.00094 0.00046
La1 0.00020 0.00047 0.00038
La2 0.00028 -0.00059 0.00040
La3 -0.00062 -0.00121 0.00124
La4 -0.00018 -0.00086 0.00031

Cu11 moved by -0.00509 0.01411 0.00001
Si1 -0.00049 0.00075 -0.00023
Si2 -0.00038 -0.00015 -0.00022
Si3 -0.00067 -0.00004 -0.00077
Si4 -0.00052 0.00028 0.00054
Si5 0.00109 -0.00119 0.00041
Si6 -0.00015 0.00028 -0.00143
Si7 -0.00016 0.00151 -0.00050
Si8 -0.00021 -0.00053 0.00052
Si9 -0.00104 -0.00098 -0.00002
Si10 0.00034 -0.00003 0.00056
Cu1 -0.00138 0.00343 0.00064
Cu2 -0.00018 -0.00116 0.00037
Cu3 0.00053 -0.00108 0.00102
Cu4 0.00112 -0.00005 0.00098
Cu5 0.00061 0.00005 -0.00019
Cu6 -0.00021 -0.00015 -0.00033
Cu7 0.00072 -0.00026 -0.00068
Cu8 -0.00040 0.00011 -0.00120
Cu9 -0.00047 0.01309 0.01121
Cu10 -0.00025 -0.00022 -0.00045
Cu11 0.02445 -0.07186 0.00080
Cu12 0.00030 0.00055 -0.00160
Cu13 0.00148 -0.00259 -0.00045
Cu14 0.00117 -0.00088 0.00086
Cu15 -0.00027 0.00029 -0.00024
Cu16 0.00010 0.00008 0.00005
Cu17 0.00006 -0.00025 -0.00050
Cu18 0.00035 0.00029 -0.00038
Cu19 -0.00862 0.01073 -0.01100
Cu20 -0.00057 0.00017 0.00008
Ga1 0.00086 -0.00080 0.00127
Ga2 0.00205 -0.00452 0.00043
Sb1 -0.00060 0.00056 0.00157
Sb2 0.00549 0.01981 -0.00921
Sb3 0.00086 0.00016 0.00050
Sb4 0.00122 0.00053 -0.00125
Sb5 0.00817 0.01710 -0.00111
Sb6 -0.00069 0.00010 0.00116
Sb7 -0.00034 -0.00021 0.00107
Sb8 -0.01613 0.00920 0.00616
Sb9 -0.00056 0.00064 0.00006
Sb10 -0.01734 0.00813 -0.00035
Sb11 0.00077 0.00051 -0.00065
Sb12 -0.00026 0.00084 0.00059
La1 0.00012 0.00041 0.00036
La2 0.00077 -0.00086 -0.00050
La3 -0.00060 -0.00105 0.00137
La4 -0.00013 -0.00071 0.00070

Cu11 moved by 0.00509 -0.01411 -0.00001
Si1 0.00044 0.00047 -0.00117
Si2 0.00025 -0.00008 0.00005
Si3 -0.00045 -0.00006 -0.00070
Si4 -0.00070 -0.00219 -0.00007
Si5 0.00000 0.00289 -0.00007
Si6 -0.00079 0.00005 0.00084
Si7 -0.00073 0.00055 -0.00092
Si8 -0.00029 -0.00055 0.00051
Si9 -0.00004 -0.00069 0.00057
Si10 0.00024 0.00049 0.00022
Cu1 0.00057 -0.00331 0.00047
Cu2 0.00007 0.00146 -0.00010
Cu3 0.00011 0.00078 0.00089
Cu4 0.00101 0.00023 0.00088
Cu5 0.00034 0.00024 -0.00021
Cu6 -0.00025 -0.00018 -0.00030
Cu7 0.00090 -0.00047 -0.00087
Cu8 -0.00039 -0.00004 -0.00155
Cu9 0.00066 -0.01263 -0.01094
Cu10 -0.00033 -0.00077 -0.00019
Cu11 -0.02554 0.07189 -0.00020
Cu12 0.00027 0.00052 -0.00153
Cu13 -0.00176 0.00341 0.00017
Cu14 -0.00019 0.00122 0.00106
Cu15 -0.00025 0.00035 -0.00009
Cu16 0.00023 0.00010 -0.00003
Cu17 0.00011 -0.00101 -0.00050
Cu18 0.00040 0.00010 -0.00021
Cu19 0.00858 -0.01173 0.01191
Cu20 -0.00040 0.00025 -0.00021
Ga1 0.00019 0.00155 0.00089
Ga2 -0.00153 0.00457 0.00150
Sb1 -0.00038 0.00011 0.00160
Sb2 -0.00663 -0.01965 0.00620
Sb3 0.00032 0.00015 -0.00004
Sb4 0.00175 0.00036 -0.00108
Sb5 -0.00845 -0.01953 -0.00027
Sb6 -0.00044 -0.00055 0.00092
Sb7 -0.00015 -0.00034 0.00104
Sb8 0.01577 -0.00985 -0.00910
Sb9 0.00043 -0.00013 0.00048
Sb10 0.01716 -0.00794 -0.00126
Sb11 0.00038 0.00044 -0.00090
Sb12 -0.00017 0.00076 0.00067
La1 0.00014 0.00038 0.00035
La2 -0.00012 -0.00035 0.00054
La3 -0.00069 -0.00111 0.00136
La4 0.00031 -0.00016 -0.00063

Cu11 moved by -0.00106 -0.00039 0.01496
Si1 -0.00005 0.00108 -0.00065
Si2 0.00000 -0.00040 0.00019
Si3 -0.00070 -0.00023 -0.00054
Si4 -0.00011 -0.00016 0.00047
Si5 0.00099 0.00108 0.00030
Si6 -0.00029 -0.00030 0.00033
Si7 -0.00062 0.00120 -0.00109
Si8 -0.00008 -0.00041 0.00091
Si9 -0.00115 -0.00165 0.00250
Si10 -0.01030 -0.00373 0.03258
Cu1 -0.00056 0.00017 -0.00027
Cu2 -0.00042 0.00061 -0.00044
Cu3 0.00060 -0.00025 0.00095
Cu4 0.00107 0.00010 0.00069
Cu5 0.00038 0.00019 -0.00011
Cu6 0.00012 -0.00017 -0.00015
Cu7 0.00089 -0.00035 -0.00084
Cu8 -0.00049 0.00007 -0.00089
Cu9 -0.00049 0.01101 0.00416
Cu10 -0.00040 -0.00054 0.00003
Cu11 -0.00311 -0.00024 -0.08134
Cu12 0.00021 0.00053 -0.00194
Cu13 0.01084 0.00374 0.00896
Cu14 0.01070 0.00406 0.00715
Cu15 -0.00003 0.00036 -0.00016
Cu16 -0.00011 0.00004 0.00060
Cu17 0.00046 -0.00045 -0.00134
Cu18 0.00035 0.00012 -0.00026
Cu19 0.00665 -0.00948 0.00484
Cu20 -0.00066 0.00015 0.00019
Ga1 0.00185 0.00083 0.00130
Ga2 0.00102 0.00008 0.02135
Sb1 -0.00118 0.00012 0.00239
Sb2 -0.00419 -0.01165 0.00015
Sb3 -0.00008 -0.00019 0.00073
Sb4 0.00177 0.00061 -0.00092
Sb5 -0.00154 -0.00180 -0.00164
Sb6 -0.00051 -0.00025 0.00125
Sb7 0.00008 -0.00009 0.00029
Sb8 -0.01006 0.00647 0.00075
Sb9 0.00008 0.00042 0.00000
Sb10 -0.00122 -0.00044 -0.00192
Sb11 0.00067 0.00048 -0.00092
Sb12 -0.00026 0.00089 0.00065
La1 0.00003 0.00085 0.00025
La2 -0.00012 -0.00041 -0.00041
La3 -0.00040 -0.00136 0.00138
La4 0.00035 -0.00070 0.00048

Cu11 moved by 0.00106 0.00039 -0.01496
Si1 0.00001 0.00009 -0.00074
Si2 -0.00011 0.00018 -0.00038
Si3 -0.00041 0.00014 -0.00092
Si4 -0.00110 -0.00176 -0.00001
Si5 0.00009 0.00062 0.00003
Si6 -0.00067 0.00067 -0.00090
Si7 -0.00025 0.00087 -0.00033
Si8 -0.00043 -0.00069 0.00010
Si9 0.00002 -0.00002 -0.00193
Si10 0.01031 0.00399 -0.02883
Cu1 -0.00025 -0.00005 0.00139
Cu2 0.00032 -0.00032 0.00067
Cu3 0.00001 -0.00006 0.00095
Cu4 0.00106 0.00009 0.00117
Cu5 0.00056 0.00010 -0.00030
Cu6 -0.00058 -0.00016 -0.00048
Cu7 0.00073 -0.00038 -0.00071
Cu8 -0.00031 0.00000 -0.00187
Cu9 0.00065 -0.01084 -0.00447
Cu10 -0.00017 -0.00044 -0.00067
Cu11 0.00202 0.00023 0.08114
Cu12 0.00036 0.00053 -0.00118
Cu13 -0.01186 -0.00318 -0.00972
Cu14 -0.00923 -0.00354 -0.00491
Cu15 -0.00050 0.00027 -0.00017
Cu16 0.00045 0.00016 -0.00061
Cu17 -0.00030 -0.00081 0.00032
Cu18 0.00039 0.00027 -0.00032
Cu19 -0.00692 0.00872 -0.00455
Cu20 -0.00032 0.00026 -0.00031
Ga1 -0.00080 -0.00008 0.00080
Ga2 -0.00023 0.00010 -0.02112
Sb1 0.00019 0.00055 0.00078
Sb2 0.00283 0.01123 -0.00259
Sb3 0.00123 0.00049 -0.00030
Sb4 0.00121 0.00029 -0.00140
Sb5 0.00186 0.00048 0.00028
Sb6 -0.00062 -0.00020 0.00084
Sb7 -0.00056 -0.00046 0.00183
Sb8 0.00916 -0.00687 -0.00317
Sb9 -0.00026 0.00007 0.00050
Sb10 0.00216 0.00013 0.00034
Sb11 0.00048 0.00048 -0.00064
Sb12 -0.00018 0.00071 0.00061
La1 0.00022 -0.00007 0.00046
La2 0.00080 -0.00079 0.00042
La3 -0.00090 -0.00080 0.00135
La4 -0.00015 -0.00017 -0.00043

Cu12 moved by 0.01500 0.00001 0.00000
Si1 0.00033 0.00123 -0.00106
Si2 0.00308 0.00007 0.00078
Si3 -0.00053 0.00009 -0.00078
Si4 -0.00029 -0.00117 -0.00014
Si5 0.00053 0.00045 -0.00072
Si6 -0.00269 -0.00056 0.00846
Si7 0.00071 0.00193 -0.00060
Si8 -0.00015 -0.00076 0.00009
Si9 -0.00053 -0.00067 0.00017
Si10 0.00019 0.00057 0.00101
Cu1 -0.00037 0.00004 0.00060
Cu2 -0.00009 0.00025 -0.00004
Cu3 0.00070 0.00014 0.00161
Cu4 0.00106 0.00016 0.00073
Cu5 0.00056 0.00017 -0.00047
Cu6 -0.00023 -0.00014 -0.00028
Cu7 0.00601 -0.00956 -0.00712
Cu8 0.00070 0.00118 -0.00113
Cu9 0.00013 -0.00018 -0.00045
Cu10 -0.00153 -0.00059 -0.00024
Cu11 -0.00039 0.00007 0.00043
Cu12 -0.07378 0.01055 -0.00939
Cu13 -0.00021 0.00020 -0.00015
Cu14 0.00067 0.00020 0.00100
Cu15 -0.00040 0.00025 -0.00030
Cu16 0.00021 0.00010 -0.00012
Cu17 -0.00124 -0.00118 0.00082
Cu18 0.02100 0.00749 -0.01306
Cu19 -0.00003 -0.00027 0.00081
Cu20 0.00029 0.00048 0.00010
Ga1 0.00045 0.00030 0.00104
Ga2 0.00037 0.00014 0.00086
Sb1 -0.00246 0.00668 -0.00034
Sb2 -0.00076 -0.00046 -0.00149
Sb3 0.00069 0.00021 0.00017
Sb4 0.00120 0.00029 -0.00125
Sb5 0.00011 -0.00074 -0.00070
Sb6 -0.00085 -0.00024 0.00066
Sb7 0.02313 -0.02589 -0.00841
Sb8 -0.00063 -0.00001 -0.00135
Sb9 0.00004 0.00026 0.00034
Sb10 0.00050 -0.00017 -0.00038
Sb11 0.02466 0.00915 0.02827
Sb12 0.00029 0.00101 0.00032
La1 -0.00001 0.00046 0.00132
La2 0.00031 -0.00066 0.00026
La3 -0.00085 -0.00048 -0.00004
La4 0.00011 -0.00039 0.00019

Cu12 moved by -0.01500 -0.00001 0.00000
Si1 -0.00036 -0.00008 -0.00039
Si2 -0.00318 -0.00032 -0.00087
Si3 -0.00058 -0.00019 -0.00070
Si4 -0.00094 -0.00075 0.00060
Si5 0.00057 0.00125 0.00105
Si6 0.00199 0.00100 -0.00902
Si7 -0.00161 0.00012 -0.00081
Si8 -0.00034 -0.00032 0.00095
Si9 -0.00053 -0.00099 0.00039
Si10 0.00033 -0.00012 -0.00001
Cu1 -0.00045 0.00007 0.00051
Cu2 0.00000 0.00004 0.00029
Cu3 -0.00007 -0.00044 0.00026
Cu4 0.00107 0.00002 0.00113
Cu5 0.00039 0.00013 0.00007
Cu6 -0.00022 -0.00020 -0.00034
Cu7 -0.00430 0.00850 0.00528
Cu8 -0.00148 -0.00113 -0.00163
Cu9 0.00007 -0.00009 0.00000
Cu10 0.00077 -0.00047 -0.00043
Cu11 -0.00056 -0.00002 0.00057
Cu12 0.07325 -0.01152 0.00526
Cu13 -0.00019 0.00060 -0.00021
Cu14 0.00041 0.00017 0.00100
Cu15 -0.00011 0.00039 -0.00003
Cu16 0.00011 0.00010 0.00015
Cu17 0.00144 -0.00017 -0.00179
Cu18 -0.01917 -0.00657 0.01159
Cu19 -0.00048 -0.00013 -0.00064
Cu20 -0.00119 -0.00006 -0.00021
Ga1 0.00054 0.00042 0.00106
Ga2 0.00017 -0.00008 0.00091
Sb1 0.00149 -0.00584 0.00349
Sb2 -0.00064 -0.00027 -0.00095
Sb3 0.00045 0.00012 0.00033
Sb4 0.00173 0.00054 -0.00107
Sb5 0.00015 -0.00068 -0.00063
Sb6 -0.00027 -0.00020 0.00144
Sb7 -0.02480 0.02679 0.01100
Sb8 -0.00051 -0.00017 -0.00102
Sb9 -0.00016 0.00022 0.00018
Sb10 0.00033 -0.00009 -0.00116
Sb11 -0.02265 -0.00771 -0.02838
Sb12 -0.00075 0.00058 0.00097
La1 0.00027 0.00033 -0.00062
La2 0.00037 -0.00057 -0.00023
La3 -0.00041 -0.00171 0.00283
La4 0.00008 -0.00047 -0.00014

Cu12 moved by -0.00509 0.01411 0.00001
Si1 0.00018 0.00066 -0.00076
Si2 -0.00106 -0.00053 0.00042
Si3 -0.00033 -0.00004 -0.00059
Si4 -0.00100 -0.00083 0.00015
Si5 0.00086 0.00091 0.00165
Si6 0.00004 -0.00080 -0.00018
Si7 0.00002 0.00232 -0.00138
Si8 -0.00045 -0.00046 0.00051
Si9 -0.00029 -0.00063 0.00034
Si10 0.00004 -0.00004 -0.00092
Cu1 -0.00035 0.00011 0.00059
Cu2 -0.00009 0.00020 0.00016
Cu3 0.00043 -0.00027 0.00081
Cu4 0.00104 0.00039 0.00062
Cu5 0.00039 0.00014 -0.00015
Cu6 -0.00016 -0.00028 -0.00032
Cu7 -0.00959 0.01146 0.00910
Cu8 -0.00002 0.00079 -0.00145
Cu9 0.00004 0.00016 -0.00021
Cu10 0.00041 -0.00149 -0.00014
Cu11 -0.00055 0.00001 0.00052
Cu12 0.03680 -0.09217 -0.00201
Cu13 -0.00023 0.00042 -0.00019
Cu14 0.00045 0.00015 0.00113
Cu15 -0.00026 0.00035 -0.00018
Cu16 0.00021 -0.00002 0.00003
Cu17 0.00048 0.01409 -0.01009
Cu18 0.00065 -0.00191 -0.00036
Cu19 -0.00042 0.00003 0.00001
Cu20 -0.00116 -0.00034 -0.00024
Ga1 0.00054 0.00042 0.00098
Ga2 0.00026 -0.00013 0.00095
Sb1 0.00255 0.04166 -0.01119
Sb2 -0.00075 -0.00052 -0.00116
Sb3 0.00067 0.00015 0.00016
Sb4 0.00302 0.00093 -0.00173
Sb5 0.00011 -0.00065 -0.00058
Sb6 -0.00071 -0.00018 0.00154
Sb7 -0.03160 0.02994 0.01376
Sb8 -0.00048 -0.00011 -0.00131
Sb9 -0.00004 0.00034 0.00028
Sb10 0.00025 0.00017 -0.00080
Sb11 -0.00022 -0.00209 0.00020
Sb12 -0.00012 0.00061 0.00015
La1 0.00023 -0.00031 0.00066
La2 0.00031 -0.00058 0.00001
La3 -0.00018 -0.00157 0.00118
La4 0.00007 -0.00048 0.00009

Cu12 moved by 0.00509 -0.01411 -0.00001
Si1 -0.00020 0.00051 -0.00076
Si2 0.00096 0.00031 -0.00058
Si3 -0.00077 -0.00006 -0.00090
Si4 -0.00023 -0.00108 0.00031
Si5 0.00025 0.00075 -0.00137
Si6 -0.00089 0.00121 -0.00021
Si7 -0.00089 -0.00024 -0.00003
Si8 -0.00005 -0.00063 0.00052
Si9 -0.00081 -0.00106 0.00021
Si10 0.00047 0.00053 0.00189
Cu1 -0.00046 0.00000 0.00052
Cu2 0.00000 0.00009 0.00007
Cu3 0.00021 -0.00003 0.00109
Cu4 0.00109 -0.00020 0.00124
Cu5 0.00055 0.00016 -0.00026
Cu6 -0.00028 -0.00006 -0.00030
Cu7 0.01187 -0.01290 -0.01147
Cu8 -0.00077 -0.00072 -0.00133
Cu9 0.00016 -0.00044 -0.00026
Cu10 -0.00103 0.00050 -0.00048
Cu11 -0.00041 0.00004 0.00048
Cu12 -0.03394 0.09423 -0.00096
Cu13 -0.00017 0.00037 -0.00017
Cu14 0.00063 0.00022 0.00087
Cu15 -0.00026 0.00028 -0.00015
Cu16 0.00011 0.00022 0.00000
Cu17 -0.00026 -0.01445 0.00835
Cu18 -0.00009 0.00222 -0.00015
Cu19 -0.00010 -0.00042 0.00016
Cu20 0.00026 0.00077 0.00014
Ga1 0.00044 0.00030 0.00112
Ga2 0.00028 0.00019 0.00082
Sb1 -0.00422 -0.04360 0.01506
Sb2 -0.00065 -0.00022 -0.00127
Sb3 0.00046 0.00018 0.00035
Sb4 -0.00003 -0.00004 -0.00058
Sb5 0.00014 -0.00077 -0.00076
Sb6 -0.00042 -0.00026 0.00055
Sb7 0.02893 -0.02898 -0.01102
Sb8 -0.00066 -0.00006 -0.00107
Sb9 -0.00009 0.00014 0.00026
Sb10 0.00060 -0.00043 -0.00072
Sb11 0.00120 0.00298 -0.00194
Sb12 -0.00032 0.00099 0.00112
La1 0.00001 0.00112 0.00008
La2 0.00037 -0.00065 0.00001
La3 -0.00108 -0.00061 0.00159
La4 0.00012 -0.00038 -0.00003

Cu12 moved by -0.00106 -0.00039 0.01496
Si1 0.00021 0.00054 -0.00047
Si2 0.00071 0.00095 0.00196
Si3 -0.00064 -0.00005 -0.00051
Si4 -0.00121 -0.00140 0.00009
Si5 0.00075 0.00144 0.00148
Si6 0.01135 0.00456 0.05128
Si7 -0.00174 -0.00005 -0.00045
Si8 -0.00016 -0.00051 0.00089
Si9 -0.00125 -0.00090 0.00012
Si10 0.00097 -0.00003 0.00150
Cu1 -0.00032 0.00011 0.00030
Cu2 -0.00010 0.00026 0.00004
Cu3 0.00073 -0.00009 0.00129
Cu4 0.00108 -0.00005 0.00123
Cu5 0.00039 0.00007 0.00000
Cu6 -0.00014 -0.00015 -0.00040
Cu7 -0.00673 0.01019 0.00430
Cu8 -0.00028 0.00040 -0.00129
Cu9 0.00017 -0.00023 -0.00007
Cu10 0.00045 -0.00049 -0.00061
Cu11 -0.00035 0.00003 0.00013
Cu12 -0.00277 -0.00111 -0.10009
Cu13 -0.00020 0.00028 -0.00028
Cu14 0.00059 0.00032 0.00081
Cu15 -0.00033 0.00033 -0.00013
Cu16 0.00023 0.00010 0.00008
Cu17 0.00055 -0.01236 0.00417
Cu18 -0.01346 -0.00525 0.00407
Cu19 -0.00074 -0.00025 -0.00162
Cu20 -0.00168 0.00004 -0.00042
Ga1 0.00061 0.00032 0.00092
Ga2 0.00022 0.00005 0.00079
Sb1 0.00014 -0.01022 0.00266
Sb2 -0.00070 -0.00039 -0.00119
Sb3 0.00058 0.00015 0.00039
Sb4 0.00159 0.00049 -0.00049
Sb5 -0.00016 -0.00073 -0.00109
Sb6 -0.00057 -0.00017 0.00052
Sb7 -0.00587 0.00753 -0.00019
Sb8 -0.00053 -0.00007 -0.00098
Sb9 -0.00012 0.00029 0.00030
Sb10 0.00038 -0.00017 -0.00051
Sb11 0.02298 0.00870 0.02426
Sb12 -0.00017 0.00082 0.00044
La1 -0.00056 0.00038 0.00034
La2 0.00029 -0.00052 0.00000
La3 -0.00423 -0.00263 0.00632
La4 0.00003 -0.00049 0.00011

Cu12 moved by 0.00106 0.00039 -0.01496
Si1 -0.00023 0.00063 -0.00099
Si2 -0.00091 -0.00119 -0.00210
Si3 -0.00047 -0.00006 -0.00097
Si4 -0.00001 -0.00052 0.00037
Si5 0.00034 0.00024 -0.00122
Si6 -0.01278 -0.00435 -0.05598
Si7 0.00084 0.00211 -0.00097
Si8 -0.00034 -0.00057 0.00015
Si9 0.00018 -0.00076 0.00042
Si10 -0.00046 0.00050 -0.00056
Cu1 -0.00050 -0.00001 0.00080
Cu2 0.00001 0.00003 0.00019
Cu3 -0.00011 -0.00021 0.00061
Cu4 0.00105 0.00023 0.00063
Cu5 0.00056 0.00022 -0.00040
Cu6 -0.00030 -0.00019 -0.00023
Cu7 0.00869 -0.01137 -0.00605
Cu8 -0.00052 -0.00033 -0.00147
Cu9 0.00003 -0.00005 -0.00040
Cu10 -0.00101 -0.00050 -0.00002
Cu11 -0.00061 0.00003 0.00086
Cu12 0.00205 0.00179 0.10062
Cu13 -0.00020 0.00051 -0.00009
Cu14 0.00048 0.00004 0.00119
Cu15 -0.00019 0.00031 -0.00019
Cu16 0.00010 0.00010 -0.00005
Cu17 -0.00042 0.01163 -0.00534
Cu18 0.01470 0.00581 -0.00476
Cu19 0.00020 -0.00015 0.00179
Cu20 0.00074 0.00040 0.00031
Ga1 0.00038 0.00040 0.00117
Ga2 0.00032 0.00001 0.00098
Sb1 -0.00113 0.01085 0.00038
Sb2 -0.00071 -0.00035 -0.00125
Sb3 0.00056 0.00019 0.00013
Sb4 0.00136 0.00039 -0.00184
Sb5 0.00041 -0.00069 -0.00026
Sb6 -0.00055 -0.00027 0.00158
Sb7 0.00537 -0.00807 0.00212
Sb8 -0.00061 -0.00010 -0.00138
Sb9 -0.00001 0.00019 0.00023
Sb10 0.00047 -0.00009 -0.00101
Sb11 -0.02060 -0.00731 -0.02489
Sb12 -0.00027 0.00078 0.00084
La1 0.00081 0.00040 0.00042
La2 0.00039 -0.00070 0.00003
La3 0.00278 0.00042 -0.00335
La4 0.00015 -0.00036 -0.00005

Cu13 moved by 0.01500 0.00001 0.00000
Si1 -0.00001 0.00118 -0.00071
Si2 -0.00002 0.00017 0.00023
Si3 -0.00007 -0.00009 -0.00081
Si4 -0.00024 -0.00149 0.00043
Si5 0.00042 0.00048 0.00073
Si6 -0.00038 0.00002 -0.00007
Si7 -0.00055 0.00101 -0.00067
Si8 -0.00007 -0.00053 0.00132
Si9 -0.00073 -0.00077 0.00068
Si10 0.00027 -0.00022 0.00049
Cu1 -0.00094 -0.00033 0.00008
Cu2 0.00028 -0.00106 0.00012
Cu3 -0.00064 -0.00007 0.00159
Cu4 0.00104 0.00005 0.00092
Cu5 0.00066 0.00016 -0.00015
Cu6 -0.00105 0.00031 0.00000
Cu7 0.00098 -0.00040 -0.00091
Cu8 -0.00035 0.00002 -0.00175
Cu9 -0.00016 0.00011 -0.00057
Cu10 -0.00024 -0.00054 -0.00021
Cu11 0.00877 0.00512 0.01302
Cu12 0.00028 0.00050 -0.00157
Cu13 -0.09659 -0.01615 0.00552
Cu14 0.00016 -0.00030 0.00036
Cu15 -0.00084 0.00077 -0.00006
Cu16 -0.00029 0.00095 -0.00326
Cu17 -0.00006 -0.00062 -0.00056
Cu18 0.00040 0.00015 -0.00048
Cu19 -0.00067 -0.00074 0.00098
Cu20 -0.00040 0.00024 -0.00014
Ga1 0.00157 0.00091 0.00101
Ga2 0.03089 0.01268 -0.00777
Sb1 -0.00016 0.00022 0.00142
Sb2 0.00076 0.00275 -0.00165
Sb3 -0.00110 -0.00234 -0.00057
Sb4 0.00128 0.00044 -0.00110
Sb5 0.00401 -0.00702 0.00260
Sb6 -0.00047 -0.00009 0.00120
Sb7 -0.00018 -0.00025 0.00116
Sb8 0.04973 0.01667 -0.00972
Sb9 0.00410 -0.00718 0.00770
Sb10 0.00154 -0.00456 -0.00535
Sb11 0.00061 0.00047 -0.00075
Sb12 -0.00010 0.00070 0.00086
La1 0.00002 0.00041 0.00021
La2 -0.00051 0.00049 -0.00200
La3 -0.00079 -0.00094 0.00086
La4 -0.00013 -0.00129 -0.00266

Cu13 moved by -0.01500 -0.00001 0.00000
Si1 -0.00002 -0.00002 -0.00073
Si2 -0.00012 -0.00040 -0.00040
Si3 -0.00103 -0.00001 -0.00066
Si4 -0.00098 -0.00043 0.00003
Si5 0.00067 0.00121 -0.00042
Si6 -0.00056 0.00035 -0.00056
Si7 -0.00034 0.00105 -0.00074
Si8 -0.00042 -0.00055 -0.00029
Si9 -0.00037 -0.00090 -0.00013
Si10 0.00025 0.00067 0.00052
Cu1 0.00013 0.00044 0.00104
Cu2 -0.00036 0.00136 0.00012
Cu3 0.00128 -0.00023 0.00032
Cu4 0.00109 0.00013 0.00094
Cu5 0.00028 0.00012 -0.00026
Cu6 0.00057 -0.00067 -0.00065
Cu7 0.00064 -0.00033 -0.00066
Cu8 -0.00044 0.00006 -0.00100
Cu9 0.00037 -0.00038 0.00015
Cu10 -0.00033 -0.00044 -0.00042
Cu11 -0.00930 -0.00482 -0.01130
Cu12 0.00030 0.00056 -0.00156
Cu13 0.09725 0.01689 -0.00683
Cu14 0.00092 0.00068 0.00165
Cu15 0.00032 -0.00012 -0.00029
Cu16 0.00052 -0.00076 0.00329
Cu17 0.00024 -0.00064 -0.00044
Cu18 0.00035 0.00023 -0.00012
Cu19 0.00014 0.00034 -0.00079
Cu20 -0.00058 0.00018 0.00002
Ga1 -0.00059 -0.00022 0.00109
Ga2 -0.02853 -0.01172 0.00864
Sb1 -0.00082 0.00045 0.00178
Sb2 -0.00219 -0.00343 -0.00076
Sb3 0.00220 0.00276 0.00114
Sb4 0.00170 0.00046 -0.00124
Sb5 -0.00385 0.00548 -0.00384
Sb6 -0.00067 -0.00035 0.00089
Sb7 -0.00032 -0.00031 0.00098
Sb8 -0.05380 -0.01816 0.00848
Sb9 -0.00437 0.00794 -0.00741
Sb10 -0.00065 0.00429 0.00380
Sb11 0.00056 0.00049 -0.00081
Sb12 -0.00034 0.00088 0.00040
La1 0.00024 0.00038 0.00047
La2 0.00119 -0.00170 0.00200
La3 -0.00050 -0.00122 0.00186
La4 0.00028 0.00041 0.00272

Cu13 moved by -0.00509 0.01411 0.00001
Si1 0.00038 0.00014 -0.00077
Si2 0.00023 -0.00027 -0.00008
Si3 -0.00051 0.00043 -0.00115
Si4 -0.00125 0.00006 0.00016
Si5 0.00024 0.00235 0.00011
Si6 -0.00055 -0.00044 -0.00049
Si7 -0.00067 0.00053 -0.00070
Si8 -0.00065 -0.00003 0.00094
Si9 -0.00043 -0.00069 0.00033
Si10 0.00005 0.00070 0.00046
Cu1 -0.00067 -0.00132 0.00113
Cu2 -0.00130 0.00548 0.00037
Cu3 0.00030 -0.00037 0.00080
Cu4 0.00109 0.00007 0.00095
Cu5 0.00012 -0.00079 -0.00004
Cu6 0.00042 -0.00158 -0.00019
Cu7 0.00078 -0.00030 -0.00071
Cu8 -0.00033 0.00008 -0.00134
Cu9 0.00022 -0.00018 -0.00009
Cu10 -0.00028 -0.00033 -0.00038
Cu11 0.00122 -0.00293 -0.00010
Cu12 0.00010 0.00050 -0.00168
Cu13 0.01746 -0.05019 0.00044
Cu14 0.00061 0.00032 0.00115
Cu15 0.00057 -0.00018 -0.00033
Cu16 0.00109 -0.00320 -0.00002
Cu17 0.00012 -0.00053 -0.00045
Cu18 0.00034 0.00032 -0.00022
Cu19 -0.00049 -0.00004 -0.00012
Cu20 -0.00057 0.00024 0.00004
Ga1 0.00199 0.00107 0.00107
Ga2 -0.00003 -0.00302 0.00084
Sb1 -0.00075 0.00077 0.00188
Sb2 0.00265 -0.00094 -0.00022
Sb3 0.00005 0.01531 0.01163
Sb4 0.00156 0.00034 -0.00122
Sb5 -0.00469 0.01504 -0.01495
Sb6 -0.00052 -0.00040 0.00098
Sb7 -0.00024 -0.00013 0.00095
Sb8 -0.00273 -0.00305 -0.00229
Sb9 -0.01027 0.01334 -0.01282
Sb10 -0.00608 0.01668 0.01453
Sb11 0.00065 0.00042 -0.00079
Sb12 -0.00027 0.00082 0.00065
La1 0.00038 0.00010 0.00008
La2 0.00115 -0.00187 -0.00108
La3 -0.00050 -0.00145 0.00171
La4 -0.00001 -0.00086 0.00109

Cu13 moved by 0.00509 -0.01411 -0.00001
Si1 -0.00042 0.00103 -0.00068
Si2 -0.00036 0.00005 -0.00009
Si3 -0.00060 -0.00053 -0.00033
Si4 0.00005 -0.00198 0.00030
Si5 0.00084 -0.00067 0.00023
Si6 -0.00041 0.00081 -0.00014
Si7 -0.00022 0.00153 -0.00072
Si8 0.00014 -0.00105 0.00010
Si9 -0.00066 -0.00097 0.00022
Si10 0.00047 -0.00024 0.00055
Cu1 -0.00019 0.00139 0.00001
Cu2 0.00124 -0.00518 -0.00012
Cu3 0.00033 0.00006 0.00111
Cu4 0.00104 0.00011 0.00092
Cu5 0.00083 0.00107 -0.00036
Cu6 -0.00091 0.00123 -0.00044
Cu7 0.00084 -0.00043 -0.00086
Cu8 -0.00046 -0.00001 -0.00141
Cu9 -0.00002 -0.00009 -0.00036
Cu10 -0.00029 -0.00065 -0.00025
Cu11 -0.00233 0.00296 0.00099
Cu12 0.00047 0.00056 -0.00145
Cu13 -0.01730 0.05114 -0.00107
Cu14 0.00047 0.00006 0.00084
Cu15 -0.00109 0.00084 0.00000
Cu16 -0.00081 0.00339 0.00020
Cu17 0.00005 -0.00072 -0.00055
Cu18 0.00041 0.00006 -0.00038
Cu19 -0.00003 -0.00036 0.00030
Cu20 -0.00041 0.00017 -0.00016
Ga1 -0.00101 -0.00035 0.00103
Ga2 0.00045 0.00305 0.00094
Sb1 -0.00022 -0.00010 0.00131
Sb2 -0.00406 0.00020 -0.00224
Sb3 0.00111 -0.01588 -0.01196
Sb4 0.00141 0.00056 -0.00112
Sb5 0.00533 -0.01731 0.01455
Sb6 -0.00061 -0.00004 0.00111
Sb7 -0.00026 -0.00042 0.00121
Sb8 0.00185 0.00298 -0.00012
Sb9 0.00956 -0.01212 0.01248
Sb10 0.00665 -0.01605 -0.01514
Sb11 0.00051 0.00054 -0.00077
Sb12 -0.00016 0.00076 0.00061
La1 -0.00011 0.00068 0.00060
La2 -0.00046 0.00066 0.00112
La3 -0.00078 -0.00071 0.00100
La4 0.00016 -0.00002 -0.00102

Cu13 moved by -0.00106 -0.00039 0.01496
Si1 -0.00051 0.00090 -0.00070
Si2 -0.00007 -0.00072 -0.00025
Si3 -0.00089 -0.00030 0.00037
Si4 -0.00090 -0.00055 0.00180
Si5 0.00093 0.00056 0.00183
Si6 -0.00014 -0.00024 -0.00039
Si7 -0.00035 0.00164 -0.00089
Si8 0.00052 -0.00019 -0.00172
Si9 -0.00005 -0.00111 -0.00011
Si10 -0.00017 0.00048 0.00087
Cu1 0.00059 0.00072 0.00006
Cu2 -0.00007 0.00045 -0.00095
Cu3 0.00078 -0.00040 0.00115
Cu4 0.00103 -0.00006 0.00050
Cu5 0.00067 0.00004 -0.00029
Cu6 -0.00161 -0.00043 -0.00100
Cu7 0.00057 -0.00037 -0.00062
Cu8 -0.00028 0.00012 -0.00121
Cu9 0.00011 -0.00002 0.00017
Cu10 -0.00027 -0.00056 -0.00049
Cu11 0.01261 0.00437 0.01015
Cu12 0.00032 0.00054 -0.00166
Cu13 0.01284 0.00601 -0.06722
Cu14 0.00009 0.00034 0.00099
Cu15 -0.00024 0.00047 -0.00040
Cu16 -0.00415 -0.00176 0.01349
Cu17 -0.00010 -0.00073 -0.00075
Cu18 0.00044 0.00017 -0.00020
Cu19 0.00024 -0.00016 -0.00056
Cu20 -0.00054 0.00019 -0.00016
Ga1 0.00132 0.00092 0.00089
Ga2 -0.01328 -0.00528 0.00260
Sb1 -0.00053 0.00024 0.00244
Sb2 0.00031 0.00047 -0.00075
Sb3 0.00137 0.01473 0.00751
Sb4 0.00175 0.00062 -0.00144
Sb5 0.00205 -0.01489 0.01205
Sb6 -0.00031 0.00001 0.00142
Sb7 -0.00020 -0.00029 0.00116
Sb8 -0.01699 -0.00645 0.00070
Sb9 0.00977 -0.01100 0.00768
Sb10 -0.00514 0.01253 0.01083
Sb11 0.00039 0.00037 -0.00073
Sb12 0.00027 0.00076 0.00091
La1 -0.00017 0.00008 0.00020
La2 -0.00005 -0.00195 0.00053
La3 -0.00089 -0.00081 0.00114
La4 -0.00108 0.00051 0.00103

Cu13 moved by 0.00106 0.00039 -0.01496
Si1 0.00050 0.00026 -0.00073
Si2 -0.00008 0.00049 0.00010
Si3 -0.00020 0.00020 -0.00185
Si4 -0.00031 -0.00136 -0.00135
Si5 0.00014 0.00113 -0.00151
Si6 -0.00080 0.00063 -0.00022
Si7 -0.00054 0.00041 -0.00051
Si8 -0.00100 -0.00089 0.00273
Si9 -0.00105 -0.00057 0.00067
Si10 0.00070 -0.00003 0.00016
Cu1 -0.00142 -0.00061 0.00107
Cu2 -0.00001 -0.00016 0.00117
Cu3 -0.00014 0.00008 0.00078
Cu4 0.00110 0.00024 0.00137
Cu5 0.00027 0.00020 -0.00014
Cu6 0.00112 0.00007 0.00034
Cu7 0.00106 -0.00035 -0.00095
Cu8 -0.00051 -0.00005 -0.00154
Cu9 0.00009 -0.00025 -0.00060
Cu10 -0.00030 -0.00042 -0.00015
Cu11 -0.01299 -0.00411 -0.00877
Cu12 0.00025 0.00053 -0.00147
Cu13 -0.01400 -0.00551 0.06741
Cu14 0.00098 0.00005 0.00102
Cu15 -0.00032 0.00021 0.00003
Cu16 0.00483 0.00208 -0.01461
Cu17 0.00027 -0.00053 -0.00026
Cu18 0.00031 0.00021 -0.00041
Cu19 -0.00078 -0.00025 0.00077
Cu20 -0.00044 0.00023 0.00003
Ga1 -0.00032 -0.00018 0.00120
Ga2 0.01420 0.00548 -0.00077
Sb1 -0.00046 0.00041 0.00073
Sb2 -0.00175 -0.00123 -0.00166
Sb3 -0.00017 -0.01508 -0.00738
Sb4 0.00123 0.00028 -0.00089
Sb5 -0.00146 0.01276 -0.01292
Sb6 -0.00083 -0.00046 0.00064
Sb7 -0.00031 -0.00027 0.00099
Sb8 0.01565 0.00623 -0.00320
Sb9 -0.01034 0.01205 -0.00752
Sb10 0.00575 -0.01206 -0.01190
Sb11 0.00078 0.00058 -0.00083
Sb12 -0.00071 0.00082 0.00034
La1 0.00044 0.00070 0.00048
La2 0.00073 0.00073 -0.00053
La3 -0.00040 -0.00133 0.00157
La4 0.00124 -0.00137 -0.00096

Cu14 moved by 0.01500 0.00001 0.00000
Si1 0.00382 0.00070 -0.00174
Si2 -0.00023 0.00152 -0.00011
Si3 -0.00069 -0.00006 -0.00089
Si4 0.00023 -0.00020 -0.00047
Si5 0.00051 0.00245 0.00128
Si6 0.00147 0.00212 -0.00105
Si7 0.00330 0.00364 0.00687
Si8 -0.00021 -0.00052 0.00072
Si9 0.01974 -0.01886 0.00806
Si10 0.01105 0.00221 -0.00557
Cu1 -0.00033 0.00021 0.00084
Cu2 -0.00099 -0.00027 0.00045
Cu3 0.00043 -0.00203 0.00134
Cu4 0.00108 0.00009 0.00093
Cu5 0.00039 0.00015 -0.00012
Cu6 -0.00027 -0.00034 -0.00003
Cu7 0.00079 0.00006 -0.00063
Cu8 -0.00051 -0.00069 -0.00271
Cu9 0.01775 -0.01412 0.00123
Cu10 -0.00031 -0.00050 -0.00023
Cu11 0.00687 0.00335 0.01082
Cu12 0.00042 0.00048 -0.00150
Cu13 -0.00058 0.00034 -0.00066
Cu14 -0.08259 0.00703 -0.00765
Cu15 -0.00034 0.00026 -0.00005
Cu16 0.00006 0.00013 -0.00014
Cu17 0.00000 -0.00085 0.00026
Cu18 0.00033 0.00049 -0.00043
Cu19 -0.00090 0.00749 0.00072
Cu20 -0.00038 0.00015 0.00024
Ga1 0.00060 -0.00006 0.00129
Ga2 0.00026 0.00005 0.00120
Sb1 -0.00058 0.00043 0.00225
Sb2 0.00183 0.00020 -0.00075
Sb3 0.00050 0.00051 -0.00007
Sb4 0.00164 0.00047 -0.00112
Sb5 0.00037 -0.00009 -0.00062
Sb6 -0.00068 -0.00038 0.00092
Sb7 0.00008 -0.00016 0.00132
Sb8 -0.00114 -0.00020 -0.00066
Sb9 -0.00057 0.00013 -0.00065
Sb10 0.01726 0.00504 -0.01429
Sb11 0.00055 0.00055 -0.00095
Sb12 -0.00037 0.00089 0.00030
La1 0.00007 0.00046 0.00012
La2 0.00044 -0.00072 0.00030
La3 -0.00038 -0.00114 0.00131
La4 0.00021 -0.00039 0.00035

Cu14 moved by -0.01500 -0.00001 0.00000
Si1 -0.00378 0.00052 0.00039
Si2 0.00013 -0.00170 -0.00006
Si3 -0.00042 -0.00004 -0.00059
Si4 -0.00147 -0.00188 0.00092
Si5 0.00053 -0.00073 -0.00096
Si6 -0.00237 -0.00176 0.00044
Si7 -0.00422 -0.00155 -0.00803
Si8 -0.00029 -0.00057 0.00031
Si9 -0.02007 0.01618 -0.00697
Si10 -0.01167 -0.00233 0.00699
Cu1 -0.00049 -0.00009 0.00027
Cu2 0.00090 0.00055 -0.00021
Cu3 0.00019 0.00174 0.00053
Cu4 0.00105 0.00009 0.00093
Cu5 0.00055 0.00015 -0.00028
Cu6 -0.00017 -0.00001 -0.00059
Cu7 0.00084 -0.00079 -0.00095
Cu8 -0.00029 0.00076 -0.00005
Cu9 -0.01856 0.01486 -0.00180
Cu10 -0.00025 -0.00048 -0.00040
Cu11 -0.00829 -0.00354 -0.01042
Cu12 0.00016 0.00058 -0.00163
Cu13 0.00019 0.00047 0.00029
Cu14 0.08450 -0.00616 0.01006
Cu15 -0.00018 0.00037 -0.00029
Cu16 0.00026 0.00007 0.00016
Cu17 0.00017 -0.00040 -0.00124
Cu18 0.00041 -0.00012 -0.00014
Cu19 0.00051 -0.00791 -0.00053
Cu20 -0.00058 0.00027 -0.00036
Ga1 0.00038 0.00079 0.00081
Ga2 0.00028 0.00000 0.00057
Sb1 -0.00042 0.00024 0.00093
Sb2 -0.00322 -0.00094 -0.00166
Sb3 0.00063 -0.00017 0.00057
Sb4 0.00134 0.00043 -0.00121
Sb5 -0.00012 -0.00134 -0.00072
Sb6 -0.00045 -0.00006 0.00117
Sb7 -0.00056 -0.00041 0.00079
Sb8 -0.00001 0.00004 -0.00172
Sb9 0.00043 0.00035 0.00117
Sb10 -0.01560 -0.00491 0.01170
Sb11 0.00059 0.00041 -0.00060
Sb12 -0.00007 0.00071 0.00097
La1 0.00019 0.00034 0.00058
La2 0.00023 -0.00051 -0.00026
La3 -0.00090 -0.00103 0.00140
La4 -0.00002 -0.00047 -0.00028

Cu14 moved by -0.00509 0.01411 0.00001
Si1 -0.00225 0.00037 0.00079
Si2 0.00115 -0.00277 -0.00051
Si3 -0.00045 -0.00002 -0.00074
Si4 0.00392 0.03772 0.01163
Si5 0.00109 0.00182 0.00080
Si6 0.00200 0.00090 -0.00161
Si7 0.00144 -0.00489 -0.00032
Si8 -0.00034 -0.00066 0.00045
Si9 -0.02713 0.02505 -0.01001
Si10 -0.00085 0.00042 -0.00005
Cu1 -0.00025 -0.00091 0.00034
Cu2 0.00031 0.00010 -0.00014
Cu3 -0.00157 0.00574 0.00102
Cu4 0.00106 0.00010 0.00089
Cu5 0.00043 0.00014 -0.00017
Cu6 -0.00036 -0.00009 -0.00050
Cu7 0.00131 -0.00095 -0.00065
Cu8 -0.00005 0.00060 -0.00028
Cu9 -0.02029 0.01211 -0.00250
Cu10 -0.00025 -0.00040 -0.00039
Cu11 0.00009 -0.00108 0.00075
Cu12 0.00025 0.00052 -0.00146
Cu13 -0.00052 0.00038 0.00007
Cu14 0.03499 -0.09738 -0.00096
Cu15 -0.00027 0.00038 -0.00015
Cu16 0.00027 0.00007 0.00022
Cu17 -0.00015 -0.00106 -0.00059
Cu18 -0.00027 0.00044 -0.00134
Cu19 0.00699 0.02159 0.00259
Cu20 -0.00067 0.00047 -0.00003
Ga1 0.00018 0.00144 0.00088
Ga2 0.00015 0.00002 0.00095
Sb1 0.00002 0.00035 0.00186
Sb2 -0.00051 0.00011 -0.00199
Sb3 0.00090 -0.00056 0.00015
Sb4 0.00136 0.00058 -0.00109
Sb5 0.00138 -0.00157 -0.00005
Sb6 -0.00053 -0.00016 0.00109
Sb7 -0.00051 -0.00053 0.00063
Sb8 -0.00088 0.00013 -0.00042
Sb9 -0.00016 0.00037 0.00023
Sb10 -0.00115 0.00138 -0.00111
Sb11 0.00052 0.00053 -0.00070
Sb12 -0.00018 0.00071 0.00067
La1 0.00010 0.00042 0.00026
La2 0.00035 -0.00045 0.00011
La3 -0.00064 -0.00111 0.00132
La4 0.00000 -0.00039 0.00006

Cu14 moved by 0.00509 -0.01411 -0.00001
Si1 0.00225 0.00081 -0.00221
Si2 -0.00125 0.00256 0.00024
Si3 -0.00066 -0.00008 -0.00074
Si4 -0.00482 -0.03720 -0.01004
Si5 -0.00001 -0.00011 -0.00048
Si6 -0.00291 -0.00052 0.00101
Si7 -0.00234 0.00695 -0.00123
Si8 -0.00016 -0.00043 0.00058
Si9 0.02784 -0.02840 0.01168
Si10 0.00131 0.00000 0.00103
Cu1 -0.00059 0.00103 0.00075
Cu2 -0.00040 0.00020 0.00036
Cu3 0.00219 -0.00604 0.00083
Cu4 0.00107 0.00009 0.00097
Cu5 0.00051 0.00016 -0.00024
Cu6 -0.00009 -0.00025 -0.00012
Cu7 0.00033 0.00023 -0.00093
Cu8 -0.00077 -0.00054 -0.00243
Cu9 0.01925 -0.01178 0.00192
Cu10 -0.00031 -0.00058 -0.00023
Cu11 -0.00100 0.00112 0.00033
Cu12 0.00032 0.00054 -0.00167
Cu13 0.00014 0.00041 -0.00045
Cu14 -0.03420 0.09767 0.00097
Cu15 -0.00025 0.00025 -0.00018
Cu16 0.00005 0.00013 -0.00019
Cu17 0.00032 -0.00020 -0.00040
Cu18 0.00101 -0.00005 0.00079
Cu19 -0.00807 -0.02327 -0.00256
Cu20 -0.00030 -0.00005 -0.00008
Ga1 0.00079 -0.00071 0.00121
Ga2 0.00040 0.00003 0.00082
Sb1 -0.00099 0.00033 0.00131
Sb2 -0.00088 -0.00088 -0.00042
Sb3 0.00023 0.00089 0.00035
Sb4 0.00161 0.00031 -0.00124
Sb5 -0.00114 0.00011 -0.00129
Sb6 -0.00060 -0.00028 0.00100
Sb7 0.00002 -0.00003 0.00148
Sb8 -0.00026 -0.00026 -0.00195
Sb9 0.00003 0.00010 0.00030
Sb10 0.00191 -0.00165 -0.00033
Sb11 0.00063 0.00043 -0.00085
Sb12 -0.00025 0.00088 0.00060
La1 0.00016 0.00038 0.00043
La2 0.00033 -0.00078 -0.00008
La3 -0.00064 -0.00106 0.00139
La4 0.00020 -0.00046 0.00000

Cu14 moved by -0.00106 -0.00039 0.01496
Si1 -0.00345 0.00083 0.00054
Si2 -0.00132 -0.00134 0.00061
Si3 -0.00039 -0.00003 -0.00071
Si4 -0.00106 0.01767 0.00421
Si5 0.00071 0.00031 0.00039
Si6 -0.00226 -0.00186 0.00031
Si7 0.00844 0.00474 0.02502
Si8 -0.00008 -0.00051 0.00050
Si9 0.01025 -0.01524 0.00423
Si10 -0.00504 -0.00131 0.00269
Cu1 -0.00039 0.00018 0.00056
Cu2 0.00073 0.00029 0.00023
Cu3 0.00079 0.00008 0.00110
Cu4 0.00104 0.00013 0.00073
Cu5 0.00049 0.00013 -0.00017
Cu6 -0.00009 -0.00012 -0.00035
Cu7 0.00077 -0.00022 -0.00038
Cu8 -0.00019 0.00170 0.00035
Cu9 0.00102 -0.00069 -0.00131
Cu10 -0.00029 -0.00044 -0.00041
Cu11 0.00569 0.00211 0.00612
Cu12 0.00028 0.00068 -0.00177
Cu13 -0.00078 0.00033 -0.00023
Cu14 -0.00341 -0.00215 -0.06049
Cu15 -0.00028 0.00039 -0.00004
Cu16 0.00003 0.00003 -0.00025
Cu17 0.00108 -0.00028 -0.00196
Cu18 0.00207 -0.00076 0.00133
Cu19 -0.00055 0.00079 -0.00102
Cu20 -0.00071 0.00009 -0.00115
Ga1 0.00103 0.00058 0.00214
Ga2 0.00053 -0.00001 0.00165
Sb1 0.00021 0.00078 0.00219
Sb2 -0.00383 -0.00199 -0.00064
Sb3 0.00108 0.00056 -0.00020
Sb4 0.00149 0.00063 -0.00097
Sb5 0.00094 0.00046 -0.00073
Sb6 -0.00060 -0.00023 0.00102
Sb7 -0.00019 -0.00077 0.00239
Sb8 -0.00162 0.00019 -0.00127
Sb9 0.00043 0.00019 -0.00003
Sb10 -0.01306 -0.00546 0.01337
Sb11 0.00103 0.00048 -0.00102
Sb12 -0.00040 0.00072 0.00078
La1 0.00004 0.00044 -0.00017
La2 0.00034 -0.00073 0.00073
La3 -0.00052 -0.00105 0.00133
La4 0.00002 -0.00031 0.00079

Cu14 moved by 0.00106 0.00039 -0.01496
Si1 0.00340 0.00035 -0.00192
Si2 0.00122 0.00112 -0.00077
Si3 -0.00071 -0.00006 -0.00075
Si4 -0.00018 -0.01924 -0.00381
Si5 0.00036 0.00136 -0.00008
Si6 0.00129 0.00219 -0.00093
Si7 -0.00846 -0.00236 -0.02459
Si8 -0.00042 -0.00058 0.00054
Si9 -0.01115 0.01329 -0.00374
Si10 0.00525 0.00167 -0.00176
Cu1 -0.00044 -0.00006 0.00054
Cu2 -0.00080 0.00003 -0.00003
Cu3 -0.00016 -0.00037 0.00077
Cu4 0.00109 0.00006 0.00113
Cu5 0.00045 0.00016 -0.00023
Cu6 -0.00035 -0.00021 -0.00027
Cu7 0.00086 -0.00050 -0.00119
Cu8 -0.00063 -0.00159 -0.00305
Cu9 -0.00069 0.00029 0.00091
Cu10 -0.00027 -0.00054 -0.00021
Cu11 -0.00709 -0.00223 -0.00536
Cu12 0.00030 0.00040 -0.00137
Cu13 0.00042 0.00046 -0.00017
Cu14 0.00279 0.00188 0.06179
Cu15 -0.00022 0.00025 -0.00031
Cu16 0.00030 0.00017 0.00027
Cu17 -0.00085 -0.00095 0.00087
Cu18 -0.00130 0.00111 -0.00186
Cu19 0.00005 -0.00102 0.00123
Cu20 -0.00024 0.00033 0.00100
Ga1 -0.00008 0.00014 -0.00005
Ga2 -0.00001 0.00006 0.00009
Sb1 -0.00119 -0.00011 0.00098
Sb2 0.00249 0.00122 -0.00173
Sb3 0.00007 -0.00022 0.00067
Sb4 0.00150 0.00027 -0.00133
Sb5 -0.00069 -0.00188 -0.00061
Sb6 -0.00053 -0.00022 0.00107
Sb7 -0.00030 0.00021 -0.00031
Sb8 0.00050 -0.00030 -0.00107
Sb9 -0.00056 0.00029 0.00062
Sb10 0.01499 0.00559 -0.01573
Sb11 0.00012 0.00048 -0.00050
Sb12 -0.00004 0.00088 0.00051
La1 0.00021 0.00037 0.00086
La2 0.00033 -0.00051 -0.00071
La3 -0.00077 -0.00113 0.00139
La4 0.00017 -0.00054 -0.00074

Cu15 moved by 0.01500 0.00001 0.00000
Si1 -0.00007 0.00054 -0.00073
Si2 0.00011 -0.00002 -0.00013
Si3 0.00086 0.00330 -0.00414
Si4 -0.00055 -0.00092 0.00018
Si5 0.00061 0.00095 0.00014
Si6 -0.00061 0.00014 -0.00020
Si7 -0.00048 0.00103 -0.00060
Si8 0.02443 -0.02397 -0.01098
Si9 -0.00053 -0.00084 0.00028
Si10 0.00027 0.00018 0.00042
Cu1 -0.00021 0.00020 0.00050
Cu2 0.00008 -0.00009 0.00034
Cu3 0.00027 -0.00020 0.00094
Cu4 -0.00006 -0.00063 0.00033
Cu5 0.00053 -0.00043 0.00002
Cu6 0.00093 -0.00093 0.00008
Cu7 0.00080 -0.00038 -0.00082
Cu8 -0.00041 0.00000 -0.00124
Cu9 0.00033 -0.00003 -0.00010
Cu10 -0.00026 -0.00044 -0.00034
Cu11 -0.00052 0.00000 0.00073
Cu12 0.00014 0.00048 -0.00165
Cu13 -0.00078 0.00107 -0.00016
Cu14 0.00046 0.00014 0.00096
Cu15 -0.06380 0.00806 0.00515
Cu16 0.00075 -0.00214 0.00422
Cu17 0.00002 -0.00061 -0.00060
Cu18 0.00047 0.00022 -0.00038
Cu19 -0.00031 -0.00021 0.00018
Cu20 -0.00053 0.00016 -0.00013
Ga1 0.00032 0.00079 0.00112
Ga2 -0.00072 -0.00085 0.00114
Sb1 -0.00063 0.00040 0.00145
Sb2 -0.00029 -0.00066 -0.00117
Sb3 0.00083 0.00046 0.00025
Sb4 0.00147 0.00045 -0.00156
Sb5 -0.00004 -0.00057 -0.00074
Sb6 -0.00038 0.00112 0.00101
Sb7 -0.00024 -0.00030 0.00063
Sb8 -0.00066 0.00019 -0.00143
Sb9 0.00260 0.00081 -0.00481
Sb10 0.00017 -0.00022 -0.00152
Sb11 0.00083 0.00082 -0.00049
Sb12 0.01636 0.00883 0.01444
La1 0.00184 0.00132 -0.00286
La2 0.01493 0.00305 0.00177
La3 -0.00058 -0.00116 0.00153
La4 0.00225 0.00089 -0.00100

Cu15 moved by -0.01500 -0.00001 0.00000
Si1 0.00005 0.00063 -0.00071
Si2 -0.00024 -0.00021 -0.00004
Si3 -0.00205 -0.00351 0.00264
Si4 -0.00068 -0.00101 0.00029
Si5 0.00048 0.00074 0.00017
Si6 -0.00034 0.00023 -0.00042
Si7 -0.00041 0.00103 -0.00082
Si8 -0.02383 0.02146 0.01138
Si9 -0.00058 -0.00083 0.00027
Si10 0.00025 0.00028 0.00057
Cu1 -0.00060 -0.00008 0.00061
Cu2 -0.00017 0.00037 -0.00010
Cu3 0.00037 -0.00010 0.00094
Cu4 0.00217 0.00088 0.00150
Cu5 0.00041 0.00074 -0.00043
Cu6 -0.00138 0.00052 -0.00075
Cu7 0.00083 -0.00035 -0.00075
Cu8 -0.00038 0.00007 -0.00151
Cu9 -0.00013 -0.00025 -0.00034
Cu10 -0.00031 -0.00054 -0.00030
Cu11 -0.00043 0.00005 0.00026
Cu12 0.00043 0.00058 -0.00148
Cu13 0.00038 -0.00027 -0.00020
Cu14 0.00062 0.00023 0.00103
Cu15 0.06287 -0.00542 -0.00415
Cu16 -0.00038 0.00222 -0.00405
Cu17 0.00015 -0.00064 -0.00039
Cu18 0.00029 0.00017 -0.00022
Cu19 -0.00021 -0.00018 -0.00001
Cu20 -0.00045 0.00025 0.00001
Ga1 0.00065 -0.00006 0.00100
Ga2 0.00126 0.00089 0.00065
Sb1 -0.00035 0.00028 0.00174
Sb2 -0.00111 -0.00008 -0.00126
Sb3 0.00032 -0.00009 0.00025
Sb4 0.00150 0.00045 -0.00077
Sb5 0.00030 -0.00085 -0.00059
Sb6 -0.00074 -0.00152 0.00105
Sb7 -0.00026 -0.00026 0.00147
Sb8 -0.00049 -0.00036 -0.00095
Sb9 -0.00261 -0.00034 0.00532
Sb10 0.00066 -0.00005 -0.00001
Sb11 0.00032 0.00014 -0.00105
Sb12 -0.01782 -0.00783 -0.01417
La1 -0.00160 -0.00053 0.00358
La2 -0.01399 -0.00405 -0.00156
La3 -0.00071 -0.00099 0.00121
La4 -0.00207 -0.00178 0.00109

Cu15 moved by -0.00509 0.01411 0.00001
Si1 -0.00001 0.00057 -0.00061
Si2 -0.00012 -0.00015 -0.00009
Si3 0.00424 0.04398 -0.01121
Si4 -0.00064 -0.00099 0.00021
Si5 0.00065 0.00078 0.00013
Si6 -0.00048 0.00025 -0.00039
Si7 -0.00042 0.00104 -0.00073
Si8 -0.02623 0.03100 0.01208
Si9 -0.00046 -0.00085 0.00028
Si10 0.00022 0.00011 0.00055
Cu1 -0.00038 -0.00001 0.00063
Cu2 -0.00015 -0.00068 0.00005
Cu3 0.00032 -0.00016 0.00090
Cu4 0.00028 -0.00032 0.00142
Cu5 -0.00006 0.00303 -0.00003
Cu6 -0.00172 0.00313 0.00346
Cu7 0.00082 -0.00041 -0.00072
Cu8 -0.00033 0.00007 -0.00152
Cu9 0.00000 -0.00019 -0.00020
Cu10 -0.00023 -0.00052 -0.00033
Cu11 -0.00046 0.00000 0.00046
Cu12 0.00027 0.00056 -0.00154
Cu13 0.00043 -0.00020 -0.00003
Cu14 0.00052 0.00025 0.00107
Cu15 0.02612 -0.08238 -0.00223
Cu16 -0.00148 0.00426 -0.00518
Cu17 0.00011 -0.00065 -0.00058
Cu18 0.00032 0.00022 -0.00024
Cu19 -0.00014 -0.00023 0.00006
Cu20 -0.00051 0.00022 -0.00008
Ga1 0.00053 0.00046 0.00077
Ga2 0.00023 0.00016 0.00100
Sb1 -0.00040 0.00018 0.00155
Sb2 -0.00099 -0.00011 -0.00114
Sb3 0.00061 0.00034 0.00013
Sb4 0.00149 0.00065 -0.00039
Sb5 0.00033 -0.00141 -0.00076
Sb6 0.00003 -0.00076 0.00119
Sb7 -0.00040 -0.00040 0.00094
Sb8 -0.00030 -0.00020 -0.00133
Sb9 -0.00031 -0.00021 0.00058
Sb10 0.00040 -0.00004 -0.00057
Sb11 0.00059 0.00043 -0.00123
Sb12 -0.00141 -0.00044 0.00150
La1 0.00084 -0.00098 0.00031
La2 -0.00085 -0.00069 0.00082
La3 -0.00090 -0.00061 0.00154
La4 0.00005 0.00191 -0.00049

Cu15 moved by 0.00509 -0.01411 -0.00001
Si1 -0.00001 0.00060 -0.00083
Si2 -0.00002 -0.00008 -0.00008
Si3 -0.00482 -0.04134 0.00899
Si4 -0.00059 -0.00094 0.00026
Si5 0.00043 0.00091 0.00018
Si6 -0.00047 0.00012 -0.00024
Si7 -0.00048 0.00102 -0.00069
Si8 0.02787 -0.03395 -0.01193
Si9 -0.00064 -0.00081 0.00027
Si10 0.00030 0.00035 0.00045
Cu1 -0.00043 0.00013 0.00049
Cu2 0.00006 0.00099 0.00021
Cu3 0.00031 -0.00014 0.00099
Cu4 0.00178 0.00055 0.00038
Cu5 0.00103 -0.00273 -0.00040
Cu6 0.00124 -0.00315 -0.00374
Cu7 0.00080 -0.00032 -0.00085
Cu8 -0.00046 0.00000 -0.00123
Cu9 0.00020 -0.00009 -0.00025
Cu10 -0.00035 -0.00046 -0.00031
Cu11 -0.00049 0.00005 0.00054
Cu12 0.00031 0.00050 -0.00160
Cu13 -0.00081 0.00098 -0.00031
Cu14 0.00057 0.00012 0.00092
Cu15 -0.02964 0.08200 0.00276
Cu16 0.00206 -0.00439 0.00565
Cu17 0.00007 -0.00060 -0.00041
Cu18 0.00043 0.00017 -0.00036
Cu19 -0.00038 -0.00016 0.00011
Cu20 -0.00046 0.00020 -0.00004
Ga1 0.00044 0.00028 0.00133
Ga2 0.00032 -0.00011 0.00077
Sb1 -0.00058 0.00050 0.00165
Sb2 -0.00041 -0.00062 -0.00130
Sb3 0.00055 0.00000 0.00040
Sb4 0.00147 0.00026 -0.00194
Sb5 -0.00007 -0.00001 -0.00056
Sb6 -0.00115 0.00033 0.00087
Sb7 -0.00009 -0.00017 0.00118
Sb8 -0.00086 0.00002 -0.00105
Sb9 0.00026 0.00071 -0.00028
Sb10 0.00042 -0.00023 -0.00096
Sb11 0.00057 0.00052 -0.00032
Sb12 0.00115 0.00213 -0.00013
La1 -0.00061 0.00178 0.00041
La2 0.00144 -0.00052 -0.00074
La3 -0.00038 -0.00158 0.00115
La4 0.00013 -0.00281 0.00060

Cu15 moved by -0.00106 -0.00039 0.01496
Si1 0.00015 0.00059 -0.00064
Si2 -0.00041 -0.00015 -0.00008
Si3 -0.00372 -0.01346 0.00035
Si4 -0.00053 -0.00106 0.00010
Si5 0.00061 0.00085 -0.00008
Si6 -0.00021 0.00025 -0.00036
Si7 -0.00054 0.00086 -0.00069
Si8 -0.00878 0.00902 0.00183
Si9 -0.00056 -0.00071 0.00026
Si10 0.00033 0.00031 0.00050
Cu1 -0.00042 0.00017 0.00073
Cu2 0.00000 0.00040 0.00002
Cu3 0.00041 -0.00007 0.00100
Cu4 0.00098 0.00065 0.00104
Cu5 0.00075 0.00032 0.00007
Cu6 0.00010 0.00311 0.00050
Cu7 0.00086 -0.00039 -0.00066
Cu8 -0.00043 0.00008 -0.00114
Cu9 -0.00006 -0.00030 -0.00069
Cu10 -0.00034 -0.00060 -0.00039
Cu11 -0.00060 -0.00010 0.00047
Cu12 0.00016 0.00047 -0.00154
Cu13 -0.00005 0.00022 -0.00039
Cu14 0.00067 0.00024 0.00114
Cu15 0.00900 0.00127 -0.06533
Cu16 0.00368 -0.00357 0.00181
Cu17 0.00003 -0.00062 -0.00045
Cu18 0.00038 0.00014 -0.00013
Cu19 -0.00011 -0.00002 -0.00011
Cu20 -0.00059 0.00028 0.00003
Ga1 0.00049 0.00039 0.00121
Ga2 0.00056 0.00004 0.00095
Sb1 -0.00011 0.00051 0.00153
Sb2 -0.00065 -0.00023 -0.00116
Sb3 0.00029 0.00030 0.00011
Sb4 0.00128 0.00060 -0.00182
Sb5 0.00010 -0.00087 -0.00114
Sb6 -0.00074 -0.00061 0.00165
Sb7 -0.00002 -0.00025 0.00106
Sb8 -0.00061 -0.00028 -0.00147
Sb9 -0.01110 -0.00371 0.03353
Sb10 0.00056 0.00008 0.00169
Sb11 0.00062 0.00055 -0.00064
Sb12 0.01199 0.00845 0.01285
La1 -0.00594 -0.00160 0.01134
La2 0.00408 0.00128 0.00114
La3 -0.00167 -0.00183 0.00198
La4 0.00012 -0.00099 0.00003

Cu15 moved by 0.00106 0.00039 -0.01496
Si1 -0.00017 0.00058 -0.00080
Si2 0.00027 -0.00007 -0.00010
Si3 0.00262 0.01346 -0.00159
Si4 -0.00069 -0.00087 0.00037
Si5 0.00048 0.00083 0.00040
Si6 -0.00074 0.00012 -0.00027
Si7 -0.00035 0.00120 -0.00073
Si8 0.00839 -0.01026 -0.00056
Si9 -0.00054 -0.00095 0.00029
Si10 0.00019 0.00015 0.00049
Cu1 -0.00039 -0.00005 0.00039
Cu2 -0.00010 -0.00011 0.00024
Cu3 0.00022 -0.00022 0.00089
Cu4 0.00111 -0.00043 0.00078
Cu5 0.00020 -0.00002 -0.00049
Cu6 -0.00055 -0.00311 -0.00096
Cu7 0.00076 -0.00034 -0.00091
Cu8 -0.00036 -0.00001 -0.00161
Cu9 0.00026 0.00002 0.00024
Cu10 -0.00023 -0.00038 -0.00025
Cu11 -0.00035 0.00015 0.00052
Cu12 0.00041 0.00060 -0.00160
Cu13 -0.00034 0.00057 0.00004
Cu14 0.00041 0.00013 0.00085
Cu15 -0.00890 -0.00031 0.06236
Cu16 -0.00311 0.00347 -0.00162
Cu17 0.00015 -0.00063 -0.00054
Cu18 0.00037 0.00025 -0.00046
Cu19 -0.00041 -0.00037 0.00029
Cu20 -0.00039 0.00014 -0.00015
Ga1 0.00048 0.00036 0.00090
Ga2 0.00001 0.00001 0.00083
Sb1 -0.00087 0.00017 0.00167
Sb2 -0.00075 -0.00050 -0.00128
Sb3 0.00088 0.00004 0.00042
Sb4 0.00169 0.00031 -0.00054
Sb5 0.00016 -0.00055 -0.00020
Sb6 -0.00036 0.00019 0.00043
Sb7 -0.00047 -0.00031 0.00105
Sb8 -0.00056 0.00010 -0.00090
Sb9 0.01030 0.00396 -0.03046
Sb10 0.00028 -0.00034 -0.00325
Sb11 0.00052 0.00040 -0.00093
Sb12 -0.01292 -0.00708 -0.01179
La1 0.00642 0.00247 -0.01104
La2 -0.00346 -0.00248 -0.00115
La3 0.00038 -0.00033 0.00068
La4 0.00004 0.00009 0.00005

Cu16 moved by 0.01500 0.00001 0.00000
Si1 -0.00004 0.00062 -0.00056
Si2 -0.00013 -0.00010 -0.00012
Si3 -0.00007 0.00067 -0.00053
Si4 -0.00029 -0.00109 0.00027
Si5 0.00037 0.00088 0.00049
Si6 -0.00031 0.00020 -0.00039
Si7 -0.00049 0.00104 -0.00071
Si8 0.00227 0.00097 -0.00688
Si9 -0.00048 -0.00063 0.00032
Si10 0.00018 0.00005 0.00066
Cu1 -0.00077 0.00001 0.00087
Cu2 -0.00094 0.00053 -0.00132
Cu3 0.00012 -0.00030 0.00110
Cu4 0.00120 0.00029 0.00054
Cu5 0.00136 -0.00112 0.00000
Cu6 0.00021 -0.00129 -0.00021
Cu7 0.00085 -0.00044 -0.00090
Cu8 -0.00037 0.00008 -0.00149
Cu9 0.00008 -0.00014 -0.00034
Cu10 -0.00022 -0.00053 -0.00036
Cu11 -0.00060 -0.00008 0.00021
Cu12 0.00034 0.00060 -0.00150
Cu13 -0.00057 0.00125 -0.00467
Cu14 0.00044 0.00026 0.00085
Cu15 0.00029 -0.00130 0.00315
Cu16 -0.07687 0.00146 -0.00313
Cu17 0.00002 -0.00065 -0.00052
Cu18 0.00042 0.00018 -0.00043
Cu19 -0.00032 -0.00026 0.00017
Cu20 -0.00047 0.00019 -0.00002
Ga1 -0.00059 -0.00003 0.00148
Ga2 0.02399 0.00929 0.03093
Sb1 -0.00033 0.00032 0.00160
Sb2 -0.00007 -0.00104 -0.00237
Sb3 0.00371 0.00859 -0.00112
Sb4 0.00164 0.00062 -0.00115
Sb5 0.00141 -0.00029 -0.00161
Sb6 0.00033 0.00000 0.00045
Sb7 -0.00037 -0.00041 0.00093
Sb8 0.00045 0.00046 -0.00159
Sb9 0.02473 -0.02003 -0.00833
Sb10 -0.00013 -0.00015 -0.00100
Sb11 0.00071 0.00049 -0.00062
Sb12 0.00218 0.00146 -0.00158
La1 -0.00071 0.00032 0.00078
La2 0.00308 0.00230 -0.00182
La3 -0.00023 -0.00130 0.00098
La4 0.01500 -0.00196 -0.00055

Cu16 moved by -0.01500 -0.00001 0.00000
Si1 0.00002 0.00054 -0.00089
Si2 -0.00001 -0.00014 -0.00006
Si3 -0.00104 -0.00077 -0.00097
Si4 -0.00093 -0.00083 0.00020
Si5 0.00071 0.00080 -0.00018
Si6 -0.00065 0.00018 -0.00024
Si7 -0.00041 0.00102 -0.00070
Si8 -0.00288 -0.00202 0.00797
Si9 -0.00062 -0.00103 0.00023
Si10 0.00034 0.00040 0.00035
Cu1 -0.00003 0.00010 0.00024
Cu2 0.00085 -0.00024 0.00156
Cu3 0.00050 0.00000 0.00079
Cu4 0.00093 -0.00011 0.00132
Cu5 -0.00044 0.00146 -0.00038
Cu6 -0.00064 0.00094 -0.00042
Cu7 0.00077 -0.00029 -0.00067
Cu8 -0.00042 -0.00001 -0.00126
Cu9 0.00012 -0.00014 -0.00011
Cu10 -0.00035 -0.00045 -0.00028
Cu11 -0.00036 0.00014 0.00079
Cu12 0.00023 0.00046 -0.00164
Cu13 0.00024 -0.00048 0.00433
Cu14 0.00064 0.00011 0.00114
Cu15 -0.00085 0.00205 -0.00365
Cu16 0.07730 -0.00302 0.00115
Cu17 0.00016 -0.00060 -0.00048
Cu18 0.00033 0.00021 -0.00017
Cu19 -0.00020 -0.00013 0.00000
Cu20 -0.00050 0.00022 -0.00011
Ga1 0.00157 0.00073 0.00063
Ga2 -0.02263 -0.00872 -0.02770
Sb1 -0.00067 0.00035 0.00159
Sb2 -0.00135 0.00030 -0.00007
Sb3 -0.00242 -0.00815 0.00162
Sb4 0.00133 0.00027 -0.00118
Sb5 -0.00113 -0.00112 0.00027
Sb6 -0.00146 -0.00046 0.00159
Sb7 -0.00012 -0.00015 0.00118
Sb8 -0.00160 -0.00066 -0.00072
Sb9 -0.02596 0.02175 0.00961
Sb10 0.00097 -0.00011 -0.00054
Sb11 0.00045 0.00048 -0.00094
Sb12 -0.00263 0.00014 0.00278
La1 0.00098 0.00048 -0.00009
La2 -0.00240 -0.00346 0.00186
La3 -0.00105 -0.00087 0.00174
La4 -0.01470 0.00083 0.00049

Cu16 moved by -0.00509 0.01411 0.00001
Si1 0.00028 0.00055 -0.00096
Si2 0.00010 0.00005 0.00006
Si3 0.00001 -0.00038 -0.00097
Si4 -0.00084 -0.00083 0.00021
Si5 0.00048 0.00130 -0.00003
Si6 -0.00073 0.00013 -0.00013
Si7 -0.00060 0.00095 -0.00078
Si8 -0.00001 -0.00284 0.00148
Si9 -0.00043 -0.00109 0.00023
Si10 0.00029 0.00018 0.00056
Cu1 -0.00014 0.00007 0.00054
Cu2 0.00063 -0.00115 0.00029
Cu3 0.00025 -0.00008 0.00096
Cu4 0.00107 -0.00003 0.00069
Cu5 -0.00055 0.00354 0.00282
Cu6 -0.00149 0.00371 -0.00024
Cu7 0.00076 -0.00027 -0.00078
Cu8 -0.00039 0.00005 -0.00137
Cu9 0.00025 -0.00009 -0.00017
Cu10 -0.00023 -0.00043 -0.00033
Cu11 -0.00071 -0.00004 0.00052
Cu12 0.00027 0.00039 -0.00159
Cu13 0.00076 -0.00289 -0.00051
Cu14 0.00060 0.00014 0.00098
Cu15 -0.00264 0.00464 -0.00491
Cu16 0.02971 -0.07685 0.00062
Cu17 0.00008 -0.00061 -0.00044
Cu18 0.00035 0.00019 -0.00025
Cu19 -0.00044 -0.00009 0.00002
Cu20 -0.00053 0.00021 -0.00007
Ga1 0.00132 0.00015 0.00089
Ga2 0.00000 -0.00027 0.00144
Sb1 -0.00069 0.00055 0.00163
Sb2 -0.00105 0.00070 0.00004
Sb3 0.00550 0.03572 -0.01155
Sb4 0.00165 0.00035 -0.00108
Sb5 0.00019 -0.00112 0.00013
Sb6 -0.00063 0.00041 0.00111
Sb7 -0.00018 -0.00019 0.00102
Sb8 -0.00117 0.00099 -0.00247
Sb9 -0.02746 0.02419 0.01282
Sb10 0.00066 -0.00030 -0.00148
Sb11 0.00063 0.00054 -0.00080
Sb12 -0.00037 0.00087 0.00046
La1 0.00047 0.00062 -0.00106
La2 0.00432 0.00686 -0.00165
La3 -0.00107 -0.00081 0.00283
La4 -0.00827 0.00232 0.00126

Cu16 moved by 0.00509 -0.01411 -0.00001
Si1 -0.00030 0.00061 -0.00048
Si2 -0.00023 -0.00028 -0.00024
Si3 -0.00108 0.00030 -0.00056
Si4 -0.00039 -0.00110 0.00026
Si5 0.00060 0.00039 0.00033
Si6 -0.00023 0.00025 -0.00051
Si7 -0.00029 0.00110 -0.00063
Si8 -0.00054 0.00174 -0.00010
Si9 -0.00068 -0.00058 0.00033
Si10 0.00023 0.00028 0.00045
Cu1 -0.00066 0.00004 0.00057
Cu2 -0.00074 0.00143 -0.00007
Cu3 0.00038 -0.00022 0.00092
Cu4 0.00107 0.00022 0.00120
Cu5 0.00150 -0.00360 -0.00359
Cu6 0.00105 -0.00406 -0.00039
Cu7 0.00087 -0.00045 -0.00078
Cu8 -0.00040 0.00002 -0.00139
Cu9 -0.00005 -0.00019 -0.00028
Cu10 -0.00034 -0.00055 -0.00031
Cu11 -0.00025 0.00010 0.00047
Cu12 0.00030 0.00067 -0.00154
Cu13 -0.00113 0.00370 0.00008
Cu14 0.00048 0.00023 0.00102
Cu15 0.00185 -0.00367 0.00414
Cu16 -0.02689 0.07796 -0.00161
Cu17 0.00010 -0.00064 -0.00055
Cu18 0.00040 0.00020 -0.00034
Cu19 -0.00008 -0.00030 0.00016
Cu20 -0.00044 0.00021 -0.00005
Ga1 -0.00034 0.00057 0.00122
Ga2 0.00032 0.00025 0.00009
Sb1 -0.00031 0.00012 0.00155
Sb2 -0.00036 -0.00142 -0.00244
Sb3 -0.00496 -0.03742 0.01301
Sb4 0.00132 0.00055 -0.00124
Sb5 0.00007 -0.00032 -0.00147
Sb6 -0.00052 -0.00086 0.00094
Sb7 -0.00032 -0.00037 0.00110
Sb8 0.00004 -0.00117 0.00008
Sb9 0.02561 -0.02258 -0.01133
Sb10 0.00018 0.00007 -0.00008
Sb11 0.00053 0.00042 -0.00076
Sb12 -0.00010 0.00072 0.00079
La1 -0.00019 0.00018 0.00175
La2 -0.00352 -0.00791 0.00166
La3 -0.00020 -0.00136 -0.00010
La4 0.00866 -0.00325 -0.00127

Cu16 moved by -0.00106 -0.00039 0.01496
Si1 -0.00037 0.00074 -0.00085
Si2 -0.00005 -0.00023 -0.00008
Si3 -0.00084 -0.00028 -0.00039
Si4 -0.00066 -0.00069 0.00031
Si5 0.00093 0.00071 0.00063
Si6 -0.00040 0.00001 -0.00027
Si7 -0.00015 0.00124 -0.00094
Si8 -0.00997 -0.00386 0.06246
Si9 -0.00055 -0.00111 0.00029
Si10 0.00029 0.00043 0.00006
Cu1 -0.00029 0.00006 0.00072
Cu2 0.00034 0.00039 -0.00031
Cu3 0.00062 -0.00024 0.00095
Cu4 0.00105 -0.00016 0.00090
Cu5 0.00078 0.00453 0.00038
Cu6 -0.00013 0.00005 -0.00104
Cu7 0.00081 -0.00032 -0.00059
Cu8 -0.00043 0.00001 -0.00135
Cu9 0.00018 0.00005 -0.00002
Cu10 -0.00026 -0.00045 -0.00003
Cu11 0.00019 0.00032 0.00121
Cu12 0.00015 0.00050 -0.00152
Cu13 -0.00362 -0.00094 0.01457
Cu14 0.00040 0.00035 0.00075
Cu15 0.00378 -0.00378 0.00150
Cu16 0.00267 0.00223 -0.12441
Cu17 0.00009 -0.00066 -0.00064
Cu18 0.00034 0.00021 -0.00023
Cu19 -0.00003 -0.00025 -0.00027
Cu20 -0.00043 0.00024 0.00007
Ga1 0.00051 0.00095 0.00135
Ga2 0.02851 0.01008 0.03062
Sb1 -0.00022 0.00050 0.00201
Sb2 -0.00153 -0.00135 0.00012
Sb3 -0.00132 -0.01746 0.00249
Sb4 0.00109 0.00035 -0.00133
Sb5 -0.00003 -0.00082 0.00013
Sb6 -0.00031 0.00002 0.00203
Sb7 -0.00023 -0.00036 0.00154
Sb8 -0.00117 0.00003 -0.00014
Sb9 -0.01358 0.01238 0.00291
Sb10 0.00040 0.00004 -0.00081
Sb11 0.00048 0.00022 -0.00096
Sb12 -0.00160 -0.00018 0.00313
La1 0.00006 0.00069 0.00045
La2 -0.00116 -0.00349 0.00143
La3 -0.00066 -0.00137 0.00186
La4 -0.00364 0.00070 0.00132

Cu16 moved by 0.00106 0.00039 -0.01496
Si1 0.00036 0.00042 -0.00057
Si2 -0.00009 -0.00001 -0.00009
Si3 -0.00026 0.00018 -0.00109
Si4 -0.00056 -0.00124 0.00015
Si5 0.00015 0.00096 -0.00033
Si6 -0.00055 0.00038 -0.00035
Si7 -0.00075 0.00082 -0.00048
Si8 0.01030 0.00306 -0.06618
Si9 -0.00055 -0.00055 0.00026
Si10 0.00023 0.00003 0.00094
Cu1 -0.00052 0.00005 0.00040
Cu2 -0.00043 -0.00011 0.00055
Cu3 0.00001 -0.00006 0.00094
Cu4 0.00110 0.00034 0.00098
Cu5 0.00017 -0.00453 -0.00090
Cu6 -0.00030 -0.00039 0.00041
Cu7 0.00082 -0.00041 -0.00096
Cu8 -0.00036 0.00007 -0.00140
Cu9 0.00002 -0.00033 -0.00042
Cu10 -0.00031 -0.00053 -0.00061
Cu11 -0.00113 -0.00025 -0.00015
Cu12 0.00042 0.00057 -0.00162
Cu13 0.00290 0.00162 -0.01374
Cu14 0.00069 0.00003 0.00125
Cu15 -0.00450 0.00469 -0.00199
Cu16 -0.00388 -0.00266 0.12684
Cu17 0.00009 -0.00060 -0.00035
Cu18 0.00041 0.00018 -0.00036
Cu19 -0.00048 -0.00014 0.00043
Cu20 -0.00055 0.00017 -0.00019
Ga1 0.00048 -0.00023 0.00075
Ga2 -0.02654 -0.00949 -0.02768
Sb1 -0.00077 0.00016 0.00117
Sb2 0.00013 0.00064 -0.00252
Sb3 0.00243 0.01747 -0.00206
Sb4 0.00187 0.00054 -0.00099
Sb5 0.00030 -0.00063 -0.00140
Sb6 -0.00085 -0.00047 0.00004
Sb7 -0.00027 -0.00020 0.00056
Sb8 0.00002 -0.00022 -0.00216
Sb9 0.01321 -0.01166 -0.00245
Sb10 0.00043 -0.00028 -0.00066
Sb11 0.00067 0.00075 -0.00058
Sb12 0.00117 0.00179 -0.00193
La1 0.00020 0.00011 0.00023
La2 0.00186 0.00232 -0.00134
La3 -0.00061 -0.00079 0.00084
La4 0.00386 -0.00157 -0.00117

Cu17 moved by 0.01500 0.00001 0.00000
Si1 0.01912 -0.01762 0.00592
Si2 -0.00011 0.00112 0.00086
Si3 -0.00044 -0.00021 -0.00061
Si4 0.00098 0.00082 -0.00068
Si5 0.00015 0.00261 0.00055
Si6 -0.00008 0.00227 -0.00079
Si7 0.01216 0.00390 -0.00808
Si8 -0.00022 -0.00043 0.00071
Si9 0.00285 -0.00069 -0.00066
Si10 0.00505 0.00304 0.00882
Cu1 -0.00024 -0.00001 0.00066
Cu2 0.00012 0.00014 -0.00007
Cu3 0.00021 0.00033 0.00102
Cu4 0.00099 0.00009 0.00105
Cu5 0.00038 0.00015 -0.00019
Cu6 -0.00023 -0.00027 -0.00024
Cu7 0.00117 -0.00165 -0.00031
Cu8 -0.00091 0.00658 -0.00087
Cu9 0.00009 0.00022 -0.00037
Cu10 -0.00021 -0.00027 -0.00067
Cu11 -0.00049 -0.00001 0.00088
Cu12 -0.00107 0.00050 -0.00123
Cu13 -0.00034 0.00038 -0.00038
Cu14 0.00045 -0.00010 0.00194
Cu15 -0.00032 0.00032 -0.00023
Cu16 0.00009 0.00007 0.00000
Cu17 -0.07645 0.00373 -0.01369
Cu18 0.01471 -0.00981 0.00147
Cu19 -0.00037 -0.00095 -0.00144
Cu20 0.00986 0.00474 0.01327
Ga1 0.00059 0.00025 0.00101
Ga2 0.00014 0.00012 0.00101
Sb1 -0.00052 0.00105 0.00185
Sb2 -0.00080 -0.00036 -0.00157
Sb3 0.00062 0.00015 -0.00005
Sb4 0.00091 0.00070 -0.00061
Sb5 -0.00043 -0.00015 0.00015
Sb6 -0.00059 -0.00030 0.00102
Sb7 0.00967 0.00000 -0.01092
Sb8 -0.00015 -0.00029 -0.00117
Sb9 -0.00005 0.00032 0.00016
Sb10 0.00060 -0.00064 -0.00070
Sb11 0.00364 0.00096 0.00009
Sb12 -0.00042 0.00082 0.00081
La1 0.00024 0.00049 0.00042
La2 0.00019 -0.00072 0.00010
La3 -0.00063 -0.00096 0.00169
La4 0.00012 -0.00040 0.00009

Cu17 moved by -0.01500 -0.00001 0.00000
Si1 -0.01994 0.01985 -0.00787
Si2 0.00000 -0.00138 -0.00105
Si3 -0.00068 0.00012 -0.00087
Si4 -0.00226 -0.00272 0.00114
Si5 0.00092 -0.00097 -0.00025
Si6 -0.00085 -0.00181 0.00019
Si7 -0.01192 -0.00122 0.00625
Si8 -0.00027 -0.00066 0.00032
Si9 -0.00402 -0.00104 0.00113
Si10 -0.00451 -0.00260 -0.00811
Cu1 -0.00057 0.00013 0.00045
Cu2 -0.00021 0.00015 0.00031
Cu3 0.00042 -0.00062 0.00087
Cu4 0.00113 0.00009 0.00081
Cu5 0.00056 0.00015 -0.00021
Cu6 -0.00021 -0.00007 -0.00037
Cu7 0.00046 0.00092 -0.00125
Cu8 0.00004 -0.00644 -0.00189
Cu9 0.00012 -0.00050 -0.00010
Cu10 -0.00037 -0.00072 0.00004
Cu11 -0.00048 0.00005 0.00012
Cu12 0.00161 0.00067 -0.00200
Cu13 -0.00005 0.00042 0.00001
Cu14 0.00062 0.00047 0.00003
Cu15 -0.00019 0.00032 -0.00010
Cu16 0.00023 0.00014 0.00002
Cu17 0.07557 -0.00613 0.01239
Cu18 -0.01311 0.00944 -0.00194
Cu19 -0.00013 0.00057 0.00163
Cu20 -0.01031 -0.00404 -0.01266
Ga1 0.00040 0.00048 0.00108
Ga2 0.00041 -0.00007 0.00076
Sb1 -0.00047 -0.00039 0.00134
Sb2 -0.00060 -0.00038 -0.00086
Sb3 0.00051 0.00018 0.00056
Sb4 0.00207 0.00018 -0.00174
Sb5 0.00069 -0.00127 -0.00149
Sb6 -0.00054 -0.00014 0.00107
Sb7 -0.01068 -0.00073 0.01392
Sb8 -0.00100 0.00012 -0.00122
Sb9 -0.00009 0.00016 0.00037
Sb10 0.00024 0.00039 -0.00082
Sb11 -0.00245 0.00003 -0.00170
Sb12 -0.00002 0.00077 0.00046
La1 0.00002 0.00031 0.00030
La2 0.00048 -0.00050 -0.00007
La3 -0.00067 -0.00122 0.00103
La4 0.00006 -0.00046 -0.00003

Cu17 moved by -0.00509 0.01411 0.00001
Si1 -0.02844 0.02839 -0.01071
Si2 0.00016 0.00012 0.00044
Si3 -0.00060 0.00008 -0.00086
Si4 0.00162 -0.00009 -0.00111
Si5 0.00187 -0.00176 0.00016
Si6 0.00300 0.02532 0.00900
Si7 -0.00147 0.00112 -0.00136
Si8 -0.00017 -0.00044 0.00056
Si9 -0.00261 -0.00122 0.00151
Si10 0.00182 -0.00561 0.00045
Cu1 -0.00038 0.00020 0.00054
Cu2 -0.00014 0.00021 0.00011
Cu3 0.00084 -0.00070 0.00095
Cu4 0.00107 0.00011 0.00108
Cu5 0.00050 0.00009 -0.00018
Cu6 -0.00028 -0.00004 -0.00029
Cu7 -0.00080 0.00438 -0.00085
Cu8 0.00590 0.01941 0.00128
Cu9 -0.00057 0.00007 -0.00167
Cu10 0.00021 -0.00079 -0.00075
Cu11 -0.00068 0.00034 0.00053
Cu12 0.00025 0.01422 -0.01233
Cu13 -0.00014 0.00050 -0.00021
Cu14 0.00036 -0.00023 0.00095
Cu15 -0.00022 0.00030 -0.00014
Cu16 0.00016 0.00012 -0.00002
Cu17 0.03099 -0.09094 0.01041
Cu18 -0.01246 0.00756 -0.00185
Cu19 0.00025 0.00035 0.00170
Cu20 0.00014 -0.00074 0.00027
Ga1 0.00053 0.00031 0.00101
Ga2 0.00027 -0.00019 0.00087
Sb1 0.00024 -0.00071 0.00177
Sb2 -0.00084 -0.00009 -0.00128
Sb3 0.00054 0.00038 0.00020
Sb4 0.00124 0.00044 -0.00059
Sb5 0.00031 -0.00113 -0.00073
Sb6 -0.00048 -0.00026 0.00120
Sb7 -0.00062 0.00063 0.00140
Sb8 -0.00069 0.00025 -0.00111
Sb9 -0.00001 0.00016 0.00033
Sb10 0.00038 -0.00006 -0.00069
Sb11 -0.00078 0.00059 -0.00207
Sb12 -0.00022 0.00073 0.00059
La1 -0.00001 0.00017 0.00058
La2 0.00034 -0.00054 0.00008
La3 -0.00040 -0.00075 0.00087
La4 0.00000 -0.00026 -0.00006

Cu17 moved by 0.00509 -0.01411 -0.00001
Si1 0.02654 -0.02547 0.00823
Si2 -0.00027 -0.00036 -0.00064
Si3 -0.00052 -0.00018 -0.00062
Si4 -0.00289 -0.00184 0.00155
Si5 -0.00083 0.00344 0.00022
Si6 -0.00426 -0.02673 -0.01048
Si7 0.00060 0.00099 -0.00002
Si8 -0.00033 -0.00065 0.00048
Si9 0.00148 -0.00046 -0.00096
Si10 -0.00129 0.00609 0.00065
Cu1 -0.00044 -0.00009 0.00056
Cu2 0.00005 0.00007 0.00013
Cu3 -0.00022 0.00040 0.00096
Cu4 0.00106 0.00007 0.00079
Cu5 0.00044 0.00020 -0.00023
Cu6 -0.00016 -0.00030 -0.00033
Cu7 0.00243 -0.00508 -0.00069
Cu8 -0.00620 -0.01820 -0.00389
Cu9 0.00079 -0.00035 0.00119
Cu10 -0.00077 -0.00020 0.00012
Cu11 -0.00029 -0.00029 0.00047
Cu12 0.00030 -0.01403 0.00991
Cu13 -0.00026 0.00030 -0.00016
Cu14 0.00072 0.00060 0.00103
Cu15 -0.00029 0.00034 -0.00019
Cu16 0.00016 0.00009 0.00004
Cu17 -0.02994 0.08980 -0.01042
Cu18 0.01410 -0.00758 0.00138
Cu19 -0.00074 -0.00073 -0.00155
Cu20 -0.00119 0.00114 -0.00050
Ga1 0.00046 0.00042 0.00108
Ga2 0.00028 0.00026 0.00091
Sb1 -0.00123 0.00139 0.00145
Sb2 -0.00056 -0.00064 -0.00117
Sb3 0.00059 -0.00005 0.00029
Sb4 0.00170 0.00044 -0.00176
Sb5 -0.00006 -0.00028 -0.00059
Sb6 -0.00065 -0.00018 0.00089
Sb7 0.00020 -0.00119 0.00060
Sb8 -0.00046 -0.00042 -0.00129
Sb9 -0.00013 0.00032 0.00019
Sb10 0.00047 -0.00021 -0.00085
Sb11 0.00196 0.00039 0.00051
Sb12 -0.00022 0.00086 0.00068
La1 0.00026 0.00064 0.00013
La2 0.00033 -0.00069 -0.00005
La3 -0.00089 -0.00143 0.00185
La4 0.00019 -0.00059 0.00013

Cu17 moved by -0.00106 -0.00039 0.01496
Si1 0.01083 -0.01293 0.00231
Si2 -0.00020 -0.00061 0.00047
Si3 -0.00055 0.00012 -0.00105
Si4 -0.00205 -0.00285 0.00122
Si5 -0.00095 0.00024 0.00003
Si6 -0.00051 0.01393 0.00270
Si7 -0.00624 -0.00094 0.00267
Si8 -0.00024 -0.00053 0.00037
Si9 -0.00340 -0.00044 0.00127
Si10 0.00850 0.00317 0.02445
Cu1 -0.00045 0.00005 0.00052
Cu2 -0.00014 0.00011 0.00038
Cu3 0.00047 -0.00006 0.00127
Cu4 0.00113 0.00011 0.00128
Cu5 0.00048 0.00015 -0.00007
Cu6 -0.00029 -0.00021 -0.00012
Cu7 0.00127 -0.00008 -0.00098
Cu8 -0.00104 0.00023 -0.00211
Cu9 0.00181 -0.00131 0.00163
Cu10 -0.00042 -0.00026 -0.00012
Cu11 -0.00098 -0.00017 -0.00038
Cu12 0.00172 -0.00939 0.00339
Cu13 -0.00025 0.00043 -0.00041
Cu14 0.00129 0.00038 -0.00039
Cu15 -0.00036 0.00019 -0.00013
Cu16 0.00015 0.00015 -0.00013
Cu17 -0.00697 0.00831 -0.07072
Cu18 0.00123 0.00000 -0.00065
Cu19 -0.00003 0.00142 0.00205
Cu20 0.00860 0.00374 0.00783
Ga1 0.00052 0.00018 0.00120
Ga2 0.00035 0.00027 0.00087
Sb1 -0.00012 0.00107 0.00212
Sb2 -0.00018 -0.00063 -0.00116
Sb3 0.00024 0.00005 0.00004
Sb4 0.00089 0.00094 -0.00070
Sb5 0.00050 -0.00013 -0.00013
Sb6 -0.00017 0.00012 0.00045
Sb7 -0.01279 -0.00165 0.01782
Sb8 -0.00062 0.00034 -0.00067
Sb9 -0.00031 0.00016 -0.00011
Sb10 0.00071 -0.00074 0.00014
Sb11 -0.00168 -0.00164 0.00132
Sb12 -0.00014 0.00055 0.00072
La1 0.00006 -0.00010 0.00013
La2 0.00046 -0.00067 -0.00032
La3 -0.00027 -0.00072 0.00186
La4 0.00017 -0.00035 -0.00016

Cu17 moved by 0.00106 0.00039 -0.01496
Si1 -0.01102 0.01433 -0.00366
Si2 0.00007 0.00039 -0.00065
Si3 -0.00056 -0.00022 -0.00043
Si4 0.00084 0.00096 -0.00078
Si5 0.00200 0.00145 0.00028
Si6 -0.00043 -0.01391 -0.00330
Si7 0.00567 0.00312 -0.00402
Si8 -0.00025 -0.00056 0.00065
Si9 0.00231 -0.00124 -0.00077
Si10 -0.00889 -0.00302 -0.02538
Cu1 -0.00037 0.00006 0.00057
Cu2 0.00004 0.00018 -0.00015
Cu3 0.00015 -0.00024 0.00062
Cu4 0.00100 0.00007 0.00059
Cu5 0.00046 0.00014 -0.00033
Cu6 -0.00016 -0.00013 -0.00051
Cu7 0.00036 -0.00064 -0.00058
Cu8 0.00022 -0.00029 -0.00070
Cu9 -0.00162 0.00108 -0.00213
Cu10 -0.00014 -0.00073 -0.00052
Cu11 0.00000 0.00021 0.00142
Cu12 -0.00111 0.00998 -0.00636
Cu13 -0.00014 0.00037 0.00006
Cu14 -0.00024 -0.00003 0.00248
Cu15 -0.00015 0.00044 -0.00020
Cu16 0.00018 0.00005 0.00015
Cu17 0.00857 -0.00864 0.07022
Cu18 -0.00057 0.00046 0.00002
Cu19 -0.00046 -0.00184 -0.00191
Cu20 -0.00905 -0.00313 -0.00766
Ga1 0.00047 0.00055 0.00087
Ga2 0.00019 -0.00021 0.00091
Sb1 -0.00086 -0.00041 0.00107
Sb2 -0.00122 -0.00009 -0.00130
Sb3 0.00089 0.00028 0.00046
Sb4 0.00206 -0.00005 -0.00165
Sb5 -0.00023 -0.00126 -0.00117
Sb6 -0.00096 -0.00056 0.00163
Sb7 0.01124 0.00082 -0.01482
Sb8 -0.00052 -0.00053 -0.00174
Sb9 0.00018 0.00032 0.00063
Sb10 0.00014 0.00046 -0.00164
Sb11 0.00284 0.00260 -0.00290
Sb12 -0.00031 0.00104 0.00055
La1 0.00021 0.00091 0.00062
La2 0.00021 -0.00056 0.00035
La3 -0.00102 -0.00146 0.00089
La4 0.00002 -0.00050 0.00023

Cu18 moved by 0.01500 0.00001 0.00000
Si1 -0.00004 0.00214 -0.00170
Si2 0.01470 -0.01334 -0.00854
Si3 -0.00049 0.00001 -0.00093
Si4 -0.00078 0.00026 -0.00031
Si5 0.00131 0.00122 0.00047
Si6 -0.00279 -0.00261 0.00376
Si7 -0.00030 0.00265 -0.00123
Si8 -0.00035 -0.00062 0.00051
Si9 0.00312 0.00133 -0.00528
Si10 0.00174 0.00071 0.00048
Cu1 -0.00036 0.00001 0.00052
Cu2 0.00005 0.00019 0.00027
Cu3 0.00029 0.00017 0.00124
Cu4 0.00127 0.00026 0.00087
Cu5 0.00047 0.00016 -0.00023
Cu6 -0.00018 -0.00021 -0.00030
Cu7 0.00059 0.00511 -0.00063
Cu8 -0.00025 -0.00107 -0.00189
Cu9 0.00015 0.00025 -0.00042
Cu10 0.00301 -0.00987 0.00756
Cu11 -0.00035 0.00005 0.00049
Cu12 0.01982 0.00791 -0.01366
Cu13 -0.00017 0.00037 -0.00011
Cu14 0.00049 -0.00052 0.00267
Cu15 -0.00017 0.00029 -0.00016
Cu16 0.00021 0.00009 -0.00002
Cu17 0.01357 -0.00935 0.00110
Cu18 -0.06413 0.01528 0.01543
Cu19 0.00013 -0.00039 0.00086
Cu20 -0.00181 -0.00323 -0.00249
Ga1 0.00047 0.00029 0.00118
Ga2 0.00006 0.00008 0.00111
Sb1 0.00000 0.00217 0.00085
Sb2 -0.00085 -0.00023 -0.00130
Sb3 0.00085 0.00026 0.00025
Sb4 0.00163 0.00135 -0.00139
Sb5 0.00046 -0.00076 -0.00104
Sb6 -0.00038 0.00013 0.00062
Sb7 0.00896 0.00088 0.00107
Sb8 -0.00034 -0.00028 -0.00101
Sb9 0.00021 0.00024 0.00026
Sb10 0.00021 0.00032 -0.00094
Sb11 0.00039 -0.00003 -0.00099
Sb12 0.00020 0.00054 0.00017
La1 -0.00012 0.00045 0.00064
La2 0.00030 -0.00053 0.00010
La3 -0.00077 -0.00162 0.00207
La4 -0.00002 -0.00049 0.00003

Cu18 moved by -0.01500 -0.00001 0.00000
Si1 -0.00001 -0.00094 0.00022
Si2 -0.01430 0.01237 0.00788
Si3 -0.00062 -0.00011 -0.00055
Si4 -0.00043 -0.00215 0.00079
Si5 -0.00020 0.00044 -0.00018
Si6 0.00159 0.00282 -0.00462
Si7 -0.00061 -0.00074 -0.00015
Si8 -0.00015 -0.00046 0.00052
Si9 -0.00424 -0.00296 0.00572
Si10 -0.00121 -0.00025 0.00043
Cu1 -0.00045 0.00010 0.00059
Cu2 -0.00014 0.00010 -0.00003
Cu3 0.00034 -0.00047 0.00065
Cu4 0.00087 -0.00008 0.00099
Cu5 0.00048 0.00013 -0.00017
Cu6 -0.00027 -0.00014 -0.00032
Cu7 0.00110 -0.00592 -0.00094
Cu8 -0.00055 0.00114 -0.00085
Cu9 0.00005 -0.00053 -0.00003
Cu10 -0.00354 0.00866 -0.00800
Cu11 -0.00060 0.00001 0.00051
Cu12 -0.02035 -0.00738 0.01136
Cu13 -0.00022 0.00043 -0.00025
Cu14 0.00057 0.00087 -0.00067
Cu15 -0.00035 0.00034 -0.00018
Cu16 0.00012 0.00011 0.00004
Cu17 -0.01425 0.00886 -0.00220
Cu18 0.06592 -0.01395 -0.01654
Cu19 -0.00063 0.00001 -0.00068
Cu20 0.00093 0.00354 0.00228
Ga1 0.00051 0.00043 0.00091
Ga2 0.00048 -0.00002 0.00066
Sb1 -0.00099 -0.00151 0.00235
Sb2 -0.00055 -0.00050 -0.00114
Sb3 0.00028 0.00007 0.00025
Sb4 0.00133 -0.00044 -0.00095
Sb5 -0.00021 -0.00065 -0.00029
Sb6 -0.00075 -0.00056 0.00146
Sb7 -0.00910 -0.00123 0.00151
Sb8 -0.00080 0.00010 -0.00138
Sb9 -0.00034 0.00024 0.00027
Sb10 0.00063 -0.00058 -0.00059
Sb11 0.00085 0.00101 -0.00052
Sb12 -0.00063 0.00104 0.00110
La1 0.00038 0.00035 0.00008
La2 0.00037 -0.00069 -0.00006
La3 -0.00053 -0.00056 0.00070
La4 0.00021 -0.00036 0.00003

Cu18 moved by -0.00509 0.01411 0.00001
Si1 0.00023 0.00059 -0.00136
Si2 -0.01911 0.01879 0.00997
Si3 -0.00065 -0.00005 -0.00080
Si4 0.00044 -0.00303 0.00052
Si5 0.00225 0.00086 0.00110
Si6 -0.00133 0.00145 0.00023
Si7 0.00340 0.03007 -0.01178
Si8 -0.00009 -0.00046 0.00054
Si9 0.00094 -0.00570 -0.00031
Si10 -0.00132 -0.00001 -0.00041
Cu1 -0.00033 0.00013 0.00066
Cu2 -0.00006 0.00013 0.00013
Cu3 -0.00035 0.00016 0.00228
Cu4 0.00100 0.00012 0.00098
Cu5 0.00047 0.00016 -0.00013
Cu6 -0.00020 -0.00013 -0.00031
Cu7 0.00637 0.01423 0.00032
Cu8 -0.00159 0.00376 -0.00129
Cu9 0.00047 -0.00030 -0.00030
Cu10 -0.00910 0.01376 -0.01352
Cu11 -0.00058 0.00009 0.00042
Cu12 0.00016 -0.00172 -0.00212
Cu13 -0.00024 0.00053 -0.00022
Cu14 0.00082 0.00076 -0.00044
Cu15 -0.00026 0.00036 -0.00022
Cu16 0.00013 0.00009 0.00003
Cu17 -0.01413 0.00697 -0.00185
Cu18 0.03587 -0.09801 -0.00119
Cu19 -0.00065 -0.00007 0.00008
Cu20 -0.00471 0.01834 0.01528
Ga1 0.00052 0.00030 0.00111
Ga2 0.00024 0.00013 0.00089
Sb1 0.00085 -0.00018 0.00157
Sb2 -0.00064 -0.00053 -0.00142
Sb3 0.00046 0.00022 0.00014
Sb4 0.00163 0.00011 -0.00140
Sb5 -0.00017 -0.00083 -0.00025
Sb6 -0.00044 0.00000 0.00101
Sb7 -0.00028 -0.00124 0.00215
Sb8 -0.00061 -0.00003 -0.00105
Sb9 -0.00001 0.00033 0.00043
Sb10 0.00081 -0.00028 -0.00114
Sb11 0.00040 0.00092 -0.00071
Sb12 -0.00055 0.00091 0.00075
La1 0.00053 0.00056 0.00111
La2 0.00038 -0.00073 0.00002
La3 -0.00110 -0.00110 0.00056
La4 0.00014 -0.00043 -0.00009

Cu18 moved by 0.00509 -0.01411 -0.00001
Si1 -0.00030 0.00059 -0.00010
Si2 0.02034 -0.02031 -0.01112
Si3 -0.00046 -0.00005 -0.00067
Si4 -0.00161 0.00114 0.00004
Si5 -0.00118 0.00079 -0.00085
Si6 0.00032 -0.00113 -0.00084
Si7 -0.00401 -0.02611 0.00942
Si8 -0.00040 -0.00063 0.00049
Si9 -0.00203 0.00403 0.00093
Si10 0.00182 0.00048 0.00137
Cu1 -0.00048 -0.00001 0.00044
Cu2 -0.00003 0.00016 0.00011
Cu3 0.00097 -0.00046 -0.00043
Cu4 0.00113 0.00007 0.00087
Cu5 0.00047 0.00013 -0.00027
Cu6 -0.00025 -0.00022 -0.00032
Cu7 -0.00517 -0.01586 -0.00197
Cu8 0.00078 -0.00370 -0.00146
Cu9 -0.00027 0.00002 -0.00015
Cu10 0.00912 -0.01554 0.01374
Cu11 -0.00037 -0.00004 0.00057
Cu12 0.00057 0.00283 -0.00112
Cu13 -0.00015 0.00027 -0.00014
Cu14 0.00023 -0.00040 0.00239
Cu15 -0.00025 0.00027 -0.00012
Cu16 0.00019 0.00011 -0.00001
Cu17 0.01342 -0.00781 0.00077
Cu18 -0.03589 0.09807 0.00091
Cu19 0.00013 -0.00032 0.00010
Cu20 0.00358 -0.01691 -0.01449
Ga1 0.00047 0.00042 0.00099
Ga2 0.00030 -0.00007 0.00087
Sb1 -0.00187 0.00086 0.00163
Sb2 -0.00076 -0.00021 -0.00101
Sb3 0.00067 0.00011 0.00037
Sb4 0.00138 0.00079 -0.00088
Sb5 0.00043 -0.00057 -0.00107
Sb6 -0.00069 -0.00044 0.00107
Sb7 -0.00028 0.00067 -0.00003
Sb8 -0.00054 -0.00014 -0.00134
Sb9 -0.00012 0.00015 0.00010
Sb10 0.00004 0.00001 -0.00039
Sb11 0.00077 0.00004 -0.00085
Sb12 0.00011 0.00068 0.00052
La1 -0.00026 0.00025 -0.00040
La2 0.00029 -0.00050 0.00001
La3 -0.00019 -0.00107 0.00217
La4 0.00005 -0.00043 0.00015

Cu18 moved by -0.00106 -0.00039 0.01496
Si1 0.00002 0.00038 0.00004
Si2 -0.00981 0.01194 0.00352
Si3 -0.00040 0.00007 -0.00066
Si4 0.00031 0.00012 0.00004
Si5 0.00136 0.00105 0.00064
Si6 -0.00251 -0.00050 0.00230
Si7 -0.00130 -0.01474 0.00254
Si8 -0.00013 -0.00044 0.00008
Si9 -0.00511 -0.00289 0.02589
Si10 0.00183 0.00082 0.00104
Cu1 -0.00036 0.00022 0.00099
Cu2 -0.00036 -0.00004 0.00022
Cu3 -0.00086 0.00036 0.00240
Cu4 0.00115 0.00020 0.00097
Cu5 0.00049 0.00006 -0.00019
Cu6 -0.00032 -0.00026 -0.00034
Cu7 0.00153 0.00079 -0.00137
Cu8 -0.00096 -0.00010 -0.00175
Cu9 0.00000 -0.00030 0.00026
Cu10 0.00675 -0.01192 0.00517
Cu11 -0.00007 0.00007 0.00055
Cu12 -0.01386 -0.00466 0.00289
Cu13 -0.00038 0.00041 -0.00009
Cu14 0.00037 -0.00095 0.00243
Cu15 -0.00035 0.00035 -0.00001
Cu16 0.00003 0.00011 0.00007
Cu17 0.00110 -0.00123 -0.00082
Cu18 0.02007 0.00621 -0.06918
Cu19 0.00003 -0.00006 0.00186
Cu20 -0.00348 0.01452 0.00650
Ga1 0.00071 0.00031 0.00125
Ga2 0.00051 0.00021 0.00088
Sb1 -0.00128 -0.00059 0.00210
Sb2 -0.00036 -0.00048 -0.00161
Sb3 0.00042 0.00006 0.00007
Sb4 0.00257 0.00108 -0.00095
Sb5 -0.00071 -0.00037 0.00055
Sb6 -0.00107 -0.00104 0.00148
Sb7 0.00539 0.00241 0.00213
Sb8 0.00004 0.00041 -0.00096
Sb9 -0.00022 0.00023 0.00015
Sb10 -0.00009 -0.00103 -0.00011
Sb11 -0.00193 -0.00064 0.00367
Sb12 -0.00084 0.00108 0.00105
La1 0.00070 0.00139 0.00172
La2 0.00050 -0.00059 0.00004
La3 0.00060 -0.00163 0.00266
La4 0.00027 -0.00040 -0.00011

Cu18 moved by 0.00106 0.00039 -0.01496
Si1 -0.00007 0.00079 -0.00149
Si2 0.01002 -0.01257 -0.00373
Si3 -0.00070 -0.00017 -0.00081
Si4 -0.00150 -0.00204 0.00045
Si5 -0.00031 0.00060 -0.00035
Si6 0.00140 0.00081 -0.00296
Si7 0.00043 0.01730 -0.00396
Si8 -0.00036 -0.00063 0.00095
Si9 0.00482 0.00153 -0.02763
Si10 -0.00136 -0.00037 -0.00012
Cu1 -0.00045 -0.00009 0.00013
Cu2 0.00028 0.00033 0.00001
Cu3 0.00150 -0.00069 -0.00057
Cu4 0.00098 -0.00001 0.00089
Cu5 0.00045 0.00023 -0.00022
Cu6 -0.00012 -0.00009 -0.00028
Cu7 0.00013 -0.00140 -0.00017
Cu8 0.00016 0.00017 -0.00101
Cu9 0.00021 0.00002 -0.00071
Cu10 -0.00701 0.01050 -0.00570
Cu11 -0.00086 -0.00002 0.00043
Cu12 0.01390 0.00553 -0.00600
Cu13 -0.00001 0.00038 -0.00026
Cu14 0.00068 0.00134 -0.00049
Cu15 -0.00017 0.00028 -0.00033
Cu16 0.00029 0.00010 -0.00004
Cu17 -0.00083 -0.00009 -0.00015
Cu18 -0.02026 -0.00621 0.07004
Cu19 -0.00054 -0.00033 -0.00170
Cu20 0.00242 -0.01354 -0.00648
Ga1 0.00027 0.00042 0.00084
Ga2 0.00004 -0.00016 0.00088
Sb1 0.00030 0.00127 0.00108
Sb2 -0.00104 -0.00025 -0.00082
Sb3 0.00072 0.00027 0.00044
Sb4 0.00039 -0.00019 -0.00136
Sb5 0.00094 -0.00102 -0.00187
Sb6 -0.00007 0.00058 0.00061
Sb7 -0.00567 -0.00286 0.00016
Sb8 -0.00118 -0.00060 -0.00145
Sb9 0.00008 0.00026 0.00038
Sb10 0.00093 0.00073 -0.00139
Sb11 0.00306 0.00157 -0.00470
Sb12 0.00039 0.00051 0.00024
La1 -0.00043 -0.00060 -0.00102
La2 0.00017 -0.00064 -0.00001
La3 -0.00191 -0.00053 0.00008
La4 -0.00009 -0.00045 0.00017

Cu19 moved by 0.01500 0.00001 0.00000
Si1 -0.00068 0.00187 -0.00118
Si2 0.00194 -0.00015 0.00099
Si3 -0.00067 -0.00004 -0.00076
Si4 -0.00091 0.00022 -0.00066
Si5 0.00113 0.00258 -0.00046
Si6 0.00502 0.00331 -0.00885
Si7 0.00052 0.00182 -0.00026
Si8 -0.00008 -0.00060 0.00038
Si9 0.00956 0.00140 0.00863
Si10 0.01207 -0.01116 -0.00584
Cu1 -0.00240 -0.00111 -0.00012
Cu2 -0.00029 0.00021 0.00013
Cu3 0.01856 -0.01502 0.00268
Cu4 0.00109 0.00011 0.00086
Cu5 0.00068 0.00013 -0.00030
Cu6 -0.00018 -0.00007 -0.00025
Cu7 0.00089 -0.00107 0.00094
Cu8 -0.00038 0.00041 -0.00144
Cu9 0.00038 -0.00144 -0.00050
Cu10 -0.00028 -0.00045 -0.00045
Cu11 0.00248 -0.00794 0.00720
Cu12 0.00050 0.00044 -0.00203
Cu13 -0.00059 0.00001 0.00027
Cu14 -0.00023 0.00795 0.00084
Cu15 -0.00031 0.00043 -0.00002
Cu16 0.00010 -0.00011 0.00023
Cu17 -0.00003 -0.00014 -0.00028
Cu18 0.00075 -0.00008 0.00001
Cu19 -0.06862 0.01064 0.00060
Cu20 -0.00048 0.00016 -0.00008
Ga1 0.00075 -0.00023 0.00083
Ga2 -0.00066 0.00078 0.00139
Sb1 -0.00024 0.00019 0.00146
Sb2 -0.00060 0.00080 -0.00116
Sb3 0.00095 -0.00015 0.00096
Sb4 0.00127 0.00046 -0.00102
Sb5 0.01547 0.00423 0.00194
Sb6 -0.00053 -0.00015 0.00102
Sb7 0.00000 -0.00012 0.00050
Sb8 0.00240 0.00012 -0.00660
Sb9 0.00035 0.00065 0.00003
Sb10 0.00062 0.00152 -0.00139
Sb11 0.00040 0.00026 -0.00038
Sb12 -0.00013 0.00083 0.00052
La1 0.00012 0.00045 0.00057
La2 0.00066 -0.00028 0.00038
La3 -0.00065 -0.00110 0.00122
La4 0.00032 -0.00053 -0.00053

Cu19 moved by -0.01500 -0.00001 0.00000
Si1 0.00063 -0.00074 -0.00027
Si2 -0.00209 -0.00009 -0.00106
Si3 -0.00044 -0.00006 -0.00071
Si4 -0.00029 -0.00218 0.00114
Si5 -0.00003 -0.00077 0.00075
Si6 -0.00602 -0.00301 0.00845
Si7 -0.00144 0.00026 -0.00114
Si8 -0.00042 -0.00048 0.00066
Si9 -0.00960 -0.00253 -0.00748
Si10 -0.01221 0.01225 0.00729
Cu1 0.00154 0.00135 0.00131
Cu2 0.00022 0.00008 0.00011
Cu3 -0.01694 0.01374 -0.00071
Cu4 0.00104 0.00008 0.00099
Cu5 0.00027 0.00016 -0.00010
Cu6 -0.00027 -0.00028 -0.00038
Cu7 0.00077 0.00036 -0.00252
Cu8 -0.00040 -0.00034 -0.00131
Cu9 -0.00017 0.00115 0.00005
Cu10 -0.00030 -0.00053 -0.00018
Cu11 -0.00344 0.00819 -0.00639
Cu12 0.00005 0.00062 -0.00111
Cu13 0.00021 0.00080 -0.00068
Cu14 0.00119 -0.00756 0.00114
Cu15 -0.00021 0.00021 -0.00032
Cu16 0.00022 0.00032 -0.00021
Cu17 0.00022 -0.00110 -0.00072
Cu18 -0.00001 0.00047 -0.00060
Cu19 0.06782 -0.01120 -0.00099
Cu20 -0.00050 0.00026 -0.00003
Ga1 0.00024 0.00097 0.00126
Ga2 0.00121 -0.00071 0.00036
Sb1 -0.00076 0.00048 0.00171
Sb2 -0.00082 -0.00154 -0.00127
Sb3 0.00019 0.00049 -0.00046
Sb4 0.00170 0.00043 -0.00130
Sb5 -0.01599 -0.00602 -0.00389
Sb6 -0.00059 -0.00030 0.00107
Sb7 -0.00051 -0.00044 0.00160
Sb8 -0.00358 -0.00030 0.00411
Sb9 -0.00048 -0.00018 0.00050
Sb10 0.00019 -0.00176 -0.00016
Sb11 0.00076 0.00070 -0.00117
Sb12 -0.00032 0.00077 0.00075
La1 0.00014 0.00035 0.00013
La2 0.00001 -0.00094 -0.00035
La3 -0.00063 -0.00107 0.00151
La4 -0.00013 -0.00033 0.00061

Cu19 moved by -0.00509 0.01411 0.00001
Si1 0.00102 -0.00164 -0.00036
Si2 -0.00231 -0.00015 -0.00143
Si3 -0.00045 0.00003 -0.00065
Si4 -0.00003 -0.00203 -0.00014
Si5 0.00324 0.02187 -0.00675
Si6 0.00119 -0.00524 -0.00078
Si7 0.00177 0.00118 0.00053
Si8 -0.00035 -0.00065 0.00035
Si9 -0.00150 0.00115 0.00062
Si10 -0.01713 0.01675 0.00832
Cu1 -0.00180 0.01296 0.01126
Cu2 0.00029 0.00018 0.00028
Cu3 -0.01872 0.01170 -0.00089
Cu4 0.00112 0.00012 0.00098
Cu5 0.00050 0.00018 -0.00033
Cu6 -0.00024 -0.00012 -0.00018
Cu7 0.00139 0.00019 -0.00206
Cu8 -0.00013 -0.00019 -0.00141
Cu9 -0.00117 0.00413 -0.00025
Cu10 -0.00036 -0.00054 -0.00032
Cu11 -0.00828 0.01193 -0.01099
Cu12 0.00014 0.00076 -0.00146
Cu13 -0.00057 0.00052 -0.00035
Cu14 0.00830 0.02324 0.00313
Cu15 -0.00025 0.00024 -0.00005
Cu16 0.00012 0.00026 -0.00012
Cu17 -0.00058 -0.00051 0.00094
Cu18 0.00006 0.00035 -0.00029
Cu19 0.03324 -0.09354 -0.00032
Cu20 -0.00043 0.00039 -0.00002
Ga1 0.00011 -0.00037 0.00161
Ga2 0.00086 -0.00002 0.00028
Sb1 0.00009 0.00070 0.00100
Sb2 -0.00037 -0.00088 -0.00161
Sb3 0.00027 0.00053 0.00073
Sb4 0.00122 0.00036 -0.00122
Sb5 -0.00061 -0.00208 -0.00006
Sb6 -0.00051 -0.00012 0.00097
Sb7 -0.00089 -0.00044 0.00148
Sb8 -0.00050 -0.00047 -0.00072
Sb9 -0.00002 0.00049 -0.00014
Sb10 0.00196 -0.00091 -0.00135
Sb11 0.00077 0.00055 -0.00078
Sb12 -0.00028 0.00087 0.00069
La1 0.00006 0.00036 0.00045
La2 0.00022 -0.00092 -0.00006
La3 -0.00071 -0.00094 0.00135
La4 0.00028 -0.00022 0.00014

Cu19 moved by 0.00509 -0.01411 -0.00001
Si1 -0.00109 0.00279 -0.00118
Si2 0.00218 -0.00010 0.00129
Si3 -0.00066 -0.00013 -0.00083
Si4 -0.00115 0.00009 0.00063
Si5 -0.00244 -0.02168 0.00774
Si6 -0.00213 0.00563 0.00005
Si7 -0.00267 0.00091 -0.00190
Si8 -0.00016 -0.00043 0.00068
Si9 0.00042 -0.00277 -0.00012
Si10 0.01644 -0.01532 -0.00661
Cu1 0.00101 -0.01361 -0.01088
Cu2 -0.00037 0.00009 -0.00005
Cu3 0.02059 -0.01262 0.00290
Cu4 0.00100 0.00006 0.00088
Cu5 0.00045 0.00012 -0.00008
Cu6 -0.00020 -0.00022 -0.00044
Cu7 0.00027 -0.00091 0.00054
Cu8 -0.00065 0.00026 -0.00135
Cu9 0.00138 -0.00441 -0.00021
Cu10 -0.00021 -0.00044 -0.00030
Cu11 0.00685 -0.01128 0.01126
Cu12 0.00042 0.00030 -0.00168
Cu13 0.00017 0.00030 -0.00004
Cu14 -0.00666 -0.02159 -0.00101
Cu15 -0.00026 0.00039 -0.00029
Cu16 0.00021 -0.00005 0.00014
Cu17 0.00077 -0.00074 -0.00190
Cu18 0.00069 0.00004 -0.00031
Cu19 -0.03370 0.09313 0.00040
Cu20 -0.00054 0.00003 -0.00010
Ga1 0.00088 0.00108 0.00045
Ga2 -0.00031 0.00010 0.00146
Sb1 -0.00111 -0.00004 0.00217
Sb2 -0.00104 0.00016 -0.00087
Sb3 0.00087 -0.00020 -0.00021
Sb4 0.00175 0.00054 -0.00111
Sb5 0.00097 0.00068 -0.00124
Sb6 -0.00061 -0.00032 0.00112
Sb7 0.00038 -0.00014 0.00062
Sb8 -0.00071 0.00025 -0.00160
Sb9 -0.00011 -0.00001 0.00067
Sb10 -0.00113 0.00066 -0.00019
Sb11 0.00038 0.00040 -0.00077
Sb12 -0.00016 0.00073 0.00058
La1 0.00020 0.00044 0.00026
La2 0.00045 -0.00030 0.00008
La3 -0.00058 -0.00123 0.00138
La4 -0.00009 -0.00064 -0.00004

Cu19 moved by -0.00106 -0.00039 0.01496
Si1 0.00047 0.00148 -0.00045
Si2 0.00294 0.00097 0.00066
Si3 -0.00079 -0.00006 -0.00069
Si4 -0.00039 -0.00069 0.00101
Si5 -0.00058 -0.01181 0.00170
Si6 -0.00902 -0.00378 0.02801
Si7 0.00119 0.00136 -0.00004
Si8 -0.00007 -0.00053 0.00115
Si9 0.00294 0.00043 0.00664
Si10 -0.00834 0.00954 0.00145
Cu1 -0.00130 0.01126 0.00487
Cu2 -0.00033 0.00018 0.00051
Cu3 0.00097 -0.00118 -0.00015
Cu4 0.00105 0.00013 0.00090
Cu5 0.00059 0.00026 -0.00063
Cu6 -0.00025 -0.00014 -0.00003
Cu7 0.00073 -0.00192 0.00076
Cu8 -0.00051 -0.00002 -0.00112
Cu9 -0.00023 -0.00027 -0.00080
Cu10 0.00002 -0.00039 -0.00020
Cu11 0.00594 -0.00922 0.00511
Cu12 0.00099 0.00071 -0.00320
Cu13 0.00072 0.00052 -0.00083
Cu14 0.00099 0.00180 -0.00007
Cu15 -0.00016 0.00032 -0.00038
Cu16 0.00025 0.00008 -0.00035
Cu17 -0.00142 0.00052 0.00138
Cu18 0.00112 0.00048 0.00152
Cu19 0.00567 0.00168 -0.07678
Cu20 -0.00065 0.00017 0.00018
Ga1 0.00037 0.00179 0.00094
Ga2 0.00161 -0.00098 0.00059
Sb1 -0.00117 -0.00029 0.00196
Sb2 -0.00071 0.00040 -0.00087
Sb3 0.00029 0.00105 0.00162
Sb4 0.00160 0.00031 -0.00127
Sb5 0.00791 0.00279 0.00295
Sb6 -0.00054 -0.00045 0.00133
Sb7 -0.00172 -0.00018 0.00185
Sb8 -0.01040 -0.00437 0.01764
Sb9 -0.00054 -0.00087 0.00042
Sb10 -0.00038 -0.00121 0.00026
Sb11 0.00130 0.00078 -0.00070
Sb12 -0.00053 0.00084 0.00073
La1 0.00014 0.00036 0.00049
La2 0.00062 -0.00046 -0.00010
La3 -0.00066 -0.00102 0.00093
La4 0.00029 -0.00038 0.00111

Cu19 moved by 0.00106 0.00039 -0.01496
Si1 -0.00053 -0.00032 -0.00101
Si2 -0.00300 -0.00120 -0.00078
Si3 -0.00032 -0.00004 -0.00079
Si4 -0.00082 -0.00123 -0.00052
Si5 0.00162 0.01314 -0.00146
Si6 0.00707 0.00377 -0.02647
Si7 -0.00204 0.00074 -0.00136
Si8 -0.00044 -0.00055 -0.00011
Si9 -0.00376 -0.00199 -0.00610
Si10 0.00860 -0.00883 -0.00049
Cu1 0.00052 -0.01163 -0.00389
Cu2 0.00023 0.00010 -0.00027
Cu3 -0.00049 0.00100 0.00202
Cu4 0.00107 0.00006 0.00095
Cu5 0.00036 0.00004 0.00022
Cu6 -0.00019 -0.00021 -0.00059
Cu7 0.00094 0.00117 -0.00228
Cu8 -0.00028 0.00009 -0.00164
Cu9 0.00045 0.00000 0.00035
Cu10 -0.00061 -0.00059 -0.00041
Cu11 -0.00719 0.00966 -0.00424
Cu12 -0.00043 0.00034 0.00003
Cu13 -0.00113 0.00028 0.00043
Cu14 0.00005 -0.00163 0.00203
Cu15 -0.00035 0.00031 0.00003
Cu16 0.00007 0.00013 0.00037
Cu17 0.00159 -0.00174 -0.00232
Cu18 -0.00038 -0.00009 -0.00211
Cu19 -0.00506 -0.00165 0.07711
Cu20 -0.00034 0.00023 -0.00031
Ga1 0.00062 -0.00106 0.00112
Ga2 -0.00106 0.00102 0.00115
Sb1 0.00014 0.00097 0.00118
Sb2 -0.00070 -0.00113 -0.00157
Sb3 0.00086 -0.00072 -0.00112
Sb4 0.00137 0.00058 -0.00105
Sb5 -0.00798 -0.00433 -0.00449
Sb6 -0.00058 0.00000 0.00076
Sb7 0.00121 -0.00040 0.00026
Sb8 0.00986 0.00442 -0.02178
Sb9 0.00041 0.00136 0.00008
Sb10 0.00122 0.00094 -0.00180
Sb11 -0.00014 0.00018 -0.00082
Sb12 0.00009 0.00075 0.00054
La1 0.00011 0.00043 0.00022
La2 0.00005 -0.00076 0.00012
La3 -0.00062 -0.00115 0.00178
La4 -0.00010 -0.00048 -0.00096

Cu20 moved by 0.01500 0.00001 0.00000
Si1 0.00249 -0.00027 -0.00257
Si2 -0.00018 0.00073 -0.00025
Si3 -0.00069 -0.00005 -0.00081
Si4 -0.00018 -0.00097 0.00099
Si5 0.00088 0.00140 0.00064
Si6 -0.00008 0.00123 -0.00096
Si7 0.00143 0.00149 -0.00764
Si8 -0.00021 -0.00061 0.00078
Si9 -0.00034 -0.00082 -0.00004
Si10 0.00038 -0.00006 0.00006
Cu1 -0.00030 0.00007 0.00048
Cu2 -0.00001 0.00019 0.00020
Cu3 0.00035 -0.00004 0.00093
Cu4 0.00111 0.00022 0.00073
Cu5 0.00049 0.00024 -0.00029
Cu6 -0.00014 -0.00011 -0.00022
Cu7 0.00091 -0.00058 -0.00064
Cu8 0.00260 -0.00735 0.00510
Cu9 0.00010 -0.00022 0.00032
Cu10 -0.00019 -0.00149 0.00005
Cu11 -0.00051 -0.00008 0.00032
Cu12 0.00101 0.00006 -0.00273
Cu13 -0.00010 0.00035 -0.00022
Cu14 0.00064 0.00003 0.00076
Cu15 -0.00030 0.00027 -0.00027
Cu16 0.00018 0.00006 0.00007
Cu17 0.00993 0.00358 0.00885
Cu18 -0.00104 -0.00464 -0.00344
Cu19 -0.00024 -0.00013 -0.00007
Cu20 -0.05371 0.01848 -0.00328
Ga1 0.00055 0.00030 0.00102
Ga2 0.00012 -0.00003 0.00091
Sb1 0.00199 0.00632 0.00400
Sb2 -0.00083 -0.00036 -0.00121
Sb3 0.00053 0.00010 0.00019
Sb4 0.01198 -0.00990 -0.01122
Sb5 0.00067 -0.00033 -0.00056
Sb6 0.00034 -0.00011 0.00041
Sb7 0.01882 -0.00555 0.00476
Sb8 -0.00062 -0.00020 -0.00107
Sb9 -0.00013 0.00035 0.00038
Sb10 0.00056 -0.00016 -0.00096
Sb11 -0.00026 -0.00086 -0.00021
Sb12 0.00001 0.00072 0.00125
La1 0.00272 0.00043 0.00479
La2 0.00037 -0.00071 -0.00024
La3 -0.00124 -0.00072 0.00101
La4 0.00013 -0.00029 -0.00008

Cu20 moved by -0.01500 -0.00001 0.00000
Si1 -0.00252 0.00147 0.00110
Si2 0.00005 -0.00095 0.00007
Si3 -0.00041 -0.00006 -0.00066
Si4 -0.00105 -0.00096 -0.00051
Si5 0.00020 0.00029 -0.00034
Si6 -0.00088 -0.00086 0.00033
Si7 -0.00245 0.00054 0.00619
Si8 -0.00030 -0.00047 0.00026
Si9 -0.00076 -0.00085 0.00060
Si10 0.00012 0.00050 0.00093
Cu1 -0.00051 0.00004 0.00063
Cu2 -0.00007 0.00010 0.00004
Cu3 0.00028 -0.00026 0.00096
Cu4 0.00102 -0.00004 0.00112
Cu5 0.00045 0.00005 -0.00011
Cu6 -0.00030 -0.00024 -0.00041
Cu7 0.00071 -0.00010 -0.00094
Cu8 -0.00339 0.00762 -0.00802
Cu9 0.00011 -0.00006 -0.00077
Cu10 -0.00040 0.00050 -0.00069
Cu11 -0.00045 0.00013 0.00067
Cu12 -0.00047 0.00104 -0.00038
Cu13 -0.00029 0.00045 -0.00014
Cu14 0.00044 0.00034 0.00123
Cu15 -0.00022 0.00036 -0.00006
Cu16 0.00014 0.00014 -0.00005
Cu17 -0.01023 -0.00509 -0.01051
Cu18 0.00171 0.00512 0.00290
Cu19 -0.00027 -0.00026 0.00024
Cu20 0.05230 -0.01846 0.00334
Ga1 0.00043 0.00043 0.00108
Ga2 0.00043 0.00008 0.00086
Sb1 -0.00289 -0.00535 -0.00080
Sb2 -0.00057 -0.00038 -0.00122
Sb3 0.00060 0.00022 0.00031
Sb4 -0.00937 0.01143 0.00934
Sb5 -0.00041 -0.00109 -0.00076
Sb6 -0.00147 -0.00031 0.00167
Sb7 -0.01798 0.00427 -0.00251
Sb8 -0.00052 0.00003 -0.00132
Sb9 -0.00001 0.00013 0.00016
Sb10 0.00028 -0.00010 -0.00058
Sb11 0.00150 0.00189 -0.00141
Sb12 -0.00046 0.00087 0.00002
La1 -0.00246 0.00038 -0.00394
La2 0.00030 -0.00052 0.00026
La3 -0.00003 -0.00145 0.00171
La4 0.00006 -0.00057 0.00015

Cu20 moved by -0.00509 0.01411 0.00001
Si1 -0.00077 0.00106 -0.00103
Si2 0.00028 -0.00168 0.00018
Si3 -0.00096 0.00007 -0.00082
Si4 -0.00029 -0.00045 -0.00096
Si5 0.00038 0.00061 -0.00034
Si6 -0.00007 0.00100 0.00037
Si7 -0.00025 0.00131 -0.00056
Si8 -0.00016 -0.00050 0.00050
Si9 -0.00107 -0.00080 0.00148
Si10 0.00042 0.00050 0.00062
Cu1 -0.00047 0.00030 0.00048
Cu2 -0.00007 0.00021 0.00008
Cu3 0.00019 -0.00013 0.00094
Cu4 0.00122 0.00003 0.00129
Cu5 0.00051 0.00011 -0.00022
Cu6 -0.00021 -0.00016 -0.00032
Cu7 0.00085 -0.00070 -0.00056
Cu8 -0.01049 0.01465 -0.01545
Cu9 0.00009 -0.00013 -0.00034
Cu10 -0.00110 0.00197 0.00003
Cu11 -0.00052 0.00000 0.00050
Cu12 0.00027 0.00023 -0.00132
Cu13 -0.00020 0.00046 -0.00018
Cu14 0.00045 0.00048 0.00096
Cu15 -0.00029 0.00033 -0.00007
Cu16 0.00014 0.00011 0.00003
Cu17 0.00086 -0.00153 -0.00018
Cu18 -0.00230 0.01779 0.01375
Cu19 -0.00031 -0.00005 0.00011
Cu20 0.03499 -0.08515 -0.00317
Ga1 0.00040 0.00040 0.00114
Ga2 0.00029 0.00019 0.00084
Sb1 0.00915 0.01325 0.00409
Sb2 -0.00051 -0.00040 -0.00119
Sb3 0.00050 0.00021 0.00042
Sb4 -0.01731 0.01663 0.01461
Sb5 0.00025 -0.00093 -0.00082
Sb6 -0.00032 0.00069 0.00080
Sb7 -0.01542 0.00349 -0.00133
Sb8 -0.00083 -0.00002 -0.00131
Sb9 -0.00008 0.00023 0.00014
Sb10 0.00056 0.00000 -0.00049
Sb11 0.00272 0.01761 -0.01457
Sb12 -0.00050 0.00114 0.00059
La1 -0.00019 -0.00021 0.00020
La2 0.00039 -0.00066 0.00002
La3 -0.00034 -0.00112 0.00113
La4 0.00013 -0.00047 -0.00009

Cu20 moved by 0.00509 -0.01411 -0.00001
Si1 0.00073 0.00010 -0.00039
Si2 -0.00041 0.00145 -0.00039
Si3 -0.00015 -0.00018 -0.00066
Si4 -0.00094 -0.00143 0.00140
Si5 0.00070 0.00108 0.00064
Si6 -0.00090 -0.00065 -0.00097
Si7 -0.00066 0.00074 -0.00070
Si8 -0.00035 -0.00059 0.00053
Si9 -0.00001 -0.00090 -0.00096
Si10 0.00009 -0.00004 0.00037
Cu1 -0.00034 -0.00019 0.00063
Cu2 -0.00002 0.00008 0.00016
Cu3 0.00043 -0.00016 0.00093
Cu4 0.00091 0.00016 0.00056
Cu5 0.00043 0.00018 -0.00018
Cu6 -0.00023 -0.00019 -0.00030
Cu7 0.00076 -0.00002 -0.00102
Cu8 0.00911 -0.01378 0.01181
Cu9 0.00012 -0.00015 -0.00011
Cu10 0.00051 -0.00295 -0.00063
Cu11 -0.00044 0.00005 0.00050
Cu12 0.00026 0.00082 -0.00179
Cu13 -0.00019 0.00034 -0.00018
Cu14 0.00063 -0.00011 0.00103
Cu15 -0.00023 0.00030 -0.00026
Cu16 0.00018 0.00010 0.00000
Cu17 -0.00057 0.00032 -0.00072
Cu18 0.00318 -0.01847 -0.01530
Cu19 -0.00021 -0.00033 0.00006
Cu20 -0.03582 0.08536 0.00267
Ga1 0.00058 0.00033 0.00095
Ga2 0.00026 -0.00014 0.00092
Sb1 -0.00962 -0.01184 -0.00082
Sb2 -0.00090 -0.00034 -0.00125
Sb3 0.00063 0.00012 0.00008
Sb4 0.01925 -0.01477 -0.01598
Sb5 0.00001 -0.00049 -0.00050
Sb6 -0.00082 -0.00113 0.00129
Sb7 0.01576 -0.00432 0.00353
Sb8 -0.00032 -0.00016 -0.00108
Sb9 -0.00006 0.00025 0.00039
Sb10 0.00029 -0.00026 -0.00104
Sb11 -0.00156 -0.01768 0.01387
Sb12 0.00006 0.00045 0.00067
La1 0.00047 0.00102 0.00052
La2 0.00029 -0.00057 0.00001
La3 -0.00093 -0.00105 0.00160
La4 0.00006 -0.00039 0.00016

Cu20 moved by -0.00106 -0.00039 0.01496
Si1 -0.00002 -0.00023 0.00212
Si2 0.00026 -0.00004 -0.00010
Si3 -0.00068 0.00004 -0.00059
Si4 -0.00075 -0.00131 0.00106
Si5 0.00090 0.00092 0.00040
Si6 0.00000 0.00111 0.00002
Si7 -0.01265 -0.00364 0.03125
Si8 -0.00021 -0.00061 0.00050
Si9 -0.00100 -0.00077 0.00084
Si10 0.00046 0.00037 0.00022
Cu1 -0.00050 -0.00013 0.00094
Cu2 0.00005 0.00010 -0.00002
Cu3 0.00043 -0.00012 0.00088
Cu4 0.00087 0.00044 0.00113
Cu5 0.00043 0.00009 -0.00033
Cu6 -0.00022 -0.00017 -0.00005
Cu7 0.00062 -0.00068 -0.00079
Cu8 0.00751 -0.01121 0.00431
Cu9 0.00000 -0.00022 -0.00031
Cu10 0.00041 -0.00060 -0.00173
Cu11 -0.00075 0.00009 0.00075
Cu12 0.00038 0.00043 -0.00183
Cu13 -0.00028 0.00048 -0.00027
Cu14 0.00084 0.00033 -0.00003
Cu15 -0.00033 0.00028 -0.00007
Cu16 0.00021 0.00011 0.00014
Cu17 0.01194 0.00402 0.00735
Cu18 -0.00178 0.01470 0.00619
Cu19 -0.00028 -0.00017 0.00035
Cu20 -0.00029 -0.00305 -0.08349
Ga1 0.00054 0.00043 0.00104
Ga2 0.00030 -0.00003 0.00086
Sb1 0.00003 0.00073 0.00082
Sb2 -0.00067 -0.00054 -0.00103
Sb3 0.00056 0.00028 0.00034
Sb4 -0.00879 0.00779 0.00974
Sb5 -0.00037 -0.00077 -0.00072
Sb6 -0.00143 -0.00056 0.00326
Sb7 0.00124 0.00042 -0.00016
Sb8 -0.00035 0.00011 -0.00097
Sb9 -0.00004 0.00008 0.00032
Sb10 0.00089 -0.00007 -0.00164
Sb11 -0.00253 -0.00987 0.00882
Sb12 0.00052 0.00092 0.00082
La1 0.00430 0.00282 0.00878
La2 0.00008 -0.00047 -0.00050
La3 -0.00008 -0.00126 0.00190
La4 0.00020 -0.00057 -0.00055

Cu20 moved by 0.00106 0.00039 -0.01496
Si1 0.00002 0.00140 -0.00358
Si2 -0.00039 -0.00019 -0.00010
Si3 -0.00043 -0.00014 -0.00088
Si4 -0.00046 -0.00059 -0.00063
Si5 0.00016 0.00075 -0.00009
Si6 -0.00098 -0.00074 -0.00063
Si7 0.01240 0.00592 -0.03566
Si8 -0.00029 -0.00048 0.00052
Si9 -0.00008 -0.00090 -0.00033
Si10 0.00003 0.00009 0.00077
Cu1 -0.00032 0.00025 0.00017
Cu2 -0.00014 0.00018 0.00026
Cu3 0.00020 -0.00017 0.00100
Cu4 0.00125 -0.00022 0.00075
Cu5 0.00051 0.00020 -0.00007
Cu6 -0.00023 -0.00018 -0.00057
Cu7 0.00103 -0.00002 -0.00079
Cu8 -0.00861 0.01176 -0.00722
Cu9 0.00022 -0.00006 -0.00016
Cu10 -0.00097 -0.00038 0.00108
Cu11 -0.00020 -0.00004 0.00025
Cu12 0.00018 0.00062 -0.00129
Cu13 -0.00011 0.00032 -0.00009
Cu14 0.00026 0.00005 0.00203
Cu15 -0.00019 0.00036 -0.00025
Cu16 0.00012 0.00009 -0.00012
Cu17 -0.01225 -0.00546 -0.00867
Cu18 0.00263 -0.01490 -0.00694
Cu19 -0.00023 -0.00022 -0.00016
Cu20 -0.00027 0.00365 0.08616
Ga1 0.00044 0.00030 0.00104
Ga2 0.00025 0.00009 0.00090
Sb1 -0.00108 -0.00011 0.00231
Sb2 -0.00072 -0.00019 -0.00140
Sb3 0.00057 0.00005 0.00017
Sb4 0.01133 -0.00640 -0.01181
Sb5 0.00061 -0.00066 -0.00061
Sb6 0.00029 0.00014 -0.00118
Sb7 -0.00180 -0.00100 0.00223
Sb8 -0.00079 -0.00027 -0.00142
Sb9 -0.00010 0.00040 0.00021
Sb10 -0.00005 -0.00020 0.00009
Sb11 0.00369 0.01012 -0.01002
Sb12 -0.00098 0.00067 0.00046
La1 -0.00385 -0.00194 -0.00774
La2 0.00059 -0.00075 0.00053
La3 -0.00121 -0.00092 0.00085
La4 -0.00001 -0.00029 0.00063

Ga1 moved by 0.01500 0.00001 0.00000
Si1 0.00007 0.00079 -0.00020
Si2 0.00000 0.00014 -0.00041
Si3 -0.00059 -0.00007 0.00132
Si4 -0.00040 -0.00110 -0.00043
Si5 0.00122 0.00089 0.00051
Si6 -0.00021 -0.00021 -0.00001
Si7 -0.00044 0.00091 -0.00084
Si8 -0.00045 -0.00073 0.00051
Si9 -0.00052 -0.00078 0.00043
Si10 0.00063 0.00067 0.00004
Cu1 -0.00147 0.00158 0.00081
Cu2 0.02864 0.00953 -0.01045
Cu3 0.00034 -0.00030 0.00127
Cu4 0.00118 0.00005 0.00099
Cu5 -0.00054 -0.00031 -0.00008
Cu6 0.02521 0.00791 0.02986
Cu7 0.00059 -0.00037 -0.00076
Cu8 -0.00063 -0.00008 -0.00118
Cu9 -0.00081 0.00025 0.00112
Cu10 -0.00033 -0.00053 -0.00034
Cu11 -0.00317 -0.00059 0.00163
Cu12 0.00024 0.00057 -0.00145
Cu13 0.00088 0.00240 0.00078
Cu14 0.00065 -0.00010 0.00154
Cu15 -0.00042 0.00030 -0.00018
Cu16 -0.00091 0.00061 -0.00004
Cu17 0.00018 -0.00055 -0.00047
Cu18 0.00036 0.00022 -0.00008
Cu19 0.00000 -0.00052 -0.00005
Cu20 -0.00043 0.00013 0.00000
Ga1 -0.09275 -0.00458 -0.03405
Ga2 0.00122 -0.00305 -0.00011
Sb1 -0.00022 0.00022 0.00152
Sb2 0.01722 -0.01675 0.01527
Sb3 0.01891 0.00255 0.00077
Sb4 0.00150 0.00042 -0.00131
Sb5 0.00386 -0.00269 -0.00227
Sb6 -0.00100 0.00011 0.00099
Sb7 -0.00025 -0.00003 0.00123
Sb8 -0.00270 0.00164 0.00172
Sb9 0.00078 0.00475 0.00231
Sb10 0.00248 0.00334 -0.00283
Sb11 0.00059 0.00048 -0.00077
Sb12 0.00009 0.00043 0.00062
La1 0.00033 0.00039 0.00007
La2 0.00202 -0.00702 -0.00813
La3 -0.00064 -0.00100 0.00130
La4 -0.00029 0.00008 -0.00013

Ga1 moved by -0.01500 -0.00001 0.00000
Si1 -0.00009 0.00038 -0.00124
Si2 -0.00014 -0.00037 0.00024
Si3 -0.00048 -0.00002 -0.00282
Si4 -0.00082 -0.00083 0.00091
Si5 -0.00015 0.00079 -0.00020
Si6 -0.00074 0.00058 -0.00061
Si7 -0.00046 0.00115 -0.00057
Si8 -0.00004 -0.00035 0.00053
Si9 -0.00058 -0.00088 0.00012
Si10 -0.00011 -0.00021 0.00095
Cu1 0.00073 -0.00145 0.00026
Cu2 -0.03044 -0.01003 0.01152
Cu3 0.00028 0.00000 0.00062
Cu4 0.00095 0.00013 0.00087
Cu5 0.00147 0.00060 -0.00034
Cu6 -0.02641 -0.00874 -0.03200
Cu7 0.00104 -0.00036 -0.00081
Cu8 -0.00015 0.00015 -0.00157
Cu9 0.00103 -0.00052 -0.00156
Cu10 -0.00024 -0.00045 -0.00029
Cu11 0.00224 0.00065 -0.00061
Cu12 0.00033 0.00049 -0.00168
Cu13 -0.00127 -0.00156 -0.00112
Cu14 0.00043 0.00047 0.00043
Cu15 -0.00009 0.00032 -0.00017
Cu16 0.00125 -0.00038 0.00005
Cu17 -0.00001 -0.00070 -0.00053
Cu18 0.00040 0.00018 -0.00052
Cu19 -0.00052 0.00012 0.00019
Cu20 -0.00055 0.00028 -0.00011
Ga1 0.09521 0.00739 0.03660
Ga2 -0.00067 0.00311 0.00191
Sb1 -0.00077 0.00044 0.00166
Sb2 -0.01834 0.01521 -0.01699
Sb3 -0.01702 -0.00186 -0.00058
Sb4 0.00148 0.00049 -0.00103
Sb5 -0.00353 0.00133 0.00101
Sb6 -0.00013 -0.00054 0.00108
Sb7 -0.00025 -0.00053 0.00088
Sb8 0.00143 -0.00207 -0.00424
Sb9 -0.00089 -0.00430 -0.00181
Sb10 -0.00167 -0.00362 0.00131
Sb11 0.00057 0.00049 -0.00078
Sb12 -0.00053 0.00116 0.00064
La1 -0.00007 0.00041 0.00065
La2 -0.00141 0.00567 0.00803
La3 -0.00065 -0.00117 0.00143
La4 0.00042 -0.00103 0.00028

Ga1 moved by -0.00509 0.01411 0.00001
Si1 0.00008 0.00105 -0.00089
Si2 -0.00018 -0.00037 0.00012
Si3 -0.00074 -0.00011 -0.00073
Si4 -0.00063 -0.00064 0.00073
Si5 0.00018 0.00166 0.00040
Si6 -0.00079 0.00019 -0.00017
Si7 -0.00034 0.00115 -0.00107
Si8 -0.00014 -0.00019 0.00045
Si9 -0.00071 -0.00081 -0.00027
Si10 0.00067 -0.00038 0.00025
Cu1 0.00078 -0.00491 0.00092
Cu2 0.00020 -0.00242 0.00004
Cu3 0.00028 -0.00017 0.00089
Cu4 0.00107 0.00007 0.00082
Cu5 0.00012 0.00015 -0.00016
Cu6 -0.00034 -0.00057 -0.00093
Cu7 0.00102 -0.00048 -0.00053
Cu8 -0.00024 0.00021 -0.00117
Cu9 0.00097 -0.00012 -0.00151
Cu10 -0.00036 -0.00036 -0.00033
Cu11 0.00033 -0.00099 0.00050
Cu12 0.00024 0.00056 -0.00165
Cu13 -0.00004 0.00063 0.00008
Cu14 0.00011 0.00122 0.00100
Cu15 0.00020 0.00055 -0.00012
Cu16 0.00018 -0.00040 0.00055
Cu17 -0.00005 -0.00074 -0.00069
Cu18 0.00032 0.00010 -0.00043
Cu19 -0.00092 -0.00101 0.00142
Cu20 -0.00057 0.00025 -0.00002
Ga1 0.02569 -0.07013 0.00273
Ga2 -0.00250 0.00873 0.00111
Sb1 -0.00052 0.00051 0.00180
Sb2 -0.02370 0.01792 -0.01877
Sb3 -0.00114 -0.00035 -0.00044
Sb4 0.00152 0.00028 -0.00134
Sb5 0.00029 -0.00146 0.00061
Sb6 -0.00017 -0.00077 0.00111
Sb7 -0.00017 -0.00031 0.00099
Sb8 0.00456 0.03130 0.01590
Sb9 0.00187 0.00100 0.00069
Sb10 -0.00058 0.00299 -0.00192
Sb11 0.00059 0.00051 -0.00068
Sb12 -0.00060 0.00144 0.00051
La1 -0.00002 0.00035 0.00049
La2 -0.00636 0.00522 0.01111
La3 -0.00051 -0.00104 0.00120
La4 0.00107 0.01069 -0.01257

Ga1 moved by 0.00509 -0.01411 -0.00001
Si1 -0.00010 0.00011 -0.00055
Si2 0.00005 0.00014 -0.00029
Si3 -0.00035 0.00001 -0.00070
Si4 -0.00060 -0.00128 -0.00026
Si5 0.00091 0.00002 -0.00013
Si6 -0.00016 0.00019 -0.00045
Si7 -0.00055 0.00091 -0.00034
Si8 -0.00036 -0.00089 0.00058
Si9 -0.00039 -0.00087 0.00081
Si10 -0.00014 0.00084 0.00074
Cu1 -0.00154 0.00505 -0.00001
Cu2 0.00003 0.00281 0.00012
Cu3 0.00035 -0.00013 0.00098
Cu4 0.00106 0.00012 0.00104
Cu5 0.00082 0.00015 -0.00026
Cu6 0.00022 0.00032 0.00064
Cu7 0.00060 -0.00025 -0.00104
Cu8 -0.00055 -0.00014 -0.00158
Cu9 -0.00076 -0.00018 0.00109
Cu10 -0.00021 -0.00062 -0.00031
Cu11 -0.00122 0.00104 0.00048
Cu12 0.00033 0.00050 -0.00149
Cu13 -0.00037 0.00017 -0.00043
Cu14 0.00097 -0.00085 0.00097
Cu15 -0.00071 0.00008 -0.00022
Cu16 0.00016 0.00061 -0.00053
Cu17 0.00023 -0.00051 -0.00030
Cu18 0.00043 0.00028 -0.00017
Cu19 0.00039 0.00064 -0.00122
Cu20 -0.00041 0.00017 -0.00010
Ga1 -0.02686 0.07002 -0.00248
Ga2 0.00299 -0.00869 0.00068
Sb1 -0.00048 0.00015 0.00138
Sb2 0.02341 -0.01955 0.01761
Sb3 0.00218 0.00065 0.00096
Sb4 0.00145 0.00061 -0.00097
Sb5 -0.00006 0.00005 -0.00191
Sb6 -0.00096 0.00033 0.00097
Sb7 -0.00033 -0.00025 0.00112
Sb8 -0.00546 -0.03004 -0.01708
Sb9 -0.00199 -0.00051 -0.00015
Sb10 0.00135 -0.00329 0.00039
Sb11 0.00057 0.00045 -0.00087
Sb12 0.00016 0.00015 0.00076
La1 0.00026 0.00045 0.00021
La2 0.00723 -0.00655 -0.01144
La3 -0.00078 -0.00114 0.00153
La4 -0.00082 -0.01131 0.01223

Ga1 moved by -0.00106 -0.00039 0.01496
Si1 0.00012 -0.00012 -0.00077
Si2 -0.00004 -0.00026 -0.00021
Si3 0.00071 0.00027 0.00530
Si4 -0.00106 -0.00114 0.00065
Si5 0.00057 0.00093 0.00090
Si6 -0.00051 0.00092 -0.00058
Si7 -0.00041 0.00120 -0.00041
Si8 0.00004 -0.00036 0.00116
Si9 -0.00090 -0.00089 0.00024
Si10 0.00078 0.00038 0.00128
Cu1 -0.00551 -0.00144 0.02284
Cu2 -0.01020 -0.00334 0.00193
Cu3 0.00072 0.00010 0.00173
Cu4 0.00110 0.00001 0.00119
Cu5 0.00063 0.00047 -0.00034
Cu6 0.02777 0.00982 0.02855
Cu7 0.00084 -0.00032 -0.00077
Cu8 -0.00019 0.00013 -0.00134
Cu9 0.00071 -0.00061 -0.00056
Cu10 -0.00018 -0.00055 -0.00026
Cu11 -0.00092 0.00007 0.00062
Cu12 0.00028 0.00045 -0.00170
Cu13 -0.00033 0.00024 -0.00042
Cu14 0.00078 0.00009 0.00206
Cu15 -0.00020 0.00003 -0.00002
Cu16 0.00066 0.00004 0.00033
Cu17 0.00005 -0.00068 -0.00033
Cu18 0.00051 0.00031 -0.00009
Cu19 -0.00048 0.00041 -0.00001
Cu20 -0.00052 0.00031 -0.00006
Ga1 -0.02737 -0.00690 -0.11808
Ga2 -0.00079 -0.00043 -0.00095
Sb1 -0.00055 0.00041 0.00172
Sb2 0.02168 -0.01930 0.01473
Sb3 -0.00154 -0.00121 -0.00063
Sb4 0.00170 0.00045 -0.00069
Sb5 -0.00346 0.00114 0.00075
Sb6 -0.00014 -0.00014 0.00055
Sb7 -0.00020 -0.00029 0.00094
Sb8 0.00419 0.02749 0.01385
Sb9 0.00051 0.00111 -0.00131
Sb10 0.00016 -0.00380 0.00146
Sb11 0.00048 0.00045 -0.00075
Sb12 -0.00040 0.00080 0.00061
La1 0.00010 0.00054 -0.00001
La2 -0.00732 0.00931 0.01222
La3 -0.00054 -0.00117 0.00123
La4 -0.00132 -0.01487 0.01349

Ga1 moved by 0.00106 0.00039 -0.01496
Si1 -0.00014 0.00127 -0.00066
Si2 -0.00009 0.00004 0.00005
Si3 -0.00181 -0.00035 -0.00681
Si4 -0.00017 -0.00078 -0.00017
Si5 0.00051 0.00077 -0.00055
Si6 -0.00046 -0.00053 -0.00003
Si7 -0.00048 0.00086 -0.00100
Si8 -0.00056 -0.00073 -0.00014
Si9 -0.00020 -0.00080 0.00030
Si10 -0.00026 0.00007 -0.00027
Cu1 0.00438 0.00147 -0.02001
Cu2 0.00995 0.00358 -0.00180
Cu3 -0.00008 -0.00039 0.00019
Cu4 0.00103 0.00018 0.00067
Cu5 0.00032 -0.00017 -0.00008
Cu6 -0.02974 -0.01068 -0.03023
Cu7 0.00078 -0.00041 -0.00080
Cu8 -0.00060 -0.00006 -0.00141
Cu9 -0.00048 0.00031 0.00015
Cu10 -0.00039 -0.00043 -0.00037
Cu11 0.00000 -0.00001 0.00039
Cu12 0.00029 0.00061 -0.00143
Cu13 -0.00007 0.00056 0.00006
Cu14 0.00029 0.00028 -0.00008
Cu15 -0.00032 0.00060 -0.00033
Cu16 -0.00035 0.00015 -0.00031
Cu17 0.00013 -0.00058 -0.00065
Cu18 0.00024 0.00008 -0.00050
Cu19 -0.00005 -0.00077 0.00022
Cu20 -0.00046 0.00011 -0.00006
Ga1 0.02947 0.00802 0.11993
Ga2 0.00132 0.00047 0.00274
Sb1 -0.00044 0.00027 0.00145
Sb2 -0.02254 0.01801 -0.01699
Sb3 0.00273 0.00156 0.00110
Sb4 0.00128 0.00044 -0.00164
Sb5 0.00369 -0.00251 -0.00204
Sb6 -0.00098 -0.00030 0.00152
Sb7 -0.00030 -0.00027 0.00118
Sb8 -0.00528 -0.02698 -0.01614
Sb9 -0.00058 -0.00059 0.00185
Sb10 0.00065 0.00348 -0.00300
Sb11 0.00067 0.00051 -0.00080
Sb12 -0.00003 0.00080 0.00067
La1 0.00016 0.00026 0.00071
La2 0.00825 -0.01093 -0.01257
La3 -0.00075 -0.00100 0.00150
La4 0.00148 0.01452 -0.01379

Ga2 moved by 0.01500 0.00001 0.00000
Si1 0.00020 0.00018 -0.00047
Si2 -0.00003 -0.00032 -0.00028
Si3 -0.00055 -0.00023 -0.00076
Si4 -0.00066 -0.00077 0.00051
Si5 0.00084 0.00124 -0.00027
Si6 -0.00037 0.00053 0.00021
Si7 -0.00031 0.00124 -0.00109
Si8 -0.00014 -0.00040 0.00208
Si9 -0.00034 -0.00106 -0.00035
Si10 0.00106 0.00016 0.00086
Cu1 -0.00317 -0.00071 0.00177
Cu2 0.00119 0.00201 0.00108
Cu3 0.00038 -0.00034 0.00142
Cu4 0.00112 0.00017 0.00090
Cu5 0.00029 0.00014 -0.00020
Cu6 -0.00131 0.00019 -0.00023
Cu7 0.00088 -0.00027 -0.00079
Cu8 -0.00039 0.00008 -0.00119
Cu9 0.00042 -0.00055 -0.00024
Cu10 -0.00021 -0.00050 -0.00029
Cu11 -0.00170 0.00148 0.00106
Cu12 0.00038 0.00056 -0.00161
Cu13 0.02866 0.01044 -0.01117
Cu14 0.00052 0.00004 0.00126
Cu15 -0.00126 -0.00009 0.00002
Cu16 0.02316 0.00809 0.02879
Cu17 -0.00005 -0.00068 -0.00043
Cu18 0.00016 0.00009 -0.00008
Cu19 -0.00119 0.00010 0.00137
Cu20 -0.00064 0.00017 -0.00005
Ga1 0.00144 -0.00221 0.00000
Ga2 -0.09062 -0.00678 -0.03017
Sb1 -0.00056 0.00048 0.00185
Sb2 -0.00270 0.00240 0.00218
Sb3 0.00143 0.00442 0.00216
Sb4 0.00140 0.00048 -0.00110
Sb5 0.00218 0.00257 -0.00239
Sb6 -0.00029 -0.00048 0.00096
Sb7 0.00005 -0.00041 0.00107
Sb8 0.01665 -0.01548 0.01341
Sb9 0.01826 0.00265 0.00092
Sb10 0.00421 -0.00221 -0.00267
Sb11 0.00064 0.00046 -0.00110
Sb12 -0.00061 0.00091 0.00078
La1 0.00022 0.00047 0.00029
La2 0.00003 0.00004 -0.00052
La3 -0.00055 -0.00095 0.00127
La4 0.00189 -0.00735 -0.00876

Ga2 moved by -0.01500 -0.00001 0.00000
Si1 -0.00022 0.00098 -0.00096
Si2 -0.00011 0.00009 0.00011
Si3 -0.00056 0.00014 -0.00071
Si4 -0.00056 -0.00116 -0.00004
Si5 0.00024 0.00046 0.00057
Si6 -0.00058 -0.00016 -0.00084
Si7 -0.00058 0.00082 -0.00032
Si8 -0.00034 -0.00068 -0.00109
Si9 -0.00076 -0.00060 0.00091
Si10 -0.00055 0.00029 0.00013
Cu1 0.00238 0.00084 -0.00063
Cu2 -0.00127 -0.00168 -0.00082
Cu3 0.00025 0.00004 0.00045
Cu4 0.00101 0.00001 0.00097
Cu5 0.00065 0.00013 -0.00022
Cu6 0.00087 -0.00051 -0.00041
Cu7 0.00074 -0.00046 -0.00077
Cu8 -0.00040 0.00000 -0.00157
Cu9 -0.00022 0.00026 -0.00024
Cu10 -0.00036 -0.00049 -0.00034
Cu11 0.00081 -0.00141 -0.00010
Cu12 0.00019 0.00050 -0.00153
Cu13 -0.03076 -0.01049 0.01166
Cu14 0.00055 0.00032 0.00073
Cu15 0.00072 0.00073 -0.00037
Cu16 -0.02347 -0.00835 -0.03016
Cu17 0.00023 -0.00057 -0.00057
Cu18 0.00059 0.00030 -0.00052
Cu19 0.00068 -0.00048 -0.00119
Cu20 -0.00034 0.00024 -0.00007
Ga1 -0.00045 0.00293 0.00212
Ga2 0.09254 0.00895 0.03228
Sb1 -0.00043 0.00020 0.00133
Sb2 0.00116 -0.00339 -0.00475
Sb3 -0.00027 -0.00412 -0.00168
Sb4 0.00157 0.00041 -0.00123
Sb5 -0.00194 -0.00400 0.00109
Sb6 -0.00084 0.00004 0.00112
Sb7 -0.00055 -0.00015 0.00104
Sb8 -0.01753 0.01453 -0.01513
Sb9 -0.01764 -0.00183 -0.00069
Sb10 -0.00330 0.00201 0.00120
Sb11 0.00053 0.00050 -0.00046
Sb12 0.00017 0.00068 0.00049
La1 0.00004 0.00033 0.00041
La2 0.00060 -0.00135 0.00063
La3 -0.00074 -0.00122 0.00147
La4 -0.00177 0.00635 0.00869

Ga2 moved by -0.00509 0.01411 0.00001
Si1 -0.00023 0.00057 -0.00052
Si2 0.00003 0.00015 -0.00033
Si3 -0.00053 0.00046 -0.00079
Si4 -0.00072 -0.00101 -0.00033
Si5 0.00093 0.00014 -0.00010
Si6 -0.00036 0.00081 -0.00048
Si7 -0.00058 0.00074 -0.00047
Si8 -0.00043 -0.00059 0.00073
Si9 -0.00058 -0.00045 0.00089
Si10 -0.00014 0.00085 0.00085
Cu1 0.00071 -0.00085 0.00028
Cu2 0.00004 0.00043 0.00036
Cu3 -0.00011 0.00099 0.00120
Cu4 0.00106 0.00011 0.00101
Cu5 0.00085 0.00029 -0.00024
Cu6 -0.00020 -0.00064 -0.00001
Cu7 0.00070 -0.00049 -0.00100
Cu8 -0.00049 -0.00014 -0.00157
Cu9 -0.00054 -0.00079 0.00104
Cu10 -0.00035 -0.00043 -0.00032
Cu11 0.00074 -0.00471 0.00015
Cu12 0.00036 0.00040 -0.00153
Cu13 0.00136 -0.00199 -0.00060
Cu14 0.00057 0.00023 0.00087
Cu15 -0.00075 0.00030 -0.00029
Cu16 0.00088 0.00017 0.00010
Cu17 0.00023 -0.00080 -0.00030
Cu18 0.00049 0.00035 -0.00019
Cu19 0.00076 -0.00010 -0.00122
Cu20 -0.00048 0.00037 -0.00012
Ga1 -0.00275 0.00889 0.00099
Ga2 0.02287 -0.06946 -0.00262
Sb1 -0.00050 0.00026 0.00141
Sb2 0.00544 0.02999 0.01698
Sb3 0.00223 0.00102 0.00076
Sb4 0.00154 0.00044 -0.00099
Sb5 -0.00088 0.00225 -0.00203
Sb6 -0.00075 0.00039 0.00109
Sb7 -0.00029 -0.00003 0.00095
Sb8 -0.02260 0.01788 -0.01624
Sb9 -0.00219 -0.00077 -0.00008
Sb10 0.00055 -0.00084 0.00047
Sb11 0.00052 0.00041 -0.00083
Sb12 0.00002 0.00025 0.00070
La1 0.00007 0.00039 0.00019
La2 0.00151 0.00967 -0.01158
La3 -0.00063 -0.00132 0.00167
La4 -0.00740 0.00623 0.01212

Ga2 moved by 0.00509 -0.01411 -0.00001
Si1 0.00021 0.00061 -0.00092
Si2 -0.00016 -0.00037 0.00016
Si3 -0.00058 -0.00056 -0.00068
Si4 -0.00051 -0.00093 0.00079
Si5 0.00017 0.00155 0.00041
Si6 -0.00059 -0.00045 -0.00015
Si7 -0.00032 0.00131 -0.00094
Si8 -0.00005 -0.00049 0.00035
Si9 -0.00053 -0.00120 -0.00034
Si10 0.00066 -0.00039 0.00011
Cu1 -0.00147 0.00097 0.00082
Cu2 -0.00015 -0.00014 -0.00011
Cu3 0.00074 -0.00128 0.00067
Cu4 0.00107 0.00007 0.00085
Cu5 0.00009 -0.00001 -0.00016
Cu6 -0.00024 0.00030 -0.00062
Cu7 0.00092 -0.00023 -0.00056
Cu8 -0.00030 0.00021 -0.00119
Cu9 0.00073 0.00053 -0.00146
Cu10 -0.00022 -0.00055 -0.00032
Cu11 -0.00165 0.00481 0.00065
Cu12 0.00021 0.00067 -0.00160
Cu13 -0.00143 0.00290 0.00014
Cu14 0.00052 0.00013 0.00111
Cu15 0.00023 0.00034 -0.00006
Cu16 -0.00028 0.00015 0.00024
Cu17 -0.00005 -0.00045 -0.00070
Cu18 0.00026 0.00004 -0.00041
Cu19 -0.00127 -0.00030 0.00142
Cu20 -0.00049 0.00005 0.00000
Ga1 0.00369 -0.00819 0.00113
Ga2 -0.02452 0.06883 0.00263
Sb1 -0.00050 0.00041 0.00177
Sb2 -0.00655 -0.02941 -0.01819
Sb3 -0.00106 -0.00067 -0.00025
Sb4 0.00143 0.00045 -0.00133
Sb5 0.00108 -0.00369 0.00071
Sb6 -0.00038 -0.00083 0.00099
Sb7 -0.00022 -0.00054 0.00116
Sb8 0.02255 -0.01898 0.01504
Sb9 0.00195 0.00122 0.00062
Sb10 0.00026 0.00060 -0.00196
Sb11 0.00064 0.00055 -0.00072
Sb12 -0.00046 0.00134 0.00057
La1 0.00018 0.00040 0.00051
La2 -0.00078 -0.01070 0.01124
La3 -0.00066 -0.00085 0.00106
La4 0.00781 -0.00722 -0.01246

Ga2 moved by -0.00106 -0.00039 0.01496
Si1 -0.00020 0.00141 -0.00100
Si2 -0.00023 0.00003 0.00018
Si3 -0.00020 -0.00002 -0.00033
Si4 -0.00091 -0.00105 0.00007
Si5 0.00124 0.00077 0.00087
Si6 -0.00029 -0.00053 -0.00042
Si7 -0.00031 0.00096 -0.00068
Si8 0.00072 -0.00020 0.00690
Si9 -0.00103 -0.00106 0.00062
Si10 0.00021 0.00053 0.00119
Cu1 -0.00082 0.00024 0.00070
Cu2 -0.00011 0.00005 -0.00006
Cu3 0.00061 -0.00007 0.00199
Cu4 0.00090 0.00014 0.00096
Cu5 0.00033 0.00002 -0.00003
Cu6 0.00046 -0.00035 -0.00006
Cu7 0.00078 -0.00037 -0.00061
Cu8 -0.00026 0.00015 -0.00110
Cu9 -0.00009 0.00044 -0.00044
Cu10 -0.00027 -0.00046 -0.00037
Cu11 -0.00510 -0.00224 0.02215
Cu12 0.00025 0.00059 -0.00166
Cu13 -0.01087 -0.00340 0.00171
Cu14 0.00086 0.00038 0.00180
Cu15 0.00008 0.00057 -0.00011
Cu16 0.02676 0.01040 0.02861
Cu17 0.00022 -0.00059 -0.00052
Cu18 0.00062 0.00029 -0.00030
Cu19 0.00031 -0.00067 -0.00021
Cu20 -0.00045 0.00017 -0.00008
Ga1 -0.00051 0.00019 -0.00078
Ga2 -0.02364 -0.01119 -0.11722
Sb1 -0.00041 0.00030 0.00144
Sb2 0.00484 0.02793 0.01516
Sb3 0.00075 0.00113 -0.00122
Sb4 0.00154 0.00058 -0.00130
Sb5 -0.00054 -0.00427 0.00155
Sb6 -0.00076 -0.00028 0.00102
Sb7 -0.00021 -0.00021 0.00123
Sb8 0.02050 -0.01811 0.01339
Sb9 -0.00190 -0.00126 -0.00072
Sb10 -0.00326 0.00200 0.00070
Sb11 0.00052 0.00045 -0.00022
Sb12 0.00027 0.00109 0.00013
La1 0.00012 0.00056 0.00020
La2 -0.00152 -0.01447 0.01313
La3 -0.00051 -0.00120 0.00088
La4 -0.00846 0.01064 0.01286

Ga2 moved by 0.00106 0.00039 -0.01496
Si1 0.00016 -0.00022 -0.00043
Si2 0.00009 -0.00026 -0.00035
Si3 -0.00092 -0.00008 -0.00115
Si4 -0.00032 -0.00090 0.00039
Si5 -0.00015 0.00091 -0.00055
Si6 -0.00066 0.00089 -0.00020
Si7 -0.00057 0.00110 -0.00073
Si8 -0.00120 -0.00088 -0.00589
Si9 -0.00008 -0.00059 -0.00006
Si10 0.00031 -0.00007 -0.00015
Cu1 0.00004 -0.00012 0.00042
Cu2 0.00002 0.00023 0.00030
Cu3 0.00001 -0.00023 -0.00012
Cu4 0.00123 0.00005 0.00090
Cu5 0.00061 0.00026 -0.00039
Cu6 -0.00091 0.00000 -0.00056
Cu7 0.00085 -0.00036 -0.00094
Cu8 -0.00053 -0.00007 -0.00165
Cu9 0.00028 -0.00069 0.00002
Cu10 -0.00030 -0.00053 -0.00027
Cu11 0.00387 0.00217 -0.01948
Cu12 0.00032 0.00047 -0.00147
Cu13 0.01029 0.00414 -0.00219
Cu14 0.00023 -0.00001 0.00023
Cu15 -0.00059 0.00008 -0.00025
Cu16 -0.02793 -0.01075 -0.02970
Cu17 -0.00004 -0.00066 -0.00048
Cu18 0.00014 0.00010 -0.00030
Cu19 -0.00081 0.00026 0.00043
Cu20 -0.00053 0.00024 -0.00004
Ga1 0.00148 0.00052 0.00289
Ga2 0.02526 0.01162 0.11881
Sb1 -0.00058 0.00036 0.00174
Sb2 -0.00616 -0.02791 -0.01744
Sb3 0.00044 -0.00076 0.00173
Sb4 0.00142 0.00032 -0.00103
Sb5 0.00078 0.00279 -0.00288
Sb6 -0.00037 -0.00015 0.00107
Sb7 -0.00029 -0.00035 0.00089
Sb8 -0.02118 0.01745 -0.01565
Sb9 0.00183 0.00175 0.00122
Sb10 0.00408 -0.00220 -0.00220
Sb11 0.00064 0.00051 -0.00133
Sb12 -0.00071 0.00049 0.00112
La1 0.00015 0.00024 0.00050
La2 0.00217 0.01374 -0.01347
La3 -0.00076 -0.00097 0.00184
La4 0.00893 -0.01193 -0.01316

Sb1 moved by 0.01500 0.00001 0.00000
Si1 -0.00053 -0.00070 -0.00117
Si2 0.00005 -0.00252 0.00402
Si3 -0.00094 0.00025 -0.00082
Si4 -0.00037 -0.00075 0.00112
Si5 0.00113 0.00072 0.00080
Si6 -0.00086 0.00204 -0.00232
Si7 -0.00046 0.00309 0.00248
Si8 -0.00010 -0.00129 0.00022
Si9 0.00007 -0.00011 0.00033
Si10 0.00023 -0.00136 -0.00142
Cu1 -0.00019 0.00009 0.00084
Cu2 0.00005 0.00022 0.00005
Cu3 0.00057 -0.00034 0.00051
Cu4 0.00030 0.00031 -0.00007
Cu5 0.00038 0.00017 0.00009
Cu6 -0.00039 -0.00026 -0.00028
Cu7 0.00843 0.00148 -0.00925
Cu8 0.00365 -0.00029 0.00121
Cu9 0.00041 -0.00058 -0.00171
Cu10 0.00555 -0.00452 0.00081
Cu11 -0.00026 -0.00002 -0.00018
Cu12 -0.00169 0.00337 -0.00099
Cu13 0.00013 0.00024 -0.00020
Cu14 0.00046 0.00069 0.00171
Cu15 -0.00039 0.00036 0.00021
Cu16 0.00033 -0.00004 0.00029
Cu17 0.00007 0.00014 -0.00012
Cu18 0.00087 0.00181 -0.00102
Cu19 0.00001 0.00053 -0.00053
Cu20 0.00193 0.01091 0.00091
Ga1 0.00076 0.00045 0.00101
Ga2 0.00021 0.00001 0.00096
Sb1 -0.04839 -0.01807 0.02268
Sb2 -0.00119 -0.00055 -0.00105
Sb3 0.00060 0.00024 0.00021
Sb4 0.02092 0.00863 -0.01509
Sb5 0.00081 0.00030 -0.00129
Sb6 0.00027 0.00037 0.00177
Sb7 0.00019 -0.00375 0.00163
Sb8 -0.00144 -0.00068 -0.00098
Sb9 0.00002 0.00035 0.00031
Sb10 0.00068 -0.00008 -0.00041
Sb11 0.00370 0.00432 -0.00061
Sb12 -0.00058 0.00003 0.00083
La1 0.00365 0.00057 -0.00020
La2 0.00030 -0.00078 -0.00007
La3 0.00109 -0.00466 -0.00462
La4 -0.00002 -0.00035 -0.00061

Sb1 moved by -0.01500 -0.00001 0.00000
Si1 0.00051 0.00187 -0.00030
Si2 -0.00014 0.00230 -0.00422
Si3 -0.00018 -0.00036 -0.00069
Si4 -0.00087 -0.00117 -0.00066
Si5 -0.00005 0.00095 -0.00050
Si6 -0.00010 -0.00172 0.00174
Si7 -0.00043 -0.00100 -0.00391
Si8 -0.00041 0.00022 0.00077
Si9 -0.00119 -0.00154 0.00021
Si10 0.00029 0.00180 0.00240
Cu1 -0.00062 0.00002 0.00027
Cu2 -0.00014 0.00006 0.00018
Cu3 0.00006 0.00005 0.00137
Cu4 0.00182 -0.00011 0.00198
Cu5 0.00056 0.00012 -0.00049
Cu6 -0.00005 -0.00009 -0.00035
Cu7 -0.00641 -0.00191 0.00702
Cu8 -0.00478 0.00023 -0.00434
Cu9 -0.00020 0.00030 0.00127
Cu10 -0.00682 0.00403 -0.00156
Cu11 -0.00069 0.00007 0.00117
Cu12 0.00225 -0.00244 -0.00212
Cu13 -0.00052 0.00056 -0.00017
Cu14 0.00062 -0.00032 0.00030
Cu15 -0.00011 0.00028 -0.00054
Cu16 -0.00001 0.00024 -0.00027
Cu17 0.00011 -0.00140 -0.00089
Cu18 -0.00012 -0.00143 0.00041
Cu19 -0.00051 -0.00093 0.00072
Cu20 -0.00294 -0.01082 -0.00112
Ga1 0.00022 0.00029 0.00108
Ga2 0.00034 0.00004 0.00080
Sb1 0.04956 0.01867 -0.01888
Sb2 -0.00020 -0.00018 -0.00137
Sb3 0.00052 0.00009 0.00029
Sb4 -0.01939 -0.00799 0.01333
Sb5 -0.00057 -0.00173 -0.00001
Sb6 -0.00146 -0.00081 0.00030
Sb7 -0.00068 0.00316 0.00046
Sb8 0.00032 0.00050 -0.00143
Sb9 -0.00017 0.00013 0.00020
Sb10 0.00016 -0.00019 -0.00110
Sb11 -0.00258 -0.00331 -0.00085
Sb12 0.00011 0.00154 0.00042
La1 -0.00327 0.00029 0.00088
La2 0.00037 -0.00044 0.00009
La3 -0.00239 0.00258 0.00747
La4 0.00021 -0.00051 0.00067

Sb1 moved by -0.00509 0.01411 0.00001
Si1 -0.00052 0.00091 -0.00031
Si2 -0.00150 0.00069 -0.00349
Si3 -0.00002 -0.00028 -0.00054
Si4 -0.00142 -0.00091 -0.00003
Si5 0.00052 0.00137 0.00009
Si6 -0.00045 0.00154 -0.00423
Si7 0.00007 0.00200 0.00128
Si8 -0.00119 0.00126 0.00033
Si9 -0.00084 0.00069 0.00035
Si10 0.00002 0.00192 0.00090
Cu1 -0.00050 0.00015 0.00065
Cu2 -0.00017 0.00032 0.00026
Cu3 0.00038 -0.00033 0.00093
Cu4 0.00177 0.00023 0.00072
Cu5 0.00048 -0.00007 -0.00030
Cu6 -0.00021 0.00007 -0.00038
Cu7 0.00270 0.00099 -0.00473
Cu8 0.00040 -0.00029 -0.00033
Cu9 0.00014 -0.00017 0.00033
Cu10 -0.00478 0.00383 -0.00013
Cu11 -0.00052 0.00027 0.00053
Cu12 0.00720 0.04565 -0.01046
Cu13 -0.00042 0.00085 -0.00025
Cu14 0.00065 0.00005 0.00119
Cu15 -0.00015 0.00016 -0.00013
Cu16 0.00009 0.00036 0.00008
Cu17 0.00077 -0.00169 0.00008
Cu18 0.00195 -0.00026 -0.00081
Cu19 -0.00048 -0.00012 -0.00030
Cu20 0.00389 0.01068 0.00072
Ga1 0.00030 0.00048 0.00112
Ga2 0.00043 0.00000 0.00083
Sb1 -0.00077 -0.09797 0.01972
Sb2 -0.00082 -0.00054 -0.00100
Sb3 0.00078 0.00011 0.00071
Sb4 0.00118 -0.00630 -0.00023
Sb5 0.00027 -0.00133 -0.00022
Sb6 -0.00051 -0.00040 0.00163
Sb7 -0.00717 0.01529 0.00227
Sb8 -0.00035 0.00001 -0.00134
Sb9 -0.00022 0.00034 -0.00004
Sb10 0.00057 -0.00086 -0.00160
Sb11 0.00458 0.00023 0.00072
Sb12 0.00013 0.00172 0.00032
La1 -0.00206 0.01456 -0.01427
La2 0.00042 -0.00048 0.00010
La3 -0.00463 0.00579 0.00922
La4 0.00003 -0.00053 0.00006

Sb1 moved by 0.00509 -0.01411 -0.00001
Si1 0.00051 0.00026 -0.00110
Si2 0.00136 -0.00094 0.00334
Si3 -0.00108 0.00018 -0.00092
Si4 0.00019 -0.00101 0.00051
Si5 0.00056 0.00032 0.00024
Si6 -0.00050 -0.00117 0.00358
Si7 -0.00098 0.00009 -0.00266
Si8 0.00069 -0.00234 0.00068
Si9 -0.00027 -0.00237 0.00018
Si10 0.00050 -0.00146 0.00008
Cu1 -0.00031 -0.00004 0.00046
Cu2 0.00009 -0.00003 -0.00003
Cu3 0.00026 0.00004 0.00095
Cu4 0.00036 -0.00005 0.00113
Cu5 0.00046 0.00036 -0.00010
Cu6 -0.00024 -0.00041 -0.00024
Cu7 -0.00118 -0.00178 0.00329
Cu8 -0.00121 0.00036 -0.00243
Cu9 0.00007 -0.00011 -0.00080
Cu10 0.00363 -0.00457 -0.00055
Cu11 -0.00043 -0.00022 0.00046
Cu12 -0.00588 -0.04187 0.00666
Cu13 0.00002 -0.00005 -0.00011
Cu14 0.00042 0.00031 0.00081
Cu15 -0.00036 0.00047 -0.00020
Cu16 0.00023 -0.00016 -0.00006
Cu17 -0.00060 0.00044 -0.00111
Cu18 -0.00117 0.00064 0.00021
Cu19 -0.00003 -0.00027 0.00047
Cu20 -0.00542 -0.01099 -0.00092
Ga1 0.00069 0.00025 0.00098
Ga2 0.00012 0.00005 0.00093
Sb1 0.00045 0.09653 -0.01656
Sb2 -0.00059 -0.00019 -0.00144
Sb3 0.00035 0.00022 -0.00022
Sb4 0.00189 0.00720 -0.00223
Sb5 -0.00002 -0.00008 -0.00108
Sb6 -0.00065 -0.00004 0.00043
Sb7 0.00665 -0.01583 -0.00020
Sb8 -0.00079 -0.00019 -0.00106
Sb9 0.00008 0.00013 0.00058
Sb10 0.00027 0.00058 0.00008
Sb11 -0.00344 0.00069 -0.00228
Sb12 -0.00056 -0.00013 0.00095
La1 0.00233 -0.01400 0.01552
La2 0.00025 -0.00074 -0.00008
La3 0.00316 -0.00774 -0.00610
La4 0.00016 -0.00033 0.00000

Sb1 moved by -0.00106 -0.00039 0.01496
Si1 -0.00250 0.00071 -0.00071
Si2 0.00227 -0.00130 0.00154
Si3 -0.00101 -0.00016 -0.00046
Si4 -0.00047 -0.00075 0.00256
Si5 0.00037 0.00052 0.00330
Si6 -0.00064 -0.00365 0.00223
Si7 0.00065 0.00371 0.00067
Si8 0.00005 -0.00091 0.00432
Si9 -0.00041 -0.00057 0.00226
Si10 -0.00084 0.00155 0.00318
Cu1 -0.00034 0.00026 -0.00030
Cu2 -0.00006 0.00000 0.00035
Cu3 0.00019 -0.00062 0.00178
Cu4 -0.00010 0.00010 0.00152
Cu5 -0.00020 -0.00004 -0.00003
Cu6 -0.00042 -0.00010 0.00005
Cu7 -0.01055 -0.00578 0.01448
Cu8 -0.00422 -0.00120 -0.00220
Cu9 -0.00080 0.00020 0.00039
Cu10 -0.00079 -0.00025 -0.00081
Cu11 -0.00022 0.00011 0.00138
Cu12 -0.00164 -0.01553 -0.00065
Cu13 -0.00040 0.00064 0.00067
Cu14 0.00119 0.00068 0.00160
Cu15 -0.00040 0.00021 -0.00028
Cu16 0.00015 0.00015 0.00041
Cu17 0.00033 -0.00039 0.00001
Cu18 -0.00045 -0.00023 0.00023
Cu19 -0.00039 -0.00092 0.00051
Cu20 0.00158 0.00255 -0.00061
Ga1 0.00040 0.00055 0.00118
Ga2 0.00054 -0.00007 0.00073
Sb1 0.02380 0.03118 -0.06935
Sb2 -0.00080 -0.00028 -0.00030
Sb3 0.00079 0.00063 0.00066
Sb4 -0.00169 0.00007 -0.00286
Sb5 0.00080 -0.00154 -0.00118
Sb6 0.00048 0.00083 0.00446
Sb7 0.00023 -0.00177 0.00094
Sb8 -0.00123 -0.00028 -0.00069
Sb9 -0.00026 -0.00044 0.00043
Sb10 0.00066 0.00003 -0.00218
Sb11 0.00058 0.00119 -0.00077
Sb12 -0.00070 0.00005 0.00160
La1 -0.00010 -0.01417 0.01997
La2 0.00041 -0.00049 -0.00065
La3 -0.00361 0.00574 0.01103
La4 -0.00025 -0.00021 -0.00042

Sb1 moved by 0.00106 0.00039 -0.01496
Si1 0.00245 0.00046 -0.00073
Si2 -0.00231 0.00107 -0.00170
Si3 -0.00011 0.00007 -0.00101
Si4 -0.00077 -0.00117 -0.00219
Si5 0.00069 0.00118 -0.00315
Si6 -0.00034 0.00401 -0.00282
Si7 -0.00153 -0.00160 -0.00205
Si8 -0.00055 -0.00020 -0.00329
Si9 -0.00069 -0.00112 -0.00175
Si10 0.00136 -0.00110 -0.00223
Cu1 -0.00048 -0.00014 0.00143
Cu2 -0.00003 0.00029 -0.00013
Cu3 0.00044 0.00032 0.00010
Cu4 0.00223 0.00008 0.00038
Cu5 0.00114 0.00033 -0.00036
Cu6 -0.00003 -0.00025 -0.00067
Cu7 0.01315 0.00554 -0.01694
Cu8 0.00331 0.00126 -0.00066
Cu9 0.00100 -0.00047 -0.00084
Cu10 0.00021 -0.00073 0.00018
Cu11 -0.00074 -0.00005 -0.00039
Cu12 0.00221 0.01653 -0.00229
Cu13 0.00000 0.00016 -0.00103
Cu14 -0.00013 -0.00031 0.00038
Cu15 -0.00013 0.00042 -0.00005
Cu16 0.00016 0.00005 -0.00038
Cu17 -0.00014 -0.00085 -0.00100
Cu18 0.00121 0.00062 -0.00082
Cu19 -0.00012 0.00053 -0.00034
Cu20 -0.00255 -0.00205 0.00056
Ga1 0.00058 0.00017 0.00091
Ga2 0.00001 0.00012 0.00101
Sb1 -0.02549 -0.03058 0.07207
Sb2 -0.00058 -0.00047 -0.00215
Sb3 0.00034 -0.00032 -0.00019
Sb4 0.00459 0.00077 0.00053
Sb5 -0.00053 0.00011 -0.00009
Sb6 -0.00159 -0.00127 -0.00236
Sb7 -0.00069 0.00119 0.00116
Sb8 0.00010 0.00012 -0.00172
Sb9 0.00011 0.00093 0.00007
Sb10 0.00018 -0.00028 0.00070
Sb11 0.00052 -0.00025 -0.00079
Sb12 0.00028 0.00154 -0.00033
La1 0.00051 0.01419 -0.01842
La2 0.00028 -0.00071 0.00067
La3 0.00204 -0.00748 -0.00779
La4 0.00045 -0.00065 0.00052

Sb2 moved by 0.01500 0.00001 0.00000
Si1 0.00027 0.00082 -0.00135
Si2 0.00045 -0.00007 -0.00031
Si3 -0.00064 -0.00003 -0.00091
Si4 0.00066 -0.00106 0.00223
Si5 0.00138 -0.00011 -0.00307
Si6 -0.00076 0.00036 -0.00031
Si7 -0.00065 0.00106 -0.00059
Si8 -0.00023 -0.00075 0.00127
Si9 -0.00072 -0.00044 -0.00011
Si10 0.00081 0.00117 -0.00177
Cu1 0.01509 -0.01132 -0.00782
Cu2 0.05177 0.01693 -0.01335
Cu3 -0.00015 -0.00064 -0.00020
Cu4 0.00120 0.00005 0.00114
Cu5 0.00051 0.00044 -0.00025
Cu6 0.00077 -0.00041 -0.00086
Cu7 0.00126 -0.00030 -0.00073
Cu8 -0.00022 0.00003 -0.00063
Cu9 0.00348 0.00114 -0.01078
Cu10 -0.00034 -0.00059 -0.00016
Cu11 0.00250 0.00744 -0.00259
Cu12 0.00022 0.00046 -0.00157
Cu13 0.00128 0.00448 0.00107
Cu14 0.00302 0.00128 -0.00193
Cu15 0.00016 0.00016 -0.00009
Cu16 0.00080 -0.00004 -0.00079
Cu17 -0.00001 -0.00081 0.00001
Cu18 0.00022 0.00020 0.00003
Cu19 -0.00014 0.00020 0.00010
Cu20 -0.00061 0.00037 -0.00003
Ga1 0.01815 -0.01784 0.02362
Ga2 -0.00159 0.00578 0.00650
Sb1 -0.00100 0.00004 0.00144
Sb2 -0.13629 -0.01380 0.01448
Sb3 0.00248 0.00407 -0.00327
Sb4 0.00184 0.00052 -0.00137
Sb5 0.00423 0.00942 0.00385
Sb6 -0.00051 -0.00034 0.00070
Sb7 -0.00097 -0.00029 0.00018
Sb8 -0.00023 -0.00621 -0.00147
Sb9 0.00564 -0.00420 -0.00657
Sb10 0.02377 0.00247 0.00249
Sb11 0.00089 0.00053 -0.00053
Sb12 0.00010 0.00101 0.00025
La1 0.00006 0.00043 0.00065
La2 0.00189 -0.00066 0.00207
La3 -0.00056 -0.00119 0.00135
La4 0.00073 0.00024 0.00000

Sb2 moved by -0.01500 -0.00001 0.00000
Si1 -0.00031 0.00035 -0.00009
Si2 -0.00060 -0.00017 0.00014
Si3 -0.00045 -0.00007 -0.00056
Si4 -0.00191 -0.00081 -0.00169
Si5 -0.00028 0.00181 0.00345
Si6 -0.00017 0.00001 -0.00031
Si7 -0.00022 0.00102 -0.00082
Si8 -0.00027 -0.00033 -0.00023
Si9 -0.00035 -0.00126 0.00067
Si10 -0.00032 -0.00072 0.00277
Cu1 -0.01667 0.01222 0.00948
Cu2 -0.04895 -0.01533 0.01244
Cu3 0.00079 0.00033 0.00209
Cu4 0.00093 0.00014 0.00071
Cu5 0.00043 -0.00015 -0.00017
Cu6 -0.00121 0.00009 0.00020
Cu7 0.00037 -0.00043 -0.00082
Cu8 -0.00058 0.00004 -0.00213
Cu9 -0.00315 -0.00140 0.01060
Cu10 -0.00022 -0.00039 -0.00048
Cu11 -0.00328 -0.00755 0.00366
Cu12 0.00035 0.00061 -0.00156
Cu13 -0.00167 -0.00371 -0.00142
Cu14 -0.00203 -0.00093 0.00399
Cu15 -0.00067 0.00048 -0.00024
Cu16 -0.00048 0.00023 0.00079
Cu17 0.00019 -0.00044 -0.00102
Cu18 0.00053 0.00019 -0.00063
Cu19 -0.00037 -0.00059 0.00008
Cu20 -0.00036 0.00005 -0.00008
Ga1 -0.01742 0.01941 -0.02226
Ga2 0.00229 -0.00560 -0.00460
Sb1 -0.00001 0.00063 0.00175
Sb2 0.13258 0.01040 -0.01600
Sb3 -0.00132 -0.00372 0.00373
Sb4 0.00114 0.00037 -0.00097
Sb5 -0.00402 -0.01072 -0.00511
Sb6 -0.00062 -0.00010 0.00138
Sb7 0.00049 -0.00026 0.00192
Sb8 -0.00094 0.00600 -0.00103
Sb9 -0.00585 0.00459 0.00694
Sb10 -0.02276 -0.00302 -0.00391
Sb11 0.00024 0.00042 -0.00102
Sb12 -0.00056 0.00059 0.00102
La1 0.00020 0.00037 0.00004
La2 -0.00124 -0.00056 -0.00210
La3 -0.00072 -0.00099 0.00136
La4 -0.00054 -0.00110 0.00003

Sb2 moved by -0.00509 0.01411 0.00001
Si1 0.00007 0.00109 -0.00043
Si2 0.00039 -0.00049 0.00033
Si3 -0.00097 0.00027 -0.00089
Si4 -0.00083 -0.00179 0.00080
Si5 -0.00087 0.00125 0.00316
Si6 -0.00013 -0.00126 -0.00051
Si7 -0.00072 0.00101 -0.00105
Si8 0.00002 -0.00083 0.00079
Si9 -0.00064 0.00048 -0.00040
Si10 0.00119 0.00101 -0.00265
Cu1 -0.01449 0.01151 0.00952
Cu2 -0.00118 -0.00271 -0.00028
Cu3 0.00046 -0.00006 0.00121
Cu4 0.00093 0.00032 0.00075
Cu5 0.00083 0.00001 -0.00028
Cu6 -0.00020 0.00122 0.00035
Cu7 0.00046 -0.00007 -0.00031
Cu8 -0.00068 0.00004 -0.00122
Cu9 -0.00065 -0.00094 -0.00101
Cu10 -0.00032 -0.00038 -0.00016
Cu11 0.00244 0.01819 -0.00812
Cu12 0.00021 0.00038 -0.00160
Cu13 0.00221 -0.00050 0.00042
Cu14 0.00021 0.00050 0.00053
Cu15 -0.00066 0.00053 -0.00008
Cu16 -0.00067 0.00099 -0.00068
Cu17 0.00013 -0.00029 -0.00092
Cu18 0.00055 0.00007 -0.00052
Cu19 0.00081 -0.00045 0.00089
Cu20 -0.00043 0.00013 -0.00023
Ga1 -0.02111 0.02045 -0.02565
Ga2 0.00351 0.02812 0.02578
Sb1 -0.00051 0.00020 0.00170
Sb2 0.03490 -0.09857 -0.00032
Sb3 0.00166 0.00589 -0.00485
Sb4 0.00140 0.00049 -0.00105
Sb5 0.00477 -0.00048 0.00081
Sb6 -0.00055 -0.00015 0.00151
Sb7 -0.00023 -0.00025 0.00120
Sb8 -0.00637 0.01959 -0.00073
Sb9 -0.00432 0.00316 0.00537
Sb10 -0.00100 -0.00870 -0.00221
Sb11 0.00086 0.00066 -0.00086
Sb12 -0.00040 0.00103 0.00015
La1 0.00013 0.00074 0.00025
La2 0.00009 0.00070 0.00015
La3 -0.00069 -0.00093 0.00144
La4 0.00040 -0.00120 -0.00010

Sb2 moved by 0.00509 -0.01411 -0.00001
Si1 -0.00010 0.00007 -0.00099
Si2 -0.00051 0.00027 -0.00049
Si3 -0.00014 -0.00036 -0.00060
Si4 -0.00041 -0.00014 -0.00036
Si5 0.00195 0.00046 -0.00281
Si6 -0.00083 0.00163 -0.00009
Si7 -0.00015 0.00106 -0.00036
Si8 -0.00052 -0.00026 0.00024
Si9 -0.00047 -0.00216 0.00095
Si10 -0.00066 -0.00057 0.00369
Cu1 0.01274 -0.01088 -0.00784
Cu2 0.00098 0.00295 0.00053
Cu3 0.00016 -0.00026 0.00067
Cu4 0.00119 -0.00013 0.00111
Cu5 0.00012 0.00028 -0.00014
Cu6 -0.00024 -0.00157 -0.00094
Cu7 0.00116 -0.00066 -0.00126
Cu8 -0.00012 0.00003 -0.00154
Cu9 0.00086 0.00067 0.00053
Cu10 -0.00025 -0.00060 -0.00047
Cu11 -0.00373 -0.01912 0.00968
Cu12 0.00035 0.00069 -0.00153
Cu13 -0.00260 0.00132 -0.00077
Cu14 0.00085 -0.00013 0.00144
Cu15 0.00017 0.00011 -0.00025
Cu16 0.00103 -0.00077 0.00070
Cu17 0.00005 -0.00097 -0.00008
Cu18 0.00020 0.00031 -0.00008
Cu19 -0.00131 0.00006 -0.00070
Cu20 -0.00054 0.00029 0.00012
Ga1 0.02103 -0.01882 0.02656
Ga2 -0.00322 -0.02937 -0.02517
Sb1 -0.00049 0.00047 0.00146
Sb2 -0.03366 0.09872 -0.00063
Sb3 -0.00053 -0.00550 0.00531
Sb4 0.00157 0.00040 -0.00128
Sb5 -0.00452 -0.00095 -0.00213
Sb6 -0.00058 -0.00029 0.00057
Sb7 -0.00025 -0.00031 0.00090
Sb8 0.00519 -0.01978 -0.00174
Sb9 0.00422 -0.00275 -0.00491
Sb10 0.00190 0.00848 0.00061
Sb11 0.00028 0.00031 -0.00070
Sb12 -0.00004 0.00056 0.00113
La1 0.00012 0.00006 0.00045
La2 0.00059 -0.00193 -0.00018
La3 -0.00059 -0.00125 0.00128
La4 -0.00021 0.00034 0.00011

Sb2 moved by -0.00106 -0.00039 0.01496
Si1 0.00058 0.00096 -0.00192
Si2 -0.00064 -0.00017 0.00111
Si3 -0.00005 0.00007 -0.00080
Si4 0.00257 0.00088 0.00774
Si5 -0.00336 0.00381 0.00396
Si6 -0.00109 -0.00026 -0.00082
Si7 -0.00095 0.00074 -0.00105
Si8 0.00010 -0.00025 0.00041
Si9 0.00037 -0.00129 0.00178
Si10 -0.00139 -0.00479 0.00426
Cu1 -0.00702 0.00657 0.00257
Cu2 -0.01373 -0.00557 0.00282
Cu3 0.00084 0.00071 0.00079
Cu4 0.00086 -0.00011 0.00148
Cu5 0.00019 -0.00012 -0.00046
Cu6 -0.00092 -0.00160 0.00059
Cu7 0.00090 -0.00024 -0.00019
Cu8 -0.00008 0.00034 -0.00105
Cu9 -0.00687 -0.00227 0.02230
Cu10 -0.00033 -0.00052 -0.00007
Cu11 -0.00063 -0.00932 0.00217
Cu12 0.00002 0.00050 -0.00156
Cu13 -0.00081 0.00102 0.00015
Cu14 0.00081 -0.00058 0.00179
Cu15 -0.00024 0.00042 -0.00011
Cu16 -0.00101 0.00098 0.00133
Cu17 -0.00026 -0.00081 -0.00048
Cu18 0.00030 -0.00005 -0.00072
Cu19 -0.00025 -0.00059 0.00041
Cu20 -0.00047 0.00023 0.00013
Ga1 0.01549 -0.01194 0.01648
Ga2 0.00372 0.01831 0.01671
Sb1 -0.00031 0.00065 0.00255
Sb2 0.02502 0.00926 -0.07966
Sb3 -0.00069 -0.00479 0.00498
Sb4 0.00135 0.00026 -0.00217
Sb5 0.00190 0.00031 -0.00189
Sb6 -0.00067 0.00005 0.00139
Sb7 0.00003 -0.00063 0.00163
Sb8 -0.00061 0.00035 -0.00476
Sb9 -0.00601 0.00261 0.00483
Sb10 -0.00774 -0.00301 -0.00470
Sb11 0.00038 0.00062 -0.00114
Sb12 -0.00049 0.00025 0.00103
La1 0.00001 0.00033 -0.00023
La2 0.00145 -0.00037 -0.00196
La3 -0.00059 -0.00102 0.00139
La4 0.00033 0.00005 -0.00103

Sb2 moved by 0.00106 0.00039 -0.01496
Si1 -0.00061 0.00021 0.00047
Si2 0.00050 -0.00005 -0.00127
Si3 -0.00106 -0.00016 -0.00066
Si4 -0.00373 -0.00278 -0.00714
Si5 0.00439 -0.00207 -0.00359
Si6 0.00013 0.00063 0.00020
Si7 0.00005 0.00132 -0.00037
Si8 -0.00062 -0.00084 0.00064
Si9 -0.00147 -0.00037 -0.00122
Si10 0.00190 0.00516 -0.00318
Cu1 0.00594 -0.00630 -0.00145
Cu2 0.01388 0.00593 -0.00247
Cu3 -0.00020 -0.00101 0.00106
Cu4 0.00127 0.00030 0.00037
Cu5 0.00075 0.00040 0.00004
Cu6 0.00049 0.00129 -0.00127
Cu7 0.00072 -0.00048 -0.00136
Cu8 -0.00071 -0.00027 -0.00169
Cu9 0.00635 0.00173 -0.02087
Cu10 -0.00024 -0.00047 -0.00057
Cu11 -0.00043 0.00908 -0.00117
Cu12 0.00054 0.00056 -0.00157
Cu13 0.00045 -0.00020 -0.00052
Cu14 0.00028 0.00095 0.00017
Cu15 -0.00028 0.00022 -0.00023
Cu16 0.00135 -0.00079 -0.00135
Cu17 0.00043 -0.00045 -0.00049
Cu18 0.00044 0.00043 0.00013
Cu19 -0.00028 0.00020 -0.00024
Cu20 -0.00050 0.00019 -0.00025
Ga1 -0.01500 0.01313 -0.01458
Ga2 -0.00329 -0.01893 -0.01513
Sb1 -0.00070 0.00002 0.00064
Sb2 -0.02499 -0.00948 0.07583
Sb3 0.00188 0.00518 -0.00450
Sb4 0.00163 0.00064 -0.00016
Sb5 -0.00167 -0.00176 0.00054
Sb6 -0.00047 -0.00049 0.00068
Sb7 -0.00054 0.00007 0.00049
Sb8 -0.00053 -0.00054 0.00232
Sb9 0.00592 -0.00216 -0.00433
Sb10 0.00857 0.00278 0.00311
Sb11 0.00077 0.00033 -0.00041
Sb12 0.00005 0.00133 0.00022
La1 0.00026 0.00047 0.00095
La2 -0.00080 -0.00086 0.00181
La3 -0.00068 -0.00115 0.00134
La4 -0.00014 -0.00091 0.00106

Sb3 moved by 0.01500 0.00001 0.00000
Si1 -0.00070 0.00065 -0.00082
Si2 -0.00016 -0.00043 -0.00007
Si3 0.00234 -0.00045 -0.00496
Si4 -0.00070 -0.00131 0.00050
Si5 0.00051 0.00013 0.00086
Si6 -0.00015 0.00013 -0.00055
Si7 0.00011 0.00149 -0.00049
Si8 0.00099 0.00008 -0.00048
Si9 -0.00063 -0.00064 0.00001
Si10 0.00043 0.00076 0.00032
Cu1 0.00007 -0.00034 0.00072
Cu2 0.00412 -0.00879 0.01021
Cu3 -0.00022 -0.00042 0.00138
Cu4 0.00128 0.00004 0.00073
Cu5 0.00267 0.00114 -0.01030
Cu6 0.02818 -0.02242 -0.01322
Cu7 0.00090 -0.00030 -0.00103
Cu8 -0.00009 0.00017 -0.00150
Cu9 0.00048 0.00007 -0.00051
Cu10 -0.00040 -0.00057 -0.00035
Cu11 0.00129 0.00096 0.00001
Cu12 0.00041 0.00069 -0.00154
Cu13 -0.00183 -0.00079 0.00043
Cu14 0.00048 0.00052 0.00149
Cu15 -0.00002 0.00043 -0.00046
Cu16 0.00316 0.00678 -0.00148
Cu17 0.00015 -0.00063 -0.00081
Cu18 0.00066 0.00019 -0.00042
Cu19 0.00011 -0.00038 -0.00018
Cu20 -0.00052 0.00013 -0.00007
Ga1 0.01810 0.00495 0.00045
Ga2 0.00110 0.00205 0.00118
Sb1 -0.00046 0.00058 0.00183
Sb2 0.00119 0.00149 -0.00230
Sb3 -0.09195 0.02246 0.00922
Sb4 0.00123 0.00063 -0.00099
Sb5 -0.00143 -0.00021 -0.00060
Sb6 0.00130 -0.00057 0.00185
Sb7 -0.00025 -0.00056 0.00095
Sb8 0.00528 -0.00240 -0.00663
Sb9 0.00540 -0.00415 -0.00022
Sb10 -0.00191 -0.00019 -0.00052
Sb11 0.00038 0.00042 -0.00075
Sb12 -0.00041 0.00079 0.00043
La1 0.00056 -0.00003 0.00080
La2 0.00338 0.00690 0.00584
La3 -0.00071 -0.00113 0.00192
La4 0.01625 -0.00790 0.01017

Sb3 moved by -0.01500 -0.00001 0.00000
Si1 0.00069 0.00053 -0.00063
Si2 0.00003 0.00020 -0.00009
Si3 -0.00346 0.00034 0.00346
Si4 -0.00054 -0.00061 -0.00006
Si5 0.00058 0.00155 -0.00058
Si6 -0.00081 0.00025 -0.00008
Si7 -0.00102 0.00058 -0.00093
Si8 -0.00154 -0.00120 0.00153
Si9 -0.00046 -0.00105 0.00051
Si10 0.00008 -0.00030 0.00069
Cu1 -0.00088 0.00045 0.00041
Cu2 -0.00415 0.00878 -0.00973
Cu3 0.00087 0.00013 0.00049
Cu4 0.00085 0.00014 0.00114
Cu5 -0.00187 -0.00087 0.00977
Cu6 -0.02741 0.02063 0.01180
Cu7 0.00073 -0.00043 -0.00052
Cu8 -0.00070 -0.00009 -0.00125
Cu9 -0.00028 -0.00035 0.00008
Cu10 -0.00016 -0.00042 -0.00030
Cu11 -0.00227 -0.00089 0.00102
Cu12 0.00017 0.00037 -0.00159
Cu13 0.00147 0.00151 -0.00084
Cu14 0.00061 -0.00014 0.00046
Cu15 -0.00052 0.00019 0.00010
Cu16 -0.00297 -0.00658 0.00152
Cu17 0.00004 -0.00062 -0.00017
Cu18 0.00009 0.00020 -0.00016
Cu19 -0.00066 -0.00002 0.00035
Cu20 -0.00046 0.00029 -0.00005
Ga1 -0.01782 -0.00448 0.00194
Ga2 -0.00060 -0.00206 0.00064
Sb1 -0.00055 0.00008 0.00136
Sb2 -0.00261 -0.00222 -0.00008
Sb3 0.09350 -0.02018 -0.00796
Sb4 0.00174 0.00027 -0.00133
Sb5 0.00160 -0.00119 -0.00065
Sb6 -0.00248 0.00015 0.00020
Sb7 -0.00026 -0.00001 0.00118
Sb8 -0.00634 0.00225 0.00429
Sb9 -0.00543 0.00465 0.00079
Sb10 0.00271 -0.00012 -0.00094
Sb11 0.00078 0.00055 -0.00081
Sb12 0.00001 0.00081 0.00081
La1 -0.00028 0.00083 -0.00010
La2 -0.00266 -0.00828 -0.00587
La3 -0.00057 -0.00104 0.00079
La4 -0.01674 0.00743 -0.01058

Sb3 moved by -0.00509 0.01411 0.00001
Si1 0.00046 -0.00013 -0.00060
Si2 0.00022 0.00049 -0.00024
Si3 -0.00382 -0.00035 0.00276
Si4 -0.00074 -0.00115 -0.00006
Si5 0.00030 0.00177 -0.00087
Si6 -0.00087 0.00015 -0.00030
Si7 -0.00061 0.00037 -0.00053
Si8 0.00212 0.00220 -0.00240
Si9 -0.00056 -0.00044 0.00046
Si10 0.00019 0.00023 0.00144
Cu1 -0.00047 0.00080 0.00071
Cu2 -0.00782 0.01209 -0.01333
Cu3 0.00026 0.00006 0.00077
Cu4 0.00117 -0.00026 0.00062
Cu5 0.00056 -0.00050 -0.00027
Cu6 -0.03039 0.02481 0.01426
Cu7 0.00080 -0.00047 -0.00084
Cu8 -0.00054 0.00009 -0.00124
Cu9 0.00037 0.00005 -0.00109
Cu10 -0.00015 -0.00049 -0.00032
Cu11 -0.00062 -0.00011 0.00041
Cu12 0.00029 0.00048 -0.00159
Cu13 -0.00206 0.01597 0.01437
Cu14 0.00088 -0.00054 0.00121
Cu15 -0.00008 0.00054 0.00007
Cu16 0.00729 0.03826 -0.01487
Cu17 0.00006 -0.00041 -0.00049
Cu18 0.00037 0.00029 -0.00034
Cu19 -0.00070 0.00012 0.00101
Cu20 -0.00053 0.00026 0.00005
Ga1 -0.00351 -0.00097 0.00016
Ga2 0.00401 0.00161 0.00205
Sb1 -0.00045 0.00022 0.00197
Sb2 0.00232 0.00603 -0.00514
Sb3 0.05090 -0.13737 0.00029
Sb4 0.00147 0.00002 -0.00168
Sb5 0.00155 -0.00485 -0.00110
Sb6 -0.00107 0.00037 0.00131
Sb7 -0.00027 0.00005 0.00096
Sb8 -0.00674 0.00186 0.00258
Sb9 -0.00577 0.02063 -0.00009
Sb10 0.00078 -0.00155 -0.00055
Sb11 0.00051 0.00060 -0.00066
Sb12 -0.00064 0.00199 0.00023
La1 -0.00068 0.00202 -0.00025
La2 0.00757 0.01210 0.00690
La3 -0.00039 -0.00110 0.00129
La4 -0.01497 0.00418 -0.00702

Sb3 moved by 0.00509 -0.01411 -0.00001
Si1 -0.00049 0.00130 -0.00083
Si2 -0.00035 -0.00072 0.00007
Si3 0.00270 0.00025 -0.00427
Si4 -0.00048 -0.00078 0.00053
Si5 0.00078 -0.00008 0.00117
Si6 -0.00009 0.00022 -0.00033
Si7 -0.00027 0.00170 -0.00089
Si8 -0.00261 -0.00329 0.00343
Si9 -0.00053 -0.00123 0.00008
Si10 0.00032 0.00023 -0.00044
Cu1 -0.00034 -0.00070 0.00043
Cu2 0.00827 -0.01253 0.01454
Cu3 0.00039 -0.00035 0.00111
Cu4 0.00098 0.00045 0.00123
Cu5 0.00039 0.00079 -0.00007
Cu6 0.03188 -0.02643 -0.01589
Cu7 0.00083 -0.00026 -0.00073
Cu8 -0.00025 -0.00001 -0.00150
Cu9 -0.00017 -0.00034 0.00066
Cu10 -0.00042 -0.00049 -0.00032
Cu11 -0.00037 0.00017 0.00063
Cu12 0.00028 0.00059 -0.00154
Cu13 0.00164 -0.01427 -0.01377
Cu14 0.00020 0.00091 0.00080
Cu15 -0.00043 0.00010 -0.00041
Cu16 -0.00635 -0.03602 0.01391
Cu17 0.00012 -0.00084 -0.00050
Cu18 0.00038 0.00010 -0.00025
Cu19 0.00016 -0.00051 -0.00082
Cu20 -0.00044 0.00016 -0.00016
Ga1 0.00452 0.00174 0.00196
Ga2 -0.00344 -0.00158 -0.00024
Sb1 -0.00056 0.00045 0.00122
Sb2 -0.00371 -0.00674 0.00262
Sb3 -0.05227 0.13693 0.00071
Sb4 0.00149 0.00087 -0.00066
Sb5 -0.00129 0.00344 -0.00028
Sb6 -0.00003 -0.00080 0.00083
Sb7 -0.00022 -0.00061 0.00116
Sb8 0.00560 -0.00203 -0.00506
Sb9 0.00568 -0.02014 0.00063
Sb10 0.00002 0.00126 -0.00094
Sb11 0.00064 0.00035 -0.00090
Sb12 0.00021 -0.00039 0.00101
La1 0.00094 -0.00121 0.00094
La2 -0.00710 -0.01366 -0.00717
La3 -0.00088 -0.00107 0.00143
La4 0.01466 -0.00493 0.00683

Sb3 moved by -0.00106 -0.00039 0.01496
Si1 -0.00042 0.00060 -0.00153
Si2 -0.00011 0.00012 0.00015
Si3 -0.00659 0.00157 0.00469
Si4 -0.00073 -0.00128 0.00039
Si5 0.00031 0.00051 0.00088
Si6 -0.00060 0.00014 -0.00080
Si7 -0.00002 0.00108 -0.00134
Si8 -0.00311 -0.00505 0.00560
Si9 0.00014 -0.00063 0.00082
Si10 0.00002 0.00027 0.00176
Cu1 0.00012 0.00001 0.00026
Cu2 0.00712 -0.00991 0.00762
Cu3 -0.00060 -0.00040 0.00039
Cu4 0.00127 -0.00017 0.00136
Cu5 -0.00377 -0.00114 0.02879
Cu6 -0.01099 0.01067 0.00251
Cu7 0.00075 -0.00045 -0.00113
Cu8 -0.00040 0.00021 -0.00158
Cu9 -0.00022 -0.00069 -0.00014
Cu10 -0.00014 -0.00062 -0.00023
Cu11 -0.00095 0.00014 0.00106
Cu12 0.00020 0.00039 -0.00144
Cu13 -0.00090 0.01262 0.00724
Cu14 0.00022 -0.00004 0.00049
Cu15 -0.00029 0.00016 -0.00031
Cu16 -0.00160 -0.01477 0.00242
Cu17 -0.00022 -0.00079 -0.00071
Cu18 0.00035 0.00007 -0.00047
Cu19 0.00044 0.00058 0.00153
Cu20 -0.00054 0.00037 0.00003
Ga1 -0.00018 -0.00047 0.00033
Ga2 0.00200 0.00103 -0.00048
Sb1 -0.00054 0.00080 0.00201
Sb2 -0.00446 -0.00737 0.00329
Sb3 0.01458 0.00497 -0.08816
Sb4 0.00132 0.00045 -0.00160
Sb5 0.00449 0.00135 0.01086
Sb6 0.00127 0.00174 0.00709
Sb7 0.00031 -0.00058 0.00140
Sb8 -0.00786 0.00321 0.00352
Sb9 -0.00096 -0.00062 -0.00152
Sb10 0.00100 -0.00035 -0.00102
Sb11 0.00073 0.00051 -0.00075
Sb12 0.00005 -0.00022 0.00207
La1 -0.00041 0.00011 0.00069
La2 0.00441 0.00433 0.00295
La3 0.00003 -0.00065 -0.00079
La4 0.00546 -0.00179 0.00184

Sb3 moved by 0.00106 0.00039 -0.01496
Si1 0.00037 0.00055 0.00009
Si2 -0.00003 -0.00035 -0.00034
Si3 0.00553 -0.00168 -0.00619
Si4 -0.00048 -0.00068 0.00009
Si5 0.00078 0.00115 -0.00056
Si6 -0.00036 0.00023 0.00016
Si7 -0.00083 0.00100 -0.00007
Si8 0.00264 0.00401 -0.00459
Si9 -0.00123 -0.00101 -0.00025
Si10 0.00048 0.00022 -0.00073
Cu1 -0.00093 0.00008 0.00089
Cu2 -0.00678 0.00961 -0.00705
Cu3 0.00123 0.00011 0.00148
Cu4 0.00085 0.00035 0.00047
Cu5 0.00535 0.00164 -0.03180
Cu6 0.01082 -0.01124 -0.00299
Cu7 0.00088 -0.00028 -0.00044
Cu8 -0.00038 -0.00014 -0.00118
Cu9 0.00042 0.00040 -0.00027
Cu10 -0.00043 -0.00036 -0.00040
Cu11 -0.00004 -0.00006 -0.00002
Cu12 0.00037 0.00067 -0.00169
Cu13 0.00046 -0.01110 -0.00728
Cu14 0.00086 0.00041 0.00151
Cu15 -0.00024 0.00048 -0.00003
Cu16 0.00199 0.01534 -0.00227
Cu17 0.00040 -0.00046 -0.00029
Cu18 0.00040 0.00032 -0.00013
Cu19 -0.00094 -0.00095 -0.00134
Cu20 -0.00043 0.00004 -0.00015
Ga1 0.00112 0.00121 0.00182
Ga2 -0.00148 -0.00100 0.00225
Sb1 -0.00044 -0.00013 0.00119
Sb2 0.00300 0.00657 -0.00574
Sb3 -0.01456 -0.00502 0.09001
Sb4 0.00164 0.00044 -0.00071
Sb5 -0.00419 -0.00275 -0.01185
Sb6 -0.00244 -0.00221 -0.00511
Sb7 -0.00081 0.00001 0.00076
Sb8 0.00667 -0.00335 -0.00592
Sb9 0.00081 0.00109 0.00202
Sb10 -0.00019 0.00006 -0.00046
Sb11 0.00044 0.00045 -0.00081
Sb12 -0.00050 0.00181 -0.00082
La1 0.00066 0.00068 -0.00003
La2 -0.00377 -0.00568 -0.00295
La3 -0.00130 -0.00150 0.00347
La4 -0.00537 0.00101 -0.00176

Sb4 moved by 0.01500 0.00001 0.00000
Si1 0.00005 -0.00048 -0.00117
Si2 0.00170 0.00063 -0.00240
Si3 0.00054 -0.00003 0.00149
Si4 -0.00114 -0.00134 0.00012
Si5 0.00051 0.00072 -0.00074
Si6 -0.00126 0.00004 0.00002
Si7 0.00035 0.00142 -0.00321
Si8 -0.00050 -0.00021 0.00057
Si9 -0.00121 -0.00149 0.00091
Si10 0.00099 0.00099 0.00062
Cu1 -0.00061 0.00015 0.00071
Cu2 0.00007 0.00011 -0.00006
Cu3 0.00021 -0.00023 0.00150
Cu4 0.00205 -0.00039 0.00566
Cu5 0.00113 0.00017 -0.00024
Cu6 0.00014 -0.00005 -0.00077
Cu7 0.00321 0.00139 -0.00430
Cu8 -0.00058 0.00113 -0.00746
Cu9 0.00009 0.00000 0.00059
Cu10 0.00160 0.00541 -0.00436
Cu11 -0.00044 -0.00024 0.00077
Cu12 0.00004 0.00209 -0.00143
Cu13 -0.00041 0.00040 0.00007
Cu14 0.00069 0.00011 0.00100
Cu15 -0.00027 0.00033 -0.00037
Cu16 0.00032 0.00033 -0.00036
Cu17 -0.00049 -0.00106 -0.00112
Cu18 0.00051 0.00037 0.00080
Cu19 -0.00046 -0.00055 0.00017
Cu20 0.01035 -0.01570 -0.01007
Ga1 0.00050 0.00041 0.00126
Ga2 0.00018 0.00005 0.00094
Sb1 0.02036 0.00735 -0.00010
Sb2 -0.00035 -0.00033 -0.00133
Sb3 0.00031 0.00007 0.00007
Sb4 -0.05589 -0.00111 0.01687
Sb5 -0.00051 -0.00097 -0.00036
Sb6 0.00079 -0.00120 -0.00125
Sb7 0.00080 0.00028 0.00097
Sb8 0.00008 0.00028 -0.00136
Sb9 -0.00035 0.00011 0.00053
Sb10 0.00047 -0.00010 -0.00105
Sb11 0.00459 -0.00275 0.00046
Sb12 0.00152 0.00173 0.00004
La1 0.00660 -0.00039 0.00243
La2 0.00069 -0.00058 0.00122
La3 0.00212 0.00371 0.00390
La4 0.00093 -0.00055 -0.00019

Sb4 moved by -0.01500 -0.00001 0.00000
Si1 -0.00011 0.00164 -0.00031
Si2 -0.00186 -0.00092 0.00229
Si3 -0.00171 -0.00010 -0.00303
Si4 -0.00010 -0.00058 0.00036
Si5 0.00057 0.00095 0.00106
Si6 0.00035 0.00034 -0.00065
Si7 -0.00123 0.00067 0.00176
Si8 -0.00001 -0.00088 0.00046
Si9 0.00009 -0.00016 -0.00036
Si10 -0.00049 -0.00054 0.00040
Cu1 -0.00020 -0.00004 0.00040
Cu2 -0.00015 0.00017 0.00030
Cu3 0.00044 -0.00006 0.00039
Cu4 -0.00001 0.00054 -0.00388
Cu5 -0.00018 0.00013 -0.00014
Cu6 -0.00060 -0.00029 0.00014
Cu7 -0.00160 -0.00212 0.00277
Cu8 -0.00039 -0.00110 0.00473
Cu9 0.00010 -0.00028 -0.00104
Cu10 -0.00238 -0.00643 0.00369
Cu11 -0.00051 0.00030 0.00022
Cu12 0.00056 -0.00098 -0.00170
Cu13 0.00001 0.00040 -0.00043
Cu14 0.00039 0.00027 0.00099
Cu15 -0.00023 0.00032 0.00004
Cu16 0.00001 -0.00014 0.00038
Cu17 0.00068 -0.00015 0.00016
Cu18 0.00021 -0.00001 -0.00142
Cu19 -0.00004 0.00016 0.00000
Cu20 -0.01101 0.01541 0.00938
Ga1 0.00048 0.00033 0.00083
Ga2 0.00035 0.00000 0.00083
Sb1 -0.01995 -0.00641 0.00301
Sb2 -0.00106 -0.00041 -0.00110
Sb3 0.00082 0.00027 0.00043
Sb4 0.05753 0.00269 -0.01873
Sb5 0.00074 -0.00047 -0.00097
Sb6 -0.00193 0.00075 0.00331
Sb7 -0.00122 -0.00087 0.00110
Sb8 -0.00120 -0.00047 -0.00104
Sb9 0.00019 0.00037 0.00000
Sb10 0.00038 -0.00016 -0.00049
Sb11 -0.00337 0.00372 -0.00199
Sb12 -0.00196 -0.00014 0.00118
La1 -0.00622 0.00093 -0.00134
La2 -0.00002 -0.00065 -0.00118
La3 -0.00344 -0.00570 -0.00107
La4 -0.00073 -0.00029 0.00027

Sb4 moved by -0.00509 0.01411 0.00001
Si1 0.00007 0.00013 -0.00039
Si2 0.00017 -0.00005 -0.00234
Si3 -0.00077 -0.00030 -0.00056
Si4 -0.00074 -0.00029 0.00026
Si5 0.00038 0.00101 0.00007
Si6 -0.00043 0.00091 -0.00053
Si7 -0.00116 0.00082 0.00145
Si8 -0.00052 -0.00048 0.00010
Si9 -0.00033 -0.00109 0.00033
Si10 0.00014 0.00015 0.00075
Cu1 -0.00042 0.00009 0.00048
Cu2 0.00002 0.00008 0.00007
Cu3 0.00030 -0.00009 0.00062
Cu4 0.00046 0.00199 0.00050
Cu5 0.00058 0.00020 -0.00013
Cu6 -0.00037 -0.00027 -0.00032
Cu7 0.00003 0.00001 -0.00096
Cu8 -0.00042 -0.00180 -0.00104
Cu9 0.00002 -0.00015 -0.00023
Cu10 0.00157 0.02292 -0.01138
Cu11 -0.00054 0.00018 0.00055
Cu12 0.00026 0.00047 -0.00158
Cu13 -0.00014 0.00029 -0.00011
Cu14 0.00050 0.00035 0.00117
Cu15 -0.00024 0.00051 0.00005
Cu16 0.00028 -0.00002 0.00005
Cu17 0.00053 -0.00037 0.00022
Cu18 0.00117 0.00009 -0.00003
Cu19 -0.00017 -0.00016 -0.00008
Cu20 -0.01362 0.01710 0.00907
Ga1 0.00046 0.00018 0.00097
Ga2 0.00033 0.00003 0.00099
Sb1 0.00039 -0.00593 0.00227
Sb2 -0.00075 -0.00031 -0.00135
Sb3 0.00082 -0.00016 0.00032
Sb4 0.01817 -0.06057 -0.00162
Sb5 0.00025 -0.00035 -0.00064
Sb6 -0.00272 0.00036 0.00316
Sb7 0.00022 -0.00147 0.00037
Sb8 -0.00071 0.00003 -0.00101
Sb9 -0.00012 0.00021 0.00027
Sb10 0.00016 0.00008 -0.00096
Sb11 -0.00436 0.01727 -0.00032
Sb12 0.00068 0.00307 -0.00158
La1 -0.00219 0.00125 -0.00058
La2 0.00014 0.00003 -0.00013
La3 0.00302 0.00360 0.00368
La4 -0.00035 0.00045 0.00008

Sb4 moved by 0.00509 -0.01411 -0.00001
Si1 -0.00006 0.00105 -0.00103
Si2 -0.00033 -0.00019 0.00214
Si3 -0.00039 0.00019 -0.00099
Si4 -0.00049 -0.00163 0.00023
Si5 0.00069 0.00068 0.00025
Si6 -0.00049 -0.00053 -0.00009
Si7 0.00027 0.00125 -0.00291
Si8 0.00000 -0.00061 0.00094
Si9 -0.00077 -0.00057 0.00022
Si10 0.00036 0.00030 0.00025
Cu1 -0.00040 0.00003 0.00063
Cu2 -0.00011 0.00021 0.00017
Cu3 0.00034 -0.00020 0.00126
Cu4 0.00170 -0.00181 0.00119
Cu5 0.00037 0.00010 -0.00026
Cu6 -0.00008 -0.00007 -0.00031
Cu7 0.00158 -0.00075 -0.00057
Cu8 -0.00038 0.00187 -0.00157
Cu9 0.00019 -0.00013 -0.00023
Cu10 -0.00179 -0.02263 0.00979
Cu11 -0.00041 -0.00013 0.00044
Cu12 0.00031 0.00062 -0.00160
Cu13 -0.00026 0.00051 -0.00025
Cu14 0.00058 0.00002 0.00082
Cu15 -0.00026 0.00012 -0.00037
Cu16 0.00005 0.00022 -0.00003
Cu17 -0.00035 -0.00087 -0.00119
Cu18 -0.00041 0.00029 -0.00059
Cu19 -0.00034 -0.00023 0.00025
Cu20 0.01373 -0.01763 -0.01015
Ga1 0.00053 0.00056 0.00113
Ga2 0.00021 0.00003 0.00078
Sb1 -0.00158 0.00660 0.00099
Sb2 -0.00065 -0.00043 -0.00108
Sb3 0.00031 0.00050 0.00019
Sb4 -0.01681 0.06093 0.00107
Sb5 0.00000 -0.00108 -0.00070
Sb6 0.00161 -0.00078 -0.00105
Sb7 -0.00066 0.00092 0.00171
Sb8 -0.00044 -0.00021 -0.00138
Sb9 -0.00002 0.00026 0.00027
Sb10 0.00068 -0.00035 -0.00060
Sb11 0.00544 -0.01635 -0.00118
Sb12 -0.00113 -0.00147 0.00284
La1 0.00272 -0.00045 0.00130
La2 0.00054 -0.00125 0.00014
La3 -0.00417 -0.00559 -0.00084
La4 0.00055 -0.00132 -0.00001

Sb4 moved by -0.00106 -0.00039 0.01496
Si1 0.00292 0.00217 0.00414
Si2 -0.00073 -0.00450 0.00496
Si3 0.00288 0.00163 0.00637
Si4 0.00055 -0.00052 -0.00085
Si5 -0.00051 0.00074 0.00006
Si6 -0.00007 -0.00013 0.00116
Si7 -0.00367 0.00373 0.00428
Si8 -0.00054 -0.00089 0.00136
Si9 -0.00075 -0.00100 0.00004
Si10 -0.00038 0.00009 0.00141
Cu1 -0.00015 0.00027 0.00034
Cu2 0.00011 0.00018 0.00004
Cu3 0.00006 -0.00025 0.00093
Cu4 0.00413 0.00091 0.03477
Cu5 0.00052 -0.00061 -0.00082
Cu6 0.00009 -0.00026 0.00011
Cu7 0.00133 -0.00103 0.00059
Cu8 -0.00112 0.00001 0.01055
Cu9 0.00078 0.00000 0.00053
Cu10 -0.00152 -0.01813 0.01072
Cu11 -0.00065 -0.00011 0.00070
Cu12 0.00023 -0.00022 -0.00093
Cu13 -0.00011 0.00038 -0.00048
Cu14 0.00057 0.00028 0.00116
Cu15 -0.00065 0.00100 -0.00080
Cu16 0.00016 0.00017 -0.00013
Cu17 0.00069 0.00023 0.00008
Cu18 0.00013 -0.00017 -0.00022
Cu19 -0.00010 -0.00017 -0.00002
Cu20 -0.01098 0.01323 0.01070
Ga1 0.00035 0.00012 0.00149
Ga2 0.00034 0.00023 0.00075
Sb1 -0.01628 -0.00405 -0.00108
Sb2 -0.00093 -0.00032 -0.00222
Sb3 0.00075 -0.00029 -0.00019
Sb4 0.02263 0.00710 -0.10117
Sb5 0.00008 -0.00099 -0.00044
Sb6 -0.00411 0.00238 0.00372
Sb7 -0.00005 0.00041 0.00245
Sb8 -0.00061 0.00002 -0.00159
Sb9 -0.00020 0.00070 0.00030
Sb10 0.00037 -0.00016 -0.00009
Sb11 0.00165 0.00056 -0.00243
Sb12 -0.00050 -0.00278 0.00399
La1 0.00092 0.00036 0.00052
La2 0.00030 -0.00048 0.00046
La3 0.00254 0.00093 0.00267
La4 -0.00046 -0.00077 0.00212

Sb4 moved by 0.00106 0.00039 -0.01496
Si1 -0.00302 -0.00101 -0.00566
Si2 0.00057 0.00433 -0.00525
Si3 -0.00391 -0.00171 -0.00776
Si4 -0.00180 -0.00142 0.00133
Si5 0.00162 0.00096 0.00025
Si6 -0.00087 0.00051 -0.00179
Si7 0.00284 -0.00172 -0.00580
Si8 0.00003 -0.00019 -0.00032
Si9 -0.00034 -0.00066 0.00050
Si10 0.00089 0.00036 -0.00042
Cu1 -0.00067 -0.00015 0.00078
Cu2 -0.00020 0.00010 0.00020
Cu3 0.00058 -0.00003 0.00093
Cu4 -0.00169 -0.00067 -0.02984
Cu5 0.00043 0.00091 0.00044
Cu6 -0.00053 -0.00009 -0.00073
Cu7 0.00025 0.00028 -0.00209
Cu8 0.00059 0.00012 -0.01462
Cu9 -0.00058 -0.00029 -0.00101
Cu10 0.00112 0.01786 -0.01162
Cu11 -0.00030 0.00016 0.00029
Cu12 0.00036 0.00130 -0.00222
Cu13 -0.00028 0.00042 0.00011
Cu14 0.00050 0.00008 0.00080
Cu15 0.00014 -0.00036 0.00048
Cu16 0.00016 0.00002 0.00015
Cu17 -0.00051 -0.00149 -0.00105
Cu18 0.00063 0.00056 -0.00039
Cu19 -0.00041 -0.00021 0.00019
Cu20 0.01049 -0.01331 -0.01108
Ga1 0.00063 0.00061 0.00061
Ga2 0.00020 -0.00018 0.00101
Sb1 0.01532 0.00480 0.00432
Sb2 -0.00047 -0.00041 -0.00021
Sb3 0.00039 0.00063 0.00069
Sb4 -0.02099 -0.00662 0.09767
Sb5 0.00017 -0.00042 -0.00088
Sb6 0.00296 -0.00277 -0.00163
Sb7 -0.00044 -0.00100 -0.00036
Sb8 -0.00052 -0.00020 -0.00080
Sb9 0.00005 -0.00023 0.00023
Sb10 0.00048 -0.00010 -0.00146
Sb11 -0.00048 0.00040 0.00088
Sb12 0.00006 0.00432 -0.00272
La1 -0.00066 0.00038 0.00020
La2 0.00035 -0.00075 -0.00038
La3 -0.00379 -0.00305 0.00008
La4 0.00065 -0.00009 -0.00201

Sb5 moved by 0.01500 0.00001 0.00000
Si1 0.00072 -0.00027 0.00018
Si2 0.00056 0.00002 -0.00147
Si3 0.00013 0.00018 -0.00107
Si4 -0.00152 -0.00006 -0.00133
Si5 0.00229 -0.00175 0.00391
Si6 -0.00067 0.00006 0.00221
Si7 -0.00007 0.00032 -0.00193
Si8 0.00023 -0.00037 0.00096
Si9 -0.00204 -0.00261 -0.00064
Si10 0.00044 0.00310 0.00227
Cu1 0.02028 -0.01147 0.00011
Cu2 0.00119 -0.00651 -0.00591
Cu3 0.01675 0.00427 -0.01144
Cu4 0.00090 0.00014 0.00105
Cu5 0.00022 0.00016 0.00009
Cu6 -0.00056 -0.00016 -0.00042
Cu7 0.00103 -0.00032 -0.00055
Cu8 -0.00046 0.00040 -0.00205
Cu9 0.00025 0.00154 -0.00097
Cu10 -0.00010 -0.00044 0.00012
Cu11 0.00337 0.01039 -0.00064
Cu12 0.00027 0.00051 -0.00186
Cu13 0.00383 -0.00337 0.00168
Cu14 0.00079 0.00162 0.00188
Cu15 -0.00043 0.00047 -0.00021
Cu16 0.00142 0.00062 -0.00005
Cu17 -0.00047 -0.00064 -0.00017
Cu18 0.00071 -0.00001 -0.00112
Cu19 0.01590 0.00483 0.00970
Cu20 0.00005 0.00053 -0.00051
Ga1 0.00417 0.00184 -0.00228
Ga2 0.00231 -0.00021 0.00032
Sb1 0.00019 0.00074 0.00232
Sb2 0.00347 0.00604 0.00099
Sb3 -0.00090 0.00108 0.00449
Sb4 0.00085 0.00035 -0.00126
Sb5 -0.09264 -0.00760 0.01161
Sb6 -0.00109 -0.00032 0.00128
Sb7 0.00028 0.00019 0.00117
Sb8 0.02136 0.00655 -0.00823
Sb9 -0.00247 -0.00016 0.00063
Sb10 -0.00003 -0.00882 0.00000
Sb11 0.00039 0.00026 -0.00102
Sb12 -0.00031 0.00057 0.00104
La1 0.00012 0.00046 -0.00028
La2 0.00052 -0.00064 -0.00223
La3 -0.00030 -0.00098 0.00109
La4 -0.00094 -0.00053 -0.00147

Sb5 moved by -0.01500 -0.00001 0.00000
Si1 -0.00072 0.00141 -0.00162
Si2 -0.00063 -0.00023 0.00133
Si3 -0.00123 -0.00028 -0.00042
Si4 0.00034 -0.00188 0.00180
Si5 -0.00127 0.00338 -0.00354
Si6 -0.00030 0.00031 -0.00281
Si7 -0.00083 0.00178 0.00052
Si8 -0.00069 -0.00069 0.00006
Si9 0.00098 0.00100 0.00118
Si10 0.00005 -0.00262 -0.00122
Cu1 -0.01967 0.01061 0.00103
Cu2 -0.00132 0.00673 0.00612
Cu3 -0.01701 -0.00501 0.01447
Cu4 0.00123 0.00004 0.00082
Cu5 0.00073 0.00013 -0.00046
Cu6 0.00011 -0.00016 -0.00018
Cu7 0.00060 -0.00041 -0.00103
Cu8 -0.00032 -0.00031 -0.00074
Cu9 -0.00005 -0.00183 0.00053
Cu10 -0.00047 -0.00054 -0.00075
Cu11 -0.00438 -0.01008 0.00169
Cu12 0.00030 0.00055 -0.00128
Cu13 -0.00402 0.00442 -0.00217
Cu14 0.00030 -0.00124 0.00013
Cu15 -0.00008 0.00016 -0.00014
Cu16 -0.00113 -0.00043 0.00008
Cu17 0.00064 -0.00062 -0.00083
Cu18 0.00004 0.00039 0.00050
Cu19 -0.01555 -0.00482 -0.00873
Cu20 -0.00103 -0.00011 0.00038
Ga1 -0.00322 -0.00119 0.00428
Ga2 -0.00182 0.00038 0.00137
Sb1 -0.00118 -0.00006 0.00086
Sb2 -0.00479 -0.00682 -0.00351
Sb3 0.00213 -0.00084 -0.00405
Sb4 0.00210 0.00054 -0.00107
Sb5 0.09139 0.00676 -0.01436
Sb6 -0.00005 -0.00013 0.00078
Sb7 -0.00077 -0.00075 0.00095
Sb8 -0.02264 -0.00673 0.00564
Sb9 0.00237 0.00069 -0.00021
Sb10 0.00083 0.00863 -0.00150
Sb11 0.00077 0.00070 -0.00053
Sb12 -0.00014 0.00101 0.00022
La1 0.00014 0.00033 0.00098
La2 0.00015 -0.00057 0.00225
La3 -0.00099 -0.00120 0.00165
La4 0.00112 -0.00037 0.00150

Sb5 moved by -0.00509 0.01411 0.00001
Si1 -0.00108 0.00436 -0.00090
Si2 -0.00055 -0.00057 -0.00055
Si3 -0.00118 -0.00029 0.00010
Si4 0.00066 -0.00153 0.00020
Si5 -0.00107 0.00040 -0.00261
Si6 -0.00060 -0.00043 -0.00019
Si7 -0.00096 0.00420 -0.00042
Si8 0.00015 -0.00001 -0.00025
Si9 -0.00170 -0.00074 0.00043
Si10 0.00151 0.00171 0.00334
Cu1 -0.01454 0.00860 0.00016
Cu2 -0.00451 0.01702 0.01354
Cu3 -0.00038 0.00158 0.00007
Cu4 0.00119 -0.00005 0.00078
Cu5 0.00046 0.00022 -0.00014
Cu6 0.00006 -0.00059 -0.00018
Cu7 0.00031 -0.00054 -0.00131
Cu8 -0.00007 -0.00012 -0.00205
Cu9 0.00148 -0.00100 -0.00078
Cu10 -0.00034 -0.00051 -0.00042
Cu11 0.00573 0.01803 0.00091
Cu12 0.00027 0.00059 -0.00149
Cu13 -0.00760 0.01626 -0.01446
Cu14 0.00106 -0.00092 0.00184
Cu15 -0.00006 -0.00039 -0.00031
Cu16 0.00011 -0.00032 -0.00004
Cu17 0.00080 -0.00086 -0.00004
Cu18 0.00021 0.00011 0.00028
Cu19 -0.00071 -0.00145 0.00069
Cu20 -0.00032 0.00001 0.00006
Ga1 -0.00263 -0.00159 0.00370
Ga2 0.00267 0.00422 -0.00196
Sb1 0.00024 -0.00008 0.00062
Sb2 0.00732 0.00110 -0.00023
Sb3 0.00156 -0.00414 0.00071
Sb4 0.00145 0.00075 -0.00142
Sb5 0.02384 -0.07462 0.00055
Sb6 -0.00064 -0.00018 0.00100
Sb7 -0.00042 -0.00173 0.00197
Sb8 -0.00522 -0.01003 -0.00185
Sb9 0.00067 -0.00091 -0.00030
Sb10 -0.00772 0.02530 -0.00103
Sb11 0.00039 0.00077 -0.00073
Sb12 0.00007 0.00081 0.00069
La1 0.00031 0.00005 0.00056
La2 0.00015 -0.00096 -0.00009
La3 -0.00088 -0.00096 0.00133
La4 0.00053 -0.00054 0.00023

Sb5 moved by 0.00509 -0.01411 -0.00001
Si1 0.00106 -0.00318 -0.00054
Si2 0.00044 0.00035 0.00033
Si3 0.00009 0.00019 -0.00160
Si4 -0.00186 -0.00039 0.00021
Si5 0.00212 0.00130 0.00288
Si6 -0.00036 0.00080 -0.00050
Si7 0.00008 -0.00214 -0.00098
Si8 -0.00063 -0.00105 0.00128
Si9 0.00066 -0.00091 0.00006
Si10 -0.00098 -0.00128 -0.00234
Cu1 0.01486 -0.00894 0.00101
Cu2 0.00475 -0.01775 -0.01434
Cu3 0.00103 -0.00187 0.00180
Cu4 0.00094 0.00024 0.00108
Cu5 0.00048 0.00008 -0.00025
Cu6 -0.00051 0.00023 -0.00043
Cu7 0.00132 -0.00018 -0.00023
Cu8 -0.00073 0.00019 -0.00069
Cu9 -0.00129 0.00072 0.00035
Cu10 -0.00023 -0.00047 -0.00022
Cu11 -0.00612 -0.01687 0.00016
Cu12 0.00030 0.00047 -0.00164
Cu13 0.00684 -0.01449 0.01303
Cu14 0.00004 0.00131 0.00018
Cu15 -0.00045 0.00103 -0.00002
Cu16 0.00019 0.00055 0.00005
Cu17 -0.00062 -0.00039 -0.00094
Cu18 0.00054 0.00027 -0.00087
Cu19 0.00031 0.00111 -0.00049
Cu20 -0.00066 0.00041 -0.00018
Ga1 0.00366 0.00232 -0.00162
Ga2 -0.00211 -0.00415 0.00370
Sb1 -0.00120 0.00075 0.00255
Sb2 -0.00883 -0.00185 -0.00219
Sb3 -0.00040 0.00447 -0.00014
Sb4 0.00150 0.00013 -0.00093
Sb5 -0.02516 0.07256 0.00023
Sb6 -0.00050 -0.00027 0.00108
Sb7 -0.00006 0.00118 0.00012
Sb8 0.00380 0.00975 -0.00041
Sb9 -0.00080 0.00141 0.00075
Sb10 0.00855 -0.02554 -0.00046
Sb11 0.00076 0.00018 -0.00083
Sb12 -0.00051 0.00078 0.00056
La1 -0.00006 0.00075 0.00013
La2 0.00050 -0.00027 0.00010
La3 -0.00041 -0.00122 0.00140
La4 -0.00035 -0.00032 -0.00017

Sb5 moved by -0.00106 -0.00039 0.01496
Si1 0.00033 0.00073 0.00037
Si2 -0.00161 -0.00130 0.00455
Si3 0.00028 -0.00003 -0.00072
Si4 -0.00249 -0.00344 0.00237
Si5 0.00411 -0.00094 0.00247
Si6 0.00069 0.00069 0.00368
Si7 -0.00134 0.00107 0.00055
Si8 -0.00038 -0.00017 -0.00004
Si9 -0.00363 0.00010 0.00206
Si10 0.00159 0.00393 0.00184
Cu1 -0.00249 0.00091 -0.00050
Cu2 -0.00457 0.01406 0.01180
Cu3 -0.01497 -0.00629 0.01637
Cu4 0.00110 0.00021 0.00105
Cu5 -0.00011 -0.00011 0.00215
Cu6 -0.00048 -0.00103 -0.00027
Cu7 0.00082 -0.00036 0.00016
Cu8 -0.00055 -0.00038 -0.00057
Cu9 -0.00065 -0.00110 0.00066
Cu10 -0.00026 -0.00020 -0.00132
Cu11 -0.00213 -0.00214 -0.00047
Cu12 0.00026 0.00062 -0.00196
Cu13 0.00274 -0.01377 0.01212
Cu14 0.00056 0.00077 0.00087
Cu15 -0.00032 0.00019 -0.00064
Cu16 -0.00088 0.00061 0.00071
Cu17 0.00094 -0.00041 0.00004
Cu18 -0.00001 0.00051 0.00095
Cu19 0.00155 0.00118 0.00341
Cu20 -0.00044 0.00005 -0.00008
Ga1 -0.00136 0.00102 0.00254
Ga2 -0.00169 -0.00212 0.00304
Sb1 -0.00122 0.00055 0.00096
Sb2 0.00322 0.00227 -0.00225
Sb3 0.00067 -0.00024 0.01111
Sb4 0.00184 0.00059 -0.00090
Sb5 0.02026 0.00696 -0.07216
Sb6 -0.00169 -0.00050 -0.00097
Sb7 -0.00035 -0.00087 -0.00012
Sb8 0.00101 -0.00083 -0.00407
Sb9 0.00050 0.00058 0.00017
Sb10 0.00121 -0.00037 -0.00387
Sb11 0.00055 0.00044 -0.00053
Sb12 -0.00064 0.00062 0.00035
La1 0.00058 0.00067 0.00120
La2 -0.00052 0.00044 0.00093
La3 -0.00089 -0.00170 0.00294
La4 0.00084 -0.00147 0.00001

Sb5 moved by 0.00106 0.00039 -0.01496
Si1 -0.00034 0.00045 -0.00181
Si2 0.00146 0.00107 -0.00458
Si3 -0.00139 -0.00008 -0.00077
Si4 0.00125 0.00142 -0.00186
Si5 -0.00307 0.00257 -0.00218
Si6 -0.00161 -0.00029 -0.00420
Si7 0.00044 0.00099 -0.00193
Si8 -0.00012 -0.00088 0.00106
Si9 0.00253 -0.00170 -0.00149
Si10 -0.00106 -0.00345 -0.00084
Cu1 0.00170 -0.00080 0.00163
Cu2 0.00475 -0.01464 -0.01207
Cu3 0.01445 0.00560 -0.01367
Cu4 0.00104 -0.00003 0.00080
Cu5 0.00107 0.00041 -0.00259
Cu6 0.00007 0.00064 -0.00041
Cu7 0.00079 -0.00037 -0.00174
Cu8 -0.00024 0.00046 -0.00217
Cu9 0.00086 0.00084 -0.00109
Cu10 -0.00030 -0.00078 0.00067
Cu11 0.00117 0.00219 0.00149
Cu12 0.00032 0.00045 -0.00118
Cu13 -0.00347 0.01541 -0.01300
Cu14 0.00053 -0.00041 0.00113
Cu15 -0.00019 0.00044 0.00031
Cu16 0.00120 -0.00036 -0.00073
Cu17 -0.00075 -0.00086 -0.00104
Cu18 0.00078 -0.00012 -0.00153
Cu19 -0.00175 -0.00146 -0.00303
Cu20 -0.00054 0.00036 -0.00004
Ga1 0.00234 -0.00032 -0.00043
Ga2 0.00224 0.00222 -0.00127
Sb1 0.00021 0.00014 0.00219
Sb2 -0.00460 -0.00296 -0.00021
Sb3 0.00042 0.00054 -0.01088
Sb4 0.00113 0.00031 -0.00141
Sb5 -0.01903 -0.00801 0.07097
Sb6 0.00057 0.00007 0.00306
Sb7 -0.00013 0.00028 0.00218
Sb8 -0.00229 0.00057 0.00172
Sb9 -0.00061 -0.00008 0.00027
Sb10 -0.00037 0.00011 0.00235
Sb11 0.00059 0.00051 -0.00102
Sb12 0.00020 0.00096 0.00089
La1 -0.00033 0.00012 -0.00050
La2 0.00116 -0.00171 -0.00091
La3 -0.00040 -0.00046 -0.00018
La4 -0.00065 0.00064 0.00004

Sb6 moved by 0.01500 0.00001 0.00000
Si1 -0.00025 0.00056 -0.00036
Si2 -0.00027 -0.00016 0.00012
Si3 0.04048 0.01316 -0.01380
Si4 -0.00067 -0.00088 0.00066
Si5 0.00057 0.00096 0.00046
Si6 -0.00020 0.00019 -0.00022
Si7 -0.00010 0.00107 -0.00126
Si8 0.00128 0.00188 -0.00015
Si9 -0.00047 -0.00074 0.00051
Si10 0.00013 0.00016 0.00066
Cu1 -0.00068 -0.00001 0.00052
Cu2 -0.00028 0.00015 0.00033
Cu3 0.00027 -0.00017 0.00073
Cu4 0.02574 -0.02437 -0.00709
Cu5 0.01776 0.00674 0.01271
Cu6 0.00054 0.00041 -0.00087
Cu7 0.00067 -0.00043 -0.00087
Cu8 -0.00010 -0.00027 -0.00202
Cu9 0.00021 -0.00008 -0.00058
Cu10 -0.00019 -0.00061 0.00060
Cu11 -0.00029 -0.00004 0.00057
Cu12 -0.00001 0.00027 -0.00161
Cu13 -0.00010 0.00049 0.00009
Cu14 0.00042 0.00018 0.00095
Cu15 -0.00007 0.00101 -0.00033
Cu16 0.00106 0.00037 0.00035
Cu17 0.00006 -0.00054 -0.00010
Cu18 0.00056 0.00040 -0.00078
Cu19 -0.00023 -0.00013 0.00011
Cu20 0.00041 0.00080 -0.00084
Ga1 0.00005 0.00062 0.00145
Ga2 0.00055 -0.00007 0.00071
Sb1 0.00038 0.00073 0.00269
Sb2 -0.00065 -0.00034 -0.00132
Sb3 0.00246 0.00030 0.00224
Sb4 0.00283 -0.00137 -0.00464
Sb5 -0.00040 -0.00097 -0.00184
Sb6 -0.12370 0.01782 0.00156
Sb7 -0.00049 0.00014 0.00066
Sb8 0.00011 -0.00006 -0.00165
Sb9 0.00045 0.00007 0.00019
Sb10 0.00021 -0.00020 -0.00111
Sb11 0.00341 -0.00016 0.00135
Sb12 0.00325 -0.00422 0.00074
La1 0.00204 0.00353 0.00387
La2 0.00308 -0.00121 0.00171
La3 0.01606 -0.00936 0.01201
La4 0.00411 -0.00561 -0.00710

Sb6 moved by -0.01500 -0.00001 0.00000
Si1 0.00022 0.00061 -0.00107
Si2 0.00013 -0.00008 -0.00029
Si3 -0.04404 -0.01436 0.01332
Si4 -0.00056 -0.00104 -0.00019
Si5 0.00051 0.00073 -0.00015
Si6 -0.00075 0.00017 -0.00040
Si7 -0.00078 0.00099 -0.00015
Si8 -0.00180 -0.00299 0.00120
Si9 -0.00062 -0.00093 0.00004
Si10 0.00038 0.00029 0.00034
Cu1 -0.00013 0.00012 0.00059
Cu2 0.00020 0.00012 -0.00009
Cu3 0.00037 -0.00012 0.00115
Cu4 -0.02227 0.02296 0.00854
Cu5 -0.01574 -0.00597 -0.01200
Cu6 -0.00097 -0.00076 0.00025
Cu7 0.00095 -0.00031 -0.00069
Cu8 -0.00068 0.00035 -0.00074
Cu9 0.00000 -0.00020 0.00013
Cu10 -0.00038 -0.00038 -0.00124
Cu11 -0.00066 0.00009 0.00043
Cu12 0.00057 0.00079 -0.00154
Cu13 -0.00030 0.00032 -0.00045
Cu14 0.00066 0.00019 0.00104
Cu15 -0.00043 -0.00037 -0.00001
Cu16 -0.00073 -0.00016 -0.00033
Cu17 0.00012 -0.00071 -0.00089
Cu18 0.00019 0.00000 0.00019
Cu19 -0.00029 -0.00026 0.00006
Cu20 -0.00139 -0.00038 0.00071
Ga1 0.00093 0.00010 0.00065
Ga2 -0.00001 0.00012 0.00106
Sb1 -0.00136 -0.00005 0.00047
Sb2 -0.00076 -0.00040 -0.00112
Sb3 -0.00132 0.00004 -0.00176
Sb4 0.00011 0.00225 0.00234
Sb5 0.00064 -0.00045 0.00051
Sb6 0.12327 -0.01646 -0.00058
Sb7 0.00000 -0.00070 0.00144
Sb8 -0.00124 -0.00011 -0.00075
Sb9 -0.00057 0.00042 0.00034
Sb10 0.00063 -0.00007 -0.00043
Sb11 -0.00223 0.00112 -0.00289
Sb12 -0.00368 0.00581 0.00052
La1 -0.00177 -0.00279 -0.00319
La2 -0.00231 0.00009 -0.00180
La3 -0.01820 0.00757 -0.00980
La4 -0.00389 0.00480 0.00721

Sb6 moved by -0.00509 0.01411 0.00001
Si1 0.00014 0.00021 -0.00075
Si2 -0.00017 0.00011 -0.00017
Si3 -0.00169 0.00266 -0.00421
Si4 -0.00051 -0.00081 0.00022
Si5 0.00031 0.00073 0.00012
Si6 -0.00055 0.00025 -0.00035
Si7 -0.00054 0.00087 -0.00079
Si8 0.00064 -0.00111 0.00148
Si9 -0.00053 -0.00097 0.00034
Si10 0.00025 0.00028 0.00050
Cu1 -0.00032 0.00012 0.00052
Cu2 0.00001 0.00031 -0.00017
Cu3 0.00039 -0.00021 0.00101
Cu4 -0.02772 0.02807 0.00717
Cu5 -0.00393 -0.00160 -0.00301
Cu6 -0.00039 0.00011 -0.00033
Cu7 0.00089 -0.00038 -0.00085
Cu8 -0.00076 0.00021 -0.00077
Cu9 0.00005 -0.00013 -0.00002
Cu10 -0.00069 -0.00019 -0.00051
Cu11 -0.00061 0.00035 0.00046
Cu12 0.00036 0.00066 -0.00151
Cu13 -0.00011 0.00024 -0.00005
Cu14 0.00043 0.00020 0.00099
Cu15 0.00091 -0.00003 -0.00040
Cu16 0.00008 0.00072 0.00016
Cu17 0.00002 -0.00073 -0.00031
Cu18 0.00064 0.00046 -0.00087
Cu19 -0.00020 -0.00009 -0.00012
Cu20 -0.00071 0.00096 -0.00010
Ga1 0.00094 -0.00016 0.00100
Ga2 -0.00006 0.00058 0.00087
Sb1 -0.00023 0.00023 0.00224
Sb2 -0.00083 -0.00035 -0.00093
Sb3 -0.00041 0.00059 0.00142
Sb4 0.00009 0.00129 0.00238
Sb5 0.00021 -0.00061 -0.00054
Sb6 0.05682 -0.08302 -0.00342
Sb7 0.00014 0.00034 0.00017
Sb8 -0.00085 -0.00001 -0.00072
Sb9 -0.00025 0.00140 -0.00052
Sb10 0.00080 -0.00007 -0.00098
Sb11 0.00028 0.00123 -0.00193
Sb12 -0.00330 0.01700 0.00012
La1 0.00314 0.01106 0.00411
La2 -0.00025 0.00834 -0.00939
La3 -0.01525 0.00395 -0.00528
La4 -0.00665 0.00695 0.01374

Sb6 moved by 0.00509 -0.01411 -0.00001
Si1 -0.00015 0.00096 -0.00068
Si2 0.00003 -0.00034 0.00000
Si3 0.00077 -0.00260 0.00263
Si4 -0.00071 -0.00111 0.00026
Si5 0.00077 0.00096 0.00019
Si6 -0.00040 0.00012 -0.00027
Si7 -0.00036 0.00119 -0.00063
Si8 -0.00114 0.00003 -0.00045
Si9 -0.00057 -0.00070 0.00021
Si10 0.00026 0.00017 0.00049
Cu1 -0.00049 0.00000 0.00058
Cu2 -0.00009 -0.00002 0.00041
Cu3 0.00024 -0.00008 0.00088
Cu4 0.03213 -0.02938 -0.00575
Cu5 0.00465 0.00188 0.00245
Cu6 -0.00003 -0.00046 -0.00032
Cu7 0.00073 -0.00035 -0.00072
Cu8 -0.00002 -0.00013 -0.00199
Cu9 0.00016 -0.00015 -0.00044
Cu10 0.00011 -0.00080 -0.00013
Cu11 -0.00035 -0.00030 0.00054
Cu12 0.00021 0.00041 -0.00162
Cu13 -0.00029 0.00056 -0.00032
Cu14 0.00065 0.00017 0.00100
Cu15 -0.00145 0.00063 0.00008
Cu16 0.00025 -0.00052 -0.00014
Cu17 0.00016 -0.00053 -0.00067
Cu18 0.00012 -0.00007 0.00027
Cu19 -0.00032 -0.00030 0.00029
Cu20 -0.00028 -0.00054 -0.00003
Ga1 0.00004 0.00090 0.00111
Ga2 0.00061 -0.00052 0.00088
Sb1 -0.00076 0.00045 0.00092
Sb2 -0.00057 -0.00038 -0.00149
Sb3 0.00155 -0.00025 -0.00094
Sb4 0.00285 -0.00041 -0.00473
Sb5 0.00005 -0.00081 -0.00078
Sb6 -0.05930 0.08438 0.00588
Sb7 -0.00061 -0.00089 0.00191
Sb8 -0.00029 -0.00017 -0.00166
Sb9 0.00013 -0.00092 0.00106
Sb10 0.00004 -0.00019 -0.00056
Sb11 0.00089 -0.00027 0.00036
Sb12 0.00285 -0.01543 0.00115
La1 -0.00305 -0.01056 -0.00361
La2 0.00094 -0.00984 0.00980
La3 0.01344 -0.00612 0.00780
La4 0.00663 -0.00766 -0.01323

Sb6 moved by -0.00106 -0.00039 0.01496
Si1 -0.00037 0.00039 -0.00153
Si2 0.00029 0.00000 -0.00051
Si3 -0.01755 -0.00900 0.00854
Si4 -0.00059 -0.00121 0.00024
Si5 0.00062 0.00065 0.00046
Si6 -0.00065 0.00000 -0.00070
Si7 -0.00002 0.00113 -0.00075
Si8 -0.00054 -0.00017 0.00059
Si9 -0.00042 -0.00074 0.00062
Si10 0.00004 0.00055 0.00075
Cu1 -0.00029 0.00001 0.00052
Cu2 0.00010 0.00022 0.00026
Cu3 0.00009 -0.00017 0.00105
Cu4 -0.00415 0.00384 0.00012
Cu5 0.01321 0.00384 0.01095
Cu6 -0.00237 -0.00075 0.00106
Cu7 0.00102 -0.00041 -0.00064
Cu8 -0.00088 0.00010 -0.00111
Cu9 -0.00013 -0.00008 -0.00016
Cu10 0.00039 -0.00027 -0.00006
Cu11 -0.00064 0.00010 0.00069
Cu12 -0.00009 0.00093 -0.00212
Cu13 -0.00006 0.00039 0.00020
Cu14 0.00043 0.00019 0.00096
Cu15 -0.00032 0.00044 0.00047
Cu16 -0.00049 -0.00005 0.00093
Cu17 0.00007 -0.00048 -0.00112
Cu18 -0.00006 -0.00001 0.00015
Cu19 -0.00029 -0.00029 0.00037
Cu20 -0.00117 -0.00034 0.00214
Ga1 0.00046 0.00042 0.00052
Ga2 0.00018 0.00004 0.00087
Sb1 0.00016 0.00120 0.00495
Sb2 -0.00104 0.00001 -0.00087
Sb3 0.00127 0.00069 0.00624
Sb4 -0.00087 0.00197 0.00156
Sb5 0.00041 -0.00064 -0.00257
Sb6 0.00914 -0.00387 -0.07314
Sb7 -0.00054 -0.00078 0.00271
Sb8 -0.00094 -0.00065 -0.00064
Sb9 -0.00051 -0.00072 0.00186
Sb10 0.00089 0.00001 -0.00108
Sb11 0.00077 0.00069 0.00002
Sb12 -0.00015 0.00149 -0.00032
La1 0.00310 0.00489 0.00246
La2 0.00056 -0.01014 0.01247
La3 0.00807 -0.00320 0.00402
La4 -0.00615 0.00978 0.01860

Sb6 moved by 0.00106 0.00039 -0.01496
Si1 0.00034 0.00079 0.00012
Si2 -0.00041 -0.00023 0.00034
Si3 0.01589 0.00873 -0.00999
Si4 -0.00063 -0.00072 0.00023
Si5 0.00046 0.00104 -0.00015
Si6 -0.00030 0.00036 0.00008
Si7 -0.00088 0.00093 -0.00067
Si8 0.00001 -0.00092 0.00045
Si9 -0.00068 -0.00091 -0.00007
Si10 0.00047 -0.00009 0.00025
Cu1 -0.00051 0.00011 0.00059
Cu2 -0.00018 0.00006 -0.00001
Cu3 0.00054 -0.00013 0.00083
Cu4 0.00616 -0.00348 0.00184
Cu5 -0.01164 -0.00339 -0.01118
Cu6 0.00185 0.00037 -0.00163
Cu7 0.00060 -0.00032 -0.00093
Cu8 0.00011 -0.00003 -0.00166
Cu9 0.00034 -0.00020 -0.00029
Cu10 -0.00095 -0.00072 -0.00060
Cu11 -0.00031 -0.00004 0.00031
Cu12 0.00066 0.00013 -0.00103
Cu13 -0.00035 0.00042 -0.00055
Cu14 0.00065 0.00018 0.00103
Cu15 -0.00018 0.00021 -0.00080
Cu16 0.00079 0.00025 -0.00091
Cu17 0.00011 -0.00078 0.00013
Cu18 0.00082 0.00040 -0.00076
Cu19 -0.00023 -0.00010 -0.00020
Cu20 0.00021 0.00077 -0.00231
Ga1 0.00051 0.00031 0.00156
Ga2 0.00036 0.00001 0.00089
Sb1 -0.00116 -0.00054 -0.00181
Sb2 -0.00037 -0.00074 -0.00155
Sb3 -0.00012 -0.00036 -0.00572
Sb4 0.00382 -0.00109 -0.00390
Sb5 -0.00016 -0.00077 0.00124
Sb6 -0.00957 0.00325 0.07373
Sb7 0.00007 0.00022 -0.00063
Sb8 -0.00020 0.00046 -0.00176
Sb9 0.00040 0.00120 -0.00132
Sb10 -0.00006 -0.00028 -0.00045
Sb11 0.00039 0.00026 -0.00154
Sb12 -0.00029 0.00017 0.00158
La1 -0.00290 -0.00417 -0.00176
La2 0.00016 0.00846 -0.01200
La3 -0.00959 0.00105 -0.00119
La4 0.00597 -0.01011 -0.01784

Sb7 moved by 0.01500 0.00001 0.00000
Si1 -0.00038 0.00167 -0.00122
Si2 -0.00028 0.00145 0.00217
Si3 -0.00021 -0.00067 -0.00083
Si4 0.00016 -0.00175 0.00059
Si5 0.00031 0.00151 -0.00135
Si6 0.00108 -0.00272 -0.00428
Si7 0.00013 -0.00166 0.00345
Si8 -0.00042 -0.00035 0.00064
Si9 0.00009 -0.00125 0.00110
Si10 0.00082 0.00002 0.00067
Cu1 -0.00024 0.00011 -0.00004
Cu2 0.00015 0.00009 0.00027
Cu3 0.00015 0.00016 0.00135
Cu4 0.00066 -0.00035 0.00041
Cu5 0.00024 0.00025 0.00008
Cu6 -0.00014 -0.00032 -0.00012
Cu7 0.00024 0.00062 0.00007
Cu8 0.00016 0.00210 -0.00191
Cu9 0.00047 0.00058 -0.00070
Cu10 -0.00010 0.00386 0.00036
Cu11 -0.00031 -0.00001 0.00083
Cu12 0.02482 -0.02371 -0.00634
Cu13 -0.00013 0.00043 -0.00012
Cu14 0.00086 0.00002 0.00106
Cu15 -0.00024 0.00016 0.00005
Cu16 0.00003 0.00013 0.00002
Cu17 0.01054 0.00273 -0.01217
Cu18 0.00919 0.00331 0.00572
Cu19 0.00000 -0.00077 -0.00138
Cu20 0.01722 -0.00935 0.00243
Ga1 0.00049 0.00044 0.00110
Ga2 0.00057 0.00010 0.00095
Sb1 -0.00005 -0.00687 0.00191
Sb2 -0.00142 -0.00062 -0.00099
Sb3 0.00057 0.00015 0.00081
Sb4 0.00245 0.00129 -0.00084
Sb5 0.00065 -0.00072 -0.00073
Sb6 -0.00083 0.00008 0.00075
Sb7 -0.10460 0.02409 0.03566
Sb8 -0.00111 -0.00021 -0.00130
Sb9 0.00019 0.00031 0.00005
Sb10 0.00092 0.00058 -0.00178
Sb11 0.02927 0.01255 -0.01875
Sb12 0.00069 0.00067 0.00133
La1 0.00309 -0.00585 -0.00938
La2 0.00021 -0.00050 -0.00024
La3 0.00391 -0.00104 0.00060
La4 0.00013 -0.00070 0.00009

Sb7 moved by -0.01500 -0.00001 0.00000
Si1 0.00034 -0.00050 -0.00027
Si2 0.00016 -0.00167 -0.00234
Si3 -0.00089 0.00057 -0.00068
Si4 -0.00141 -0.00015 -0.00014
Si5 0.00079 0.00015 0.00166
Si6 -0.00205 0.00310 0.00361
Si7 -0.00096 0.00373 -0.00489
Si8 -0.00008 -0.00072 0.00039
Si9 -0.00121 -0.00041 -0.00056
Si10 -0.00030 0.00044 0.00033
Cu1 -0.00057 0.00000 0.00114
Cu2 -0.00023 0.00020 -0.00003
Cu3 0.00047 -0.00045 0.00055
Cu4 0.00148 0.00053 0.00145
Cu5 0.00070 0.00005 -0.00049
Cu6 -0.00031 -0.00003 -0.00050
Cu7 0.00139 -0.00137 -0.00165
Cu8 -0.00096 -0.00202 -0.00087
Cu9 -0.00027 -0.00086 0.00027
Cu10 -0.00051 -0.00499 -0.00106
Cu11 -0.00064 0.00007 0.00016
Cu12 -0.02310 0.02329 0.00276
Cu13 -0.00026 0.00037 -0.00025
Cu14 0.00022 0.00035 0.00092
Cu15 -0.00027 0.00048 -0.00038
Cu16 0.00029 0.00008 0.00000
Cu17 -0.00981 -0.00375 0.01030
Cu18 -0.00887 -0.00320 -0.00683
Cu19 -0.00051 0.00039 0.00156
Cu20 -0.01959 0.01054 -0.00271
Ga1 0.00049 0.00028 0.00100
Ga2 -0.00003 -0.00004 0.00082
Sb1 -0.00092 0.00749 0.00129
Sb2 0.00003 -0.00012 -0.00145
Sb3 0.00056 0.00019 -0.00031
Sb4 0.00043 -0.00037 -0.00142
Sb5 -0.00041 -0.00071 -0.00058
Sb6 -0.00033 -0.00054 0.00138
Sb7 0.10524 -0.02322 -0.03229
Sb8 -0.00003 0.00004 -0.00108
Sb9 -0.00033 0.00017 0.00049
Sb10 -0.00009 -0.00084 0.00026
Sb11 -0.02909 -0.01216 0.01795
Sb12 -0.00118 0.00093 -0.00006
La1 -0.00279 0.00675 0.01019
La2 0.00046 -0.00073 0.00026
La3 -0.00507 -0.00115 0.00217
La4 0.00005 -0.00015 -0.00005

Sb7 moved by -0.00509 0.01411 0.00001
Si1 0.00047 0.00060 -0.00115
Si2 0.00054 0.00168 0.00321
Si3 -0.00162 0.00116 -0.00111
Si4 -0.00072 0.00066 -0.00028
Si5 0.00018 0.00250 -0.00002
Si6 -0.00177 0.00163 0.00319
Si7 -0.00146 0.00138 -0.00307
Si8 0.00034 -0.00066 0.00097
Si9 -0.00111 -0.00023 0.00086
Si10 -0.00026 0.00047 0.00041
Cu1 -0.00042 0.00038 0.00053
Cu2 -0.00028 0.00050 0.00015
Cu3 0.00046 -0.00044 0.00123
Cu4 0.00081 -0.00029 0.00107
Cu5 0.00060 0.00014 -0.00013
Cu6 -0.00029 0.00008 -0.00030
Cu7 0.00189 -0.00165 -0.00047
Cu8 0.00111 -0.00089 -0.00184
Cu9 0.00015 -0.00001 -0.00082
Cu10 0.00112 0.00790 -0.00068
Cu11 -0.00058 0.00008 0.00056
Cu12 -0.03151 0.02826 0.00581
Cu13 -0.00019 0.00054 -0.00021
Cu14 0.00055 0.00003 0.00051
Cu15 -0.00028 0.00025 -0.00021
Cu16 0.00008 0.00014 -0.00008
Cu17 -0.00308 -0.00069 0.00227
Cu18 -0.00168 -0.00151 0.00012
Cu19 -0.00020 -0.00009 0.00070
Cu20 -0.01178 0.00593 -0.00056
Ga1 0.00073 0.00039 0.00104
Ga2 0.00005 0.00022 0.00092
Sb1 -0.00389 0.01715 0.00022
Sb2 -0.00047 -0.00026 -0.00163
Sb3 0.00031 0.00041 -0.00023
Sb4 0.00168 -0.00084 -0.00060
Sb5 0.00039 -0.00201 -0.00117
Sb6 -0.00008 0.00043 0.00073
Sb7 0.05718 -0.07697 -0.01551
Sb8 -0.00073 -0.00021 -0.00100
Sb9 0.00002 0.00020 0.00056
Sb10 0.00045 -0.00042 0.00007
Sb11 0.00275 -0.00248 -0.00422
Sb12 -0.00132 0.00059 0.00085
La1 -0.00576 0.00923 0.01435
La2 0.00037 -0.00091 0.00029
La3 -0.00284 0.00774 -0.00500
La4 0.00011 -0.00012 -0.00033

Sb7 moved by 0.00509 -0.01411 -0.00001
Si1 -0.00049 0.00056 -0.00027
Si2 -0.00069 -0.00190 -0.00336
Si3 0.00051 -0.00126 -0.00039
Si4 -0.00052 -0.00260 0.00072
Si5 0.00092 -0.00082 0.00030
Si6 0.00082 -0.00125 -0.00383
Si7 0.00056 0.00065 0.00169
Si8 -0.00084 -0.00043 0.00007
Si9 0.00000 -0.00144 -0.00028
Si10 0.00078 0.00000 0.00062
Cu1 -0.00040 -0.00026 0.00057
Cu2 0.00020 -0.00021 0.00008
Cu3 0.00017 0.00014 0.00066
Cu4 0.00131 0.00048 0.00079
Cu5 0.00033 0.00015 -0.00028
Cu6 -0.00016 -0.00043 -0.00033
Cu7 -0.00026 0.00089 -0.00112
Cu8 -0.00188 0.00098 -0.00090
Cu9 0.00006 -0.00026 0.00036
Cu10 -0.00208 -0.00957 -0.00002
Cu11 -0.00037 -0.00003 0.00044
Cu12 0.03437 -0.02874 -0.00956
Cu13 -0.00020 0.00026 -0.00016
Cu14 0.00053 0.00034 0.00147
Cu15 -0.00024 0.00038 -0.00011
Cu16 0.00024 0.00006 0.00010
Cu17 0.00314 -0.00056 -0.00314
Cu18 0.00246 0.00189 -0.00070
Cu19 -0.00032 -0.00029 -0.00053
Cu20 0.00994 -0.00529 0.00038
Ga1 0.00026 0.00033 0.00106
Ga2 0.00050 -0.00016 0.00084
Sb1 0.00293 -0.01650 0.00294
Sb2 -0.00093 -0.00048 -0.00081
Sb3 0.00083 -0.00008 0.00073
Sb4 0.00128 0.00172 -0.00176
Sb5 -0.00013 0.00057 -0.00013
Sb6 -0.00104 -0.00087 0.00136
Sb7 -0.05864 0.07846 0.01756
Sb8 -0.00042 0.00003 -0.00139
Sb9 -0.00016 0.00027 -0.00004
Sb10 0.00038 0.00017 -0.00158
Sb11 -0.00143 0.00355 0.00251
Sb12 0.00087 0.00101 0.00039
La1 0.00585 -0.00825 -0.01314
La2 0.00031 -0.00032 -0.00026
La3 0.00159 -0.01020 0.00809
La4 0.00008 -0.00073 0.00038

Sb7 moved by -0.00106 -0.00039 0.01496
Si1 -0.00049 -0.00059 -0.00050
Si2 0.00110 0.00216 0.00152
Si3 -0.00065 0.00023 0.00082
Si4 -0.00043 -0.00179 0.00210
Si5 0.00046 -0.00021 0.00296
Si6 -0.00379 0.00246 0.00188
Si7 0.00227 -0.00022 0.00138
Si8 -0.00032 -0.00038 0.00175
Si9 -0.00072 -0.00054 0.00289
Si10 0.00052 0.00025 0.00412
Cu1 -0.00015 -0.00005 0.00142
Cu2 -0.00027 0.00000 0.00101
Cu3 0.00066 0.00068 0.00129
Cu4 0.00028 -0.00038 0.00136
Cu5 0.00013 0.00012 -0.00025
Cu6 -0.00035 -0.00027 0.00001
Cu7 0.00095 0.00033 -0.00025
Cu8 -0.00122 -0.00101 -0.00128
Cu9 -0.00030 -0.00073 -0.00003
Cu10 -0.00039 -0.00073 -0.00086
Cu11 -0.00029 0.00012 -0.00027
Cu12 -0.01044 0.01131 -0.00292
Cu13 -0.00012 0.00029 -0.00011
Cu14 0.00078 -0.00016 0.00236
Cu15 -0.00068 0.00006 -0.00021
Cu16 0.00005 0.00001 0.00049
Cu17 -0.01247 -0.00480 0.01521
Cu18 -0.00061 0.00100 0.00011
Cu19 -0.00083 0.00012 0.00094
Cu20 0.00200 -0.00044 -0.00118
Ga1 0.00066 0.00035 0.00093
Ga2 0.00027 -0.00009 0.00104
Sb1 0.00015 0.00199 0.00154
Sb2 -0.00150 -0.00049 -0.00073
Sb3 0.00045 0.00002 0.00051
Sb4 0.00131 -0.00035 0.00020
Sb5 0.00018 0.00036 -0.00172
Sb6 -0.00094 -0.00133 0.00268
Sb7 0.04027 -0.00541 -0.07569
Sb8 -0.00060 -0.00008 -0.00102
Sb9 0.00013 0.00039 0.00062
Sb10 0.00045 -0.00040 -0.00157
Sb11 -0.00872 -0.00472 0.00329
Sb12 -0.00031 0.00138 0.00355
La1 -0.00636 0.01247 0.01796
La2 0.00036 -0.00062 -0.00032
La3 -0.00067 -0.00977 0.01271
La4 0.00017 -0.00050 0.00025

Sb7 moved by 0.00106 0.00039 -0.01496
Si1 0.00045 0.00175 -0.00095
Si2 -0.00122 -0.00237 -0.00167
Si3 -0.00046 -0.00034 -0.00229
Si4 -0.00081 -0.00013 -0.00166
Si5 0.00063 0.00192 -0.00270
Si6 0.00279 -0.00211 -0.00249
Si7 -0.00306 0.00230 -0.00279
Si8 -0.00018 -0.00068 -0.00072
Si9 -0.00040 -0.00113 -0.00246
Si10 -0.00002 0.00019 -0.00330
Cu1 -0.00066 0.00016 -0.00031
Cu2 0.00019 0.00029 -0.00077
Cu3 -0.00004 -0.00097 0.00059
Cu4 0.00186 0.00057 0.00050
Cu5 0.00080 0.00017 -0.00015
Cu6 -0.00010 -0.00008 -0.00063
Cu7 0.00068 -0.00105 -0.00132
Cu8 0.00044 0.00109 -0.00147
Cu9 0.00052 0.00045 -0.00040
Cu10 -0.00020 -0.00025 0.00021
Cu11 -0.00068 -0.00007 0.00130
Cu12 0.01094 -0.01016 -0.00005
Cu13 -0.00029 0.00051 -0.00028
Cu14 0.00030 0.00052 -0.00037
Cu15 0.00016 0.00058 -0.00011
Cu16 0.00027 0.00019 -0.00047
Cu17 0.01376 0.00381 -0.01711
Cu18 0.00116 -0.00072 -0.00086
Cu19 0.00031 -0.00049 -0.00079
Cu20 -0.00290 0.00081 0.00114
Ga1 0.00033 0.00037 0.00116
Ga2 0.00028 0.00014 0.00072
Sb1 -0.00112 -0.00126 0.00158
Sb2 0.00012 -0.00023 -0.00173
Sb3 0.00067 0.00033 -0.00005
Sb4 0.00161 0.00119 -0.00248
Sb5 0.00006 -0.00176 0.00047
Sb6 -0.00018 0.00088 -0.00061
Sb7 -0.04111 0.00462 0.07741
Sb8 -0.00053 -0.00009 -0.00139
Sb9 -0.00027 0.00007 -0.00013
Sb10 0.00040 0.00012 0.00010
Sb11 0.00960 0.00549 -0.00479
Sb12 -0.00014 0.00023 -0.00227
La1 0.00622 -0.01096 -0.01638
La2 0.00030 -0.00061 0.00038
La3 -0.00050 0.00707 -0.00943
La4 0.00002 -0.00033 -0.00018

Sb8 moved by 0.01500 0.00001 0.00000
Si1 -0.00031 0.00090 -0.00065
Si2 -0.00016 0.00030 -0.00001
Si3 -0.00094 -0.00015 0.00006
Si4 -0.00069 -0.00057 -0.00032
Si5 0.00095 0.00170 -0.00191
Si6 -0.00029 0.00030 -0.00108
Si7 0.00003 0.00112 -0.00088
Si8 -0.00033 -0.00065 0.00048
Si9 0.00064 -0.00111 0.00208
Si10 0.00099 -0.00049 -0.00260
Cu1 0.00220 0.00703 -0.00245
Cu2 0.00147 0.00421 0.00143
Cu3 0.00303 0.00093 -0.00185
Cu4 0.00115 0.00004 0.00086
Cu5 0.00079 -0.00008 -0.00019
Cu6 0.00050 -0.00017 -0.00109
Cu7 0.00067 -0.00058 -0.00033
Cu8 -0.00059 0.00006 -0.00100
Cu9 0.00016 0.00024 -0.00027
Cu10 -0.00039 -0.00034 -0.00029
Cu11 0.01447 -0.01102 -0.00808
Cu12 0.00022 0.00060 -0.00153
Cu13 0.05309 0.01730 -0.01303
Cu14 -0.00002 -0.00035 -0.00012
Cu15 -0.00035 0.00058 -0.00020
Cu16 0.00118 -0.00016 -0.00054
Cu17 0.00051 -0.00059 -0.00051
Cu18 0.00060 0.00024 0.00033
Cu19 0.00280 0.00101 -0.00970
Cu20 -0.00054 -0.00008 0.00015
Ga1 -0.00150 0.00502 0.00585
Ga2 0.01724 -0.01738 0.02217
Sb1 -0.00136 0.00025 0.00086
Sb2 -0.00035 -0.00639 -0.00144
Sb3 0.00634 -0.00434 -0.00682
Sb4 0.00212 0.00053 -0.00116
Sb5 0.02222 0.00229 0.00268
Sb6 0.00010 -0.00027 0.00072
Sb7 -0.00079 -0.00064 0.00098
Sb8 -0.13465 -0.01336 0.01501
Sb9 0.00187 0.00418 -0.00338
Sb10 0.00419 0.00967 0.00378
Sb11 0.00081 0.00049 -0.00069
Sb12 0.00002 0.00079 0.00006
La1 0.00032 0.00017 0.00044
La2 0.00108 0.00023 0.00038
La3 -0.00073 -0.00091 0.00174
La4 0.00224 -0.00053 0.00207

Sb8 moved by -0.01500 -0.00001 0.00000
Si1 0.00029 0.00026 -0.00078
Si2 0.00004 -0.00050 -0.00016
Si3 -0.00018 0.00006 -0.00152
Si4 -0.00051 -0.00140 0.00081
Si5 0.00010 0.00001 0.00222
Si6 -0.00067 0.00007 0.00046
Si7 -0.00094 0.00093 -0.00053
Si8 -0.00016 -0.00044 0.00055
Si9 -0.00177 -0.00049 -0.00147
Si10 -0.00046 0.00095 0.00367
Cu1 -0.00284 -0.00705 0.00363
Cu2 -0.00155 -0.00394 -0.00117
Cu3 -0.00250 -0.00123 0.00381
Cu4 0.00098 0.00014 0.00101
Cu5 0.00016 0.00037 -0.00022
Cu6 -0.00094 -0.00017 0.00045
Cu7 0.00095 -0.00015 -0.00126
Cu8 -0.00020 0.00001 -0.00176
Cu9 0.00006 -0.00053 -0.00018
Cu10 -0.00018 -0.00064 -0.00034
Cu11 -0.01615 0.01183 0.00963
Cu12 0.00035 0.00046 -0.00161
Cu13 -0.05044 -0.01517 0.01156
Cu14 0.00111 0.00071 0.00211
Cu15 -0.00017 0.00005 -0.00015
Cu16 -0.00086 0.00039 0.00053
Cu17 -0.00033 -0.00066 -0.00047
Cu18 0.00015 0.00015 -0.00093
Cu19 -0.00318 -0.00138 0.01011
Cu20 -0.00043 0.00050 -0.00027
Ga1 0.00263 -0.00417 -0.00363
Ga2 -0.01694 0.01828 -0.02110
Sb1 0.00040 0.00042 0.00232
Sb2 -0.00106 0.00562 -0.00110
Sb3 -0.00528 0.00458 0.00716
Sb4 0.00083 0.00036 -0.00117
Sb5 -0.02178 -0.00397 -0.00391
Sb6 -0.00124 -0.00016 0.00136
Sb7 0.00029 0.00008 0.00114
Sb8 0.13101 0.01051 -0.01653
Sb9 -0.00198 -0.00368 0.00386
Sb10 -0.00341 -0.00982 -0.00523
Sb11 0.00035 0.00047 -0.00087
Sb12 -0.00045 0.00080 0.00122
La1 -0.00006 0.00063 0.00025
La2 -0.00039 -0.00145 -0.00038
La3 -0.00056 -0.00126 0.00097
La4 -0.00207 -0.00034 -0.00205

Sb8 moved by -0.00509 0.01411 0.00001
Si1 0.00028 -0.00102 -0.00088
Si2 -0.00019 -0.00035 -0.00041
Si3 -0.00013 -0.00031 -0.00031
Si4 -0.00087 0.00034 -0.00042
Si5 0.00154 0.00158 -0.00286
Si6 -0.00048 0.00066 0.00013
Si7 0.00014 0.00076 -0.00016
Si8 -0.00083 -0.00004 0.00029
Si9 -0.00035 -0.00154 0.00080
Si10 -0.00117 0.00047 0.00346
Cu1 0.00220 0.01700 -0.00786
Cu2 0.00244 -0.00075 0.00058
Cu3 -0.00007 0.00026 0.00029
Cu4 0.00099 0.00030 0.00099
Cu5 0.00013 0.00037 -0.00011
Cu6 -0.00099 0.00108 -0.00077
Cu7 0.00095 0.00004 -0.00120
Cu8 -0.00017 -0.00009 -0.00160
Cu9 0.00126 -0.00059 0.00062
Cu10 -0.00023 -0.00053 -0.00042
Cu11 -0.01381 0.01090 0.00972
Cu12 0.00038 0.00051 -0.00157
Cu13 -0.00144 -0.00225 -0.00076
Cu14 0.00062 0.00051 0.00159
Cu15 0.00003 0.00022 -0.00033
Cu16 0.00034 0.00147 0.00040
Cu17 -0.00025 -0.00037 -0.00008
Cu18 0.00011 0.00017 -0.00005
Cu19 -0.00108 -0.00088 -0.00069
Cu20 -0.00057 0.00034 0.00004
Ga1 0.00281 0.02938 0.02551
Ga2 -0.02017 0.01989 -0.02444
Sb1 -0.00075 0.00026 0.00161
Sb2 -0.00659 0.01927 -0.00072
Sb3 -0.00359 0.00280 0.00557
Sb4 0.00162 0.00066 -0.00103
Sb5 -0.00104 -0.00938 -0.00224
Sb6 -0.00077 -0.00011 0.00064
Sb7 -0.00019 -0.00032 0.00107
Sb8 0.03458 -0.09726 -0.00184
Sb9 0.00099 0.00602 -0.00485
Sb10 0.00455 -0.00033 0.00075
Sb11 0.00058 0.00057 -0.00085
Sb12 -0.00002 0.00090 0.00119
La1 0.00000 0.00030 0.00038
La2 0.00034 -0.00157 -0.00049
La3 -0.00076 -0.00071 0.00112
La4 -0.00040 0.00140 0.00020

Sb8 moved by 0.00509 -0.01411 -0.00001
Si1 -0.00031 0.00219 -0.00054
Si2 0.00008 0.00013 0.00024
Si3 -0.00098 0.00022 -0.00116
Si4 -0.00036 -0.00228 0.00089
Si5 -0.00045 0.00010 0.00320
Si6 -0.00048 -0.00029 -0.00074
Si7 -0.00103 0.00131 -0.00125
Si8 0.00033 -0.00103 0.00072
Si9 -0.00077 -0.00012 -0.00027
Si10 0.00168 -0.00001 -0.00243
Cu1 -0.00332 -0.01782 0.00953
Cu2 -0.00252 0.00107 -0.00033
Cu3 0.00068 -0.00055 0.00158
Cu4 0.00114 -0.00011 0.00087
Cu5 0.00084 -0.00007 -0.00030
Cu6 0.00057 -0.00141 0.00015
Cu7 0.00067 -0.00077 -0.00038
Cu8 -0.00063 0.00016 -0.00115
Cu9 -0.00104 0.00031 -0.00106
Cu10 -0.00034 -0.00045 -0.00021
Cu11 0.01196 -0.01035 -0.00815
Cu12 0.00019 0.00055 -0.00157
Cu13 0.00093 0.00299 0.00041
Cu14 0.00046 -0.00016 0.00038
Cu15 -0.00054 0.00042 -0.00003
Cu16 -0.00002 -0.00126 -0.00034
Cu17 0.00043 -0.00088 -0.00091
Cu18 0.00063 0.00021 -0.00055
Cu19 0.00056 0.00050 0.00084
Cu20 -0.00040 0.00008 -0.00016
Ga1 -0.00205 -0.03009 -0.02458
Ga2 0.01966 -0.01890 0.02509
Sb1 -0.00024 0.00041 0.00157
Sb2 0.00516 -0.02003 -0.00178
Sb3 0.00474 -0.00253 -0.00512
Sb4 0.00134 0.00023 -0.00130
Sb5 0.00138 0.00802 0.00083
Sb6 -0.00036 -0.00033 0.00146
Sb7 -0.00032 -0.00024 0.00103
Sb8 -0.03320 0.09804 0.00087
Sb9 -0.00113 -0.00547 0.00533
Sb10 -0.00374 0.00005 -0.00227
Sb11 0.00058 0.00038 -0.00070
Sb12 -0.00042 0.00069 0.00009
La1 0.00026 0.00050 0.00032
La2 0.00033 0.00035 0.00047
La3 -0.00053 -0.00147 0.00160
La4 0.00059 -0.00226 -0.00018

Sb8 moved by -0.00106 -0.00039 0.01496
Si1 -0.00048 0.00016 -0.00120
Si2 -0.00062 -0.00023 -0.00025
Si3 -0.00002 0.00020 -0.00123
Si4 0.00037 -0.00159 0.00176
Si5 -0.00114 -0.00429 0.00384
Si6 -0.00008 0.00058 -0.00135
Si7 -0.00087 0.00086 0.00040
Si8 0.00054 -0.00045 0.00056
Si9 0.00255 0.00116 0.00756
Si10 -0.00372 0.00303 0.00412
Cu1 -0.00030 -0.00902 0.00240
Cu2 -0.00070 0.00068 0.00032
Cu3 0.00062 -0.00074 0.00186
Cu4 0.00105 0.00010 0.00124
Cu5 0.00046 0.00031 -0.00006
Cu6 -0.00126 0.00070 0.00130
Cu7 0.00047 -0.00053 -0.00087
Cu8 -0.00045 -0.00025 -0.00195
Cu9 0.00024 -0.00036 0.00010
Cu10 -0.00026 -0.00049 -0.00017
Cu11 -0.00706 0.00680 0.00269
Cu12 0.00012 0.00034 -0.00139
Cu13 -0.01327 -0.00521 0.00207
Cu14 0.00112 0.00122 0.00101
Cu15 -0.00049 0.00006 -0.00048
Cu16 -0.00035 -0.00141 0.00096
Cu17 0.00009 -0.00053 0.00004
Cu18 0.00055 0.00042 -0.00008
Cu19 -0.00615 -0.00187 0.02110
Cu20 -0.00036 0.00015 0.00016
Ga1 0.00351 0.01741 0.01561
Ga2 0.01347 -0.01033 0.01499
Sb1 -0.00020 0.00027 0.00218
Sb2 -0.00079 0.00002 -0.00479
Sb3 -0.00520 0.00252 0.00505
Sb4 0.00127 0.00058 -0.00157
Sb5 -0.00851 -0.00396 -0.00438
Sb6 -0.00106 0.00011 0.00161
Sb7 -0.00033 -0.00008 0.00125
Sb8 0.02551 0.00809 -0.07757
Sb9 -0.00161 -0.00456 0.00502
Sb10 0.00221 0.00079 -0.00212
Sb11 0.00070 0.00038 -0.00135
Sb12 -0.00039 0.00050 0.00094
La1 0.00009 0.00062 0.00048
La2 0.00053 -0.00022 -0.00090
La3 -0.00058 -0.00117 0.00136
La4 0.00080 -0.00077 -0.00026

Sb8 moved by 0.00106 0.00039 -0.01496
Si1 0.00044 0.00101 -0.00025
Si2 0.00048 0.00000 0.00008
Si3 -0.00110 -0.00031 -0.00022
Si4 -0.00159 -0.00034 -0.00128
Si5 0.00221 0.00589 -0.00345
Si6 -0.00088 -0.00022 0.00073
Si7 -0.00002 0.00121 -0.00181
Si8 -0.00104 -0.00063 0.00048
Si9 -0.00358 -0.00281 -0.00687
Si10 0.00417 -0.00252 -0.00307
Cu1 -0.00061 0.00883 -0.00127
Cu2 0.00065 -0.00037 -0.00008
Cu3 0.00001 0.00046 -0.00001
Cu4 0.00108 0.00008 0.00062
Cu5 0.00047 -0.00002 -0.00035
Cu6 0.00083 -0.00106 -0.00197
Cu7 0.00116 -0.00020 -0.00068
Cu8 -0.00034 0.00031 -0.00081
Cu9 -0.00005 0.00008 -0.00054
Cu10 -0.00031 -0.00050 -0.00047
Cu11 0.00582 -0.00659 -0.00168
Cu12 0.00045 0.00073 -0.00175
Cu13 0.01307 0.00607 -0.00231
Cu14 -0.00003 -0.00085 0.00094
Cu15 -0.00002 0.00057 0.00012
Cu16 0.00069 0.00164 -0.00098
Cu17 0.00009 -0.00072 -0.00101
Cu18 0.00020 -0.00003 -0.00049
Cu19 0.00498 0.00124 -0.01912
Cu20 -0.00062 0.00027 -0.00027
Ga1 -0.00260 -0.01728 -0.01364
Ga2 -0.01337 0.01078 -0.01337
Sb1 -0.00081 0.00039 0.00101
Sb2 -0.00061 -0.00077 0.00230
Sb3 0.00639 -0.00222 -0.00455
Sb4 0.00169 0.00032 -0.00076
Sb5 0.00876 0.00257 0.00300
Sb6 -0.00007 -0.00056 0.00046
Sb7 -0.00018 -0.00048 0.00088
Sb8 -0.02533 -0.00776 0.07386
Sb9 0.00153 0.00510 -0.00451
Sb10 -0.00140 -0.00107 0.00056
Sb11 0.00046 0.00058 -0.00021
Sb12 -0.00005 0.00109 0.00031
La1 0.00017 0.00018 0.00021
La2 0.00015 -0.00102 0.00089
La3 -0.00070 -0.00100 0.00137
La4 -0.00062 -0.00008 -0.00001

Sb9 moved by 0.01500 0.00001 0.00000
Si1 0.00021 0.00068 -0.00077
Si2 0.00036 0.00042 0.00031
Si3 0.00087 0.00063 -0.00176
Si4 -0.00058 -0.00086 -0.00028
Si5 0.00097 0.00120 -0.00013
Si6 -0.00126 0.00036 -0.00032
Si7 -0.00064 0.00076 -0.00064
Si8 0.00191 -0.00054 -0.00296
Si9 -0.00079 -0.00107 0.00047
Si10 0.00027 -0.00053 0.00104
Cu1 0.00132 0.00116 0.00009
Cu2 -0.00152 -0.00079 0.00078
Cu3 0.00041 0.00013 0.00139
Cu4 0.00059 0.00045 0.00043
Cu5 0.00061 0.00016 -0.00047
Cu6 0.00261 0.00754 -0.00220
Cu7 0.00091 -0.00037 -0.00103
Cu8 -0.00009 0.00006 -0.00131
Cu9 0.00048 -0.00024 -0.00045
Cu10 -0.00030 -0.00050 -0.00034
Cu11 0.00000 -0.00033 0.00070
Cu12 0.00039 0.00059 -0.00161
Cu13 0.00407 -0.00876 0.01008
Cu14 0.00006 -0.00009 0.00144
Cu15 0.00226 0.00095 -0.01074
Cu16 0.02607 -0.01960 -0.01252
Cu17 0.00011 -0.00055 -0.00074
Cu18 0.00065 0.00036 -0.00042
Cu19 0.00015 0.00000 -0.00034
Cu20 -0.00055 0.00018 -0.00004
Ga1 0.00131 0.00269 0.00174
Ga2 0.01786 0.00419 0.00054
Sb1 -0.00040 0.00021 0.00142
Sb2 0.00509 -0.00282 -0.00683
Sb3 0.00604 -0.00394 -0.00035
Sb4 0.00121 0.00029 -0.00131
Sb5 -0.00231 -0.00082 -0.00024
Sb6 -0.00005 -0.00023 0.00060
Sb7 0.00000 -0.00009 0.00128
Sb8 0.00134 0.00174 -0.00256
Sb9 -0.08749 0.01745 0.00876
Sb10 -0.00147 0.00052 -0.00004
Sb11 -0.00003 0.00037 -0.00030
Sb12 0.00138 0.00126 0.00107
La1 0.00010 0.00048 0.00075
La2 0.01423 -0.00815 0.00997
La3 -0.00008 -0.00167 0.00164
La4 0.00373 0.00713 0.00622

Sb9 moved by -0.01500 -0.00001 0.00000
Si1 -0.00024 0.00049 -0.00068
Si2 -0.00050 -0.00065 -0.00048
Si3 -0.00200 -0.00075 0.00033
Si4 -0.00062 -0.00108 0.00072
Si5 0.00011 0.00049 0.00045
Si6 0.00032 0.00000 -0.00031
Si7 -0.00025 0.00131 -0.00078
Si8 -0.00242 -0.00055 0.00396
Si9 -0.00032 -0.00059 0.00005
Si10 0.00025 0.00098 -0.00007
Cu1 -0.00216 -0.00103 0.00105
Cu2 0.00147 0.00099 -0.00058
Cu3 0.00022 -0.00042 0.00046
Cu4 0.00153 -0.00027 0.00143
Cu5 0.00030 0.00013 0.00004
Cu6 -0.00321 -0.00791 0.00160
Cu7 0.00072 -0.00035 -0.00054
Cu8 -0.00071 0.00000 -0.00143
Cu9 -0.00031 -0.00005 0.00000
Cu10 -0.00027 -0.00048 -0.00030
Cu11 -0.00095 0.00038 0.00032
Cu12 0.00019 0.00047 -0.00152
Cu13 -0.00440 0.00926 -0.01020
Cu14 0.00105 0.00047 0.00053
Cu15 -0.00295 -0.00034 0.01029
Cu16 -0.02462 0.01848 0.01174
Cu17 0.00007 -0.00070 -0.00025
Cu18 0.00010 0.00003 -0.00017
Cu19 -0.00068 -0.00039 0.00054
Cu20 -0.00043 0.00024 -0.00008
Ga1 -0.00037 -0.00202 0.00041
Ga2 -0.01803 -0.00435 0.00152
Sb1 -0.00059 0.00045 0.00177
Sb2 -0.00640 0.00210 0.00444
Sb3 -0.00479 0.00430 0.00088
Sb4 0.00175 0.00060 -0.00102
Sb5 0.00253 -0.00064 -0.00101
Sb6 -0.00107 -0.00020 0.00145
Sb7 -0.00052 -0.00046 0.00083
Sb8 -0.00251 -0.00191 0.00022
Sb9 0.08788 -0.01508 -0.00753
Sb10 0.00222 -0.00077 -0.00140
Sb11 0.00120 0.00059 -0.00127
Sb12 -0.00185 0.00032 0.00017
La1 0.00017 0.00031 -0.00006
La2 -0.01422 0.00728 -0.01040
La3 -0.00120 -0.00051 0.00109
La4 -0.00348 -0.00817 -0.00624

Sb9 moved by -0.00509 0.01411 0.00001
Si1 -0.00029 0.00063 -0.00080
Si2 -0.00006 -0.00080 0.00002
Si3 0.00141 0.00276 -0.00410
Si4 -0.00069 -0.00058 0.00059
Si5 0.00029 0.00099 0.00119
Si6 -0.00005 -0.00066 -0.00022
Si7 -0.00017 0.00156 -0.00076
Si8 -0.00317 -0.00094 0.00297
Si9 -0.00057 -0.00091 -0.00023
Si10 0.00000 0.00110 -0.00037
Cu1 -0.00056 0.00005 0.00051
Cu2 -0.00175 0.01642 0.01518
Cu3 0.00051 -0.00088 0.00112
Cu4 0.00128 0.00001 0.00134
Cu5 0.00056 0.00059 -0.00008
Cu6 0.00810 0.04064 -0.01623
Cu7 0.00071 -0.00013 -0.00083
Cu8 -0.00033 0.00018 -0.00150
Cu9 -0.00035 0.00006 0.00065
Cu10 -0.00041 -0.00041 -0.00028
Cu11 -0.00043 0.00059 0.00064
Cu12 0.00027 0.00062 -0.00150
Cu13 -0.00847 0.01325 -0.01424
Cu14 0.00061 0.00038 0.00078
Cu15 -0.00061 -0.00017 -0.00012
Cu16 -0.02724 0.02229 0.01402
Cu17 0.00016 -0.00071 -0.00048
Cu18 0.00028 0.00023 -0.00026
Cu19 -0.00001 0.00013 -0.00077
Cu20 -0.00036 0.00025 -0.00021
Ga1 0.00447 0.00184 0.00200
Ga2 -0.00369 -0.00163 -0.00022
Sb1 -0.00043 0.00051 0.00101
Sb2 -0.00678 0.00193 0.00265
Sb3 -0.00540 0.02047 -0.00014
Sb4 0.00146 0.00043 -0.00069
Sb5 0.00054 -0.00199 -0.00052
Sb6 -0.00089 0.00088 0.00028
Sb7 -0.00027 -0.00035 0.00114
Sb8 0.00247 0.00638 -0.00487
Sb9 0.04386 -0.14023 0.00119
Sb10 0.00192 -0.00463 -0.00074
Sb11 0.00067 0.00008 -0.00099
Sb12 -0.00020 0.00120 0.00133
La1 0.00028 0.00048 0.00089
La2 -0.01330 0.00412 -0.00706
La3 -0.00128 0.00020 0.00159
La4 0.00794 0.01379 0.00711

Sb9 moved by 0.00509 -0.01411 -0.00001
Si1 0.00026 0.00054 -0.00064
Si2 -0.00007 0.00058 -0.00019
Si3 -0.00251 -0.00286 0.00263
Si4 -0.00053 -0.00135 -0.00013
Si5 0.00078 0.00071 -0.00088
Si6 -0.00090 0.00102 -0.00040
Si7 -0.00072 0.00049 -0.00066
Si8 0.00265 -0.00015 -0.00198
Si9 -0.00053 -0.00075 0.00078
Si10 0.00052 -0.00065 0.00137
Cu1 -0.00028 0.00007 0.00065
Cu2 0.00165 -0.01518 -0.01395
Cu3 0.00012 0.00058 0.00078
Cu4 0.00085 0.00019 0.00051
Cu5 0.00039 -0.00029 -0.00033
Cu6 -0.00786 -0.03881 0.01458
Cu7 0.00092 -0.00059 -0.00073
Cu8 -0.00046 -0.00011 -0.00125
Cu9 0.00054 -0.00035 -0.00108
Cu10 -0.00016 -0.00057 -0.00036
Cu11 -0.00052 -0.00056 0.00039
Cu12 0.00030 0.00045 -0.00163
Cu13 0.00864 -0.01319 0.01487
Cu14 0.00048 -0.00001 0.00120
Cu15 0.00009 0.00080 -0.00012
Cu16 0.02930 -0.02322 -0.01497
Cu17 0.00002 -0.00055 -0.00051
Cu18 0.00047 0.00016 -0.00032
Cu19 -0.00051 -0.00052 0.00096
Cu20 -0.00061 0.00017 0.00009
Ga1 -0.00347 -0.00114 0.00013
Ga2 0.00426 0.00173 0.00200
Sb1 -0.00057 0.00015 0.00216
Sb2 0.00539 -0.00267 -0.00517
Sb3 0.00658 -0.02012 0.00066
Sb4 0.00151 0.00046 -0.00164
Sb5 -0.00030 0.00055 -0.00076
Sb6 -0.00021 -0.00132 0.00177
Sb7 -0.00022 -0.00020 0.00098
Sb8 -0.00361 -0.00655 0.00240
Sb9 -0.04639 0.13967 -0.00025
Sb10 -0.00108 0.00439 -0.00084
Sb11 0.00047 0.00088 -0.00057
Sb12 -0.00020 0.00042 0.00000
La1 -0.00001 0.00031 -0.00018
La2 0.01354 -0.00524 0.00683
La3 0.00000 -0.00237 0.00114
La4 -0.00800 -0.01503 -0.00734

Sb9 moved by -0.00106 -0.00039 0.01496
Si1 -0.00013 0.00031 -0.00124
Si2 0.00060 0.00000 -0.00090
Si3 -0.00262 -0.00447 0.00482
Si4 -0.00002 -0.00057 0.00093
Si5 0.00022 0.00088 0.00133
Si6 -0.00097 0.00006 -0.00114
Si7 -0.00043 0.00104 -0.00059
Si8 -0.00630 0.00057 0.00517
Si9 -0.00078 -0.00092 0.00063
Si10 -0.00015 0.00022 0.00124
Cu1 -0.00093 0.00008 0.00128
Cu2 -0.00087 0.01303 0.00812
Cu3 -0.00001 -0.00044 0.00041
Cu4 0.00120 0.00050 0.00077
Cu5 0.00039 -0.00015 -0.00055
Cu6 -0.00239 -0.01567 0.00239
Cu7 0.00056 -0.00047 -0.00103
Cu8 -0.00039 -0.00005 -0.00152
Cu9 0.00081 0.00059 0.00124
Cu10 -0.00036 -0.00053 -0.00028
Cu11 0.00003 0.00000 0.00028
Cu12 0.00035 0.00056 -0.00152
Cu13 0.00746 -0.01023 0.00743
Cu14 -0.00034 -0.00016 0.00056
Cu15 -0.00518 -0.00100 0.03090
Cu16 -0.00989 0.01044 0.00293
Cu17 -0.00002 -0.00060 -0.00085
Cu18 0.00035 0.00036 -0.00040
Cu19 -0.00054 -0.00074 0.00030
Cu20 -0.00037 0.00011 0.00001
Ga1 0.00235 0.00130 -0.00044
Ga2 -0.00026 -0.00034 0.00007
Sb1 -0.00046 0.00003 0.00182
Sb2 -0.00776 0.00280 0.00330
Sb3 -0.00021 -0.00064 -0.00152
Sb4 0.00178 0.00056 -0.00111
Sb5 0.00072 -0.00109 -0.00069
Sb6 -0.00066 -0.00111 0.00265
Sb7 -0.00048 -0.00005 0.00141
Sb8 -0.00445 -0.00714 0.00334
Sb9 0.01324 0.00634 -0.09202
Sb10 0.00466 0.00200 0.01114
Sb11 0.00082 0.00062 -0.00149
Sb12 0.00177 0.00203 0.00688
La1 0.00036 0.00041 -0.00098
La2 0.00584 -0.00257 0.00177
La3 -0.00078 -0.00088 0.00246
La4 0.00425 0.00498 0.00271

Sb9 moved by 0.00106 0.00039 -0.01496
Si1 0.00010 0.00086 -0.00021
Si2 -0.00071 -0.00022 0.00073
Si3 0.00153 0.00442 -0.00630
Si4 -0.00119 -0.00131 -0.00043
Si5 0.00086 0.00085 -0.00098
Si6 0.00000 0.00030 0.00052
Si7 -0.00047 0.00102 -0.00085
Si8 0.00586 -0.00166 -0.00415
Si9 -0.00031 -0.00078 -0.00006
Si10 0.00068 0.00021 -0.00023
Cu1 0.00009 0.00005 -0.00013
Cu2 0.00074 -0.01199 -0.00754
Cu3 0.00064 0.00015 0.00149
Cu4 0.00092 -0.00032 0.00105
Cu5 0.00054 0.00044 0.00015
Cu6 0.00202 0.01569 -0.00287
Cu7 0.00106 -0.00026 -0.00055
Cu8 -0.00040 0.00012 -0.00124
Cu9 -0.00058 -0.00085 -0.00166
Cu10 -0.00021 -0.00046 -0.00036
Cu11 -0.00098 0.00003 0.00075
Cu12 0.00021 0.00050 -0.00161
Cu13 -0.00742 0.01044 -0.00747
Cu14 0.00141 0.00053 0.00142
Cu15 0.00534 0.00185 -0.03399
Cu16 0.01050 -0.01048 -0.00281
Cu17 0.00020 -0.00066 -0.00014
Cu18 0.00040 0.00004 -0.00020
Cu19 0.00001 0.00034 -0.00009
Cu20 -0.00060 0.00030 -0.00012
Ga1 -0.00140 -0.00061 0.00253
Ga2 0.00077 0.00040 0.00175
Sb1 -0.00055 0.00064 0.00140
Sb2 0.00630 -0.00350 -0.00575
Sb3 0.00133 0.00095 0.00200
Sb4 0.00120 0.00034 -0.00122
Sb5 -0.00048 -0.00036 -0.00057
Sb6 -0.00046 0.00068 -0.00058
Sb7 -0.00001 -0.00051 0.00073
Sb8 0.00324 0.00690 -0.00575
Sb9 -0.01456 -0.00627 0.09401
Sb10 -0.00376 -0.00222 -0.01233
Sb11 0.00033 0.00033 -0.00006
Sb12 -0.00225 -0.00045 -0.00569
La1 -0.00008 0.00042 0.00161
La2 -0.00526 0.00144 -0.00175
La3 -0.00052 -0.00133 0.00022
La4 -0.00410 -0.00597 -0.00266

Sb10 moved by 0.01500 0.00001 0.00000
Si1 -0.00025 0.00027 0.00167
Si2 0.00053 -0.00089 -0.00113
Si3 -0.00010 -0.00009 -0.00029
Si4 -0.00270 -0.00249 -0.00052
Si5 0.00066 0.00396 0.00163
Si6 0.00034 -0.00054 0.00078
Si7 0.00021 0.00118 -0.00189
Si8 0.00034 -0.00010 0.00034
Si9 -0.00144 0.00030 -0.00166
Si10 0.00196 -0.00266 0.00443
Cu1 0.00333 0.00997 -0.00090
Cu2 0.00384 -0.00407 0.00206
Cu3 0.00050 0.00117 0.00190
Cu4 0.00109 0.00014 0.00099
Cu5 0.00038 0.00025 -0.00034
Cu6 0.00081 0.00035 -0.00029
Cu7 0.00030 -0.00034 -0.00059
Cu8 -0.00022 -0.00017 -0.00225
Cu9 0.01624 0.00469 0.00929
Cu10 0.00021 -0.00040 -0.00063
Cu11 0.02026 -0.01159 -0.00006
Cu12 0.00037 0.00037 -0.00161
Cu13 0.00088 -0.00598 -0.00573
Cu14 0.01654 0.00427 -0.01123
Cu15 -0.00050 0.00021 -0.00003
Cu16 -0.00040 0.00017 -0.00003
Cu17 0.00027 -0.00061 -0.00020
Cu18 0.00017 0.00054 -0.00083
Cu19 -0.00004 0.00152 -0.00065
Cu20 -0.00035 0.00040 0.00043
Ga1 0.00254 0.00014 0.00090
Ga2 0.00400 0.00150 -0.00254
Sb1 -0.00024 0.00059 0.00185
Sb2 0.02251 0.00648 -0.00767
Sb3 -0.00172 -0.00025 0.00063
Sb4 0.00154 0.00019 -0.00122
Sb5 -0.00032 -0.00946 -0.00013
Sb6 -0.00078 0.00011 0.00150
Sb7 0.00026 -0.00006 0.00112
Sb8 0.00327 0.00568 0.00099
Sb9 -0.00186 0.00111 0.00435
Sb10 -0.09136 -0.00520 0.01041
Sb11 0.00049 0.00052 -0.00118
Sb12 -0.00056 0.00043 0.00101
La1 0.00018 0.00070 0.00003
La2 -0.00051 -0.00077 -0.00156
La3 -0.00052 -0.00121 0.00086
La4 -0.00011 -0.00032 -0.00200

Sb10 moved by -0.01500 -0.00001 0.00000
Si1 0.00020 0.00089 -0.00307
Si2 -0.00067 0.00071 0.00096
Si3 -0.00098 0.00002 -0.00118
Si4 0.00154 0.00059 0.00098
Si5 0.00039 -0.00223 -0.00126
Si6 -0.00126 0.00088 -0.00140
Si7 -0.00104 0.00090 0.00051
Si8 -0.00084 -0.00098 0.00066
Si9 0.00039 -0.00197 0.00221
Si10 -0.00151 0.00304 -0.00336
Cu1 -0.00419 -0.00960 0.00207
Cu2 -0.00372 0.00461 -0.00196
Cu3 0.00014 -0.00145 0.00001
Cu4 0.00105 0.00005 0.00087
Cu5 0.00057 0.00004 -0.00009
Cu6 -0.00128 -0.00071 -0.00031
Cu7 0.00132 -0.00040 -0.00099
Cu8 -0.00057 0.00023 -0.00053
Cu9 -0.01519 -0.00458 -0.00894
Cu10 -0.00078 -0.00059 -0.00002
Cu11 -0.01978 0.01065 0.00107
Cu12 0.00020 0.00069 -0.00152
Cu13 -0.00132 0.00672 0.00534
Cu14 -0.01632 -0.00434 0.01435
Cu15 -0.00001 0.00042 -0.00027
Cu16 0.00071 0.00006 0.00008
Cu17 -0.00008 -0.00065 -0.00080
Cu18 0.00058 -0.00013 0.00021
Cu19 -0.00048 -0.00192 0.00084
Cu20 -0.00062 0.00002 -0.00055
Ga1 -0.00160 0.00070 0.00112
Ga2 -0.00350 -0.00152 0.00421
Sb1 -0.00075 0.00008 0.00132
Sb2 -0.02403 -0.00722 0.00504
Sb3 0.00289 0.00061 -0.00022
Sb4 0.00144 0.00071 -0.00110
Sb5 0.00054 0.00812 -0.00119
Sb6 -0.00035 -0.00054 0.00056
Sb7 -0.00075 -0.00049 0.00099
Sb8 -0.00433 -0.00588 -0.00346
Sb9 0.00183 -0.00073 -0.00388
Sb10 0.09064 0.00549 -0.01332
Sb11 0.00063 0.00044 -0.00037
Sb12 0.00012 0.00115 0.00024
La1 0.00007 0.00009 0.00068
La2 0.00119 -0.00049 0.00156
La3 -0.00076 -0.00097 0.00187
La4 0.00030 -0.00051 0.00206

Sb10 moved by -0.00509 0.01411 0.00001
Si1 -0.00033 0.00039 -0.00063
Si2 -0.00071 0.00301 0.00033
Si3 0.00012 0.00056 -0.00166
Si4 -0.00095 -0.00125 0.00005
Si5 0.00180 0.00168 0.00311
Si6 -0.00127 0.00384 -0.00055
Si7 -0.00098 0.00055 -0.00115
Si8 -0.00074 -0.00086 0.00124
Si9 0.00013 -0.00154 0.00054
Si10 -0.00096 -0.00006 -0.00260
Cu1 0.00522 0.01701 0.00105
Cu2 -0.00746 0.01640 -0.01428
Cu3 0.00084 -0.00123 0.00167
Cu4 0.00097 -0.00004 0.00120
Cu5 0.00074 -0.00057 -0.00029
Cu6 -0.00034 -0.00051 -0.00060
Cu7 0.00150 -0.00052 -0.00016
Cu8 -0.00074 -0.00014 -0.00075
Cu9 -0.00047 -0.00106 0.00037
Cu10 -0.00009 -0.00067 -0.00022
Cu11 -0.01478 0.00869 0.00002
Cu12 0.00022 0.00087 -0.00158
Cu13 -0.00460 0.01691 0.01288
Cu14 -0.00036 0.00192 0.00054
Cu15 -0.00026 0.00042 0.00000
Cu16 0.00033 -0.00012 0.00018
Cu17 -0.00046 -0.00073 -0.00119
Cu18 0.00086 0.00009 -0.00091
Cu19 0.00121 -0.00101 -0.00056
Cu20 -0.00056 0.00026 -0.00016
Ga1 0.00307 0.00479 -0.00202
Ga2 -0.00296 -0.00192 0.00383
Sb1 -0.00053 -0.00045 0.00162
Sb2 -0.00614 -0.01040 -0.00176
Sb3 0.00132 -0.00110 -0.00017
Sb4 0.00149 0.00076 -0.00117
Sb5 -0.00795 0.02474 -0.00105
Sb6 -0.00055 -0.00029 0.00101
Sb7 0.00026 -0.00041 0.00082
Sb8 0.00726 0.00106 -0.00033
Sb9 0.00118 -0.00437 0.00083
Sb10 0.02551 -0.07317 0.00072
Sb11 0.00018 0.00046 -0.00072
Sb12 -0.00026 0.00082 0.00059
La1 0.00026 0.00008 0.00033
La2 0.00056 -0.00059 0.00041
La3 -0.00049 -0.00128 0.00141
La4 -0.00006 -0.00100 -0.00021

Sb10 moved by 0.00509 -0.01411 -0.00001
Si1 0.00030 0.00077 -0.00086
Si2 0.00058 -0.00324 -0.00049
Si3 -0.00121 -0.00064 0.00019
Si4 -0.00021 -0.00068 0.00033
Si5 -0.00071 -0.00003 -0.00280
Si6 0.00033 -0.00346 -0.00008
Si7 0.00011 0.00153 -0.00031
Si8 0.00026 -0.00022 -0.00023
Si9 -0.00121 -0.00011 -0.00004
Si10 0.00145 0.00054 0.00357
Cu1 -0.00549 -0.01582 0.00014
Cu2 0.00701 -0.01512 0.01345
Cu3 -0.00019 0.00095 0.00024
Cu4 0.00116 0.00023 0.00067
Cu5 0.00021 0.00086 -0.00011
Cu6 -0.00012 0.00019 -0.00004
Cu7 0.00013 -0.00020 -0.00139
Cu8 -0.00005 0.00020 -0.00200
Cu9 0.00080 0.00082 -0.00078
Cu10 -0.00048 -0.00032 -0.00041
Cu11 0.01496 -0.00910 0.00105
Cu12 0.00035 0.00019 -0.00154
Cu13 0.00451 -0.01712 -0.01428
Cu14 0.00145 -0.00156 0.00144
Cu15 -0.00026 0.00022 -0.00031
Cu16 -0.00001 0.00030 -0.00015
Cu17 0.00064 -0.00052 0.00022
Cu18 -0.00013 0.00030 0.00033
Cu19 -0.00173 0.00062 0.00075
Cu20 -0.00040 0.00016 0.00005
Ga1 -0.00207 -0.00404 0.00409
Ga2 0.00355 0.00198 -0.00207
Sb1 -0.00046 0.00113 0.00154
Sb2 0.00446 0.00956 -0.00057
Sb3 -0.00018 0.00145 0.00059
Sb4 0.00147 0.00013 -0.00117
Sb5 0.00821 -0.02613 -0.00023
Sb6 -0.00058 -0.00014 0.00106
Sb7 -0.00073 -0.00015 0.00127
Sb8 -0.00851 -0.00124 -0.00204
Sb9 -0.00128 0.00484 -0.00024
Sb10 -0.02625 0.07231 -0.00019
Sb11 0.00094 0.00049 -0.00084
Sb12 -0.00018 0.00076 0.00068
La1 0.00000 0.00072 0.00036
La2 0.00010 -0.00062 -0.00038
La3 -0.00079 -0.00091 0.00130
La4 0.00024 0.00014 0.00024

Sb10 moved by -0.00106 -0.00039 0.01496
Si1 0.00091 0.00126 0.00314
Si2 -0.00074 -0.00011 0.00144
Si3 -0.00077 0.00003 -0.00096
Si4 -0.00337 0.00024 0.00200
Si5 0.00162 0.00464 0.00106
Si6 -0.00029 0.00000 0.00140
Si7 -0.00177 0.00035 0.00376
Si8 0.00042 -0.00067 0.00060
Si9 -0.00178 -0.00352 0.00242
Si10 0.00393 -0.00221 0.00258
Cu1 -0.00193 -0.00209 -0.00024
Cu2 0.00300 -0.01416 0.01261
Cu3 0.00018 0.00044 0.00091
Cu4 0.00110 0.00003 0.00098
Cu5 0.00034 0.00007 -0.00073
Cu6 -0.00105 -0.00002 0.00058
Cu7 0.00161 -0.00019 -0.00041
Cu8 -0.00104 0.00013 -0.00012
Cu9 0.00167 0.00101 0.00315
Cu10 -0.00008 -0.00053 -0.00032
Cu11 -0.00265 0.00079 -0.00063
Cu12 0.00067 0.00063 -0.00128
Cu13 -0.00460 0.01408 0.01104
Cu14 -0.01428 -0.00549 0.01594
Cu15 -0.00098 0.00026 0.00222
Cu16 -0.00001 -0.00074 -0.00013
Cu17 0.00014 -0.00051 0.00039
Cu18 0.00020 -0.00028 0.00038
Cu19 -0.00093 -0.00113 0.00114
Cu20 -0.00068 0.00042 -0.00098
Ga1 -0.00180 -0.00168 0.00318
Ga2 -0.00187 0.00054 0.00240
Sb1 -0.00016 -0.00044 0.00010
Sb2 0.00071 -0.00102 -0.00437
Sb3 0.00095 0.00053 -0.00007
Sb4 0.00120 0.00016 -0.00050
Sb5 0.00114 -0.00075 -0.00375
Sb6 -0.00089 -0.00059 0.00065
Sb7 -0.00133 0.00023 0.00013
Sb8 0.00341 0.00266 -0.00235
Sb9 0.00070 0.00056 0.01157
Sb10 0.01930 0.00726 -0.07119
Sb11 0.00137 0.00080 -0.00057
Sb12 -0.00130 0.00042 -0.00168
La1 -0.00002 0.00016 0.00182
La2 0.00089 -0.00162 -0.00029
La3 -0.00066 -0.00062 0.00196
La4 -0.00047 0.00067 0.00102

Sb10 moved by 0.00106 0.00039 -0.01496
Si1 -0.00088 -0.00007 -0.00447
Si2 0.00060 -0.00011 -0.00157
Si3 -0.00034 -0.00010 -0.00052
Si4 0.00215 -0.00209 -0.00151
Si5 -0.00053 -0.00290 -0.00076
Si6 -0.00066 0.00037 -0.00202
Si7 0.00086 0.00170 -0.00503
Si8 -0.00091 -0.00045 0.00041
Si9 0.00068 0.00177 -0.00182
Si10 -0.00345 0.00260 -0.00159
Cu1 0.00110 0.00221 0.00137
Cu2 -0.00341 0.01530 -0.01290
Cu3 0.00046 -0.00074 0.00098
Cu4 0.00103 0.00016 0.00087
Cu5 0.00061 0.00022 0.00033
Cu6 0.00061 -0.00027 -0.00126
Cu7 0.00002 -0.00055 -0.00116
Cu8 0.00026 -0.00007 -0.00262
Cu9 -0.00114 -0.00118 -0.00338
Cu10 -0.00049 -0.00046 -0.00032
Cu11 0.00172 -0.00075 0.00165
Cu12 -0.00009 0.00043 -0.00185
Cu13 0.00447 -0.01413 -0.01192
Cu14 0.01421 0.00547 -0.01313
Cu15 0.00049 0.00038 -0.00258
Cu16 0.00036 0.00091 0.00010
Cu17 0.00002 -0.00073 -0.00139
Cu18 0.00055 0.00068 -0.00097
Cu19 0.00042 0.00076 -0.00095
Cu20 -0.00029 0.00000 0.00084
Ga1 0.00279 0.00245 -0.00108
Ga2 0.00241 -0.00051 -0.00063
Sb1 -0.00082 0.00108 0.00302
Sb2 -0.00224 0.00021 0.00197
Sb3 0.00021 -0.00018 0.00050
Sb4 0.00177 0.00072 -0.00182
Sb5 -0.00087 -0.00069 0.00243
Sb6 -0.00024 0.00015 0.00142
Sb7 0.00081 -0.00076 0.00193
Sb8 -0.00454 -0.00279 -0.00007
Sb9 -0.00088 -0.00013 -0.01132
Sb10 -0.01751 -0.00718 0.06980
Sb11 -0.00022 0.00016 -0.00097
Sb12 0.00087 0.00118 0.00296
La1 0.00028 0.00064 -0.00108
La2 -0.00022 0.00042 0.00032
La3 -0.00063 -0.00155 0.00078
La4 0.00062 -0.00158 -0.00097

Sb11 moved by 0.01500 0.00001 0.00000
Si1 -0.00067 0.00145 -0.00178
Si2 0.00062 -0.00010 -0.00178
Si3 -0.00126 -0.00026 -0.00028
Si4 -0.00108 -0.00099 0.00068
Si5 0.00143 0.00062 -0.00018
Si6 -0.00098 -0.00030 0.00214
Si7 0.00103 0.00170 -0.00211
Si8 0.00070 0.00010 0.00248
Si9 -0.00081 -0.00072 -0.00009
Si10 0.00013 0.00003 0.00021
Cu1 -0.00033 -0.00010 0.00074
Cu2 -0.00015 0.00006 0.00015
Cu3 0.00049 -0.00007 0.00116
Cu4 0.00085 0.00012 0.00111
Cu5 0.00044 0.00014 -0.00023
Cu6 -0.00003 -0.00001 -0.00052
Cu7 0.00056 -0.00007 -0.00106
Cu8 -0.00074 -0.00002 -0.00047
Cu9 -0.00013 -0.00038 -0.00020
Cu10 0.00671 -0.01053 -0.00888
Cu11 -0.00052 0.00022 0.00060
Cu12 0.02351 0.00808 0.02143
Cu13 -0.00018 0.00049 -0.00037
Cu14 0.00052 0.00012 0.00145
Cu15 0.00000 0.00042 -0.00010
Cu16 0.00029 0.00020 -0.00007
Cu17 0.00314 -0.00100 -0.00255
Cu18 0.00012 -0.00010 -0.00286
Cu19 -0.00044 -0.00005 0.00080
Cu20 -0.00144 0.00212 -0.00318
Ga1 0.00050 0.00037 0.00095
Ga2 0.00033 -0.00001 0.00083
Sb1 0.00267 0.00575 0.00197
Sb2 -0.00037 0.00006 -0.00138
Sb3 0.00037 0.00003 0.00038
Sb4 0.00546 -0.00337 0.00008
Sb5 -0.00007 -0.00098 -0.00070
Sb6 0.00224 0.00047 0.00146
Sb7 0.02946 0.01272 -0.00605
Sb8 -0.00035 -0.00001 -0.00105
Sb9 -0.00068 0.00012 0.00046
Sb10 0.00035 -0.00056 0.00001
Sb11 -0.09513 -0.01730 -0.01633
Sb12 -0.00076 0.00077 0.00009
La1 0.00392 0.00618 0.00418
La2 0.00126 -0.00077 -0.00112
La3 0.01891 -0.00426 0.00886
La4 0.00010 -0.00040 0.00116

Sb11 moved by -0.01500 -0.00001 0.00000
Si1 0.00067 -0.00027 0.00032
Si2 -0.00077 -0.00012 0.00163
Si3 0.00018 0.00016 -0.00119
Si4 -0.00015 -0.00092 -0.00021
Si5 -0.00035 0.00106 0.00052
Si6 0.00002 0.00068 -0.00287
Si7 -0.00193 0.00033 0.00076
Si8 -0.00121 -0.00118 -0.00146
Si9 -0.00027 -0.00095 0.00064
Si10 0.00038 0.00042 0.00080
Cu1 -0.00047 0.00021 0.00038
Cu2 0.00006 0.00023 0.00010
Cu3 0.00013 -0.00023 0.00072
Cu4 0.00128 0.00006 0.00074
Cu5 0.00050 0.00016 -0.00017
Cu6 -0.00041 -0.00034 -0.00009
Cu7 0.00106 -0.00061 -0.00046
Cu8 -0.00006 0.00009 -0.00231
Cu9 0.00034 0.00009 -0.00025
Cu10 -0.00707 0.00911 0.00782
Cu11 -0.00043 -0.00016 0.00040
Cu12 -0.02381 -0.00745 -0.02606
Cu13 -0.00022 0.00031 0.00001
Cu14 0.00056 0.00025 0.00054
Cu15 -0.00051 0.00022 -0.00024
Cu16 0.00003 0.00000 0.00010
Cu17 -0.00294 -0.00028 0.00158
Cu18 0.00058 0.00046 0.00220
Cu19 -0.00009 -0.00034 -0.00064
Cu20 0.00033 -0.00180 0.00309
Ga1 0.00048 0.00035 0.00114
Ga2 0.00022 0.00007 0.00094
Sb1 -0.00361 -0.00503 0.00119
Sb2 -0.00102 -0.00080 -0.00106
Sb3 0.00077 0.00031 0.00012
Sb4 -0.00251 0.00416 -0.00242
Sb5 0.00032 -0.00044 -0.00062
Sb6 -0.00340 -0.00092 0.00064
Sb7 -0.02891 -0.01277 0.00754
Sb8 -0.00080 -0.00017 -0.00133
Sb9 0.00055 0.00036 0.00006
Sb10 0.00049 0.00030 -0.00156
Sb11 0.09563 0.01904 0.01666
Sb12 0.00028 0.00084 0.00120
La1 -0.00366 -0.00516 -0.00334
La2 -0.00059 -0.00045 0.00115
La3 -0.01973 0.00159 -0.00560
La4 0.00009 -0.00047 -0.00112

Sb11 moved by -0.00509 0.01411 0.00001
Si1 -0.00064 0.00072 -0.00074
Si2 -0.00055 0.00000 0.00177
Si3 0.00073 0.00042 -0.00120
Si4 -0.00051 -0.00190 0.00036
Si5 0.00052 0.00136 0.00027
Si6 -0.00019 0.00018 -0.00047
Si7 0.00047 0.00106 -0.00252
Si8 -0.00083 -0.00196 0.00078
Si9 -0.00064 -0.00028 0.00044
Si10 0.00022 0.00053 0.00032
Cu1 -0.00039 0.00022 0.00055
Cu2 0.00003 0.00010 0.00013
Cu3 0.00021 -0.00002 0.00117
Cu4 0.00124 -0.00012 0.00100
Cu5 0.00021 0.00029 -0.00040
Cu6 -0.00011 -0.00015 -0.00024
Cu7 0.00114 -0.00011 0.00025
Cu8 0.00012 -0.00092 -0.00125
Cu9 0.00018 -0.00013 -0.00029
Cu10 -0.00858 0.01012 0.00666
Cu11 -0.00055 -0.00004 0.00046
Cu12 0.00036 -0.00173 -0.00136
Cu13 -0.00021 0.00031 -0.00022
Cu14 0.00061 0.00028 0.00085
Cu15 -0.00002 0.00035 -0.00010
Cu16 0.00012 0.00014 -0.00021
Cu17 -0.00049 -0.00026 -0.00175
Cu18 -0.00002 0.00056 -0.00051
Cu19 -0.00041 -0.00024 0.00011
Cu20 -0.00147 0.01724 -0.00851
Ga1 0.00048 0.00039 0.00105
Ga2 0.00024 -0.00004 0.00088
Sb1 0.00204 -0.00042 0.00239
Sb2 -0.00075 -0.00032 -0.00102
Sb3 0.00057 0.00032 0.00024
Sb4 -0.00297 0.01742 -0.00132
Sb5 -0.00001 -0.00040 -0.00069
Sb6 -0.00211 0.00008 0.00109
Sb7 0.00132 -0.00352 -0.00053
Sb8 -0.00064 -0.00001 -0.00134
Sb9 0.00004 -0.00016 0.00031
Sb10 0.00048 0.00001 -0.00073
Sb11 0.01515 -0.04911 0.00282
Sb12 0.00083 0.00118 0.00061
La1 0.00540 0.00804 0.00234
La2 -0.00036 0.00054 -0.00011
La3 -0.01060 0.00047 -0.00164
La4 0.00033 -0.00048 0.00030

Sb11 moved by 0.00509 -0.01411 -0.00001
Si1 0.00064 0.00046 -0.00069
Si2 0.00039 -0.00025 -0.00197
Si3 -0.00186 -0.00052 -0.00027
Si4 -0.00072 -0.00003 0.00010
Si5 0.00055 0.00033 0.00005
Si6 -0.00072 0.00021 -0.00013
Si7 -0.00136 0.00102 0.00107
Si8 0.00030 0.00086 0.00025
Si9 -0.00046 -0.00138 0.00011
Si10 0.00028 -0.00008 0.00067
Cu1 -0.00042 -0.00011 0.00056
Cu2 -0.00012 0.00018 0.00011
Cu3 0.00042 -0.00027 0.00072
Cu4 0.00090 0.00030 0.00088
Cu5 0.00074 0.00000 0.00000
Cu6 -0.00033 -0.00020 -0.00039
Cu7 0.00049 -0.00060 -0.00181
Cu8 -0.00089 0.00100 -0.00152
Cu9 0.00003 -0.00015 -0.00016
Cu10 0.00870 -0.01169 -0.00806
Cu11 -0.00040 0.00009 0.00054
Cu12 0.00051 0.00289 -0.00154
Cu13 -0.00018 0.00049 -0.00015
Cu14 0.00047 0.00009 0.00114
Cu15 -0.00049 0.00028 -0.00023
Cu16 0.00020 0.00007 0.00023
Cu17 0.00070 -0.00101 0.00078
Cu18 0.00080 -0.00016 -0.00009
Cu19 -0.00011 -0.00014 0.00006
Cu20 0.00054 -0.01578 0.00751
Ga1 0.00050 0.00033 0.00105
Ga2 0.00031 0.00009 0.00090
Sb1 -0.00301 0.00111 0.00074
Sb2 -0.00064 -0.00042 -0.00142
Sb3 0.00056 0.00001 0.00027
Sb4 0.00584 -0.01656 -0.00100
Sb5 0.00027 -0.00102 -0.00064
Sb6 0.00100 -0.00052 0.00102
Sb7 -0.00212 0.00278 0.00279
Sb8 -0.00051 -0.00016 -0.00106
Sb9 -0.00017 0.00064 0.00022
Sb10 0.00036 -0.00027 -0.00081
Sb11 -0.01541 0.04946 -0.00339
Sb12 -0.00125 0.00042 0.00067
La1 -0.00493 -0.00697 -0.00149
La2 0.00103 -0.00176 0.00013
La3 0.00972 -0.00268 0.00450
La4 -0.00014 -0.00037 -0.00024

Sb11 moved by -0.00106 -0.00039 0.01496
Si1 0.00049 0.00009 0.00115
Si2 -0.00247 0.00199 0.00425
Si3 -0.00155 -0.00029 0.00013
Si4 -0.00062 -0.00089 0.00010
Si5 0.00026 0.00061 0.00086
Si6 0.00206 0.00173 0.00442
Si7 -0.00118 -0.00203 0.00281
Si8 -0.00052 -0.00124 0.00385
Si9 0.00030 -0.00045 -0.00017
Si10 -0.00027 0.00003 0.00070
Cu1 -0.00056 -0.00009 0.00056
Cu2 -0.00003 0.00024 -0.00009
Cu3 0.00055 -0.00019 0.00074
Cu4 0.00136 -0.00009 0.00089
Cu5 0.00034 0.00057 -0.00002
Cu6 -0.00031 -0.00001 -0.00047
Cu7 0.00132 0.00138 0.00081
Cu8 -0.00059 -0.00015 -0.00136
Cu9 0.00031 0.00006 -0.00024
Cu10 -0.00899 0.00960 0.00803
Cu11 -0.00032 0.00020 0.00038
Cu12 0.02593 0.01102 0.02290
Cu13 -0.00017 0.00039 -0.00011
Cu14 0.00036 0.00021 0.00068
Cu15 0.00000 -0.00007 0.00000
Cu16 0.00031 0.00013 -0.00016
Cu17 0.00073 -0.00166 0.00188
Cu18 0.00022 0.00021 0.00379
Cu19 0.00015 -0.00007 0.00010
Cu20 0.00022 -0.01490 0.00930
Ga1 0.00050 0.00046 0.00109
Ga2 -0.00006 -0.00013 0.00142
Sb1 -0.00066 0.00158 0.00159
Sb2 -0.00048 -0.00040 -0.00156
Sb3 0.00062 0.00031 0.00027
Sb4 0.00251 0.00118 -0.00280
Sb5 -0.00009 -0.00074 -0.00044
Sb6 0.00138 -0.00074 0.00193
Sb7 -0.02067 -0.01130 0.00409
Sb8 -0.00050 -0.00014 -0.00176
Sb9 0.00047 0.00022 -0.00044
Sb10 0.00002 -0.00018 -0.00066
Sb11 -0.00858 0.00066 -0.07397
Sb12 0.00018 0.00189 0.00095
La1 0.00376 0.00346 0.00178
La2 0.00003 -0.00045 0.00141
La3 0.00406 -0.00120 0.00119
La4 0.00018 -0.00082 0.00021

Sb11 moved by 0.00106 0.00039 -0.01496
Si1 -0.00050 0.00106 -0.00257
Si2 0.00237 -0.00227 -0.00451
Si3 0.00040 0.00019 -0.00159
Si4 -0.00059 -0.00103 0.00037
Si5 0.00081 0.00109 -0.00058
Si6 -0.00301 -0.00135 -0.00517
Si7 0.00024 0.00414 -0.00433
Si8 -0.00001 0.00012 -0.00279
Si9 -0.00141 -0.00122 0.00076
Si10 0.00081 0.00042 0.00029
Cu1 -0.00025 0.00021 0.00054
Cu2 -0.00006 0.00004 0.00033
Cu3 0.00008 -0.00011 0.00113
Cu4 0.00078 0.00028 0.00097
Cu5 0.00061 -0.00028 -0.00036
Cu6 -0.00014 -0.00033 -0.00017
Cu7 0.00031 -0.00210 -0.00237
Cu8 -0.00019 0.00023 -0.00141
Cu9 -0.00009 -0.00033 -0.00022
Cu10 0.00887 -0.01104 -0.00903
Cu11 -0.00064 -0.00015 0.00063
Cu12 -0.02675 -0.01046 -0.02704
Cu13 -0.00022 0.00041 -0.00025
Cu14 0.00072 0.00017 0.00129
Cu15 -0.00051 0.00071 -0.00030
Cu16 0.00001 0.00008 0.00017
Cu17 -0.00060 0.00040 -0.00282
Cu18 0.00064 0.00022 -0.00496
Cu19 -0.00068 -0.00032 0.00004
Cu20 -0.00119 0.01603 -0.00979
Ga1 0.00049 0.00026 0.00101
Ga2 0.00060 0.00020 0.00036
Sb1 -0.00027 -0.00088 0.00157
Sb2 -0.00092 -0.00034 -0.00088
Sb3 0.00052 0.00002 0.00023
Sb4 0.00046 -0.00027 0.00049
Sb5 0.00036 -0.00069 -0.00090
Sb6 -0.00248 0.00029 0.00016
Sb7 0.02066 0.01089 -0.00204
Sb8 -0.00065 -0.00003 -0.00062
Sb9 -0.00059 0.00026 0.00096
Sb10 0.00082 -0.00007 -0.00088
Sb11 0.00988 0.00023 0.07498
Sb12 -0.00058 -0.00027 0.00030
La1 -0.00347 -0.00258 -0.00105
La2 0.00063 -0.00076 -0.00135
La3 -0.00527 -0.00099 0.00153
La4 0.00001 -0.00006 -0.00013

Sb12 moved by 0.01500 0.00001 0.00000
Si1 0.00013 0.00076 -0.00048
Si2 0.00008 -0.00011 -0.00049
Si3 0.00336 0.00468 -0.00075
Si4 -0.00058 -0.00087 0.00047
Si5 0.00042 0.00075 0.00037
Si6 -0.00057 0.00026 0.00016
Si7 -0.00056 0.00093 -0.00079
Si8 0.03511 0.00613 -0.01374
Si9 -0.00064 -0.00088 0.00071
Si10 0.00030 0.00018 0.00055
Cu1 -0.00044 -0.00020 0.00056
Cu2 -0.00011 0.00009 -0.00018
Cu3 0.00023 -0.00025 0.00106
Cu4 0.00100 0.00572 -0.00194
Cu5 0.00084 0.00076 -0.00066
Cu6 0.00026 -0.00029 -0.00045
Cu7 0.00091 -0.00031 -0.00058
Cu8 -0.00021 0.00026 -0.00164
Cu9 0.00027 -0.00005 -0.00012
Cu10 0.00089 -0.00073 -0.00122
Cu11 -0.00052 -0.00004 0.00046
Cu12 0.00080 0.00083 -0.00147
Cu13 -0.00007 0.00038 0.00032
Cu14 0.00039 0.00017 0.00081
Cu15 0.01736 0.00540 0.01421
Cu16 0.00258 0.00082 -0.00118
Cu17 -0.00011 -0.00071 -0.00042
Cu18 0.00079 0.00000 -0.00089
Cu19 -0.00017 -0.00023 -0.00022
Cu20 -0.00025 -0.00001 0.00070
Ga1 0.00080 0.00008 0.00088
Ga2 -0.00012 0.00014 0.00136
Sb1 -0.00084 0.00058 0.00108
Sb2 -0.00037 -0.00044 -0.00148
Sb3 0.00036 -0.00036 0.00050
Sb4 0.00323 0.00203 -0.00127
Sb5 0.00004 -0.00043 -0.00108
Sb6 0.00294 -0.00224 0.00130
Sb7 0.00070 -0.00111 0.00100
Sb8 -0.00034 0.00021 -0.00135
Sb9 0.00154 0.00082 0.00240
Sb10 0.00008 -0.00029 -0.00189
Sb11 0.00006 0.00141 -0.00038
Sb12 -0.08583 -0.02201 -0.00571
La1 0.00835 -0.00431 0.00678
La2 0.00310 -0.00335 -0.00463
La3 0.00212 0.00639 0.00688
La4 0.00267 -0.00056 0.00245

Sb12 moved by -0.01500 -0.00001 0.00000
Si1 -0.00015 0.00041 -0.00096
Si2 -0.00022 -0.00013 0.00032
Si3 -0.00451 -0.00479 -0.00073
Si4 -0.00065 -0.00105 0.00000
Si5 0.00066 0.00094 -0.00006
Si6 -0.00037 0.00012 -0.00079
Si7 -0.00034 0.00113 -0.00063
Si8 -0.03825 -0.00808 0.01581
Si9 -0.00046 -0.00079 -0.00016
Si10 0.00022 0.00027 0.00045
Cu1 -0.00037 0.00032 0.00055
Cu2 0.00002 0.00021 0.00042
Cu3 0.00040 -0.00004 0.00083
Cu4 0.00105 -0.00556 0.00380
Cu5 0.00008 -0.00049 0.00027
Cu6 -0.00070 -0.00003 -0.00016
Cu7 0.00071 -0.00042 -0.00099
Cu8 -0.00057 -0.00019 -0.00111
Cu9 -0.00006 -0.00023 -0.00033
Cu10 -0.00145 -0.00026 0.00057
Cu11 -0.00043 0.00009 0.00055
Cu12 -0.00024 0.00023 -0.00167
Cu13 -0.00031 0.00041 -0.00068
Cu14 0.00069 0.00020 0.00118
Cu15 -0.01683 -0.00420 -0.01347
Cu16 -0.00223 -0.00063 0.00121
Cu17 0.00029 -0.00055 -0.00057
Cu18 -0.00004 0.00039 0.00029
Cu19 -0.00036 -0.00016 0.00039
Cu20 -0.00072 0.00042 -0.00082
Ga1 0.00018 0.00065 0.00121
Ga2 0.00066 -0.00009 0.00041
Sb1 -0.00014 0.00009 0.00210
Sb2 -0.00103 -0.00029 -0.00097
Sb3 0.00078 0.00069 0.00000
Sb4 -0.00025 -0.00114 -0.00103
Sb5 0.00021 -0.00099 -0.00024
Sb6 -0.00399 0.00178 0.00077
Sb7 -0.00118 0.00054 0.00108
Sb8 -0.00081 -0.00039 -0.00105
Sb9 -0.00169 -0.00033 -0.00190
Sb10 0.00076 0.00003 0.00035
Sb11 0.00110 -0.00043 -0.00111
Sb12 0.08749 0.02369 0.00533
La1 -0.00868 0.00544 -0.00640
La2 -0.00239 0.00220 0.00470
La3 -0.00341 -0.00877 -0.00424
La4 -0.00246 -0.00022 -0.00254

Sb12 moved by -0.00509 0.01411 0.00001
Si1 0.00012 0.00045 -0.00067
Si2 0.00015 -0.00014 -0.00009
Si3 0.00323 0.00063 0.00004
Si4 -0.00070 -0.00110 0.00028
Si5 0.00061 0.00105 0.00008
Si6 -0.00052 -0.00004 -0.00031
Si7 -0.00057 0.00122 -0.00068
Si8 -0.00540 0.00286 0.00062
Si9 -0.00050 -0.00088 0.00017
Si10 0.00020 0.00019 0.00064
Cu1 -0.00053 0.00044 0.00058
Cu2 -0.00002 0.00011 0.00050
Cu3 0.00030 -0.00006 0.00089
Cu4 0.00599 0.04143 -0.00559
Cu5 0.00172 -0.00004 -0.00025
Cu6 -0.00021 0.00042 -0.00005
Cu7 0.00083 -0.00046 -0.00066
Cu8 -0.00015 0.00040 -0.00190
Cu9 0.00010 -0.00015 -0.00048
Cu10 -0.00037 -0.00002 0.00013
Cu11 -0.00060 0.00004 0.00059
Cu12 0.00031 0.00031 -0.00157
Cu13 -0.00032 0.00041 -0.00039
Cu14 0.00068 0.00013 0.00098
Cu15 0.00168 0.00018 0.00298
Cu16 -0.00002 0.00016 -0.00048
Cu17 0.00018 -0.00066 -0.00075
Cu18 0.00000 0.00029 0.00015
Cu19 -0.00026 -0.00010 0.00023
Cu20 -0.00064 0.00060 -0.00019
Ga1 0.00004 0.00098 0.00109
Ga2 0.00052 -0.00052 0.00101
Sb1 -0.00108 0.00092 0.00101
Sb2 -0.00061 -0.00004 -0.00161
Sb3 0.00063 0.00153 -0.00075
Sb4 0.00177 0.00249 -0.00435
Sb5 -0.00005 -0.00087 -0.00071
Sb6 -0.00646 0.01498 0.00162
Sb7 -0.00068 -0.00026 0.00159
Sb8 -0.00066 -0.00008 -0.00141
Sb9 -0.00018 0.00059 0.00074
Sb10 0.00020 -0.00017 -0.00077
Sb11 0.00072 0.00054 0.00011
Sb12 0.00782 -0.10163 0.00608
La1 -0.00855 0.00486 -0.00243
La2 -0.00548 0.00705 0.01062
La3 0.00588 0.01152 0.00670
La4 0.00090 0.01041 -0.01333

Sb12 moved by 0.00509 -0.01411 -0.00001
Si1 -0.00014 0.00072 -0.00076
Si2 -0.00029 -0.00010 -0.00009
Si3 -0.00434 -0.00073 -0.00151
Si4 -0.00052 -0.00083 0.00019
Si5 0.00046 0.00063 0.00022
Si6 -0.00042 0.00042 -0.00031
Si7 -0.00033 0.00084 -0.00074
Si8 0.00510 -0.00394 0.00031
Si9 -0.00060 -0.00078 0.00039
Si10 0.00031 0.00027 0.00036
Cu1 -0.00028 -0.00033 0.00054
Cu2 -0.00007 0.00017 -0.00026
Cu3 0.00032 -0.00023 0.00100
Cu4 -0.00312 -0.03870 0.00696
Cu5 -0.00080 0.00031 -0.00014
Cu6 -0.00024 -0.00076 -0.00056
Cu7 0.00079 -0.00027 -0.00090
Cu8 -0.00064 -0.00033 -0.00087
Cu9 0.00011 -0.00014 0.00003
Cu10 -0.00019 -0.00096 -0.00079
Cu11 -0.00036 0.00002 0.00041
Cu12 0.00027 0.00075 -0.00157
Cu13 -0.00008 0.00039 0.00002
Cu14 0.00040 0.00024 0.00100
Cu15 -0.00241 0.00036 -0.00349
Cu16 0.00037 0.00005 0.00046
Cu17 -0.00001 -0.00060 -0.00023
Cu18 0.00076 0.00010 -0.00075
Cu19 -0.00025 -0.00028 -0.00007
Cu20 -0.00034 -0.00018 0.00008
Ga1 0.00095 -0.00025 0.00099
Ga2 0.00004 0.00058 0.00077
Sb1 0.00010 -0.00025 0.00214
Sb2 -0.00078 -0.00070 -0.00082
Sb3 0.00051 -0.00119 0.00127
Sb4 0.00119 -0.00161 0.00201
Sb5 0.00031 -0.00056 -0.00063
Sb6 0.00534 -0.01541 0.00047
Sb7 0.00020 -0.00030 0.00050
Sb8 -0.00049 -0.00009 -0.00095
Sb9 0.00004 -0.00011 -0.00024
Sb10 0.00064 -0.00009 -0.00076
Sb11 0.00043 0.00042 -0.00169
Sb12 -0.00807 0.10104 -0.00448
La1 0.00838 -0.00406 0.00300
La2 0.00594 -0.00805 -0.01016
La3 -0.00744 -0.01393 -0.00421
La4 -0.00075 -0.01153 0.01389

Sb12 moved by -0.00106 -0.00039 0.01496
Si1 -0.00033 0.00062 -0.00117
Si2 0.00034 -0.00012 -0.00010
Si3 -0.00118 0.00007 -0.00069
Si4 -0.00029 -0.00059 0.00037
Si5 0.00041 0.00080 0.00046
Si6 -0.00087 0.00000 -0.00090
Si7 -0.00014 0.00129 -0.00110
Si8 -0.01430 -0.00397 0.00620
Si9 -0.00050 -0.00097 0.00038
Si10 0.00030 0.00003 0.00081
Cu1 -0.00050 0.00004 0.00070
Cu2 0.00007 0.00031 0.00062
Cu3 0.00021 -0.00022 0.00090
Cu4 -0.00025 -0.00648 0.00088
Cu5 0.00047 -0.00020 0.00100
Cu6 -0.00081 -0.00056 0.00060
Cu7 0.00066 -0.00025 -0.00115
Cu8 -0.00054 -0.00022 -0.00129
Cu9 0.00014 -0.00025 -0.00004
Cu10 -0.00137 -0.00043 0.00159
Cu11 -0.00030 0.00005 0.00053
Cu12 -0.00008 -0.00011 -0.00182
Cu13 0.00003 0.00050 0.00009
Cu14 0.00021 0.00010 0.00112
Cu15 0.01289 0.00607 0.01222
Cu16 -0.00223 -0.00093 0.00248
Cu17 0.00028 -0.00060 -0.00039
Cu18 -0.00010 0.00017 0.00010
Cu19 -0.00037 -0.00017 0.00019
Cu20 0.00011 0.00039 0.00009
Ga1 0.00047 0.00024 0.00102
Ga2 0.00044 0.00015 0.00036
Sb1 -0.00025 0.00004 0.00261
Sb2 -0.00111 -0.00103 -0.00083
Sb3 0.00040 -0.00032 0.00168
Sb4 0.00077 -0.00229 0.00218
Sb5 0.00055 -0.00052 -0.00086
Sb6 -0.00055 -0.00101 0.00005
Sb7 0.00038 0.00028 0.00399
Sb8 -0.00117 0.00027 -0.00089
Sb9 0.00026 0.00105 0.00643
Sb10 0.00083 -0.00002 -0.00298
Sb11 0.00005 0.00017 -0.00053
Sb12 0.00112 0.00931 -0.07616
La1 0.00535 -0.00178 0.00226
La2 -0.00488 0.00816 0.01392
La3 0.00518 0.00613 0.00652
La4 0.00021 -0.01315 0.01854

Sb12 moved by 0.00106 0.00039 -0.01496
Si1 0.00031 0.00054 -0.00026
Si2 -0.00047 -0.00010 -0.00008
Si3 0.00003 -0.00015 -0.00077
Si4 -0.00093 -0.00133 0.00010
Si5 0.00067 0.00089 -0.00015
Si6 -0.00008 0.00038 0.00029
Si7 -0.00075 0.00077 -0.00031
Si8 0.01343 0.00265 -0.00518
Si9 -0.00059 -0.00070 0.00018
Si10 0.00021 0.00043 0.00019
Cu1 -0.00031 0.00008 0.00041
Cu2 -0.00016 -0.00001 -0.00036
Cu3 0.00042 -0.00007 0.00099
Cu4 0.00239 0.00649 0.00109
Cu5 0.00047 0.00051 -0.00139
Cu6 0.00035 0.00022 -0.00122
Cu7 0.00097 -0.00048 -0.00041
Cu8 -0.00024 0.00030 -0.00148
Cu9 0.00007 -0.00003 -0.00041
Cu10 0.00084 -0.00054 -0.00227
Cu11 -0.00064 0.00000 0.00047
Cu12 0.00065 0.00119 -0.00132
Cu13 -0.00042 0.00030 -0.00045
Cu14 0.00087 0.00027 0.00087
Cu15 -0.01277 -0.00516 -0.01236
Cu16 0.00249 0.00111 -0.00244
Cu17 -0.00011 -0.00065 -0.00060
Cu18 0.00086 0.00023 -0.00071
Cu19 -0.00014 -0.00021 -0.00002
Cu20 -0.00108 0.00003 -0.00024
Ga1 0.00051 0.00050 0.00107
Ga2 0.00010 -0.00010 0.00140
Sb1 -0.00074 0.00063 0.00055
Sb2 -0.00028 0.00029 -0.00161
Sb3 0.00076 0.00064 -0.00118
Sb4 0.00219 0.00318 -0.00452
Sb5 -0.00029 -0.00091 -0.00046
Sb6 -0.00055 0.00052 0.00204
Sb7 -0.00088 -0.00084 -0.00193
Sb8 0.00001 -0.00044 -0.00149
Sb9 -0.00038 -0.00056 -0.00588
Sb10 0.00000 -0.00023 0.00143
Sb11 0.00108 0.00079 -0.00098
Sb12 -0.00130 -0.00724 0.07591
La1 -0.00522 0.00260 -0.00157
La2 0.00526 -0.00891 -0.01335
La3 -0.00658 -0.00844 -0.00377
La4 0.00001 0.01158 -0.01779

La1 moved by 0.01500 0.00001 0.00000
Si1 0.00050 0.00099 -0.00055
Si2 0.00000 -0.00046 -0.00020
Si3 -0.00014 -0.00520 -0.00574
Si4 -0.00045 -0.00100 0.00052
Si5 0.00060 0.00100 0.00012
Si6 -0.00006 -0.00011 -0.00090
Si7 -0.00067 0.00090 -0.00069
Si8 0.00144 -0.00090 0.00196
Si9 -0.00055 -0.00094 0.00013
Si10 0.00042 0.00007 0.00024
Cu1 -0.00037 0.00010 0.00079
Cu2 -0.00016 0.00011 0.00001
Cu3 0.00059 -0.00004 0.00098
Cu4 0.01169 -0.00271 -0.00006
Cu5 -0.00008 -0.00034 -0.00049
Cu6 0.00020 -0.00047 -0.00055
Cu7 0.00091 -0.00036 -0.00037
Cu8 -0.00038 -0.00058 -0.00034
Cu9 0.00011 -0.00019 0.00005
Cu10 -0.00103 -0.00083 0.00005
Cu11 -0.00055 -0.00002 0.00040
Cu12 0.00015 0.00059 -0.00227
Cu13 -0.00031 0.00062 -0.00049
Cu14 0.00048 0.00013 0.00091
Cu15 0.00148 0.00170 -0.00617
Cu16 -0.00068 0.00015 -0.00012
Cu17 0.00019 -0.00074 -0.00058
Cu18 0.00013 0.00052 0.00026
Cu19 -0.00027 -0.00027 0.00010
Cu20 0.00209 0.00078 0.00418
Ga1 0.00070 0.00029 0.00103
Ga2 0.00036 0.00000 0.00087
Sb1 0.00296 -0.00081 0.00158
Sb2 -0.00077 -0.00039 -0.00135
Sb3 0.00098 -0.00054 -0.00026
Sb4 0.00787 0.00028 -0.00015
Sb5 0.00011 -0.00052 -0.00021
Sb6 0.00133 0.00380 0.00433
Sb7 0.00267 -0.00540 -0.00521
Sb8 -0.00037 -0.00016 -0.00122
Sb9 -0.00011 0.00038 0.00049
Sb10 0.00047 0.00003 -0.00092
Sb11 0.00439 0.00726 0.00323
Sb12 0.00857 -0.00527 0.00662
La1 -0.04783 0.01613 -0.00329
La2 0.00154 -0.00076 0.00233
La3 0.00153 -0.00651 0.00129
La4 0.00033 -0.00033 -0.00032

La1 moved by -0.01500 -0.00001 0.00000
Si1 -0.00052 0.00017 -0.00088
Si2 -0.00013 0.00022 0.00003
Si3 -0.00095 0.00513 0.00429
Si4 -0.00077 -0.00094 -0.00006
Si5 0.00049 0.00069 0.00019
Si6 -0.00090 0.00050 0.00028
Si7 -0.00023 0.00117 -0.00073
Si8 -0.00199 -0.00009 -0.00104
Si9 -0.00054 -0.00072 0.00042
Si10 0.00010 0.00038 0.00076
Cu1 -0.00044 0.00001 0.00032
Cu2 0.00008 0.00018 0.00023
Cu3 0.00004 -0.00025 0.00091
Cu4 -0.00970 0.00317 0.00213
Cu5 0.00101 0.00066 0.00011
Cu6 -0.00064 0.00014 -0.00007
Cu7 0.00073 -0.00035 -0.00122
Cu8 -0.00041 0.00065 -0.00244
Cu9 0.00009 -0.00009 -0.00049
Cu10 0.00044 -0.00015 -0.00071
Cu11 -0.00040 0.00007 0.00060
Cu12 0.00042 0.00045 -0.00088
Cu13 -0.00009 0.00018 0.00013
Cu14 0.00060 0.00024 0.00108
Cu15 -0.00196 -0.00109 0.00591
Cu16 0.00102 0.00006 0.00014
Cu17 -0.00002 -0.00053 -0.00044
Cu18 0.00062 -0.00014 -0.00086
Cu19 -0.00025 -0.00012 0.00007
Cu20 -0.00309 -0.00038 -0.00439
Ga1 0.00029 0.00044 0.00106
Ga2 0.00019 0.00006 0.00089
Sb1 -0.00396 0.00136 0.00176
Sb2 -0.00063 -0.00035 -0.00109
Sb3 0.00014 0.00088 0.00078
Sb4 -0.00497 0.00087 -0.00263
Sb5 0.00013 -0.00090 -0.00113
Sb6 -0.00248 -0.00417 -0.00217
Sb7 -0.00320 0.00480 0.00723
Sb8 -0.00076 -0.00003 -0.00117
Sb9 -0.00005 0.00010 0.00004
Sb10 0.00036 -0.00029 -0.00062
Sb11 -0.00319 -0.00645 -0.00492
Sb12 -0.00846 0.00660 -0.00488
La1 0.04776 -0.01546 0.00389
La2 -0.00085 -0.00045 -0.00227
La3 -0.00282 0.00432 0.00144
La4 -0.00010 -0.00055 0.00042

La1 moved by -0.00509 0.01411 0.00001
Si1 0.00002 0.00047 -0.00070
Si2 -0.00040 0.00105 -0.00025
Si3 -0.00575 0.00662 0.01068
Si4 -0.00067 -0.00039 0.00013
Si5 0.00075 0.00095 0.00029
Si6 -0.00118 0.00154 -0.00064
Si7 -0.00054 0.00111 -0.00044
Si8 -0.00179 0.01176 -0.00847
Si9 -0.00036 -0.00085 0.00051
Si10 -0.00004 -0.00015 0.00054
Cu1 -0.00037 0.00022 0.00014
Cu2 0.00021 -0.00004 0.00032
Cu3 0.00018 -0.00027 0.00077
Cu4 -0.00470 0.00209 0.00191
Cu5 0.00107 0.00144 -0.00081
Cu6 -0.00036 0.00030 -0.00037
Cu7 0.00081 -0.00013 -0.00047
Cu8 -0.00072 0.00020 -0.00212
Cu9 -0.00003 -0.00004 -0.00031
Cu10 0.00033 0.00002 -0.00056
Cu11 -0.00052 0.00003 0.00097
Cu12 0.00040 -0.00018 -0.00138
Cu13 -0.00015 0.00004 -0.00037
Cu14 0.00062 0.00025 0.00107
Cu15 0.00002 -0.00123 0.00000
Cu16 0.00037 0.00027 0.00032
Cu17 0.00014 -0.00080 -0.00095
Cu18 0.00051 0.00025 0.00046
Cu19 -0.00020 -0.00019 0.00005
Cu20 -0.00133 -0.00060 0.00073
Ga1 0.00042 0.00034 0.00118
Ga2 0.00031 0.00006 0.00103
Sb1 -0.00158 0.01518 -0.01162
Sb2 -0.00065 -0.00001 -0.00123
Sb3 0.00001 0.00187 0.00019
Sb4 -0.00136 0.00122 -0.00165
Sb5 0.00019 -0.00110 -0.00056
Sb6 0.00184 0.01046 0.00485
Sb7 -0.00712 0.00793 0.01372
Sb8 -0.00085 -0.00024 -0.00101
Sb9 0.00001 0.00030 0.00020
Sb10 0.00069 -0.00040 -0.00093
Sb11 0.00456 0.00745 0.00122
Sb12 -0.00753 0.00558 -0.00356
La1 0.03123 -0.09106 -0.00281
La2 0.00022 -0.00163 0.00004
La3 -0.00654 0.01908 0.00040
La4 -0.00016 0.00122 -0.00053

La1 moved by 0.00509 -0.01411 -0.00001
Si1 -0.00003 0.00069 -0.00075
Si2 0.00027 -0.00128 0.00008
Si3 0.00449 -0.00649 -0.01177
Si4 -0.00055 -0.00154 0.00034
Si5 0.00033 0.00073 0.00000
Si6 0.00023 -0.00117 0.00003
Si7 -0.00035 0.00096 -0.00099
Si8 0.00130 -0.01319 0.00999
Si9 -0.00073 -0.00081 0.00003
Si10 0.00054 0.00060 0.00044
Cu1 -0.00044 -0.00011 0.00097
Cu2 -0.00030 0.00033 -0.00009
Cu3 0.00045 -0.00003 0.00112
Cu4 0.00666 -0.00182 0.00004
Cu5 -0.00013 -0.00114 0.00045
Cu6 -0.00009 -0.00064 -0.00029
Cu7 0.00080 -0.00059 -0.00110
Cu8 -0.00007 -0.00012 -0.00065
Cu9 0.00023 -0.00024 -0.00013
Cu10 -0.00092 -0.00101 -0.00013
Cu11 -0.00044 0.00002 0.00003
Cu12 0.00019 0.00125 -0.00181
Cu13 -0.00025 0.00076 0.00002
Cu14 0.00046 0.00012 0.00093
Cu15 -0.00056 0.00185 -0.00034
Cu16 -0.00005 -0.00008 -0.00031
Cu17 0.00004 -0.00047 -0.00005
Cu18 0.00024 0.00013 -0.00106
Cu19 -0.00031 -0.00019 0.00012
Cu20 0.00037 0.00101 -0.00084
Ga1 0.00058 0.00039 0.00091
Ga2 0.00024 0.00001 0.00072
Sb1 0.00052 -0.01420 0.01428
Sb2 -0.00076 -0.00073 -0.00121
Sb3 0.00110 -0.00154 0.00035
Sb4 0.00423 -0.00024 -0.00074
Sb5 0.00006 -0.00032 -0.00076
Sb6 -0.00281 -0.01060 -0.00255
Sb7 0.00676 -0.00874 -0.01214
Sb8 -0.00029 0.00006 -0.00139
Sb9 -0.00017 0.00017 0.00035
Sb10 0.00015 0.00014 -0.00061
Sb11 -0.00353 -0.00675 -0.00296
Sb12 0.00742 -0.00406 0.00498
La1 -0.03101 0.09185 0.00352
La2 0.00045 0.00041 -0.00004
La3 0.00526 -0.02132 0.00231
La4 0.00040 -0.00207 0.00068

La1 moved by -0.00106 -0.00039 0.01496
Si1 0.00075 0.00039 -0.00081
Si2 0.00067 0.00011 0.00118
Si3 -0.00577 0.00879 0.01284
Si4 -0.00103 -0.00105 0.00032
Si5 0.00143 0.00032 -0.00080
Si6 -0.00064 0.00074 0.00196
Si7 -0.00008 0.00120 0.00025
Si8 -0.00032 -0.01344 0.01226
Si9 -0.00152 -0.00125 0.00044
Si10 0.00057 0.00081 -0.00037
Cu1 -0.00038 0.00001 0.00051
Cu2 -0.00035 0.00021 -0.00036
Cu3 0.00022 -0.00017 0.00093
Cu4 -0.00249 0.00229 0.00116
Cu5 0.00130 0.00016 0.00158
Cu6 -0.00045 0.00118 0.00044
Cu7 0.00130 -0.00041 -0.00049
Cu8 0.00021 -0.00039 -0.00078
Cu9 0.00004 -0.00029 -0.00022
Cu10 -0.00021 -0.00015 0.00006
Cu11 -0.00049 0.00003 0.00039
Cu12 0.00125 0.00120 -0.00149
Cu13 -0.00032 0.00007 -0.00030
Cu14 0.00032 0.00002 0.00047
Cu15 -0.00374 -0.00102 0.01150
Cu16 0.00067 -0.00126 0.00014
Cu17 0.00014 -0.00037 -0.00073
Cu18 0.00067 0.00106 0.00104
Cu19 -0.00004 0.00000 0.00023
Cu20 0.00357 0.00154 0.00801
Ga1 0.00019 0.00042 0.00066
Ga2 0.00021 -0.00016 0.00071
Sb1 -0.00131 -0.01559 0.02026
Sb2 -0.00039 -0.00037 -0.00179
Sb3 0.00099 -0.00030 0.00070
Sb4 0.00296 0.00016 -0.00101
Sb5 -0.00051 -0.00072 0.00011
Sb6 0.00276 0.00457 0.00319
Sb7 -0.00987 0.01064 0.01755
Sb8 -0.00049 -0.00002 -0.00106
Sb9 0.00032 0.00093 -0.00098
Sb10 0.00008 -0.00027 0.00066
Sb11 0.00391 0.00308 0.00059
Sb12 0.00592 0.00063 0.00268
La1 -0.00037 -0.00287 -0.10269
La2 0.00153 0.00102 0.00774
La3 -0.00199 -0.00044 0.00056
La4 0.00079 -0.00101 0.00272

La1 moved by 0.00106 0.00039 -0.01496
Si1 -0.00076 0.00077 -0.00061
Si2 -0.00079 -0.00033 -0.00137
Si3 0.00443 -0.00846 -0.01384
Si4 -0.00018 -0.00089 0.00014
Si5 -0.00037 0.00137 0.00110
Si6 -0.00032 -0.00036 -0.00258
Si7 -0.00083 0.00086 -0.00176
Si8 -0.00010 0.01176 -0.01065
Si9 0.00043 -0.00040 0.00010
Si10 -0.00008 -0.00036 0.00135
Cu1 -0.00043 0.00010 0.00062
Cu2 0.00025 0.00007 0.00059
Cu3 0.00041 -0.00012 0.00096
Cu4 0.00454 -0.00205 0.00073
Cu5 -0.00035 0.00015 -0.00195
Cu6 -0.00002 -0.00148 -0.00104
Cu7 0.00031 -0.00031 -0.00110
Cu8 -0.00100 0.00048 -0.00201
Cu9 0.00017 0.00001 -0.00021
Cu10 -0.00036 -0.00084 -0.00073
Cu11 -0.00046 0.00003 0.00062
Cu12 -0.00070 -0.00014 -0.00167
Cu13 -0.00008 0.00073 -0.00006
Cu14 0.00077 0.00036 0.00153
Cu15 0.00297 0.00155 -0.01132
Cu16 -0.00033 0.00142 -0.00008
Cu17 0.00004 -0.00091 -0.00030
Cu18 0.00008 -0.00068 -0.00165
Cu19 -0.00047 -0.00038 -0.00007
Cu20 -0.00476 -0.00121 -0.00847
Ga1 0.00080 0.00031 0.00142
Ga2 0.00034 0.00022 0.00104
Sb1 0.00024 0.01703 -0.01795
Sb2 -0.00101 -0.00036 -0.00067
Sb3 0.00014 0.00062 -0.00014
Sb4 0.00007 0.00079 -0.00140
Sb5 0.00076 -0.00070 -0.00143
Sb6 -0.00384 -0.00492 -0.00108
Sb7 0.00975 -0.01182 -0.01628
Sb8 -0.00066 -0.00017 -0.00133
Sb9 -0.00048 -0.00046 0.00154
Sb10 0.00075 0.00001 -0.00221
Sb11 -0.00275 -0.00220 -0.00217
Sb12 -0.00627 0.00096 -0.00137
La1 0.00082 0.00378 0.10371
La2 -0.00080 -0.00220 -0.00753
La3 0.00069 -0.00176 0.00217
La4 -0.00056 0.00014 -0.00258

La2 moved by 0.01500 0.00001 0.00000
Si1 -0.00002 0.00063 -0.00059
Si2 -0.00004 -0.00015 -0.00029
Si3 0.00606 -0.00605 0.00635
Si4 -0.00046 -0.00108 0.00042
Si5 0.00057 0.00101 0.00009
Si6 -0.00028 0.00005 -0.00061
Si7 -0.00042 0.00111 -0.00076
Si8 -0.00109 0.00297 0.00290
Si9 -0.00065 -0.00098 0.00037
Si10 0.00020 0.00052 0.00027
Cu1 -0.00010 -0.00012 0.00101
Cu2 0.00005 0.00015 -0.00111
Cu3 0.00038 -0.00018 0.00094
Cu4 0.00262 0.00020 -0.00147
Cu5 0.00268 0.00145 0.00007
Cu6 0.01364 -0.00314 -0.00281
Cu7 0.00078 -0.00045 -0.00075
Cu8 -0.00049 0.00006 -0.00130
Cu9 0.00032 0.00005 -0.00021
Cu10 -0.00027 -0.00046 -0.00016
Cu11 -0.00043 0.00052 0.00005
Cu12 0.00026 0.00049 -0.00162
Cu13 -0.00106 0.00096 -0.00063
Cu14 0.00064 0.00023 0.00101
Cu15 0.01404 0.00417 0.00459
Cu16 0.00291 0.00521 -0.00116
Cu17 -0.00006 -0.00067 -0.00039
Cu18 0.00034 0.00023 -0.00013
Cu19 0.00006 -0.00020 0.00039
Cu20 -0.00046 0.00027 -0.00031
Ga1 0.00225 -0.00616 -0.00672
Ga2 -0.00004 0.00118 -0.00100
Sb1 -0.00053 0.00042 0.00165
Sb2 0.00084 -0.00006 0.00005
Sb3 0.00352 0.00914 0.00488
Sb4 0.00184 0.00037 -0.00117
Sb5 0.00032 -0.00082 -0.00150
Sb6 0.00211 0.00011 0.00145
Sb7 -0.00037 -0.00030 0.00108
Sb8 0.00017 0.00016 -0.00094
Sb9 0.01445 -0.00913 0.00683
Sb10 -0.00042 -0.00020 -0.00027
Sb11 0.00149 0.00007 -0.00101
Sb12 0.00249 -0.00434 -0.00444
La1 0.00132 0.00070 0.00162
La2 -0.07326 0.00914 -0.00800
La3 -0.00042 -0.00156 0.00195
La4 0.00449 -0.00553 0.00135

La2 moved by -0.01500 -0.00001 0.00000
Si1 0.00000 0.00053 -0.00086
Si2 -0.00010 -0.00007 0.00012
Si3 -0.00765 0.00621 -0.00819
Si4 -0.00076 -0.00085 0.00005
Si5 0.00051 0.00067 0.00022
Si6 -0.00067 0.00034 -0.00003
Si7 -0.00048 0.00096 -0.00066
Si8 0.00062 -0.00414 -0.00196
Si9 -0.00043 -0.00069 0.00018
Si10 0.00031 -0.00007 0.00076
Cu1 -0.00071 0.00024 0.00011
Cu2 -0.00014 0.00012 0.00133
Cu3 0.00025 -0.00011 0.00095
Cu4 -0.00049 0.00004 0.00324
Cu5 -0.00176 -0.00109 -0.00053
Cu6 -0.01423 0.00316 0.00238
Cu7 0.00084 -0.00028 -0.00081
Cu8 -0.00030 0.00001 -0.00145
Cu9 -0.00011 -0.00033 -0.00025
Cu10 -0.00029 -0.00053 -0.00049
Cu11 -0.00052 -0.00046 0.00094
Cu12 0.00032 0.00058 -0.00151
Cu13 0.00064 -0.00014 0.00024
Cu14 0.00043 0.00014 0.00098
Cu15 -0.01488 -0.00381 -0.00524
Cu16 -0.00256 -0.00511 0.00121
Cu17 0.00023 -0.00058 -0.00061
Cu18 0.00041 0.00016 -0.00046
Cu19 -0.00058 -0.00018 -0.00023
Cu20 -0.00052 0.00014 0.00019
Ga1 -0.00118 0.00703 0.00897
Ga2 0.00053 -0.00106 0.00270
Sb1 -0.00046 0.00026 0.00152
Sb2 -0.00228 -0.00066 -0.00245
Sb3 -0.00252 -0.00865 -0.00422
Sb4 0.00113 0.00054 -0.00117
Sb5 -0.00006 -0.00058 0.00016
Sb6 -0.00327 -0.00057 0.00066
Sb7 -0.00012 -0.00027 0.00104
Sb8 -0.00130 -0.00037 -0.00143
Sb9 -0.01402 0.00915 -0.00584
Sb10 0.00129 -0.00007 -0.00126
Sb11 -0.00035 0.00088 -0.00052
Sb12 -0.00300 0.00581 0.00558
La1 -0.00107 0.00009 -0.00091
La2 0.07451 -0.01043 0.00810
La3 -0.00088 -0.00059 0.00077
La4 -0.00429 0.00466 -0.00132

La2 moved by -0.00509 0.01411 0.00001
Si1 0.00021 0.00074 -0.00067
Si2 0.00007 -0.00012 -0.00002
Si3 -0.00876 0.00337 -0.00605
Si4 -0.00051 -0.00063 0.00019
Si5 0.00055 0.00057 0.00028
Si6 -0.00070 0.00028 -0.00024
Si7 -0.00064 0.00082 -0.00072
Si8 0.00101 0.00688 0.00429
Si9 -0.00094 -0.00030 0.00029
Si10 0.00054 -0.00052 0.00029
Cu1 -0.00020 0.00014 0.00014
Cu2 -0.00061 -0.00057 0.00139
Cu3 0.00038 -0.00009 0.00103
Cu4 0.00105 -0.00034 0.00112
Cu5 0.00117 0.00286 -0.00066
Cu6 -0.00571 0.00335 0.00190
Cu7 0.00089 -0.00015 -0.00068
Cu8 -0.00042 -0.00007 -0.00139
Cu9 0.00001 0.00013 -0.00041
Cu10 -0.00019 -0.00051 -0.00061
Cu11 -0.00050 -0.00041 0.00082
Cu12 0.00026 0.00057 -0.00147
Cu13 0.00110 -0.00068 -0.00126
Cu14 0.00040 0.00030 0.00088
Cu15 -0.00178 0.00007 0.00022
Cu16 0.00188 0.00662 -0.00189
Cu17 0.00003 -0.00058 -0.00059
Cu18 0.00046 0.00010 -0.00032
Cu19 -0.00005 -0.00039 0.00013
Cu20 -0.00059 0.00011 0.00014
Ga1 -0.00612 0.00642 0.01311
Ga2 0.00102 0.00996 -0.01129
Sb1 -0.00065 0.00038 0.00166
Sb2 -0.00129 0.00082 -0.00137
Sb3 0.00673 0.01277 0.00448
Sb4 0.00141 0.00113 -0.00102
Sb5 0.00002 -0.00102 0.00063
Sb6 -0.00215 0.00868 -0.00789
Sb7 -0.00010 -0.00053 0.00105
Sb8 -0.00005 -0.00087 -0.00083
Sb9 -0.01197 0.00534 -0.00412
Sb10 0.00058 -0.00015 -0.00190
Sb11 0.00012 0.00172 -0.00052
Sb12 -0.00371 0.00897 0.01014
La1 -0.00040 -0.00076 0.00142
La2 0.03478 -0.09629 -0.00009
La3 -0.00067 0.00120 0.00053
La4 -0.00597 0.02069 -0.00012

La2 moved by 0.00509 -0.01411 -0.00001
Si1 -0.00023 0.00041 -0.00078
Si2 -0.00021 -0.00011 -0.00015
Si3 0.00737 -0.00334 0.00435
Si4 -0.00071 -0.00130 0.00028
Si5 0.00052 0.00112 0.00002
Si6 -0.00025 0.00010 -0.00040
Si7 -0.00025 0.00124 -0.00069
Si8 -0.00156 -0.00822 -0.00344
Si9 -0.00015 -0.00136 0.00026
Si10 -0.00003 0.00096 0.00072
Cu1 -0.00060 -0.00001 0.00097
Cu2 0.00053 0.00085 -0.00113
Cu3 0.00026 -0.00020 0.00085
Cu4 0.00108 0.00053 0.00076
Cu5 -0.00022 -0.00250 0.00020
Cu6 0.00502 -0.00362 -0.00249
Cu7 0.00073 -0.00057 -0.00088
Cu8 -0.00036 0.00015 -0.00136
Cu9 0.00020 -0.00041 -0.00006
Cu10 -0.00038 -0.00047 -0.00003
Cu11 -0.00044 0.00044 0.00018
Cu12 0.00032 0.00049 -0.00166
Cu13 -0.00153 0.00148 0.00087
Cu14 0.00067 0.00007 0.00110
Cu15 0.00135 0.00054 -0.00053
Cu16 -0.00168 -0.00662 0.00197
Cu17 0.00014 -0.00068 -0.00040
Cu18 0.00029 0.00029 -0.00027
Cu19 -0.00046 0.00000 0.00003
Cu20 -0.00039 0.00031 -0.00027
Ga1 0.00699 -0.00552 -0.01067
Ga2 -0.00047 -0.01013 0.01342
Sb1 -0.00036 0.00029 0.00152
Sb2 -0.00013 -0.00156 -0.00104
Sb3 -0.00549 -0.01212 -0.00370
Sb4 0.00157 -0.00023 -0.00130
Sb5 0.00022 -0.00038 -0.00194
Sb6 0.00092 -0.00883 0.00955
Sb7 -0.00041 -0.00003 0.00106
Sb8 -0.00113 0.00066 -0.00150
Sb9 0.01219 -0.00500 0.00488
Sb10 0.00027 -0.00013 0.00037
Sb11 0.00105 -0.00075 -0.00101
Sb12 0.00339 -0.00769 -0.00935
La1 0.00069 0.00159 -0.00069
La2 -0.03384 0.09520 0.00004
La3 -0.00061 -0.00338 0.00216
La4 0.00613 -0.02158 0.00020

La2 moved by -0.00106 -0.00039 0.01496
Si1 0.00006 0.00032 0.00019
Si2 -0.00019 0.00026 -0.00017
Si3 0.00691 -0.00222 0.00140
Si4 -0.00070 -0.00094 -0.00084
Si5 0.00076 0.00090 -0.00061
Si6 -0.00043 0.00059 0.00002
Si7 -0.00050 0.00059 -0.00089
Si8 0.00208 0.00502 0.00281
Si9 -0.00117 -0.00116 0.00050
Si10 0.00056 0.00026 0.00011
Cu1 -0.00054 0.00061 0.00074
Cu2 -0.00272 0.00036 0.00076
Cu3 0.00065 -0.00002 0.00168
Cu4 -0.00046 -0.00104 0.00628
Cu5 -0.00055 -0.00097 -0.00053
Cu6 -0.00232 0.00131 0.00122
Cu7 0.00092 -0.00040 -0.00099
Cu8 -0.00052 -0.00012 -0.00164
Cu9 -0.00041 -0.00024 0.00113
Cu10 -0.00051 -0.00062 -0.00081
Cu11 -0.00084 -0.00070 0.00009
Cu12 0.00054 0.00062 -0.00156
Cu13 -0.00217 -0.00150 0.00021
Cu14 0.00082 0.00038 0.00174
Cu15 0.00031 0.00142 0.00075
Cu16 -0.00196 -0.00293 0.00133
Cu17 0.00019 -0.00053 -0.00083
Cu18 0.00046 0.00023 -0.00028
Cu19 0.00007 -0.00014 -0.00002
Cu20 -0.00073 0.00013 -0.00058
Ga1 -0.00765 0.00995 0.01361
Ga2 -0.00027 -0.01287 0.01451
Sb1 -0.00057 0.00040 0.00093
Sb2 0.00127 0.00050 -0.00297
Sb3 0.00602 0.00873 0.00341
Sb4 0.00266 0.00073 -0.00067
Sb5 -0.00212 -0.00159 0.00011
Sb6 0.00096 -0.00979 0.01312
Sb7 -0.00049 -0.00007 0.00069
Sb8 -0.00029 -0.00047 -0.00209
Sb9 0.00934 -0.00291 0.00228
Sb10 -0.00109 -0.00028 -0.00119
Sb11 -0.00062 -0.00007 0.00054
Sb12 -0.00486 0.01006 0.01404
La1 0.00229 0.00126 0.00794
La2 -0.00262 -0.00161 -0.07549
La3 -0.00104 -0.00146 0.00432
La4 0.00152 -0.00001 -0.00430

La2 moved by 0.00106 0.00039 -0.01496
Si1 -0.00009 0.00084 -0.00162
Si2 0.00008 -0.00048 0.00000
Si3 -0.00820 0.00218 -0.00291
Si4 -0.00052 -0.00099 0.00131
Si5 0.00031 0.00079 0.00092
Si6 -0.00054 -0.00021 -0.00065
Si7 -0.00039 0.00147 -0.00053
Si8 -0.00266 -0.00627 -0.00179
Si9 0.00008 -0.00050 0.00004
Si10 -0.00003 0.00018 0.00089
Cu1 -0.00028 -0.00047 0.00041
Cu2 0.00260 -0.00009 -0.00054
Cu3 -0.00002 -0.00027 0.00022
Cu4 0.00273 0.00129 -0.00468
Cu5 0.00154 0.00130 0.00011
Cu6 0.00182 -0.00167 -0.00188
Cu7 0.00071 -0.00033 -0.00058
Cu8 -0.00027 0.00019 -0.00110
Cu9 0.00062 -0.00004 -0.00162
Cu10 -0.00006 -0.00036 0.00016
Cu11 -0.00010 0.00072 0.00095
Cu12 0.00004 0.00044 -0.00157
Cu13 0.00176 0.00230 -0.00059
Cu14 0.00028 -0.00001 0.00025
Cu15 -0.00078 -0.00080 -0.00105
Cu16 0.00225 0.00310 -0.00135
Cu17 -0.00001 -0.00073 -0.00017
Cu18 0.00030 0.00016 -0.00031
Cu19 -0.00059 -0.00026 0.00019
Cu20 -0.00023 0.00030 0.00047
Ga1 0.00839 -0.00885 -0.01111
Ga2 0.00085 0.01247 -0.01235
Sb1 -0.00042 0.00027 0.00227
Sb2 -0.00267 -0.00124 0.00066
Sb3 -0.00483 -0.00827 -0.00286
Sb4 0.00033 0.00018 -0.00169
Sb5 0.00237 0.00019 -0.00143
Sb6 -0.00221 0.00984 -0.01152
Sb7 -0.00001 -0.00049 0.00141
Sb8 -0.00090 0.00028 -0.00028
Sb9 -0.00937 0.00332 -0.00172
Sb10 0.00190 0.00000 -0.00034
Sb11 0.00176 0.00102 -0.00206
Sb12 0.00470 -0.00895 -0.01331
La1 -0.00213 -0.00048 -0.00744
La2 0.00347 0.00050 0.07608
La3 -0.00023 -0.00071 -0.00163
La4 -0.00132 -0.00085 0.00436

La3 moved by 0.01500 0.00001 0.00000
Si1 0.00023 -0.00023 -0.00103
Si2 -0.00011 -0.00050 0.00014
Si3 0.00039 -0.00018 -0.00014
Si4 -0.00051 -0.00093 0.00026
Si5 0.00060 0.00096 0.00000
Si6 0.00007 0.00003 -0.00128
Si7 -0.00052 0.00061 -0.00131
Si8 0.00109 -0.00610 -0.00206
Si9 -0.00042 -0.00074 0.00077
Si10 0.00039 0.00066 0.00044
Cu1 -0.00042 -0.00006 0.00051
Cu2 -0.00004 0.00023 0.00002
Cu3 0.00012 -0.00017 0.00071
Cu4 0.00376 0.00393 -0.00055
Cu5 0.00161 0.00108 -0.00568
Cu6 -0.00056 -0.00024 -0.00037
Cu7 0.00100 -0.00051 -0.00085
Cu8 -0.00060 0.00044 -0.00080
Cu9 0.00001 -0.00014 -0.00029
Cu10 0.00169 0.00076 0.00608
Cu11 -0.00050 0.00007 0.00075
Cu12 0.00006 0.00094 -0.00512
Cu13 -0.00034 0.00050 -0.00044
Cu14 0.00079 0.00028 0.00115
Cu15 -0.00019 0.00009 -0.00119
Cu16 0.00058 -0.00021 0.00001
Cu17 0.00012 -0.00036 -0.00013
Cu18 0.00025 -0.00034 0.00093
Cu19 -0.00027 -0.00027 0.00006
Cu20 -0.00111 0.00031 0.00046
Ga1 0.00050 0.00051 0.00115
Ga2 0.00037 0.00008 0.00101
Sb1 0.00125 -0.00319 -0.00125
Sb2 -0.00061 -0.00039 -0.00117
Sb3 0.00050 0.00040 0.00092
Sb4 0.00428 0.00522 0.00227
Sb5 0.00046 -0.00084 -0.00089
Sb6 0.01700 -0.00949 0.01119
Sb7 0.00423 -0.00104 0.00131
Sb8 -0.00066 -0.00024 -0.00114
Sb9 0.00048 -0.00022 0.00016
Sb10 0.00054 0.00007 -0.00078
Sb11 0.01973 -0.00314 0.00486
Sb12 0.00254 0.00894 0.00701
La1 0.00231 -0.00508 -0.00097
La2 0.00059 -0.00058 -0.00036
La3 -0.06114 0.00941 -0.01511
La4 0.00045 -0.00034 0.00075

La3 moved by -0.01500 -0.00001 0.00000
Si1 -0.00025 0.00141 -0.00040
Si2 -0.00003 0.00027 -0.00031
Si3 -0.00155 0.00014 -0.00142
Si4 -0.00072 -0.00098 0.00021
Si5 0.00049 0.00071 0.00032
Si6 -0.00102 0.00034 0.00066
Si7 -0.00036 0.00144 -0.00009
Si8 -0.00160 0.00508 0.00315
Si9 -0.00068 -0.00093 -0.00023
Si10 0.00013 -0.00021 0.00055
Cu1 -0.00039 0.00017 0.00060
Cu2 -0.00005 0.00006 0.00022
Cu3 0.00051 -0.00013 0.00118
Cu4 -0.00158 -0.00385 0.00247
Cu5 -0.00064 -0.00082 0.00533
Cu6 0.00014 -0.00010 -0.00026
Cu7 0.00062 -0.00022 -0.00075
Cu8 -0.00019 -0.00037 -0.00196
Cu9 0.00019 -0.00014 -0.00016
Cu10 -0.00228 -0.00176 -0.00681
Cu11 -0.00046 -0.00002 0.00025
Cu12 0.00050 0.00015 0.00192
Cu13 -0.00005 0.00030 0.00007
Cu14 0.00028 0.00009 0.00085
Cu15 -0.00031 0.00059 0.00087
Cu16 -0.00025 0.00042 0.00002
Cu17 0.00009 -0.00089 -0.00090
Cu18 0.00050 0.00073 -0.00155
Cu19 -0.00025 -0.00012 0.00011
Cu20 0.00010 0.00012 -0.00060
Ga1 0.00049 0.00022 0.00094
Ga2 0.00018 -0.00002 0.00075
Sb1 -0.00222 0.00382 0.00434
Sb2 -0.00078 -0.00035 -0.00127
Sb3 0.00063 -0.00007 -0.00042
Sb4 -0.00128 -0.00443 -0.00472
Sb5 -0.00022 -0.00058 -0.00044
Sb6 -0.01726 0.00867 -0.00848
Sb7 -0.00476 0.00042 0.00089
Sb8 -0.00048 0.00006 -0.00125
Sb9 -0.00064 0.00073 0.00037
Sb10 0.00030 -0.00034 -0.00077
Sb11 -0.01892 0.00454 -0.00704
Sb12 -0.00299 -0.00723 -0.00561
La1 -0.00204 0.00587 0.00169
La2 0.00013 -0.00068 0.00042
La3 0.05926 -0.01162 0.01795
La4 -0.00026 -0.00048 -0.00067

La3 moved by -0.00509 0.01411 0.00001
Si1 -0.00059 0.00249 -0.00090
Si2 -0.00030 0.00041 0.00010
Si3 -0.00125 0.00835 -0.00771
Si4 -0.00052 -0.00142 0.00040
Si5 0.00048 0.00007 0.00023
Si6 -0.00064 0.00097 0.00004
Si7 -0.00082 0.00272 -0.00104
Si8 -0.00535 0.00658 0.00697
Si9 -0.00067 -0.00073 -0.00003
Si10 0.00063 0.00011 0.00054
Cu1 -0.00044 -0.00002 0.00081
Cu2 -0.00007 -0.00026 -0.00021
Cu3 0.00055 0.00002 0.00116
Cu4 0.00297 0.00632 -0.00002
Cu5 0.00022 -0.00170 0.00043
Cu6 -0.00021 -0.00012 -0.00046
Cu7 0.00057 -0.00047 -0.00085
Cu8 -0.00007 0.00025 -0.00043
Cu9 0.00009 -0.00015 -0.00017
Cu10 -0.00064 -0.00133 -0.00057
Cu11 -0.00036 0.00008 0.00016
Cu12 0.00096 0.00014 -0.00178
Cu13 -0.00002 0.00004 0.00015
Cu14 0.00040 0.00010 0.00098
Cu15 -0.00036 0.00086 -0.00049
Cu16 -0.00019 0.00042 -0.00028
Cu17 0.00020 -0.00034 -0.00026
Cu18 -0.00008 0.00018 -0.00128
Cu19 -0.00027 -0.00003 0.00016
Cu20 0.00005 0.00027 -0.00040
Ga1 0.00057 0.00040 0.00093
Ga2 0.00037 -0.00017 0.00073
Sb1 -0.00445 0.00692 0.00847
Sb2 -0.00082 -0.00023 -0.00118
Sb3 0.00055 0.00005 0.00043
Sb4 0.00495 0.00492 -0.00004
Sb5 0.00012 -0.00050 -0.00116
Sb6 -0.01409 0.00499 -0.00469
Sb7 -0.00178 0.00909 -0.00692
Sb8 -0.00038 0.00040 -0.00127
Sb9 -0.00081 0.00148 0.00051
Sb10 0.00026 -0.00043 -0.00034
Sb11 -0.00887 0.00241 -0.00318
Sb12 0.00608 0.01350 0.00641
La1 -0.00573 0.02065 0.00158
La2 -0.00018 0.00151 -0.00013
La3 0.02965 -0.08766 0.00408
La4 0.00031 -0.00114 0.00053

La3 moved by 0.00509 -0.01411 -0.00001
Si1 0.00056 -0.00132 -0.00054
Si2 0.00017 -0.00064 -0.00028
Si3 0.00015 -0.00866 0.00651
Si4 -0.00071 -0.00050 0.00007
Si5 0.00060 0.00161 0.00007
Si6 -0.00030 -0.00060 -0.00067
Si7 -0.00006 -0.00065 -0.00038
Si8 0.00468 -0.00743 -0.00555
Si9 -0.00042 -0.00094 0.00058
Si10 -0.00012 0.00034 0.00044
Cu1 -0.00038 0.00013 0.00030
Cu2 -0.00002 0.00055 0.00046
Cu3 0.00008 -0.00031 0.00074
Cu4 -0.00094 -0.00631 0.00200
Cu5 0.00071 0.00198 -0.00087
Cu6 -0.00023 -0.00023 -0.00018
Cu7 0.00105 -0.00026 -0.00071
Cu8 -0.00072 -0.00018 -0.00233
Cu9 0.00011 -0.00012 -0.00028
Cu10 0.00011 0.00036 -0.00003
Cu11 -0.00060 -0.00003 0.00084
Cu12 -0.00036 0.00095 -0.00136
Cu13 -0.00038 0.00076 -0.00052
Cu14 0.00068 0.00026 0.00101
Cu15 -0.00015 -0.00022 0.00021
Cu16 0.00050 -0.00021 0.00028
Cu17 -0.00002 -0.00092 -0.00074
Cu18 0.00083 0.00021 0.00067
Cu19 -0.00025 -0.00035 0.00002
Cu20 -0.00105 0.00016 0.00023
Ga1 0.00041 0.00033 0.00115
Ga2 0.00018 0.00023 0.00103
Sb1 0.00357 -0.00654 -0.00572
Sb2 -0.00058 -0.00050 -0.00126
Sb3 0.00058 0.00028 0.00008
Sb4 -0.00201 -0.00418 -0.00237
Sb5 0.00014 -0.00093 -0.00017
Sb6 0.01344 -0.00550 0.00700
Sb7 0.00117 -0.00938 0.00863
Sb8 -0.00077 -0.00058 -0.00112
Sb9 0.00066 -0.00102 0.00003
Sb10 0.00057 0.00017 -0.00119
Sb11 0.00973 -0.00136 0.00142
Sb12 -0.00630 -0.01161 -0.00489
La1 0.00595 -0.01979 -0.00081
La2 0.00089 -0.00271 0.00026
La3 -0.03105 0.08540 -0.00155
La4 -0.00012 0.00028 -0.00049

La3 moved by -0.00106 -0.00039 0.01496
Si1 -0.00009 0.00056 0.00089
Si2 0.00015 0.00041 0.00110
Si3 -0.00029 -0.00751 0.01020
Si4 -0.00152 -0.00100 0.00050
Si5 0.00088 0.00168 -0.00043
Si6 0.00001 0.00024 -0.00036
Si7 0.00057 0.00094 0.00105
Si8 -0.00675 0.00714 0.01118
Si9 -0.00093 -0.00128 0.00043
Si10 0.00099 -0.00024 -0.00012
Cu1 -0.00038 0.00011 0.00047
Cu2 -0.00005 -0.00027 -0.00022
Cu3 0.00013 -0.00025 0.00038
Cu4 -0.00127 -0.00386 0.00108
Cu5 -0.00231 -0.00109 0.01019
Cu6 0.00022 -0.00149 -0.00009
Cu7 0.00063 0.00017 -0.00029
Cu8 0.00005 0.00092 0.00007
Cu9 0.00028 -0.00002 0.00012
Cu10 0.00542 0.00161 0.01126
Cu11 -0.00035 0.00007 0.00053
Cu12 -0.00105 -0.00019 0.00328
Cu13 -0.00069 0.00060 -0.00042
Cu14 0.00048 0.00012 0.00095
Cu15 -0.00010 0.00059 0.00061
Cu16 -0.00025 0.00156 0.00055
Cu17 0.00041 -0.00105 -0.00004
Cu18 0.00108 -0.00037 0.00094
Cu19 -0.00040 -0.00026 -0.00035
Cu20 -0.00080 -0.00017 0.00038
Ga1 0.00042 0.00015 0.00089
Ga2 0.00016 0.00031 0.00039
Sb1 -0.00645 0.00618 0.01051
Sb2 -0.00071 -0.00029 -0.00120
Sb3 0.00113 0.00028 -0.00188
Sb4 0.00363 0.00319 0.00008
Sb5 -0.00019 -0.00084 0.00090
Sb6 0.00942 -0.00267 0.00371
Sb7 -0.00140 -0.00748 0.01183
Sb8 -0.00019 -0.00020 -0.00119
Sb9 0.00018 0.00058 0.00144
Sb10 -0.00010 -0.00027 -0.00023
Sb11 0.00650 0.00011 -0.00092
Sb12 0.00497 0.00764 0.00573
La1 0.00003 -0.00076 -0.00039
La2 0.00094 -0.00132 0.00309
La3 -0.01304 -0.00245 -0.09196
La4 0.00059 0.00019 0.00540

La3 moved by 0.00106 0.00039 -0.01496
Si1 0.00006 0.00062 -0.00231
Si2 -0.00030 -0.00063 -0.00137
Si3 -0.00076 0.00706 -0.01128
Si4 0.00029 -0.00092 -0.00004
Si5 0.00019 0.00001 0.00073
Si6 -0.00095 0.00012 -0.00028
Si7 -0.00143 0.00112 -0.00247
Si8 0.00597 -0.00780 -0.00962
Si9 -0.00016 -0.00039 0.00011
Si10 -0.00049 0.00069 0.00110
Cu1 -0.00043 0.00001 0.00065
Cu2 -0.00004 0.00055 0.00046
Cu3 0.00051 -0.00004 0.00152
Cu4 0.00333 0.00395 0.00080
Cu5 0.00302 0.00129 -0.01013
Cu6 -0.00065 0.00110 -0.00049
Cu7 0.00099 -0.00092 -0.00131
Cu8 -0.00084 -0.00086 -0.00283
Cu9 -0.00006 -0.00025 -0.00058
Cu10 -0.00626 -0.00269 -0.01234
Cu11 -0.00060 -0.00002 0.00049
Cu12 0.00182 0.00132 -0.00673
Cu13 0.00029 0.00020 0.00005
Cu14 0.00061 0.00025 0.00104
Cu15 -0.00041 0.00006 -0.00091
Cu16 0.00056 -0.00131 -0.00050
Cu17 -0.00024 -0.00019 -0.00097
Cu18 -0.00033 0.00077 -0.00156
Cu19 -0.00011 -0.00012 0.00053
Cu20 -0.00017 0.00060 -0.00053
Ga1 0.00056 0.00057 0.00119
Ga2 0.00039 -0.00026 0.00137
Sb1 0.00568 -0.00590 -0.00783
Sb2 -0.00069 -0.00045 -0.00124
Sb3 -0.00001 0.00005 0.00240
Sb4 -0.00068 -0.00236 -0.00241
Sb5 0.00043 -0.00058 -0.00224
Sb6 -0.01035 0.00218 -0.00163
Sb7 0.00080 0.00736 -0.01023
Sb8 -0.00096 0.00004 -0.00122
Sb9 -0.00031 -0.00011 -0.00086
Sb10 0.00092 0.00000 -0.00131
Sb11 -0.00534 0.00092 -0.00074
Sb12 -0.00533 -0.00593 -0.00444
La1 0.00020 0.00156 0.00113
La2 -0.00023 0.00011 -0.00298
La3 0.01192 0.00026 0.09495
La4 -0.00036 -0.00102 -0.00515

La4 moved by 0.01500 0.00001 0.00000
Si1 0.00023 0.00057 -0.00087
Si2 -0.00010 -0.00006 -0.00015
Si3 -0.00167 0.00314 0.00238
Si4 -0.00077 -0.00117 0.00036
Si5 0.00056 0.00121 -0.00025
Si6 -0.00048 0.00022 -0.00026
Si7 -0.00048 0.00096 -0.00084
Si8 0.00322 -0.00736 0.00537
Si9 -0.00053 -0.00103 0.00033
Si10 0.00047 0.00029 0.00031
Cu1 -0.00038 0.00059 -0.00007
Cu2 -0.00097 0.00054 -0.00066
Cu3 0.00042 -0.00013 0.00080
Cu4 0.00108 0.00046 0.00088
Cu5 0.01351 0.00367 0.00500
Cu6 0.00234 0.00541 -0.00167
Cu7 0.00074 -0.00040 -0.00061
Cu8 -0.00045 0.00007 -0.00112
Cu9 0.00046 -0.00014 0.00004
Cu10 -0.00030 -0.00054 -0.00039
Cu11 -0.00020 -0.00010 0.00077
Cu12 0.00030 0.00051 -0.00163
Cu13 -0.00040 0.00023 -0.00137
Cu14 0.00065 0.00012 0.00093
Cu15 0.00189 0.00109 0.00002
Cu16 0.01493 -0.00334 -0.00271
Cu17 0.00012 -0.00071 -0.00042
Cu18 0.00026 0.00020 -0.00012
Cu19 -0.00004 0.00008 0.00030
Cu20 -0.00045 0.00026 0.00004
Ga1 0.00012 0.00128 -0.00041
Ga2 0.00215 -0.00730 -0.00781
Sb1 -0.00061 0.00023 0.00123
Sb2 -0.00006 0.00017 -0.00091
Sb3 0.01737 -0.00991 0.00683
Sb4 0.00231 0.00026 -0.00166
Sb5 -0.00088 -0.00062 0.00002
Sb6 0.00341 -0.00586 -0.00493
Sb7 -0.00021 -0.00024 0.00114
Sb8 0.00157 0.00017 -0.00031
Sb9 0.00346 0.01009 0.00504
Sb10 0.00021 -0.00036 -0.00134
Sb11 0.00059 0.00074 -0.00069
Sb12 0.00234 0.00256 0.00100
La1 0.00034 0.00019 0.00103
La2 0.00475 -0.00544 0.00161
La3 -0.00028 -0.00075 0.00188
La4 -0.07054 0.01015 -0.00608

La4 moved by -0.01500 -0.00001 0.00000
Si1 -0.00025 0.00060 -0.00058
Si2 -0.00004 -0.00017 -0.00002
Si3 0.00054 -0.00328 -0.00393
Si4 -0.00044 -0.00076 0.00012
Si5 0.00051 0.00048 0.00059
Si6 -0.00047 0.00015 -0.00037
Si7 -0.00042 0.00111 -0.00058
Si8 -0.00406 0.00651 -0.00462
Si9 -0.00056 -0.00063 0.00022
Si10 0.00004 0.00015 0.00069
Cu1 -0.00043 -0.00047 0.00117
Cu2 0.00087 -0.00023 0.00088
Cu3 0.00020 -0.00016 0.00109
Cu4 0.00106 -0.00030 0.00095
Cu5 -0.01287 -0.00366 -0.00573
Cu6 -0.00275 -0.00586 0.00107
Cu7 0.00088 -0.00033 -0.00096
Cu8 -0.00033 0.00000 -0.00163
Cu9 -0.00025 -0.00014 -0.00050
Cu10 -0.00027 -0.00044 -0.00025
Cu11 -0.00076 0.00016 0.00023
Cu12 0.00027 0.00055 -0.00151
Cu13 0.00001 0.00056 0.00099
Cu14 0.00043 0.00025 0.00107
Cu15 -0.00243 -0.00039 -0.00041
Cu16 -0.01479 0.00394 0.00290
Cu17 0.00006 -0.00054 -0.00057
Cu18 0.00049 0.00019 -0.00047
Cu19 -0.00048 -0.00046 -0.00014
Cu20 -0.00052 0.00016 -0.00017
Ga1 0.00083 -0.00048 0.00242
Ga2 -0.00151 0.00753 0.00974
Sb1 -0.00038 0.00044 0.00196
Sb2 -0.00133 -0.00093 -0.00150
Sb3 -0.01564 0.00969 -0.00586
Sb4 0.00065 0.00062 -0.00065
Sb5 0.00118 -0.00080 -0.00133
Sb6 -0.00459 0.00534 0.00693
Sb7 -0.00029 -0.00031 0.00098
Sb8 -0.00274 -0.00033 -0.00206
Sb9 -0.00375 -0.00946 -0.00436
Sb10 0.00063 0.00011 -0.00021
Sb11 0.00057 0.00023 -0.00088
Sb12 -0.00278 -0.00105 0.00035
La1 -0.00009 0.00063 -0.00034
La2 -0.00404 0.00423 -0.00160
La3 -0.00100 -0.00146 0.00085
La4 0.07105 -0.01097 0.00605

La4 moved by -0.00509 0.01411 0.00001
Si1 -0.00023 0.00067 -0.00076
Si2 -0.00032 -0.00014 -0.00010
Si3 0.00206 0.00691 0.00345
Si4 -0.00105 -0.00060 0.00027
Si5 0.00095 -0.00001 -0.00005
Si6 -0.00020 0.00034 -0.00023
Si7 -0.00010 0.00104 -0.00058
Si8 -0.00541 0.00352 -0.00311
Si9 -0.00036 -0.00042 0.00019
Si10 0.00020 -0.00005 0.00054
Cu1 -0.00052 -0.00064 0.00089
Cu2 0.00117 -0.00083 -0.00123
Cu3 0.00022 0.00009 0.00089
Cu4 0.00118 0.00071 0.00089
Cu5 -0.00095 -0.00012 0.00005
Cu6 0.00206 0.00687 -0.00255
Cu7 0.00063 -0.00036 -0.00088
Cu8 -0.00042 -0.00003 -0.00142
Cu9 0.00025 -0.00033 -0.00004
Cu10 -0.00039 -0.00054 -0.00011
Cu11 -0.00016 -0.00005 0.00018
Cu12 0.00032 0.00050 -0.00161
Cu13 -0.00093 -0.00026 0.00104
Cu14 0.00054 0.00025 0.00112
Cu15 0.00026 0.00292 -0.00061
Cu16 -0.00633 0.00369 0.00202
Cu17 0.00011 -0.00042 -0.00044
Cu18 0.00035 0.00017 -0.00033
Cu19 -0.00043 -0.00011 0.00005
Cu20 -0.00037 0.00019 -0.00022
Ga1 0.00114 0.01114 -0.01181
Ga2 -0.00687 0.00704 0.01437
Sb1 -0.00039 0.00030 0.00192
Sb2 -0.00030 -0.00111 -0.00080
Sb3 -0.01204 0.00536 -0.00358
Sb4 0.00108 0.00135 -0.00130
Sb5 0.00041 -0.00089 -0.00189
Sb6 -0.00674 0.00712 0.01202
Sb7 -0.00053 -0.00008 0.00094
Sb8 -0.00141 0.00162 -0.00175
Sb9 0.00596 0.01410 0.00492
Sb10 0.00057 -0.00058 0.00049
Sb11 0.00061 0.00035 -0.00117
Sb12 -0.00127 0.01123 -0.01108
La1 0.00015 0.00215 -0.00041
La2 -0.00596 0.02043 0.00001
La3 -0.00069 -0.00189 0.00176
La4 0.03415 -0.10061 0.00005

La4 moved by 0.00509 -0.01411 -0.00001
Si1 0.00021 0.00050 -0.00069
Si2 0.00018 -0.00010 -0.00007
Si3 -0.00328 -0.00726 -0.00511
Si4 -0.00017 -0.00133 0.00020
Si5 0.00013 0.00169 0.00038
Si6 -0.00074 0.00003 -0.00042
Si7 -0.00078 0.00102 -0.00083
Si8 0.00474 -0.00447 0.00397
Si9 -0.00073 -0.00124 0.00036
Si10 0.00030 0.00051 0.00045
Cu1 -0.00027 0.00074 0.00022
Cu2 -0.00128 0.00112 0.00145
Cu3 0.00040 -0.00037 0.00099
Cu4 0.00094 -0.00053 0.00094
Cu5 0.00198 0.00038 -0.00044
Cu6 -0.00265 -0.00744 0.00199
Cu7 0.00099 -0.00037 -0.00068
Cu8 -0.00037 0.00010 -0.00132
Cu9 -0.00003 0.00006 -0.00042
Cu10 -0.00018 -0.00044 -0.00054
Cu11 -0.00079 0.00012 0.00081
Cu12 0.00025 0.00056 -0.00153
Cu13 0.00054 0.00105 -0.00138
Cu14 0.00054 0.00011 0.00086
Cu15 -0.00078 -0.00221 0.00022
Cu16 0.00637 -0.00340 -0.00197
Cu17 0.00007 -0.00083 -0.00055
Cu18 0.00040 0.00022 -0.00025
Cu19 -0.00008 -0.00028 0.00010
Cu20 -0.00061 0.00022 0.00009
Ga1 -0.00014 -0.01065 0.01429
Ga2 0.00728 -0.00679 -0.01220
Sb1 -0.00061 0.00037 0.00126
Sb2 -0.00113 0.00035 -0.00157
Sb3 0.01357 -0.00520 0.00430
Sb4 0.00190 -0.00045 -0.00103
Sb5 -0.00014 -0.00054 0.00058
Sb6 0.00578 -0.00777 -0.01038
Sb7 0.00002 -0.00048 0.00118
Sb8 0.00023 -0.00180 -0.00059
Sb9 -0.00598 -0.01328 -0.00413
Sb10 0.00026 0.00033 -0.00200
Sb11 0.00055 0.00061 -0.00039
Sb12 0.00080 -0.00936 0.01191
La1 0.00009 -0.00135 0.00104
La2 0.00664 -0.02166 -0.00003
La3 -0.00058 -0.00028 0.00099
La4 -0.03384 0.09981 -0.00006

La4 moved by -0.00106 -0.00039 0.01496
Si1 0.00011 0.00088 -0.00029
Si2 0.00021 -0.00056 -0.00022
Si3 0.00331 0.00553 0.00068
Si4 -0.00113 -0.00125 0.00023
Si5 0.00081 0.00113 -0.00028
Si6 -0.00069 -0.00014 0.00064
Si7 -0.00053 0.00147 -0.00081
Si8 0.00506 -0.00301 0.00257
Si9 -0.00060 -0.00072 -0.00095
Si10 0.00044 0.00020 -0.00004
Cu1 -0.00071 -0.00072 0.00034
Cu2 -0.00197 -0.00159 0.00061
Cu3 0.00060 0.00001 0.00177
Cu4 0.00024 0.00031 0.00196
Cu5 0.00119 0.00086 0.00074
Cu6 -0.00209 -0.00293 0.00092
Cu7 0.00095 -0.00028 -0.00110
Cu8 -0.00034 0.00003 -0.00149
Cu9 0.00031 -0.00019 -0.00035
Cu10 -0.00034 -0.00036 -0.00090
Cu11 -0.00079 0.00066 0.00096
Cu12 0.00044 0.00066 -0.00147
Cu13 -0.00286 0.00057 0.00067
Cu14 0.00085 0.00034 0.00179
Cu15 -0.00146 -0.00074 -0.00029
Cu16 -0.00140 0.00145 0.00139
Cu17 0.00015 -0.00070 -0.00070
Cu18 0.00038 0.00007 -0.00045
Cu19 -0.00084 -0.00033 0.00103
Cu20 -0.00061 0.00004 -0.00067
Ga1 0.00033 -0.01346 0.01500
Ga2 -0.00851 0.01051 0.01406
Sb1 -0.00113 0.00015 0.00109
Sb2 -0.00080 -0.00051 -0.00229
Sb3 0.00999 -0.00284 0.00230
Sb4 0.00121 0.00040 0.00092
Sb5 -0.00129 -0.00105 -0.00080
Sb6 -0.00765 0.01144 0.01888
Sb7 -0.00018 -0.00064 0.00128
Sb8 0.00133 0.00078 -0.00107
Sb9 0.00571 0.00903 0.00316
Sb10 -0.00160 -0.00105 0.00007
Sb11 0.00171 0.00116 -0.00052
Sb12 0.00205 -0.01280 0.01857
La1 -0.00026 -0.00041 0.00289
La2 0.00149 -0.00048 -0.00434
La3 0.00000 -0.00032 0.00655
La4 -0.00111 -0.00056 -0.08205

La4 moved by 0.00106 0.00039 -0.01496
Si1 -0.00015 0.00028 -0.00115
Si2 -0.00034 0.00034 0.00006
Si3 -0.00452 -0.00577 -0.00216
Si4 -0.00009 -0.00068 0.00022
Si5 0.00029 0.00055 0.00060
Si6 -0.00028 0.00051 -0.00127
Si7 -0.00033 0.00059 -0.00060
Si8 -0.00571 0.00198 -0.00153
Si9 -0.00049 -0.00095 0.00151
Si10 0.00006 0.00026 0.00104
Cu1 -0.00009 0.00080 0.00082
Cu2 0.00189 0.00188 -0.00038
Cu3 0.00004 -0.00030 0.00011
Cu4 0.00186 -0.00013 -0.00015
Cu5 -0.00022 -0.00059 -0.00112
Cu6 0.00159 0.00255 -0.00157
Cu7 0.00067 -0.00044 -0.00047
Cu8 -0.00044 0.00004 -0.00126
Cu9 -0.00011 -0.00010 -0.00009
Cu10 -0.00021 -0.00062 0.00027
Cu11 -0.00019 -0.00058 0.00008
Cu12 0.00012 0.00040 -0.00167
Cu13 0.00243 0.00021 -0.00106
Cu14 0.00023 0.00003 0.00021
Cu15 0.00099 0.00142 -0.00006
Cu16 0.00166 -0.00125 -0.00142
Cu17 0.00004 -0.00055 -0.00030
Cu18 0.00037 0.00032 -0.00013
Cu19 0.00033 -0.00005 -0.00092
Cu20 -0.00036 0.00038 0.00055
Ga1 0.00070 0.01373 -0.01251
Ga2 0.00881 -0.01006 -0.01191
Sb1 0.00013 0.00053 0.00208
Sb2 -0.00065 -0.00024 -0.00013
Sb3 -0.00877 0.00310 -0.00178
Sb4 0.00178 0.00049 -0.00326
Sb5 0.00153 -0.00040 -0.00050
Sb6 0.00694 -0.01247 -0.01749
Sb7 -0.00032 0.00008 0.00087
Sb8 -0.00248 -0.00097 -0.00106
Sb9 -0.00579 -0.00844 -0.00260
Sb10 0.00243 0.00082 -0.00160
Sb11 -0.00055 -0.00020 -0.00106
Sb12 -0.00258 0.01514 -0.01799
La1 0.00051 0.00120 -0.00225
La2 -0.00082 -0.00073 0.00437
La3 -0.00137 -0.00189 -0.00403
La4 0.00150 -0.00025 0.08272
```

### The modes' shifts

Each relaxed mode's eigenvector was applied to the two cells' dynamical matrices, which gives its frequency in each to first order and keeps the modes paired. The bulk modulus from the two cells is 2.1362/0.02400 = 89.0 GPa. For the highest mode the slope is (398.37 − 386.40)/2.1362 = 5.60 cm⁻¹ per GPa, and its Grüneisen parameter, the modulus times the slope over the frequency, is 89.0 × 5.60/392.3 = 1.27. An error bar is half the difference between the slopes from squeezing and from stretching, so it holds both the noise and the curvature.

| cm⁻¹ | Symmetry | Squeezed | Stretched | Slope (cm⁻¹ per GPa) | Grüneisen parameter | Kinetic energy and motion |
| --- | --- | --- | --- | --- | --- | --- |
| 37.41 | A | 39.47 | 35.32 | 1.95 ± 0.08 | 4.63 | Sb 55%, Cu 29% |
| 39.42 | A | 40.75 | 38.28 | 1.16 ± 0.06 | 2.61 | Sb 57%, Cu 28% |
| 41.51 | A | 42.51 | 40.57 | 0.90 ± 0.01 | 1.94 | Sb 43%, Cu 30%, La 20% |
| 42.20 | A | 43.09 | 41.36 | 0.81 ± 0.01 | 1.71 | Sb 51%, Cu 32% |
| 49.61 | A | 50.92 | 48.46 | 1.15 ± 0.05 | 2.07 | Sb 42%, Cu 37%, La 15% |
| 50.86 | A | 52.05 | 49.84 | 1.03 ± 0.05 | 1.81 | Sb 74% |
| 54.01 | A | 54.48 | 53.55 | 0.43 ± 0.02 | 0.71 | Sb 47%, La 19%, Ga 18% |
| 54.96 | A | 55.84 | 54.11 | 0.81 ± 0.02 | 1.31 | Sb 46%, Cu 31% |
| 63.64 | A | 65.46 | 61.90 | 1.67 ± 0.02 | 2.33 | Sb 43%, Cu 38%, La 16% |
| 64.48 | A | 66.02 | 63.01 | 1.41 ± 0.02 | 1.94 | Sb 52%, Cu 35% |
| 66.16 | A | 67.61 | 64.78 | 1.32 ± 0.01 | 1.78 | Sb 57%, Cu 30% |
| 68.13 | A | 69.86 | 66.50 | 1.57 ± 0.01 | 2.05 | Sb 50%, Cu 27%, La 20% |
| 68.66 | A | 70.38 | 67.01 | 1.58 ± 0.02 | 2.04 | Sb 66%, Cu 25% |
| 71.24 | A | 72.69 | 69.85 | 1.33 ± 0.02 | 1.66 | Cu 44%, Sb 43% |
| 72.69 | A | 74.04 | 71.38 | 1.24 ± 0.02 | 1.52 | Sb 50%, Cu 27% |
| 72.90 | A | 74.54 | 71.30 | 1.52 ± 0.03 | 1.86 | Sb 57%, Cu 23%, La 17% |
| 74.80 | A | 76.65 | 73.00 | 1.71 ± 0.03 | 2.03 | Sb 39%, Cu 34%, La 17% |
| 75.46 | A | 76.78 | 74.17 | 1.22 ± 0.02 | 1.44 | Sb 49%, Cu 34% |
| 75.92 | A | 77.47 | 74.42 | 1.42 ± 0.03 | 1.67 | Sb 53%, Cu 29% |
| 77.53 | A | 79.21 | 75.90 | 1.55 ± 0.03 | 1.78 | Sb 54%, Cu 29% |
| 77.94 | A | 79.67 | 76.27 | 1.59 ± 0.03 | 1.82 | Sb 45%, Cu 26%, La 22% |
| 80.24 | A | 82.08 | 78.46 | 1.69 ± 0.03 | 1.88 | Sb 48%, Cu 34% |
| 80.81 | A | 82.54 | 79.14 | 1.59 ± 0.03 | 1.75 | Sb 47%, Cu 32% |
| 83.44 | A | 85.23 | 81.70 | 1.65 ± 0.03 | 1.76 | Sb 42%, La 26%, Cu 24% |
| 84.10 | A | 86.29 | 81.98 | 2.01 ± 0.03 | 2.13 | Cu 46%, Sb 41% |
| 85.63 | A | 87.71 | 83.64 | 1.91 ± 0.02 | 1.98 | Sb 53%, Cu 28%, La 16% |
| 86.24 | A | 88.10 | 84.43 | 1.72 ± 0.04 | 1.77 | Sb 52%, Cu 32% |
| 87.17 | A | 89.14 | 85.26 | 1.81 ± 0.03 | 1.85 | Sb 39%, Cu 33%, La 21% |
| 88.59 | A | 90.27 | 86.94 | 1.56 ± 0.04 | 1.56 | Sb 46%, Cu 26%, La 24% |
| 89.65 | A | 92.17 | 87.24 | 2.31 ± 0.03 | 2.29 | Cu 53%, Sb 39% |
| 90.83 | A | 92.68 | 89.02 | 1.71 ± 0.04 | 1.68 | Sb 44%, Cu 29%, La 23% |
| 92.00 | A | 94.56 | 89.54 | 2.35 ± 0.03 | 2.28 | Sb 43%, La 25%, Cu 25% |
| 92.79 | A | 94.33 | 91.29 | 1.42 ± 0.03 | 1.36 | Sb 58%, Cu 23%, La 16% |
| 95.73 | A | 97.73 | 93.78 | 1.85 ± 0.04 | 1.72 | Cu 40%, Sb 33% |
| 97.32 | A | 99.44 | 95.26 | 1.96 ± 0.04 | 1.79 | Sb 43%, Cu 31%, La 20% |
| 98.31 | A | 100.23 | 96.45 | 1.77 ± 0.04 | 1.60 | Sb 48%, Cu 40% |
| 99.02 | A | 101.27 | 96.84 | 2.07 ± 0.04 | 1.86 | Sb 42%, Cu 32%, La 24% |
| 100.44 | A | 102.72 | 98.23 | 2.10 ± 0.03 | 1.86 | Cu 54%, Sb 27% |
| 101.97 | A | 104.19 | 99.78 | 2.07 ± 0.05 | 1.80 | Cu 48%, Sb 33% |
| 105.36 | A | 107.26 | 103.52 | 1.75 ± 0.04 | 1.48 | Cu 47%, Sb 31%, La 19% |
| 106.20 | A | 108.66 | 103.77 | 2.29 ± 0.06 | 1.92 | Cu 47%, Sb 24%, La 23% |
| 108.14 | A | 110.72 | 105.66 | 2.37 ± 0.03 | 1.95 | La 46%, Sb 29%, Cu 22% |
| 109.35 | A | 111.68 | 107.06 | 2.17 ± 0.05 | 1.76 | Cu 61%, Sb 25% |
| 110.48 | A | 112.66 | 108.32 | 2.03 ± 0.06 | 1.64 | Cu 48%, Sb 24%, La 23% |
| 111.47 | A | 113.69 | 109.26 | 2.07 ± 0.06 | 1.65 | Cu 35%, Sb 30%, La 27% |
| 112.10 | A | 114.96 | 109.30 | 2.65 ± 0.06 | 2.10 | Cu 43%, La 34%, Sb 19% |
| 112.93 | A | 115.19 | 110.69 | 2.11 ± 0.06 | 1.66 | Cu 64%, Sb 16% |
| 114.10 | A | 116.77 | 111.49 | 2.47 ± 0.05 | 1.93 | Cu 63%, Sb 20% |
| 114.89 | A | 117.23 | 112.61 | 2.16 ± 0.04 | 1.68 | Cu 40%, Sb 35%, La 17% |
| 116.95 | A | 119.81 | 114.13 | 2.66 ± 0.07 | 2.02 | La 41%, Cu 41% |
| 117.00 | A | 120.00 | 114.04 | 2.79 ± 0.07 | 2.12 | Cu 60%, La 22% |
| 118.57 | A | 121.24 | 115.93 | 2.49 ± 0.07 | 1.87 | Cu 63%, Sb 20% |
| 119.62 | A | 122.38 | 116.92 | 2.56 ± 0.06 | 1.90 | Cu 44%, Sb 26%, La 24% |
| 122.49 | A | 125.03 | 119.98 | 2.36 ± 0.06 | 1.72 | Cu 58%, Sb 29% |
| 122.93 | A | 125.77 | 120.17 | 2.62 ± 0.05 | 1.90 | Cu 53%, Sb 21%, La 18% |
| 124.30 | A | 127.37 | 121.31 | 2.84 ± 0.06 | 2.03 | Cu 42%, La 28%, Sb 23% |
| 125.72 | A | 128.68 | 122.80 | 2.75 ± 0.08 | 1.95 | Cu 72% |
| 126.23 | A | 128.96 | 123.54 | 2.54 ± 0.06 | 1.79 | Cu 69% |
| 127.48 | A | 130.24 | 124.76 | 2.57 ± 0.07 | 1.79 | Cu 60%, Sb 22% |
| 128.32 | A | 131.25 | 125.42 | 2.73 ± 0.07 | 1.89 | Cu 62%, Sb 19% |
| 129.29 | A | 132.35 | 126.29 | 2.84 ± 0.06 | 1.95 | Cu 60%, Sb 23% |
| 130.49 | A | 133.35 | 127.66 | 2.66 ± 0.07 | 1.82 | Cu 68%, Sb 20% |
| 132.63 | A | 135.45 | 129.84 | 2.62 ± 0.07 | 1.76 | Cu 69%, Sb 17% |
| 133.61 | A | 137.40 | 129.87 | 3.53 ± 0.09 | 2.35 | Cu 68%, Sb 24% |
| 134.70 | A | 137.79 | 131.65 | 2.87 ± 0.07 | 1.90 | Cu 57%, Sb 20%, La 17% |
| 135.99 | A | 139.08 | 132.92 | 2.88 ± 0.08 | 1.89 | Cu 70% |
| 137.37 | A | 140.88 | 133.93 | 3.25 ± 0.07 | 2.11 | Cu 48%, Ga 23%, Sb 16% |
| 138.81 | A | 142.20 | 135.47 | 3.15 ± 0.08 | 2.02 | Cu 74% |
| 139.47 | A | 143.04 | 135.98 | 3.31 ± 0.07 | 2.11 | Cu 63%, Sb 22% |
| 140.36 | A | 143.83 | 136.96 | 3.22 ± 0.08 | 2.04 | Cu 65%, Sb 17% |
| 142.07 | A | 145.52 | 138.67 | 3.20 ± 0.08 | 2.01 | Cu 63%, Sb 20% |
| 143.55 | A | 147.15 | 140.02 | 3.34 ± 0.08 | 2.07 | Cu 69%, Sb 18% |
| 144.24 | A | 147.39 | 141.13 | 2.93 ± 0.07 | 1.81 | Cu 60%, Sb 24% |
| 144.94 | A | 148.43 | 141.49 | 3.25 ± 0.09 | 2.00 | Cu 55%, Sb 24% |
| 146.87 | A | 150.45 | 143.33 | 3.33 ± 0.09 | 2.02 | Cu 60%, Sb 20% |
| 147.79 | A | 151.82 | 143.83 | 3.74 ± 0.09 | 2.25 | Cu 67%, Sb 25% |
| 148.94 | A | 152.61 | 145.33 | 3.41 ± 0.08 | 2.04 | Cu 59%, Sb 17%, La 16% |
| 150.75 | A | 154.17 | 147.38 | 3.18 ± 0.08 | 1.88 | Cu 59%, Sb 20% |
| 150.98 | A | 154.57 | 147.43 | 3.34 ± 0.09 | 1.97 | Cu 58%, Sb 28% |
| 153.29 | A | 157.03 | 149.62 | 3.47 ± 0.08 | 2.01 | Cu 53%, Sb 26% |
| 154.92 | A | 158.23 | 151.65 | 3.08 ± 0.08 | 1.77 | Cu 64%, Si 16% |
| 155.63 | A | 159.28 | 152.04 | 3.39 ± 0.08 | 1.94 | Cu 66%, Sb 16% |
| 156.46 | A | 160.10 | 152.86 | 3.39 ± 0.09 | 1.93 | Cu 54%, Sb 27% |
| 158.04 | A | 161.82 | 154.32 | 3.51 ± 0.09 | 1.98 | Cu 63%, Sb 26% |
| 160.69 | A | 164.29 | 157.15 | 3.34 ± 0.08 | 1.85 | Cu 47%, Sb 31% |
| 163.08 | A | 167.09 | 159.12 | 3.73 ± 0.09 | 2.04 | Cu 64%, Sb 20% |
| 163.49 | A | 166.95 | 160.07 | 3.22 ± 0.09 | 1.75 | Cu 49%, Ga 19%, Sb 19% |
| 163.98 | A | 168.03 | 159.98 | 3.77 ± 0.10 | 2.05 | Cu 62%, Sb 26% |
| 165.54 | A | 169.82 | 161.32 | 3.98 ± 0.10 | 2.14 | Cu 68%, Sb 19% |
| 167.16 | A | 170.49 | 163.87 | 3.10 ± 0.08 | 1.65 | Cu 38%, Si 28%, Sb 22% |
| 167.85 | A | 171.50 | 164.25 | 3.40 ± 0.09 | 1.80 | Cu 46%, Sb 35% |
| 170.89 | A | 174.28 | 167.54 | 3.16 ± 0.08 | 1.64 | Cu 36%, Ga 24%, Sb 19% |
| 171.19 | A | 174.97 | 167.45 | 3.52 ± 0.10 | 1.83 | Sb 43%, Cu 40% |
| 172.02 | A | 175.69 | 168.40 | 3.41 ± 0.08 | 1.77 | Cu 41%, Si 29%, Sb 24% |
| 172.69 | A | 176.63 | 168.79 | 3.67 ± 0.10 | 1.89 | Cu 70% |
| 175.90 | A | 179.42 | 172.41 | 3.28 ± 0.09 | 1.66 | Cu 49%, Si 33% |
| 179.28 | A | 182.94 | 175.65 | 3.41 ± 0.10 | 1.69 | Cu 60%, Sb 19% |
| 180.25 | A | 184.92 | 175.66 | 4.33 ± 0.10 | 2.14 | Cu 74% |
| 181.39 | A | 185.35 | 177.49 | 3.68 ± 0.10 | 1.81 | Cu 59%, Si 21% |
| 182.57 | A | 186.72 | 178.44 | 3.88 ± 0.11 | 1.89 | Cu 68%, Sb 30% |
| 184.02 | A | 188.18 | 179.88 | 3.89 ± 0.11 | 1.88 | Cu 70%, Si 17% |
| 184.82 | A | 188.91 | 180.75 | 3.82 ± 0.11 | 1.84 | Cu 67%, Sb 28% |
| 185.20 | A | 189.81 | 180.62 | 4.30 ± 0.13 | 2.07 | Cu 63%, Sb 33% |
| 185.88 | A | 190.32 | 181.51 | 4.12 ± 0.10 | 1.97 | Cu 65%, Sb 18% |
| 191.33 | A | 195.31 | 187.37 | 3.72 ± 0.11 | 1.73 | Cu 79% |
| 193.90 | A | 197.92 | 189.90 | 3.76 ± 0.11 | 1.72 | Cu 56%, Sb 41% |
| 194.46 | A | 198.04 | 190.92 | 3.33 ± 0.09 | 1.53 | Cu 52%, Si 41%; stretches Cu–Si |
| 196.39 | A | 200.47 | 192.35 | 3.80 ± 0.10 | 1.72 | Cu 43%, Sb 34%, Si 20% |
| 198.76 | A | 202.82 | 194.74 | 3.79 ± 0.10 | 1.70 | Cu 51%, Si 35% |
| 199.76 | A | 204.23 | 195.33 | 4.17 ± 0.11 | 1.86 | Cu 50%, Si 46%; stretches Cu–Si |
| 204.41 | A | 208.97 | 199.88 | 4.26 ± 0.12 | 1.85 | Cu 61%, Sb 22%, Si 16% |
| 209.33 | A | 213.95 | 204.77 | 4.29 ± 0.11 | 1.83 | Cu 60%, Sb 26% |
| 213.84 | A | 218.35 | 209.39 | 4.20 ± 0.11 | 1.75 | Cu 55%, Sb 25% |
| 217.61 | A | 220.42 | 214.83 | 2.62 ± 0.07 | 1.07 | Si 52%, Cu 19% |
| 222.51 | A | 227.99 | 217.06 | 5.12 ± 0.15 | 2.05 | Si 56%, Cu 41%; stretches Cu–Si |
| 225.03 | A | 229.10 | 221.02 | 3.78 ± 0.10 | 1.49 | Si 65%, Cu 34%; stretches Cu–Si |
| 230.79 | A | 235.35 | 226.28 | 4.24 ± 0.12 | 1.64 | Si 68%, Cu 29%; stretches Cu–Si |
| 234.76 | A | 238.51 | 231.04 | 3.50 ± 0.10 | 1.33 | Ga 53%, Cu 30% |
| 236.90 | A | 240.85 | 232.97 | 3.69 ± 0.10 | 1.39 | Ga 60%, Cu 29% |
| 252.58 | A | 257.77 | 247.45 | 4.83 ± 0.13 | 1.70 | Si 60%, Cu 40%; stretches Cu–Si |
| 254.23 | A | 257.98 | 250.52 | 3.49 ± 0.09 | 1.22 | Si 84%, Cu 16%; stretches Cu–Si |
| 265.75 | A | 269.87 | 261.68 | 3.83 ± 0.10 | 1.28 | Si 80%, Cu 20%; stretches Cu–Si |
| 267.48 | A | 271.82 | 263.18 | 4.04 ± 0.11 | 1.35 | Si 75%, Cu 25%; stretches Cu–Si |
| 282.17 | A | 285.86 | 278.52 | 3.44 ± 0.09 | 1.08 | Si 84%, Cu 16%; stretches Cu–Si |
| 298.62 | A | 302.46 | 294.82 | 3.58 ± 0.09 | 1.07 | Si 94%; stretches Cu–Si |
| 301.40 | A | 305.50 | 297.30 | 3.84 ± 0.12 | 1.13 | Si 80%, Cu 20%; stretches Cu–Si |
| 309.69 | A | 314.59 | 304.81 | 4.57 ± 0.14 | 1.31 | Si 86%; stretches Cu–Si |
| 314.05 | A | 317.67 | 310.47 | 3.37 ± 0.09 | 0.96 | Si 95%; stretches Cu–Si |
| 318.98 | A | 323.50 | 314.48 | 4.22 ± 0.12 | 1.18 | Si 93%; stretches Cu–Si |
| 328.18 | A | 335.16 | 321.25 | 6.51 ± 0.19 | 1.77 | Si 88%; stretches Cu–Si and Si–Si |
| 328.66 | A | 334.50 | 322.87 | 5.44 ± 0.15 | 1.47 | Si 83%, Cu 16%; stretches Cu–Si |
| 331.27 | A | 337.74 | 324.85 | 6.03 ± 0.17 | 1.62 | Si 93%; stretches Cu–Si and Si–Si |
| 338.25 | A | 344.58 | 331.93 | 5.92 ± 0.18 | 1.56 | Si 91%; stretches Cu–Si and Si–Si |
| 341.65 | A | 348.10 | 335.25 | 6.02 ± 0.17 | 1.57 | Si 94%; stretches Cu–Si and Si–Si |
| 348.13 | A | 354.13 | 342.18 | 5.59 ± 0.15 | 1.43 | Si 82%, Cu 16%; stretches Cu–Si |
| 352.28 | A | 357.90 | 346.71 | 5.24 ± 0.14 | 1.32 | Si 94%; stretches Cu–Si |
| 355.31 | A | 360.93 | 349.73 | 5.24 ± 0.15 | 1.31 | Si 94%; stretches Cu–Si and Si–Si |
| 373.70 | A | 380.83 | 366.67 | 6.63 ± 0.17 | 1.58 | Si 99%; stretches Cu–Si and Si–Si |
| 374.49 | A | 382.51 | 366.57 | 7.46 ± 0.19 | 1.77 | Si 98%; stretches Cu–Si and Si–Si |
| 387.15 | A | 394.23 | 380.14 | 6.60 ± 0.18 | 1.52 | Si 98%; stretches Cu–Si and Si–Si |
| 392.35 | A | 398.37 | 386.40 | 5.60 ± 0.14 | 1.27 | Si 99%; stretches Cu–Si and Si–Si |

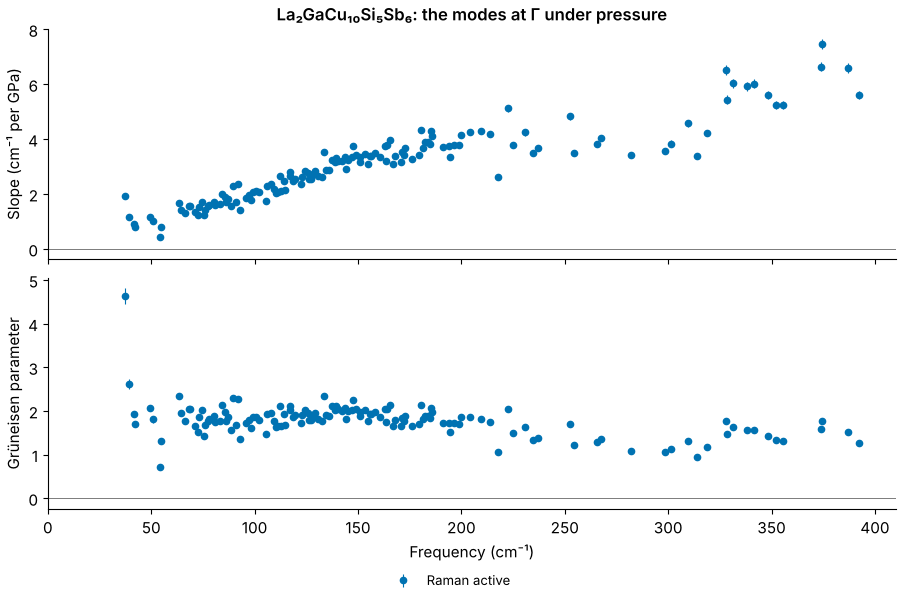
The slope with pressure (top) and the Grüneisen parameter (bottom) of each mode at Γ of polymorph F1-2 of La2GaCu10Si5Sb6. An error bar is half the difference between the slopes from squeezing and from stretching.

The error bars are numerical, and rounded up. They leave out the functional's own error, which is usually the larger, and all effects of temperature.


```
Our DFT code, r²SCAN+rVV10, the stress and forces of a strained cell: 48 atoms (P1 at rest), 7×5×2 k-points, 500 eV, 22 s (median of 12 runs) on one NVIDIA H100 GPU
Our DFT code, r²SCAN+rVV10, the forces in the squeezed cell: 48 atoms (P1 at rest), 6×5×2 k-points, 500 eV, 6 s (median of 289 runs) on one NVIDIA H100 GPU
Our DFT code, r²SCAN+rVV10, the forces in the stretched cell: 48 atoms (P1 at rest), 6×5×2 k-points, 500 eV, 6 s (median of 289 runs) on one NVIDIA H100 GPU
```

## Thermal expansion and heat capacity of polymorph F1-2

The phonons here are calculated in the learned interatomic potential that was used for the structure search.

A harmonic crystal doesn't expand. A real one does because its frequencies change with strain, so that straining it can lower the phonons' free energy at the cost of some elastic energy. Two routes are taken. The first expands to first order about the static structure, which gives every direction. The second finds the least of the free energy over several volumes, which also gives the bulk modulus against temperature, but it keeps the static shape of the cell at each volume. Neither includes the change of frequency that the phonons' own amplitudes bring.

### Polymorph F1-2

The structure (P1, 48 atoms) was taken from DFT and relaxed again in the learned potential, since phonons need a structure at rest in the forces that are used. Its volume went from 18.152 to 18.025 Å³ per atom, a change of −0.7%, and the furthest that an atom moved within the cell was 0.123 Å. The conventional cell is then a = 6.133, b = 8.248 and c = 18.221 Å, with α = 90.1°, β = 94.2° and γ = 109.7°.

The force constants come from moving each of the 48 atoms of the primitive cell by ±0.02 Å along three axes, in a supercell of 2400 atoms whose shortest repeat is 36.8 Å. On a mesh of 12×8×4 wave vectors, which avoids Γ, the frequencies reach 12.04 THz and average 4.77 THz. The lowest is 0.26 THz, so none is imaginary.

The mesh's modes are spread as follows, per atom of the crystal. Each mode is divided among the elements by their shares of its kinetic energy.

| Frequency (THz) | All | Si | Cu | Ga | Sb | La |
| --- | --- | --- | --- | --- | --- | --- |
| 0.00 to 0.40 | 0.0009 | 0.0001 | 0.0003 | 0.0000 | 0.0003 | 0.0001 |
| 0.40 to 0.80 | 0.0055 | 0.0004 | 0.0018 | 0.0002 | 0.0023 | 0.0009 |
| 0.80 to 1.20 | 0.0217 | 0.0010 | 0.0066 | 0.0009 | 0.0097 | 0.0034 |
| 1.20 to 1.61 | 0.1028 | 0.0022 | 0.0254 | 0.0075 | 0.0534 | 0.0142 |
| 1.61 to 2.01 | 0.1475 | 0.0035 | 0.0433 | 0.0066 | 0.0789 | 0.0151 |
| 2.01 to 2.41 | 0.1960 | 0.0049 | 0.0583 | 0.0065 | 0.1036 | 0.0227 |
| 2.41 to 2.81 | 0.2159 | 0.0078 | 0.0739 | 0.0079 | 0.0971 | 0.0293 |
| 2.81 to 3.21 | 0.2241 | 0.0091 | 0.0922 | 0.0056 | 0.0792 | 0.0380 |
| 3.21 to 3.61 | 0.2527 | 0.0110 | 0.1234 | 0.0075 | 0.0564 | 0.0545 |
| 3.61 to 4.01 | 0.2201 | 0.0109 | 0.1284 | 0.0065 | 0.0426 | 0.0316 |
| 4.01 to 4.42 | 0.2137 | 0.0126 | 0.1348 | 0.0108 | 0.0365 | 0.0188 |
| 4.42 to 4.82 | 0.2038 | 0.0248 | 0.1150 | 0.0114 | 0.0422 | 0.0104 |
| 4.82 to 5.22 | 0.2053 | 0.0288 | 0.1038 | 0.0188 | 0.0480 | 0.0059 |
| 5.22 to 5.62 | 0.1612 | 0.0220 | 0.0995 | 0.0035 | 0.0341 | 0.0021 |
| 5.62 to 6.02 | 0.1135 | 0.0135 | 0.0747 | 0.0009 | 0.0233 | 0.0010 |
| 6.02 to 6.42 | 0.1009 | 0.0174 | 0.0546 | 0.0022 | 0.0260 | 0.0007 |
| 6.42 to 6.83 | 0.0777 | 0.0276 | 0.0336 | 0.0044 | 0.0118 | 0.0004 |
| 6.83 to 7.23 | 0.0786 | 0.0262 | 0.0256 | 0.0233 | 0.0032 | 0.0002 |
| 7.23 to 7.63 | 0.0417 | 0.0304 | 0.0109 | 0.0001 | 0.0002 | 0.0000 |
| 7.63 to 8.03 | 0.0417 | 0.0320 | 0.0096 | 0.0000 | 0.0001 | 0.0000 |
| 8.03 to 8.43 | 0.0208 | 0.0167 | 0.0041 | 0.0000 | 0.0001 | 0.0000 |
| 8.43 to 8.83 | 0.0208 | 0.0188 | 0.0020 | 0.0000 | 0.0000 | 0.0000 |
| 8.83 to 9.23 | 0.0438 | 0.0385 | 0.0051 | 0.0000 | 0.0001 | 0.0002 |
| 9.23 to 9.64 | 0.0577 | 0.0511 | 0.0059 | 0.0000 | 0.0005 | 0.0003 |
| 9.64 to 10.04 | 0.0638 | 0.0556 | 0.0078 | 0.0000 | 0.0002 | 0.0001 |
| 10.04 to 10.44 | 0.0430 | 0.0397 | 0.0032 | 0.0000 | 0.0000 | 0.0000 |
| 10.44 to 10.84 | 0.0417 | 0.0364 | 0.0049 | 0.0000 | 0.0002 | 0.0001 |
| 10.84 to 11.24 | 0.0004 | 0.0004 | 0.0000 | 0.0000 | 0.0000 | 0.0000 |
| 11.24 to 11.64 | 0.0399 | 0.0393 | 0.0006 | 0.0000 | 0.0000 | 0.0000 |
| 11.64 to 12.04 | 0.0430 | 0.0423 | 0.0007 | 0.0000 | 0.0000 | 0.0000 |

#### Heat capacity and entropy

With x = hν/kT, a mode adds k·x²eˣ/(eˣ − 1)² to the heat capacity, k[x/(eˣ − 1) − ln(1 − e⁻ˣ)] to the entropy, and hν/2 + kT ln(1 − e⁻ˣ) to the free energy. These are averaged over the mesh, and given per atom. The mean square frequency is 29.12 THz², which corresponds to a Debye temperature of (h/k)·√(5⟨ν²⟩/3) = 334 K.

| T (K) | Free energy (meV) | Energy (meV) | Entropy (k) | Cv (k) | Cv (J/(g K)) |
| --- | --- | --- | --- | --- | --- |
| 0 | 29.56 | 29.56 | 0.0000 | 0.0000 | 0.0000 |
| 30 | 29.46 | 29.88 | 0.1609 | 0.4235 | 0.0456 |
| 40 | 29.25 | 30.37 | 0.3241 | 0.7275 | 0.0783 |
| 50 | 28.89 | 31.13 | 0.5184 | 1.0201 | 0.1098 |
| 75 | 27.21 | 33.99 | 1.0500 | 1.6045 | 0.1727 |
| 100 | 24.38 | 37.90 | 1.5688 | 1.9946 | 0.2147 |
| 125 | 20.48 | 42.49 | 2.0437 | 2.2542 | 0.2426 |
| 150 | 15.61 | 47.55 | 2.4714 | 2.4311 | 0.2617 |
| 200 | 3.33 | 58.54 | 3.2033 | 2.6441 | 0.2846 |
| 250 | −11.81 | 70.20 | 3.8069 | 2.7594 | 0.2970 |
| 300 | −29.34 | 82.25 | 4.3165 | 2.8275 | 0.3043 |
| 350 | −48.91 | 94.53 | 4.7558 | 2.8708 | 0.3090 |
| 400 | −70.25 | 106.97 | 5.1412 | 2.8998 | 0.3121 |
| 450 | −93.15 | 119.51 | 5.4840 | 2.9201 | 0.3143 |
| 500 | −117.45 | 132.12 | 5.7924 | 2.9348 | 0.3159 |
| 600 | −169.75 | 157.50 | 6.3294 | 2.9544 | 0.3180 |
| 700 | −226.31 | 183.02 | 6.7858 | 2.9663 | 0.3193 |
| 800 | −286.53 | 208.62 | 7.1824 | 2.9741 | 0.3201 |
| 900 | −349.96 | 234.27 | 7.5330 | 2.9795 | 0.3207 |
| 1000 | −416.25 | 259.96 | 7.8472 | 2.9834 | 0.3211 |

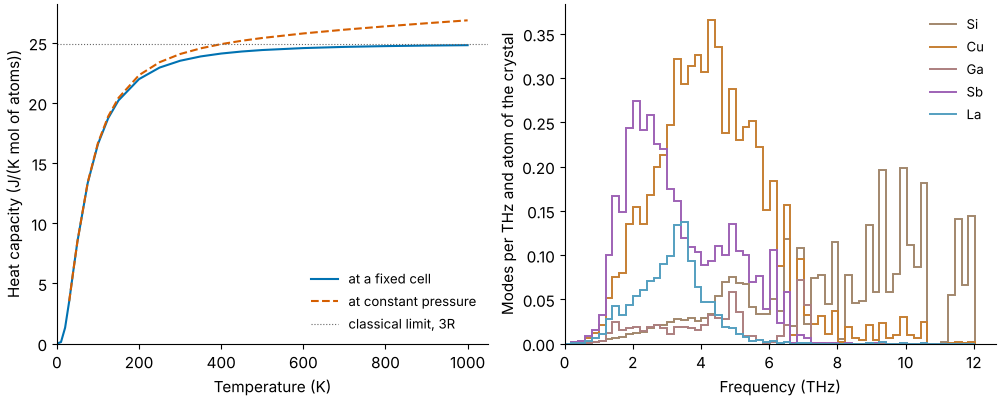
The lattice's heat capacity in F1-2 (left), and the density of the phonons from which it comes, divided among the elements by their shares of each mode's kinetic energy (right).

#### Stiffness

The cell was strained by ±0.6% in each of the six Voigt directions, with shears as engineering strains, and its atoms were relaxed each time. x, y and z are the Cartesian axes in which the conventional cell's unit vectors are a = (1.000, 0.000, 0.000), b = (−0.337, 0.942, 0.000), c = (−0.073, −0.027, 0.997). Stresses are in GPa, and positive in tension.

| Strain | xx | yy | zz | yz | xz | xy | Energy (meV/atom) | Largest shift (Å) |
| --- | --- | --- | --- | --- | --- | --- | --- | --- |
| +xx | 0.841 | 0.368 | 0.363 | 0.008 | 0.034 | −0.052 | 0.285 | 0.016 |
| −xx | −0.858 | −0.390 | −0.379 | −0.005 | −0.027 | 0.058 | 0.286 | 0.019 |
| +yy | 0.374 | 0.932 | 0.359 | 0.003 | 0.011 | 0.011 | 0.317 | 0.016 |
| −yy | −0.386 | −0.979 | −0.376 | −0.002 | −0.010 | −0.013 | 0.328 | 0.015 |
| +zz | 0.362 | 0.360 | 0.821 | −0.013 | −0.031 | 0.004 | 0.279 | 0.019 |
| −zz | −0.376 | −0.375 | −0.863 | 0.014 | 0.035 | −0.002 | 0.289 | 0.018 |
| +yz | 0.005 | −0.005 | −0.019 | 0.285 | −0.013 | 0.006 | 0.095 | 0.011 |
| −yz | −0.005 | −0.008 | 0.009 | −0.286 | 0.016 | −0.004 | 0.096 | 0.010 |
| +xz | 0.027 | 0.008 | −0.036 | −0.014 | 0.251 | 0.008 | 0.085 | 0.010 |
| −xz | −0.029 | −0.012 | 0.028 | 0.014 | −0.248 | −0.006 | 0.083 | 0.009 |
| +xy | −0.060 | 0.009 | 0.002 | 0.005 | 0.007 | 0.274 | 0.092 | 0.013 |
| −xy | 0.054 | −0.015 | −0.003 | −0.005 | −0.007 | −0.270 | 0.091 | 0.012 |

Each column of the stiffness is the difference between two such stresses over 0.012. So C₁₁ = (0.841 − (−0.858))/0.012 = 141.6 GPa. Making the matrix symmetric and giving it the relaxed structure's symmetry changes no entry by more than 0.3 GPa.

| C (GPa) | xx | yy | zz | yz | xz | xy |
| --- | --- | --- | --- | --- | --- | --- |
| xx | 141.6 | 63.2 | 61.7 | 0.9 | 4.9 | −9.3 |
| yy | 63.2 | 159.2 | 61.2 | 0.4 | 1.7 | 2.0 |
| zz | 61.7 | 61.2 | 140.4 | −2.3 | −5.4 | 0.5 |
| yz | 0.9 | 0.4 | −2.3 | 47.5 | −2.4 | 0.8 |
| xz | 4.9 | 1.7 | −5.4 | −2.4 | 41.6 | 1.1 |
| xy | −9.3 | 2.0 | 0.5 | 0.8 | 1.1 | 45.3 |

Its least eigenvalue is 38.2 GPa, so it resists every strain. Its inverse is the compliance S, and one over the sum of S's upper left nine entries is the static bulk modulus under even pressure, 89.9 GPa.

#### Grüneisen parameters

The force constants were calculated again in each of the twelve strained cells. A mode with eigenvector e and angular frequency ω then has γᵢ = −⟨e|∂D/∂εᵢ|e⟩/(2ω²) = −∂ln ω/∂εᵢ, where D is the dynamical matrix, and its volume parameter is the mean of γ along x, y and z. The optical modes at Γ are these. Modes within 0.005 THz share their mean.

| Mode | THz | Mostly | γ xx | γ yy | γ zz | γ volume |
| --- | --- | --- | --- | --- | --- | --- |
| 4 | 1.17 | Sb 38% | 0.50 | 1.44 | 3.19 | 1.71 |
| 5 | 1.23 | Sb 56% | 2.36 | 1.74 | 2.64 | 2.24 |
| 6 | 1.27 | Sb 53% | 0.53 | 3.96 | 1.20 | 1.90 |
| 7 | 1.33 | Sb 49% | 1.24 | 6.00 | 1.78 | 3.01 |
| 8 | 1.43 | Sb 49% | −0.02 | −0.37 | 2.77 | 0.79 |
| 9 | 1.47 | Sb 46% | 1.08 | 0.77 | 1.96 | 1.27 |
| 10 | 1.59 | Sb 66% | −1.23 | 6.28 | 0.18 | 1.74 |
| 11 | 1.63 | Sb 48% | −0.49 | 4.06 | 1.48 | 1.68 |
| 12 | 1.95 | Sb 61% | 0.49 | 1.88 | 1.84 | 1.40 |
| 13 | 1.98 | Sb 58% | 0.96 | 1.33 | 2.38 | 1.56 |
| 14 | 2.00 | Sb 55% | 0.92 | 1.58 | 2.68 | 1.73 |
| 15 | 2.03 | Sb 46% | 0.65 | 2.07 | 2.59 | 1.77 |
| 16 | 2.09 | Sb 57% | 1.82 | 2.85 | 1.84 | 2.17 |
| 17 | 2.11 | Sb 51% | 1.91 | 1.10 | 2.05 | 1.69 |
| 18 | 2.12 | Sb 51% | 0.81 | 2.95 | 2.74 | 2.17 |
| 19 | 2.16 | Sb 58% | 1.63 | 0.70 | 1.58 | 1.30 |
| 20 | 2.22 | Sb 58% | 1.16 | 1.79 | 2.52 | 1.82 |
| 21 | 2.23 | Sb 57% | 1.45 | 1.70 | 2.19 | 1.78 |
| 22 | 2.26 | Sb 47% | 1.39 | 1.47 | 2.05 | 1.63 |
| 23 | 2.32 | Sb 57% | 1.78 | 1.46 | 1.31 | 1.51 |
| 24 | 2.34 | Sb 50% | 1.13 | 2.80 | 1.19 | 1.71 |
| 25 | 2.41 | Cu 38% | 1.57 | 1.90 | 2.30 | 1.92 |
| 26 | 2.46 | Sb 51% | 0.98 | 2.19 | 1.51 | 1.56 |
| 27 | 2.52 | Sb 52% | 1.59 | 1.73 | 1.76 | 1.69 |
| 28 | 2.55 | Sb 42% | 1.43 | 2.01 | 1.33 | 1.59 |
| 29 | 2.56 | Cu 45% | 1.75 | 2.53 | 1.18 | 1.82 |
| 30 | 2.57 | Sb 46% | 2.01 | 1.66 | 2.23 | 1.97 |
| 31 | 2.61 | Sb 45% | 2.32 | 1.68 | 2.05 | 2.02 |
| 32 | 2.66 | Sb 53% | 1.46 | 2.05 | 1.97 | 1.83 |
| 33 | 2.69 | Cu 42% | 0.77 | 3.73 | 1.63 | 2.04 |
| 34 | 2.74 | Sb 46% | 1.58 | 1.54 | 2.09 | 1.74 |
| 35 | 2.80 | Sb 42% | 1.95 | 2.41 | 2.15 | 2.17 |
| 36 | 2.83 | Sb 44% | 1.83 | 2.03 | 2.54 | 2.13 |
| 37 | 2.85 | Cu 35% | 1.77 | 1.97 | 2.02 | 1.92 |
| 38 | 2.88 | Sb 50% | 1.65 | 1.46 | 1.75 | 1.62 |
| 39 | 2.95 | Cu 48% | 2.09 | 1.64 | 1.23 | 1.65 |
| 40 | 2.96 | Cu 47% | 1.47 | 2.25 | 1.64 | 1.79 |
| 41 | 3.00 | Sb 39% | 1.63 | 2.51 | 1.67 | 1.94 |
| 42 | 3.04 | Cu 53% | 2.06 | 1.93 | 1.98 | 1.99 |
| 43 | 3.13 | Cu 48% | 1.24 | 2.20 | 1.61 | 1.68 |
| 44 | 3.18 | Cu 57% | 2.00 | 1.92 | 1.77 | 1.89 |
| 45 | 3.23 | Cu 46% | 1.36 | 1.95 | 1.65 | 1.65 |
| 46 | 3.25 | Cu 48% | 2.12 | 1.51 | 2.42 | 2.02 |
| 47 | 3.29 | Cu 77% | 2.01 | 1.34 | 1.89 | 1.75 |
| 48 | 3.31 | Cu 40% | 1.67 | 1.32 | 2.11 | 1.70 |
| 49 | 3.34 | Cu 34% | 1.86 | 1.78 | 2.17 | 1.93 |
| 50 | 3.35 | Cu 57% | 1.54 | 1.80 | 2.20 | 1.84 |
| 51 | 3.38 | La 34% | 1.30 | 2.08 | 2.37 | 1.92 |
| 52 | 3.44 | La 47% | 1.77 | 2.29 | 1.87 | 1.97 |
| 53 | 3.48 | Cu 71% | 2.99 | 1.48 | 1.97 | 2.15 |
| 54 | 3.53 | Cu 68% | 1.76 | 2.14 | 2.09 | 2.00 |
| 55 | 3.60 | La 46% | 1.73 | 2.29 | 1.92 | 1.98 |
| 56 | 3.64 | Cu 44% | 1.84 | 1.86 | 2.24 | 1.98 |
| 57 | 3.65 | Cu 54% | 1.71 | 1.66 | 1.82 | 1.73 |
| 58 | 3.69 | Cu 63% | 1.83 | 1.70 | 2.05 | 1.86 |
| 59 | 3.72 | Cu 53% | 1.37 | 2.02 | 2.16 | 1.85 |
| 60 | 3.74 | Cu 56% | 1.96 | 1.45 | 2.42 | 1.95 |
| 61 | 3.78 | Cu 50% | 2.04 | 1.95 | 2.51 | 2.17 |
| 62 | 3.82 | Cu 52% | 1.52 | 1.82 | 2.50 | 1.95 |
| 63 | 3.84 | Cu 69% | 1.40 | 2.56 | 2.06 | 2.01 |
| 64 | 3.87 | Cu 63% | 1.50 | 2.43 | 2.19 | 2.04 |
| 65 | 3.90 | Cu 56% | 1.37 | 2.02 | 2.30 | 1.90 |
| 66 | 3.99 | Cu 62% | 1.86 | 1.65 | 2.65 | 2.06 |
| 67 | 4.03 | Cu 55% | 1.77 | 1.69 | 1.90 | 1.79 |
| 68 | 4.06 | Cu 71% | 1.89 | 1.93 | 2.00 | 1.94 |
| 69 | 4.09 | Cu 73% | 1.90 | 1.69 | 2.15 | 1.91 |
| 70 | 4.12 | Cu 52% | 2.00 | 1.85 | 2.40 | 2.08 |
| 71 | 4.17 | Cu 54% | 2.33 | 1.62 | 2.21 | 2.05 |
| 72 | 4.23 | Cu 74% | 1.49 | 1.57 | 2.45 | 1.84 |
| 73 | 4.25 | Cu 64% | 1.85 | 2.08 | 1.97 | 1.97 |
| 74 | 4.29 | Cu 45% | 1.93 | 2.17 | 2.17 | 2.09 |
| 75 | 4.32 | Cu 65% | 1.60 | 1.71 | 2.40 | 1.91 |
| 76 | 4.35 | Cu 65% | 2.01 | 2.02 | 2.19 | 2.07 |
| 77 | 4.41 | Cu 58% | 1.54 | 2.18 | 1.28 | 1.67 |
| 78 | 4.46 | Cu 57% | 1.43 | 2.60 | 2.07 | 2.03 |
| 79 | 4.51 | Cu 53% | 1.77 | 1.94 | 1.84 | 1.85 |
| 80 | 4.52 | Cu 57% | 2.29 | 1.59 | 1.56 | 1.81 |
| 81 | 4.56 | Cu 59% | 2.30 | 1.84 | 1.62 | 1.92 |
| 82 | 4.59 | Cu 64% | 2.58 | 1.78 | 2.11 | 2.16 |
| 83 | 4.65 | Cu 62% | 1.68 | 1.92 | 2.24 | 1.95 |
| 84 | 4.74 | Cu 51% | 2.32 | 1.76 | 1.77 | 1.95 |
| 85 | 4.75 | Si 42% | 1.22 | 1.51 | 1.73 | 1.49 |
| 86 | 4.79 | Cu 48% | 1.51 | 1.87 | 2.30 | 1.89 |
| 87 | 4.82 | Cu 50% | 1.82 | 1.13 | 2.32 | 1.76 |
| 88 | 4.86 | Cu 55% | 1.95 | 1.55 | 2.30 | 1.93 |
| 89 | 4.87 | Cu 54% | 1.46 | 2.45 | 2.30 | 2.07 |
| 90 | 4.89 | Cu 51% | 1.59 | 1.90 | 2.37 | 1.95 |
| 91 | 4.94 | Cu 57% | 1.86 | 1.64 | 2.59 | 2.03 |
| 92 | 5.00 | Cu 41% | 1.25 | 1.62 | 2.13 | 1.67 |
| 93 | 5.01 | Cu 63% | 1.51 | 2.87 | 1.92 | 2.10 |
| 94 | 5.07 | Cu 49% | 2.01 | 1.66 | 2.14 | 1.94 |
| 95 | 5.09 | Cu 40% | 1.39 | 1.81 | 2.44 | 1.88 |
| 96 | 5.21 | Cu 57% | 2.23 | 2.12 | 1.84 | 2.06 |
| 97 | 5.24 | Cu 63% | 1.76 | 1.90 | 2.00 | 1.89 |
| 98 | 5.27 | Cu 72% | 1.92 | 2.30 | 2.16 | 2.13 |
| 99 | 5.30 | Sb 44% | 2.12 | 2.15 | 1.55 | 1.94 |
| 100 | 5.38 | Cu 49% | 1.42 | 1.97 | 1.94 | 1.77 |
| 101 | 5.42 | Cu 57% | 1.69 | 2.58 | 1.33 | 1.87 |
| 102 | 5.44 | Cu 74% | 2.15 | 2.10 | 2.53 | 2.26 |
| 103 | 5.57 | Cu 69% | 1.28 | 2.91 | 1.44 | 1.88 |
| 104 | 5.59 | Cu 70% | 1.84 | 2.19 | 1.72 | 1.92 |
| 105 | 5.63 | Cu 65% | 1.43 | 2.52 | 1.79 | 1.91 |
| 106 | 5.73 | Cu 63% | 2.19 | 2.24 | 1.40 | 1.94 |
| 107 | 5.74 | Cu 62% | 2.02 | 1.73 | 1.75 | 1.83 |
| 108 | 5.82 | Cu 66% | 2.03 | 1.97 | 1.69 | 1.89 |
| 109 | 5.85 | Cu 66% | 1.99 | 1.72 | 1.94 | 1.88 |
| 110 | 5.86 | Cu 66% | 2.10 | 2.35 | 1.54 | 2.00 |
| 111 | 5.90 | Cu 65% | 1.71 | 2.28 | 1.67 | 1.89 |
| 112 | 6.04 | Cu 40% | 1.46 | 2.01 | 1.84 | 1.77 |
| 113 | 6.13 | Cu 56% | 1.59 | 2.28 | 1.48 | 1.78 |
| 114 | 6.16 | Cu 64% | 2.49 | 2.14 | 0.94 | 1.86 |
| 115 | 6.44 | Cu 54% | 1.70 | 1.42 | 1.47 | 1.53 |
| 116 | 6.44 | Si 40% | 1.70 | 1.42 | 1.47 | 1.53 |
| 117 | 6.55 | Cu 50% | 1.95 | 1.26 | 1.90 | 1.71 |
| 118 | 6.60 | Cu 47% | 1.78 | 1.27 | 1.92 | 1.65 |
| 119 | 6.84 | Si 57% | 1.51 | 3.94 | 0.86 | 2.10 |
| 120 | 6.91 | Si 58% | 1.39 | 2.36 | 1.71 | 1.82 |
| 121 | 6.97 | Ga 55% | 1.01 | 1.17 | 2.20 | 1.46 |
| 122 | 7.05 | Ga 54% | 0.96 | 1.31 | 2.26 | 1.51 |
| 123 | 7.33 | Si 81% | 1.14 | 1.05 | 1.97 | 1.39 |
| 124 | 7.61 | Si 57% | 1.37 | 3.27 | 0.95 | 1.86 |
| 125 | 7.86 | Si 74% | 1.12 | 1.67 | 1.59 | 1.46 |
| 126 | 7.97 | Si 71% | 1.52 | 1.34 | 1.73 | 1.53 |
| 127 | 8.22 | Si 80% | 0.82 | 1.18 | 1.84 | 1.28 |
| 128 | 8.75 | Si 93% | 0.57 | 1.80 | 1.69 | 1.35 |
| 129 | 8.85 | Si 81% | 1.20 | 2.15 | 0.65 | 1.33 |
| 130 | 9.11 | Si 94% | 0.78 | 1.14 | 1.75 | 1.22 |
| 131 | 9.36 | Si 85% | 1.29 | 1.35 | 1.39 | 1.34 |
| 132 | 9.40 | Si 91% | 1.28 | 2.11 | 0.76 | 1.38 |
| 133 | 9.71 | Si 91% | 1.02 | 3.43 | 1.01 | 1.82 |
| 134 | 9.80 | Si 87% | 1.21 | 3.59 | 1.04 | 1.95 |
| 135 | 9.92 | Si 83% | 0.96 | 1.13 | 2.50 | 1.53 |
| 136 | 9.96 | Si 88% | 1.10 | 3.52 | 0.97 | 1.86 |
| 137 | 10.14 | Si 94% | 1.18 | 2.59 | 1.47 | 1.75 |
| 138 | 10.21 | Si 94% | 1.16 | 2.04 | 1.37 | 1.52 |
| 139 | 10.48 | Si 82% | 1.11 | 0.92 | 2.36 | 1.46 |
| 140 | 10.51 | Si 93% | 1.09 | 2.69 | 1.11 | 1.63 |
| 141 | 11.56 | Si 99% | 2.53 | 1.25 | 0.70 | 1.49 |
| 142 | 11.65 | Si 98% | 2.63 | 1.44 | 0.77 | 1.61 |
| 143 | 11.92 | Si 98% | 2.29 | 1.44 | 0.73 | 1.49 |
| 144 | 12.05 | Si 99% | 1.82 | 1.51 | 0.82 | 1.38 |

Over the whole mesh, with the branches numbered by frequency at each wave vector:

| Branch | Range (THz) | Mean γ | Its standard deviation | Heat capacity at 300 K (k) | Mostly |
| --- | --- | --- | --- | --- | --- |
| 1 | 0.26 to 1.40 | 1.40 | 0.27 | 0.997 | Sb 48% |
| 2 | 0.28 to 1.50 | 1.54 | 0.38 | 0.997 | Sb 48% |
| 3 | 0.51 to 1.54 | 1.44 | 0.33 | 0.996 | Sb 49% |
| 4 | 0.88 to 1.61 | 1.59 | 0.31 | 0.996 | Sb 51% |
| 5 | 0.98 to 1.65 | 1.56 | 0.40 | 0.995 | Sb 52% |
| 6 | 1.29 to 1.75 | 1.54 | 0.33 | 0.995 | Sb 53% |
| 7 | 1.39 to 1.79 | 1.45 | 0.32 | 0.994 | Sb 53% |
| 8 | 1.43 to 1.84 | 1.64 | 0.32 | 0.994 | Sb 53% |
| 9 | 1.48 to 1.89 | 1.65 | 0.28 | 0.993 | Sb 53% |
| 10 | 1.58 to 1.93 | 1.57 | 0.28 | 0.993 | Sb 53% |
| 11 | 1.63 to 1.98 | 1.57 | 0.21 | 0.993 | Sb 53% |
| 12 | 1.81 to 2.01 | 1.55 | 0.21 | 0.992 | Sb 55% |
| 13 | 1.88 to 2.04 | 1.58 | 0.17 | 0.992 | Sb 55% |
| 14 | 1.93 to 2.09 | 1.59 | 0.17 | 0.991 | Sb 55% |
| 15 | 1.97 to 2.13 | 1.68 | 0.18 | 0.991 | Sb 54% |
| 16 | 2.00 to 2.16 | 1.69 | 0.16 | 0.991 | Sb 54% |
| 17 | 2.04 to 2.19 | 1.69 | 0.15 | 0.990 | Sb 53% |
| 18 | 2.08 to 2.24 | 1.73 | 0.14 | 0.990 | Sb 52% |
| 19 | 2.13 to 2.31 | 1.68 | 0.15 | 0.990 | Sb 51% |
| 20 | 2.19 to 2.34 | 1.69 | 0.14 | 0.989 | Sb 53% |
| 21 | 2.22 to 2.40 | 1.70 | 0.14 | 0.989 | Sb 54% |
| 22 | 2.26 to 2.43 | 1.72 | 0.12 | 0.988 | Sb 51% |
| 23 | 2.31 to 2.45 | 1.73 | 0.12 | 0.988 | Sb 52% |
| 24 | 2.36 to 2.49 | 1.72 | 0.11 | 0.987 | Sb 51% |
| 25 | 2.43 to 2.55 | 1.77 | 0.12 | 0.987 | Sb 49% |
| 26 | 2.46 to 2.61 | 1.76 | 0.11 | 0.986 | Sb 48% |
| 27 | 2.50 to 2.64 | 1.74 | 0.13 | 0.986 | Sb 46% |
| 28 | 2.52 to 2.66 | 1.76 | 0.13 | 0.986 | Sb 45% |
| 29 | 2.56 to 2.71 | 1.74 | 0.14 | 0.985 | Sb 45% |
| 30 | 2.57 to 2.75 | 1.75 | 0.12 | 0.985 | Sb 43% |
| 31 | 2.61 to 2.80 | 1.78 | 0.14 | 0.984 | Sb 41% |
| 32 | 2.64 to 2.84 | 1.79 | 0.15 | 0.984 | Sb 40% |
| 33 | 2.70 to 2.87 | 1.79 | 0.16 | 0.984 | Sb 41% |
| 34 | 2.73 to 2.91 | 1.75 | 0.15 | 0.983 | Sb 41% |
| 35 | 2.77 to 2.95 | 1.77 | 0.16 | 0.983 | Sb 40% |
| 36 | 2.80 to 2.98 | 1.76 | 0.16 | 0.982 | Sb 40% |
| 37 | 2.84 to 3.02 | 1.77 | 0.12 | 0.982 | Sb 38% |
| 38 | 2.88 to 3.06 | 1.80 | 0.13 | 0.981 | Cu 40% |
| 39 | 2.92 to 3.09 | 1.81 | 0.14 | 0.981 | Cu 41% |
| 40 | 2.94 to 3.12 | 1.88 | 0.15 | 0.981 | Cu 43% |
| 41 | 2.99 to 3.14 | 1.87 | 0.11 | 0.980 | Cu 44% |
| 42 | 3.04 to 3.18 | 1.86 | 0.12 | 0.980 | Cu 45% |
| 43 | 3.08 to 3.22 | 1.81 | 0.12 | 0.979 | Cu 46% |
| 44 | 3.15 to 3.25 | 1.80 | 0.08 | 0.978 | Cu 44% |
| 45 | 3.19 to 3.29 | 1.85 | 0.07 | 0.978 | Cu 44% |
| 46 | 3.23 to 3.31 | 1.87 | 0.09 | 0.978 | Cu 51% |
| 47 | 3.26 to 3.33 | 1.82 | 0.07 | 0.977 | Cu 48% |
| 48 | 3.29 to 3.36 | 1.84 | 0.08 | 0.977 | Cu 48% |
| 49 | 3.32 to 3.39 | 1.85 | 0.07 | 0.976 | Cu 50% |
| 50 | 3.34 to 3.44 | 1.88 | 0.07 | 0.976 | Cu 51% |
| 51 | 3.37 to 3.48 | 1.91 | 0.06 | 0.975 | Cu 48% |
| 52 | 3.40 to 3.50 | 1.92 | 0.07 | 0.975 | Cu 50% |
| 53 | 3.45 to 3.55 | 1.94 | 0.08 | 0.974 | Cu 48% |
| 54 | 3.51 to 3.59 | 1.93 | 0.07 | 0.974 | Cu 46% |
| 55 | 3.54 to 3.60 | 1.93 | 0.06 | 0.973 | Cu 50% |
| 56 | 3.57 to 3.63 | 1.94 | 0.06 | 0.973 | Cu 51% |
| 57 | 3.59 to 3.66 | 1.93 | 0.06 | 0.972 | Cu 54% |
| 58 | 3.63 to 3.69 | 1.95 | 0.07 | 0.972 | Cu 55% |
| 59 | 3.67 to 3.75 | 1.94 | 0.05 | 0.971 | Cu 55% |
| 60 | 3.70 to 3.77 | 1.97 | 0.06 | 0.971 | Cu 57% |
| 61 | 3.74 to 3.81 | 1.95 | 0.07 | 0.970 | Cu 56% |
| 62 | 3.78 to 3.88 | 2.00 | 0.05 | 0.969 | Cu 60% |
| 63 | 3.82 to 3.89 | 1.98 | 0.06 | 0.969 | Cu 60% |
| 64 | 3.85 to 3.94 | 1.98 | 0.07 | 0.968 | Cu 60% |
| 65 | 3.89 to 3.97 | 1.99 | 0.06 | 0.968 | Cu 59% |
| 66 | 3.94 to 4.03 | 2.01 | 0.06 | 0.967 | Cu 62% |
| 67 | 3.97 to 4.07 | 1.97 | 0.09 | 0.966 | Cu 65% |
| 68 | 3.99 to 4.09 | 1.93 | 0.08 | 0.966 | Cu 65% |
| 69 | 4.03 to 4.12 | 1.95 | 0.06 | 0.965 | Cu 63% |
| 70 | 4.07 to 4.18 | 1.99 | 0.06 | 0.964 | Cu 59% |
| 71 | 4.12 to 4.22 | 1.99 | 0.07 | 0.964 | Cu 61% |
| 72 | 4.16 to 4.26 | 1.94 | 0.09 | 0.963 | Cu 65% |
| 73 | 4.21 to 4.30 | 1.98 | 0.08 | 0.962 | Cu 61% |
| 74 | 4.25 to 4.34 | 2.00 | 0.08 | 0.962 | Cu 62% |
| 75 | 4.27 to 4.38 | 1.99 | 0.10 | 0.961 | Cu 65% |
| 76 | 4.31 to 4.43 | 1.97 | 0.12 | 0.960 | Cu 65% |
| 77 | 4.33 to 4.45 | 2.00 | 0.13 | 0.960 | Cu 63% |
| 78 | 4.35 to 4.50 | 2.07 | 0.09 | 0.959 | Cu 61% |
| 79 | 4.38 to 4.55 | 2.01 | 0.09 | 0.958 | Cu 61% |
| 80 | 4.42 to 4.57 | 1.99 | 0.09 | 0.958 | Cu 60% |
| 81 | 4.45 to 4.60 | 1.99 | 0.08 | 0.957 | Cu 60% |
| 82 | 4.51 to 4.64 | 1.98 | 0.07 | 0.956 | Cu 59% |
| 83 | 4.56 to 4.70 | 1.88 | 0.10 | 0.955 | Cu 54% |
| 84 | 4.62 to 4.74 | 1.87 | 0.09 | 0.954 | Cu 53% |
| 85 | 4.67 to 4.78 | 1.85 | 0.14 | 0.954 | Cu 52% |
| 86 | 4.72 to 4.83 | 1.88 | 0.10 | 0.953 | Cu 52% |
| 87 | 4.77 to 4.86 | 1.84 | 0.11 | 0.952 | Cu 48% |
| 88 | 4.82 to 4.89 | 1.91 | 0.09 | 0.951 | Cu 51% |
| 89 | 4.85 to 4.92 | 2.00 | 0.09 | 0.951 | Cu 53% |
| 90 | 4.88 to 4.96 | 1.98 | 0.07 | 0.950 | Cu 52% |
| 91 | 4.92 to 4.99 | 1.91 | 0.11 | 0.949 | Cu 49% |
| 92 | 4.96 to 5.01 | 1.88 | 0.10 | 0.948 | Cu 47% |
| 93 | 5.00 to 5.07 | 1.89 | 0.10 | 0.948 | Cu 47% |
| 94 | 5.04 to 5.11 | 1.85 | 0.16 | 0.947 | Cu 46% |
| 95 | 5.09 to 5.15 | 1.90 | 0.16 | 0.946 | Cu 53% |
| 96 | 5.13 to 5.21 | 2.00 | 0.17 | 0.945 | Cu 56% |
| 97 | 5.17 to 5.26 | 1.94 | 0.14 | 0.944 | Cu 56% |
| 98 | 5.24 to 5.31 | 1.93 | 0.14 | 0.943 | Cu 55% |
| 99 | 5.28 to 5.34 | 2.01 | 0.06 | 0.942 | Cu 56% |
| 100 | 5.32 to 5.39 | 1.88 | 0.12 | 0.941 | Cu 57% |
| 101 | 5.39 to 5.47 | 1.97 | 0.09 | 0.940 | Cu 64% |
| 102 | 5.43 to 5.53 | 2.01 | 0.13 | 0.938 | Cu 67% |
| 103 | 5.46 to 5.58 | 1.92 | 0.09 | 0.937 | Cu 68% |
| 104 | 5.54 to 5.63 | 1.93 | 0.06 | 0.936 | Cu 67% |
| 105 | 5.58 to 5.67 | 1.94 | 0.06 | 0.935 | Cu 68% |
| 106 | 5.66 to 5.73 | 1.91 | 0.08 | 0.934 | Cu 66% |
| 107 | 5.68 to 5.81 | 1.93 | 0.07 | 0.933 | Cu 66% |
| 108 | 5.80 to 5.87 | 2.01 | 0.12 | 0.931 | Cu 63% |
| 109 | 5.84 to 6.00 | 1.89 | 0.07 | 0.929 | Cu 71% |
| 110 | 5.87 to 6.08 | 1.79 | 0.06 | 0.927 | Cu 61% |
| 111 | 5.91 to 6.12 | 1.74 | 0.11 | 0.925 | Cu 49% |
| 112 | 6.04 to 6.17 | 1.83 | 0.05 | 0.924 | Cu 51% |
| 113 | 6.13 to 6.29 | 1.79 | 0.05 | 0.922 | Cu 56% |
| 114 | 6.16 to 6.44 | 1.82 | 0.04 | 0.920 | Cu 58% |
| 115 | 6.28 to 6.46 | 1.72 | 0.11 | 0.917 | Cu 53% |
| 116 | 6.42 to 6.50 | 1.57 | 0.16 | 0.916 | Cu 45% |
| 117 | 6.46 to 6.55 | 1.52 | 0.20 | 0.915 | Cu 41% |
| 118 | 6.51 to 6.64 | 1.74 | 0.06 | 0.912 | Si 48% |
| 119 | 6.77 to 6.91 | 1.77 | 0.09 | 0.906 | Si 61% |
| 120 | 6.89 to 7.00 | 1.71 | 0.15 | 0.903 | Si 44% |
| 121 | 6.97 to 7.05 | 1.54 | 0.06 | 0.902 | Ga 47% |
| 122 | 7.00 to 7.12 | 1.57 | 0.12 | 0.900 | Ga 43% |
| 123 | 7.25 to 7.44 | 1.60 | 0.10 | 0.893 | Si 75% |
| 124 | 7.42 to 7.62 | 1.61 | 0.18 | 0.887 | Si 71% |
| 125 | 7.70 to 7.91 | 1.46 | 0.03 | 0.880 | Si 77% |
| 126 | 7.82 to 8.00 | 1.51 | 0.03 | 0.876 | Si 76% |
| 127 | 8.22 to 8.38 | 1.32 | 0.06 | 0.865 | Si 80% |
| 128 | 8.52 to 8.75 | 1.42 | 0.06 | 0.855 | Si 90% |
| 129 | 8.84 to 8.87 | 1.33 | 0.02 | 0.848 | Si 84% |
| 130 | 8.96 to 9.14 | 1.37 | 0.12 | 0.842 | Si 92% |
| 131 | 9.21 to 9.36 | 1.37 | 0.02 | 0.835 | Si 88% |
| 132 | 9.37 to 9.43 | 1.45 | 0.10 | 0.831 | Si 89% |
| 133 | 9.41 to 9.70 | 1.69 | 0.19 | 0.827 | Si 89% |
| 134 | 9.68 to 9.86 | 1.81 | 0.09 | 0.818 | Si 89% |
| 135 | 9.92 to 9.93 | 1.52 | 0.01 | 0.814 | Si 83% |
| 136 | 9.93 to 10.04 | 1.69 | 0.08 | 0.812 | Si 90% |
| 137 | 10.07 to 10.21 | 1.70 | 0.05 | 0.806 | Si 92% |
| 138 | 10.22 to 10.34 | 1.72 | 0.06 | 0.802 | Si 93% |
| 139 | 10.44 to 10.48 | 1.47 | 0.01 | 0.796 | Si 82% |
| 140 | 10.51 to 10.58 | 1.71 | 0.04 | 0.793 | Si 93% |
| 141 | 11.23 to 11.56 | 1.54 | 0.03 | 0.763 | Si 99% |
| 142 | 11.47 to 11.65 | 1.61 | 0.03 | 0.757 | Si 98% |
| 143 | 11.73 to 11.93 | 1.54 | 0.02 | 0.748 | Si 98% |
| 144 | 11.88 to 12.04 | 1.36 | 0.03 | 0.743 | Si 98% |

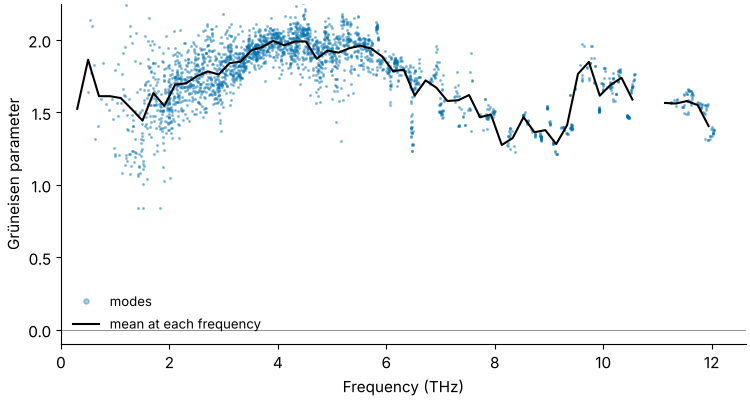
The volume Grüneisen parameters of 2,500 modes of F1-2 picked at random from the mesh, of which 6 lie outside the plot. A positive one softens as the crystal swells. Modes with a negative one hold 0.0% of the heat capacity at 300 K.

#### Expansion to first order

Warming at a fixed cell builds up a thermal pressure, positive in compression, whose slope with temperature is Σ c·γᵢ/V over the modes, where c is a mode's heat capacity. Letting the cell yield turns that into α = S·Σ c·γ/V. At 300 K, Cv = 2.8275 k per atom and V = 18.025 Å³ per atom, so Cv/V = 2.1658 MPa/K.

| Direction | γ, weighted by heat capacity | Thermal pressure's slope (MPa/K) | α (10⁻⁶/K) |
| --- | --- | --- | --- |
| xx | 1.588 | 3.439 | 9.45 |
| yy | 1.949 | 4.220 | 16.59 |
| zz | 1.819 | 3.940 | 16.44 |
| yz | −0.067 | −0.144 | −2.72 |
| xz | −0.117 | −0.253 | −5.70 |
| xy | −0.179 | −0.388 | −7.30 |

The first three add up to a volume coefficient of 42.5×10⁻⁶/K, and the shears are engineering strains. The tensor's principal values are 6.9, 17.5, 18.2×10⁻⁶/K. Zero-point motion alone swells the static cell by 0.51% in volume. The heat capacity at constant pressure adds T·V·α·C·α, which is 0.0674 k per atom at 300 K.

| T (K) | γ = αBV/Cv | α along a (10⁻⁶/K) | along b | along c | α volume | Volume over the static one (%) | Cp (J/(K mol of atoms)) |
| --- | --- | --- | --- | --- | --- | --- | --- |
| 30 | 1.663 | 0.59 | 3.29 | 2.85 | 6.00 | 0.511 | 3.523 |
| 40 | 1.716 | 1.55 | 5.23 | 4.83 | 10.63 | 0.519 | 6.054 |
| 50 | 1.746 | 2.62 | 6.98 | 6.73 | 15.17 | 0.532 | 8.494 |
| 75 | 1.774 | 4.87 | 10.42 | 10.37 | 24.25 | 0.582 | 13.388 |
| 100 | 1.778 | 6.35 | 12.78 | 12.64 | 30.20 | 0.651 | 16.679 |
| 125 | 1.776 | 7.32 | 14.40 | 14.06 | 34.10 | 0.731 | 18.894 |
| 150 | 1.773 | 7.98 | 15.52 | 14.98 | 36.72 | 0.820 | 20.424 |
| 200 | 1.769 | 8.77 | 16.90 | 16.03 | 39.83 | 1.012 | 22.313 |
| 250 | 1.766 | 9.20 | 17.65 | 16.57 | 41.50 | 1.216 | 23.388 |
| 300 | 1.764 | 9.45 | 18.09 | 16.88 | 42.48 | 1.426 | 24.069 |
| 350 | 1.763 | 9.62 | 18.38 | 17.07 | 43.10 | 1.640 | 24.541 |
| 400 | 1.762 | 9.73 | 18.57 | 17.20 | 43.52 | 1.857 | 24.893 |
| 450 | 1.762 | 9.81 | 18.70 | 17.29 | 43.81 | 2.075 | 25.172 |
| 500 | 1.761 | 9.86 | 18.80 | 17.35 | 44.02 | 2.295 | 25.403 |
| 600 | 1.761 | 9.94 | 18.93 | 17.43 | 44.30 | 2.737 | 25.781 |
| 700 | 1.760 | 9.99 | 19.00 | 17.49 | 44.47 | 3.181 | 26.093 |
| 800 | 1.760 | 10.02 | 19.05 | 17.52 | 44.58 | 3.626 | 26.371 |
| 900 | 1.760 | 10.04 | 19.09 | 17.54 | 44.66 | 4.072 | 26.627 |
| 1000 | 1.760 | 10.05 | 19.12 | 17.56 | 44.72 | 4.519 | 26.870 |

Under 30 K the mesh is too coarse for the few modes that count.

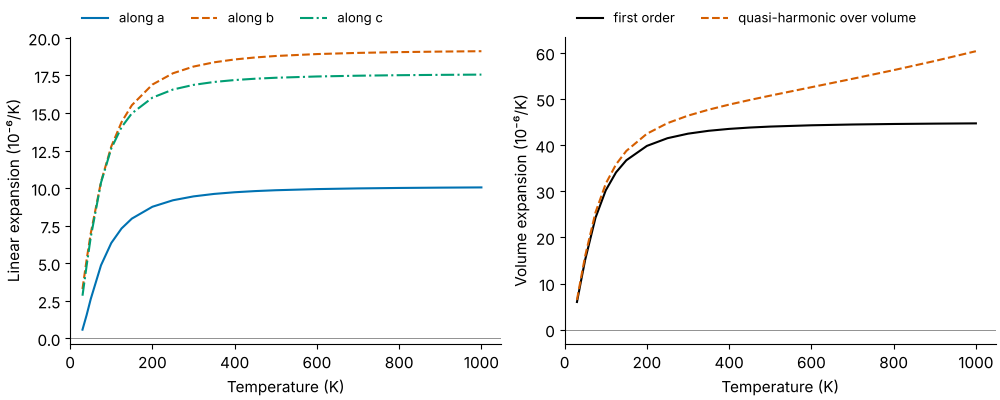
The coefficients of thermal expansion of F1-2, along the conventional cell's axes to first order (left) and of its volume (right). The quasi-harmonic curve ends where its least free energy leaves the volumes in the fit, or at 1,000 K.

#### The quasi-harmonic approximation over volume

At each of these volumes the cell's shape and the atoms were relaxed in the static potential, and the phonons were calculated again. Energies are in meV per atom, the static one being measured from the static minimum.

| Change (%) | Volume (Å³/atom) | Static energy | Static pressure (GPa) | Lowest mode (THz) | Mean (THz) | Phonons' free energy at 0 K | 300 K | 600 K | 900 K | In the fit |
| --- | --- | --- | --- | --- | --- | --- | --- | --- | --- | --- |
| −3.5 | 17.394 | 6.67 | 3.516 | 0.28 | 5.066 | 31.43 | −24.24 | −159.99 | −335.44 | yes |
| −2.0 | 17.665 | 2.11 | 1.915 | 0.27 | 4.934 | 30.61 | −26.46 | −164.23 | −341.75 | yes |
| −1.0 | 17.845 | 0.51 | 0.926 | 0.26 | 4.848 | 30.08 | −27.94 | −167.08 | −345.99 | yes |
| 0.0 | 18.025 | 0.00 | 0.000 | 0.26 | 4.766 | 29.56 | −29.34 | −169.75 | −349.96 | yes |
| 1.0 | 18.205 | 0.50 | −0.875 | 0.25 | 4.684 | 29.06 | −30.78 | −172.50 | −354.06 | yes |
| 2.0 | 18.386 | 1.94 | −1.689 | 0.25 | 4.602 | 28.55 | −32.31 | −175.47 | −358.48 | yes |
| 3.5 | 18.656 | 5.76 | −2.817 | 0.24 | 4.488 | 27.84 | −34.36 | −179.41 | −364.35 | yes |
| 5.0 | 18.926 | 11.40 | −3.848 | 0.24 | 4.374 | 27.13 | −36.60 | −183.73 | −370.78 | yes |
| 7.0 | 19.287 | 21.45 | −5.056 | 0.23 | 4.231 | 26.25 | −39.46 | −189.28 | −379.05 | yes |
| 9.5 | 19.737 | 37.50 | −6.312 | 0.22 | 4.066 | 25.22 | −42.97 | −196.09 | −389.22 | yes |

The static energy is fitted by a third-order Birch–Murnaghan curve, which gives the calculated pressures within 0.04 GPa, and the phonons' free energy by a parabola, which misses it at 300 K by at most 0.061 meV per atom. Their sum F is least at the equilibrium volume. There B = V·∂²F/∂V², α = (∂s/∂V)/B with s the entropy, and Cp = Cv + T·V·B·α².

| T (K) | Volume (Å³/atom) | B (GPa) | α volume (10⁻⁶/K) | The same to first order | Cp (J/(K mol of atoms)) |
| --- | --- | --- | --- | --- | --- |
| 0 | 18.1159 | 88.5 | 0.0 | 0.0 | 0.000 |
| 50 | 18.1212 | 88.3 | 16.0 | 15.2 | 8.613 |
| 75 | 18.1306 | 87.9 | 25.4 | 24.2 | 13.518 |
| 100 | 18.1435 | 87.4 | 31.6 | 30.2 | 16.804 |
| 125 | 18.1587 | 86.9 | 35.8 | 34.1 | 19.011 |
| 150 | 18.1757 | 86.4 | 38.7 | 36.7 | 20.533 |
| 200 | 18.2132 | 85.4 | 42.5 | 39.8 | 22.411 |
| 250 | 18.2530 | 84.3 | 44.8 | 41.5 | 23.482 |
| 300 | 18.2946 | 83.1 | 46.4 | 42.5 | 24.166 |
| 350 | 18.3374 | 82.0 | 47.7 | 43.1 | 24.647 |
| 400 | 18.3819 | 80.9 | 48.8 | 43.5 | 25.014 |
| 450 | 18.4270 | 79.8 | 49.8 | 43.8 | 25.312 |
| 500 | 18.4733 | 78.6 | 50.7 | 44.0 | 25.569 |
| 600 | 18.5694 | 76.3 | 52.6 | 44.3 | 26.014 |
| 700 | 18.6689 | 74.0 | 54.4 | 44.5 | 26.416 |
| 800 | 18.7720 | 71.7 | 56.3 | 44.6 | 26.806 |
| 900 | 18.8798 | 69.3 | 58.2 | 44.7 | 27.202 |
| 1000 | 18.9923 | 66.9 | 60.4 | 44.7 | 27.615 |

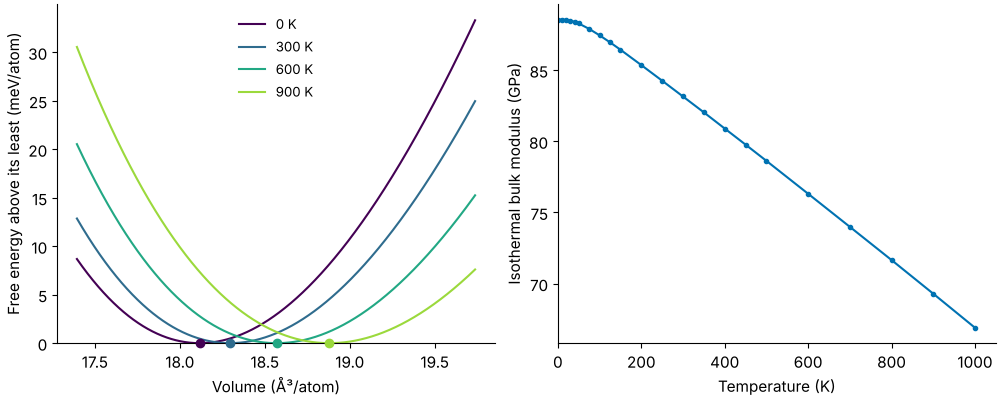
The fitted quasi-harmonic free energy of F1-2 against volume, each curve measured from its own lowest value, with a dot on each minimum that lies inside the range (left). The bulk modulus is the curvature at the minimum (right).

#### Error bars

The first-order calculation was repeated with a supercell of 1056 atoms, a mesh of 8×6×2 and strains of ±1.0%. Its lowest mode is 0.42 THz. At 300 K the two runs give the following.

| Run | α along a (10⁻⁶/K) | along b | along c | α volume | γ = αBV/Cv | Static B (GPa) | Cp (J/(K mol of atoms)) | Entropy (J/(K mol of atoms)) |
| --- | --- | --- | --- | --- | --- | --- | --- | --- |
| Main | 9.45 | 18.09 | 16.88 | 42.48 | 1.76 | 89.93 | 24.07 | 35.89 |
| Repeated | 9.51 | 18.30 | 16.63 | 42.67 | 1.77 | 89.97 | 24.07 | 35.89 |

The fit over volume was repeated without an outer volume.

| Fit | B (GPa) | α volume (10⁻⁶/K) |
| --- | --- | --- |
| All volumes | 83.14 | 46.39 |
| Without the smallest | 83.29 | 46.24 |
| Without the largest | 83.07 | 46.46 |

| Value | Source | Arithmetic | Change |
| --- | --- | --- | --- |
| Volume expansion, first order (10⁻⁶/K) | supercell, mesh and strain | 42.67 − 42.48 | 0.19 |
| Volume expansion, first order (10⁻⁶/K) | the two theories | 46.39 − 42.48 | 3.91 |
| Volume expansion, quasi-harmonic over volume (10⁻⁶/K) | the two theories | 42.48 − 46.39 | −3.91 |
| Volume expansion, quasi-harmonic over volume (10⁻⁶/K) | the fit's range | 46.24 − 46.39 | −0.15 |
| Grüneisen parameter, αBV/Cv | supercell, mesh and strain | 1.77 − 1.76 | 0.01 |
| Grüneisen parameter, αBV/Cv | the two theories | 3.91 × 0.0415, which is BV/Cv in 10⁶ K | 0.16 |
| Cp (J/(K mol of atoms)) | supercell, mesh and strain | 24.07 − 24.07 | 0.00 |
| Cp (J/(K mol of atoms)) | the expansion's bar | 2 × 3.91/42.48 × 0.56, which is Cp − Cv | 0.10 |
| Vibrational entropy (J/(K mol of atoms)) | supercell, mesh and strain | 35.89 − 35.89 | 0.00 |
| Static bulk modulus (GPa) | supercell, mesh and strain | 89.97 − 89.93 | 0.04 |
| Bulk modulus, quasi-harmonic over volume (GPa) | the fit's range | 83.29 − 83.14 | 0.15 |

A value's bar is the root of the sum of the squares of its changes, and at least one in the last place that is printed.

### The polymorph's values

| At 300 K | Value | Error bar | The bar covers |
| --- | --- | --- | --- |
| Volume expansion, first order (10⁻⁶/K) | 42.5 | ±3.9 | supercell, mesh and strain; the two theories |
| Volume expansion, quasi-harmonic over volume (10⁻⁶/K) | 46.4 | ±3.9 | the two theories; the fit's range |
| Grüneisen parameter, αBV/Cv | 1.76 | ±0.16 | supercell, mesh and strain; the two theories |
| Cp (J/(K mol of atoms)) | 24.07 | ±0.10 | supercell, mesh and strain; the expansion's bar |
| Vibrational entropy (J/(K mol of atoms)) | 35.89 | ±0.01 | supercell, mesh and strain |
| Static bulk modulus (GPa) | 89.9 | ±0.1 | supercell, mesh and strain |
| Bulk modulus, quasi-harmonic over volume (GPa) | 83.1 | ±0.1 | the fit's range |
| Cp (J/(g K)) | 0.312 | ±0.001 | supercell, mesh and strain; the expansion's bar |
| Debye temperature of the hot limit, from the mean square frequency (K) | 334 | not calculated | nothing |

The linear expansion of F1-2 at 300 K, to first order and in 10⁻⁶/K, is:

| Run | Along a | Along b | Along c | Least principal value | Middle | Greatest |
| --- | --- | --- | --- | --- | --- | --- |
| Main | 9.5 | 18.1 | 16.9 | 6.9 | 17.5 | 18.2 |
| Repeated with other settings | 9.5 | 18.3 | 16.6 | 7.2 | 17.0 | 18.5 |

No bar covers anharmonicity beyond the quasi-harmonic level or the functional's error. Values above room temperature assume that the phase survives. The electrons' heat capacity is left out.

## Powder patterns and thermal motion of polymorph F1-2

DFT here is VASP in r²SCAN+rVV10.

The phonons here are calculated in the learned interatomic potential that was used for the structure search.

A powder pattern is how a laboratory would recognise the phase. The lines' places follow from the cell by Bragg's law, λ = 2d sin θ, and their strengths from the structure factor F = Σ f·exp(−2π² g·U·g)·exp(2πi g·r), summed over the atoms. Here g is the reciprocal vector of length 1/d, r an atom's place, U its tensor of mean square displacements, and f its scattering strength. For X-rays f starts at the atomic number and falls with sin θ/λ, and for neutrons it's a fixed length, which doesn't grow with the atomic number. Both come from standard tables for neutral, natural atoms. The wavelength is set to λ = 1.5406 Å (copper Kα₁) throughout.

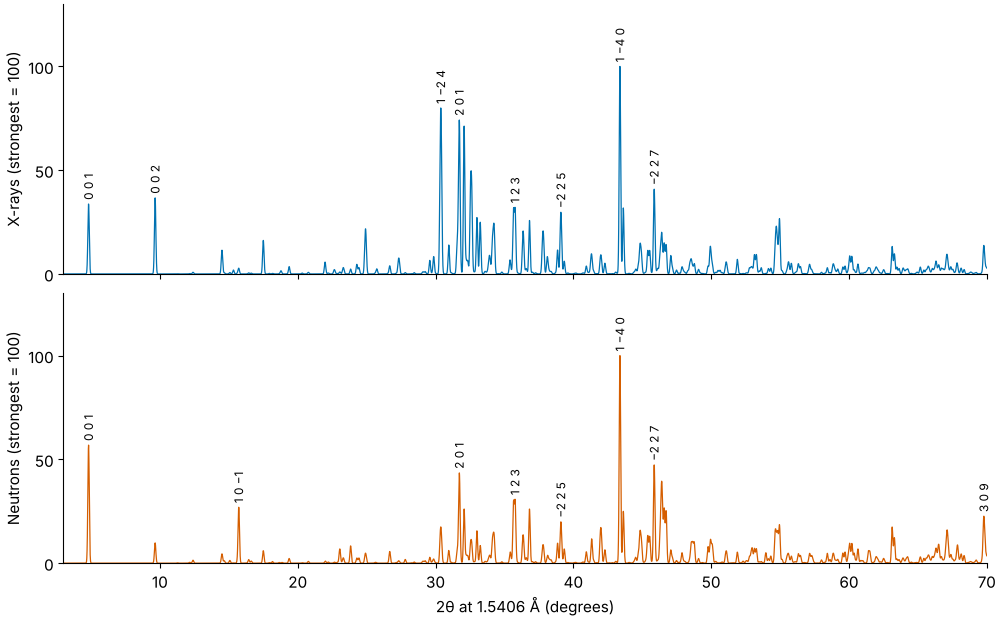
The calculated powder pattern of F1-2, for X-rays (top) and neutrons (bottom). Lines are given a full width of 0.12°, and some strong peaks are labelled, in the conventional cell of F1-2, by the reflection that adds the most at their top.

### Polymorph F1-2

DFT's static cell, in P1, has a = 6.140, b = 8.287 and c = 18.262 Å, with α = 90.0°, β = 94.1° and γ = 109.9°. The thermal strain comes from the learned potential's phonons in twelve strained cells. To first order it is the elastic compliance times Σ E·γ/V, where E is a mode's energy with its zero-point part, γ its Grüneisen tensor and V the volume. At 300 K that gives 0.32%, 0.61% and 0.55% along a, b and c. The cell then has a = 6.160, b = 8.337 and c = 18.363 Å, with α = 90.1°, β = 94.2° and γ = 110.0°, which is 1.4% larger in volume. The fractional coordinates are left as DFT's.

#### Thermal motion

An atom of mass m has U = Σ E·e·e*/(m·ω²), averaged over the mesh's wave vectors and summed over the branches, where E is a mode's energy with its zero-point part and e the atom's part of its eigenvector. These come from the learned potential's harmonic phonons, on a mesh of 12×8×4. A finite mesh misses a little of the longest waves' motion. At 300 K the distinct sites have the following, in Å², with B = 8π²U for the mean.

| Element and Wyckoff letter | x | y | z | Least U | Middle | Greatest | Mean U | B |
| --- | --- | --- | --- | --- | --- | --- | --- | --- |
| Si a | 0.2561 | 0.5642 | 0.6221 | 0.0068 | 0.0070 | 0.0106 | 0.0082 | 0.65 |
| Si a | 0.8302 | 0.9571 | 0.6243 | 0.0064 | 0.0068 | 0.0088 | 0.0073 | 0.58 |
| Si a | 0.0615 | 0.7633 | 0.0464 | 0.0070 | 0.0077 | 0.0091 | 0.0079 | 0.63 |
| Si a | 0.7999 | 0.6987 | 0.5478 | 0.0064 | 0.0071 | 0.0088 | 0.0074 | 0.59 |
| Si a | 0.2200 | 0.8027 | 0.5386 | 0.0063 | 0.0070 | 0.0087 | 0.0073 | 0.58 |
| Si a | 0.2445 | 0.0602 | 0.6140 | 0.0067 | 0.0073 | 0.0088 | 0.0076 | 0.60 |
| Si a | 0.8360 | 0.4604 | 0.6269 | 0.0064 | 0.0069 | 0.0087 | 0.0073 | 0.58 |
| Si a | 0.0503 | 0.2615 | 0.0422 | 0.0072 | 0.0073 | 0.0118 | 0.0088 | 0.69 |
| Si a | 0.7959 | 0.2019 | 0.5477 | 0.0066 | 0.0069 | 0.0085 | 0.0074 | 0.58 |
| Si a | 0.2168 | 0.3047 | 0.5383 | 0.0063 | 0.0071 | 0.0083 | 0.0072 | 0.57 |
| Cu a | 0.2733 | 0.8175 | 0.4065 | 0.0076 | 0.0081 | 0.0105 | 0.0088 | 0.69 |
| Cu a | 0.9264 | 0.7306 | 0.3093 | 0.0083 | 0.0096 | 0.0134 | 0.0104 | 0.82 |
| Cu a | 0.6425 | 0.9080 | 0.4990 | 0.0077 | 0.0078 | 0.0112 | 0.0089 | 0.70 |
| Cu a | 0.7072 | 0.6789 | 0.9740 | 0.0096 | 0.0107 | 0.0121 | 0.0108 | 0.85 |
| Cu a | 0.8893 | 0.9707 | 0.0763 | 0.0091 | 0.0103 | 0.0107 | 0.0101 | 0.79 |
| Cu a | 0.0197 | 0.7548 | 0.1703 | 0.0072 | 0.0085 | 0.0098 | 0.0085 | 0.67 |
| Cu a | 0.4207 | 0.8568 | 0.6654 | 0.0071 | 0.0087 | 0.0117 | 0.0092 | 0.72 |
| Cu a | 0.6828 | 0.6712 | 0.6779 | 0.0067 | 0.0096 | 0.0117 | 0.0093 | 0.74 |
| Cu a | 0.3777 | 0.5937 | 0.4898 | 0.0066 | 0.0089 | 0.0098 | 0.0085 | 0.67 |
| Cu a | 0.8033 | 0.9533 | 0.7562 | 0.0077 | 0.0084 | 0.0216 | 0.0125 | 0.99 |
| Cu a | 0.2704 | 0.3175 | 0.4066 | 0.0078 | 0.0081 | 0.0104 | 0.0088 | 0.69 |
| Cu a | 0.3231 | 0.0810 | 0.7429 | 0.0083 | 0.0090 | 0.0161 | 0.0111 | 0.88 |
| Cu a | 0.9240 | 0.2310 | 0.3093 | 0.0083 | 0.0101 | 0.0136 | 0.0107 | 0.84 |
| Cu a | 0.6400 | 0.4124 | 0.4993 | 0.0075 | 0.0078 | 0.0120 | 0.0091 | 0.72 |
| Cu a | 0.8899 | 0.4706 | 0.0769 | 0.0091 | 0.0101 | 0.0106 | 0.0099 | 0.78 |
| Cu a | 0.0174 | 0.2541 | 0.1678 | 0.0077 | 0.0084 | 0.0097 | 0.0086 | 0.68 |
| Cu a | 0.4176 | 0.3532 | 0.6637 | 0.0072 | 0.0082 | 0.0111 | 0.0089 | 0.70 |
| Cu a | 0.6966 | 0.1747 | 0.6775 | 0.0067 | 0.0102 | 0.0124 | 0.0097 | 0.77 |
| Cu a | 0.3958 | 0.0976 | 0.4877 | 0.0069 | 0.0088 | 0.0099 | 0.0085 | 0.67 |
| Cu a | 0.7741 | 0.4441 | 0.7574 | 0.0077 | 0.0081 | 0.0155 | 0.0105 | 0.83 |
| Ga a | 0.3265 | 0.8309 | 0.2646 | 0.0074 | 0.0102 | 0.0143 | 0.0106 | 0.84 |
| Ga a | 0.3207 | 0.3313 | 0.2640 | 0.0075 | 0.0101 | 0.0144 | 0.0107 | 0.84 |
| Sb a | 0.1213 | 0.7609 | 0.7717 | 0.0064 | 0.0095 | 0.0154 | 0.0104 | 0.82 |
| Sb a | 0.5052 | 0.6257 | 0.3464 | 0.0059 | 0.0082 | 0.0128 | 0.0090 | 0.71 |
| Sb a | 0.8134 | 0.9529 | 0.2191 | 0.0061 | 0.0083 | 0.0089 | 0.0078 | 0.61 |
| Sb a | 0.6316 | 0.6648 | 0.8304 | 0.0076 | 0.0105 | 0.0117 | 0.0100 | 0.79 |
| Sb a | 0.9651 | 0.9903 | 0.4041 | 0.0073 | 0.0097 | 0.0103 | 0.0091 | 0.72 |
| Sb a | 0.4827 | 0.8872 | 0.9948 | 0.0065 | 0.0086 | 0.0094 | 0.0082 | 0.64 |
| Sb a | 0.1145 | 0.2970 | 0.7690 | 0.0061 | 0.0089 | 0.0123 | 0.0091 | 0.72 |
| Sb a | 0.5047 | 0.1274 | 0.3460 | 0.0060 | 0.0085 | 0.0126 | 0.0090 | 0.71 |
| Sb a | 0.8127 | 0.4529 | 0.2183 | 0.0060 | 0.0083 | 0.0087 | 0.0077 | 0.61 |
| Sb a | 0.9605 | 0.4905 | 0.4036 | 0.0075 | 0.0096 | 0.0103 | 0.0091 | 0.72 |
| Sb a | 0.6564 | 0.1622 | 0.8443 | 0.0075 | 0.0121 | 0.0159 | 0.0118 | 0.93 |
| Sb a | 0.4864 | 0.3575 | 0.9962 | 0.0066 | 0.0085 | 0.0095 | 0.0082 | 0.65 |
| La a | 0.0891 | 0.5188 | 0.9152 | 0.0055 | 0.0063 | 0.0106 | 0.0075 | 0.59 |
| La a | 0.4216 | 0.6050 | 0.1358 | 0.0059 | 0.0073 | 0.0102 | 0.0078 | 0.62 |
| La a | 0.0855 | 0.0243 | 0.9114 | 0.0054 | 0.0061 | 0.0093 | 0.0069 | 0.55 |
| La a | 0.4223 | 0.1064 | 0.1373 | 0.0058 | 0.0075 | 0.0097 | 0.0077 | 0.61 |

| T (K) | Mean U of Si | Mean U of Cu | Mean U of Ga | Mean U of Sb | Mean U of La |
| --- | --- | --- | --- | --- | --- |
| 0 | 0.0027 | 0.0022 | 0.0021 | 0.0015 | 0.0013 |
| 100 | 0.0036 | 0.0037 | 0.0040 | 0.0033 | 0.0027 |
| 200 | 0.0055 | 0.0066 | 0.0073 | 0.0062 | 0.0051 |
| 300 | 0.0076 | 0.0096 | 0.0107 | 0.0091 | 0.0075 |
| 400 | 0.0099 | 0.0127 | 0.0141 | 0.0121 | 0.0099 |
| 600 | 0.0146 | 0.0190 | 0.0210 | 0.0180 | 0.0148 |
| 900 | 0.0217 | 0.0284 | 0.0314 | 0.0270 | 0.0222 |

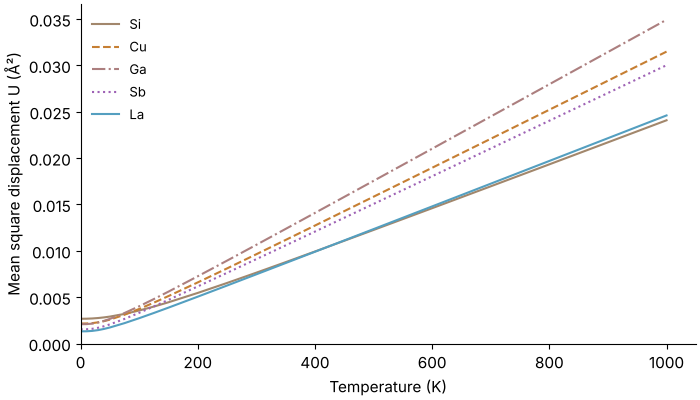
The harmonic mean square displacement along one direction in F1-2, averaged over directions and over each element's atoms. What remains at 0 K is zero-point motion.

#### The strongest X-ray line, worked through

For 1 −4 0, d = 2.0843 Å, so 2θ = 43.38° and sin θ/λ = 0.2399 per Å. Each element's sum is over its atoms in the calculated cell of 48, and holds their phases and thermal factors.

| Element | f (electrons) | Sum, real part | Imaginary part |
| --- | --- | --- | --- |
| Si | 9.01 | 9.684 | 0.075 |
| Cu | 22.07 | 19.227 | 0.026 |
| Ga | 23.53 | 1.873 | −0.011 |
| Sb | 38.66 | 11.154 | −0.136 |
| La | 42.70 | 3.886 | 0.003 |

Adding f times each sum gives |F| = 1152.7 electrons. The line's strength is |F|² times the number of equivalent reflections, 2, times the Lorentz and polarisation factor (1 + cos²2θ)/(sin²θ·cos θ) = 12.0. Neutrons have the same form without the factor 1 + cos²2θ.

#### Lines

From 2θ = 3.1° to 70°, 256 distinct reflections reach 1% of the strongest for X-rays or for neutrons. These are the 150 strongest. Reflections that overlap are listed apart.

| h k l | d (Å) | 2θ (°) | Equivalents | X-ray F (electrons) | X-ray strength (strongest = 100) | Neutron F (fm) | Neutron strength (strongest = 100) |
| --- | --- | --- | --- | --- | --- | --- | --- |
| 0 0 1 | 18.3076 | 4.82 | 2 | 69.3 | 33.8 | 26.4 | 57.1 |
| 0 0 2 | 9.1538 | 9.65 | 2 | 145.1 | 36.8 | 21.9 | 9.8 |
| 0 0 3 | 6.1025 | 14.50 | 2 | 122.4 | 11.5 | 22.1 | 4.5 |
| 1 0 −1 | 5.6320 | 15.72 | 2 | 64.5 | 2.7 | 58.7 | 26.9 |
| 1 0 −2 | 5.0629 | 17.50 | 2 | 176.3 | 16.2 | 30.9 | 6.0 |
| 0 0 4 | 4.5769 | 19.38 | 2 | 91.6 | 3.5 | 20.8 | 2.2 |
| 1 0 3 | 4.0405 | 21.98 | 2 | 126.2 | 5.2 | 9.2 | 0.3 |
| −1 2 1 | 3.8577 | 23.04 | 2 | 39.4 | 0.5 | 31.9 | 3.8 |
| 0 2 −1 | 3.8518 | 23.07 | 2 | 43.8 | 0.6 | 31.1 | 3.6 |
| 1 0 −4 | 3.7297 | 23.84 | 2 | 92.6 | 2.4 | 49.1 | 8.3 |
| 0 0 5 | 3.6615 | 24.29 | 2 | 126.0 | 4.2 | 23.8 | 1.9 |
| 1 −2 2 | 3.5750 | 24.89 | 2 | 229.2 | 13.2 | 30.4 | 2.9 |
| 0 2 2 | 3.5657 | 24.95 | 2 | 233.7 | 13.7 | 30.8 | 3.0 |
| −1 2 3 | 3.3395 | 26.67 | 2 | 97.3 | 2.1 | 32.2 | 2.9 |
| 0 2 −3 | 3.3381 | 26.68 | 2 | 93.4 | 1.9 | 31.5 | 2.8 |
| 1 −2 3 | 3.2641 | 27.30 | 2 | 151.4 | 4.7 | 15.0 | 0.6 |
| 0 2 3 | 3.2559 | 27.37 | 2 | 150.4 | 4.7 | 14.9 | 0.6 |
| −1 2 4 | 3.0171 | 29.58 | 2 | 141.8 | 3.5 | 25.7 | 1.5 |
| 0 2 −4 | 3.0170 | 29.58 | 2 | 132.8 | 3.1 | 23.9 | 1.3 |
| 1 0 5 | 2.9892 | 29.87 | 2 | 220.3 | 8.3 | 28.7 | 1.9 |
| 1 −2 4 | 2.9432 | 30.34 | 2 | 558.9 | 51.5 | 71.7 | 11.2 |
| 0 2 4 | 2.9363 | 30.42 | 2 | 561.9 | 51.8 | 72.0 | 11.3 |
| 2 0 0 | 2.8864 | 30.96 | 2 | 173.8 | 4.8 | 46.1 | 4.5 |
| 2 0 −1 | 2.8858 | 30.96 | 2 | 241.7 | 9.2 | 28.2 | 1.7 |
| 2 −2 0 | 2.8324 | 31.56 | 2 | 289.8 | 12.7 | 49.1 | 4.9 |
| −2 2 1 | 2.8231 | 31.67 | 2 | 253.0 | 9.6 | 37.2 | 2.8 |
| 1 2 0 | 2.8231 | 31.67 | 2 | 282.7 | 12.0 | 47.6 | 4.6 |
| 2 0 1 | 2.8179 | 31.73 | 2 | 581.0 | 50.6 | 129.5 | 33.7 |
| 2 0 −2 | 2.8160 | 31.75 | 2 | 179.8 | 4.8 | 42.4 | 3.6 |
| 1 2 −1 | 2.8146 | 31.77 | 2 | 260.6 | 10.2 | 38.6 | 3.0 |
| 1 0 −6 | 2.7882 | 32.08 | 2 | 698.2 | 71.4 | 115.1 | 26.1 |
| 2 −2 1 | 2.7757 | 32.22 | 2 | 201.6 | 5.9 | 41.6 | 3.4 |
| 1 2 1 | 2.7662 | 32.34 | 2 | 202.3 | 5.9 | 41.8 | 3.4 |
| −2 2 2 | 2.7497 | 32.54 | 2 | 502.5 | 35.8 | 64.9 | 8.1 |
| 1 2 −2 | 2.7426 | 32.62 | 2 | 505.0 | 36.0 | 66.4 | 8.4 |
| 0 2 −5 | 2.7122 | 33.00 | 2 | 315.2 | 13.7 | 64.9 | 7.9 |
| −1 2 5 | 2.7116 | 33.01 | 2 | 315.0 | 13.7 | 64.6 | 7.8 |
| 2 0 2 | 2.6937 | 33.23 | 2 | 374.1 | 19.0 | 57.0 | 6.0 |
| 2 0 −3 | 2.6910 | 33.27 | 2 | 229.6 | 7.1 | 40.0 | 2.9 |
| 1 −2 5 | 2.6445 | 33.87 | 2 | 199.5 | 5.2 | 33.4 | 2.0 |
| 0 2 5 | 2.6389 | 33.94 | 2 | 200.9 | 5.2 | 33.3 | 2.0 |
| −2 2 3 | 2.6260 | 34.12 | 2 | 299.5 | 11.5 | 65.8 | 7.6 |
| 1 2 −3 | 2.6204 | 34.19 | 2 | 298.6 | 11.4 | 66.0 | 7.6 |
| 1 0 6 | 2.6153 | 34.26 | 2 | 351.9 | 15.7 | 68.1 | 8.1 |
| 2 0 3 | 2.5346 | 35.39 | 2 | 195.5 | 4.5 | 28.2 | 1.3 |
| 2 0 −4 | 2.5314 | 35.43 | 2 | 154.0 | 2.8 | 51.5 | 4.3 |
| 2 −2 3 | 2.5158 | 35.66 | 2 | 503.4 | 29.5 | 131.6 | 28.1 |
| 1 2 3 | 2.5077 | 35.78 | 2 | 503.5 | 29.3 | 132.3 | 28.2 |
| −2 2 4 | 2.4713 | 36.32 | 2 | 329.2 | 12.1 | 71.1 | 7.9 |
| 1 2 −4 | 2.4671 | 36.39 | 2 | 329.7 | 12.1 | 71.6 | 8.0 |
| 0 2 −6 | 2.4397 | 36.81 | 2 | 346.4 | 13.0 | 92.5 | 13.1 |
| −1 2 6 | 2.4388 | 36.82 | 2 | 342.0 | 12.7 | 91.9 | 12.9 |
| 1 −2 6 | 2.3802 | 37.77 | 2 | 361.8 | 13.4 | 62.6 | 5.7 |
| 0 2 6 | 2.3757 | 37.84 | 2 | 361.7 | 13.4 | 62.5 | 5.7 |
| 2 0 4 | 2.3604 | 38.09 | 2 | 240.1 | 5.8 | 31.8 | 1.5 |
| 2 0 −5 | 2.3572 | 38.15 | 2 | 189.6 | 3.6 | 43.1 | 2.7 |
| 1 0 7 | 2.3159 | 38.86 | 2 | 346.6 | 11.6 | 83.4 | 9.6 |
| −2 2 5 | 2.3037 | 39.07 | 2 | 425.1 | 17.2 | 91.6 | 11.5 |
| 1 2 −5 | 2.3007 | 39.12 | 2 | 422.2 | 16.9 | 91.0 | 11.3 |
| 0 0 8 | 2.2885 | 39.34 | 2 | 253.8 | 6.0 | 70.9 | 6.8 |
| 0 2 −7 | 2.2031 | 40.93 | 2 | 147.0 | 1.9 | 46.5 | 2.7 |
| −1 2 7 | 2.2021 | 40.95 | 2 | 153.5 | 2.0 | 47.5 | 2.8 |
| 2 0 −6 | 2.1829 | 41.33 | 2 | 274.1 | 6.3 | 91.1 | 10.3 |
| 1 −2 7 | 2.1517 | 41.96 | 2 | 269.8 | 5.9 | 95.3 | 11.0 |
| 0 2 7 | 2.1480 | 42.03 | 2 | 275.2 | 6.1 | 97.6 | 11.5 |
| −2 2 6 | 2.1365 | 42.27 | 2 | 187.8 | 2.8 | 53.9 | 3.5 |
| 1 2 −6 | 2.1344 | 42.31 | 2 | 189.3 | 2.9 | 54.9 | 3.6 |
| 1 −4 0 | 2.0843 | 43.38 | 2 | 1152.7 | 100.0 | 296.4 | 100.0 |
| 1 0 8 | 2.0731 | 43.62 | 2 | 651.1 | 31.5 | 145.8 | 24.0 |
| −3 2 1 | 2.0254 | 44.71 | 2 | 217.8 | 3.3 | 58.4 | 3.7 |
| 2 −2 6 | 2.0201 | 44.83 | 2 | 289.6 | 5.9 | 82.8 | 7.4 |
| 2 2 −1 | 2.0200 | 44.83 | 2 | 219.8 | 3.4 | 57.8 | 3.6 |
| 2 0 −7 | 2.0173 | 44.90 | 2 | 244.8 | 4.2 | 57.7 | 3.6 |
| 1 2 6 | 2.0151 | 44.95 | 2 | 298.7 | 6.2 | 84.3 | 7.6 |
| 3 −2 1 | 1.9960 | 45.40 | 2 | 397.3 | 10.7 | 107.8 | 12.2 |
| 2 2 1 | 1.9903 | 45.54 | 2 | 404.8 | 11.1 | 109.8 | 12.6 |
| −2 2 7 | 1.9776 | 45.85 | 2 | 569.7 | 21.6 | 155.6 | 25.0 |
| 1 2 −7 | 1.9762 | 45.88 | 2 | 567.2 | 21.3 | 154.6 | 24.7 |
| −3 2 3 | 1.9598 | 46.29 | 2 | 359.6 | 8.4 | 106.8 | 11.6 |
| −2 4 1 | 1.9565 | 46.37 | 2 | 57.7 | 0.2 | 58.6 | 3.5 |
| 1 −2 8 | 1.9557 | 46.39 | 2 | 337.2 | 7.4 | 123.5 | 15.4 |
| 2 2 −3 | 1.9554 | 46.40 | 2 | 356.8 | 8.2 | 106.2 | 11.4 |
| 0 4 −1 | 1.9529 | 46.46 | 2 | 57.1 | 0.2 | 57.2 | 3.3 |
| 0 2 8 | 1.9527 | 46.47 | 2 | 337.0 | 7.3 | 123.1 | 15.3 |
| 3 −2 2 | 1.9477 | 46.59 | 2 | 472.3 | 14.3 | 157.6 | 25.0 |
| 2 2 2 | 1.9422 | 46.73 | 2 | 466.5 | 13.8 | 156.6 | 24.5 |
| 3 0 −1 | 1.9293 | 47.06 | 2 | 344.6 | 7.4 | 73.2 | 5.3 |
| 3 0 1 | 1.8985 | 47.87 | 2 | 176.8 | 1.9 | 62.5 | 3.7 |
| 3 0 −3 | 1.8773 | 48.45 | 2 | 227.8 | 3.0 | 39.5 | 1.5 |
| 1 0 9 | 1.8736 | 48.55 | 2 | 327.8 | 6.3 | 95.1 | 8.5 |
| 2 −2 7 | 1.8699 | 48.65 | 2 | 229.6 | 3.1 | 93.5 | 8.2 |
| 1 2 7 | 1.8657 | 48.77 | 2 | 228.1 | 3.0 | 92.4 | 7.9 |
| −2 2 8 | 1.8310 | 49.76 | 2 | 182.3 | 1.8 | 65.9 | 3.9 |
| 1 2 −8 | 1.8301 | 49.78 | 2 | 186.0 | 1.9 | 66.3 | 4.0 |
| 3 0 −4 | 1.8251 | 49.93 | 2 | 327.6 | 5.9 | 81.1 | 5.9 |
| −3 2 5 | 1.8231 | 49.99 | 2 | 279.1 | 4.3 | 73.3 | 4.8 |
| 2 2 −5 | 1.8200 | 50.08 | 2 | 277.8 | 4.2 | 72.5 | 4.7 |
| 1 −2 9 | 1.7878 | 51.05 | 2 | 248.7 | 3.2 | 62.4 | 3.4 |
| 0 2 9 | 1.7853 | 51.12 | 2 | 246.5 | 3.2 | 62.3 | 3.3 |
| 3 0 −5 | 1.7604 | 51.90 | 2 | 374.8 | 7.0 | 79.6 | 5.3 |
| 2 −2 8 | 1.7332 | 52.78 | 2 | 239.8 | 2.8 | 61.1 | 3.0 |
| 1 2 8 | 1.7296 | 52.89 | 2 | 235.1 | 2.7 | 59.7 | 2.9 |
| 2 0 −9 | 1.7269 | 52.98 | 2 | 198.7 | 1.9 | 58.2 | 2.7 |
| 3 0 4 | 1.7268 | 52.99 | 2 | 106.6 | 0.5 | 64.6 | 3.4 |
| 3 −2 5 | 1.7223 | 53.14 | 2 | 432.6 | 8.9 | 89.6 | 6.5 |
| 2 2 5 | 1.7179 | 53.28 | 2 | 440.0 | 9.1 | 91.2 | 6.7 |
| 3 −4 1 | 1.6785 | 54.64 | 2 | 454.5 | 9.2 | 123.7 | 11.8 |
| 0 2 −10 | 1.6763 | 54.71 | 2 | 477.1 | 10.1 | 84.9 | 5.6 |
| −1 2 10 | 1.6753 | 54.75 | 2 | 480.8 | 10.3 | 84.6 | 5.5 |
| 1 4 1 | 1.6730 | 54.83 | 2 | 454.1 | 9.1 | 122.1 | 11.5 |
| −2 4 6 | 1.6698 | 54.94 | 2 | 557.3 | 13.7 | 110.0 | 9.3 |
| 0 4 −6 | 1.6691 | 54.97 | 2 | 549.4 | 13.3 | 108.9 | 9.1 |
| 3 −4 2 | 1.6512 | 55.62 | 2 | 296.2 | 3.8 | 54.2 | 2.2 |
| 1 4 2 | 1.6457 | 55.82 | 2 | 299.2 | 3.8 | 54.4 | 2.2 |
| 2 −4 6 | 1.6320 | 56.33 | 2 | 278.8 | 3.2 | 65.1 | 3.1 |
| 0 4 6 | 1.6279 | 56.48 | 2 | 277.6 | 3.2 | 64.4 | 3.0 |
| 3 0 −7 | 1.6106 | 57.15 | 2 | 291.3 | 3.4 | 54.7 | 2.2 |
| −3 2 8 | 1.5688 | 58.82 | 2 | 264.5 | 2.6 | 61.0 | 2.6 |
| 2 2 −8 | 1.5672 | 58.88 | 2 | 264.6 | 2.6 | 61.4 | 2.6 |
| 2 −4 7 | 1.5511 | 59.55 | 2 | 275.2 | 2.8 | 79.7 | 4.3 |
| 0 4 7 | 1.5474 | 59.71 | 2 | 279.3 | 2.8 | 79.4 | 4.2 |
| 1 −4 8 | 1.5419 | 59.94 | 2 | 194.3 | 1.4 | 65.7 | 2.9 |
| −1 4 8 | 1.5400 | 60.03 | 2 | 206.5 | 1.5 | 68.6 | 3.1 |
| −4 2 1 | 1.5393 | 60.06 | 2 | 447.2 | 7.2 | 98.2 | 6.4 |
| 3 2 −1 | 1.5359 | 60.20 | 2 | 447.8 | 7.2 | 98.4 | 6.4 |
| 4 −2 0 | 1.5354 | 60.22 | 2 | 191.7 | 1.3 | 68.9 | 3.2 |
| 3 2 0 | 1.5320 | 60.37 | 2 | 196.4 | 1.4 | 70.2 | 3.3 |
| 0 0 12 | 1.5256 | 60.65 | 2 | 364.5 | 4.7 | 101.1 | 6.7 |
| −3 4 6 | 1.5087 | 61.41 | 2 | 226.4 | 1.8 | 88.1 | 5.0 |
| 1 4 −6 | 1.5063 | 61.51 | 2 | 221.8 | 1.7 | 87.2 | 4.9 |
| 2 −4 8 | 1.4716 | 63.13 | 2 | 522.3 | 8.8 | 137.2 | 11.6 |
| −2 2 11 | 1.4714 | 63.13 | 2 | 264.3 | 2.3 | 68.6 | 2.9 |
| 1 2 −11 | 1.4713 | 63.14 | 2 | 261.7 | 2.2 | 67.4 | 2.8 |
| 0 4 8 | 1.4682 | 63.29 | 2 | 535.1 | 9.2 | 139.4 | 12.0 |
| −4 4 1 | 1.4181 | 65.80 | 2 | 277.3 | 2.3 | 68.3 | 2.7 |
| 2 4 −1 | 1.4136 | 66.04 | 2 | 287.3 | 2.4 | 70.0 | 2.8 |
| −3 2 10 | 1.4051 | 66.49 | 2 | 284.0 | 2.3 | 89.7 | 4.6 |
| 2 2 −10 | 1.4042 | 66.54 | 2 | 284.6 | 2.3 | 90.3 | 4.7 |
| 2 −4 9 | 1.3950 | 67.04 | 2 | 278.7 | 2.2 | 92.2 | 4.8 |
| 2 0 −12 | 1.3941 | 67.08 | 2 | 395.5 | 4.4 | 91.3 | 4.7 |
| 1 0 −13 | 1.3932 | 67.13 | 2 | 366.9 | 3.8 | 124.7 | 8.8 |
| 0 4 9 | 1.3919 | 67.21 | 2 | 275.6 | 2.1 | 92.0 | 4.8 |
| 4 0 3 | 1.3807 | 67.82 | 2 | 369.4 | 3.8 | 67.1 | 2.5 |
| 4 0 −5 | 1.3796 | 67.88 | 2 | 282.3 | 2.2 | 112.2 | 7.0 |
| −4 4 4 | 1.3749 | 68.15 | 2 | 266.4 | 1.9 | 77.0 | 3.3 |
| 2 4 −4 | 1.3713 | 68.35 | 2 | 261.6 | 1.9 | 76.2 | 3.2 |
| 3 0 9 | 1.3468 | 69.77 | 2 | 601.2 | 9.4 | 171.6 | 15.9 |
| −4 4 5 | 1.3465 | 69.79 | 2 | 311.0 | 2.5 | 75.2 | 3.0 |
| 4 0 −6 | 1.3455 | 69.85 | 2 | 412.7 | 4.4 | 126.1 | 8.5 |
| 2 4 −5 | 1.3433 | 69.98 | 2 | 310.7 | 2.5 | 75.8 | 3.1 |

### Limits

Texture, absorption, anomalous scattering and diffuse scattering are left out.

DFT did not finish relaxing F1-2, so its peaks' angles, and their shifts in the learned potential's cell, are for a cell that isn't at DFT's minimum.

## Local structure and the atoms' vibrations of polymorph F1-2

The phonons here are calculated in the learned interatomic potential that was used for the structure search.

Total scattering and X-ray absorption fine structure see distances between atoms, blurred by vibration. Neighbours tend to move together, so the blur is less than their separate motions would give. For two atoms joined by the unit vector d, the mean square relative displacement is σ² = d·U₁·d + d·U₂·d − 2⟨(d·u₁)(d·u₂)⟩, where U is an atom's own mean square displacement and the last term is summed over all the phonons with their phases.

### Polymorph F1-2

The phonons are the learned potential's, from a supercell of 2400 atoms and a mesh of 12×8×4 wave vectors. Distances are those of its static structure, with no thermal expansion.

#### Near contacts

Each row is a set of contacts that symmetry makes equal, in the first shell of its two elements. Two elements are listed if their shortest distance is within 1.25 times the larger of their nearest-neighbour distances. A shell ends at the widest gap in their distances that begins within 1.35 times the shortest. σ² is in Å². The last column is the share of the two atoms' separate motion at 300 K that their moving together removes.

| Pair | Length (Å) | In the primitive cell | σ² at 20 K | σ² at 100 K | σ² at 200 K | σ² at 300 K | σ² at 450 K | σ² at 600 K | Correlation |
| --- | --- | --- | --- | --- | --- | --- | --- | --- | --- |
| Si–Si | 2.394 | 1 | 0.0031 | 0.0032 | 0.0036 | 0.0044 | 0.0059 | 0.0075 | 73% |
| Si–Si | 2.411 | 1 | 0.0032 | 0.0033 | 0.0038 | 0.0046 | 0.0062 | 0.0079 | 68% |
| Si–Si | 2.412 | 1 | 0.0031 | 0.0032 | 0.0036 | 0.0045 | 0.0059 | 0.0076 | 70% |
| Si–Si | 2.414 | 1 | 0.0032 | 0.0033 | 0.0038 | 0.0047 | 0.0063 | 0.0080 | 69% |
| Si–Si | 2.506 | 1 | 0.0039 | 0.0043 | 0.0055 | 0.0072 | 0.0101 | 0.0131 | 48% |
| Si–Si | 2.514 | 1 | 0.0040 | 0.0044 | 0.0057 | 0.0074 | 0.0104 | 0.0135 | 46% |
| Si–Si | 2.517 | 1 | 0.0040 | 0.0044 | 0.0058 | 0.0076 | 0.0106 | 0.0138 | 45% |
| Si–Si | 2.519 | 1 | 0.0041 | 0.0045 | 0.0059 | 0.0078 | 0.0109 | 0.0141 | 45% |
| Si–Si | 2.535 | 1 | 0.0042 | 0.0047 | 0.0062 | 0.0083 | 0.0116 | 0.0151 | 42% |
| Si–Si | 2.550 | 1 | 0.0043 | 0.0049 | 0.0066 | 0.0088 | 0.0125 | 0.0163 | 40% |
| Si–Si | 2.561 | 1 | 0.0044 | 0.0049 | 0.0067 | 0.0090 | 0.0127 | 0.0165 | 41% |
| Si–Si | 2.573 | 1 | 0.0045 | 0.0051 | 0.0070 | 0.0094 | 0.0133 | 0.0173 | 40% |
| Si–Cu | 2.305 | 1 | 0.0027 | 0.0028 | 0.0035 | 0.0045 | 0.0062 | 0.0081 | 68% |
| Si–Cu | 2.330 | 1 | 0.0029 | 0.0031 | 0.0039 | 0.0050 | 0.0070 | 0.0091 | 67% |
| Si–Cu | 2.368 | 1 | 0.0031 | 0.0035 | 0.0046 | 0.0061 | 0.0087 | 0.0113 | 69% |
| Si–Cu | 2.381 | 1 | 0.0032 | 0.0035 | 0.0046 | 0.0062 | 0.0087 | 0.0114 | 57% |
| Si–Cu | 2.388 | 1 | 0.0032 | 0.0035 | 0.0047 | 0.0063 | 0.0090 | 0.0117 | 57% |
| Si–Cu | 2.389 | 1 | 0.0032 | 0.0035 | 0.0048 | 0.0064 | 0.0090 | 0.0118 | 56% |
| Si–Cu | 2.390 | 1 | 0.0033 | 0.0036 | 0.0049 | 0.0066 | 0.0094 | 0.0122 | 62% |
| Si–Cu | 2.392 | 1 | 0.0033 | 0.0036 | 0.0049 | 0.0066 | 0.0094 | 0.0123 | 61% |
| Si–Cu | 2.392 | 1 | 0.0032 | 0.0036 | 0.0048 | 0.0064 | 0.0090 | 0.0118 | 56% |
| Si–Cu | 2.399 | 1 | 0.0033 | 0.0037 | 0.0051 | 0.0069 | 0.0098 | 0.0128 | 59% |
| Si–Cu | 2.403 | 1 | 0.0033 | 0.0037 | 0.0050 | 0.0067 | 0.0096 | 0.0125 | 62% |
| Si–Cu | 2.403 | 1 | 0.0033 | 0.0037 | 0.0050 | 0.0067 | 0.0095 | 0.0124 | 54% |
| Si–Cu | 2.405 | 1 | 0.0033 | 0.0037 | 0.0051 | 0.0068 | 0.0097 | 0.0127 | 61% |
| Si–Cu | 2.406 | 1 | 0.0033 | 0.0037 | 0.0050 | 0.0067 | 0.0095 | 0.0125 | 54% |
| Si–Cu | 2.420 | 1 | 0.0034 | 0.0038 | 0.0053 | 0.0072 | 0.0102 | 0.0134 | 50% |
| Si–Cu | 2.432 | 1 | 0.0034 | 0.0039 | 0.0055 | 0.0074 | 0.0105 | 0.0138 | 47% |
| Si–Cu | 2.434 | 1 | 0.0035 | 0.0039 | 0.0055 | 0.0075 | 0.0107 | 0.0140 | 51% |
| Si–Cu | 2.443 | 1 | 0.0035 | 0.0039 | 0.0055 | 0.0075 | 0.0107 | 0.0139 | 47% |
| Si–Cu | 2.444 | 1 | 0.0035 | 0.0041 | 0.0058 | 0.0079 | 0.0114 | 0.0149 | 50% |
| Si–Cu | 2.447 | 1 | 0.0035 | 0.0040 | 0.0055 | 0.0075 | 0.0107 | 0.0141 | 47% |
| Si–Cu | 2.451 | 1 | 0.0036 | 0.0042 | 0.0059 | 0.0081 | 0.0116 | 0.0153 | 49% |
| Si–Cu | 2.455 | 1 | 0.0036 | 0.0042 | 0.0059 | 0.0081 | 0.0115 | 0.0151 | 46% |
| Si–Cu | 2.459 | 1 | 0.0036 | 0.0042 | 0.0059 | 0.0081 | 0.0116 | 0.0151 | 45% |
| Si–Cu | 2.469 | 1 | 0.0037 | 0.0043 | 0.0062 | 0.0084 | 0.0121 | 0.0159 | 46% |
| Si–Cu | 2.471 | 1 | 0.0037 | 0.0043 | 0.0062 | 0.0085 | 0.0122 | 0.0160 | 46% |
| Si–Cu | 2.485 | 1 | 0.0038 | 0.0045 | 0.0066 | 0.0091 | 0.0131 | 0.0172 | 49% |
| Si–Cu | 2.486 | 1 | 0.0037 | 0.0044 | 0.0063 | 0.0086 | 0.0124 | 0.0162 | 42% |
| Si–Cu | 2.487 | 1 | 0.0037 | 0.0043 | 0.0062 | 0.0086 | 0.0123 | 0.0161 | 42% |
| Si–Cu | 2.488 | 1 | 0.0038 | 0.0047 | 0.0069 | 0.0095 | 0.0137 | 0.0180 | 43% |
| Si–Cu | 2.518 | 1 | 0.0040 | 0.0049 | 0.0072 | 0.0100 | 0.0145 | 0.0191 | 44% |
| Si–Cu | 2.522 | 1 | 0.0042 | 0.0050 | 0.0075 | 0.0104 | 0.0151 | 0.0199 | 46% |
| Si–Cu | 2.524 | 1 | 0.0040 | 0.0050 | 0.0075 | 0.0105 | 0.0152 | 0.0200 | 41% |
| Si–Cu | 2.535 | 1 | 0.0043 | 0.0052 | 0.0079 | 0.0110 | 0.0160 | 0.0211 | 42% |
| Si–Cu | 2.541 | 1 | 0.0043 | 0.0054 | 0.0082 | 0.0115 | 0.0167 | 0.0220 | 41% |
| Si–Cu | 2.548 | 1 | 0.0040 | 0.0049 | 0.0075 | 0.0105 | 0.0151 | 0.0199 | 34% |
| Si–Cu | 2.568 | 1 | 0.0042 | 0.0053 | 0.0082 | 0.0115 | 0.0167 | 0.0220 | 28% |
| Si–Cu | 2.570 | 1 | 0.0045 | 0.0055 | 0.0085 | 0.0119 | 0.0172 | 0.0227 | 37% |
| Si–Cu | 2.584 | 1 | 0.0043 | 0.0055 | 0.0085 | 0.0120 | 0.0174 | 0.0230 | 26% |
| Si–Cu | 2.588 | 1 | 0.0048 | 0.0060 | 0.0093 | 0.0132 | 0.0192 | 0.0254 | 35% |
| Si–Cu | 2.588 | 1 | 0.0041 | 0.0052 | 0.0080 | 0.0112 | 0.0163 | 0.0215 | 29% |
| Si–Cu | 2.594 | 1 | 0.0042 | 0.0054 | 0.0084 | 0.0118 | 0.0171 | 0.0226 | 26% |
| Si–Cu | 2.597 | 1 | 0.0042 | 0.0054 | 0.0084 | 0.0118 | 0.0172 | 0.0226 | 25% |
| Si–Cu | 2.606 | 1 | 0.0046 | 0.0061 | 0.0098 | 0.0138 | 0.0202 | 0.0267 | 24% |
| Si–Cu | 2.782 | 1 | 0.0053 | 0.0081 | 0.0136 | 0.0196 | 0.0288 | 0.0382 | 3% |
| Si–Sb | 2.670 | 1 | 0.0029 | 0.0033 | 0.0047 | 0.0063 | 0.0090 | 0.0118 | 62% |
| Si–Sb | 2.717 | 1 | 0.0033 | 0.0039 | 0.0057 | 0.0079 | 0.0113 | 0.0149 | 57% |
| La–Si | 3.111 | 1 | 0.0031 | 0.0039 | 0.0057 | 0.0079 | 0.0115 | 0.0151 | 43% |
| La–Si | 3.144 | 1 | 0.0032 | 0.0040 | 0.0061 | 0.0085 | 0.0123 | 0.0161 | 38% |
| La–Si | 3.149 | 1 | 0.0031 | 0.0039 | 0.0058 | 0.0081 | 0.0117 | 0.0154 | 38% |
| La–Si | 3.213 | 1 | 0.0033 | 0.0042 | 0.0064 | 0.0090 | 0.0130 | 0.0171 | 32% |
| La–Si | 3.215 | 1 | 0.0034 | 0.0045 | 0.0070 | 0.0099 | 0.0144 | 0.0189 | 33% |
| La–Si | 3.264 | 1 | 0.0035 | 0.0047 | 0.0074 | 0.0105 | 0.0153 | 0.0201 | 30% |
| La–Si | 3.308 | 1 | 0.0040 | 0.0053 | 0.0085 | 0.0121 | 0.0176 | 0.0233 | 27% |
| La–Si | 3.344 | 1 | 0.0041 | 0.0055 | 0.0088 | 0.0126 | 0.0184 | 0.0243 | 25% |
| La–Si | 4.173 | 1 | 0.0041 | 0.0069 | 0.0117 | 0.0169 | 0.0249 | 0.0330 | 5% |
| La–Si | 4.183 | 1 | 0.0044 | 0.0071 | 0.0121 | 0.0175 | 0.0257 | 0.0341 | 7% |
| Cu–Cu | 2.545 | 1 | 0.0030 | 0.0036 | 0.0056 | 0.0079 | 0.0115 | 0.0152 | 48% |
| Cu–Cu | 2.545 | 1 | 0.0030 | 0.0036 | 0.0056 | 0.0080 | 0.0116 | 0.0153 | 48% |
| Cu–Cu | 2.549 | 1 | 0.0030 | 0.0037 | 0.0057 | 0.0080 | 0.0117 | 0.0154 | 48% |
| Cu–Cu | 2.553 | 1 | 0.0030 | 0.0037 | 0.0058 | 0.0082 | 0.0119 | 0.0157 | 47% |
| Cu–Cu | 2.556 | 1 | 0.0033 | 0.0043 | 0.0070 | 0.0100 | 0.0146 | 0.0193 | 58% |
| Cu–Cu | 2.557 | 1 | 0.0031 | 0.0039 | 0.0062 | 0.0087 | 0.0127 | 0.0168 | 47% |
| Cu–Cu | 2.558 | 1 | 0.0031 | 0.0040 | 0.0063 | 0.0089 | 0.0131 | 0.0173 | 49% |
| Cu–Cu | 2.571 | 1 | 0.0032 | 0.0040 | 0.0063 | 0.0090 | 0.0132 | 0.0174 | 45% |
| Cu–Cu | 2.574 | 1 | 0.0032 | 0.0041 | 0.0066 | 0.0093 | 0.0136 | 0.0180 | 46% |
| Cu–Cu | 2.577 | 1 | 0.0031 | 0.0040 | 0.0064 | 0.0091 | 0.0132 | 0.0175 | 42% |
| Cu–Cu | 2.577 | 1 | 0.0032 | 0.0042 | 0.0066 | 0.0094 | 0.0138 | 0.0183 | 46% |
| Cu–Cu | 2.577 | 1 | 0.0033 | 0.0043 | 0.0068 | 0.0098 | 0.0143 | 0.0189 | 49% |
| Cu–Cu | 2.583 | 1 | 0.0032 | 0.0041 | 0.0064 | 0.0091 | 0.0134 | 0.0176 | 43% |
| Cu–Cu | 2.585 | 1 | 0.0032 | 0.0043 | 0.0069 | 0.0098 | 0.0144 | 0.0190 | 39% |
| Cu–Cu | 2.601 | 1 | 0.0033 | 0.0045 | 0.0074 | 0.0106 | 0.0155 | 0.0205 | 37% |
| Cu–Cu | 2.602 | 1 | 0.0033 | 0.0043 | 0.0068 | 0.0097 | 0.0143 | 0.0189 | 40% |
| Cu–Cu | 2.604 | 1 | 0.0032 | 0.0041 | 0.0066 | 0.0094 | 0.0138 | 0.0182 | 39% |
| Cu–Cu | 2.607 | 1 | 0.0032 | 0.0042 | 0.0067 | 0.0095 | 0.0139 | 0.0184 | 39% |
| Cu–Cu | 2.611 | 1 | 0.0033 | 0.0044 | 0.0072 | 0.0103 | 0.0150 | 0.0199 | 38% |
| Cu–Cu | 2.615 | 1 | 0.0033 | 0.0044 | 0.0072 | 0.0102 | 0.0150 | 0.0199 | 38% |
| Cu–Cu | 2.622 | 1 | 0.0033 | 0.0043 | 0.0069 | 0.0099 | 0.0145 | 0.0192 | 36% |
| Cu–Cu | 2.622 | 1 | 0.0033 | 0.0043 | 0.0069 | 0.0099 | 0.0145 | 0.0192 | 37% |
| Cu–Cu | 2.624 | 1 | 0.0034 | 0.0044 | 0.0070 | 0.0100 | 0.0147 | 0.0195 | 38% |
| Cu–Cu | 2.633 | 1 | 0.0034 | 0.0045 | 0.0073 | 0.0104 | 0.0152 | 0.0201 | 38% |
| Cu–Cu | 2.646 | 1 | 0.0039 | 0.0055 | 0.0093 | 0.0134 | 0.0197 | 0.0261 | 43% |
| Cu–Cu | 2.654 | 1 | 0.0035 | 0.0049 | 0.0081 | 0.0116 | 0.0170 | 0.0226 | 29% |
| Cu–Cu | 2.694 | 1 | 0.0037 | 0.0054 | 0.0091 | 0.0132 | 0.0194 | 0.0257 | 25% |
| Cu–Cu | 2.708 | 1 | 0.0039 | 0.0058 | 0.0099 | 0.0143 | 0.0211 | 0.0279 | 22% |
| Cu–Cu | 2.736 | 1 | 0.0040 | 0.0062 | 0.0107 | 0.0155 | 0.0229 | 0.0304 | 18% |
| Cu–Cu | 2.736 | 1 | 0.0039 | 0.0058 | 0.0100 | 0.0144 | 0.0213 | 0.0282 | 17% |
| Cu–Cu | 2.745 | 1 | 0.0039 | 0.0060 | 0.0104 | 0.0151 | 0.0222 | 0.0295 | 15% |
| Cu–Cu | 2.875 | 1 | 0.0046 | 0.0079 | 0.0141 | 0.0207 | 0.0307 | 0.0407 | 3% |
| Cu–Cu | 2.910 | 1 | 0.0046 | 0.0081 | 0.0144 | 0.0211 | 0.0313 | 0.0416 | −1% |
| Cu–Cu | 3.092 | 1 | 0.0065 | 0.0145 | 0.0273 | 0.0404 | 0.0603 | 0.0802 | −10% |
| Cu–Cu | 3.264 | 1 | 0.0053 | 0.0105 | 0.0193 | 0.0284 | 0.0422 | 0.0561 | −6% |
| Cu–Cu | 3.374 | 1 | 0.0058 | 0.0121 | 0.0224 | 0.0331 | 0.0493 | 0.0656 | −6% |
| Cu–Cu | 3.396 | 1 | 0.0049 | 0.0082 | 0.0146 | 0.0214 | 0.0317 | 0.0421 | 5% |
| Cu–Cu | 3.411 | 1 | 0.0047 | 0.0079 | 0.0140 | 0.0205 | 0.0304 | 0.0404 | 6% |
| Ga–Cu | 2.393 | 1 | 0.0024 | 0.0027 | 0.0038 | 0.0053 | 0.0076 | 0.0100 | 68% |
| Ga–Cu | 2.398 | 1 | 0.0024 | 0.0027 | 0.0039 | 0.0054 | 0.0077 | 0.0101 | 68% |
| Ga–Cu | 2.526 | 1 | 0.0029 | 0.0037 | 0.0058 | 0.0082 | 0.0119 | 0.0158 | 56% |
| Ga–Cu | 2.532 | 1 | 0.0030 | 0.0037 | 0.0059 | 0.0083 | 0.0122 | 0.0161 | 55% |
| Ga–Cu | 2.638 | 1 | 0.0034 | 0.0046 | 0.0077 | 0.0110 | 0.0162 | 0.0214 | 35% |
| Ga–Cu | 2.639 | 1 | 0.0034 | 0.0047 | 0.0077 | 0.0111 | 0.0163 | 0.0216 | 34% |
| Cu–Sb | 2.551 | 1 | 0.0021 | 0.0024 | 0.0036 | 0.0051 | 0.0073 | 0.0096 | 65% |
| Cu–Sb | 2.557 | 1 | 0.0021 | 0.0025 | 0.0037 | 0.0052 | 0.0075 | 0.0099 | 64% |
| Cu–Sb | 2.559 | 1 | 0.0022 | 0.0026 | 0.0039 | 0.0054 | 0.0078 | 0.0103 | 65% |
| Cu–Sb | 2.559 | 1 | 0.0022 | 0.0027 | 0.0042 | 0.0058 | 0.0085 | 0.0112 | 75% |
| Cu–Sb | 2.563 | 1 | 0.0022 | 0.0026 | 0.0039 | 0.0055 | 0.0080 | 0.0105 | 64% |
| Cu–Sb | 2.577 | 1 | 0.0022 | 0.0027 | 0.0041 | 0.0058 | 0.0084 | 0.0111 | 63% |
| Cu–Sb | 2.577 | 1 | 0.0022 | 0.0027 | 0.0041 | 0.0058 | 0.0084 | 0.0111 | 63% |
| Cu–Sb | 2.587 | 1 | 0.0023 | 0.0028 | 0.0043 | 0.0061 | 0.0088 | 0.0117 | 64% |
| Cu–Sb | 2.590 | 1 | 0.0023 | 0.0028 | 0.0044 | 0.0062 | 0.0091 | 0.0119 | 63% |
| Cu–Sb | 2.591 | 1 | 0.0023 | 0.0028 | 0.0044 | 0.0062 | 0.0090 | 0.0119 | 62% |
| Cu–Sb | 2.592 | 1 | 0.0023 | 0.0029 | 0.0045 | 0.0064 | 0.0094 | 0.0124 | 64% |
| Cu–Sb | 2.610 | 1 | 0.0025 | 0.0031 | 0.0049 | 0.0070 | 0.0103 | 0.0135 | 67% |
| Cu–Sb | 2.617 | 1 | 0.0025 | 0.0031 | 0.0049 | 0.0070 | 0.0102 | 0.0135 | 62% |
| Cu–Sb | 2.618 | 1 | 0.0025 | 0.0032 | 0.0050 | 0.0072 | 0.0105 | 0.0139 | 62% |
| Cu–Sb | 2.635 | 1 | 0.0025 | 0.0032 | 0.0051 | 0.0073 | 0.0107 | 0.0141 | 58% |
| Cu–Sb | 2.646 | 1 | 0.0026 | 0.0034 | 0.0054 | 0.0078 | 0.0114 | 0.0150 | 56% |
| Cu–Sb | 2.656 | 1 | 0.0026 | 0.0033 | 0.0054 | 0.0076 | 0.0112 | 0.0148 | 60% |
| Cu–Sb | 2.663 | 1 | 0.0026 | 0.0035 | 0.0057 | 0.0082 | 0.0121 | 0.0160 | 59% |
| Cu–Sb | 2.664 | 1 | 0.0026 | 0.0035 | 0.0056 | 0.0080 | 0.0118 | 0.0156 | 55% |
| Cu–Sb | 2.666 | 1 | 0.0026 | 0.0034 | 0.0055 | 0.0079 | 0.0116 | 0.0153 | 59% |
| Cu–Sb | 2.673 | 1 | 0.0027 | 0.0036 | 0.0059 | 0.0085 | 0.0125 | 0.0166 | 50% |
| Cu–Sb | 2.677 | 1 | 0.0028 | 0.0037 | 0.0061 | 0.0087 | 0.0128 | 0.0169 | 50% |
| Cu–Sb | 2.696 | 1 | 0.0029 | 0.0041 | 0.0069 | 0.0099 | 0.0146 | 0.0193 | 47% |
| Cu–Sb | 2.698 | 1 | 0.0029 | 0.0041 | 0.0069 | 0.0100 | 0.0148 | 0.0196 | 48% |
| Cu–Sb | 2.700 | 1 | 0.0029 | 0.0041 | 0.0070 | 0.0101 | 0.0149 | 0.0197 | 47% |
| Cu–Sb | 2.702 | 1 | 0.0030 | 0.0041 | 0.0070 | 0.0101 | 0.0148 | 0.0196 | 55% |
| Cu–Sb | 2.702 | 1 | 0.0029 | 0.0042 | 0.0071 | 0.0102 | 0.0151 | 0.0200 | 48% |
| Cu–Sb | 2.703 | 1 | 0.0029 | 0.0041 | 0.0069 | 0.0099 | 0.0147 | 0.0194 | 54% |
| Cu–Sb | 2.704 | 1 | 0.0030 | 0.0042 | 0.0070 | 0.0101 | 0.0148 | 0.0197 | 54% |
| Cu–Sb | 2.705 | 1 | 0.0029 | 0.0041 | 0.0069 | 0.0100 | 0.0147 | 0.0195 | 53% |
| Cu–Sb | 2.719 | 1 | 0.0028 | 0.0039 | 0.0065 | 0.0094 | 0.0139 | 0.0184 | 42% |
| Cu–Sb | 2.720 | 1 | 0.0029 | 0.0041 | 0.0068 | 0.0098 | 0.0145 | 0.0192 | 44% |
| Cu–Sb | 2.724 | 1 | 0.0029 | 0.0040 | 0.0067 | 0.0096 | 0.0141 | 0.0187 | 50% |
| Cu–Sb | 2.725 | 1 | 0.0028 | 0.0040 | 0.0067 | 0.0096 | 0.0142 | 0.0188 | 41% |
| Cu–Sb | 2.726 | 1 | 0.0029 | 0.0041 | 0.0070 | 0.0100 | 0.0148 | 0.0196 | 43% |
| Cu–Sb | 2.730 | 1 | 0.0029 | 0.0042 | 0.0071 | 0.0103 | 0.0152 | 0.0201 | 42% |
| Cu–Sb | 2.730 | 1 | 0.0029 | 0.0042 | 0.0071 | 0.0103 | 0.0151 | 0.0200 | 42% |
| Cu–Sb | 2.730 | 1 | 0.0029 | 0.0041 | 0.0069 | 0.0099 | 0.0146 | 0.0194 | 40% |
| Cu–Sb | 2.731 | 1 | 0.0029 | 0.0042 | 0.0070 | 0.0101 | 0.0149 | 0.0198 | 41% |
| Cu–Sb | 2.734 | 1 | 0.0029 | 0.0041 | 0.0070 | 0.0100 | 0.0148 | 0.0196 | 40% |
| Cu–Sb | 2.735 | 1 | 0.0030 | 0.0045 | 0.0076 | 0.0110 | 0.0162 | 0.0215 | 50% |
| Cu–Sb | 2.747 | 1 | 0.0030 | 0.0043 | 0.0072 | 0.0104 | 0.0153 | 0.0203 | 46% |
| Cu–Sb | 2.754 | 1 | 0.0031 | 0.0047 | 0.0082 | 0.0119 | 0.0175 | 0.0232 | 43% |
| Cu–Sb | 2.764 | 1 | 0.0030 | 0.0043 | 0.0074 | 0.0106 | 0.0157 | 0.0208 | 40% |
| Cu–Sb | 2.769 | 1 | 0.0031 | 0.0044 | 0.0075 | 0.0108 | 0.0160 | 0.0212 | 40% |
| Cu–Sb | 2.793 | 1 | 0.0035 | 0.0054 | 0.0095 | 0.0138 | 0.0205 | 0.0272 | 42% |
| Cu–Sb | 2.795 | 1 | 0.0036 | 0.0059 | 0.0104 | 0.0152 | 0.0225 | 0.0299 | 46% |
| Cu–Sb | 2.802 | 1 | 0.0032 | 0.0047 | 0.0081 | 0.0118 | 0.0174 | 0.0231 | 35% |
| Cu–Sb | 2.802 | 1 | 0.0034 | 0.0055 | 0.0097 | 0.0141 | 0.0209 | 0.0277 | 37% |
| Cu–Sb | 2.889 | 1 | 0.0041 | 0.0075 | 0.0136 | 0.0200 | 0.0297 | 0.0395 | 21% |
| Cu–Sb | 2.899 | 1 | 0.0043 | 0.0083 | 0.0153 | 0.0226 | 0.0336 | 0.0447 | 23% |
| La–Cu | 3.113 | 1 | 0.0027 | 0.0038 | 0.0064 | 0.0092 | 0.0135 | 0.0179 | 37% |
| La–Cu | 3.195 | 1 | 0.0031 | 0.0046 | 0.0080 | 0.0116 | 0.0171 | 0.0227 | 34% |
| La–Cu | 3.204 | 1 | 0.0031 | 0.0047 | 0.0082 | 0.0119 | 0.0176 | 0.0234 | 34% |
| La–Cu | 3.210 | 1 | 0.0030 | 0.0046 | 0.0080 | 0.0116 | 0.0171 | 0.0226 | 30% |
| La–Cu | 3.217 | 1 | 0.0030 | 0.0046 | 0.0079 | 0.0115 | 0.0170 | 0.0225 | 30% |
| La–Cu | 3.234 | 1 | 0.0031 | 0.0047 | 0.0082 | 0.0119 | 0.0175 | 0.0232 | 29% |
| La–Cu | 3.241 | 1 | 0.0029 | 0.0043 | 0.0073 | 0.0105 | 0.0155 | 0.0206 | 30% |
| La–Cu | 3.244 | 1 | 0.0030 | 0.0047 | 0.0081 | 0.0118 | 0.0174 | 0.0231 | 29% |
| La–Cu | 3.268 | 1 | 0.0031 | 0.0047 | 0.0081 | 0.0118 | 0.0175 | 0.0232 | 33% |
| La–Cu | 3.274 | 1 | 0.0032 | 0.0051 | 0.0089 | 0.0129 | 0.0191 | 0.0254 | 28% |
| La–Cu | 3.282 | 1 | 0.0032 | 0.0048 | 0.0084 | 0.0122 | 0.0180 | 0.0239 | 30% |
| La–Cu | 3.298 | 1 | 0.0033 | 0.0053 | 0.0093 | 0.0136 | 0.0202 | 0.0268 | 28% |
| La–Cu | 3.393 | 1 | 0.0032 | 0.0052 | 0.0092 | 0.0134 | 0.0199 | 0.0264 | 22% |
| La–Cu | 3.422 | 1 | 0.0033 | 0.0053 | 0.0093 | 0.0136 | 0.0201 | 0.0267 | 23% |
| La–Cu | 3.424 | 1 | 0.0037 | 0.0065 | 0.0117 | 0.0172 | 0.0256 | 0.0340 | 21% |
| La–Cu | 3.429 | 1 | 0.0033 | 0.0053 | 0.0093 | 0.0136 | 0.0201 | 0.0267 | 22% |
| La–Cu | 3.583 | 1 | 0.0035 | 0.0059 | 0.0104 | 0.0153 | 0.0227 | 0.0301 | 14% |
| La–Cu | 3.588 | 1 | 0.0035 | 0.0059 | 0.0106 | 0.0155 | 0.0230 | 0.0305 | 14% |
| La–Cu | 3.610 | 1 | 0.0038 | 0.0068 | 0.0124 | 0.0182 | 0.0270 | 0.0358 | 12% |
| La–Cu | 3.620 | 1 | 0.0036 | 0.0061 | 0.0109 | 0.0160 | 0.0237 | 0.0315 | 12% |
| La–Cu | 3.648 | 1 | 0.0036 | 0.0062 | 0.0110 | 0.0161 | 0.0239 | 0.0318 | 11% |
| La–Cu | 4.092 | 1 | 0.0035 | 0.0061 | 0.0108 | 0.0159 | 0.0236 | 0.0313 | 7% |
| La–Cu | 4.163 | 1 | 0.0036 | 0.0063 | 0.0112 | 0.0165 | 0.0245 | 0.0325 | 4% |
| Ga–Sb | 2.722 | 1 | 0.0023 | 0.0029 | 0.0047 | 0.0067 | 0.0097 | 0.0129 | 68% |
| Ga–Sb | 2.729 | 1 | 0.0023 | 0.0030 | 0.0048 | 0.0068 | 0.0100 | 0.0132 | 68% |
| Ga–Sb | 2.734 | 1 | 0.0024 | 0.0031 | 0.0050 | 0.0071 | 0.0104 | 0.0137 | 68% |
| Ga–Sb | 2.741 | 1 | 0.0024 | 0.0031 | 0.0051 | 0.0072 | 0.0106 | 0.0140 | 67% |
| Ga–Sb | 3.002 | 1 | 0.0032 | 0.0052 | 0.0092 | 0.0134 | 0.0198 | 0.0263 | 27% |
| Ga–Sb | 3.011 | 1 | 0.0032 | 0.0053 | 0.0093 | 0.0136 | 0.0201 | 0.0267 | 26% |
| La–Ga | 3.205 | 1 | 0.0027 | 0.0041 | 0.0069 | 0.0100 | 0.0148 | 0.0196 | 46% |
| La–Ga | 3.210 | 1 | 0.0027 | 0.0041 | 0.0070 | 0.0102 | 0.0150 | 0.0199 | 46% |
| La–Ga | 3.224 | 1 | 0.0028 | 0.0042 | 0.0072 | 0.0105 | 0.0155 | 0.0205 | 47% |
| La–Ga | 3.228 | 1 | 0.0028 | 0.0042 | 0.0073 | 0.0106 | 0.0157 | 0.0208 | 46% |
| Sb–Sb | 3.110 | 1 | 0.0023 | 0.0034 | 0.0059 | 0.0085 | 0.0126 | 0.0167 | 54% |
| Sb–Sb | 3.135 | 1 | 0.0024 | 0.0039 | 0.0068 | 0.0099 | 0.0147 | 0.0195 | 45% |
| La–Sb | 3.254 | 1 | 0.0021 | 0.0032 | 0.0056 | 0.0081 | 0.0120 | 0.0159 | 49% |
| La–Sb | 3.262 | 1 | 0.0020 | 0.0029 | 0.0050 | 0.0072 | 0.0106 | 0.0141 | 47% |
| La–Sb | 3.271 | 1 | 0.0020 | 0.0030 | 0.0051 | 0.0075 | 0.0110 | 0.0146 | 44% |
| La–Sb | 3.274 | 1 | 0.0020 | 0.0030 | 0.0051 | 0.0074 | 0.0110 | 0.0146 | 45% |
| La–Sb | 3.291 | 1 | 0.0022 | 0.0034 | 0.0059 | 0.0086 | 0.0128 | 0.0169 | 48% |
| La–Sb | 3.297 | 1 | 0.0022 | 0.0034 | 0.0059 | 0.0087 | 0.0128 | 0.0170 | 48% |
| La–Sb | 3.309 | 1 | 0.0022 | 0.0033 | 0.0058 | 0.0084 | 0.0125 | 0.0165 | 40% |
| La–Sb | 3.323 | 1 | 0.0022 | 0.0034 | 0.0060 | 0.0088 | 0.0130 | 0.0172 | 40% |
| La–Sb | 3.338 | 1 | 0.0022 | 0.0035 | 0.0061 | 0.0089 | 0.0132 | 0.0176 | 38% |
| La–Sb | 3.345 | 1 | 0.0022 | 0.0036 | 0.0063 | 0.0091 | 0.0136 | 0.0180 | 38% |
| La–Sb | 3.352 | 1 | 0.0023 | 0.0037 | 0.0065 | 0.0095 | 0.0141 | 0.0187 | 44% |
| La–Sb | 3.385 | 1 | 0.0024 | 0.0040 | 0.0072 | 0.0105 | 0.0156 | 0.0207 | 39% |
| La–Sb | 3.389 | 1 | 0.0024 | 0.0039 | 0.0069 | 0.0101 | 0.0150 | 0.0200 | 37% |
| La–Sb | 3.391 | 1 | 0.0024 | 0.0041 | 0.0073 | 0.0107 | 0.0159 | 0.0212 | 41% |
| La–Sb | 3.393 | 1 | 0.0024 | 0.0040 | 0.0071 | 0.0104 | 0.0154 | 0.0205 | 34% |
| La–Sb | 3.393 | 1 | 0.0024 | 0.0038 | 0.0068 | 0.0099 | 0.0147 | 0.0195 | 38% |
| La–Sb | 3.406 | 1 | 0.0024 | 0.0039 | 0.0070 | 0.0103 | 0.0152 | 0.0202 | 30% |
| La–Sb | 3.418 | 1 | 0.0025 | 0.0042 | 0.0075 | 0.0111 | 0.0164 | 0.0218 | 36% |
| La–Sb | 3.504 | 1 | 0.0028 | 0.0051 | 0.0093 | 0.0137 | 0.0203 | 0.0270 | 27% |
| La–Sb | 3.550 | 1 | 0.0027 | 0.0050 | 0.0092 | 0.0135 | 0.0200 | 0.0266 | 27% |
| La–Sb | 3.555 | 1 | 0.0027 | 0.0049 | 0.0089 | 0.0131 | 0.0194 | 0.0258 | 25% |
| La–Sb | 3.706 | 1 | 0.0031 | 0.0062 | 0.0114 | 0.0169 | 0.0252 | 0.0335 | 13% |
| La–Sb | 3.798 | 1 | 0.0034 | 0.0077 | 0.0145 | 0.0215 | 0.0321 | 0.0427 | −5% |
| La–Sb | 3.874 | 1 | 0.0029 | 0.0055 | 0.0102 | 0.0150 | 0.0224 | 0.0298 | 12% |
| La–Sb | 3.904 | 1 | 0.0031 | 0.0062 | 0.0115 | 0.0170 | 0.0253 | 0.0336 | 8% |
| La–Sb | 3.910 | 1 | 0.0030 | 0.0059 | 0.0108 | 0.0160 | 0.0238 | 0.0317 | 8% |
| La–Sb | 3.969 | 1 | 0.0036 | 0.0085 | 0.0160 | 0.0238 | 0.0355 | 0.0473 | −12% |
| La–Sb | 3.981 | 1 | 0.0030 | 0.0058 | 0.0107 | 0.0158 | 0.0236 | 0.0314 | 10% |

Where a shell is narrow, a measurement sees its thermal σ² and the static variance of its lengths added together. By kind, and split at any gap of over 0.2 Å, these are:

| Pair | Contacts in the primitive cell | Mean length (Å) | Static variance (Å²) | Thermal σ² at 20 K (Å²) | At 300 K | Range of lengths (Å) | Range of σ² at 300 K |
| --- | --- | --- | --- | --- | --- | --- | --- |
| Si–Si | 12 | 2.492 | 0.0039 | 0.0038 | 0.0070 | 2.394 to 2.573 | 0.0044 to 0.0094 |
| Si–Cu | 44 | 2.475 | 0.0081 | 0.0037 | 0.0089 | 2.305 to 2.782 | 0.0045 to 0.0196 |
| Si–Sb | 2 | 2.694 | 0.0006 | 0.0031 | 0.0071 | 2.670 to 2.717 | 0.0063 to 0.0079 |
| La–Si from 3.11 Å | 8 | 3.219 | 0.0060 | 0.0035 | 0.0098 | 3.111 to 3.344 | 0.0079 to 0.0126 |
| La–Si from 4.17 Å | 2 | 4.178 | 0.0000 | 0.0043 | 0.0172 | 4.173 to 4.183 | 0.0169 to 0.0175 |
| Cu–Cu | 38 | 2.718 | 0.0611 | 0.0037 | 0.0134 | 2.545 to 3.411 | 0.0079 to 0.0404 |
| Ga–Cu | 6 | 2.521 | 0.0099 | 0.0029 | 0.0082 | 2.393 to 2.639 | 0.0053 to 0.0111 |
| Cu–Sb | 51 | 2.687 | 0.0067 | 0.0028 | 0.0094 | 2.551 to 2.899 | 0.0051 to 0.0226 |
| La–Cu from 3.11 Å | 21 | 3.357 | 0.0263 | 0.0032 | 0.0133 | 3.113 to 3.648 | 0.0092 to 0.0182 |
| La–Cu from 4.09 Å | 2 | 4.127 | 0.0013 | 0.0035 | 0.0162 | 4.092 to 4.163 | 0.0159 to 0.0165 |
| Ga–Sb from 2.72 Å | 4 | 2.732 | 0.0000 | 0.0024 | 0.0070 | 2.722 to 2.741 | 0.0067 to 0.0072 |
| Ga–Sb from 3.00 Å | 2 | 3.006 | 0.0000 | 0.0032 | 0.0135 | 3.002 to 3.011 | 0.0134 to 0.0136 |
| La–Ga | 4 | 3.217 | 0.0001 | 0.0028 | 0.0103 | 3.205 to 3.228 | 0.0100 to 0.0106 |
| Sb–Sb | 2 | 3.122 | 0.0002 | 0.0024 | 0.0092 | 3.110 to 3.135 | 0.0085 to 0.0099 |
| La–Sb | 28 | 3.494 | 0.0564 | 0.0025 | 0.0118 | 3.254 to 3.981 | 0.0072 to 0.0238 |

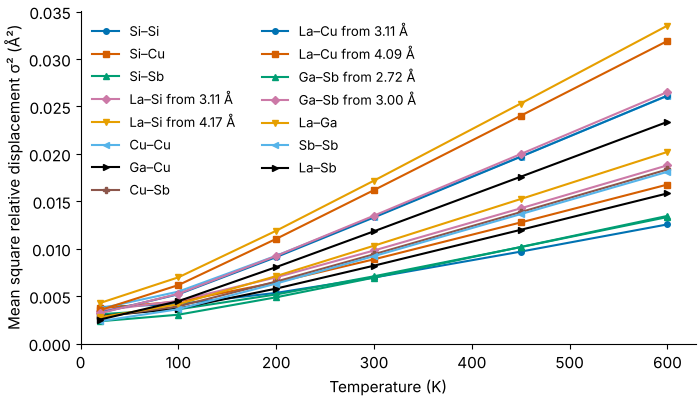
The mean σ² of each kind of near contact in F1-2. A stiff bond has a small value that rises slowly.

#### Pair distribution

Every pair within 13.5 Å adds a Gaussian of variance σ² at its distance. With ρᵢⱼ(r) the pairs of two elements per Å and per atom, each counted from both of its atoms, ρ the atoms per Å³ and w an element's weight, G(r) = Σ wᵢ·wⱼ·ρᵢⱼ(r)/(⟨w⟩²·r) − 4πr·ρ. Here ρ = 1/18.025. For X-rays w is taken as the atomic number, and for neutrons it is the natural element's scattering length in pymatgen's table. At 300 K, in 1/Å²:

| r (Å) | X-rays | neutrons |
| --- | --- | --- |
| 1.20 | −0.84 | −0.84 |
| 1.30 | −0.91 | −0.91 |
| 1.40 | −0.98 | −0.98 |
| 1.50 | −1.05 | −1.05 |
| 1.60 | −1.12 | −1.12 |
| 1.70 | −1.19 | −1.19 |
| 1.80 | −1.25 | −1.25 |
| 1.90 | −1.32 | −1.32 |
| 2.00 | −1.39 | −1.39 |
| 2.10 | −1.46 | −1.46 |
| 2.20 | −1.48 | −1.41 |
| 2.30 | −1.10 | −0.55 |
| 2.40 | −0.16 | 1.29 |
| 2.50 | 1.52 | 3.28 |
| 2.60 | 3.29 | 4.55 |
| 2.70 | 2.78 | 3.08 |
| 2.80 | 0.72 | 0.63 |
| 2.90 | −0.98 | −1.01 |
| 3.00 | −1.32 | −1.39 |
| 3.10 | −0.67 | −0.90 |
| 3.20 | 0.69 | −0.02 |
| 3.30 | 1.89 | 0.44 |
| 3.40 | 1.76 | 0.19 |
| 3.50 | 0.72 | −0.37 |
| 3.60 | −0.09 | −0.82 |
| 3.70 | −0.35 | −0.89 |
| 3.80 | −0.35 | −0.60 |
| 3.90 | −0.19 | −0.16 |
| 4.00 | 0.27 | 0.43 |
| 4.10 | 0.68 | 0.82 |
| 4.20 | 0.11 | 0.24 |
| 4.30 | −0.54 | −0.44 |
| 4.40 | −0.54 | −0.44 |
| 4.50 | −0.47 | −0.22 |
| 4.60 | −0.39 | 0.11 |
| 4.70 | −0.10 | 0.75 |
| 4.80 | 0.23 | 1.37 |
| 4.90 | 0.13 | 1.08 |
| 5.00 | −0.42 | −0.03 |
| 5.10 | −0.88 | −0.87 |
| 5.20 | −0.99 | −1.10 |
| 5.30 | −0.90 | −1.07 |
| 5.40 | −0.97 | −1.15 |
| 5.50 | −1.12 | −1.19 |
| 5.60 | −0.83 | −0.85 |
| 5.70 | −0.32 | −0.38 |
| 5.80 | 0.06 | −0.11 |
| 5.90 | 0.70 | 0.28 |
| 6.00 | 1.80 | 1.10 |
| 6.10 | 2.53 | 1.85 |
| 6.20 | 1.94 | 1.79 |
| 6.30 | 0.75 | 1.28 |
| 6.40 | 0.04 | 0.75 |
| 6.50 | −0.19 | 0.14 |
| 6.60 | −0.04 | −0.11 |
| 6.70 | 0.31 | −0.03 |
| 6.80 | 0.60 | 0.02 |
| 6.90 | 0.71 | 0.07 |
| 7.00 | 0.61 | 0.15 |
| 7.10 | 0.31 | 0.06 |
| 7.20 | −0.13 | −0.17 |
| 7.30 | −0.61 | −0.36 |
| 7.40 | −1.01 | −0.62 |
| 7.50 | −1.47 | −1.11 |
| 7.60 | −1.88 | −1.52 |
| 7.70 | −1.96 | −1.50 |
| 7.80 | −1.86 | −1.28 |
| 7.90 | −1.58 | −1.00 |
| 8.00 | −0.93 | −0.42 |

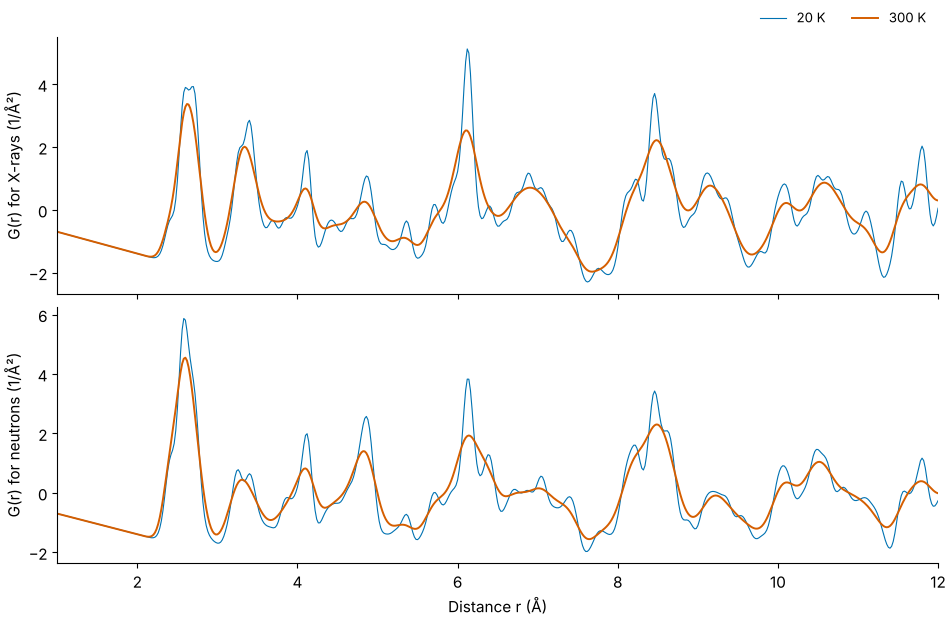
The reduced pair distribution function of F1-2 at 20 and 300 K, weighted for X-rays and for neutrons. The peaks' widths come from harmonic vibration alone, with no instrument's blur.

#### Kinetic energies and isotopes

An atom's kinetic energy K is half of its share of every mode's energy, and its mean force constant is its mass times its mean square angular frequency. K exceeds the classical 3kT/2 by an amount that, when hot, goes as the force constant over the mass, so among one element's sites the stiffest draws the heavy isotopes most. Modes too soft to count elsewhere are given their classical energy here. For a nominal isotope one unit heavier than the element's mean mass m, whether or not it has one, ln β = (K/kT − 3/2)/(m + 1), to first order in the mass. For the first site below at 300 K that is (44.082/25.852 − 1.5)/(28.09 + 1) = 7.05×10⁻³. Between two phases at equilibrium the difference of their 1000 ln β is the vibrational part of the fractionation, per thousand. In the heaviest elements the nucleus's size matters more.

| Element | Atoms | Nearest neighbour (Å) | K at 20 K (meV) | K at 300 K | K at 600 K | Force constant (N/m) | 1000 ln β at 300 K | At 600 K |
| --- | --- | --- | --- | --- | --- | --- | --- | --- |
| Si | 1 | 2.381 | 23.773 | 44.082 | 80.285 | 123 | 7.05 | 1.81 |
| Si | 1 | 2.394 | 25.698 | 44.825 | 80.673 | 140 | 8.04 | 2.07 |
| Si | 1 | 2.305 | 26.750 | 45.128 | 80.821 | 147 | 8.45 | 2.17 |
| Si | 1 | 2.389 | 24.743 | 44.416 | 80.458 | 130 | 7.50 | 1.93 |
| Si | 1 | 2.414 | 24.663 | 44.330 | 80.410 | 128 | 7.38 | 1.90 |
| Si | 1 | 2.394 | 25.697 | 44.837 | 80.679 | 141 | 8.06 | 2.08 |
| Si | 1 | 2.412 | 24.974 | 44.487 | 80.494 | 132 | 7.59 | 1.95 |
| Si | 1 | 2.330 | 23.864 | 43.989 | 80.227 | 120 | 6.93 | 1.78 |
| Si | 1 | 2.392 | 24.837 | 44.422 | 80.459 | 131 | 7.51 | 1.93 |
| Si | 1 | 2.411 | 24.706 | 44.338 | 80.414 | 128 | 7.39 | 1.90 |
| Cu | 1 | 2.469 | 13.428 | 40.456 | 78.402 | 86 | 1.01 | 0.25 |
| Cu | 1 | 2.532 | 13.484 | 40.511 | 78.431 | 88 | 1.04 | 0.26 |
| Cu | 1 | 2.403 | 13.853 | 40.648 | 78.503 | 96 | 1.12 | 0.28 |
| Cu | 1 | 2.368 | 13.098 | 40.453 | 78.403 | 86 | 1.00 | 0.25 |
| Cu | 1 | 2.392 | 12.710 | 40.338 | 78.344 | 80 | 0.93 | 0.24 |
| Cu | 1 | 2.305 | 15.206 | 41.039 | 78.703 | 116 | 1.36 | 0.34 |
| Cu | 1 | 2.388 | 13.454 | 40.538 | 78.446 | 90 | 1.05 | 0.27 |
| Cu | 1 | 2.455 | 12.870 | 40.377 | 78.364 | 82 | 0.96 | 0.24 |
| Cu | 1 | 2.443 | 13.857 | 40.606 | 78.480 | 93 | 1.10 | 0.28 |
| Cu | 1 | 2.451 | 12.345 | 40.261 | 78.304 | 76 | 0.89 | 0.22 |
| Cu | 1 | 2.471 | 13.446 | 40.459 | 78.404 | 86 | 1.01 | 0.25 |
| Cu | 1 | 2.399 | 13.975 | 40.689 | 78.522 | 98 | 1.15 | 0.29 |
| Cu | 1 | 2.526 | 13.444 | 40.507 | 78.429 | 88 | 1.04 | 0.26 |
| Cu | 1 | 2.389 | 13.741 | 40.635 | 78.496 | 95 | 1.11 | 0.28 |
| Cu | 1 | 2.390 | 12.963 | 40.399 | 78.375 | 83 | 0.97 | 0.25 |
| Cu | 1 | 2.330 | 14.882 | 40.927 | 78.645 | 110 | 1.29 | 0.33 |
| Cu | 1 | 2.381 | 13.688 | 40.596 | 78.476 | 93 | 1.09 | 0.28 |
| Cu | 1 | 2.420 | 13.491 | 40.559 | 78.457 | 91 | 1.07 | 0.27 |
| Cu | 1 | 2.486 | 13.654 | 40.544 | 78.449 | 90 | 1.06 | 0.27 |
| Cu | 1 | 2.488 | 13.084 | 40.409 | 78.379 | 83 | 0.98 | 0.25 |
| Ga | 1 | 2.393 | 13.732 | 40.633 | 78.494 | 104 | 1.01 | 0.26 |
| Ga | 1 | 2.398 | 13.663 | 40.613 | 78.483 | 103 | 1.00 | 0.25 |
| Sb | 1 | 2.592 | 9.477 | 39.682 | 78.011 | 88 | 0.28 | 0.07 |
| Sb | 1 | 2.557 | 11.062 | 40.024 | 78.184 | 122 | 0.39 | 0.10 |
| Sb | 1 | 2.563 | 11.341 | 40.063 | 78.204 | 125 | 0.40 | 0.10 |
| Sb | 1 | 2.610 | 9.458 | 39.666 | 78.003 | 86 | 0.28 | 0.07 |
| Sb | 1 | 2.617 | 9.946 | 39.745 | 78.043 | 94 | 0.30 | 0.08 |
| Sb | 1 | 2.590 | 10.643 | 39.899 | 78.121 | 109 | 0.35 | 0.09 |
| Sb | 1 | 2.591 | 10.135 | 39.792 | 78.067 | 99 | 0.32 | 0.08 |
| Sb | 1 | 2.551 | 10.908 | 39.990 | 78.167 | 118 | 0.38 | 0.10 |
| Sb | 1 | 2.559 | 11.431 | 40.083 | 78.214 | 127 | 0.41 | 0.10 |
| Sb | 1 | 2.618 | 9.950 | 39.745 | 78.042 | 94 | 0.30 | 0.08 |
| Sb | 1 | 2.559 | 9.153 | 39.626 | 77.983 | 83 | 0.27 | 0.07 |
| Sb | 1 | 2.587 | 10.567 | 39.881 | 78.111 | 107 | 0.35 | 0.09 |
| La | 1 | 3.111 | 9.917 | 39.702 | 78.020 | 102 | 0.26 | 0.06 |
| La | 1 | 3.195 | 9.531 | 39.623 | 77.980 | 94 | 0.23 | 0.06 |
| La | 1 | 3.113 | 10.109 | 39.726 | 78.032 | 105 | 0.26 | 0.07 |
| La | 1 | 3.204 | 9.737 | 39.665 | 78.002 | 98 | 0.25 | 0.06 |

### Limits

The motion is harmonic, so the peaks are symmetric. These values have no error bar of their own.

## Optical properties of La2GaCu10Si5Sb6 in polymorph F1-2

It is one ordered structure, in space group P1.

#### Set-up

The cell has 48 atoms, and these vectors in Å, which fix the axes x, y and z and all fractional coordinates: a₁ = (6.1403, -0.0143, 0.0045); a₂ = (-2.7999, 7.7992, -0.0013); a₃ = (-1.3083, -0.4831, 18.2085). The ground state is that of r²SCAN+rVV10 in VASP, at 600 eV on a 4×3×2 mesh, with 510 valence electrons.

```
       N       E                     dE             d eps       ncg     rms          rms(c)
DAV:   1    -0.749855463467E+03   -0.74986E+03   -0.35486E-03 16680   0.307E-01    0.610E-02
DAV:   2    -0.749855611383E+03   -0.14792E-03   -0.10339E-03 11190   0.440E-01    0.876E-02
DAV:   3    -0.749855474974E+03    0.13641E-03   -0.44655E-04 12390   0.320E-01    0.559E-02
DAV:   4    -0.749855499607E+03   -0.24633E-04   -0.22866E-04 11730   0.798E-02    0.619E-02
DAV:   5    -0.749855511053E+03   -0.11445E-04   -0.11243E-04 11085   0.829E-02
   1 F= -.74985551E+03 E0= -.74981829E+03  d E =-.744370E-01
```

Its density was then held while many empty bands were found on other meshes. ε₂ is the sum of the squared dipoles of all the vertical transitions at each energy, broadened by Gaussians of 0.2 eV, and ε₁ follows from it by the Kramers–Kronig relation. This treats electrons and holes as independent, so it has no excitons, no local fields and no transitions that need a phonon. These are the optical run's main settings.

```
ENCUT = 600
NBANDS = 502
ISMEAR = 0
SIGMA = 0.2
METAGGA = R2SCAN
LUSE_VDW = True
BPARAM = 11.95
CPARAM = 0.0093
ICHARG = 11
LOPTICS = True
OMEGAMAX = 120
NEDOS = 12001
CSHIFT = 0.01
```

#### Convergence

Bands cross the Fermi level, so there is no gap, and the free electrons screen light with a plasma energy ωp, which their velocities at the Fermi level set. The run has no spin. Magnetic order or a larger cell, which it doesn't allow, could open a gap. A run is complete up to its top band's lowest level, measured from the Fermi level, and VASP rounds the number of bands up to suit its processors.

On the 2×2×2 mesh VASP gives this tensor of ωp², in eV²:

```
 plasma frequency squared (from intraband transitions)
       0.000      -0.000       0.000
      -0.000       0.000      -0.000
       0.000      -0.000       0.000
```

On the 3×2×2 mesh VASP gives this tensor of ωp², in eV²:

```
 plasma frequency squared (from intraband transitions)
       2.345       0.669      -0.715
       0.669       1.329      -0.099
      -0.715      -0.099       1.199
```

On the 3×3×2 mesh VASP gives this tensor of ωp², in eV²:

```
 plasma frequency squared (from intraband transitions)
       1.558       0.257      -0.482
       0.257       4.764       0.653
      -0.482       0.653       1.522
```

| Mesh | Distinct points | Bands | Complete to (eV) | ωp² along x (eV²) | Along y | Along z |
| --- | --- | --- | --- | --- | --- | --- |
| 2×2×2 | 8 | 510 | 18.4 | 0.00 | 0.00 | 0.00 |
| 3×2×2 | 8 | 540 | 20.01 | 2.35 | 1.33 | 1.20 |
| 3×3×2 | 10 | 540 | 20.02 | 1.56 | 4.76 | 1.52 |

A metal's sums are rough, so the meshes are averaged. Symmetry cancels the velocity at every point of the 2×2×2 mesh, so its ωp² is left out of the mean, and it takes the others'. The free electrons add −ωp² / (ω (ω + iγ)) to the tensor, with an assumed damping γ of 0.1 eV. VASP's mean ωp² is 2.119 eV², whose root is 1.46 eV. That is rough, and its filling is smeared by 0.2 eV. The calculation of the carriers, which interpolates the bands to a far denser mesh, gave principal plasma energies of 1.136, 1.602 and 2.125 eV. Those are used from here on, along their own axes: 1.136 eV along (0.09, 0.03, 1.00), 1.602 eV along (0.90, 0.42, -0.09) and 2.125 eV along (-0.42, 0.91, 0.01).

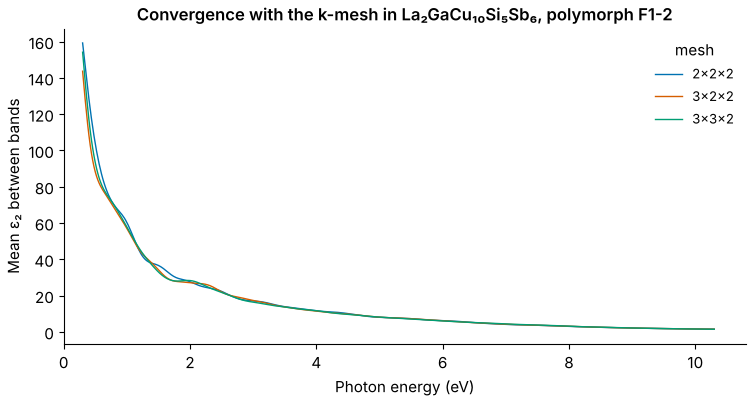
The mean ε₂ of transitions between bands on each k-mesh, as calculated, with no shift and no further smoothing.

#### The spectrum

 These are rows of VASP's imaginary part, every 0.1 eV and then every 0.5, on the 3×3×2 mesh, which has only the transitions between bands.

```
  frequency dependent IMAGINARY DIELECTRIC FUNCTION (independent particle, no local field effects) density-density
     E(ev)      X         Y         Z
    0.100000  130.324103  176.845713  106.381891
    0.200000  174.258409  224.280548  147.681580
    0.300000  153.243309  174.128688  135.227089
    0.400000  121.158968  117.501671  111.946160
    0.500000   96.586673   88.203595   95.227546
    0.600000   81.385767   78.469482   83.548871
    0.700000   74.915782   76.019188   73.550819
    0.800000   71.563956   73.854101   63.928945
    0.900000   65.443094   70.875000   55.792245
    1.000000   56.516593   67.286444   49.672499
    1.100000   48.092537   61.914073   44.776739
    1.200000   41.614771   54.911282   40.981668
    1.300000   36.753290   47.785941   38.304556
    1.400000   33.090834   41.310070   35.838156
    1.500000   30.338155   35.869625   32.835820
    1.600000   28.631115   31.940290   29.836527
    1.700000   28.178295   29.708478   27.571018
    1.800000   28.784559   29.160105   26.078059
    1.900000   29.733532   29.713933   25.287522
    2.000000   29.907503   30.149381   24.850166
    2.100000   28.846968   29.586275   24.105747
    2.200000   27.189258   27.944797   22.988283
    2.300000   25.578984   25.695297   22.049643
    2.400000   24.141461   23.405016   21.552475
    2.500000   22.866919   21.268847   21.177602
    2.600000   21.599730   19.258838   20.539930
    2.700000   20.088812   17.595048   19.596339
    2.800000   18.422042   16.586107   18.572729
    2.900000   17.009733   16.211834   17.697738
    3.000000   16.039236   16.081043   17.010167
    3.100000   15.342012   15.704807   16.472708
    3.200000   14.805914   14.895195   16.001629
    3.300000   14.444640   13.937205   15.496060
    3.400000   14.119542   13.277488   15.013311
    3.500000   13.589100   13.017400   14.538753
    3.600000   12.834702   12.881409   13.971440
    3.700000   12.086026   12.647787   13.486184
    3.800000   11.498821   12.259750   13.314208
    3.900000   11.050499   11.680530   13.350394
    4.000000   10.711113   10.957092   13.300332
    4.100000   10.415605   10.283568   12.945204
    4.200000   10.065617    9.845769   12.263389
    4.300000    9.678318    9.634341   11.503081
    4.400000    9.323809    9.490184   10.965209
    4.500000    9.036300    9.289538   10.637322
    4.600000    8.814347    9.005129   10.290959
    4.700000    8.618290    8.654070    9.850865
    4.800000    8.425721    8.268229    9.412696
    4.900000    8.246680    7.909124    9.026078
    5.000000    8.097904    7.650457    8.643463
    5.100000    7.995109    7.501986    8.223793
    5.200000    7.890712    7.405082    7.777371
    5.300000    7.716495    7.301605    7.352645
    5.400000    7.524729    7.152778    7.009685
    5.500000    7.409708    6.950704    6.744075
    5.600000    7.341433    6.729937    6.505868
    5.700000    7.214087    6.520858    6.290524
    5.800000    6.964028    6.320164    6.107402
    5.900000    6.611531    6.136518    5.943713
    6.000000    6.241189    5.990197    5.801453
    6.100000    5.914229    5.847471    5.693732
    6.200000    5.632506    5.655184    5.610443
    6.300000    5.388520    5.440345    5.511209
    6.400000    5.190955    5.277877    5.372462
    6.500000    5.051683    5.182537    5.209266
    6.600000    4.957128    5.100065    5.031348
    6.700000    4.849278    4.981584    4.841339
    6.800000    4.675652    4.824452    4.664047
    6.900000    4.455407    4.654359    4.521952
    7.000000    4.250266    4.494517    4.389000
    7.100000    4.099892    4.359940    4.218073
    7.200000    4.003329    4.250617    4.016356
    7.300000    3.932429    4.143048    3.842459
    7.400000    3.856873    4.020874    3.734145
    7.500000    3.754095    3.896917    3.675263
    7.600000    3.615316    3.789608    3.620933
    7.700000    3.449097    3.691510    3.533047
    7.800000    3.266527    3.577096    3.405389
    7.900000    3.081255    3.439045    3.258483
    8.000000    2.917562    3.291118    3.109526
    8.100000    2.797307    3.148132    2.965829
    8.200000    2.718667    3.022687    2.835810
    8.300000    2.653696    2.916465    2.723060
    8.400000    2.581043    2.816217    2.625269
    8.500000    2.501287    2.709251    2.542100
    8.600000    2.421371    2.593717    2.466263
    8.700000    2.347610    2.479779    2.381732
    8.800000    2.275783    2.381592    2.280438
    8.900000    2.195584    2.299483    2.172461
    9.000000    2.110239    2.218892    2.080958
    9.100000    2.028578    2.130870    2.019502
    9.200000    1.951554    2.039685    1.979801
    9.300000    1.875736    1.954332    1.951960
    9.400000    1.796940    1.879822    1.934561
    9.500000    1.717146    1.816183    1.914486
    9.600000    1.647278    1.760156    1.868104
    9.700000    1.594475    1.704492    1.796161
    9.800000    1.553985    1.645856    1.727205
    9.900000    1.516918    1.593859    1.677383
   10.000000    1.478011    1.558805    1.634006
   10.100000    1.436090    1.531860    1.584299
   10.200000    1.394994    1.494735    1.533639
   10.300000    1.361234    1.447027    1.491156
   10.500000    1.324597    1.375438    1.420840
   11.000000    1.217976    1.252344    1.244205
   11.500000    1.110498    1.111783    1.095943
   12.000000    1.017173    0.973940    1.025080
   12.500000    0.889693    0.877935    0.895927
   13.000000    0.794552    0.769118    0.784739
   13.500000    0.705530    0.707558    0.719769
   14.000000    0.637288    0.641119    0.643845
   14.500000    0.576054    0.600272    0.587695
   15.000000    0.528386    0.550223    0.534478
   15.500000    0.485423    0.504474    0.509662
   16.000000    0.469569    0.467520    0.491993
   16.500000    0.441280    0.439675    0.459379
   17.000000    0.449825    0.428498    0.439631
   17.500000    0.573471    0.550821    0.537026
   18.000000    0.663371    0.581428    0.580308
```

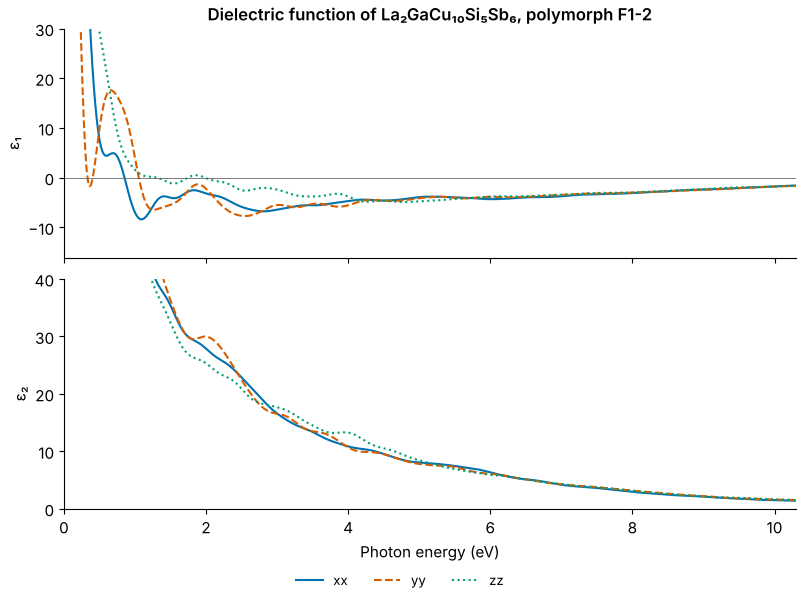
The real (top) and imaginary (bottom) diagonal parts of the dielectric tensor from independent transitions in r²SCAN+rVV10, with the free electrons' term. It is drawn from 0.1 eV, with the scales cut.

The table gives the tensor that results, in the axes above, each value as a mean over 0.02 eV. The complex index is n + ik = √ε, the absorption coefficient is α = 4πk/λ, and the reflectance face on is |(√ε − 1)/(√ε + 1)|². In the table n, k and α are those of the mean of the tensor's diagonal, and R is the mean over its three principal polarisations.

| Energy (eV) | ε₁ xx | ε₁ yy | ε₁ zz | ε₂ xx | ε₂ yy | ε₂ zz | n | k | α (1/µm) | R (%) |
| --- | --- | --- | --- | --- | --- | --- | --- | --- | --- | --- |
| 0.2 | 106.64 | 50.33 | 107.40 | 217.67 | 241.46 | 153.05 | 12.458 | 8.190 | 16.60 | 79.9 |
| 0.3 | 54.15 | 5.63 | 59.87 | 183.15 | 170.37 | 131.55 | 10.159 | 7.958 | 24.20 | 78.4 |
| 0.4 | 22.69 | -0.45 | 38.30 | 146.92 | 112.99 | 105.98 | 8.479 | 7.192 | 29.16 | 76.1 |
| 0.5 | 7.76 | 9.77 | 29.37 | 115.95 | 84.96 | 90.94 | 7.555 | 6.438 | 32.63 | 73.6 |
| 0.6 | 4.40 | 16.67 | 21.25 | 93.30 | 75.40 | 82.48 | 7.036 | 5.950 | 36.18 | 71.8 |
| 0.7 | 4.94 | 17.31 | 12.73 | 81.09 | 71.87 | 74.35 | 6.645 | 5.701 | 40.45 | 70.8 |
| 0.8 | 2.61 | 15.02 | 6.57 | 74.88 | 69.43 | 65.20 | 6.260 | 5.578 | 45.23 | 70.1 |
| 0.9 | -2.58 | 10.89 | 3.42 | 68.47 | 67.99 | 57.08 | 5.854 | 5.510 | 50.26 | 69.7 |
| 1.0 | -7.00 | 4.04 | 1.60 | 59.91 | 65.50 | 50.68 | 5.396 | 5.438 | 55.12 | 69.3 |
| 1.1 | -8.37 | -2.81 | 0.54 | 50.89 | 59.27 | 45.28 | 4.919 | 5.267 | 58.72 | 68.6 |
| 1.2 | -6.96 | -6.08 | 0.22 | 43.77 | 51.20 | 40.95 | 4.541 | 4.989 | 60.68 | 67.2 |
| 1.3 | -4.74 | -6.37 | 0.05 | 39.66 | 44.61 | 37.77 | 4.310 | 4.719 | 62.18 | 65.8 |
| 1.4 | -3.75 | -5.91 | -0.47 | 37.56 | 39.97 | 35.15 | 4.143 | 4.533 | 64.32 | 64.7 |
| 1.5 | -4.03 | -5.46 | -1.07 | 35.39 | 36.28 | 32.42 | 3.960 | 4.381 | 66.61 | 63.8 |
| 1.6 | -4.00 | -4.72 | -1.05 | 32.68 | 33.07 | 29.65 | 3.789 | 4.196 | 68.05 | 62.6 |
| 1.7 | -3.19 | -3.39 | -0.35 | 30.56 | 30.60 | 27.55 | 3.698 | 3.998 | 68.89 | 61.1 |
| 1.8 | -2.55 | -1.87 | 0.36 | 29.53 | 29.55 | 26.47 | 3.687 | 3.867 | 70.54 | 60.0 |
| 1.9 | -2.68 | -1.35 | 0.43 | 28.84 | 29.75 | 25.97 | 3.675 | 3.835 | 73.85 | 59.7 |
| 2.0 | -3.16 | -2.21 | -0.08 | 27.87 | 29.97 | 25.33 | 3.603 | 3.847 | 77.98 | 59.9 |
| 2.1 | -3.50 | -3.75 | -0.56 | 26.80 | 29.42 | 24.33 | 3.491 | 3.846 | 81.85 | 60.0 |
| 2.2 | -3.84 | -5.30 | -0.77 | 25.96 | 28.16 | 23.45 | 3.374 | 3.832 | 85.45 | 60.0 |
| 2.3 | -4.47 | -6.54 | -1.15 | 25.17 | 26.40 | 22.87 | 3.247 | 3.821 | 89.06 | 60.1 |
| 2.4 | -5.23 | -7.31 | -1.89 | 24.13 | 24.42 | 22.12 | 3.101 | 3.798 | 92.39 | 60.2 |
| 2.5 | -5.86 | -7.67 | -2.51 | 22.87 | 22.45 | 20.88 | 2.946 | 3.745 | 94.90 | 60.1 |
| 2.6 | -6.31 | -7.66 | -2.55 | 21.56 | 20.56 | 19.56 | 2.809 | 3.660 | 96.44 | 59.7 |
| 2.7 | -6.62 | -7.27 | -2.24 | 20.24 | 18.89 | 18.68 | 2.705 | 3.562 | 97.49 | 59.1 |
| 2.8 | -6.77 | -6.60 | -2.04 | 18.91 | 17.61 | 18.25 | 2.629 | 3.471 | 98.52 | 58.4 |
| 2.9 | -6.67 | -5.89 | -2.12 | 17.63 | 16.85 | 17.97 | 2.575 | 3.395 | 99.79 | 57.8 |
| 3.0 | -6.42 | -5.50 | -2.39 | 16.58 | 16.54 | 17.67 | 2.532 | 3.343 | 101.66 | 57.3 |
| 3.1 | -6.16 | -5.58 | -2.81 | 15.72 | 16.25 | 17.29 | 2.477 | 3.315 | 104.14 | 57.2 |
| 3.2 | -5.91 | -5.88 | -3.29 | 14.98 | 15.60 | 16.71 | 2.400 | 3.284 | 106.52 | 57.2 |
| 3.3 | -5.66 | -5.93 | -3.64 | 14.39 | 14.67 | 15.93 | 2.319 | 3.233 | 108.14 | 56.9 |
| 3.4 | -5.55 | -5.61 | -3.76 | 13.91 | 13.89 | 15.16 | 2.257 | 3.173 | 109.34 | 56.4 |
| 3.5 | -5.55 | -5.28 | -3.78 | 13.37 | 13.49 | 14.50 | 2.208 | 3.122 | 110.74 | 56.0 |
| 3.6 | -5.50 | -5.24 | -3.72 | 12.72 | 13.29 | 13.87 | 2.159 | 3.079 | 112.35 | 55.7 |
| 3.7 | -5.32 | -5.48 | -3.51 | 12.11 | 12.95 | 13.37 | 2.110 | 3.036 | 113.87 | 55.4 |
| 3.8 | -5.09 | -5.76 | -3.26 | 11.63 | 12.32 | 13.19 | 2.066 | 2.996 | 115.39 | 55.2 |
| 3.9 | -4.91 | -5.81 | -3.32 | 11.22 | 11.48 | 13.27 | 2.024 | 2.963 | 117.11 | 55.1 |
| 4.0 | -4.72 | -5.55 | -3.78 | 10.85 | 10.68 | 13.25 | 1.978 | 2.931 | 118.84 | 54.9 |
| 4.1 | -4.52 | -5.09 | -4.38 | 10.58 | 10.14 | 12.85 | 1.931 | 2.897 | 120.37 | 54.6 |
| 4.2 | -4.41 | -4.66 | -4.78 | 10.41 | 9.92 | 12.12 | 1.890 | 2.861 | 121.80 | 54.3 |
| 4.3 | -4.45 | -4.47 | -4.83 | 10.23 | 9.87 | 11.37 | 1.853 | 2.831 | 123.38 | 54.1 |
| 4.4 | -4.55 | -4.51 | -4.70 | 9.92 | 9.77 | 10.85 | 1.814 | 2.806 | 125.16 | 54.1 |
| 4.5 | -4.59 | -4.62 | -4.65 | 9.53 | 9.50 | 10.53 | 1.769 | 2.784 | 126.99 | 54.1 |
| 4.6 | -4.55 | -4.67 | -4.75 | 9.12 | 9.13 | 10.20 | 1.719 | 2.759 | 128.66 | 54.2 |
| 4.7 | -4.45 | -4.64 | -4.88 | 8.73 | 8.72 | 9.76 | 1.665 | 2.725 | 129.83 | 54.2 |
| 4.8 | -4.27 | -4.53 | -4.91 | 8.40 | 8.33 | 9.26 | 1.617 | 2.680 | 130.38 | 53.9 |
| 4.9 | -4.07 | -4.34 | -4.84 | 8.17 | 8.01 | 8.80 | 1.583 | 2.631 | 130.65 | 53.4 |
| 5.0 | -3.90 | -4.14 | -4.74 | 8.04 | 7.80 | 8.42 | 1.562 | 2.589 | 131.18 | 52.9 |
| 5.1 | -3.82 | -3.99 | -4.66 | 7.96 | 7.66 | 8.09 | 1.545 | 2.558 | 132.23 | 52.5 |
| 5.2 | -3.81 | -3.88 | -4.59 | 7.86 | 7.55 | 7.76 | 1.525 | 2.534 | 133.55 | 52.3 |
| 5.3 | -3.84 | -3.84 | -4.51 | 7.75 | 7.49 | 7.44 | 1.504 | 2.514 | 135.05 | 52.2 |
| 5.4 | -3.89 | -3.91 | -4.39 | 7.61 | 7.43 | 7.15 | 1.479 | 2.500 | 136.83 | 52.3 |
| 5.5 | -3.95 | -4.05 | -4.28 | 7.45 | 7.26 | 6.89 | 1.447 | 2.487 | 138.66 | 52.5 |
| 5.6 | -4.00 | -4.15 | -4.17 | 7.27 | 6.96 | 6.66 | 1.410 | 2.469 | 140.12 | 52.6 |
| 5.7 | -4.06 | -4.13 | -4.07 | 7.10 | 6.63 | 6.46 | 1.376 | 2.446 | 141.29 | 52.7 |
| 5.8 | -4.16 | -4.03 | -4.00 | 6.91 | 6.36 | 6.27 | 1.344 | 2.423 | 142.42 | 52.7 |
| 5.9 | -4.27 | -3.91 | -3.91 | 6.64 | 6.19 | 6.07 | 1.313 | 2.399 | 143.48 | 52.7 |
| 6.0 | -4.32 | -3.85 | -3.81 | 6.33 | 6.08 | 5.91 | 1.285 | 2.376 | 144.48 | 52.7 |
| 6.1 | -4.30 | -3.87 | -3.73 | 6.02 | 5.96 | 5.80 | 1.258 | 2.356 | 145.67 | 52.7 |
| 6.2 | -4.24 | -3.93 | -3.73 | 5.74 | 5.78 | 5.70 | 1.227 | 2.339 | 146.98 | 52.9 |
| 6.3 | -4.16 | -3.94 | -3.76 | 5.48 | 5.54 | 5.54 | 1.191 | 2.318 | 148.02 | 53.2 |
| 6.4 | -4.05 | -3.90 | -3.78 | 5.27 | 5.30 | 5.33 | 1.157 | 2.291 | 148.61 | 53.3 |
| 6.5 | -3.95 | -3.84 | -3.74 | 5.12 | 5.10 | 5.10 | 1.128 | 2.262 | 149.05 | 53.2 |
| 6.6 | -3.92 | -3.78 | -3.67 | 4.99 | 4.90 | 4.90 | 1.102 | 2.237 | 149.66 | 53.2 |
| 6.7 | -3.92 | -3.72 | -3.60 | 4.82 | 4.71 | 4.73 | 1.074 | 2.213 | 150.29 | 53.3 |
| 6.8 | -3.90 | -3.63 | -3.52 | 4.60 | 4.53 | 4.58 | 1.045 | 2.186 | 150.65 | 53.3 |
| 6.9 | -3.84 | -3.53 | -3.47 | 4.37 | 4.38 | 4.45 | 1.019 | 2.156 | 150.81 | 53.3 |
| 7.0 | -3.73 | -3.44 | -3.43 | 4.17 | 4.24 | 4.30 | 0.997 | 2.127 | 150.91 | 53.2 |
| 7.1 | -3.60 | -3.35 | -3.38 | 4.01 | 4.13 | 4.14 | 0.976 | 2.097 | 150.91 | 53.0 |
| 7.2 | -3.49 | -3.28 | -3.29 | 3.90 | 4.04 | 3.98 | 0.960 | 2.068 | 150.89 | 52.7 |
| 7.3 | -3.41 | -3.22 | -3.19 | 3.82 | 3.96 | 3.86 | 0.949 | 2.043 | 151.18 | 52.4 |
| 7.4 | -3.37 | -3.20 | -3.11 | 3.72 | 3.87 | 3.78 | 0.936 | 2.025 | 151.91 | 52.3 |
| 7.5 | -3.34 | -3.19 | -3.07 | 3.61 | 3.77 | 3.70 | 0.919 | 2.010 | 152.83 | 52.4 |
| 7.6 | -3.31 | -3.17 | -3.05 | 3.48 | 3.64 | 3.62 | 0.898 | 1.995 | 153.64 | 52.6 |
| 7.7 | -3.26 | -3.12 | -3.04 | 3.35 | 3.51 | 3.52 | 0.875 | 1.977 | 154.27 | 52.9 |
| 7.8 | -3.21 | -3.08 | -3.03 | 3.22 | 3.39 | 3.40 | 0.852 | 1.958 | 154.79 | 53.1 |
| 7.9 | -3.16 | -3.04 | -3.02 | 3.08 | 3.28 | 3.27 | 0.828 | 1.938 | 155.18 | 53.4 |
| 8.0 | -3.08 | -3.00 | -2.98 | 2.94 | 3.16 | 3.12 | 0.802 | 1.915 | 155.25 | 53.6 |
| 8.1 | -3.00 | -2.94 | -2.92 | 2.82 | 3.04 | 2.97 | 0.780 | 1.887 | 154.95 | 53.7 |
| 8.2 | -2.91 | -2.88 | -2.85 | 2.72 | 2.94 | 2.84 | 0.762 | 1.860 | 154.60 | 53.6 |
| 8.3 | -2.84 | -2.83 | -2.77 | 2.63 | 2.85 | 2.73 | 0.745 | 1.836 | 154.46 | 53.6 |
| 8.4 | -2.77 | -2.80 | -2.69 | 2.53 | 2.74 | 2.64 | 0.727 | 1.812 | 154.31 | 53.6 |
| 8.5 | -2.70 | -2.75 | -2.62 | 2.44 | 2.62 | 2.55 | 0.710 | 1.787 | 153.94 | 53.6 |
| 8.6 | -2.61 | -2.68 | -2.56 | 2.36 | 2.52 | 2.47 | 0.695 | 1.760 | 153.45 | 53.5 |
| 8.7 | -2.53 | -2.60 | -2.51 | 2.29 | 2.42 | 2.39 | 0.682 | 1.736 | 153.07 | 53.3 |
| 8.8 | -2.47 | -2.53 | -2.46 | 2.24 | 2.35 | 2.29 | 0.669 | 1.713 | 152.81 | 53.2 |
| 8.9 | -2.42 | -2.48 | -2.39 | 2.19 | 2.28 | 2.19 | 0.655 | 1.691 | 152.58 | 53.2 |
| 9.0 | -2.39 | -2.43 | -2.30 | 2.12 | 2.20 | 2.09 | 0.641 | 1.669 | 152.23 | 53.2 |
| 9.1 | -2.34 | -2.39 | -2.20 | 2.03 | 2.11 | 2.03 | 0.626 | 1.645 | 151.68 | 53.2 |
| 9.2 | -2.29 | -2.33 | -2.12 | 1.95 | 2.01 | 1.98 | 0.612 | 1.618 | 150.89 | 53.1 |
| 9.3 | -2.22 | -2.25 | -2.04 | 1.87 | 1.92 | 1.95 | 0.602 | 1.591 | 149.95 | 52.8 |
| 9.4 | -2.15 | -2.15 | -1.98 | 1.81 | 1.86 | 1.93 | 0.595 | 1.565 | 149.14 | 52.3 |
| 9.5 | -2.09 | -2.07 | -1.95 | 1.74 | 1.82 | 1.90 | 0.590 | 1.544 | 148.66 | 52.0 |
| 9.6 | -2.03 | -2.01 | -1.92 | 1.68 | 1.79 | 1.86 | 0.582 | 1.525 | 148.39 | 51.8 |
| 9.7 | -1.96 | -1.97 | -1.90 | 1.61 | 1.74 | 1.81 | 0.572 | 1.506 | 148.02 | 51.8 |
| 9.8 | -1.88 | -1.91 | -1.86 | 1.56 | 1.68 | 1.74 | 0.561 | 1.483 | 147.32 | 51.7 |
| 9.9 | -1.81 | -1.85 | -1.81 | 1.52 | 1.63 | 1.68 | 0.552 | 1.459 | 146.37 | 51.3 |
| 10.0 | -1.74 | -1.78 | -1.76 | 1.49 | 1.60 | 1.63 | 0.547 | 1.435 | 145.45 | 50.9 |
| 10.1 | -1.69 | -1.72 | -1.70 | 1.46 | 1.58 | 1.58 | 0.544 | 1.414 | 144.74 | 50.4 |
| 10.2 | -1.63 | -1.69 | -1.65 | 1.42 | 1.55 | 1.54 | 0.540 | 1.395 | 144.20 | 50.0 |
| 10.5 | -1.48 | -1.56 | -1.52 | 1.35 | 1.44 | 1.44 | 0.526 | 1.341 | 142.67 | 49.0 |
| 11.0 | -1.30 | -1.37 | -1.35 | 1.24 | 1.30 | 1.25 | 0.501 | 1.261 | 140.58 | 47.9 |
| 11.5 | -1.10 | -1.20 | -1.15 | 1.11 | 1.15 | 1.11 | 0.478 | 1.174 | 136.89 | 46.3 |
| 12.0 | -1.02 | -1.07 | -0.98 | 1.02 | 1.01 | 1.01 | 0.457 | 1.110 | 135.02 | 45.5 |
| 12.5 | -0.85 | -0.92 | -0.85 | 0.88 | 0.90 | 0.87 | 0.429 | 1.029 | 130.36 | 44.6 |
| 13.0 | -0.71 | -0.76 | -0.70 | 0.80 | 0.77 | 0.79 | 0.416 | 0.946 | 124.62 | 42.6 |
| 13.5 | -0.58 | -0.62 | -0.57 | 0.71 | 0.71 | 0.70 | 0.407 | 0.869 | 118.93 | 40.5 |
| 14.0 | -0.47 | -0.49 | -0.43 | 0.63 | 0.62 | 0.65 | 0.402 | 0.791 | 112.21 | 37.9 |
| 14.5 | -0.33 | -0.36 | -0.34 | 0.58 | 0.60 | 0.60 | 0.413 | 0.718 | 105.51 | 34.3 |
| 15.0 | -0.24 | -0.28 | -0.23 | 0.52 | 0.53 | 0.54 | 0.411 | 0.646 | 98.27 | 31.7 |
| 15.5 | -0.12 | -0.17 | -0.13 | 0.49 | 0.49 | 0.51 | 0.435 | 0.571 | 89.69 | 27.1 |
| 16.0 | -0.02 | -0.06 | -0.03 | 0.47 | 0.45 | 0.48 | 0.464 | 0.503 | 81.52 | 22.5 |
| 16.5 | 0.09 | 0.05 | 0.07 | 0.44 | 0.45 | 0.45 | 0.510 | 0.438 | 73.30 | 17.5 |
| 17.0 | 0.22 | 0.17 | 0.19 | 0.44 | 0.43 | 0.45 | 0.580 | 0.377 | 64.95 | 12.1 |
| 17.5 | 0.34 | 0.27 | 0.30 | 0.57 | 0.55 | 0.55 | 0.684 | 0.408 | 72.34 | 8.9 |
| 18.0 | 0.29 | 0.25 | 0.27 | 0.65 | 0.56 | 0.59 | 0.682 | 0.439 | 80.11 | 9.8 |

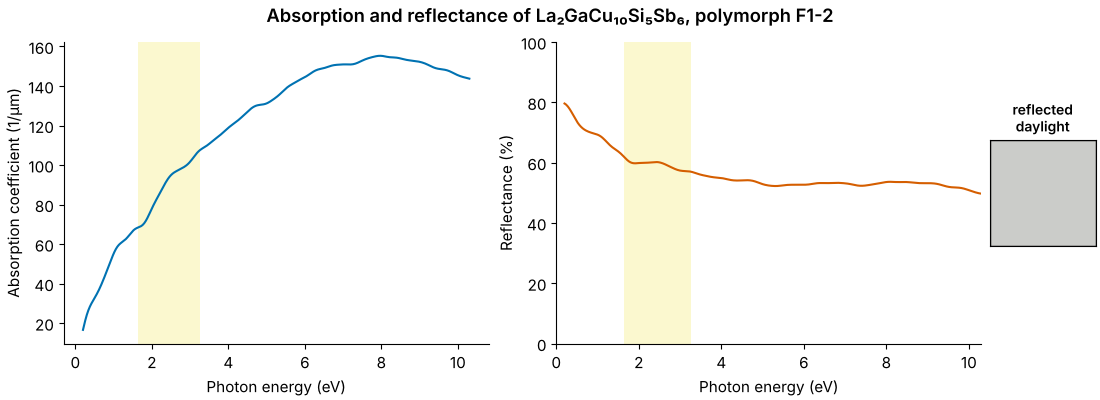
The absorption coefficient of the mean permittivity (left), and the reflectance face on as a mean over polarisations, smoothed by 0.05 eV (middle). Yellow marks the visible range. The square is the colour of reflected daylight.

Reflected daylight has the CIELAB coordinates L* 82, a* -1, b* 1, which is light grey.

#### Energy loss and films

A fast electron loses energy in proportion to −Im(1/ε), which peaks at a plasmon, where ε₁ passes through zero. A peak at which ε₁ stays far from zero comes from transitions between bands, and the main plasmon can lie above the range shown. Local fields, which are left out, move such peaks.

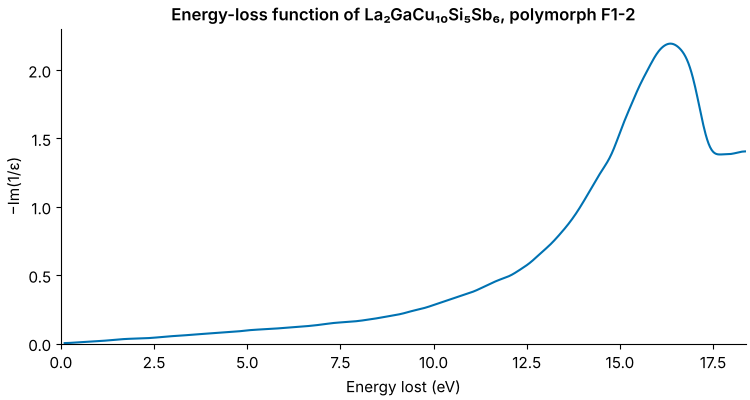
The loss function of the mean permittivity, as fast electrons would see it at small angles, smoothed by 0.1 eV.

| Peak (eV) | −Im(1/ε) | ε₁ there | ε₂ there |
| --- | --- | --- | --- |
| 16.36 | 2.19 | 0.04 | 0.45 |

A free-standing film of thickness d passes the share |(1 − r²) e^(iδ) / (1 − r² e^(2iδ))|² of the light, with r = (√ε − 1)/(√ε + 1) and δ = 2π √ε d/λ. The table gives it in %, for the mean permittivity.

| Wavelength (nm) | 5 nm | 20 nm | 50 nm |
| --- | --- | --- | --- |
| 193 | 44.5 | 5.2 | 0.1 |
| 248 | 41.0 | 5.6 | 0.1 |
| 355 | 37.1 | 5.8 | 0.2 |
| 405 | 36.0 | 5.9 | 0.3 |
| 486 | 34.4 | 5.7 | 0.4 |
| 589 | 33.8 | 6.1 | 0.6 |
| 656 | 35.5 | 6.9 | 0.8 |
| 1064 | 34.5 | 6.7 | 1.1 |
| 1550 | 34.2 | 6.8 | 1.5 |
| 2500 | 38.2 | 8.3 | 2.0 |

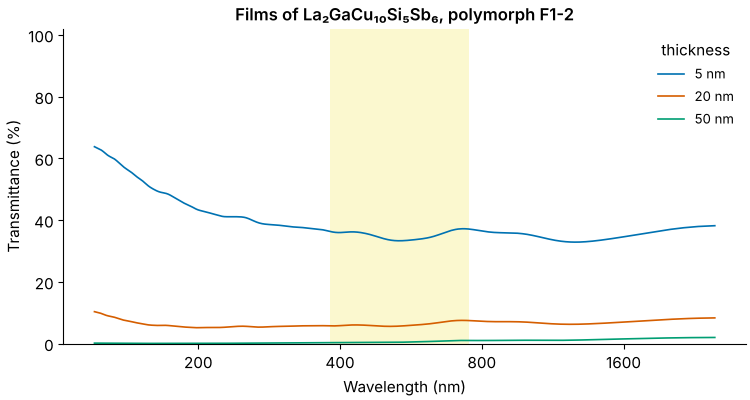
The transmittance of free-standing films of fine grains. Yellow marks the visible range.

#### Error bars

Each value was found again on each mesh alone. Its error bar is their standard deviation. The meshes are close to each other, and all have the same count along a₃, so that covers only part of the sampling's error, and not the smearing, the functional or the assumed damping. Every mesh has the carriers' plasma energies, whose own error is left out.

|  | Value | 2×2×2 | 3×2×2 | 3×3×2 | ± |
| --- | --- | --- | --- | --- | --- |
| Reflectance at 193 nm (%) | 53.3 | 54.7 | 53.2 | 51.8 | 1.4 |
| Reflectance at 450 nm (%) | 58.7 | 58.7 | 58.3 | 59.1 | 0.4 |
| Reflectance at 589 nm (%) | 60.0 | 60.7 | 59.0 | 60.4 | 0.9 |
| Reflectance at 1550 nm (%) | 70.1 | 70.3 | 69.6 | 70.3 | 0.4 |

#### Limits

n, k, α, the loss function and the films use the plain mean of ε, which is rough wherever ε₁ has unlike signs along the axes.



Further known sources of error: the limited number of empty bands.

## Fermi surface and conduction of La2GaCu10Si5Sb6 (F1-2)

The bands are VASP's, in r²SCAN, with a Hubbard U where the polymorph has one.

The values are those of state F1-2, which stands for the polymorph.

The cell, in Å, is the one relaxed in r²SCAN+rVV10, with 48 atoms. Tensors are in its Cartesian frame.

```
    6.1403    -0.0143     0.0045
   -2.7999     7.7992    -0.0013
   -1.3083    -0.4831    18.2085
```

The density was found in r²SCAN without spin polarisation or U, in VASP, with plane waves to 500 eV on a 6×4×2 mesh. The density didn't settle in a first try, of 40 steps. The last run stopped on the change in energy, with the density's residual still at 0.027. The levels were then calculated on a 12×10×4 mesh, at 244 distinct points, and BoltzTraP2's Fourier series carried them to a 99×63×27 one. These are the levels of the 8 bands that come nearest to the Fermi level, in eV from VASP's value of it, at the 120 points where one is nearest.

| k | Band 252 | Band 253 | Band 254 | Band 255 | Band 256 | Band 257 | Band 258 | Band 259 |
| --- | --- | --- | --- | --- | --- | --- | --- | --- |
| (0.5, 0, 0) | −0.240 | −0.068 | 0.001 | 0.106 | 0.193 | 0.253 | 0.346 | 0.435 |
| (−0.25, 0.1, 0) | −0.356 | −0.162 | −0.001 | 0.117 | 0.211 | 0.271 | 0.355 | 0.422 |
| (0, 0.2, 0) | −0.566 | −0.512 | −0.431 | −0.247 | 0.001 | 0.060 | 0.243 | 0.293 |
| (−0.333, 0.4, 0.25) | −0.606 | −0.575 | −0.331 | −0.173 | −0.001 | 0.059 | 0.314 | 0.436 |
| (0.417, 0.3, 0.5) | −0.514 | −0.372 | −0.166 | −0.001 | 0.044 | 0.099 | 0.281 | 0.389 |
| (0.417, 0.2, 0) | −0.424 | −0.199 | −0.131 | 0.002 | 0.109 | 0.247 | 0.312 | 0.375 |
| (−0.333, 0.4, 0) | −0.672 | −0.487 | −0.247 | −0.153 | −0.003 | 0.117 | 0.381 | 0.491 |
| (0, 0.1, 0.25) | −0.592 | −0.500 | −0.370 | −0.151 | 0.003 | 0.112 | 0.203 | 0.307 |
| (0.5, 0.1, 0.25) | −0.332 | −0.143 | −0.064 | −0.003 | 0.138 | 0.246 | 0.321 | 0.379 |
| (−0.167, 0.1, 0.25) | −0.421 | −0.283 | −0.197 | 0.003 | 0.121 | 0.246 | 0.293 | 0.344 |
| (−0.417, −0.4, 0.25) | −0.501 | −0.435 | −0.386 | −0.154 | −0.003 | 0.111 | 0.192 | 0.406 |
| (0, 0.1, 0) | −0.567 | −0.463 | −0.329 | −0.137 | −0.004 | 0.146 | 0.223 | 0.277 |
| (0.167, 0.2, 0) | −0.472 | −0.356 | −0.160 | 0.004 | 0.127 | 0.191 | 0.392 | 0.514 |
| (−0.167, −0.2, 0.25) | −0.376 | −0.314 | −0.242 | 0.004 | 0.136 | 0.204 | 0.402 | 0.499 |
| (0, −0.1, 0.25) | −0.605 | −0.374 | −0.342 | −0.151 | −0.004 | 0.171 | 0.186 | 0.247 |
| (0.167, 0, 0.5) | −0.398 | −0.193 | −0.145 | 0.004 | 0.085 | 0.225 | 0.295 | 0.333 |
| (0.25, 0.1, 0.5) | −0.243 | −0.130 | −0.004 | 0.075 | 0.147 | 0.278 | 0.390 | 0.453 |
| (0.5, 0.2, 0.5) | −0.389 | −0.234 | −0.066 | 0.004 | 0.090 | 0.190 | 0.355 | 0.414 |
| (−0.417, 0.2, 0.5) | −0.313 | −0.229 | −0.038 | −0.004 | 0.170 | 0.281 | 0.383 | 0.453 |
| (0.417, 0, 0) | −0.263 | −0.197 | −0.005 | 0.123 | 0.249 | 0.275 | 0.355 | 0.498 |
| (−0.333, −0.4, 0.25) | −0.548 | −0.465 | −0.355 | −0.172 | −0.005 | 0.156 | 0.262 | 0.419 |
| (0.333, 0.4, 0.25) | −0.554 | −0.426 | −0.316 | −0.134 | 0.006 | 0.204 | 0.247 | 0.341 |
| (0.417, 0, 0.5) | −0.286 | −0.184 | −0.082 | 0.006 | 0.125 | 0.263 | 0.284 | 0.436 |
| (0.417, −0.4, 0.25) | −0.408 | −0.376 | −0.271 | −0.149 | −0.007 | 0.104 | 0.316 | 0.404 |
| (0.417, −0.3, 0.25) | −0.465 | −0.206 | −0.068 | 0.007 | 0.065 | 0.194 | 0.404 | 0.469 |
| (−0.417, −0.1, 0.25) | −0.368 | −0.172 | −0.091 | 0.007 | 0.148 | 0.279 | 0.336 | 0.439 |
| (−0.083, 0.2, 0.5) | −0.708 | −0.558 | −0.433 | −0.373 | −0.176 | −0.007 | 0.307 | 0.396 |
| (−0.417, 0.3, 0.5) | −0.434 | −0.306 | −0.145 | 0.007 | 0.058 | 0.229 | 0.407 | 0.442 |
| (0.333, 0.2, 0.25) | −0.347 | −0.204 | 0.008 | 0.087 | 0.183 | 0.251 | 0.314 | 0.490 |
| (0.417, 0.2, 0.25) | −0.369 | −0.209 | −0.066 | 0.008 | 0.093 | 0.203 | 0.281 | 0.406 |
| (−0.333, −0.1, 0.25) | −0.311 | −0.219 | 0.008 | 0.080 | 0.202 | 0.310 | 0.351 | 0.512 |
| (0.5, 0.4, 0) | −0.484 | −0.354 | −0.216 | −0.093 | 0.009 | 0.141 | 0.260 | 0.423 |
| (0.083, 0.1, 0.5) | −0.540 | −0.387 | −0.339 | −0.009 | 0.092 | 0.135 | 0.220 | 0.249 |
| (0.417, 0, 0.25) | −0.265 | −0.166 | −0.010 | 0.043 | 0.163 | 0.221 | 0.355 | 0.500 |
| (−0.25, 0, 0.25) | −0.264 | −0.177 | −0.010 | 0.063 | 0.150 | 0.304 | 0.345 | 0.420 |
| (−0.417, −0.3, 0.25) | −0.496 | −0.336 | −0.220 | −0.095 | 0.010 | 0.181 | 0.228 | 0.431 |
| (0.083, −0.2, 0.25) | −0.601 | −0.489 | −0.401 | −0.303 | −0.148 | −0.010 | 0.285 | 0.323 |
| (−0.333, 0.2, 0) | −0.365 | −0.252 | −0.011 | 0.107 | 0.205 | 0.303 | 0.387 | 0.422 |
| (−0.25, 0.2, 0.25) | −0.362 | −0.303 | −0.218 | −0.011 | 0.081 | 0.189 | 0.343 | 0.443 |
| (−0.167, 0.3, 0.25) | −0.678 | −0.638 | −0.549 | −0.297 | −0.237 | −0.011 | 0.257 | 0.484 |
| (0.5, 0.4, 0.25) | −0.499 | −0.346 | −0.281 | −0.133 | 0.011 | 0.066 | 0.202 | 0.506 |
| (0.417, −0.1, 0.25) | −0.265 | −0.125 | −0.050 | 0.011 | 0.156 | 0.253 | 0.412 | 0.506 |
| (0.083, 0, 0) | −0.483 | −0.426 | −0.144 | −0.042 | 0.012 | 0.058 | 0.245 | 0.288 |
| (−0.083, 0.2, 0) | −0.608 | −0.486 | −0.407 | −0.250 | −0.012 | 0.016 | 0.249 | 0.306 |
| (0.167, 0.1, 0.25) | −0.438 | −0.326 | −0.052 | −0.012 | 0.129 | 0.201 | 0.303 | 0.396 |
| (0.5, −0.4, 0.25) | −0.455 | −0.337 | −0.252 | −0.166 | −0.012 | 0.048 | 0.306 | 0.505 |
| (−0.333, 0.1, 0.5) | −0.176 | −0.088 | 0.012 | 0.044 | 0.176 | 0.280 | 0.368 | 0.409 |
| (−0.167, 0.1, 0.5) | −0.509 | −0.306 | −0.222 | −0.012 | 0.075 | 0.106 | 0.266 | 0.318 |
| (−0.333, 0.2, 0.5) | −0.315 | −0.190 | −0.125 | 0.012 | 0.129 | 0.247 | 0.350 | 0.447 |
| (−0.25, 0.2, 0.5) | −0.492 | −0.295 | −0.213 | −0.103 | 0.012 | 0.094 | 0.331 | 0.384 |
| (−0.167, 0.2, 0.5) | −0.658 | −0.449 | −0.339 | −0.256 | −0.101 | 0.012 | 0.319 | 0.433 |
| (0.5, 0.3, 0.5) | −0.433 | −0.366 | −0.106 | −0.012 | 0.023 | 0.177 | 0.333 | 0.473 |
| (−0.417, 0.3, 0.25) | −0.402 | −0.272 | −0.204 | −0.013 | 0.020 | 0.234 | 0.407 | 0.447 |
| (0.333, −0.4, 0.25) | −0.647 | −0.424 | −0.316 | −0.268 | −0.157 | 0.013 | 0.310 | 0.370 |
| (0.25, 0, 0.5) | −0.157 | −0.083 | 0.013 | 0.044 | 0.067 | 0.293 | 0.326 | 0.382 |
| (0, 0.1, 0.5) | −0.558 | −0.435 | −0.418 | −0.146 | 0.013 | 0.102 | 0.227 | 0.241 |
| (0.333, 0, 0) | −0.246 | −0.014 | 0.113 | 0.127 | 0.189 | 0.303 | 0.339 | 0.477 |
| (0.333, 0.3, 0.5) | −0.521 | −0.427 | −0.087 | 0.014 | 0.123 | 0.254 | 0.334 | 0.387 |
| (−0.083, 0, 0.25) | −0.419 | −0.315 | −0.252 | −0.038 | −0.015 | 0.120 | 0.202 | 0.301 |
| (−0.083, 0.3, 0.25) | −0.810 | −0.666 | −0.626 | −0.457 | −0.379 | 0.015 | 0.279 | 0.468 |
| (0.5, −0.1, 0.25) | −0.274 | −0.207 | −0.059 | 0.015 | 0.198 | 0.270 | 0.322 | 0.415 |
| (0.083, 0.1, 0) | −0.485 | −0.391 | −0.199 | 0.016 | 0.113 | 0.208 | 0.245 | 0.304 |
| (0.333, 0.1, 0) | −0.270 | −0.102 | 0.016 | 0.149 | 0.201 | 0.303 | 0.377 | 0.560 |
| (0.25, 0.3, 0) | −0.483 | −0.383 | −0.199 | −0.016 | 0.115 | 0.172 | 0.485 | 0.557 |
| (0.5, 0, 0.25) | −0.238 | −0.155 | −0.016 | 0.075 | 0.208 | 0.279 | 0.327 | 0.362 |
| (0.417, 0.1, 0.25) | −0.279 | −0.163 | −0.036 | −0.016 | 0.148 | 0.213 | 0.367 | 0.465 |
| (0.333, −0.1, 0.25) | −0.306 | −0.152 | 0.016 | 0.121 | 0.223 | 0.299 | 0.369 | 0.477 |
| (0.417, 0.2, 0.5) | −0.446 | −0.244 | −0.051 | −0.016 | 0.085 | 0.197 | 0.332 | 0.424 |
| (−0.167, 0.2, 0) | −0.550 | −0.404 | −0.260 | −0.114 | 0.017 | 0.089 | 0.298 | 0.368 |
| (0.5, 0.2, 0.25) | −0.365 | −0.261 | −0.174 | −0.017 | 0.096 | 0.276 | 0.314 | 0.333 |
| (0.25, 0.4, 0.25) | −0.681 | −0.402 | −0.347 | −0.173 | −0.017 | 0.193 | 0.289 | 0.469 |
| (0.083, 0, 0.5) | −0.541 | −0.348 | −0.310 | −0.036 | 0.017 | 0.149 | 0.249 | 0.317 |
| (−0.167, 0.2, 0.25) | −0.552 | −0.389 | −0.266 | −0.195 | 0.018 | 0.074 | 0.297 | 0.396 |
| (0.167, 0.3, 0.25) | −0.635 | −0.519 | −0.356 | −0.241 | 0.018 | 0.183 | 0.433 | 0.539 |
| (0.25, 0.3, 0.25) | −0.520 | −0.359 | −0.151 | −0.018 | 0.164 | 0.189 | 0.430 | 0.502 |
| (0.417, 0.4, 0.25) | −0.512 | −0.424 | −0.360 | −0.139 | 0.018 | 0.117 | 0.160 | 0.321 |
| (0.167, −0.3, 0.25) | −0.710 | −0.636 | −0.411 | −0.372 | −0.281 | 0.018 | 0.299 | 0.438 |
| (−0.25, 0.3, 0.5) | −0.630 | −0.568 | −0.463 | −0.294 | −0.066 | 0.018 | 0.275 | 0.440 |
| (0.25, 0.1, 0) | −0.370 | −0.145 | 0.019 | 0.168 | 0.240 | 0.305 | 0.398 | 0.438 |
| (−0.417, 0.1, 0) | −0.255 | −0.123 | −0.019 | 0.056 | 0.166 | 0.302 | 0.390 | 0.498 |
| (0.25, 0.2, 0) | −0.459 | −0.257 | −0.019 | 0.123 | 0.179 | 0.322 | 0.422 | 0.501 |
| (0.25, −0.1, 0.25) | −0.318 | −0.268 | −0.019 | 0.042 | 0.185 | 0.243 | 0.330 | 0.408 |
| (0.5, 0.1, 0) | −0.305 | −0.119 | −0.020 | 0.020 | 0.142 | 0.261 | 0.342 | 0.410 |
| (0.333, 0.5, 0) | −0.696 | −0.601 | −0.211 | −0.149 | 0.020 | 0.158 | 0.350 | 0.397 |
| (0.167, 0, 0.25) | −0.383 | −0.224 | −0.141 | −0.020 | 0.160 | 0.204 | 0.261 | 0.316 |
| (0.417, −0.2, 0.25) | −0.260 | −0.180 | −0.036 | 0.020 | 0.199 | 0.306 | 0.351 | 0.496 |
| (0.333, 0, 0.5) | −0.201 | −0.086 | 0.020 | 0.146 | 0.182 | 0.238 | 0.262 | 0.439 |
| (0.5, −0.2, 0.25) | −0.401 | −0.211 | −0.063 | −0.021 | 0.117 | 0.233 | 0.367 | 0.446 |
| (−0.25, −0.1, 0.25) | −0.303 | −0.187 | 0.021 | 0.085 | 0.165 | 0.350 | 0.365 | 0.448 |
| (0, 0, 0.25) | −0.508 | −0.388 | −0.332 | −0.057 | −0.022 | 0.061 | 0.186 | 0.253 |
| (0.083, −0.1, 0.25) | −0.550 | −0.423 | −0.341 | −0.104 | 0.022 | 0.088 | 0.187 | 0.279 |
| (−0.417, 0.1, 0.5) | −0.297 | −0.169 | −0.062 | −0.022 | 0.135 | 0.245 | 0.381 | 0.480 |
| (0.25, 0.1, 0.25) | −0.304 | −0.228 | −0.023 | 0.120 | 0.190 | 0.353 | 0.395 | 0.456 |
| (0, −0.2, 0.25) | −0.625 | −0.513 | −0.390 | −0.296 | −0.046 | 0.023 | 0.200 | 0.310 |
| (−0.083, 0.1, 0.5) | −0.573 | −0.434 | −0.378 | −0.089 | 0.023 | 0.101 | 0.235 | 0.294 |
| (0.5, 0.3, 0.25) | −0.436 | −0.318 | −0.138 | −0.065 | 0.024 | 0.156 | 0.261 | 0.417 |
| (−0.083, −0.1, 0.25) | −0.508 | −0.306 | −0.263 | −0.024 | 0.064 | 0.197 | 0.244 | 0.322 |
| (0.333, 0.1, 0.25) | −0.275 | −0.113 | −0.025 | 0.107 | 0.190 | 0.256 | 0.373 | 0.500 |
| (0.5, 0, 0.5) | −0.236 | −0.176 | −0.025 | 0.049 | 0.126 | 0.154 | 0.276 | 0.437 |
| (0.333, 0.1, 0.5) | −0.308 | −0.097 | −0.025 | 0.080 | 0.191 | 0.281 | 0.341 | 0.472 |
| (0.25, 0, 0) | −0.298 | −0.063 | 0.026 | 0.118 | 0.185 | 0.266 | 0.317 | 0.403 |
| (0.167, 0.4, 0) | −0.697 | −0.582 | −0.543 | −0.445 | −0.026 | 0.203 | 0.458 | 0.559 |
| (0.333, 0.4, 0) | −0.617 | −0.356 | −0.254 | −0.074 | 0.026 | 0.186 | 0.255 | 0.360 |
| (−0.083, 0.2, 0.25) | −0.638 | −0.504 | −0.458 | −0.329 | −0.063 | −0.026 | 0.292 | 0.397 |
| (−0.25, 0.3, 0.25) | −0.591 | −0.529 | −0.416 | −0.159 | −0.026 | 0.063 | 0.324 | 0.459 |
| (0.167, −0.2, 0.25) | −0.546 | −0.428 | −0.341 | −0.222 | −0.090 | 0.026 | 0.294 | 0.391 |
| (−0.25, −0.2, 0.25) | −0.376 | −0.285 | −0.026 | 0.094 | 0.182 | 0.284 | 0.437 | 0.502 |
| (0.333, 0.2, 0.5) | −0.398 | −0.275 | −0.026 | 0.120 | 0.189 | 0.276 | 0.321 | 0.446 |
| (−0.083, 0.3, 0.5) | −0.838 | −0.704 | −0.623 | −0.487 | −0.443 | 0.026 | 0.329 | 0.464 |
| (0.083, 0.2, 0) | −0.498 | −0.408 | −0.372 | −0.089 | 0.027 | 0.144 | 0.321 | 0.353 |
| (0.083, −0.3, 0.25) | −0.758 | −0.683 | −0.590 | −0.385 | −0.335 | 0.027 | 0.278 | 0.328 |
| (−0.333, 0.4, 0.5) | −0.627 | −0.498 | −0.430 | −0.325 | −0.131 | −0.027 | 0.225 | 0.336 |
| (0.25, 0.5, 0) | −0.688 | −0.540 | −0.389 | −0.279 | −0.028 | 0.125 | 0.282 | 0.440 |
| (−0.417, 0.4, 0.25) | −0.521 | −0.414 | −0.330 | −0.233 | 0.029 | 0.127 | 0.372 | 0.406 |
| (0.167, 0.3, 0) | −0.587 | −0.513 | −0.397 | −0.150 | −0.030 | 0.168 | 0.519 | 0.601 |
| (−0.417, 0.3, 0) | −0.373 | −0.201 | −0.179 | 0.030 | 0.096 | 0.204 | 0.368 | 0.521 |
| (0.083, 0, 0.25) | −0.458 | −0.382 | −0.342 | −0.060 | 0.030 | 0.139 | 0.161 | 0.276 |
| (−0.417, 0.4, 0.5) | −0.527 | −0.372 | −0.329 | −0.266 | −0.030 | 0.070 | 0.317 | 0.373 |
| (0.5, 0.3, 0) | −0.381 | −0.301 | −0.199 | −0.031 | 0.111 | 0.150 | 0.318 | 0.376 |
| (−0.333, 0.3, 0) | −0.373 | −0.311 | −0.282 | −0.085 | 0.031 | 0.171 | 0.372 | 0.550 |

For the density VASP printed:

```
       N       E                     dE             d eps       ncg     rms          rms(c)
DAV:   1     0.118689211902E+05    0.11869E+05   -0.83823E+04 28740   0.137E+04
DAV:   2     0.443905786295E+04   -0.74299E+04   -0.61906E+04 21360   0.276E+03
DAV:   3     0.580383167340E+03   -0.38587E+04   -0.35860E+04 27540   0.652E+02
DAV:   4    -0.453637411051E+03   -0.10340E+04   -0.95542E+03 35130   0.593E+02
DAV:   5    -0.728514604340E+03   -0.27488E+03   -0.24087E+03 34695   0.407E+02
DAV:   6    -0.828743055694E+03   -0.10023E+03   -0.90507E+02 35280   0.241E+02    0.177E+02
DAV:   7    -0.718515798646E+03    0.11023E+03   -0.52541E+02 35280   0.198E+02    0.964E+01
DAV:   8    -0.749641010873E+03   -0.31125E+02   -0.33686E+02 35280   0.125E+02    0.541E+01
DAV:   9    -0.758693970615E+03   -0.90530E+01   -0.11355E+02 35250   0.874E+01    0.460E+01
DAV:  10    -0.763920172916E+03   -0.52262E+01   -0.46522E+01 35280   0.431E+01    0.301E+01
DAV:  11    -0.765352639233E+03   -0.14325E+01   -0.13494E+01 34785   0.285E+01    0.301E+01
DAV:  12    -0.764601640796E+03    0.75100E+00   -0.38807E+00 35280   0.160E+01    0.189E+01
DAV:  13    -0.763050240607E+03    0.15514E+01   -0.53152E+00 34245   0.167E+01    0.981E+00
DAV:  14    -0.763291392247E+03   -0.24115E+00   -0.35283E+00 35010   0.940E+00    0.848E+00
DAV:  15    -0.763354421882E+03   -0.63030E-01   -0.99467E-01 34005   0.643E+00    0.778E+00
DAV:  16    -0.763394005450E+03   -0.39584E-01   -0.29573E-01 35280   0.382E+00    0.584E+00
DAV:  17    -0.763364319478E+03    0.29686E-01   -0.24732E-01 35070   0.442E+00    0.425E+00
DAV:  18    -0.763381439994E+03   -0.17121E-01   -0.20480E-01 35280   0.231E+00    0.429E+00
DAV:  19    -0.763389314125E+03   -0.78741E-02   -0.49245E-02 35280   0.145E+00    0.428E+00
DAV:  20    -0.763385742821E+03    0.35713E-02   -0.21036E-02 31590   0.996E-01    0.438E+00
DAV:  21    -0.763375313959E+03    0.10429E-01   -0.56383E-02 32670   0.191E+00    0.355E+00
DAV:  22    -0.763375061960E+03    0.25200E-03   -0.45954E-02 35280   0.109E+00    0.365E+00
DAV:  23    -0.763375242356E+03   -0.18040E-03   -0.14012E-02 32760   0.739E-01    0.372E+00
DAV:  24    -0.763375638197E+03   -0.39584E-03   -0.55822E-03 29145   0.382E-01    0.391E+00
DAV:  25    -0.763375294184E+03    0.34401E-03   -0.38467E-03 28890   0.319E-01    0.400E+00
DAV:  26    -0.763375475689E+03   -0.18151E-03   -0.29351E-03 28575   0.321E-01    0.417E+00
DAV:  27    -0.763371443231E+03    0.40325E-02   -0.95475E-03 27390   0.818E-01    0.417E+00
DAV:  28    -0.763371654846E+03   -0.21161E-03   -0.12478E-02 34770   0.783E-01    0.417E+00
DAV:  29    -0.763371845586E+03   -0.19074E-03   -0.10561E-02 28860   0.106E+00    0.413E+00
DAV:  30    -0.763372850816E+03   -0.10052E-02   -0.62810E-03 29250   0.386E-01    0.420E+00
DAV:  31    -0.763373668851E+03   -0.81804E-03   -0.30249E-03 28920   0.442E-01    0.423E+00
DAV:  32    -0.763375146401E+03   -0.14775E-02   -0.28942E-03 27450   0.293E-01    0.432E+00
DAV:  33    -0.763374952567E+03    0.19383E-03   -0.16453E-03 25830   0.253E-01    0.433E+00
DAV:  34    -0.763375501305E+03   -0.54874E-03   -0.11843E-03 22260   0.197E-01    0.435E+00
DAV:  35    -0.763376620138E+03   -0.11188E-02   -0.19143E-03 26655   0.244E-01    0.435E+00
DAV:  36    -0.763377039672E+03   -0.41953E-03   -0.87835E-04 22110   0.216E-01    0.441E+00
DAV:  37    -0.763377123838E+03   -0.84166E-04   -0.53095E-04 18450   0.164E-01    0.445E+00
DAV:  38    -0.763376928106E+03    0.19573E-03   -0.34784E-04 17145   0.145E-01    0.451E+00
DAV:  39    -0.763377669970E+03   -0.74186E-03   -0.51097E-04 17925   0.198E-01    0.454E+00
DAV:  40    -0.763377269096E+03    0.40087E-03   -0.23191E-04 16680   0.172E-01    0.458E+00
DAV:  41    -0.763377797934E+03   -0.52884E-03   -0.28006E-04 16485   0.148E-01    0.462E+00
DAV:  42    -0.763377574086E+03    0.22385E-03   -0.15614E-04 15840   0.150E-01    0.463E+00
DAV:  43    -0.763377446908E+03    0.12718E-03   -0.82930E-05 14265   0.939E-02    0.464E+00
DAV:  44    -0.763377471534E+03   -0.24625E-04   -0.68100E-05 14265   0.110E-01    0.464E+00
DAV:  45    -0.763377489215E+03   -0.17682E-04   -0.52324E-05 13770   0.767E-02    0.464E+00
DAV:  46    -0.763376781255E+03    0.70796E-03   -0.65885E-05 13740   0.143E-01    0.462E+00
DAV:  47    -0.763374389834E+03    0.23914E-02   -0.13804E-03 21615   0.393E-01    0.455E+00
DAV:  48    -0.763374029805E+03    0.36003E-03   -0.17386E-04 12960   0.219E-01    0.450E+00
DAV:  49    -0.763371369223E+03    0.26606E-02   -0.39848E-03 26190   0.595E-01    0.446E+00
DAV:  50    -0.763371496499E+03   -0.12728E-03   -0.19865E-03 26820   0.225E-01    0.446E+00
DAV:  51    -0.763371302162E+03    0.19434E-03   -0.12752E-04 11625   0.153E-01    0.448E+00
DAV:  52    -0.763372936602E+03   -0.16344E-02   -0.62683E-02 26880   0.272E+00    0.634E+00
DAV:  53    -0.763374372152E+03   -0.14356E-02   -0.25446E-02 34500   0.725E-01    0.610E+00
DAV:  54    -0.763375268418E+03   -0.89627E-03   -0.37015E-03 29460   0.486E-01    0.579E+00
DAV:  55    -0.763374548935E+03    0.71948E-03   -0.89731E-04 22365   0.242E-01    0.558E+00
DAV:  56    -0.763374460860E+03    0.88076E-04   -0.32348E-04 16110   0.190E-01    0.542E+00
DAV:  57    -0.763369984706E+03    0.44762E-02   -0.60828E-03 24855   0.872E-01    0.440E+00
DAV:  58    -0.763370385239E+03   -0.40053E-03   -0.24869E-03 26985   0.240E-01    0.440E+00
DAV:  59    -0.763370241623E+03    0.14362E-03   -0.10271E-04 11070   0.158E-01    0.440E+00
DAV:  60    -0.763369960811E+03    0.28081E-03   -0.80405E-05 10530   0.267E-01    0.441E+00
DAV:  61    -0.763368453414E+03    0.15074E-02   -0.19824E-03 24585   0.761E-01    0.439E+00
DAV:  62    -0.763372282722E+03   -0.38293E-02   -0.42237E-02 27930   0.206E+00    0.292E+00
DAV:  63    -0.763374419181E+03   -0.21365E-02   -0.24976E-02 31365   0.556E-01    0.289E+00
DAV:  64    -0.763374787837E+03   -0.36866E-03   -0.30418E-03 29220   0.352E-01    0.301E+00
DAV:  65    -0.763374949441E+03   -0.16160E-03   -0.59417E-04 19215   0.216E-01    0.313E+00
DAV:  66    -0.763375136520E+03   -0.18708E-03   -0.50522E-04 19065   0.285E-01    0.344E+00
DAV:  67    -0.763368395140E+03    0.67414E-02   -0.28493E-02 25185   0.175E+00    0.347E+00
DAV:  68    -0.763370115728E+03   -0.17206E-02   -0.18596E-02 30255   0.132E+00    0.280E+00
DAV:  69    -0.763369887739E+03    0.22799E-03   -0.34420E-03 30780   0.691E-01    0.271E+00
DAV:  70    -0.763370071891E+03   -0.18415E-03   -0.83133E-04 20580   0.372E-01    0.247E+00
DAV:  71    -0.763370122116E+03   -0.50225E-04   -0.28953E-03 29280   0.899E-01    0.167E+00
DAV:  72    -0.763371239342E+03   -0.11172E-02   -0.32868E-03 29625   0.520E-01    0.175E+00
DAV:  73    -0.763370957416E+03    0.28193E-03   -0.15678E-03 24525   0.495E-01    0.127E+00
DAV:  74    -0.763370765982E+03    0.19143E-03   -0.30778E-04 15345   0.410E-01    0.128E+00
DAV:  75    -0.763369798000E+03    0.96798E-03   -0.14592E-03 23535   0.429E-01    0.107E+00
DAV:  76    -0.763369827309E+03   -0.29309E-04   -0.19952E-04 13230   0.247E-01    0.996E-01
DAV:  77    -0.763369648313E+03    0.17900E-03   -0.14017E-03 21585   0.552E-01    0.818E-01
DAV:  78    -0.763369714741E+03   -0.66428E-04   -0.44738E-04 13815   0.226E-01    0.834E-01
DAV:  79    -0.763369546561E+03    0.16818E-03   -0.18853E-04 10755   0.232E-01    0.801E-01
DAV:  80    -0.763369666326E+03   -0.11976E-03   -0.55425E-04 14550   0.274E-01    0.782E-01
DAV:  81    -0.763369607035E+03    0.59291E-04   -0.11218E-04 10980   0.149E-01    0.795E-01
DAV:  82    -0.763369317305E+03    0.28973E-03   -0.59702E-04 14385   0.268E-01    0.973E-01
DAV:  83    -0.763369249425E+03    0.67880E-04   -0.19882E-04 11100   0.224E-01    0.101E+00
DAV:  84    -0.763369722703E+03   -0.47328E-03   -0.83670E-04 15075   0.286E-01    0.128E+00
DAV:  85    -0.763370204502E+03   -0.48180E-03   -0.31122E-04 12720   0.370E-01    0.139E+00
DAV:  86    -0.763370688373E+03   -0.48387E-03   -0.51880E-04 14220   0.329E-01    0.156E+00
DAV:  87    -0.763371239178E+03   -0.55081E-03   -0.27774E-02 31425   0.438E+00    0.273E+00
DAV:  88    -0.763370721447E+03    0.51773E-03   -0.87444E-03 33090   0.109E+00    0.265E+00
DAV:  89    -0.763370982547E+03   -0.26110E-03   -0.20400E-03 30060   0.351E-01    0.270E+00
DAV:  90    -0.763371494555E+03   -0.51201E-03   -0.31529E-04 15690   0.225E-01    0.286E+00
DAV:  91    -0.763369752865E+03    0.17417E-02   -0.15750E-03 22920   0.581E-01    0.275E+00
DAV:  92    -0.763367209141E+03    0.25437E-02   -0.51011E-03 27840   0.109E+00    0.270E+00
DAV:  93    -0.763367575909E+03   -0.36677E-03   -0.38938E-03 29595   0.363E-01    0.267E+00
DAV:  94    -0.763367605495E+03   -0.29586E-04   -0.17983E-04 10500   0.202E-01    0.265E+00
DAV:  95    -0.763367281014E+03    0.32448E-03   -0.32067E-03 28740   0.803E-01    0.205E+00
DAV:  96    -0.763367220403E+03    0.60611E-04   -0.63646E-03 32745   0.803E-01    0.159E+00
DAV:  97    -0.763367214561E+03    0.58416E-05   -0.32420E-03 24435   0.721E-01    0.150E+00
DAV:  98    -0.763367126816E+03    0.87745E-04   -0.67631E-04 14655   0.196E-01    0.140E+00
DAV:  99    -0.763367046069E+03    0.80747E-04   -0.14944E-03 21900   0.345E-01    0.110E+00
DAV: 100    -0.763367914036E+03   -0.86797E-03   -0.14006E-03 20370   0.441E-01    0.104E+00
DAV: 101    -0.763367372437E+03    0.54160E-03   -0.13260E-03 23580   0.409E-01    0.827E-01
DAV: 102    -0.763367178587E+03    0.19385E-03   -0.13931E-03 23235   0.719E-01    0.106E+00
DAV: 103    -0.763367034796E+03    0.14379E-03   -0.46472E-04 15705   0.324E-01    0.985E-01
DAV: 104    -0.763366904032E+03    0.13076E-03   -0.19110E-04 10740   0.221E-01    0.103E+00
DAV: 105    -0.763367138510E+03   -0.23448E-03   -0.13840E-04 10380   0.206E-01    0.933E-01
DAV: 106    -0.763367230815E+03   -0.92305E-04   -0.12804E-04 10695   0.166E-01    0.924E-01
DAV: 107    -0.763366672017E+03    0.55880E-03   -0.28359E-03 24825   0.701E-01    0.125E+00
DAV: 108    -0.763367881929E+03   -0.12099E-02   -0.17932E-03 26355   0.645E-01    0.150E+00
DAV: 109    -0.763367980691E+03   -0.98761E-04   -0.62327E-04 16725   0.155E-01    0.152E+00
DAV: 110    -0.763368024803E+03   -0.44112E-04   -0.21425E-04 10395   0.263E-01    0.141E+00
DAV: 111    -0.763367710238E+03    0.31456E-03   -0.16208E-03 21165   0.360E-01    0.127E+00
DAV: 112    -0.763367583073E+03    0.12717E-03   -0.13583E-03 21795   0.449E-01    0.925E-01
DAV: 113    -0.763367610482E+03   -0.27409E-04   -0.10817E-03 19995   0.181E-01    0.870E-01
DAV: 114    -0.763366909515E+03    0.70097E-03   -0.71415E-04 18345   0.519E-01    0.914E-01
DAV: 115    -0.763366757000E+03    0.15252E-03   -0.16429E-04 11385   0.177E-01    0.910E-01
DAV: 116    -0.763366110344E+03    0.64666E-03   -0.91402E-04 18225   0.333E-01    0.766E-01
DAV: 117    -0.763365914893E+03    0.19545E-03   -0.27329E-03 25140   0.352E-01    0.581E-01
DAV: 118    -0.763365929117E+03   -0.14223E-04   -0.32288E-04 11925   0.311E-01    0.505E-01
DAV: 119    -0.763365782739E+03    0.14638E-03   -0.20758E-04 11340   0.279E-01    0.390E-01
DAV: 120    -0.763365715885E+03    0.66854E-04   -0.12067E-03 19680   0.442E-01    0.412E-01
DAV: 121    -0.763365746095E+03   -0.30209E-04   -0.49315E-04 14310   0.254E-01    0.331E-01
DAV: 122    -0.763365770287E+03   -0.24192E-04   -0.19826E-04 10755   0.221E-01    0.305E-01
DAV: 123    -0.763365803839E+03   -0.33551E-04   -0.17072E-04 11010   0.201E-01    0.281E-01
DAV: 124    -0.763365842048E+03   -0.38209E-04   -0.23578E-04 11460   0.168E-01    0.266E-01
DAV: 125    -0.763365837335E+03    0.47129E-05   -0.10789E-04 10095   0.176E-01
   1 F= -.76336584E+03 E0= -.76333384E+03  d E =-.640011E-01
```

### The Fermi surface

Counting the electrons on the fine mesh at 300 K puts the Fermi level −8 meV from VASP's. The sheets are:

| Band | Share of the zone filled | States per eV and cell | Speed (10⁶ m/s) | Width (eV) |
| --- | --- | --- | --- | --- |
| 253 | 0.997 | 0.204 | 0.23 | 0.83 |
| 254 | 0.903 | 2.98 | 0.23 | 0.88 |
| 255 | 0.673 | 4.37 | 0.27 | 0.77 |
| 256 | 0.397 | 4.20 | 0.30 | 0.76 |
| 257 | 0.029 | 1.49 | 0.22 | 0.38 |

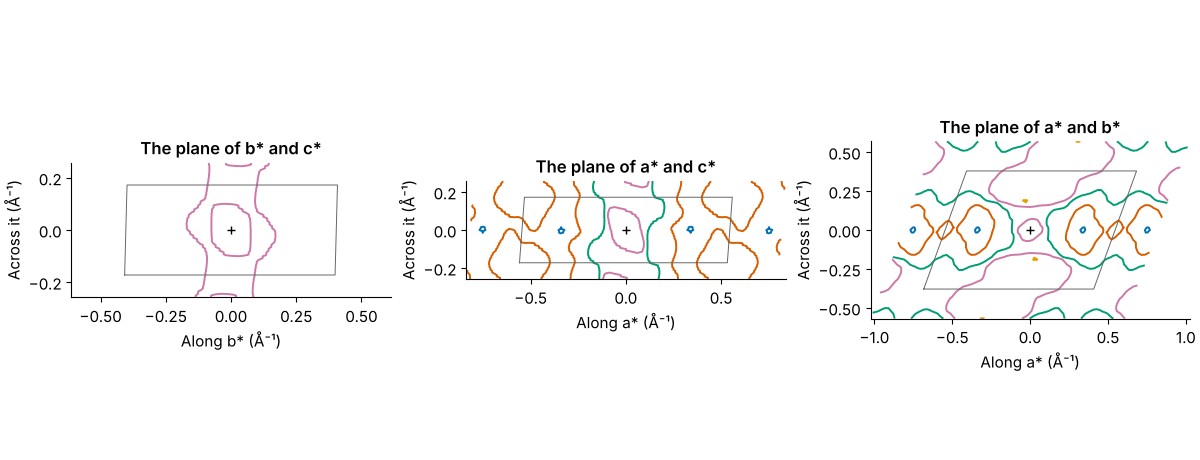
The Fermi surface of La2GaCu10Si5Sb6 (F1-2), cut by three planes through Γ, which the cross marks. The grey outline is one cell of the reciprocal lattice, whose a*, b* and c* lie along the Cartesian directions (0.94, 0.34, 0.08), (0.00, 1.00, 0.03) and (0.00, 0.00, 1.00). Colours tell the bands apart.

### Conduction

With one time τ between collisions, σ/τ = e² ∑ vv (−∂f/∂E) over a unit volume. At 300 K, in 10¹⁹ S/(m s), it is:

```
    5.917    -1.519    -0.237
   -1.519     8.529    -0.061
   -0.237    -0.061     2.662
```

Each principal value gives a plasma energy ħ√(σ/τε₀). With one free path λ instead, σ/λ is the same sum with each term over its speed. In 10¹⁴ S/m² it is:

```
    1.970    -0.294    -0.091
   -0.294     2.638    -0.004
   -0.091    -0.004     1.036
```

5 bands cross the Fermi level, with 0.28 states per eV and atom and a root mean square speed of 0.27×10⁶ m/s. The unscreened plasma energies along the principal axes are 1.1, 1.6 and 2.1 eV. The product of the resistivity and the free path is 53×10⁻¹⁶ Ω m², the inverse of the mean σ/λ, which is for grains side by side.

| T (K) | Fermi level (meV) | States per eV and atom | σ/τ (S/(m s)) | σ/τ on the coarser mesh | S (μV/K) | S on the coarser mesh |
| --- | --- | --- | --- | --- | --- | --- |
| 300 | −8 | 0.276 | 5.70×10¹⁹ | 3.84×10¹⁹ | +17.7 | +20.2 |
| 600 | −14 | 0.270 | 5.92×10¹⁹ | 3.95×10¹⁹ | +31.6 | +40.2 |
| 900 | −20 | 0.275 | 6.05×10¹⁹ | 4.01×10¹⁹ | +37.7 | +51.0 |

### Limits

With the bands that adjoin them, those at the Fermi level span at least 2.7 eV. A large cell folds its bands, so one band's width doesn't show that the electrons are localised. Two bands touch within 0.1 eV of the Fermi level. The Fourier series rounds that crossing, which tends to make the density of states too high and the speeds too low. A mesh twice as coarse, on the same density, changes the mean σ/τ by 33%, and a Fourier series smooths the places where bands cross. Spin–orbit coupling is left out. The time between collisions wasn't calculated, since that needs the coupling to phonons, so no resistivity is predicted. One time for all carriers often gives a metal's Seebeck coefficient the wrong sign.
